# Simulated properties of GdHoScSnBr11, polymorph F1 (part 2 of 4)

The nominal charges in GdHoScSnBr11 are Gd +3, Ho +3, Sc +3, Sn +2 and Br -1. A structure search gave the polymorphs and their orderings their names. Our DFT code, like VASP, is a plane-wave DFT code. These logs supplement a report on the compound, whose other calculations supply the inputs that aren't derived here.

F1-156, an ordering of polymorph F1, as partly relaxed in r²SCAN+rVV10 with no U, in fractional coordinates:
P1; a 6.735, b 15.469, c 18.136, α 93.1, β 98.0, γ 97.2
Gd 0.971 0.449 0.622
Gd 0.775 0.301 0.382
Gd 0.277 0.801 0.380
Gd 0.483 0.841 0.865
Ho 0.772 0.408 0.135
Ho 0.026 0.662 0.135
Ho 0.472 0.950 0.618
Ho 0.520 0.156 0.134
Sc 0.222 0.585 0.861
Sc 0.976 0.341 0.861
Sc 0.273 0.909 0.140
Sc 0.729 0.094 0.860
Sn 0.199 0.704 0.614
Sn 0.053 0.546 0.388
Sn 0.695 0.203 0.615
Sn 0.554 0.046 0.387
Br 0.088 0.316 0.729
Br 0.590 0.675 0.902
Br 0.658 0.433 0.274
Br 0.393 0.311 0.088
Br 0.580 0.372 0.641
Br 0.727 0.456 0.470
Br 0.615 0.245 0.816
Br 0.404 0.760 0.181
Br 0.871 0.375 0.994
Br 0.022 0.294 0.533
Br 0.165 0.378 0.361
Br 0.317 0.546 0.729
Br 0.336 0.436 0.907
Br 0.932 0.704 0.275
Br 0.645 0.566 0.095
Br 0.818 0.610 0.635
Br 0.987 0.720 0.470
Br 0.857 0.492 0.818
Br 0.148 0.506 0.183
Br 0.125 0.624 0.995
Br 0.263 0.531 0.534
Br 0.432 0.641 0.366
Br 0.600 0.821 0.723
Br 0.092 0.189 0.900
Br 0.161 0.933 0.271
Br 0.911 0.819 0.089
Br 0.093 0.874 0.643
Br 0.226 0.956 0.469
Br 0.103 0.735 0.816
Br 0.902 0.252 0.180
Br 0.378 0.877 0.006
Br 0.522 0.796 0.532
Br 0.668 0.878 0.361
Br 0.811 0.049 0.727
Br 0.861 0.948 0.908
Br 0.432 0.203 0.274
Br 0.143 0.056 0.098
Br 0.317 0.107 0.634
Br 0.485 0.218 0.469
Br 0.362 0.004 0.822
Br 0.635 0.000 0.185
Br 0.631 0.126 0.995
Br 0.762 0.030 0.533
Br 0.933 0.141 0.367
Gd has 6 or 7 Br at 2.80–3.03 Å; Ho has 6 or 7 Br at 2.76–3.01 Å; Sc has 6 Br at 2.62–2.68 Å; Sn has 7 Br at 2.84–3.40 Å.
By those neighbours, the Gd polyhedra share edges with one another and form isolated groups; the Ho polyhedra share edges with one another and form isolated groups; the Sc polyhedra share edges with one another and form isolated groups; the Sn polyhedra share edges with one another and form isolated groups. All the bonds between cations and anions together form sheets.

F1-1, one ordering of polymorph F1, as partly relaxed in r²SCAN+rVV10 with no U, in fractional coordinates:
P-1; a 6.743, b 15.455, c 18.135, α 93.2, β 97.9, γ 97.3
Gd 2i 0.721 0.200 0.621
Gd 2i 0.773 0.300 0.381
Ho 2i 0.517 0.157 0.135
Ho 2i 0.772 0.411 0.136
Sc 2i 0.968 0.338 0.862
Sc 2i 0.725 0.095 0.861
Sn 2i 0.559 0.049 0.386
Sn 2i 0.940 0.450 0.614
Br 2i 0.836 0.068 0.729
Br 2i 0.336 0.427 0.902
Br 2i 0.428 0.203 0.274
Br 2i 0.141 0.053 0.098
Br 2i 0.329 0.122 0.635
Br 2i 0.488 0.217 0.469
Br 2i 0.366 0.001 0.816
Br 2i 0.148 0.512 0.184
Br 2i 0.617 0.121 0.995
Br 2i 0.777 0.044 0.533
Br 2i 0.930 0.140 0.359
Br 2i 0.063 0.297 0.730
Br 2i 0.083 0.189 0.910
Br 2i 0.657 0.433 0.274
Br 2i 0.396 0.313 0.088
Br 2i 0.565 0.360 0.640
Br 2i 0.724 0.457 0.469
Br 2i 0.603 0.245 0.820
Br 2i 0.900 0.253 0.177
Br 2i 0.871 0.379 0.995
Br 2i 0.008 0.282 0.532
Br 2i 0.165 0.377 0.364
Gd has 7 Br at 2.82–3.02 Å; Ho has 6 Br at 2.75–2.81 Å; Sc has 6 Br at 2.63–2.68 Å; Sn has 6 or 7 Br at 2.83–3.40 Å (uncounted ones from 3.41).
By those neighbours, the Gd polyhedra share edges with one another and form isolated groups; the Ho polyhedra share edges with one another and form isolated groups; the Sc polyhedra share edges with one another and form isolated groups; the Sn polyhedra share edges with one another and form isolated groups. All the bonds between cations and anions together form sheets.

A calculation below may use another cell or other axes, or relax the structure again.

## Permittivity and Born charges: polymorph F1 of GdHoScSnBr11

Polymorph F1 of GdHoScSnBr11 has several orderings, and each that is calculated stands for those nearest to it. At 300 K, ordering F1-156 (P1) stands for 53% and ordering F1-1 (P-1) stands for 44% of the polymorph. Orderings that stand for the other 3% weren't taken further.

### Ordering F1-156 (P1)

#### The electrons' response

A steady field polarises the electrons while the nuclei stay where they are. Density-functional perturbation theory gives that response, local fields included, here in HSE06 in our DFT code, starting from a mesh of 3×2×1 k-points. The cell is the one that was relaxed for the vibrations, in r²SCAN+rVV10 with a Hubbard U of 3.78 eV on Gd, and the axes are its Cartesian ones. The gap in this run is 2.70 eV. Our DFT code warns that this mesh is coarse for a field, which can put ε∞ off by several percent.

It printed the following, with the sites numbered from 0 in the order Br1, Br2, Br3, Br4, Br5, Br6, Br7, Br8, Br9, Br10, Br11, Br12, Br13, Br14, Br15, Br16, Br17, Br18, Br19, Br20, Br21, Br22, Br23, Br24, Br25, Br26, Br27, Br28, Br29, Br30, Br31, Br32, Br33, Br34, Br35, Br36, Br37, Br38, Br39, Br40, Br41, Br42, Br43, Br44, Gd1, Gd2, Gd3, Gd4, Ho1, Ho2, Ho3, Ho4, Sc1, Sc2, Sc3, Sc4, Sn1, Sn2, Sn3, Sn4.

```
  ε∞ (high-frequency dielectric tensor):
        3.579614     0.246959    -0.085799
        0.246959     4.308547     0.027710
       -0.085799     0.027710     4.115712
  Born effective charges Z* (e; rows j = field, columns β = displacement):
    site 0:
        -0.67929   -0.11901    0.09918
        -0.07709   -1.02721    0.15773
         0.18158    0.13023   -2.23037
    site 1:
        -1.10721   -0.38167   -0.25241
        -0.34682   -1.91649    0.01786
        -0.24141   -0.03454   -0.65058
    site 2:
        -0.73182   -0.11669    0.06124
        -0.07537   -1.08098    0.17777
         0.13682    0.16510   -2.30895
    site 3:
        -1.10092   -0.25750   -0.26739
        -0.24567   -1.82234    0.08932
        -0.22960    0.09111   -0.78391
    site 4:
        -1.27331   -0.12470    0.14345
        -0.12493   -2.19311   -0.13264
         0.13732   -0.20460   -0.58064
    site 5:
        -0.88979   -0.37128    0.20095
        -0.29546   -1.46266   -0.05806
         0.08185   -0.02984   -1.49658
    site 6:
        -0.88886   -0.33042   -0.15306
        -0.33461   -1.84546    0.05131
        -0.22884    0.07239   -0.81174
    site 7:
        -0.91625   -0.21147   -0.11897
        -0.22421   -1.75781    0.03075
        -0.16729    0.07812   -0.87909
    site 8:
        -0.90035    0.12549    1.01850
         0.09382   -0.54173   -0.26117
         1.19925   -0.37719   -3.18206
    site 9:
        -0.88436   -0.35224    0.19030
        -0.28301   -1.45131   -0.06559
         0.07077   -0.03206   -1.51619
    site 10:
        -1.25551   -0.12228    0.15433
        -0.12377   -2.19740   -0.14275
         0.14930   -0.22325   -0.58638
    site 11:
        -0.71757   -0.12250    0.01971
        -0.16015   -0.99781   -0.18931
         0.11302   -0.22152   -2.32471
    site 12:
        -0.99516   -0.31904   -0.27734
        -0.31222   -1.90041    0.08094
        -0.22868    0.07577   -0.69733
    site 13:
        -0.77182   -0.12281   -0.02359
        -0.15584   -1.06931   -0.18233
         0.05766   -0.21617   -2.35375
    site 14:
        -1.11601   -0.24397   -0.22097
        -0.25676   -1.85305    0.05956
        -0.21271    0.04400   -0.68495
    site 15:
        -1.35379   -0.43530    0.14533
        -0.41528   -2.05731    0.05655
         0.18888    0.10607   -0.53449
    site 16:
        -0.72704   -0.10468    0.07715
        -0.19181   -1.46183   -0.00283
         0.04488    0.09108   -1.98151
    site 17:
        -0.88952   -0.31386   -0.12608
        -0.30634   -1.75247    0.03706
        -0.16183    0.05276   -0.86596
    site 18:
        -0.97088   -0.28993   -0.15010
        -0.28297   -1.80369    0.05019
        -0.23813    0.06555   -0.87665
    site 19:
        -0.87096    0.13276    0.96656
         0.16876   -0.58334   -0.43560
         1.18653   -0.45421   -3.20797
    site 20:
        -0.73041   -0.10809    0.07417
        -0.19242   -1.47543   -0.02339
         0.04498    0.08483   -1.99264
    site 21:
        -1.35413   -0.43418    0.15928
        -0.41424   -2.06280    0.06126
         0.19890    0.10302   -0.53865
    site 22:
        -0.74440   -0.12328    0.07262
        -0.08075   -1.08427    0.20022
         0.12827    0.18044   -2.22194
    site 23:
        -1.00528   -0.30857   -0.23453
        -0.30713   -1.92086    0.08266
        -0.20757    0.07623   -0.61722
    site 24:
        -0.68273   -0.11184    0.10620
        -0.07391   -1.00324    0.16559
         0.19471    0.15306   -2.33772
    site 25:
        -1.07515   -0.33541   -0.32381
        -0.29312   -1.79428    0.03070
        -0.26672    0.00585   -0.77161
    site 26:
        -1.19988   -0.14966    0.16044
        -0.15997   -2.21673   -0.12428
         0.15335   -0.19618   -0.61929
    site 27:
        -0.88996   -0.36135    0.19345
        -0.28697   -1.44931   -0.05747
         0.06224   -0.02811   -1.49417
    site 28:
        -0.91264   -0.25302   -0.13880
        -0.27742   -1.93328    0.05344
        -0.21160    0.10267   -0.85264
    site 29:
        -0.98911   -0.24821   -0.11356
        -0.25060   -1.73832    0.03622
        -0.16939    0.06174   -0.91264
    site 30:
        -0.91874    0.12919    1.02857
         0.09221   -0.54461   -0.24855
         1.21097   -0.38229   -3.20290
    site 31:
        -0.86703   -0.36528    0.19426
        -0.28793   -1.46570   -0.05869
         0.06603   -0.01553   -1.49569
    site 32:
        -1.26857   -0.11953    0.14846
        -0.11606   -2.18888   -0.13042
         0.14938   -0.21783   -0.58574
    site 33:
        -0.67258   -0.09668   -0.00803
        -0.13402   -1.04926   -0.19972
         0.09674   -0.24944   -2.40156
    site 34:
        -1.04089   -0.20922   -0.24619
        -0.24723   -1.94681    0.14216
        -0.20550    0.16786   -0.72558
    site 35:
        -0.75904   -0.10964   -0.03908
        -0.14918   -1.09741   -0.20578
         0.04228   -0.24611   -2.38446
    site 36:
        -1.04018   -0.19626   -0.20361
        -0.23898   -1.87459    0.13472
        -0.18881    0.13221   -0.63893
    site 37:
        -1.32318   -0.45168    0.13609
        -0.43037   -2.03717    0.01183
         0.15864    0.04165   -0.52549
    site 38:
        -0.73489   -0.10648    0.08828
        -0.19296   -1.47695   -0.02026
         0.05539    0.06993   -2.02489
    site 39:
        -0.99928   -0.36928   -0.12297
        -0.34420   -1.79464    0.02942
        -0.17627    0.02440   -0.80453
    site 40:
        -0.96311   -0.36165   -0.15648
        -0.34965   -1.74254    0.06229
        -0.25707    0.05274   -0.85447
    site 41:
        -0.89255    0.08435    0.99149
         0.11047   -0.54171   -0.28968
         1.23385   -0.28894   -3.20166
    site 42:
        -0.73735   -0.11641    0.09212
        -0.21186   -1.46621   -0.00896
         0.05412    0.08487   -2.00055
    site 43:
        -1.36038   -0.43996    0.15230
        -0.41863   -2.03798    0.03315
         0.18353    0.05579   -0.52940
    site 44:
         2.59813    0.64482   -0.03552
         0.53975    4.35875   -0.05251
         0.21830   -0.18919    3.69940
    site 45:
         2.61563    0.64374   -0.01605
         0.55689    4.39335   -0.02108
         0.20853   -0.16072    3.66761
    site 46:
         2.61868    0.65231   -0.02951
         0.55213    4.34920   -0.05444
         0.21995   -0.22074    3.69768
    site 47:
         2.79044    0.59752   -0.40412
         0.61959    4.55322    0.09602
        -0.69904    0.17276    4.46314
    site 48:
         2.86818    0.43826   -0.31800
         0.46084    4.12859    0.06695
        -0.60031    0.12869    4.53133
    site 49:
         2.78655    0.48565   -0.36067
         0.45102    4.27875    0.21517
        -0.61072    0.33787    4.50707
    site 50:
         2.51276    0.63253   -0.02731
         0.55152    4.37031   -0.03156
         0.22833   -0.14965    3.60554
    site 51:
         2.81163    0.50358   -0.39525
         0.48639    4.22486    0.07949
        -0.66968    0.16828    4.51272
    site 52:
         2.68022    0.50834   -0.34386
         0.46296    4.16151    0.17211
        -0.61679    0.30379    4.31192
    site 53:
         2.61321    0.56299   -0.37513
         0.59560    4.20982    0.08754
        -0.71213    0.16595    4.23014
    site 54:
         2.76844    0.41112   -0.29733
         0.43593    3.90603    0.04677
        -0.61532    0.12126    4.36901
    site 55:
         2.68483    0.50223   -0.33565
         0.50771    4.12209    0.08042
        -0.64293    0.19079    4.33245
    site 56:
         2.46100    0.70463   -0.14171
         0.78370    4.43236    0.08563
         0.00027    0.03065    3.05708
    site 57:
         2.48728    0.66822   -0.14982
         0.75602    4.40859    0.07729
         0.00109    0.04383    3.05621
    site 58:
         2.43468    0.65315   -0.11605
         0.73703    4.41008    0.05512
         0.07942    0.02317    3.14045
    site 59:
         2.47025    0.63414   -0.15148
         0.70755    4.41119    0.08189
         0.02121    0.08158    3.10644
  Z* charge neutrality: 1.535e-3 e pre-enforcement
```

The principal values of the electronic permittivity ε∞ are 3.491, 4.129 and 4.384, with a mean of 4.001. Their square roots, 1.868, 2.032 and 2.094, are the refractive indices well below the gap and above the vibrations.

The log of the vibrations tells of the spins, the U and the 4f electrons.

With spin, this code has no perturbation theory for an electric field in r²SCAN, so that is in the hybrid HSE06, without a U, on the same structure and in the same spin order.

#### Born charges

A Born charge Z*(αβ) is the dipole along α that appears for each Å that the atom moves along β, which is also the force along β in a field along α. The charges have to sum to zero over the cell. Our DFT code's raw ones missed that by 0.0015 e, which it took off itself. The printed tensors come to the following in e, for one atom of each site:

| Site | Atoms | Mean | Principal values of the symmetric part |
| --- | --- | --- | --- |
| Br1 | 1 | -1.312 | -2.26 -1.03 -0.65 |
| Br2 | 1 | -1.225 | -2.06 -1.08 -0.53 |
| Br3 | 1 | -1.374 | -2.34 -1.08 -0.71 |
| Br4 | 1 | -1.236 | -1.90 -1.19 -0.61 |
| Br5 | 1 | -1.349 | -2.22 -1.29 -0.53 |
| Br6 | 1 | -1.283 | -1.62 -1.52 -0.71 |
| Br7 | 1 | -1.182 | -1.95 -1.00 -0.60 |
| Br8 | 1 | -1.184 | -1.81 -1.02 -0.72 |
| Br9 | 1 | -1.541 | -3.67 -0.51 -0.44 |
| Br10 | 1 | -1.284 | -1.59 -1.54 -0.72 |
| Br11 | 1 | -1.346 | -2.23 -1.28 -0.53 |
| Br12 | 1 | -1.347 | -2.36 -1.04 -0.65 |
| Br13 | 1 | -1.198 | -2.00 -1.08 -0.51 |
| Br14 | 1 | -1.398 | -2.38 -1.10 -0.71 |
| Br15 | 1 | -1.218 | -1.93 -1.15 -0.58 |
| Br16 | 1 | -1.315 | -2.27 -1.17 -0.50 |
| Br17 | 1 | -1.390 | -1.99 -1.48 -0.70 |
| Br18 | 1 | -1.169 | -1.85 -0.98 -0.67 |
| Br19 | 1 | -1.217 | -1.89 -1.08 -0.68 |
| Br20 | 1 | -1.554 | -3.70 -0.52 -0.44 |
| Br21 | 1 | -1.399 | -2.00 -1.50 -0.70 |
| Br22 | 1 | -1.319 | -2.27 -1.18 -0.50 |
| Br23 | 1 | -1.350 | -2.26 -1.07 -0.71 |
| Br24 | 1 | -1.181 | -2.01 -1.04 -0.49 |
| Br25 | 1 | -1.341 | -2.37 -1.00 -0.65 |
| Br26 | 1 | -1.214 | -1.92 -1.16 -0.56 |
| Br27 | 1 | -1.345 | -2.25 -1.23 -0.56 |
| Br28 | 1 | -1.278 | -1.60 -1.51 -0.72 |
| Br29 | 1 | -1.233 | -2.00 -1.04 -0.66 |
| Br30 | 1 | -1.213 | -1.81 -1.06 -0.76 |
| Br31 | 1 | -1.555 | -3.70 -0.51 -0.46 |
| Br32 | 1 | -1.276 | -1.61 -1.51 -0.70 |
| Br33 | 1 | -1.348 | -2.22 -1.29 -0.53 |
| Br34 | 1 | -1.374 | -2.44 -1.05 -0.63 |
| Br35 | 1 | -1.238 | -2.01 -1.14 -0.56 |
| Br36 | 1 | -1.414 | -2.42 -1.11 -0.71 |
| Br37 | 1 | -1.185 | -1.93 -1.09 -0.53 |
| Br38 | 1 | -1.295 | -2.25 -1.14 -0.50 |
| Br39 | 1 | -1.412 | -2.03 -1.50 -0.70 |
| Br40 | 1 | -1.199 | -1.93 -0.99 -0.68 |
| Br41 | 1 | -1.187 | -1.88 -1.05 -0.63 |
| Br42 | 1 | -1.545 | -3.68 -0.52 -0.44 |
| Br43 | 1 | -1.401 | -2.01 -1.50 -0.70 |
| Br44 | 1 | -1.309 | -2.25 -1.18 -0.50 |
| Gd1 | 1 | 3.552 | 2.41 3.70 4.55 |
| Gd2 | 1 | 3.559 | 2.42 3.68 4.58 |
| Gd3 | 1 | 3.555 | 2.42 3.70 4.55 |
| Gd4 | 1 | 3.936 | 2.44 4.61 4.75 |
| Ho1 | 1 | 3.843 | 2.61 4.27 4.65 |
| Ho2 | 1 | 3.857 | 2.50 4.36 4.71 |
| Ho3 | 1 | 3.496 | 2.33 3.61 4.55 |
| Ho4 | 1 | 3.850 | 2.51 4.38 4.67 |
| Sc1 | 1 | 3.718 | 2.39 4.27 4.50 |
| Sc2 | 1 | 3.684 | 2.27 4.35 4.44 |
| Sc3 | 1 | 3.681 | 2.51 4.04 4.49 |
| Sc4 | 1 | 3.713 | 2.39 4.28 4.47 |
| Sn1 | 1 | 3.317 | 2.20 3.06 4.68 |
| Sn2 | 1 | 3.317 | 2.24 3.07 4.64 |
| Sn3 | 1 | 3.328 | 2.21 3.14 4.63 |
| Sn4 | 1 | 3.329 | 2.25 3.11 4.62 |

The mean Born charges are -1.31 on Br (nominally -1), +3.65 on Gd (nominally +3), +3.76 on Ho (nominally +3), +3.70 on Sc (nominally +3) and +3.32 on Sn (nominally +2). A Born charge differs from the ion's own charge because electrons shift along the bonds as their lengths change. The nominal charges are only those assumed for the formula, and needn't be the ions' own.

#### The lattice's part

In a slow field the ions move too, along the modes that were calculated for the vibrations at Γ. A mode with the mass-weighted eigenvector e has the dipole p(α) = Σ Z*(αβ) e(β)/√m, summed over the atoms, and adds 4π(e²/4πε₀) p(α) p(β)/(V ω²) to the permittivity, where e²/4πε₀ = 14.400 eV Å.

For the mode that adds most, at 83 cm⁻¹ (A), |p|² is 0.66697 e²/amu, ω² is 0.02561 eV/Å²/amu and V is 1837.40 Å³. So it adds 4π × 14.400 × 0.66697/(1837.40 × 0.02561) = 2.565 to the trace, or 0.855 to the mean. All the real modes that carry a dipole follow.

| cm⁻¹ | Symmetry | Dipole p (e/√amu) | Δε xx | yy | zz | yz | xz | xy | Mean |
| --- | --- | --- | --- | --- | --- | --- | --- | --- | --- |
| 21.4 | A | -0.0110 0.0065 0.0234 | 0.007 | 0.002 | 0.032 | 0.009 | -0.015 | -0.004 | 0.014 |
| 26.2 | A | -0.0128 -0.0057 -0.0278 | 0.006 | 0.001 | 0.030 | 0.006 | 0.014 | 0.003 | 0.013 |
| 27.3 | A | -0.0016 0.0015 -0.0073 | 0.000 | 0.000 | 0.002 | 0.000 | 0.000 | 0.000 | 0.001 |
| 28.2 | A | 0.0046 0.0026 0.0075 | 0.001 | 0.000 | 0.002 | 0.001 | 0.001 | 0.000 | 0.001 |
| 29.2 | A | -0.0069 -0.0169 0.0101 | 0.001 | 0.009 | 0.003 | -0.005 | -0.002 | 0.004 | 0.005 |
| 31.2 | A | -0.0280 -0.0782 0.0169 | 0.021 | 0.168 | 0.008 | -0.036 | -0.013 | 0.060 | 0.066 |
| 32.6 | A | 0.0141 0.0119 0.0826 | 0.005 | 0.004 | 0.172 | 0.025 | 0.029 | 0.004 | 0.060 |
| 33.2 | A | -0.0282 0.0034 -0.1188 | 0.019 | 0.000 | 0.342 | -0.010 | 0.081 | -0.002 | 0.121 |
| 33.7 | A | -0.0070 0.0154 0.0749 | 0.001 | 0.006 | 0.132 | 0.027 | -0.012 | -0.003 | 0.046 |
| 35.7 | A | -0.0053 0.0028 0.0249 | 0.001 | 0.000 | 0.013 | 0.001 | -0.003 | 0.000 | 0.005 |
| 36.3 | A | 0.0144 -0.0173 -0.1588 | 0.004 | 0.006 | 0.512 | 0.056 | -0.046 | -0.005 | 0.174 |
| 37.4 | A | 0.0000 0.0096 -0.0168 | 0.000 | 0.002 | 0.005 | -0.003 | 0.000 | 0.000 | 0.002 |
| 38.4 | A | 0.0009 -0.0044 0.0102 | 0.000 | 0.000 | 0.002 | -0.001 | 0.000 | 0.000 | 0.001 |
| 39.9 | A | 0.0011 -0.0013 0.0005 | 0.000 | 0.000 | 0.000 | 0.000 | 0.000 | 0.000 | 0.000 |
| 40.5 | A | 0.0006 -0.0107 0.0055 | 0.000 | 0.002 | 0.000 | -0.001 | 0.000 | 0.000 | 0.001 |
| 41.8 | A | 0.0154 0.0153 -0.0291 | 0.004 | 0.004 | 0.013 | -0.007 | -0.007 | 0.004 | 0.007 |
| 42.4 | A | -0.0102 -0.0073 -0.0191 | 0.002 | 0.001 | 0.005 | 0.002 | 0.003 | 0.001 | 0.003 |
| 42.8 | A | -0.0090 -0.0146 0.0123 | 0.001 | 0.003 | 0.002 | -0.003 | -0.002 | 0.002 | 0.002 |
| 43.5 | A | -0.0166 0.0683 0.0709 | 0.004 | 0.066 | 0.071 | 0.068 | -0.017 | -0.016 | 0.047 |
| 44.2 | A | 0.0383 0.0757 -0.0436 | 0.020 | 0.078 | 0.026 | -0.045 | -0.023 | 0.040 | 0.042 |
| 45.5 | A | -0.0036 -0.0156 -0.0111 | 0.000 | 0.003 | 0.002 | 0.002 | 0.001 | 0.001 | 0.002 |
| 46.2 | A | 0.0636 0.0291 -0.0844 | 0.051 | 0.011 | 0.089 | -0.031 | -0.067 | 0.023 | 0.050 |
| 47.2 | A | 0.0552 0.0134 -0.0925 | 0.037 | 0.002 | 0.103 | -0.015 | -0.061 | 0.009 | 0.047 |
| 47.4 | A | -0.0390 -0.0797 0.0034 | 0.018 | 0.076 | 0.000 | -0.003 | -0.002 | 0.037 | 0.031 |
| 48.2 | A | -0.0222 -0.0949 -0.0233 | 0.006 | 0.104 | 0.006 | 0.025 | 0.006 | 0.024 | 0.039 |
| 49.8 | A | -0.0106 -0.0264 -0.0129 | 0.001 | 0.008 | 0.002 | 0.004 | 0.001 | 0.003 | 0.004 |
| 52.1 | A | -0.0069 0.0860 0.1189 | 0.000 | 0.073 | 0.139 | 0.101 | -0.008 | -0.006 | 0.071 |
| 52.9 | A | 0.0588 0.0555 -0.1954 | 0.033 | 0.029 | 0.365 | -0.104 | -0.110 | 0.031 | 0.143 |
| 53.8 | A | 0.0418 0.1305 0.0059 | 0.016 | 0.158 | 0.000 | 0.007 | 0.002 | 0.051 | 0.058 |
| 54.5 | A | 0.0115 -0.0395 -0.2390 | 0.001 | 0.014 | 0.515 | 0.085 | -0.025 | -0.004 | 0.177 |
| 55.5 | A | -0.0414 -0.1701 -0.0965 | 0.015 | 0.252 | 0.081 | 0.143 | 0.035 | 0.061 | 0.116 |
| 57.0 | A | 0.0160 0.0592 0.0023 | 0.002 | 0.029 | 0.000 | 0.001 | 0.000 | 0.008 | 0.010 |
| 57.5 | A | 0.0217 0.0425 0.1097 | 0.004 | 0.015 | 0.097 | 0.038 | 0.019 | 0.007 | 0.039 |
| 58.9 | A | 0.0240 0.0947 -0.0784 | 0.004 | 0.069 | 0.047 | -0.057 | -0.015 | 0.018 | 0.040 |
| 59.3 | A | -0.0213 -0.0771 -0.0358 | 0.003 | 0.045 | 0.010 | 0.021 | 0.006 | 0.012 | 0.019 |
| 60.0 | A | -0.0047 -0.0182 -0.0117 | 0.000 | 0.002 | 0.001 | 0.002 | 0.000 | 0.001 | 0.001 |
| 61.4 | A | 0.0236 0.0817 0.0122 | 0.004 | 0.047 | 0.001 | 0.007 | 0.002 | 0.014 | 0.017 |
| 62.2 | A | 0.0137 0.0476 0.0534 | 0.001 | 0.016 | 0.020 | 0.018 | 0.005 | 0.005 | 0.012 |
| 62.5 | A | -0.0104 -0.0026 -0.0565 | 0.001 | 0.000 | 0.022 | 0.001 | 0.004 | 0.000 | 0.008 |
| 63.8 | A | -0.0304 -0.0381 0.0485 | 0.006 | 0.010 | 0.015 | -0.012 | -0.010 | 0.008 | 0.010 |
| 64.3 | A | 0.0217 0.0261 -0.1234 | 0.003 | 0.004 | 0.099 | -0.021 | -0.017 | 0.004 | 0.035 |
| 64.9 | A | -0.0078 -0.0061 0.0373 | 0.000 | 0.000 | 0.009 | -0.001 | -0.002 | 0.000 | 0.003 |
| 65.5 | A | 0.0301 0.0126 -0.1843 | 0.006 | 0.001 | 0.212 | -0.015 | -0.035 | 0.002 | 0.073 |
| 66.2 | A | -0.0090 0.0304 0.0843 | 0.000 | 0.006 | 0.043 | 0.016 | -0.005 | -0.002 | 0.016 |
| 67.4 | A | -0.0094 -0.0242 0.0363 | 0.001 | 0.003 | 0.008 | -0.005 | -0.002 | 0.001 | 0.004 |
| 68.2 | A | 0.0176 0.0593 0.0273 | 0.002 | 0.020 | 0.004 | 0.009 | 0.003 | 0.006 | 0.009 |
| 69.5 | A | 0.0295 -0.0131 -0.2962 | 0.005 | 0.001 | 0.487 | 0.022 | -0.048 | -0.002 | 0.164 |
| 69.8 | A | 0.0768 0.0548 -0.3793 | 0.032 | 0.017 | 0.792 | -0.114 | -0.160 | 0.023 | 0.280 |
| 70.4 | A | 0.0024 -0.1671 -0.1391 | 0.000 | 0.151 | 0.105 | 0.126 | -0.002 | -0.002 | 0.085 |
| 70.8 | A | 0.0729 0.0951 -0.3479 | 0.028 | 0.048 | 0.647 | -0.177 | -0.136 | 0.037 | 0.241 |
| 72.8 | A | 0.0443 0.0388 -0.0056 | 0.010 | 0.008 | 0.000 | -0.001 | -0.001 | 0.009 | 0.006 |
| 73.2 | A | 0.0098 -0.0504 -0.1006 | 0.000 | 0.013 | 0.051 | 0.025 | -0.005 | -0.002 | 0.021 |
| 73.9 | A | 0.0181 0.0516 0.0134 | 0.002 | 0.013 | 0.001 | 0.003 | 0.001 | 0.005 | 0.005 |
| 74.5 | A | -0.0169 -0.0641 0.0087 | 0.001 | 0.020 | 0.000 | -0.003 | -0.001 | 0.005 | 0.007 |
| 75.0 | A | -0.0198 -0.0401 0.0213 | 0.002 | 0.008 | 0.002 | -0.004 | -0.002 | 0.004 | 0.004 |
| 75.6 | A | -0.0337 -0.0407 0.0503 | 0.005 | 0.008 | 0.012 | -0.010 | -0.008 | 0.006 | 0.008 |
| 75.9 | A | -0.0575 -0.0503 0.0694 | 0.015 | 0.012 | 0.022 | -0.016 | -0.019 | 0.013 | 0.016 |
| 76.9 | A | 0.0125 0.0046 0.0412 | 0.001 | 0.000 | 0.008 | 0.001 | 0.002 | 0.000 | 0.003 |
| 77.5 | A | -0.0220 -0.0160 -0.0455 | 0.002 | 0.001 | 0.009 | 0.003 | 0.004 | 0.002 | 0.004 |
| 78.5 | A | 0.0210 -0.0047 0.0383 | 0.002 | 0.000 | 0.006 | -0.001 | 0.003 | 0.000 | 0.003 |
| 79.5 | A | 0.0498 0.0261 0.0733 | 0.011 | 0.003 | 0.023 | 0.008 | 0.015 | 0.006 | 0.012 |
| 79.9 | A | 0.0478 -0.0224 0.1126 | 0.010 | 0.002 | 0.053 | -0.011 | 0.023 | -0.005 | 0.022 |
| 81.0 | A | -0.0469 -0.1016 0.0650 | 0.009 | 0.042 | 0.017 | -0.027 | -0.012 | 0.019 | 0.023 |
| 81.9 | A | 0.0000 0.0258 -0.0621 | 0.000 | 0.003 | 0.015 | -0.006 | 0.000 | 0.000 | 0.006 |
| 82.1 | A | -0.1470 -0.4320 -0.1199 | 0.086 | 0.742 | 0.057 | 0.206 | 0.070 | 0.252 | 0.295 |
| 82.9 | A | 0.0806 0.2519 -0.0010 | 0.025 | 0.247 | 0.000 | -0.001 | 0.000 | 0.079 | 0.091 |
| 83.4 | A | -0.2001 -0.7917 -0.0084 | 0.154 | 2.411 | 0.000 | 0.026 | 0.006 | 0.609 | 0.855 |
| 84.0 | A | 0.0373 0.1189 0.0098 | 0.005 | 0.054 | 0.000 | 0.004 | 0.001 | 0.017 | 0.020 |
| 84.4 | A | 0.0445 0.1585 0.0497 | 0.007 | 0.095 | 0.009 | 0.030 | 0.008 | 0.027 | 0.037 |
| 85.5 | A | 0.0017 0.0327 -0.0200 | 0.000 | 0.004 | 0.001 | -0.002 | 0.000 | 0.000 | 0.002 |
| 85.8 | A | -0.0309 -0.1082 0.0405 | 0.003 | 0.043 | 0.006 | -0.016 | -0.005 | 0.012 | 0.017 |
| 86.4 | A | 0.0744 0.2196 -0.0413 | 0.020 | 0.173 | 0.006 | -0.032 | -0.011 | 0.059 | 0.066 |
| 88.6 | A | 0.1048 0.2702 -0.0155 | 0.037 | 0.249 | 0.001 | -0.014 | -0.006 | 0.097 | 0.096 |
| 89.0 | A | 0.1675 0.4153 -0.0185 | 0.095 | 0.583 | 0.001 | -0.026 | -0.010 | 0.235 | 0.226 |
| 90.7 | A | 0.0163 0.0355 -0.0060 | 0.001 | 0.004 | 0.000 | -0.001 | 0.000 | 0.002 | 0.002 |
| 91.3 | A | -0.0142 -0.0510 -0.0223 | 0.001 | 0.008 | 0.002 | 0.004 | 0.001 | 0.002 | 0.004 |
| 93.3 | A | -0.0962 -0.1070 0.0908 | 0.028 | 0.035 | 0.025 | -0.030 | -0.027 | 0.032 | 0.030 |
| 95.0 | A | -0.0090 -0.0417 -0.0346 | 0.000 | 0.005 | 0.004 | 0.004 | 0.001 | 0.001 | 0.003 |
| 96.9 | A | 0.0077 0.0518 0.0545 | 0.000 | 0.008 | 0.008 | 0.008 | 0.001 | 0.001 | 0.005 |
| 97.7 | A | -0.0284 -0.0758 0.0147 | 0.002 | 0.016 | 0.001 | -0.003 | -0.001 | 0.006 | 0.006 |
| 99.1 | A | 0.0406 0.0644 -0.0553 | 0.005 | 0.011 | 0.008 | -0.010 | -0.006 | 0.007 | 0.008 |
| 99.7 | A | -0.0582 -0.0770 0.1049 | 0.009 | 0.016 | 0.030 | -0.022 | -0.016 | 0.012 | 0.018 |
| 100.7 | A | 0.0032 0.1341 -0.0196 | 0.000 | 0.047 | 0.001 | -0.007 | 0.000 | 0.001 | 0.016 |
| 101.2 | A | -0.0393 -0.0655 0.0836 | 0.004 | 0.011 | 0.018 | -0.014 | -0.009 | 0.007 | 0.011 |
| 101.8 | A | 0.0087 0.1030 0.0333 | 0.000 | 0.027 | 0.003 | 0.009 | 0.001 | 0.002 | 0.010 |
| 102.6 | A | 0.0298 -0.1123 -0.0358 | 0.002 | 0.032 | 0.003 | 0.010 | -0.003 | -0.009 | 0.013 |
| 103.1 | A | 0.0469 0.0348 -0.1452 | 0.006 | 0.003 | 0.053 | -0.013 | -0.017 | 0.004 | 0.021 |
| 104.0 | A | -0.0160 -0.0861 0.0342 | 0.001 | 0.018 | 0.003 | -0.007 | -0.001 | 0.003 | 0.007 |
| 104.5 | A | -0.0122 0.1306 -0.0032 | 0.000 | 0.042 | 0.000 | -0.001 | 0.000 | -0.004 | 0.014 |
| 105.9 | A | -0.0859 -0.2095 0.1319 | 0.018 | 0.105 | 0.042 | -0.066 | -0.027 | 0.043 | 0.055 |
| 107.0 | A | 0.0419 0.0518 -0.0502 | 0.004 | 0.006 | 0.006 | -0.006 | -0.005 | 0.005 | 0.005 |
| 108.6 | A | -0.1408 -0.3265 -0.0030 | 0.045 | 0.242 | 0.000 | 0.002 | 0.001 | 0.104 | 0.096 |
| 110.3 | A | -0.0450 -0.0185 -0.0422 | 0.004 | 0.001 | 0.004 | 0.002 | 0.004 | 0.002 | 0.003 |
| 111.2 | A | 0.1671 0.3487 0.1180 | 0.060 | 0.263 | 0.030 | 0.089 | 0.043 | 0.126 | 0.118 |
| 111.7 | A | -0.0087 0.0536 -0.0023 | 0.000 | 0.006 | 0.000 | 0.000 | 0.000 | -0.001 | 0.002 |
| 112.3 | A | -0.0274 -0.0221 -0.0558 | 0.002 | 0.001 | 0.007 | 0.003 | 0.003 | 0.001 | 0.003 |
| 113.9 | A | -0.0593 0.0145 -0.0248 | 0.007 | 0.000 | 0.001 | -0.001 | 0.003 | -0.002 | 0.003 |
| 114.2 | A | -0.0325 -0.0491 -0.0645 | 0.002 | 0.005 | 0.009 | 0.006 | 0.004 | 0.003 | 0.005 |
| 115.0 | A | 0.0653 0.2565 0.1993 | 0.009 | 0.133 | 0.080 | 0.104 | 0.026 | 0.034 | 0.074 |
| 116.2 | A | -0.0095 -0.0248 0.0439 | 0.000 | 0.001 | 0.004 | -0.002 | -0.001 | 0.000 | 0.002 |
| 117.0 | A | -0.0046 0.3230 0.0080 | 0.000 | 0.204 | 0.000 | 0.005 | 0.000 | -0.003 | 0.068 |
| 117.7 | A | -0.0196 0.0953 -0.1063 | 0.001 | 0.018 | 0.022 | -0.020 | 0.004 | -0.004 | 0.013 |
| 118.9 | A | 0.0510 0.2905 0.0029 | 0.005 | 0.160 | 0.000 | 0.002 | 0.000 | 0.028 | 0.055 |
| 121.2 | A | -0.0764 -0.0098 0.0336 | 0.011 | 0.000 | 0.002 | -0.001 | -0.005 | 0.001 | 0.004 |
| 122.4 | A | -0.1145 -0.0822 -0.2793 | 0.023 | 0.012 | 0.139 | 0.041 | 0.057 | 0.017 | 0.058 |
| 123.3 | A | -0.0638 -0.0675 0.0801 | 0.007 | 0.008 | 0.011 | -0.010 | -0.009 | 0.008 | 0.009 |
| 123.8 | A | -0.1274 -0.1677 -0.0032 | 0.028 | 0.049 | 0.000 | 0.001 | 0.001 | 0.037 | 0.026 |
| 124.6 | A | -0.0093 0.0388 -0.1418 | 0.000 | 0.003 | 0.035 | -0.009 | 0.002 | -0.001 | 0.012 |
| 125.4 | A | 0.0016 -0.0598 0.0638 | 0.000 | 0.006 | 0.007 | -0.007 | 0.000 | 0.000 | 0.004 |
| 125.6 | A | -0.0681 0.0169 -0.5122 | 0.008 | 0.000 | 0.446 | -0.015 | 0.059 | -0.002 | 0.151 |
| 126.9 | A | -0.0642 -0.0173 -0.2516 | 0.007 | 0.000 | 0.105 | 0.007 | 0.027 | 0.002 | 0.038 |
| 127.6 | A | -0.0408 -0.0112 -0.1889 | 0.003 | 0.000 | 0.059 | 0.003 | 0.013 | 0.001 | 0.021 |
| 128.0 | A | -0.0152 0.0083 -0.0183 | 0.000 | 0.000 | 0.001 | 0.000 | 0.000 | 0.000 | 0.000 |
| 128.6 | A | -0.0201 -0.0280 -0.0532 | 0.001 | 0.001 | 0.005 | 0.002 | 0.002 | 0.001 | 0.002 |
| 129.9 | A | -0.0031 -0.0476 -0.0032 | 0.000 | 0.004 | 0.000 | 0.000 | 0.000 | 0.000 | 0.001 |
| 131.0 | A | 0.0041 -0.0322 -0.1099 | 0.000 | 0.002 | 0.019 | 0.006 | -0.001 | 0.000 | 0.007 |
| 131.3 | A | -0.0046 0.0674 0.1479 | 0.000 | 0.007 | 0.034 | 0.015 | -0.001 | 0.000 | 0.014 |
| 132.1 | A | 0.0520 0.1339 -0.1027 | 0.004 | 0.027 | 0.016 | -0.021 | -0.008 | 0.011 | 0.016 |
| 133.6 | A | -0.0375 -0.2206 -0.2218 | 0.002 | 0.073 | 0.074 | 0.073 | 0.013 | 0.012 | 0.050 |
| 134.3 | A | 0.0103 -0.0408 0.0101 | 0.000 | 0.002 | 0.000 | -0.001 | 0.000 | -0.001 | 0.001 |
| 135.1 | A | 0.1488 0.4588 -0.1729 | 0.032 | 0.309 | 0.044 | -0.116 | -0.038 | 0.100 | 0.128 |
| 135.9 | A | 0.0480 0.1908 0.0553 | 0.003 | 0.053 | 0.004 | 0.015 | 0.004 | 0.013 | 0.020 |
| 136.0 | A | -0.0433 -0.1205 -0.0102 | 0.003 | 0.021 | 0.000 | 0.002 | 0.001 | 0.008 | 0.008 |
| 136.9 | A | 0.0081 -0.0551 -0.3749 | 0.000 | 0.004 | 0.201 | 0.030 | -0.004 | -0.001 | 0.068 |
| 139.6 | A | -0.0060 -0.0269 -0.2653 | 0.000 | 0.001 | 0.097 | 0.010 | 0.002 | 0.000 | 0.033 |
| 141.6 | A | -0.0882 -0.2230 0.1767 | 0.010 | 0.066 | 0.042 | -0.053 | -0.021 | 0.026 | 0.040 |
| 141.8 | A | 0.0409 0.2061 0.0978 | 0.002 | 0.057 | 0.013 | 0.027 | 0.005 | 0.011 | 0.024 |
| 143.3 | A | -0.0490 -0.1176 -0.3371 | 0.003 | 0.018 | 0.148 | 0.052 | 0.022 | 0.008 | 0.056 |
| 143.5 | A | -0.0220 0.0150 -0.0434 | 0.001 | 0.000 | 0.002 | -0.001 | 0.001 | 0.000 | 0.001 |
| 144.4 | A | -0.0793 0.0322 0.7033 | 0.008 | 0.001 | 0.635 | 0.029 | -0.072 | -0.003 | 0.215 |
| 144.7 | A | 0.1177 0.1748 -0.0455 | 0.018 | 0.039 | 0.003 | -0.010 | -0.007 | 0.026 | 0.020 |
| 145.3 | A | -0.0134 0.0028 0.1683 | 0.000 | 0.000 | 0.036 | 0.001 | -0.003 | 0.000 | 0.012 |
| 146.4 | A | -0.1983 -0.6391 0.1003 | 0.049 | 0.510 | 0.013 | -0.080 | -0.025 | 0.158 | 0.191 |
| 147.3 | A | -0.0082 0.0264 0.1493 | 0.000 | 0.001 | 0.028 | 0.005 | -0.002 | 0.000 | 0.009 |
| 148.9 | A | 0.1989 0.5341 -0.3263 | 0.048 | 0.344 | 0.129 | -0.210 | -0.078 | 0.128 | 0.174 |
| 149.6 | A | 0.1078 0.5068 0.2465 | 0.014 | 0.308 | 0.073 | 0.150 | 0.032 | 0.065 | 0.131 |
| 150.1 | A | -0.0970 -0.2123 -0.0075 | 0.011 | 0.054 | 0.000 | 0.002 | 0.001 | 0.024 | 0.022 |
| 150.8 | A | -0.0400 0.0141 0.1546 | 0.002 | 0.000 | 0.028 | 0.003 | -0.007 | -0.001 | 0.010 |
| 151.8 | A | 0.0304 -0.0382 0.0221 | 0.001 | 0.002 | 0.001 | -0.001 | 0.001 | -0.001 | 0.001 |
| 154.2 | A | 0.0504 0.0699 -0.2886 | 0.003 | 0.006 | 0.094 | -0.023 | -0.016 | 0.004 | 0.034 |
| 154.5 | A | 0.0247 -0.0583 -0.2296 | 0.001 | 0.004 | 0.059 | 0.015 | -0.006 | -0.002 | 0.021 |
| 156.2 | A | -0.1235 0.0217 0.1827 | 0.017 | 0.001 | 0.037 | 0.004 | -0.025 | -0.003 | 0.018 |
| 156.9 | A | -0.1568 0.0381 0.0856 | 0.027 | 0.002 | 0.008 | 0.004 | -0.015 | -0.006 | 0.012 |
| 157.3 | A | -0.0335 -0.0366 0.0745 | 0.001 | 0.001 | 0.006 | -0.003 | -0.003 | 0.001 | 0.003 |
| 160.8 | A | 0.0104 -0.0413 0.0231 | 0.000 | 0.002 | 0.001 | -0.001 | 0.000 | 0.000 | 0.001 |
| 161.6 | A | 0.0111 -0.0634 0.1002 | 0.000 | 0.004 | 0.010 | -0.007 | 0.001 | -0.001 | 0.005 |
| 162.2 | A | -0.0420 -0.0722 0.0551 | 0.002 | 0.005 | 0.003 | -0.004 | -0.002 | 0.003 | 0.003 |
| 163.6 | A | 0.0200 -0.0435 -0.0465 | 0.000 | 0.002 | 0.002 | 0.002 | -0.001 | -0.001 | 0.001 |
| 165.9 | A | 0.0009 -0.2557 -0.1208 | 0.000 | 0.064 | 0.014 | 0.030 | 0.000 | 0.000 | 0.026 |
| 167.7 | A | 0.0122 -0.0238 0.0063 | 0.000 | 0.001 | 0.000 | 0.000 | 0.000 | 0.000 | 0.000 |
| 169.1 | A | 0.0053 0.0117 -0.0545 | 0.000 | 0.000 | 0.003 | -0.001 | 0.000 | 0.000 | 0.001 |
| 169.2 | A | 0.0379 -0.0351 0.0092 | 0.001 | 0.001 | 0.000 | 0.000 | 0.000 | -0.001 | 0.001 |
| 170.3 | A | -0.0506 0.1853 0.1062 | 0.002 | 0.032 | 0.010 | 0.018 | -0.005 | -0.009 | 0.015 |
| 171.5 | A | -0.2414 0.0158 0.1307 | 0.053 | 0.000 | 0.016 | 0.002 | -0.029 | -0.003 | 0.023 |
| 172.9 | A | -0.1651 0.0481 0.0867 | 0.024 | 0.002 | 0.007 | 0.004 | -0.013 | -0.007 | 0.011 |
| 174.7 | A | -0.5884 0.1936 0.0730 | 0.304 | 0.033 | 0.005 | 0.012 | -0.038 | -0.100 | 0.114 |
| 177.0 | A | 0.0038 -0.0137 -0.0223 | 0.000 | 0.000 | 0.000 | 0.000 | 0.000 | 0.000 | 0.000 |
| 177.3 | A | -0.1469 -0.0421 -0.0348 | 0.018 | 0.002 | 0.001 | 0.001 | 0.004 | 0.005 | 0.007 |
| 179.5 | A | -0.0557 -0.2233 0.0221 | 0.003 | 0.041 | 0.000 | -0.004 | -0.001 | 0.010 | 0.015 |
| 179.9 | A | 0.0371 0.1176 0.0005 | 0.001 | 0.011 | 0.000 | 0.000 | 0.000 | 0.004 | 0.004 |
| 180.5 | A | 0.0827 0.1357 0.0219 | 0.006 | 0.015 | 0.000 | 0.002 | 0.001 | 0.009 | 0.007 |
| 184.5 | A | 0.0483 0.0137 0.0005 | 0.002 | 0.000 | 0.000 | 0.000 | 0.000 | 0.001 | 0.001 |
| 188.3 | A | -0.0609 0.1630 -0.0229 | 0.003 | 0.020 | 0.000 | -0.003 | 0.001 | -0.007 | 0.008 |
| 191.7 | A | 0.1314 -0.1433 -0.0209 | 0.013 | 0.015 | 0.000 | 0.002 | -0.002 | -0.014 | 0.009 |
| 193.3 | A | 0.1766 -0.0682 -0.2068 | 0.022 | 0.003 | 0.031 | 0.010 | -0.026 | -0.009 | 0.019 |
| 196.3 | A | 0.0280 -0.0218 -0.1961 | 0.001 | 0.000 | 0.027 | 0.003 | -0.004 | 0.000 | 0.009 |
| 218.6 | A | 0.2930 0.7171 -0.0617 | 0.048 | 0.288 | 0.002 | -0.025 | -0.010 | 0.118 | 0.113 |
| 226.8 | A | 0.0255 -0.0473 -0.0121 | 0.000 | 0.001 | 0.000 | 0.000 | 0.000 | -0.001 | 0.001 |
| 236.4 | A | -0.3897 0.0464 0.4041 | 0.073 | 0.001 | 0.078 | 0.009 | -0.075 | -0.009 | 0.051 |
| 238.2 | A | 0.3784 -0.0030 0.0577 | 0.068 | 0.000 | 0.002 | 0.000 | 0.010 | -0.001 | 0.023 |
| 239.3 | A | -0.2224 0.1692 -0.0786 | 0.023 | 0.013 | 0.003 | -0.006 | 0.008 | -0.018 | 0.013 |
| 246.8 | A | 0.0958 0.0534 0.6584 | 0.004 | 0.001 | 0.191 | 0.015 | 0.028 | 0.002 | 0.065 |
| 253.3 | A | 0.6222 -0.2949 -0.4536 | 0.162 | 0.036 | 0.086 | 0.056 | -0.118 | -0.077 | 0.095 |
| 260.0 | A | -0.0681 -0.2835 0.2417 | 0.002 | 0.032 | 0.023 | -0.027 | -0.007 | 0.008 | 0.019 |
| 267.3 | A | -0.1229 -0.0656 -0.7275 | 0.006 | 0.002 | 0.198 | 0.018 | 0.034 | 0.003 | 0.069 |
| 269.4 | A | -0.0551 0.1362 -0.3566 | 0.001 | 0.007 | 0.047 | -0.018 | 0.007 | -0.003 | 0.018 |
| 274.9 | A | -0.0831 -0.1405 -0.1135 | 0.002 | 0.007 | 0.005 | 0.006 | 0.003 | 0.004 | 0.005 |

With ε∞, the static permittivity is:

```
 5.873   3.108  -1.015
 3.108  14.677   0.397
-1.015   0.397  13.495
```

Its principal values are 4.75, 13.63 and 15.67, with a mean of 11.35, of which the lattice gives 65%. It is the value at fixed cell shape, harmonic and at 0 K.

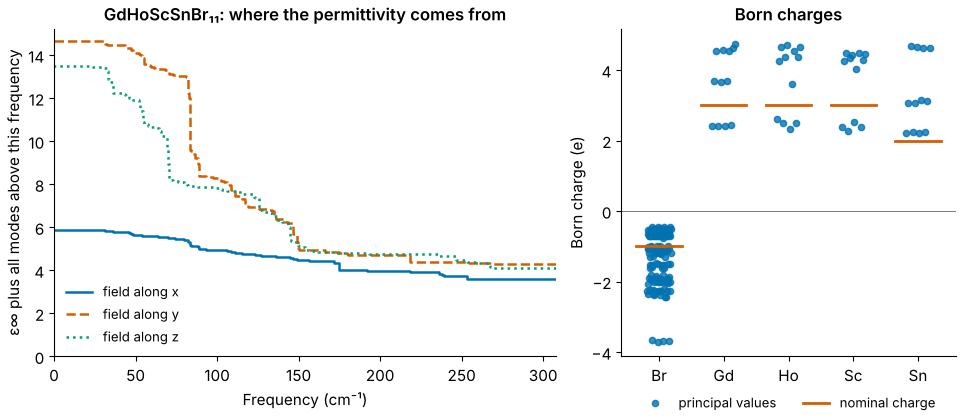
Left: the diagonal entries of the permittivity of ordering F1-156 (P1), as ε∞ plus what each real polar mode adds, summed from the highest mode down, so that they reach the static values at zero frequency. Right: the three principal values of the Born charge of each site, by element.

#### Longitudinal modes

A long longitudinal wave of polarisation carries its own field, which stiffens it. For a wave along the unit vector q, the dynamical matrix gains 4π(e²/4πε₀) (q·p)(q·p)′/(V q·ε∞·q) between any two polar modes. The table has the polar modes' frequencies in cm⁻¹, in order, without that field and for waves along each axis. A row needn't be one mode throughout, since the field mixes them.

| No field | q along x | q along y | q along z |
| --- | --- | --- | --- |
| 21.4 | 21.4 | 21.4 | 21.4 |
| 26.2 | 26.2 | 26.2 | 26.3 |
| 27.3 | 27.3 | 27.3 | 27.3 |
| 28.2 | 28.2 | 28.2 | 28.2 |
| 29.2 | 29.2 | 29.3 | 29.2 |
| 31.2 | 31.3 | 31.4 | 31.2 |
| 32.6 | 32.6 | 32.6 | 32.6 |
| 33.2 | 33.3 | 33.2 | 33.5 |
| 33.7 | 33.7 | 33.7 | 34.0 |
| 35.7 | 35.7 | 35.7 | 35.7 |
| 36.3 | 36.3 | 36.3 | 37.0 |
| 37.4 | 37.4 | 37.4 | 37.4 |
| 38.4 | 38.4 | 38.4 | 38.4 |
| 39.9 | 39.9 | 39.9 | 39.9 |
| 40.5 | 40.5 | 40.5 | 40.5 |
| 41.8 | 41.8 | 41.8 | 41.8 |
| 42.4 | 42.4 | 42.4 | 42.4 |
| 42.8 | 42.8 | 42.8 | 42.8 |
| 43.5 | 43.5 | 43.6 | 43.6 |
| 44.2 | 44.3 | 44.3 | 44.3 |
| 45.5 | 45.5 | 45.5 | 45.5 |
| 46.2 | 46.4 | 46.3 | 46.4 |
| 47.2 | 47.3 | 47.2 | 47.3 |
| 47.4 | 47.6 | 47.5 | 47.4 |
| 48.2 | 48.3 | 48.4 | 48.2 |
| 49.8 | 49.8 | 49.8 | 49.8 |
| 52.1 | 52.1 | 52.2 | 52.2 |
| 52.9 | 53.0 | 52.9 | 53.3 |
| 53.8 | 53.8 | 54.0 | 53.8 |
| 54.5 | 54.5 | 54.5 | 55.2 |
| 55.5 | 55.5 | 55.9 | 56.0 |
| 57.0 | 57.1 | 57.1 | 57.0 |
| 57.5 | 57.6 | 57.6 | 57.8 |
| 58.9 | 58.9 | 59.0 | 59.0 |
| 59.3 | 59.3 | 59.4 | 59.3 |
| 60.0 | 60.0 | 60.0 | 60.0 |
| 61.4 | 61.5 | 61.5 | 61.4 |
| 62.2 | 62.2 | 62.2 | 62.2 |
| 62.5 | 62.5 | 62.5 | 62.5 |
| 63.8 | 63.8 | 63.8 | 63.8 |
| 64.3 | 64.3 | 64.3 | 64.4 |
| 64.9 | 64.9 | 64.9 | 64.9 |
| 65.5 | 65.5 | 65.5 | 65.8 |
| 66.2 | 66.2 | 66.3 | 66.3 |
| 67.4 | 67.4 | 67.4 | 67.4 |
| 68.2 | 68.2 | 68.2 | 68.2 |
| 69.5 | 69.5 | 69.5 | 69.6 |
| 69.8 | 69.9 | 69.8 | 70.2 |
| 70.4 | 70.4 | 70.5 | 70.5 |
| 70.8 | 71.0 | 70.9 | 72.8 |
| 72.8 | 72.9 | 72.8 | 73.1 |
| 73.2 | 73.2 | 73.2 | 73.9 |
| 73.9 | 73.9 | 74.0 | 74.5 |
| 74.5 | 74.5 | 74.5 | 75.0 |
| 75.0 | 75.0 | 75.0 | 75.4 |
| 75.6 | 75.6 | 75.6 | 75.8 |
| 75.9 | 76.0 | 75.9 | 76.8 |
| 76.9 | 76.9 | 76.9 | 77.3 |
| 77.5 | 77.6 | 77.5 | 78.0 |
| 78.5 | 78.5 | 78.5 | 78.6 |
| 79.5 | 79.5 | 79.5 | 79.6 |
| 79.9 | 79.9 | 79.9 | 80.5 |
| 81.0 | 81.1 | 81.0 | 81.2 |
| 81.9 | 81.9 | 81.9 | 81.9 |
| 82.1 | 82.3 | 82.3 | 82.9 |
| 82.9 | 82.9 | 82.9 | 83.3 |
| 83.4 | 83.9 | 84.0 | 83.5 |
| 84.0 | 84.3 | 84.4 | 84.0 |
| 84.4 | 84.8 | 85.5 | 84.6 |
| 85.5 | 85.5 | 85.7 | 85.6 |
| 85.8 | 85.8 | 86.2 | 85.9 |
| 86.4 | 86.6 | 87.6 | 86.5 |
| 88.6 | 88.7 | 88.7 | 88.6 |
| 89.0 | 90.3 | 90.7 | 89.0 |
| 90.7 | 90.7 | 91.3 | 90.7 |
| 91.3 | 91.3 | 93.1 | 91.3 |
| 93.3 | 93.7 | 94.9 | 93.5 |
| 95.0 | 95.0 | 96.6 | 95.0 |
| 96.9 | 96.9 | 97.2 | 96.9 |
| 97.7 | 97.7 | 98.1 | 97.7 |
| 99.1 | 99.1 | 99.2 | 99.1 |
| 99.7 | 99.8 | 99.9 | 99.9 |
| 100.7 | 100.7 | 101.0 | 100.7 |
| 101.2 | 101.3 | 101.3 | 101.3 |
| 101.8 | 101.8 | 102.0 | 101.8 |
| 102.6 | 102.6 | 102.8 | 102.6 |
| 103.1 | 103.1 | 103.1 | 103.4 |
| 104.0 | 104.0 | 104.1 | 104.1 |
| 104.5 | 104.5 | 104.7 | 104.5 |
| 105.9 | 106.0 | 106.4 | 106.1 |
| 107.0 | 107.0 | 107.0 | 107.0 |
| 108.6 | 109.0 | 109.6 | 108.6 |
| 110.3 | 110.4 | 110.3 | 110.4 |
| 111.2 | 111.7 | 111.6 | 111.4 |
| 111.7 | 112.0 | 112.3 | 111.7 |
| 112.3 | 112.3 | 113.0 | 112.3 |
| 113.9 | 114.0 | 113.9 | 113.9 |
| 114.2 | 114.3 | 114.3 | 114.3 |
| 115.0 | 115.1 | 115.7 | 115.4 |
| 116.2 | 116.2 | 116.2 | 116.2 |
| 117.0 | 117.0 | 117.6 | 117.0 |
| 117.7 | 117.7 | 118.2 | 117.8 |
| 118.9 | 119.0 | 121.2 | 118.9 |
| 121.2 | 121.3 | 121.7 | 121.2 |
| 122.4 | 122.6 | 122.7 | 122.8 |
| 123.3 | 123.4 | 123.4 | 123.4 |
| 123.8 | 124.3 | 124.5 | 123.8 |
| 124.6 | 124.6 | 124.9 | 124.6 |
| 125.4 | 125.4 | 125.5 | 125.4 |
| 125.6 | 125.7 | 125.6 | 126.5 |
| 126.9 | 127.0 | 126.9 | 127.4 |
| 127.6 | 127.6 | 127.6 | 128.0 |
| 128.0 | 128.0 | 128.0 | 128.5 |
| 128.6 | 128.6 | 128.6 | 129.2 |
| 129.9 | 129.9 | 129.9 | 129.9 |
| 131.0 | 131.0 | 131.0 | 131.1 |
| 131.3 | 131.4 | 131.4 | 131.6 |
| 132.1 | 132.2 | 132.2 | 132.2 |
| 133.6 | 133.6 | 133.8 | 133.9 |
| 134.3 | 134.3 | 134.3 | 134.3 |
| 135.1 | 135.5 | 135.8 | 135.3 |
| 135.9 | 136.0 | 136.0 | 135.9 |
| 136.0 | 136.1 | 136.9 | 136.0 |
| 136.9 | 136.9 | 137.9 | 137.9 |
| 139.6 | 139.6 | 139.6 | 140.1 |
| 141.6 | 141.7 | 141.7 | 141.7 |
| 141.8 | 141.9 | 142.3 | 141.9 |
| 143.3 | 143.3 | 143.3 | 143.5 |
| 143.5 | 143.5 | 143.5 | 143.5 |
| 144.4 | 144.5 | 144.4 | 144.7 |
| 144.7 | 144.8 | 144.8 | 145.3 |
| 145.3 | 145.3 | 145.3 | 146.4 |
| 146.4 | 147.0 | 147.3 | 147.2 |
| 147.3 | 147.3 | 147.7 | 148.2 |
| 148.9 | 149.3 | 149.3 | 149.4 |
| 149.6 | 149.8 | 150.0 | 150.1 |
| 150.1 | 150.5 | 150.8 | 150.7 |
| 150.8 | 150.9 | 151.8 | 151.8 |
| 151.8 | 151.8 | 154.1 | 153.1 |
| 154.2 | 154.2 | 154.5 | 154.4 |
| 154.5 | 154.5 | 156.2 | 156.0 |
| 156.2 | 156.4 | 156.9 | 156.9 |
| 156.9 | 157.3 | 157.3 | 157.3 |
| 157.3 | 157.5 | 160.8 | 160.8 |
| 160.8 | 160.8 | 161.6 | 161.5 |
| 161.6 | 161.6 | 162.1 | 162.2 |
| 162.2 | 162.3 | 163.6 | 163.6 |
| 163.6 | 163.7 | 164.6 | 165.5 |
| 165.9 | 165.9 | 167.7 | 167.7 |
| 167.7 | 167.7 | 169.1 | 168.9 |
| 169.1 | 169.1 | 169.2 | 169.2 |
| 169.2 | 169.2 | 169.6 | 169.7 |
| 170.3 | 170.3 | 171.5 | 171.0 |
| 171.5 | 171.8 | 172.8 | 172.6 |
| 172.9 | 173.0 | 173.6 | 174.4 |
| 174.7 | 177.0 | 177.0 | 176.9 |
| 177.0 | 177.1 | 177.1 | 177.2 |
| 177.3 | 179.5 | 177.7 | 179.1 |
| 179.5 | 179.9 | 179.8 | 179.8 |
| 179.9 | 180.3 | 180.3 | 179.9 |
| 180.5 | 183.2 | 184.4 | 180.6 |
| 184.5 | 184.7 | 186.2 | 184.5 |
| 188.3 | 188.4 | 190.2 | 188.3 |
| 191.7 | 192.0 | 193.0 | 191.7 |
| 193.3 | 194.5 | 195.1 | 194.3 |
| 196.3 | 196.4 | 196.4 | 198.0 |
| 218.6 | 219.9 | 226.7 | 218.7 |
| 226.8 | 226.8 | 232.5 | 226.8 |
| 236.4 | 237.1 | 236.5 | 237.6 |
| 238.2 | 239.0 | 238.2 | 238.2 |
| 239.3 | 242.0 | 240.8 | 239.4 |
| 246.8 | 246.9 | 246.9 | 250.0 |
| 253.3 | 259.8 | 255.3 | 256.4 |
| 260.0 | 262.5 | 262.9 | 260.8 |
| 267.3 | 268.0 | 267.4 | 269.0 |
| 269.4 | 269.6 | 270.1 | 274.7 |
| 274.9 | 275.1 | 275.6 | 286.4 |

The Lyddane–Sachs–Teller relation checks the bookkeeping: the product of the squared frequencies with the field, over that without it, has to equal ε(0)/ε∞ along q. Along x the product is 1.641, and 5.873/3.580 = 1.641. Along y the product is 3.406, and 14.677/4.309 = 3.406. Along z the product is 3.279, and 13.495/4.116 = 3.279.

Over all directions the highest polar vibration reaches 287 cm⁻¹, against 275 without the field.

#### Error bars

The response was calculated again on the same structure on a mesh of 3×1×1, to see how much rests on the k-points. That run printed:

```
  ε∞ (high-frequency dielectric tensor):
        3.574163     0.251786    -0.085840
        0.251786     4.252234     0.030046
       -0.085840     0.030046     4.112116
  Born effective charges Z* (e; rows j = field, columns β = displacement):
    site 0:
        -0.67898   -0.11944    0.09980
        -0.07698   -1.02781    0.15845
         0.18116    0.13088   -2.23112
    site 1:
        -1.10815   -0.38190   -0.25268
        -0.34225   -1.91516    0.01898
        -0.24148   -0.03476   -0.65051
    site 2:
        -0.73148   -0.11699    0.06188
        -0.07502   -1.08106    0.17828
         0.13650    0.16533   -2.30970
    site 3:
        -1.10175   -0.25787   -0.26777
        -0.24119   -1.82059    0.09026
        -0.23001    0.09074   -0.78357
    site 4:
        -1.27545   -0.12100    0.14438
        -0.11870   -2.20332   -0.13312
         0.13682   -0.20520   -0.57927
    site 5:
        -0.88978   -0.37216    0.20051
        -0.29409   -1.46134   -0.05878
         0.08249   -0.02953   -1.49760
    site 6:
        -0.88982   -0.33055   -0.15333
        -0.33073   -1.84386    0.05329
        -0.22866    0.07213   -0.81218
    site 7:
        -0.91748   -0.21185   -0.11945
        -0.22094   -1.75686    0.03227
        -0.16768    0.07783   -0.87952
    site 8:
        -0.90021    0.12562    1.01860
         0.09337   -0.54257   -0.26017
         1.19906   -0.37705   -3.18137
    site 9:
        -0.88424   -0.35308    0.18989
        -0.28130   -1.44946   -0.06663
         0.07150   -0.03177   -1.51738
    site 10:
        -1.25794   -0.11910    0.15523
        -0.11764   -2.20790   -0.14350
         0.14903   -0.22394   -0.58504
    site 11:
        -0.71731   -0.12203    0.01955
        -0.16084   -1.00020   -0.18758
         0.11285   -0.22112   -2.32528
    site 12:
        -0.99608   -0.31944   -0.27744
        -0.30819   -1.89890    0.08166
        -0.22896    0.07574   -0.69733
    site 13:
        -0.77138   -0.12256   -0.02389
        -0.15697   -1.07105   -0.18061
         0.05734   -0.21570   -2.35427
    site 14:
        -1.11710   -0.24441   -0.22128
        -0.25245   -1.85127    0.06067
        -0.21293    0.04369   -0.68494
    site 15:
        -1.35546   -0.43505    0.14471
        -0.41274   -2.05712    0.05601
         0.18898    0.10613   -0.53420
    site 16:
        -0.72835   -0.10422    0.07726
        -0.18911   -1.46597   -0.00479
         0.04515    0.09000   -1.98267
    site 17:
        -0.89079   -0.31417   -0.12654
        -0.30305   -1.75208    0.03847
        -0.16209    0.05276   -0.86637
    site 18:
        -0.97184   -0.29021   -0.15054
        -0.27853   -1.80174    0.05255
        -0.23803    0.06539   -0.87671
    site 19:
        -0.87061    0.13287    0.96627
         0.16780   -0.58391   -0.43391
         1.18620   -0.45413   -3.20718
    site 20:
        -0.73155   -0.10752    0.07416
        -0.18974   -1.47925   -0.02565
         0.04529    0.08365   -1.99408
    site 21:
        -1.35575   -0.43414    0.15873
        -0.41191   -2.06314    0.06088
         0.19902    0.10311   -0.53848
    site 22:
        -0.74413   -0.12385    0.07323
        -0.08037   -1.08474    0.20045
         0.12788    0.18063   -2.22251
    site 23:
        -1.00647   -0.30904   -0.23484
        -0.30338   -1.92012    0.08314
        -0.20781    0.07600   -0.61705
    site 24:
        -0.68243   -0.11213    0.10683
        -0.07366   -1.00377    0.16625
         0.19439    0.15349   -2.33862
    site 25:
        -1.07621   -0.33577   -0.32418
        -0.28859   -1.79322    0.03189
        -0.26703    0.00569   -0.77134
    site 26:
        -1.20184   -0.14689    0.16115
        -0.15525   -2.22927   -0.12482
         0.15289   -0.19695   -0.61773
    site 27:
        -0.88991   -0.36228    0.19307
        -0.28550   -1.44822   -0.05834
         0.06295   -0.02780   -1.49523
    site 28:
        -0.91335   -0.25330   -0.13907
        -0.27391   -1.93065    0.05556
        -0.21128    0.10223   -0.85284
    site 29:
        -0.99018   -0.24854   -0.11400
        -0.24680   -1.73681    0.03798
        -0.16971    0.06148   -0.91298
    site 30:
        -0.91857    0.12930    1.02867
         0.09176   -0.54540   -0.24778
         1.21081   -0.38216   -3.20225
    site 31:
        -0.86715   -0.36616    0.19393
        -0.28652   -1.46490   -0.05932
         0.06668   -0.01531   -1.49686
    site 32:
        -1.27116   -0.11635    0.14950
        -0.10997   -2.19977   -0.13112
         0.14916   -0.21857   -0.58450
    site 33:
        -0.67235   -0.09625   -0.00806
        -0.13473   -1.05219   -0.19774
         0.09650   -0.24914   -2.40191
    site 34:
        -1.04142   -0.20972   -0.24627
        -0.24329   -1.94444    0.14252
        -0.20588    0.16741   -0.72541
    site 35:
        -0.75866   -0.10937   -0.03927
        -0.15031   -1.09932   -0.20409
         0.04200   -0.24569   -2.38491
    site 36:
        -1.04138   -0.19679   -0.20394
        -0.23518   -1.87315    0.13524
        -0.18919    0.13186   -0.63888
    site 37:
        -1.32512   -0.45208    0.13546
        -0.42759   -2.03776    0.01126
         0.15866    0.04193   -0.52533
    site 38:
        -0.73618   -0.10586    0.08835
        -0.19006   -1.48104   -0.02328
         0.05548    0.06870   -2.02631
    site 39:
        -1.00023   -0.36945   -0.12327
        -0.34007   -1.79360    0.03101
        -0.17648    0.02430   -0.80483
    site 40:
        -0.96423   -0.36184   -0.15691
        -0.34504   -1.74116    0.06444
        -0.25702    0.05262   -0.85471
    site 41:
        -0.89223    0.08445    0.99108
         0.10978   -0.54247   -0.28843
         1.23354   -0.28887   -3.20075
    site 42:
        -0.73867   -0.11590    0.09259
        -0.20919   -1.47053   -0.01144
         0.05433    0.08372   -2.00230
    site 43:
        -1.36201   -0.44005    0.15179
        -0.41639   -2.03829    0.03276
         0.18366    0.05586   -0.52923
    site 44:
         2.59864    0.64387   -0.03565
         0.53474    4.36165   -0.05117
         0.21889   -0.18963    3.70104
    site 45:
         2.61635    0.64282   -0.01628
         0.55176    4.39701   -0.01955
         0.20916   -0.16080    3.66921
    site 46:
         2.61953    0.65148   -0.02979
         0.54724    4.35332   -0.05364
         0.22047   -0.22096    3.69935
    site 47:
         2.79195    0.59800   -0.40372
         0.61243    4.54993    0.09382
        -0.69853    0.17344    4.46279
    site 48:
         2.87012    0.43872   -0.31736
         0.45229    4.12630    0.06345
        -0.59968    0.12927    4.53114
    site 49:
         2.78838    0.48609   -0.35967
         0.44337    4.27737    0.21073
        -0.61013    0.33812    4.50663
    site 50:
         2.51370    0.63187   -0.02763
         0.54635    4.37544   -0.03011
         0.22903   -0.14963    3.60706
    site 51:
         2.81342    0.50400   -0.39418
         0.47866    4.22362    0.07548
        -0.66901    0.16864    4.51221
    site 52:
         2.68206    0.50831   -0.34324
         0.45498    4.16130    0.16818
        -0.61672    0.30411    4.31188
    site 53:
         2.61567    0.56339   -0.37477
         0.58832    4.20924    0.08477
        -0.71162    0.16619    4.23002
    site 54:
         2.77110    0.41147   -0.29670
         0.42730    3.90546    0.04344
        -0.61479    0.12176    4.36906
    site 55:
         2.68654    0.50234   -0.33502
         0.49957    4.12248    0.07657
        -0.64254    0.19119    4.33216
    site 56:
         2.46447    0.70311   -0.14168
         0.77728    4.44306    0.08630
        -0.00041    0.03174    3.05742
    site 57:
         2.49089    0.66680   -0.15008
         0.74958    4.41819    0.07826
         0.00037    0.04475    3.05691
    site 58:
         2.43857    0.65194   -0.11629
         0.73046    4.41982    0.05682
         0.07897    0.02381    3.14104
    site 59:
         2.47400    0.63286   -0.15187
         0.70115    4.42118    0.08352
         0.02048    0.08241    3.10735
  Z* charge neutrality: 1.419e-3 e pre-enforcement
```

Its mean ε∞ is 3.9795, and its Born charges differ from the first run's by at most 0.013 e. Our DFT code warns that this run's mesh is coarse for a field.

The mean of ε∞ is 4.00 ± 0.03. Worked out again, it changes by 0.022 with the field's response from the other k-mesh.

The mean static permittivity is 11.35 ± 0.02. Worked out again, it changes by 0.010 with every frequency raised by 0.05%, as the tests moved the first frozen mode, with its noise added in quadrature; by 0.015 with the field's response from the other k-mesh. In quadrature those give 0.018.

By our DFT code's own warning the response is unsettled on its k-mesh, so the true error from the mesh may be several times these bars.

The error bars are numerical, and rounded up. They leave out the functional's own error, which is usually the larger, and all effects of temperature.

### Ordering F1-1 (P-1)

#### The electrons' response

A steady field polarises the electrons while the nuclei stay where they are. Density-functional perturbation theory gives that response, local fields included, here in HSE06 in our DFT code, starting from a mesh of 3×2×1 k-points. The cell is the one that was relaxed for the vibrations, in r²SCAN+rVV10 with a Hubbard U of 3.78 eV on Gd, and the axes are its Cartesian ones. The gap in this run is 2.79 eV. Our DFT code warns that this mesh is coarse for a field, which can put ε∞ off by several percent.

It printed the following, with the sites numbered from 0 in the order Sc1, Sc2, Sc3, Sc4, Br1, Br2, Br3, Br4, Br5, Br6, Br7, Br8, Br9, Br10, Br11, Br12, Br13, Br14, Br15, Br16, Br17, Br18, Br19, Br20, Br21, Br22, Br23, Br24, Br25, Br26, Br27, Br28, Br29, Br30, Br31, Br32, Br33, Br34, Br35, Br36, Br37, Br38, Br39, Br40, Br41, Br42, Br43, Br44, Sn1, Sn2, Sn3, Sn4, Gd1, Gd2, Gd3, Gd4, Ho1, Ho2, Ho3, Ho4.

```
  ε∞ (high-frequency dielectric tensor):
        3.579044     0.238438    -0.086588
        0.238436     4.310442     0.034857
       -0.086588     0.034857     4.118829
  Born effective charges Z* (e; rows j = field, columns β = displacement):
    site 0:
         2.67027    0.47311   -0.35328
         0.45587    4.08062    0.14547
        -0.62488    0.31189    4.32959
    site 1:
         2.68975    0.49836   -0.33614
         0.52886    4.07882    0.05696
        -0.67514    0.07199    4.31389
    site 2:
         2.67027    0.47311   -0.35328
         0.45587    4.08062    0.14547
        -0.62488    0.31189    4.32959
    site 3:
         2.68975    0.49836   -0.33614
         0.52886    4.07882    0.05696
        -0.67514    0.07199    4.31389
    site 4:
        -0.65535   -0.09213    0.10613
        -0.05524   -1.01360    0.14937
         0.22422    0.14864   -2.34760
    site 5:
        -1.09611   -0.34463   -0.24315
        -0.32159   -1.86517    0.01655
        -0.22128   -0.01510   -0.65175
    site 6:
        -0.76690   -0.10540   -0.05627
        -0.14186   -1.08986   -0.21125
         0.00334   -0.21740   -2.29056
    site 7:
        -1.03973   -0.20005   -0.20005
        -0.23415   -1.92250    0.13286
        -0.17571    0.15629   -0.64499
    site 8:
        -1.29858   -0.14117    0.09756
        -0.15257   -2.22521   -0.13993
         0.11660   -0.21186   -0.53074
    site 9:
        -0.75703   -0.10947    0.19200
        -0.17291   -1.58678   -0.07291
         0.08917   -0.03913   -1.50944
    site 10:
        -0.96019   -0.37102   -0.15739
        -0.36892   -1.78664    0.04259
        -0.24660    0.05598   -0.86023
    site 11:
        -0.89977   -0.24996   -0.14879
        -0.27021   -1.86649    0.04117
        -0.22824    0.09179   -0.86389
    site 12:
        -0.90337    0.09569    1.01436
         0.08497   -0.53752   -0.23835
         1.22380   -0.30548   -3.19785
    site 13:
        -0.83548   -0.30446    0.07938
        -0.23775   -1.36411   -0.02834
        -0.02369   -0.10280   -2.00664
    site 14:
        -1.34012   -0.42749    0.21457
        -0.42401   -1.99785    0.02504
         0.24630    0.08612   -0.59182
    site 15:
        -0.71651   -0.10728    0.00680
        -0.14584   -0.98751   -0.17493
         0.07080   -0.20279   -2.29856
    site 16:
        -0.98904   -0.30389   -0.29004
        -0.30010   -1.85491    0.08702
        -0.24271    0.07435   -0.70816
    site 17:
        -0.72437   -0.11736    0.07721
        -0.07464   -1.09927    0.21316
         0.18511    0.20167   -2.32804
    site 18:
        -1.09428   -0.27441   -0.26580
        -0.26914   -1.86263    0.06916
        -0.23743    0.06029   -0.77481
    site 19:
        -1.34357   -0.42131    0.20700
        -0.42745   -1.99194    0.04322
         0.24592    0.11749   -0.59202
    site 20:
        -0.82149   -0.30109    0.07745
        -0.22580   -1.36897   -0.00553
        -0.02884   -0.08334   -1.98631
    site 21:
        -0.89507   -0.28947   -0.12801
        -0.28198   -1.73471    0.04067
        -0.16964    0.05289   -0.83696
    site 22:
        -0.98983   -0.26510   -0.10367
        -0.25469   -1.78817    0.03059
        -0.15797    0.04647   -0.88942
    site 23:
        -0.86893    0.13441    0.97809
         0.14242   -0.56772   -0.38352
         1.18261   -0.44494   -3.21598
    site 24:
        -0.76146   -0.10749    0.19018
        -0.16602   -1.58003   -0.07386
         0.08386   -0.01816   -1.50765
    site 25:
        -1.28383   -0.14957    0.10466
        -0.16986   -2.24702   -0.10737
         0.11529   -0.16859   -0.52557
    site 26:
        -0.72437   -0.11736    0.07721
        -0.07464   -1.09927    0.21316
         0.18511    0.20167   -2.32804
    site 27:
        -1.03973   -0.20005   -0.20005
        -0.23415   -1.92250    0.13286
        -0.17571    0.15629   -0.64499
    site 28:
        -0.71651   -0.10728    0.00680
        -0.14584   -0.98751   -0.17493
         0.07080   -0.20279   -2.29856
    site 29:
        -1.09611   -0.34463   -0.24315
        -0.32159   -1.86517    0.01655
        -0.22128   -0.01510   -0.65175
    site 30:
        -1.28383   -0.14957    0.10466
        -0.16986   -2.24702   -0.10737
         0.11529   -0.16859   -0.52557
    site 31:
        -0.76146   -0.10749    0.19018
        -0.16602   -1.58003   -0.07386
         0.08386   -0.01816   -1.50765
    site 32:
        -0.89977   -0.24996   -0.14879
        -0.27021   -1.86649    0.04117
        -0.22824    0.09179   -0.86389
    site 33:
        -0.96019   -0.37102   -0.15739
        -0.36892   -1.78664    0.04259
        -0.24660    0.05598   -0.86023
    site 34:
        -0.86893    0.13441    0.97809
         0.14242   -0.56772   -0.38352
         1.18261   -0.44494   -3.21598
    site 35:
        -0.82149   -0.30109    0.07745
        -0.22580   -1.36897   -0.00553
        -0.02884   -0.08334   -1.98631
    site 36:
        -1.34357   -0.42131    0.20700
        -0.42745   -1.99194    0.04322
         0.24592    0.11749   -0.59202
    site 37:
        -0.76690   -0.10540   -0.05627
        -0.14186   -1.08986   -0.21125
         0.00334   -0.21740   -2.29056
    site 38:
        -1.09428   -0.27441   -0.26580
        -0.26914   -1.86263    0.06916
        -0.23743    0.06029   -0.77481
    site 39:
        -0.65535   -0.09213    0.10613
        -0.05524   -1.01360    0.14937
         0.22422    0.14864   -2.34760
    site 40:
        -0.98904   -0.30389   -0.29004
        -0.30010   -1.85491    0.08702
        -0.24271    0.07435   -0.70816
    site 41:
        -1.34012   -0.42749    0.21457
        -0.42401   -1.99785    0.02504
         0.24630    0.08612   -0.59182
    site 42:
        -0.83548   -0.30446    0.07938
        -0.23775   -1.36411   -0.02834
        -0.02369   -0.10280   -2.00664
    site 43:
        -0.98983   -0.26510   -0.10367
        -0.25469   -1.78817    0.03059
        -0.15797    0.04647   -0.88942
    site 44:
        -0.89507   -0.28947   -0.12801
        -0.28198   -1.73471    0.04067
        -0.16964    0.05289   -0.83696
    site 45:
        -0.90337    0.09569    1.01436
         0.08497   -0.53752   -0.23835
         1.22380   -0.30548   -3.19785
    site 46:
        -0.75703   -0.10947    0.19200
        -0.17291   -1.58678   -0.07291
         0.08917   -0.03913   -1.50944
    site 47:
        -1.29858   -0.14117    0.09756
        -0.15257   -2.22521   -0.13993
         0.11660   -0.21186   -0.53074
    site 48:
         2.39596    0.56094   -0.18060
         0.59292    4.47068    0.03753
        -0.01673    0.00812    3.09291
    site 49:
         2.40440    0.59204   -0.17653
         0.62039    4.45701    0.00638
        -0.01231   -0.07322    3.08031
    site 50:
         2.40441    0.59204   -0.17653
         0.62039    4.45701    0.00638
        -0.01231   -0.07322    3.08031
    site 51:
         2.39596    0.56094   -0.18060
         0.59292    4.47068    0.03753
        -0.01673    0.00812    3.09291
    site 52:
         2.63948    0.64255    0.00985
         0.60941    4.27717    0.03170
         0.29540   -0.01164    3.73054
    site 53:
         2.66652    0.65907    0.01882
         0.63349    4.36174    0.01713
         0.26656   -0.00034    3.62235
    site 54:
         2.66652    0.65907    0.01882
         0.63349    4.36174    0.01713
         0.26656   -0.00034    3.62235
    site 55:
         2.63948    0.64255    0.00985
         0.60941    4.27717    0.03170
         0.29540   -0.01164    3.73054
    site 56:
         2.79307    0.49844   -0.38929
         0.50085    4.27726    0.08373
        -0.64073    0.20381    4.50182
    site 57:
         2.78155    0.52814   -0.34506
         0.52556    4.33534    0.16568
        -0.64711    0.20700    4.48754
    site 58:
         2.79307    0.49844   -0.38929
         0.50085    4.27726    0.08373
        -0.64073    0.20381    4.50182
    site 59:
         2.78155    0.52814   -0.34506
         0.52556    4.33534    0.16568
        -0.64711    0.20700    4.48754
  Z* charge neutrality: 1.357e-3 e pre-enforcement
```

The principal values of the electronic permittivity ε∞ are 3.494, 4.132 and 4.382, with a mean of 4.003. Their square roots, 1.869, 2.033 and 2.093, are the refractive indices well below the gap and above the vibrations.

The log of the vibrations tells of the spins, the U and the 4f electrons.

With spin, this code has no perturbation theory for an electric field in r²SCAN, so that is in the hybrid HSE06, without a U, on the same structure and in the same spin order.

#### Born charges

A Born charge Z*(αβ) is the dipole along α that appears for each Å that the atom moves along β, which is also the force along β in a field along α. The charges have to sum to zero over the cell. Our DFT code's raw ones missed that by 0.0014 e, which it took off itself. The printed tensors come to the following in e, for one atom of each site:

| Site | Atoms | Mean | Principal values of the symmetric part |
| --- | --- | --- | --- |
| Sc1 | 2 | 3.693 | 2.38 4.20 4.50 |
| Sc2 | 2 | 3.694 | 2.39 4.21 4.48 |
| Br1 | 2 | -1.339 | -2.38 -1.01 -0.63 |
| Br2 | 2 | -1.204 | -1.99 -1.08 -0.54 |
| Br3 | 2 | -1.382 | -2.33 -1.09 -0.72 |
| Br4 | 2 | -1.202 | -1.98 -1.09 -0.54 |
| Br5 | 2 | -1.352 | -2.26 -1.30 -0.49 |
| Br6 | 2 | -1.284 | -1.62 -1.52 -0.71 |
| Br7 | 2 | -1.202 | -1.93 -1.05 -0.63 |
| Br8 | 2 | -1.210 | -1.93 -1.05 -0.65 |
| Br9 | 2 | -1.546 | -3.68 -0.52 -0.44 |
| Br10 | 2 | -1.402 | -2.01 -1.47 -0.72 |
| Br11 | 2 | -1.310 | -2.22 -1.19 -0.52 |
| Br12 | 2 | -1.334 | -2.33 -1.02 -0.66 |
| Br13 | 2 | -1.184 | -1.95 -1.09 -0.51 |
| Br14 | 2 | -1.384 | -2.37 -1.08 -0.70 |
| Br15 | 2 | -1.244 | -1.95 -1.18 -0.61 |
| Br16 | 2 | -1.309 | -2.22 -1.18 -0.53 |
| Br17 | 2 | -1.392 | -1.99 -1.47 -0.71 |
| Br18 | 2 | -1.156 | -1.82 -0.98 -0.67 |
| Br19 | 2 | -1.222 | -1.87 -1.04 -0.76 |
| Br20 | 2 | -1.551 | -3.70 -0.51 -0.44 |
| Br21 | 2 | -1.283 | -1.61 -1.53 -0.71 |
| Br22 | 2 | -1.352 | -2.28 -1.28 -0.50 |
| Sn1 | 2 | 3.320 | 2.23 3.10 4.62 |
| Sn2 | 2 | 3.314 | 2.23 3.09 4.62 |
| Gd1 | 2 | 3.549 | 2.41 3.74 4.49 |
| Gd2 | 2 | 3.550 | 2.43 3.63 4.58 |
| Ho1 | 2 | 3.857 | 2.50 4.43 4.65 |
| Ho2 | 2 | 3.868 | 2.48 4.49 4.63 |

The mean Born charges are +3.69 on Sc (nominally +3), -1.31 on Br (nominally -1), +3.32 on Sn (nominally +2), +3.55 on Gd (nominally +3) and +3.86 on Ho (nominally +3). A Born charge differs from the ion's own charge because electrons shift along the bonds as their lengths change. The nominal charges are only those assumed for the formula, and needn't be the ions' own.

#### The lattice's part

In a slow field the ions move too, along the modes that were calculated for the vibrations at Γ. A mode with the mass-weighted eigenvector e has the dipole p(α) = Σ Z*(αβ) e(β)/√m, summed over the atoms, and adds 4π(e²/4πε₀) p(α) p(β)/(V ω²) to the permittivity, where e²/4πε₀ = 14.400 eV Å.

For the mode that adds most, at 81 cm⁻¹ (Au), |p|² is 0.51840 e²/amu, ω² is 0.02410 eV/Å²/amu and V is 1835.12 Å³. So it adds 4π × 14.400 × 0.51840/(1835.12 × 0.02410) = 2.121 to the trace, or 0.707 to the mean. All the real modes that carry a dipole follow.

| cm⁻¹ | Symmetry | Dipole p (e/√amu) | Δε xx | yy | zz | yz | xz | xy | Mean |
| --- | --- | --- | --- | --- | --- | --- | --- | --- | --- |
| 21.4 | Au | 0.0124 -0.0089 -0.0136 | 0.009 | 0.005 | 0.011 | 0.007 | -0.010 | -0.006 | 0.008 |
| 27.3 | Au | 0.0001 0.0009 0.0146 | 0.000 | 0.000 | 0.008 | 0.000 | 0.000 | 0.000 | 0.003 |
| 31.7 | Au | 0.0235 0.0696 -0.0009 | 0.015 | 0.129 | 0.000 | -0.002 | -0.001 | 0.044 | 0.048 |
| 33.1 | Au | 0.0035 -0.0096 -0.0600 | 0.000 | 0.002 | 0.088 | 0.014 | -0.005 | -0.001 | 0.030 |
| 34.3 | Au | 0.0112 -0.0041 0.2046 | 0.003 | 0.000 | 0.953 | -0.019 | 0.052 | -0.001 | 0.319 |
| 37.0 | Au | -0.0106 -0.0035 0.0509 | 0.002 | 0.000 | 0.051 | -0.003 | -0.011 | 0.001 | 0.018 |
| 39.6 | Au | 0.0168 0.0070 -0.0481 | 0.005 | 0.001 | 0.039 | -0.006 | -0.014 | 0.002 | 0.015 |
| 40.2 | Au | 0.0249 0.0148 -0.0454 | 0.010 | 0.004 | 0.034 | -0.011 | -0.019 | 0.006 | 0.016 |
| 41.8 | Au | 0.0296 -0.0380 -0.0849 | 0.013 | 0.022 | 0.111 | 0.050 | -0.039 | -0.017 | 0.049 |
| 44.8 | Au | -0.0144 -0.0008 0.0231 | 0.003 | 0.000 | 0.007 | 0.000 | -0.004 | 0.000 | 0.003 |
| 46.4 | Au | -0.0224 -0.0592 0.0296 | 0.006 | 0.044 | 0.011 | -0.022 | -0.008 | 0.017 | 0.020 |
| 48.6 | Au | 0.0793 -0.0201 -0.1916 | 0.071 | 0.005 | 0.417 | 0.044 | -0.173 | -0.018 | 0.164 |
| 53.8 | Au | -0.0578 -0.2004 -0.0691 | 0.031 | 0.372 | 0.044 | 0.128 | 0.037 | 0.107 | 0.149 |
| 54.1 | Au | 0.0605 0.1532 -0.2219 | 0.034 | 0.215 | 0.452 | -0.312 | -0.123 | 0.085 | 0.234 |
| 57.1 | Au | 0.0222 -0.0396 -0.1703 | 0.004 | 0.013 | 0.238 | 0.055 | -0.031 | -0.007 | 0.085 |
| 58.7 | Au | -0.0028 0.0179 0.0116 | 0.000 | 0.002 | 0.001 | 0.002 | 0.000 | 0.000 | 0.001 |
| 61.6 | Au | 0.0303 0.0714 0.1031 | 0.007 | 0.036 | 0.075 | 0.052 | 0.022 | 0.015 | 0.039 |
| 61.8 | Au | 0.0078 -0.0011 -0.1780 | 0.000 | 0.000 | 0.223 | 0.001 | -0.010 | 0.000 | 0.074 |
| 64.6 | Au | -0.0926 -0.2122 0.1171 | 0.055 | 0.289 | 0.088 | -0.160 | -0.070 | 0.126 | 0.144 |
| 65.4 | Au | 0.0268 0.0242 -0.1235 | 0.004 | 0.004 | 0.095 | -0.019 | -0.021 | 0.004 | 0.035 |
| 67.0 | Au | -0.0711 -0.0818 0.0931 | 0.030 | 0.040 | 0.052 | -0.045 | -0.040 | 0.035 | 0.041 |
| 68.3 | Au | -0.0844 -0.0367 0.4624 | 0.041 | 0.008 | 1.230 | -0.098 | -0.224 | 0.018 | 0.426 |
| 68.8 | Au | 0.0023 0.0739 0.2078 | 0.000 | 0.031 | 0.244 | 0.087 | 0.003 | 0.001 | 0.092 |
| 70.9 | Au | -0.0205 -0.1310 -0.1681 | 0.002 | 0.091 | 0.151 | 0.117 | 0.018 | 0.014 | 0.081 |
| 72.3 | Au | -0.0473 -0.2342 -0.1129 | 0.012 | 0.282 | 0.065 | 0.136 | 0.027 | 0.057 | 0.120 |
| 73.8 | Au | 0.0088 -0.0246 -0.2288 | 0.000 | 0.003 | 0.258 | 0.028 | -0.010 | -0.001 | 0.087 |
| 75.1 | Au | -0.0487 0.0473 0.1804 | 0.011 | 0.011 | 0.155 | 0.041 | -0.042 | -0.011 | 0.059 |
| 76.2 | Au | -0.0312 -0.1774 0.0087 | 0.005 | 0.146 | 0.000 | -0.007 | -0.001 | 0.026 | 0.050 |
| 78.8 | Au | -0.0051 0.2215 -0.1510 | 0.000 | 0.212 | 0.098 | -0.144 | 0.003 | -0.005 | 0.103 |
| 80.1 | Au | 0.0990 0.2836 0.0881 | 0.041 | 0.336 | 0.032 | 0.104 | 0.036 | 0.117 | 0.137 |
| 81.0 | Au | -0.2314 -0.6784 -0.0678 | 0.219 | 1.883 | 0.019 | 0.188 | 0.064 | 0.642 | 0.707 |
| 82.1 | Au | 0.1110 0.3696 -0.1797 | 0.049 | 0.543 | 0.128 | -0.264 | -0.079 | 0.163 | 0.240 |
| 84.2 | Au | 0.0560 0.0667 -0.0052 | 0.012 | 0.017 | 0.000 | -0.001 | -0.001 | 0.014 | 0.010 |
| 84.8 | Au | 0.0371 0.1353 0.0427 | 0.005 | 0.068 | 0.007 | 0.022 | 0.006 | 0.019 | 0.027 |
| 88.4 | Au | 0.0642 0.2220 0.0104 | 0.014 | 0.169 | 0.000 | 0.008 | 0.002 | 0.049 | 0.061 |
| 90.0 | Au | 0.1248 0.5219 0.0220 | 0.052 | 0.901 | 0.002 | 0.038 | 0.009 | 0.216 | 0.318 |
| 92.5 | Au | 0.0431 -0.0051 -0.1158 | 0.006 | 0.000 | 0.042 | 0.002 | -0.016 | -0.001 | 0.016 |
| 93.3 | Au | 0.0634 0.2230 0.0329 | 0.012 | 0.153 | 0.003 | 0.023 | 0.006 | 0.044 | 0.056 |
| 98.2 | Au | -0.0232 -0.1266 0.0668 | 0.002 | 0.045 | 0.012 | -0.024 | -0.004 | 0.008 | 0.019 |
| 99.1 | Au | 0.1097 0.0884 -0.1124 | 0.033 | 0.021 | 0.034 | -0.027 | -0.034 | 0.026 | 0.030 |
| 100.1 | Au | 0.0123 -0.0526 -0.0765 | 0.000 | 0.007 | 0.016 | 0.011 | -0.003 | -0.002 | 0.008 |
| 103.1 | Au | -0.0245 0.0449 0.0562 | 0.002 | 0.005 | 0.008 | 0.006 | -0.003 | -0.003 | 0.005 |
| 103.9 | Au | -0.1255 -0.1391 -0.0952 | 0.039 | 0.048 | 0.023 | 0.033 | 0.030 | 0.043 | 0.037 |
| 106.7 | Au | -0.0446 -0.2875 -0.0709 | 0.005 | 0.195 | 0.012 | 0.048 | 0.007 | 0.030 | 0.070 |
| 107.9 | Au | -0.0358 -0.4787 -0.0337 | 0.003 | 0.528 | 0.003 | 0.037 | 0.003 | 0.040 | 0.178 |
| 111.7 | Au | 0.0394 0.1395 -0.0877 | 0.003 | 0.042 | 0.017 | -0.026 | -0.007 | 0.012 | 0.021 |
| 114.0 | Au | 0.0081 0.1441 -0.1731 | 0.000 | 0.043 | 0.062 | -0.051 | -0.003 | 0.002 | 0.035 |
| 114.7 | Au | -0.1789 -0.2940 0.2203 | 0.065 | 0.176 | 0.099 | -0.132 | -0.080 | 0.107 | 0.113 |
| 115.8 | Au | -0.1058 -0.3030 -0.1266 | 0.022 | 0.183 | 0.032 | 0.077 | 0.027 | 0.064 | 0.079 |
| 118.9 | Au | 0.0678 0.0397 0.1197 | 0.009 | 0.003 | 0.027 | 0.009 | 0.015 | 0.005 | 0.013 |
| 120.9 | Au | -0.0633 -0.0741 0.0280 | 0.007 | 0.010 | 0.001 | -0.004 | -0.003 | 0.009 | 0.006 |
| 123.3 | Au | -0.0460 0.3002 -0.0227 | 0.004 | 0.159 | 0.001 | -0.012 | 0.002 | -0.024 | 0.055 |
| 124.4 | Au | -0.0431 -0.0618 -0.3376 | 0.003 | 0.007 | 0.197 | 0.036 | 0.025 | 0.005 | 0.069 |
| 127.1 | Au | 0.0379 -0.1743 0.5778 | 0.002 | 0.050 | 0.554 | -0.167 | 0.036 | -0.011 | 0.202 |
| 127.9 | Au | -0.1816 -0.3385 -0.1833 | 0.054 | 0.188 | 0.055 | 0.102 | 0.055 | 0.101 | 0.099 |
| 128.8 | Au | 0.0636 0.1090 0.0957 | 0.007 | 0.019 | 0.015 | 0.017 | 0.010 | 0.011 | 0.014 |
| 130.6 | Au | 0.0040 0.0227 -0.0912 | 0.000 | 0.001 | 0.013 | -0.003 | -0.001 | 0.000 | 0.005 |
| 130.9 | Au | -0.0536 -0.1391 -0.0749 | 0.005 | 0.030 | 0.009 | 0.016 | 0.006 | 0.012 | 0.015 |
| 132.0 | Au | -0.0892 -0.3241 0.2010 | 0.012 | 0.162 | 0.062 | -0.100 | -0.028 | 0.045 | 0.079 |
| 134.1 | Au | 0.1385 0.4359 0.1885 | 0.029 | 0.283 | 0.053 | 0.123 | 0.039 | 0.090 | 0.122 |
| 137.0 | Au | -0.0034 -0.0011 0.2422 | 0.000 | 0.000 | 0.084 | 0.000 | -0.001 | 0.000 | 0.028 |
| 143.8 | Au | 0.0601 -0.0414 -0.8132 | 0.005 | 0.002 | 0.857 | 0.044 | -0.063 | -0.003 | 0.288 |
| 144.4 | Au | -0.0528 -0.0980 0.1613 | 0.004 | 0.012 | 0.033 | -0.020 | -0.011 | 0.007 | 0.016 |
| 145.5 | Au | -0.1597 -0.4077 0.3230 | 0.032 | 0.211 | 0.132 | -0.167 | -0.065 | 0.083 | 0.125 |
| 147.5 | Au | -0.2397 -0.8242 -0.0309 | 0.071 | 0.838 | 0.001 | 0.031 | 0.009 | 0.244 | 0.303 |
| 148.6 | Au | -0.0623 -0.3726 -0.4997 | 0.005 | 0.169 | 0.303 | 0.226 | 0.038 | 0.028 | 0.159 |
| 151.9 | Au | -0.0405 -0.0453 0.0099 | 0.002 | 0.002 | 0.000 | -0.001 | 0.000 | 0.002 | 0.001 |
| 153.2 | Au | 0.1406 0.2504 -0.1898 | 0.023 | 0.072 | 0.041 | -0.054 | -0.030 | 0.040 | 0.045 |
| 156.4 | Au | -0.0285 -0.0193 -0.4013 | 0.001 | 0.000 | 0.177 | 0.009 | 0.013 | 0.001 | 0.059 |
| 156.7 | Au | -0.1859 0.0974 0.1907 | 0.038 | 0.010 | 0.040 | 0.020 | -0.039 | -0.020 | 0.029 |
| 158.9 | Au | -0.0331 0.0615 0.0984 | 0.001 | 0.004 | 0.010 | 0.006 | -0.003 | -0.002 | 0.005 |
| 161.0 | Au | -0.0277 0.0513 0.0174 | 0.001 | 0.003 | 0.000 | 0.001 | -0.001 | -0.001 | 0.001 |
| 165.2 | Au | -0.0734 0.0137 -0.0076 | 0.005 | 0.000 | 0.000 | 0.000 | 0.001 | -0.001 | 0.002 |
| 166.0 | Au | 0.1439 -0.0571 0.0538 | 0.020 | 0.003 | 0.003 | -0.003 | 0.008 | -0.008 | 0.009 |
| 169.2 | Au | -0.0855 -0.2254 0.1214 | 0.007 | 0.048 | 0.014 | -0.026 | -0.010 | 0.018 | 0.023 |
| 173.3 | Au | 0.6670 -0.1762 -0.1832 | 0.397 | 0.028 | 0.030 | 0.029 | -0.109 | -0.105 | 0.152 |
| 174.8 | Au | -0.2111 0.0401 -0.0135 | 0.039 | 0.001 | 0.000 | 0.000 | 0.003 | -0.007 | 0.014 |
| 181.0 | Au | -0.0143 0.0038 -0.0420 | 0.000 | 0.000 | 0.001 | 0.000 | 0.000 | 0.000 | 0.001 |
| 182.0 | Au | 0.0782 0.2849 -0.0093 | 0.005 | 0.066 | 0.000 | -0.002 | -0.001 | 0.018 | 0.024 |
| 185.0 | Au | 0.0631 0.1785 -0.0207 | 0.003 | 0.025 | 0.000 | -0.003 | -0.001 | 0.009 | 0.009 |
| 196.1 | Au | -0.1860 0.1019 0.3106 | 0.024 | 0.007 | 0.067 | 0.022 | -0.040 | -0.013 | 0.033 |
| 207.9 | Au | 0.0408 0.0077 -0.0399 | 0.001 | 0.000 | 0.001 | 0.000 | -0.001 | 0.000 | 0.001 |
| 226.6 | Au | 0.3229 0.7292 -0.1232 | 0.054 | 0.278 | 0.008 | -0.047 | -0.021 | 0.123 | 0.113 |
| 239.5 | Au | 0.1936 0.4175 0.0271 | 0.018 | 0.081 | 0.000 | 0.005 | 0.002 | 0.038 | 0.033 |
| 248.2 | Au | -0.8118 0.3417 0.5815 | 0.287 | 0.051 | 0.147 | 0.086 | -0.205 | -0.121 | 0.162 |
| 258.6 | Au | 0.2400 -0.0705 1.0662 | 0.023 | 0.002 | 0.456 | -0.030 | 0.103 | -0.007 | 0.160 |
| 277.9 | Au | 0.0059 -0.0930 -0.2004 | 0.000 | 0.003 | 0.014 | 0.006 | 0.000 | 0.000 | 0.006 |

With ε∞, the static permittivity is:

```
 5.734   2.881  -1.088
 2.881  14.469   0.167
-1.088   0.167  13.279
```

Its principal values are 4.73, 13.41 and 15.35, with a mean of 11.16, of which the lattice gives 64%. It is the value at fixed cell shape, harmonic and at 0 K.

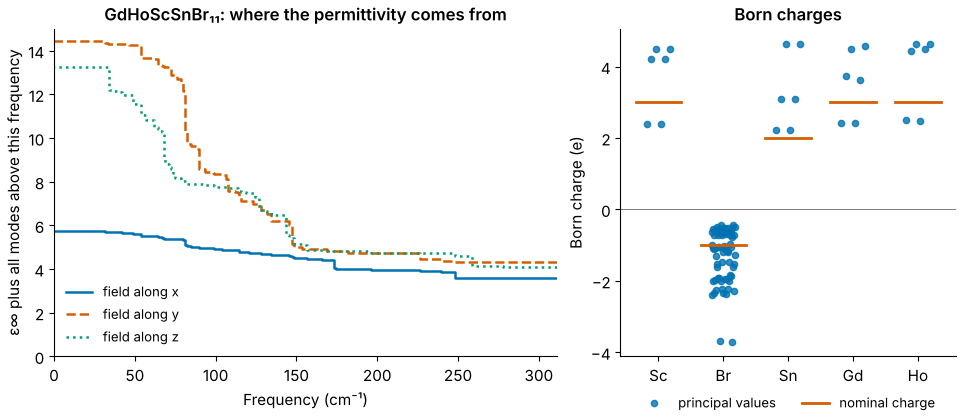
Left: the diagonal entries of the permittivity of ordering F1-1 (P-1), as ε∞ plus what each real polar mode adds, summed from the highest mode down, so that they reach the static values at zero frequency. Right: the three principal values of the Born charge of each site, by element.

#### Longitudinal modes

A long longitudinal wave of polarisation carries its own field, which stiffens it. For a wave along the unit vector q, the dynamical matrix gains 4π(e²/4πε₀) (q·p)(q·p)′/(V q·ε∞·q) between any two polar modes. The table has the polar modes' frequencies in cm⁻¹, in order, without that field and for waves along each axis. A row needn't be one mode throughout, since the field mixes them.

| No field | q along x | q along y | q along z |
| --- | --- | --- | --- |
| 21.4 | 21.5 | 21.4 | 21.5 |
| 27.3 | 27.3 | 27.3 | 27.3 |
| 31.7 | 31.8 | 31.9 | 31.7 |
| 33.1 | 33.1 | 33.1 | 33.2 |
| 34.3 | 34.3 | 34.3 | 35.4 |
| 37.0 | 37.0 | 37.0 | 37.1 |
| 39.6 | 39.6 | 39.6 | 39.7 |
| 40.2 | 40.2 | 40.2 | 40.2 |
| 41.8 | 41.8 | 41.8 | 41.9 |
| 44.8 | 44.9 | 44.8 | 44.9 |
| 46.4 | 46.4 | 46.4 | 46.4 |
| 48.6 | 48.9 | 48.6 | 49.2 |
| 53.8 | 53.9 | 54.0 | 53.8 |
| 54.1 | 54.3 | 54.7 | 54.8 |
| 57.1 | 57.2 | 57.2 | 57.6 |
| 58.7 | 58.7 | 58.7 | 58.7 |
| 61.6 | 61.6 | 61.6 | 61.6 |
| 61.8 | 61.8 | 61.8 | 62.2 |
| 64.6 | 64.8 | 65.0 | 64.7 |
| 65.4 | 65.5 | 65.5 | 65.6 |
| 67.0 | 67.1 | 67.0 | 67.0 |
| 68.3 | 68.5 | 68.3 | 68.7 |
| 68.8 | 68.8 | 68.9 | 70.5 |
| 70.9 | 71.0 | 71.0 | 71.9 |
| 72.3 | 72.3 | 72.6 | 72.7 |
| 73.8 | 73.8 | 73.8 | 74.6 |
| 75.1 | 75.1 | 75.1 | 76.2 |
| 76.2 | 76.2 | 76.3 | 77.3 |
| 78.8 | 78.8 | 78.9 | 79.6 |
| 80.1 | 80.1 | 80.2 | 80.5 |
| 81.0 | 81.8 | 81.9 | 81.1 |
| 82.1 | 83.2 | 84.1 | 84.0 |
| 84.2 | 84.4 | 84.6 | 84.2 |
| 84.8 | 84.9 | 86.2 | 85.0 |
| 88.4 | 88.5 | 88.7 | 88.4 |
| 90.0 | 90.6 | 92.5 | 90.0 |
| 92.5 | 92.5 | 92.8 | 92.8 |
| 93.3 | 93.5 | 96.7 | 93.4 |
| 98.2 | 98.2 | 98.6 | 98.2 |
| 99.1 | 99.4 | 99.5 | 99.3 |
| 100.1 | 100.1 | 100.2 | 100.2 |
| 103.1 | 103.1 | 103.1 | 103.2 |
| 103.9 | 104.3 | 104.1 | 104.0 |
| 106.7 | 106.7 | 106.9 | 106.7 |
| 107.9 | 107.9 | 110.8 | 107.9 |
| 111.7 | 111.8 | 112.2 | 111.8 |
| 114.0 | 114.0 | 114.1 | 114.1 |
| 114.7 | 115.2 | 115.2 | 115.1 |
| 115.8 | 116.2 | 118.5 | 116.1 |
| 118.9 | 119.0 | 119.0 | 119.0 |
| 120.9 | 121.0 | 121.0 | 120.9 |
| 123.3 | 123.4 | 124.2 | 123.3 |
| 124.4 | 124.5 | 124.6 | 124.9 |
| 127.1 | 127.1 | 127.2 | 127.8 |
| 127.9 | 128.5 | 128.7 | 128.8 |
| 128.8 | 129.0 | 129.4 | 130.0 |
| 130.6 | 130.6 | 130.6 | 130.7 |
| 130.9 | 131.0 | 131.0 | 131.0 |
| 132.0 | 132.1 | 132.7 | 132.6 |
| 134.1 | 134.5 | 137.0 | 134.5 |
| 137.0 | 137.0 | 137.4 | 137.5 |
| 143.8 | 143.9 | 143.8 | 144.4 |
| 144.4 | 144.4 | 144.4 | 145.2 |
| 145.5 | 145.7 | 145.8 | 147.4 |
| 147.5 | 148.3 | 148.4 | 147.5 |
| 148.6 | 148.8 | 151.9 | 151.9 |
| 151.9 | 152.0 | 152.9 | 152.8 |
| 153.2 | 153.5 | 156.4 | 154.8 |
| 156.4 | 156.4 | 156.6 | 156.7 |
| 156.7 | 157.3 | 158.9 | 158.9 |
| 158.9 | 158.9 | 160.9 | 161.0 |
| 161.0 | 161.0 | 165.2 | 165.2 |
| 165.2 | 165.2 | 165.9 | 165.9 |
| 166.0 | 166.2 | 167.7 | 168.6 |
| 169.2 | 169.2 | 172.3 | 171.9 |
| 173.3 | 174.6 | 174.7 | 174.8 |
| 174.8 | 181.0 | 178.0 | 179.6 |
| 181.0 | 181.5 | 181.0 | 181.4 |
| 182.0 | 183.5 | 184.2 | 182.0 |
| 185.0 | 185.4 | 191.7 | 185.0 |
| 196.1 | 197.0 | 196.9 | 199.0 |
| 207.9 | 207.9 | 207.9 | 207.9 |
| 226.6 | 227.9 | 234.3 | 226.8 |
| 239.5 | 239.8 | 244.4 | 239.5 |
| 248.2 | 256.7 | 256.0 | 250.2 |
| 258.6 | 264.0 | 259.2 | 276.2 |
| 277.9 | 277.9 | 278.2 | 285.0 |

The Lyddane–Sachs–Teller relation checks the bookkeeping: the product of the squared frequencies with the field, over that without it, has to equal ε(0)/ε∞ along q. Along x the product is 1.602, and 5.734/3.579 = 1.602. Along y the product is 3.357, and 14.469/4.310 = 3.357. Along z the product is 3.224, and 13.279/4.119 = 3.224.

Over all directions the highest polar vibration reaches 285 cm⁻¹, against 278 without the field.

#### Error bars

The response was calculated again on the same structure on a mesh of 3×1×1, to see how much rests on the k-points. That run printed:

```
  ε∞ (high-frequency dielectric tensor):
        3.573838     0.243154    -0.086537
        0.243152     4.254651     0.036965
       -0.086537     0.036966     4.115329
  Born effective charges Z* (e; rows j = field, columns β = displacement):
    site 0:
         2.67252    0.47323   -0.35257
         0.44777    4.08133    0.14134
        -0.62447    0.31206    4.32975
    site 1:
         2.69211    0.49875   -0.33518
         0.52063    4.07775    0.05335
        -0.67479    0.07241    4.31376
    site 2:
         2.67252    0.47323   -0.35257
         0.44777    4.08133    0.14134
        -0.62447    0.31206    4.32975
    site 3:
         2.69211    0.49875   -0.33518
         0.52063    4.07775    0.05335
        -0.67479    0.07240    4.31376
    site 4:
        -0.65506   -0.09256    0.10650
        -0.05539   -1.01427    0.14974
         0.22398    0.14902   -2.34849
    site 5:
        -1.09735   -0.34502   -0.24344
        -0.31701   -1.86379    0.01769
        -0.22140   -0.01543   -0.65180
    site 6:
        -0.76679   -0.10506   -0.05607
        -0.14279   -1.09196   -0.20931
         0.00314   -0.21684   -2.29091
    site 7:
        -1.04077   -0.20059   -0.20040
        -0.23033   -1.92088    0.13337
        -0.17597    0.15584   -0.64486
    site 8:
        -1.30078   -0.13766    0.09808
        -0.14672   -2.23820   -0.14080
         0.11618   -0.21261   -0.53003
    site 9:
        -0.75846   -0.10878    0.19276
        -0.17080   -1.59097   -0.07661
         0.08934   -0.03993   -1.51061
    site 10:
        -0.96115   -0.37112   -0.15778
        -0.36403   -1.78483    0.04487
        -0.24639    0.05584   -0.86040
    site 11:
        -0.90069   -0.25029   -0.14926
        -0.26636   -1.86476    0.04343
        -0.22796    0.09147   -0.86396
    site 12:
        -0.90308    0.09582    1.01408
         0.08440   -0.53831   -0.23704
         1.22355   -0.30534   -3.19702
    site 13:
        -0.83568   -0.30501    0.07943
        -0.23639   -1.36268   -0.03070
        -0.02313   -0.10264   -2.00775
    site 14:
        -1.34136   -0.42783    0.21418
        -0.41984   -1.99675    0.02468
         0.24689    0.08620   -0.59144
    site 15:
        -0.71653   -0.10683    0.00674
        -0.14622   -0.99036   -0.17301
         0.07065   -0.20225   -2.29921
    site 16:
        -0.99003   -0.30430   -0.29039
        -0.29601   -1.85386    0.08774
        -0.24306    0.07439   -0.70791
    site 17:
        -0.72409   -0.11788    0.07759
        -0.07458   -1.09948    0.21329
         0.18484    0.20180   -2.32864
    site 18:
        -1.09486   -0.27470   -0.26601
        -0.26464   -1.86069    0.07034
        -0.23772    0.05997   -0.77459
    site 19:
        -1.34493   -0.42156    0.20645
        -0.42311   -1.99091    0.04289
         0.24651    0.11733   -0.59148
    site 20:
        -0.82168   -0.30157    0.07760
        -0.22465   -1.36751   -0.00784
        -0.02829   -0.08337   -1.98748
    site 21:
        -0.89635   -0.28974   -0.12840
        -0.27868   -1.73412    0.04220
        -0.17008    0.05278   -0.83761
    site 22:
        -0.99073   -0.26539   -0.10406
        -0.25081   -1.78658    0.03256
        -0.15819    0.04621   -0.88981
    site 23:
        -0.86860    0.13455    0.97786
         0.14162   -0.56853   -0.38195
         1.18238   -0.44487   -3.21534
    site 24:
        -0.76276   -0.10675    0.19067
        -0.16415   -1.58425   -0.07715
         0.08406   -0.01892   -1.50843
    site 25:
        -1.28586   -0.14613    0.10496
        -0.16380   -2.26017   -0.10882
         0.11467   -0.16936   -0.52447
    site 26:
        -0.72409   -0.11788    0.07759
        -0.07458   -1.09948    0.21329
         0.18484    0.20180   -2.32864
    site 27:
        -1.04077   -0.20059   -0.20040
        -0.23033   -1.92088    0.13337
        -0.17597    0.15584   -0.64486
    site 28:
        -0.71653   -0.10683    0.00674
        -0.14622   -0.99036   -0.17301
         0.07065   -0.20225   -2.29921
    site 29:
        -1.09735   -0.34502   -0.24344
        -0.31701   -1.86379    0.01769
        -0.22140   -0.01543   -0.65180
    site 30:
        -1.28586   -0.14613    0.10496
        -0.16380   -2.26017   -0.10882
         0.11467   -0.16936   -0.52447
    site 31:
        -0.76276   -0.10675    0.19067
        -0.16415   -1.58425   -0.07715
         0.08406   -0.01892   -1.50843
    site 32:
        -0.90069   -0.25029   -0.14926
        -0.26636   -1.86476    0.04343
        -0.22796    0.09147   -0.86396
    site 33:
        -0.96115   -0.37112   -0.15778
        -0.36403   -1.78483    0.04487
        -0.24639    0.05584   -0.86040
    site 34:
        -0.86860    0.13455    0.97786
         0.14163   -0.56853   -0.38195
         1.18238   -0.44487   -3.21534
    site 35:
        -0.82168   -0.30157    0.07760
        -0.22465   -1.36751   -0.00784
        -0.02829   -0.08337   -1.98748
    site 36:
        -1.34493   -0.42156    0.20645
        -0.42311   -1.99091    0.04289
         0.24651    0.11733   -0.59148
    site 37:
        -0.76679   -0.10506   -0.05607
        -0.14279   -1.09196   -0.20931
         0.00314   -0.21684   -2.29091
    site 38:
        -1.09486   -0.27470   -0.26601
        -0.26464   -1.86069    0.07034
        -0.23772    0.05997   -0.77459
    site 39:
        -0.65506   -0.09256    0.10650
        -0.05539   -1.01427    0.14974
         0.22398    0.14902   -2.34849
    site 40:
        -0.99003   -0.30430   -0.29039
        -0.29601   -1.85386    0.08774
        -0.24306    0.07439   -0.70791
    site 41:
        -1.34136   -0.42783    0.21418
        -0.41984   -1.99675    0.02468
         0.24689    0.08620   -0.59144
    site 42:
        -0.83568   -0.30501    0.07943
        -0.23639   -1.36268   -0.03070
        -0.02313   -0.10264   -2.00775
    site 43:
        -0.99073   -0.26539   -0.10406
        -0.25081   -1.78658    0.03256
        -0.15819    0.04621   -0.88981
    site 44:
        -0.89635   -0.28974   -0.12840
        -0.27868   -1.73412    0.04220
        -0.17008    0.05278   -0.83761
    site 45:
        -0.90308    0.09582    1.01408
         0.08440   -0.53831   -0.23704
         1.22355   -0.30534   -3.19702
    site 46:
        -0.75846   -0.10878    0.19276
        -0.17080   -1.59097   -0.07661
         0.08934   -0.03993   -1.51061
    site 47:
        -1.30078   -0.13766    0.09808
        -0.14672   -2.23820   -0.14080
         0.11618   -0.21261   -0.53003
    site 48:
         2.39949    0.55915   -0.18177
         0.58577    4.47981    0.04206
        -0.01760    0.00825    3.09344
    site 49:
         2.40785    0.59017   -0.17726
         0.61328    4.46629    0.01029
        -0.01314   -0.07259    3.08055
    site 50:
         2.40785    0.59017   -0.17726
         0.61328    4.46629    0.01029
        -0.01314   -0.07259    3.08055
    site 51:
         2.39949    0.55915   -0.18177
         0.58577    4.47981    0.04206
        -0.01760    0.00824    3.09344
    site 52:
         2.64049    0.64170    0.00972
         0.60428    4.28271    0.03293
         0.29574   -0.01143    3.73220
    site 53:
         2.66746    0.65810    0.01868
         0.62802    4.36726    0.01889
         0.26704    0.00018    3.62380
    site 54:
         2.66746    0.65810    0.01868
         0.62802    4.36726    0.01889
         0.26704    0.00018    3.62380
    site 55:
         2.64049    0.64170    0.00972
         0.60428    4.28271    0.03293
         0.29574   -0.01143    3.73220
    site 56:
         2.79444    0.49859   -0.38849
         0.49294    4.27592    0.07958
        -0.64011    0.20416    4.50138
    site 57:
         2.78326    0.52870   -0.34422
         0.51759    4.33279    0.16200
        -0.64666    0.20768    4.48733
    site 58:
         2.79444    0.49859   -0.38849
         0.49294    4.27592    0.07958
        -0.64011    0.20416    4.50138
    site 59:
         2.78326    0.52870   -0.34422
         0.51759    4.33279    0.16200
        -0.64666    0.20768    4.48733
  Z* charge neutrality: 1.228e-3 e pre-enforcement
```

Its mean ε∞ is 3.9813, and its Born charges differ from the first run's by at most 0.014 e. Our DFT code warns that this run's mesh is coarse for a field.

The mean of ε∞ is 4.00 ± 0.03. Worked out again, it changes by 0.021 with the field's response from the other k-mesh.

The mean static permittivity is 11.16 ± 0.02. Worked out again, it changes by 0.012 with every frequency raised by 0.06%, as the tests moved the first frozen mode, with its noise added in quadrature; by 0.015 with the field's response from the other k-mesh. In quadrature those give 0.019.

By our DFT code's own warning the response is unsettled on its k-mesh, so the true error from the mesh may be several times these bars.

The error bars are numerical, and rounded up. They leave out the functional's own error, which is usually the larger, and all effects of temperature.

Weighted over these orderings, which stand for 97% of the polymorph, the mean of ε∞ is 4.00 ± 0.03, with a spread among them of 0.00, and that of the static permittivity is 11.3 ± 0.1, with a spread among them of 0.1.

```
Our DFT code, HSE06 with spin, ε∞ and the Born charges: 60 atoms (P1 at rest), 3×1×1 k-points, 500 eV, 5.2 min on one NVIDIA H100 GPU
Our DFT code, HSE06 with spin, ε∞ and the Born charges on the finer mesh: 60 atoms (P1 at rest), 3×2×1 k-points, 500 eV, 9.4 min on one NVIDIA H100 GPU
Our DFT code, HSE06 with spin, ε∞ and the Born charges: 60 atoms (P-1 at rest), 3×1×1 k-points, 500 eV, 5.2 min on one NVIDIA H100 GPU
Our DFT code, HSE06 with spin, ε∞ and the Born charges on the finer mesh: 60 atoms (P-1 at rest), 3×2×1 k-points, 500 eV, 9.6 min on one NVIDIA H100 GPU
```

### Limits

The static value is harmonic, at 0 K and fixed cell shape, and leaves out any conduction by ions or electrons.

## Infrared spectrum and reflectivity: polymorph F1 of GdHoScSnBr11

Polymorph F1 of GdHoScSnBr11 has several orderings, and each that is calculated stands for those nearest to it. At 300 K, ordering F1-156 (P1) stands for 53% and ordering F1-1 (P-1) stands for 44% of the polymorph. Orderings that stand for the other 3% weren't taken further.

### Ordering F1-156 (P1)

#### The lines

A vibration absorbs infrared light if it moves charge. Its dipole p is the sum over the atoms of the Born charge times the mass-weighted eigenvector over the root of the mass. The modes are from r²SCAN+rVV10 with a Hubbard U of 3.78 eV on Gd and the Born charges from HSE06, both in our DFT code. A line's strength, averaged over directions, is 974.88 |p|² in km/mol of cells, with p in e/√amu. For the strongest, at 253 cm⁻¹ (A), that is 974.88 × 0.67982 = 662.7 km/mol, or 165.7 for each of the cell's 4 formula units.

The log of the vibrations tells of the spins, the U and the 4f electrons.

| cm⁻¹ | µm | Symmetry | Strength (km/mol per formula unit) | Share of all (%) | Share along x, y, z (%) | Kinetic energy and motion |
| --- | --- | --- | --- | --- | --- | --- |
| 21.4 | 467.4 | A | 0.173 | 0.0 | 17 6 77 | Br 70% |
| 26.2 | 381.2 | A | 0.237 | 0.0 | 17 3 80 | Br 57%, Gd 25% |
| 27.3 | 365.7 | A | 0.0141 | 0.0 | 5 4 92 | Br 61%, Ho 23% |
| 28.2 | 354.1 | A | 0.0205 | 0.0 | 26 8 67 | Br 62%, Gd 19% |
| 29.2 | 341.9 | A | 0.106 | 0.0 | 11 66 24 | Br 55%, Ho 30% |
| 31.2 | 320.1 | A | 1.75 | 0.1 | 11 85 4 | Br 64%, Gd 18% |
| 32.6 | 307.2 | A | 1.74 | 0.1 | 3 2 95 | Br 55%, Sn 21% |
| 33.2 | 300.8 | A | 3.64 | 0.1 | 5 0 95 | Br 60%, Gd 19% |
| 33.7 | 296.8 | A | 1.44 | 0.1 | 1 4 95 | Br 51%, Gd 25% |
| 35.7 | 280.0 | A | 0.159 | 0.0 | 4 1 94 | Br 59%, Ho 21%, Gd 15% |
| 36.3 | 275.3 | A | 6.27 | 0.2 | 1 1 98 | Br 63%, Ho 15% |
| 37.4 | 267.7 | A | 0.0914 | 0.0 | 0 25 75 | Br 51%, Sn 31% |
| 38.4 | 260.1 | A | 0.0305 | 0.0 | 1 15 84 | Br 72% |
| 39.9 | 250.7 | A | 0.0007 | 0.0 | 38 54 9 | Br 78% |
| 40.5 | 247.0 | A | 0.0352 | 0.0 | 0 79 21 | Br 71% |
| 41.8 | 239.5 | A | 0.321 | 0.0 | 18 18 64 | Br 64% |
| 42.4 | 236.0 | A | 0.127 | 0.0 | 20 10 70 | Br 74% |
| 42.8 | 233.4 | A | 0.109 | 0.0 | 18 48 34 | Br 75% |
| 43.5 | 229.7 | A | 2.43 | 0.1 | 3 47 50 | Br 74% |
| 44.2 | 226.1 | A | 2.22 | 0.1 | 16 63 21 | Br 62%, Sn 20% |
| 45.5 | 219.6 | A | 0.0923 | 0.0 | 3 64 32 | Br 53%, Sn 29% |
| 46.2 | 216.2 | A | 2.93 | 0.1 | 34 7 59 | Br 56%, Sn 24% |
| 47.2 | 212.0 | A | 2.87 | 0.1 | 26 2 73 | Br 47%, Gd 29% |
| 47.4 | 210.8 | A | 1.92 | 0.1 | 19 81 0 | Br 65%, Sn 17% |
| 48.2 | 207.4 | A | 2.45 | 0.1 | 5 90 5 | Br 40%, Sn 28%, Gd 18% |
| 49.8 | 200.8 | A | 0.237 | 0.0 | 12 72 17 | Br 78% |
| 52.1 | 191.8 | A | 5.26 | 0.2 | 0 34 66 | Br 75% |
| 52.9 | 189.0 | A | 10.9 | 0.4 | 8 7 85 | Br 63%, Sn 21% |
| 53.8 | 186.0 | A | 4.58 | 0.2 | 9 91 0 | Br 78% |
| 54.5 | 183.4 | A | 14.3 | 0.5 | 0 3 97 | Br 55%, Sn 23% |
| 55.5 | 180.3 | A | 9.74 | 0.4 | 4 72 23 | Br 68% |
| 57.0 | 175.3 | A | 0.919 | 0.0 | 7 93 0 | Br 60%, Ho 22% |
| 57.5 | 173.8 | A | 3.49 | 0.1 | 3 13 84 | Br 60%, Sn 22% |
| 58.9 | 169.7 | A | 3.83 | 0.1 | 4 57 39 | Br 76% |
| 59.3 | 168.6 | A | 1.87 | 0.1 | 6 77 17 | Br 74% |
| 60.0 | 166.7 | A | 0.119 | 0.0 | 4 68 28 | Br 79% |
| 61.4 | 162.8 | A | 1.80 | 0.1 | 8 90 2 | Br 65%, Sn 19% |
| 62.2 | 160.8 | A | 1.29 | 0.0 | 4 43 54 | Br 77% |
| 62.5 | 160.0 | A | 0.806 | 0.0 | 3 0 97 | Br 84% |
| 63.8 | 156.8 | A | 1.15 | 0.0 | 20 31 50 | Br 91% |
| 64.3 | 155.5 | A | 3.99 | 0.1 | 3 4 93 | Br 82% |
| 64.9 | 154.1 | A | 0.364 | 0.0 | 4 2 93 | Br 89% |
| 65.5 | 152.7 | A | 8.54 | 0.3 | 3 0 97 | Br 90% |
| 66.2 | 151.0 | A | 1.98 | 0.1 | 1 11 88 | Br 83% |
| 67.4 | 148.3 | A | 0.485 | 0.0 | 4 29 66 | Br 80% |
| 68.2 | 146.6 | A | 1.12 | 0.0 | 7 77 16 | Br 91% |
| 69.5 | 143.9 | A | 21.6 | 0.8 | 1 0 99 | Br 80% |
| 69.8 | 143.4 | A | 37.2 | 1.4 | 4 2 94 | Br 74% |
| 70.4 | 142.1 | A | 11.5 | 0.4 | 0 59 41 | Br 85% |
| 70.8 | 141.3 | A | 33.0 | 1.2 | 4 7 89 | Br 78% |
| 72.8 | 137.3 | A | 0.853 | 0.0 | 56 43 1 | Br 83% |
| 73.2 | 136.7 | A | 3.11 | 0.1 | 1 20 79 | Br 77% |
| 73.9 | 135.2 | A | 0.773 | 0.0 | 10 84 6 | Br 83% |
| 74.5 | 134.3 | A | 1.09 | 0.0 | 6 92 2 | Br 73%, Sn 16% |
| 75.0 | 133.3 | A | 0.598 | 0.0 | 16 65 19 | Br 77% |
| 75.6 | 132.3 | A | 1.30 | 0.0 | 21 31 47 | Br 84% |
| 75.9 | 131.7 | A | 2.60 | 0.1 | 31 24 45 | Br 76% |
| 76.9 | 130.0 | A | 0.457 | 0.0 | 8 1 91 | Br 68%, Sn 17% |
| 77.5 | 129.0 | A | 0.686 | 0.0 | 17 9 74 | Br 78% |
| 78.5 | 127.5 | A | 0.470 | 0.0 | 23 1 76 | Br 78% |
| 79.5 | 125.8 | A | 2.08 | 0.1 | 29 8 63 | Br 75% |
| 79.9 | 125.2 | A | 3.77 | 0.1 | 15 3 82 | Br 80% |
| 81.0 | 123.4 | A | 4.08 | 0.2 | 13 62 25 | Br 72% |
| 81.9 | 122.2 | A | 1.10 | 0.0 | 0 15 85 | Br 65%, Sn 20% |
| 82.1 | 121.8 | A | 54.3 | 2.0 | 10 84 6 | Br 81% |
| 82.9 | 120.7 | A | 17.0 | 0.6 | 9 91 0 | Br 67% |
| 83.4 | 119.8 | A | 163 | 6.0 | 6 94 0 | Br 66%, Gd 19% |
| 84.0 | 119.1 | A | 3.81 | 0.1 | 9 90 1 | Br 75% |
| 84.4 | 118.5 | A | 7.21 | 0.3 | 7 85 8 | Br 73% |
| 85.5 | 116.9 | A | 0.360 | 0.0 | 0 73 27 | Br 69%, Ho 22% |
| 85.8 | 116.6 | A | 3.49 | 0.1 | 7 82 11 | Br 78% |
| 86.4 | 115.7 | A | 13.5 | 0.5 | 10 87 3 | Br 74% |
| 88.6 | 112.9 | A | 20.5 | 0.8 | 13 87 0 | Br 76% |
| 89.0 | 112.4 | A | 49.0 | 1.8 | 14 86 0 | Br 64%, Sn 28% |
| 90.7 | 110.2 | A | 0.381 | 0.0 | 17 81 2 | Br 75% |
| 91.3 | 109.5 | A | 0.804 | 0.0 | 6 79 15 | Br 84% |
| 93.3 | 107.2 | A | 7.05 | 0.3 | 32 40 28 | Br 81% |
| 95.0 | 105.3 | A | 0.736 | 0.0 | 3 58 40 | Br 85% |
| 96.9 | 103.2 | A | 1.39 | 0.1 | 1 47 52 | Br 90% |
| 97.7 | 102.4 | A | 1.65 | 0.1 | 12 85 3 | Br 79%, Sn 16% |
| 99.1 | 100.9 | A | 2.16 | 0.1 | 19 47 35 | Br 89% |
| 99.7 | 100.3 | A | 4.95 | 0.2 | 17 29 54 | Br 89% |
| 100.7 | 99.3 | A | 4.48 | 0.2 | 0 98 2 | Br 92% |
| 101.2 | 98.8 | A | 3.12 | 0.1 | 12 33 55 | Br 91% |
| 101.8 | 98.2 | A | 2.87 | 0.1 | 1 90 9 | Br 91% |
| 102.6 | 97.5 | A | 3.60 | 0.1 | 6 85 9 | Br 90% |
| 103.1 | 97.0 | A | 5.97 | 0.2 | 9 5 86 | Br 89% |
| 104.0 | 96.1 | A | 2.16 | 0.1 | 3 84 13 | Br 91% |
| 104.5 | 95.7 | A | 4.20 | 0.2 | 1 99 0 | Br 91% |
| 105.9 | 94.5 | A | 16.7 | 0.6 | 11 64 25 | Br 87% |
| 107.0 | 93.5 | A | 1.69 | 0.1 | 25 39 36 | Br 91% |
| 108.6 | 92.1 | A | 30.8 | 1.1 | 16 84 0 | Br 82% |
| 110.3 | 90.6 | A | 1.01 | 0.0 | 49 8 43 | Br 84% |
| 111.2 | 89.9 | A | 39.8 | 1.5 | 17 74 9 | Br 86% |
| 111.7 | 89.6 | A | 0.721 | 0.0 | 3 97 0 | Br 87% |
| 112.3 | 89.1 | A | 1.06 | 0.0 | 17 11 72 | Br 86% |
| 113.9 | 87.8 | A | 1.06 | 0.0 | 81 5 14 | Br 88% |
| 114.2 | 87.5 | A | 1.86 | 0.1 | 14 32 55 | Br 87% |
| 115.0 | 87.0 | A | 26.8 | 1.0 | 4 60 36 | Br 88% |
| 116.2 | 86.1 | A | 0.641 | 0.0 | 3 23 73 | Br 91% |
| 117.0 | 85.5 | A | 25.4 | 0.9 | 0 100 0 | Br 86% |
| 117.7 | 84.9 | A | 5.06 | 0.2 | 2 44 54 | Br 86% |
| 118.9 | 84.1 | A | 21.2 | 0.8 | 3 97 0 | Br 96% |
| 121.2 | 82.5 | A | 1.72 | 0.1 | 83 1 16 | Br 87% |
| 122.4 | 81.7 | A | 23.9 | 0.9 | 13 7 80 | Br 85% |
| 123.3 | 81.1 | A | 3.66 | 0.1 | 27 30 43 | Br 94% |
| 123.8 | 80.8 | A | 10.8 | 0.4 | 37 63 0 | Br 87% |
| 124.6 | 80.3 | A | 5.29 | 0.2 | 0 7 93 | Br 96% |
| 125.4 | 79.7 | A | 1.87 | 0.1 | 0 47 53 | Br 89% |
| 125.6 | 79.6 | A | 65.1 | 2.4 | 2 0 98 | Br 84% |
| 126.9 | 78.8 | A | 16.5 | 0.6 | 6 0 93 | Br 85% |
| 127.6 | 78.4 | A | 9.13 | 0.3 | 4 0 95 | Br 87% |
| 128.0 | 78.1 | A | 0.154 | 0.0 | 36 11 53 | Br 99% |
| 128.6 | 77.8 | A | 0.978 | 0.0 | 10 19 70 | Br 82% |
| 129.9 | 77.0 | A | 0.558 | 0.0 | 0 99 0 | Br 88% |
| 131.0 | 76.3 | A | 3.20 | 0.1 | 0 8 92 | Br 96%; stretches Ho–Br |
| 131.3 | 76.1 | A | 6.45 | 0.2 | 0 17 83 | Br 94% |
| 132.1 | 75.7 | A | 7.60 | 0.3 | 9 57 34 | Br 92% |
| 133.6 | 74.9 | A | 24.2 | 0.9 | 1 49 50 | Br 93% |
| 134.3 | 74.5 | A | 0.456 | 0.0 | 6 89 5 | Br 96% |
| 135.1 | 74.0 | A | 64.0 | 2.4 | 8 80 11 | Br 84% |
| 135.9 | 73.6 | A | 10.2 | 0.4 | 6 87 7 | Br 92% |
| 136.0 | 73.5 | A | 4.02 | 0.1 | 11 88 1 | Br 93%; stretches Ho–Br |
| 136.9 | 73.1 | A | 35.0 | 1.3 | 0 2 98 | Br 87% |
| 139.6 | 71.6 | A | 17.3 | 0.6 | 0 1 99 | Br 94% |
| 141.6 | 70.6 | A | 21.6 | 0.8 | 9 56 35 | Br 76%; stretches Ho–Br |
| 141.8 | 70.5 | A | 13.1 | 0.5 | 3 79 18 | Br 84% |
| 143.3 | 69.8 | A | 31.6 | 1.2 | 2 11 87 | Br 76% |
| 143.5 | 69.7 | A | 0.633 | 0.0 | 19 9 73 | Br 74% |
| 144.4 | 69.2 | A | 122 | 4.5 | 1 0 99 | Br 79% |
| 144.7 | 69.1 | A | 11.3 | 0.4 | 30 66 4 | Br 73% |
| 145.3 | 68.8 | A | 6.95 | 0.3 | 1 0 99 | Br 78% |
| 146.4 | 68.3 | A | 112 | 4.1 | 9 89 2 | Br 72% |
| 147.3 | 67.9 | A | 5.62 | 0.2 | 0 3 97 | Br 73%, Ho 23%; stretches Ho–Br |
| 148.9 | 67.1 | A | 105 | 3.9 | 9 66 25 | Br 78% |
| 149.6 | 66.9 | A | 80.3 | 3.0 | 4 78 18 | Br 79% |
| 150.1 | 66.6 | A | 13.3 | 0.5 | 17 83 0 | Br 82% |
| 150.8 | 66.3 | A | 6.26 | 0.2 | 6 1 93 | Br 82% |
| 151.8 | 65.9 | A | 0.700 | 0.0 | 32 51 17 | Br 83% |
| 154.2 | 64.9 | A | 22.1 | 0.8 | 3 5 92 | Br 85% |
| 154.5 | 64.7 | A | 13.8 | 0.5 | 1 6 93 | Br 86% |
| 156.2 | 64.0 | A | 12.0 | 0.4 | 31 1 68 | Br 90% |
| 156.9 | 63.7 | A | 8.13 | 0.3 | 74 4 22 | Br 87% |
| 157.3 | 63.6 | A | 1.95 | 0.1 | 14 17 69 | Br 85% |
| 160.8 | 62.2 | A | 0.571 | 0.0 | 5 73 23 | Br 66%, Gd 27% |
| 161.6 | 61.9 | A | 3.46 | 0.1 | 1 28 71 | Br 86% |
| 162.2 | 61.6 | A | 2.44 | 0.1 | 18 52 30 | Br 71% |
| 163.6 | 61.1 | A | 1.09 | 0.0 | 9 43 49 | Br 63%, Ho 31%; stretches Ho–Br |
| 165.9 | 60.3 | A | 19.5 | 0.7 | 0 82 18 | Br 69%, Ho 18%; stretches Ho–Br |
| 167.7 | 59.6 | A | 0.183 | 0.0 | 20 75 5 | Br 63%, Gd 22% |
| 169.1 | 59.1 | A | 0.764 | 0.0 | 1 4 95 | Br 65%, Gd 17% |
| 169.2 | 59.1 | A | 0.671 | 0.0 | 52 45 3 | Br 59%, Gd 22% |
| 170.3 | 58.7 | A | 11.7 | 0.4 | 5 71 23 | Br 58%, Gd 22% |
| 171.5 | 58.3 | A | 18.4 | 0.7 | 77 0 23 | Br 59%, Ho 22%; stretches Ho–Br |
| 172.9 | 57.8 | A | 9.04 | 0.3 | 73 6 20 | Br 58%, Gd 22% |
| 174.7 | 57.2 | A | 94.8 | 3.5 | 89 10 1 | Br 59%, Ho 19%; stretches Ho–Br |
| 177.0 | 56.5 | A | 0.170 | 0.0 | 2 27 71 | Br 76%; stretches Ho–Br |
| 177.3 | 56.4 | A | 5.99 | 0.2 | 88 7 5 | Br 79% |
| 179.5 | 55.7 | A | 13.0 | 0.5 | 6 93 1 | Br 78%, Ho 16%; stretches Ho–Br |
| 179.9 | 55.6 | A | 3.71 | 0.1 | 9 91 0 | Br 71%, Ho 16%; stretches Ho–Br |
| 180.5 | 55.4 | A | 6.28 | 0.2 | 27 72 2 | Br 86%; stretches Ho–Br |
| 184.5 | 54.2 | A | 0.615 | 0.0 | 93 7 0 | Br 85%; stretches Ho–Br |
| 188.3 | 53.1 | A | 7.51 | 0.3 | 12 86 2 | Br 60%, Ho 29%; stretches Ho–Br |
| 191.7 | 52.2 | A | 9.32 | 0.3 | 45 54 1 | Br 51%, Sc 32%; stretches Sc–Br |
| 193.3 | 51.7 | A | 19.2 | 0.7 | 40 6 54 | Br 69%, Ho 18%; stretches Ho–Br |
| 196.3 | 50.9 | A | 9.68 | 0.4 | 2 1 97 | Br 57%, Sc 22%; stretches Sc–Br |
| 218.6 | 45.7 | A | 147 | 5.5 | 14 85 1 | Sc 52%, Br 31%; stretches Sc–Br |
| 226.8 | 44.1 | A | 0.739 | 0.0 | 21 74 5 | Sc 75%, Br 25%; stretches Sc–Br |
| 236.4 | 42.3 | A | 77.3 | 2.9 | 48 1 51 | Sc 74%, Br 22%; stretches Sc–Br |
| 238.2 | 42.0 | A | 35.7 | 1.3 | 98 0 2 | Sc 73%, Br 23%; stretches Sc–Br |
| 239.3 | 41.8 | A | 20.5 | 0.8 | 59 34 7 | Sc 74%, Br 21%; stretches Sc–Br |
| 246.8 | 40.5 | A | 109 | 4.0 | 2 1 97 | Sc 73%, Br 22%; stretches Sc–Br |
| 253.3 | 39.5 | A | 166 | 6.1 | 57 13 30 | Sc 76%, Br 22%; stretches Sc–Br |
| 260.0 | 38.5 | A | 35.0 | 1.3 | 3 56 41 | Sc 78%, Br 19%; stretches Sc–Br |
| 267.3 | 37.4 | A | 134 | 5.0 | 3 1 96 | Sc 77%, Br 20%; stretches Sc–Br |
| 269.4 | 37.1 | A | 36.3 | 1.3 | 2 12 85 | Sc 78%, Br 20%; stretches Sc–Br |
| 274.9 | 36.4 | A | 9.64 | 0.4 | 17 50 33 | Sc 85%; stretches Sc–Br |

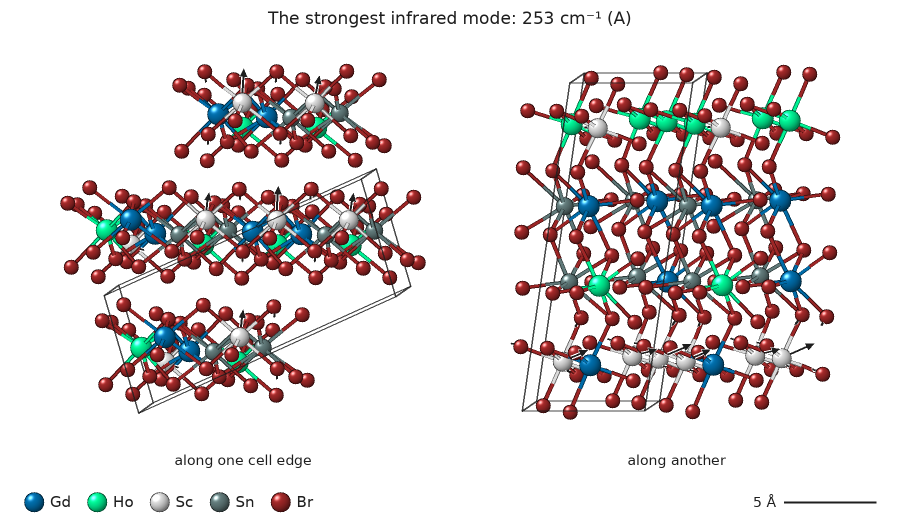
The strongest infrared mode of ordering F1-156 (P1), at 253 cm⁻¹ (A). Its kinetic energy and motion: Sc 76%, Br 22%; stretches Sc–Br. The arrows give the atoms' displacements, much enlarged and seen along two edges of the cell. Those under 15% of the largest are left out.

#### The spectrum

A line's oscillator tensor is S(αβ) = 4π(e²/4πε₀) p(α) p(β)/V, with e²/4πε₀ = 14.400 eV Å and V = 1837.40 Å³, times 521.47² to put it in cm⁻². With ε∞, from the permittivity's run, in the last row:

| cm⁻¹ | S xx | yy | zz | yz | xz | xy |
| --- | --- | --- | --- | --- | --- | --- |
| 21.4 | 3 | 1 | 15 | 4 | -7 | -2 |
| 26.2 | 4 | 1 | 21 | 4 | 10 | 2 |
| 27.3 | 0 | 0 | 1 | 0 | 0 | 0 |
| 28.2 | 1 | 0 | 1 | 1 | 1 | 0 |
| 29.2 | 1 | 8 | 3 | -5 | -2 | 3 |
| 31.2 | 21 | 164 | 8 | -35 | -13 | 59 |
| 32.6 | 5 | 4 | 183 | 26 | 31 | 4 |
| 33.2 | 21 | 0 | 378 | -11 | 90 | -3 |
| 33.7 | 1 | 6 | 150 | 31 | -14 | -3 |
| 35.7 | 1 | 0 | 17 | 2 | -4 | 0 |
| 36.3 | 6 | 8 | 676 | 74 | -61 | -7 |
| 37.4 | 0 | 2 | 8 | -4 | 0 | 0 |
| 38.4 | 0 | 1 | 3 | -1 | 0 | 0 |
| 39.9 | 0 | 0 | 0 | 0 | 0 | 0 |
| 40.5 | 0 | 3 | 1 | -2 | 0 | 0 |
| 41.8 | 6 | 6 | 23 | -12 | -12 | 6 |
| 42.4 | 3 | 1 | 10 | 4 | 5 | 2 |
| 42.8 | 2 | 6 | 4 | -5 | -3 | 4 |
| 43.5 | 7 | 125 | 135 | 130 | -32 | -30 |
| 44.2 | 39 | 153 | 51 | -88 | -45 | 78 |
| 45.5 | 0 | 7 | 3 | 5 | 1 | 1 |
| 46.2 | 108 | 23 | 191 | -66 | -144 | 50 |
| 47.2 | 82 | 5 | 229 | -33 | -137 | 20 |
| 47.4 | 41 | 170 | 0 | -7 | -4 | 83 |
| 48.2 | 13 | 241 | 15 | 59 | 14 | 56 |
| 49.8 | 3 | 19 | 4 | 9 | 4 | 7 |
| 52.1 | 1 | 198 | 379 | 274 | -22 | -16 |
| 52.9 | 93 | 82 | 1023 | -290 | -308 | 87 |
| 53.8 | 47 | 456 | 1 | 21 | 7 | 146 |
| 54.5 | 4 | 42 | 1529 | 253 | -73 | -12 |
| 55.5 | 46 | 775 | 249 | 440 | 107 | 188 |
| 57.0 | 7 | 94 | 0 | 4 | 1 | 25 |
| 57.5 | 13 | 48 | 322 | 125 | 64 | 25 |
| 58.9 | 15 | 240 | 165 | -199 | -50 | 61 |
| 59.3 | 12 | 159 | 34 | 74 | 20 | 44 |
| 60.0 | 1 | 9 | 4 | 6 | 1 | 2 |
| 61.4 | 15 | 179 | 4 | 27 | 8 | 52 |
| 62.2 | 5 | 61 | 76 | 68 | 20 | 17 |
| 62.5 | 3 | 0 | 86 | 4 | 16 | 1 |
| 63.8 | 25 | 39 | 63 | -49 | -39 | 31 |
| 64.3 | 13 | 18 | 408 | -86 | -72 | 15 |
| 64.9 | 2 | 1 | 37 | -6 | -8 | 1 |
| 65.5 | 24 | 4 | 910 | -62 | -149 | 10 |
| 66.2 | 2 | 25 | 190 | 69 | -20 | -7 |
| 67.4 | 2 | 16 | 35 | -24 | -9 | 6 |
| 68.2 | 8 | 94 | 20 | 43 | 13 | 28 |
| 69.5 | 23 | 5 | 2349 | 104 | -234 | -10 |
| 69.8 | 158 | 80 | 3853 | -556 | -780 | 113 |
| 70.4 | 0 | 748 | 518 | 622 | -9 | -11 |
| 70.8 | 142 | 242 | 3242 | -886 | -679 | 186 |
| 72.8 | 53 | 40 | 1 | -6 | -7 | 46 |
| 73.2 | 3 | 68 | 271 | 136 | -26 | -13 |
| 73.9 | 9 | 71 | 5 | 19 | 7 | 25 |
| 74.5 | 8 | 110 | 2 | -15 | -4 | 29 |
| 75.0 | 11 | 43 | 12 | -23 | -11 | 21 |
| 75.6 | 30 | 44 | 68 | -55 | -45 | 37 |
| 75.9 | 89 | 68 | 129 | -93 | -107 | 77 |
| 76.9 | 4 | 1 | 45 | 5 | 14 | 2 |
| 77.5 | 13 | 7 | 56 | 20 | 27 | 9 |
| 78.5 | 12 | 1 | 39 | -5 | 22 | -3 |
| 79.5 | 66 | 18 | 144 | 51 | 98 | 35 |
| 79.9 | 61 | 13 | 339 | -68 | 144 | -29 |
| 81.0 | 59 | 277 | 113 | -177 | -82 | 128 |
| 81.9 | 0 | 18 | 103 | -43 | 0 | 0 |
| 82.1 | 579 | 4999 | 385 | 1387 | 472 | 1701 |
| 82.9 | 174 | 1699 | 0 | -7 | -2 | 544 |
| 83.4 | 1072 | 16788 | 2 | 179 | 45 | 4242 |
| 84.0 | 37 | 379 | 3 | 31 | 10 | 119 |
| 84.4 | 53 | 673 | 66 | 211 | 59 | 189 |
| 85.5 | 0 | 29 | 11 | -18 | -1 | 1 |
| 85.8 | 26 | 313 | 44 | -117 | -34 | 90 |
| 86.4 | 148 | 1292 | 46 | -243 | -82 | 438 |
| 88.6 | 294 | 1955 | 6 | -112 | -43 | 758 |
| 89.0 | 752 | 4620 | 9 | -206 | -83 | 1864 |
| 90.7 | 7 | 34 | 1 | -6 | -3 | 16 |
| 91.3 | 5 | 70 | 13 | 30 | 8 | 19 |
| 93.3 | 248 | 307 | 221 | -260 | -234 | 276 |
| 95.0 | 2 | 47 | 32 | 39 | 8 | 10 |
| 96.9 | 2 | 72 | 80 | 76 | 11 | 11 |
| 97.7 | 22 | 154 | 6 | -30 | -11 | 58 |
| 99.1 | 44 | 111 | 82 | -95 | -60 | 70 |
| 99.7 | 91 | 159 | 295 | -216 | -164 | 120 |
| 100.7 | 0 | 481 | 10 | -70 | -2 | 11 |
| 101.2 | 41 | 115 | 187 | -147 | -88 | 69 |
| 101.8 | 2 | 284 | 30 | 92 | 8 | 24 |
| 102.6 | 24 | 338 | 34 | 108 | -29 | -90 |
| 103.1 | 59 | 33 | 565 | -136 | -182 | 44 |
| 104.0 | 7 | 199 | 31 | -79 | -15 | 37 |
| 104.5 | 4 | 457 | 0 | -11 | 1 | -43 |
| 105.9 | 197 | 1175 | 466 | -740 | -303 | 482 |
| 107.0 | 47 | 72 | 67 | -70 | -56 | 58 |
| 108.6 | 531 | 2855 | 0 | 26 | 11 | 1231 |
| 110.3 | 54 | 9 | 48 | 21 | 51 | 22 |
| 111.2 | 747 | 3256 | 373 | 1101 | 528 | 1560 |
| 111.7 | 2 | 77 | 0 | -3 | 1 | -13 |
| 112.3 | 20 | 13 | 83 | 33 | 41 | 16 |
| 113.9 | 94 | 6 | 17 | -10 | 39 | -23 |
| 114.2 | 28 | 65 | 111 | 85 | 56 | 43 |
| 115.0 | 114 | 1763 | 1064 | 1369 | 349 | 449 |
| 116.2 | 2 | 16 | 52 | -29 | -11 | 6 |
| 117.0 | 1 | 2794 | 2 | 69 | -1 | -40 |
| 117.7 | 10 | 243 | 303 | -271 | 56 | -50 |
| 118.9 | 70 | 2260 | 0 | 23 | 4 | 396 |
| 121.2 | 156 | 3 | 30 | -9 | -69 | 20 |
| 122.4 | 351 | 181 | 2090 | 615 | 856 | 252 |
| 123.3 | 109 | 122 | 172 | -145 | -137 | 115 |
| 123.8 | 434 | 753 | 0 | 15 | 11 | 572 |
| 124.6 | 2 | 40 | 539 | -147 | 35 | -10 |
| 125.4 | 0 | 96 | 109 | -102 | 3 | -3 |
| 125.6 | 124 | 8 | 7026 | -232 | 934 | -31 |
| 126.9 | 110 | 8 | 1696 | 117 | 433 | 30 |
| 127.6 | 45 | 3 | 956 | 57 | 206 | 12 |
| 128.0 | 6 | 2 | 9 | -4 | 7 | -3 |
| 128.6 | 11 | 21 | 76 | 40 | 29 | 15 |
| 129.9 | 0 | 61 | 0 | 4 | 0 | 4 |
| 131.0 | 0 | 28 | 323 | 95 | -12 | -4 |
| 131.3 | 1 | 122 | 586 | 267 | -18 | -8 |
| 132.1 | 72 | 480 | 283 | -368 | -143 | 187 |
| 133.6 | 38 | 1304 | 1317 | 1310 | 223 | 222 |
| 134.3 | 3 | 45 | 3 | -11 | 3 | -11 |
| 135.1 | 593 | 5636 | 800 | -2124 | -689 | 1828 |
| 135.9 | 62 | 975 | 82 | 283 | 71 | 245 |
| 136.0 | 50 | 389 | 3 | 33 | 12 | 140 |
| 136.9 | 2 | 81 | 3765 | 554 | -82 | -12 |
| 139.6 | 1 | 19 | 1884 | 191 | 43 | 4 |
| 141.6 | 208 | 1332 | 837 | -1055 | -418 | 527 |
| 141.8 | 45 | 1137 | 256 | 540 | 107 | 225 |
| 143.3 | 64 | 371 | 3042 | 1062 | 443 | 155 |
| 143.5 | 13 | 6 | 50 | -17 | 26 | -9 |
| 144.4 | 168 | 28 | 13245 | 606 | -1493 | -68 |
| 144.7 | 371 | 818 | 56 | -213 | -144 | 551 |
| 145.3 | 5 | 0 | 759 | 12 | -60 | -1 |
| 146.4 | 1054 | 10938 | 270 | -1717 | -533 | 3395 |
| 147.3 | 2 | 19 | 597 | 105 | -33 | -6 |
| 148.9 | 1059 | 7639 | 2851 | -4667 | -1738 | 2845 |
| 149.6 | 311 | 6880 | 1627 | 3346 | 711 | 1463 |
| 150.1 | 252 | 1207 | 2 | 43 | 20 | 551 |
| 150.8 | 43 | 5 | 640 | 58 | -166 | -15 |
| 151.8 | 25 | 39 | 13 | -23 | 18 | -31 |
| 154.2 | 68 | 131 | 2230 | -540 | -390 | 94 |
| 154.5 | 16 | 91 | 1412 | 358 | -152 | -38 |
| 156.2 | 408 | 13 | 894 | 106 | -604 | -72 |
| 156.9 | 658 | 39 | 196 | 87 | -359 | -160 |
| 157.3 | 30 | 36 | 149 | -73 | -67 | 33 |
| 160.8 | 3 | 46 | 14 | -26 | 6 | -11 |
| 161.6 | 3 | 108 | 269 | -170 | 30 | -19 |
| 162.2 | 47 | 140 | 81 | -106 | -62 | 81 |
| 163.6 | 11 | 51 | 58 | 54 | -25 | -23 |
| 165.9 | 0 | 1750 | 391 | 827 | -3 | -6 |
| 167.7 | 4 | 15 | 1 | -4 | 2 | -8 |
| 169.1 | 1 | 4 | 80 | -17 | -8 | 2 |
| 169.2 | 39 | 33 | 2 | -9 | 9 | -36 |
| 170.3 | 69 | 919 | 302 | 527 | -144 | -251 |
| 171.5 | 1561 | 7 | 457 | 55 | -845 | -102 |
| 172.9 | 730 | 62 | 201 | 112 | -383 | -213 |
| 174.7 | 9272 | 1004 | 143 | 378 | -1150 | -3051 |
| 177.0 | 0 | 5 | 13 | 8 | -2 | -1 |
| 177.3 | 578 | 47 | 32 | 39 | 137 | 166 |
| 179.5 | 83 | 1336 | 13 | -132 | -33 | 333 |
| 179.9 | 37 | 371 | 0 | 2 | 0 | 117 |
| 180.5 | 183 | 493 | 13 | 80 | 49 | 301 |
| 184.5 | 63 | 5 | 0 | 0 | 1 | 18 |
| 188.3 | 99 | 711 | 14 | -100 | 37 | -266 |
| 191.7 | 462 | 550 | 12 | 80 | -73 | -504 |
| 193.3 | 835 | 124 | 1146 | 378 | -978 | -322 |
| 196.3 | 21 | 13 | 1030 | 114 | -147 | -16 |
| 218.6 | 2300 | 13770 | 102 | -1184 | -484 | 5627 |
| 226.8 | 17 | 60 | 4 | 15 | -8 | -32 |
| 236.4 | 4067 | 58 | 4374 | 502 | -4218 | -484 |
| 238.2 | 3835 | 0 | 89 | -5 | 585 | -31 |
| 239.3 | 1325 | 766 | 166 | -356 | 468 | -1008 |
| 246.8 | 246 | 76 | 11610 | 941 | 1689 | 137 |
| 253.3 | 10367 | 2329 | 5510 | 3582 | -7558 | -4913 |
| 260.0 | 124 | 2153 | 1565 | -1835 | -441 | 517 |
| 267.3 | 405 | 115 | 14173 | 1278 | 2395 | 216 |
| 269.4 | 81 | 497 | 3406 | -1301 | 526 | -201 |
| 274.9 | 185 | 529 | 345 | 427 | 253 | 313 |
| ε∞ | 3.580 | 4.309 | 4.116 | 0.028 | -0.086 | 0.247 |

Each line is a damped oscillator, which adds S/(ω₀² − ω² − iγω) to ε∞. A harmonic calculation gives no γ, so for drawing and tabulating the curves it is set to 3 cm⁻¹ plus 2% of ω₀, which is a setting and not a result. The peaks' heights rest on that, and their areas don't. With the complex index N = √ε, the reflectivity at normal incidence is |(N − 1)/(N + 1)|² and the absorption coefficient is 4πω Im N, with ω in cm⁻¹. Where a line is strong enough for its longitudinal frequency to lie well above it compared with the damping, the real part of the permittivity along its polarisation is negative over much of the range between the two, so light of that polarisation is strongly reflected there (a reststrahlen band), with a peak reflectivity that depends on the assumed damping. The permittivity has off-diagonal entries, which mix the polarisations, so these curves from its diagonal are approximate.

| cm⁻¹ | ε xx (real, imaginary) | ε yy (real, imaginary) | ε zz (real, imaginary) | Reflectivity along x, y, z (%) | Mean absorption (cm⁻¹) |
| --- | --- | --- | --- | --- | --- |
| 4 | 5.88, 0.01 | 14.70, 0.03 | 13.53, 0.04 | 17.3 34.4 32.8 | 0.175 |
| 8 | 5.89, 0.01 | 14.78, 0.06 | 13.66, 0.09 | 17.3 34.5 33.0 | 0.730 |
| 12 | 5.92, 0.02 | 14.91, 0.09 | 13.88, 0.14 | 17.4 34.6 33.3 | 1.77 |
| 16 | 5.97, 0.03 | 15.12, 0.14 | 14.24, 0.23 | 17.6 34.9 33.8 | 3.64 |
| 20 | 6.04, 0.07 | 15.41, 0.20 | 14.80, 0.46 | 17.8 35.3 34.5 | 8.33 |
| 24 | 6.09, 0.09 | 15.82, 0.30 | 15.47, 0.69 | 17.9 35.8 35.4 | 14.5 |
| 28 | 6.20, 0.16 | 16.52, 0.68 | 16.77, 1.37 | 18.2 36.6 37.0 | 33.3 |
| 32 | 6.19, 0.41 | 15.84, 1.65 | 18.65, 5.58 | 18.3 36.0 40.2 | 125 |
| 36 | 6.15, 0.25 | 16.58, 0.80 | 13.28, 7.37 | 18.1 36.7 36.4 | 170 |
| 40 | 6.48, 0.29 | 17.91, 1.09 | 13.04, 2.60 | 19.0 38.2 32.7 | 91.2 |
| 44 | 6.76, 0.88 | 18.58, 2.92 | 15.49, 3.48 | 20.0 39.2 36.1 | 174 |
| 48 | 5.76, 1.22 | 18.49, 3.87 | 16.38, 4.47 | 17.6 39.4 37.5 | 251 |
| 52 | 6.12, 0.87 | 19.87, 4.88 | 19.38, 10.38 | 18.3 41.0 43.3 | 405 |
| 56 | 5.82, 0.73 | 16.66, 6.61 | 9.87, 9.88 | 17.4 38.9 36.9 | 558 |
| 60 | 6.13, 0.52 | 16.97, 4.30 | 13.28, 5.67 | 18.1 38.1 34.9 | 348 |
| 64 | 6.52, 0.63 | 19.37, 3.12 | 18.70, 9.80 | 19.2 40.0 42.5 | 422 |
| 68 | 7.00, 1.00 | 23.34, 4.58 | 20.65, 21.35 | 20.7 43.7 50.7 | 794 |
| 72 | 6.62, 1.34 | 24.63, 6.62 | -7.88, 20.37 | 20.0 45.2 62.4 | 1440 |
| 76 | 7.22, 1.47 | 31.77, 8.92 | -2.39, 6.35 | 21.6 49.8 44.9 | 1018 |
| 80 | 8.22, 2.97 | 45.51, 26.68 | 1.37, 4.78 | 25.2 58.6 25.3 | 1258 |
| 84 | 4.84, 5.11 | 0.80, 60.55 | 2.31, 2.88 | 24.5 69.5 15.0 | 2584 |
| 88 | 4.29, 3.69 | -9.63, 29.50 | 4.46, 1.67 | 19.7 66.1 14.6 | 2110 |
| 92 | 3.38, 1.96 | -11.05, 12.21 | 6.39, 1.64 | 12.5 68.3 19.7 | 1751 |
| 96 | 4.08, 1.05 | -2.24, 6.30 | 7.65, 1.80 | 12.3 44.1 22.8 | 1084 |
| 100 | 4.81, 1.04 | 3.33, 6.63 | 8.74, 2.73 | 14.6 29.0 25.9 | 889 |
| 104 | 5.37, 1.24 | 6.03, 8.19 | 8.75, 3.15 | 16.5 32.5 26.3 | 971 |
| 108 | 5.45, 2.15 | 6.51, 11.62 | 9.65, 2.62 | 18.1 38.9 27.4 | 1228 |
| 112 | 4.26, 2.24 | 2.97, 11.86 | 11.47, 3.48 | 15.4 41.2 30.9 | 1494 |
| 116 | 4.42, 1.25 | 2.96, 11.95 | 12.24, 4.76 | 13.7 41.3 33.0 | 1519 |
| 120 | 5.16, 1.41 | -0.61, 8.67 | 15.39, 6.50 | 16.1 41.3 37.7 | 1646 |
| 124 | 4.56, 1.94 | 2.28, 5.50 | 14.96, 14.65 | 15.4 26.3 44.3 | 1833 |
| 128 | 4.53, 1.15 | 6.15, 4.64 | 4.65, 13.17 | 13.9 24.6 42.1 | 1774 |
| 132 | 5.25, 1.12 | 10.15, 8.65 | 7.80, 9.56 | 16.0 35.3 35.5 | 1664 |
| 136 | 5.16, 1.52 | 4.92, 13.12 | 9.31, 12.25 | 16.3 41.8 40.0 | 2396 |
| 140 | 5.76, 1.39 | 7.45, 10.07 | 9.57, 14.59 | 17.8 36.3 43.0 | 2266 |
| 144 | 6.14, 2.48 | 10.31, 16.72 | 3.15, 24.83 | 20.3 45.5 55.2 | 3595 |
| 148 | 4.93, 3.33 | -1.46, 26.81 | -6.89, 15.68 | 19.7 59.3 60.1 | 4924 |
| 152 | 4.10, 2.18 | -14.43, 13.81 | -6.83, 9.84 | 14.9 72.6 60.4 | 4925 |
| 156 | 4.64, 2.08 | -9.53, 5.29 | -7.11, 7.17 | 15.9 75.6 63.9 | 4313 |
| 160 | 4.82, 1.45 | -5.52, 3.24 | -5.26, 3.44 | 15.2 69.6 67.1 | 3465 |
| 164 | 6.06, 1.50 | -3.16, 3.32 | -3.18, 2.31 | 18.7 53.6 60.2 | 2854 |
| 168 | 7.69, 2.85 | -2.79, 3.20 | -1.82, 1.90 | 24.0 50.9 48.0 | 2724 |
| 172 | 7.68, 7.32 | -1.97, 2.75 | -1.21, 1.80 | 31.5 44.5 39.3 | 2986 |
| 176 | 0.11, 8.54 | -1.32, 2.68 | -0.61, 1.13 | 39.3 37.1 32.5 | 3313 |
| 180 | -0.65, 3.28 | -1.38, 2.91 | 0.25, 0.77 | 30.3 37.5 10.8 | 2608 |
| 184 | 0.79, 1.56 | -1.10, 1.68 | 1.05, 0.66 | 9.9 38.2 2.3 | 1735 |
| 188 | 1.87, 1.20 | -0.26, 1.59 | 1.80, 0.79 | 5.9 22.7 3.9 | 1318 |
| 192 | 2.22, 1.45 | -0.01, 1.38 | 2.26, 1.42 | 7.8 17.9 7.8 | 1409 |
| 196 | 2.08, 0.94 | 0.56, 0.90 | 1.67, 1.61 | 5.3 6.8 8.1 | 1142 |
| 200 | 2.60, 0.54 | 1.38, 0.75 | 1.69, 0.84 | 6.0 2.8 3.8 | 662 |
| 204 | 3.09, 0.44 | 2.23, 0.83 | 2.26, 0.52 | 7.8 5.4 4.6 | 486 |
| 208 | 3.55, 0.46 | 3.23, 1.19 | 2.77, 0.43 | 9.6 9.7 6.5 | 501 |
| 212 | 4.05, 0.64 | 4.53, 2.27 | 3.24, 0.42 | 11.6 16.1 8.4 | 703 |
| 216 | 4.45, 1.29 | 5.20, 5.93 | 3.70, 0.47 | 13.8 26.9 10.2 | 1432 |
| 220 | 3.67, 1.65 | -1.40, 7.66 | 4.14, 0.55 | 12.3 42.2 11.9 | 2489 |
| 224 | 3.95, 1.02 | -2.28, 2.93 | 4.70, 0.66 | 11.8 47.2 13.9 | 2007 |
| 228 | 4.74, 1.13 | -0.99, 1.39 | 5.43, 0.97 | 14.5 38.6 16.4 | 1552 |
| 232 | 5.66, 2.09 | -0.01, 0.89 | 6.32, 1.81 | 18.5 17.6 19.7 | 1420 |
| 236 | 5.09, 4.62 | 0.68, 0.84 | 6.13, 3.56 | 23.4 5.2 22.3 | 2060 |
| 240 | 2.04, 4.10 | 0.93, 0.91 | 5.72, 3.42 | 21.0 4.3 21.3 | 2255 |
| 244 | 2.44, 2.35 | 1.29, 0.71 | 6.66, 5.33 | 12.5 2.6 26.7 | 2002 |
| 248 | 3.59, 2.70 | 1.80, 0.86 | 3.15, 7.14 | 15.5 4.2 30.6 | 2607 |
| 252 | 2.97, 5.11 | 1.94, 1.50 | 2.14, 5.51 | 24.2 7.6 26.5 | 3264 |
| 256 | -0.47, 3.77 | 1.43, 1.50 | 1.64, 4.19 | 30.0 7.4 22.1 | 3455 |
| 260 | -0.10, 1.63 | 1.18, 1.52 | 2.83, 3.89 | 20.1 8.0 19.6 | 2763 |
| 264 | 0.63, 0.93 | 1.01, 0.93 | 3.72, 5.67 | 6.4 4.2 25.9 | 2392 |
| 268 | 1.02, 0.71 | 1.28, 0.71 | -0.18, 8.17 | 2.6 2.5 39.3 | 3007 |
| 272 | 1.30, 0.48 | 1.38, 0.59 | -2.85, 4.33 | 1.4 2.0 48.2 | 2797 |
| 276 | 1.53, 0.35 | 1.44, 0.47 | -1.93, 2.03 | 1.6 1.7 48.4 | 2162 |
| 280 | 1.73, 0.23 | 1.59, 0.27 | -0.95, 1.10 | 2.0 1.6 41.9 | 1514 |
| 284 | 1.92, 0.17 | 1.78, 0.18 | -0.22, 0.69 | 2.7 2.2 26.4 | 971 |
| 288 | 2.06, 0.13 | 1.94, 0.13 | 0.30, 0.48 | 3.3 2.8 8.6 | 554 |
| 292 | 2.19, 0.11 | 2.08, 0.11 | 0.70, 0.36 | 3.8 3.3 1.8 | 347 |
| 296 | 2.29, 0.09 | 2.19, 0.09 | 1.01, 0.28 | 4.2 3.8 0.5 | 248 |
| 300 | 2.38, 0.08 | 2.29, 0.08 | 1.26, 0.23 | 4.5 4.2 0.6 | 192 |
| 304 | 2.45, 0.07 | 2.38, 0.07 | 1.47, 0.19 | 4.9 4.6 1.0 | 156 |
| 308 | 2.52, 0.06 | 2.46, 0.06 | 1.64, 0.16 | 5.2 4.9 1.6 | 131 |
| 312 | 2.58, 0.05 | 2.54, 0.06 | 1.79, 0.14 | 5.4 5.2 2.2 | 112 |
| 316 | 2.63, 0.05 | 2.61, 0.05 | 1.93, 0.12 | 5.6 5.5 2.7 | 98.1 |
| 320 | 2.68, 0.04 | 2.67, 0.05 | 2.05, 0.11 | 5.8 5.8 3.2 | 87.0 |
| 324 | 2.72, 0.04 | 2.73, 0.05 | 2.15, 0.09 | 6.0 6.0 3.6 | 77.9 |
| 328 | 2.76, 0.04 | 2.78, 0.04 | 2.25, 0.08 | 6.2 6.3 4.0 | 70.5 |
| 332 | 2.80, 0.03 | 2.83, 0.04 | 2.33, 0.08 | 6.3 6.5 4.4 | 64.3 |

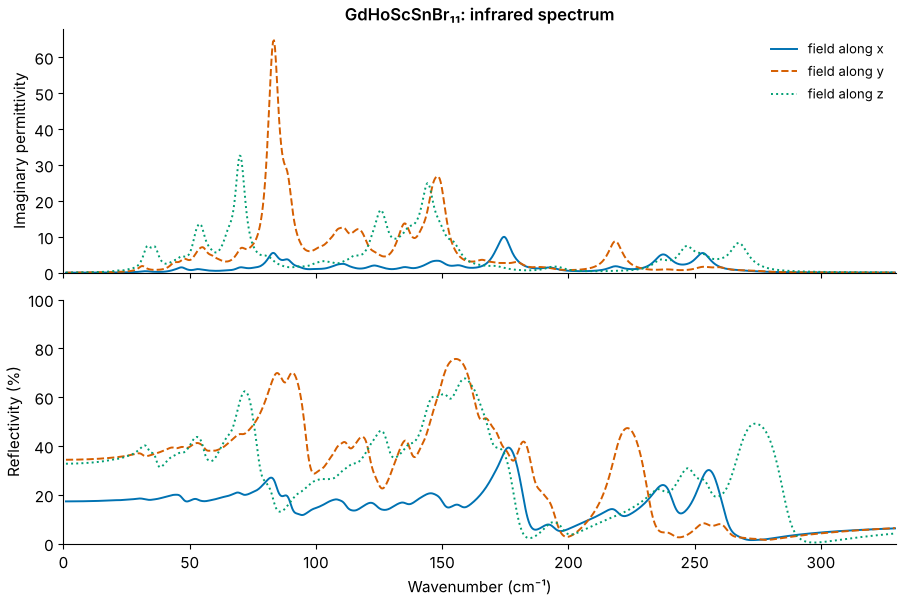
The imaginary permittivity (top) and the reflectivity at normal incidence (bottom) of ordering F1-156 (P1), for light polarised along each Cartesian axis. Each line has an assumed width of 3 cm⁻¹ plus 2% of its frequency.

Without damping, the widest bands of negative permittivity are 254–262 cm⁻¹ along x; 149–164 cm⁻¹ along y; 154–165 cm⁻¹ along z.

#### Error bars

The whole strength is 2694 ± 2 km/mol per formula unit. Worked out again, it changes by 1.6 with the field's response from the other k-mesh.

The error bars are numerical, and rounded up. They leave out the functional's own error, which is usually the larger, and all effects of temperature.

### Ordering F1-1 (P-1)

#### The lines

A vibration absorbs infrared light if it moves charge. Its dipole p is the sum over the atoms of the Born charge times the mass-weighted eigenvector over the root of the mass. The modes are from r²SCAN+rVV10 with a Hubbard U of 3.78 eV on Gd and the Born charges from HSE06, both in our DFT code. A line's strength, averaged over directions, is 974.88 |p|² in km/mol of cells, with p in e/√amu. For the strongest, at 259 cm⁻¹ (Au), that is 974.88 × 1.19935 = 1169.2 km/mol, or 292.3 for each of the cell's 4 formula units.

The log of the vibrations tells of the spins, the U and the 4f electrons.

| cm⁻¹ | µm | Symmetry | Strength (km/mol per formula unit) | Share of all (%) | Share along x, y, z (%) | Kinetic energy and motion |
| --- | --- | --- | --- | --- | --- | --- |
| 21.4 | 466.4 | Au | 0.102 | 0.0 | 37 19 44 | Br 71% |
| 27.3 | 366.8 | Au | 0.0519 | 0.0 | 0 0 100 | Br 60%, Ho 21%, Sn 15% |
| 31.7 | 315.2 | Au | 1.32 | 0.0 | 10 90 0 | Br 58%, Ho 15% |
| 33.1 | 301.9 | Au | 0.901 | 0.0 | 0 2 97 | Br 54%, Sn 24%, Ho 16% |
| 34.3 | 291.5 | Au | 10.2 | 0.4 | 0 0 100 | Br 72% |
| 37.0 | 270.0 | Au | 0.662 | 0.0 | 4 0 95 | Br 62%, Sn 18% |
| 39.6 | 252.3 | Au | 0.644 | 0.0 | 11 2 87 | Br 71%, Sn 18% |
| 40.2 | 248.9 | Au | 0.708 | 0.0 | 21 8 71 | Br 77% |
| 41.8 | 239.4 | Au | 2.32 | 0.1 | 9 15 76 | Br 67% |
| 44.8 | 223.0 | Au | 0.182 | 0.0 | 28 0 72 | Br 74%, Ho 15% |
| 46.4 | 215.7 | Au | 1.19 | 0.0 | 10 72 18 | Br 40%, Sn 34%, Gd 24% |
| 48.6 | 205.8 | Au | 10.6 | 0.4 | 15 1 85 | Br 52%, Gd 18%, Sn 15% |
| 53.8 | 185.8 | Au | 11.8 | 0.4 | 7 83 10 | Br 79% |
| 54.1 | 185.0 | Au | 18.6 | 0.7 | 5 31 64 | Br 50%, Sn 32% |
| 57.1 | 175.0 | Au | 7.57 | 0.3 | 2 5 93 | Br 62%, Gd 26% |
| 58.7 | 170.3 | Au | 0.113 | 0.0 | 2 69 29 | Br 80% |
| 61.6 | 162.4 | Au | 4.05 | 0.2 | 6 31 64 | Br 74% |
| 61.8 | 161.9 | Au | 7.74 | 0.3 | 0 0 100 | Br 86% |
| 64.6 | 154.8 | Au | 16.4 | 0.6 | 13 67 20 | Br 86% |
| 65.4 | 152.8 | Au | 4.03 | 0.2 | 4 4 92 | Br 95% |
| 67.0 | 149.3 | Au | 4.97 | 0.2 | 25 33 42 | Br 88% |
| 68.3 | 146.5 | Au | 54.2 | 2.0 | 3 1 96 | Br 70% |
| 68.8 | 145.3 | Au | 11.9 | 0.4 | 0 11 89 | Br 76% |
| 70.9 | 141.0 | Au | 11.2 | 0.4 | 1 37 62 | Br 83% |
| 72.3 | 138.4 | Au | 17.0 | 0.6 | 3 79 18 | Br 78% |
| 73.8 | 135.6 | Au | 12.9 | 0.5 | 0 1 99 | Br 78% |
| 75.1 | 133.2 | Au | 9.05 | 0.3 | 6 6 88 | Br 71%, Sn 19% |
| 76.2 | 131.3 | Au | 7.93 | 0.3 | 3 97 0 | Br 82% |
| 78.8 | 126.9 | Au | 17.5 | 0.7 | 0 68 32 | Br 86% |
| 80.1 | 124.9 | Au | 23.9 | 0.9 | 10 82 8 | Br 73%, Gd 18% |
| 81.0 | 123.5 | Au | 126 | 4.7 | 10 89 1 | Br 77% |
| 82.1 | 121.7 | Au | 44.2 | 1.6 | 7 75 18 | Br 74%, Gd 16% |
| 84.2 | 118.8 | Au | 1.85 | 0.1 | 41 58 0 | Br 63%, Ho 16% |
| 84.8 | 117.9 | Au | 5.24 | 0.2 | 6 85 8 | Br 76% |
| 88.4 | 113.1 | Au | 13.0 | 0.5 | 8 92 0 | Br 70%, Sn 19% |
| 90.0 | 111.1 | Au | 70.3 | 2.6 | 5 94 0 | Br 58%, Sn 37% |
| 92.5 | 108.1 | Au | 3.73 | 0.1 | 12 0 88 | Br 85% |
| 93.3 | 107.1 | Au | 13.4 | 0.5 | 7 91 2 | Br 80% |
| 98.2 | 101.9 | Au | 5.12 | 0.2 | 3 76 21 | Br 93% |
| 99.1 | 100.9 | Au | 7.92 | 0.3 | 37 24 39 | Br 86% |
| 100.1 | 99.9 | Au | 2.13 | 0.1 | 2 32 67 | Br 87% |
| 103.1 | 97.0 | Au | 1.41 | 0.1 | 10 35 55 | Br 92% |
| 103.9 | 96.3 | Au | 10.8 | 0.4 | 36 44 21 | Br 92% |
| 106.7 | 93.8 | Au | 21.8 | 0.8 | 2 92 6 | Br 87% |
| 107.9 | 92.7 | Au | 56.4 | 2.1 | 1 99 0 | Br 87% |
| 111.7 | 89.5 | Au | 6.99 | 0.3 | 5 68 27 | Br 87% |
| 114.0 | 87.7 | Au | 12.4 | 0.5 | 0 41 59 | Br 85% |
| 114.7 | 87.2 | Au | 40.7 | 1.5 | 19 52 29 | Br 88% |
| 115.8 | 86.3 | Au | 29.0 | 1.1 | 9 77 13 | Br 90% |
| 118.9 | 84.1 | Au | 4.99 | 0.2 | 22 8 70 | Br 88% |
| 120.9 | 82.7 | Au | 2.51 | 0.1 | 39 53 8 | Br 98% |
| 123.3 | 81.1 | Au | 22.6 | 0.8 | 2 97 1 | Br 84% |
| 124.4 | 80.4 | Au | 29.2 | 1.1 | 2 3 95 | Br 84% |
| 127.1 | 78.7 | Au | 89.1 | 3.3 | 0 8 91 | Br 82% |
| 127.9 | 78.2 | Au | 44.1 | 1.6 | 18 63 19 | Br 90% |
| 128.8 | 77.6 | Au | 6.12 | 0.2 | 16 47 36 | Br 97% |
| 130.6 | 76.6 | Au | 2.16 | 0.1 | 0 6 94 | Br 94% |
| 130.9 | 76.4 | Au | 6.78 | 0.3 | 10 69 20 | Br 88% |
| 132.0 | 75.8 | Au | 37.4 | 1.4 | 5 68 26 | Br 82% |
| 134.1 | 74.6 | Au | 59.6 | 2.2 | 8 78 15 | Br 86% |
| 137.0 | 73.0 | Au | 14.3 | 0.5 | 0 0 100 | Br 98% |
| 143.8 | 69.5 | Au | 162 | 6.0 | 1 0 99 | Br 79% |
| 144.4 | 69.2 | Au | 9.36 | 0.3 | 7 25 68 | Br 71%, Ho 24%; stretches Ho–Br |
| 145.5 | 68.7 | Au | 72.1 | 2.7 | 9 56 35 | Br 76% |
| 147.5 | 67.8 | Au | 180 | 6.7 | 8 92 0 | Br 76%; stretches Ho–Br |
| 148.6 | 67.3 | Au | 95.6 | 3.6 | 1 35 64 | Br 85% |
| 151.9 | 65.8 | Au | 0.924 | 0.0 | 43 54 3 | Br 84% |
| 153.2 | 65.3 | Au | 28.9 | 1.1 | 17 53 30 | Br 86% |
| 156.4 | 63.9 | Au | 39.5 | 1.5 | 0 0 99 | Br 83% |
| 156.7 | 63.8 | Au | 19.6 | 0.7 | 43 12 45 | Br 97% |
| 158.9 | 62.9 | Au | 3.55 | 0.1 | 8 26 66 | Br 77% |
| 161.0 | 62.1 | Au | 0.904 | 0.0 | 21 71 8 | Br 64%, Gd 24% |
| 165.2 | 60.5 | Au | 1.37 | 0.1 | 96 3 1 | Br 62%, Gd 22% |
| 166.0 | 60.2 | Au | 6.55 | 0.2 | 77 12 11 | Br 61%, Ho 24%; stretches Ho–Br |
| 169.2 | 59.1 | Au | 17.8 | 0.7 | 10 70 20 | Br 55%, Gd 32% |
| 173.3 | 57.7 | Au | 124 | 4.6 | 87 6 7 | Br 56%, Gd 27% |
| 174.8 | 57.2 | Au | 11.3 | 0.4 | 96 3 0 | Br 70%; stretches Ho–Br |
| 181.0 | 55.2 | Au | 0.483 | 0.0 | 10 1 89 | Br 88% |
| 182.0 | 55.0 | Au | 21.3 | 0.8 | 7 93 0 | Br 84%; stretches Ho–Br |
| 185.0 | 54.1 | Au | 8.84 | 0.3 | 11 88 1 | Br 52%, Ho 38%; stretches Ho–Br |
| 196.1 | 51.0 | Au | 34.5 | 1.3 | 24 7 68 | Br 74%, Ho 19%; stretches Ho–Br |
| 207.9 | 48.1 | Au | 0.808 | 0.0 | 50 2 48 | Sc 64%, Br 30%; stretches Sc–Br |
| 226.6 | 44.1 | Au | 159 | 5.9 | 16 82 2 | Sc 68%, Br 25%; stretches Sc–Br |
| 239.5 | 41.8 | Au | 51.8 | 1.9 | 18 82 0 | Sc 70%, Br 25%; stretches Sc–Br |
| 248.2 | 40.3 | Au | 271 | 10.1 | 59 10 30 | Sc 75%, Br 23%; stretches Sc–Br |
| 258.6 | 38.7 | Au | 292 | 10.9 | 5 0 95 | Sc 74%, Br 22%; stretches Sc–Br |
| 277.9 | 36.0 | Au | 11.9 | 0.4 | 0 18 82 | Sc 85%; stretches Sc–Br |

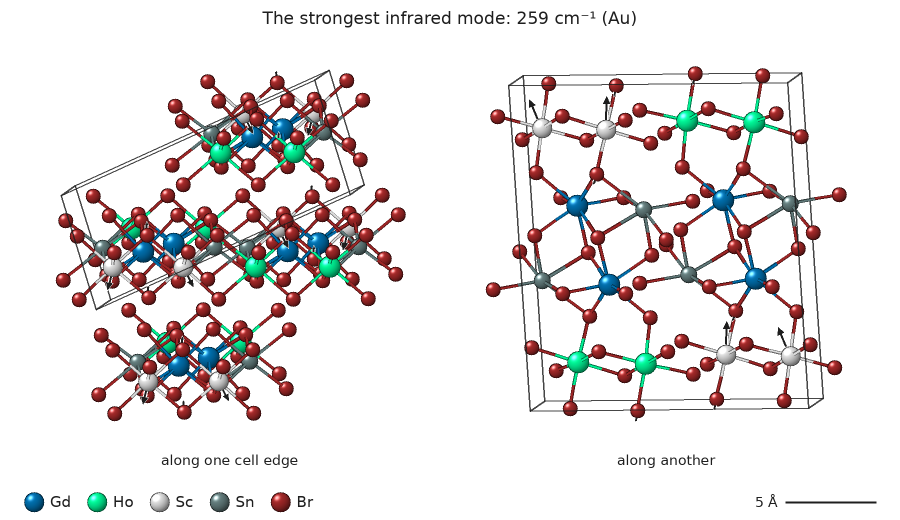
The strongest infrared mode of ordering F1-1 (P-1), at 259 cm⁻¹ (Au). Its kinetic energy and motion: Sc 74%, Br 22%; stretches Sc–Br. The arrows give the atoms' displacements, much enlarged and seen along two edges of the cell. Those under 15% of the largest are left out.

#### The spectrum

A line's oscillator tensor is S(αβ) = 4π(e²/4πε₀) p(α) p(β)/V, with e²/4πε₀ = 14.400 eV Å and V = 1835.12 Å³, times 521.47² to put it in cm⁻². With ε∞, from the permittivity's run, in the last row:

| cm⁻¹ | S xx | yy | zz | yz | xz | xy |
| --- | --- | --- | --- | --- | --- | --- |
| 21.4 | 4 | 2 | 5 | 3 | -5 | -3 |
| 27.3 | 0 | 0 | 6 | 0 | 0 | 0 |
| 31.7 | 15 | 130 | 0 | -2 | -1 | 44 |
| 33.1 | 0 | 2 | 96 | 15 | -6 | -1 |
| 34.3 | 3 | 0 | 1122 | -23 | 61 | -1 |
| 37.0 | 3 | 0 | 69 | -5 | -14 | 1 |
| 39.6 | 8 | 1 | 62 | -9 | -22 | 3 |
| 40.2 | 17 | 6 | 55 | -18 | -30 | 10 |
| 41.8 | 24 | 39 | 193 | 87 | -67 | -30 |
| 44.8 | 6 | 0 | 14 | 0 | -9 | 0 |
| 46.4 | 14 | 94 | 23 | -47 | -18 | 36 |
| 48.6 | 169 | 11 | 984 | 103 | -407 | -43 |
| 53.8 | 90 | 1077 | 128 | 371 | 107 | 311 |
| 54.1 | 98 | 629 | 1320 | -911 | -360 | 248 |
| 57.1 | 13 | 42 | 778 | 181 | -102 | -24 |
| 58.7 | 0 | 9 | 4 | 6 | -1 | -1 |
| 61.6 | 25 | 137 | 285 | 197 | 84 | 58 |
| 61.8 | 2 | 0 | 850 | 5 | -37 | 0 |
| 64.6 | 230 | 1207 | 368 | -666 | -291 | 527 |
| 65.4 | 19 | 16 | 409 | -80 | -89 | 17 |
| 67.0 | 135 | 179 | 232 | -204 | -177 | 156 |
| 68.3 | 191 | 36 | 5734 | -456 | -1046 | 83 |
| 68.8 | 0 | 147 | 1158 | 412 | 13 | 5 |
| 70.9 | 11 | 460 | 758 | 591 | 92 | 72 |
| 72.3 | 60 | 1470 | 342 | 709 | 143 | 297 |
| 73.8 | 2 | 16 | 1404 | 151 | -54 | -6 |
| 75.1 | 64 | 60 | 872 | 229 | -235 | -62 |
| 76.2 | 26 | 844 | 2 | -41 | -7 | 149 |
| 78.8 | 1 | 1315 | 611 | -897 | 21 | -30 |
| 80.1 | 263 | 2156 | 208 | 670 | 234 | 753 |
| 81.0 | 1435 | 12342 | 123 | 1233 | 420 | 4209 |
| 82.1 | 330 | 3663 | 865 | -1781 | -535 | 1100 |
| 84.2 | 84 | 119 | 1 | -9 | -8 | 100 |
| 84.8 | 37 | 491 | 49 | 155 | 42 | 134 |
| 88.4 | 110 | 1322 | 3 | 62 | 18 | 382 |
| 90.0 | 418 | 7303 | 13 | 308 | 74 | 1747 |
| 92.5 | 50 | 1 | 359 | 16 | -134 | -6 |
| 93.3 | 108 | 1333 | 29 | 196 | 56 | 379 |
| 98.2 | 14 | 429 | 120 | -227 | -42 | 79 |
| 99.1 | 323 | 209 | 339 | -266 | -331 | 260 |
| 100.1 | 4 | 74 | 157 | 108 | -25 | -17 |
| 103.1 | 16 | 54 | 85 | 68 | -37 | -30 |
| 103.9 | 422 | 519 | 243 | 355 | 321 | 468 |
| 106.7 | 53 | 2216 | 135 | 546 | 85 | 344 |
| 107.9 | 34 | 6145 | 31 | 433 | 32 | 460 |
| 111.7 | 42 | 522 | 206 | -328 | -93 | 147 |
| 114.0 | 2 | 557 | 803 | -669 | -38 | 31 |
| 114.7 | 858 | 2318 | 1301 | -1737 | -1056 | 1410 |
| 115.8 | 300 | 2461 | 430 | 1029 | 359 | 859 |
| 118.9 | 123 | 42 | 384 | 127 | 217 | 72 |
| 120.9 | 107 | 147 | 21 | -56 | -48 | 126 |
| 123.3 | 57 | 2416 | 14 | -183 | 28 | -370 |
| 124.4 | 50 | 102 | 3056 | 559 | 390 | 71 |
| 127.1 | 39 | 815 | 8952 | -2701 | 587 | -177 |
| 127.9 | 884 | 3072 | 901 | 1663 | 892 | 1648 |
| 128.8 | 109 | 319 | 246 | 280 | 163 | 186 |
| 130.6 | 0 | 14 | 223 | -56 | -10 | 2 |
| 130.9 | 77 | 518 | 150 | 279 | 108 | 200 |
| 132.0 | 213 | 2816 | 1084 | -1747 | -481 | 775 |
| 134.1 | 514 | 5095 | 953 | 2203 | 700 | 1619 |
| 137.0 | 0 | 0 | 1573 | -7 | -22 | 0 |
| 143.8 | 97 | 46 | 17732 | 902 | -1311 | -67 |
| 144.4 | 75 | 257 | 697 | -424 | -228 | 139 |
| 145.5 | 684 | 4456 | 2797 | -3530 | -1383 | 1746 |
| 147.5 | 1541 | 18213 | 26 | 683 | 199 | 5297 |
| 148.6 | 104 | 3722 | 6694 | 4992 | 835 | 623 |
| 151.9 | 44 | 55 | 3 | -12 | -11 | 49 |
| 153.2 | 530 | 1682 | 966 | -1275 | -715 | 944 |
| 156.4 | 22 | 10 | 4319 | 208 | 306 | 15 |
| 156.7 | 926 | 255 | 975 | 498 | -951 | -486 |
| 158.9 | 29 | 101 | 259 | 162 | -87 | -55 |
| 161.0 | 21 | 71 | 8 | 24 | -13 | -38 |
| 165.2 | 145 | 5 | 2 | -3 | 15 | -27 |
| 166.0 | 555 | 87 | 78 | -82 | 208 | -220 |
| 169.2 | 196 | 1362 | 395 | -733 | -278 | 517 |
| 173.3 | 11928 | 832 | 900 | 865 | -3276 | -3151 |
| 174.8 | 1195 | 43 | 5 | -15 | 76 | -227 |
| 181.0 | 5 | 0 | 47 | -4 | 16 | -1 |
| 182.0 | 164 | 2177 | 2 | -71 | -19 | 598 |
| 185.0 | 107 | 854 | 12 | -99 | -35 | 302 |
| 196.1 | 928 | 279 | 2586 | 849 | -1549 | -508 |
| 207.9 | 45 | 2 | 43 | -8 | -44 | 8 |
| 226.6 | 2796 | 14258 | 407 | -2409 | -1067 | 6314 |
| 239.5 | 1005 | 4673 | 20 | 303 | 141 | 2167 |
| 248.2 | 17671 | 3130 | 9067 | 5327 | -12658 | -7437 |
| 258.6 | 1545 | 133 | 30481 | -2015 | 6862 | -454 |
| 277.9 | 1 | 232 | 1077 | 499 | -32 | -15 |
| ε∞ | 3.579 | 4.310 | 4.119 | 0.035 | -0.087 | 0.238 |

Each line is a damped oscillator, which adds S/(ω₀² − ω² − iγω) to ε∞. A harmonic calculation gives no γ, so for drawing and tabulating the curves it is set to 3 cm⁻¹ plus 2% of ω₀, which is a setting and not a result. The peaks' heights rest on that, and their areas don't. With the complex index N = √ε, the reflectivity at normal incidence is |(N − 1)/(N + 1)|² and the absorption coefficient is 4πω Im N, with ω in cm⁻¹. Where a line is strong enough for its longitudinal frequency to lie well above it compared with the damping, the real part of the permittivity along its polarisation is negative over much of the range between the two, so light of that polarisation is strongly reflected there (a reststrahlen band), with a peak reflectivity that depends on the assumed damping. The permittivity has off-diagonal entries, which mix the polarisations, so these curves from its diagonal are approximate.

| cm⁻¹ | ε xx (real, imaginary) | ε yy (real, imaginary) | ε zz (real, imaginary) | Reflectivity along x, y, z (%) | Mean absorption (cm⁻¹) |
| --- | --- | --- | --- | --- | --- |
| 4 | 5.74, 0.00 | 14.49, 0.03 | 13.32, 0.04 | 16.9 34.1 32.5 | 0.163 |
| 8 | 5.75, 0.01 | 14.56, 0.05 | 13.43, 0.08 | 16.9 34.2 32.6 | 0.677 |
| 12 | 5.77, 0.02 | 14.68, 0.09 | 13.63, 0.13 | 17.0 34.3 32.9 | 1.63 |
| 16 | 5.81, 0.03 | 14.86, 0.12 | 13.96, 0.20 | 17.1 34.6 33.4 | 3.27 |
| 20 | 5.87, 0.06 | 15.12, 0.18 | 14.46, 0.35 | 17.3 34.9 34.1 | 6.92 |
| 24 | 5.88, 0.06 | 15.45, 0.25 | 15.17, 0.54 | 17.3 35.3 35.0 | 11.4 |
| 28 | 5.98, 0.08 | 16.01, 0.46 | 16.55, 1.14 | 17.6 36.0 36.7 | 25.1 |
| 32 | 6.02, 0.21 | 15.83, 1.42 | 19.26, 4.61 | 17.7 35.9 40.4 | 99.5 |
| 36 | 6.13, 0.17 | 16.23, 0.60 | 10.78, 6.06 | 18.0 36.3 32.5 | 151 |
| 40 | 6.27, 0.38 | 17.23, 0.79 | 13.28, 3.20 | 18.5 37.5 33.3 | 101 |
| 44 | 6.36, 0.39 | 18.23, 1.11 | 14.80, 2.68 | 18.7 38.6 35.0 | 102 |
| 48 | 6.44, 1.07 | 19.52, 1.79 | 16.67, 6.58 | 19.3 39.9 38.9 | 242 |
| 52 | 6.23, 0.82 | 22.21, 5.09 | 16.63, 6.16 | 18.6 43.0 38.6 | 315 |
| 56 | 5.81, 0.72 | 16.18, 5.10 | 13.56, 8.08 | 17.3 37.6 37.3 | 429 |
| 60 | 6.41, 0.56 | 20.02, 3.27 | 15.93, 7.12 | 18.9 40.7 38.6 | 339 |
| 64 | 6.77, 1.40 | 22.38, 6.86 | 18.05, 10.69 | 20.4 43.7 42.7 | 588 |
| 68 | 5.99, 1.62 | 23.19, 6.35 | 12.65, 26.99 | 18.7 44.1 54.0 | 1114 |
| 72 | 6.31, 1.05 | 26.13, 11.15 | -0.17, 13.94 | 19.0 47.6 48.0 | 1186 |
| 76 | 7.22, 1.51 | 32.11, 15.44 | -1.07, 8.41 | 21.6 51.8 42.2 | 1207 |
| 80 | 7.28, 4.85 | 28.87, 45.60 | 1.57, 5.84 | 26.5 62.1 28.7 | 1976 |
| 84 | 3.28, 2.75 | -6.09, 25.35 | 1.72, 3.39 | 15.2 62.1 18.2 | 2019 |
| 88 | 4.42, 1.69 | 5.25, 20.17 | 4.34, 1.72 | 14.5 50.3 14.4 | 1324 |
| 92 | 4.13, 1.42 | -6.42, 16.62 | 6.10, 1.99 | 13.1 59.5 19.4 | 1628 |
| 96 | 4.70, 0.92 | -1.37, 7.29 | 7.25, 1.71 | 14.1 41.5 21.8 | 1055 |
| 100 | 4.86, 1.22 | 4.34, 5.93 | 7.94, 2.28 | 15.0 26.7 23.9 | 796 |
| 104 | 4.87, 1.36 | 10.05, 9.06 | 8.94, 2.11 | 15.2 35.8 25.7 | 861 |
| 108 | 5.05, 0.89 | 3.72, 17.37 | 10.49, 2.17 | 15.2 48.2 28.5 | 1438 |
| 112 | 5.78, 1.31 | 2.90, 10.12 | 12.62, 3.98 | 17.8 38.0 32.9 | 1304 |
| 116 | 4.69, 2.07 | 0.84, 11.10 | 11.20, 5.60 | 16.1 42.5 32.5 | 1724 |
| 120 | 4.80, 1.17 | 3.66, 6.49 | 13.92, 5.43 | 14.8 28.4 35.4 | 1184 |
| 124 | 5.41, 1.18 | 5.85, 8.73 | 16.73, 12.43 | 16.6 33.6 43.2 | 1668 |
| 128 | 5.25, 2.07 | 5.89, 11.26 | 5.26, 17.15 | 17.5 38.4 47.1 | 2578 |
| 132 | 4.87, 1.64 | 4.58, 12.82 | 5.08, 9.29 | 15.7 41.6 34.9 | 2295 |
| 136 | 4.81, 1.17 | 0.56, 9.31 | 8.66, 8.51 | 14.8 39.8 34.2 | 2095 |
| 140 | 5.69, 1.00 | 6.49, 7.24 | 13.79, 12.27 | 17.2 30.6 41.6 | 1765 |
| 144 | 6.40, 2.08 | 12.33, 16.25 | 4.86, 28.11 | 20.3 45.1 56.7 | 3532 |
| 148 | 4.96, 2.94 | -6.01, 28.59 | -7.20, 17.97 | 18.7 63.2 61.0 | 5255 |
| 152 | 5.04, 1.98 | -12.90, 11.31 | -7.05, 9.51 | 16.8 72.3 61.1 | 4700 |
| 156 | 5.24, 2.11 | -9.29, 5.14 | -5.67, 9.01 | 17.5 75.4 57.4 | 4224 |
| 160 | 5.59, 1.64 | -5.99, 2.80 | -6.56, 4.44 | 17.6 74.5 68.8 | 3716 |
| 164 | 6.97, 2.17 | -3.51, 2.06 | -3.90, 2.23 | 21.7 65.4 66.9 | 3023 |
| 168 | 8.25, 3.98 | -1.98, 2.52 | -2.06, 1.80 | 26.5 45.7 52.5 | 2697 |
| 172 | 7.29, 10.32 | -1.76, 2.37 | -1.16, 1.78 | 36.7 43.9 38.4 | 3207 |
| 176 | -2.08, 7.35 | -1.07, 1.81 | -0.79, 1.23 | 44.3 36.7 36.1 | 3337 |
| 180 | -0.83, 2.59 | -0.01, 2.32 | 0.13, 0.80 | 31.4 21.4 13.8 | 2260 |
| 184 | 0.59, 1.36 | -0.93, 2.50 | 0.92, 0.68 | 9.9 32.6 2.7 | 1806 |
| 188 | 1.53, 0.85 | -0.74, 1.29 | 1.68, 0.72 | 3.6 34.0 3.3 | 1307 |
| 192 | 2.28, 0.78 | 0.15, 0.81 | 2.42, 1.17 | 5.4 13.2 7.2 | 966 |
| 196 | 2.44, 1.06 | 0.78, 0.76 | 1.92, 2.23 | 6.8 3.9 11.7 | 1182 |
| 200 | 2.49, 0.61 | 1.31, 0.59 | 1.36, 1.13 | 5.7 2.0 5.1 | 751 |
| 204 | 2.93, 0.41 | 1.93, 0.55 | 1.97, 0.61 | 7.1 3.5 3.8 | 452 |
| 208 | 3.30, 0.38 | 2.58, 0.61 | 2.49, 0.47 | 8.6 6.0 5.5 | 383 |
| 212 | 3.66, 0.37 | 3.31, 0.78 | 2.95, 0.41 | 10.0 9.1 7.2 | 381 |
| 216 | 4.07, 0.45 | 4.24, 1.19 | 3.39, 0.40 | 11.5 13.0 9.0 | 460 |
| 220 | 4.55, 0.70 | 5.51, 2.33 | 3.84, 0.45 | 13.4 18.6 10.7 | 706 |
| 224 | 4.94, 1.47 | 6.13, 6.02 | 4.30, 0.61 | 15.6 27.7 12.5 | 1485 |
| 228 | 4.03, 1.90 | -0.15, 7.74 | 4.61, 0.74 | 14.0 38.3 13.7 | 2501 |
| 232 | 4.33, 1.23 | -0.81, 3.45 | 5.19, 0.77 | 13.4 32.0 15.5 | 1881 |
| 236 | 5.22, 1.46 | 0.68, 2.81 | 5.99, 1.03 | 16.4 18.6 18.1 | 1558 |
| 240 | 5.98, 2.43 | 0.06, 3.45 | 7.07, 1.65 | 19.8 25.3 21.3 | 2108 |
| 244 | 6.91, 4.62 | -0.08, 2.26 | 8.39, 3.31 | 25.6 21.9 25.9 | 2534 |
| 248 | 3.13, 9.19 | -0.09, 2.34 | 7.54, 6.53 | 35.8 22.3 29.9 | 4173 |
| 252 | -1.57, 5.00 | -0.40, 1.31 | 6.74, 6.50 | 39.5 26.0 29.2 | 4152 |
| 256 | -0.63, 2.45 | 0.15, 0.70 | 7.30, 11.35 | 28.8 13.2 38.4 | 3807 |
| 260 | -0.19, 1.63 | 0.57, 0.47 | -3.13, 13.40 | 21.7 3.6 52.4 | 4525 |
| 264 | 0.34, 0.85 | 0.92, 0.32 | -5.18, 5.58 | 9.5 0.7 59.2 | 3575 |
| 268 | 0.87, 0.51 | 1.20, 0.25 | -3.21, 2.58 | 1.8 0.5 58.3 | 2569 |
| 272 | 1.25, 0.34 | 1.44, 0.22 | -1.71, 1.54 | 0.9 1.0 50.5 | 1893 |
| 276 | 1.53, 0.25 | 1.62, 0.24 | -0.79, 1.26 | 1.4 1.6 35.6 | 1457 |
| 280 | 1.75, 0.19 | 1.71, 0.21 | -0.46, 0.98 | 2.1 1.9 30.1 | 1207 |
| 284 | 1.92, 0.15 | 1.84, 0.15 | 0.01, 0.60 | 2.7 2.4 18.2 | 775 |
| 288 | 2.06, 0.13 | 1.98, 0.11 | 0.45, 0.42 | 3.3 2.9 5.0 | 447 |
| 292 | 2.18, 0.11 | 2.10, 0.10 | 0.80, 0.32 | 3.7 3.4 1.0 | 297 |
| 296 | 2.28, 0.09 | 2.20, 0.08 | 1.08, 0.25 | 4.2 3.8 0.4 | 222 |
| 300 | 2.37, 0.08 | 2.30, 0.08 | 1.31, 0.21 | 4.5 4.2 0.7 | 177 |
| 304 | 2.45, 0.07 | 2.39, 0.07 | 1.50, 0.17 | 4.8 4.6 1.2 | 146 |
| 308 | 2.51, 0.06 | 2.46, 0.06 | 1.67, 0.15 | 5.1 4.9 1.7 | 125 |
| 312 | 2.57, 0.05 | 2.54, 0.06 | 1.82, 0.13 | 5.4 5.2 2.2 | 108 |
| 316 | 2.63, 0.05 | 2.60, 0.05 | 1.95, 0.11 | 5.6 5.5 2.8 | 95.3 |
| 320 | 2.67, 0.04 | 2.67, 0.05 | 2.06, 0.10 | 5.8 5.8 3.2 | 85.0 |
| 324 | 2.72, 0.04 | 2.73, 0.05 | 2.16, 0.09 | 6.0 6.0 3.6 | 76.6 |
| 328 | 2.76, 0.04 | 2.78, 0.04 | 2.25, 0.08 | 6.2 6.3 4.0 | 69.6 |
| 332 | 2.79, 0.03 | 2.83, 0.04 | 2.34, 0.07 | 6.3 6.5 4.4 | 63.6 |

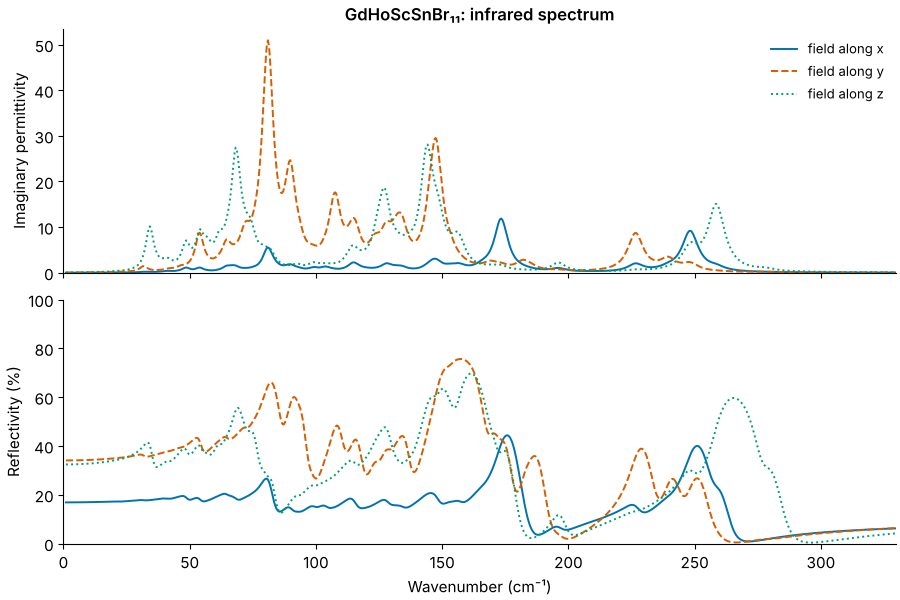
The imaginary permittivity (top) and the reflectivity at normal incidence (bottom) of ordering F1-1 (P-1), for light polarised along each Cartesian axis. Each line has an assumed width of 3 cm⁻¹ plus 2% of its frequency.

Without damping, the widest bands of negative permittivity are 248–256 cm⁻¹ along x; 148–167 cm⁻¹ along y; 259–276 cm⁻¹ along z.

#### Error bars

The whole strength is 2687 ± 2 km/mol per formula unit. Worked out again, it changes by 1.7 with the field's response from the other k-mesh.

The error bars are numerical, and rounded up. They leave out the functional's own error, which is usually the larger, and all effects of temperature.

### The polymorph's average

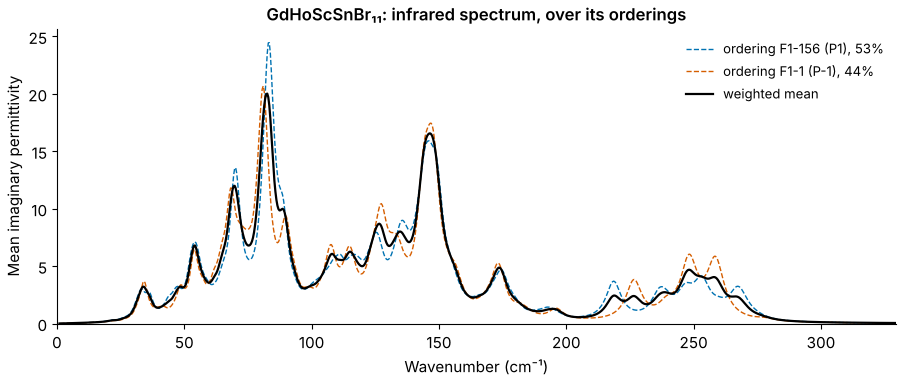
The infrared spectrum of each ordering that was calculated, with the share of the polymorph that it stands for at 300 K, and their mean, weighted by those shares alone. Real disorder would also widen the lines.

### Limits

Widths are assumed. Overtones, combinations, free carriers and the shifts that a powder's grains cause are left out.

## Raman spectrum: polymorph F1 of GdHoScSnBr11

Polymorph F1 of GdHoScSnBr11 has several orderings, and each that is calculated stands for those nearest to it. At 300 K, ordering F1-156 (P1) stands for 53% and ordering F1-1 (P-1) stands for 44% of the polymorph. Orderings that stand for the other 3% weren't taken further.

### Ordering F1-156 (P1)

#### The Raman tensors

A vibration scatters light if it changes the polarisability. The modes are from r²SCAN+rVV10 with a Hubbard U of 3.78 eV on Gd. Each allowed mode was frozen in, by 0.03 Å for the atom that moves most and in both senses, and ε∞ was calculated for both in HSE06, in our DFT code, on a mesh of 3×1×1 k-points. The slope of the polarisability is V/4π times that of ε∞, and was averaged over the symmetry. This took the place of third-order perturbation theory, which was used only without spin.

The log of the vibrations tells of the spins, the U and the 4f electrons.

Our DFT code returned these values of ε∞, as xx, yy, zz, yz, xz and xy, with the normal coordinate Q in Å √amu:

| cm⁻¹ | Symmetry | Q | At +Q | At −Q |
| --- | --- | --- | --- | --- |
| 21.4 | A | 1.1574 | 3.574302 4.252084 4.112245 0.029987 -0.085619 0.251708 | 3.574248 4.252453 4.111976 0.030094 -0.086031 0.251816 |
| 26.2 | A | 0.9522 | 3.574040 4.251913 4.111975 0.029993 -0.086020 0.251662 | 3.574428 4.252654 4.112324 0.030110 -0.085649 0.251886 |
| 27.3 | A | 1.0758 | 3.574467 4.252563 4.112244 0.029795 -0.085749 0.251995 | 3.574060 4.252024 4.112075 0.030303 -0.085921 0.251524 |
| 28.2 | A | 1.4813 | 3.574914 4.254569 4.112355 0.029736 -0.085066 0.252565 | 3.573658 4.250022 4.111995 0.030338 -0.086528 0.250961 |
| 29.2 | A | 1.2553 | 3.573623 4.253112 4.112505 0.031918 -0.085221 0.251067 | 3.574725 4.251350 4.111778 0.028167 -0.086430 0.252495 |
| 31.2 | A | 1.2871 | 3.574401 4.251683 4.112568 0.028743 -0.086189 0.252221 | 3.573966 4.252761 4.111759 0.031345 -0.085454 0.251324 |
| 32.6 | A | 1.0368 | 3.574282 4.251840 4.112215 0.030240 -0.086015 0.251647 | 3.574220 4.252717 4.112202 0.029842 -0.085640 0.251888 |
| 33.2 | A | 1.0457 | 3.574051 4.253337 4.112070 0.030158 -0.085522 0.252115 | 3.574526 4.251268 4.112307 0.029929 -0.086112 0.251410 |
| 33.7 | A | 1.1015 | 3.574105 4.252868 4.111848 0.030089 -0.085600 0.251946 | 3.574377 4.251715 4.112540 0.030007 -0.086060 0.251622 |
| 35.7 | A | 1.1243 | 3.574261 4.252241 4.112344 0.030068 -0.085741 0.251921 | 3.574297 4.252365 4.111971 0.029997 -0.085916 0.251615 |
| 36.3 | A | 1.0631 | 3.574650 4.251659 4.112710 0.029941 -0.085849 0.251496 | 3.573902 4.252917 4.111683 0.030163 -0.085826 0.252025 |
| 37.4 | A | 1.0213 | 3.574205 4.252313 4.112291 0.030004 -0.085794 0.251821 | 3.574226 4.252198 4.112068 0.030105 -0.085893 0.251722 |
| 38.4 | A | 0.7922 | 3.574423 4.252054 4.111581 0.030000 -0.086063 0.251489 | 3.574027 4.252467 4.112794 0.030117 -0.085620 0.252046 |
| 39.9 | A | 0.9386 | 3.573969 4.252462 4.111716 0.029864 -0.085871 0.252181 | 3.574461 4.252039 4.112767 0.030238 -0.085820 0.251363 |
| 40.5 | A | 0.8522 | 3.574321 4.252120 4.112029 0.029839 -0.085924 0.251597 | 3.574112 4.252422 4.112264 0.030232 -0.085746 0.251953 |
| 41.8 | A | 1.0401 | 3.575540 4.250677 4.113489 0.029746 -0.086125 0.250698 | 3.572972 4.253958 4.110920 0.030349 -0.085495 0.252853 |
| 42.4 | A | 0.5690 | 3.574012 4.252245 4.112261 0.030051 -0.085741 0.252014 | 3.574361 4.252288 4.112035 0.030043 -0.085933 0.251557 |
| 42.8 | A | 0.8671 | 3.574894 4.251326 4.113022 0.030020 -0.085879 0.251206 | 3.573552 4.253260 4.111313 0.030071 -0.085770 0.252358 |
| 43.5 | A | 0.6901 | 3.574418 4.251508 4.112872 0.029988 -0.085848 0.251551 | 3.573962 4.253063 4.111446 0.030103 -0.085818 0.252035 |
| 44.2 | A | 0.8788 | 3.574562 4.252061 4.112101 0.030085 -0.085886 0.251641 | 3.573834 4.252585 4.112329 0.030043 -0.085769 0.251922 |
| 45.5 | A | 0.8631 | 3.573729 4.253190 4.111468 0.030170 -0.085694 0.252093 | 3.574728 4.251402 4.112924 0.029921 -0.085950 0.251478 |
| 46.2 | A | 0.9866 | 3.574327 4.253604 4.110961 0.030287 -0.085404 0.252408 | 3.574132 4.251066 4.113497 0.029804 -0.086234 0.251206 |
| 47.2 | A | 0.9071 | 3.573119 4.252365 4.111620 0.030014 -0.086034 0.253021 | 3.575373 4.252220 4.112753 0.030040 -0.085627 0.250605 |
| 47.4 | A | 0.8075 | 3.574752 4.251529 4.112271 0.030204 -0.085821 0.252154 | 3.573646 4.253105 4.112035 0.029913 -0.085836 0.251418 |
| 48.2 | A | 1.1718 | 3.571853 4.254126 4.113198 0.028878 -0.086591 0.249688 | 3.576402 4.250008 4.111055 0.031233 -0.085036 0.253657 |
| 49.8 | A | 0.5825 | 3.574416 4.252142 4.112149 0.030201 -0.085805 0.251720 | 3.574020 4.252385 4.112093 0.029880 -0.085827 0.251837 |
| 52.1 | A | 0.9023 | 3.574161 4.252301 4.110705 0.029884 -0.085967 0.251844 | 3.574331 4.252266 4.113636 0.030168 -0.085694 0.251748 |
| 52.9 | A | 0.9779 | 3.575427 4.251062 4.111853 0.030390 -0.085914 0.251119 | 3.573035 4.253559 4.112481 0.029746 -0.085727 0.252462 |
| 53.8 | A | 0.7407 | 3.573995 4.252901 4.112188 0.029352 -0.086088 0.251579 | 3.574401 4.251628 4.112084 0.030725 -0.085548 0.251985 |
| 54.5 | A | 0.8677 | 3.574179 4.252820 4.114789 0.029737 -0.085718 0.251719 | 3.574272 4.251760 4.109545 0.030361 -0.085943 0.251858 |
| 55.5 | A | 0.9473 | 3.575182 4.251795 4.108608 0.031031 -0.086137 0.251636 | 3.573278 4.252720 4.115828 0.029044 -0.085494 0.251916 |
| 57.0 | A | 1.0867 | 3.573350 4.252956 4.112579 0.030027 -0.085337 0.252135 | 3.575230 4.251588 4.111893 0.030039 -0.086358 0.251447 |
| 57.5 | A | 1.0030 | 3.574622 4.252222 4.113030 0.029467 -0.086024 0.251787 | 3.573885 4.252373 4.111321 0.030636 -0.085614 0.251820 |
| 58.9 | A | 0.6606 | 3.574565 4.251880 4.111527 0.030094 -0.086154 0.251487 | 3.573844 4.252655 4.112861 0.030023 -0.085518 0.252082 |
| 59.3 | A | 0.8553 | 3.575097 4.251803 4.110821 0.030010 -0.086339 0.251235 | 3.573402 4.252753 4.113631 0.030042 -0.085359 0.252346 |
| 60.0 | A | 0.9255 | 3.573989 4.253044 4.115077 0.030089 -0.085312 0.251888 | 3.574482 4.251513 4.109407 0.029992 -0.086386 0.251692 |
| 61.4 | A | 1.1109 | 3.574441 4.252158 4.111460 0.030486 -0.086019 0.251954 | 3.574067 4.252404 4.112875 0.029598 -0.085585 0.251677 |
| 62.2 | A | 0.7753 | 3.574577 4.252414 4.110533 0.029653 -0.086622 0.251531 | 3.573919 4.252170 4.113909 0.030414 -0.085077 0.252058 |
| 62.5 | A | 0.6771 | 3.575192 4.251988 4.109225 0.030497 -0.086911 0.251410 | 3.573270 4.252560 4.115164 0.029568 -0.084770 0.252178 |
| 63.8 | A | 0.6665 | 3.574007 4.253174 4.113852 0.030587 -0.085222 0.252257 | 3.574435 4.251344 4.110583 0.029520 -0.086444 0.251319 |
| 64.3 | A | 0.6271 | 3.573769 4.251794 4.113165 0.029101 -0.085625 0.251514 | 3.574643 4.252722 4.111211 0.031020 -0.086026 0.252044 |
| 64.9 | A | 0.5251 | 3.573735 4.252787 4.112954 0.030141 -0.085595 0.252056 | 3.574672 4.251729 4.111367 0.029962 -0.086082 0.251526 |
| 65.5 | A | 0.7449 | 3.572911 4.252308 4.112886 0.029291 -0.084607 0.252099 | 3.575552 4.252239 4.111573 0.030793 -0.087055 0.251480 |
| 66.2 | A | 0.7964 | 3.573803 4.252022 4.110233 0.029656 -0.085479 0.251680 | 3.574674 4.252567 4.114218 0.030400 -0.086178 0.251896 |
| 67.4 | A | 0.7410 | 3.574023 4.252978 4.115456 0.029497 -0.085514 0.251818 | 3.574466 4.251608 4.108975 0.030570 -0.086147 0.251742 |
| 68.2 | A | 0.5520 | 3.573752 4.251665 4.112302 0.029866 -0.085988 0.251607 | 3.574658 4.252866 4.112035 0.030234 -0.085685 0.251960 |
| 69.5 | A | 0.7397 | 3.574033 4.253812 4.111740 0.028431 -0.085830 0.251770 | 3.574406 4.250735 4.112699 0.031625 -0.085851 0.251797 |
| 69.8 | A | 0.9584 | 3.574405 4.251038 4.112335 0.030788 -0.086533 0.251470 | 3.574131 4.253650 4.112201 0.029304 -0.085064 0.252045 |
| 70.4 | A | 0.7291 | 3.573749 4.252407 4.112230 0.030413 -0.085256 0.252191 | 3.574680 4.252181 4.112165 0.029612 -0.086406 0.251391 |
| 70.8 | A | 0.7621 | 3.574245 4.253450 4.110029 0.030012 -0.085319 0.252363 | 3.574194 4.251108 4.114380 0.030115 -0.086309 0.251161 |
| 72.8 | A | 0.9528 | 3.574155 4.251183 4.114046 0.028821 -0.087651 0.250951 | 3.574413 4.253415 4.110443 0.031290 -0.083972 0.252584 |
| 73.2 | A | 0.9620 | 3.575030 4.252464 4.113980 0.030092 -0.086021 0.251914 | 3.573508 4.252119 4.110514 0.029935 -0.085612 0.251654 |
| 73.9 | A | 0.8151 | 3.574384 4.253047 4.111202 0.030699 -0.085116 0.252066 | 3.574103 4.251503 4.113193 0.029436 -0.086546 0.251450 |
| 74.5 | A | 1.0243 | 3.574410 4.250739 4.111583 0.033586 -0.084826 0.251730 | 3.574203 4.253870 4.112950 0.026490 -0.086797 0.251729 |
| 75.0 | A | 0.7535 | 3.574894 4.251272 4.111470 0.033641 -0.084322 0.252260 | 3.573565 4.253139 4.112891 0.026449 -0.087305 0.251256 |
| 75.6 | A | 0.6245 | 3.573943 4.251975 4.112927 0.027482 -0.087036 0.251307 | 3.574490 4.252519 4.111414 0.032623 -0.084619 0.252249 |
| 75.9 | A | 1.0006 | 3.575348 4.253138 4.106926 0.028070 -0.084989 0.251616 | 3.573205 4.251461 4.117491 0.032068 -0.086632 0.251895 |
| 76.9 | A | 1.0574 | 3.574785 4.252193 4.112574 0.032220 -0.084601 0.252169 | 3.573773 4.252349 4.111802 0.027928 -0.086951 0.251285 |
| 77.5 | A | 0.9791 | 3.574279 4.254024 4.111335 0.025734 -0.086745 0.251650 | 3.574353 4.250633 4.113212 0.034296 -0.084820 0.251914 |
| 78.5 | A | 0.9608 | 3.576540 4.254183 4.106475 0.028537 -0.084153 0.251737 | 3.572088 4.250536 4.117991 0.031619 -0.087484 0.251783 |
| 79.5 | A | 0.9420 | 3.574153 4.251544 4.112110 0.027936 -0.086269 0.251294 | 3.574481 4.253194 4.112446 0.032184 -0.085334 0.252250 |
| 79.9 | A | 0.8093 | 3.574746 4.251623 4.111674 0.029978 -0.085675 0.251378 | 3.573826 4.253014 4.112753 0.030125 -0.085965 0.252189 |
| 81.0 | A | 0.8783 | 3.574313 4.252475 4.112604 0.028523 -0.086166 0.251836 | 3.574215 4.252200 4.111864 0.031548 -0.085479 0.251751 |
| 81.9 | A | 0.9156 | 3.573690 4.248934 4.113756 0.030135 -0.084429 0.251436 | 3.574912 4.255562 4.110741 0.029889 -0.087235 0.252098 |
| 82.1 | A | 0.9175 | 3.573939 4.249913 4.113179 0.029300 -0.085261 0.251536 | 3.574565 4.254410 4.111158 0.030794 -0.086400 0.252006 |
| 82.9 | A | 1.1953 | 3.573563 4.248232 4.115411 0.028868 -0.084243 0.251090 | 3.575167 4.256208 4.109172 0.031215 -0.087395 0.252337 |
| 83.4 | A | 1.1042 | 3.575029 4.252393 4.112134 0.030077 -0.086420 0.251910 | 3.573488 4.251204 4.112306 0.029915 -0.085270 0.251530 |
| 84.0 | A | 1.0839 | 3.574242 4.253779 4.109396 0.030982 -0.087058 0.251574 | 3.574387 4.250893 4.115285 0.029169 -0.084604 0.251934 |
| 84.4 | A | 0.9228 | 3.576707 4.254419 4.111351 0.029468 -0.086925 0.253355 | 3.571824 4.250243 4.112987 0.030670 -0.084687 0.250111 |
| 85.5 | A | 0.8604 | 3.573776 4.251852 4.111228 0.029920 -0.086154 0.251295 | 3.574772 4.252858 4.113222 0.030158 -0.085489 0.252264 |
| 85.8 | A | 0.8524 | 3.573968 4.252955 4.111748 0.028833 -0.086108 0.251799 | 3.574576 4.251684 4.112818 0.031227 -0.085559 0.251741 |
| 86.4 | A | 1.1722 | 3.575182 4.253864 4.111692 0.029211 -0.086219 0.252836 | 3.573536 4.250881 4.113015 0.030884 -0.085372 0.250609 |
| 88.6 | A | 0.8433 | 3.574835 4.252051 4.112126 0.031651 -0.085556 0.251693 | 3.573645 4.252402 4.112203 0.028432 -0.086083 0.251755 |
| 89.0 | A | 0.9034 | 3.574632 4.251920 4.111308 0.029265 -0.086625 0.251412 | 3.573831 4.252250 4.112987 0.031052 -0.084996 0.251831 |
| 90.7 | A | 1.0386 | 3.573458 4.252014 4.113057 0.029009 -0.085721 0.251517 | 3.574933 4.252153 4.111236 0.031071 -0.085835 0.251926 |
| 91.3 | A | 0.9242 | 3.573881 4.251125 4.112178 0.030504 -0.085694 0.251616 | 3.573968 4.252391 4.111870 0.029626 -0.085830 0.251509 |
| 93.3 | A | 0.9689 | 3.575419 4.251372 4.111292 0.029090 -0.086514 0.250875 | 3.573195 4.253367 4.113318 0.030992 -0.085165 0.252666 |
| 95.0 | A | 0.6535 | 3.573898 4.251759 4.112681 0.029940 -0.085813 0.251881 | 3.574593 4.252803 4.111676 0.030181 -0.085848 0.251691 |
| 96.9 | A | 0.7108 | 3.575512 4.251678 4.109818 0.030974 -0.086745 0.250756 | 3.572997 4.252865 4.114601 0.029092 -0.084945 0.252796 |
| 97.7 | A | 0.7015 | 3.575542 4.249775 4.110756 0.027532 -0.086634 0.252457 | 3.572934 4.254235 4.113434 0.032489 -0.085003 0.251019 |
| 99.1 | A | 0.8561 | 3.574846 4.249655 4.109340 0.029434 -0.086532 0.251141 | 3.573766 4.254969 4.115138 0.030654 -0.085143 0.252440 |
| 99.7 | A | 0.7304 | 3.572822 4.254893 4.115480 0.030584 -0.084324 0.253126 | 3.575696 4.249617 4.108922 0.029513 -0.087356 0.250448 |
| 100.7 | A | 0.7086 | 3.572800 4.253453 4.116844 0.027725 -0.084923 0.252851 | 3.575656 4.251123 4.107517 0.032339 -0.086734 0.250720 |
| 101.2 | A | 0.7656 | 3.575100 4.252318 4.110357 0.030402 -0.086297 0.251460 | 3.573443 4.252367 4.114132 0.029690 -0.085344 0.252157 |
| 101.8 | A | 0.8639 | 3.574712 4.251142 4.110491 0.030297 -0.086207 0.251115 | 3.573779 4.253186 4.113578 0.029788 -0.085503 0.252462 |
| 102.6 | A | 0.6564 | 3.574671 4.252322 4.112555 0.030253 -0.086060 0.251883 | 3.573823 4.252250 4.111849 0.029835 -0.085612 0.251700 |
| 103.1 | A | 1.0420 | 3.575463 4.252063 4.110409 0.030205 -0.086435 0.251259 | 3.573214 4.252473 4.114110 0.029897 -0.085228 0.252238 |
| 104.0 | A | 0.8107 | 3.572958 4.251542 4.111240 0.030412 -0.085020 0.251796 | 3.575550 4.253068 4.113033 0.029716 -0.086661 0.251779 |
| 104.5 | A | 0.5890 | 3.576164 4.251515 4.109118 0.031076 -0.086580 0.250845 | 3.572271 4.253065 4.115248 0.029000 -0.085101 0.252739 |
| 105.9 | A | 0.7527 | 3.575013 4.251871 4.111135 0.029692 -0.086270 0.251602 | 3.573498 4.252732 4.113208 0.030393 -0.085414 0.251940 |
| 107.0 | A | 0.9305 | 3.574443 4.251723 4.110867 0.029853 -0.085213 0.251811 | 3.574047 4.252582 4.113443 0.030251 -0.086481 0.251647 |
| 108.6 | A | 1.0226 | 3.576804 4.250771 4.109900 0.030283 -0.086772 0.250704 | 3.571693 4.253617 4.114544 0.029906 -0.084828 0.252629 |
| 110.3 | A | 0.8288 | 3.570258 4.254200 4.113242 0.032989 -0.084434 0.252576 | 3.577865 4.249772 4.111021 0.027210 -0.087195 0.250497 |
| 111.2 | A | 0.9224 | 3.574390 4.250834 4.112934 0.029697 -0.085874 0.251201 | 3.573883 4.253100 4.111245 0.030468 -0.085781 0.252021 |
| 111.7 | A | 0.8198 | 3.573722 4.252462 4.110960 0.029316 -0.086319 0.251987 | 3.574629 4.251436 4.113097 0.030774 -0.085368 0.251483 |
| 112.3 | A | 0.7678 | 3.572504 4.250565 4.113633 0.029505 -0.085070 0.252488 | 3.575895 4.253945 4.110658 0.030615 -0.086596 0.250960 |
| 113.9 | A | 0.6590 | 3.576620 4.252497 4.112910 0.029906 -0.085608 0.251210 | 3.571875 4.252080 4.111464 0.030202 -0.086058 0.252340 |
| 114.2 | A | 0.9383 | 3.578375 4.252408 4.111449 0.029824 -0.086485 0.250029 | 3.570115 4.252176 4.112944 0.030323 -0.085071 0.253431 |
| 115.0 | A | 0.7819 | 3.571316 4.252144 4.112927 0.029643 -0.085208 0.252570 | 3.577192 4.252277 4.111413 0.030441 -0.086523 0.250965 |
| 116.2 | A | 0.8331 | 3.575086 4.252290 4.112195 0.030449 -0.085772 0.251601 | 3.573451 4.252242 4.112137 0.029645 -0.085892 0.251949 |
| 117.0 | A | 0.9015 | 3.574372 4.253079 4.111948 0.029663 -0.086250 0.250745 | 3.574105 4.250921 4.112385 0.030289 -0.085474 0.252855 |
| 117.7 | A | 0.8569 | 3.576257 4.252693 4.112262 0.029709 -0.085970 0.251054 | 3.572202 4.251896 4.111862 0.030335 -0.085728 0.252560 |
| 118.9 | A | 0.6643 | 3.576434 4.251506 4.111401 0.031881 -0.085331 0.253551 | 3.571913 4.252644 4.112726 0.028175 -0.086289 0.249934 |
| 121.2 | A | 0.7671 | 3.571406 4.251125 4.113806 0.029816 -0.085554 0.252667 | 3.577007 4.253309 4.110391 0.030229 -0.086109 0.250879 |
| 122.4 | A | 1.0974 | 3.574561 4.251931 4.110754 0.031017 -0.085980 0.252038 | 3.574192 4.252919 4.113686 0.029011 -0.085678 0.251525 |
| 123.3 | A | 0.8085 | 3.572801 4.251313 4.112472 0.029777 -0.085548 0.252029 | 3.575443 4.252946 4.111432 0.030274 -0.086031 0.251487 |
| 123.8 | A | 0.9876 | 3.571751 4.251306 4.111913 0.029863 -0.085937 0.253329 | 3.576674 4.253154 4.112188 0.030211 -0.085728 0.250196 |
| 124.6 | A | 0.5817 | 3.573264 4.252184 4.112833 0.029001 -0.086157 0.250134 | 3.575071 4.252189 4.111293 0.031081 -0.085482 0.253403 |
| 125.4 | A | 0.8394 | 3.571321 4.248154 4.114283 0.030672 -0.085206 0.250263 | 3.577044 4.256207 4.110127 0.029420 -0.086370 0.253262 |
| 125.6 | A | 0.8547 | 3.574206 4.251401 4.112534 0.030293 -0.085740 0.251990 | 3.574217 4.253057 4.111535 0.029800 -0.085961 0.251571 |
| 126.9 | A | 0.8267 | 3.570254 4.251578 4.110682 0.029907 -0.085336 0.252827 | 3.578241 4.253029 4.113636 0.030187 -0.086316 0.250779 |
| 127.6 | A | 0.8462 | 3.573727 4.252905 4.111694 0.029438 -0.086208 0.251995 | 3.574788 4.251814 4.112616 0.030638 -0.085486 0.251596 |
| 128.0 | A | 0.6593 | 3.574104 4.251684 4.112035 0.030216 -0.085850 0.252481 | 3.574174 4.252732 4.112025 0.029856 -0.085766 0.251069 |
| 128.6 | A | 0.9202 | 3.575278 4.252858 4.111371 0.030539 -0.085233 0.250735 | 3.573139 4.251173 4.112704 0.029588 -0.086512 0.252624 |
| 129.9 | A | 0.8629 | 3.568256 4.250146 4.110584 0.029323 -0.086976 0.255701 | 3.580356 4.254521 4.113755 0.030771 -0.084652 0.247785 |
| 131.0 | A | 0.5980 | 3.575961 4.252054 4.112434 0.030866 -0.085268 0.251931 | 3.572408 4.252399 4.111748 0.029218 -0.086371 0.251615 |
| 131.3 | A | 0.9138 | 3.572991 4.250838 4.111914 0.030801 -0.086178 0.252892 | 3.575541 4.253715 4.112329 0.029262 -0.085478 0.250631 |
| 132.1 | A | 1.0606 | 3.575533 4.251819 4.111962 0.030589 -0.086803 0.251836 | 3.573089 4.252616 4.111966 0.029497 -0.084750 0.251721 |
| 133.6 | A | 0.9252 | 3.573006 4.251999 4.110914 0.030323 -0.085697 0.252194 | 3.575862 4.252774 4.113328 0.029710 -0.086020 0.251207 |
| 134.3 | A | 0.9106 | 3.574147 4.252047 4.113195 0.029628 -0.085845 0.251923 | 3.574712 4.252854 4.111208 0.030440 -0.085850 0.251557 |
| 135.1 | A | 0.7334 | 3.573879 4.252080 4.111350 0.030227 -0.085609 0.251364 | 3.574424 4.252031 4.112655 0.029838 -0.085899 0.252074 |
| 135.9 | A | 0.6639 | 3.571682 4.251370 4.112299 0.029790 -0.085594 0.252043 | 3.576687 4.252966 4.111724 0.030262 -0.086000 0.251475 |
| 136.0 | A | 0.5328 | 3.573503 4.251859 4.112240 0.029925 -0.085743 0.252027 | 3.574806 4.252554 4.111891 0.030148 -0.085885 0.251527 |
| 136.9 | A | 0.7309 | 3.577028 4.252549 4.112491 0.030086 -0.086029 0.251332 | 3.571367 4.252122 4.111765 0.029980 -0.085635 0.252305 |
| 139.6 | A | 0.7882 | 3.576456 4.251771 4.112630 0.029783 -0.085654 0.251245 | 3.572073 4.252978 4.111652 0.030311 -0.085947 0.252333 |
| 141.6 | A | 1.0282 | 3.570580 4.251711 4.112427 0.029529 -0.085278 0.253780 | 3.577855 4.251884 4.111418 0.030598 -0.086004 0.249346 |
| 141.8 | A | 0.9764 | 3.567934 4.253891 4.112255 0.030250 -0.085055 0.254058 | 3.580614 4.250516 4.111795 0.029721 -0.086484 0.249472 |
| 143.3 | A | 0.6840 | 3.572672 4.251063 4.111292 0.029844 -0.085865 0.251945 | 3.575846 4.253433 4.112876 0.030182 -0.085826 0.251636 |
| 143.5 | A | 0.7806 | 3.575865 4.252931 4.112678 0.030168 -0.085366 0.251525 | 3.572660 4.251649 4.111505 0.029798 -0.086287 0.252122 |
| 144.4 | A | 0.8814 | 3.580877 4.254526 4.114506 0.030279 -0.085390 0.251190 | 3.567781 4.250569 4.109728 0.029752 -0.086320 0.252532 |
| 144.7 | A | 0.7383 | 3.574582 4.251794 4.111900 0.030014 -0.086132 0.251580 | 3.573672 4.252568 4.111928 0.030098 -0.085490 0.251961 |
| 145.3 | A | 0.8191 | 3.573398 4.252959 4.112306 0.030128 -0.085467 0.251774 | 3.575082 4.251289 4.111492 0.029946 -0.086097 0.251750 |
| 146.4 | A | 0.9800 | 3.573535 4.252092 4.111451 0.030105 -0.085270 0.251855 | 3.574800 4.251445 4.112062 0.029903 -0.086112 0.251348 |
| 147.3 | A | 0.7181 | 3.574537 4.252773 4.112352 0.029725 -0.085490 0.251206 | 3.573434 4.251412 4.111291 0.030354 -0.086132 0.252329 |
| 148.9 | A | 0.8469 | 3.572368 4.253812 4.111845 0.029852 -0.084902 0.254072 | 3.576113 4.250277 4.112004 0.030358 -0.086565 0.249276 |
| 149.6 | A | 0.9440 | 3.575798 4.251590 4.111734 0.030063 -0.086128 0.251182 | 3.572709 4.252100 4.111779 0.029829 -0.085273 0.252095 |
| 150.1 | A | 0.7705 | 3.577069 4.258088 4.114623 0.029669 -0.085112 0.252242 | 3.571516 4.246678 4.109776 0.030435 -0.086536 0.251329 |
| 150.8 | A | 0.8271 | 3.568561 4.245526 4.107809 0.030564 -0.086508 0.251878 | 3.580160 4.259521 4.116584 0.029540 -0.085166 0.251689 |
| 151.8 | A | 1.1543 | 3.577371 4.257739 4.114514 0.029456 -0.086239 0.251197 | 3.571419 4.247637 4.110129 0.030621 -0.085381 0.252322 |
| 154.2 | A | 0.7878 | 3.580305 4.253957 4.114477 0.030455 -0.085611 0.251237 | 3.568361 4.250902 4.109998 0.029694 -0.086074 0.252368 |
| 154.5 | A | 0.9373 | 3.566103 4.253912 4.108899 0.029578 -0.086301 0.254347 | 3.582765 4.251098 4.115654 0.030475 -0.085347 0.249240 |
| 156.2 | A | 0.9986 | 3.563940 4.251664 4.110906 0.029101 -0.085653 0.254776 | 3.585279 4.253482 4.113643 0.031026 -0.086019 0.248741 |
| 156.9 | A | 1.1670 | 3.590695 4.256777 4.117370 0.030467 -0.085293 0.247745 | 3.558826 4.248676 4.107359 0.029629 -0.086421 0.255801 |
| 157.3 | A | 0.7691 | 3.574584 4.252844 4.112390 0.030124 -0.085788 0.251405 | 3.574143 4.251901 4.112144 0.029887 -0.085821 0.252166 |
| 160.8 | A | 0.5572 | 3.573235 4.252309 4.111496 0.030022 -0.085862 0.252188 | 3.575424 4.252406 4.112834 0.030060 -0.085871 0.251377 |
| 161.6 | A | 0.8760 | 3.565719 4.252055 4.103861 0.030831 -0.088822 0.253979 | 3.583281 4.253002 4.120648 0.029253 -0.082832 0.249558 |
| 162.2 | A | 0.5857 | 3.568916 4.251316 4.108449 0.030270 -0.086800 0.253302 | 3.579759 4.253432 4.115896 0.029825 -0.084923 0.250263 |
| 163.6 | A | 0.8555 | 3.576591 4.252830 4.113172 0.030137 -0.085316 0.252034 | 3.571954 4.251992 4.111163 0.029957 -0.086302 0.251622 |
| 165.9 | A | 1.0007 | 3.583204 4.254398 4.116794 0.029562 -0.083955 0.250983 | 3.565175 4.249812 4.106893 0.030539 -0.087565 0.252363 |
| 167.7 | A | 0.9771 | 3.572919 4.251120 4.111063 0.030527 -0.085473 0.252197 | 3.575815 4.253357 4.113281 0.029663 -0.086164 0.251155 |
| 169.1 | A | 0.8159 | 3.557153 4.246312 4.107000 0.029719 -0.084870 0.256777 | 3.591881 4.259024 4.117531 0.030387 -0.086797 0.246880 |
| 169.2 | A | 1.0006 | 3.574627 4.247821 4.110299 0.031297 -0.084193 0.256148 | 3.574221 4.256896 4.114129 0.028825 -0.087440 0.247323 |
| 170.3 | A | 0.7663 | 3.576709 4.251291 4.112526 0.029966 -0.085556 0.252587 | 3.571899 4.253370 4.111851 0.030117 -0.086125 0.250928 |
| 171.5 | A | 0.7793 | 3.570012 4.251631 4.112026 0.029516 -0.083894 0.252977 | 3.578919 4.253609 4.112443 0.030589 -0.087797 0.250673 |
| 172.9 | A | 0.9338 | 3.575933 4.252958 4.113090 0.030102 -0.086003 0.252020 | 3.572877 4.251895 4.111756 0.030037 -0.085768 0.251567 |
| 174.7 | A | 0.9431 | 3.574525 4.251883 4.111540 0.030792 -0.087899 0.251509 | 3.574653 4.253569 4.113178 0.029247 -0.083778 0.252233 |
| 177.0 | A | 0.9355 | 3.577895 4.253610 4.114929 0.030339 -0.084906 0.250877 | 3.570760 4.251212 4.109604 0.029722 -0.086560 0.252709 |
| 177.3 | A | 0.4927 | 3.574773 4.252699 4.111808 0.030260 -0.085757 0.251385 | 3.573657 4.251900 4.112789 0.029819 -0.085970 0.252198 |
| 179.5 | A | 0.6454 | 3.572565 4.251862 4.111732 0.030162 -0.086395 0.252090 | 3.575803 4.252598 4.112477 0.029872 -0.085158 0.251453 |
| 179.9 | A | 0.7227 | 3.572258 4.251344 4.110909 0.030196 -0.086353 0.252267 | 3.576243 4.253402 4.113679 0.029845 -0.085274 0.251290 |
| 180.5 | A | 0.7283 | 3.572954 4.251787 4.112333 0.030375 -0.086238 0.252026 | 3.575505 4.252855 4.112604 0.029710 -0.085434 0.251576 |
| 184.5 | A | 0.6971 | 3.576173 4.253865 4.114104 0.029734 -0.085210 0.251641 | 3.572168 4.250908 4.109959 0.030328 -0.086309 0.252007 |
| 188.3 | A | 0.8051 | 3.575306 4.253754 4.113120 0.030165 -0.085464 0.252091 | 3.573203 4.251161 4.111209 0.029932 -0.086169 0.251520 |
| 191.7 | A | 0.4676 | 3.573725 4.251625 4.111566 0.029905 -0.086071 0.251788 | 3.574513 4.252881 4.112380 0.030217 -0.085589 0.251832 |
| 193.3 | A | 0.6029 | 3.576781 4.254792 4.115110 0.029846 -0.085579 0.251737 | 3.571622 4.249915 4.109364 0.030227 -0.086043 0.251880 |
| 196.3 | A | 0.5683 | 3.574155 4.252119 4.112462 0.029671 -0.085669 0.251918 | 3.574097 4.252523 4.111806 0.030387 -0.085944 0.251723 |
| 218.6 | A | 0.4573 | 3.574471 4.252310 4.112213 0.030293 -0.085776 0.251994 | 3.573854 4.251843 4.111934 0.029821 -0.085785 0.251411 |
| 226.8 | A | 0.3271 | 3.574336 4.252367 4.112147 0.030247 -0.085726 0.251916 | 3.573947 4.252196 4.111978 0.029850 -0.085894 0.251715 |
| 236.4 | A | 0.3452 | 3.574084 4.252060 4.112371 0.029890 -0.085900 0.251858 | 3.574169 4.252330 4.111544 0.030259 -0.085619 0.251666 |
| 238.2 | A | 0.3241 | 3.574628 4.252946 4.112360 0.029805 -0.085529 0.251833 | 3.573642 4.251524 4.111677 0.030304 -0.086050 0.251737 |
| 239.3 | A | 0.3528 | 3.573912 4.252135 4.112100 0.030008 -0.086071 0.251638 | 3.574392 4.252318 4.111819 0.030093 -0.085505 0.251919 |
| 246.8 | A | 0.2659 | 3.573665 4.251565 4.111328 0.029866 -0.085732 0.251672 | 3.574700 4.252913 4.112809 0.030168 -0.085951 0.251910 |
| 253.3 | A | 0.3298 | 3.573022 4.251080 4.111610 0.030165 -0.086416 0.251763 | 3.575346 4.253499 4.112622 0.029899 -0.085181 0.251841 |
| 260.0 | A | 0.2784 | 3.574187 4.252462 4.112101 0.030173 -0.085815 0.251844 | 3.574181 4.252022 4.112155 0.029949 -0.085817 0.251684 |
| 267.3 | A | 0.3887 | 3.573672 4.251528 4.110982 0.029880 -0.085318 0.251747 | 3.574840 4.253220 4.113494 0.030190 -0.086328 0.251871 |
| 269.4 | A | 0.3415 | 3.573419 4.251883 4.111246 0.029870 -0.085784 0.251903 | 3.575036 4.252754 4.113166 0.030160 -0.085881 0.251698 |
| 274.9 | A | 0.2951 | 3.574151 4.252095 4.111911 0.029972 -0.085735 0.251768 | 3.574273 4.252524 4.112440 0.030103 -0.085937 0.251819 |

The mean of a mode's two senses misses the relaxed cell's ε∞ by up to 0.057, mostly because these runs sample the k-points differently. What the two senses share cancels in their difference.

So the Raman tensors, in Å²/√amu, are as follows, with one for each partner of a degenerate mode.

| cm⁻¹ | Symmetry | xx | yy | zz | yz | xz | xy |
| --- | --- | --- | --- | --- | --- | --- | --- |
| 21.4 | A | 0.003 | -0.023 | 0.017 | -0.007 | 0.026 | -0.007 |
| 26.2 | A | -0.030 | -0.057 | -0.027 | -0.009 | -0.028 | -0.017 |
| 27.3 | A | 0.028 | 0.037 | 0.011 | -0.034 | 0.012 | 0.032 |
| 28.2 | A | 0.062 | 0.224 | 0.018 | -0.030 | 0.072 | 0.079 |
| 29.2 | A | -0.064 | 0.103 | 0.042 | 0.218 | 0.070 | -0.083 |
| 31.2 | A | 0.025 | -0.061 | 0.046 | -0.148 | -0.042 | 0.051 |
| 32.6 | A | 0.004 | -0.062 | 0.001 | 0.028 | -0.026 | -0.017 |
| 33.2 | A | -0.033 | 0.145 | -0.017 | 0.016 | 0.041 | 0.049 |
| 33.7 | A | -0.018 | 0.077 | -0.046 | 0.005 | 0.031 | 0.022 |
| 35.7 | A | -0.002 | -0.008 | 0.024 | 0.005 | 0.011 | 0.020 |
| 36.3 | A | 0.051 | -0.087 | 0.071 | -0.015 | -0.002 | -0.036 |
| 37.4 | A | -0.002 | 0.008 | 0.016 | -0.007 | 0.007 | 0.007 |
| 38.4 | A | 0.037 | -0.038 | -0.112 | -0.011 | -0.041 | -0.051 |
| 39.9 | A | -0.038 | 0.033 | -0.082 | -0.029 | -0.004 | 0.064 |
| 40.5 | A | 0.018 | -0.026 | -0.020 | -0.034 | -0.015 | -0.031 |
| 41.8 | A | 0.180 | -0.231 | 0.181 | -0.042 | -0.044 | -0.151 |
| 42.4 | A | -0.045 | -0.006 | 0.029 | 0.001 | 0.025 | 0.059 |
| 42.8 | A | 0.113 | -0.163 | 0.144 | -0.004 | -0.009 | -0.097 |
| 43.5 | A | 0.048 | -0.165 | 0.151 | -0.012 | -0.003 | -0.051 |
| 44.2 | A | 0.061 | -0.044 | -0.019 | 0.003 | -0.010 | -0.023 |
| 45.5 | A | -0.085 | 0.151 | -0.123 | 0.021 | 0.022 | 0.052 |
| 46.2 | A | 0.014 | 0.188 | -0.188 | 0.036 | 0.062 | 0.089 |
| 47.2 | A | -0.182 | 0.012 | -0.091 | -0.002 | -0.033 | 0.195 |
| 47.4 | A | 0.100 | -0.143 | 0.021 | 0.026 | 0.001 | 0.067 |
| 48.2 | A | -0.284 | 0.257 | 0.134 | -0.147 | -0.097 | -0.248 |
| 49.8 | A | 0.050 | -0.030 | 0.007 | 0.040 | 0.003 | -0.015 |
| 52.1 | A | -0.014 | 0.003 | -0.237 | -0.023 | -0.022 | 0.008 |
| 52.9 | A | 0.179 | -0.187 | -0.047 | 0.048 | -0.014 | -0.100 |
| 53.8 | A | -0.040 | 0.126 | 0.010 | -0.136 | -0.053 | -0.040 |
| 54.5 | A | -0.008 | 0.089 | 0.442 | -0.053 | 0.019 | -0.012 |
| 55.5 | A | 0.147 | -0.071 | -0.557 | 0.153 | -0.050 | -0.022 |
| 57.0 | A | -0.126 | 0.092 | 0.046 | -0.001 | 0.069 | 0.046 |
| 57.5 | A | 0.054 | -0.011 | 0.125 | -0.085 | -0.030 | -0.002 |
| 58.9 | A | 0.080 | -0.086 | -0.148 | 0.008 | -0.070 | -0.066 |
| 59.3 | A | 0.145 | -0.081 | -0.240 | -0.003 | -0.084 | -0.095 |
| 60.0 | A | -0.039 | 0.121 | 0.448 | 0.008 | 0.085 | 0.015 |
| 61.4 | A | 0.025 | -0.016 | -0.093 | 0.058 | -0.029 | 0.018 |
| 62.2 | A | 0.062 | 0.023 | -0.318 | -0.072 | -0.146 | -0.050 |
| 62.5 | A | 0.208 | -0.062 | -0.641 | 0.100 | -0.231 | -0.083 |
| 63.8 | A | -0.047 | 0.201 | 0.359 | 0.117 | 0.134 | 0.103 |
| 64.3 | A | -0.102 | -0.108 | 0.228 | -0.224 | 0.047 | -0.062 |
| 64.9 | A | -0.130 | 0.147 | 0.221 | 0.025 | 0.068 | 0.074 |
| 65.5 | A | -0.259 | 0.007 | 0.129 | -0.147 | 0.240 | 0.061 |
| 66.2 | A | -0.080 | -0.050 | -0.366 | -0.068 | 0.064 | -0.020 |
| 67.4 | A | -0.044 | 0.135 | 0.639 | -0.106 | 0.062 | 0.007 |
| 68.2 | A | -0.120 | -0.159 | 0.035 | -0.049 | -0.040 | -0.047 |
| 69.5 | A | -0.037 | 0.304 | -0.095 | -0.316 | 0.002 | -0.003 |
| 69.8 | A | 0.021 | -0.199 | 0.010 | 0.113 | -0.112 | -0.044 |
| 70.4 | A | -0.093 | 0.023 | 0.007 | 0.080 | 0.115 | 0.080 |
| 70.8 | A | 0.005 | 0.225 | -0.417 | -0.010 | 0.095 | 0.115 |
| 72.8 | A | -0.020 | -0.171 | 0.276 | -0.189 | -0.282 | -0.125 |
| 73.2 | A | 0.116 | 0.026 | 0.263 | 0.012 | -0.031 | 0.020 |
| 73.9 | A | 0.025 | 0.138 | -0.179 | 0.113 | 0.128 | 0.055 |
| 74.5 | A | 0.015 | -0.223 | -0.098 | 0.506 | 0.141 | 0.000 |
| 75.0 | A | 0.129 | -0.181 | -0.138 | 0.698 | 0.289 | 0.097 |
| 75.6 | A | -0.064 | -0.064 | 0.177 | -0.602 | -0.283 | -0.110 |
| 75.9 | A | 0.157 | 0.123 | -0.772 | -0.292 | 0.120 | -0.020 |
| 76.9 | A | 0.070 | -0.011 | 0.053 | 0.297 | 0.162 | 0.061 |
| 77.5 | A | -0.006 | 0.253 | -0.140 | -0.639 | -0.144 | -0.020 |
| 78.5 | A | 0.339 | 0.278 | -0.876 | -0.235 | 0.253 | -0.003 |
| 79.5 | A | -0.025 | -0.128 | -0.026 | -0.330 | -0.073 | -0.074 |
| 79.9 | A | 0.083 | -0.126 | -0.097 | -0.013 | 0.026 | -0.073 |
| 81.0 | A | 0.008 | 0.023 | 0.062 | -0.252 | -0.057 | 0.007 |
| 81.9 | A | -0.098 | -0.529 | 0.241 | 0.020 | 0.224 | -0.053 |
| 82.1 | A | -0.050 | -0.358 | 0.161 | -0.119 | 0.091 | -0.037 |
| 82.9 | A | -0.098 | -0.488 | 0.382 | -0.144 | 0.193 | -0.076 |
| 83.4 | A | 0.102 | 0.079 | -0.011 | 0.011 | -0.076 | 0.025 |
| 84.0 | A | -0.010 | 0.195 | -0.397 | 0.122 | -0.166 | -0.024 |
| 84.4 | A | 0.387 | 0.331 | -0.130 | -0.095 | -0.177 | 0.257 |
| 85.5 | A | -0.085 | -0.085 | -0.169 | -0.020 | -0.057 | -0.082 |
| 85.8 | A | -0.052 | 0.109 | -0.092 | -0.205 | -0.047 | 0.005 |
| 86.4 | A | 0.103 | 0.186 | -0.083 | -0.104 | -0.053 | 0.139 |
| 88.6 | A | 0.103 | -0.030 | -0.007 | 0.279 | 0.046 | -0.005 |
| 89.0 | A | 0.065 | -0.027 | -0.136 | -0.145 | -0.132 | -0.034 |
| 90.7 | A | -0.104 | -0.010 | 0.128 | -0.145 | 0.008 | -0.029 |
| 91.3 | A | -0.007 | -0.100 | 0.024 | 0.069 | 0.011 | 0.008 |
| 93.3 | A | 0.168 | -0.151 | -0.153 | -0.144 | -0.102 | -0.135 |
| 95.0 | A | -0.078 | -0.117 | 0.112 | -0.027 | 0.004 | 0.021 |
| 96.9 | A | 0.259 | -0.122 | -0.492 | 0.194 | -0.185 | -0.210 |
| 97.7 | A | 0.272 | -0.465 | -0.279 | -0.517 | -0.170 | 0.150 |
| 99.1 | A | 0.092 | -0.454 | -0.495 | -0.104 | -0.119 | -0.111 |
| 99.7 | A | -0.288 | 0.528 | 0.656 | 0.107 | 0.303 | 0.268 |
| 100.7 | A | -0.295 | 0.240 | 0.962 | -0.476 | 0.187 | 0.220 |
| 101.2 | A | 0.158 | -0.005 | -0.360 | 0.068 | -0.091 | -0.067 |
| 101.8 | A | 0.079 | -0.173 | -0.261 | 0.043 | -0.060 | -0.114 |
| 102.6 | A | 0.094 | 0.008 | 0.079 | 0.047 | -0.050 | 0.020 |
| 103.1 | A | 0.158 | -0.029 | -0.260 | 0.022 | -0.085 | -0.069 |
| 104.0 | A | -0.234 | -0.138 | -0.162 | 0.063 | 0.148 | 0.001 |
| 104.5 | A | 0.483 | -0.192 | -0.761 | 0.258 | -0.184 | -0.235 |
| 105.9 | A | 0.147 | -0.084 | -0.201 | -0.068 | -0.083 | -0.033 |
| 107.0 | A | 0.031 | -0.067 | -0.202 | -0.031 | 0.100 | 0.013 |
| 108.6 | A | 0.365 | -0.203 | -0.332 | 0.027 | -0.139 | -0.138 |
| 110.3 | A | -0.671 | 0.391 | 0.196 | 0.510 | 0.244 | 0.183 |
| 111.2 | A | 0.040 | -0.180 | 0.134 | -0.061 | -0.007 | -0.065 |
| 111.7 | A | -0.081 | 0.091 | -0.191 | -0.130 | -0.085 | 0.045 |
| 112.3 | A | -0.323 | -0.322 | 0.283 | -0.106 | 0.145 | 0.145 |
| 113.9 | A | 0.526 | 0.046 | 0.160 | -0.033 | 0.050 | -0.125 |
| 114.2 | A | 0.644 | 0.018 | -0.116 | -0.039 | -0.110 | -0.265 |
| 115.0 | A | -0.549 | -0.012 | 0.142 | -0.075 | 0.123 | 0.150 |
| 116.2 | A | 0.143 | 0.004 | 0.005 | 0.071 | 0.011 | -0.031 |
| 117.0 | A | 0.022 | 0.175 | -0.035 | -0.051 | -0.063 | -0.171 |
| 117.7 | A | 0.346 | 0.068 | 0.034 | -0.053 | -0.021 | -0.128 |
| 118.9 | A | 0.498 | -0.125 | -0.146 | 0.408 | 0.105 | 0.398 |
| 121.2 | A | -0.534 | -0.208 | 0.325 | -0.039 | 0.053 | 0.170 |
| 122.4 | A | 0.025 | -0.066 | -0.195 | 0.134 | -0.020 | 0.034 |
| 123.3 | A | -0.239 | -0.148 | 0.094 | -0.045 | 0.044 | 0.049 |
| 123.8 | A | -0.364 | -0.137 | -0.020 | -0.026 | -0.015 | 0.232 |
| 124.6 | A | -0.227 | -0.001 | 0.194 | -0.261 | -0.085 | -0.411 |
| 125.4 | A | -0.498 | -0.701 | 0.362 | 0.109 | 0.101 | -0.261 |
| 125.6 | A | -0.001 | -0.142 | 0.085 | 0.042 | 0.019 | 0.036 |
| 126.9 | A | -0.706 | -0.128 | -0.261 | -0.025 | 0.087 | 0.181 |
| 127.6 | A | -0.092 | 0.094 | -0.080 | -0.104 | -0.062 | 0.034 |
| 128.0 | A | -0.008 | -0.116 | 0.001 | 0.040 | -0.009 | 0.157 |
| 128.6 | A | 0.170 | 0.134 | -0.106 | 0.076 | 0.102 | -0.150 |
| 129.9 | A | -1.025 | -0.371 | -0.269 | -0.123 | -0.197 | 0.671 |
| 131.0 | A | 0.434 | -0.042 | 0.084 | 0.201 | 0.135 | 0.039 |
| 131.3 | A | -0.204 | -0.230 | -0.033 | 0.123 | -0.056 | 0.181 |
| 132.1 | A | 0.168 | -0.055 | 0.000 | 0.075 | -0.142 | 0.008 |
| 133.6 | A | -0.226 | -0.061 | -0.191 | 0.048 | 0.026 | 0.078 |
| 134.3 | A | -0.045 | -0.065 | 0.160 | -0.065 | 0.000 | 0.029 |
| 135.1 | A | -0.054 | 0.005 | -0.130 | 0.039 | 0.029 | -0.071 |
| 135.9 | A | -0.551 | -0.176 | 0.063 | -0.052 | 0.045 | 0.063 |
| 136.0 | A | -0.179 | -0.095 | 0.048 | -0.031 | 0.019 | 0.069 |
| 136.9 | A | 0.566 | 0.043 | 0.073 | 0.011 | -0.039 | -0.097 |
| 139.6 | A | 0.407 | -0.112 | 0.091 | -0.049 | 0.027 | -0.101 |
| 141.6 | A | -0.517 | -0.012 | 0.072 | -0.076 | 0.052 | 0.315 |
| 141.8 | A | -0.949 | 0.253 | 0.034 | 0.040 | 0.107 | 0.343 |
| 143.3 | A | -0.339 | -0.253 | -0.169 | -0.036 | -0.004 | 0.033 |
| 143.5 | A | 0.300 | 0.120 | 0.110 | 0.035 | 0.086 | -0.056 |
| 144.4 | A | 1.086 | 0.328 | 0.396 | 0.044 | 0.077 | -0.111 |
| 144.7 | A | 0.090 | -0.077 | -0.003 | -0.008 | -0.064 | -0.038 |
| 145.3 | A | -0.150 | 0.149 | 0.073 | 0.016 | 0.056 | 0.002 |
| 146.4 | A | -0.094 | 0.048 | -0.046 | 0.015 | 0.063 | 0.038 |
| 147.3 | A | 0.112 | 0.139 | 0.108 | -0.064 | 0.065 | -0.114 |
| 148.9 | A | -0.323 | 0.305 | -0.014 | -0.044 | 0.144 | 0.414 |
| 149.6 | A | 0.239 | -0.039 | -0.003 | 0.018 | -0.066 | -0.071 |
| 150.1 | A | 0.527 | 1.083 | 0.460 | -0.073 | 0.135 | 0.087 |
| 150.8 | A | -1.025 | -1.237 | -0.776 | 0.091 | -0.119 | 0.017 |
| 151.8 | A | 0.377 | 0.640 | 0.278 | -0.074 | -0.054 | -0.071 |
| 154.2 | A | 1.108 | 0.283 | 0.416 | 0.071 | 0.043 | -0.105 |
| 154.5 | A | -1.300 | 0.219 | -0.527 | -0.070 | -0.074 | 0.398 |
| 156.2 | A | -1.562 | -0.133 | -0.200 | -0.141 | 0.027 | 0.442 |
| 156.9 | A | 1.997 | 0.508 | 0.627 | 0.052 | 0.071 | -0.505 |
| 157.3 | A | 0.042 | 0.090 | 0.023 | 0.023 | 0.003 | -0.072 |
| 160.8 | A | -0.287 | -0.013 | -0.176 | -0.005 | 0.001 | 0.106 |
| 161.6 | A | -1.466 | -0.079 | -1.401 | 0.132 | -0.500 | 0.369 |
| 162.2 | A | -1.353 | -0.264 | -0.930 | 0.055 | -0.234 | 0.379 |
| 163.6 | A | 0.396 | 0.072 | 0.172 | 0.015 | 0.084 | 0.035 |
| 165.9 | A | 1.317 | 0.335 | 0.723 | -0.071 | 0.264 | -0.101 |
| 167.7 | A | -0.217 | -0.167 | -0.166 | 0.065 | 0.052 | 0.078 |
| 169.1 | A | -3.112 | -1.139 | -0.944 | -0.060 | 0.173 | 0.887 |
| 169.2 | A | 0.030 | -0.663 | -0.280 | 0.181 | 0.237 | 0.645 |
| 170.3 | A | 0.459 | -0.198 | 0.064 | -0.014 | 0.054 | 0.158 |
| 171.5 | A | -0.836 | -0.186 | -0.039 | -0.101 | 0.366 | 0.216 |
| 172.9 | A | 0.239 | 0.083 | 0.104 | 0.005 | -0.018 | 0.036 |
| 174.7 | A | -0.010 | -0.131 | -0.127 | 0.120 | -0.319 | -0.056 |
| 177.0 | A | 0.558 | 0.187 | 0.416 | 0.048 | 0.129 | -0.143 |
| 177.3 | A | 0.166 | 0.119 | -0.146 | 0.065 | 0.032 | -0.121 |
| 179.5 | A | -0.367 | -0.083 | -0.084 | 0.033 | -0.140 | 0.072 |
| 179.9 | A | -0.403 | -0.208 | -0.280 | 0.036 | -0.109 | 0.099 |
| 180.5 | A | -0.256 | -0.107 | -0.027 | 0.067 | -0.081 | 0.045 |
| 184.5 | A | 0.420 | 0.310 | 0.435 | -0.062 | 0.115 | -0.038 |
| 188.3 | A | 0.191 | 0.235 | 0.174 | 0.021 | 0.064 | 0.052 |
| 191.7 | A | -0.123 | -0.196 | -0.127 | -0.049 | -0.075 | -0.007 |
| 193.3 | A | 0.626 | 0.591 | 0.697 | -0.046 | 0.056 | -0.017 |
| 196.3 | A | 0.007 | -0.052 | 0.084 | -0.092 | 0.035 | 0.025 |
| 218.6 | A | 0.099 | 0.075 | 0.045 | 0.075 | 0.001 | 0.093 |
| 226.8 | A | 0.087 | 0.038 | 0.038 | 0.089 | 0.038 | 0.045 |
| 236.4 | A | -0.018 | -0.057 | 0.175 | -0.078 | -0.060 | 0.041 |
| 238.2 | A | 0.222 | 0.321 | 0.154 | -0.113 | 0.118 | 0.022 |
| 239.3 | A | -0.099 | -0.038 | 0.058 | -0.018 | -0.117 | -0.058 |
| 246.8 | A | -0.285 | -0.371 | -0.407 | -0.083 | 0.060 | -0.065 |
| 253.3 | A | -0.515 | -0.536 | -0.224 | 0.059 | -0.274 | -0.017 |
| 260.0 | A | 0.002 | 0.116 | -0.014 | 0.059 | 0.001 | 0.042 |
| 267.3 | A | -0.220 | -0.318 | -0.472 | -0.058 | 0.190 | -0.023 |
| 269.4 | A | -0.346 | -0.186 | -0.411 | -0.062 | 0.021 | 0.044 |
| 274.9 | A | -0.030 | -0.106 | -0.131 | -0.032 | 0.050 | -0.013 |

#### The lines of a powder

A powder sees only a tensor's mean a and its anisotropy γ, summed in squares over any partners. The activity, here for each primitive cell, is 45a² + 7γ², and the depolarisation ratio is 3γ²/(45a² + 4γ²), which is 0.75 unless the mode keeps the whole symmetry. For the strongest line, at 169 cm⁻¹ (A), a² = 2.9979 and γ² = 6.7745 Å⁴/amu, so 45a² + 7γ² = 182.33. A line's area is the activity times (ν₀ − ν)⁴ (n + 1)/ν, where ν₀ is the laser's 18,797 cm⁻¹ and n is the mode's occupation, here 0.800 at 300 K. These modes include polar ones. Light that is sent straight back makes a wave along its own path, whose field mixes those modes and moves some of their scattering to other frequencies. So the waves were found for 300 directions, and each one's scattering was shared among the modes that it is made of, with a weight of 1/(1 + (Δ/15 cm⁻¹)⁴) for its distance Δ from each. That usually lowers a polar line's activity, and mixing can raise it. The depolarisation ratios are those of the plain tensors. For this line the activity that is seen becomes 144.76. As the share of the light that is sent straight back, this line's is 58.9 × 10⁻⁹ per cm and steradian.

| cm⁻¹ | Symmetry | a² | γ² | Activity (Å⁴/amu) | Activity seen | Depolarisation | Area (strongest = 100) | Kinetic energy and motion |
| --- | --- | --- | --- | --- | --- | --- | --- | --- |
| 21.4 | A | 0 | 0.0036 | 0.0250 | 0.0251 | 0.75 | 0.8 | Br 70% |
| 26.2 | A | 0.0014 | 0.0044 | 0.0951 | 0.0964 | 0.16 | 2.1 | Br 57%, Gd 25% |
| 27.3 | A | 0.0006 | 0.0075 | 0.0814 | 0.0811 | 0.38 | 1.6 | Br 61%, Ho 23% |
| 28.2 | A | 0.0103 | 0.0726 | 0.971 | 0.976 | 0.29 | 18.2 | Br 62%, Gd 19% |
| 29.2 | A | 0.0007 | 0.200 | 1.43 | 1.45 | 0.72 | 25.4 | Br 55%, Ho 30% |
| 31.2 | A | 0 | 0.0882 | 0.618 | 0.596 | 0.75 | 9.2 | Br 64%, Gd 18% |
| 32.6 | A | 0.0004 | 0.0095 | 0.0825 | 0.0645 | 0.53 | 0.9 | Br 55%, Sn 21% |
| 33.2 | A | 0.0010 | 0.0421 | 0.340 | 0.373 | 0.59 | 5.1 | Br 60%, Gd 19% |
| 33.7 | A | 0 | 0.0166 | 0.117 | 0.134 | 0.74 | 1.8 | Br 51%, Gd 25% |
| 35.7 | A | 0 | 0.0025 | 0.0187 | 0.0194 | 0.69 | 0.2 | Br 59%, Ho 21%, Gd 15% |
| 36.3 | A | 0.0001 | 0.0267 | 0.193 | 0.178 | 0.71 | 2.0 | Br 63%, Ho 15% |
| 37.4 | A | 0.0001 | 0.0007 | 0.0074 | 0.0084 | 0.39 | 0.1 | Br 51%, Sn 31% |
| 38.4 | A | 0.0014 | 0.0298 | 0.273 | 0.272 | 0.49 | 2.8 | Br 72% |
| 39.9 | A | 0.0008 | 0.0249 | 0.212 | 0.212 | 0.54 | 2.0 | Br 78% |
| 40.5 | A | 0.0001 | 0.0086 | 0.0644 | 0.0654 | 0.67 | 0.6 | Br 71% |
| 41.8 | A | 0.0019 | 0.249 | 1.83 | 1.88 | 0.69 | 16.5 | Br 64% |
| 42.4 | A | 0.0001 | 0.0163 | 0.116 | 0.109 | 0.72 | 0.9 | Br 74% |
| 42.8 | A | 0.0010 | 0.114 | 0.845 | 0.824 | 0.68 | 6.9 | Br 75% |
| 43.5 | A | 0.0001 | 0.0862 | 0.609 | 0.574 | 0.74 | 4.7 | Br 74% |
| 44.2 | A | 0 | 0.0109 | 0.0760 | 0.0879 | 0.75 | 0.7 | Br 62%, Sn 20% |
| 45.5 | A | 0.0004 | 0.0772 | 0.557 | 0.558 | 0.71 | 4.2 | Br 53%, Sn 29% |
| 46.2 | A | 0 | 0.145 | 1.02 | 0.953 | 0.75 | 6.9 | Br 56%, Sn 24% |
| 47.2 | A | 0.0076 | 0.145 | 1.36 | 1.39 | 0.47 | 9.7 | Br 47%, Gd 29% |
| 47.4 | A | 0 | 0.0615 | 0.432 | 0.698 | 0.74 | 4.8 | Br 65%, Sn 17% |
| 48.2 | A | 0.0013 | 0.518 | 3.68 | 3.58 | 0.73 | 23.9 | Br 40%, Sn 28%, Gd 18% |
| 49.8 | A | 0.0001 | 0.0104 | 0.0760 | 0.0670 | 0.69 | 0.4 | Br 78% |
| 52.1 | A | 0.0069 | 0.0573 | 0.710 | 0.795 | 0.32 | 4.6 | Br 75% |
| 52.9 | A | 0.0003 | 0.140 | 0.994 | 0.895 | 0.73 | 5.0 | Br 63%, Sn 21% |
| 53.8 | A | 0.0010 | 0.0901 | 0.676 | 0.860 | 0.67 | 4.7 | Br 78% |
| 54.5 | A | 0.0304 | 0.178 | 2.61 | 3.28 | 0.26 | 17.4 | Br 55%, Sn 23% |
| 55.5 | A | 0.0258 | 0.469 | 4.44 | 3.34 | 0.46 | 17.1 | Br 68% |
| 57.0 | A | 0 | 0.0604 | 0.424 | 0.524 | 0.75 | 2.6 | Br 60%, Ho 22% |
| 57.5 | A | 0.0031 | 0.0383 | 0.408 | 0.561 | 0.39 | 2.7 | Br 60%, Sn 22% |
| 58.9 | A | 0.0026 | 0.0696 | 0.605 | 0.672 | 0.53 | 3.1 | Br 76% |
| 59.3 | A | 0.0035 | 0.160 | 1.28 | 1.37 | 0.60 | 6.2 | Br 74% |
| 60.0 | A | 0.0312 | 0.207 | 2.85 | 2.73 | 0.28 | 12.1 | Br 79% |
| 61.4 | A | 0.0008 | 0.0244 | 0.207 | 0.167 | 0.55 | 0.7 | Br 65%, Sn 19% |
| 62.2 | A | 0.0060 | 0.218 | 1.80 | 1.95 | 0.57 | 8.1 | Br 77% |
| 62.5 | A | 0.0273 | 0.775 | 6.65 | 6.52 | 0.54 | 26.7 | Br 84% |
| 63.8 | A | 0.0292 | 0.252 | 3.08 | 3.01 | 0.33 | 11.9 | Br 91% |
| 64.3 | A | 0 | 0.279 | 1.95 | 1.85 | 0.75 | 7.2 | Br 82% |
| 64.9 | A | 0.0063 | 0.135 | 1.23 | 1.35 | 0.49 | 5.2 | Br 89% |
| 65.5 | A | 0.0017 | 0.368 | 2.65 | 2.61 | 0.71 | 9.8 | Br 90% |
| 66.2 | A | 0.0273 | 0.119 | 2.06 | 2.05 | 0.21 | 7.5 | Br 83% |
| 67.4 | A | 0.0593 | 0.422 | 5.62 | 5.57 | 0.29 | 19.8 | Br 80% |
| 68.2 | A | 0.0066 | 0.0502 | 0.649 | 0.641 | 0.30 | 2.2 | Br 91% |
| 69.5 | A | 0.0033 | 0.438 | 3.22 | 3.28 | 0.69 | 11.0 | Br 80% |
| 69.8 | A | 0.0031 | 0.128 | 1.04 | 1.71 | 0.59 | 5.7 | Br 74% |
| 70.4 | A | 0.0005 | 0.0904 | 0.654 | 1.10 | 0.71 | 3.6 | Br 85% |
| 70.8 | A | 0.0039 | 0.387 | 2.88 | 2.42 | 0.67 | 7.9 | Br 78% |
| 72.8 | A | 0.0008 | 0.549 | 3.88 | 3.87 | 0.74 | 11.9 | Br 83% |
| 73.2 | A | 0.0182 | 0.0475 | 1.15 | 1.36 | 0.14 | 4.1 | Br 77% |
| 73.9 | A | 0 | 0.174 | 1.22 | 1.37 | 0.75 | 4.1 | Br 83% |
| 74.5 | A | 0.0104 | 0.871 | 6.57 | 6.28 | 0.66 | 18.6 | Br 73%, Sn 16% |
| 75.0 | A | 0.0040 | 1.83 | 13.0 | 13.8 | 0.73 | 40.3 | Br 77% |
| 75.6 | A | 0.0003 | 1.42 | 9.96 | 8.51 | 0.75 | 24.5 | Br 84% |
| 75.9 | A | 0.0270 | 1.13 | 9.14 | 9.25 | 0.59 | 26.5 | Br 76% |
| 76.9 | A | 0.0014 | 0.360 | 2.58 | 2.48 | 0.72 | 6.9 | Br 68%, Sn 17% |
| 77.5 | A | 0.0013 | 1.41 | 9.92 | 10.0 | 0.74 | 27.6 | Br 78% |
| 78.5 | A | 0.0075 | 1.76 | 12.7 | 12.3 | 0.72 | 33.2 | Br 78% |
| 79.5 | A | 0.0036 | 0.369 | 2.74 | 2.63 | 0.68 | 6.9 | Br 75% |
| 79.9 | A | 0.0022 | 0.0572 | 0.499 | 0.894 | 0.53 | 2.3 | Br 80% |
| 81.0 | A | 0.0010 | 0.202 | 1.46 | 1.68 | 0.71 | 4.2 | Br 72% |
| 81.9 | A | 0.0166 | 0.607 | 4.99 | 4.43 | 0.57 | 11.0 | Br 65%, Sn 20% |
| 82.1 | A | 0.0068 | 0.276 | 2.24 | 2.92 | 0.59 | 7.2 | Br 81% |
| 82.9 | A | 0.0046 | 0.760 | 5.53 | 4.18 | 0.70 | 10.2 | Br 67% |
| 83.4 | A | 0.0032 | 0.0304 | 0.356 | 1.80 | 0.34 | 4.3 | Br 66%, Gd 19% |
| 84.0 | A | 0.0050 | 0.400 | 3.03 | 3.22 | 0.66 | 7.7 | Br 75% |
| 84.4 | A | 0.0384 | 0.561 | 5.65 | 5.27 | 0.42 | 12.4 | Br 73% |
| 85.5 | A | 0.0128 | 0.0383 | 0.844 | 0.827 | 0.16 | 1.9 | Br 69%, Ho 22% |
| 85.8 | A | 0.0001 | 0.167 | 1.18 | 1.20 | 0.74 | 2.7 | Br 78% |
| 86.4 | A | 0.0047 | 0.156 | 1.30 | 1.13 | 0.56 | 2.5 | Br 74% |
| 88.6 | A | 0.0005 | 0.255 | 1.81 | 1.91 | 0.73 | 4.1 | Br 76% |
| 89.0 | A | 0.0011 | 0.149 | 1.09 | 1.23 | 0.69 | 2.6 | Br 64%, Sn 28% |
| 90.7 | A | 0 | 0.107 | 0.748 | 0.779 | 0.75 | 1.6 | Br 75% |
| 91.3 | A | 0.0008 | 0.0276 | 0.228 | 0.237 | 0.57 | 0.5 | Br 84% |
| 93.3 | A | 0.0020 | 0.250 | 1.84 | 1.79 | 0.69 | 3.5 | Br 81% |
| 95.0 | A | 0.0007 | 0.0487 | 0.375 | 0.424 | 0.64 | 0.8 | Br 85% |
| 96.9 | A | 0.0140 | 0.770 | 6.02 | 5.53 | 0.62 | 10.1 | Br 90% |
| 97.7 | A | 0.0248 | 1.39 | 10.9 | 11.9 | 0.63 | 21.4 | Br 79%, Sn 16% |
| 99.1 | A | 0.0815 | 0.434 | 6.71 | 5.16 | 0.24 | 9.1 | Br 89% |
| 99.7 | A | 0.0894 | 1.31 | 13.2 | 15.5 | 0.42 | 27.0 | Br 89% |
| 100.7 | A | 0.0916 | 2.12 | 19.0 | 15.2 | 0.50 | 26.0 | Br 92% |
| 101.2 | A | 0.0048 | 0.263 | 2.06 | 3.43 | 0.62 | 5.8 | Br 91% |
| 101.8 | A | 0.0140 | 0.149 | 1.67 | 1.50 | 0.36 | 2.5 | Br 91% |
| 102.6 | A | 0.0036 | 0.0216 | 0.315 | 0.589 | 0.26 | 1.0 | Br 90% |
| 103.1 | A | 0.0019 | 0.168 | 1.26 | 1.42 | 0.67 | 2.3 | Br 89% |
| 104.0 | A | 0.0316 | 0.0850 | 2.02 | 2.28 | 0.14 | 3.7 | Br 91% |
| 104.5 | A | 0.0246 | 1.63 | 12.5 | 12.5 | 0.64 | 20.0 | Br 91% |
| 105.9 | A | 0.0021 | 0.132 | 1.02 | 0.981 | 0.64 | 1.5 | Br 87% |
| 107.0 | A | 0.0063 | 0.0744 | 0.806 | 0.886 | 0.38 | 1.4 | Br 91% |
| 108.6 | A | 0.0032 | 0.530 | 3.86 | 2.93 | 0.70 | 4.4 | Br 82% |
| 110.3 | A | 0.0008 | 2.02 | 14.2 | 13.9 | 0.75 | 20.2 | Br 84% |
| 111.2 | A | 0 | 0.102 | 0.712 | 2.02 | 0.75 | 2.9 | Br 86% |
| 111.7 | A | 0.0036 | 0.139 | 1.13 | 1.16 | 0.58 | 1.6 | Br 87% |
| 112.3 | A | 0.0145 | 0.527 | 4.34 | 4.23 | 0.57 | 5.9 | Br 86% |
| 113.9 | A | 0.0597 | 0.247 | 4.41 | 3.93 | 0.20 | 5.4 | Br 88% |
| 114.2 | A | 0.0330 | 0.745 | 6.70 | 5.58 | 0.50 | 7.6 | Br 87% |
| 115.0 | A | 0.0196 | 0.524 | 4.55 | 5.04 | 0.53 | 6.8 | Br 88% |
| 116.2 | A | 0.0026 | 0.0373 | 0.378 | 0.509 | 0.42 | 0.7 | Br 91% |
| 117.0 | A | 0.0029 | 0.143 | 1.13 | 3.05 | 0.61 | 4.0 | Br 86% |
| 117.7 | A | 0.0223 | 0.147 | 2.03 | 2.75 | 0.28 | 3.5 | Br 86% |
| 118.9 | A | 0.0057 | 1.41 | 10.1 | 8.05 | 0.72 | 10.2 | Br 96% |
| 121.2 | A | 0.0193 | 0.665 | 5.52 | 4.92 | 0.57 | 6.0 | Br 87% |
| 122.4 | A | 0.0062 | 0.0949 | 0.944 | 1.38 | 0.43 | 1.7 | Br 85% |
| 123.3 | A | 0.0095 | 0.108 | 1.18 | 0.967 | 0.38 | 1.2 | Br 94% |
| 123.8 | A | 0.0302 | 0.256 | 3.15 | 2.61 | 0.32 | 3.1 | Br 87% |
| 124.6 | A | 0.0001 | 0.866 | 6.07 | 5.93 | 0.75 | 6.9 | Br 96% |
| 125.4 | A | 0.0780 | 1.23 | 12.1 | 11.7 | 0.44 | 13.5 | Br 89% |
| 125.6 | A | 0.0004 | 0.0497 | 0.364 | 3.16 | 0.69 | 3.6 | Br 84% |
| 126.9 | A | 0.133 | 0.398 | 8.79 | 4.87 | 0.16 | 5.5 | Br 85% |
| 127.6 | A | 0.0007 | 0.0800 | 0.589 | 2.00 | 0.69 | 2.2 | Br 87% |
| 128.0 | A | 0.0017 | 0.0914 | 0.716 | 0.742 | 0.62 | 0.8 | Br 99% |
| 128.6 | A | 0.0044 | 0.183 | 1.48 | 1.73 | 0.59 | 1.9 | Br 82% |
| 129.9 | A | 0.308 | 2.02 | 28.0 | 28.2 | 0.28 | 30.6 | Br 88% |
| 131.0 | A | 0.0252 | 0.364 | 3.68 | 3.25 | 0.42 | 3.5 | Br 96%; stretches Ho–Br |
| 131.3 | A | 0.0243 | 0.187 | 2.40 | 2.22 | 0.31 | 2.4 | Br 94% |
| 132.1 | A | 0.0014 | 0.118 | 0.890 | 1.03 | 0.66 | 1.1 | Br 92% |
| 133.6 | A | 0.0254 | 0.0498 | 1.49 | 2.01 | 0.11 | 2.1 | Br 93% |
| 134.3 | A | 0.0003 | 0.0617 | 0.444 | 0.534 | 0.71 | 0.5 | Br 96% |
| 135.1 | A | 0.0036 | 0.0358 | 0.412 | 1.53 | 0.35 | 1.5 | Br 84% |
| 135.9 | A | 0.0489 | 0.314 | 4.40 | 2.70 | 0.27 | 2.7 | Br 92% |
| 136.0 | A | 0.0057 | 0.0575 | 0.658 | 1.71 | 0.35 | 1.7 | Br 93%; stretches Ho–Br |
| 136.9 | A | 0.0516 | 0.293 | 4.37 | 2.95 | 0.25 | 2.9 | Br 87% |
| 139.6 | A | 0.0165 | 0.245 | 2.46 | 3.56 | 0.43 | 3.4 | Br 94% |
| 141.6 | A | 0.0233 | 0.628 | 5.44 | 7.71 | 0.53 | 7.2 | Br 76%; stretches Ho–Br |
| 141.8 | A | 0.0487 | 1.62 | 13.6 | 15.3 | 0.56 | 14.3 | Br 84% |
| 143.3 | A | 0.0645 | 0.0289 | 3.10 | 2.32 | 0.03 | 2.1 | Br 76% |
| 143.5 | A | 0.0312 | 0.0697 | 1.89 | 2.17 | 0.12 | 2.0 | Br 74% |
| 144.4 | A | 0.364 | 0.588 | 20.5 | 8.61 | 0.09 | 7.8 | Br 79% |
| 144.7 | A | 0 | 0.0375 | 0.263 | 2.79 | 0.75 | 2.5 | Br 73% |
| 145.3 | A | 0.0006 | 0.0829 | 0.606 | 2.47 | 0.70 | 2.2 | Br 78% |
| 146.4 | A | 0.0009 | 0.0326 | 0.270 | 3.61 | 0.57 | 3.2 | Br 72% |
| 147.3 | A | 0.0143 | 0.0651 | 1.10 | 2.14 | 0.22 | 1.9 | Br 73%, Ho 23%; stretches Ho–Br |
| 148.9 | A | 0.0001 | 0.878 | 6.15 | 6.83 | 0.75 | 5.9 | Br 78% |
| 149.6 | A | 0.0043 | 0.0981 | 0.879 | 6.10 | 0.50 | 5.2 | Br 79% |
| 150.1 | A | 0.476 | 0.444 | 24.5 | 22.8 | 0.06 | 19.3 | Br 82% |
| 150.8 | A | 1.03 | 0.228 | 47.7 | 45.9 | 0.01 | 38.5 | Br 82% |
| 151.8 | A | 0.186 | 0.145 | 9.40 | 9.31 | 0.05 | 7.7 | Br 83% |
| 154.2 | A | 0.363 | 0.642 | 20.8 | 19.6 | 0.10 | 15.9 | Br 85% |
| 154.5 | A | 0.287 | 2.24 | 28.6 | 30.6 | 0.31 | 24.7 | Br 86% |
| 156.2 | A | 0.399 | 2.60 | 36.2 | 34.5 | 0.27 | 27.3 | Br 90% |
| 156.9 | A | 1.09 | 2.84 | 68.9 | 68.9 | 0.14 | 54.1 | Br 87% |
| 157.3 | A | 0.0027 | 0.0208 | 0.265 | 1.73 | 0.31 | 1.4 | Br 85% |
| 160.8 | A | 0.0251 | 0.0912 | 1.77 | 3.76 | 0.18 | 2.8 | Br 66%, Gd 27% |
| 161.6 | A | 0.964 | 3.05 | 64.7 | 63.6 | 0.16 | 47.4 | Br 86% |
| 162.2 | A | 0.721 | 1.51 | 43.0 | 32.2 | 0.12 | 23.9 | Br 71% |
| 163.6 | A | 0.0454 | 0.109 | 2.81 | 5.79 | 0.13 | 4.2 | Br 63%, Ho 31%; stretches Ho–Br |
| 165.9 | A | 0.627 | 0.988 | 35.1 | 30.6 | 0.09 | 21.8 | Br 69%, Ho 18%; stretches Ho–Br |
| 167.7 | A | 0.0336 | 0.0413 | 1.80 | 2.73 | 0.07 | 1.9 | Br 63%, Gd 22% |
| 169.1 | A | 3.00 | 6.77 | 182 | 145 | 0.13 | 100.0 | Br 65%, Gd 17% |
| 169.2 | A | 0.0927 | 1.88 | 17.3 | 35.3 | 0.48 | 24.3 | Br 59%, Gd 22% |
| 170.3 | A | 0.0117 | 0.413 | 3.42 | 14.1 | 0.57 | 9.6 | Br 58%, Gd 22% |
| 171.5 | A | 0.125 | 1.11 | 13.4 | 15.6 | 0.33 | 10.6 | Br 59%, Ho 22%; stretches Ho–Br |
| 172.9 | A | 0.0203 | 0.0264 | 1.10 | 2.58 | 0.08 | 1.7 | Br 58%, Gd 22% |
| 174.7 | A | 0.0080 | 0.373 | 2.97 | 4.42 | 0.60 | 2.9 | Br 59%, Ho 19%; stretches Ho–Br |
| 177.0 | A | 0.150 | 0.223 | 8.30 | 7.27 | 0.09 | 4.7 | Br 76%; stretches Ho–Br |
| 177.3 | A | 0.0021 | 0.144 | 1.10 | 1.55 | 0.64 | 1.0 | Br 79% |
| 179.5 | A | 0.0317 | 0.158 | 2.53 | 2.58 | 0.23 | 1.6 | Br 78%, Ho 16%; stretches Ho–Br |
| 179.9 | A | 0.0883 | 0.0979 | 4.66 | 5.48 | 0.07 | 3.4 | Br 71%, Ho 16%; stretches Ho–Br |
| 180.5 | A | 0.0169 | 0.0795 | 1.32 | 1.26 | 0.22 | 0.8 | Br 86%; stretches Ho–Br |
| 184.5 | A | 0.151 | 0.0698 | 7.27 | 6.94 | 0.03 | 4.1 | Br 85%; stretches Ho–Br |
| 188.3 | A | 0.0400 | 0.0247 | 1.97 | 1.84 | 0.04 | 1.1 | Br 60%, Ho 29%; stretches Ho–Br |
| 191.7 | A | 0.0222 | 0.0294 | 1.20 | 3.91 | 0.08 | 2.2 | Br 51%, Sc 32%; stretches Sc–Br |
| 193.3 | A | 0.407 | 0.0255 | 18.5 | 12.5 | 0.00 | 6.9 | Br 69%, Ho 18%; stretches Ho–Br |
| 196.3 | A | 0.0002 | 0.0451 | 0.324 | 3.18 | 0.72 | 1.7 | Br 57%, Sc 22%; stretches Sc–Br |
| 218.6 | A | 0.0053 | 0.0453 | 0.555 | 0.681 | 0.32 | 0.3 | Sc 52%, Br 31%; stretches Sc–Br |
| 226.8 | A | 0.0029 | 0.0362 | 0.386 | 0.397 | 0.39 | 0.2 | Sc 75%, Br 25%; stretches Sc–Br |
| 236.4 | A | 0.0011 | 0.0803 | 0.612 | 1.46 | 0.65 | 0.6 | Sc 74%, Br 22%; stretches Sc–Br |
| 238.2 | A | 0.0540 | 0.102 | 3.14 | 2.27 | 0.11 | 0.9 | Sc 73%, Br 23%; stretches Sc–Br |
| 239.3 | A | 0.0007 | 0.0714 | 0.531 | 1.56 | 0.68 | 0.6 | Sc 74%, Br 21%; stretches Sc–Br |
| 246.8 | A | 0.125 | 0.0563 | 6.04 | 8.71 | 0.03 | 3.2 | Sc 73%, Br 22%; stretches Sc–Br |
| 253.3 | A | 0.181 | 0.327 | 10.4 | 6.02 | 0.10 | 2.2 | Sc 76%, Br 22%; stretches Sc–Br |
| 260.0 | A | 0.0012 | 0.0307 | 0.268 | 1.54 | 0.52 | 0.5 | Sc 78%, Br 19%; stretches Sc–Br |
| 267.3 | A | 0.113 | 0.169 | 6.29 | 3.41 | 0.09 | 1.1 | Sc 77%, Br 20%; stretches Sc–Br |
| 269.4 | A | 0.0989 | 0.0587 | 4.86 | 3.13 | 0.04 | 1.0 | Sc 78%, Br 20%; stretches Sc–Br |
| 274.9 | A | 0.0080 | 0.0194 | 0.494 | 1.43 | 0.13 | 0.4 | Sc 85%; stretches Sc–Br |

The Raman tensors are static ones, which hold for a laser well below the crystal's electronic transitions. On its k-mesh, r²SCAN+rVV10+U gives a gap of 1.90 eV and a smallest direct gap of 2.01 eV. The HSE06 run for the field gives a gap of 2.70 eV on its own mesh. The laser's 2.33 eV lies within the range of these gaps, so the light may be absorbed, and the scattering may be resonant or nearly so.

These gaps are only a guide to where absorption starts, since semilocal functionals tend to make gaps too small, a k-mesh can miss the band edges, and excitons are left out. The modes' frequencies and symmetries don't depend on the laser, but the strengths are those of scattering far from resonance, and a spectrum measured with this laser may have different ones.

A band gap doesn't give the energies of any transitions within the f shell of Gd, which can lie below it. One near the laser's energy could change the lines' strengths. The 4f levels of Ho are in the core, so the gaps and the tensors leave out their transitions. Any that lie near or below the laser's energy could add resonance, luminescence or electronic Raman lines to a measured spectrum.

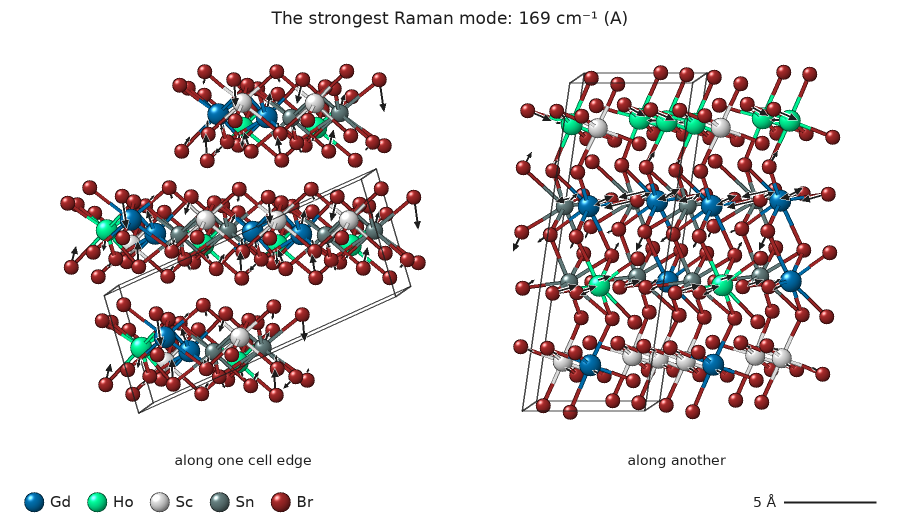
The strongest Raman mode of ordering F1-156 (P1), at 169 cm⁻¹ (A). Its kinetic energy and motion: Br 65%, Gd 17%. The arrows give the atoms' displacements, much enlarged and seen along two edges of the cell. Those under 15% of the largest are left out.

With each line a Lorentzian of 6 cm⁻¹, an assumed width, the spectrum's peaks are as follows, in % of the tallest.

| cm⁻¹ | Height |
| --- | --- |
| 29 | 31.2 |
| 48 | 38.1 |
| 55 | 41.4 |
| 64 | 56.9 |
| 76 | 100.0 |
| 100 | 56.5 |
| 111 | 33.0 |
| 130 | 34.9 |
| 156 | 81.7 |
| 162 | 72.3 |
| 169 | 90.6 |
| 193 | 8.4 |
| 238 | 1.8 |
| 247 | 2.5 |
| 253 | 2.0 |
| 268 | 1.5 |

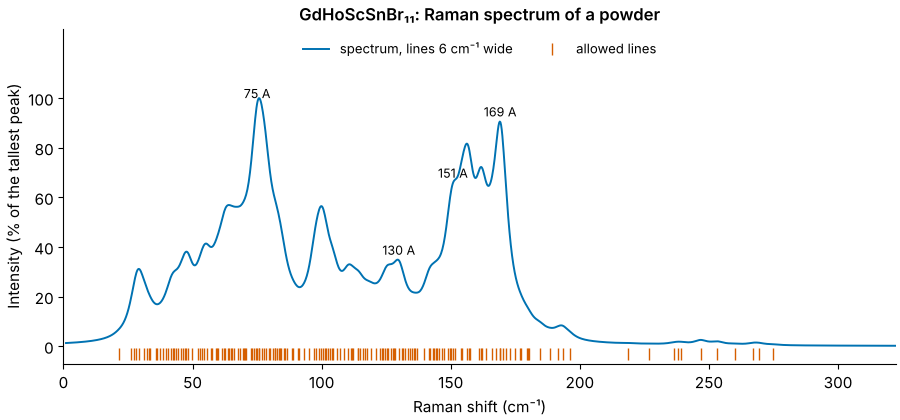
The Stokes Raman spectrum of a powder of ordering F1-156 (P1), for a laser at 532 nm and 300 K, with resonance left out, with an assumed width of 6 cm⁻¹. The ticks mark every real line that symmetry allows.

#### Error bars

Strong modes were repeated from a mesh of 3×2×2, which returned:

| cm⁻¹ | Symmetry | Q | At +Q | At −Q |
| --- | --- | --- | --- | --- |
| 169.1 | A | 0.8159 | 3.567620 4.304474 4.147161 0.023899 -0.092562 0.253569 | 3.602774 4.316867 4.158132 0.024510 -0.094644 0.242877 |
| 75.0 | A | 0.7535 | 3.585557 4.309141 4.151801 0.027905 -0.092064 0.248638 | 3.584251 4.311089 4.153307 0.020482 -0.095095 0.247658 |

For the mode at 169 cm⁻¹ (A), the tensor above, which is averaged over the symmetry, has a summed square of 13.51 Å⁴/amu. Times (8πQ/V)², with V = 1837.40 Å³, that is 0.001683 for the change in ε∞. The repeat gives 0.001748, which differs by 4%, rounded up. For the mode at 75 cm⁻¹ (A), the tensor above, which is averaged over the symmetry, has a summed square of 1.229 Å⁴/amu. Times (8πQ/V)², with V = 1837.40 Å³, that is 0.0001305 for the change in ε∞. The repeat gives 0.0001383, which differs by 6%, rounded up. The areas are uncertain by about as much.

The error bars are numerical, and rounded up. They leave out the functional's own error, which is usually the larger, and all effects of temperature.

### Ordering F1-1 (P-1)

#### The Raman tensors

A vibration scatters light if it changes the polarisability. The modes are from r²SCAN+rVV10 with a Hubbard U of 3.78 eV on Gd. Each allowed mode was frozen in, by 0.03 Å for the atom that moves most and in both senses, and ε∞ was calculated for both in HSE06, in our DFT code, on a mesh of 3×1×1 k-points. The slope of the polarisability is V/4π times that of ε∞, and was averaged over the symmetry. This took the place of third-order perturbation theory, which was used only without spin.

The log of the vibrations tells of the spins, the U and the 4f electrons.

Our DFT code returned these values of ε∞, as xx, yy, zz, yz, xz and xy, with the normal coordinate Q in Å √amu:

| cm⁻¹ | Symmetry | Q | At +Q | At −Q |
| --- | --- | --- | --- | --- |
| 26.6 | Ag | 1.3258 | 3.573992 4.254249 4.114576 0.037057 -0.086809 0.242918 | 3.573950 4.255237 4.116191 0.036895 -0.086235 0.243326 |
| 28.4 | Ag | 1.6497 | 3.573532 4.251649 4.115293 0.037737 -0.087372 0.242217 | 3.574406 4.257768 4.115512 0.036154 -0.085608 0.244040 |
| 29.9 | Ag | 1.4724 | 3.572907 4.255487 4.115527 0.039555 -0.085557 0.242101 | 3.574798 4.253800 4.115209 0.034371 -0.087488 0.244197 |
| 33.3 | Ag | 1.3920 | 3.574103 4.254771 4.114722 0.036474 -0.086494 0.243104 | 3.573754 4.254739 4.116214 0.037473 -0.086561 0.243218 |
| 34.9 | Ag | 1.5432 | 3.574014 4.254886 4.115444 0.037029 -0.086534 0.242953 | 3.574015 4.254782 4.115410 0.036966 -0.086439 0.243264 |
| 35.5 | Ag | 1.3216 | 3.573744 4.255795 4.114872 0.036680 -0.086330 0.243450 | 3.574265 4.253727 4.115965 0.037233 -0.086720 0.242817 |
| 39.0 | Ag | 0.8832 | 3.573238 4.255107 4.115953 0.036809 -0.086299 0.243694 | 3.574612 4.254216 4.114859 0.037104 -0.086767 0.242589 |
| 42.4 | Ag | 0.7476 | 3.574356 4.253048 4.116704 0.036976 -0.086907 0.241670 | 3.573369 4.256385 4.114041 0.036970 -0.086143 0.244625 |
| 42.7 | Ag | 1.0630 | 3.573261 4.254607 4.116357 0.037664 -0.086912 0.242802 | 3.574574 4.254974 4.114536 0.036291 -0.086193 0.243469 |
| 43.9 | Ag | 1.1395 | 3.571107 4.256646 4.114635 0.037283 -0.086464 0.244321 | 3.576745 4.252870 4.116289 0.036678 -0.086626 0.241968 |
| 47.0 | Ag | 0.9043 | 3.574447 4.254250 4.116042 0.037355 -0.086482 0.243669 | 3.573319 4.255118 4.114784 0.036577 -0.086551 0.242640 |
| 47.2 | Ag | 0.9775 | 3.572499 4.255145 4.114044 0.035993 -0.086866 0.242053 | 3.575285 4.254220 4.116756 0.037976 -0.086152 0.244189 |
| 48.8 | Ag | 0.8963 | 3.574448 4.254324 4.115919 0.036792 -0.086658 0.244017 | 3.573422 4.255026 4.114754 0.037124 -0.086354 0.242253 |
| 49.3 | Ag | 1.1613 | 3.573344 4.255515 4.115311 0.035869 -0.086231 0.241790 | 3.574549 4.253902 4.115430 0.038019 -0.086789 0.244547 |
| 54.1 | Ag | 1.0298 | 3.574197 4.254772 4.114643 0.037275 -0.086663 0.243604 | 3.573638 4.254575 4.116125 0.036670 -0.086375 0.242684 |
| 55.9 | Ag | 1.2006 | 3.574028 4.253815 4.113782 0.035301 -0.087468 0.242101 | 3.573871 4.255587 4.117111 0.038758 -0.085472 0.244235 |
| 57.1 | Ag | 0.8895 | 3.573231 4.255032 4.111904 0.036551 -0.087200 0.243176 | 3.574613 4.254392 4.119026 0.037402 -0.085812 0.243125 |
| 57.5 | Ag | 1.2886 | 3.574958 4.254010 4.111764 0.037942 -0.087217 0.243056 | 3.573182 4.255453 4.119343 0.035840 -0.085864 0.243295 |
| 58.5 | Ag | 1.0868 | 3.574010 4.254628 4.114123 0.036845 -0.086796 0.242833 | 3.573866 4.254827 4.116961 0.037119 -0.086211 0.243491 |
| 60.0 | Ag | 0.9677 | 3.574544 4.253373 4.112156 0.036222 -0.087773 0.241924 | 3.573251 4.256050 4.118765 0.037775 -0.085311 0.244406 |
| 63.3 | Ag | 0.8142 | 3.573005 4.255361 4.115795 0.036512 -0.086215 0.243429 | 3.574859 4.254061 4.115100 0.037377 -0.086829 0.242908 |
| 64.8 | Ag | 0.6576 | 3.572473 4.255420 4.118153 0.036501 -0.084797 0.243963 | 3.575337 4.253950 4.112690 0.037432 -0.088267 0.242341 |
| 66.8 | Ag | 0.9231 | 3.573796 4.254115 4.116476 0.036355 -0.086407 0.242768 | 3.574127 4.255344 4.114490 0.037605 -0.086634 0.243587 |
| 67.5 | Ag | 0.8416 | 3.574038 4.254783 4.110788 0.036588 -0.086961 0.242759 | 3.573897 4.254667 4.120067 0.037345 -0.086100 0.243554 |
| 69.3 | Ag | 0.8858 | 3.573702 4.252623 4.113686 0.038404 -0.085735 0.243010 | 3.574092 4.256721 4.117190 0.035392 -0.087326 0.243311 |
| 71.4 | Ag | 1.0444 | 3.574632 4.253406 4.116786 0.038104 -0.087588 0.242346 | 3.573408 4.255989 4.114130 0.035808 -0.085466 0.243936 |
| 72.6 | Ag | 0.9323 | 3.574175 4.257422 4.110698 0.036728 -0.084960 0.243989 | 3.573790 4.252091 4.120234 0.037214 -0.088093 0.242306 |
| 74.2 | Ag | 0.8669 | 3.573577 4.255033 4.115133 0.035293 -0.086659 0.242704 | 3.574277 4.254372 4.115712 0.038646 -0.086374 0.243557 |
| 75.9 | Ag | 1.0303 | 3.574687 4.255643 4.111875 0.032647 -0.086669 0.242344 | 3.573314 4.253725 4.118929 0.041301 -0.086308 0.243951 |
| 76.1 | Ag | 0.9625 | 3.574871 4.255798 4.117108 0.044294 -0.084375 0.244739 | 3.573025 4.253573 4.113961 0.029670 -0.088578 0.241508 |
| 77.3 | Ag | 1.2011 | 3.577323 4.257612 4.107073 0.039229 -0.083701 0.243692 | 3.570963 4.252018 4.123981 0.034730 -0.089366 0.242589 |
| 80.6 | Ag | 1.4116 | 3.574474 4.255338 4.114547 0.036521 -0.086327 0.243243 | 3.573689 4.254355 4.116631 0.037337 -0.086669 0.243054 |
| 81.8 | Ag | 0.8900 | 3.574731 4.258040 4.116940 0.036890 -0.086599 0.243681 | 3.573172 4.251462 4.113946 0.037100 -0.086449 0.242633 |
| 82.2 | Ag | 1.2177 | 3.573137 4.249293 4.112544 0.037748 -0.085142 0.241642 | 3.575053 4.260319 4.118445 0.036259 -0.087883 0.244533 |
| 83.6 | Ag | 0.8605 | 3.574027 4.255234 4.116711 0.033773 -0.087048 0.243472 | 3.573810 4.254234 4.114196 0.040124 -0.086007 0.242845 |
| 84.3 | Ag | 1.2506 | 3.576668 4.259231 4.109557 0.038322 -0.090558 0.244085 | 3.571414 4.250300 4.121405 0.035499 -0.082404 0.242192 |
| 85.9 | Ag | 1.1769 | 3.575400 4.254839 4.112653 0.035879 -0.087824 0.244906 | 3.573317 4.254786 4.118456 0.038100 -0.085322 0.241735 |
| 88.4 | Ag | 1.0672 | 3.572893 4.255649 4.114399 0.036250 -0.086798 0.243995 | 3.575143 4.253955 4.116832 0.037575 -0.086211 0.242317 |
| 91.3 | Ag | 1.0998 | 3.574031 4.254652 4.115486 0.039620 -0.085966 0.243762 | 3.573854 4.254463 4.115233 0.034260 -0.086935 0.242495 |
| 93.4 | Ag | 1.0566 | 3.573748 4.254069 4.115348 0.035144 -0.086810 0.242621 | 3.573720 4.254413 4.115298 0.038687 -0.086210 0.243531 |
| 96.5 | Ag | 0.6366 | 3.574752 4.255102 4.115403 0.034091 -0.088194 0.245182 | 3.572864 4.253792 4.115143 0.039902 -0.084829 0.240910 |
| 98.3 | Ag | 0.7603 | 3.572069 4.254839 4.117563 0.036515 -0.085538 0.244036 | 3.575853 4.254455 4.113231 0.037428 -0.087514 0.242214 |
| 100.2 | Ag | 0.6302 | 3.575244 4.252656 4.112613 0.037935 -0.086991 0.241980 | 3.572520 4.256750 4.118152 0.036013 -0.086056 0.244321 |
| 101.7 | Ag | 0.8365 | 3.570375 4.256692 4.122390 0.036217 -0.084480 0.244825 | 3.577555 4.252923 4.108715 0.037739 -0.088590 0.241489 |
| 102.4 | Ag | 0.7729 | 3.573032 4.254084 4.115053 0.036434 -0.086587 0.243292 | 3.574812 4.255560 4.115906 0.037479 -0.086455 0.243068 |
| 103.6 | Ag | 0.7060 | 3.573400 4.254130 4.116641 0.037818 -0.085616 0.242782 | 3.574468 4.255204 4.114089 0.036111 -0.087476 0.243474 |
| 108.2 | Ag | 0.8225 | 3.574696 4.250811 4.111365 0.036206 -0.086965 0.241340 | 3.572935 4.258355 4.119222 0.037730 -0.086123 0.244790 |
| 111.7 | Ag | 0.9928 | 3.569355 4.252958 4.117717 0.033958 -0.086414 0.245792 | 3.578338 4.254358 4.112963 0.039771 -0.086661 0.240308 |
| 113.3 | Ag | 0.9722 | 3.568691 4.253627 4.117445 0.037289 -0.084775 0.243448 | 3.579293 4.255572 4.113309 0.036552 -0.088335 0.242887 |
| 113.9 | Ag | 1.0037 | 3.578503 4.253348 4.114070 0.037366 -0.088092 0.240577 | 3.569368 4.255977 4.116503 0.036515 -0.084955 0.245643 |
| 116.9 | Ag | 0.8120 | 3.577851 4.253894 4.117122 0.036978 -0.086546 0.241355 | 3.569995 4.255486 4.113577 0.036897 -0.086450 0.244913 |
| 117.4 | Ag | 1.0478 | 3.577018 4.255096 4.115561 0.036853 -0.086607 0.242622 | 3.571022 4.254471 4.115240 0.037115 -0.086503 0.243594 |
| 120.3 | Ag | 1.1065 | 3.576707 4.254709 4.114457 0.036938 -0.086818 0.242817 | 3.571413 4.254614 4.116368 0.036931 -0.086012 0.243515 |
| 121.8 | Ag | 0.8305 | 3.573292 4.257710 4.112901 0.034146 -0.087356 0.241323 | 3.574395 4.251265 4.117461 0.039737 -0.085599 0.244894 |
| 122.7 | Ag | 1.0631 | 3.569892 4.251925 4.118630 0.035949 -0.087086 0.240035 | 3.577716 4.257091 4.111767 0.037974 -0.085796 0.246077 |
| 126.8 | Ag | 0.8048 | 3.578523 4.258274 4.114623 0.036567 -0.086860 0.243090 | 3.569353 4.251213 4.116293 0.037360 -0.086145 0.243193 |
| 127.9 | Ag | 0.9010 | 3.577210 4.255275 4.117350 0.037043 -0.086510 0.242051 | 3.570540 4.254210 4.113346 0.036895 -0.086500 0.244236 |
| 128.9 | Ag | 0.8776 | 3.574464 4.254370 4.115786 0.037621 -0.086810 0.242924 | 3.573250 4.254989 4.114647 0.036306 -0.086204 0.243350 |
| 130.8 | Ag | 0.6667 | 3.575104 4.253685 4.115850 0.037836 -0.085942 0.244403 | 3.572583 4.255539 4.114691 0.036080 -0.087077 0.241863 |
| 132.2 | Ag | 1.0388 | 3.577229 4.253180 4.117394 0.035878 -0.085711 0.243201 | 3.570777 4.255736 4.112956 0.037976 -0.087432 0.243003 |
| 132.8 | Ag | 0.9494 | 3.583175 4.255756 4.118020 0.034936 -0.085775 0.243369 | 3.565254 4.253690 4.112752 0.039003 -0.087418 0.242841 |
| 134.2 | Ag | 1.0978 | 3.571490 4.255508 4.114400 0.037072 -0.086385 0.242759 | 3.576248 4.253420 4.115692 0.036763 -0.086428 0.243544 |
| 136.2 | Ag | 0.9505 | 3.577690 4.256336 4.115491 0.037988 -0.087555 0.240517 | 3.570214 4.253205 4.115028 0.035965 -0.085570 0.245668 |
| 137.6 | Ag | 0.9761 | 3.572112 4.254120 4.117595 0.036659 -0.085917 0.243487 | 3.575815 4.255064 4.112926 0.037231 -0.087023 0.242588 |
| 139.6 | Ag | 1.0565 | 3.569928 4.255579 4.114869 0.036793 -0.085139 0.244178 | 3.577839 4.252581 4.115071 0.037004 -0.087607 0.241762 |
| 142.2 | Ag | 1.2612 | 3.586896 4.256483 4.116762 0.037350 -0.086785 0.239172 | 3.561202 4.253507 4.114325 0.036478 -0.085969 0.247216 |
| 143.0 | Ag | 0.9611 | 3.577975 4.256651 4.116578 0.036609 -0.086876 0.241912 | 3.570027 4.252813 4.114268 0.037451 -0.086164 0.244077 |
| 145.1 | Ag | 1.0444 | 3.574416 4.253125 4.114640 0.037461 -0.086471 0.243407 | 3.572370 4.255588 4.114613 0.036426 -0.086549 0.242809 |
| 145.9 | Ag | 1.0106 | 3.571562 4.254279 4.113874 0.036647 -0.086120 0.245191 | 3.576461 4.254658 4.116306 0.037327 -0.086654 0.240958 |
| 147.3 | Ag | 0.9352 | 3.578659 4.264924 4.120277 0.036925 -0.085826 0.246166 | 3.569183 4.245203 4.110398 0.037164 -0.087275 0.240257 |
| 151.9 | Ag | 0.6884 | 3.579560 4.254788 4.118381 0.037029 -0.086594 0.241156 | 3.568336 4.254722 4.112248 0.036892 -0.086512 0.245225 |
| 154.2 | Ag | 0.9729 | 3.576732 4.252802 4.114688 0.036003 -0.086806 0.241244 | 3.571475 4.256486 4.116033 0.037865 -0.086065 0.244936 |
| 156.4 | Ag | 0.8496 | 3.590323 4.259990 4.119630 0.036656 -0.086901 0.238628 | 3.558279 4.250092 4.111502 0.037345 -0.086315 0.247651 |
| 160.3 | Ag | 1.0177 | 3.579421 4.255916 4.118479 0.036699 -0.086410 0.241202 | 3.569309 4.254271 4.112481 0.037235 -0.086807 0.245097 |
| 161.5 | Ag | 0.7816 | 3.583487 4.256233 4.123740 0.035938 -0.083930 0.239735 | 3.564697 4.253531 4.107168 0.037987 -0.089094 0.246574 |
| 165.8 | Ag | 0.9193 | 3.589461 4.259278 4.123306 0.037609 -0.085322 0.242729 | 3.558399 4.250155 4.107125 0.036381 -0.087568 0.243505 |
| 166.8 | Ag | 0.8165 | 3.576839 4.255632 4.115975 0.035815 -0.084735 0.240463 | 3.570940 4.253814 4.114461 0.038089 -0.088281 0.245814 |
| 170.0 | Ag | 0.9095 | 3.588978 4.259181 4.117553 0.037633 -0.089442 0.240624 | 3.559468 4.250982 4.113567 0.036261 -0.083647 0.245793 |
| 171.4 | Ag | 0.9180 | 3.565470 4.251075 4.112447 0.036990 -0.086442 0.247639 | 3.582832 4.258441 4.118297 0.036906 -0.086672 0.238561 |
| 173.8 | Ag | 0.8690 | 3.575874 4.254444 4.114691 0.036618 -0.086459 0.245667 | 3.572320 4.255163 4.116571 0.037354 -0.086702 0.240695 |
| 176.0 | Ag | 1.0267 | 3.568168 4.252975 4.110277 0.037513 -0.088352 0.245577 | 3.579880 4.256533 4.120189 0.036334 -0.084435 0.240673 |
| 181.4 | Ag | 0.8546 | 3.572467 4.254306 4.116259 0.037483 -0.087638 0.243556 | 3.575505 4.255454 4.115636 0.036445 -0.085618 0.242793 |
| 185.0 | Ag | 0.7476 | 3.573661 4.254220 4.115428 0.037512 -0.086501 0.244138 | 3.574046 4.255459 4.115035 0.036364 -0.086405 0.242268 |
| 191.7 | Ag | 0.8431 | 3.569132 4.249960 4.110975 0.037147 -0.087478 0.243011 | 3.578635 4.259756 4.119764 0.036734 -0.085345 0.243413 |
| 208.7 | Ag | 0.4829 | 3.573939 4.254179 4.114784 0.037493 -0.086359 0.243711 | 3.573499 4.255208 4.115378 0.036430 -0.086683 0.242681 |
| 231.0 | Ag | 0.4489 | 3.573884 4.254951 4.114593 0.036714 -0.086407 0.242869 | 3.573752 4.254200 4.115518 0.037251 -0.086461 0.243350 |
| 246.6 | Ag | 0.3914 | 3.572828 4.253593 4.114289 0.037193 -0.087029 0.243105 | 3.574840 4.255691 4.116268 0.036834 -0.085913 0.243156 |
| 253.1 | Ag | 0.4361 | 3.572396 4.253019 4.114487 0.036976 -0.086930 0.243080 | 3.575322 4.256319 4.116143 0.036815 -0.086065 0.243235 |
| 264.2 | Ag | 0.4489 | 3.573170 4.253923 4.113163 0.036607 -0.085592 0.243120 | 3.574758 4.255800 4.117791 0.037327 -0.087465 0.243253 |
| 273.6 | Ag | 0.4171 | 3.575015 4.255126 4.115846 0.036895 -0.086309 0.243081 | 3.572849 4.254355 4.115043 0.036993 -0.086721 0.243232 |

The mean of a mode's two senses misses the relaxed cell's ε∞ by up to 0.057, mostly because these runs sample the k-points differently. What the two senses share cancels in their difference.

So the Raman tensors, in Å²/√amu, are as follows, with one for each partner of a degenerate mode.

| cm⁻¹ | Symmetry | xx | yy | zz | yz | xz | xy |
| --- | --- | --- | --- | --- | --- | --- | --- |
| 26.6 | Ag | 0.002 | -0.054 | -0.089 | 0.009 | -0.032 | -0.022 |
| 28.4 | Ag | -0.039 | -0.271 | -0.010 | 0.070 | -0.078 | -0.081 |
| 29.9 | Ag | -0.094 | 0.084 | 0.016 | 0.257 | 0.096 | -0.104 |
| 33.3 | Ag | 0.018 | 0.002 | -0.078 | -0.052 | 0.004 | -0.006 |
| 34.9 | Ag | 0.000 | 0.005 | 0.002 | 0.003 | -0.004 | -0.015 |
| 35.5 | Ag | -0.029 | 0.114 | -0.060 | -0.031 | 0.022 | 0.035 |
| 39.0 | Ag | -0.114 | 0.074 | 0.090 | -0.024 | 0.039 | 0.091 |
| 42.4 | Ag | 0.096 | -0.326 | 0.260 | 0.001 | -0.075 | -0.289 |
| 42.7 | Ag | -0.090 | -0.025 | 0.125 | 0.094 | -0.049 | -0.046 |
| 43.9 | Ag | -0.361 | 0.242 | -0.106 | 0.039 | 0.010 | 0.151 |
| 47.0 | Ag | 0.091 | -0.070 | 0.102 | 0.063 | 0.006 | 0.083 |
| 47.2 | Ag | -0.208 | 0.069 | -0.203 | -0.148 | -0.053 | -0.160 |
| 48.8 | Ag | 0.084 | -0.057 | 0.095 | -0.027 | -0.025 | 0.144 |
| 49.3 | Ag | -0.076 | 0.101 | -0.007 | -0.135 | 0.035 | -0.173 |
| 54.1 | Ag | 0.040 | 0.014 | -0.105 | 0.043 | -0.020 | 0.065 |
| 55.9 | Ag | 0.010 | -0.108 | -0.202 | -0.210 | -0.121 | -0.130 |
| 57.1 | Ag | -0.113 | 0.053 | -0.585 | -0.070 | -0.114 | 0.004 |
| 57.5 | Ag | 0.101 | -0.082 | -0.429 | 0.119 | -0.077 | -0.014 |
| 58.5 | Ag | 0.010 | -0.013 | -0.191 | -0.018 | -0.039 | -0.044 |
| 60.0 | Ag | 0.098 | -0.202 | -0.499 | -0.117 | -0.186 | -0.187 |
| 63.3 | Ag | -0.166 | 0.117 | 0.062 | -0.078 | 0.055 | 0.047 |
| 64.8 | Ag | -0.318 | 0.163 | 0.607 | -0.103 | 0.385 | 0.180 |
| 66.8 | Ag | -0.026 | -0.097 | 0.157 | -0.099 | 0.018 | -0.065 |
| 67.5 | Ag | 0.012 | 0.010 | -0.805 | -0.066 | -0.075 | -0.069 |
| 69.3 | Ag | -0.032 | -0.338 | -0.289 | 0.248 | 0.131 | -0.025 |
| 71.4 | Ag | 0.086 | -0.181 | 0.186 | 0.161 | -0.148 | -0.111 |
| 72.6 | Ag | 0.030 | 0.418 | -0.747 | -0.038 | 0.245 | 0.132 |
| 74.2 | Ag | -0.059 | 0.056 | -0.049 | -0.282 | -0.024 | -0.072 |
| 75.9 | Ag | 0.097 | 0.136 | -0.500 | -0.613 | -0.026 | -0.114 |
| 76.1 | Ag | 0.140 | 0.169 | 0.239 | 1.109 | 0.319 | 0.245 |
| 77.3 | Ag | 0.387 | 0.340 | -1.028 | 0.274 | 0.344 | 0.067 |
| 80.6 | Ag | 0.041 | 0.051 | -0.108 | -0.042 | 0.018 | 0.010 |
| 81.8 | Ag | 0.128 | 0.540 | 0.246 | -0.017 | -0.012 | 0.086 |
| 82.2 | Ag | -0.115 | -0.661 | -0.354 | 0.089 | 0.164 | -0.173 |
| 83.6 | Ag | 0.018 | 0.085 | 0.213 | -0.539 | -0.088 | 0.053 |
| 84.3 | Ag | 0.307 | 0.521 | -0.692 | 0.165 | -0.476 | 0.111 |
| 85.9 | Ag | 0.129 | 0.003 | -0.360 | -0.138 | -0.155 | 0.197 |
| 88.4 | Ag | -0.154 | 0.116 | -0.166 | -0.091 | -0.040 | 0.115 |
| 91.3 | Ag | 0.012 | 0.013 | 0.017 | 0.356 | 0.064 | 0.084 |
| 93.4 | Ag | 0.002 | -0.024 | 0.003 | -0.245 | -0.041 | -0.063 |
| 96.5 | Ag | 0.217 | 0.150 | 0.030 | -0.666 | -0.386 | 0.490 |
| 98.3 | Ag | -0.363 | 0.037 | 0.416 | -0.088 | 0.190 | 0.175 |
| 100.2 | Ag | 0.316 | -0.474 | -0.642 | 0.223 | -0.108 | -0.271 |
| 101.7 | Ag | -0.627 | 0.329 | 1.194 | -0.133 | 0.359 | 0.291 |
| 102.4 | Ag | -0.168 | -0.139 | -0.081 | -0.099 | -0.012 | 0.021 |
| 103.6 | Ag | -0.110 | -0.111 | 0.264 | 0.177 | 0.192 | -0.072 |
| 108.2 | Ag | 0.156 | -0.670 | -0.698 | -0.135 | -0.075 | -0.306 |
| 111.7 | Ag | -0.661 | -0.103 | 0.350 | -0.428 | 0.018 | 0.403 |
| 113.3 | Ag | -0.796 | -0.146 | 0.311 | 0.055 | 0.267 | 0.042 |
| 113.9 | Ag | 0.665 | -0.191 | -0.177 | 0.062 | -0.228 | -0.369 |
| 116.9 | Ag | 0.706 | -0.143 | 0.319 | 0.007 | -0.009 | -0.320 |
| 117.4 | Ag | 0.418 | 0.044 | 0.022 | -0.018 | -0.007 | -0.068 |
| 120.3 | Ag | 0.349 | 0.006 | -0.126 | 0.000 | -0.053 | -0.046 |
| 121.8 | Ag | -0.097 | 0.567 | -0.401 | -0.492 | -0.154 | -0.314 |
| 122.7 | Ag | -0.537 | -0.355 | 0.471 | -0.139 | -0.089 | -0.415 |
| 126.8 | Ag | 0.832 | 0.641 | -0.152 | -0.072 | -0.065 | -0.009 |
| 127.9 | Ag | 0.541 | 0.086 | 0.324 | 0.012 | -0.001 | -0.177 |
| 128.9 | Ag | 0.101 | -0.052 | 0.095 | 0.109 | -0.050 | -0.035 |
| 130.8 | Ag | 0.276 | -0.203 | 0.127 | 0.192 | 0.124 | 0.278 |
| 132.2 | Ag | 0.454 | -0.180 | 0.312 | -0.147 | 0.121 | 0.014 |
| 132.8 | Ag | 1.378 | 0.159 | 0.405 | -0.313 | 0.126 | 0.041 |
| 134.2 | Ag | -0.316 | 0.139 | -0.086 | 0.021 | 0.003 | -0.052 |
| 136.2 | Ag | 0.574 | 0.241 | 0.036 | 0.155 | -0.152 | -0.396 |
| 137.6 | Ag | -0.277 | -0.071 | 0.349 | -0.043 | 0.083 | 0.067 |
| 139.6 | Ag | -0.547 | 0.207 | -0.014 | -0.015 | 0.171 | 0.167 |
| 142.2 | Ag | 1.488 | 0.172 | 0.141 | 0.050 | -0.047 | -0.466 |
| 143.0 | Ag | 0.604 | 0.292 | 0.175 | -0.064 | -0.054 | -0.164 |
| 145.1 | Ag | 0.143 | -0.172 | 0.002 | 0.072 | 0.005 | 0.042 |
| 145.9 | Ag | -0.354 | -0.027 | -0.176 | -0.049 | 0.039 | 0.306 |
| 147.3 | Ag | 0.740 | 1.540 | 0.771 | -0.019 | 0.113 | 0.461 |
| 151.9 | Ag | 1.190 | 0.007 | 0.650 | 0.015 | -0.009 | -0.432 |
| 154.2 | Ag | 0.395 | -0.277 | -0.101 | -0.140 | -0.056 | -0.277 |
| 156.4 | Ag | 2.754 | 0.851 | 0.699 | -0.059 | -0.050 | -0.775 |
| 160.3 | Ag | 0.726 | 0.118 | 0.430 | -0.038 | 0.028 | -0.279 |
| 161.5 | Ag | 1.755 | 0.252 | 1.548 | -0.191 | 0.482 | -0.639 |
| 165.8 | Ag | 2.467 | 0.725 | 1.285 | 0.098 | 0.178 | -0.062 |
| 166.8 | Ag | 0.528 | 0.163 | 0.135 | -0.203 | 0.317 | -0.479 |
| 170.0 | Ag | 2.369 | 0.658 | 0.320 | 0.110 | -0.465 | -0.415 |
| 171.4 | Ag | -1.381 | -0.586 | -0.465 | 0.007 | 0.018 | 0.722 |
| 173.8 | Ag | 0.299 | -0.060 | -0.158 | -0.062 | 0.020 | 0.418 |
| 176.0 | Ag | -0.833 | -0.253 | -0.705 | 0.084 | -0.279 | 0.349 |
| 181.4 | Ag | -0.260 | -0.098 | 0.053 | 0.089 | -0.173 | 0.065 |
| 185.0 | Ag | -0.038 | -0.121 | 0.038 | 0.112 | -0.009 | 0.183 |
| 191.7 | Ag | -0.823 | -0.848 | -0.761 | 0.036 | -0.185 | -0.035 |
| 208.7 | Ag | 0.067 | -0.156 | -0.090 | 0.161 | 0.049 | 0.156 |
| 231.0 | Ag | 0.021 | 0.122 | -0.150 | -0.087 | 0.009 | -0.078 |
| 246.6 | Ag | -0.375 | -0.391 | -0.369 | 0.067 | -0.208 | -0.010 |
| 253.1 | Ag | -0.490 | -0.553 | -0.277 | 0.027 | -0.145 | -0.026 |
| 264.2 | Ag | -0.258 | -0.305 | -0.753 | -0.117 | 0.305 | -0.022 |
| 273.6 | Ag | 0.379 | 0.135 | 0.141 | -0.017 | 0.072 | -0.026 |

#### The lines of a powder

A powder sees only a tensor's mean a and its anisotropy γ, summed in squares over any partners. The activity, here for each primitive cell, is 45a² + 7γ², and the depolarisation ratio is 3γ²/(45a² + 4γ²), which is 0.75 unless the mode keeps the whole symmetry. For the strongest line, at 156 cm⁻¹ (Ag), a² = 2.0576 and γ² = 5.7579 Å⁴/amu, so 45a² + 7γ² = 132.90. A line's area is the activity times (ν₀ − ν)⁴ (n + 1)/ν, where ν₀ is the laser's 18,797 cm⁻¹ and n is the mode's occupation, here 0.895 at 300 K. As the share of the light that is sent straight back, this line's is 61.8 × 10⁻⁹ per cm and steradian.

| cm⁻¹ | Symmetry | a² | γ² | Activity (Å⁴/amu) | Depolarisation | Area (strongest = 100) | Kinetic energy and motion |
| --- | --- | --- | --- | --- | --- | --- | --- |
| 26.6 | Ag | 0.0022 | 0.0111 | 0.177 | 0.23 | 3.6 | Br 62%, Ho 21% |
| 28.4 | Ag | 0.0113 | 0.114 | 1.31 | 0.35 | 23.1 | Br 63% |
| 29.9 | Ag | 0 | 0.282 | 1.98 | 0.75 | 31.5 | Br 58%, Ho 27% |
| 33.3 | Ag | 0.0004 | 0.0164 | 0.132 | 0.60 | 1.7 | Br 47%, Ho 25%, Gd 22% |
| 34.9 | Ag | 0 | 0.0008 | 0.0055 | 0.70 | 0.1 | Br 57%, Gd 22%, Ho 18% |
| 35.5 | Ag | 0.0001 | 0.0338 | 0.240 | 0.73 | 2.8 | Br 55%, Ho 17% |
| 39.0 | Ag | 0.0003 | 0.0698 | 0.501 | 0.72 | 4.8 | Br 76% |
| 42.4 | Ag | 0.0001 | 0.541 | 3.79 | 0.75 | 30.9 | Br 42%, Sn 42% |
| 42.7 | Ag | 0 | 0.0769 | 0.539 | 0.75 | 4.3 | Br 60%, Sn 23% |
| 43.9 | Ag | 0.0056 | 0.348 | 2.69 | 0.63 | 20.5 | Br 68% |
| 47.0 | Ag | 0.0017 | 0.0604 | 0.498 | 0.57 | 3.3 | Br 84% |
| 47.2 | Ag | 0.0130 | 0.226 | 2.17 | 0.46 | 14.4 | Br 60%, Gd 20% |
| 48.8 | Ag | 0.0016 | 0.0875 | 0.686 | 0.62 | 4.3 | Br 70% |
| 49.3 | Ag | 0 | 0.173 | 1.21 | 0.75 | 7.4 | Br 52%, Gd 20%, Sn 20% |
| 54.1 | Ag | 0.0003 | 0.0374 | 0.275 | 0.69 | 1.4 | Br 66%, Gd 17% |
| 55.9 | Ag | 0.0100 | 0.261 | 2.28 | 0.52 | 11.0 | Br 64%, Sn 17%, Gd 15% |
| 57.1 | Ag | 0.0463 | 0.381 | 4.75 | 0.32 | 22.1 | Br 78% |
| 57.5 | Ag | 0.0187 | 0.278 | 2.79 | 0.43 | 12.8 | Br 57%, Ho 29% |
| 58.5 | Ag | 0.0042 | 0.0476 | 0.522 | 0.38 | 2.3 | Br 84% |
| 60.0 | Ag | 0.0404 | 0.517 | 5.43 | 0.40 | 23.0 | Br 76% |
| 63.3 | Ag | 0 | 0.101 | 0.710 | 0.75 | 2.7 | Br 85% |
| 64.8 | Ag | 0.0227 | 1.22 | 9.54 | 0.62 | 34.9 | Br 92% |
| 66.8 | Ag | 0.0001 | 0.0946 | 0.668 | 0.74 | 2.3 | Br 81% |
| 67.5 | Ag | 0.0681 | 0.710 | 8.03 | 0.36 | 27.2 | Br 80% |
| 69.3 | Ag | 0.0482 | 0.319 | 4.40 | 0.28 | 14.2 | Br 84% |
| 71.4 | Ag | 0.0009 | 0.288 | 2.06 | 0.72 | 6.3 | Br 69%, Sn 19% |
| 72.6 | Ag | 0.0099 | 1.29 | 9.49 | 0.69 | 28.1 | Br 87% |
| 74.2 | Ag | 0.0003 | 0.269 | 1.89 | 0.74 | 5.4 | Br 84% |
| 75.9 | Ag | 0.0079 | 1.55 | 11.2 | 0.71 | 30.6 | Br 68%, Sn 20% |
| 76.1 | Ag | 0.0333 | 4.19 | 30.8 | 0.69 | 83.5 | Br 78% |
| 77.3 | Ag | 0.0101 | 2.53 | 18.2 | 0.72 | 47.9 | Br 79%, Sn 15% |
| 80.6 | Ag | 0 | 0.0302 | 0.213 | 0.74 | 0.5 | Br 61%, Ho 26% |
| 81.8 | Ag | 0.0927 | 0.158 | 5.28 | 0.10 | 12.5 | Br 75%, Sn 16% |
| 82.2 | Ag | 0.142 | 0.420 | 9.32 | 0.16 | 22.0 | Br 60%, Sn 24% |
| 83.6 | Ag | 0.0111 | 0.933 | 7.03 | 0.66 | 16.0 | Br 88% |
| 84.3 | Ag | 0.0021 | 2.06 | 14.5 | 0.74 | 32.6 | Br 75%, Gd 19% |
| 85.9 | Ag | 0.0058 | 0.439 | 3.33 | 0.65 | 7.2 | Br 73%, Gd 19% |
| 88.4 | Ag | 0.0046 | 0.145 | 1.23 | 0.55 | 2.5 | Br 72%, Gd 18% |
| 91.3 | Ag | 0.0002 | 0.414 | 2.90 | 0.75 | 5.6 | Br 83% |
| 93.4 | Ag | 0 | 0.198 | 1.38 | 0.75 | 2.6 | Br 82% |
| 96.5 | Ag | 0.0175 | 2.53 | 18.5 | 0.70 | 32.5 | Br 87% |
| 98.3 | Ag | 0.0009 | 0.679 | 4.79 | 0.74 | 8.1 | Br 92% |
| 100.2 | Ag | 0.0712 | 1.19 | 11.5 | 0.45 | 19.0 | Br 92% |
| 101.7 | Ag | 0.0892 | 3.18 | 26.3 | 0.57 | 42.1 | Br 92% |
| 102.4 | Ag | 0.0167 | 0.0370 | 1.01 | 0.12 | 1.6 | Br 91% |
| 103.6 | Ag | 0.0002 | 0.360 | 2.53 | 0.75 | 3.9 | Br 91% |
| 108.2 | Ag | 0.163 | 1.06 | 14.7 | 0.27 | 21.1 | Br 89% |
| 111.7 | Ag | 0.0190 | 1.81 | 13.5 | 0.67 | 18.3 | Br 80%, Sn 19% |
| 113.3 | Ag | 0.0443 | 1.16 | 10.1 | 0.52 | 13.3 | Br 83% |
| 113.9 | Ag | 0.0098 | 1.30 | 9.51 | 0.69 | 12.4 | Br 87% |
| 116.9 | Ag | 0.0865 | 0.850 | 9.84 | 0.35 | 12.3 | Br 86% |
| 117.4 | Ag | 0.0260 | 0.163 | 2.31 | 0.27 | 2.9 | Br 90% |
| 120.3 | Ag | 0.0059 | 0.195 | 1.63 | 0.56 | 1.9 | Br 85% |
| 121.8 | Ag | 0.0005 | 1.83 | 12.8 | 0.75 | 14.9 | Br 95% |
| 122.7 | Ag | 0.0197 | 1.46 | 11.1 | 0.65 | 12.8 | Br 90% |
| 126.8 | Ag | 0.194 | 0.844 | 14.6 | 0.21 | 15.8 | Br 88% |
| 127.9 | Ag | 0.101 | 0.249 | 6.27 | 0.14 | 6.7 | Br 91% |
| 128.9 | Ag | 0.0023 | 0.0697 | 0.592 | 0.55 | 0.6 | Br 96% |
| 130.8 | Ag | 0.0044 | 0.570 | 4.19 | 0.69 | 4.3 | Br 96%; stretches Ho–Br |
| 132.2 | Ag | 0.0381 | 0.441 | 4.80 | 0.38 | 4.8 | Br 82% |
| 132.8 | Ag | 0.419 | 1.59 | 30.0 | 0.19 | 30.0 | Br 87% |
| 134.2 | Ag | 0.0077 | 0.165 | 1.50 | 0.49 | 1.5 | Br 89% |
| 136.2 | Ag | 0.0804 | 0.834 | 9.45 | 0.36 | 9.0 | Br 88% |
| 137.6 | Ag | 0 | 0.345 | 2.42 | 0.75 | 2.3 | Br 90%; stretches Ho–Br |
| 139.6 | Ag | 0.0139 | 0.622 | 4.98 | 0.60 | 4.6 | Br 77%; stretches Ho–Br |
| 142.2 | Ag | 0.360 | 2.44 | 33.3 | 0.28 | 29.5 | Br 89% |
| 143.0 | Ag | 0.127 | 0.249 | 7.48 | 0.11 | 6.6 | Br 71%, Sn 19% |
| 145.1 | Ag | 0.0001 | 0.0958 | 0.675 | 0.74 | 0.6 | Br 72%, Ho 24%; stretches Ho–Br |
| 145.9 | Ag | 0.0345 | 0.373 | 4.16 | 0.37 | 3.5 | Br 76% |
| 147.3 | Ag | 1.03 | 1.29 | 55.6 | 0.08 | 46.4 | Br 85% |
| 151.9 | Ag | 0.379 | 1.61 | 28.4 | 0.21 | 22.4 | Br 86% |
| 154.2 | Ag | 0 | 0.662 | 4.63 | 0.75 | 3.6 | Br 86% |
| 156.4 | Ag | 2.06 | 5.76 | 133 | 0.15 | 100.0 | Br 77%, Gd 16% |
| 160.3 | Ag | 0.180 | 0.518 | 11.7 | 0.15 | 8.5 | Br 62%, Gd 30% |
| 161.5 | Ag | 1.40 | 4.02 | 91.4 | 0.15 | 65.1 | Br 87% |
| 165.8 | Ag | 2.23 | 2.51 | 118 | 0.07 | 80.3 | Br 72%; stretches Ho–Br |
| 166.8 | Ag | 0.0757 | 1.26 | 12.2 | 0.45 | 8.2 | Br 65%, Ho 26%; stretches Ho–Br |
| 170.0 | Ag | 1.24 | 4.82 | 89.8 | 0.19 | 58.6 | Br 62%, Gd 23% |
| 171.4 | Ag | 0.657 | 2.31 | 45.7 | 0.18 | 29.5 | Br 57%, Gd 32% |
| 173.8 | Ag | 0.0007 | 0.710 | 5.00 | 0.74 | 3.1 | Br 60%, Gd 22% |
| 176.0 | Ag | 0.356 | 0.897 | 22.3 | 0.14 | 13.8 | Br 69%, Ho 25%; stretches Ho–Br |
| 181.4 | Ag | 0.0103 | 0.199 | 1.86 | 0.47 | 1.1 | Br 84% |
| 185.0 | Ag | 0.0016 | 0.157 | 1.17 | 0.67 | 0.7 | Br 87%; stretches Ho–Br |
| 191.7 | Ag | 0.657 | 0.116 | 30.4 | 0.01 | 16.3 | Br 69%, Ho 26%; stretches Ho–Br |
| 208.7 | Ag | 0.0036 | 0.197 | 1.54 | 0.62 | 0.7 | Sc 65%, Br 30%; stretches Sc–Br |
| 231.0 | Ag | 0 | 0.0985 | 0.690 | 0.75 | 0.3 | Sc 70%, Br 22%; stretches Sc–Br |
| 246.6 | Ag | 0.143 | 0.144 | 7.46 | 0.06 | 2.7 | Sc 73%, Br 22%; stretches Sc–Br |
| 253.1 | Ag | 0.194 | 0.130 | 9.61 | 0.04 | 3.3 | Sc 74%, Br 21%; stretches Sc–Br |
| 264.2 | Ag | 0.193 | 0.544 | 12.5 | 0.15 | 4.0 | Sc 77%, Br 20%; stretches Sc–Br |
| 273.6 | Ag | 0.0476 | 0.0769 | 2.68 | 0.09 | 0.8 | Sc 82%, Br 16%; stretches Sc–Br |

The Raman tensors are static ones, which hold for a laser well below the crystal's electronic transitions. On its k-mesh, r²SCAN+rVV10+U gives a gap of 2.00 eV and a smallest direct gap of 2.11 eV. The HSE06 run for the field gives a gap of 2.79 eV on its own mesh. The laser's 2.33 eV lies within the range of these gaps, so the light may be absorbed, and the scattering may be resonant or nearly so.

These gaps are only a guide to where absorption starts, since semilocal functionals tend to make gaps too small, a k-mesh can miss the band edges, and excitons are left out. The modes' frequencies and symmetries don't depend on the laser, but the strengths are those of scattering far from resonance, and a spectrum measured with this laser may have different ones.

A band gap doesn't give the energies of any transitions within the f shell of Gd, which can lie below it. One near the laser's energy could change the lines' strengths. The 4f levels of Ho are in the core, so the gaps and the tensors leave out their transitions. Any that lie near or below the laser's energy could add resonance, luminescence or electronic Raman lines to a measured spectrum.

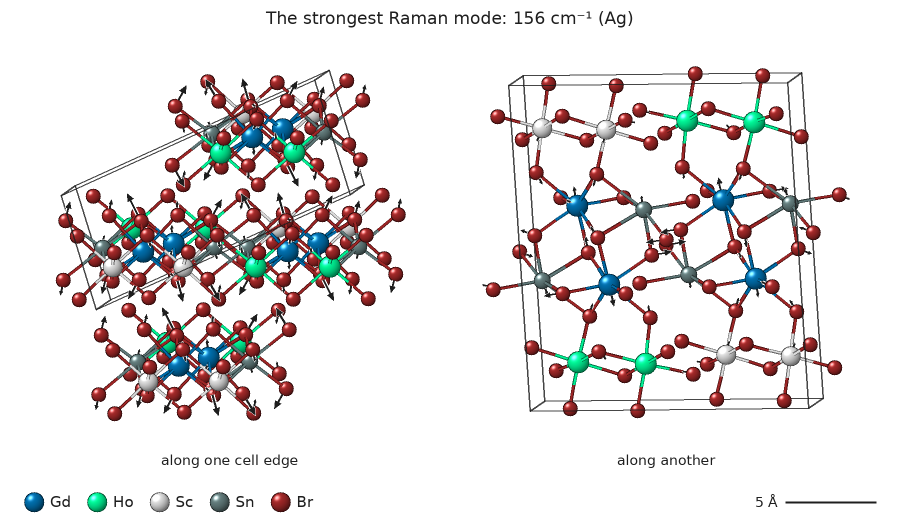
The strongest Raman mode of ordering F1-1 (P-1), at 156 cm⁻¹ (Ag). Its kinetic energy and motion: Br 77%, Gd 16%. The arrows give the atoms' displacements, much enlarged and seen along two edges of the cell. Those under 15% of the largest are left out.

With each line a Lorentzian of 6 cm⁻¹, an assumed width, the spectrum's peaks are as follows, in % of the tallest.

| cm⁻¹ | Height |
| --- | --- |
| 29 | 30.3 |
| 43 | 36.4 |
| 58 | 41.0 |
| 76 | 100.0 |
| 82 | 60.9 |
| 101 | 45.9 |
| 113 | 33.6 |
| 122 | 27.3 |
| 128 | 26.6 |
| 133 | 32.4 |
| 147 | 44.4 |
| 157 | 74.8 |
| 162 | 71.3 |
| 166 | 76.0 |
| 192 | 11.3 |
| 231 | 0.9 |
| 247 | 2.2 |
| 253 | 2.4 |
| 264 | 2.5 |
| 273 | 0.9 |

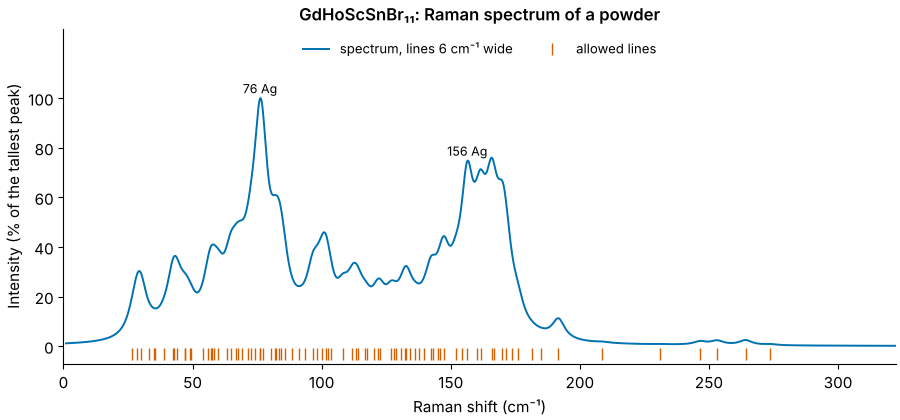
The Stokes Raman spectrum of a powder of ordering F1-1 (P-1), for a laser at 532 nm and 300 K, with resonance left out, with an assumed width of 6 cm⁻¹. The ticks mark every real line that symmetry allows.

#### Error bars

Strong modes were repeated from a mesh of 3×2×2, which returned:

| cm⁻¹ | Symmetry | Q | At +Q | At −Q |
| --- | --- | --- | --- | --- |
| 156.4 | Ag | 0.8496 | 3.600742 4.316988 4.160096 0.032107 -0.094489 0.234510 | 3.568239 4.307599 4.151317 0.032952 -0.093623 0.244331 |
| 77.3 | Ag | 1.2011 | 3.587478 4.315019 4.146908 0.034839 -0.091070 0.239955 | 3.581176 4.309036 4.164396 0.030176 -0.096884 0.238885 |

For the mode at 156 cm⁻¹ (Ag), the tensor above, which is averaged over the symmetry, has a summed square of 10.01 Å⁴/amu. Times (8πQ/V)², with V = 1835.12 Å³, that is 0.001355 for the change in ε∞. The repeat gives 0.001417, which differs by 5%, rounded up. For the mode at 77 cm⁻¹ (Ag), the tensor above, which is averaged over the symmetry, has a summed square of 1.717 Å⁴/amu. Times (8πQ/V)², with V = 1835.12 Å³, that is 0.0004647 for the change in ε∞. The repeat gives 0.0004947, which differs by 7%, rounded up. The areas are uncertain by about as much.

The error bars are numerical, and rounded up. They leave out the functional's own error, which is usually the larger, and all effects of temperature.

### The polymorph's average

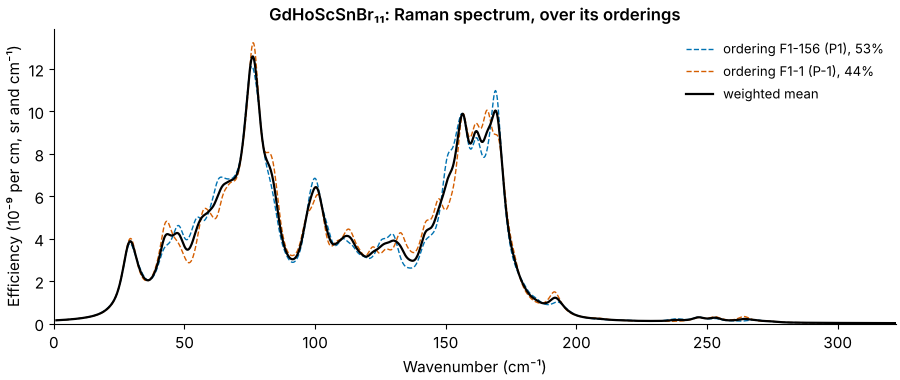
The Raman spectrum of each ordering that was calculated, with the share of the polymorph that it stands for at 300 K, and their mean, weighted by those shares alone. Real disorder would also widen the lines.

```
Our DFT code, HSE06 with spin, ε∞ of a frozen mode: 60 atoms (P1 at rest), 3×1×1 k-points, 500 eV, 5.2 min (median of 366 runs) on one NVIDIA H100 GPU
Our DFT code, HSE06 with spin, ε∞ of a frozen mode, from a finer mesh: 60 atoms (P1 at rest), 3×2×2 k-points, 500 eV, 23.2 min (median of 4 runs) on one NVIDIA H100 GPU
Our DFT code, HSE06 with spin, ε∞ of a frozen mode: 60 atoms (P-1 at rest), 3×1×1 k-points, 500 eV, 5.2 min (median of 180 runs) on one NVIDIA H100 GPU
Our DFT code, HSE06 with spin, ε∞ of a frozen mode, from a finer mesh: 60 atoms (P-1 at rest), 3×2×2 k-points, 500 eV, 23.7 min (median of 4 runs) on one NVIDIA H100 GPU
```

### Limits

The polarisability is the static one. Widths are assumed, and overtones and longitudinal lines are left out.

## The vibrations under pressure: polymorph F1 of GdHoScSnBr11

### Ordering F1-156 (P1)

It stands for 53% of the polymorph at 300 K. Its modes are its own, so what follows isn't averaged with other orderings.

The modes are from r²SCAN+rVV10 with a Hubbard U of 3.78 eV on Gd, in our DFT code. The log of the vibrations tells of the spins, the U and the 4f electrons.

Pressure shortens bonds and usually raises their frequencies, and a mode that falls instead may point to a coming distortion. The elastic constants and the atoms' shifts under strain, from strained cells, gave the cell and the atoms for a small pressure of each sign. Each of those cells then had its force constants calculated as the relaxed one had, by displacements of 0.015 Å in r²SCAN+rVV10 with a Hubbard U of 3.78 eV on Gd, in our DFT code.

### The squeezed cell

Its vectors, as rows in Å, are:

```
 6.6571   0.0149  -0.0122
-1.8868  15.2873   0.0122
-2.5247  -1.3135  17.8375
```

It returned this stress in GPa, positive in tension:

```
-0.2311   0.0015  -0.0006
 0.0015  -0.2274   0.0003
-0.0006   0.0003  -0.2269
```

So its pressure is +0.2284 GPa from the relaxed cell's 0.0001, at a volume -1.20% from it. The largest force left on an atom is 2.4 meV/Å. Its displaced cells returned these forces in eV/Å, with the shifts in Å:

```
at rest
Br1 -0.00160 -0.00030 0.00030
Br2 -0.00113 0.00011 -0.00021
Br3 0.00198 0.00009 -0.00135
Br4 0.00073 -0.00037 0.00033
Br5 0.00106 0.00031 -0.00032
Br6 0.00123 -0.00015 -0.00030
Br7 0.00122 -0.00010 0.00076
Br8 -0.00131 0.00073 -0.00040
Br9 -0.00027 0.00029 0.00048
Br10 -0.00142 0.00038 0.00093
Br11 -0.00144 -0.00013 0.00054
Br12 -0.00145 0.00098 0.00070
Br13 -0.00075 0.00053 -0.00013
Br14 0.00154 -0.00085 -0.00075
Br15 0.00095 0.00002 0.00025
Br16 0.00131 -0.00101 0.00020
Br17 0.00093 -0.00021 0.00040
Br18 0.00083 -0.00024 0.00032
Br19 -0.00175 0.00061 -0.00096
Br20 -0.00052 0.00001 0.00050
Br21 -0.00115 0.00079 0.00032
Br22 -0.00156 0.00162 -0.00035
Br23 -0.00187 -0.00046 0.00113
Br24 -0.00056 0.00048 0.00001
Br25 0.00169 0.00000 -0.00131
Br26 0.00093 -0.00009 0.00008
Br27 0.00140 0.00044 -0.00033
Br28 0.00139 -0.00045 -0.00026
Br29 0.00138 -0.00050 0.00116
Br30 -0.00154 0.00066 -0.00100
Br31 0.00035 -0.00010 -0.00051
Br32 -0.00105 0.00020 0.00071
Br33 -0.00109 -0.00022 0.00057
Br34 -0.00198 0.00044 0.00123
Br35 -0.00080 -0.00006 -0.00038
Br36 0.00168 -0.00113 -0.00131
Br37 0.00056 -0.00042 0.00000
Br38 0.00066 -0.00077 0.00034
Br39 0.00147 -0.00085 0.00013
Br40 0.00117 -0.00070 0.00037
Br41 -0.00154 -0.00001 -0.00082
Br42 -0.00030 -0.00016 0.00013
Br43 -0.00071 0.00064 0.00033
Br44 -0.00145 0.00056 -0.00049
Gd1 0.00004 0.00068 -0.00100
Gd2 0.00011 -0.00040 0.00056
Gd3 0.00037 -0.00118 0.00019
Gd4 -0.00078 0.00051 -0.00176
Ho1 0.00065 -0.00027 0.00180
Ho2 0.00032 -0.00104 0.00164
Ho3 -0.00019 -0.00021 -0.00097
Ho4 0.00035 0.00029 0.00191
Sc1 0.00036 0.00065 -0.00147
Sc2 -0.00022 -0.00107 -0.00125
Sc3 0.00084 -0.00011 0.00226
Sc4 0.00034 0.00106 -0.00147
Sn1 0.00033 -0.00105 -0.00188
Sn2 0.00002 -0.00001 0.00125
Sn3 -0.00010 0.00016 -0.00180
Sn4 0.00031 0.00138 0.00097

Br1 moved by 0.01500 0.00003 -0.00003
Br1 -0.05029 0.00757 0.02000
Br2 -0.00106 0.00006 -0.00009
Br3 0.00207 0.00017 -0.00177
Br4 0.00083 -0.00028 0.00025
Br5 0.00954 0.00021 0.00145
Br6 0.00122 0.00004 -0.00043
Br7 0.00842 0.00281 -0.00125
Br8 -0.00131 0.00071 -0.00043
Br9 0.00148 -0.00024 -0.00230
Br10 -0.00258 0.00051 -0.00217
Br11 -0.00136 -0.00005 0.00038
Br12 -0.00136 0.00506 0.00175
Br13 -0.00145 0.00250 0.00319
Br14 0.00154 -0.00086 -0.00086
Br15 0.00101 -0.00013 0.00022
Br16 0.00122 -0.00081 0.00033
Br17 0.00091 -0.00019 0.00021
Br18 0.00269 -0.00596 -0.00296
Br19 -0.00180 0.00049 -0.00106
Br20 -0.00073 0.00003 0.00053
Br21 -0.00129 0.00079 0.00026
Br22 -0.00155 0.00164 -0.00038
Br23 -0.00194 -0.00048 0.00123
Br24 -0.00142 0.00084 0.00049
Br25 0.00170 0.00001 -0.00137
Br26 0.00093 -0.00009 0.00008
Br27 0.00136 0.00061 -0.00029
Br28 0.00139 -0.00045 -0.00033
Br29 0.00124 -0.00042 0.00130
Br30 -0.00153 0.00076 -0.00112
Br31 0.00034 -0.00009 -0.00045
Br32 -0.00099 0.00026 0.00061
Br33 -0.00109 -0.00014 0.00056
Br34 -0.00218 0.00029 0.00154
Br35 -0.00082 0.00003 -0.00034
Br36 0.00160 -0.00118 -0.00139
Br37 0.00058 -0.00037 -0.00001
Br38 0.00218 -0.00069 -0.00013
Br39 0.00172 -0.00124 0.00167
Br40 0.00113 -0.00051 0.00043
Br41 -0.00154 0.00005 -0.00085
Br42 -0.00036 -0.00004 0.00001
Br43 -0.00077 0.00127 0.00057
Br44 -0.00147 0.00039 -0.00060
Gd1 0.00592 -0.00871 0.00544
Gd2 0.00095 -0.00031 0.00150
Gd3 0.00034 -0.00125 0.00036
Gd4 -0.00076 0.00041 -0.00199
Ho1 0.00021 -0.00006 0.00300
Ho2 0.00030 -0.00087 0.00175
Ho3 -0.00016 -0.00020 -0.00078
Ho4 0.00025 0.00010 0.00213
Sc1 0.00263 0.00069 -0.00223
Sc2 0.01644 -0.00445 -0.02811
Sc3 0.00082 -0.00015 0.00229
Sc4 0.00143 0.00003 -0.00174
Sn1 0.00052 -0.00143 -0.00150
Sn2 0.00001 -0.00009 0.00142
Sn3 0.00450 0.00216 0.00111
Sn4 0.00041 0.00126 0.00089

Br1 moved by -0.01500 -0.00003 0.00003
Br1 0.04718 -0.00818 -0.01986
Br2 -0.00120 0.00015 -0.00033
Br3 0.00189 0.00001 -0.00093
Br4 0.00064 -0.00046 0.00040
Br5 -0.00742 0.00050 -0.00227
Br6 0.00124 -0.00032 -0.00014
Br7 -0.00606 -0.00313 0.00294
Br8 -0.00131 0.00075 -0.00037
Br9 -0.00200 0.00083 0.00323
Br10 -0.00027 0.00027 0.00407
Br11 -0.00153 -0.00020 0.00071
Br12 -0.00155 -0.00310 -0.00035
Br13 -0.00008 -0.00143 -0.00344
Br14 0.00154 -0.00085 -0.00064
Br15 0.00089 0.00018 0.00028
Br16 0.00140 -0.00122 0.00007
Br17 0.00096 -0.00024 0.00060
Br18 -0.00106 0.00554 0.00364
Br19 -0.00170 0.00074 -0.00086
Br20 -0.00031 -0.00001 0.00047
Br21 -0.00101 0.00079 0.00037
Br22 -0.00158 0.00159 -0.00032
Br23 -0.00181 -0.00044 0.00103
Br24 0.00031 0.00014 -0.00049
Br25 0.00168 -0.00002 -0.00125
Br26 0.00092 -0.00008 0.00008
Br27 0.00144 0.00027 -0.00037
Br28 0.00139 -0.00046 -0.00019
Br29 0.00152 -0.00059 0.00102
Br30 -0.00155 0.00055 -0.00088
Br31 0.00037 -0.00011 -0.00056
Br32 -0.00112 0.00014 0.00080
Br33 -0.00110 -0.00030 0.00057
Br34 -0.00177 0.00059 0.00091
Br35 -0.00079 -0.00015 -0.00041
Br36 0.00176 -0.00108 -0.00123
Br37 0.00055 -0.00047 0.00001
Br38 -0.00084 -0.00086 0.00081
Br39 0.00122 -0.00045 -0.00143
Br40 0.00120 -0.00089 0.00031
Br41 -0.00155 -0.00006 -0.00078
Br42 -0.00024 -0.00028 0.00025
Br43 -0.00065 0.00000 0.00008
Br44 -0.00142 0.00073 -0.00037
Gd1 -0.00574 0.01014 -0.00754
Gd2 -0.00074 -0.00050 -0.00038
Gd3 0.00041 -0.00110 0.00003
Gd4 -0.00081 0.00061 -0.00153
Ho1 0.00109 -0.00049 0.00061
Ho2 0.00034 -0.00120 0.00152
Ho3 -0.00021 -0.00020 -0.00117
Ho4 0.00045 0.00047 0.00168
Sc1 -0.00189 0.00061 -0.00070
Sc2 -0.01681 0.00232 0.02629
Sc3 0.00086 -0.00006 0.00222
Sc4 -0.00075 0.00211 -0.00119
Sn1 0.00014 -0.00067 -0.00225
Sn2 0.00002 0.00006 0.00107
Sn3 -0.00481 -0.00198 -0.00488
Sn4 0.00020 0.00150 0.00105

Br1 moved by -0.00184 0.01489 0.00001
Br1 0.01240 -0.04436 -0.00243
Br2 -0.00103 0.00089 0.00000
Br3 0.00203 -0.00012 -0.00172
Br4 0.00061 -0.00068 0.00024
Br5 -0.00198 -0.00132 -0.00193
Br6 0.00078 -0.00084 -0.00243
Br7 0.00227 0.00046 -0.00113
Br8 -0.00129 0.00099 -0.00038
Br9 -0.00013 0.00046 -0.00014
Br10 -0.00098 -0.00140 0.00109
Br11 -0.00154 -0.00056 0.00047
Br12 0.00058 0.00928 0.00209
Br13 -0.00008 0.00047 0.00312
Br14 0.00155 -0.00071 -0.00078
Br15 0.00100 -0.00013 0.00033
Br16 0.00091 0.00093 0.00053
Br17 0.00100 0.00004 -0.00007
Br18 -0.00343 0.00523 0.00612
Br19 -0.00181 0.00045 -0.00098
Br20 -0.00075 0.00024 0.00145
Br21 -0.00046 0.00156 -0.00063
Br22 -0.00151 0.00197 -0.00042
Br23 -0.00187 0.00013 0.00105
Br24 0.00100 0.00350 -0.00490
Br25 0.00171 0.00017 -0.00130
Br26 0.00099 0.00018 0.00011
Br27 0.00145 0.00147 -0.00025
Br28 0.00139 -0.00012 -0.00002
Br29 0.00150 0.00027 0.00131
Br30 -0.00158 0.00044 -0.00108
Br31 0.00030 0.00008 -0.00038
Br32 -0.00088 0.00086 0.00069
Br33 -0.00104 0.00019 0.00060
Br34 -0.00149 0.00074 0.00185
Br35 -0.00068 0.00080 -0.00044
Br36 0.00160 -0.00122 -0.00123
Br37 0.00051 -0.00014 -0.00011
Br38 0.00142 0.00195 0.00053
Br39 0.00186 -0.00167 0.00318
Br40 0.00140 0.00005 0.00034
Br41 -0.00151 0.00017 -0.00085
Br42 0.00010 -0.00010 -0.00060
Br43 -0.00089 0.00143 0.00087
Br44 -0.00143 0.00031 -0.00051
Gd1 -0.00480 0.01741 -0.01096
Gd2 0.00062 0.00126 0.00073
Gd3 0.00024 -0.00207 0.00030
Gd4 -0.00108 -0.00163 -0.00194
Ho1 0.00063 0.00049 0.00216
Ho2 0.00044 -0.00131 0.00112
Ho3 -0.00025 -0.00239 -0.00134
Ho4 0.00029 0.00041 0.00261
Sc1 -0.00039 0.00014 -0.00378
Sc2 -0.00672 0.00781 0.01098
Sc3 0.00084 -0.00078 0.00223
Sc4 -0.00086 -0.00129 -0.00127
Sn1 -0.00008 -0.00347 -0.00128
Sn2 -0.00014 -0.00011 0.00230
Sn3 -0.00118 0.00235 -0.00344
Sn4 0.00040 0.00084 0.00033

Br1 moved by 0.00184 -0.01489 -0.00001
Br1 -0.01538 0.04292 0.00385
Br2 -0.00124 -0.00069 -0.00041
Br3 0.00194 0.00029 -0.00101
Br4 0.00085 -0.00006 0.00041
Br5 0.00409 0.00193 0.00130
Br6 0.00167 0.00054 0.00180
Br7 0.00020 -0.00060 0.00266
Br8 -0.00134 0.00047 -0.00042
Br9 -0.00036 0.00012 0.00101
Br10 -0.00186 0.00217 0.00080
Br11 -0.00134 0.00031 0.00061
Br12 -0.00339 -0.00706 -0.00066
Br13 -0.00142 0.00053 -0.00337
Br14 0.00153 -0.00100 -0.00073
Br15 0.00091 0.00017 0.00017
Br16 0.00171 -0.00293 -0.00012
Br17 0.00086 -0.00047 0.00087
Br18 0.00495 -0.00559 -0.00534
Br19 -0.00169 0.00077 -0.00095
Br20 -0.00028 -0.00022 -0.00046
Br21 -0.00182 0.00003 0.00126
Br22 -0.00162 0.00126 -0.00028
Br23 -0.00188 -0.00104 0.00122
Br24 -0.00214 -0.00256 0.00503
Br25 0.00168 -0.00018 -0.00132
Br26 0.00086 -0.00035 0.00005
Br27 0.00135 -0.00059 -0.00041
Br28 0.00139 -0.00079 -0.00050
Br29 0.00126 -0.00128 0.00101
Br30 -0.00151 0.00088 -0.00092
Br31 0.00040 -0.00028 -0.00063
Br32 -0.00122 -0.00046 0.00072
Br33 -0.00114 -0.00064 0.00053
Br34 -0.00249 0.00011 0.00062
Br35 -0.00093 -0.00092 -0.00031
Br36 0.00175 -0.00104 -0.00141
Br37 0.00062 -0.00071 0.00011
Br38 -0.00008 -0.00355 0.00014
Br39 0.00107 -0.00002 -0.00296
Br40 0.00093 -0.00144 0.00040
Br41 -0.00158 -0.00018 -0.00078
Br42 -0.00070 -0.00022 0.00085
Br43 -0.00052 -0.00016 -0.00022
Br44 -0.00147 0.00081 -0.00047
Gd1 0.00457 -0.01530 0.00811
Gd2 -0.00041 -0.00206 0.00041
Gd3 0.00051 -0.00028 0.00010
Gd4 -0.00048 0.00265 -0.00159
Ho1 0.00066 -0.00104 0.00150
Ho2 0.00020 -0.00075 0.00216
Ho3 -0.00012 0.00199 -0.00061
Ho4 0.00041 0.00015 0.00122
Sc1 0.00112 0.00123 0.00084
Sc2 0.00638 -0.01015 -0.01365
Sc3 0.00084 0.00057 0.00229
Sc4 0.00156 0.00338 -0.00167
Sn1 0.00074 0.00137 -0.00248
Sn2 0.00017 0.00007 0.00021
Sn3 0.00101 -0.00203 -0.00017
Sn4 0.00021 0.00192 0.00162

Br1 moved by -0.00210 -0.00109 0.01481
Br1 0.02525 0.00062 -0.09617
Br2 -0.00110 0.00080 -0.00064
Br3 0.00162 -0.00036 0.00159
Br4 0.00086 -0.00098 0.00116
Br5 0.00155 0.00005 0.00129
Br6 0.00145 -0.00017 0.00204
Br7 -0.00424 -0.00520 0.00194
Br8 -0.00116 0.00088 0.00003
Br9 -0.00497 0.00195 0.01117
Br10 0.00142 0.00193 0.01689
Br11 -0.00167 -0.00062 0.00121
Br12 -0.00173 -0.00216 -0.00404
Br13 0.00254 0.00915 0.00651
Br14 0.00153 -0.00076 0.00060
Br15 0.00122 0.00069 0.00089
Br16 0.00243 -0.00459 -0.00110
Br17 0.00083 -0.00044 0.00056
Br18 -0.00168 0.00727 0.00038
Br19 -0.00143 0.00108 -0.00015
Br20 -0.00091 0.00062 0.00133
Br21 -0.00206 -0.00071 0.00182
Br22 -0.00181 0.00118 -0.00004
Br23 -0.00182 -0.00054 -0.00024
Br24 -0.00231 -0.00792 0.00591
Br25 0.00162 -0.00002 -0.00015
Br26 0.00103 0.00013 0.00040
Br27 0.00159 0.00022 -0.00062
Br28 0.00141 -0.00026 -0.00006
Br29 0.00128 0.00010 0.00046
Br30 -0.00151 0.00012 -0.00005
Br31 0.00023 -0.00010 -0.00014
Br32 -0.00110 0.00015 0.00084
Br33 -0.00119 0.00027 0.00085
Br34 -0.00191 -0.00017 -0.00144
Br35 -0.00096 -0.00111 -0.00058
Br36 0.00172 -0.00076 0.00080
Br37 0.00069 -0.00091 0.00043
Br38 0.00244 0.00253 -0.00023
Br39 0.00196 -0.00083 0.00327
Br40 0.00073 -0.00164 -0.00011
Br41 -0.00140 -0.00030 -0.00031
Br42 -0.00093 -0.00048 0.00138
Br43 -0.00076 0.00205 0.00093
Br44 -0.00139 0.00125 0.00015
Gd1 0.00096 0.00063 0.00757
Gd2 -0.00083 0.00009 -0.00448
Gd3 0.00009 -0.00107 -0.00119
Gd4 -0.00072 0.00092 -0.00035
Ho1 0.00217 -0.00087 -0.00493
Ho2 0.00033 -0.00224 -0.00074
Ho3 0.00057 -0.00152 0.00092
Ho4 0.00083 0.00132 -0.00158
Sc1 -0.00110 -0.00450 0.00326
Sc2 -0.02085 0.00122 0.04403
Sc3 0.00087 0.00017 0.00060
Sc4 0.00195 0.00673 0.00116
Sn1 0.00102 0.00091 -0.00113
Sn2 0.00022 0.00125 -0.00109
Sn3 -0.00304 -0.00502 -0.00010
Sn4 0.00014 -0.00006 -0.00070

Br1 moved by 0.00210 0.00109 -0.01481
Br1 -0.02627 -0.00210 0.09406
Br2 -0.00116 -0.00058 0.00022
Br3 0.00234 0.00054 -0.00428
Br4 0.00060 0.00023 -0.00050
Br5 0.00065 0.00057 -0.00192
Br6 0.00102 -0.00013 -0.00261
Br7 0.00658 0.00496 -0.00045
Br8 -0.00146 0.00058 -0.00083
Br9 0.00437 -0.00134 -0.01004
Br10 -0.00430 -0.00117 -0.01563
Br11 -0.00121 0.00038 -0.00013
Br12 -0.00117 0.00402 0.00543
Br13 -0.00396 -0.00793 -0.00660
Br14 0.00155 -0.00094 -0.00210
Br15 0.00069 -0.00064 -0.00039
Br16 0.00018 0.00261 0.00151
Br17 0.00104 0.00001 0.00025
Br18 0.00331 -0.00769 0.00020
Br19 -0.00207 0.00015 -0.00177
Br20 -0.00013 -0.00060 -0.00034
Br21 -0.00024 0.00229 -0.00118
Br22 -0.00132 0.00205 -0.00066
Br23 -0.00193 -0.00037 0.00249
Br24 0.00117 0.00868 -0.00572
Br25 0.00176 0.00002 -0.00246
Br26 0.00082 -0.00029 -0.00024
Br27 0.00121 0.00066 -0.00004
Br28 0.00137 -0.00064 -0.00045
Br29 0.00148 -0.00111 0.00185
Br30 -0.00158 0.00118 -0.00194
Br31 0.00049 -0.00010 -0.00087
Br32 -0.00101 0.00025 0.00058
Br33 -0.00100 -0.00071 0.00029
Br34 -0.00203 0.00105 0.00388
Br35 -0.00065 0.00099 -0.00018
Br36 0.00163 -0.00150 -0.00341
Br37 0.00044 0.00006 -0.00043
Br38 -0.00112 -0.00406 0.00091
Br39 0.00098 -0.00087 -0.00299
Br40 0.00160 0.00024 0.00085
Br41 -0.00169 0.00028 -0.00132
Br42 0.00034 0.00015 -0.00113
Br43 -0.00066 -0.00076 -0.00026
Br44 -0.00151 -0.00015 -0.00112
Gd1 -0.00113 0.00138 -0.01014
Gd2 0.00107 -0.00088 0.00557
Gd3 0.00065 -0.00129 0.00157
Gd4 -0.00085 0.00009 -0.00316
Ho1 -0.00085 0.00031 0.00848
Ho2 0.00031 0.00015 0.00400
Ho3 -0.00094 0.00108 -0.00287
Ho4 -0.00013 -0.00073 0.00538
Sc1 0.00182 0.00577 -0.00613
Sc2 0.01859 -0.00296 -0.04305
Sc3 0.00081 -0.00038 0.00391
Sc4 -0.00123 -0.00461 -0.00403
Sn1 -0.00038 -0.00301 -0.00263
Sn2 -0.00018 -0.00128 0.00357
Sn3 0.00277 0.00527 -0.00361
Sn4 0.00047 0.00282 0.00260

Br2 moved by 0.01500 0.00003 -0.00003
Br1 -0.00153 -0.00018 0.00036
Br2 -0.07847 0.00456 -0.02365
Br3 0.00202 0.00002 -0.00120
Br4 0.00068 -0.00028 0.00025
Br5 0.00098 0.00063 -0.00013
Br6 0.00122 -0.00013 -0.00009
Br7 0.00125 0.00058 0.00069
Br8 -0.00131 0.00051 -0.00048
Br9 -0.00008 0.00037 -0.00005
Br10 -0.00140 0.00049 0.00107
Br11 -0.00143 -0.00010 0.00058
Br12 -0.00167 0.00215 0.00401
Br13 -0.00097 0.00303 -0.00061
Br14 0.00164 -0.00097 -0.00070
Br15 0.00162 -0.00058 0.00059
Br16 0.00118 -0.00116 0.00043
Br17 0.00091 -0.00029 0.00059
Br18 0.00643 0.00174 0.00101
Br19 -0.00164 0.00052 -0.00102
Br20 0.00959 0.00036 -0.00468
Br21 -0.00112 0.00066 0.00066
Br22 -0.00159 0.00150 -0.00032
Br23 -0.00226 0.00063 -0.00020
Br24 -0.00045 0.00099 -0.00006
Br25 0.00173 0.00003 -0.00091
Br26 0.00218 0.00016 0.00114
Br27 0.00124 0.00022 -0.00030
Br28 0.00137 -0.00046 -0.00022
Br29 0.01315 -0.00495 0.00575
Br30 -0.00150 0.00066 -0.00098
Br31 0.00067 -0.00085 -0.00106
Br32 -0.00117 0.00005 0.00067
Br33 -0.00111 -0.00020 0.00061
Br34 -0.00197 0.00060 0.00113
Br35 -0.00107 0.00142 -0.00075
Br36 0.00169 -0.00107 -0.00121
Br37 0.00064 -0.00021 0.00000
Br38 0.00065 -0.00059 0.00038
Br39 0.00146 -0.00077 0.00026
Br40 0.00185 -0.00114 0.00052
Br41 -0.00142 0.00021 -0.00077
Br42 -0.00032 -0.00007 0.00009
Br43 -0.00068 0.00075 0.00042
Br44 -0.00144 0.00065 -0.00046
Gd1 -0.00022 0.00040 -0.00188
Gd2 0.00008 -0.00051 0.00028
Gd3 0.00038 -0.00097 -0.00010
Gd4 0.01256 -0.02150 0.00596
Ho1 0.00028 0.00040 0.00210
Ho2 -0.00122 0.00022 0.00266
Ho3 0.00019 -0.00069 -0.00061
Ho4 0.00030 -0.00014 0.00189
Sc1 0.03674 0.01660 0.01108
Sc2 -0.00027 -0.00278 -0.00101
Sc3 -0.00003 -0.00075 0.00183
Sc4 0.00074 -0.00038 -0.00096
Sn1 0.00074 -0.00031 -0.00225
Sn2 0.00001 0.00013 0.00090
Sn3 -0.00011 -0.00039 -0.00198
Sn4 0.00025 0.00120 0.00075

Br2 moved by -0.01500 -0.00003 0.00003
Br1 -0.00167 -0.00042 0.00025
Br2 0.07820 -0.00308 0.02426
Br3 0.00195 0.00015 -0.00150
Br4 0.00078 -0.00046 0.00040
Br5 0.00115 -0.00003 -0.00052
Br6 0.00124 -0.00016 -0.00050
Br7 0.00118 -0.00079 0.00084
Br8 -0.00131 0.00096 -0.00032
Br9 -0.00045 0.00021 0.00103
Br10 -0.00143 0.00028 0.00078
Br11 -0.00145 -0.00015 0.00050
Br12 -0.00118 -0.00017 -0.00261
Br13 -0.00052 -0.00199 0.00036
Br14 0.00144 -0.00074 -0.00080
Br15 0.00028 0.00063 -0.00010
Br16 0.00144 -0.00085 -0.00003
Br17 0.00096 -0.00014 0.00021
Br18 -0.00480 -0.00232 -0.00040
Br19 -0.00186 0.00071 -0.00089
Br20 -0.01066 -0.00043 0.00586
Br21 -0.00118 0.00092 -0.00003
Br22 -0.00153 0.00173 -0.00039
Br23 -0.00150 -0.00155 0.00251
Br24 -0.00066 -0.00004 0.00008
Br25 0.00165 -0.00003 -0.00171
Br26 -0.00032 -0.00032 -0.00097
Br27 0.00156 0.00066 -0.00036
Br28 0.00141 -0.00044 -0.00030
Br29 -0.01050 0.00410 -0.00362
Br30 -0.00159 0.00065 -0.00101
Br31 0.00006 0.00064 0.00000
Br32 -0.00093 0.00036 0.00075
Br33 -0.00108 -0.00024 0.00052
Br34 -0.00199 0.00027 0.00133
Br35 -0.00055 -0.00153 -0.00001
Br36 0.00167 -0.00119 -0.00142
Br37 0.00048 -0.00065 0.00000
Br38 0.00067 -0.00095 0.00031
Br39 0.00148 -0.00092 -0.00001
Br40 0.00048 -0.00034 0.00024
Br41 -0.00167 -0.00023 -0.00086
Br42 -0.00027 -0.00025 0.00016
Br43 -0.00074 0.00052 0.00023
Br44 -0.00145 0.00047 -0.00052
Gd1 0.00029 0.00096 -0.00011
Gd2 0.00013 -0.00029 0.00084
Gd3 0.00036 -0.00139 0.00049
Gd4 -0.01397 0.02288 -0.00961
Ho1 0.00102 -0.00094 0.00150
Ho2 0.00186 -0.00231 0.00058
Ho3 -0.00057 0.00029 -0.00135
Ho4 0.00040 0.00073 0.00193
Sc1 -0.03803 -0.01686 -0.01489
Sc2 -0.00017 0.00070 -0.00150
Sc3 0.00168 0.00054 0.00273
Sc4 -0.00003 0.00252 -0.00197
Sn1 -0.00009 -0.00180 -0.00151
Sn2 0.00003 -0.00015 0.00159
Sn3 -0.00008 0.00073 -0.00163
Sn4 0.00036 0.00155 0.00119

Br2 moved by -0.00184 0.01489 0.00001
Br1 -0.00165 0.00048 0.00104
Br2 0.01324 -0.07079 0.01022
Br3 0.00202 0.00036 -0.00176
Br4 0.00073 0.00049 0.00020
Br5 0.00105 0.00122 -0.00004
Br6 0.00125 -0.00011 0.00007
Br7 0.00197 0.00263 0.00074
Br8 -0.00151 -0.00049 -0.00023
Br9 0.00012 0.00053 -0.00030
Br10 -0.00131 0.00084 0.00117
Br11 -0.00139 -0.00005 0.00054
Br12 0.00086 0.00308 0.00778
Br13 0.00271 0.00758 0.00034
Br14 0.00153 -0.00131 -0.00129
Br15 0.00044 0.00100 -0.00165
Br16 0.00119 -0.00210 0.00042
Br17 0.00086 -0.00047 0.00031
Br18 0.00209 0.00592 0.00221
Br19 -0.00180 0.00056 -0.00119
Br20 0.00187 -0.00086 -0.00418
Br21 -0.00111 0.00016 0.00082
Br22 -0.00161 0.00120 -0.00037
Br23 -0.00149 0.00114 -0.00399
Br24 -0.00007 0.00317 -0.00007
Br25 0.00156 -0.00016 -0.00061
Br26 0.00124 -0.00097 0.00096
Br27 0.00144 -0.00042 -0.00071
Br28 0.00140 -0.00050 -0.00057
Br29 -0.00357 -0.00565 -0.00126
Br30 -0.00146 0.00142 -0.00105
Br31 -0.00316 0.00215 0.00525
Br32 -0.00136 -0.00025 0.00016
Br33 -0.00113 -0.00025 0.00057
Br34 -0.00175 0.00106 0.00059
Br35 0.00057 0.00355 -0.00036
Br36 0.00171 -0.00082 -0.00106
Br37 0.00061 0.00018 0.00035
Br38 0.00092 0.00009 0.00007
Br39 0.00152 -0.00058 0.00018
Br40 0.00039 0.00873 -0.00152
Br41 -0.00140 0.00044 -0.00051
Br42 -0.00065 0.00036 0.00111
Br43 -0.00061 0.00110 0.00016
Br44 -0.00141 0.00093 -0.00045
Gd1 -0.00124 0.00002 -0.00375
Gd2 0.00004 -0.00118 0.00038
Gd3 0.00055 -0.00037 0.00045
Gd4 -0.01667 0.03997 -0.01177
Ho1 0.00066 -0.00184 0.00312
Ho2 0.00013 0.00194 0.00450
Ho3 0.00027 -0.00157 0.00152
Ho4 0.00035 -0.00165 0.00103
Sc1 0.00247 0.01129 -0.00151
Sc2 -0.00226 -0.00781 -0.00154
Sc3 0.00203 0.00024 -0.00147
Sc4 -0.00185 -0.00513 -0.00176
Sn1 0.00098 0.00227 -0.00147
Sn2 0.00006 0.00045 0.00109
Sn3 -0.00054 -0.00212 -0.00189
Sn4 0.00018 0.00090 0.00094

Br2 moved by 0.00184 -0.01489 -0.00001
Br1 -0.00155 -0.00106 -0.00044
Br2 -0.01390 0.06833 -0.00957
Br3 0.00195 -0.00019 -0.00096
Br4 0.00073 -0.00123 0.00046
Br5 0.00107 -0.00060 -0.00060
Br6 0.00122 -0.00018 -0.00066
Br7 0.00046 -0.00281 0.00078
Br8 -0.00112 0.00194 -0.00057
Br9 -0.00065 0.00007 0.00127
Br10 -0.00153 -0.00007 0.00068
Br11 -0.00150 -0.00019 0.00054
Br12 -0.00376 -0.00110 -0.00638
Br13 -0.00431 -0.00668 -0.00061
Br14 0.00155 -0.00040 -0.00022
Br15 0.00147 -0.00095 0.00217
Br16 0.00142 0.00009 -0.00002
Br17 0.00101 0.00004 0.00050
Br18 -0.00033 -0.00645 -0.00161
Br19 -0.00170 0.00067 -0.00073
Br20 -0.00285 0.00091 0.00513
Br21 -0.00118 0.00142 -0.00018
Br22 -0.00151 0.00203 -0.00033
Br23 -0.00225 -0.00205 0.00620
Br24 -0.00104 -0.00219 0.00008
Br25 0.00182 0.00015 -0.00200
Br26 0.00060 0.00079 -0.00080
Br27 0.00136 0.00129 0.00004
Br28 0.00138 -0.00040 0.00004
Br29 0.00632 0.00456 0.00358
Br30 -0.00163 -0.00010 -0.00094
Br31 0.00381 -0.00231 -0.00618
Br32 -0.00074 0.00064 0.00125
Br33 -0.00105 -0.00020 0.00056
Br34 -0.00220 -0.00018 0.00185
Br35 -0.00215 -0.00362 -0.00039
Br36 0.00164 -0.00144 -0.00157
Br37 0.00051 -0.00103 -0.00034
Br38 0.00041 -0.00162 0.00061
Br39 0.00142 -0.00111 0.00006
Br40 0.00193 -0.00998 0.00224
Br41 -0.00169 -0.00046 -0.00112
Br42 0.00005 -0.00068 -0.00084
Br43 -0.00081 0.00017 0.00049
Br44 -0.00149 0.00019 -0.00053
Gd1 0.00131 0.00133 0.00173
Gd2 0.00017 0.00037 0.00073
Gd3 0.00019 -0.00198 -0.00006
Gd4 0.01392 -0.03609 0.00738
Ho1 0.00065 0.00126 0.00049
Ho2 0.00050 -0.00399 -0.00117
Ho3 -0.00063 0.00116 -0.00344
Ho4 0.00036 0.00222 0.00277
Sc1 -0.00215 -0.01016 -0.00158
Sc2 0.00184 0.00564 -0.00095
Sc3 -0.00033 -0.00044 0.00595
Sc4 0.00250 0.00720 -0.00118
Sn1 -0.00031 -0.00434 -0.00229
Sn2 -0.00002 -0.00047 0.00141
Sn3 0.00035 0.00242 -0.00170
Sn4 0.00043 0.00185 0.00100

Br2 moved by -0.00210 -0.00109 0.01481
Br1 -0.00149 -0.00015 -0.00015
Br2 -0.01426 0.01156 -0.02666
Br3 0.00199 -0.00007 -0.00088
Br4 0.00068 -0.00054 0.00032
Br5 0.00115 0.00042 -0.00036
Br6 0.00123 -0.00014 0.00007
Br7 0.00109 -0.00041 0.00063
Br8 -0.00116 0.00093 -0.00025
Br9 -0.00011 0.00017 0.00008
Br10 -0.00145 0.00049 0.00114
Br11 -0.00146 -0.00009 0.00065
Br12 0.00191 0.00462 0.00574
Br13 -0.00157 -0.00042 -0.00072
Br14 0.00150 -0.00076 -0.00002
Br15 0.00116 -0.00204 0.00290
Br16 0.00143 -0.00096 0.00011
Br17 0.00095 -0.00025 0.00093
Br18 0.00035 0.00080 0.00109
Br19 -0.00170 0.00035 -0.00077
Br20 -0.00475 -0.00165 0.00338
Br21 -0.00115 0.00079 0.00080
Br22 -0.00161 0.00159 -0.00021
Br23 -0.00142 -0.00303 0.00391
Br24 -0.00066 0.00020 -0.00010
Br25 0.00167 0.00006 -0.00081
Br26 0.00174 0.00078 0.00118
Br27 0.00146 0.00044 -0.00024
Br28 0.00140 -0.00045 0.00011
Br29 0.00488 -0.00147 0.00151
Br30 -0.00152 0.00044 -0.00091
Br31 -0.00053 0.00149 -0.00042
Br32 -0.00102 0.00022 0.00114
Br33 -0.00112 -0.00017 0.00070
Br34 -0.00201 0.00018 0.00101
Br35 -0.00119 -0.00036 -0.00064
Br36 0.00169 -0.00113 -0.00110
Br37 0.00051 -0.00011 0.00006
Br38 0.00065 -0.00099 0.00038
Br39 0.00144 -0.00084 0.00034
Br40 0.00123 -0.00236 0.00106
Br41 -0.00142 0.00018 -0.00074
Br42 -0.00011 -0.00023 -0.00037
Br43 -0.00077 0.00052 0.00066
Br44 -0.00147 0.00055 -0.00041
Gd1 -0.00068 0.00002 -0.00162
Gd2 0.00007 -0.00034 -0.00001
Gd3 0.00028 -0.00116 -0.00080
Gd4 0.00453 -0.01113 0.00449
Ho1 0.00050 0.00094 0.00149
Ho2 0.00062 -0.00147 -0.00066
Ho3 -0.00044 0.00077 -0.00200
Ho4 0.00024 0.00022 0.00198
Sc1 0.00700 0.00300 0.00637
Sc2 0.00006 -0.00040 -0.00022
Sc3 0.00067 -0.00085 0.00141
Sc4 0.00073 0.00177 -0.00065
Sn1 -0.00001 -0.00112 -0.00284
Sn2 -0.00001 0.00002 0.00049
Sn3 -0.00001 0.00024 -0.00199
Sn4 0.00030 0.00134 0.00043

Br2 moved by 0.00210 0.00109 -0.01481
Br1 -0.00171 -0.00044 0.00076
Br2 0.01185 -0.01130 0.02584
Br3 0.00197 0.00024 -0.00183
Br4 0.00078 -0.00020 0.00033
Br5 0.00098 0.00020 -0.00028
Br6 0.00123 -0.00015 -0.00066
Br7 0.00135 0.00022 0.00090
Br8 -0.00146 0.00053 -0.00056
Br9 -0.00041 0.00042 0.00088
Br10 -0.00138 0.00028 0.00072
Br11 -0.00142 -0.00016 0.00044
Br12 -0.00487 -0.00276 -0.00445
Br13 0.00006 0.00148 0.00046
Br14 0.00158 -0.00094 -0.00148
Br15 0.00076 0.00200 -0.00229
Br16 0.00118 -0.00105 0.00030
Br17 0.00091 -0.00018 -0.00012
Br18 0.00136 -0.00127 -0.00045
Br19 -0.00180 0.00087 -0.00114
Br20 0.00364 0.00164 -0.00237
Br21 -0.00114 0.00080 -0.00016
Br22 -0.00151 0.00164 -0.00049
Br23 -0.00234 0.00219 -0.00172
Br24 -0.00045 0.00077 0.00012
Br25 0.00171 -0.00006 -0.00181
Br26 0.00014 -0.00092 -0.00099
Br27 0.00134 0.00044 -0.00041
Br28 0.00137 -0.00046 -0.00063
Br29 -0.00210 0.00047 0.00084
Br30 -0.00157 0.00087 -0.00108
Br31 0.00122 -0.00166 -0.00059
Br32 -0.00108 0.00017 0.00028
Br33 -0.00106 -0.00027 0.00043
Br34 -0.00194 0.00070 0.00145
Br35 -0.00042 0.00025 -0.00012
Br36 0.00167 -0.00113 -0.00153
Br37 0.00062 -0.00073 -0.00006
Br38 0.00068 -0.00054 0.00031
Br39 0.00149 -0.00085 -0.00009
Br40 0.00111 0.00093 -0.00032
Br41 -0.00167 -0.00019 -0.00090
Br42 -0.00049 -0.00009 0.00061
Br43 -0.00065 0.00075 0.00000
Br44 -0.00142 0.00056 -0.00056
Gd1 0.00076 0.00134 -0.00040
Gd2 0.00014 -0.00046 0.00112
Gd3 0.00046 -0.00119 0.00118
Gd4 -0.00607 0.01211 -0.00781
Ho1 0.00079 -0.00147 0.00212
Ho2 0.00002 -0.00060 0.00391
Ho3 0.00008 -0.00119 0.00005
Ho4 0.00046 0.00036 0.00184
Sc1 -0.00609 -0.00163 -0.00909
Sc2 -0.00050 -0.00175 -0.00227
Sc3 0.00100 0.00063 0.00310
Sc4 -0.00003 0.00034 -0.00228
Sn1 0.00067 -0.00098 -0.00092
Sn2 0.00004 -0.00004 0.00200
Sn3 -0.00018 0.00008 -0.00161
Sn4 0.00031 0.00141 0.00150

Br3 moved by 0.01500 0.00003 -0.00003
Br1 -0.00151 -0.00024 -0.00005
Br2 -0.00110 0.00015 -0.00019
Br3 -0.04391 0.00798 0.01762
Br4 0.00029 0.00107 0.00287
Br5 0.00115 0.00033 -0.00046
Br6 0.00015 -0.00012 -0.00306
Br7 0.00117 -0.00024 0.00068
Br8 -0.00135 0.00082 -0.00036
Br9 0.00155 -0.00024 -0.00262
Br10 -0.00143 0.00053 0.00076
Br11 0.00805 -0.00055 0.00313
Br12 -0.00152 0.00096 0.00070
Br13 -0.00063 0.00063 -0.00018
Br14 0.00138 -0.00106 -0.00061
Br15 0.00046 0.00019 0.00079
Br16 0.00129 -0.00115 0.00010
Br17 0.00088 0.00053 0.00070
Br18 0.00085 -0.00013 0.00022
Br19 0.00421 0.00217 -0.00187
Br20 -0.00058 0.00009 0.00050
Br21 -0.00088 0.00040 0.00203
Br22 0.00011 0.00162 -0.00095
Br23 -0.00186 -0.00043 0.00111
Br24 -0.00049 0.00031 0.00000
Br25 0.00162 -0.00001 -0.00123
Br26 0.00093 -0.00004 0.00012
Br27 0.00141 0.00056 -0.00033
Br28 0.00147 -0.00037 -0.00038
Br29 0.00139 -0.00044 0.00114
Br30 -0.00035 -0.00333 -0.00349
Br31 0.00033 -0.00009 -0.00041
Br32 -0.00105 0.00022 0.00063
Br33 -0.00113 -0.00003 0.00059
Br34 -0.00197 0.00042 0.00114
Br35 -0.00080 -0.00007 -0.00036
Br36 0.00180 0.00329 -0.00057
Br37 0.00061 -0.00049 0.00010
Br38 0.00067 -0.00076 0.00032
Br39 0.00131 -0.00091 0.00005
Br40 0.00117 -0.00073 0.00035
Br41 -0.00164 0.00010 -0.00070
Br42 -0.00047 -0.00016 0.00020
Br43 -0.00073 0.00065 0.00007
Br44 -0.00155 0.00073 -0.00036
Gd1 0.00083 0.00081 -0.00023
Gd2 0.00591 -0.00951 0.00762
Gd3 0.00039 -0.00124 0.00049
Gd4 -0.00080 0.00047 -0.00181
Ho1 0.01546 -0.00328 -0.02656
Ho2 0.00111 -0.00166 0.00139
Ho3 -0.00024 -0.00030 -0.00080
Ho4 0.00221 0.00022 0.00111
Sc1 0.00029 0.00045 -0.00141
Sc2 -0.00070 -0.00084 -0.00012
Sc3 0.00085 -0.00014 0.00201
Sc4 0.00032 0.00122 -0.00142
Sn1 0.00041 -0.00127 -0.00202
Sn2 0.00423 0.00177 0.00415
Sn3 -0.00009 0.00016 -0.00163
Sn4 0.00052 0.00095 0.00148

Br3 moved by -0.01500 -0.00003 0.00003
Br1 -0.00169 -0.00035 0.00066
Br2 -0.00116 0.00007 -0.00022
Br3 0.04790 -0.00780 -0.01994
Br4 0.00118 -0.00183 -0.00223
Br5 0.00098 0.00028 -0.00019
Br6 0.00232 -0.00018 0.00241
Br7 0.00127 0.00005 0.00084
Br8 -0.00128 0.00064 -0.00045
Br9 -0.00209 0.00083 0.00363
Br10 -0.00141 0.00024 0.00107
Br11 -0.01090 0.00019 -0.00186
Br12 -0.00137 0.00100 0.00070
Br13 -0.00087 0.00042 -0.00008
Br14 0.00170 -0.00065 -0.00089
Br15 0.00145 -0.00015 -0.00028
Br16 0.00132 -0.00087 0.00030
Br17 0.00098 -0.00096 0.00011
Br18 0.00081 -0.00036 0.00042
Br19 -0.00772 -0.00084 -0.00018
Br20 -0.00046 -0.00007 0.00049
Br21 -0.00141 0.00118 -0.00139
Br22 -0.00325 0.00163 0.00025
Br23 -0.00188 -0.00048 0.00115
Br24 -0.00062 0.00065 0.00002
Br25 0.00176 0.00001 -0.00139
Br26 0.00092 -0.00013 0.00004
Br27 0.00139 0.00032 -0.00033
Br28 0.00131 -0.00053 -0.00013
Br29 0.00137 -0.00056 0.00118
Br30 -0.00272 0.00459 0.00147
Br31 0.00038 -0.00011 -0.00060
Br32 -0.00105 0.00018 0.00079
Br33 -0.00105 -0.00041 0.00054
Br34 -0.00198 0.00045 0.00132
Br35 -0.00081 -0.00004 -0.00039
Br36 0.00157 -0.00555 -0.00207
Br37 0.00052 -0.00035 -0.00010
Br38 0.00066 -0.00077 0.00037
Br39 0.00163 -0.00078 0.00020
Br40 0.00117 -0.00067 0.00039
Br41 -0.00145 -0.00012 -0.00093
Br42 -0.00012 -0.00016 0.00005
Br43 -0.00069 0.00062 0.00058
Br44 -0.00135 0.00040 -0.00061
Gd1 -0.00075 0.00056 -0.00178
Gd2 -0.00581 0.00866 -0.00642
Gd3 0.00036 -0.00112 -0.00011
Gd4 -0.00077 0.00054 -0.00171
Ho1 -0.01427 0.00273 0.02955
Ho2 -0.00047 -0.00043 0.00188
Ho3 -0.00013 -0.00012 -0.00115
Ho4 -0.00151 0.00035 0.00271
Sc1 0.00044 0.00085 -0.00152
Sc2 0.00027 -0.00130 -0.00239
Sc3 0.00083 -0.00008 0.00250
Sc4 0.00037 0.00089 -0.00152
Sn1 0.00025 -0.00083 -0.00173
Sn2 -0.00408 -0.00167 -0.00150
Sn3 -0.00010 0.00015 -0.00197
Sn4 0.00008 0.00180 0.00045

Br3 moved by -0.00184 0.01489 0.00001
Br1 -0.00154 -0.00050 -0.00009
Br2 -0.00120 0.00037 -0.00036
Br3 0.01547 -0.03958 -0.00233
Br4 0.00101 -0.00083 0.00245
Br5 0.00095 -0.00017 -0.00040
Br6 0.00162 -0.00212 -0.00013
Br7 0.00115 -0.00026 0.00073
Br8 -0.00116 0.00156 -0.00043
Br9 -0.00012 0.00042 -0.00011
Br10 -0.00192 -0.00036 -0.00136
Br11 -0.00475 -0.00195 -0.00136
Br12 -0.00154 0.00090 0.00079
Br13 -0.00086 0.00021 -0.00020
Br14 0.00206 -0.00046 -0.00015
Br15 0.00211 0.00207 -0.00325
Br16 0.00133 -0.00128 0.00018
Br17 0.00073 0.00066 0.00102
Br18 0.00078 -0.00047 0.00023
Br19 -0.00168 0.00122 -0.00290
Br20 -0.00019 0.00001 -0.00021
Br21 -0.00072 -0.00010 0.00361
Br22 -0.00108 0.00461 -0.00010
Br23 -0.00186 -0.00027 0.00115
Br24 -0.00054 0.00032 0.00006
Br25 0.00169 0.00058 -0.00137
Br26 0.00107 0.00074 0.00005
Br27 0.00146 0.00089 -0.00029
Br28 0.00159 0.00027 -0.00029
Br29 0.00141 -0.00032 0.00111
Br30 -0.00438 0.00404 0.00339
Br31 0.00029 0.00009 -0.00035
Br32 -0.00105 0.00057 0.00096
Br33 -0.00106 0.00093 0.00066
Br34 -0.00196 0.00057 0.00113
Br35 -0.00076 0.00020 -0.00037
Br36 0.00401 0.00811 -0.00024
Br37 0.00065 0.00041 0.00011
Br38 0.00072 -0.00039 0.00028
Br39 0.00222 0.00001 -0.00091
Br40 0.00121 -0.00045 0.00040
Br41 -0.00137 0.00071 -0.00065
Br42 -0.00055 -0.00002 0.00099
Br43 -0.00064 0.00093 -0.00023
Br44 -0.00181 0.00246 -0.00015
Gd1 0.00057 0.00242 -0.00081
Gd2 -0.00450 0.01636 -0.00910
Gd3 0.00024 -0.00358 -0.00020
Gd4 -0.00080 -0.00025 -0.00181
Ho1 -0.00516 0.00709 0.01374
Ho2 -0.00078 -0.00360 0.00217
Ho3 -0.00033 -0.00118 -0.00083
Ho4 -0.00014 -0.00055 -0.00067
Sc1 0.00035 0.00089 -0.00085
Sc2 -0.00026 -0.00029 -0.00082
Sc3 0.00064 -0.00203 0.00208
Sc4 0.00046 0.00089 -0.00185
Sn1 0.00040 -0.00163 -0.00258
Sn2 -0.00128 0.00243 -0.00063
Sn3 -0.00023 0.00006 -0.00062
Sn4 -0.00003 -0.00136 0.00172

Br3 moved by 0.00184 -0.01489 -0.00001
Br1 -0.00167 -0.00010 0.00072
Br2 -0.00107 -0.00016 -0.00006
Br3 -0.01165 0.04062 -0.00134
Br4 0.00045 0.00013 -0.00180
Br5 0.00117 0.00078 -0.00024
Br6 0.00084 0.00182 -0.00051
Br7 0.00128 0.00008 0.00080
Br8 -0.00147 -0.00010 -0.00037
Br9 -0.00046 0.00019 0.00119
Br10 -0.00090 0.00113 0.00325
Br11 0.00188 0.00171 0.00242
Br12 -0.00135 0.00106 0.00062
Br13 -0.00065 0.00083 -0.00006
Br14 0.00104 -0.00121 -0.00136
Br15 -0.00019 -0.00200 0.00367
Br16 0.00128 -0.00073 0.00023
Br17 0.00113 -0.00108 -0.00021
Br18 0.00088 -0.00002 0.00041
Br19 -0.00186 -0.00004 0.00097
Br20 -0.00084 0.00001 0.00121
Br21 -0.00157 0.00168 -0.00294
Br22 -0.00207 -0.00132 -0.00058
Br23 -0.00189 -0.00064 0.00112
Br24 -0.00057 0.00065 -0.00004
Br25 0.00170 -0.00058 -0.00126
Br26 0.00078 -0.00092 0.00010
Br27 0.00134 -0.00001 -0.00036
Br28 0.00119 -0.00118 -0.00023
Br29 0.00135 -0.00069 0.00121
Br30 0.00138 -0.00280 -0.00548
Br31 0.00042 -0.00028 -0.00066
Br32 -0.00105 -0.00017 0.00046
Br33 -0.00112 -0.00137 0.00047
Br34 -0.00199 0.00031 0.00133
Br35 -0.00085 -0.00032 -0.00038
Br36 -0.00075 -0.01066 -0.00241
Br37 0.00048 -0.00125 -0.00011
Br38 0.00060 -0.00115 0.00041
Br39 0.00070 -0.00171 0.00117
Br40 0.00113 -0.00094 0.00034
Br41 -0.00172 -0.00072 -0.00098
Br42 -0.00005 -0.00030 -0.00073
Br43 -0.00078 0.00034 0.00089
Br44 -0.00109 -0.00136 -0.00083
Gd1 -0.00049 -0.00105 -0.00122
Gd2 0.00502 -0.01793 0.01110
Gd3 0.00050 0.00122 0.00058
Gd4 -0.00077 0.00126 -0.00171
Ho1 0.00636 -0.00746 -0.00995
Ho2 0.00140 0.00155 0.00111
Ho3 -0.00004 0.00077 -0.00112
Ho4 0.00085 0.00107 0.00449
Sc1 0.00038 0.00041 -0.00210
Sc2 -0.00016 -0.00185 -0.00173
Sc3 0.00104 0.00181 0.00245
Sc4 0.00022 0.00121 -0.00110
Sn1 0.00026 -0.00047 -0.00119
Sn2 0.00130 -0.00245 0.00312
Sn3 0.00005 0.00026 -0.00300
Sn4 0.00064 0.00412 0.00022

Br3 moved by -0.00210 -0.00109 0.01481
Br1 -0.00202 -0.00069 0.00322
Br2 -0.00098 -0.00030 0.00027
Br3 0.02514 0.00413 -0.09527
Br4 0.00311 0.00596 0.00479
Br5 0.00083 -0.00019 0.00037
Br6 0.00418 0.00156 0.01638
Br7 0.00157 0.00048 0.00155
Br8 -0.00165 -0.00012 -0.00089
Br9 -0.00556 0.00208 0.01276
Br10 -0.00114 0.00044 0.00342
Br11 -0.00071 -0.00030 0.00211
Br12 -0.00147 0.00131 0.00279
Br13 -0.00070 -0.00014 0.00060
Br14 0.00143 -0.00139 -0.00305
Br15 -0.00028 -0.00596 0.00398
Br16 0.00136 -0.00032 0.00085
Br17 0.00090 0.00111 0.00108
Br18 0.00082 -0.00084 0.00128
Br19 -0.00514 -0.00366 0.00010
Br20 -0.00104 -0.00015 0.00177
Br21 -0.00064 0.00082 0.00337
Br22 0.00007 0.00471 -0.00095
Br23 -0.00188 -0.00046 0.00214
Br24 -0.00026 0.00118 0.00062
Br25 0.00182 -0.00010 -0.00269
Br26 0.00075 -0.00102 -0.00014
Br27 0.00132 0.00089 -0.00003
Br28 0.00132 -0.00056 -0.00009
Br29 0.00151 -0.00086 0.00169
Br30 -0.00342 0.00666 -0.00095
Br31 0.00026 -0.00010 -0.00035
Br32 -0.00104 0.00035 0.00090
Br33 -0.00091 -0.00054 0.00033
Br34 -0.00201 0.00057 0.00265
Br35 -0.00077 0.00015 -0.00011
Br36 0.00126 -0.00400 -0.00576
Br37 0.00058 0.00026 -0.00039
Br38 0.00045 -0.00117 0.00064
Br39 0.00048 -0.00242 0.00178
Br40 0.00134 -0.00049 0.00076
Br41 -0.00167 0.00047 -0.00143
Br42 -0.00065 0.00029 0.00093
Br43 -0.00081 0.00043 0.00058
Br44 -0.00039 -0.00295 -0.00178
Gd1 -0.00098 0.00115 -0.00623
Gd2 0.00200 -0.00315 0.01063
Gd3 0.00106 -0.00230 0.00200
Gd4 -0.00072 0.00081 -0.00322
Ho1 -0.01935 0.00123 0.04612
Ho2 0.00172 0.00442 0.00352
Ho3 -0.00047 -0.00013 -0.00231
Ho4 -0.00092 -0.00449 0.00579
Sc1 0.00085 0.00158 -0.00474
Sc2 0.00180 -0.00182 -0.00814
Sc3 0.00091 0.00024 0.00371
Sc4 0.00034 -0.00019 -0.00370
Sn1 0.00014 -0.00241 -0.00352
Sn2 -0.00277 -0.00490 0.00301
Sn3 0.00002 0.00143 -0.00433
Sn4 0.00101 0.00341 0.00159

Br3 moved by 0.00210 0.00109 -0.01481
Br1 -0.00117 0.00010 -0.00263
Br2 -0.00128 0.00051 -0.00069
Br3 -0.02331 -0.00305 0.09517
Br4 -0.00170 -0.00681 -0.00424
Br5 0.00129 0.00080 -0.00102
Br6 -0.00166 -0.00183 -0.01638
Br7 0.00086 -0.00068 -0.00003
Br8 -0.00097 0.00158 0.00009
Br9 0.00510 -0.00151 -0.01197
Br10 -0.00170 0.00034 -0.00159
Br11 -0.00226 0.00005 -0.00105
Br12 -0.00142 0.00065 -0.00140
Br13 -0.00080 0.00120 -0.00086
Br14 0.00164 -0.00032 0.00156
Br15 0.00221 0.00613 -0.00359
Br16 0.00125 -0.00168 -0.00045
Br17 0.00097 -0.00155 -0.00029
Br18 0.00084 0.00037 -0.00065
Br19 0.00169 0.00492 -0.00198
Br20 0.00001 0.00017 -0.00076
Br21 -0.00165 0.00077 -0.00277
Br22 -0.00320 -0.00149 0.00024
Br23 -0.00187 -0.00045 0.00011
Br24 -0.00085 -0.00023 -0.00060
Br25 0.00156 0.00009 0.00008
Br26 0.00111 0.00085 0.00029
Br27 0.00148 -0.00002 -0.00063
Br28 0.00145 -0.00035 -0.00044
Br29 0.00125 -0.00014 0.00063
Br30 0.00035 -0.00539 -0.00100
Br31 0.00044 -0.00009 -0.00066
Br32 -0.00106 0.00004 0.00051
Br33 -0.00128 0.00009 0.00080
Br34 -0.00194 0.00030 -0.00020
Br35 -0.00084 -0.00027 -0.00064
Br36 0.00211 0.00184 0.00313
Br37 0.00055 -0.00111 0.00040
Br38 0.00087 -0.00037 0.00005
Br39 0.00245 0.00074 -0.00154
Br40 0.00099 -0.00090 -0.00003
Br41 -0.00142 -0.00049 -0.00020
Br42 0.00005 -0.00061 -0.00067
Br43 -0.00061 0.00084 0.00007
Br44 -0.00249 0.00403 0.00079
Gd1 0.00103 0.00021 0.00425
Gd2 -0.00152 0.00166 -0.00891
Gd3 -0.00032 -0.00002 -0.00161
Gd4 -0.00085 0.00019 -0.00030
Ho1 0.02242 -0.00214 -0.04600
Ho2 -0.00110 -0.00651 -0.00030
Ho3 0.00010 -0.00027 0.00038
Ho4 0.00163 0.00509 -0.00203
Sc1 -0.00013 -0.00030 0.00182
Sc2 -0.00226 -0.00031 0.00571
Sc3 0.00077 -0.00046 0.00079
Sc4 0.00035 0.00232 0.00077
Sn1 0.00052 0.00031 -0.00021
Sn2 0.00288 0.00493 -0.00040
Sn3 -0.00021 -0.00110 0.00075
Sn4 -0.00039 -0.00066 0.00036

Br4 moved by 0.01500 0.00003 -0.00003
Br1 -0.00150 -0.00040 0.00044
Br2 -0.00118 0.00010 -0.00027
Br3 0.00153 0.00030 0.00103
Br4 -0.08032 0.00104 -0.02891
Br5 0.00105 0.00023 -0.00029
Br6 0.00127 -0.00021 -0.00005
Br7 0.00125 -0.00023 0.00063
Br8 -0.00133 0.00132 -0.00048
Br9 0.00768 0.00028 -0.00317
Br10 -0.00144 0.00034 0.00106
Br11 -0.00157 -0.00011 0.00076
Br12 -0.00142 0.00092 0.00090
Br13 -0.00004 -0.00006 0.00021
Br14 0.00157 -0.00075 -0.00060
Br15 0.00062 0.00165 -0.00014
Br16 0.00131 -0.00101 0.00024
Br17 0.00094 -0.00013 0.00057
Br18 0.00093 -0.00033 0.00028
Br19 0.00421 0.00361 0.00012
Br20 -0.00031 0.00001 -0.00007
Br21 -0.00115 0.00078 0.00060
Br22 -0.00163 0.00182 -0.00024
Br23 -0.00187 -0.00040 0.00119
Br24 0.00079 0.00084 0.00139
Br25 0.00168 0.00012 -0.00146
Br26 0.00098 0.00038 0.00000
Br27 0.00140 0.00052 -0.00030
Br28 0.00141 -0.00037 -0.00020
Br29 0.00142 -0.00057 0.00117
Br30 0.00802 -0.00202 0.00209
Br31 0.00033 -0.00005 -0.00057
Br32 -0.00106 0.00026 0.00082
Br33 -0.00114 -0.00003 0.00063
Br34 -0.00189 0.00055 0.00149
Br35 -0.00069 0.00004 -0.00045
Br36 0.00089 -0.00058 -0.00292
Br37 0.00013 0.00180 -0.00059
Br38 0.00064 -0.00076 0.00037
Br39 0.00140 -0.00088 0.00015
Br40 0.00126 -0.00054 0.00037
Br41 -0.00077 -0.00127 -0.00046
Br42 0.00115 -0.00251 -0.00194
Br43 -0.00074 0.00065 0.00031
Br44 -0.00161 0.00041 -0.00043
Gd1 0.00000 0.00084 -0.00139
Gd2 0.00055 0.00056 0.00012
Gd3 0.00039 -0.00158 0.00002
Gd4 -0.00081 0.00027 -0.00172
Ho1 0.04135 0.02103 0.01867
Ho2 0.00043 -0.00275 0.00208
Ho3 -0.00027 -0.00038 -0.00120
Ho4 0.01604 -0.02299 0.01247
Sc1 0.00001 0.00146 -0.00127
Sc2 -0.00156 0.00003 -0.00032
Sc3 0.00161 -0.00142 0.00288
Sc4 -0.00075 0.00027 -0.00126
Sn1 0.00031 -0.00113 -0.00212
Sn2 -0.00002 -0.00019 0.00067
Sn3 -0.00008 0.00027 -0.00199
Sn4 0.00056 0.00098 0.00106

Br4 moved by -0.01500 -0.00003 0.00003
Br1 -0.00169 -0.00019 0.00017
Br2 -0.00108 0.00011 -0.00015
Br3 0.00241 -0.00014 -0.00376
Br4 0.07994 -0.00295 0.02843
Br5 0.00108 0.00038 -0.00036
Br6 0.00119 -0.00008 -0.00054
Br7 0.00118 0.00003 0.00089
Br8 -0.00129 0.00015 -0.00033
Br9 -0.00822 0.00040 0.00399
Br10 -0.00140 0.00043 0.00080
Br11 -0.00132 -0.00014 0.00032
Br12 -0.00147 0.00104 0.00050
Br13 -0.00146 0.00110 -0.00045
Br14 0.00151 -0.00094 -0.00090
Br15 0.00128 -0.00160 0.00064
Br16 0.00130 -0.00100 0.00017
Br17 0.00093 -0.00030 0.00023
Br18 0.00073 -0.00015 0.00036
Br19 -0.00767 -0.00230 -0.00202
Br20 -0.00072 0.00001 0.00107
Br21 -0.00115 0.00081 0.00003
Br22 -0.00150 0.00141 -0.00047
Br23 -0.00188 -0.00051 0.00107
Br24 -0.00191 0.00011 -0.00139
Br25 0.00170 -0.00012 -0.00116
Br26 0.00087 -0.00054 0.00015
Br27 0.00140 0.00036 -0.00036
Br28 0.00137 -0.00053 -0.00032
Br29 0.00134 -0.00044 0.00115
Br30 -0.01110 0.00321 -0.00392
Br31 0.00038 -0.00015 -0.00044
Br32 -0.00104 0.00014 0.00060
Br33 -0.00105 -0.00041 0.00050
Br34 -0.00206 0.00033 0.00097
Br35 -0.00091 -0.00015 -0.00030
Br36 0.00246 -0.00166 0.00022
Br37 0.00101 -0.00267 0.00060
Br38 0.00068 -0.00077 0.00031
Br39 0.00153 -0.00081 0.00010
Br40 0.00107 -0.00086 0.00038
Br41 -0.00232 0.00133 -0.00119
Br42 -0.00176 0.00217 0.00222
Br43 -0.00068 0.00062 0.00034
Br44 -0.00129 0.00070 -0.00055
Gd1 0.00008 0.00053 -0.00062
Gd2 -0.00032 -0.00135 0.00099
Gd3 0.00035 -0.00078 0.00037
Gd4 -0.00076 0.00073 -0.00181
Ho1 -0.03808 -0.01998 -0.01408
Ho2 0.00021 0.00063 0.00120
Ho3 -0.00010 -0.00004 -0.00075
Ho4 -0.01546 0.02310 -0.00845
Sc1 0.00072 -0.00017 -0.00165
Sc2 0.00111 -0.00216 -0.00215
Sc3 0.00004 0.00119 0.00163
Sc4 0.00146 0.00184 -0.00171
Sn1 0.00034 -0.00097 -0.00163
Sn2 0.00006 0.00017 0.00181
Sn3 -0.00011 0.00005 -0.00161
Sn4 0.00006 0.00176 0.00089

Br4 moved by -0.00184 0.01489 0.00001
Br1 -0.00152 -0.00058 -0.00032
Br2 -0.00104 0.00098 -0.00030
Br3 0.00349 -0.00026 0.00495
Br4 0.01176 -0.07403 0.01267
Br5 0.00103 -0.00016 -0.00038
Br6 0.00136 -0.00048 0.00011
Br7 0.00093 -0.00144 0.00085
Br8 -0.00075 0.00337 -0.00038
Br9 0.00153 -0.00009 -0.00417
Br10 -0.00148 0.00009 0.00079
Br11 -0.00150 -0.00079 0.00065
Br12 -0.00143 0.00112 0.00019
Br13 -0.00154 0.00227 -0.00273
Br14 0.00165 -0.00004 0.00019
Br15 0.00334 0.00520 0.00063
Br16 0.00139 -0.00082 0.00017
Br17 0.00098 0.00017 0.00052
Br18 0.00075 -0.00021 0.00004
Br19 0.00032 0.00727 0.00092
Br20 -0.00030 0.00025 -0.00007
Br21 -0.00108 0.00079 0.00088
Br22 -0.00153 0.00241 -0.00021
Br23 -0.00189 -0.00022 0.00134
Br24 -0.00034 -0.00051 0.00117
Br25 0.00180 0.00076 -0.00223
Br26 0.00140 0.00232 0.00009
Br27 0.00143 0.00086 -0.00029
Br28 0.00151 -0.00006 -0.00049
Br29 0.00147 0.00039 0.00106
Br30 -0.00512 -0.00393 -0.00282
Br31 -0.00003 0.00042 0.00053
Br32 -0.00098 0.00049 0.00071
Br33 -0.00090 0.00050 0.00037
Br34 -0.00207 0.00051 0.00178
Br35 -0.00078 0.00061 0.00007
Br36 0.00122 -0.00082 -0.00807
Br37 0.00202 0.00438 -0.00027
Br38 0.00059 -0.00091 0.00035
Br39 0.00127 -0.00108 -0.00043
Br40 0.00128 -0.00032 0.00068
Br41 -0.00231 0.00948 -0.00304
Br42 -0.00549 0.00351 0.00706
Br43 -0.00073 0.00065 -0.00032
Br44 -0.00133 0.00005 -0.00077
Gd1 0.00021 0.00108 -0.00080
Gd2 0.00082 0.00369 0.00091
Gd3 0.00003 -0.00331 0.00029
Gd4 -0.00088 -0.00150 -0.00277
Ho1 0.00921 0.01177 0.00408
Ho2 -0.00109 -0.00774 0.00151
Ho3 -0.00040 -0.00066 -0.00097
Ho4 -0.01718 0.03935 -0.01088
Sc1 0.00044 -0.00121 -0.00026
Sc2 -0.00042 0.00172 0.00195
Sc3 -0.00096 -0.00617 0.00189
Sc4 0.00178 0.00180 -0.00546
Sn1 0.00019 -0.00190 -0.00197
Sn2 -0.00073 -0.00048 -0.00037
Sn3 0.00014 0.00100 -0.00132
Sn4 0.00044 0.00050 0.00270

Br4 moved by 0.00184 -0.01489 -0.00001
Br1 -0.00168 -0.00001 0.00094
Br2 -0.00123 -0.00077 -0.00012
Br3 0.00047 0.00041 -0.00767
Br4 -0.01222 0.07619 -0.01338
Br5 0.00110 0.00077 -0.00026
Br6 0.00110 0.00019 -0.00071
Br7 0.00151 0.00126 0.00068
Br8 -0.00187 -0.00192 -0.00042
Br9 -0.00212 0.00066 0.00517
Br10 -0.00135 0.00068 0.00107
Br11 -0.00138 0.00053 0.00043
Br12 -0.00146 0.00083 0.00122
Br13 0.00004 -0.00121 0.00243
Br14 0.00143 -0.00167 -0.00169
Br15 -0.00137 -0.00505 -0.00012
Br16 0.00122 -0.00119 0.00023
Br17 0.00088 -0.00061 0.00028
Br18 0.00090 -0.00028 0.00060
Br19 -0.00391 -0.00601 -0.00282
Br20 -0.00073 -0.00023 0.00106
Br21 -0.00121 0.00080 -0.00025
Br22 -0.00160 0.00081 -0.00049
Br23 -0.00186 -0.00069 0.00092
Br24 -0.00076 0.00149 -0.00116
Br25 0.00158 -0.00076 -0.00038
Br26 0.00045 -0.00250 0.00006
Br27 0.00137 0.00002 -0.00037
Br28 0.00127 -0.00085 -0.00002
Br29 0.00129 -0.00140 0.00126
Br30 0.00205 0.00530 0.00082
Br31 0.00074 -0.00063 -0.00156
Br32 -0.00112 -0.00009 0.00071
Br33 -0.00129 -0.00094 0.00077
Br34 -0.00188 0.00037 0.00068
Br35 -0.00083 -0.00073 -0.00082
Br36 0.00213 -0.00142 0.00549
Br37 -0.00092 -0.00531 0.00027
Br38 0.00073 -0.00062 0.00034
Br39 0.00167 -0.00061 0.00069
Br40 0.00106 -0.00107 0.00006
Br41 -0.00077 -0.00964 0.00143
Br42 0.00500 -0.00391 -0.00692
Br43 -0.00069 0.00062 0.00097
Br44 -0.00157 0.00107 -0.00020
Gd1 -0.00013 0.00029 -0.00121
Gd2 -0.00061 -0.00451 0.00021
Gd3 0.00071 0.00097 0.00008
Gd4 -0.00068 0.00252 -0.00074
Ho1 -0.00743 -0.01218 -0.00029
Ho2 0.00171 0.00569 0.00175
Ho3 0.00003 0.00025 -0.00098
Ho4 0.01930 -0.04170 0.01592
Sc1 0.00028 0.00252 -0.00268
Sc2 -0.00001 -0.00386 -0.00449
Sc3 0.00267 0.00600 0.00263
Sc4 -0.00111 0.00029 0.00255
Sn1 0.00047 -0.00019 -0.00178
Sn2 0.00077 0.00047 0.00287
Sn3 -0.00033 -0.00069 -0.00229
Sn4 0.00017 0.00225 -0.00078

Br4 moved by -0.00210 -0.00109 0.01481
Br1 -0.00169 -0.00035 0.00114
Br2 -0.00120 -0.00010 -0.00021
Br3 0.00448 0.00254 0.00293
Br4 -0.01656 0.01439 -0.03263
Br5 0.00103 0.00039 -0.00014
Br6 0.00131 0.00001 0.00018
Br7 0.00143 0.00009 0.00094
Br8 -0.00144 0.00039 -0.00056
Br9 -0.00307 -0.00103 0.00310
Br10 -0.00140 0.00041 0.00141
Br11 -0.00133 0.00007 0.00053
Br12 -0.00146 0.00090 0.00131
Br13 -0.00034 -0.00204 0.00280
Br14 0.00156 -0.00096 -0.00109
Br15 0.00038 -0.00056 -0.00017
Br16 0.00127 -0.00104 0.00033
Br17 0.00091 -0.00012 0.00074
Br18 0.00087 -0.00052 0.00053
Br19 -0.00182 0.00141 -0.00016
Br20 -0.00036 -0.00014 0.00009
Br21 -0.00113 0.00076 0.00085
Br22 -0.00143 0.00179 -0.00039
Br23 -0.00185 -0.00046 0.00139
Br24 0.00066 0.00171 0.00203
Br25 0.00172 -0.00011 -0.00142
Br26 0.00079 -0.00039 -0.00007
Br27 0.00137 0.00045 -0.00020
Br28 0.00127 -0.00062 0.00004
Br29 0.00142 -0.00078 0.00127
Br30 0.00003 0.00004 -0.00051
Br31 0.00057 -0.00020 -0.00109
Br32 -0.00109 0.00017 0.00093
Br33 -0.00108 -0.00063 0.00058
Br34 -0.00198 0.00060 0.00193
Br35 -0.00091 0.00038 -0.00026
Br36 0.00264 -0.00472 0.00501
Br37 0.00007 -0.00090 -0.00033
Br38 0.00063 -0.00077 0.00047
Br39 0.00153 -0.00101 0.00091
Br40 0.00131 -0.00047 0.00047
Br41 -0.00148 -0.00228 0.00012
Br42 -0.00222 0.00256 0.00093
Br43 -0.00069 0.00057 0.00105
Br44 -0.00142 0.00045 -0.00038
Gd1 -0.00007 0.00077 -0.00211
Gd2 -0.00082 -0.00065 -0.00115
Gd3 0.00056 -0.00098 0.00010
Gd4 -0.00090 0.00045 -0.00169
Ho1 0.00952 0.00358 0.00872
Ho2 0.00059 -0.00032 0.00258
Ho3 -0.00020 -0.00017 -0.00177
Ho4 0.00828 -0.01497 0.01056
Sc1 0.00020 0.00197 -0.00185
Sc2 0.00023 -0.00142 -0.00348
Sc3 0.00138 0.00076 0.00320
Sc4 0.00023 0.00015 -0.00272
Sn1 0.00035 -0.00100 -0.00246
Sn2 -0.00056 -0.00076 0.00064
Sn3 -0.00020 0.00010 -0.00289
Sn4 0.00013 0.00261 -0.00010

Br4 moved by 0.00210 0.00109 -0.01481
Br1 -0.00151 -0.00024 -0.00053
Br2 -0.00106 0.00031 -0.00020
Br3 -0.00047 -0.00229 -0.00554
Br4 0.01813 -0.01491 0.03367
Br5 0.00110 0.00022 -0.00051
Br6 0.00116 -0.00030 -0.00077
Br7 0.00100 -0.00029 0.00058
Br8 -0.00118 0.00107 -0.00024
Br9 0.00260 0.00165 -0.00214
Br10 -0.00143 0.00036 0.00044
Br11 -0.00155 -0.00032 0.00055
Br12 -0.00143 0.00106 0.00008
Br13 -0.00118 0.00319 -0.00316
Br14 0.00152 -0.00075 -0.00042
Br15 0.00153 0.00059 0.00068
Br16 0.00134 -0.00097 0.00007
Br17 0.00095 -0.00031 0.00006
Br18 0.00079 0.00003 0.00010
Br19 -0.00173 -0.00021 -0.00177
Br20 -0.00068 0.00016 0.00092
Br21 -0.00116 0.00082 -0.00023
Br22 -0.00169 0.00145 -0.00032
Br23 -0.00190 -0.00046 0.00087
Br24 -0.00182 -0.00079 -0.00208
Br25 0.00166 0.00011 -0.00120
Br26 0.00107 0.00022 0.00022
Br27 0.00143 0.00043 -0.00046
Br28 0.00151 -0.00028 -0.00056
Br29 0.00134 -0.00022 0.00105
Br30 -0.00315 0.00127 -0.00150
Br31 0.00013 0.00000 0.00009
Br32 -0.00102 0.00023 0.00048
Br33 -0.00110 0.00018 0.00055
Br34 -0.00198 0.00027 0.00052
Br35 -0.00069 -0.00050 -0.00049
Br36 0.00073 0.00234 -0.00747
Br37 0.00107 0.00006 0.00034
Br38 0.00070 -0.00076 0.00021
Br39 0.00141 -0.00068 -0.00066
Br40 0.00102 -0.00093 0.00027
Br41 -0.00161 0.00230 -0.00175
Br42 0.00165 -0.00292 -0.00067
Br43 -0.00073 0.00070 -0.00039
Br44 -0.00148 0.00066 -0.00059
Gd1 0.00015 0.00059 0.00011
Gd2 0.00103 -0.00016 0.00227
Gd3 0.00018 -0.00137 0.00030
Gd4 -0.00066 0.00057 -0.00184
Ho1 -0.00838 -0.00419 -0.00537
Ho2 0.00005 -0.00173 0.00068
Ho3 -0.00017 -0.00023 -0.00017
Ho4 -0.00752 0.01540 -0.00696
Sc1 0.00053 -0.00070 -0.00109
Sc2 -0.00068 -0.00071 0.00099
Sc3 0.00030 -0.00098 0.00131
Sc4 0.00047 0.00198 -0.00022
Sn1 0.00031 -0.00110 -0.00129
Sn2 0.00060 0.00073 0.00186
Sn3 0.00001 0.00022 -0.00071
Sn4 0.00048 0.00015 0.00204

Br5 moved by 0.01500 0.00003 -0.00003
Br1 0.00689 -0.00237 0.00192
Br2 -0.00121 0.00009 -0.00013
Br3 0.00206 -0.00002 -0.00159
Br4 0.00071 -0.00041 0.00028
Br5 -0.08400 0.00029 0.00940
Br6 0.00183 0.00088 -0.00439
Br7 0.00054 0.00074 0.00012
Br8 -0.00133 0.00077 -0.00046
Br9 -0.00015 0.00020 0.00018
Br10 0.00271 -0.00139 0.00198
Br11 -0.00152 -0.00042 0.00036
Br12 0.00168 -0.00040 0.00091
Br13 -0.00091 0.00046 -0.00005
Br14 0.00154 -0.00082 -0.00090
Br15 0.00094 -0.00002 0.00022
Br16 0.00056 0.00131 0.00043
Br17 0.00102 -0.00029 0.00040
Br18 0.00111 0.00059 0.00289
Br19 -0.00178 0.00057 -0.00102
Br20 -0.00042 -0.00003 0.00036
Br21 0.00308 0.00174 -0.00187
Br22 -0.00151 0.00191 -0.00054
Br23 -0.00191 -0.00042 0.00132
Br24 -0.00078 0.00050 0.00007
Br25 0.00170 0.00006 -0.00139
Br26 0.00093 -0.00006 0.00005
Br27 0.00138 0.00068 -0.00029
Br28 0.00135 -0.00032 -0.00027
Br29 0.00146 -0.00074 0.00115
Br30 -0.00156 0.00062 -0.00104
Br31 0.00035 -0.00008 -0.00052
Br32 -0.00113 0.00026 0.00072
Br33 -0.00119 0.00015 0.00047
Br34 -0.00217 0.00002 0.00211
Br35 -0.00085 0.00012 -0.00035
Br36 0.00164 -0.00108 -0.00123
Br37 0.00057 -0.00036 -0.00002
Br38 -0.00146 0.00018 0.00073
Br39 0.00048 0.00023 0.00116
Br40 0.00118 -0.00052 0.00041
Br41 -0.00154 0.00006 -0.00084
Br42 -0.00026 -0.00010 -0.00007
Br43 -0.00076 -0.00109 -0.00087
Br44 -0.00149 0.00051 -0.00057
Gd1 0.04790 0.02147 -0.00614
Gd2 0.00058 0.00079 0.00027
Gd3 0.00045 -0.00150 0.00040
Gd4 -0.00068 0.00040 -0.00196
Ho1 0.00058 -0.00014 0.00218
Ho2 0.00030 -0.00099 0.00188
Ho3 0.00060 -0.00053 -0.00142
Ho4 0.00033 0.00025 0.00206
Sc1 0.00054 0.00092 -0.00124
Sc2 0.00123 -0.00061 -0.00095
Sc3 0.00082 -0.00023 0.00236
Sc4 0.00095 -0.00032 -0.00178
Sn1 0.00011 -0.00171 -0.00203
Sn2 0.00012 -0.00014 0.00176
Sn3 0.01750 -0.01981 -0.00599
Sn4 0.00086 0.00010 0.00137

Br5 moved by -0.01500 -0.00003 0.00003
Br1 -0.01008 0.00166 -0.00109
Br2 -0.00105 0.00013 -0.00028
Br3 0.00190 0.00019 -0.00112
Br4 0.00075 -0.00034 0.00037
Br5 0.08329 -0.00069 -0.00959
Br6 0.00060 -0.00118 0.00379
Br7 0.00188 -0.00092 0.00137
Br8 -0.00129 0.00070 -0.00034
Br9 -0.00039 0.00039 0.00080
Br10 -0.00562 0.00203 -0.00025
Br11 -0.00136 0.00016 0.00072
Br12 -0.00461 0.00245 0.00061
Br13 -0.00059 0.00058 -0.00020
Br14 0.00154 -0.00087 -0.00061
Br15 0.00096 0.00006 0.00028
Br16 0.00204 -0.00331 -0.00003
Br17 0.00085 -0.00013 0.00040
Br18 0.00051 -0.00109 -0.00226
Br19 -0.00172 0.00065 -0.00090
Br20 -0.00062 0.00005 0.00065
Br21 -0.00536 -0.00004 0.00238
Br22 -0.00161 0.00133 -0.00018
Br23 -0.00183 -0.00048 0.00094
Br24 -0.00033 0.00045 -0.00005
Br25 0.00168 -0.00006 -0.00122
Br26 0.00093 -0.00010 0.00010
Br27 0.00142 0.00022 -0.00037
Br28 0.00143 -0.00058 -0.00025
Br29 0.00130 -0.00025 0.00118
Br30 -0.00153 0.00069 -0.00095
Br31 0.00036 -0.00011 -0.00049
Br32 -0.00097 0.00016 0.00070
Br33 -0.00099 -0.00057 0.00067
Br34 -0.00178 0.00089 0.00030
Br35 -0.00075 -0.00023 -0.00041
Br36 0.00171 -0.00119 -0.00139
Br37 0.00056 -0.00049 0.00002
Br38 0.00279 -0.00174 -0.00005
Br39 0.00243 -0.00189 -0.00083
Br40 0.00115 -0.00087 0.00033
Br41 -0.00155 -0.00007 -0.00079
Br42 -0.00034 -0.00022 0.00032
Br43 -0.00066 0.00245 0.00159
Br44 -0.00141 0.00059 -0.00040
Gd1 -0.04492 -0.01855 0.00372
Gd2 -0.00034 -0.00157 0.00085
Gd3 0.00028 -0.00088 -0.00001
Gd4 -0.00089 0.00059 -0.00156
Ho1 0.00072 -0.00040 0.00143
Ho2 0.00034 -0.00108 0.00139
Ho3 -0.00100 0.00008 -0.00051
Ho4 0.00037 0.00033 0.00176
Sc1 0.00022 0.00037 -0.00175
Sc2 -0.00163 -0.00153 -0.00158
Sc3 0.00086 0.00001 0.00215
Sc4 -0.00026 0.00243 -0.00113
Sn1 0.00056 -0.00046 -0.00172
Sn2 -0.00005 0.00012 0.00078
Sn3 -0.01764 0.01953 0.00221
Sn4 -0.00025 0.00264 0.00052

Br5 moved by -0.00184 0.01489 0.00001
Br1 -0.00277 -0.00168 -0.00029
Br2 -0.00080 0.00106 0.00001
Br3 0.00200 -0.00037 -0.00185
Br4 0.00066 -0.00084 0.00037
Br5 0.01135 -0.05789 -0.00368
Br6 0.00409 0.00006 -0.00624
Br7 0.00048 0.00086 -0.00218
Br8 -0.00122 0.00116 -0.00029
Br9 -0.00035 0.00001 0.00068
Br10 -0.00223 -0.00400 0.00095
Br11 -0.00171 -0.00120 0.00060
Br12 -0.00366 0.00460 0.00474
Br13 -0.00070 -0.00034 -0.00001
Br14 0.00158 -0.00033 -0.00085
Br15 0.00098 -0.00002 0.00031
Br16 0.00545 0.00708 -0.00041
Br17 0.00123 0.00061 -0.00035
Br18 0.00314 0.00014 0.00433
Br19 -0.00181 0.00058 -0.00100
Br20 -0.00087 0.00032 0.00167
Br21 -0.00193 0.00485 -0.00442
Br22 -0.00109 0.00299 -0.00051
Br23 -0.00169 0.00071 0.00087
Br24 -0.00079 -0.00052 -0.00001
Br25 0.00177 0.00041 -0.00078
Br26 0.00103 0.00036 0.00015
Br27 0.00167 0.00257 -0.00027
Br28 0.00152 0.00047 0.00045
Br29 0.00157 0.00059 0.00141
Br30 -0.00160 0.00022 -0.00094
Br31 0.00029 0.00011 -0.00027
Br32 -0.00029 0.00220 0.00041
Br33 -0.00075 0.00148 0.00119
Br34 -0.00144 0.00326 -0.00269
Br35 -0.00059 0.00084 -0.00081
Br36 0.00152 -0.00153 -0.00065
Br37 0.00056 -0.00035 0.00003
Br38 0.00190 0.00020 -0.00001
Br39 0.00051 0.00049 0.00544
Br40 0.00133 -0.00005 0.00010
Br41 -0.00143 0.00006 -0.00067
Br42 -0.00007 -0.00022 -0.00049
Br43 -0.00064 0.00951 0.00667
Br44 -0.00149 -0.00048 -0.00029
Gd1 0.00551 0.00785 0.00045
Gd2 0.00070 0.00394 0.00021
Gd3 -0.00024 -0.00405 0.00007
Gd4 -0.00130 -0.00194 -0.00185
Ho1 0.00067 0.00046 0.00191
Ho2 0.00040 -0.00172 0.00110
Ho3 -0.00258 -0.00525 0.00015
Ho4 0.00040 0.00080 0.00166
Sc1 -0.00021 -0.00053 -0.00431
Sc2 -0.00025 0.00263 -0.00153
Sc3 0.00085 -0.00080 0.00160
Sc4 -0.00043 0.00187 0.00160
Sn1 -0.00236 -0.00650 -0.00109
Sn2 -0.00093 -0.00068 0.00384
Sn3 -0.01463 0.02485 -0.00104
Sn4 -0.00038 0.00111 -0.00318

Br5 moved by 0.00184 -0.01489 -0.00001
Br1 -0.00041 0.00111 0.00089
Br2 -0.00147 -0.00085 -0.00043
Br3 0.00196 0.00055 -0.00085
Br4 0.00080 0.00010 0.00028
Br5 -0.01043 0.06039 0.00349
Br6 -0.00163 -0.00037 0.00567
Br7 0.00195 -0.00106 0.00378
Br8 -0.00141 0.00029 -0.00051
Br9 -0.00018 0.00058 0.00028
Br10 -0.00057 0.00482 0.00091
Br11 -0.00117 0.00095 0.00048
Br12 0.00067 -0.00257 -0.00328
Br13 -0.00080 0.00139 -0.00025
Br14 0.00150 -0.00138 -0.00065
Br15 0.00092 0.00007 0.00019
Br16 -0.00272 -0.00890 0.00080
Br17 0.00063 -0.00105 0.00115
Br18 -0.00149 -0.00065 -0.00368
Br19 -0.00169 0.00065 -0.00092
Br20 -0.00016 -0.00030 -0.00068
Br21 -0.00045 -0.00324 0.00502
Br22 -0.00204 0.00023 -0.00020
Br23 -0.00206 -0.00163 0.00140
Br24 -0.00032 0.00151 0.00002
Br25 0.00161 -0.00042 -0.00184
Br26 0.00082 -0.00053 0.00000
Br27 0.00113 -0.00170 -0.00039
Br28 0.00126 -0.00138 -0.00098
Br29 0.00118 -0.00161 0.00092
Br30 -0.00148 0.00110 -0.00105
Br31 0.00042 -0.00031 -0.00074
Br32 -0.00181 -0.00180 0.00100
Br33 -0.00144 -0.00193 -0.00006
Br34 -0.00252 -0.00240 0.00519
Br35 -0.00102 -0.00096 0.00007
Br36 0.00183 -0.00073 -0.00198
Br37 0.00056 -0.00050 -0.00003
Br38 -0.00057 -0.00176 0.00070
Br39 0.00243 -0.00221 -0.00529
Br40 0.00101 -0.00135 0.00064
Br41 -0.00166 -0.00008 -0.00097
Br42 -0.00053 -0.00010 0.00075
Br43 -0.00077 -0.00836 -0.00610
Br44 -0.00140 0.00160 -0.00068
Gd1 -0.00529 -0.00649 -0.00252
Gd2 -0.00049 -0.00478 0.00088
Gd3 0.00098 0.00172 0.00033
Gd4 -0.00027 0.00296 -0.00168
Ho1 0.00063 -0.00101 0.00170
Ho2 0.00024 -0.00034 0.00217
Ho3 0.00223 0.00487 -0.00212
Ho4 0.00030 -0.00023 0.00216
Sc1 0.00095 0.00186 0.00138
Sc2 -0.00019 -0.00478 -0.00092
Sc3 0.00083 0.00059 0.00292
Sc4 0.00113 0.00021 -0.00457
Sn1 0.00299 0.00443 -0.00266
Sn2 0.00097 0.00068 -0.00136
Sn3 0.01547 -0.02652 -0.00294
Sn4 0.00101 0.00162 0.00516

Br5 moved by -0.00210 -0.00109 0.01481
Br1 -0.00095 -0.00128 0.00188
Br2 -0.00095 0.00034 -0.00022
Br3 0.00184 0.00004 -0.00061
Br4 0.00078 -0.00039 0.00051
Br5 0.02199 0.00209 -0.03126
Br6 -0.00369 -0.00402 0.00796
Br7 0.00211 -0.00387 0.00476
Br8 -0.00128 0.00074 -0.00025
Br9 -0.00060 0.00039 0.00140
Br10 -0.00239 0.00207 0.00145
Br11 -0.00158 0.00004 0.00065
Br12 -0.00314 0.00209 0.00004
Br13 -0.00049 0.00067 -0.00015
Br14 0.00151 -0.00093 -0.00036
Br15 0.00098 0.00001 0.00040
Br16 0.00151 -0.00179 -0.00013
Br17 0.00091 -0.00029 0.00013
Br18 0.00398 0.00266 0.00510
Br19 -0.00170 0.00059 -0.00075
Br20 -0.00071 0.00025 0.00130
Br21 -0.00042 -0.00037 0.00099
Br22 -0.00207 0.00097 -0.00036
Br23 -0.00186 -0.00045 0.00086
Br24 -0.00047 0.00018 0.00005
Br25 0.00168 -0.00001 -0.00102
Br26 0.00096 -0.00006 0.00020
Br27 0.00142 0.00033 -0.00044
Br28 0.00143 -0.00047 -0.00047
Br29 0.00136 -0.00018 0.00110
Br30 -0.00152 0.00065 -0.00080
Br31 0.00025 -0.00006 -0.00021
Br32 -0.00104 0.00015 0.00050
Br33 -0.00121 0.00023 0.00063
Br34 -0.00188 0.00070 0.00024
Br35 -0.00074 -0.00032 -0.00036
Br36 0.00166 -0.00101 -0.00079
Br37 0.00059 -0.00046 0.00010
Br38 0.00139 -0.00095 0.00034
Br39 0.00009 0.00353 0.00385
Br40 0.00109 -0.00089 0.00031
Br41 -0.00151 -0.00003 -0.00067
Br42 -0.00052 -0.00024 0.00079
Br43 -0.00058 0.00040 0.00006
Br44 -0.00149 0.00073 -0.00040
Gd1 -0.01315 -0.00563 0.00418
Gd2 0.00050 -0.00131 -0.00042
Gd3 0.00013 -0.00084 0.00023
Gd4 -0.00083 0.00039 -0.00169
Ho1 0.00090 -0.00035 0.00055
Ho2 0.00049 -0.00113 0.00065
Ho3 -0.00027 -0.00005 -0.00045
Ho4 0.00054 0.00025 0.00096
Sc1 -0.00099 -0.00047 -0.00142
Sc2 -0.00069 -0.00088 -0.00262
Sc3 0.00088 -0.00010 0.00169
Sc4 -0.00018 0.00284 -0.00117
Sn1 0.00040 -0.00088 -0.00124
Sn2 0.00161 0.00103 0.00111
Sn3 -0.00469 0.00501 0.00240
Sn4 0.00060 0.00031 0.00087

Br5 moved by 0.00210 0.00109 -0.01481
Br1 -0.00229 0.00067 -0.00128
Br2 -0.00131 -0.00012 -0.00019
Br3 0.00213 0.00013 -0.00209
Br4 0.00069 -0.00036 0.00014
Br5 -0.01994 -0.00162 0.03046
Br6 0.00631 0.00389 -0.00881
Br7 0.00035 0.00354 -0.00309
Br8 -0.00135 0.00072 -0.00055
Br9 0.00007 0.00020 -0.00042
Br10 -0.00040 -0.00132 0.00038
Br11 -0.00130 -0.00029 0.00044
Br12 0.00022 -0.00010 0.00137
Br13 -0.00101 0.00038 -0.00011
Br14 0.00157 -0.00077 -0.00114
Br15 0.00092 0.00004 0.00010
Br16 0.00110 -0.00024 0.00053
Br17 0.00096 -0.00014 0.00068
Br18 -0.00224 -0.00306 -0.00434
Br19 -0.00180 0.00063 -0.00117
Br20 -0.00032 -0.00023 -0.00029
Br21 -0.00191 0.00195 -0.00033
Br22 -0.00104 0.00227 -0.00035
Br23 -0.00189 -0.00046 0.00139
Br24 -0.00064 0.00078 -0.00003
Br25 0.00171 0.00000 -0.00159
Br26 0.00089 -0.00011 -0.00005
Br27 0.00138 0.00055 -0.00022
Br28 0.00135 -0.00043 -0.00005
Br29 0.00140 -0.00082 0.00122
Br30 -0.00157 0.00066 -0.00119
Br31 0.00046 -0.00014 -0.00080
Br32 -0.00107 0.00025 0.00092
Br33 -0.00097 -0.00067 0.00050
Br34 -0.00207 0.00018 0.00219
Br35 -0.00087 0.00020 -0.00039
Br36 0.00169 -0.00126 -0.00183
Br37 0.00054 -0.00039 -0.00010
Br38 -0.00006 -0.00059 0.00035
Br39 0.00285 -0.00534 -0.00373
Br40 0.00124 -0.00051 0.00043
Br41 -0.00158 0.00001 -0.00096
Br42 -0.00007 -0.00008 -0.00053
Br43 -0.00084 0.00091 0.00063
Br44 -0.00141 0.00038 -0.00057
Gd1 0.01325 0.00701 -0.00602
Gd2 -0.00028 0.00051 0.00151
Gd3 0.00061 -0.00152 0.00015
Gd4 -0.00074 0.00061 -0.00182
Ho1 0.00040 -0.00020 0.00305
Ho2 0.00015 -0.00094 0.00261
Ho3 -0.00011 -0.00037 -0.00148
Ho4 0.00017 0.00032 0.00285
Sc1 0.00170 0.00175 -0.00152
Sc2 0.00024 -0.00126 0.00012
Sc3 0.00080 -0.00011 0.00282
Sc4 0.00085 -0.00069 -0.00175
Sn1 0.00026 -0.00122 -0.00250
Sn2 -0.00160 -0.00107 0.00137
Sn3 0.00440 -0.00460 -0.00589
Sn4 0.00000 0.00245 0.00104

Br6 moved by 0.01500 0.00003 -0.00003
Br1 -0.00160 -0.00074 0.00048
Br2 -0.00114 0.00012 -0.00021
Br3 0.00091 0.00034 0.00148
Br4 0.00077 -0.00024 0.00042
Br5 0.00169 0.00327 -0.00509
Br6 -0.05608 0.01135 0.00495
Br7 0.00112 0.00006 0.00061
Br8 -0.00132 0.00086 -0.00050
Br9 -0.00039 0.00030 0.00071
Br10 0.00271 -0.00817 0.00465
Br11 0.00242 -0.00065 -0.00006
Br12 -0.00127 0.00120 0.00091
Br13 -0.00078 0.00045 -0.00013
Br14 0.00164 0.00007 -0.00164
Br15 0.00086 -0.00027 0.00025
Br16 0.00045 -0.00216 -0.00117
Br17 0.00062 -0.00049 0.00089
Br18 0.00072 -0.00030 0.00036
Br19 -0.00199 0.00037 -0.00124
Br20 -0.00042 -0.00003 0.00023
Br21 0.01239 0.00373 0.00190
Br22 0.00349 0.00461 -0.00006
Br23 -0.00187 -0.00046 0.00115
Br24 -0.00058 0.00049 0.00002
Br25 0.00176 0.00020 -0.00135
Br26 0.00095 0.00005 -0.00002
Br27 0.00137 0.00057 -0.00028
Br28 0.00132 -0.00031 -0.00010
Br29 0.00132 -0.00052 0.00108
Br30 -0.00160 0.00080 -0.00099
Br31 0.00041 -0.00009 -0.00065
Br32 -0.00117 0.00032 0.00100
Br33 -0.00117 0.00056 0.00063
Br34 -0.00196 0.00055 0.00118
Br35 -0.00082 0.00002 -0.00041
Br36 0.00141 -0.00119 -0.00154
Br37 0.00057 -0.00031 -0.00003
Br38 0.00069 -0.00079 0.00031
Br39 0.00142 0.00295 0.00010
Br40 0.00118 -0.00065 0.00036
Br41 -0.00151 0.00010 -0.00083
Br42 -0.00028 -0.00014 0.00006
Br43 -0.00079 0.00092 0.00043
Br44 -0.00135 0.00059 -0.00030
Gd1 0.00991 -0.00090 0.01096
Gd2 0.00956 -0.01587 -0.00937
Gd3 0.00105 -0.00271 -0.00040
Gd4 -0.00078 0.00048 -0.00163
Ho1 0.00142 0.00000 0.00097
Ho2 0.00023 -0.00083 0.00262
Ho3 -0.00023 -0.00044 -0.00107
Ho4 0.00030 0.00003 0.00202
Sc1 0.00047 0.00072 -0.00141
Sc2 0.00001 -0.00101 -0.00130
Sc3 0.00078 -0.00044 0.00241
Sc4 0.00038 0.00084 -0.00137
Sn1 0.00133 -0.00092 -0.00238
Sn2 0.00933 0.00429 -0.00641
Sn3 0.00123 -0.00084 -0.00158
Sn4 0.00091 0.00026 0.00035

Br6 moved by -0.01500 -0.00003 0.00003
Br1 -0.00159 0.00015 0.00012
Br2 -0.00112 0.00009 -0.00021
Br3 0.00306 -0.00017 -0.00411
Br4 0.00069 -0.00050 0.00024
Br5 0.00047 -0.00268 0.00448
Br6 0.05802 -0.01190 -0.00565
Br7 0.00131 -0.00025 0.00091
Br8 -0.00130 0.00060 -0.00031
Br9 -0.00015 0.00028 0.00025
Br10 -0.00550 0.00880 -0.00274
Br11 -0.00533 0.00034 0.00105
Br12 -0.00163 0.00074 0.00048
Br13 -0.00073 0.00060 -0.00013
Br14 0.00144 -0.00177 0.00012
Br15 0.00105 0.00032 0.00024
Br16 0.00218 0.00012 0.00154
Br17 0.00124 0.00005 -0.00009
Br18 0.00094 -0.00018 0.00028
Br19 -0.00151 0.00086 -0.00068
Br20 -0.00061 0.00005 0.00076
Br21 -0.01458 -0.00193 -0.00104
Br22 -0.00661 -0.00133 -0.00065
Br23 -0.00188 -0.00045 0.00111
Br24 -0.00053 0.00048 -0.00001
Br25 0.00162 -0.00020 -0.00127
Br26 0.00090 -0.00022 0.00017
Br27 0.00143 0.00032 -0.00038
Br28 0.00146 -0.00059 -0.00042
Br29 0.00144 -0.00048 0.00124
Br30 -0.00149 0.00051 -0.00100
Br31 0.00030 -0.00011 -0.00036
Br32 -0.00093 0.00008 0.00042
Br33 -0.00101 -0.00099 0.00050
Br34 -0.00200 0.00033 0.00127
Br35 -0.00079 -0.00013 -0.00034
Br36 0.00195 -0.00107 -0.00108
Br37 0.00055 -0.00054 0.00004
Br38 0.00064 -0.00074 0.00037
Br39 0.00153 -0.00466 0.00015
Br40 0.00115 -0.00075 0.00038
Br41 -0.00157 -0.00011 -0.00080
Br42 -0.00032 -0.00019 0.00019
Br43 -0.00063 0.00035 0.00022
Br44 -0.00156 0.00057 -0.00068
Gd1 -0.00980 0.00228 -0.01259
Gd2 -0.00947 0.01494 0.01038
Gd3 -0.00030 0.00034 0.00077
Gd4 -0.00079 0.00053 -0.00189
Ho1 -0.00011 -0.00054 0.00264
Ho2 0.00041 -0.00124 0.00066
Ho3 -0.00014 0.00002 -0.00088
Ho4 0.00041 0.00054 0.00179
Sc1 0.00025 0.00058 -0.00152
Sc2 -0.00046 -0.00113 -0.00119
Sc3 0.00090 0.00022 0.00210
Sc4 0.00031 0.00127 -0.00157
Sn1 -0.00067 -0.00119 -0.00138
Sn2 -0.00885 -0.00395 0.00851
Sn3 -0.00144 0.00115 -0.00201
Sn4 -0.00031 0.00248 0.00159

Br6 moved by -0.00184 0.01489 0.00001
Br1 -0.00142 -0.00090 0.00023
Br2 -0.00112 0.00014 -0.00020
Br3 0.00215 -0.00190 -0.00011
Br4 0.00066 -0.00073 0.00043
Br5 0.00200 0.00031 -0.00354
Br6 0.01947 -0.06010 -0.00991
Br7 0.00114 -0.00011 0.00063
Br8 -0.00135 0.00122 -0.00060
Br9 -0.00025 0.00016 0.00040
Br10 -0.01029 0.01028 -0.00632
Br11 -0.00365 -0.00481 0.00174
Br12 -0.00174 0.00064 0.00078
Br13 -0.00081 0.00019 -0.00013
Br14 0.00148 0.00004 -0.00191
Br15 0.00085 -0.00038 0.00025
Br16 0.00207 0.00260 0.00670
Br17 0.00171 0.00010 0.00015
Br18 0.00079 -0.00062 0.00033
Br19 -0.00203 0.00024 -0.00136
Br20 -0.00043 -0.00004 0.00026
Br21 -0.00008 0.00119 0.00287
Br22 0.00232 0.00840 -0.00126
Br23 -0.00186 -0.00010 0.00133
Br24 -0.00057 0.00042 0.00001
Br25 0.00175 0.00065 -0.00133
Br26 0.00101 0.00032 -0.00002
Br27 0.00154 0.00138 -0.00027
Br28 0.00153 0.00077 -0.00015
Br29 0.00158 -0.00041 0.00140
Br30 -0.00149 0.00028 -0.00063
Br31 0.00031 0.00004 -0.00036
Br32 -0.00092 0.00106 0.00108
Br33 -0.00104 0.00170 0.00067
Br34 -0.00196 0.00072 0.00095
Br35 -0.00075 0.00026 -0.00039
Br36 0.00254 -0.00030 0.00044
Br37 0.00064 0.00002 0.00008
Br38 0.00073 0.00035 0.00020
Br39 0.00302 0.00613 -0.00084
Br40 0.00121 -0.00040 0.00036
Br41 -0.00136 0.00042 -0.00067
Br42 -0.00042 -0.00009 0.00044
Br43 -0.00051 0.00118 -0.00012
Br44 -0.00303 0.00514 -0.00123
Gd1 -0.00299 0.01014 -0.00705
Gd2 -0.00788 0.02532 0.01712
Gd3 0.00087 -0.00553 -0.00013
Gd4 -0.00088 -0.00012 -0.00214
Ho1 0.00110 0.00099 0.00154
Ho2 0.00018 -0.00103 0.00310
Ho3 -0.00032 -0.00240 -0.00086
Ho4 0.00060 -0.00008 0.00036
Sc1 0.00035 0.00113 -0.00170
Sc2 -0.00024 -0.00048 -0.00087
Sc3 0.00075 -0.00130 0.00208
Sc4 0.00034 0.00073 -0.00131
Sn1 -0.00057 -0.00303 -0.00297
Sn2 -0.00353 0.00369 0.00104
Sn3 -0.00096 -0.00069 0.00078
Sn4 -0.00028 -0.00280 0.00065

Br6 moved by 0.00184 -0.01489 -0.00001
Br1 -0.00178 0.00033 0.00036
Br2 -0.00115 0.00007 -0.00022
Br3 0.00181 0.00209 -0.00258
Br4 0.00080 -0.00001 0.00022
Br5 0.00013 0.00036 0.00289
Br6 -0.01784 0.06141 0.01030
Br7 0.00130 -0.00008 0.00089
Br8 -0.00127 0.00024 -0.00020
Br9 -0.00028 0.00043 0.00055
Br10 0.00772 -0.00973 0.00834
Br11 0.00079 0.00456 -0.00065
Br12 -0.00116 0.00131 0.00060
Br13 -0.00070 0.00086 -0.00013
Br14 0.00160 -0.00176 0.00042
Br15 0.00105 0.00043 0.00024
Br16 0.00054 -0.00457 -0.00615
Br17 0.00019 -0.00048 0.00065
Br18 0.00086 0.00013 0.00030
Br19 -0.00148 0.00099 -0.00057
Br20 -0.00060 0.00006 0.00073
Br21 -0.00226 0.00033 -0.00222
Br22 -0.00548 -0.00511 0.00053
Br23 -0.00189 -0.00081 0.00093
Br24 -0.00054 0.00055 0.00000
Br25 0.00164 -0.00065 -0.00129
Br26 0.00084 -0.00049 0.00017
Br27 0.00126 -0.00051 -0.00039
Br28 0.00125 -0.00168 -0.00036
Br29 0.00117 -0.00060 0.00092
Br30 -0.00160 0.00103 -0.00137
Br31 0.00040 -0.00024 -0.00066
Br32 -0.00118 -0.00067 0.00034
Br33 -0.00115 -0.00215 0.00047
Br34 -0.00200 0.00016 0.00151
Br35 -0.00086 -0.00037 -0.00036
Br36 0.00080 -0.00197 -0.00309
Br37 0.00049 -0.00087 -0.00008
Br38 0.00060 -0.00188 0.00049
Br39 -0.00015 -0.00802 0.00111
Br40 0.00112 -0.00099 0.00038
Br41 -0.00173 -0.00044 -0.00097
Br42 -0.00017 -0.00023 -0.00020
Br43 -0.00091 0.00010 0.00078
Br44 0.00015 -0.00407 0.00028
Gd1 0.00309 -0.00870 0.00513
Gd2 0.00871 -0.02752 -0.01728
Gd3 -0.00013 0.00319 0.00051
Gd4 -0.00069 0.00114 -0.00138
Ho1 0.00019 -0.00154 0.00209
Ho2 0.00046 -0.00104 0.00018
Ho3 -0.00005 0.00199 -0.00109
Ho4 0.00010 0.00066 0.00348
Sc1 0.00037 0.00018 -0.00122
Sc2 -0.00020 -0.00166 -0.00161
Sc3 0.00093 0.00110 0.00245
Sc4 0.00035 0.00137 -0.00163
Sn1 0.00122 0.00096 -0.00079
Sn2 0.00362 -0.00367 0.00137
Sn3 0.00077 0.00096 -0.00440
Sn4 0.00089 0.00557 0.00127

Br6 moved by -0.00210 -0.00109 0.01481
Br1 -0.00175 -0.00232 0.00244
Br2 -0.00093 0.00049 0.00022
Br3 -0.00052 0.00003 0.01382
Br4 0.00097 0.00007 0.00084
Br5 -0.00317 -0.00667 0.00811
Br6 0.01293 -0.00650 -0.07048
Br7 0.00130 -0.00062 0.00128
Br8 -0.00130 0.00046 -0.00012
Br9 -0.00126 0.00057 0.00302
Br10 0.00228 -0.00585 -0.00068
Br11 -0.00093 0.00043 0.00119
Br12 -0.00017 0.00291 0.00304
Br13 -0.00062 0.00041 0.00028
Br14 0.00145 -0.00174 -0.00006
Br15 0.00095 -0.00045 0.00072
Br16 0.00184 0.00624 0.00637
Br17 0.00137 -0.00008 -0.00156
Br18 0.00098 -0.00035 0.00111
Br19 -0.00177 0.00020 -0.00027
Br20 -0.00118 0.00024 0.00230
Br21 0.00040 0.00417 -0.00136
Br22 -0.00645 -0.00470 -0.00002
Br23 -0.00196 -0.00023 0.00122
Br24 -0.00054 0.00008 0.00040
Br25 0.00157 -0.00012 -0.00110
Br26 0.00099 -0.00031 0.00037
Br27 0.00141 0.00104 -0.00052
Br28 0.00153 -0.00044 -0.00130
Br29 0.00159 -0.00011 0.00160
Br30 -0.00147 0.00101 -0.00061
Br31 -0.00006 0.00005 0.00059
Br32 -0.00078 0.00051 -0.00045
Br33 -0.00107 -0.00079 0.00033
Br34 -0.00203 0.00032 0.00136
Br35 -0.00070 -0.00009 -0.00016
Br36 0.00209 -0.00042 -0.00042
Br37 0.00066 -0.00028 0.00021
Br38 0.00059 -0.00140 0.00016
Br39 0.00200 -0.00137 -0.00253
Br40 0.00116 -0.00067 0.00054
Br41 -0.00150 0.00017 -0.00065
Br42 -0.00080 -0.00004 0.00140
Br43 -0.00063 0.00024 -0.00091
Br44 -0.00286 0.00493 -0.00112
Gd1 0.00295 -0.00083 0.00929
Gd2 -0.00607 0.01124 0.01980
Gd3 -0.00080 0.00116 0.00223
Gd4 -0.00077 -0.00014 -0.00298
Ho1 0.00184 -0.00078 -0.00210
Ho2 0.00073 -0.00024 -0.00064
Ho3 -0.00041 -0.00010 0.00015
Ho4 0.00054 -0.00059 0.00014
Sc1 0.00081 -0.00002 -0.00464
Sc2 0.00052 -0.00069 -0.00459
Sc3 0.00096 0.00001 0.00118
Sc4 0.00051 0.00164 -0.00265
Sn1 -0.00115 -0.00460 -0.00006
Sn2 -0.00270 0.00010 0.01339
Sn3 0.00021 0.00399 0.00006
Sn4 -0.00082 0.00085 0.00279

Br6 moved by 0.00210 0.00109 -0.01481
Br1 -0.00145 0.00170 -0.00181
Br2 -0.00133 -0.00027 -0.00063
Br3 0.00452 0.00011 -0.01714
Br4 0.00049 -0.00082 -0.00019
Br5 0.00516 0.00708 -0.00847
Br6 -0.01156 0.00681 0.06947
Br7 0.00113 0.00042 0.00025
Br8 -0.00132 0.00100 -0.00067
Br9 0.00072 0.00002 -0.00206
Br10 -0.00512 0.00665 0.00246
Br11 -0.00194 -0.00067 -0.00012
Br12 -0.00270 -0.00091 -0.00161
Br13 -0.00088 0.00064 -0.00053
Br14 0.00162 0.00003 -0.00143
Br15 0.00096 0.00050 -0.00022
Br16 0.00079 -0.00807 -0.00581
Br17 0.00048 -0.00036 0.00235
Br18 0.00068 -0.00013 -0.00047
Br19 -0.00173 0.00103 -0.00165
Br20 0.00014 -0.00022 -0.00129
Br21 -0.00277 -0.00258 0.00192
Br22 0.00335 0.00795 -0.00069
Br23 -0.00179 -0.00068 0.00103
Br24 -0.00057 0.00088 -0.00038
Br25 0.00182 0.00012 -0.00151
Br26 0.00086 0.00014 -0.00022
Br27 0.00139 -0.00016 -0.00014
Br28 0.00125 -0.00047 0.00077
Br29 0.00117 -0.00089 0.00072
Br30 -0.00162 0.00030 -0.00138
Br31 0.00077 -0.00025 -0.00159
Br32 -0.00132 -0.00011 0.00185
Br33 -0.00112 0.00035 0.00080
Br34 -0.00193 0.00056 0.00109
Br35 -0.00090 -0.00003 -0.00059
Br36 0.00126 -0.00184 -0.00220
Br37 0.00046 -0.00057 -0.00021
Br38 0.00074 -0.00014 0.00052
Br39 0.00095 -0.00027 0.00276
Br40 0.00117 -0.00072 0.00020
Br41 -0.00159 -0.00018 -0.00098
Br42 0.00020 -0.00028 -0.00114
Br43 -0.00079 0.00102 0.00156
Br44 -0.00003 -0.00383 0.00014
Gd1 -0.00230 0.00205 -0.01013
Gd2 0.00652 -0.01278 -0.01898
Gd3 0.00154 -0.00350 -0.00184
Gd4 -0.00080 0.00114 -0.00054
Ho1 -0.00055 0.00023 0.00569
Ho2 -0.00009 -0.00184 0.00389
Ho3 0.00004 -0.00031 -0.00208
Ho4 0.00016 0.00117 0.00366
Sc1 -0.00007 0.00131 0.00168
Sc2 -0.00095 -0.00144 0.00207
Sc3 0.00072 -0.00022 0.00332
Sc4 0.00018 0.00048 -0.00029
Sn1 0.00179 0.00250 -0.00365
Sn2 0.00314 0.00012 -0.01108
Sn3 -0.00041 -0.00364 -0.00361
Sn4 0.00144 0.00189 -0.00085

Br7 moved by 0.01500 0.00003 -0.00003
Br1 0.00566 0.00170 -0.00409
Br2 -0.00109 0.00088 -0.00028
Br3 0.00193 0.00001 -0.00101
Br4 0.00077 -0.00067 0.00053
Br5 0.00040 -0.00052 0.00040
Br6 0.00114 -0.00024 -0.00023
Br7 -0.07792 0.00272 -0.02476
Br8 -0.00127 0.00086 -0.00035
Br9 -0.00123 0.00103 0.00321
Br10 -0.00172 0.00001 0.00080
Br11 -0.00147 -0.00019 0.00058
Br12 -0.00148 0.00128 0.00031
Br13 0.00404 0.00340 0.00094
Br14 0.00155 -0.00078 -0.00055
Br15 0.00106 0.00015 0.00041
Br16 0.00132 -0.00092 0.00012
Br17 0.00093 -0.00015 0.00035
Br18 0.00029 0.00161 -0.00024
Br19 -0.00170 0.00068 -0.00084
Br20 -0.00062 0.00013 0.00076
Br21 -0.00113 0.00080 0.00031
Br22 -0.00160 0.00167 -0.00032
Br23 -0.00200 -0.00033 0.00103
Br24 0.01275 -0.00464 0.00670
Br25 0.00170 0.00003 -0.00117
Br26 0.00098 0.00005 0.00012
Br27 0.00144 0.00073 -0.00030
Br28 0.00133 -0.00026 -0.00002
Br29 0.00142 0.00001 0.00108
Br30 -0.00157 0.00038 -0.00093
Br31 0.00041 -0.00004 -0.00060
Br32 -0.00102 0.00038 0.00075
Br33 -0.00109 -0.00010 0.00060
Br34 -0.00142 -0.00207 -0.00050
Br35 -0.00017 -0.00069 -0.00026
Br36 0.00168 -0.00119 -0.00124
Br37 0.00064 -0.00047 0.00004
Br38 0.00042 0.00055 0.00199
Br39 0.00143 -0.00094 0.00055
Br40 0.00092 0.00256 -0.00012
Br41 -0.00145 0.00007 -0.00087
Br42 -0.00024 0.00063 -0.00209
Br43 -0.00073 0.00085 0.00052
Br44 -0.00147 0.00047 -0.00046
Gd1 0.00115 0.00045 0.00021
Gd2 0.00024 -0.00012 0.00025
Gd3 0.00032 -0.00145 -0.00001
Gd4 -0.00025 -0.00108 -0.00125
Ho1 0.00083 -0.00011 0.00073
Ho2 0.00027 -0.00142 0.00119
Ho3 0.00049 -0.00132 -0.00095
Ho4 -0.00023 0.00090 0.00248
Sc1 0.00065 -0.00124 -0.00109
Sc2 0.03446 0.01512 0.01160
Sc3 0.00068 -0.00027 0.00213
Sc4 0.01647 -0.01931 0.00783
Sn1 0.00033 -0.00150 -0.00169
Sn2 0.00004 0.00003 0.00111
Sn3 0.00231 0.00057 -0.00404
Sn4 0.00037 0.00131 0.00064

Br7 moved by -0.01500 -0.00003 0.00003
Br1 -0.00881 -0.00218 0.00456
Br2 -0.00117 -0.00066 -0.00014
Br3 0.00203 0.00016 -0.00170
Br4 0.00070 -0.00008 0.00012
Br5 0.00173 0.00111 -0.00104
Br6 0.00133 -0.00005 -0.00036
Br7 0.07857 -0.00392 0.02528
Br8 -0.00135 0.00060 -0.00045
Br9 0.00068 -0.00045 -0.00225
Br10 -0.00112 0.00075 0.00105
Br11 -0.00142 -0.00006 0.00050
Br12 -0.00141 0.00068 0.00108
Br13 -0.00551 -0.00229 -0.00118
Br14 0.00153 -0.00092 -0.00095
Br15 0.00085 -0.00010 0.00009
Br16 0.00130 -0.00109 0.00028
Br17 0.00093 -0.00028 0.00046
Br18 0.00136 -0.00209 0.00087
Br19 -0.00180 0.00054 -0.00108
Br20 -0.00042 -0.00010 0.00025
Br21 -0.00116 0.00078 0.00032
Br22 -0.00153 0.00156 -0.00038
Br23 -0.00175 -0.00057 0.00123
Br24 -0.01367 0.00543 -0.00645
Br25 0.00169 -0.00003 -0.00145
Br26 0.00087 -0.00022 0.00003
Br27 0.00136 0.00016 -0.00036
Br28 0.00145 -0.00065 -0.00050
Br29 0.00134 -0.00100 0.00124
Br30 -0.00151 0.00093 -0.00106
Br31 0.00030 -0.00016 -0.00041
Br32 -0.00108 0.00002 0.00066
Br33 -0.00110 -0.00034 0.00053
Br34 -0.00254 0.00295 0.00298
Br35 -0.00143 0.00064 -0.00051
Br36 0.00168 -0.00107 -0.00139
Br37 0.00048 -0.00037 -0.00004
Br38 0.00091 -0.00210 -0.00132
Br39 0.00150 -0.00076 -0.00028
Br40 0.00142 -0.00399 0.00086
Br41 -0.00164 -0.00009 -0.00076
Br42 -0.00033 -0.00094 0.00229
Br43 -0.00069 0.00043 0.00015
Br44 -0.00143 0.00064 -0.00051
Gd1 -0.00107 0.00092 -0.00219
Gd2 -0.00003 -0.00068 0.00086
Gd3 0.00042 -0.00091 0.00040
Gd4 -0.00134 0.00207 -0.00228
Ho1 0.00046 -0.00044 0.00287
Ho2 0.00037 -0.00066 0.00207
Ho3 -0.00088 0.00090 -0.00101
Ho4 0.00093 -0.00030 0.00135
Sc1 0.00008 0.00249 -0.00184
Sc2 -0.03323 -0.01580 -0.01326
Sc3 0.00100 0.00005 0.00239
Sc4 -0.01591 0.02100 -0.01058
Sn1 0.00033 -0.00062 -0.00206
Sn2 -0.00001 -0.00006 0.00139
Sn3 -0.00251 -0.00021 0.00036
Sn4 0.00024 0.00144 0.00129

Br7 moved by -0.00184 0.01489 0.00001
Br1 0.00043 0.00033 -0.00378
Br2 -0.00046 0.00281 -0.00021
Br3 0.00185 -0.00009 -0.00085
Br4 0.00060 -0.00170 0.00037
Br5 0.00196 0.00148 -0.00397
Br6 0.00139 -0.00013 -0.00080
Br7 0.01343 -0.06831 0.01184
Br8 -0.00123 0.00142 -0.00047
Br9 -0.00040 0.00212 0.00841
Br10 -0.00168 -0.00003 0.00040
Br11 -0.00148 -0.00016 0.00051
Br12 -0.00117 0.00153 0.00015
Br13 0.00136 0.00601 0.00118
Br14 0.00156 -0.00054 -0.00055
Br15 0.00110 0.00044 0.00051
Br16 0.00155 -0.00007 0.00000
Br17 0.00098 0.00006 0.00046
Br18 0.00370 0.00569 0.00044
Br19 -0.00169 0.00109 -0.00059
Br20 -0.00095 0.00063 0.00160
Br21 -0.00105 0.00136 0.00010
Br22 -0.00150 0.00203 -0.00033
Br23 -0.00170 0.00036 0.00167
Br24 -0.00713 -0.00489 -0.00290
Br25 0.00175 0.00019 -0.00165
Br26 0.00088 0.00073 -0.00014
Br27 0.00121 0.00140 0.00002
Br28 0.00138 -0.00036 0.00010
Br29 0.00182 0.00205 0.00114
Br30 -0.00178 -0.00039 -0.00101
Br31 0.00068 0.00018 -0.00145
Br32 -0.00094 0.00064 0.00094
Br33 -0.00102 -0.00016 0.00055
Br34 -0.00534 0.00589 0.00819
Br35 -0.00209 0.00810 -0.00219
Br36 0.00169 -0.00156 -0.00197
Br37 0.00043 -0.00034 -0.00027
Br38 0.00078 -0.00115 0.00172
Br39 0.00142 -0.00112 -0.00007
Br40 0.00357 0.00574 0.00047
Br41 -0.00148 0.00008 -0.00115
Br42 0.00168 0.00081 -0.00763
Br43 -0.00063 -0.00009 0.00083
Br44 -0.00149 0.00015 -0.00054
Gd1 -0.00049 -0.00112 0.00140
Gd2 0.00024 0.00043 0.00111
Gd3 0.00031 -0.00194 0.00006
Gd4 -0.00257 -0.00620 -0.00198
Ho1 0.00214 0.00038 -0.00157
Ho2 0.00040 -0.00296 0.00075
Ho3 -0.00144 -0.00121 -0.00381
Ho4 -0.00063 0.00247 0.00505
Sc1 -0.00129 -0.00557 -0.00164
Sc2 0.00194 0.00919 -0.00117
Sc3 0.00056 -0.00101 0.00354
Sc4 -0.01128 0.03219 -0.00998
Sn1 -0.00014 -0.00343 -0.00204
Sn2 -0.00016 -0.00053 0.00138
Sn3 0.00010 0.00520 -0.00099
Sn4 0.00031 0.00190 0.00083

Br7 moved by 0.00184 -0.01489 -0.00001
Br1 -0.00367 -0.00098 0.00440
Br2 -0.00180 -0.00261 -0.00020
Br3 0.00211 0.00027 -0.00186
Br4 0.00086 0.00097 0.00028
Br5 0.00017 -0.00084 0.00327
Br6 0.00107 -0.00016 0.00021
Br7 -0.01268 0.07078 -0.01147
Br8 -0.00139 0.00004 -0.00033
Br9 -0.00012 -0.00154 -0.00743
Br10 -0.00116 0.00079 0.00146
Br11 -0.00140 -0.00009 0.00057
Br12 -0.00171 0.00041 0.00124
Br13 -0.00293 -0.00494 -0.00143
Br14 0.00152 -0.00116 -0.00095
Br15 0.00080 -0.00040 -0.00001
Br16 0.00106 -0.00196 0.00040
Br17 0.00089 -0.00049 0.00034
Br18 -0.00196 -0.00604 0.00021
Br19 -0.00181 0.00014 -0.00133
Br20 -0.00009 -0.00061 -0.00060
Br21 -0.00124 0.00022 0.00054
Br22 -0.00163 0.00120 -0.00038
Br23 -0.00206 -0.00127 0.00058
Br24 0.00605 0.00594 0.00292
Br25 0.00163 -0.00019 -0.00096
Br26 0.00098 -0.00091 0.00029
Br27 0.00160 -0.00052 -0.00068
Br28 0.00140 -0.00055 -0.00062
Br29 0.00093 -0.00306 0.00118
Br30 -0.00131 0.00171 -0.00099
Br31 0.00002 -0.00037 0.00045
Br32 -0.00116 -0.00024 0.00047
Br33 -0.00116 -0.00027 0.00058
Br34 0.00149 -0.00514 -0.00587
Br35 0.00051 -0.00835 0.00146
Br36 0.00166 -0.00070 -0.00065
Br37 0.00070 -0.00050 0.00028
Br38 0.00053 -0.00037 -0.00104
Br39 0.00152 -0.00058 0.00035
Br40 -0.00130 -0.00729 0.00027
Br41 -0.00161 -0.00009 -0.00048
Br42 -0.00229 -0.00113 0.00796
Br43 -0.00079 0.00138 -0.00018
Br44 -0.00140 0.00097 -0.00043
Gd1 0.00057 0.00253 -0.00342
Gd2 -0.00003 -0.00123 -0.00002
Gd3 0.00043 -0.00041 0.00033
Gd4 0.00103 0.00726 -0.00154
Ho1 -0.00084 -0.00093 0.00519
Ho2 0.00024 0.00090 0.00251
Ho3 0.00109 0.00078 0.00189
Ho4 0.00134 -0.00191 -0.00125
Sc1 0.00199 0.00689 -0.00130
Sc2 -0.00195 -0.01115 -0.00114
Sc3 0.00112 0.00080 0.00096
Sc4 0.01315 -0.03276 0.00810
Sn1 0.00080 0.00135 -0.00170
Sn2 0.00020 0.00051 0.00111
Sn3 -0.00027 -0.00491 -0.00271
Sn4 0.00030 0.00085 0.00110

Br7 moved by -0.00210 -0.00109 0.01481
Br1 -0.00486 -0.00275 0.00200
Br2 -0.00126 -0.00024 -0.00034
Br3 0.00192 0.00007 -0.00067
Br4 0.00061 -0.00016 0.00046
Br5 0.00050 -0.00264 0.00339
Br6 0.00109 -0.00028 0.00021
Br7 -0.01289 0.01311 -0.03362
Br8 -0.00129 0.00061 -0.00029
Br9 0.00139 0.00365 0.00628
Br10 -0.00169 -0.00002 0.00160
Br11 -0.00149 -0.00017 0.00072
Br12 -0.00145 0.00068 0.00021
Br13 -0.00076 0.00118 0.00055
Br14 0.00154 -0.00084 -0.00041
Br15 0.00094 0.00025 0.00031
Br16 0.00130 -0.00134 0.00017
Br17 0.00091 -0.00023 0.00055
Br18 0.00026 -0.00074 -0.00023
Br19 -0.00166 0.00091 -0.00065
Br20 -0.00037 -0.00004 0.00010
Br21 -0.00120 0.00058 0.00065
Br22 -0.00164 0.00155 -0.00026
Br23 -0.00175 -0.00034 0.00055
Br24 0.00424 -0.00049 0.00041
Br25 0.00165 -0.00006 -0.00081
Br26 0.00094 -0.00023 0.00018
Br27 0.00140 0.00051 -0.00040
Br28 0.00134 -0.00030 0.00007
Br29 0.00127 -0.00083 0.00099
Br30 -0.00148 0.00078 -0.00071
Br31 0.00037 -0.00023 -0.00056
Br32 -0.00107 0.00029 0.00082
Br33 -0.00112 -0.00009 0.00071
Br34 -0.00333 0.00355 0.00136
Br35 -0.00059 -0.00202 0.00039
Br36 0.00162 -0.00100 -0.00037
Br37 0.00054 -0.00070 0.00017
Br38 0.00126 0.00093 0.00208
Br39 0.00156 -0.00094 0.00121
Br40 0.00057 -0.00160 -0.00017
Br41 -0.00163 -0.00036 -0.00044
Br42 -0.00112 -0.00379 0.00730
Br43 -0.00071 0.00124 0.00096
Br44 -0.00149 0.00058 -0.00032
Gd1 0.00056 0.00238 -0.00152
Gd2 0.00009 -0.00029 -0.00080
Gd3 0.00032 -0.00120 -0.00039
Gd4 -0.00041 0.00165 -0.00078
Ho1 0.00134 -0.00084 -0.00001
Ho2 0.00029 -0.00117 0.00144
Ho3 -0.00026 -0.00128 -0.00081
Ho4 0.00138 -0.00009 -0.00082
Sc1 0.00058 0.00119 -0.00043
Sc2 0.00640 0.00128 0.00712
Sc3 0.00101 0.00045 0.00164
Sc4 0.00576 -0.01023 0.00780
Sn1 0.00041 -0.00081 -0.00187
Sn2 0.00011 0.00017 0.00060
Sn3 -0.00029 -0.00044 -0.00533
Sn4 0.00031 0.00117 0.00001

Br7 moved by 0.00210 0.00109 -0.01481
Br1 0.00172 0.00219 -0.00138
Br2 -0.00100 0.00044 -0.00007
Br3 0.00204 0.00011 -0.00205
Br4 0.00085 -0.00058 0.00019
Br5 0.00164 0.00337 -0.00416
Br6 0.00138 -0.00001 -0.00081
Br7 0.01530 -0.01315 0.03551
Br8 -0.00134 0.00084 -0.00052
Br9 -0.00186 -0.00297 -0.00520
Br10 -0.00113 0.00081 0.00024
Br11 -0.00140 -0.00007 0.00036
Br12 -0.00144 0.00128 0.00120
Br13 -0.00078 -0.00016 -0.00081
Br14 0.00154 -0.00086 -0.00110
Br15 0.00097 -0.00020 0.00018
Br16 0.00132 -0.00067 0.00024
Br17 0.00095 -0.00020 0.00026
Br18 0.00140 0.00024 0.00087
Br19 -0.00185 0.00031 -0.00127
Br20 -0.00066 0.00005 0.00089
Br21 -0.00110 0.00101 -0.00002
Br22 -0.00148 0.00168 -0.00045
Br23 -0.00200 -0.00057 0.00172
Br24 -0.00537 0.00146 -0.00043
Br25 0.00173 0.00006 -0.00181
Br26 0.00091 0.00005 -0.00003
Br27 0.00140 0.00037 -0.00026
Br28 0.00143 -0.00061 -0.00060
Br29 0.00149 -0.00018 0.00133
Br30 -0.00160 0.00053 -0.00129
Br31 0.00034 0.00003 -0.00046
Br32 -0.00104 0.00011 0.00060
Br33 -0.00106 -0.00036 0.00042
Br34 -0.00061 -0.00270 0.00112
Br35 -0.00102 0.00193 -0.00114
Br36 0.00174 -0.00126 -0.00227
Br37 0.00058 -0.00015 -0.00017
Br38 0.00004 -0.00251 -0.00145
Br39 0.00137 -0.00075 -0.00100
Br40 0.00177 0.00022 0.00091
Br41 -0.00146 0.00035 -0.00119
Br42 0.00052 0.00334 -0.00687
Br43 -0.00071 0.00000 -0.00032
Br44 -0.00141 0.00053 -0.00066
Gd1 -0.00050 -0.00103 -0.00050
Gd2 0.00012 -0.00053 0.00193
Gd3 0.00042 -0.00115 0.00078
Gd4 -0.00117 -0.00065 -0.00275
Ho1 -0.00004 0.00029 0.00365
Ho2 0.00035 -0.00089 0.00185
Ho3 -0.00011 0.00089 -0.00115
Ho4 -0.00067 0.00065 0.00464
Sc1 0.00014 0.00013 -0.00253
Sc2 -0.00694 -0.00343 -0.00985
Sc3 0.00067 -0.00066 0.00288
Sc4 -0.00501 0.01217 -0.01093
Sn1 0.00025 -0.00129 -0.00189
Sn2 -0.00007 -0.00020 0.00190
Sn3 0.00012 0.00075 0.00174
Sn4 0.00031 0.00159 0.00194

Br8 moved by 0.01500 0.00003 -0.00003
Br1 -0.00160 -0.00027 0.00045
Br2 -0.00113 -0.00009 -0.00007
Br3 0.00195 0.00024 -0.00169
Br4 0.00071 0.00019 0.00024
Br5 0.00104 0.00040 -0.00029
Br6 0.00122 -0.00019 -0.00029
Br7 0.00126 -0.00001 0.00080
Br8 -0.08743 0.00151 -0.02533
Br9 -0.00032 0.00035 0.00063
Br10 -0.00141 0.00041 0.00094
Br11 -0.00144 -0.00005 0.00050
Br12 -0.00147 0.00100 0.00093
Br13 -0.00067 0.00063 -0.00001
Br14 0.00938 0.00026 -0.00393
Br15 0.00711 0.00226 0.00073
Br16 0.00127 -0.00107 0.00022
Br17 0.00082 -0.00028 0.00037
Br18 0.00087 -0.00019 0.00040
Br19 -0.00217 0.00194 -0.00139
Br20 -0.00129 0.00036 0.00228
Br21 -0.00125 0.00074 0.00029
Br22 -0.00219 0.00089 0.00037
Br23 -0.00186 -0.00048 0.00115
Br24 -0.00051 0.00056 0.00004
Br25 0.00364 -0.00388 -0.00407
Br26 0.01054 -0.00302 0.00406
Br27 0.00138 0.00039 -0.00031
Br28 0.00133 -0.00042 -0.00020
Br29 0.00135 -0.00073 0.00122
Br30 -0.00150 0.00097 -0.00108
Br31 0.00015 0.00063 -0.00245
Br32 -0.00115 0.00017 0.00084
Br33 -0.00100 0.00188 0.00346
Br34 -0.00196 0.00047 0.00136
Br35 -0.00072 -0.00012 -0.00031
Br36 0.00161 -0.00097 -0.00137
Br37 0.00120 -0.00169 0.00023
Br38 0.00066 -0.00071 0.00036
Br39 0.00149 -0.00069 0.00023
Br40 0.00126 -0.00059 0.00030
Br41 -0.00200 0.00346 -0.00128
Br42 -0.00025 -0.00012 0.00007
Br43 -0.00080 0.00081 0.00054
Br44 -0.00142 0.00064 -0.00048
Gd1 -0.00001 0.00069 -0.00119
Gd2 0.00008 -0.00065 0.00073
Gd3 0.00316 -0.00121 -0.00076
Gd4 -0.00135 0.00096 -0.00116
Ho1 0.00090 -0.00172 0.00206
Ho2 0.03963 0.01886 0.01643
Ho3 -0.00011 -0.00022 -0.00120
Ho4 0.00112 -0.00086 0.00256
Sc1 0.00052 0.00071 -0.00226
Sc2 -0.00028 -0.00131 -0.00154
Sc3 0.01930 -0.02129 0.01088
Sc4 0.00018 0.00094 -0.00161
Sn1 0.00046 -0.00088 -0.00199
Sn2 0.00078 0.00015 0.00167
Sn3 -0.00011 -0.00006 -0.00197
Sn4 0.00099 0.00031 0.00091

Br8 moved by -0.01500 -0.00003 0.00003
Br1 -0.00160 -0.00032 0.00015
Br2 -0.00113 0.00031 -0.00034
Br3 0.00202 -0.00007 -0.00101
Br4 0.00075 -0.00094 0.00042
Br5 0.00108 0.00021 -0.00036
Br6 0.00124 -0.00011 -0.00030
Br7 0.00117 -0.00019 0.00072
Br8 0.08677 0.00098 0.02553
Br9 -0.00021 0.00024 0.00033
Br10 -0.00143 0.00036 0.00091
Br11 -0.00144 -0.00020 0.00058
Br12 -0.00142 0.00096 0.00047
Br13 -0.00083 0.00042 -0.00024
Br14 -0.00631 -0.00204 0.00258
Br15 -0.00523 -0.00230 -0.00025
Br16 0.00134 -0.00094 0.00018
Br17 0.00105 -0.00015 0.00044
Br18 0.00079 -0.00029 0.00024
Br19 -0.00133 -0.00071 -0.00053
Br20 0.00026 -0.00033 -0.00128
Br21 -0.00104 0.00084 0.00035
Br22 -0.00094 0.00236 -0.00110
Br23 -0.00189 -0.00043 0.00112
Br24 -0.00060 0.00040 -0.00002
Br25 -0.00026 0.00390 0.00146
Br26 -0.00875 0.00298 -0.00407
Br27 0.00142 0.00049 -0.00035
Br28 0.00144 -0.00049 -0.00033
Br29 0.00141 -0.00027 0.00110
Br30 -0.00159 0.00033 -0.00092
Br31 0.00054 -0.00085 0.00151
Br32 -0.00095 0.00023 0.00058
Br33 -0.00121 -0.00231 -0.00232
Br34 -0.00199 0.00041 0.00110
Br35 -0.00089 0.00001 -0.00044
Br36 0.00174 -0.00129 -0.00126
Br37 -0.00008 0.00079 -0.00021
Br38 0.00066 -0.00082 0.00033
Br39 0.00145 -0.00100 0.00003
Br40 0.00107 -0.00081 0.00044
Br41 -0.00110 -0.00345 -0.00036
Br42 -0.00034 -0.00020 0.00019
Br43 -0.00062 0.00046 0.00011
Br44 -0.00148 0.00047 -0.00049
Gd1 0.00008 0.00068 -0.00082
Gd2 0.00013 -0.00014 0.00037
Gd3 -0.00244 -0.00117 0.00127
Gd4 -0.00021 0.00004 -0.00237
Ho1 0.00039 0.00121 0.00154
Ho2 -0.04086 -0.02253 -0.01409
Ho3 -0.00026 -0.00019 -0.00074
Ho4 -0.00040 0.00146 0.00126
Sc1 0.00021 0.00058 -0.00067
Sc2 -0.00016 -0.00082 -0.00095
Sc3 -0.01756 0.02165 -0.00661
Sc4 0.00051 0.00118 -0.00133
Sn1 0.00020 -0.00122 -0.00176
Sn2 -0.00075 -0.00017 0.00082
Sn3 -0.00008 0.00038 -0.00164
Sn4 -0.00036 0.00244 0.00104

Br8 moved by -0.00184 0.01489 0.00001
Br1 -0.00162 -0.00004 0.00045
Br2 -0.00136 -0.00111 -0.00014
Br3 0.00207 0.00091 -0.00209
Br4 0.00130 0.00228 0.00028
Br5 0.00110 0.00073 -0.00028
Br6 0.00136 0.00037 -0.00051
Br7 0.00134 0.00060 0.00071
Br8 0.01076 -0.07418 0.00796
Br9 -0.00069 0.00083 0.00148
Br10 -0.00137 0.00070 0.00099
Br11 -0.00128 0.00058 0.00045
Br12 -0.00152 0.00101 0.00109
Br13 -0.00058 0.00095 0.00008
Br14 0.00298 -0.00162 -0.00467
Br15 0.00278 0.00718 0.00184
Br16 0.00125 -0.00111 0.00019
Br17 0.00081 -0.00043 0.00001
Br18 0.00090 0.00022 0.00067
Br19 0.00034 0.00516 -0.00087
Br20 -0.00112 0.00128 0.00638
Br21 -0.00103 0.00087 -0.00034
Br22 -0.00065 0.00279 -0.00354
Br23 -0.00175 -0.00062 0.00047
Br24 -0.00054 0.00130 -0.00012
Br25 -0.00386 0.00447 0.00612
Br26 -0.00404 -0.00503 -0.00219
Br27 0.00136 -0.00002 -0.00038
Br28 0.00157 -0.00089 0.00009
Br29 0.00113 -0.00157 0.00124
Br30 -0.00123 0.00305 -0.00103
Br31 0.00228 0.00126 -0.00936
Br32 -0.00109 -0.00019 0.00050
Br33 -0.00041 -0.00021 0.00290
Br34 -0.00193 0.00050 0.00092
Br35 -0.00095 0.00008 -0.00069
Br36 0.00181 -0.00039 -0.00030
Br37 -0.00046 0.00775 -0.00157
Br38 0.00074 -0.00062 0.00032
Br39 0.00151 -0.00049 0.00030
Br40 0.00127 -0.00053 0.00001
Br41 0.00093 0.00780 -0.00057
Br42 0.00003 0.00012 -0.00078
Br43 -0.00067 0.00061 0.00094
Br44 -0.00159 0.00138 -0.00029
Gd1 -0.00015 0.00017 -0.00094
Gd2 -0.00013 -0.00267 0.00040
Gd3 0.00002 0.00459 0.00117
Gd4 -0.00171 0.00274 0.00152
Ho1 -0.00043 -0.00681 0.00173
Ho2 0.00835 0.01062 0.00375
Ho3 -0.00008 0.00028 -0.00095
Ho4 -0.00133 -0.00612 0.00180
Sc1 0.00173 0.00095 -0.00452
Sc2 -0.00019 -0.00279 -0.00202
Sc3 -0.01518 0.03460 -0.00699
Sc4 -0.00003 0.00000 -0.00022
Sn1 0.00051 -0.00026 -0.00135
Sn2 -0.00074 -0.00142 0.00272
Sn3 -0.00021 -0.00063 -0.00198
Sn4 -0.00033 0.00105 -0.00078

Br8 moved by 0.00184 -0.01489 -0.00001
Br1 -0.00158 -0.00055 0.00015
Br2 -0.00091 0.00132 -0.00027
Br3 0.00189 -0.00073 -0.00061
Br4 0.00016 -0.00301 0.00038
Br5 0.00103 -0.00012 -0.00036
Br6 0.00110 -0.00066 -0.00008
Br7 0.00109 -0.00079 0.00081
Br8 -0.01147 0.07292 -0.00767
Br9 0.00016 -0.00024 -0.00052
Br10 -0.00146 0.00007 0.00087
Br11 -0.00160 -0.00082 0.00063
Br12 -0.00137 0.00095 0.00031
Br13 -0.00093 0.00011 -0.00034
Br14 0.00016 -0.00004 0.00315
Br15 -0.00077 -0.00719 -0.00138
Br16 0.00137 -0.00090 0.00021
Br17 0.00106 0.00001 0.00079
Br18 0.00076 -0.00070 -0.00004
Br19 -0.00390 -0.00402 -0.00106
Br20 0.00008 -0.00125 -0.00539
Br21 -0.00126 0.00071 0.00097
Br22 -0.00247 0.00045 0.00287
Br23 -0.00200 -0.00029 0.00178
Br24 -0.00057 -0.00033 0.00013
Br25 0.00712 -0.00440 -0.00859
Br26 0.00587 0.00479 0.00234
Br27 0.00144 0.00089 -0.00028
Br28 0.00122 -0.00002 -0.00062
Br29 0.00163 0.00057 0.00108
Br30 -0.00186 -0.00173 -0.00096
Br31 -0.00155 -0.00145 0.00825
Br32 -0.00101 0.00058 0.00090
Br33 -0.00177 -0.00027 -0.00178
Br34 -0.00202 0.00037 0.00153
Br35 -0.00065 -0.00020 -0.00006
Br36 0.00155 -0.00187 -0.00231
Br37 0.00157 -0.00847 0.00155
Br38 0.00058 -0.00091 0.00036
Br39 0.00142 -0.00120 -0.00005
Br40 0.00106 -0.00087 0.00073
Br41 -0.00395 -0.00762 -0.00106
Br42 -0.00062 -0.00044 0.00102
Br43 -0.00075 0.00066 -0.00029
Br44 -0.00131 -0.00027 -0.00068
Gd1 0.00023 0.00120 -0.00106
Gd2 0.00034 0.00185 0.00070
Gd3 0.00067 -0.00691 -0.00067
Gd4 0.00014 -0.00172 -0.00502
Ho1 0.00175 0.00625 0.00188
Ho2 -0.00819 -0.01281 -0.00068
Ho3 -0.00029 -0.00068 -0.00098
Ho4 0.00201 0.00665 0.00201
Sc1 -0.00100 0.00034 0.00157
Sc2 -0.00025 0.00065 -0.00047
Sc3 0.01548 -0.03217 0.01052
Sc4 0.00071 0.00211 -0.00270
Sn1 0.00015 -0.00184 -0.00239
Sn2 0.00077 0.00137 -0.00022
Sn3 0.00002 0.00095 -0.00162
Sn4 0.00093 0.00173 0.00271

Br8 moved by -0.00210 -0.00109 0.01481
Br1 -0.00162 -0.00030 0.00071
Br2 -0.00119 0.00039 -0.00007
Br3 0.00203 -0.00002 -0.00174
Br4 0.00062 -0.00064 0.00018
Br5 0.00101 0.00037 -0.00018
Br6 0.00113 -0.00039 -0.00003
Br7 0.00125 -0.00023 0.00088
Br8 -0.01441 0.01060 -0.03170
Br9 -0.00017 0.00027 0.00021
Br10 -0.00143 0.00034 0.00112
Br11 -0.00141 -0.00047 0.00048
Br12 -0.00149 0.00108 0.00144
Br13 -0.00074 0.00076 -0.00003
Br14 -0.00310 -0.00332 0.00079
Br15 0.00108 0.00142 0.00111
Br16 0.00123 -0.00111 0.00036
Br17 0.00079 -0.00053 0.00102
Br18 0.00091 0.00006 0.00063
Br19 -0.00226 0.00029 -0.00145
Br20 0.00027 0.00188 0.00387
Br21 -0.00129 0.00066 0.00092
Br22 -0.00203 -0.00161 0.00335
Br23 -0.00198 -0.00056 0.00212
Br24 -0.00056 0.00033 0.00009
Br25 -0.00144 0.00535 -0.00131
Br26 0.00409 -0.00104 0.00068
Br27 0.00136 0.00054 -0.00012
Br28 0.00139 -0.00003 0.00008
Br29 0.00148 -0.00034 0.00145
Br30 -0.00165 0.00043 -0.00120
Br31 -0.00045 -0.00489 0.00827
Br32 -0.00101 0.00026 0.00145
Br33 0.00111 0.00370 0.00552
Br34 -0.00202 0.00046 0.00182
Br35 -0.00083 -0.00039 -0.00017
Br36 0.00170 -0.00122 -0.00189
Br37 0.00070 -0.00233 0.00072
Br38 0.00061 -0.00072 0.00052
Br39 0.00145 -0.00072 0.00043
Br40 0.00102 -0.00114 0.00080
Br41 -0.00215 -0.00088 -0.00150
Br42 -0.00027 -0.00030 0.00003
Br43 -0.00081 0.00083 0.00081
Br44 -0.00144 0.00079 -0.00054
Gd1 0.00003 0.00085 -0.00192
Gd2 0.00027 -0.00024 0.00074
Gd3 0.00227 -0.00250 -0.00677
Gd4 0.00041 0.00004 -0.00493
Ho1 0.00086 0.00002 0.00282
Ho2 0.00717 0.00175 0.00863
Ho3 -0.00021 -0.00029 -0.00225
Ho4 0.00074 0.00125 0.00295
Sc1 0.00098 -0.00003 -0.00328
Sc2 -0.00024 -0.00120 -0.00154
Sc3 0.00611 -0.00937 0.01178
Sc4 0.00058 0.00171 -0.00214
Sn1 0.00037 -0.00100 -0.00308
Sn2 0.00077 0.00157 0.00069
Sn3 -0.00007 0.00004 -0.00242
Sn4 0.00046 -0.00022 0.00082

Br8 moved by 0.00210 0.00109 -0.01481
Br1 -0.00158 -0.00029 -0.00009
Br2 -0.00107 -0.00018 -0.00033
Br3 0.00194 0.00019 -0.00098
Br4 0.00084 -0.00010 0.00048
Br5 0.00112 0.00025 -0.00046
Br6 0.00133 0.00009 -0.00056
Br7 0.00118 0.00004 0.00065
Br8 0.01165 -0.00941 0.03060
Br9 -0.00036 0.00032 0.00076
Br10 -0.00140 0.00043 0.00073
Br11 -0.00147 0.00022 0.00060
Br12 -0.00140 0.00088 -0.00003
Br13 -0.00076 0.00029 -0.00022
Br14 0.00610 0.00158 -0.00230
Br15 0.00087 -0.00134 -0.00061
Br16 0.00138 -0.00090 0.00004
Br17 0.00107 0.00009 -0.00021
Br18 0.00075 -0.00054 0.00001
Br19 -0.00125 0.00095 -0.00048
Br20 -0.00134 -0.00190 -0.00293
Br21 -0.00101 0.00092 -0.00028
Br22 -0.00110 0.00473 -0.00394
Br23 -0.00177 -0.00035 0.00015
Br24 -0.00055 0.00063 -0.00007
Br25 0.00478 -0.00529 -0.00133
Br26 -0.00223 0.00087 -0.00052
Br27 0.00144 0.00034 -0.00053
Br28 0.00139 -0.00086 -0.00059
Br29 0.00128 -0.00066 0.00087
Br30 -0.00144 0.00089 -0.00080
Br31 0.00116 0.00485 -0.00950
Br32 -0.00109 0.00014 -0.00002
Br33 -0.00322 -0.00403 -0.00425
Br34 -0.00193 0.00041 0.00064
Br35 -0.00077 0.00027 -0.00058
Br36 0.00165 -0.00104 -0.00075
Br37 0.00044 0.00145 -0.00072
Br38 0.00071 -0.00081 0.00017
Br39 0.00148 -0.00097 -0.00018
Br40 0.00131 -0.00025 -0.00006
Br41 -0.00095 0.00084 -0.00013
Br42 -0.00032 -0.00003 0.00023
Br43 -0.00061 0.00044 -0.00015
Br44 -0.00146 0.00032 -0.00043
Gd1 0.00005 0.00053 -0.00009
Gd2 -0.00006 -0.00056 0.00038
Gd3 -0.00148 0.00013 0.00705
Gd4 -0.00198 0.00098 0.00140
Ho1 0.00044 -0.00059 0.00080
Ho2 -0.00640 -0.00378 -0.00513
Ho3 -0.00016 -0.00012 0.00029
Ho4 -0.00003 -0.00066 0.00087
Sc1 -0.00025 0.00132 0.00032
Sc2 -0.00020 -0.00094 -0.00097
Sc3 -0.00448 0.00928 -0.00707
Sc4 0.00010 0.00040 -0.00081
Sn1 0.00029 -0.00109 -0.00068
Sn2 -0.00072 -0.00157 0.00181
Sn3 -0.00012 0.00028 -0.00119
Sn4 0.00016 0.00295 0.00112

Br9 moved by 0.01500 0.00003 -0.00003
Br1 0.00015 0.00004 -0.00418
Br2 -0.00094 0.00052 0.00000
Br3 0.00378 0.00049 -0.00648
Br4 0.00866 0.00241 -0.00114
Br5 0.00118 0.00024 -0.00065
Br6 0.00111 -0.00015 -0.00132
Br7 0.00026 -0.00036 0.00226
Br8 -0.00136 0.00030 -0.00034
Br9 -0.03641 0.00459 0.04228
Br10 -0.00156 0.00038 -0.00012
Br11 -0.00133 -0.00021 0.00019
Br12 -0.00146 0.00138 0.00014
Br13 0.00974 0.00486 -0.00311
Br14 0.00140 -0.00108 -0.00124
Br15 0.00185 -0.00402 -0.00135
Br16 0.00137 -0.00070 -0.00004
Br17 0.00096 -0.00032 -0.00024
Br18 0.00078 0.00171 -0.00042
Br19 -0.00257 -0.00016 -0.00032
Br20 -0.00103 0.00088 0.00222
Br21 -0.00111 0.00095 -0.00061
Br22 -0.00152 0.00136 -0.00050
Br23 -0.00191 -0.00052 0.00102
Br24 0.00082 -0.00499 -0.00230
Br25 0.00168 -0.00006 -0.00144
Br26 0.00091 -0.00044 0.00023
Br27 0.00140 0.00038 -0.00045
Br28 0.00144 -0.00049 -0.00068
Br29 0.00141 -0.00013 0.00122
Br30 -0.00138 0.00246 -0.00162
Br31 0.00003 0.00001 0.00032
Br32 -0.00100 0.00016 0.00030
Br33 -0.00109 -0.00029 0.00046
Br34 -0.00213 0.00022 0.00071
Br35 -0.00085 -0.00047 -0.00019
Br36 0.00167 -0.00078 -0.00184
Br37 0.00072 -0.00008 0.00012
Br38 0.00068 -0.00103 0.00021
Br39 0.00152 -0.00068 -0.00080
Br40 0.00111 -0.00111 0.00048
Br41 -0.00149 0.00034 -0.00078
Br42 -0.00082 0.00085 0.00190
Br43 -0.00068 0.00053 -0.00030
Br44 -0.00138 0.00084 -0.00073
Gd1 0.00032 -0.00052 0.00132
Gd2 0.00040 -0.00164 0.00291
Gd3 0.00041 -0.00078 0.00101
Gd4 -0.00069 0.00062 -0.00241
Ho1 0.00509 -0.00283 -0.01197
Ho2 0.00172 0.00116 0.00094
Ho3 -0.00015 0.00020 -0.00016
Ho4 0.00040 -0.00234 0.00109
Sc1 0.00074 -0.00214 -0.00246
Sc2 0.00501 -0.00378 -0.01386
Sc3 0.00089 -0.00002 0.00170
Sc4 0.00210 0.00315 -0.00229
Sn1 0.00025 -0.00131 -0.00100
Sn2 0.00038 0.00057 0.00278
Sn3 0.00031 0.00073 -0.00032
Sn4 0.00021 0.00112 0.00185

Br9 moved by -0.01500 -0.00003 0.00003
Br1 -0.00333 -0.00063 0.00478
Br2 -0.00132 -0.00031 -0.00042
Br3 0.00016 -0.00031 0.00378
Br4 -0.00723 -0.00326 0.00195
Br5 0.00095 0.00038 0.00001
Br6 0.00135 -0.00015 0.00073
Br7 0.00217 0.00018 -0.00071
Br8 -0.00126 0.00116 -0.00046
Br9 0.03577 -0.00399 -0.04123
Br10 -0.00128 0.00038 0.00197
Br11 -0.00156 -0.00004 0.00089
Br12 -0.00143 0.00058 0.00126
Br13 -0.01114 -0.00366 0.00266
Br14 0.00169 -0.00063 -0.00026
Br15 0.00005 0.00411 0.00188
Br16 0.00125 -0.00131 0.00044
Br17 0.00091 -0.00011 0.00104
Br18 0.00086 -0.00221 0.00109
Br19 -0.00093 0.00137 -0.00162
Br20 -0.00001 -0.00086 -0.00122
Br21 -0.00119 0.00063 0.00124
Br22 -0.00161 0.00187 -0.00021
Br23 -0.00184 -0.00039 0.00124
Br24 -0.00192 0.00589 0.00228
Br25 0.00170 0.00005 -0.00118
Br26 0.00094 0.00027 -0.00008
Br27 0.00140 0.00050 -0.00021
Br28 0.00134 -0.00041 0.00016
Br29 0.00135 -0.00087 0.00110
Br30 -0.00169 -0.00114 -0.00039
Br31 0.00067 -0.00021 -0.00133
Br32 -0.00110 0.00023 0.00111
Br33 -0.00109 -0.00015 0.00068
Br34 -0.00182 0.00065 0.00175
Br35 -0.00075 0.00035 -0.00056
Br36 0.00168 -0.00148 -0.00079
Br37 0.00040 -0.00077 -0.00012
Br38 0.00064 -0.00050 0.00048
Br39 0.00142 -0.00101 0.00105
Br40 0.00122 -0.00028 0.00026
Br41 -0.00159 -0.00036 -0.00085
Br42 0.00022 -0.00117 -0.00165
Br43 -0.00074 0.00074 0.00096
Br44 -0.00151 0.00027 -0.00025
Gd1 -0.00025 0.00188 -0.00333
Gd2 -0.00018 0.00084 -0.00180
Gd3 0.00033 -0.00157 -0.00062
Gd4 -0.00088 0.00039 -0.00111
Ho1 -0.00377 0.00234 0.01602
Ho2 -0.00109 -0.00322 0.00233
Ho3 -0.00022 -0.00061 -0.00178
Ho4 0.00029 0.00293 0.00272
Sc1 0.00001 0.00341 -0.00047
Sc2 -0.00545 0.00159 0.01089
Sc3 0.00079 -0.00020 0.00281
Sc4 -0.00140 -0.00104 -0.00065
Sn1 0.00041 -0.00079 -0.00275
Sn2 -0.00034 -0.00060 -0.00028
Sn3 -0.00050 -0.00041 -0.00328
Sn4 0.00040 0.00164 0.00009

Br9 moved by -0.00184 0.01489 0.00001
Br1 -0.00234 -0.00024 0.00245
Br2 -0.00108 0.00029 -0.00033
Br3 0.00123 0.00009 0.00101
Br4 -0.00029 -0.00110 -0.00087
Br5 0.00096 0.00002 -0.00022
Br6 0.00126 -0.00028 0.00010
Br7 0.00207 0.00186 0.00414
Br8 -0.00125 0.00133 -0.00038
Br9 0.00844 -0.01897 -0.01598
Br10 -0.00139 0.00022 0.00135
Br11 -0.00153 -0.00034 0.00067
Br12 -0.00131 0.00086 0.00046
Br13 -0.00130 -0.00042 -0.00154
Br14 0.00162 -0.00059 -0.00019
Br15 -0.00064 0.00322 0.00261
Br16 0.00136 -0.00103 0.00014
Br17 0.00094 -0.00013 0.00066
Br18 0.00168 0.00073 -0.00372
Br19 -0.00126 0.00184 0.00109
Br20 0.00061 0.00213 -0.00041
Br21 -0.00116 0.00072 0.00071
Br22 -0.00163 0.00180 -0.00021
Br23 -0.00185 -0.00025 0.00115
Br24 -0.00300 0.00515 0.00325
Br25 0.00170 0.00017 -0.00127
Br26 0.00099 0.00046 0.00003
Br27 0.00142 0.00067 -0.00025
Br28 0.00139 -0.00031 -0.00003
Br29 0.00143 -0.00024 0.00104
Br30 -0.00107 0.00084 -0.00322
Br31 0.00050 0.00004 -0.00084
Br32 -0.00104 0.00035 0.00092
Br33 -0.00108 -0.00002 0.00063
Br34 -0.00191 0.00075 0.00192
Br35 -0.00076 0.00058 -0.00046
Br36 0.00175 -0.00128 -0.00145
Br37 0.00056 -0.00020 -0.00011
Br38 0.00060 -0.00058 0.00051
Br39 0.00145 -0.00094 0.00059
Br40 0.00125 -0.00007 0.00039
Br41 -0.00149 0.00017 -0.00090
Br42 0.00066 0.00204 -0.00053
Br43 -0.00070 0.00072 0.00063
Br44 -0.00141 0.00049 -0.00051
Gd1 -0.00011 0.00178 -0.00141
Gd2 -0.00001 0.00061 -0.00008
Gd3 0.00027 -0.00173 -0.00033
Gd4 -0.00099 -0.00074 -0.00144
Ho1 -0.00113 0.00138 0.00725
Ho2 -0.00034 -0.00305 0.00125
Ho3 -0.00030 -0.00082 -0.00156
Ho4 -0.00009 0.00068 0.00292
Sc1 -0.00015 0.00110 -0.00045
Sc2 -0.00213 0.00196 0.00392
Sc3 0.00073 -0.00107 0.00255
Sc4 -0.00047 -0.00085 -0.00168
Sn1 0.00027 -0.00133 -0.00215
Sn2 -0.00005 0.00001 0.00037
Sn3 -0.00017 0.00030 -0.00283
Sn4 0.00028 0.00118 0.00063

Br9 moved by 0.00184 -0.01489 -0.00001
Br1 -0.00086 -0.00036 -0.00183
Br2 -0.00119 -0.00008 -0.00008
Br3 0.00273 0.00009 -0.00373
Br4 0.00178 0.00037 0.00152
Br5 0.00117 0.00059 -0.00043
Br6 0.00121 -0.00001 -0.00069
Br7 0.00035 -0.00206 -0.00266
Br8 -0.00137 0.00013 -0.00042
Br9 -0.00901 0.01960 0.01704
Br10 -0.00144 0.00055 0.00050
Br11 -0.00135 0.00008 0.00042
Br12 -0.00158 0.00110 0.00094
Br13 -0.00024 0.00145 0.00129
Br14 0.00146 -0.00112 -0.00131
Br15 0.00250 -0.00311 -0.00205
Br16 0.00125 -0.00098 0.00026
Br17 0.00093 -0.00030 0.00015
Br18 -0.00001 -0.00121 0.00429
Br19 -0.00223 -0.00061 -0.00299
Br20 -0.00160 -0.00201 0.00140
Br21 -0.00113 0.00086 -0.00008
Br22 -0.00150 0.00143 -0.00050
Br23 -0.00190 -0.00066 0.00111
Br24 0.00198 -0.00429 -0.00333
Br25 0.00168 -0.00017 -0.00134
Br26 0.00086 -0.00063 0.00012
Br27 0.00139 0.00020 -0.00041
Br28 0.00139 -0.00059 -0.00049
Br29 0.00133 -0.00077 0.00128
Br30 -0.00202 0.00046 0.00126
Br31 0.00020 -0.00024 -0.00017
Br32 -0.00106 0.00004 0.00050
Br33 -0.00111 -0.00043 0.00050
Br34 -0.00205 0.00013 0.00053
Br35 -0.00085 -0.00070 -0.00030
Br36 0.00160 -0.00098 -0.00118
Br37 0.00056 -0.00064 0.00011
Br38 0.00072 -0.00096 0.00018
Br39 0.00148 -0.00075 -0.00033
Br40 0.00108 -0.00133 0.00035
Br41 -0.00160 -0.00019 -0.00074
Br42 -0.00129 -0.00247 0.00078
Br43 -0.00071 0.00055 0.00002
Br44 -0.00149 0.00062 -0.00046
Gd1 0.00018 -0.00041 -0.00060
Gd2 0.00022 -0.00141 0.00119
Gd3 0.00047 -0.00062 0.00071
Gd4 -0.00058 0.00175 -0.00208
Ho1 0.00254 -0.00204 -0.00385
Ho2 0.00097 0.00098 0.00202
Ho3 -0.00007 0.00041 -0.00039
Ho4 0.00079 -0.00012 0.00090
Sc1 0.00088 0.00022 -0.00248
Sc2 0.00160 -0.00397 -0.00623
Sc3 0.00095 0.00085 0.00197
Sc4 0.00117 0.00295 -0.00127
Sn1 0.00038 -0.00076 -0.00161
Sn2 0.00009 -0.00003 0.00213
Sn3 -0.00003 0.00002 -0.00078
Sn4 0.00033 0.00157 0.00131

Br9 moved by -0.00210 -0.00109 0.01481
Br1 -0.00449 -0.00125 0.01089
Br2 -0.00170 -0.00082 -0.00077
Br3 -0.00131 -0.00102 0.01117
Br4 -0.00394 -0.00584 0.00237
Br5 0.00075 0.00050 0.00060
Br6 0.00148 -0.00019 0.00240
Br7 0.00395 0.00794 0.00695
Br8 -0.00116 0.00177 -0.00059
Br9 0.04557 -0.01023 -0.10956
Br10 -0.00115 0.00032 0.00365
Br11 -0.00177 0.00010 0.00151
Br12 -0.00187 0.00015 0.00178
Br13 -0.00759 -0.00556 0.00217
Br14 0.00171 -0.00018 0.00045
Br15 -0.00046 0.00659 0.00114
Br16 0.00104 -0.00192 0.00099
Br17 0.00086 0.00013 0.00211
Br18 -0.00157 -0.00902 0.00796
Br19 0.00039 0.00677 0.00318
Br20 0.00122 -0.00074 -0.00415
Br21 -0.00127 0.00037 0.00282
Br22 -0.00172 0.00241 0.00017
Br23 -0.00175 -0.00029 0.00140
Br24 -0.00242 0.00810 0.00116
Br25 0.00174 0.00013 -0.00098
Br26 0.00086 0.00087 -0.00036
Br27 0.00138 0.00067 0.00000
Br28 0.00126 -0.00032 0.00088
Br29 0.00131 -0.00150 0.00095
Br30 -0.00316 -0.00626 0.00410
Br31 0.00120 -0.00035 -0.00265
Br32 -0.00118 0.00033 0.00181
Br33 -0.00110 0.00001 0.00087
Br34 -0.00190 0.00117 0.00254
Br35 -0.00082 0.00106 -0.00088
Br36 0.00143 -0.00193 -0.00012
Br37 0.00011 -0.00133 -0.00033
Br38 0.00057 0.00006 0.00084
Br39 0.00134 -0.00130 0.00269
Br40 0.00136 0.00033 0.00006
Br41 -0.00166 -0.00100 -0.00093
Br42 0.00144 -0.00112 -0.00455
Br43 -0.00079 0.00101 0.00206
Br44 -0.00172 -0.00029 0.00027
Gd1 -0.00023 0.00348 -0.00737
Gd2 -0.00030 0.00264 -0.00579
Gd3 0.00032 -0.00237 -0.00194
Gd4 -0.00100 0.00031 -0.00005
Ho1 -0.01364 0.00508 0.03645
Ho2 -0.00140 -0.00735 0.00435
Ho3 -0.00025 -0.00144 -0.00309
Ho4 0.00157 0.00718 0.00489
Sc1 0.00171 0.00739 0.00223
Sc2 -0.01039 0.00320 0.02384
Sc3 0.00074 -0.00018 0.00371
Sc4 -0.00153 -0.00525 0.00185
Sn1 0.00067 -0.00043 -0.00419
Sn2 -0.00063 -0.00150 -0.00319
Sn3 -0.00074 -0.00117 -0.00634
Sn4 0.00065 0.00206 -0.00142

Br9 moved by 0.00210 0.00109 -0.01481
Br1 0.00133 0.00068 -0.01043
Br2 -0.00057 0.00103 0.00036
Br3 0.00523 0.00117 -0.01372
Br4 0.00531 0.00507 -0.00176
Br5 0.00138 0.00012 -0.00124
Br6 0.00099 -0.00010 -0.00298
Br7 -0.00159 -0.00827 -0.00555
Br8 -0.00146 -0.00031 -0.00021
Br9 -0.04606 0.01080 0.11029
Br10 -0.00168 0.00044 -0.00180
Br11 -0.00111 -0.00035 -0.00043
Br12 -0.00101 0.00182 -0.00036
Br13 0.00622 0.00665 -0.00237
Br14 0.00137 -0.00152 -0.00197
Br15 0.00236 -0.00650 -0.00067
Br16 0.00157 -0.00009 -0.00059
Br17 0.00101 -0.00056 -0.00130
Br18 0.00326 0.00873 -0.00751
Br19 -0.00385 -0.00546 -0.00504
Br20 -0.00227 0.00072 0.00515
Br21 -0.00102 0.00122 -0.00218
Br22 -0.00141 0.00083 -0.00088
Br23 -0.00200 -0.00062 0.00088
Br24 0.00133 -0.00720 -0.00110
Br25 0.00164 -0.00013 -0.00165
Br26 0.00099 -0.00105 0.00051
Br27 0.00142 0.00021 -0.00065
Br28 0.00152 -0.00058 -0.00140
Br29 0.00145 0.00048 0.00138
Br30 0.00006 0.00746 -0.00599
Br31 -0.00049 0.00015 0.00164
Br32 -0.00092 0.00007 -0.00039
Br33 -0.00108 -0.00045 0.00026
Br34 -0.00206 -0.00030 -0.00007
Br35 -0.00079 -0.00117 0.00013
Br36 0.00192 -0.00034 -0.00253
Br37 0.00102 0.00048 0.00033
Br38 0.00075 -0.00161 -0.00016
Br39 0.00160 -0.00040 -0.00244
Br40 0.00097 -0.00173 0.00069
Br41 -0.00143 0.00099 -0.00071
Br42 -0.00202 0.00084 0.00481
Br43 -0.00063 0.00025 -0.00141
Br44 -0.00118 0.00139 -0.00124
Gd1 0.00031 -0.00215 0.00536
Gd2 0.00051 -0.00341 0.00690
Gd3 0.00043 0.00001 0.00233
Gd4 -0.00057 0.00071 -0.00349
Ho1 0.01334 -0.00505 -0.02947
Ho2 0.00203 0.00528 -0.00102
Ho3 -0.00013 0.00104 0.00114
Ho4 -0.00086 -0.00663 -0.00100
Sc1 -0.00099 -0.00607 -0.00525
Sc2 0.01149 -0.00592 -0.02934
Sc3 0.00094 -0.00004 0.00082
Sc4 0.00223 0.00737 -0.00486
Sn1 -0.00002 -0.00168 0.00042
Sn2 0.00066 0.00145 0.00568
Sn3 0.00056 0.00152 0.00274
Sn4 -0.00004 0.00070 0.00337

Br10 moved by 0.01500 0.00003 -0.00003
Br1 -0.00275 0.00000 0.00299
Br2 -0.00112 0.00022 -0.00023
Br3 0.00197 -0.00043 -0.00111
Br4 0.00071 -0.00044 0.00033
Br5 0.00524 0.00000 -0.00071
Br6 0.00532 -0.00861 0.00337
Br7 0.00092 -0.00039 0.00041
Br8 -0.00130 0.00077 -0.00041
Br9 -0.00040 0.00030 0.00073
Br10 -0.05777 0.01178 0.00550
Br11 -0.00099 0.00272 -0.00405
Br12 -0.00171 0.00093 0.00047
Br13 -0.00070 0.00070 -0.00003
Br14 0.00156 -0.00075 -0.00079
Br15 0.00093 0.00003 0.00027
Br16 0.00146 -0.00107 0.00040
Br17 0.00085 0.00006 0.00050
Br18 0.00079 -0.00007 0.00031
Br19 -0.00183 0.00076 -0.00111
Br20 -0.00051 0.00004 0.00046
Br21 -0.00116 0.00470 0.00027
Br22 -0.00153 0.00157 -0.00038
Br23 -0.00180 -0.00025 0.00110
Br24 -0.00068 0.00011 0.00003
Br25 0.00169 -0.00001 -0.00130
Br26 0.00092 -0.00002 0.00005
Br27 0.00132 0.00124 -0.00026
Br28 0.00127 -0.00033 0.00002
Br29 0.00140 -0.00039 0.00115
Br30 -0.00164 0.00059 -0.00100
Br31 0.00040 -0.00009 -0.00064
Br32 -0.00113 0.00031 0.00085
Br33 -0.00113 -0.00012 0.00061
Br34 -0.00191 0.00134 0.00024
Br35 -0.00078 0.00010 -0.00051
Br36 0.00190 -0.00086 -0.00107
Br37 0.00055 -0.00041 0.00000
Br38 0.00551 0.00225 0.00066
Br39 0.01456 0.00187 0.00137
Br40 0.00117 -0.00058 0.00029
Br41 -0.00160 -0.00003 -0.00088
Br42 -0.00021 -0.00019 -0.00014
Br43 -0.00101 0.00034 0.00076
Br44 -0.00227 -0.00049 -0.00181
Gd1 0.00945 -0.01418 -0.01055
Gd2 0.01007 -0.00202 0.01230
Gd3 0.00033 -0.00138 0.00013
Gd4 -0.00087 0.00014 -0.00162
Ho1 0.00090 -0.00023 0.00174
Ho2 0.00035 -0.00123 0.00170
Ho3 0.00053 -0.00162 -0.00152
Ho4 0.00046 0.00036 0.00198
Sc1 0.00031 0.00039 -0.00136
Sc2 0.00071 -0.00078 -0.00227
Sc3 0.00085 -0.00014 0.00238
Sc4 0.00028 0.00132 -0.00043
Sn1 0.00094 -0.00216 -0.00250
Sn2 0.00139 -0.00095 0.00145
Sn3 0.00850 0.00373 -0.00866
Sn4 0.00130 0.00153 0.00054

Br10 moved by -0.01500 -0.00003 0.00003
Br1 -0.00045 -0.00059 -0.00246
Br2 -0.00115 -0.00001 -0.00018
Br3 0.00199 0.00059 -0.00158
Br4 0.00075 -0.00030 0.00032
Br5 -0.00308 0.00067 0.00017
Br6 -0.00289 0.00845 -0.00401
Br7 0.00152 0.00020 0.00111
Br8 -0.00132 0.00068 -0.00039
Br9 -0.00013 0.00029 0.00024
Br10 0.05544 -0.01079 -0.00353
Br11 -0.00192 -0.00295 0.00510
Br12 -0.00118 0.00103 0.00092
Br13 -0.00081 0.00035 -0.00023
Br14 0.00152 -0.00095 -0.00072
Br15 0.00097 0.00001 0.00024
Br16 0.00117 -0.00098 0.00000
Br17 0.00102 -0.00049 0.00030
Br18 0.00086 -0.00041 0.00032
Br19 -0.00167 0.00047 -0.00081
Br20 -0.00053 -0.00002 0.00054
Br21 -0.00115 -0.00311 0.00037
Br22 -0.00159 0.00166 -0.00033
Br23 -0.00195 -0.00066 0.00117
Br24 -0.00043 0.00086 -0.00001
Br25 0.00169 0.00000 -0.00131
Br26 0.00094 -0.00015 0.00011
Br27 0.00148 -0.00036 -0.00040
Br28 0.00151 -0.00057 -0.00054
Br29 0.00136 -0.00062 0.00117
Br30 -0.00144 0.00072 -0.00099
Br31 0.00030 -0.00011 -0.00037
Br32 -0.00098 0.00008 0.00056
Br33 -0.00106 -0.00033 0.00052
Br34 -0.00205 -0.00047 0.00223
Br35 -0.00083 -0.00022 -0.00024
Br36 0.00146 -0.00139 -0.00155
Br37 0.00058 -0.00044 0.00001
Br38 -0.00419 -0.00383 0.00003
Br39 -0.01173 -0.00377 -0.00134
Br40 0.00116 -0.00081 0.00045
Br41 -0.00149 0.00001 -0.00076
Br42 -0.00039 -0.00013 0.00040
Br43 -0.00041 0.00094 -0.00011
Br44 -0.00064 0.00163 0.00086
Gd1 -0.00926 0.01568 0.00865
Gd2 -0.00989 0.00120 -0.01158
Gd3 0.00041 -0.00096 0.00026
Gd4 -0.00069 0.00088 -0.00190
Ho1 0.00041 -0.00032 0.00186
Ho2 0.00029 -0.00083 0.00157
Ho3 -0.00091 0.00123 -0.00042
Ho4 0.00025 0.00022 0.00184
Sc1 0.00042 0.00091 -0.00158
Sc2 -0.00116 -0.00137 -0.00023
Sc3 0.00083 -0.00008 0.00213
Sc4 0.00041 0.00079 -0.00252
Sn1 -0.00026 0.00007 -0.00126
Sn2 -0.00134 0.00093 0.00104
Sn3 -0.00911 -0.00376 0.00544
Sn4 -0.00069 0.00123 0.00141

Br10 moved by -0.00184 0.01489 0.00001
Br1 -0.00133 -0.00211 0.00141
Br2 -0.00103 0.00056 -0.00005
Br3 0.00213 -0.00059 -0.00135
Br4 0.00069 -0.00067 0.00033
Br5 -0.00114 -0.00427 0.00085
Br6 -0.00786 0.00997 -0.00765
Br7 0.00088 -0.00051 0.00030
Br8 -0.00129 0.00104 -0.00042
Br9 -0.00025 0.00013 0.00039
Br10 0.01725 -0.05952 -0.00861
Br11 -0.00060 -0.00024 -0.00257
Br12 -0.00067 0.00174 0.00247
Br13 -0.00083 0.00009 -0.00002
Br14 0.00156 -0.00054 -0.00100
Br15 0.00096 -0.00004 0.00026
Br16 -0.00023 0.00354 -0.00064
Br17 0.00113 0.00031 -0.00005
Br18 0.00085 -0.00069 0.00082
Br19 -0.00183 0.00060 -0.00109
Br20 -0.00064 0.00009 0.00086
Br21 0.00057 0.00828 -0.00064
Br22 -0.00150 0.00274 -0.00054
Br23 -0.00182 0.00024 0.00108
Br24 -0.00071 0.00000 0.00004
Br25 0.00170 0.00033 -0.00110
Br26 0.00100 0.00021 0.00010
Br27 0.00147 0.00239 -0.00024
Br28 0.00152 0.00040 0.00010
Br29 0.00153 -0.00006 0.00135
Br30 -0.00156 0.00030 -0.00097
Br31 0.00031 0.00004 -0.00034
Br32 -0.00092 0.00142 0.00082
Br33 -0.00097 0.00072 0.00062
Br34 -0.00205 0.00124 -0.00007
Br35 -0.00072 0.00041 -0.00054
Br36 0.00140 -0.00152 -0.00127
Br37 0.00057 -0.00037 0.00001
Br38 0.00450 0.00583 -0.00024
Br39 0.00256 -0.00035 0.00257
Br40 0.00116 -0.00025 0.00019
Br41 -0.00134 0.00012 -0.00063
Br42 -0.00020 -0.00019 -0.00017
Br43 0.00007 0.00088 0.00000
Br44 -0.00065 0.00385 0.00549
Gd1 -0.00826 0.02645 0.01603
Gd2 -0.00297 0.00907 -0.00559
Gd3 0.00023 -0.00336 0.00029
Gd4 -0.00094 -0.00085 -0.00198
Ho1 0.00064 0.00029 0.00213
Ho2 0.00031 -0.00142 0.00173
Ho3 0.00036 -0.00444 -0.00122
Ho4 0.00029 0.00067 0.00170
Sc1 0.00065 0.00040 -0.00310
Sc2 0.00030 0.00034 -0.00153
Sc3 0.00076 -0.00068 0.00189
Sc4 0.00022 0.00118 0.00009
Sn1 -0.00026 -0.00519 -0.00227
Sn2 -0.00089 -0.00078 0.00383
Sn3 -0.00354 0.00340 -0.00181
Sn4 -0.00057 -0.00063 -0.00007

Br10 moved by 0.00184 -0.01489 -0.00001
Br1 -0.00186 0.00150 -0.00082
Br2 -0.00123 -0.00034 -0.00036
Br3 0.00184 0.00074 -0.00133
Br4 0.00077 -0.00007 0.00033
Br5 0.00324 0.00489 -0.00151
Br6 0.01005 -0.01004 0.00690
Br7 0.00155 0.00032 0.00122
Br8 -0.00133 0.00042 -0.00038
Br9 -0.00028 0.00046 0.00059
Br10 -0.01927 0.05872 0.00952
Br11 -0.00229 -0.00006 0.00365
Br12 -0.00221 0.00023 -0.00105
Br13 -0.00067 0.00096 -0.00023
Br14 0.00152 -0.00116 -0.00051
Br15 0.00095 0.00008 0.00024
Br16 0.00283 -0.00552 0.00102
Br17 0.00074 -0.00075 0.00084
Br18 0.00081 0.00020 -0.00017
Br19 -0.00167 0.00062 -0.00083
Br20 -0.00039 -0.00007 0.00015
Br21 -0.00280 -0.00649 0.00126
Br22 -0.00163 0.00049 -0.00016
Br23 -0.00193 -0.00115 0.00118
Br24 -0.00040 0.00096 -0.00002
Br25 0.00168 -0.00033 -0.00151
Br26 0.00085 -0.00038 0.00006
Br27 0.00133 -0.00150 -0.00043
Br28 0.00126 -0.00130 -0.00063
Br29 0.00123 -0.00095 0.00098
Br30 -0.00152 0.00102 -0.00102
Br31 0.00040 -0.00024 -0.00066
Br32 -0.00118 -0.00102 0.00059
Br33 -0.00122 -0.00115 0.00051
Br34 -0.00190 -0.00035 0.00252
Br35 -0.00089 -0.00052 -0.00021
Br36 0.00196 -0.00072 -0.00133
Br37 0.00056 -0.00047 0.00000
Br38 -0.00314 -0.00742 0.00095
Br39 0.00043 -0.00127 -0.00234
Br40 0.00117 -0.00114 0.00055
Br41 -0.00174 -0.00014 -0.00101
Br42 -0.00040 -0.00013 0.00043
Br43 -0.00152 0.00034 0.00066
Br44 -0.00224 -0.00278 -0.00660
Gd1 0.00774 -0.02374 -0.01680
Gd2 0.00316 -0.00994 0.00663
Gd3 0.00051 0.00101 0.00010
Gd4 -0.00063 0.00185 -0.00155
Ho1 0.00067 -0.00084 0.00145
Ho2 0.00033 -0.00064 0.00153
Ho3 -0.00073 0.00402 -0.00072
Ho4 0.00042 -0.00010 0.00209
Sc1 0.00008 0.00089 0.00014
Sc2 -0.00074 -0.00247 -0.00099
Sc3 0.00092 0.00046 0.00262
Sc4 0.00047 0.00094 -0.00303
Sn1 0.00091 0.00307 -0.00147
Sn2 0.00093 0.00080 -0.00132
Sn3 0.00330 -0.00313 -0.00171
Sn4 0.00119 0.00335 0.00202

Br10 moved by -0.00210 -0.00109 0.01481
Br1 -0.00452 -0.00043 0.01593
Br2 -0.00100 0.00032 0.00003
Br3 0.00183 -0.00208 0.00092
Br4 0.00087 -0.00046 0.00082
Br5 0.00170 0.00084 0.00037
Br6 0.00494 -0.00646 -0.00183
Br7 0.00116 -0.00057 0.00147
Br8 -0.00130 0.00076 -0.00020
Br9 -0.00127 0.00060 0.00306
Br10 0.01057 -0.00570 -0.06766
Br11 -0.00534 -0.00683 0.00854
Br12 -0.00103 0.00161 0.00153
Br13 -0.00047 0.00108 0.00031
Br14 0.00147 -0.00097 -0.00055
Br15 0.00099 -0.00031 0.00066
Br16 -0.00008 0.00343 -0.00056
Br17 0.00101 -0.00064 -0.00090
Br18 0.00093 0.00015 0.00065
Br19 -0.00165 0.00013 -0.00038
Br20 -0.00100 0.00023 0.00178
Br21 -0.00067 0.00016 -0.00240
Br22 -0.00165 0.00094 -0.00050
Br23 -0.00201 -0.00057 0.00122
Br24 -0.00057 -0.00011 0.00044
Br25 0.00161 0.00020 -0.00106
Br26 0.00105 -0.00006 0.00033
Br27 0.00145 -0.00020 -0.00061
Br28 0.00167 -0.00012 -0.00145
Br29 0.00141 -0.00029 0.00130
Br30 -0.00138 0.00057 -0.00023
Br31 -0.00007 0.00006 0.00061
Br32 -0.00091 0.00024 -0.00029
Br33 -0.00112 0.00044 0.00041
Br34 -0.00200 -0.00040 0.00190
Br35 -0.00077 -0.00041 -0.00006
Br36 0.00296 0.00093 0.00107
Br37 0.00072 -0.00013 0.00034
Br38 -0.00417 -0.00700 0.00041
Br39 0.00316 0.00258 -0.00146
Br40 0.00114 -0.00097 0.00060
Br41 -0.00130 0.00036 -0.00041
Br42 -0.00100 -0.00004 0.00195
Br43 -0.00026 0.00085 -0.00156
Br44 -0.00091 0.00734 0.00530
Gd1 -0.00621 0.01233 0.01829
Gd2 0.00262 -0.00169 0.00984
Gd3 0.00012 -0.00103 0.00120
Gd4 -0.00060 0.00062 -0.00279
Ho1 0.00127 0.00004 -0.00179
Ho2 0.00047 -0.00058 0.00027
Ho3 -0.00141 0.00195 0.00116
Ho4 0.00080 -0.00036 -0.00141
Sc1 0.00052 -0.00036 -0.00308
Sc2 0.00126 -0.00168 -0.00505
Sc3 0.00083 -0.00064 0.00097
Sc4 0.00079 0.00200 -0.00358
Sn1 -0.00079 -0.00148 0.00002
Sn2 0.00037 0.00393 0.00316
Sn3 -0.00308 0.00026 0.01022
Sn4 -0.00119 -0.00235 0.00271

Br10 moved by 0.00210 0.00109 -0.01481
Br1 0.00128 -0.00013 -0.01471
Br2 -0.00127 -0.00011 -0.00045
Br3 0.00214 0.00229 -0.00365
Br4 0.00059 -0.00028 -0.00017
Br5 0.00041 -0.00024 -0.00100
Br6 -0.00247 0.00614 0.00131
Br7 0.00127 0.00037 0.00005
Br8 -0.00132 0.00070 -0.00060
Br9 0.00074 -0.00001 -0.00209
Br10 -0.01230 0.00587 0.06991
Br11 0.00259 0.00678 -0.00774
Br12 -0.00187 0.00035 -0.00015
Br13 -0.00103 -0.00001 -0.00057
Br14 0.00161 -0.00073 -0.00094
Br15 0.00091 0.00036 -0.00017
Br16 0.00269 -0.00542 0.00097
Br17 0.00086 0.00021 0.00171
Br18 0.00073 -0.00063 -0.00003
Br19 -0.00185 0.00111 -0.00155
Br20 -0.00004 -0.00021 -0.00079
Br21 -0.00163 0.00137 0.00306
Br22 -0.00148 0.00229 -0.00020
Br23 -0.00174 -0.00034 0.00104
Br24 -0.00054 0.00106 -0.00043
Br25 0.00177 -0.00020 -0.00155
Br26 0.00080 -0.00011 -0.00018
Br27 0.00136 0.00108 -0.00005
Br28 0.00110 -0.00079 0.00094
Br29 0.00135 -0.00072 0.00102
Br30 -0.00171 0.00074 -0.00176
Br31 0.00078 -0.00026 -0.00163
Br32 -0.00119 0.00016 0.00171
Br33 -0.00107 -0.00088 0.00072
Br34 -0.00195 0.00129 0.00054
Br35 -0.00084 0.00030 -0.00069
Br36 0.00037 -0.00323 -0.00373
Br37 0.00040 -0.00072 -0.00034
Br38 0.00547 0.00544 0.00028
Br39 -0.00015 -0.00427 0.00178
Br40 0.00119 -0.00043 0.00013
Br41 -0.00179 -0.00038 -0.00123
Br42 0.00041 -0.00028 -0.00170
Br43 -0.00115 0.00044 0.00222
Br44 -0.00200 -0.00639 -0.00642
Gd1 0.00604 -0.01023 -0.01998
Gd2 -0.00299 0.00103 -0.00990
Gd3 0.00062 -0.00132 -0.00082
Gd4 -0.00097 0.00039 -0.00072
Ho1 0.00003 -0.00059 0.00542
Ho2 0.00017 -0.00150 0.00300
Ho3 0.00103 -0.00238 -0.00310
Ho4 -0.00010 0.00094 0.00525
Sc1 0.00021 0.00165 0.00016
Sc2 -0.00168 -0.00046 0.00256
Sc3 0.00085 0.00043 0.00355
Sc4 -0.00011 0.00012 0.00066
Sn1 0.00144 -0.00061 -0.00377
Sn2 -0.00032 -0.00398 -0.00072
Sn3 0.00250 -0.00019 -0.01365
Sn4 0.00182 0.00511 -0.00081

Br11 moved by 0.01500 0.00003 -0.00003
Br1 -0.00151 -0.00039 0.00007
Br2 -0.00112 0.00016 -0.00022
Br3 0.01145 -0.00202 0.00049
Br4 0.00061 -0.00044 0.00041
Br5 0.00099 0.00003 -0.00050
Br6 0.00514 -0.00186 0.00069
Br7 0.00119 -0.00014 0.00071
Br8 -0.00131 0.00089 -0.00036
Br9 -0.00015 0.00022 0.00016
Br10 -0.00093 0.00131 -0.00298
Br11 -0.08365 0.00179 0.01114
Br12 -0.00149 0.00103 0.00077
Br13 -0.00077 0.00048 -0.00017
Br14 0.00135 -0.00126 -0.00001
Br15 0.00078 0.00006 0.00030
Br16 0.00126 -0.00104 0.00012
Br17 0.00089 -0.00203 -0.00093
Br18 0.00081 -0.00028 0.00028
Br19 -0.00233 0.00143 -0.00169
Br20 -0.00047 0.00006 0.00030
Br21 -0.00208 0.00189 0.00134
Br22 -0.00356 0.00282 0.00005
Br23 -0.00187 -0.00040 0.00104
Br24 -0.00057 0.00045 -0.00002
Br25 0.00164 0.00002 -0.00111
Br26 0.00089 0.00010 0.00010
Br27 0.00131 0.00080 -0.00043
Br28 0.00131 -0.00041 -0.00024
Br29 0.00138 -0.00043 0.00113
Br30 -0.00158 0.00122 0.00080
Br31 0.00035 -0.00009 -0.00051
Br32 -0.00109 0.00032 0.00069
Br33 -0.00110 0.00000 0.00059
Br34 -0.00198 0.00046 0.00107
Br35 -0.00080 -0.00004 -0.00040
Br36 0.00476 -0.00264 -0.00109
Br37 0.00049 -0.00046 0.00005
Br38 0.00070 -0.00048 0.00017
Br39 0.00566 0.00028 -0.00216
Br40 0.00114 -0.00067 0.00031
Br41 -0.00150 -0.00018 -0.00082
Br42 -0.00021 -0.00020 -0.00005
Br43 -0.00063 0.00056 0.00033
Br44 -0.00216 0.00284 -0.00024
Gd1 0.00050 0.00179 -0.00126
Gd2 0.04443 0.01827 -0.00452
Gd3 0.00117 -0.00152 -0.00026
Gd4 -0.00081 0.00038 -0.00166
Ho1 0.00212 0.00002 0.00211
Ho2 0.00085 -0.00227 0.00141
Ho3 -0.00010 -0.00049 -0.00078
Ho4 0.00058 0.00059 0.00206
Sc1 0.00035 0.00063 -0.00132
Sc2 -0.00031 -0.00093 -0.00087
Sc3 0.00094 -0.00019 0.00205
Sc4 0.00032 0.00112 -0.00121
Sn1 0.00089 -0.00232 -0.00142
Sn2 0.01765 -0.01968 -0.00302
Sn3 0.00004 0.00004 -0.00128
Sn4 0.00012 0.00079 0.00078

Br11 moved by -0.01500 -0.00003 0.00003
Br1 -0.00168 -0.00020 0.00054
Br2 -0.00114 0.00005 -0.00019
Br3 -0.00751 0.00233 -0.00343
Br4 0.00085 -0.00030 0.00024
Br5 0.00114 0.00059 -0.00015
Br6 -0.00261 0.00169 -0.00117
Br7 0.00124 -0.00005 0.00081
Br8 -0.00131 0.00056 -0.00044
Br9 -0.00038 0.00037 0.00080
Br10 -0.00187 -0.00053 0.00484
Br11 0.08358 -0.00108 -0.01055
Br12 -0.00140 0.00093 0.00062
Br13 -0.00073 0.00058 -0.00009
Br14 0.00173 -0.00047 -0.00146
Br15 0.00113 -0.00001 0.00020
Br16 0.00135 -0.00096 0.00029
Br17 0.00098 0.00151 0.00166
Br18 0.00085 -0.00020 0.00036
Br19 -0.00116 -0.00022 -0.00019
Br20 -0.00056 -0.00004 0.00071
Br21 -0.00019 -0.00034 -0.00078
Br22 0.00043 0.00043 -0.00076
Br23 -0.00188 -0.00051 0.00121
Br24 -0.00054 0.00052 0.00004
Br25 0.00174 -0.00003 -0.00150
Br26 0.00096 -0.00028 0.00006
Br27 0.00149 0.00006 -0.00024
Br28 0.00147 -0.00051 -0.00028
Br29 0.00138 -0.00057 0.00119
Br30 -0.00147 0.00011 -0.00279
Br31 0.00036 -0.00012 -0.00050
Br32 -0.00102 0.00007 0.00072
Br33 -0.00108 -0.00046 0.00054
Br34 -0.00198 0.00041 0.00139
Br35 -0.00081 -0.00008 -0.00035
Br36 -0.00136 0.00028 -0.00164
Br37 0.00063 -0.00039 -0.00005
Br38 0.00062 -0.00107 0.00053
Br39 -0.00274 -0.00208 0.00254
Br40 0.00118 -0.00073 0.00043
Br41 -0.00158 0.00016 -0.00081
Br42 -0.00038 -0.00012 0.00029
Br43 -0.00079 0.00070 0.00033
Br44 -0.00072 -0.00173 -0.00074
Gd1 -0.00045 -0.00045 -0.00076
Gd2 -0.04708 -0.02059 0.00608
Gd3 -0.00040 -0.00079 0.00064
Gd4 -0.00076 0.00064 -0.00185
Ho1 -0.00086 -0.00057 0.00152
Ho2 -0.00021 0.00020 0.00183
Ho3 -0.00027 0.00011 -0.00117
Ho4 0.00009 -0.00001 0.00180
Sc1 0.00038 0.00066 -0.00161
Sc2 -0.00013 -0.00122 -0.00163
Sc3 0.00074 0.00000 0.00246
Sc4 0.00037 0.00100 -0.00173
Sn1 -0.00023 0.00022 -0.00229
Sn2 -0.01766 0.02024 0.00571
Sn3 -0.00025 0.00027 -0.00238
Sn4 0.00049 0.00203 0.00116

Br11 moved by -0.00184 0.01489 0.00001
Br1 -0.00153 -0.00071 -0.00019
Br2 -0.00111 0.00017 -0.00016
Br3 0.00045 -0.00154 -0.00195
Br4 0.00076 -0.00102 0.00047
Br5 0.00079 -0.00077 -0.00026
Br6 0.00026 -0.00470 -0.00027
Br7 0.00115 -0.00013 0.00070
Br8 -0.00124 0.00142 -0.00069
Br9 -0.00036 0.00009 0.00073
Br10 0.00133 0.00054 -0.00502
Br11 0.01099 -0.06058 -0.00358
Br12 -0.00165 0.00065 0.00142
Br13 -0.00084 0.00001 -0.00008
Br14 0.00204 0.00187 -0.00420
Br15 0.00082 -0.00084 0.00021
Br16 0.00126 -0.00209 0.00042
Br17 0.00098 0.00886 0.00725
Br18 0.00075 -0.00070 0.00039
Br19 -0.00222 0.00137 -0.00366
Br20 -0.00034 -0.00007 0.00001
Br21 -0.00199 0.00201 0.00574
Br22 -0.00031 0.00276 -0.00076
Br23 -0.00176 -0.00001 0.00166
Br24 -0.00055 0.00044 0.00005
Br25 0.00187 0.00105 -0.00153
Br26 0.00113 0.00065 -0.00018
Br27 0.00179 0.00217 0.00030
Br28 0.00216 0.00155 -0.00061
Br29 0.00148 -0.00047 0.00133
Br30 0.00035 0.00110 0.00259
Br31 0.00028 0.00012 -0.00027
Br32 -0.00092 0.00115 0.00142
Br33 -0.00088 0.00197 0.00065
Br34 -0.00193 0.00093 0.00107
Br35 -0.00073 0.00040 -0.00035
Br36 -0.00035 0.00245 0.00234
Br37 0.00081 0.00050 0.00008
Br38 0.00112 0.00061 0.00022
Br39 0.00095 0.00312 -0.00450
Br40 0.00131 -0.00026 0.00050
Br41 -0.00125 0.00095 -0.00062
Br42 -0.00065 0.00009 0.00123
Br43 -0.00039 0.00148 -0.00043
Br44 0.00276 0.00890 -0.00113
Gd1 0.00060 0.00502 -0.00138
Gd2 0.00493 0.00662 0.00232
Gd3 -0.00201 -0.00632 0.00131
Gd4 -0.00079 -0.00024 -0.00247
Ho1 0.00051 0.00305 0.00130
Ho2 -0.00040 -0.00050 0.00440
Ho3 -0.00080 -0.00315 -0.00105
Ho4 -0.00023 -0.00106 -0.00074
Sc1 0.00048 0.00122 -0.00187
Sc2 -0.00018 -0.00034 -0.00112
Sc3 0.00045 -0.00218 0.00222
Sc4 0.00042 0.00049 -0.00189
Sn1 -0.00052 -0.00130 -0.00623
Sn2 -0.01572 0.02801 0.00218
Sn3 -0.00098 -0.00056 0.00083
Sn4 -0.00239 -0.00421 0.00187

Br11 moved by 0.00184 -0.01489 -0.00001
Br1 -0.00167 0.00011 0.00080
Br2 -0.00115 0.00004 -0.00026
Br3 0.00349 0.00168 -0.00075
Br4 0.00070 0.00028 0.00019
Br5 0.00133 0.00138 -0.00039
Br6 0.00218 0.00435 -0.00032
Br7 0.00128 -0.00006 0.00082
Br8 -0.00138 0.00004 -0.00012
Br9 -0.00017 0.00050 0.00025
Br10 -0.00416 0.00025 0.00685
Br11 -0.01266 0.05842 0.00416
Br12 -0.00125 0.00131 -0.00001
Br13 -0.00067 0.00103 -0.00018
Br14 0.00104 -0.00356 0.00265
Br15 0.00109 0.00087 0.00029
Br16 0.00135 0.00007 -0.00002
Br17 0.00087 -0.00917 -0.00636
Br18 0.00091 0.00021 0.00025
Br19 -0.00128 -0.00013 0.00168
Br20 -0.00070 0.00009 0.00098
Br21 -0.00030 -0.00041 -0.00501
Br22 -0.00282 0.00050 0.00005
Br23 -0.00199 -0.00089 0.00060
Br24 -0.00056 0.00053 -0.00003
Br25 0.00152 -0.00106 -0.00109
Br26 0.00072 -0.00083 0.00033
Br27 0.00101 -0.00129 -0.00095
Br28 0.00062 -0.00245 0.00009
Br29 0.00128 -0.00053 0.00099
Br30 -0.00344 0.00023 -0.00459
Br31 0.00042 -0.00031 -0.00074
Br32 -0.00118 -0.00075 0.00000
Br33 -0.00130 -0.00240 0.00048
Br34 -0.00202 -0.00005 0.00139
Br35 -0.00087 -0.00051 -0.00040
Br36 0.00380 -0.00478 -0.00503
Br37 0.00031 -0.00134 -0.00008
Br38 0.00021 -0.00213 0.00047
Br39 0.00206 -0.00483 0.00477
Br40 0.00102 -0.00113 0.00025
Br41 -0.00183 -0.00096 -0.00101
Br42 0.00005 -0.00041 -0.00097
Br43 -0.00102 -0.00020 0.00109
Br44 -0.00578 -0.00799 0.00018
Gd1 -0.00052 -0.00362 -0.00061
Gd2 -0.00485 -0.00741 -0.00114
Gd3 0.00273 0.00394 -0.00090
Gd4 -0.00077 0.00125 -0.00106
Ho1 0.00079 -0.00359 0.00226
Ho2 0.00103 -0.00154 -0.00110
Ho3 0.00042 0.00272 -0.00091
Ho4 0.00092 0.00161 0.00455
Sc1 0.00025 0.00009 -0.00107
Sc2 -0.00026 -0.00179 -0.00138
Sc3 0.00122 0.00196 0.00230
Sc4 0.00027 0.00161 -0.00106
Sn1 0.00117 -0.00078 0.00244
Sn2 0.01471 -0.02600 0.00072
Sn3 0.00078 0.00086 -0.00442
Sn4 0.00303 0.00693 0.00006

Br11 moved by -0.00210 -0.00109 0.01481
Br1 -0.00178 -0.00035 0.00102
Br2 -0.00110 0.00009 -0.00010
Br3 0.00317 -0.00104 0.00022
Br4 0.00096 -0.00018 0.00034
Br5 0.00092 0.00047 -0.00022
Br6 0.00015 0.00157 0.00024
Br7 0.00126 -0.00011 0.00095
Br8 -0.00136 0.00056 -0.00046
Br9 -0.00062 0.00040 0.00144
Br10 -0.00626 -0.00349 0.00930
Br11 0.02083 0.00157 -0.02939
Br12 -0.00148 0.00110 0.00121
Br13 -0.00070 0.00052 0.00004
Br14 0.00162 -0.00057 -0.00157
Br15 0.00103 -0.00029 0.00032
Br16 0.00126 -0.00084 0.00028
Br17 0.00108 -0.00049 0.00014
Br18 0.00085 -0.00025 0.00051
Br19 -0.00118 -0.00267 0.00267
Br20 -0.00073 -0.00002 0.00115
Br21 -0.00247 0.00517 0.00404
Br22 -0.00082 0.00134 -0.00038
Br23 -0.00187 -0.00046 0.00136
Br24 -0.00052 0.00046 0.00015
Br25 0.00173 0.00001 -0.00156
Br26 0.00097 -0.00034 0.00010
Br27 0.00131 0.00089 -0.00026
Br28 0.00141 -0.00049 -0.00047
Br29 0.00140 -0.00054 0.00131
Br30 0.00080 0.00323 0.00318
Br31 0.00025 -0.00006 -0.00025
Br32 -0.00101 0.00017 0.00051
Br33 -0.00108 -0.00032 0.00047
Br34 -0.00201 0.00037 0.00163
Br35 -0.00079 -0.00006 -0.00026
Br36 0.00005 -0.00009 -0.00196
Br37 0.00069 -0.00019 -0.00003
Br38 0.00018 -0.00139 0.00031
Br39 0.00211 -0.00195 0.00085
Br40 0.00120 -0.00068 0.00052
Br41 -0.00153 0.00023 -0.00086
Br42 -0.00050 0.00001 0.00089
Br43 -0.00073 0.00058 0.00007
Br44 -0.00121 -0.00016 -0.00088
Gd1 0.00045 -0.00020 -0.00201
Gd2 -0.01369 -0.00703 0.00588
Gd3 0.00026 -0.00099 0.00067
Gd4 -0.00073 0.00051 -0.00228
Ho1 0.00000 -0.00008 -0.00001
Ho2 -0.00011 0.00060 0.00173
Ho3 -0.00044 0.00009 -0.00090
Ho4 -0.00076 -0.00075 0.00185
Sc1 0.00054 0.00057 -0.00237
Sc2 0.00008 -0.00116 -0.00245
Sc3 0.00080 -0.00020 0.00234
Sc4 0.00052 0.00099 -0.00239
Sn1 0.00060 -0.00210 -0.00196
Sn2 -0.00478 0.00530 0.00571
Sn3 0.00141 0.00121 -0.00195
Sn4 0.00032 0.00149 0.00157

Br11 moved by 0.00210 0.00109 -0.01481
Br1 -0.00142 -0.00025 -0.00041
Br2 -0.00116 0.00012 -0.00032
Br3 0.00083 0.00123 -0.00292
Br4 0.00050 -0.00056 0.00032
Br5 0.00121 0.00015 -0.00043
Br6 0.00227 -0.00185 -0.00081
Br7 0.00117 -0.00008 0.00057
Br8 -0.00127 0.00090 -0.00034
Br9 0.00009 0.00019 -0.00048
Br10 0.00328 0.00411 -0.00720
Br11 -0.02363 -0.00167 0.03062
Br12 -0.00141 0.00086 0.00019
Br13 -0.00080 0.00053 -0.00030
Br14 0.00146 -0.00114 0.00010
Br15 0.00087 0.00034 0.00018
Br16 0.00135 -0.00117 0.00012
Br17 0.00079 0.00001 0.00063
Br18 0.00081 -0.00024 0.00013
Br19 -0.00233 0.00402 -0.00473
Br20 -0.00031 0.00004 -0.00016
Br21 0.00017 -0.00347 -0.00328
Br22 -0.00232 0.00189 -0.00032
Br23 -0.00188 -0.00045 0.00089
Br24 -0.00059 0.00050 -0.00013
Br25 0.00166 -0.00002 -0.00105
Br26 0.00088 0.00017 0.00005
Br27 0.00149 -0.00001 -0.00041
Br28 0.00137 -0.00042 -0.00005
Br29 0.00136 -0.00047 0.00101
Br30 -0.00395 -0.00201 -0.00529
Br31 0.00046 -0.00014 -0.00077
Br32 -0.00109 0.00022 0.00090
Br33 -0.00111 -0.00012 0.00066
Br34 -0.00195 0.00050 0.00083
Br35 -0.00082 -0.00005 -0.00049
Br36 0.00334 -0.00221 -0.00068
Br37 0.00043 -0.00067 0.00003
Br38 0.00113 -0.00015 0.00037
Br39 0.00086 0.00028 -0.00062
Br40 0.00113 -0.00072 0.00022
Br41 -0.00155 -0.00025 -0.00078
Br42 -0.00009 -0.00034 -0.00064
Br43 -0.00069 0.00069 0.00058
Br44 -0.00168 0.00129 -0.00009
Gd1 -0.00038 0.00157 0.00002
Gd2 0.01385 0.00619 -0.00495
Gd3 0.00049 -0.00134 -0.00029
Gd4 -0.00084 0.00050 -0.00123
Ho1 0.00132 -0.00047 0.00363
Ho2 0.00076 -0.00270 0.00153
Ho3 0.00007 -0.00050 -0.00104
Ho4 0.00147 0.00134 0.00198
Sc1 0.00018 0.00073 -0.00055
Sc2 -0.00052 -0.00098 -0.00004
Sc3 0.00088 -0.00001 0.00217
Sc4 0.00017 0.00112 -0.00054
Sn1 0.00007 -0.00001 -0.00177
Sn2 0.00491 -0.00541 -0.00333
Sn3 -0.00157 -0.00088 -0.00164
Sn4 0.00029 0.00126 0.00036

Br12 moved by 0.01500 0.00003 -0.00003
Br1 -0.00149 0.00174 0.00018
Br2 -0.00139 0.00241 0.00337
Br3 0.00190 -0.00002 -0.00140
Br4 0.00075 -0.00035 0.00032
Br5 0.00423 -0.00152 -0.00173
Br6 0.00141 -0.00042 0.00099
Br7 0.00119 0.00017 0.00077
Br8 -0.00134 0.00065 -0.00046
Br9 -0.00028 0.00043 0.00006
Br10 -0.00168 0.00112 0.00137
Br11 -0.00148 -0.00033 0.00048
Br12 -0.05669 -0.00009 0.01745
Br13 -0.00189 0.00018 0.00051
Br14 0.00161 -0.00083 -0.00114
Br15 0.00103 0.00000 0.00021
Br16 0.00750 -0.00351 0.00253
Br17 0.00086 -0.00017 -0.00021
Br18 0.01042 0.00340 -0.00429
Br19 -0.00175 0.00063 -0.00106
Br20 0.00087 -0.00035 -0.00145
Br21 -0.00249 0.00085 -0.00210
Br22 -0.00158 0.00159 -0.00040
Br23 -0.00204 -0.00011 0.00111
Br24 -0.00055 0.00071 -0.00002
Br25 0.00170 0.00002 -0.00136
Br26 0.00101 -0.00018 0.00008
Br27 0.00121 0.00103 -0.00020
Br28 0.00141 -0.00041 -0.00031
Br29 0.00229 -0.00428 -0.00060
Br30 -0.00153 0.00071 -0.00104
Br31 0.00022 -0.00005 -0.00043
Br32 -0.00093 0.00023 0.00063
Br33 -0.00109 -0.00016 0.00053
Br34 -0.00198 0.00056 0.00140
Br35 -0.00078 0.00000 -0.00035
Br36 0.00170 -0.00110 -0.00132
Br37 0.00056 -0.00038 0.00000
Br38 0.00064 -0.00059 0.00036
Br39 0.00150 -0.00075 0.00011
Br40 0.00114 -0.00056 0.00040
Br41 -0.00153 0.00002 -0.00083
Br42 -0.00029 -0.00013 0.00014
Br43 -0.00069 0.00059 0.00018
Br44 -0.00143 0.00069 -0.00045
Gd1 0.01505 0.00956 0.00994
Gd2 0.00018 -0.00062 0.00020
Gd3 0.00028 -0.00130 0.00043
Gd4 0.00040 -0.00024 -0.00185
Ho1 0.00050 -0.00028 0.00212
Ho2 -0.00001 -0.00074 0.00247
Ho3 -0.00018 -0.00059 -0.00081
Ho4 0.00032 0.00020 0.00194
Sc1 0.01716 -0.00324 -0.02844
Sc2 0.00118 -0.00226 -0.00079
Sc3 0.00081 -0.00011 0.00226
Sc4 0.00034 0.00074 -0.00164
Sn1 0.00300 -0.00424 0.00079
Sn2 0.00065 0.00025 0.00200
Sn3 -0.00024 0.00026 -0.00174
Sn4 0.00027 0.00117 0.00107

Br12 moved by -0.01500 -0.00003 0.00003
Br1 -0.00168 -0.00231 0.00042
Br2 -0.00089 -0.00216 -0.00376
Br3 0.00206 0.00019 -0.00131
Br4 0.00071 -0.00039 0.00034
Br5 -0.00205 0.00207 0.00104
Br6 0.00104 0.00013 -0.00159
Br7 0.00125 -0.00037 0.00075
Br8 -0.00129 0.00080 -0.00035
Br9 -0.00025 0.00016 0.00092
Br10 -0.00115 -0.00036 0.00048
Br11 -0.00140 0.00008 0.00060
Br12 0.05413 0.00240 -0.01604
Br13 0.00039 0.00090 -0.00081
Br14 0.00147 -0.00087 -0.00037
Br15 0.00088 0.00005 0.00029
Br16 -0.00493 0.00158 -0.00226
Br17 0.00102 -0.00026 0.00104
Br18 -0.00888 -0.00402 0.00515
Br19 -0.00175 0.00060 -0.00087
Br20 -0.00189 0.00036 0.00239
Br21 0.00018 0.00074 0.00277
Br22 -0.00155 0.00165 -0.00030
Br23 -0.00171 -0.00079 0.00115
Br24 -0.00056 0.00026 0.00004
Br25 0.00168 -0.00003 -0.00126
Br26 0.00084 0.00000 0.00008
Br27 0.00159 -0.00017 -0.00046
Br28 0.00137 -0.00049 -0.00021
Br29 0.00046 0.00331 0.00294
Br30 -0.00156 0.00061 -0.00095
Br31 0.00048 -0.00015 -0.00059
Br32 -0.00118 0.00016 0.00079
Br33 -0.00110 -0.00029 0.00060
Br34 -0.00197 0.00032 0.00106
Br35 -0.00083 -0.00012 -0.00041
Br36 0.00165 -0.00116 -0.00131
Br37 0.00056 -0.00047 0.00000
Br38 0.00068 -0.00095 0.00033
Br39 0.00144 -0.00094 0.00014
Br40 0.00119 -0.00084 0.00034
Br41 -0.00155 -0.00003 -0.00080
Br42 -0.00030 -0.00019 0.00012
Br43 -0.00073 0.00068 0.00047
Br44 -0.00147 0.00043 -0.00052
Gd1 -0.01538 -0.00866 -0.01260
Gd2 0.00004 -0.00019 0.00092
Gd3 0.00046 -0.00105 -0.00004
Gd4 -0.00195 0.00125 -0.00166
Ho1 0.00080 -0.00027 0.00149
Ho2 0.00064 -0.00133 0.00081
Ho3 -0.00018 0.00018 -0.00114
Ho4 0.00039 0.00037 0.00188
Sc1 -0.01627 0.00462 0.02609
Sc2 -0.00164 0.00014 -0.00170
Sc3 0.00087 -0.00010 0.00225
Sc4 0.00035 0.00137 -0.00130
Sn1 -0.00231 0.00216 -0.00458
Sn2 -0.00061 -0.00029 0.00050
Sn3 0.00005 0.00008 -0.00187
Sn4 0.00034 0.00159 0.00087

Br12 moved by -0.00184 0.01489 0.00001
Br1 0.00235 0.00798 -0.00156
Br2 0.00006 0.00205 0.00342
Br3 0.00197 0.00002 -0.00103
Br4 0.00067 -0.00023 0.00025
Br5 -0.00069 0.00390 0.00097
Br6 0.00144 -0.00042 0.00147
Br7 0.00151 0.00047 0.00054
Br8 -0.00129 0.00077 -0.00029
Br9 0.00013 0.00021 -0.00025
Br10 -0.00143 0.00105 0.00156
Br11 -0.00138 -0.00043 0.00065
Br12 0.00430 -0.03577 -0.01250
Br13 0.00024 0.00154 -0.00461
Br14 0.00155 -0.00107 -0.00074
Br15 0.00088 -0.00043 0.00032
Br16 0.00004 -0.00222 -0.00148
Br17 0.00025 -0.00003 -0.00313
Br18 0.00152 -0.00129 -0.00185
Br19 -0.00179 0.00024 -0.00086
Br20 -0.00146 0.00057 0.00253
Br21 -0.00126 -0.00067 0.00241
Br22 -0.00173 0.00108 -0.00032
Br23 -0.00206 -0.00039 0.00059
Br24 -0.00043 0.00112 -0.00024
Br25 0.00168 0.00012 -0.00117
Br26 0.00104 0.00003 0.00025
Br27 0.00113 0.00284 0.00003
Br28 0.00148 -0.00017 -0.00033
Br29 -0.00199 0.00536 0.00494
Br30 -0.00151 0.00071 -0.00097
Br31 0.00016 0.00015 0.00015
Br32 -0.00026 0.00110 0.00009
Br33 -0.00107 0.00024 0.00054
Br34 -0.00187 0.00085 0.00122
Br35 -0.00071 0.00079 -0.00046
Br36 0.00171 -0.00096 -0.00112
Br37 0.00060 -0.00012 0.00002
Br38 0.00097 0.00020 0.00030
Br39 0.00152 -0.00058 0.00065
Br40 0.00135 0.00001 0.00033
Br41 -0.00147 0.00028 -0.00076
Br42 -0.00029 -0.00002 0.00010
Br43 -0.00064 0.00138 0.00050
Br44 -0.00137 0.00093 -0.00039
Gd1 0.00295 0.00695 0.00185
Gd2 0.00016 -0.00085 -0.00044
Gd3 -0.00024 -0.00150 0.00098
Gd4 -0.00187 -0.00187 -0.00199
Ho1 0.00067 0.00028 0.00201
Ho2 0.00059 -0.00061 0.00062
Ho3 -0.00073 -0.00203 -0.00086
Ho4 0.00033 -0.00030 0.00182
Sc1 -0.00361 0.00824 0.00900
Sc2 -0.00149 -0.00082 0.00112
Sc3 0.00087 -0.00063 0.00165
Sc4 0.00005 -0.00065 -0.00120
Sn1 -0.00059 0.00271 -0.00289
Sn2 -0.00013 0.00179 0.00045
Sn3 -0.00094 -0.00233 -0.00259
Sn4 0.00015 0.00040 0.00070

Br12 moved by 0.00184 -0.01489 -0.00001
Br1 -0.00568 -0.00886 0.00221
Br2 -0.00231 -0.00185 -0.00378
Br3 0.00199 0.00015 -0.00169
Br4 0.00080 -0.00050 0.00041
Br5 0.00291 -0.00336 -0.00167
Br6 0.00102 0.00013 -0.00207
Br7 0.00092 -0.00065 0.00098
Br8 -0.00134 0.00069 -0.00052
Br9 -0.00066 0.00038 0.00121
Br10 -0.00140 -0.00027 0.00030
Br11 -0.00150 0.00017 0.00043
Br12 -0.00695 0.03787 0.01416
Br13 -0.00175 -0.00049 0.00443
Br14 0.00154 -0.00063 -0.00078
Br15 0.00103 0.00047 0.00017
Br16 0.00256 0.00019 0.00188
Br17 0.00160 -0.00040 0.00386
Br18 0.00019 0.00085 0.00246
Br19 -0.00171 0.00099 -0.00106
Br20 0.00046 -0.00056 -0.00160
Br21 -0.00104 0.00226 -0.00172
Br22 -0.00139 0.00215 -0.00038
Br23 -0.00169 -0.00051 0.00168
Br24 -0.00068 -0.00015 0.00026
Br25 0.00170 -0.00012 -0.00145
Br26 0.00081 -0.00021 -0.00010
Br27 0.00166 -0.00192 -0.00068
Br28 0.00130 -0.00073 -0.00019
Br29 0.00462 -0.00623 -0.00249
Br30 -0.00158 0.00060 -0.00103
Br31 0.00055 -0.00035 -0.00116
Br32 -0.00183 -0.00069 0.00132
Br33 -0.00111 -0.00068 0.00059
Br34 -0.00208 0.00003 0.00124
Br35 -0.00090 -0.00091 -0.00029
Br36 0.00164 -0.00130 -0.00152
Br37 0.00053 -0.00073 -0.00002
Br38 0.00035 -0.00173 0.00039
Br39 0.00142 -0.00111 -0.00040
Br40 0.00098 -0.00140 0.00041
Br41 -0.00162 -0.00029 -0.00088
Br42 -0.00031 -0.00031 0.00015
Br43 -0.00078 -0.00011 0.00015
Br44 -0.00152 0.00018 -0.00059
Gd1 -0.00299 -0.00559 -0.00401
Gd2 0.00006 0.00004 0.00155
Gd3 0.00097 -0.00087 -0.00057
Gd4 0.00030 0.00290 -0.00153
Ho1 0.00062 -0.00083 0.00161
Ho2 0.00004 -0.00145 0.00269
Ho3 0.00036 0.00162 -0.00110
Ho4 0.00037 0.00087 0.00200
Sc1 0.00440 -0.00707 -0.01201
Sc2 0.00105 -0.00138 -0.00364
Sc3 0.00081 0.00042 0.00287
Sc4 0.00064 0.00275 -0.00174
Sn1 0.00120 -0.00466 -0.00102
Sn2 0.00016 -0.00179 0.00205
Sn3 0.00075 0.00265 -0.00101
Sn4 0.00047 0.00234 0.00124

Br12 moved by -0.00210 -0.00109 0.01481
Br1 -0.00085 0.00033 -0.00403
Br2 0.00212 0.00714 0.00517
Br3 0.00199 0.00019 0.00073
Br4 0.00093 -0.00088 0.00094
Br5 0.00087 0.00429 -0.00056
Br6 0.00141 0.00003 0.00176
Br7 0.00082 -0.00077 0.00018
Br8 -0.00108 0.00115 0.00040
Br9 -0.00084 -0.00003 0.00156
Br10 -0.00160 0.00195 0.00176
Br11 -0.00136 0.00065 0.00112
Br12 0.02383 -0.00765 -0.09543
Br13 -0.00278 -0.00869 0.00707
Br14 0.00124 -0.00090 0.00240
Br15 0.00109 -0.00054 0.00101
Br16 0.00258 -0.00329 0.00148
Br17 0.00135 -0.00090 0.00418
Br18 -0.00573 -0.00555 0.00165
Br19 -0.00165 0.00006 0.00000
Br20 -0.00513 0.00165 0.01114
Br21 0.00022 -0.00180 0.01635
Br22 -0.00182 0.00083 0.00019
Br23 -0.00169 0.00007 -0.00114
Br24 -0.00073 -0.00029 -0.00032
Br25 0.00157 -0.00010 0.00011
Br26 0.00125 0.00057 0.00082
Br27 0.00212 -0.00314 -0.00143
Br28 0.00135 -0.00074 -0.00010
Br29 -0.00072 0.00648 0.00152
Br30 -0.00142 0.00038 -0.00043
Br31 -0.00010 0.00043 0.00070
Br32 -0.00198 -0.00118 0.00119
Br33 -0.00125 -0.00041 0.00093
Br34 -0.00186 0.00039 -0.00035
Br35 -0.00065 0.00091 -0.00068
Br36 0.00171 -0.00092 -0.00012
Br37 0.00062 -0.00021 0.00026
Br38 0.00085 -0.00065 0.00015
Br39 0.00145 -0.00046 0.00017
Br40 0.00108 0.00011 -0.00014
Br41 -0.00133 0.00018 -0.00038
Br42 -0.00040 -0.00013 0.00033
Br43 -0.00068 0.00083 0.00074
Br44 -0.00150 0.00091 -0.00020
Gd1 0.00118 0.00016 0.00660
Gd2 -0.00033 -0.00160 -0.00169
Gd3 0.00063 0.00032 -0.00244
Gd4 -0.00189 -0.00510 0.00040
Ho1 0.00102 0.00075 -0.00175
Ho2 0.00183 -0.00205 -0.00524
Ho3 0.00070 0.00037 0.00083
Ho4 0.00035 0.00051 0.00026
Sc1 -0.01860 0.00856 0.04424
Sc2 0.00101 0.00467 0.00297
Sc3 0.00090 -0.00114 -0.00022
Sc4 0.00034 0.00099 0.00011
Sn1 0.00051 0.00421 -0.00021
Sn2 -0.00102 0.00023 -0.00357
Sn3 -0.00013 -0.00249 -0.00087
Sn4 0.00019 0.00125 -0.00012

Br12 moved by 0.00210 0.00109 -0.01481
Br1 -0.00230 -0.00083 0.00461
Br2 -0.00430 -0.00678 -0.00545
Br3 0.00197 -0.00002 -0.00344
Br4 0.00053 0.00013 -0.00028
Br5 0.00127 -0.00372 -0.00008
Br6 0.00106 -0.00033 -0.00232
Br7 0.00161 0.00058 0.00133
Br8 -0.00154 0.00031 -0.00120
Br9 0.00031 0.00061 -0.00061
Br10 -0.00123 -0.00117 0.00011
Br11 -0.00152 -0.00091 -0.00004
Br12 -0.02465 0.00895 0.09397
Br13 0.00124 0.00952 -0.00711
Br14 0.00184 -0.00080 -0.00389
Br15 0.00081 0.00058 -0.00051
Br16 0.00008 0.00127 -0.00106
Br17 0.00051 0.00047 -0.00338
Br18 0.00728 0.00502 -0.00105
Br19 -0.00185 0.00116 -0.00191
Br20 0.00404 -0.00162 -0.00999
Br21 -0.00255 0.00340 -0.01629
Br22 -0.00131 0.00241 -0.00090
Br23 -0.00206 -0.00099 0.00339
Br24 -0.00038 0.00126 0.00033
Br25 0.00181 0.00009 -0.00272
Br26 0.00060 -0.00073 -0.00066
Br27 0.00068 0.00403 0.00077
Br28 0.00143 -0.00016 -0.00041
Br29 0.00346 -0.00744 0.00075
Br30 -0.00166 0.00092 -0.00157
Br31 0.00081 -0.00063 -0.00171
Br32 -0.00012 0.00157 0.00024
Br33 -0.00094 -0.00003 0.00020
Br34 -0.00209 0.00048 0.00280
Br35 -0.00096 -0.00102 -0.00008
Br36 0.00164 -0.00135 -0.00250
Br37 0.00050 -0.00064 -0.00026
Br38 0.00048 -0.00088 0.00054
Br39 0.00148 -0.00123 0.00009
Br40 0.00126 -0.00150 0.00088
Br41 -0.00176 -0.00019 -0.00125
Br42 -0.00020 -0.00019 -0.00009
Br43 -0.00074 0.00044 -0.00008
Br44 -0.00140 0.00021 -0.00077
Gd1 -0.00147 0.00095 -0.00901
Gd2 0.00055 0.00080 0.00278
Gd3 0.00010 -0.00268 0.00280
Gd4 0.00032 0.00608 -0.00388
Ho1 0.00028 -0.00129 0.00535
Ho2 -0.00117 -0.00003 0.00846
Ho3 -0.00107 -0.00077 -0.00278
Ho4 0.00036 0.00007 0.00355
Sc1 0.01768 -0.00646 -0.04372
Sc2 -0.00144 -0.00680 -0.00538
Sc3 0.00077 0.00091 0.00472
Sc4 0.00034 0.00111 -0.00303
Sn1 0.00012 -0.00617 -0.00365
Sn2 0.00109 -0.00026 0.00607
Sn3 -0.00007 0.00279 -0.00275
Sn4 0.00042 0.00149 0.00204

Br13 moved by 0.01500 0.00003 -0.00003
Br1 -0.00226 0.00030 0.00355
Br2 -0.00137 0.00364 -0.00081
Br3 0.00210 -0.00001 -0.00130
Br4 0.00144 -0.00107 0.00079
Br5 0.00091 0.00034 -0.00008
Br6 0.00121 -0.00021 -0.00017
Br7 0.00597 0.00263 0.00164
Br8 -0.00123 0.00091 -0.00037
Br9 0.01015 0.00100 -0.00490
Br10 -0.00136 0.00031 0.00121
Br11 -0.00146 -0.00021 0.00058
Br12 -0.00259 0.00184 -0.00142
Br13 -0.07726 0.00394 -0.02707
Br14 0.00163 -0.00075 -0.00050
Br15 0.00215 0.00041 0.00141
Br16 0.00111 -0.00123 0.00028
Br17 0.00089 -0.00020 0.00033
Br18 0.01181 -0.00466 0.00624
Br19 -0.00176 0.00046 -0.00107
Br20 0.00108 -0.00287 -0.00166
Br21 -0.00122 0.00074 0.00033
Br22 -0.00159 0.00161 -0.00033
Br23 -0.00186 -0.00030 0.00095
Br24 -0.00106 0.00247 -0.00048
Br25 0.00169 0.00005 -0.00122
Br26 0.00102 0.00003 0.00005
Br27 0.00137 0.00068 -0.00027
Br28 0.00138 -0.00038 -0.00015
Br29 0.00199 -0.00122 0.00125
Br30 -0.00143 0.00058 -0.00105
Br31 0.00031 -0.00004 -0.00051
Br32 -0.00102 0.00030 0.00075
Br33 -0.00109 -0.00012 0.00060
Br34 -0.00196 0.00056 0.00140
Br35 -0.00073 0.00042 -0.00046
Br36 0.00171 -0.00119 -0.00111
Br37 0.00052 -0.00038 -0.00004
Br38 0.00062 -0.00052 0.00045
Br39 0.00147 -0.00085 0.00045
Br40 0.00119 0.00004 0.00027
Br41 -0.00150 -0.00005 -0.00079
Br42 -0.00009 -0.00009 -0.00043
Br43 -0.00070 0.00075 0.00051
Br44 -0.00144 0.00057 -0.00045
Gd1 0.00064 0.00177 -0.00157
Gd2 0.00008 -0.00025 0.00016
Gd3 0.00028 -0.00135 -0.00002
Gd4 -0.00023 -0.00113 -0.00120
Ho1 -0.00095 0.00082 0.00287
Ho2 -0.00060 -0.00168 0.00165
Ho3 -0.00018 -0.00069 -0.00113
Ho4 -0.00005 0.00101 0.00213
Sc1 0.01684 -0.02003 0.00895
Sc2 0.03329 0.01451 0.01291
Sc3 0.00083 -0.00038 0.00224
Sc4 0.00048 -0.00069 -0.00107
Sn1 0.00062 -0.00147 -0.00169
Sn2 0.00006 0.00014 0.00109
Sn3 -0.00016 -0.00006 -0.00242
Sn4 0.00029 0.00126 0.00070

Br13 moved by -0.01500 -0.00003 0.00003
Br1 -0.00090 -0.00087 -0.00293
Br2 -0.00091 -0.00340 0.00039
Br3 0.00186 0.00018 -0.00141
Br4 0.00002 0.00033 -0.00014
Br5 0.00123 0.00028 -0.00057
Br6 0.00126 -0.00009 -0.00042
Br7 -0.00357 -0.00289 -0.00013
Br8 -0.00139 0.00054 -0.00044
Br9 -0.01074 -0.00052 0.00605
Br10 -0.00147 0.00046 0.00064
Br11 -0.00142 -0.00003 0.00050
Br12 -0.00030 0.00009 0.00291
Br13 0.07756 -0.00184 0.02786
Br14 0.00146 -0.00095 -0.00101
Br15 -0.00024 -0.00035 -0.00090
Br16 0.00151 -0.00078 0.00012
Br17 0.00098 -0.00023 0.00048
Br18 -0.01030 0.00432 -0.00580
Br19 -0.00174 0.00078 -0.00085
Br20 -0.00209 0.00291 0.00264
Br21 -0.00107 0.00084 0.00031
Br22 -0.00154 0.00163 -0.00038
Br23 -0.00189 -0.00061 0.00131
Br24 -0.00005 -0.00152 0.00050
Br25 0.00169 -0.00006 -0.00139
Br26 0.00083 -0.00020 0.00010
Br27 0.00143 0.00019 -0.00039
Br28 0.00140 -0.00053 -0.00037
Br29 0.00077 0.00015 0.00108
Br30 -0.00166 0.00073 -0.00094
Br31 0.00040 -0.00017 -0.00050
Br32 -0.00108 0.00009 0.00067
Br33 -0.00109 -0.00032 0.00053
Br34 -0.00199 0.00031 0.00104
Br35 -0.00087 -0.00055 -0.00029
Br36 0.00164 -0.00107 -0.00152
Br37 0.00060 -0.00047 0.00004
Br38 0.00070 -0.00102 0.00024
Br39 0.00147 -0.00084 -0.00020
Br40 0.00114 -0.00144 0.00047
Br41 -0.00159 0.00004 -0.00084
Br42 -0.00051 -0.00024 0.00069
Br43 -0.00072 0.00052 0.00014
Br44 -0.00146 0.00054 -0.00052
Gd1 -0.00057 -0.00042 -0.00044
Gd2 0.00013 -0.00055 0.00095
Gd3 0.00046 -0.00100 0.00041
Gd4 -0.00132 0.00216 -0.00231
Ho1 0.00225 -0.00138 0.00070
Ho2 0.00121 -0.00039 0.00166
Ho3 -0.00019 0.00029 -0.00081
Ho4 0.00075 -0.00042 0.00168
Sc1 -0.01599 0.02177 -0.01209
Sc2 -0.03545 -0.01812 -0.01631
Sc3 0.00085 0.00018 0.00228
Sc4 0.00020 0.00284 -0.00187
Sn1 0.00003 -0.00062 -0.00208
Sn2 -0.00002 -0.00017 0.00141
Sn3 -0.00004 0.00038 -0.00118
Sn4 0.00033 0.00150 0.00123

Br13 moved by -0.00184 0.01489 0.00001
Br1 0.00045 -0.00015 0.00879
Br2 0.00140 0.00719 -0.00019
Br3 0.00207 -0.00020 -0.00204
Br4 0.00006 0.00138 -0.00229
Br5 0.00102 -0.00057 -0.00028
Br6 0.00116 -0.00049 -0.00046
Br7 0.00348 0.00538 0.00214
Br8 -0.00122 0.00114 -0.00012
Br9 0.00271 -0.00019 -0.00443
Br10 -0.00125 -0.00002 0.00143
Br11 -0.00149 -0.00063 0.00048
Br12 -0.00168 0.00184 -0.00821
Br13 0.01266 -0.07141 0.01331
Br14 0.00142 -0.00075 -0.00015
Br15 0.00105 -0.00099 0.00107
Br16 0.00147 -0.00158 -0.00011
Br17 0.00089 -0.00018 -0.00039
Br18 -0.00504 -0.00546 -0.00246
Br19 -0.00205 -0.00069 -0.00085
Br20 -0.00677 0.00554 0.00851
Br21 -0.00138 0.00057 -0.00035
Br22 -0.00163 0.00149 -0.00037
Br23 -0.00186 0.00044 0.00026
Br24 0.00246 0.00689 0.00052
Br25 0.00168 0.00025 -0.00109
Br26 0.00109 0.00067 0.00054
Br27 0.00159 0.00135 -0.00050
Br28 0.00146 -0.00013 -0.00023
Br29 0.00021 0.00789 -0.00044
Br30 -0.00158 0.00072 -0.00129
Br31 0.00000 0.00045 0.00048
Br32 -0.00089 0.00070 0.00045
Br33 -0.00107 0.00024 0.00061
Br34 -0.00189 0.00123 0.00237
Br35 -0.00037 0.00259 -0.00050
Br36 0.00168 -0.00099 -0.00178
Br37 0.00061 0.00052 -0.00010
Br38 0.00077 0.00011 0.00048
Br39 0.00155 -0.00088 0.00086
Br40 0.00183 0.00195 0.00033
Br41 -0.00140 0.00085 -0.00088
Br42 0.00000 0.00014 -0.00053
Br43 -0.00065 0.00108 0.00054
Br44 -0.00136 0.00075 -0.00051
Gd1 0.00089 0.00545 -0.00051
Gd2 0.00028 0.00008 0.00064
Gd3 0.00012 -0.00169 0.00022
Gd4 -0.00244 -0.00647 -0.00209
Ho1 0.00050 0.00242 0.00523
Ho2 0.00180 -0.00055 -0.00269
Ho3 -0.00055 -0.00257 -0.00105
Ho4 0.00034 -0.00173 0.00327
Sc1 -0.01314 0.03628 -0.01268
Sc2 0.00192 0.00926 -0.00142
Sc3 0.00071 -0.00195 0.00132
Sc4 -0.00147 -0.00538 -0.00178
Sn1 0.00046 -0.00225 0.00001
Sn2 0.00027 0.00087 0.00183
Sn3 -0.00111 -0.00026 -0.00368
Sn4 0.00018 0.00046 0.00077

Br13 moved by 0.00184 -0.01489 -0.00001
Br1 -0.00365 -0.00042 -0.00818
Br2 -0.00360 -0.00682 -0.00022
Br3 0.00189 0.00037 -0.00068
Br4 0.00140 -0.00213 0.00299
Br5 0.00110 0.00118 -0.00037
Br6 0.00130 0.00019 -0.00013
Br7 -0.00098 -0.00559 -0.00064
Br8 -0.00140 0.00032 -0.00068
Br9 -0.00318 0.00081 0.00536
Br10 -0.00158 0.00079 0.00042
Br11 -0.00140 0.00038 0.00060
Br12 -0.00120 0.00011 0.00952
Br13 -0.01242 0.06970 -0.01224
Br14 0.00166 -0.00095 -0.00135
Br15 0.00085 0.00102 -0.00057
Br16 0.00115 -0.00044 0.00051
Br17 0.00097 -0.00025 0.00119
Br18 0.00667 0.00490 0.00310
Br19 -0.00146 0.00190 -0.00107
Br20 0.00560 -0.00540 -0.00737
Br21 -0.00091 0.00101 0.00097
Br22 -0.00150 0.00174 -0.00034
Br23 -0.00189 -0.00134 0.00199
Br24 -0.00365 -0.00606 -0.00052
Br25 0.00170 -0.00025 -0.00153
Br26 0.00076 -0.00084 -0.00039
Br27 0.00121 -0.00047 -0.00016
Br28 0.00132 -0.00077 -0.00029
Br29 0.00253 -0.00878 0.00274
Br30 -0.00150 0.00060 -0.00071
Br31 0.00070 -0.00065 -0.00147
Br32 -0.00121 -0.00030 0.00096
Br33 -0.00111 -0.00068 0.00052
Br34 -0.00206 -0.00035 0.00008
Br35 -0.00124 -0.00270 -0.00025
Br36 0.00168 -0.00127 -0.00085
Br37 0.00052 -0.00136 0.00011
Br38 0.00055 -0.00164 0.00021
Br39 0.00138 -0.00081 -0.00061
Br40 0.00050 -0.00334 0.00041
Br41 -0.00168 -0.00086 -0.00076
Br42 -0.00060 -0.00045 0.00080
Br43 -0.00077 0.00019 0.00011
Br44 -0.00154 0.00037 -0.00047
Gd1 -0.00081 -0.00405 -0.00151
Gd2 -0.00007 -0.00088 0.00047
Gd3 0.00062 -0.00066 0.00017
Gd4 0.00085 0.00744 -0.00144
Ho1 0.00080 -0.00297 -0.00156
Ho2 -0.00113 -0.00149 0.00592
Ho3 0.00018 0.00214 -0.00088
Ho4 0.00037 0.00228 0.00055
Sc1 0.01263 -0.03218 0.00859
Sc2 -0.00282 -0.01160 -0.00127
Sc3 0.00097 0.00173 0.00318
Sc4 0.00218 0.00746 -0.00115
Sn1 0.00020 0.00016 -0.00375
Sn2 -0.00023 -0.00089 0.00068
Sn3 0.00091 0.00058 0.00007
Sn4 0.00043 0.00229 0.00117

Br13 moved by -0.00210 -0.00109 0.01481
Br1 0.00159 0.00318 0.00641
Br2 -0.00177 -0.00052 -0.00075
Br3 0.00191 0.00005 -0.00059
Br4 0.00102 -0.00297 0.00335
Br5 0.00116 0.00050 -0.00036
Br6 0.00124 -0.00011 0.00011
Br7 0.00141 0.00053 0.00147
Br8 -0.00122 0.00090 -0.00030
Br9 -0.00492 -0.00156 0.00340
Br10 -0.00134 0.00054 0.00131
Br11 -0.00147 -0.00003 0.00071
Br12 -0.00059 -0.00355 0.00841
Br13 -0.01734 0.01450 -0.03892
Br14 0.00155 -0.00073 -0.00017
Br15 0.00182 0.00114 0.00176
Br16 0.00135 -0.00107 0.00029
Br17 0.00097 -0.00028 0.00109
Br18 0.00515 -0.00103 0.00107
Br19 -0.00156 0.00081 -0.00079
Br20 -0.00278 0.00342 0.00134
Br21 -0.00108 0.00066 0.00098
Br22 -0.00160 0.00160 -0.00023
Br23 -0.00183 -0.00058 0.00102
Br24 -0.00129 -0.00028 -0.00053
Br25 0.00169 -0.00002 -0.00103
Br26 0.00089 0.00022 0.00019
Br27 0.00141 0.00002 -0.00034
Br28 0.00136 -0.00049 -0.00007
Br29 0.00160 -0.00259 0.00188
Br30 -0.00151 0.00041 -0.00079
Br31 0.00052 -0.00018 -0.00092
Br32 -0.00117 0.00001 0.00096
Br33 -0.00112 -0.00023 0.00067
Br34 -0.00195 0.00029 0.00079
Br35 -0.00091 -0.00042 -0.00048
Br36 0.00169 -0.00119 -0.00075
Br37 0.00053 -0.00062 0.00003
Br38 0.00082 -0.00059 0.00028
Br39 0.00149 -0.00087 0.00062
Br40 0.00101 -0.00103 0.00023
Br41 -0.00152 -0.00025 -0.00071
Br42 -0.00018 -0.00029 -0.00019
Br43 -0.00073 0.00073 0.00060
Br44 -0.00148 0.00054 -0.00037
Gd1 -0.00089 0.00038 -0.00246
Gd2 0.00001 -0.00036 -0.00040
Gd3 0.00037 -0.00110 -0.00052
Gd4 -0.00032 0.00141 -0.00086
Ho1 0.00107 -0.00066 -0.00060
Ho2 0.00031 -0.00182 0.00048
Ho3 0.00002 0.00004 -0.00097
Ho4 0.00023 0.00143 0.00144
Sc1 0.00688 -0.01308 0.00835
Sc2 0.00835 0.00255 0.00759
Sc3 0.00075 -0.00011 0.00219
Sc4 0.00071 0.00187 -0.00056
Sn1 0.00015 0.00015 -0.00285
Sn2 -0.00006 -0.00011 0.00031
Sn3 -0.00075 -0.00060 -0.00227
Sn4 0.00032 0.00143 0.00046

Br13 moved by 0.00210 0.00109 -0.01481
Br1 -0.00487 -0.00388 -0.00596
Br2 -0.00051 0.00072 0.00033
Br3 0.00205 0.00013 -0.00211
Br4 0.00046 0.00213 -0.00258
Br5 0.00096 0.00012 -0.00028
Br6 0.00122 -0.00018 -0.00070
Br7 0.00107 -0.00070 0.00006
Br8 -0.00141 0.00056 -0.00050
Br9 0.00431 0.00211 -0.00242
Br10 -0.00150 0.00023 0.00054
Br11 -0.00141 -0.00022 0.00038
Br12 -0.00231 0.00568 -0.00724
Br13 0.01587 -0.01366 0.03841
Br14 0.00153 -0.00097 -0.00133
Br15 0.00012 -0.00106 -0.00121
Br16 0.00127 -0.00094 0.00011
Br17 0.00090 -0.00015 -0.00029
Br18 -0.00348 0.00055 -0.00040
Br19 -0.00194 0.00042 -0.00114
Br20 0.00172 -0.00335 -0.00035
Br21 -0.00121 0.00093 -0.00034
Br22 -0.00152 0.00163 -0.00047
Br23 -0.00192 -0.00033 0.00124
Br24 0.00017 0.00126 0.00053
Br25 0.00170 0.00001 -0.00158
Br26 0.00096 -0.00039 -0.00004
Br27 0.00139 0.00086 -0.00032
Br28 0.00142 -0.00041 -0.00045
Br29 0.00117 0.00155 0.00044
Br30 -0.00158 0.00090 -0.00121
Br31 0.00019 -0.00002 -0.00009
Br32 -0.00093 0.00039 0.00045
Br33 -0.00107 -0.00021 0.00047
Br34 -0.00200 0.00059 0.00167
Br35 -0.00070 0.00030 -0.00028
Br36 0.00166 -0.00107 -0.00187
Br37 0.00060 -0.00023 -0.00003
Br38 0.00050 -0.00094 0.00041
Br39 0.00144 -0.00082 -0.00036
Br40 0.00132 -0.00036 0.00051
Br41 -0.00157 0.00023 -0.00093
Br42 -0.00041 -0.00004 0.00043
Br43 -0.00069 0.00054 0.00006
Br44 -0.00142 0.00058 -0.00060
Gd1 0.00097 0.00100 0.00044
Gd2 0.00020 -0.00045 0.00150
Gd3 0.00037 -0.00126 0.00090
Gd4 -0.00125 -0.00040 -0.00265
Ho1 0.00023 0.00011 0.00419
Ho2 0.00032 -0.00026 0.00279
Ho3 -0.00039 -0.00045 -0.00099
Ho4 0.00047 -0.00083 0.00238
Sc1 -0.00621 0.01455 -0.01108
Sc2 -0.00866 -0.00465 -0.00983
Sc3 0.00093 -0.00011 0.00233
Sc4 -0.00002 0.00022 -0.00236
Sn1 0.00051 -0.00226 -0.00090
Sn2 0.00009 0.00008 0.00218
Sn3 0.00056 0.00092 -0.00134
Sn4 0.00029 0.00132 0.00147

Br14 moved by 0.01500 0.00003 -0.00003
Br1 -0.00160 -0.00028 0.00029
Br2 -0.00104 0.00011 -0.00024
Br3 0.00182 0.00058 -0.00144
Br4 0.00076 -0.00026 0.00036
Br5 0.00106 0.00035 -0.00036
Br6 0.00134 -0.00019 -0.00038
Br7 0.00123 -0.00007 0.00077
Br8 0.00656 0.00318 -0.00387
Br9 -0.00041 0.00035 0.00064
Br10 -0.00140 0.00041 0.00086
Br11 -0.00163 0.00037 0.00063
Br12 -0.00138 0.00099 0.00040
Br13 -0.00067 0.00041 -0.00012
Br14 -0.05067 -0.00188 0.01465
Br15 0.00069 0.00173 0.00270
Br16 0.00129 -0.00106 0.00016
Br17 -0.00036 -0.00024 -0.00167
Br18 0.00081 -0.00032 0.00029
Br19 -0.00146 -0.00171 -0.00210
Br20 0.00090 -0.00035 -0.00160
Br21 -0.00122 0.00081 -0.00022
Br22 0.00541 -0.00115 0.00249
Br23 -0.00196 -0.00055 0.00119
Br24 -0.00055 0.00052 0.00002
Br25 0.00187 0.00235 -0.00156
Br26 0.00014 -0.00056 0.00076
Br27 0.00135 0.00027 -0.00036
Br28 0.00113 0.00036 0.00019
Br29 0.00138 -0.00048 0.00109
Br30 -0.00159 0.00080 -0.00097
Br31 0.00032 0.00001 -0.00082
Br32 -0.00081 -0.00006 0.00208
Br33 0.00218 -0.00205 -0.00087
Br34 -0.00195 0.00048 0.00126
Br35 -0.00078 -0.00004 -0.00037
Br36 0.00168 -0.00101 -0.00120
Br37 0.00056 -0.00027 -0.00004
Br38 0.00068 -0.00062 0.00039
Br39 0.00149 -0.00090 -0.00005
Br40 0.00118 -0.00065 0.00035
Br41 -0.00158 0.00023 -0.00083
Br42 -0.00031 -0.00014 0.00016
Br43 -0.00067 0.00074 0.00030
Br44 -0.00146 0.00076 -0.00048
Gd1 -0.00004 0.00063 -0.00082
Gd2 0.00015 -0.00079 0.00085
Gd3 0.01569 0.00822 0.01215
Gd4 -0.00089 0.00048 -0.00162
Ho1 0.00175 -0.00109 0.00164
Ho2 0.01486 -0.00550 -0.02651
Ho3 -0.00013 -0.00050 -0.00141
Ho4 0.00036 -0.00003 0.00179
Sc1 0.00006 0.00094 -0.00070
Sc2 -0.00023 -0.00107 -0.00133
Sc3 0.00208 -0.00087 0.00278
Sc4 0.00031 0.00098 -0.00151
Sn1 0.00092 -0.00077 -0.00129
Sn2 0.00274 -0.00303 0.00407
Sn3 -0.00013 -0.00004 -0.00171
Sn4 0.00013 0.00146 0.00110

Br14 moved by -0.01500 -0.00003 0.00003
Br1 -0.00160 -0.00031 0.00032
Br2 -0.00123 0.00010 -0.00018
Br3 0.00214 -0.00042 -0.00127
Br4 0.00070 -0.00048 0.00030
Br5 0.00107 0.00026 -0.00029
Br6 0.00113 -0.00010 -0.00022
Br7 0.00120 -0.00012 0.00076
Br8 -0.00913 -0.00161 0.00288
Br9 -0.00012 0.00024 0.00033
Br10 -0.00144 0.00036 0.00099
Br11 -0.00125 -0.00061 0.00045
Br12 -0.00151 0.00097 0.00100
Br13 -0.00084 0.00064 -0.00014
Br14 0.05351 -0.00021 -0.01630
Br15 0.00122 -0.00171 -0.00223
Br16 0.00133 -0.00095 0.00024
Br17 0.00224 -0.00019 0.00243
Br18 0.00085 -0.00016 0.00035
Br19 -0.00204 0.00294 0.00016
Br20 -0.00196 0.00038 0.00266
Br21 -0.00108 0.00078 0.00083
Br22 -0.00849 0.00430 -0.00306
Br23 -0.00179 -0.00036 0.00108
Br24 -0.00056 0.00044 0.00000
Br25 0.00149 -0.00238 -0.00105
Br26 0.00170 0.00037 -0.00057
Br27 0.00145 0.00060 -0.00030
Br28 0.00164 -0.00126 -0.00071
Br29 0.00138 -0.00053 0.00124
Br30 -0.00149 0.00051 -0.00102
Br31 0.00039 -0.00021 -0.00020
Br32 -0.00129 0.00045 -0.00066
Br33 -0.00442 0.00167 0.00204
Br34 -0.00200 0.00040 0.00120
Br35 -0.00083 -0.00007 -0.00039
Br36 0.00168 -0.00125 -0.00143
Br37 0.00056 -0.00058 0.00004
Br38 0.00064 -0.00092 0.00030
Br39 0.00144 -0.00078 0.00030
Br40 0.00115 -0.00075 0.00039
Br41 -0.00150 -0.00024 -0.00081
Br42 -0.00029 -0.00019 0.00009
Br43 -0.00075 0.00053 0.00035
Br44 -0.00143 0.00036 -0.00049
Gd1 0.00011 0.00074 -0.00118
Gd2 0.00006 -0.00002 0.00026
Gd3 -0.01454 -0.01009 -0.01109
Gd4 -0.00067 0.00054 -0.00190
Ho1 -0.00046 0.00054 0.00196
Ho2 -0.01440 0.00335 0.02926
Ho3 -0.00024 0.00009 -0.00055
Ho4 0.00034 0.00060 0.00203
Sc1 0.00068 0.00035 -0.00225
Sc2 -0.00021 -0.00107 -0.00117
Sc3 -0.00037 0.00063 0.00173
Sc4 0.00037 0.00113 -0.00143
Sn1 -0.00026 -0.00132 -0.00247
Sn2 -0.00273 0.00299 -0.00154
Sn3 -0.00006 0.00036 -0.00190
Sn4 0.00048 0.00127 0.00084

Br14 moved by -0.00184 0.01489 0.00001
Br1 -0.00161 -0.00015 0.00041
Br2 -0.00126 -0.00036 -0.00016
Br3 0.00179 0.00037 -0.00189
Br4 0.00082 0.00044 0.00029
Br5 0.00109 0.00083 -0.00035
Br6 0.00212 0.00086 -0.00097
Br7 0.00129 0.00022 0.00081
Br8 -0.00116 -0.00024 -0.00233
Br9 -0.00047 0.00052 0.00113
Br10 -0.00132 0.00070 0.00085
Br11 -0.00181 0.00246 0.00095
Br12 -0.00143 0.00076 0.00068
Br13 -0.00066 0.00066 0.00002
Br14 0.00704 -0.03530 -0.01505
Br15 0.00164 0.00138 0.00255
Br16 0.00113 -0.00156 0.00023
Br17 0.00075 -0.00181 0.00230
Br18 0.00086 -0.00017 0.00043
Br19 -0.00368 0.00456 0.00176
Br20 -0.00171 0.00061 0.00310
Br21 -0.00182 0.00099 -0.00342
Br22 -0.00289 0.00027 -0.00225
Br23 -0.00189 -0.00054 0.00147
Br24 -0.00050 0.00081 0.00003
Br25 0.00610 0.00930 -0.00322
Br26 0.00162 0.00031 -0.00315
Br27 0.00143 0.00007 -0.00022
Br28 0.00137 0.00021 0.00041
Br29 0.00134 -0.00094 0.00127
Br30 -0.00138 0.00138 -0.00102
Br31 0.00075 -0.00021 -0.00131
Br32 -0.00081 -0.00012 0.00259
Br33 -0.00318 0.00363 0.00201
Br34 -0.00196 0.00061 0.00143
Br35 -0.00088 0.00010 -0.00046
Br36 0.00179 -0.00060 -0.00127
Br37 0.00068 0.00023 -0.00029
Br38 0.00074 -0.00038 0.00046
Br39 0.00153 0.00001 0.00035
Br40 0.00120 -0.00063 0.00039
Br41 -0.00121 0.00053 -0.00108
Br42 -0.00029 -0.00002 0.00010
Br43 -0.00066 0.00090 0.00094
Br44 -0.00112 0.00162 -0.00054
Gd1 -0.00061 0.00028 -0.00013
Gd2 -0.00045 -0.00249 0.00065
Gd3 0.00366 0.00576 0.00319
Gd4 -0.00074 0.00112 -0.00147
Ho1 -0.00031 -0.00249 0.00135
Ho2 -0.00393 0.00566 0.01342
Ho3 -0.00010 -0.00061 -0.00206
Ho4 0.00004 -0.00155 0.00217
Sc1 0.00071 0.00105 -0.00252
Sc2 -0.00020 -0.00167 -0.00181
Sc3 -0.00048 0.00022 0.00499
Sc4 0.00033 0.00046 -0.00154
Sn1 0.00023 0.00086 -0.00259
Sn2 -0.00070 0.00334 0.00046
Sn3 -0.00028 -0.00089 -0.00209
Sn4 -0.00059 -0.00137 0.00000

Br14 moved by 0.00184 -0.01489 -0.00001
Br1 -0.00159 -0.00044 0.00020
Br2 -0.00101 0.00057 -0.00025
Br3 0.00217 -0.00021 -0.00082
Br4 0.00064 -0.00118 0.00036
Br5 0.00104 -0.00022 -0.00029
Br6 0.00033 -0.00117 0.00039
Br7 0.00115 -0.00041 0.00072
Br8 -0.00150 0.00165 0.00154
Br9 -0.00006 0.00007 -0.00016
Br10 -0.00151 0.00007 0.00100
Br11 -0.00106 -0.00275 0.00012
Br12 -0.00146 0.00120 0.00074
Br13 -0.00084 0.00040 -0.00027
Br14 -0.00419 0.03337 0.01323
Br15 0.00026 -0.00133 -0.00208
Br16 0.00149 -0.00045 0.00018
Br17 0.00112 0.00138 -0.00156
Br18 0.00080 -0.00031 0.00021
Br19 0.00026 -0.00342 -0.00377
Br20 0.00064 -0.00058 -0.00202
Br21 -0.00046 0.00058 0.00413
Br22 -0.00022 0.00299 0.00154
Br23 -0.00186 -0.00037 0.00079
Br24 -0.00061 0.00016 -0.00001
Br25 -0.00258 -0.00900 0.00057
Br26 0.00023 -0.00049 0.00326
Br27 0.00137 0.00081 -0.00044
Br28 0.00141 -0.00112 -0.00094
Br29 0.00142 -0.00006 0.00106
Br30 -0.00171 -0.00006 -0.00098
Br31 -0.00004 0.00000 0.00030
Br32 -0.00129 0.00052 -0.00117
Br33 0.00090 -0.00399 -0.00082
Br34 -0.00200 0.00026 0.00103
Br35 -0.00073 -0.00022 -0.00029
Br36 0.00157 -0.00167 -0.00137
Br37 0.00045 -0.00109 0.00029
Br38 0.00058 -0.00116 0.00023
Br39 0.00141 -0.00170 -0.00010
Br40 0.00113 -0.00077 0.00035
Br41 -0.00187 -0.00055 -0.00056
Br42 -0.00030 -0.00030 0.00015
Br43 -0.00076 0.00037 -0.00028
Br44 -0.00177 -0.00051 -0.00043
Gd1 0.00069 0.00110 -0.00190
Gd2 0.00067 0.00170 0.00047
Gd3 -0.00278 -0.00810 -0.00263
Gd4 -0.00082 -0.00010 -0.00206
Ho1 0.00162 0.00193 0.00226
Ho2 0.00452 -0.00760 -0.01010
Ho3 -0.00027 0.00020 0.00011
Ho4 0.00066 0.00214 0.00165
Sc1 0.00003 0.00023 -0.00046
Sc2 -0.00024 -0.00047 -0.00070
Sc3 0.00216 -0.00037 -0.00046
Sc4 0.00036 0.00165 -0.00140
Sn1 0.00043 -0.00298 -0.00116
Sn2 0.00078 -0.00352 0.00219
Sn3 0.00009 0.00122 -0.00151
Sn4 0.00120 0.00412 0.00193

Br14 moved by -0.00210 -0.00109 0.01481
Br1 -0.00170 -0.00035 0.00163
Br2 -0.00108 -0.00038 0.00049
Br3 0.00215 0.00062 -0.00353
Br4 0.00086 0.00051 0.00008
Br5 0.00092 0.00014 0.00005
Br6 0.00029 -0.00148 0.00022
Br7 0.00141 0.00010 0.00115
Br8 -0.00566 -0.00383 0.00103
Br9 -0.00071 0.00076 0.00159
Br10 -0.00146 0.00011 0.00111
Br11 -0.00066 -0.00371 -0.00048
Br12 -0.00183 0.00096 0.00383
Br13 -0.00052 0.00116 0.00052
Br14 0.02302 -0.01001 -0.09358
Br15 0.00305 0.00521 0.00342
Br16 0.00105 -0.00181 0.00076
Br17 0.00247 -0.00275 0.01705
Br18 0.00109 0.00023 0.00113
Br19 -0.00302 0.00596 -0.00075
Br20 -0.00576 0.00185 0.01268
Br21 -0.00075 0.00012 0.00407
Br22 -0.00040 -0.00066 0.00080
Br23 -0.00185 -0.00035 0.00309
Br24 -0.00046 0.00071 0.00026
Br25 0.00216 0.00005 -0.00554
Br26 -0.00078 -0.00683 0.00481
Br27 0.00149 0.00116 0.00026
Br28 0.00120 0.00107 0.00055
Br29 0.00143 -0.00119 0.00216
Br30 -0.00163 0.00145 -0.00153
Br31 -0.00018 -0.00035 0.00054
Br32 -0.00087 0.00034 0.00274
Br33 -0.00125 0.00373 0.00039
Br34 -0.00198 0.00065 0.00242
Br35 -0.00065 -0.00056 0.00014
Br36 0.00175 -0.00116 -0.00273
Br37 0.00045 -0.00119 -0.00026
Br38 0.00063 -0.00041 0.00063
Br39 0.00151 -0.00066 0.00059
Br40 0.00128 -0.00091 0.00084
Br41 -0.00195 -0.00065 -0.00138
Br42 -0.00043 -0.00013 0.00046
Br43 -0.00071 0.00102 0.00039
Br44 -0.00125 0.00067 -0.00068
Gd1 0.00027 0.00211 -0.00366
Gd2 0.00095 0.00016 0.00232
Gd3 0.00298 -0.00061 0.00891
Gd4 -0.00029 0.00156 -0.00513
Ho1 -0.00027 -0.00523 0.00363
Ho2 -0.01796 0.00720 0.04626
Ho3 -0.00064 -0.00139 -0.00311
Ho4 0.00038 0.00025 0.00326
Sc1 0.00220 -0.00041 -0.00847
Sc2 -0.00013 -0.00216 -0.00352
Sc3 0.00184 0.00523 0.00582
Sc4 0.00034 0.00119 -0.00307
Sn1 -0.00075 -0.00072 -0.00671
Sn2 0.00031 0.00465 0.00312
Sn3 -0.00024 0.00004 -0.00291
Sn4 0.00028 -0.00108 0.00185

Br14 moved by 0.00210 0.00109 -0.01481
Br1 -0.00150 -0.00025 -0.00103
Br2 -0.00118 0.00060 -0.00091
Br3 0.00181 -0.00043 0.00084
Br4 0.00060 -0.00125 0.00058
Br5 0.00121 0.00047 -0.00070
Br6 0.00218 0.00119 -0.00083
Br7 0.00102 -0.00029 0.00037
Br8 0.00311 0.00532 -0.00180
Br9 0.00018 -0.00018 -0.00062
Br10 -0.00137 0.00066 0.00074
Br11 -0.00222 0.00345 0.00156
Br12 -0.00106 0.00099 -0.00244
Br13 -0.00099 -0.00012 -0.00078
Br14 -0.02196 0.00900 0.09482
Br15 -0.00119 -0.00525 -0.00299
Br16 0.00156 -0.00021 -0.00035
Br17 -0.00056 0.00230 -0.01567
Br18 0.00057 -0.00073 -0.00050
Br19 -0.00047 -0.00477 -0.00113
Br20 0.00479 -0.00185 -0.01185
Br21 -0.00154 0.00146 -0.00344
Br22 -0.00277 0.00390 -0.00154
Br23 -0.00190 -0.00055 -0.00084
Br24 -0.00065 0.00025 -0.00024
Br25 0.00117 -0.00015 0.00296
Br26 0.00266 0.00680 -0.00480
Br27 0.00132 -0.00027 -0.00092
Br28 0.00158 -0.00199 -0.00109
Br29 0.00133 0.00020 0.00016
Br30 -0.00145 -0.00014 -0.00045
Br31 0.00089 0.00015 -0.00153
Br32 -0.00125 0.00006 -0.00136
Br33 -0.00095 -0.00414 0.00073
Br34 -0.00197 0.00022 0.00003
Br35 -0.00096 0.00045 -0.00089
Br36 0.00160 -0.00111 0.00011
Br37 0.00068 0.00033 0.00027
Br38 0.00069 -0.00113 0.00006
Br39 0.00142 -0.00104 -0.00035
Br40 0.00105 -0.00048 -0.00010
Br41 -0.00114 0.00063 -0.00025
Br42 -0.00017 -0.00020 -0.00020
Br43 -0.00071 0.00025 0.00025
Br44 -0.00165 0.00044 -0.00029
Gd1 -0.00019 -0.00073 0.00168
Gd2 -0.00073 -0.00097 -0.00120
Gd3 -0.00186 -0.00148 -0.00812
Gd4 -0.00128 -0.00057 0.00161
Ho1 0.00157 0.00471 -0.00007
Ho2 0.02019 -0.01011 -0.04643
Ho3 0.00026 0.00098 0.00119
Ho4 0.00032 0.00034 0.00054
Sc1 -0.00149 0.00172 0.00560
Sc2 -0.00031 0.00004 0.00103
Sc3 -0.00016 -0.00545 -0.00139
Sc4 0.00035 0.00092 0.00014
Sn1 0.00137 -0.00137 0.00295
Sn2 -0.00024 -0.00481 -0.00051
Sn3 0.00005 0.00029 -0.00068
Sn4 0.00034 0.00385 0.00010

Br15 moved by 0.01500 0.00003 -0.00003
Br1 -0.00154 -0.00024 0.00059
Br2 -0.00046 -0.00033 0.00005
Br3 0.00148 0.00121 -0.00265
Br4 0.00040 0.00196 -0.00012
Br5 0.00105 0.00034 -0.00029
Br6 0.00114 -0.00026 -0.00032
Br7 0.00132 0.00007 0.00077
Br8 0.00487 0.00334 0.00079
Br9 0.00061 -0.00117 -0.00089
Br10 -0.00144 0.00038 0.00096
Br11 -0.00161 -0.00029 0.00059
Br12 -0.00137 0.00091 0.00085
Br13 0.00044 0.00076 0.00092
Br14 0.00126 -0.00020 0.00141
Br15 -0.08444 0.00149 -0.02641
Br16 0.00128 -0.00109 0.00023
Br17 0.00095 -0.00031 0.00067
Br18 0.00087 -0.00036 0.00021
Br19 0.00921 -0.00232 0.00254
Br20 0.00669 -0.00026 -0.00258
Br21 -0.00116 0.00073 0.00049
Br22 -0.00167 0.00149 -0.00015
Br23 -0.00185 -0.00051 0.00126
Br24 -0.00046 0.00061 -0.00002
Br25 0.00174 0.00006 -0.00125
Br26 0.00059 0.00153 -0.00035
Br27 0.00141 0.00044 -0.00029
Br28 0.00140 -0.00038 -0.00014
Br29 0.00147 -0.00061 0.00111
Br30 -0.00072 -0.00038 -0.00069
Br31 0.00053 -0.00007 -0.00101
Br32 -0.00106 0.00020 0.00088
Br33 -0.00117 0.00003 0.00072
Br34 -0.00197 0.00048 0.00131
Br35 -0.00085 0.00001 -0.00043
Br36 0.00168 -0.00100 -0.00138
Br37 0.00063 -0.00003 -0.00008
Br38 0.00067 -0.00070 0.00037
Br39 0.00149 -0.00075 0.00021
Br40 0.00120 -0.00073 0.00038
Br41 -0.00152 0.00063 -0.00091
Br42 -0.00034 -0.00010 0.00009
Br43 -0.00072 0.00069 0.00045
Br44 -0.00148 0.00070 -0.00043
Gd1 0.00002 0.00080 -0.00126
Gd2 0.00045 -0.00088 0.00079
Gd3 0.00021 -0.00137 -0.00054
Gd4 -0.00106 0.00118 -0.00149
Ho1 0.01706 -0.02484 0.01089
Ho2 0.04385 0.02079 0.01620
Ho3 -0.00020 -0.00026 -0.00121
Ho4 0.00094 -0.00106 0.00250
Sc1 -0.00087 0.00163 -0.00066
Sc2 -0.00116 -0.00174 -0.00123
Sc3 0.00099 -0.00161 0.00253
Sc4 0.00032 0.00078 -0.00147
Sn1 0.00032 -0.00092 -0.00218
Sn2 0.00039 0.00057 0.00089
Sn3 -0.00015 0.00001 -0.00198
Sn4 0.00031 0.00095 0.00079

Br15 moved by -0.01500 -0.00003 0.00003
Br1 -0.00166 -0.00035 0.00003
Br2 -0.00180 0.00054 -0.00046
Br3 0.00248 -0.00101 -0.00011
Br4 0.00107 -0.00272 0.00078
Br5 0.00107 0.00028 -0.00035
Br6 0.00132 -0.00003 -0.00027
Br7 0.00112 -0.00026 0.00075
Br8 -0.00746 -0.00178 -0.00156
Br9 -0.00117 0.00176 0.00190
Br10 -0.00140 0.00038 0.00089
Br11 -0.00127 0.00003 0.00049
Br12 -0.00152 0.00104 0.00055
Br13 -0.00195 0.00027 -0.00119
Br14 0.00179 -0.00152 -0.00292
Br15 0.08431 -0.00266 0.02584
Br16 0.00133 -0.00092 0.00017
Br17 0.00091 -0.00012 0.00013
Br18 0.00079 -0.00014 0.00042
Br19 -0.01269 0.00341 -0.00428
Br20 -0.00775 0.00035 0.00343
Br21 -0.00113 0.00085 0.00015
Br22 -0.00146 0.00174 -0.00055
Br23 -0.00190 -0.00040 0.00100
Br24 -0.00065 0.00036 0.00004
Br25 0.00164 -0.00006 -0.00136
Br26 0.00125 -0.00169 0.00050
Br27 0.00140 0.00044 -0.00037
Br28 0.00138 -0.00052 -0.00038
Br29 0.00129 -0.00039 0.00121
Br30 -0.00237 0.00177 -0.00132
Br31 0.00018 -0.00013 -0.00001
Br32 -0.00104 0.00020 0.00054
Br33 -0.00102 -0.00047 0.00041
Br34 -0.00198 0.00040 0.00115
Br35 -0.00075 -0.00012 -0.00033
Br36 0.00167 -0.00126 -0.00125
Br37 0.00050 -0.00080 0.00008
Br38 0.00065 -0.00083 0.00032
Br39 0.00144 -0.00094 0.00004
Br40 0.00113 -0.00066 0.00036
Br41 -0.00156 -0.00063 -0.00072
Br42 -0.00026 -0.00022 0.00016
Br43 -0.00070 0.00058 0.00020
Br44 -0.00141 0.00041 -0.00054
Gd1 0.00006 0.00057 -0.00074
Gd2 -0.00023 0.00007 0.00034
Gd3 0.00054 -0.00098 0.00091
Gd4 -0.00051 -0.00017 -0.00202
Ho1 -0.01586 0.02377 -0.00710
Ho2 -0.04107 -0.02117 -0.01206
Ho3 -0.00017 -0.00016 -0.00073
Ho4 -0.00025 0.00161 0.00131
Sc1 0.00159 -0.00032 -0.00224
Sc2 0.00074 -0.00039 -0.00131
Sc3 0.00070 0.00135 0.00199
Sc4 0.00037 0.00132 -0.00148
Sn1 0.00034 -0.00118 -0.00157
Sn2 -0.00035 -0.00059 0.00160
Sn3 -0.00004 0.00031 -0.00162
Sn4 0.00030 0.00179 0.00114

Br15 moved by -0.00184 0.01489 0.00001
Br1 -0.00176 -0.00047 0.00091
Br2 -0.00182 0.00106 -0.00230
Br3 0.00219 0.00201 -0.00708
Br4 0.00236 0.00462 0.00042
Br5 0.00103 0.00025 -0.00035
Br6 0.00095 -0.00058 -0.00085
Br7 0.00133 0.00032 0.00104
Br8 0.00013 0.00790 0.00173
Br9 -0.00437 0.00311 0.00682
Br10 -0.00141 0.00033 0.00058
Br11 -0.00138 -0.00095 0.00017
Br12 -0.00148 0.00054 0.00009
Br13 -0.00051 -0.00046 0.00083
Br14 0.00329 0.00063 0.00460
Br15 0.01257 -0.07435 0.01111
Br16 0.00127 -0.00139 0.00016
Br17 0.00096 -0.00079 0.00077
Br18 0.00055 -0.00146 0.00043
Br19 -0.00612 -0.00403 -0.00300
Br20 0.00088 -0.00060 -0.00399
Br21 -0.00121 0.00056 0.00013
Br22 -0.00170 0.00059 -0.00013
Br23 -0.00183 -0.00018 0.00073
Br24 -0.00044 0.00110 0.00038
Br25 0.00157 0.00072 -0.00052
Br26 0.00340 0.00469 0.00056
Br27 0.00145 0.00052 -0.00034
Br28 0.00150 -0.00004 -0.00005
Br29 0.00132 -0.00049 0.00091
Br30 -0.00291 0.01012 -0.00317
Br31 0.00071 0.00013 -0.00129
Br32 -0.00103 0.00025 0.00101
Br33 -0.00112 0.00061 0.00083
Br34 -0.00195 0.00074 0.00148
Br35 -0.00080 0.00087 -0.00050
Br36 0.00184 -0.00051 -0.00193
Br37 0.00094 0.00225 -0.00015
Br38 0.00070 -0.00043 0.00038
Br39 0.00157 -0.00038 -0.00006
Br40 0.00129 0.00008 0.00034
Br41 -0.00083 0.00258 -0.00088
Br42 -0.00069 0.00033 0.00115
Br43 -0.00066 0.00088 0.00038
Br44 -0.00120 0.00144 -0.00076
Gd1 0.00021 0.00146 -0.00059
Gd2 0.00047 -0.00175 0.00310
Gd3 -0.00069 -0.00169 -0.00234
Gd4 -0.00087 -0.00126 -0.00043
Ho1 -0.01715 0.04023 -0.00921
Ho2 0.00919 0.01090 0.00333
Ho3 -0.00024 -0.00095 -0.00112
Ho4 -0.00152 -0.00614 0.00158
Sc1 0.00025 0.00355 0.00145
Sc2 0.00124 -0.00053 -0.00508
Sc3 -0.00051 -0.00661 0.00217
Sc4 0.00030 -0.00074 -0.00233
Sn1 0.00036 -0.00066 -0.00190
Sn2 0.00067 0.00314 0.00170
Sn3 -0.00021 -0.00024 -0.00177
Sn4 -0.00013 -0.00080 0.00086

Br15 moved by 0.00184 -0.01489 -0.00001
Br1 -0.00144 -0.00012 -0.00030
Br2 -0.00044 -0.00085 0.00186
Br3 0.00176 -0.00183 0.00442
Br4 -0.00093 -0.00545 0.00023
Br5 0.00110 0.00036 -0.00030
Br6 0.00151 0.00029 0.00026
Br7 0.00110 -0.00051 0.00049
Br8 -0.00286 -0.00640 -0.00250
Br9 0.00391 -0.00257 -0.00594
Br10 -0.00143 0.00045 0.00127
Br11 -0.00150 0.00071 0.00092
Br12 -0.00141 0.00142 0.00132
Br13 -0.00098 0.00152 -0.00109
Br14 -0.00021 -0.00234 -0.00611
Br15 -0.01261 0.07744 -0.01183
Br16 0.00134 -0.00062 0.00025
Br17 0.00091 0.00036 0.00004
Br18 0.00111 0.00099 0.00020
Br19 0.00263 0.00532 0.00107
Br20 -0.00197 0.00060 0.00502
Br21 -0.00108 0.00103 0.00050
Br22 -0.00142 0.00265 -0.00057
Br23 -0.00192 -0.00073 0.00153
Br24 -0.00067 -0.00013 -0.00037
Br25 0.00181 -0.00073 -0.00209
Br26 -0.00148 -0.00478 -0.00039
Br27 0.00135 0.00036 -0.00032
Br28 0.00128 -0.00087 -0.00047
Br29 0.00144 -0.00052 0.00141
Br30 -0.00016 -0.00895 0.00121
Br31 0.00000 -0.00034 0.00026
Br32 -0.00107 0.00015 0.00041
Br33 -0.00107 -0.00106 0.00030
Br34 -0.00201 0.00014 0.00098
Br35 -0.00081 -0.00099 -0.00025
Br36 0.00151 -0.00175 -0.00069
Br37 0.00019 -0.00310 0.00016
Br38 0.00062 -0.00111 0.00031
Br39 0.00136 -0.00132 0.00031
Br40 0.00104 -0.00148 0.00040
Br41 -0.00226 -0.00261 -0.00075
Br42 0.00010 -0.00066 -0.00091
Br43 -0.00076 0.00039 0.00028
Br44 -0.00170 -0.00033 -0.00021
Gd1 -0.00014 -0.00010 -0.00143
Gd2 -0.00025 0.00094 -0.00201
Gd3 0.00143 -0.00065 0.00274
Gd4 -0.00070 0.00229 -0.00309
Ho1 0.01994 -0.04388 0.01386
Ho2 -0.00807 -0.01283 0.00009
Ho3 -0.00013 0.00054 -0.00083
Ho4 0.00225 0.00677 0.00225
Sc1 0.00048 -0.00226 -0.00443
Sc2 -0.00170 -0.00163 0.00260
Sc3 0.00216 0.00642 0.00234
Sc4 0.00038 0.00286 -0.00059
Sn1 0.00030 -0.00143 -0.00186
Sn2 -0.00064 -0.00318 0.00080
Sn3 0.00002 0.00056 -0.00184
Sn4 0.00074 0.00357 0.00107

Br15 moved by -0.00210 -0.00109 0.01481
Br1 -0.00163 -0.00022 0.00086
Br2 -0.00084 -0.00172 0.00236
Br3 0.00259 -0.00365 0.00292
Br4 0.00028 -0.00076 -0.00007
Br5 0.00103 0.00036 -0.00018
Br6 0.00127 -0.00009 0.00022
Br7 0.00135 0.00012 0.00085
Br8 -0.00188 0.00147 0.00031
Br9 -0.00168 0.00241 0.00106
Br10 -0.00140 0.00040 0.00136
Br11 -0.00137 -0.00007 0.00064
Br12 -0.00149 0.00109 0.00148
Br13 0.00018 0.00150 0.00133
Br14 0.00391 0.00157 0.00231
Br15 -0.01314 0.01353 -0.02483
Br16 0.00126 -0.00102 0.00035
Br17 0.00094 -0.00018 0.00090
Br18 0.00099 -0.00005 0.00051
Br19 0.00045 -0.00021 -0.00068
Br20 -0.00287 -0.00113 0.00302
Br21 -0.00112 0.00077 0.00090
Br22 -0.00143 0.00174 -0.00044
Br23 -0.00187 -0.00060 0.00157
Br24 -0.00060 0.00083 0.00009
Br25 0.00180 0.00011 -0.00174
Br26 0.00027 -0.00077 -0.00038
Br27 0.00138 0.00047 -0.00022
Br28 0.00135 -0.00038 -0.00005
Br29 0.00144 -0.00080 0.00136
Br30 -0.00139 -0.00118 -0.00019
Br31 0.00050 -0.00022 -0.00089
Br32 -0.00105 0.00020 0.00105
Br33 -0.00103 -0.00015 0.00053
Br34 -0.00198 0.00044 0.00147
Br35 -0.00085 -0.00023 -0.00037
Br36 0.00163 -0.00144 -0.00153
Br37 0.00046 -0.00073 -0.00010
Br38 0.00063 -0.00078 0.00042
Br39 0.00139 -0.00100 0.00051
Br40 0.00118 -0.00089 0.00044
Br41 -0.00168 -0.00033 -0.00095
Br42 -0.00010 -0.00023 -0.00037
Br43 -0.00074 0.00063 0.00056
Br44 -0.00146 0.00026 -0.00045
Gd1 -0.00007 0.00067 -0.00212
Gd2 -0.00021 0.00080 -0.00068
Gd3 -0.00019 -0.00179 -0.00034
Gd4 -0.00086 0.00173 -0.00204
Ho1 0.00729 -0.01325 0.00885
Ho2 0.00696 0.00153 0.00721
Ho3 -0.00022 -0.00013 -0.00154
Ho4 0.00073 0.00112 0.00283
Sc1 0.00067 0.00015 -0.00352
Sc2 -0.00029 -0.00186 -0.00229
Sc3 0.00109 0.00061 0.00322
Sc4 0.00023 0.00096 -0.00143
Sn1 0.00031 -0.00103 -0.00267
Sn2 -0.00040 -0.00029 0.00019
Sn3 -0.00011 0.00014 -0.00241
Sn4 0.00041 0.00157 0.00075

Br15 moved by 0.00210 0.00109 -0.01481
Br1 -0.00157 -0.00038 -0.00025
Br2 -0.00144 0.00201 -0.00288
Br3 0.00138 0.00372 -0.00552
Br4 0.00119 0.00003 0.00072
Br5 0.00109 0.00025 -0.00047
Br6 0.00119 -0.00020 -0.00081
Br7 0.00109 -0.00032 0.00068
Br8 -0.00079 -0.00004 -0.00113
Br9 0.00117 -0.00185 -0.00009
Br10 -0.00143 0.00037 0.00049
Br11 -0.00151 -0.00018 0.00044
Br12 -0.00140 0.00087 -0.00008
Br13 -0.00171 -0.00048 -0.00164
Br14 -0.00079 -0.00322 -0.00375
Br15 0.01531 -0.01338 0.02579
Br16 0.00136 -0.00099 0.00005
Br17 0.00093 -0.00025 -0.00010
Br18 0.00067 -0.00044 0.00013
Br19 -0.00398 0.00143 -0.00126
Br20 0.00189 0.00117 -0.00205
Br21 -0.00117 0.00082 -0.00028
Br22 -0.00169 0.00149 -0.00027
Br23 -0.00189 -0.00031 0.00068
Br24 -0.00051 0.00013 -0.00007
Br25 0.00159 -0.00011 -0.00088
Br26 0.00159 0.00059 0.00054
Br27 0.00143 0.00041 -0.00045
Br28 0.00143 -0.00052 -0.00047
Br29 0.00132 -0.00020 0.00096
Br30 -0.00171 0.00253 -0.00181
Br31 0.00021 0.00002 -0.00011
Br32 -0.00105 0.00020 0.00036
Br33 -0.00115 -0.00029 0.00060
Br34 -0.00198 0.00043 0.00098
Br35 -0.00075 0.00011 -0.00038
Br36 0.00172 -0.00083 -0.00111
Br37 0.00067 -0.00011 0.00010
Br38 0.00069 -0.00075 0.00027
Br39 0.00155 -0.00070 -0.00026
Br40 0.00115 -0.00050 0.00030
Br41 -0.00141 0.00032 -0.00068
Br42 -0.00050 -0.00009 0.00063
Br43 -0.00068 0.00064 0.00009
Br44 -0.00143 0.00085 -0.00052
Gd1 0.00015 0.00070 0.00012
Gd2 0.00042 -0.00160 0.00180
Gd3 0.00093 -0.00056 0.00073
Gd4 -0.00070 -0.00074 -0.00149
Ho1 -0.00599 0.01269 -0.00546
Ho2 -0.00656 -0.00371 -0.00415
Ho3 -0.00015 -0.00028 -0.00040
Ho4 -0.00003 -0.00055 0.00098
Sc1 0.00006 0.00115 0.00059
Sc2 -0.00014 -0.00027 -0.00021
Sc3 0.00059 -0.00081 0.00128
Sc4 0.00046 0.00116 -0.00151
Sn1 0.00035 -0.00107 -0.00108
Sn2 0.00043 0.00025 0.00231
Sn3 -0.00008 0.00018 -0.00119
Sn4 0.00020 0.00118 0.00119

Br16 moved by 0.01500 0.00003 -0.00003
Br1 -0.00169 -0.00070 0.00139
Br2 -0.00126 -0.00003 -0.00011
Br3 0.00197 0.00011 -0.00130
Br4 0.00073 -0.00029 0.00030
Br5 0.00033 0.00435 0.00007
Br6 0.00036 0.00054 0.00020
Br7 0.00123 0.00016 0.00077
Br8 -0.00135 0.00066 -0.00049
Br9 -0.00020 0.00036 0.00022
Br10 -0.00127 -0.00111 -0.00054
Br11 -0.00149 -0.00018 0.00049
Br12 0.00479 0.00043 0.00287
Br13 -0.00095 0.00066 -0.00011
Br14 0.00152 -0.00104 -0.00103
Br15 0.00093 -0.00002 0.00019
Br16 -0.06968 0.01137 0.00539
Br17 0.00097 0.00039 -0.00122
Br18 0.00017 0.00055 -0.00015
Br19 -0.00177 0.00058 -0.00102
Br20 -0.00037 -0.00006 0.00008
Br21 0.00339 0.00066 0.00073
Br22 -0.00168 0.00122 -0.00058
Br23 -0.00005 0.00027 0.00297
Br24 -0.00058 0.00073 0.00002
Br25 0.00170 0.00006 -0.00155
Br26 0.00090 -0.00016 0.00002
Br27 -0.00047 0.00153 0.00024
Br28 0.00142 -0.00038 -0.00034
Br29 0.00118 -0.00019 0.00223
Br30 -0.00154 0.00074 -0.00104
Br31 0.00039 -0.00015 -0.00064
Br32 0.00371 0.00473 -0.00310
Br33 -0.00104 0.00026 0.00009
Br34 -0.00200 0.00077 0.00146
Br35 -0.00087 -0.00003 -0.00027
Br36 0.00170 -0.00104 -0.00136
Br37 0.00057 -0.00038 -0.00003
Br38 0.00054 -0.00042 0.00038
Br39 0.00142 -0.00064 0.00022
Br40 0.00120 -0.00079 0.00040
Br41 -0.00158 0.00005 -0.00090
Br42 -0.00030 -0.00013 0.00012
Br43 -0.00073 0.00145 0.00047
Br44 -0.00151 0.00078 -0.00061
Gd1 0.02196 -0.02947 -0.00375
Gd2 0.00061 -0.00130 0.00072
Gd3 0.00112 -0.00100 0.00188
Gd4 0.00000 0.00129 -0.00235
Ho1 0.00062 -0.00033 0.00201
Ho2 0.00024 -0.00081 0.00213
Ho3 0.00037 -0.00196 -0.00197
Ho4 0.00034 0.00010 0.00204
Sc1 0.00172 0.00055 -0.00107
Sc2 0.00035 -0.00240 -0.00140
Sc3 0.00081 -0.00004 0.00262
Sc4 0.00043 0.00077 -0.00170
Sn1 0.03062 0.00882 -0.00371
Sn2 0.00078 0.00077 0.00107
Sn3 0.00094 -0.00136 -0.00253
Sn4 0.00036 0.00074 0.00109

Br16 moved by -0.01500 -0.00003 0.00003
Br1 -0.00151 0.00012 -0.00079
Br2 -0.00100 0.00024 -0.00031
Br3 0.00200 0.00007 -0.00141
Br4 0.00073 -0.00045 0.00036
Br5 0.00182 -0.00374 -0.00072
Br6 0.00208 -0.00078 -0.00072
Br7 0.00121 -0.00034 0.00075
Br8 -0.00128 0.00079 -0.00031
Br9 -0.00033 0.00023 0.00074
Br10 -0.00156 0.00191 0.00242
Br11 -0.00140 -0.00007 0.00060
Br12 -0.00764 0.00144 -0.00133
Br13 -0.00055 0.00039 -0.00015
Br14 0.00156 -0.00067 -0.00048
Br15 0.00098 0.00006 0.00031
Br16 0.07051 -0.01347 -0.00465
Br17 0.00087 -0.00082 0.00202
Br18 0.00147 -0.00100 0.00074
Br19 -0.00173 0.00065 -0.00090
Br20 -0.00066 0.00008 0.00091
Br21 -0.00571 0.00086 -0.00021
Br22 -0.00145 0.00201 -0.00013
Br23 -0.00372 -0.00115 -0.00068
Br24 -0.00053 0.00024 0.00000
Br25 0.00168 -0.00006 -0.00106
Br26 0.00096 -0.00001 0.00013
Br27 0.00324 -0.00065 -0.00089
Br28 0.00135 -0.00052 -0.00019
Br29 0.00155 -0.00082 0.00009
Br30 -0.00155 0.00057 -0.00095
Br31 0.00031 -0.00004 -0.00037
Br32 -0.00580 -0.00426 0.00446
Br33 -0.00115 -0.00070 0.00104
Br34 -0.00195 0.00011 0.00100
Br35 -0.00074 -0.00008 -0.00048
Br36 0.00166 -0.00122 -0.00127
Br37 0.00056 -0.00046 0.00003
Br38 0.00078 -0.00111 0.00031
Br39 0.00151 -0.00105 0.00003
Br40 0.00113 -0.00060 0.00035
Br41 -0.00151 -0.00006 -0.00073
Br42 -0.00029 -0.00019 0.00014
Br43 -0.00069 -0.00017 0.00018
Br44 -0.00138 0.00034 -0.00036
Gd1 -0.02171 0.02992 0.00164
Gd2 -0.00039 0.00049 0.00038
Gd3 -0.00036 -0.00135 -0.00147
Gd4 -0.00154 -0.00027 -0.00120
Ho1 0.00068 -0.00022 0.00160
Ho2 0.00040 -0.00126 0.00115
Ho3 -0.00072 0.00152 0.00002
Ho4 0.00036 0.00047 0.00178
Sc1 -0.00096 0.00074 -0.00188
Sc2 -0.00078 0.00026 -0.00109
Sc3 0.00087 -0.00018 0.00190
Sc4 0.00026 0.00133 -0.00124
Sn1 -0.02836 -0.00990 -0.00031
Sn2 -0.00072 -0.00080 0.00143
Sn3 -0.00114 0.00167 -0.00106
Sn4 0.00025 0.00200 0.00085

Br16 moved by -0.00184 0.01489 0.00001
Br1 -0.00139 0.00169 -0.00325
Br2 -0.00127 -0.00099 -0.00028
Br3 0.00185 -0.00021 -0.00072
Br4 0.00072 -0.00020 0.00031
Br5 0.00340 0.00799 -0.00022
Br6 0.00021 0.00321 0.00689
Br7 0.00130 0.00083 0.00051
Br8 -0.00137 0.00063 -0.00051
Br9 0.00002 0.00030 -0.00036
Br10 -0.00148 0.00505 0.00584
Br11 -0.00148 -0.00120 0.00063
Br12 -0.00472 -0.00046 -0.00231
Br13 -0.00095 -0.00009 -0.00027
Br14 0.00149 -0.00139 -0.00157
Br15 0.00087 -0.00037 0.00020
Br16 0.02142 -0.06618 -0.00380
Br17 0.00370 0.00096 -0.00399
Br18 -0.00003 0.00095 -0.00330
Br19 -0.00182 0.00023 -0.00099
Br20 -0.00039 -0.00035 0.00009
Br21 -0.00379 -0.00329 0.00163
Br22 -0.00194 0.00024 -0.00051
Br23 -0.00215 0.00270 0.00419
Br24 -0.00038 0.00146 -0.00025
Br25 0.00171 0.00035 -0.00170
Br26 0.00091 -0.00020 0.00005
Br27 0.00271 0.00130 -0.00042
Br28 0.00133 0.00067 -0.00084
Br29 0.00303 -0.00075 0.00390
Br30 -0.00148 0.00081 -0.00094
Br31 0.00010 0.00005 0.00023
Br32 0.00104 0.00658 -0.00393
Br33 -0.00080 0.00113 0.00013
Br34 -0.00182 0.00149 0.00146
Br35 -0.00061 0.00083 -0.00021
Br36 0.00182 -0.00072 -0.00095
Br37 0.00062 -0.00006 -0.00001
Br38 0.00102 0.00146 0.00034
Br39 0.00156 0.00003 0.00069
Br40 0.00136 0.00015 0.00066
Br41 -0.00148 0.00036 -0.00084
Br42 -0.00033 0.00004 0.00026
Br43 -0.00046 0.00247 0.00043
Br44 -0.00123 0.00192 -0.00008
Gd1 -0.02177 0.03940 -0.00029
Gd2 0.00016 -0.00157 -0.00214
Gd3 0.00011 -0.00177 0.00388
Gd4 -0.00052 0.00005 -0.00481
Ho1 0.00068 0.00006 0.00195
Ho2 0.00022 -0.00024 0.00231
Ho3 -0.00021 -0.00595 -0.00146
Ho4 0.00033 -0.00051 0.00166
Sc1 0.00040 0.00449 -0.00019
Sc2 -0.00068 -0.00192 0.00127
Sc3 0.00088 -0.00044 0.00224
Sc4 0.00005 -0.00118 -0.00171
Sn1 -0.00052 0.00315 0.00149
Sn2 0.00089 0.00414 0.00088
Sn3 -0.00064 -0.00564 -0.00224
Sn4 -0.00023 -0.00148 0.00098

Br16 moved by 0.00184 -0.01489 -0.00001
Br1 -0.00181 -0.00231 0.00392
Br2 -0.00099 0.00121 -0.00014
Br3 0.00212 0.00039 -0.00199
Br4 0.00074 -0.00055 0.00035
Br5 -0.00133 -0.00757 -0.00043
Br6 0.00226 -0.00352 -0.00758
Br7 0.00114 -0.00102 0.00102
Br8 -0.00126 0.00083 -0.00029
Br9 -0.00056 0.00029 0.00133
Br10 -0.00136 -0.00436 -0.00407
Br11 -0.00141 0.00096 0.00045
Br12 0.00185 0.00245 0.00373
Br13 -0.00056 0.00115 0.00002
Br14 0.00159 -0.00031 0.00007
Br15 0.00103 0.00041 0.00029
Br16 -0.02075 0.06683 0.00459
Br17 -0.00181 -0.00138 0.00476
Br18 0.00169 -0.00144 0.00400
Br19 -0.00168 0.00100 -0.00093
Br20 -0.00064 0.00037 0.00091
Br21 0.00153 0.00490 -0.00101
Br22 -0.00118 0.00300 -0.00020
Br23 -0.00166 -0.00358 -0.00191
Br24 -0.00073 -0.00049 0.00027
Br25 0.00167 -0.00035 -0.00092
Br26 0.00094 0.00003 0.00011
Br27 0.00016 -0.00040 -0.00025
Br28 0.00145 -0.00158 0.00032
Br29 -0.00027 -0.00026 -0.00156
Br30 -0.00160 0.00050 -0.00105
Br31 0.00061 -0.00026 -0.00124
Br32 -0.00322 -0.00619 0.00535
Br33 -0.00138 -0.00159 0.00100
Br34 -0.00213 -0.00062 0.00100
Br35 -0.00099 -0.00095 -0.00054
Br36 0.00154 -0.00155 -0.00168
Br37 0.00051 -0.00079 0.00001
Br38 0.00030 -0.00301 0.00034
Br39 0.00138 -0.00172 -0.00045
Br40 0.00096 -0.00155 0.00008
Br41 -0.00161 -0.00038 -0.00080
Br42 -0.00026 -0.00037 0.00000
Br43 -0.00096 -0.00122 0.00022
Br44 -0.00167 -0.00082 -0.00090
Gd1 0.02359 -0.04073 -0.00199
Gd2 0.00007 0.00075 0.00328
Gd3 0.00062 -0.00057 -0.00352
Gd4 -0.00105 0.00097 0.00130
Ho1 0.00062 -0.00062 0.00166
Ho2 0.00042 -0.00184 0.00096
Ho3 -0.00017 0.00559 -0.00047
Ho4 0.00037 0.00109 0.00216
Sc1 0.00033 -0.00321 -0.00272
Sc2 0.00026 -0.00024 -0.00380
Sc3 0.00080 0.00023 0.00228
Sc4 0.00064 0.00331 -0.00124
Sn1 0.00139 -0.00503 -0.00529
Sn2 -0.00085 -0.00419 0.00160
Sn3 0.00045 0.00602 -0.00136
Sn4 0.00084 0.00426 0.00096

Br16 moved by -0.00210 -0.00109 0.01481
Br1 -0.00147 -0.00004 -0.00087
Br2 -0.00087 0.00045 -0.00026
Br3 0.00190 0.00007 -0.00077
Br4 0.00077 -0.00042 0.00047
Br5 0.00124 -0.00143 -0.00073
Br6 0.00010 0.00565 0.00540
Br7 0.00113 -0.00041 0.00072
Br8 -0.00128 0.00074 -0.00022
Br9 -0.00054 0.00019 0.00134
Br10 -0.00124 -0.00052 0.00001
Br11 -0.00152 0.00017 0.00063
Br12 0.00023 -0.00023 0.00211
Br13 -0.00063 0.00025 -0.00004
Br14 0.00151 -0.00077 -0.00010
Br15 0.00099 0.00002 0.00042
Br16 0.01511 -0.00164 -0.02560
Br17 -0.00306 -0.00330 0.00412
Br18 0.00188 -0.00377 0.00458
Br19 -0.00171 0.00060 -0.00076
Br20 -0.00085 0.00016 0.00143
Br21 -0.00259 0.00179 0.00122
Br22 -0.00175 0.00160 -0.00033
Br23 -0.00270 -0.00052 0.00004
Br24 -0.00052 0.00009 0.00003
Br25 0.00165 -0.00012 -0.00092
Br26 0.00097 -0.00005 0.00022
Br27 0.00192 -0.00016 -0.00041
Br28 0.00136 -0.00074 -0.00038
Br29 0.00354 0.00167 0.00450
Br30 -0.00153 0.00062 -0.00082
Br31 0.00022 0.00003 -0.00003
Br32 -0.00161 -0.00170 0.00183
Br33 -0.00131 -0.00058 0.00062
Br34 -0.00197 0.00024 0.00093
Br35 -0.00069 0.00005 -0.00042
Br36 0.00171 -0.00106 -0.00103
Br37 0.00058 -0.00044 0.00009
Br38 0.00067 -0.00104 0.00026
Br39 0.00153 -0.00075 -0.00029
Br40 0.00114 -0.00060 0.00030
Br41 -0.00151 -0.00001 -0.00069
Br42 -0.00039 -0.00016 0.00035
Br43 -0.00071 0.00029 0.00012
Br44 -0.00159 0.00082 -0.00057
Gd1 -0.00417 0.00640 0.00459
Gd2 0.00049 -0.00170 0.00056
Gd3 0.00091 -0.00050 -0.00055
Gd4 -0.00175 -0.00064 -0.00129
Ho1 0.00088 -0.00030 0.00068
Ho2 0.00055 -0.00121 0.00042
Ho3 -0.00019 0.00064 -0.00022
Ho4 0.00041 0.00034 0.00138
Sc1 -0.00029 0.00019 -0.00295
Sc2 -0.00084 0.00106 -0.00120
Sc3 0.00095 -0.00016 0.00153
Sc4 0.00036 0.00133 -0.00133
Sn1 -0.00596 -0.00300 0.00172
Sn2 0.00052 -0.00031 0.00029
Sn3 -0.00030 0.00108 -0.00110
Sn4 0.00030 0.00171 0.00099

Br16 moved by 0.00210 0.00109 -0.01481
Br1 -0.00172 -0.00055 0.00146
Br2 -0.00139 -0.00024 -0.00015
Br3 0.00206 0.00011 -0.00193
Br4 0.00070 -0.00032 0.00019
Br5 0.00091 0.00206 0.00008
Br6 0.00237 -0.00610 -0.00613
Br7 0.00131 0.00021 0.00081
Br8 -0.00134 0.00072 -0.00058
Br9 0.00000 0.00040 -0.00036
Br10 -0.00160 0.00132 0.00188
Br11 -0.00137 -0.00042 0.00045
Br12 -0.00315 0.00217 -0.00071
Br13 -0.00087 0.00080 -0.00021
Br14 0.00157 -0.00094 -0.00140
Br15 0.00091 0.00003 0.00009
Br16 -0.01249 -0.00056 0.02589
Br17 0.00504 0.00300 -0.00348
Br18 -0.00020 0.00317 -0.00381
Br19 -0.00179 0.00063 -0.00116
Br20 -0.00019 -0.00014 -0.00042
Br21 0.00035 -0.00022 -0.00060
Br22 -0.00138 0.00163 -0.00038
Br23 -0.00106 -0.00038 0.00221
Br24 -0.00059 0.00087 -0.00002
Br25 0.00173 0.00011 -0.00170
Br26 0.00088 -0.00012 -0.00007
Br27 0.00089 0.00103 -0.00025
Br28 0.00142 -0.00017 -0.00014
Br29 -0.00072 -0.00261 -0.00208
Br30 -0.00156 0.00069 -0.00117
Br31 0.00049 -0.00023 -0.00097
Br32 -0.00052 0.00207 -0.00039
Br33 -0.00088 0.00013 0.00052
Br34 -0.00198 0.00064 0.00152
Br35 -0.00092 -0.00017 -0.00033
Br36 0.00165 -0.00120 -0.00160
Br37 0.00055 -0.00041 -0.00009
Br38 0.00065 -0.00049 0.00043
Br39 0.00140 -0.00094 0.00055
Br40 0.00119 -0.00080 0.00044
Br41 -0.00158 0.00000 -0.00094
Br42 -0.00021 -0.00016 -0.00010
Br43 -0.00071 0.00098 0.00054
Br44 -0.00130 0.00029 -0.00040
Gd1 0.00408 -0.00481 -0.00652
Gd2 -0.00028 0.00090 0.00053
Gd3 -0.00019 -0.00185 0.00092
Gd4 0.00017 0.00164 -0.00223
Ho1 0.00042 -0.00025 0.00292
Ho2 0.00009 -0.00086 0.00284
Ho3 -0.00018 -0.00104 -0.00171
Ho4 0.00030 0.00024 0.00244
Sc1 0.00101 0.00111 0.00002
Sc2 0.00039 -0.00317 -0.00129
Sc3 0.00073 -0.00005 0.00298
Sc4 0.00033 0.00078 -0.00160
Sn1 0.00662 0.00095 -0.00538
Sn2 -0.00048 0.00029 0.00219
Sn3 0.00010 -0.00077 -0.00250
Sn4 0.00031 0.00104 0.00094

Br17 moved by 0.01500 0.00003 -0.00003
Br1 -0.00162 -0.00023 0.00020
Br2 -0.00116 0.00003 -0.00020
Br3 0.00193 -0.00012 -0.00140
Br4 0.00073 -0.00032 0.00031
Br5 0.00115 0.00062 -0.00031
Br6 0.00092 0.00057 0.00017
Br7 0.00122 -0.00005 0.00075
Br8 -0.00143 0.00059 -0.00058
Br9 -0.00024 0.00030 0.00041
Br10 -0.00150 0.00057 0.00101
Br11 -0.00149 -0.00004 0.00069
Br12 -0.00152 0.00031 0.00104
Br13 -0.00080 0.00048 -0.00011
Br14 0.00025 -0.00121 0.00055
Br15 0.00097 0.00005 0.00026
Br16 0.00135 0.00177 -0.00368
Br17 -0.06379 -0.00509 0.00024
Br18 0.00071 -0.00014 0.00015
Br19 -0.00177 0.00066 -0.00094
Br20 -0.00059 0.00000 0.00065
Br21 -0.00028 -0.00177 0.00148
Br22 0.00253 -0.00048 -0.00134
Br23 -0.00163 0.00000 0.00170
Br24 -0.00056 0.00054 -0.00002
Br25 0.00153 0.00069 -0.00224
Br26 0.00085 -0.00030 0.00009
Br27 0.00041 -0.00047 -0.00178
Br28 0.00137 0.00126 0.00035
Br29 0.00133 -0.00056 0.00125
Br30 -0.00152 0.00071 -0.00100
Br31 0.00040 -0.00011 -0.00063
Br32 0.01277 0.00323 0.00459
Br33 0.00305 -0.00038 0.00189
Br34 -0.00195 0.00051 0.00124
Br35 -0.00081 0.00002 -0.00036
Br36 0.00170 -0.00106 -0.00125
Br37 0.00059 -0.00030 -0.00008
Br38 0.00060 -0.00069 0.00042
Br39 0.00148 -0.00065 0.00018
Br40 0.00107 -0.00069 0.00027
Br41 -0.00153 0.00009 -0.00086
Br42 -0.00027 -0.00015 0.00003
Br43 -0.00084 0.00099 0.00049
Br44 -0.00148 0.00078 -0.00047
Gd1 0.00103 -0.00061 -0.00078
Gd2 0.00029 -0.00096 0.00008
Gd3 0.02268 0.01210 -0.01654
Gd4 -0.00063 0.00043 -0.00190
Ho1 0.00061 -0.00035 0.00187
Ho2 0.00068 -0.00097 0.00123
Ho3 0.00133 -0.00070 -0.00173
Ho4 0.00030 0.00006 0.00197
Sc1 0.00060 0.00081 -0.00158
Sc2 -0.00017 -0.00121 -0.00112
Sc3 0.00071 0.00000 0.00292
Sc4 0.00040 0.00098 -0.00137
Sn1 0.01391 -0.00359 0.01845
Sn2 0.00580 -0.00641 -0.00365
Sn3 -0.00002 -0.00025 -0.00190
Sn4 0.00034 0.00070 0.00091

Br17 moved by -0.01500 -0.00003 0.00003
Br1 -0.00157 -0.00037 0.00041
Br2 -0.00111 0.00018 -0.00022
Br3 0.00204 0.00030 -0.00129
Br4 0.00073 -0.00042 0.00034
Br5 0.00098 -0.00001 -0.00033
Br6 0.00154 -0.00088 -0.00076
Br7 0.00122 -0.00014 0.00078
Br8 -0.00119 0.00087 -0.00023
Br9 -0.00029 0.00029 0.00056
Br10 -0.00133 0.00020 0.00085
Br11 -0.00140 -0.00015 0.00040
Br12 -0.00137 0.00167 0.00034
Br13 -0.00071 0.00057 -0.00015
Br14 0.00283 -0.00050 -0.00203
Br15 0.00093 -0.00001 0.00024
Br16 0.00127 -0.00383 0.00412
Br17 0.06498 0.00398 0.00091
Br18 0.00095 -0.00034 0.00049
Br19 -0.00173 0.00056 -0.00098
Br20 -0.00044 0.00002 0.00034
Br21 -0.00200 0.00332 -0.00082
Br22 -0.00567 0.00363 0.00053
Br23 -0.00213 -0.00093 0.00055
Br24 -0.00055 0.00043 0.00003
Br25 0.00184 -0.00068 -0.00039
Br26 0.00100 0.00012 0.00006
Br27 0.00240 0.00132 0.00110
Br28 0.00139 -0.00217 -0.00086
Br29 0.00142 -0.00044 0.00106
Br30 -0.00156 0.00061 -0.00099
Br31 0.00032 -0.00009 -0.00039
Br32 -0.01475 -0.00261 -0.00294
Br33 -0.00527 -0.00003 -0.00077
Br34 -0.00200 0.00036 0.00122
Br35 -0.00080 -0.00014 -0.00039
Br36 0.00165 -0.00120 -0.00137
Br37 0.00053 -0.00054 0.00008
Br38 0.00072 -0.00085 0.00027
Br39 0.00146 -0.00103 0.00007
Br40 0.00126 -0.00070 0.00047
Br41 -0.00156 -0.00010 -0.00077
Br42 -0.00033 -0.00017 0.00022
Br43 -0.00058 0.00029 0.00017
Br44 -0.00141 0.00034 -0.00051
Gd1 -0.00097 0.00198 -0.00123
Gd2 -0.00010 0.00014 0.00104
Gd3 -0.02120 -0.01374 0.01609
Gd4 -0.00094 0.00059 -0.00160
Ho1 0.00069 -0.00020 0.00173
Ho2 -0.00004 -0.00109 0.00207
Ho3 -0.00168 0.00028 -0.00024
Ho4 0.00040 0.00051 0.00185
Sc1 0.00012 0.00049 -0.00134
Sc2 -0.00027 -0.00092 -0.00138
Sc3 0.00097 -0.00022 0.00161
Sc4 0.00029 0.00113 -0.00157
Sn1 -0.01331 0.00146 -0.02180
Sn2 -0.00580 0.00630 0.00608
Sn3 -0.00017 0.00056 -0.00171
Sn4 0.00027 0.00202 0.00102

Br17 moved by -0.00184 0.01489 0.00001
Br1 -0.00157 -0.00004 0.00012
Br2 -0.00121 -0.00015 -0.00028
Br3 0.00272 0.00107 0.00015
Br4 0.00081 0.00002 0.00046
Br5 0.00098 0.00109 -0.00035
Br6 0.00100 0.00001 -0.00023
Br7 0.00128 0.00018 0.00078
Br8 -0.00136 0.00052 -0.00072
Br9 -0.00037 0.00037 0.00082
Br10 -0.00113 0.00093 0.00058
Br11 -0.00320 0.00860 0.00067
Br12 -0.00139 0.00127 -0.00002
Br13 -0.00074 0.00057 -0.00020
Br14 0.00167 -0.00241 -0.00355
Br15 0.00085 -0.00057 0.00023
Br16 0.00189 -0.00010 -0.00229
Br17 0.00418 -0.04261 0.00763
Br18 0.00079 -0.00017 0.00019
Br19 -0.00157 -0.00004 -0.00048
Br20 -0.00030 -0.00018 -0.00003
Br21 -0.00374 0.00579 -0.00253
Br22 -0.00210 -0.00220 0.00037
Br23 -0.00229 -0.00146 0.00106
Br24 -0.00049 0.00075 0.00002
Br25 0.00169 0.00067 -0.00267
Br26 0.00088 -0.00029 -0.00011
Br27 0.00265 0.00180 0.00433
Br28 0.00539 0.00736 0.00011
Br29 0.00132 -0.00078 0.00101
Br30 -0.00137 0.00102 -0.00080
Br31 0.00051 -0.00016 -0.00093
Br32 0.00019 0.00068 0.00405
Br33 -0.00071 0.00385 -0.00030
Br34 -0.00190 0.00069 0.00160
Br35 -0.00082 -0.00007 -0.00040
Br36 0.00161 -0.00027 -0.00107
Br37 0.00065 0.00006 -0.00012
Br38 0.00087 0.00010 0.00054
Br39 0.00167 0.00025 -0.00009
Br40 0.00137 -0.00061 0.00058
Br41 -0.00153 0.00048 -0.00100
Br42 -0.00036 -0.00003 0.00034
Br43 -0.00037 0.00129 0.00065
Br44 -0.00065 0.00246 -0.00056
Gd1 -0.00089 -0.00026 0.00012
Gd2 -0.00190 -0.00360 0.00126
Gd3 0.00321 0.00596 -0.00436
Gd4 -0.00086 0.00109 -0.00157
Ho1 0.00077 -0.00026 0.00013
Ho2 -0.00016 0.00076 0.00290
Ho3 -0.00109 -0.00123 -0.00350
Ho4 0.00023 -0.00101 0.00161
Sc1 0.00019 0.00102 -0.00058
Sc2 -0.00025 -0.00150 -0.00128
Sc3 0.00047 -0.00033 0.00371
Sc4 0.00026 0.00057 -0.00185
Sn1 -0.00288 0.00705 -0.01058
Sn2 -0.00094 0.00650 0.00665
Sn3 -0.00052 -0.00180 -0.00180
Sn4 -0.00146 -0.00270 0.00155

Br17 moved by 0.00184 -0.01489 -0.00001
Br1 -0.00162 -0.00055 0.00050
Br2 -0.00106 0.00036 -0.00014
Br3 0.00123 -0.00091 -0.00288
Br4 0.00065 -0.00077 0.00019
Br5 0.00115 -0.00047 -0.00029
Br6 0.00146 -0.00033 -0.00036
Br7 0.00116 -0.00037 0.00075
Br8 -0.00126 0.00094 -0.00009
Br9 -0.00015 0.00022 0.00013
Br10 -0.00171 -0.00015 0.00129
Br11 0.00035 -0.00899 0.00042
Br12 -0.00150 0.00072 0.00139
Br13 -0.00077 0.00049 -0.00007
Br14 0.00141 0.00070 0.00207
Br15 0.00105 0.00062 0.00027
Br16 0.00071 -0.00190 0.00274
Br17 -0.00282 0.04271 -0.00644
Br18 0.00087 -0.00031 0.00044
Br19 -0.00193 0.00127 -0.00145
Br20 -0.00072 0.00019 0.00101
Br21 0.00157 -0.00438 0.00325
Br22 -0.00100 0.00547 -0.00106
Br23 -0.00148 0.00052 0.00117
Br24 -0.00062 0.00022 -0.00001
Br25 0.00169 -0.00068 0.00006
Br26 0.00097 0.00012 0.00026
Br27 0.00015 -0.00089 -0.00491
Br28 -0.00250 -0.00804 -0.00063
Br29 0.00144 -0.00022 0.00130
Br30 -0.00171 0.00029 -0.00120
Br31 0.00020 -0.00005 -0.00010
Br32 -0.00235 -0.00034 -0.00264
Br33 -0.00154 -0.00424 0.00138
Br34 -0.00206 0.00018 0.00086
Br35 -0.00078 -0.00005 -0.00035
Br36 0.00174 -0.00200 -0.00157
Br37 0.00048 -0.00091 0.00013
Br38 0.00045 -0.00165 0.00015
Br39 0.00127 -0.00195 0.00035
Br40 0.00096 -0.00079 0.00015
Br41 -0.00156 -0.00050 -0.00064
Br42 -0.00023 -0.00029 -0.00009
Br43 -0.00105 -0.00003 0.00001
Br44 -0.00225 -0.00135 -0.00041
Gd1 0.00097 0.00159 -0.00215
Gd2 0.00214 0.00281 -0.00017
Gd3 -0.00231 -0.00832 0.00457
Gd4 -0.00071 -0.00006 -0.00192
Ho1 0.00053 -0.00028 0.00351
Ho2 0.00079 -0.00285 0.00039
Ho3 0.00071 0.00087 0.00154
Ho4 0.00048 0.00160 0.00223
Sc1 0.00053 0.00027 -0.00232
Sc2 -0.00019 -0.00065 -0.00121
Sc3 0.00121 0.00012 0.00081
Sc4 0.00042 0.00155 -0.00108
Sn1 0.00353 -0.00911 0.00689
Sn2 0.00118 -0.00703 -0.00459
Sn3 0.00033 0.00213 -0.00182
Sn4 0.00205 0.00546 0.00039

Br17 moved by -0.00210 -0.00109 0.01481
Br1 -0.00179 -0.00082 0.00042
Br2 -0.00093 0.00006 0.00035
Br3 0.00223 0.00070 -0.00067
Br4 0.00089 -0.00027 0.00070
Br5 0.00106 -0.00055 -0.00066
Br6 0.00177 -0.00045 -0.00227
Br7 0.00116 -0.00007 0.00090
Br8 -0.00132 0.00037 0.00023
Br9 -0.00089 0.00046 0.00210
Br10 -0.00133 -0.00011 -0.00039
Br11 -0.00260 0.00586 0.00057
Br12 -0.00204 -0.00251 0.00415
Br13 -0.00082 -0.00027 0.00050
Br14 -0.00025 0.00096 0.01514
Br15 0.00122 0.00045 0.00081
Br16 -0.00035 -0.00610 0.00428
Br17 0.00888 0.01053 -0.07464
Br18 0.00076 -0.00095 0.00086
Br19 -0.00159 0.00103 -0.00026
Br20 -0.00176 0.00037 0.00378
Br21 0.00004 -0.00194 -0.00201
Br22 -0.00160 0.00355 0.00078
Br23 -0.00018 0.00298 0.00418
Br24 -0.00046 0.00046 0.00023
Br25 0.00165 -0.00112 0.00051
Br26 0.00098 -0.00050 0.00075
Br27 0.00272 0.00566 0.00354
Br28 0.00099 -0.00229 -0.00318
Br29 0.00173 -0.00073 0.00240
Br30 -0.00146 0.00079 -0.00066
Br31 -0.00057 0.00020 0.00192
Br32 -0.00178 0.00239 -0.00135
Br33 -0.00389 -0.00541 0.00044
Br34 -0.00201 0.00102 0.00130
Br35 -0.00055 0.00054 0.00011
Br36 0.00152 -0.00100 -0.00090
Br37 0.00061 -0.00074 0.00040
Br38 0.00077 -0.00025 -0.00005
Br39 0.00153 -0.00115 -0.00143
Br40 0.00145 -0.00005 0.00086
Br41 -0.00154 -0.00025 -0.00043
Br42 -0.00086 0.00003 0.00157
Br43 -0.00052 0.00091 -0.00141
Br44 -0.00135 0.00054 -0.00066
Gd1 0.00023 0.00472 0.00176
Gd2 -0.00137 -0.00103 0.00251
Gd3 -0.01028 -0.00751 0.01884
Gd4 -0.00019 -0.00072 -0.00641
Ho1 0.00069 -0.00109 -0.00053
Ho2 0.00173 -0.00176 -0.00321
Ho3 -0.00142 -0.00387 0.00287
Ho4 0.00058 0.00041 0.00022
Sc1 0.00145 0.00131 -0.00644
Sc2 0.00020 -0.00017 -0.00254
Sc3 0.00158 0.00053 -0.00084
Sc4 0.00035 0.00022 -0.00279
Sn1 0.00892 -0.00522 0.02054
Sn2 -0.00183 -0.00282 0.01015
Sn3 -0.00023 0.00058 0.00007
Sn4 0.00005 0.00407 0.00301

Br17 moved by 0.00210 0.00109 -0.01481
Br1 -0.00141 0.00022 0.00018
Br2 -0.00133 0.00015 -0.00076
Br3 0.00174 -0.00051 -0.00201
Br4 0.00057 -0.00047 -0.00004
Br5 0.00107 0.00116 0.00000
Br6 0.00069 0.00017 0.00167
Br7 0.00128 -0.00012 0.00062
Br8 -0.00130 0.00109 -0.00103
Br9 0.00036 0.00013 -0.00112
Br10 -0.00150 0.00088 0.00223
Br11 -0.00029 -0.00606 0.00051
Br12 -0.00086 0.00443 -0.00272
Br13 -0.00068 0.00131 -0.00075
Br14 0.00338 -0.00268 -0.01728
Br15 0.00068 -0.00042 -0.00031
Br16 0.00292 0.00396 -0.00372
Br17 -0.00878 -0.01104 0.07477
Br18 0.00089 0.00046 -0.00022
Br19 -0.00191 0.00019 -0.00165
Br20 0.00072 -0.00036 -0.00278
Br21 -0.00233 0.00355 0.00260
Br22 -0.00151 -0.00036 -0.00149
Br23 -0.00355 -0.00385 -0.00190
Br24 -0.00065 0.00051 -0.00021
Br25 0.00173 0.00112 -0.00313
Br26 0.00087 0.00034 -0.00060
Br27 0.00011 -0.00467 -0.00407
Br28 0.00176 0.00134 0.00266
Br29 0.00103 -0.00028 -0.00007
Br30 -0.00163 0.00052 -0.00132
Br31 0.00127 -0.00040 -0.00291
Br32 -0.00041 -0.00201 0.00271
Br33 0.00174 0.00502 0.00068
Br34 -0.00195 -0.00014 0.00115
Br35 -0.00105 -0.00065 -0.00086
Br36 0.00184 -0.00126 -0.00172
Br37 0.00052 -0.00010 -0.00039
Br38 0.00055 -0.00128 0.00074
Br39 0.00141 -0.00054 0.00168
Br40 0.00088 -0.00134 -0.00012
Br41 -0.00155 0.00024 -0.00120
Br42 0.00026 -0.00035 -0.00131
Br43 -0.00090 0.00036 0.00206
Br44 -0.00155 0.00057 -0.00031
Gd1 -0.00016 -0.00333 -0.00371
Gd2 0.00158 0.00020 -0.00139
Gd3 0.01192 0.00580 -0.01906
Gd4 -0.00137 0.00171 0.00286
Ho1 0.00062 0.00055 0.00410
Ho2 -0.00111 -0.00029 0.00647
Ho3 0.00104 0.00346 -0.00477
Ho4 0.00013 0.00016 0.00358
Sc1 -0.00072 -0.00001 0.00348
Sc2 -0.00064 -0.00195 0.00004
Sc3 0.00009 -0.00075 0.00534
Sc4 0.00034 0.00188 -0.00015
Sn1 -0.00748 0.00282 -0.02259
Sn2 0.00199 0.00252 -0.00773
Sn3 0.00003 -0.00026 -0.00365
Sn4 0.00057 -0.00133 -0.00108

Br18 moved by 0.01500 0.00003 -0.00003
Br1 0.00027 -0.00430 -0.00224
Br2 0.00449 0.00207 0.00023
Br3 0.00201 0.00004 -0.00136
Br4 0.00083 -0.00043 0.00038
Br5 0.00138 0.00266 0.00303
Br6 0.00112 -0.00020 -0.00017
Br7 0.00069 0.00269 0.00032
Br8 -0.00128 0.00080 -0.00031
Br9 -0.00030 0.00116 -0.00197
Br10 -0.00145 0.00040 0.00103
Br11 -0.00146 -0.00021 0.00055
Br12 0.00825 0.00289 -0.00450
Br13 0.01037 -0.00410 0.00557
Br14 0.00152 -0.00082 -0.00049
Br15 0.00099 -0.00026 0.00040
Br16 0.00067 -0.00195 0.00109
Br17 0.00081 -0.00027 0.00031
Br18 -0.08375 0.00376 -0.02268
Br19 -0.00179 0.00035 -0.00092
Br20 -0.00137 0.00072 0.00310
Br21 -0.00129 0.00071 0.00023
Br22 -0.00160 0.00155 -0.00033
Br23 -0.00192 -0.00025 0.00077
Br24 0.00002 -0.00039 0.00011
Br25 0.00169 0.00003 -0.00114
Br26 0.00103 0.00005 0.00022
Br27 0.00141 0.00059 -0.00038
Br28 0.00141 -0.00041 -0.00025
Br29 0.00090 0.00152 0.00069
Br30 -0.00145 0.00076 -0.00111
Br31 0.00028 0.00000 -0.00030
Br32 -0.00104 0.00020 0.00068
Br33 -0.00111 -0.00009 0.00060
Br34 -0.00203 0.00063 0.00121
Br35 -0.00081 0.00056 -0.00048
Br36 0.00170 -0.00110 -0.00120
Br37 0.00059 -0.00030 0.00003
Br38 0.00069 -0.00062 0.00035
Br39 0.00137 -0.00065 0.00040
Br40 0.00126 -0.00023 0.00030
Br41 -0.00149 0.00011 -0.00077
Br42 -0.00025 -0.00010 0.00002
Br43 -0.00069 0.00083 0.00043
Br44 -0.00144 0.00063 -0.00047
Gd1 0.00337 0.00103 -0.00254
Gd2 0.00018 -0.00038 0.00030
Gd3 0.00031 -0.00120 0.00003
Gd4 -0.00063 -0.00133 -0.00152
Ho1 0.00000 0.00031 0.00258
Ho2 0.00048 -0.00094 0.00071
Ho3 -0.00023 -0.00060 -0.00079
Ho4 0.00018 0.00012 0.00183
Sc1 0.03661 0.01714 0.01102
Sc2 0.01645 -0.02169 0.00757
Sc3 0.00078 -0.00042 0.00192
Sc4 0.00108 -0.00030 -0.00084
Sn1 0.00115 -0.00102 -0.00129
Sn2 0.00017 0.00021 0.00118
Sn3 0.00056 -0.00104 -0.00194
Sn4 0.00029 0.00109 0.00079

Br18 moved by -0.01500 -0.00003 0.00003
Br1 -0.00347 0.00368 0.00284
Br2 -0.00674 -0.00178 -0.00062
Br3 0.00196 0.00014 -0.00134
Br4 0.00063 -0.00031 0.00027
Br5 0.00078 -0.00206 -0.00370
Br6 0.00134 -0.00010 -0.00042
Br7 0.00176 -0.00290 0.00121
Br8 -0.00135 0.00066 -0.00049
Br9 -0.00021 -0.00055 0.00287
Br10 -0.00138 0.00037 0.00083
Br11 -0.00142 -0.00004 0.00053
Br12 -0.01106 -0.00084 0.00571
Br13 -0.01173 0.00500 -0.00563
Br14 0.00156 -0.00088 -0.00101
Br15 0.00092 0.00030 0.00010
Br16 0.00195 -0.00008 -0.00067
Br17 0.00105 -0.00016 0.00049
Br18 0.08346 -0.00526 0.02244
Br19 -0.00172 0.00088 -0.00100
Br20 0.00032 -0.00071 -0.00211
Br21 -0.00101 0.00087 0.00040
Br22 -0.00152 0.00168 -0.00037
Br23 -0.00183 -0.00065 0.00149
Br24 -0.00113 0.00142 -0.00011
Br25 0.00169 -0.00004 -0.00147
Br26 0.00082 -0.00022 -0.00007
Br27 0.00139 0.00029 -0.00028
Br28 0.00137 -0.00049 -0.00027
Br29 0.00185 -0.00252 0.00162
Br30 -0.00164 0.00055 -0.00089
Br31 0.00043 -0.00020 -0.00070
Br32 -0.00106 0.00020 0.00074
Br33 -0.00107 -0.00035 0.00053
Br34 -0.00192 0.00025 0.00125
Br35 -0.00079 -0.00066 -0.00027
Br36 0.00166 -0.00116 -0.00143
Br37 0.00053 -0.00054 -0.00002
Br38 0.00063 -0.00091 0.00034
Br39 0.00157 -0.00104 -0.00015
Br40 0.00107 -0.00115 0.00044
Br41 -0.00160 -0.00012 -0.00086
Br42 -0.00035 -0.00022 0.00023
Br43 -0.00073 0.00044 0.00022
Br44 -0.00146 0.00049 -0.00050
Gd1 -0.00328 0.00036 0.00040
Gd2 0.00003 -0.00043 0.00080
Gd3 0.00043 -0.00115 0.00036
Gd4 -0.00093 0.00229 -0.00199
Ho1 0.00129 -0.00085 0.00104
Ho2 0.00015 -0.00113 0.00255
Ho3 -0.00014 0.00017 -0.00115
Ho4 0.00053 0.00046 0.00199
Sc1 -0.03410 -0.01438 -0.01310
Sc2 -0.01701 0.01910 -0.00986
Sc3 0.00090 0.00020 0.00259
Sc4 -0.00041 0.00239 -0.00211
Sn1 -0.00049 -0.00108 -0.00246
Sn2 -0.00013 -0.00023 0.00131
Sn3 -0.00076 0.00136 -0.00167
Sn4 0.00032 0.00166 0.00114

Br18 moved by -0.00184 0.01489 0.00001
Br1 -0.00746 0.00484 0.00760
Br2 0.00014 0.00633 0.00156
Br3 0.00209 -0.00012 -0.00196
Br4 0.00063 -0.00034 0.00003
Br5 0.00186 0.00054 0.00229
Br6 0.00118 -0.00052 -0.00045
Br7 0.00308 0.00559 0.00103
Br8 -0.00127 0.00119 -0.00007
Br9 0.00166 0.00140 -0.00773
Br10 -0.00125 -0.00003 0.00130
Br11 -0.00148 -0.00057 0.00050
Br12 0.00101 0.00011 -0.00350
Br13 -0.00654 -0.00461 -0.00266
Br14 0.00147 -0.00079 -0.00031
Br15 0.00084 -0.00118 0.00032
Br16 0.00215 0.00040 -0.00320
Br17 0.00104 -0.00013 -0.00027
Br18 0.01488 -0.06963 0.00850
Br19 -0.00200 -0.00037 -0.00094
Br20 -0.00063 0.00182 0.00785
Br21 -0.00128 0.00056 -0.00010
Br22 -0.00162 0.00151 -0.00036
Br23 -0.00178 0.00035 0.00043
Br24 -0.00140 0.00851 -0.00124
Br25 0.00167 0.00023 -0.00115
Br26 0.00110 0.00036 0.00032
Br27 0.00157 0.00116 -0.00044
Br28 0.00143 -0.00014 -0.00019
Br29 0.00433 0.00639 0.00122
Br30 -0.00145 0.00079 -0.00138
Br31 0.00000 0.00042 0.00038
Br32 -0.00092 0.00071 0.00050
Br33 -0.00106 0.00020 0.00061
Br34 -0.00187 0.00114 0.00227
Br35 -0.00020 0.00261 -0.00048
Br36 0.00172 -0.00108 -0.00157
Br37 0.00054 0.00036 -0.00013
Br38 0.00055 0.00004 0.00052
Br39 0.00150 -0.00084 0.00079
Br40 0.00158 0.00158 0.00033
Br41 -0.00142 0.00061 -0.00085
Br42 0.00005 0.00013 -0.00070
Br43 -0.00066 0.00099 0.00054
Br44 -0.00136 0.00071 -0.00050
Gd1 -0.00011 0.00658 -0.00012
Gd2 0.00020 0.00007 0.00051
Gd3 0.00016 -0.00168 0.00026
Gd4 -0.00235 -0.00603 -0.00202
Ho1 -0.00026 0.00181 0.00487
Ho2 0.00166 -0.00072 -0.00157
Ho3 -0.00044 -0.00244 -0.00118
Ho4 0.00001 -0.00072 0.00314
Sc1 0.00264 0.01090 -0.00157
Sc2 -0.01282 0.02887 -0.00942
Sc3 0.00090 -0.00169 0.00156
Sc4 -0.00133 -0.00489 -0.00173
Sn1 -0.00037 -0.00238 -0.00037
Sn2 0.00019 0.00077 0.00176
Sn3 -0.00074 -0.00027 -0.00355
Sn4 0.00020 0.00060 0.00073

Br18 moved by 0.00184 -0.01489 -0.00001
Br1 0.00441 -0.00554 -0.00714
Br2 -0.00250 -0.00607 -0.00194
Br3 0.00187 0.00029 -0.00074
Br4 0.00083 -0.00040 0.00062
Br5 0.00026 0.00012 -0.00294
Br6 0.00128 0.00023 -0.00013
Br7 -0.00069 -0.00592 0.00049
Br8 -0.00136 0.00027 -0.00073
Br9 -0.00221 -0.00081 0.00879
Br10 -0.00159 0.00081 0.00056
Br11 -0.00140 0.00033 0.00059
Br12 -0.00397 0.00180 0.00493
Br13 0.00506 0.00574 0.00241
Br14 0.00161 -0.00091 -0.00120
Br15 0.00106 0.00123 0.00018
Br16 0.00047 -0.00241 0.00357
Br17 0.00082 -0.00030 0.00108
Br18 -0.01492 0.07170 -0.00891
Br19 -0.00150 0.00160 -0.00098
Br20 -0.00039 -0.00181 -0.00684
Br21 -0.00101 0.00101 0.00074
Br22 -0.00150 0.00172 -0.00034
Br23 -0.00197 -0.00127 0.00183
Br24 0.00031 -0.00768 0.00127
Br25 0.00171 -0.00024 -0.00146
Br26 0.00075 -0.00053 -0.00017
Br27 0.00123 -0.00030 -0.00022
Br28 0.00135 -0.00077 -0.00033
Br29 -0.00148 -0.00722 0.00111
Br30 -0.00164 0.00052 -0.00061
Br31 0.00071 -0.00062 -0.00139
Br32 -0.00118 -0.00032 0.00092
Br33 -0.00113 -0.00064 0.00053
Br34 -0.00208 -0.00027 0.00017
Br35 -0.00140 -0.00274 -0.00027
Br36 0.00163 -0.00118 -0.00106
Br37 0.00059 -0.00121 0.00014
Br38 0.00077 -0.00158 0.00016
Br39 0.00143 -0.00085 -0.00054
Br40 0.00075 -0.00299 0.00041
Br41 -0.00167 -0.00063 -0.00079
Br42 -0.00065 -0.00045 0.00097
Br43 -0.00076 0.00028 0.00011
Br44 -0.00153 0.00041 -0.00048
Gd1 0.00024 -0.00526 -0.00202
Gd2 0.00001 -0.00088 0.00060
Gd3 0.00058 -0.00067 0.00012
Gd4 0.00076 0.00707 -0.00151
Ho1 0.00157 -0.00237 -0.00128
Ho2 -0.00102 -0.00135 0.00485
Ho3 0.00007 0.00204 -0.00075
Ho4 0.00069 0.00129 0.00066
Sc1 -0.00153 -0.00947 -0.00119
Sc2 0.01358 -0.03358 0.00792
Sc3 0.00078 0.00148 0.00295
Sc4 0.00204 0.00705 -0.00120
Sn1 0.00104 0.00032 -0.00339
Sn2 -0.00016 -0.00079 0.00072
Sn3 0.00056 0.00056 -0.00004
Sn4 0.00041 0.00216 0.00121

Br18 moved by -0.00210 -0.00109 0.01481
Br1 -0.00470 0.00518 0.00018
Br2 -0.00139 0.00134 0.00061
Br3 0.00187 0.00000 -0.00037
Br4 0.00068 -0.00064 0.00053
Br5 0.00347 0.00418 0.00432
Br6 0.00129 -0.00009 0.00048
Br7 0.00062 -0.00088 0.00019
Br8 -0.00124 0.00105 -0.00009
Br9 -0.00112 -0.00407 0.00888
Br10 -0.00143 0.00090 0.00126
Br11 -0.00148 -0.00002 0.00073
Br12 -0.00766 -0.00193 0.00227
Br13 0.00398 -0.00045 0.00064
Br14 0.00152 -0.00075 -0.00001
Br15 0.00085 0.00026 0.00040
Br16 0.00092 -0.00459 0.00412
Br17 0.00078 -0.00036 0.00097
Br18 -0.01015 0.01027 -0.03310
Br19 -0.00165 0.00075 -0.00066
Br20 0.00109 0.00321 0.00597
Br21 -0.00135 0.00043 0.00089
Br22 -0.00164 0.00150 -0.00019
Br23 -0.00184 -0.00058 0.00078
Br24 -0.00042 -0.00172 0.00072
Br25 0.00166 -0.00001 -0.00091
Br26 0.00093 0.00015 0.00017
Br27 0.00142 0.00010 -0.00039
Br28 0.00138 -0.00050 -0.00009
Br29 0.00077 -0.00114 0.00058
Br30 -0.00166 0.00023 -0.00050
Br31 0.00046 -0.00011 -0.00078
Br32 -0.00114 -0.00003 0.00093
Br33 -0.00115 -0.00016 0.00070
Br34 -0.00194 0.00032 0.00059
Br35 -0.00093 -0.00040 -0.00051
Br36 0.00166 -0.00111 -0.00077
Br37 0.00056 -0.00057 0.00008
Br38 0.00067 -0.00054 0.00029
Br39 0.00137 -0.00065 0.00054
Br40 0.00105 -0.00097 0.00019
Br41 -0.00151 -0.00011 -0.00070
Br42 -0.00027 -0.00030 -0.00001
Br43 -0.00073 0.00075 0.00057
Br44 -0.00150 0.00060 -0.00032
Gd1 0.00204 -0.00072 -0.00844
Gd2 0.00008 -0.00052 -0.00072
Gd3 0.00037 -0.00100 -0.00067
Gd4 -0.00061 0.00099 -0.00077
Ho1 0.00174 -0.00068 -0.00121
Ho2 0.00100 -0.00175 -0.00030
Ho3 -0.00001 -0.00002 -0.00075
Ho4 0.00056 0.00094 0.00126
Sc1 0.00524 0.00187 0.00669
Sc2 0.00430 -0.00982 0.00795
Sc3 0.00083 -0.00027 0.00194
Sc4 0.00080 0.00207 -0.00040
Sn1 0.00107 0.00051 -0.00235
Sn2 0.00007 0.00004 0.00007
Sn3 0.00004 -0.00143 -0.00185
Sn4 0.00034 0.00124 0.00041

Br18 moved by 0.00210 0.00109 -0.01481
Br1 0.00153 -0.00583 0.00046
Br2 -0.00092 -0.00115 -0.00103
Br3 0.00209 0.00017 -0.00235
Br4 0.00078 -0.00010 0.00012
Br5 -0.00142 -0.00368 -0.00509
Br6 0.00117 -0.00020 -0.00109
Br7 0.00183 0.00070 0.00134
Br8 -0.00138 0.00041 -0.00071
Br9 0.00058 0.00451 -0.00771
Br10 -0.00140 -0.00014 0.00059
Br11 -0.00141 -0.00023 0.00035
Br12 0.00487 0.00394 -0.00085
Br13 -0.00548 0.00150 -0.00092
Br14 0.00156 -0.00095 -0.00150
Br15 0.00105 -0.00021 0.00009
Br16 0.00170 0.00271 -0.00384
Br17 0.00109 -0.00007 -0.00017
Br18 0.01185 -0.01053 0.03397
Br19 -0.00185 0.00048 -0.00127
Br20 -0.00207 -0.00311 -0.00487
Br21 -0.00094 0.00117 -0.00027
Br22 -0.00148 0.00173 -0.00051
Br23 -0.00191 -0.00033 0.00150
Br24 -0.00070 0.00272 -0.00069
Br25 0.00172 0.00001 -0.00172
Br26 0.00092 -0.00032 -0.00002
Br27 0.00138 0.00078 -0.00027
Br28 0.00140 -0.00040 -0.00043
Br29 0.00200 0.00012 0.00176
Br30 -0.00143 0.00108 -0.00149
Br31 0.00025 -0.00009 -0.00024
Br32 -0.00096 0.00043 0.00049
Br33 -0.00103 -0.00028 0.00043
Br34 -0.00202 0.00055 0.00188
Br35 -0.00068 0.00028 -0.00024
Br36 0.00170 -0.00116 -0.00187
Br37 0.00056 -0.00028 -0.00008
Br38 0.00065 -0.00100 0.00040
Br39 0.00157 -0.00105 -0.00029
Br40 0.00128 -0.00043 0.00055
Br41 -0.00158 0.00010 -0.00094
Br42 -0.00033 -0.00002 0.00026
Br43 -0.00069 0.00052 0.00008
Br44 -0.00140 0.00051 -0.00065
Gd1 -0.00200 0.00210 0.00651
Gd2 0.00013 -0.00028 0.00184
Gd3 0.00037 -0.00136 0.00107
Gd4 -0.00096 0.00005 -0.00277
Ho1 -0.00043 0.00012 0.00483
Ho2 -0.00036 -0.00031 0.00360
Ho3 -0.00037 -0.00039 -0.00120
Ho4 0.00015 -0.00036 0.00257
Sc1 -0.00461 -0.00059 -0.00983
Sc2 -0.00469 0.00752 -0.01063
Sc3 0.00085 0.00006 0.00258
Sc4 -0.00011 0.00003 -0.00254
Sn1 -0.00043 -0.00263 -0.00141
Sn2 -0.00003 -0.00008 0.00244
Sn3 -0.00024 0.00177 -0.00176
Sn4 0.00027 0.00152 0.00153

Br19 moved by 0.01500 0.00003 -0.00003
Br1 -0.00165 -0.00036 0.00062
Br2 -0.00102 0.00007 -0.00015
Br3 0.00796 0.00087 -0.00386
Br4 0.00665 0.00247 0.00132
Br5 0.00104 0.00024 -0.00028
Br6 0.00099 -0.00045 -0.00037
Br7 0.00127 -0.00003 0.00087
Br8 -0.00174 0.00283 -0.00082
Br9 -0.00108 0.00069 0.00255
Br10 -0.00149 0.00030 0.00101
Br11 -0.00202 -0.00065 0.00098
Br12 -0.00145 0.00094 0.00080
Br13 -0.00076 0.00023 0.00004
Br14 0.00183 -0.00279 -0.00214
Br15 0.01189 -0.00297 0.00373
Br16 0.00129 -0.00108 0.00023
Br17 0.00091 -0.00004 0.00057
Br18 0.00079 -0.00050 0.00040
Br19 -0.08037 0.00303 -0.02859
Br20 -0.00035 0.00047 -0.00118
Br21 -0.00119 0.00072 0.00069
Br22 -0.00187 0.00295 0.00145
Br23 -0.00187 -0.00042 0.00127
Br24 -0.00045 0.00059 0.00016
Br25 0.00159 0.00012 -0.00144
Br26 0.00171 -0.00123 0.00030
Br27 0.00140 0.00055 -0.00029
Br28 0.00141 -0.00029 -0.00021
Br29 0.00147 -0.00041 0.00107
Br30 -0.00189 0.00219 -0.00148
Br31 0.00039 -0.00004 -0.00059
Br32 -0.00111 0.00039 0.00093
Br33 -0.00104 0.00001 0.00058
Br34 -0.00197 0.00050 0.00144
Br35 -0.00077 0.00005 -0.00033
Br36 0.00165 -0.00090 -0.00169
Br37 0.00055 0.00019 -0.00010
Br38 0.00063 -0.00072 0.00038
Br39 0.00147 -0.00086 0.00015
Br40 0.00121 -0.00058 0.00042
Br41 -0.00149 0.00045 -0.00091
Br42 -0.00037 -0.00009 0.00034
Br43 -0.00071 0.00069 0.00030
Br44 -0.00144 0.00059 -0.00056
Gd1 0.00014 0.00094 -0.00134
Gd2 0.00105 -0.00043 0.00147
Gd3 0.00110 -0.00229 0.00028
Gd4 -0.00092 0.00035 -0.00193
Ho1 0.03837 0.01873 0.01696
Ho2 0.01535 -0.02313 0.01154
Ho3 -0.00023 -0.00046 -0.00119
Ho4 0.00057 -0.00143 0.00226
Sc1 -0.00014 0.00120 -0.00096
Sc2 0.00005 -0.00094 -0.00229
Sc3 0.00158 -0.00140 0.00288
Sc4 0.00029 0.00075 -0.00186
Sn1 0.00038 -0.00111 -0.00219
Sn2 0.00213 0.00028 -0.00038
Sn3 -0.00008 0.00021 -0.00197
Sn4 0.00033 0.00103 0.00113

Br19 moved by -0.01500 -0.00003 0.00003
Br1 -0.00155 -0.00023 -0.00001
Br2 -0.00124 0.00015 -0.00027
Br3 -0.00397 -0.00080 0.00127
Br4 -0.00523 -0.00329 -0.00069
Br5 0.00109 0.00037 -0.00036
Br6 0.00148 0.00016 -0.00022
Br7 0.00117 -0.00016 0.00065
Br8 -0.00090 -0.00135 0.00001
Br9 0.00056 -0.00009 -0.00158
Br10 -0.00134 0.00047 0.00084
Br11 -0.00086 0.00042 0.00009
Br12 -0.00144 0.00102 0.00060
Br13 -0.00074 0.00083 -0.00030
Br14 0.00125 0.00109 0.00062
Br15 -0.01002 0.00316 -0.00340
Br16 0.00132 -0.00093 0.00017
Br17 0.00095 -0.00039 0.00023
Br18 0.00086 0.00002 0.00024
Br19 0.07859 -0.00063 0.02779
Br20 -0.00070 -0.00046 0.00224
Br21 -0.00111 0.00087 -0.00007
Br22 -0.00127 0.00030 -0.00214
Br23 -0.00188 -0.00049 0.00099
Br24 -0.00066 0.00038 -0.00014
Br25 0.00179 -0.00012 -0.00117
Br26 0.00014 0.00098 -0.00013
Br27 0.00140 0.00033 -0.00037
Br28 0.00137 -0.00062 -0.00031
Br29 0.00128 -0.00060 0.00125
Br30 -0.00119 -0.00089 -0.00050
Br31 0.00032 -0.00016 -0.00042
Br32 -0.00100 0.00001 0.00049
Br33 -0.00115 -0.00046 0.00055
Br34 -0.00199 0.00037 0.00102
Br35 -0.00084 -0.00017 -0.00042
Br36 0.00171 -0.00137 -0.00094
Br37 0.00057 -0.00105 0.00011
Br38 0.00069 -0.00082 0.00031
Br39 0.00146 -0.00084 0.00010
Br40 0.00112 -0.00081 0.00031
Br41 -0.00160 -0.00047 -0.00073
Br42 -0.00021 -0.00023 -0.00009
Br43 -0.00071 0.00058 0.00036
Br44 -0.00146 0.00052 -0.00042
Gd1 -0.00007 0.00043 -0.00067
Gd2 -0.00084 -0.00036 -0.00038
Gd3 -0.00034 -0.00005 0.00012
Gd4 -0.00064 0.00067 -0.00159
Ho1 -0.03891 -0.02083 -0.01431
Ho2 -0.01456 0.02148 -0.00845
Ho3 -0.00014 0.00006 -0.00075
Ho4 0.00012 0.00205 0.00155
Sc1 0.00087 0.00008 -0.00199
Sc2 -0.00049 -0.00120 -0.00021
Sc3 0.00013 0.00120 0.00164
Sc4 0.00040 0.00137 -0.00107
Sn1 0.00028 -0.00098 -0.00156
Sn2 -0.00209 -0.00034 0.00293
Sn3 -0.00011 0.00011 -0.00163
Sn4 0.00029 0.00173 0.00080

Br19 moved by -0.00184 0.01489 0.00001
Br1 -0.00171 -0.00046 0.00070
Br2 -0.00124 0.00004 -0.00049
Br3 0.00276 0.00082 -0.00509
Br4 0.00296 0.00626 0.00194
Br5 0.00103 0.00028 -0.00036
Br6 0.00102 -0.00051 -0.00077
Br7 0.00128 0.00038 0.00110
Br8 0.00006 0.00527 -0.00015
Br9 -0.00092 0.00138 0.00636
Br10 -0.00127 0.00040 0.00044
Br11 -0.00056 0.00078 -0.00267
Br12 -0.00143 0.00061 0.00011
Br13 -0.00091 -0.00075 -0.00008
Br14 -0.00084 0.00313 0.00480
Br15 -0.00323 -0.00466 -0.00178
Br16 0.00127 -0.00139 0.00015
Br17 0.00099 -0.00089 0.00077
Br18 0.00057 -0.00123 0.00034
Br19 0.01092 -0.07658 0.01317
Br20 0.00126 0.00017 -0.00596
Br21 -0.00120 0.00055 0.00006
Br22 -0.00138 0.00131 0.00132
Br23 -0.00182 -0.00028 0.00084
Br24 -0.00038 0.00086 0.00024
Br25 0.00176 0.00064 -0.00062
Br26 -0.00015 0.00961 -0.00159
Br27 0.00146 0.00049 -0.00034
Br28 0.00150 -0.00005 -0.00003
Br29 0.00147 -0.00039 0.00076
Br30 0.00074 0.00560 -0.00090
Br31 0.00071 0.00015 -0.00142
Br32 -0.00106 0.00029 0.00105
Br33 -0.00129 0.00068 0.00086
Br34 -0.00196 0.00072 0.00140
Br35 -0.00088 0.00084 -0.00058
Br36 0.00188 -0.00056 -0.00179
Br37 0.00119 0.00235 -0.00014
Br38 0.00072 -0.00040 0.00038
Br39 0.00156 -0.00030 -0.00006
Br40 0.00129 -0.00007 0.00035
Br41 -0.00102 0.00232 -0.00088
Br42 -0.00074 0.00037 0.00114
Br43 -0.00066 0.00088 0.00042
Br44 -0.00121 0.00145 -0.00067
Gd1 0.00014 0.00142 -0.00047
Gd2 -0.00048 -0.00217 0.00274
Gd3 -0.00074 -0.00201 -0.00245
Gd4 -0.00109 -0.00042 -0.00041
Ho1 0.00847 0.01136 0.00415
Ho2 -0.01794 0.04054 -0.01276
Ho3 -0.00022 -0.00089 -0.00117
Ho4 -0.00097 -0.00631 0.00193
Sc1 -0.00055 0.00291 0.00152
Sc2 0.00125 -0.00055 -0.00426
Sc3 -0.00109 -0.00605 0.00174
Sc4 0.00044 -0.00065 -0.00217
Sn1 0.00034 -0.00058 -0.00195
Sn2 0.00024 0.00449 0.00218
Sn3 -0.00026 -0.00032 -0.00170
Sn4 -0.00010 -0.00087 0.00075

Br19 moved by 0.00184 -0.01489 -0.00001
Br1 -0.00149 -0.00013 -0.00009
Br2 -0.00103 0.00016 0.00008
Br3 0.00125 -0.00061 0.00236
Br4 -0.00142 -0.00704 -0.00130
Br5 0.00110 0.00034 -0.00029
Br6 0.00145 0.00023 0.00017
Br7 0.00115 -0.00057 0.00043
Br8 -0.00266 -0.00373 -0.00065
Br9 0.00038 -0.00078 -0.00539
Br10 -0.00157 0.00037 0.00141
Br11 -0.00232 -0.00105 0.00380
Br12 -0.00146 0.00135 0.00129
Br13 -0.00059 0.00180 -0.00018
Br14 0.00385 -0.00476 -0.00622
Br15 0.00512 0.00464 0.00229
Br16 0.00134 -0.00063 0.00025
Br17 0.00088 0.00045 0.00004
Br18 0.00108 0.00075 0.00030
Br19 -0.01258 0.07495 -0.01375
Br20 -0.00228 -0.00016 0.00691
Br21 -0.00109 0.00104 0.00055
Br22 -0.00174 0.00190 -0.00203
Br23 -0.00193 -0.00063 0.00141
Br24 -0.00073 0.00011 -0.00022
Br25 0.00162 -0.00064 -0.00198
Br26 0.00199 -0.00963 0.00172
Br27 0.00135 0.00039 -0.00032
Br28 0.00128 -0.00085 -0.00049
Br29 0.00129 -0.00062 0.00156
Br30 -0.00389 -0.00439 -0.00110
Br31 0.00000 -0.00035 0.00039
Br32 -0.00104 0.00010 0.00037
Br33 -0.00090 -0.00112 0.00027
Br34 -0.00199 0.00015 0.00105
Br35 -0.00072 -0.00095 -0.00018
Br36 0.00147 -0.00169 -0.00083
Br37 -0.00006 -0.00318 0.00014
Br38 0.00060 -0.00113 0.00031
Br39 0.00138 -0.00139 0.00032
Br40 0.00104 -0.00132 0.00039
Br41 -0.00207 -0.00232 -0.00075
Br42 0.00014 -0.00069 -0.00089
Br43 -0.00075 0.00039 0.00024
Br44 -0.00168 -0.00033 -0.00031
Gd1 -0.00007 -0.00006 -0.00152
Gd2 0.00070 0.00133 -0.00162
Gd3 0.00147 -0.00032 0.00281
Gd4 -0.00047 0.00143 -0.00309
Ho1 -0.00763 -0.01203 -0.00074
Ho2 0.01723 -0.03971 0.01480
Ho3 -0.00015 0.00049 -0.00077
Ho4 0.00169 0.00686 0.00189
Sc1 0.00127 -0.00160 -0.00444
Sc2 -0.00168 -0.00159 0.00175
Sc3 0.00274 0.00579 0.00276
Sc4 0.00024 0.00275 -0.00076
Sn1 0.00032 -0.00151 -0.00179
Sn2 -0.00022 -0.00449 0.00039
Sn3 0.00006 0.00064 -0.00190
Sn4 0.00071 0.00361 0.00118

Br19 moved by -0.00210 -0.00109 0.01481
Br1 -0.00168 -0.00030 0.00103
Br2 -0.00120 -0.00012 -0.00004
Br3 0.00020 -0.00213 0.00007
Br4 0.00077 0.00072 0.00116
Br5 0.00102 0.00027 -0.00013
Br6 0.00100 -0.00051 0.00038
Br7 0.00132 0.00024 0.00107
Br8 -0.00178 0.00012 -0.00091
Br9 0.00053 0.00224 0.00408
Br10 -0.00156 0.00025 0.00150
Br11 -0.00215 -0.00292 0.00416
Br12 -0.00154 0.00110 0.00168
Br13 -0.00085 0.00075 0.00001
Br14 0.00054 0.00177 -0.00073
Br15 0.00302 -0.00079 0.00052
Br16 0.00126 -0.00100 0.00039
Br17 0.00095 0.00030 0.00109
Br18 0.00089 -0.00011 0.00062
Br19 -0.01873 0.01571 -0.03171
Br20 -0.00135 -0.00237 0.00613
Br21 -0.00109 0.00071 0.00138
Br22 -0.00085 0.00374 0.00203
Br23 -0.00189 -0.00052 0.00163
Br24 -0.00054 0.00073 0.00009
Br25 0.00184 0.00011 -0.00200
Br26 0.00111 -0.00271 0.00092
Br27 0.00137 0.00057 -0.00017
Br28 0.00136 -0.00034 -0.00010
Br29 0.00128 -0.00095 0.00167
Br30 -0.00205 0.00027 -0.00151
Br31 0.00039 -0.00021 -0.00064
Br32 -0.00111 0.00037 0.00110
Br33 -0.00109 -0.00008 0.00051
Br34 -0.00199 0.00047 0.00165
Br35 -0.00080 -0.00021 -0.00027
Br36 0.00165 -0.00147 -0.00185
Br37 0.00043 -0.00076 -0.00013
Br38 0.00058 -0.00081 0.00044
Br39 0.00141 -0.00108 0.00052
Br40 0.00120 -0.00078 0.00047
Br41 -0.00168 -0.00027 -0.00100
Br42 -0.00019 -0.00018 -0.00018
Br43 -0.00073 0.00064 0.00050
Br44 -0.00146 0.00020 -0.00052
Gd1 0.00002 0.00081 -0.00250
Gd2 0.00075 0.00141 -0.00009
Gd3 0.00035 -0.00258 0.00029
Gd4 -0.00059 0.00115 -0.00237
Ho1 0.00921 0.00329 0.00956
Ho2 0.00771 -0.01544 0.01131
Ho3 -0.00024 -0.00028 -0.00160
Ho4 0.00059 0.00070 0.00301
Sc1 0.00143 0.00011 -0.00432
Sc2 0.00048 -0.00167 -0.00310
Sc3 0.00137 0.00088 0.00341
Sc4 0.00029 0.00085 -0.00176
Sn1 0.00035 -0.00122 -0.00296
Sn2 0.00008 -0.00059 -0.00225
Sn3 -0.00003 0.00034 -0.00255
Sn4 0.00042 0.00158 0.00098

Br19 moved by 0.00210 0.00109 -0.01481
Br1 -0.00152 -0.00029 -0.00041
Br2 -0.00106 0.00033 -0.00038
Br3 0.00373 0.00228 -0.00278
Br4 0.00074 -0.00143 -0.00051
Br5 0.00111 0.00034 -0.00052
Br6 0.00145 0.00020 -0.00096
Br7 0.00111 -0.00043 0.00045
Br8 -0.00085 0.00132 0.00010
Br9 -0.00110 -0.00170 -0.00317
Br10 -0.00128 0.00052 0.00035
Br11 -0.00074 0.00256 -0.00296
Br12 -0.00135 0.00086 -0.00027
Br13 -0.00065 0.00029 -0.00026
Br14 0.00253 -0.00346 -0.00078
Br15 -0.00108 0.00084 0.00000
Br16 0.00136 -0.00101 0.00001
Br17 0.00091 -0.00071 -0.00027
Br18 0.00077 -0.00038 0.00002
Br19 0.01517 -0.01471 0.02932
Br20 0.00032 0.00247 -0.00526
Br21 -0.00120 0.00087 -0.00072
Br22 -0.00225 -0.00045 -0.00267
Br23 -0.00186 -0.00039 0.00064
Br24 -0.00057 0.00023 -0.00007
Br25 0.00155 -0.00012 -0.00062
Br26 0.00075 0.00249 -0.00077
Br27 0.00143 0.00031 -0.00049
Br28 0.00142 -0.00057 -0.00042
Br29 0.00148 -0.00005 0.00065
Br30 -0.00104 0.00106 -0.00049
Br31 0.00032 0.00001 -0.00036
Br32 -0.00099 0.00004 0.00032
Br33 -0.00109 -0.00036 0.00061
Br34 -0.00197 0.00040 0.00082
Br35 -0.00081 0.00009 -0.00048
Br36 0.00170 -0.00079 -0.00079
Br37 0.00069 -0.00008 0.00013
Br38 0.00074 -0.00073 0.00025
Br39 0.00152 -0.00062 -0.00026
Br40 0.00113 -0.00061 0.00027
Br41 -0.00140 0.00025 -0.00064
Br42 -0.00041 -0.00014 0.00043
Br43 -0.00069 0.00063 0.00016
Br44 -0.00143 0.00091 -0.00045
Gd1 0.00006 0.00057 0.00047
Gd2 -0.00052 -0.00219 0.00121
Gd3 0.00040 0.00021 0.00012
Gd4 -0.00098 -0.00014 -0.00116
Ho1 -0.00780 -0.00381 -0.00571
Ho2 -0.00716 0.01359 -0.00783
Ho3 -0.00013 -0.00014 -0.00035
Ho4 0.00012 -0.00015 0.00082
Sc1 -0.00071 0.00120 0.00138
Sc2 -0.00092 -0.00047 0.00058
Sc3 0.00032 -0.00108 0.00111
Sc4 0.00039 0.00126 -0.00119
Sn1 0.00031 -0.00088 -0.00081
Sn2 -0.00005 0.00056 0.00471
Sn3 -0.00016 -0.00001 -0.00106
Sn4 0.00020 0.00117 0.00096

Br20 moved by 0.01500 0.00003 -0.00003
Br1 -0.00181 -0.00056 -0.00014
Br2 0.00903 0.00380 -0.00286
Br3 0.00192 0.00041 -0.00187
Br4 0.00094 -0.00012 0.00053
Br5 0.00116 -0.00004 -0.00053
Br6 0.00132 -0.00005 -0.00094
Br7 0.00112 -0.00054 0.00086
Br8 -0.00208 0.00001 0.00025
Br9 -0.00078 0.00135 0.00226
Br10 -0.00141 0.00026 0.00043
Br11 -0.00140 0.00006 0.00035
Br12 -0.00006 0.00018 -0.00383
Br13 0.00085 -0.00555 -0.00264
Br14 0.00296 -0.00185 -0.00598
Br15 0.00816 0.00231 -0.00090
Br16 0.00145 -0.00086 -0.00010
Br17 0.00085 -0.00001 -0.00086
Br18 -0.00002 -0.00047 0.00179
Br19 -0.00157 0.00244 -0.00168
Br20 -0.03538 0.00693 0.04179
Br21 -0.00123 0.00098 -0.00094
Br22 -0.00143 0.00178 -0.00066
Br23 -0.00197 -0.00012 0.00064
Br24 -0.00065 0.00004 0.00016
Br25 0.00155 -0.00025 -0.00175
Br26 0.00177 -0.00444 -0.00166
Br27 0.00145 0.00066 -0.00053
Br28 0.00140 -0.00057 -0.00075
Br29 0.00122 0.00145 0.00033
Br30 -0.00152 0.00095 -0.00094
Br31 -0.00018 0.00065 0.00122
Br32 -0.00096 0.00032 0.00006
Br33 -0.00101 -0.00056 0.00035
Br34 -0.00198 0.00043 0.00113
Br35 -0.00061 0.00015 -0.00019
Br36 0.00166 -0.00114 -0.00144
Br37 0.00048 -0.00089 0.00016
Br38 0.00065 -0.00084 0.00026
Br39 0.00150 -0.00092 -0.00043
Br40 0.00118 -0.00041 0.00043
Br41 -0.00165 -0.00044 -0.00074
Br42 -0.00060 -0.00009 0.00090
Br43 -0.00068 0.00057 -0.00022
Br44 -0.00145 0.00049 -0.00058
Gd1 0.00072 0.00130 0.00090
Gd2 0.00006 -0.00066 0.00145
Gd3 0.00106 -0.00058 0.00217
Gd4 -0.00064 -0.00225 -0.00294
Ho1 0.00056 -0.00285 0.00092
Ho2 0.00528 -0.00325 -0.01263
Ho3 -0.00023 -0.00049 -0.00011
Ho4 0.00046 0.00060 0.00132
Sc1 0.00521 -0.00149 -0.01315
Sc2 0.00168 0.00103 -0.00198
Sc3 0.00239 0.00193 0.00173
Sc4 0.00044 0.00138 -0.00207
Sn1 0.00037 -0.00188 -0.00012
Sn2 0.00006 -0.00084 0.00302
Sn3 -0.00001 0.00069 -0.00101
Sn4 0.00036 0.00189 0.00177

Br20 moved by -0.01500 -0.00003 0.00003
Br1 -0.00139 -0.00003 0.00075
Br2 -0.01121 -0.00347 0.00225
Br3 0.00205 -0.00023 -0.00083
Br4 0.00052 -0.00062 0.00012
Br5 0.00097 0.00065 -0.00011
Br6 0.00114 -0.00024 0.00035
Br7 0.00132 0.00035 0.00066
Br8 -0.00054 0.00143 -0.00106
Br9 0.00025 -0.00076 -0.00130
Br10 -0.00142 0.00051 0.00142
Br11 -0.00149 -0.00031 0.00074
Br12 -0.00282 0.00177 0.00522
Br13 -0.00234 0.00652 0.00234
Br14 0.00010 0.00015 0.00449
Br15 -0.00627 -0.00235 0.00155
Br16 0.00116 -0.00115 0.00050
Br17 0.00101 -0.00042 0.00166
Br18 0.00168 0.00000 -0.00114
Br19 -0.00192 -0.00120 -0.00026
Br20 0.03426 -0.00690 -0.04075
Br21 -0.00106 0.00060 0.00157
Br22 -0.00170 0.00145 -0.00005
Br23 -0.00178 -0.00078 0.00162
Br24 -0.00047 0.00093 -0.00015
Br25 0.00183 0.00024 -0.00087
Br26 0.00008 0.00432 0.00185
Br27 0.00135 0.00022 -0.00013
Br28 0.00138 -0.00034 0.00023
Br29 0.00152 -0.00247 0.00203
Br30 -0.00157 0.00036 -0.00105
Br31 0.00089 -0.00085 -0.00223
Br32 -0.00114 0.00008 0.00136
Br33 -0.00118 0.00011 0.00078
Br34 -0.00197 0.00045 0.00133
Br35 -0.00100 -0.00026 -0.00056
Br36 0.00169 -0.00112 -0.00118
Br37 0.00065 0.00005 -0.00016
Br38 0.00067 -0.00070 0.00043
Br39 0.00144 -0.00077 0.00068
Br40 0.00115 -0.00099 0.00030
Br41 -0.00144 0.00042 -0.00090
Br42 0.00001 -0.00023 -0.00065
Br43 -0.00074 0.00070 0.00087
Br44 -0.00144 0.00062 -0.00039
Gd1 -0.00064 0.00007 -0.00291
Gd2 0.00015 -0.00015 -0.00034
Gd3 -0.00033 -0.00177 -0.00178
Gd4 -0.00091 0.00324 -0.00059
Ho1 0.00073 0.00231 0.00269
Ho2 -0.00461 0.00125 0.01633
Ho3 -0.00013 0.00008 -0.00184
Ho4 0.00024 -0.00002 0.00250
Sc1 -0.00451 0.00273 0.00981
Sc2 -0.00210 -0.00316 -0.00052
Sc3 -0.00073 -0.00213 0.00278
Sc4 0.00025 0.00073 -0.00087
Sn1 0.00029 -0.00022 -0.00364
Sn2 -0.00002 0.00081 -0.00052
Sn3 -0.00018 -0.00037 -0.00259
Sn4 0.00025 0.00086 0.00017

Br20 moved by -0.00184 0.01489 0.00001
Br1 -0.00155 -0.00003 0.00099
Br2 -0.00200 -0.00118 -0.00155
Br3 0.00207 0.00006 -0.00144
Br4 0.00070 -0.00016 0.00017
Br5 0.00101 0.00066 -0.00004
Br6 0.00118 -0.00021 0.00001
Br7 0.00134 0.00060 0.00077
Br8 -0.00087 0.00213 0.00158
Br9 0.00064 0.00230 -0.00019
Br10 -0.00139 0.00048 0.00122
Br11 -0.00140 -0.00023 0.00054
Br12 -0.00197 0.00160 0.00290
Br13 -0.00377 0.00631 0.00350
Br14 0.00100 -0.00017 0.00174
Br15 -0.00023 -0.00090 -0.00085
Br16 0.00122 -0.00139 0.00035
Br17 0.00094 -0.00043 0.00091
Br18 0.00164 0.00169 0.00354
Br19 -0.00132 0.00061 -0.00321
Br20 0.01063 -0.02022 -0.01879
Br21 -0.00114 0.00055 0.00086
Br22 -0.00165 0.00128 -0.00019
Br23 -0.00177 -0.00046 0.00102
Br24 -0.00045 0.00118 -0.00006
Br25 0.00170 0.00021 -0.00066
Br26 -0.00078 0.00384 0.00269
Br27 0.00145 0.00035 -0.00034
Br28 0.00142 -0.00035 0.00001
Br29 0.00207 0.00029 -0.00305
Br30 -0.00150 0.00084 -0.00109
Br31 0.00119 0.00168 -0.00118
Br32 -0.00109 0.00015 0.00098
Br33 -0.00115 0.00010 0.00081
Br34 -0.00195 0.00059 0.00133
Br35 -0.00083 0.00025 -0.00053
Br36 0.00171 -0.00099 -0.00122
Br37 0.00063 0.00024 -0.00008
Br38 0.00070 -0.00053 0.00039
Br39 0.00147 -0.00069 0.00050
Br40 0.00124 -0.00046 0.00028
Br41 -0.00141 0.00062 -0.00079
Br42 -0.00012 -0.00001 -0.00028
Br43 -0.00071 0.00079 0.00069
Br44 -0.00142 0.00078 -0.00043
Gd1 -0.00014 0.00079 -0.00247
Gd2 0.00010 -0.00061 0.00021
Gd3 0.00012 -0.00114 -0.00114
Gd4 -0.00122 0.00098 -0.00067
Ho1 0.00028 0.00028 0.00289
Ho2 -0.00227 0.00056 0.00874
Ho3 -0.00020 -0.00045 -0.00129
Ho4 0.00017 -0.00090 0.00228
Sc1 -0.00170 0.00351 0.00420
Sc2 -0.00122 -0.00318 -0.00156
Sc3 0.00006 -0.00213 0.00173
Sc4 0.00017 -0.00017 -0.00111
Sn1 0.00032 -0.00023 -0.00229
Sn2 0.00004 0.00078 0.00071
Sn3 -0.00022 -0.00053 -0.00240
Sn4 0.00020 0.00072 0.00038

Br20 moved by 0.00184 -0.01489 -0.00001
Br1 -0.00165 -0.00056 -0.00039
Br2 -0.00029 0.00138 0.00114
Br3 0.00189 0.00012 -0.00127
Br4 0.00076 -0.00058 0.00049
Br5 0.00112 -0.00004 -0.00061
Br6 0.00128 -0.00008 -0.00060
Br7 0.00109 -0.00079 0.00076
Br8 -0.00175 -0.00067 -0.00236
Br9 -0.00121 -0.00180 0.00115
Br10 -0.00144 0.00029 0.00063
Br11 -0.00148 -0.00002 0.00054
Br12 -0.00093 0.00036 -0.00148
Br13 0.00237 -0.00540 -0.00386
Br14 0.00208 -0.00153 -0.00326
Br15 0.00216 0.00095 0.00134
Br16 0.00140 -0.00062 0.00005
Br17 0.00093 0.00000 -0.00011
Br18 0.00001 -0.00218 -0.00294
Br19 -0.00219 0.00062 0.00132
Br20 -0.01170 0.02032 0.01988
Br21 -0.00115 0.00103 -0.00023
Br22 -0.00148 0.00195 -0.00051
Br23 -0.00198 -0.00046 0.00124
Br24 -0.00066 -0.00021 0.00007
Br25 0.00168 -0.00022 -0.00195
Br26 0.00257 -0.00393 -0.00247
Br27 0.00135 0.00052 -0.00032
Br28 0.00136 -0.00055 -0.00053
Br29 0.00069 -0.00128 0.00531
Br30 -0.00159 0.00047 -0.00090
Br31 -0.00046 -0.00179 0.00018
Br32 -0.00101 0.00025 0.00043
Br33 -0.00104 -0.00054 0.00032
Br34 -0.00200 0.00028 0.00113
Br35 -0.00078 -0.00037 -0.00022
Br36 0.00165 -0.00127 -0.00141
Br37 0.00050 -0.00109 0.00008
Br38 0.00062 -0.00100 0.00029
Br39 0.00147 -0.00100 -0.00025
Br40 0.00109 -0.00093 0.00046
Br41 -0.00167 -0.00063 -0.00084
Br42 -0.00048 -0.00031 0.00053
Br43 -0.00071 0.00048 -0.00003
Br44 -0.00148 0.00034 -0.00054
Gd1 0.00022 0.00057 0.00047
Gd2 0.00011 -0.00020 0.00091
Gd3 0.00062 -0.00121 0.00153
Gd4 -0.00034 0.00005 -0.00285
Ho1 0.00101 -0.00084 0.00072
Ho2 0.00299 -0.00276 -0.00562
Ho3 -0.00017 0.00005 -0.00065
Ho4 0.00053 0.00147 0.00154
Sc1 0.00235 -0.00209 -0.00699
Sc2 0.00079 0.00104 -0.00095
Sc3 0.00161 0.00193 0.00278
Sc4 0.00052 0.00229 -0.00183
Sn1 0.00033 -0.00186 -0.00146
Sn2 0.00000 -0.00081 0.00179
Sn3 0.00003 0.00086 -0.00120
Sn4 0.00041 0.00203 0.00155

Br20 moved by -0.00210 -0.00109 0.01481
Br1 -0.00154 0.00067 0.00123
Br2 -0.00769 -0.00559 0.00204
Br3 0.00199 -0.00067 -0.00007
Br4 0.00014 -0.00105 -0.00024
Br5 0.00091 0.00148 0.00055
Br6 0.00096 -0.00043 0.00151
Br7 0.00147 0.00104 0.00048
Br8 0.00054 0.00683 0.00348
Br9 0.00144 -0.00068 -0.00418
Br10 -0.00145 0.00074 0.00229
Br11 -0.00165 -0.00066 0.00116
Br12 -0.00347 0.00286 0.01157
Br13 -0.00289 0.00860 0.00110
Br14 -0.00073 0.00154 0.01206
Br15 -0.00302 -0.00511 0.00226
Br16 0.00089 -0.00146 0.00107
Br17 0.00110 -0.00073 0.00382
Br18 0.00343 0.00721 0.00616
Br19 -0.00348 -0.00633 0.00434
Br20 0.04452 -0.01374 -0.11064
Br21 -0.00099 0.00033 0.00369
Br22 -0.00197 0.00114 0.00051
Br23 -0.00181 -0.00118 0.00225
Br24 -0.00048 0.00168 -0.00041
Br25 0.00170 0.00083 -0.00028
Br26 -0.00040 0.00656 0.00101
Br27 0.00115 -0.00021 0.00034
Br28 0.00134 -0.00014 0.00109
Br29 -0.00067 -0.00966 0.00939
Br30 -0.00158 -0.00020 -0.00115
Br31 0.00209 -0.00066 -0.00499
Br32 -0.00133 -0.00016 0.00251
Br33 -0.00127 0.00084 0.00135
Br34 -0.00195 0.00045 0.00147
Br35 -0.00135 -0.00061 -0.00087
Br36 0.00172 -0.00112 -0.00096
Br37 0.00062 0.00081 -0.00042
Br38 0.00066 -0.00059 0.00058
Br39 0.00136 -0.00063 0.00164
Br40 0.00111 -0.00145 0.00017
Br41 -0.00127 0.00110 -0.00106
Br42 0.00054 -0.00031 -0.00196
Br43 -0.00081 0.00082 0.00182
Br44 -0.00147 0.00073 -0.00023
Gd1 -0.00108 -0.00084 -0.00672
Gd2 0.00031 0.00033 -0.00191
Gd3 -0.00098 -0.00268 -0.00547
Gd4 0.00048 0.00745 0.00227
Ho1 0.00202 0.00670 0.00504
Ho2 -0.01529 0.00374 0.03718
Ho3 0.00008 0.00062 -0.00329
Ho4 0.00009 -0.00037 0.00349
Sc1 -0.00974 0.00389 0.02309
Sc2 -0.00233 -0.00735 0.00185
Sc3 -0.00081 -0.00617 0.00459
Sc4 0.00011 0.00033 0.00014
Sn1 0.00050 0.00094 -0.00692
Sn2 0.00012 0.00198 -0.00372
Sn3 -0.00019 -0.00139 -0.00391
Sn4 0.00026 -0.00007 -0.00119

Br20 moved by 0.00210 0.00109 -0.01481
Br1 -0.00166 -0.00127 -0.00061
Br2 0.00557 0.00585 -0.00241
Br3 0.00197 0.00084 -0.00266
Br4 0.00132 0.00031 0.00088
Br5 0.00122 -0.00088 -0.00120
Br6 0.00150 0.00013 -0.00211
Br7 0.00096 -0.00124 0.00106
Br8 -0.00313 -0.00531 -0.00423
Br9 -0.00196 0.00131 0.00516
Br10 -0.00138 0.00002 -0.00044
Br11 -0.00123 0.00040 -0.00008
Br12 0.00061 -0.00092 -0.01032
Br13 0.00141 -0.00761 -0.00131
Br14 0.00378 -0.00322 -0.01340
Br15 0.00485 0.00513 -0.00179
Br16 0.00173 -0.00056 -0.00067
Br17 0.00077 0.00030 -0.00301
Br18 -0.00184 -0.00782 -0.00563
Br19 -0.00004 0.00744 -0.00615
Br20 -0.04544 0.01368 0.11136
Br21 -0.00131 0.00125 -0.00306
Br22 -0.00115 0.00209 -0.00122
Br23 -0.00194 0.00028 0.00003
Br24 -0.00064 -0.00071 0.00044
Br25 0.00168 -0.00083 -0.00236
Br26 0.00224 -0.00670 -0.00090
Br27 0.00165 0.00110 -0.00100
Br28 0.00143 -0.00076 -0.00161
Br29 0.00345 0.00885 -0.00728
Br30 -0.00151 0.00152 -0.00085
Br31 -0.00139 0.00043 0.00396
Br32 -0.00077 0.00056 -0.00109
Br33 -0.00092 -0.00127 -0.00023
Br34 -0.00200 0.00043 0.00100
Br35 -0.00026 0.00049 0.00012
Br36 0.00163 -0.00114 -0.00168
Br37 0.00050 -0.00166 0.00042
Br38 0.00066 -0.00095 0.00011
Br39 0.00157 -0.00106 -0.00139
Br40 0.00122 0.00005 0.00058
Br41 -0.00182 -0.00111 -0.00059
Br42 -0.00114 -0.00002 0.00222
Br43 -0.00061 0.00045 -0.00117
Br44 -0.00143 0.00039 -0.00075
Gd1 0.00117 0.00223 0.00472
Gd2 -0.00009 -0.00113 0.00304
Gd3 0.00170 0.00030 0.00585
Gd4 -0.00205 -0.00641 -0.00587
Ho1 -0.00072 -0.00728 -0.00136
Ho2 0.01431 -0.00512 -0.03051
Ho3 -0.00046 -0.00103 0.00133
Ho4 0.00062 0.00094 0.00034
Sc1 0.01193 -0.00325 -0.02901
Sc2 0.00190 0.00522 -0.00442
Sc3 0.00249 0.00596 -0.00001
Sc4 0.00058 0.00178 -0.00309
Sn1 0.00015 -0.00306 0.00318
Sn2 -0.00008 -0.00198 0.00622
Sn3 0.00000 0.00172 0.00030
Sn4 0.00035 0.00282 0.00313

Br21 moved by 0.01500 0.00003 -0.00003
Br1 -0.00174 0.00037 -0.00058
Br2 -0.00110 0.00015 -0.00021
Br3 0.00224 0.00055 -0.00077
Br4 0.00073 -0.00030 0.00035
Br5 0.00531 0.00008 0.00102
Br6 0.01466 0.00250 0.00331
Br7 0.00123 0.00000 0.00072
Br8 -0.00142 0.00083 -0.00055
Br9 -0.00023 0.00028 0.00036
Br10 -0.00141 0.00211 0.00154
Br11 -0.00239 -0.00109 -0.00099
Br12 -0.00277 0.00070 0.00184
Br13 -0.00083 0.00028 -0.00009
Br14 0.00147 -0.00154 -0.00041
Br15 0.00094 -0.00005 0.00027
Br16 0.00587 -0.00309 -0.00074
Br17 0.00179 -0.00275 0.00152
Br18 0.00069 -0.00040 0.00008
Br19 -0.00179 0.00056 -0.00092
Br20 -0.00060 0.00001 0.00065
Br21 -0.06451 -0.00242 -0.00003
Br22 -0.00166 0.00409 -0.00399
Br23 -0.00192 -0.00067 0.00108
Br24 -0.00052 0.00061 -0.00006
Br25 0.00166 0.00006 -0.00141
Br26 0.00089 -0.00012 0.00009
Br27 0.00136 0.00051 -0.00018
Br28 0.00130 -0.00027 -0.00019
Br29 0.00136 -0.00044 0.00117
Br30 -0.00163 0.00068 -0.00110
Br31 0.00038 -0.00009 -0.00058
Br32 -0.00136 0.00090 0.00116
Br33 -0.00101 0.00008 0.00057
Br34 -0.00196 0.00050 0.00128
Br35 -0.00080 0.00000 -0.00039
Br36 0.00171 -0.00106 -0.00131
Br37 0.00055 -0.00037 -0.00002
Br38 0.00063 -0.00055 0.00036
Br39 0.00135 -0.00053 0.00029
Br40 0.00119 -0.00064 0.00036
Br41 -0.00154 0.00004 -0.00083
Br42 -0.00027 -0.00015 0.00004
Br43 -0.00070 0.00083 0.00038
Br44 -0.00150 0.00065 -0.00042
Gd1 0.02108 0.01289 -0.01639
Gd2 0.00154 -0.00088 -0.00014
Gd3 0.00135 -0.00240 0.00043
Gd4 -0.00083 0.00041 -0.00169
Ho1 0.00080 -0.00035 0.00162
Ho2 0.00054 -0.00090 0.00155
Ho3 0.00002 -0.00073 -0.00145
Ho4 0.00039 0.00021 0.00201
Sc1 0.00080 0.00069 -0.00196
Sc2 -0.00034 -0.00096 -0.00060
Sc3 0.00089 -0.00025 0.00237
Sc4 0.00030 0.00084 -0.00142
Sn1 0.00623 -0.00756 -0.00675
Sn2 0.01325 -0.00231 0.02070
Sn3 -0.00007 -0.00049 -0.00185
Sn4 0.00037 0.00098 0.00088

Br21 moved by -0.01500 -0.00003 0.00003
Br1 -0.00145 -0.00098 0.00121
Br2 -0.00116 0.00007 -0.00021
Br3 0.00173 -0.00035 -0.00192
Br4 0.00073 -0.00043 0.00031
Br5 -0.00315 0.00049 -0.00165
Br6 -0.01231 -0.00301 -0.00414
Br7 0.00120 -0.00020 0.00080
Br8 -0.00121 0.00063 -0.00025
Br9 -0.00031 0.00031 0.00061
Br10 -0.00141 -0.00133 0.00031
Br11 -0.00050 0.00086 0.00209
Br12 -0.00012 0.00126 -0.00047
Br13 -0.00067 0.00077 -0.00016
Br14 0.00161 -0.00018 -0.00108
Br15 0.00097 0.00009 0.00024
Br16 -0.00324 0.00116 0.00126
Br17 0.00007 0.00236 -0.00074
Br18 0.00097 -0.00009 0.00056
Br19 -0.00171 0.00067 -0.00100
Br20 -0.00044 0.00002 0.00036
Br21 0.06289 0.00468 0.00031
Br22 -0.00147 -0.00082 0.00325
Br23 -0.00183 -0.00025 0.00117
Br24 -0.00059 0.00036 0.00008
Br25 0.00172 -0.00006 -0.00121
Br26 0.00096 -0.00006 0.00007
Br27 0.00145 0.00031 -0.00048
Br28 0.00147 -0.00063 -0.00033
Br29 0.00140 -0.00056 0.00115
Br30 -0.00146 0.00064 -0.00089
Br31 0.00033 -0.00011 -0.00043
Br32 -0.00074 -0.00048 0.00026
Br33 -0.00117 -0.00053 0.00056
Br34 -0.00199 0.00037 0.00117
Br35 -0.00081 -0.00012 -0.00036
Br36 0.00164 -0.00120 -0.00132
Br37 0.00057 -0.00048 0.00003
Br38 0.00069 -0.00099 0.00032
Br39 0.00158 -0.00116 -0.00004
Br40 0.00114 -0.00075 0.00038
Br41 -0.00155 -0.00005 -0.00080
Br42 -0.00033 -0.00017 0.00022
Br43 -0.00072 0.00044 0.00027
Br44 -0.00140 0.00046 -0.00056
Gd1 -0.02174 -0.01223 0.01521
Gd2 -0.00134 0.00009 0.00127
Gd3 -0.00058 0.00005 -0.00004
Gd4 -0.00074 0.00060 -0.00182
Ho1 0.00050 -0.00020 0.00197
Ho2 0.00010 -0.00117 0.00170
Ho3 -0.00037 0.00034 -0.00051
Ho4 0.00032 0.00036 0.00180
Sc1 -0.00007 0.00059 -0.00100
Sc2 -0.00009 -0.00117 -0.00192
Sc3 0.00079 0.00004 0.00214
Sc4 0.00039 0.00128 -0.00152
Sn1 -0.00553 0.00555 0.00307
Sn2 -0.01315 0.00231 -0.01860
Sn3 -0.00012 0.00084 -0.00175
Sn4 0.00024 0.00178 0.00106

Br21 moved by -0.00184 0.01489 0.00001
Br1 -0.00159 0.00038 -0.00104
Br2 -0.00126 -0.00055 -0.00028
Br3 0.00157 -0.00089 -0.00151
Br4 0.00072 -0.00038 0.00030
Br5 0.00145 0.00446 -0.00120
Br6 0.00242 0.00032 0.00310
Br7 0.00122 0.00047 0.00059
Br8 -0.00135 0.00079 -0.00052
Br9 -0.00012 0.00025 0.00010
Br10 0.00239 0.00792 0.00136
Br11 -0.00021 0.00132 0.00529
Br12 -0.00124 -0.00044 -0.00216
Br13 -0.00079 0.00033 -0.00029
Br14 0.00156 -0.00058 -0.00143
Br15 0.00090 -0.00021 0.00020
Br16 0.00065 -0.00487 0.00101
Br17 -0.00178 0.00496 -0.00255
Br18 0.00077 -0.00046 -0.00005
Br19 -0.00182 0.00036 -0.00107
Br20 -0.00032 -0.00020 0.00004
Br21 0.00351 -0.04233 0.00573
Br22 -0.00114 0.00232 -0.00258
Br23 -0.00112 0.00050 0.00257
Br24 -0.00045 0.00099 -0.00010
Br25 0.00172 0.00025 -0.00151
Br26 0.00093 -0.00007 0.00002
Br27 -0.00014 0.00952 -0.00016
Br28 0.00169 0.00009 -0.00063
Br29 0.00155 -0.00132 0.00179
Br30 -0.00136 0.00071 -0.00077
Br31 0.00024 -0.00003 -0.00017
Br32 -0.00131 0.00031 0.00083
Br33 -0.00118 0.00055 0.00053
Br34 -0.00203 0.00122 0.00146
Br35 -0.00073 0.00036 -0.00028
Br36 0.00177 -0.00085 -0.00094
Br37 0.00061 -0.00018 0.00001
Br38 0.00151 0.00120 0.00028
Br39 0.00179 -0.00017 0.00042
Br40 0.00140 -0.00030 0.00057
Br41 -0.00148 0.00024 -0.00080
Br42 -0.00036 -0.00002 0.00034
Br43 -0.00048 0.00172 0.00008
Br44 -0.00123 0.00144 -0.00031
Gd1 0.00241 0.00768 -0.00505
Gd2 -0.00078 -0.00146 -0.00193
Gd3 -0.00060 -0.00206 0.00137
Gd4 -0.00067 0.00056 -0.00354
Ho1 0.00055 0.00022 0.00201
Ho2 0.00018 -0.00063 0.00244
Ho3 -0.00238 -0.00338 -0.00014
Ho4 0.00029 -0.00018 0.00151
Sc1 -0.00022 0.00253 -0.00013
Sc2 -0.00061 -0.00134 0.00018
Sc3 0.00083 -0.00047 0.00225
Sc4 0.00019 -0.00024 -0.00179
Sn1 -0.00104 0.00626 0.00419
Sn2 -0.00303 0.00794 -0.00745
Sn3 -0.00186 -0.00396 -0.00122
Sn4 -0.00012 -0.00060 0.00100

Br21 moved by 0.00184 -0.01489 -0.00001
Br1 -0.00161 -0.00097 0.00165
Br2 -0.00100 0.00075 -0.00013
Br3 0.00241 0.00109 -0.00117
Br4 0.00075 -0.00035 0.00036
Br5 0.00074 -0.00390 0.00060
Br6 0.00009 -0.00056 -0.00368
Br7 0.00121 -0.00065 0.00093
Br8 -0.00127 0.00067 -0.00028
Br9 -0.00042 0.00035 0.00089
Br10 -0.00534 -0.00738 0.00049
Br11 -0.00267 -0.00160 -0.00430
Br12 -0.00166 0.00241 0.00353
Br13 -0.00071 0.00072 0.00004
Br14 0.00151 -0.00116 -0.00004
Br15 0.00101 0.00025 0.00031
Br16 0.00194 0.00282 -0.00062
Br17 0.00352 -0.00521 0.00327
Br18 0.00089 -0.00003 0.00069
Br19 -0.00168 0.00086 -0.00084
Br20 -0.00072 0.00022 0.00098
Br21 -0.00528 0.04337 -0.00551
Br22 -0.00197 0.00090 0.00183
Br23 -0.00262 -0.00140 -0.00029
Br24 -0.00066 -0.00002 0.00011
Br25 0.00166 -0.00026 -0.00111
Br26 0.00092 -0.00011 0.00014
Br27 0.00292 -0.00850 -0.00051
Br28 0.00110 -0.00100 0.00010
Br29 0.00121 0.00031 0.00054
Br30 -0.00172 0.00061 -0.00122
Br31 0.00047 -0.00017 -0.00083
Br32 -0.00079 0.00011 0.00058
Br33 -0.00101 -0.00100 0.00059
Br34 -0.00193 -0.00034 0.00101
Br35 -0.00087 -0.00048 -0.00047
Br36 0.00158 -0.00140 -0.00169
Br37 0.00051 -0.00067 0.00000
Br38 -0.00019 -0.00274 0.00040
Br39 0.00114 -0.00151 -0.00018
Br40 0.00094 -0.00110 0.00018
Br41 -0.00161 -0.00025 -0.00083
Br42 -0.00023 -0.00030 -0.00008
Br43 -0.00094 -0.00044 0.00056
Br44 -0.00166 -0.00031 -0.00066
Gd1 -0.00249 -0.00631 0.00322
Gd2 0.00100 0.00060 0.00305
Gd3 0.00134 -0.00025 -0.00095
Gd4 -0.00089 0.00045 -0.00001
Ho1 0.00076 -0.00078 0.00156
Ho2 0.00047 -0.00143 0.00079
Ho3 0.00198 0.00296 -0.00178
Ho4 0.00041 0.00075 0.00230
Sc1 0.00095 -0.00122 -0.00282
Sc2 0.00018 -0.00080 -0.00269
Sc3 0.00086 0.00026 0.00226
Sc4 0.00050 0.00234 -0.00117
Sn1 0.00148 -0.00783 -0.00749
Sn2 0.00307 -0.00800 0.00988
Sn3 0.00169 0.00427 -0.00238
Sn4 0.00073 0.00335 0.00095

Br21 moved by -0.00210 -0.00109 0.01481
Br1 -0.00163 -0.00140 0.00196
Br2 -0.00079 0.00069 0.00036
Br3 0.00365 0.00354 0.00212
Br4 0.00101 0.00021 0.00095
Br5 -0.00170 -0.00495 -0.00045
Br6 0.00062 0.00213 -0.00230
Br7 0.00121 -0.00037 0.00109
Br8 -0.00132 0.00006 0.00018
Br9 -0.00119 0.00058 0.00291
Br10 -0.00174 -0.00135 -0.00201
Br11 -0.00036 0.00533 0.00456
Br12 -0.00367 0.00288 0.01716
Br13 -0.00073 -0.00008 0.00049
Br14 0.00105 -0.00457 0.00264
Br15 0.00113 -0.00012 0.00085
Br16 0.00113 0.00098 0.00137
Br17 0.00214 -0.00295 -0.00188
Br18 0.00077 -0.00063 0.00091
Br19 -0.00136 0.00044 0.00013
Br20 -0.00175 0.00041 0.00374
Br21 0.00855 0.01010 -0.07277
Br22 -0.00299 -0.00300 0.00305
Br23 -0.00163 0.00013 0.00159
Br24 -0.00051 0.00018 0.00037
Br25 0.00146 -0.00057 -0.00108
Br26 0.00092 -0.00069 0.00068
Br27 0.00043 0.00638 -0.00031
Br28 0.00148 -0.00095 -0.00155
Br29 0.00148 -0.00003 0.00187
Br30 -0.00132 0.00126 -0.00043
Br31 -0.00027 0.00009 0.00111
Br32 -0.00053 -0.00014 -0.00122
Br33 -0.00109 -0.00107 0.00025
Br34 -0.00211 0.00054 0.00159
Br35 -0.00066 0.00005 -0.00008
Br36 0.00164 -0.00049 -0.00119
Br37 0.00066 -0.00044 0.00024
Br38 0.00081 -0.00072 0.00014
Br39 0.00165 -0.00056 -0.00163
Br40 0.00127 -0.00052 0.00065
Br41 -0.00158 0.00002 -0.00064
Br42 -0.00086 0.00002 0.00158
Br43 -0.00064 0.00034 -0.00119
Br44 -0.00136 0.00110 -0.00085
Gd1 -0.01106 -0.00595 0.01772
Gd2 -0.00113 -0.00422 0.00422
Gd3 0.00064 0.00294 0.00293
Gd4 -0.00076 -0.00051 -0.00393
Ho1 0.00127 -0.00130 -0.00301
Ho2 0.00136 -0.00046 -0.00336
Ho3 -0.00175 -0.00082 0.00112
Ho4 0.00040 -0.00059 0.00040
Sc1 0.00201 -0.00008 -0.00623
Sc2 0.00063 -0.00033 -0.00418
Sc3 0.00117 0.00067 0.00078
Sc4 0.00052 0.00115 -0.00300
Sn1 -0.00182 -0.00317 0.00729
Sn2 0.00743 -0.00376 0.02124
Sn3 -0.00036 0.00279 0.00030
Sn4 0.00014 0.00178 0.00276

Br21 moved by 0.00210 0.00109 -0.01481
Br1 -0.00157 0.00080 -0.00135
Br2 -0.00147 -0.00047 -0.00078
Br3 0.00029 -0.00340 -0.00486
Br4 0.00045 -0.00096 -0.00030
Br5 0.00379 0.00551 -0.00019
Br6 0.00192 -0.00241 0.00177
Br7 0.00122 0.00018 0.00043
Br8 -0.00130 0.00141 -0.00098
Br9 0.00066 0.00001 -0.00196
Br10 -0.00107 0.00217 0.00386
Br11 -0.00255 -0.00569 -0.00361
Br12 0.00073 -0.00090 -0.01513
Br13 -0.00078 0.00113 -0.00075
Br14 0.00204 0.00291 -0.00417
Br15 0.00078 0.00016 -0.00035
Br16 0.00147 -0.00295 -0.00097
Br17 -0.00027 0.00250 0.00273
Br18 0.00088 0.00014 -0.00029
Br19 -0.00214 0.00079 -0.00206
Br20 0.00072 -0.00039 -0.00274
Br21 -0.00911 -0.00844 0.07410
Br22 -0.00009 0.00636 -0.00391
Br23 -0.00212 -0.00105 0.00065
Br24 -0.00061 0.00078 -0.00036
Br25 0.00192 0.00057 -0.00154
Br26 0.00093 0.00053 -0.00053
Br27 0.00237 -0.00555 -0.00034
Br28 0.00130 0.00005 0.00104
Br29 0.00127 -0.00096 0.00045
Br30 -0.00177 0.00004 -0.00157
Br31 0.00098 -0.00029 -0.00214
Br32 -0.00157 0.00053 0.00264
Br33 -0.00109 0.00063 0.00088
Br34 -0.00184 0.00034 0.00086
Br35 -0.00095 -0.00016 -0.00068
Br36 0.00171 -0.00178 -0.00143
Br37 0.00046 -0.00040 -0.00024
Br38 0.00051 -0.00082 0.00055
Br39 0.00128 -0.00113 0.00189
Br40 0.00106 -0.00088 0.00009
Br41 -0.00150 -0.00004 -0.00099
Br42 0.00027 -0.00035 -0.00133
Br43 -0.00078 0.00093 0.00185
Br44 -0.00154 0.00001 -0.00012
Gd1 0.01026 0.00670 -0.01915
Gd2 0.00136 0.00342 -0.00316
Gd3 0.00011 -0.00531 -0.00260
Gd4 -0.00081 0.00151 0.00044
Ho1 0.00002 0.00076 0.00665
Ho2 -0.00073 -0.00162 0.00666
Ho3 0.00139 0.00044 -0.00307
Ho4 0.00030 0.00118 0.00342
Sc1 -0.00127 0.00136 0.00330
Sc2 -0.00106 -0.00180 0.00170
Sc3 0.00051 -0.00090 0.00374
Sc4 0.00017 0.00097 0.00008
Sn1 0.00235 0.00135 -0.01096
Sn2 -0.00816 0.00402 -0.02043
Sn3 0.00016 -0.00247 -0.00389
Sn4 0.00047 0.00098 -0.00085

Br22 moved by 0.01500 0.00003 -0.00003
Br1 -0.00159 -0.00024 0.00006
Br2 -0.00116 0.00005 -0.00027
Br3 0.00367 0.00079 0.00059
Br4 0.00067 -0.00034 0.00045
Br5 0.00111 0.00079 -0.00080
Br6 0.00626 0.00439 -0.00420
Br7 0.00118 -0.00003 0.00068
Br8 -0.00193 0.00157 -0.00089
Br9 -0.00022 0.00023 0.00033
Br10 -0.00139 0.00046 0.00085
Br11 -0.00342 0.00090 0.00109
Br12 -0.00146 0.00081 0.00043
Br13 -0.00078 0.00046 -0.00018
Br14 0.00847 -0.00129 0.00131
Br15 0.00085 -0.00013 0.00035
Br16 0.00119 -0.00140 -0.00003
Br17 0.00505 -0.00024 0.00098
Br18 0.00079 -0.00031 0.00023
Br19 -0.00204 0.00076 -0.00028
Br20 -0.00038 -0.00006 0.00010
Br21 -0.00122 0.00121 -0.00115
Br22 -0.07160 0.01420 0.00528
Br23 -0.00189 -0.00044 0.00120
Br24 -0.00055 0.00053 -0.00002
Br25 0.00157 -0.00037 -0.00022
Br26 0.00077 0.00003 0.00009
Br27 0.00135 0.00040 -0.00038
Br28 0.00150 -0.00203 -0.00180
Br29 0.00136 -0.00055 0.00110
Br30 -0.00151 0.00054 -0.00097
Br31 0.00042 -0.00003 -0.00080
Br32 -0.00186 0.00088 0.00110
Br33 -0.00184 0.00399 0.00100
Br34 -0.00196 0.00052 0.00117
Br35 -0.00080 0.00004 -0.00041
Br36 0.00166 -0.00079 -0.00109
Br37 0.00053 -0.00019 0.00000
Br38 0.00058 -0.00057 0.00020
Br39 0.00143 -0.00005 0.00029
Br40 0.00117 -0.00062 0.00033
Br41 -0.00153 0.00023 -0.00081
Br42 -0.00029 -0.00013 0.00010
Br43 -0.00076 0.00084 0.00043
Br44 -0.00157 0.00092 -0.00045
Gd1 0.00080 0.00083 0.00071
Gd2 0.00068 -0.00214 -0.00046
Gd3 0.02253 -0.03074 -0.00273
Gd4 -0.00082 0.00047 -0.00154
Ho1 0.00147 0.00042 0.00125
Ho2 0.00161 -0.00112 0.00217
Ho3 0.00034 -0.00111 -0.00079
Ho4 0.00043 0.00000 0.00171
Sc1 0.00029 0.00087 -0.00100
Sc2 -0.00026 -0.00100 -0.00088
Sc3 0.00147 -0.00139 0.00212
Sc4 0.00033 0.00087 -0.00133
Sn1 0.00105 -0.00026 -0.00208
Sn2 0.02885 0.00924 -0.00062
Sn3 -0.00003 -0.00046 -0.00169
Sn4 0.00140 -0.00017 0.00019

Br22 moved by -0.01500 -0.00003 0.00003
Br1 -0.00161 -0.00036 0.00055
Br2 -0.00110 0.00016 -0.00015
Br3 0.00031 -0.00064 -0.00333
Br4 0.00079 -0.00040 0.00020
Br5 0.00101 -0.00018 0.00016
Br6 -0.00381 -0.00475 0.00366
Br7 0.00125 -0.00016 0.00085
Br8 -0.00068 -0.00013 0.00013
Br9 -0.00031 0.00036 0.00064
Br10 -0.00144 0.00031 0.00101
Br11 0.00057 -0.00114 -0.00002
Br12 -0.00143 0.00115 0.00098
Br13 -0.00073 0.00060 -0.00008
Br14 -0.00542 -0.00031 -0.00297
Br15 0.00106 0.00018 0.00015
Br16 0.00142 -0.00060 0.00043
Br17 -0.00315 -0.00012 -0.00008
Br18 0.00087 -0.00018 0.00041
Br19 -0.00144 0.00048 -0.00163
Br20 -0.00065 0.00008 0.00090
Br21 -0.00104 0.00038 0.00178
Br22 0.07026 -0.01090 -0.00634
Br23 -0.00186 -0.00047 0.00105
Br24 -0.00056 0.00044 0.00004
Br25 0.00181 0.00036 -0.00238
Br26 0.00109 -0.00020 0.00007
Br27 0.00145 0.00048 -0.00028
Br28 0.00127 0.00110 0.00126
Br29 0.00140 -0.00046 0.00122
Br30 -0.00157 0.00077 -0.00103
Br31 0.00028 -0.00017 -0.00021
Br32 -0.00023 -0.00053 0.00025
Br33 -0.00037 -0.00442 0.00013
Br34 -0.00199 0.00036 0.00128
Br35 -0.00080 -0.00015 -0.00034
Br36 0.00169 -0.00148 -0.00155
Br37 0.00060 -0.00066 0.00000
Br38 0.00074 -0.00097 0.00048
Br39 0.00150 -0.00164 -0.00003
Br40 0.00116 -0.00078 0.00041
Br41 -0.00155 -0.00025 -0.00082
Br42 -0.00030 -0.00019 0.00016
Br43 -0.00066 0.00042 0.00023
Br44 -0.00132 0.00019 -0.00052
Gd1 -0.00074 0.00054 -0.00274
Gd2 -0.00048 0.00138 0.00158
Gd3 -0.02198 0.02933 0.00324
Gd4 -0.00075 0.00054 -0.00198
Ho1 -0.00019 -0.00098 0.00238
Ho2 -0.00100 -0.00094 0.00110
Ho3 -0.00072 0.00071 -0.00114
Ho4 0.00028 0.00058 0.00211
Sc1 0.00044 0.00043 -0.00194
Sc2 -0.00018 -0.00113 -0.00162
Sc3 0.00020 0.00119 0.00238
Sc4 0.00036 0.00124 -0.00161
Sn1 -0.00041 -0.00184 -0.00169
Sn2 -0.03040 -0.01029 0.00341
Sn3 -0.00015 0.00079 -0.00192
Sn4 -0.00078 0.00293 0.00174

Br22 moved by -0.00184 0.01489 0.00001
Br1 -0.00158 0.00006 -0.00008
Br2 -0.00124 -0.00032 -0.00027
Br3 0.00179 0.00295 0.00174
Br4 0.00094 0.00045 0.00057
Br5 0.00134 0.00167 -0.00078
Br6 0.00357 0.00642 -0.00524
Br7 0.00128 0.00032 0.00075
Br8 -0.00197 0.00170 -0.00357
Br9 -0.00052 0.00046 0.00127
Br10 -0.00147 0.00150 0.00033
Br11 -0.00005 0.00100 0.00046
Br12 -0.00147 0.00046 -0.00010
Br13 -0.00076 0.00041 -0.00015
Br14 -0.00203 -0.00250 -0.00383
Br15 0.00084 -0.00101 0.00026
Br16 0.00093 -0.00239 0.00005
Br17 -0.00161 -0.00431 0.00173
Br18 0.00077 -0.00035 0.00020
Br19 -0.00039 0.00047 0.00123
Br20 -0.00037 -0.00030 0.00007
Br21 0.00128 0.00174 -0.00377
Br22 0.02072 -0.06560 -0.00476
Br23 -0.00201 -0.00077 0.00187
Br24 -0.00048 0.00087 0.00001
Br25 0.00192 0.00189 -0.00486
Br26 0.00074 -0.00067 -0.00013
Br27 0.00131 -0.00062 -0.00019
Br28 0.00140 0.00433 0.00476
Br29 0.00131 -0.00094 0.00114
Br30 -0.00142 0.00148 -0.00068
Br31 0.00065 -0.00010 -0.00138
Br32 -0.00202 0.00342 0.00756
Br33 0.00133 0.00805 0.00076
Br34 -0.00187 0.00084 0.00160
Br35 -0.00082 0.00015 -0.00040
Br36 0.00187 0.00000 -0.00108
Br37 0.00071 0.00052 -0.00029
Br38 0.00088 0.00062 0.00082
Br39 0.00170 0.00103 0.00026
Br40 0.00124 -0.00053 0.00042
Br41 -0.00145 0.00083 -0.00110
Br42 -0.00034 0.00003 0.00026
Br43 -0.00061 0.00150 0.00092
Br44 -0.00108 0.00286 -0.00052
Gd1 -0.00014 0.00009 0.00278
Gd2 0.00000 -0.00633 -0.00004
Gd3 -0.02331 0.03985 0.00138
Gd4 -0.00074 0.00090 -0.00161
Ho1 0.00085 -0.00071 -0.00118
Ho2 0.00027 0.00268 0.00282
Ho3 -0.00014 -0.00134 -0.00378
Ho4 0.00006 -0.00201 0.00168
Sc1 0.00024 0.00145 -0.00079
Sc2 -0.00018 -0.00146 -0.00132
Sc3 0.00042 -0.00085 0.00480
Sc4 0.00033 0.00024 -0.00174
Sn1 0.00120 0.00310 -0.00225
Sn2 -0.00096 0.00407 0.00470
Sn3 -0.00065 -0.00272 -0.00180
Sn4 -0.00019 -0.00459 0.00048

Br22 moved by 0.00184 -0.01489 -0.00001
Br1 -0.00162 -0.00065 0.00068
Br2 -0.00102 0.00053 -0.00014
Br3 0.00222 -0.00280 -0.00446
Br4 0.00052 -0.00119 0.00008
Br5 0.00079 -0.00104 0.00012
Br6 -0.00103 -0.00671 0.00465
Br7 0.00116 -0.00051 0.00078
Br8 -0.00065 -0.00025 0.00272
Br9 -0.00001 0.00013 -0.00030
Br10 -0.00136 -0.00073 0.00152
Br11 -0.00291 -0.00129 0.00063
Br12 -0.00142 0.00150 0.00150
Br13 -0.00075 0.00064 -0.00011
Br14 0.00508 0.00077 0.00230
Br15 0.00106 0.00105 0.00024
Br16 0.00169 0.00037 0.00035
Br17 0.00345 0.00385 -0.00091
Br18 0.00089 -0.00014 0.00044
Br19 -0.00311 0.00076 -0.00317
Br20 -0.00067 0.00032 0.00093
Br21 -0.00359 -0.00017 0.00444
Br22 -0.02190 0.06622 0.00362
Br23 -0.00174 -0.00015 0.00040
Br24 -0.00063 0.00010 0.00001
Br25 0.00147 -0.00187 0.00218
Br26 0.00111 0.00049 0.00028
Br27 0.00149 0.00148 -0.00047
Br28 0.00139 -0.00516 -0.00520
Br29 0.00145 -0.00007 0.00118
Br30 -0.00167 -0.00016 -0.00131
Br31 0.00006 -0.00010 0.00036
Br32 -0.00009 -0.00300 -0.00606
Br33 -0.00346 -0.00830 0.00038
Br34 -0.00209 0.00004 0.00086
Br35 -0.00079 -0.00027 -0.00035
Br36 0.00148 -0.00225 -0.00155
Br37 0.00042 -0.00136 0.00029
Br38 0.00045 -0.00215 -0.00013
Br39 0.00124 -0.00270 0.00000
Br40 0.00109 -0.00087 0.00032
Br41 -0.00163 -0.00084 -0.00054
Br42 -0.00025 -0.00035 -0.00001
Br43 -0.00081 -0.00023 -0.00026
Br44 -0.00182 -0.00173 -0.00046
Gd1 0.00022 0.00127 -0.00476
Gd2 0.00024 0.00548 0.00114
Gd3 0.02231 -0.03954 -0.00068
Gd4 -0.00083 0.00011 -0.00191
Ho1 0.00045 0.00015 0.00477
Ho2 0.00037 -0.00474 0.00043
Ho3 -0.00024 0.00095 0.00180
Ho4 0.00064 0.00258 0.00214
Sc1 0.00048 -0.00015 -0.00214
Sc2 -0.00025 -0.00068 -0.00119
Sc3 0.00125 0.00066 -0.00025
Sc4 0.00036 0.00187 -0.00120
Sn1 -0.00054 -0.00518 -0.00148
Sn2 0.00079 -0.00432 -0.00215
Sn3 0.00046 0.00302 -0.00181
Sn4 0.00080 0.00729 0.00145

Br22 moved by -0.00210 -0.00109 0.01481
Br1 -0.00163 -0.00040 0.00067
Br2 -0.00108 0.00013 -0.00005
Br3 0.00116 -0.00007 -0.00253
Br4 0.00083 -0.00028 0.00028
Br5 0.00086 -0.00004 -0.00026
Br6 0.00062 -0.00215 0.00095
Br7 0.00125 -0.00011 0.00088
Br8 -0.00044 -0.00251 0.00336
Br9 -0.00040 0.00042 0.00096
Br10 -0.00144 0.00010 0.00082
Br11 -0.00085 -0.00071 0.00047
Br12 -0.00149 0.00107 0.00134
Br13 -0.00072 0.00054 0.00000
Br14 0.00353 -0.00219 0.00060
Br15 0.00117 0.00037 0.00020
Br16 0.00113 -0.00103 0.00022
Br17 -0.00044 0.00070 0.00128
Br18 0.00086 -0.00024 0.00050
Br19 -0.00006 0.00246 0.00148
Br20 -0.00085 0.00016 0.00142
Br21 -0.00493 -0.00204 0.00369
Br22 0.01312 0.00120 -0.02397
Br23 -0.00196 -0.00049 0.00172
Br24 -0.00054 0.00047 0.00009
Br25 0.00184 0.00024 -0.00249
Br26 0.00103 -0.00033 0.00018
Br27 0.00132 0.00073 -0.00023
Br28 0.00157 -0.00136 -0.00112
Br29 0.00141 -0.00052 0.00135
Br30 -0.00156 0.00077 -0.00107
Br31 0.00008 -0.00020 0.00038
Br32 -0.00222 0.00591 0.00615
Br33 -0.00091 -0.00206 0.00011
Br34 -0.00196 0.00050 0.00151
Br35 -0.00077 -0.00012 -0.00025
Br36 0.00166 -0.00134 -0.00158
Br37 0.00061 -0.00080 0.00004
Br38 0.00051 -0.00051 0.00026
Br39 0.00147 -0.00120 -0.00008
Br40 0.00118 -0.00072 0.00052
Br41 -0.00163 -0.00032 -0.00085
Br42 -0.00039 -0.00016 0.00037
Br43 -0.00064 0.00075 -0.00008
Br44 -0.00143 0.00028 -0.00057
Gd1 0.00052 0.00134 -0.00178
Gd2 0.00007 0.00047 0.00130
Gd3 -0.00398 0.00489 0.00602
Gd4 -0.00052 0.00045 -0.00289
Ho1 -0.00031 -0.00126 0.00224
Ho2 -0.00043 -0.00151 -0.00029
Ho3 0.00022 -0.00154 -0.00097
Ho4 0.00037 0.00059 0.00200
Sc1 0.00060 0.00049 -0.00262
Sc2 -0.00009 -0.00111 -0.00194
Sc3 0.00011 0.00197 0.00223
Sc4 0.00040 0.00111 -0.00198
Sn1 0.00082 -0.00134 -0.00284
Sn2 -0.00666 -0.00228 0.00500
Sn3 -0.00010 0.00050 -0.00179
Sn4 0.00006 0.00235 0.00168

Br22 moved by 0.00210 0.00109 -0.01481
Br1 -0.00157 -0.00019 -0.00006
Br2 -0.00118 0.00008 -0.00037
Br3 0.00282 0.00023 -0.00016
Br4 0.00062 -0.00046 0.00037
Br5 0.00127 0.00066 -0.00039
Br6 0.00187 0.00188 -0.00156
Br7 0.00119 -0.00008 0.00065
Br8 -0.00220 0.00408 -0.00429
Br9 -0.00013 0.00017 0.00000
Br10 -0.00139 0.00067 0.00104
Br11 -0.00204 0.00046 0.00062
Br12 -0.00140 0.00089 0.00006
Br13 -0.00078 0.00052 -0.00026
Br14 -0.00042 0.00051 -0.00210
Br15 0.00073 -0.00032 0.00031
Br16 0.00148 -0.00098 0.00017
Br17 0.00226 -0.00111 -0.00046
Br18 0.00080 -0.00025 0.00013
Br19 -0.00349 -0.00129 -0.00348
Br20 -0.00019 -0.00014 -0.00043
Br21 0.00253 0.00350 -0.00290
Br22 -0.01627 0.00221 0.02335
Br23 -0.00179 -0.00042 0.00053
Br24 -0.00057 0.00050 -0.00008
Br25 0.00154 -0.00025 -0.00010
Br26 0.00081 0.00016 -0.00002
Br27 0.00148 0.00015 -0.00043
Br28 0.00121 0.00042 0.00057
Br29 0.00134 -0.00049 0.00097
Br30 -0.00153 0.00054 -0.00092
Br31 0.00063 0.00001 -0.00140
Br32 0.00011 -0.00536 -0.00461
Br33 -0.00129 0.00161 0.00103
Br34 -0.00199 0.00037 0.00095
Br35 -0.00084 0.00000 -0.00050
Br36 0.00169 -0.00092 -0.00104
Br37 0.00052 -0.00004 -0.00004
Br38 0.00081 -0.00103 0.00042
Br39 0.00146 -0.00049 0.00033
Br40 0.00115 -0.00067 0.00022
Br41 -0.00145 0.00030 -0.00078
Br42 -0.00020 -0.00016 -0.00012
Br43 -0.00078 0.00052 0.00073
Br44 -0.00147 0.00084 -0.00040
Gd1 -0.00043 0.00003 -0.00021
Gd2 0.00015 -0.00128 -0.00021
Gd3 0.00487 -0.00745 -0.00572
Gd4 -0.00104 0.00056 -0.00062
Ho1 0.00162 0.00073 0.00137
Ho2 0.00108 -0.00056 0.00357
Ho3 -0.00058 0.00113 -0.00096
Ho4 0.00034 -0.00001 0.00182
Sc1 0.00013 0.00081 -0.00031
Sc2 -0.00035 -0.00102 -0.00055
Sc3 0.00158 -0.00221 0.00227
Sc4 0.00029 0.00101 -0.00095
Sn1 -0.00016 -0.00076 -0.00090
Sn2 0.00668 0.00220 -0.00260
Sn3 -0.00009 -0.00018 -0.00181
Sn4 0.00056 0.00041 0.00025

Br23 moved by 0.01500 0.00003 -0.00003
Br1 -0.00166 -0.00030 0.00035
Br2 -0.00151 0.00046 0.00022
Br3 0.00199 0.00011 -0.00136
Br4 0.00074 -0.00039 0.00035
Br5 0.00102 0.00049 -0.00030
Br6 0.00124 -0.00013 -0.00038
Br7 0.00109 0.00007 0.00089
Br8 -0.00129 0.00086 -0.00050
Br9 -0.00031 0.00032 0.00060
Br10 -0.00134 0.00045 0.00080
Br11 -0.00144 -0.00001 0.00055
Br12 -0.00161 0.00078 0.00085
Br13 -0.00074 0.00054 -0.00008
Br14 0.00146 -0.00088 -0.00075
Br15 0.00098 0.00007 0.00027
Br16 0.00315 -0.00104 -0.00037
Br17 0.00118 -0.00059 0.00212
Br18 0.00078 -0.00015 0.00036
Br19 -0.00174 0.00067 -0.00097
Br20 -0.00061 0.00011 0.00056
Br21 -0.00119 0.00154 0.00061
Br22 -0.00157 0.00148 -0.00045
Br23 -0.04835 0.00641 0.01960
Br24 -0.00050 0.00050 0.00012
Br25 0.00178 0.00006 -0.00167
Br26 0.00105 0.00004 0.00003
Br27 0.01307 0.00009 0.00259
Br28 0.00137 -0.00027 -0.00034
Br29 0.00558 0.00036 0.00103
Br30 -0.00154 0.00062 -0.00100
Br31 0.00224 -0.00071 -0.00372
Br32 -0.00256 0.00020 -0.00178
Br33 -0.00100 -0.00020 0.00044
Br34 -0.00206 0.00519 0.00238
Br35 -0.00137 0.00143 0.00198
Br36 0.00167 -0.00114 -0.00138
Br37 0.00065 -0.00063 -0.00001
Br38 0.00057 -0.00068 0.00043
Br39 0.00144 -0.00084 -0.00012
Br40 0.00191 -0.00416 -0.00172
Br41 -0.00160 -0.00016 -0.00090
Br42 -0.00054 -0.00014 0.00027
Br43 -0.00085 0.00055 0.00026
Br44 -0.00145 0.00055 -0.00051
Gd1 0.00005 0.00063 -0.00071
Gd2 0.00005 -0.00047 0.00071
Gd3 0.00117 -0.00110 0.00098
Gd4 0.01406 -0.00154 -0.03119
Ho1 0.00064 -0.00031 0.00172
Ho2 0.00026 -0.00129 0.00165
Ho3 0.00652 -0.00945 0.00618
Ho4 0.00036 0.00050 0.00189
Sc1 0.00100 0.00020 -0.00176
Sc2 -0.00020 -0.00117 -0.00145
Sc3 0.00037 0.00011 0.00344
Sc4 0.00243 0.00096 -0.00242
Sn1 0.00456 0.00046 0.00068
Sn2 0.00010 -0.00023 0.00110
Sn3 0.00017 -0.00022 -0.00125
Sn4 0.00033 0.00141 0.00111

Br23 moved by -0.01500 -0.00003 0.00003
Br1 -0.00153 -0.00030 0.00026
Br2 -0.00076 -0.00024 -0.00064
Br3 0.00197 0.00007 -0.00135
Br4 0.00072 -0.00036 0.00030
Br5 0.00110 0.00012 -0.00035
Br6 0.00123 -0.00016 -0.00022
Br7 0.00134 -0.00026 0.00064
Br8 -0.00133 0.00060 -0.00031
Br9 -0.00023 0.00027 0.00036
Br10 -0.00149 0.00032 0.00105
Br11 -0.00145 -0.00025 0.00053
Br12 -0.00128 0.00119 0.00055
Br13 -0.00076 0.00051 -0.00017
Br14 0.00162 -0.00082 -0.00076
Br15 0.00093 -0.00003 0.00023
Br16 -0.00052 -0.00100 0.00077
Br17 0.00068 0.00017 -0.00132
Br18 0.00087 -0.00034 0.00028
Br19 -0.00176 0.00055 -0.00095
Br20 -0.00042 -0.00009 0.00044
Br21 -0.00110 0.00004 0.00002
Br22 -0.00155 0.00175 -0.00025
Br23 0.04459 -0.00735 -0.01765
Br24 -0.00061 0.00047 -0.00010
Br25 0.00161 -0.00006 -0.00095
Br26 0.00080 -0.00021 0.00013
Br27 -0.01030 0.00091 -0.00346
Br28 0.00141 -0.00063 -0.00017
Br29 -0.00279 -0.00144 0.00139
Br30 -0.00154 0.00069 -0.00099
Br31 -0.00153 0.00051 0.00267
Br32 0.00045 0.00021 0.00328
Br33 -0.00118 -0.00025 0.00069
Br34 -0.00193 -0.00433 0.00008
Br35 -0.00025 -0.00153 -0.00273
Br36 0.00168 -0.00112 -0.00125
Br37 0.00048 -0.00022 0.00001
Br38 0.00075 -0.00087 0.00025
Br39 0.00150 -0.00085 0.00038
Br40 0.00041 0.00279 0.00249
Br41 -0.00149 0.00014 -0.00073
Br42 -0.00005 -0.00018 -0.00001
Br43 -0.00057 0.00072 0.00039
Br44 -0.00145 0.00057 -0.00046
Gd1 0.00002 0.00075 -0.00130
Gd2 0.00016 -0.00033 0.00041
Gd3 -0.00043 -0.00126 -0.00060
Gd4 -0.01552 0.00254 0.02831
Ho1 0.00066 -0.00023 0.00189
Ho2 0.00038 -0.00079 0.00161
Ho3 -0.00679 0.00913 -0.00825
Ho4 0.00035 0.00008 0.00192
Sc1 -0.00028 0.00112 -0.00118
Sc2 -0.00023 -0.00096 -0.00105
Sc3 0.00131 -0.00032 0.00108
Sc4 -0.00174 0.00115 -0.00051
Sn1 -0.00403 -0.00269 -0.00458
Sn2 -0.00007 0.00020 0.00140
Sn3 -0.00035 0.00055 -0.00236
Sn4 0.00028 0.00135 0.00083

Br23 moved by -0.00184 0.01489 0.00001
Br1 -0.00161 0.00029 0.00026
Br2 -0.00002 0.00179 -0.00257
Br3 0.00200 0.00028 -0.00135
Br4 0.00078 -0.00013 0.00035
Br5 0.00110 0.00146 -0.00023
Br6 0.00122 0.00021 -0.00004
Br7 0.00135 0.00071 0.00095
Br8 -0.00134 0.00054 -0.00051
Br9 -0.00033 0.00049 0.00064
Br10 -0.00123 0.00110 0.00091
Br11 -0.00139 0.00031 0.00058
Br12 -0.00110 0.00110 0.00127
Br13 -0.00060 0.00143 -0.00017
Br14 0.00146 -0.00094 -0.00068
Br15 0.00089 0.00029 0.00012
Br16 0.00180 0.00218 0.00053
Br17 0.00137 -0.00110 0.00361
Br18 0.00103 0.00058 0.00028
Br19 -0.00172 0.00079 -0.00101
Br20 -0.00018 0.00004 -0.00019
Br21 -0.00135 0.00162 0.00091
Br22 -0.00154 0.00133 -0.00039
Br23 0.01082 -0.03928 0.00060
Br24 -0.00041 0.00131 0.00020
Br25 0.00177 -0.00019 -0.00177
Br26 0.00084 -0.00034 -0.00003
Br27 -0.00255 -0.00137 -0.00253
Br28 0.00083 -0.00120 -0.00265
Br29 0.00114 0.00047 -0.00036
Br30 -0.00152 0.00088 -0.00097
Br31 0.00076 -0.00006 -0.00172
Br32 -0.00062 -0.00201 0.00104
Br33 -0.00120 -0.00069 0.00048
Br34 0.00072 0.01181 0.00321
Br35 -0.00060 -0.00065 0.00164
Br36 0.00169 -0.00098 -0.00140
Br37 0.00059 -0.00062 0.00005
Br38 0.00021 0.00118 0.00077
Br39 0.00154 -0.00057 -0.00042
Br40 -0.00098 0.00199 0.00425
Br41 -0.00162 -0.00019 -0.00087
Br42 -0.00054 -0.00001 0.00106
Br43 0.00006 0.00148 -0.00072
Br44 -0.00138 0.00093 -0.00056
Gd1 -0.00002 -0.00174 -0.00136
Gd2 -0.00003 -0.00136 0.00069
Gd3 0.00091 0.00051 0.00048
Gd4 -0.00584 0.00627 0.00878
Ho1 0.00065 -0.00096 0.00176
Ho2 0.00028 -0.00086 0.00230
Ho3 -0.00520 0.01601 -0.01071
Ho4 0.00050 0.00017 0.00150
Sc1 -0.00067 -0.00194 -0.00104
Sc2 -0.00053 -0.00315 -0.00148
Sc3 0.00069 0.00064 0.00290
Sc4 0.00004 0.00052 -0.00445
Sn1 -0.00077 0.00149 -0.00369
Sn2 0.00011 -0.00055 0.00057
Sn3 -0.00041 -0.00255 -0.00101
Sn4 0.00014 0.00126 0.00217

Br23 moved by 0.00184 -0.01489 -0.00001
Br1 -0.00159 -0.00088 0.00036
Br2 -0.00226 -0.00159 0.00222
Br3 0.00196 -0.00010 -0.00137
Br4 0.00068 -0.00061 0.00030
Br5 0.00103 -0.00084 -0.00042
Br6 0.00124 -0.00050 -0.00056
Br7 0.00108 -0.00091 0.00058
Br8 -0.00128 0.00092 -0.00030
Br9 -0.00021 0.00010 0.00032
Br10 -0.00161 -0.00033 0.00094
Br11 -0.00150 -0.00056 0.00050
Br12 -0.00181 0.00084 0.00014
Br13 -0.00090 -0.00038 -0.00008
Br14 0.00162 -0.00076 -0.00084
Br15 0.00101 -0.00024 0.00038
Br16 0.00085 -0.00427 -0.00015
Br17 0.00050 0.00068 -0.00284
Br18 0.00063 -0.00106 0.00036
Br19 -0.00178 0.00044 -0.00092
Br20 -0.00086 -0.00002 0.00119
Br21 -0.00094 -0.00004 -0.00028
Br22 -0.00158 0.00191 -0.00031
Br23 -0.01443 0.03741 0.00267
Br24 -0.00071 -0.00035 -0.00018
Br25 0.00162 0.00019 -0.00087
Br26 0.00101 0.00018 0.00017
Br27 0.00534 0.00224 0.00189
Br28 0.00193 0.00029 0.00209
Br29 0.00165 -0.00144 0.00270
Br30 -0.00157 0.00042 -0.00102
Br31 0.00000 -0.00016 0.00059
Br32 -0.00147 0.00242 0.00046
Br33 -0.00098 0.00024 0.00064
Br34 -0.00456 -0.01058 -0.00072
Br35 -0.00101 0.00049 -0.00239
Br36 0.00166 -0.00128 -0.00124
Br37 0.00053 -0.00023 -0.00005
Br38 0.00111 -0.00270 -0.00008
Br39 0.00140 -0.00112 0.00067
Br40 0.00323 -0.00332 -0.00342
Br41 -0.00147 0.00017 -0.00077
Br42 -0.00005 -0.00032 -0.00081
Br43 -0.00147 -0.00021 0.00136
Br44 -0.00151 0.00018 -0.00041
Gd1 0.00009 0.00311 -0.00065
Gd2 0.00025 0.00056 0.00043
Gd3 -0.00018 -0.00286 -0.00007
Gd4 0.00440 -0.00542 -0.01255
Ho1 0.00065 0.00042 0.00185
Ho2 0.00035 -0.00122 0.00098
Ho3 0.00447 -0.01563 0.00785
Ho4 0.00021 0.00042 0.00233
Sc1 0.00142 0.00322 -0.00191
Sc2 0.00009 0.00102 -0.00103
Sc3 0.00098 -0.00085 0.00166
Sc4 0.00064 0.00166 0.00149
Sn1 0.00145 -0.00360 -0.00006
Sn2 -0.00007 0.00053 0.00193
Sn3 0.00022 0.00287 -0.00259
Sn4 0.00047 0.00149 -0.00022

Br23 moved by -0.00210 -0.00109 0.01481
Br1 -0.00149 -0.00041 -0.00106
Br2 -0.00249 -0.00535 0.00218
Br3 0.00196 0.00008 -0.00034
Br4 0.00079 -0.00017 0.00061
Br5 0.00125 -0.00004 -0.00059
Br6 0.00125 0.00003 -0.00018
Br7 0.00112 0.00035 0.00017
Br8 -0.00130 0.00007 0.00056
Br9 -0.00036 0.00029 0.00070
Br10 -0.00148 0.00027 0.00103
Br11 -0.00153 0.00034 0.00080
Br12 -0.00147 0.00046 -0.00168
Br13 -0.00095 -0.00043 -0.00034
Br14 0.00161 -0.00050 0.00125
Br15 0.00108 -0.00039 0.00069
Br16 0.00280 0.00203 -0.00034
Br17 0.00144 -0.00008 0.00305
Br18 0.00046 -0.00106 -0.00015
Br19 -0.00162 0.00032 -0.00046
Br20 -0.00101 -0.00018 0.00157
Br21 -0.00117 0.00205 0.00081
Br22 -0.00149 0.00239 0.00033
Br23 0.02341 0.00221 -0.09641
Br24 -0.00056 0.00110 -0.00042
Br25 0.00126 -0.00046 0.00170
Br26 0.00095 -0.00063 0.00083
Br27 0.00240 0.00018 0.00116
Br28 0.00171 -0.00043 0.00220
Br29 -0.00113 -0.00466 0.00162
Br30 -0.00140 0.00083 -0.00057
Br31 -0.00501 0.00182 0.01185
Br32 0.00254 0.00233 0.02106
Br33 -0.00136 -0.00079 0.00128
Br34 -0.00223 -0.00297 -0.00375
Br35 0.00141 0.00671 0.00353
Br36 0.00167 -0.00103 0.00000
Br37 0.00074 0.00022 0.00061
Br38 0.00172 -0.00432 -0.00099
Br39 0.00136 -0.00107 0.00027
Br40 -0.00007 0.00495 0.00035
Br41 -0.00116 0.00056 0.00004
Br42 -0.00062 0.00030 0.00079
Br43 -0.00171 -0.00097 0.00186
Br44 -0.00168 0.00014 -0.00019
Gd1 0.00074 -0.00037 0.00097
Gd2 -0.00015 -0.00031 -0.00068
Gd3 -0.00090 -0.00068 -0.00511
Gd4 -0.02391 0.00075 0.04702
Ho1 0.00067 -0.00001 0.00030
Ho2 0.00078 -0.00006 -0.00153
Ho3 0.00105 -0.00061 0.00755
Ho4 0.00035 -0.00098 -0.00026
Sc1 0.00177 0.00578 0.00054
Sc2 -0.00014 -0.00067 0.00012
Sc3 0.00280 -0.00069 -0.00470
Sc4 -0.00112 -0.00350 0.00302
Sn1 -0.00253 -0.00623 0.00003
Sn2 -0.00020 -0.00143 -0.00018
Sn3 0.00062 0.00224 -0.00106
Sn4 0.00047 0.00269 -0.00145

Br23 moved by 0.00210 0.00109 -0.01481
Br1 -0.00170 -0.00018 0.00166
Br2 0.00020 0.00546 -0.00253
Br3 0.00201 0.00009 -0.00236
Br4 0.00067 -0.00057 0.00005
Br5 0.00088 0.00066 -0.00006
Br6 0.00121 -0.00032 -0.00040
Br7 0.00131 -0.00054 0.00135
Br8 -0.00133 0.00138 -0.00136
Br9 -0.00017 0.00030 0.00027
Br10 -0.00136 0.00050 0.00083
Br11 -0.00135 -0.00059 0.00029
Br12 -0.00142 0.00150 0.00307
Br13 -0.00056 0.00147 0.00007
Br14 0.00146 -0.00121 -0.00274
Br15 0.00082 0.00043 -0.00019
Br16 -0.00017 -0.00402 0.00073
Br17 0.00042 -0.00036 -0.00220
Br18 0.00119 0.00057 0.00078
Br19 -0.00189 0.00090 -0.00146
Br20 -0.00002 0.00020 -0.00057
Br21 -0.00112 -0.00044 -0.00016
Br22 -0.00164 0.00083 -0.00103
Br23 -0.02503 -0.00391 0.09644
Br24 -0.00055 -0.00013 0.00043
Br25 0.00212 0.00045 -0.00430
Br26 0.00090 0.00045 -0.00067
Br27 0.00049 0.00069 -0.00178
Br28 0.00108 -0.00048 -0.00269
Br29 0.00385 0.00362 0.00067
Br30 -0.00169 0.00048 -0.00142
Br31 0.00564 -0.00199 -0.01267
Br32 -0.00472 -0.00197 -0.02038
Br33 -0.00083 0.00035 -0.00015
Br34 -0.00174 0.00373 0.00619
Br35 -0.00296 -0.00671 -0.00418
Br36 0.00168 -0.00122 -0.00262
Br37 0.00039 -0.00105 -0.00060
Br38 -0.00040 0.00281 0.00169
Br39 0.00158 -0.00062 0.00000
Br40 0.00238 -0.00630 0.00036
Br41 -0.00192 -0.00056 -0.00167
Br42 0.00002 -0.00062 -0.00055
Br43 0.00030 0.00223 -0.00120
Br44 -0.00121 0.00098 -0.00078
Gd1 -0.00066 0.00170 -0.00297
Gd2 0.00036 -0.00050 0.00177
Gd3 0.00167 -0.00166 0.00547
Gd4 0.02059 0.00049 -0.04723
Ho1 0.00063 -0.00053 0.00330
Ho2 -0.00014 -0.00199 0.00479
Ho3 -0.00171 0.00092 -0.01014
Ho4 0.00035 0.00154 0.00407
Sc1 -0.00102 -0.00446 -0.00342
Sc2 -0.00030 -0.00147 -0.00261
Sc3 -0.00109 0.00047 0.00915
Sc4 0.00181 0.00558 -0.00588
Sn1 0.00311 0.00406 -0.00389
Sn2 0.00024 0.00141 0.00264
Sn3 -0.00083 -0.00191 -0.00255
Sn4 0.00014 0.00005 0.00336

Br24 moved by 0.01500 0.00003 -0.00003
Br1 -0.00247 0.00117 -0.00147
Br2 -0.00103 0.00060 -0.00026
Br3 0.00205 0.00011 -0.00105
Br4 0.00208 0.00001 0.00181
Br5 0.00084 0.00004 -0.00029
Br6 0.00120 -0.00016 -0.00029
Br7 0.01433 -0.00503 0.00701
Br8 -0.00127 0.00075 -0.00040
Br9 0.00111 -0.00204 -0.00139
Br10 -0.00154 0.00021 0.00088
Br11 -0.00145 -0.00012 0.00057
Br12 -0.00144 0.00110 0.00053
Br13 -0.00127 0.00356 -0.00072
Br14 0.00155 -0.00080 -0.00065
Br15 0.00104 0.00015 0.00023
Br16 0.00128 -0.00083 0.00024
Br17 0.00093 -0.00015 0.00050
Br18 0.00140 -0.00104 0.00049
Br19 -0.00165 0.00080 -0.00092
Br20 -0.00061 0.00010 0.00058
Br21 -0.00111 0.00090 0.00038
Br22 -0.00156 0.00169 -0.00033
Br23 -0.00182 -0.00030 0.00115
Br24 -0.08028 0.00652 -0.02435
Br25 0.00171 -0.00005 -0.00117
Br26 0.00089 -0.00002 0.00002
Br27 0.00133 0.00073 -0.00016
Br28 0.00138 -0.00043 -0.00008
Br29 0.00137 0.00014 0.00108
Br30 -0.00155 0.00045 -0.00113
Br31 0.00052 -0.00004 -0.00097
Br32 -0.00104 0.00030 0.00082
Br33 -0.00108 -0.00019 0.00060
Br34 -0.00230 0.00138 0.00398
Br35 -0.00128 0.00203 -0.00093
Br36 0.00175 -0.00127 -0.00126
Br37 0.00107 -0.00090 0.00018
Br38 0.00052 -0.00091 0.00056
Br39 0.00145 -0.00092 0.00033
Br40 0.00707 0.00074 0.00072
Br41 -0.00145 -0.00009 -0.00085
Br42 0.00779 0.00037 -0.00461
Br43 -0.00068 0.00053 0.00066
Br44 -0.00147 0.00046 -0.00046
Gd1 0.00048 0.00017 -0.00061
Gd2 0.00013 -0.00021 0.00032
Gd3 0.00034 -0.00128 -0.00004
Gd4 -0.00074 -0.00117 -0.00146
Ho1 -0.00031 -0.00088 0.00173
Ho2 0.00031 -0.00138 0.00155
Ho3 -0.00042 -0.00054 -0.00175
Ho4 -0.00103 0.00158 0.00278
Sc1 0.00111 -0.00091 -0.00078
Sc2 0.01726 -0.02337 0.00802
Sc3 0.00052 0.00041 0.00247
Sc4 0.03509 0.01728 0.01072
Sn1 0.00031 -0.00156 -0.00200
Sn2 -0.00003 -0.00015 0.00108
Sn3 0.00036 0.00092 -0.00226
Sn4 0.00029 0.00150 0.00065

Br24 moved by -0.01500 -0.00003 0.00003
Br1 -0.00073 -0.00181 0.00215
Br2 -0.00124 -0.00041 -0.00015
Br3 0.00191 0.00006 -0.00167
Br4 -0.00061 -0.00074 -0.00114
Br5 0.00129 0.00057 -0.00036
Br6 0.00126 -0.00013 -0.00030
Br7 -0.01208 0.00501 -0.00571
Br8 -0.00135 0.00071 -0.00040
Br9 -0.00162 0.00264 0.00233
Br10 -0.00129 0.00056 0.00098
Br11 -0.00143 -0.00013 0.00051
Br12 -0.00145 0.00085 0.00087
Br13 -0.00025 -0.00249 0.00046
Br14 0.00153 -0.00091 -0.00085
Br15 0.00086 -0.00011 0.00027
Br16 0.00134 -0.00119 0.00016
Br17 0.00094 -0.00028 0.00030
Br18 0.00025 0.00050 0.00016
Br19 -0.00185 0.00042 -0.00100
Br20 -0.00043 -0.00008 0.00042
Br21 -0.00118 0.00068 0.00025
Br22 -0.00157 0.00154 -0.00038
Br23 -0.00193 -0.00062 0.00111
Br24 0.08109 -0.00451 0.02538
Br25 0.00167 0.00004 -0.00144
Br26 0.00096 -0.00016 0.00013
Br27 0.00147 0.00014 -0.00050
Br28 0.00140 -0.00047 -0.00044
Br29 0.00138 -0.00116 0.00124
Br30 -0.00153 0.00087 -0.00087
Br31 0.00019 -0.00016 -0.00004
Br32 -0.00107 0.00009 0.00059
Br33 -0.00110 -0.00025 0.00053
Br34 -0.00162 -0.00049 -0.00153
Br35 -0.00031 -0.00216 0.00018
Br36 0.00160 -0.00099 -0.00137
Br37 0.00006 0.00005 -0.00017
Br38 0.00080 -0.00063 0.00012
Br39 0.00149 -0.00077 -0.00008
Br40 -0.00476 -0.00222 -0.00001
Br41 -0.00164 0.00008 -0.00078
Br42 -0.00842 -0.00078 0.00500
Br43 -0.00074 0.00074 0.00000
Br44 -0.00142 0.00066 -0.00051
Gd1 -0.00041 0.00121 -0.00141
Gd2 0.00009 -0.00060 0.00079
Gd3 0.00040 -0.00106 0.00042
Gd4 -0.00083 0.00223 -0.00207
Ho1 0.00159 0.00033 0.00192
Ho2 0.00033 -0.00068 0.00172
Ho3 0.00004 0.00013 -0.00018
Ho4 0.00174 -0.00102 0.00101
Sc1 -0.00036 0.00223 -0.00215
Sc2 -0.01758 0.02175 -0.01071
Sc3 0.00117 -0.00062 0.00203
Sc4 -0.03624 -0.01672 -0.01445
Sn1 0.00035 -0.00053 -0.00176
Sn2 0.00007 0.00013 0.00141
Sn3 -0.00056 -0.00061 -0.00134
Sn4 0.00032 0.00125 0.00129

Br24 moved by -0.00184 0.01489 0.00001
Br1 -0.00116 0.00260 -0.00759
Br2 -0.00064 0.00280 -0.00021
Br3 0.00181 -0.00010 -0.00072
Br4 0.00092 -0.00138 0.00139
Br5 0.00112 -0.00068 -0.00070
Br6 0.00124 -0.00021 -0.00071
Br7 -0.00540 -0.00556 -0.00214
Br8 -0.00124 0.00156 -0.00048
Br9 -0.00589 0.00468 0.00800
Br10 -0.00177 -0.00012 0.00025
Br11 -0.00148 -0.00018 0.00051
Br12 -0.00122 0.00163 0.00001
Br13 0.00130 0.00694 -0.00005
Br14 0.00158 -0.00053 -0.00050
Br15 0.00106 0.00064 0.00067
Br16 0.00155 -0.00002 -0.00009
Br17 0.00099 0.00005 0.00039
Br18 -0.00017 0.00790 -0.00149
Br19 -0.00166 0.00098 -0.00067
Br20 -0.00095 0.00064 0.00169
Br21 -0.00103 0.00130 0.00006
Br22 -0.00152 0.00200 -0.00033
Br23 -0.00187 0.00036 0.00181
Br24 0.01590 -0.07331 0.01184
Br25 0.00174 0.00028 -0.00178
Br26 0.00096 0.00079 -0.00004
Br27 0.00138 0.00135 -0.00002
Br28 0.00141 -0.00040 0.00006
Br29 0.00202 0.00240 0.00115
Br30 -0.00179 -0.00059 -0.00093
Br31 0.00069 0.00018 -0.00132
Br32 -0.00094 0.00066 0.00092
Br33 -0.00103 -0.00014 0.00054
Br34 -0.00010 0.00247 0.00791
Br35 0.00234 0.00748 -0.00019
Br36 0.00169 -0.00159 -0.00199
Br37 0.00016 0.00043 -0.00093
Br38 0.00052 -0.00191 0.00061
Br39 0.00139 -0.00112 -0.00004
Br40 0.00251 0.00596 0.00223
Br41 -0.00160 0.00002 -0.00107
Br42 0.00256 -0.00046 -0.00469
Br43 -0.00067 -0.00002 0.00081
Br44 -0.00149 0.00014 -0.00054
Gd1 0.00056 -0.00090 0.00193
Gd2 0.00030 0.00044 0.00107
Gd3 0.00029 -0.00200 0.00013
Gd4 -0.00259 -0.00676 -0.00197
Ho1 0.00212 0.00052 -0.00228
Ho2 0.00027 -0.00308 0.00055
Ho3 -0.00145 -0.00100 -0.00377
Ho4 -0.00003 0.00278 0.00533
Sc1 -0.00124 -0.00589 -0.00165
Sc2 -0.01512 0.03603 -0.01142
Sc3 0.00082 -0.00171 0.00359
Sc4 0.00215 0.01182 -0.00205
Sn1 -0.00018 -0.00339 -0.00190
Sn2 -0.00011 -0.00045 0.00137
Sn3 0.00064 0.00385 -0.00144
Sn4 0.00033 0.00183 0.00090

Br24 moved by 0.00184 -0.01489 -0.00001
Br1 -0.00202 -0.00319 0.00810
Br2 -0.00162 -0.00257 -0.00020
Br3 0.00216 0.00028 -0.00199
Br4 0.00052 0.00062 -0.00074
Br5 0.00101 0.00128 0.00005
Br6 0.00122 -0.00009 0.00011
Br7 0.00781 0.00528 0.00367
Br8 -0.00139 -0.00009 -0.00032
Br9 0.00524 -0.00400 -0.00691
Br10 -0.00107 0.00089 0.00160
Br11 -0.00141 -0.00007 0.00057
Br12 -0.00166 0.00033 0.00137
Br13 -0.00275 -0.00575 -0.00020
Br14 0.00150 -0.00117 -0.00100
Br15 0.00084 -0.00059 -0.00017
Br16 0.00106 -0.00199 0.00049
Br17 0.00088 -0.00048 0.00041
Br18 0.00181 -0.00826 0.00210
Br19 -0.00184 0.00024 -0.00125
Br20 -0.00009 -0.00061 -0.00067
Br21 -0.00126 0.00029 0.00057
Br22 -0.00160 0.00124 -0.00037
Br23 -0.00188 -0.00126 0.00045
Br24 -0.01519 0.07153 -0.01058
Br25 0.00165 -0.00028 -0.00084
Br26 0.00090 -0.00096 0.00020
Br27 0.00142 -0.00046 -0.00064
Br28 0.00137 -0.00050 -0.00058
Br29 0.00074 -0.00339 0.00117
Br30 -0.00130 0.00189 -0.00107
Br31 0.00002 -0.00037 0.00032
Br32 -0.00117 -0.00026 0.00050
Br33 -0.00116 -0.00030 0.00059
Br34 -0.00386 -0.00158 -0.00546
Br35 -0.00404 -0.00778 -0.00057
Br36 0.00167 -0.00067 -0.00066
Br37 0.00096 -0.00127 0.00094
Br38 0.00080 0.00037 0.00007
Br39 0.00154 -0.00057 0.00029
Br40 -0.00007 -0.00742 -0.00153
Br41 -0.00149 -0.00003 -0.00056
Br42 -0.00310 0.00016 0.00490
Br43 -0.00075 0.00129 -0.00016
Br44 -0.00140 0.00097 -0.00043
Gd1 -0.00048 0.00227 -0.00391
Gd2 -0.00009 -0.00124 0.00005
Gd3 0.00045 -0.00036 0.00026
Gd4 0.00105 0.00774 -0.00155
Ho1 -0.00079 -0.00104 0.00586
Ho2 0.00037 0.00100 0.00271
Ho3 0.00107 0.00057 0.00181
Ho4 0.00073 -0.00220 -0.00145
Sc1 0.00195 0.00714 -0.00129
Sc2 0.01337 -0.03524 0.00790
Sc3 0.00086 0.00147 0.00093
Sc4 -0.00193 -0.00991 -0.00106
Sn1 0.00084 0.00128 -0.00184
Sn2 0.00015 0.00043 0.00113
Sn3 -0.00082 -0.00351 -0.00217
Sn4 0.00028 0.00092 0.00103

Br24 moved by -0.00210 -0.00109 0.01481
Br1 -0.00100 -0.00553 0.00659
Br2 -0.00125 -0.00025 -0.00032
Br3 0.00198 0.00014 -0.00083
Br4 0.00191 0.00100 0.00241
Br5 0.00115 0.00041 -0.00025
Br6 0.00125 -0.00013 0.00013
Br7 0.00624 -0.00105 0.00124
Br8 -0.00129 0.00055 -0.00032
Br9 -0.00234 0.00334 0.00125
Br10 -0.00136 0.00048 0.00143
Br11 -0.00147 -0.00008 0.00068
Br12 -0.00149 0.00066 0.00043
Br13 -0.00131 0.00006 -0.00061
Br14 0.00155 -0.00086 -0.00053
Br15 0.00090 0.00033 0.00033
Br16 0.00130 -0.00136 0.00023
Br17 0.00091 -0.00023 0.00061
Br18 0.00093 -0.00197 0.00105
Br19 -0.00163 0.00080 -0.00086
Br20 -0.00032 -0.00010 -0.00001
Br21 -0.00123 0.00063 0.00067
Br22 -0.00160 0.00158 -0.00028
Br23 -0.00177 -0.00033 0.00069
Br24 -0.01438 0.01295 -0.02984
Br25 0.00167 -0.00012 -0.00087
Br26 0.00089 -0.00024 0.00009
Br27 0.00146 0.00045 -0.00038
Br28 0.00139 -0.00045 0.00004
Br29 0.00124 -0.00091 0.00102
Br30 -0.00140 0.00081 -0.00082
Br31 0.00044 -0.00023 -0.00072
Br32 -0.00109 0.00025 0.00088
Br33 -0.00112 -0.00018 0.00066
Br34 0.00048 0.00312 0.00464
Br35 -0.00163 -0.00128 -0.00091
Br36 0.00162 -0.00104 -0.00060
Br37 0.00061 -0.00146 0.00093
Br38 0.00083 -0.00063 0.00024
Br39 0.00149 -0.00085 0.00063
Br40 0.00068 0.00026 0.00117
Br41 -0.00152 -0.00025 -0.00064
Br42 -0.00438 -0.00174 0.00294
Br43 -0.00072 0.00068 0.00073
Br44 -0.00148 0.00057 -0.00035
Gd1 -0.00037 0.00200 -0.00223
Gd2 0.00001 -0.00043 -0.00046
Gd3 0.00034 -0.00109 -0.00033
Gd4 -0.00050 0.00152 -0.00087
Ho1 0.00059 -0.00102 0.00075
Ho2 0.00021 -0.00105 0.00168
Ho3 -0.00068 -0.00076 -0.00142
Ho4 0.00083 0.00012 -0.00035
Sc1 0.00078 0.00151 -0.00052
Sc2 0.00553 -0.01314 0.00736
Sc3 0.00077 0.00079 0.00185
Sc4 0.00711 0.00344 0.00579
Sn1 0.00044 -0.00077 -0.00205
Sn2 0.00002 0.00000 0.00069
Sn3 -0.00054 -0.00026 -0.00270
Sn4 0.00028 0.00136 0.00029

Br24 moved by 0.00210 0.00109 -0.01481
Br1 -0.00221 0.00510 -0.00614
Br2 -0.00101 0.00046 -0.00009
Br3 0.00199 0.00003 -0.00187
Br4 -0.00041 -0.00169 -0.00169
Br5 0.00097 0.00020 -0.00039
Br6 0.00121 -0.00016 -0.00072
Br7 -0.00379 0.00086 0.00033
Br8 -0.00133 0.00091 -0.00048
Br9 0.00178 -0.00271 -0.00028
Br10 -0.00148 0.00029 0.00043
Br11 -0.00141 -0.00017 0.00041
Br12 -0.00140 0.00130 0.00098
Br13 -0.00020 0.00098 0.00035
Br14 0.00153 -0.00084 -0.00097
Br15 0.00100 -0.00028 0.00017
Br16 0.00131 -0.00065 0.00018
Br17 0.00096 -0.00020 0.00020
Br18 0.00073 0.00145 -0.00042
Br19 -0.00187 0.00043 -0.00106
Br20 -0.00071 0.00012 0.00100
Br21 -0.00106 0.00096 -0.00004
Br22 -0.00153 0.00166 -0.00043
Br23 -0.00198 -0.00058 0.00157
Br24 0.01313 -0.01221 0.02953
Br25 0.00171 0.00012 -0.00175
Br26 0.00096 0.00007 0.00006
Br27 0.00134 0.00043 -0.00028
Br28 0.00138 -0.00045 -0.00056
Br29 0.00152 -0.00010 0.00130
Br30 -0.00169 0.00050 -0.00118
Br31 0.00027 0.00003 -0.00030
Br32 -0.00101 0.00015 0.00054
Br33 -0.00107 -0.00026 0.00047
Br34 -0.00449 -0.00231 -0.00226
Br35 0.00002 0.00118 0.00015
Br36 0.00173 -0.00122 -0.00202
Br37 0.00052 0.00057 -0.00088
Br38 0.00049 -0.00090 0.00046
Br39 0.00144 -0.00084 -0.00038
Br40 0.00169 -0.00164 -0.00042
Br41 -0.00156 0.00023 -0.00099
Br42 0.00371 0.00138 -0.00267
Br43 -0.00070 0.00059 -0.00007
Br44 -0.00141 0.00054 -0.00062
Gd1 0.00045 -0.00063 0.00022
Gd2 0.00021 -0.00038 0.00156
Gd3 0.00040 -0.00127 0.00071
Gd4 -0.00106 -0.00052 -0.00264
Ho1 0.00070 0.00046 0.00286
Ho2 0.00042 -0.00102 0.00159
Ho3 0.00032 0.00034 -0.00053
Ho4 -0.00012 0.00046 0.00414
Sc1 -0.00004 -0.00021 -0.00241
Sc2 -0.00598 0.01106 -0.00965
Sc3 0.00091 -0.00099 0.00267
Sc4 -0.00623 -0.00125 -0.00851
Sn1 0.00022 -0.00133 -0.00171
Sn2 0.00001 -0.00003 0.00180
Sn3 0.00035 0.00059 -0.00092
Sn4 0.00033 0.00139 0.00164

Br25 moved by 0.01500 0.00003 -0.00003
Br1 -0.00159 -0.00028 0.00023
Br2 -0.00109 -0.00003 -0.00023
Br3 0.00191 0.00008 -0.00123
Br4 0.00072 -0.00026 0.00036
Br5 0.00107 0.00039 -0.00033
Br6 0.00130 -0.00008 -0.00041
Br7 0.00122 -0.00003 0.00072
Br8 0.00066 -0.00460 -0.00368
Br9 -0.00028 0.00030 0.00053
Br10 -0.00142 0.00040 0.00085
Br11 -0.00149 0.00005 0.00058
Br12 -0.00144 0.00097 0.00057
Br13 -0.00075 0.00052 -0.00014
Br14 0.00174 0.00356 0.00011
Br15 0.00101 -0.00009 0.00036
Br16 0.00132 -0.00098 0.00017
Br17 0.00078 -0.00023 0.00033
Br18 0.00083 -0.00026 0.00028
Br19 -0.00185 0.00067 -0.00082
Br20 -0.00066 0.00000 0.00049
Br21 -0.00117 0.00082 0.00008
Br22 -0.00168 0.00185 -0.00020
Br23 -0.00179 -0.00037 0.00071
Br24 -0.00053 0.00053 0.00000
Br25 -0.04658 0.00766 0.01835
Br26 0.00035 0.00146 0.00327
Br27 0.00148 0.00051 -0.00051
Br28 0.00034 -0.00036 -0.00326
Br29 0.00133 -0.00062 0.00107
Br30 -0.00157 0.00081 -0.00092
Br31 0.00207 -0.00058 -0.00316
Br32 -0.00107 0.00037 0.00052
Br33 0.00724 -0.00052 0.00273
Br34 -0.00204 0.00040 0.00114
Br35 -0.00073 0.00003 -0.00044
Br36 0.00149 -0.00131 -0.00105
Br37 -0.00023 -0.00010 0.00059
Br38 0.00063 -0.00094 0.00022
Br39 0.00140 -0.00021 0.00037
Br40 0.00118 -0.00060 0.00026
Br41 0.00615 0.00288 -0.00298
Br42 -0.00032 -0.00006 -0.00001
Br43 -0.00050 0.00024 0.00178
Br44 0.00007 0.00049 -0.00103
Gd1 0.00000 0.00060 -0.00080
Gd2 0.00012 -0.00039 0.00076
Gd3 0.00601 -0.01036 0.00682
Gd4 -0.00124 0.00071 -0.00063
Ho1 0.00066 -0.00032 0.00152
Ho2 0.00228 -0.00087 0.00083
Ho3 0.00067 -0.00012 -0.00003
Ho4 0.00133 -0.00077 0.00164
Sc1 0.00033 0.00079 -0.00131
Sc2 -0.00024 -0.00111 -0.00120
Sc3 0.01698 -0.00338 -0.02472
Sc4 0.00024 0.00089 -0.00124
Sn1 0.00033 -0.00111 -0.00167
Sn2 0.00022 -0.00044 0.00167
Sn3 0.00000 0.00004 -0.00186
Sn4 0.00480 0.00337 0.00396

Br25 moved by -0.01500 -0.00003 0.00003
Br1 -0.00161 -0.00031 0.00038
Br2 -0.00117 0.00024 -0.00018
Br3 0.00205 0.00010 -0.00148
Br4 0.00074 -0.00048 0.00029
Br5 0.00105 0.00022 -0.00032
Br6 0.00116 -0.00021 -0.00018
Br7 0.00121 -0.00016 0.00080
Br8 -0.00325 0.00599 0.00283
Br9 -0.00025 0.00029 0.00044
Br10 -0.00142 0.00038 0.00101
Br11 -0.00139 -0.00030 0.00050
Br12 -0.00145 0.00099 0.00083
Br13 -0.00075 0.00053 -0.00012
Br14 0.00137 -0.00527 -0.00161
Br15 0.00090 0.00014 0.00014
Br16 0.00129 -0.00103 0.00024
Br17 0.00109 -0.00020 0.00047
Br18 0.00083 -0.00022 0.00035
Br19 -0.00165 0.00056 -0.00110
Br20 -0.00038 0.00002 0.00051
Br21 -0.00112 0.00077 0.00055
Br22 -0.00145 0.00140 -0.00051
Br23 -0.00196 -0.00054 0.00155
Br24 -0.00058 0.00043 0.00002
Br25 0.04990 -0.00766 -0.02049
Br26 0.00152 -0.00164 -0.00312
Br27 0.00132 0.00037 -0.00015
Br28 0.00246 -0.00055 0.00269
Br29 0.00143 -0.00038 0.00125
Br30 -0.00152 0.00051 -0.00107
Br31 -0.00136 0.00039 0.00218
Br32 -0.00104 0.00002 0.00088
Br33 -0.00941 -0.00001 -0.00143
Br34 -0.00191 0.00047 0.00132
Br35 -0.00088 -0.00014 -0.00031
Br36 0.00186 -0.00096 -0.00158
Br37 0.00136 -0.00075 -0.00057
Br38 0.00069 -0.00060 0.00047
Br39 0.00154 -0.00148 -0.00012
Br40 0.00115 -0.00080 0.00047
Br41 -0.00918 -0.00278 0.00118
Br42 -0.00027 -0.00026 0.00025
Br43 -0.00092 0.00102 -0.00112
Br44 -0.00299 0.00064 0.00006
Gd1 0.00008 0.00076 -0.00121
Gd2 0.00009 -0.00042 0.00035
Gd3 -0.00537 0.00796 -0.00635
Gd4 -0.00032 0.00030 -0.00289
Ho1 0.00064 -0.00024 0.00209
Ho2 -0.00165 -0.00120 0.00244
Ho3 -0.00104 -0.00028 -0.00191
Ho4 -0.00061 0.00133 0.00218
Sc1 0.00040 0.00050 -0.00162
Sc2 -0.00020 -0.00103 -0.00130
Sc3 -0.01538 0.00316 0.02859
Sc4 0.00045 0.00122 -0.00170
Sn1 0.00033 -0.00099 -0.00208
Sn2 -0.00019 0.00040 0.00082
Sn3 -0.00019 0.00028 -0.00175
Sn4 -0.00408 -0.00049 -0.00187

Br25 moved by -0.00184 0.01489 0.00001
Br1 -0.00158 -0.00012 0.00031
Br2 -0.00110 -0.00003 -0.00015
Br3 0.00198 0.00067 -0.00142
Br4 0.00085 0.00039 0.00028
Br5 0.00112 0.00072 -0.00029
Br6 0.00142 0.00052 -0.00032
Br7 0.00125 0.00009 0.00072
Br8 -0.00535 0.00529 0.00502
Br9 -0.00032 0.00045 0.00061
Br10 -0.00142 0.00071 0.00116
Br11 -0.00141 0.00091 0.00063
Br12 -0.00142 0.00110 0.00064
Br13 -0.00070 0.00079 -0.00012
Br14 0.00380 0.00790 0.00026
Br15 0.00101 0.00077 0.00041
Br16 0.00136 -0.00065 0.00013
Br17 0.00163 0.00054 -0.00056
Br18 0.00087 0.00000 0.00034
Br19 -0.00162 0.00127 -0.00080
Br20 -0.00074 0.00020 0.00132
Br21 -0.00108 0.00105 -0.00020
Br22 -0.00191 0.00342 -0.00005
Br23 -0.00183 -0.00065 0.00073
Br24 -0.00060 0.00075 -0.00010
Br25 0.01523 -0.04229 -0.00350
Br26 0.00146 -0.00035 0.00296
Br27 0.00131 0.00000 -0.00040
Br28 0.00181 -0.00215 -0.00010
Br29 0.00132 -0.00065 0.00114
Br30 -0.00138 0.00137 -0.00102
Br31 0.00048 0.00009 -0.00108
Br32 -0.00154 -0.00053 -0.00138
Br33 -0.00418 -0.00184 -0.00108
Br34 -0.00206 0.00038 0.00133
Br35 -0.00093 -0.00036 -0.00045
Br36 0.00220 -0.00074 -0.00073
Br37 0.00195 0.00233 -0.00496
Br38 0.00068 -0.00102 0.00032
Br39 0.00126 -0.00001 0.00070
Br40 0.00111 -0.00092 0.00029
Br41 -0.00063 0.00034 -0.00282
Br42 0.00004 -0.00012 -0.00054
Br43 -0.00036 -0.00022 0.00332
Br44 -0.00086 0.00336 -0.00025
Gd1 -0.00009 -0.00021 -0.00088
Gd2 0.00001 -0.00260 0.00020
Gd3 -0.00401 0.01484 -0.00900
Gd4 -0.00080 0.00127 -0.00140
Ho1 0.00045 -0.00213 0.00163
Ho2 -0.00028 -0.00163 -0.00062
Ho3 0.00032 0.00147 -0.00082
Ho4 -0.00077 -0.00200 0.00225
Sc1 0.00047 0.00040 -0.00186
Sc2 -0.00024 -0.00175 -0.00130
Sc3 -0.00553 0.00888 0.01425
Sc4 0.00030 0.00116 -0.00087
Sn1 0.00020 -0.00113 -0.00080
Sn2 -0.00033 -0.00248 0.00192
Sn3 -0.00002 -0.00037 -0.00244
Sn4 -0.00080 0.00351 -0.00060

Br25 moved by 0.00184 -0.01489 -0.00001
Br1 -0.00161 -0.00047 0.00030
Br2 -0.00116 0.00024 -0.00026
Br3 0.00198 -0.00049 -0.00129
Br4 0.00061 -0.00113 0.00037
Br5 0.00101 -0.00011 -0.00036
Br6 0.00104 -0.00081 -0.00027
Br7 0.00119 -0.00028 0.00080
Br8 0.00286 -0.00393 -0.00596
Br9 -0.00021 0.00014 0.00035
Br10 -0.00141 0.00006 0.00069
Br11 -0.00147 -0.00116 0.00045
Br12 -0.00147 0.00086 0.00077
Br13 -0.00081 0.00027 -0.00014
Br14 -0.00082 -0.00989 -0.00178
Br15 0.00090 -0.00072 0.00009
Br16 0.00125 -0.00136 0.00028
Br17 0.00023 -0.00098 0.00137
Br18 0.00079 -0.00048 0.00030
Br19 -0.00188 -0.00003 -0.00113
Br20 -0.00030 -0.00017 -0.00031
Br21 -0.00121 0.00053 0.00083
Br22 -0.00121 -0.00019 -0.00066
Br23 -0.00193 -0.00027 0.00155
Br24 -0.00051 0.00021 0.00011
Br25 -0.01202 0.04311 0.00004
Br26 0.00039 0.00023 -0.00281
Br27 0.00149 0.00087 -0.00026
Br28 0.00097 0.00124 -0.00046
Br29 0.00144 -0.00035 0.00119
Br30 -0.00171 -0.00006 -0.00097
Br31 0.00019 -0.00027 0.00016
Br32 -0.00055 0.00094 0.00283
Br33 0.00201 0.00140 0.00219
Br34 -0.00190 0.00050 0.00114
Br35 -0.00068 0.00024 -0.00030
Br36 0.00118 -0.00149 -0.00191
Br37 -0.00081 -0.00315 0.00486
Br38 0.00064 -0.00052 0.00037
Br39 0.00167 -0.00168 -0.00045
Br40 0.00122 -0.00049 0.00045
Br41 -0.00250 -0.00040 0.00118
Br42 -0.00063 -0.00021 0.00080
Br43 -0.00105 0.00149 -0.00264
Br44 -0.00206 -0.00219 -0.00071
Gd1 0.00017 0.00158 -0.00113
Gd2 0.00021 0.00178 0.00091
Gd3 0.00504 -0.01791 0.01023
Gd4 -0.00075 -0.00026 -0.00217
Ho1 0.00084 0.00157 0.00199
Ho2 0.00093 -0.00051 0.00390
Ho3 -0.00069 -0.00188 -0.00115
Ho4 0.00146 0.00260 0.00157
Sc1 0.00026 0.00089 -0.00109
Sc2 -0.00020 -0.00039 -0.00121
Sc3 0.00711 -0.00889 -0.00955
Sc4 0.00039 0.00096 -0.00208
Sn1 0.00046 -0.00097 -0.00297
Sn2 0.00036 0.00246 0.00058
Sn3 -0.00017 0.00068 -0.00118
Sn4 0.00138 -0.00075 0.00253

Br25 moved by -0.00210 -0.00109 0.01481
Br1 -0.00166 -0.00031 0.00146
Br2 -0.00075 0.00087 0.00040
Br3 0.00207 0.00000 -0.00274
Br4 0.00058 -0.00138 0.00013
Br5 0.00097 0.00078 -0.00002
Br6 0.00117 -0.00024 -0.00008
Br7 0.00135 -0.00044 0.00127
Br8 -0.00404 0.00813 -0.00016
Br9 -0.00039 0.00030 0.00078
Br10 -0.00141 0.00056 0.00118
Br11 -0.00125 -0.00042 0.00029
Br12 -0.00149 0.00110 0.00214
Br13 -0.00067 0.00073 0.00017
Br14 0.00110 -0.00402 -0.00538
Br15 0.00099 0.00077 -0.00014
Br16 0.00106 -0.00146 0.00053
Br17 0.00000 -0.00174 0.00206
Br18 0.00099 -0.00008 0.00076
Br19 -0.00188 0.00121 -0.00165
Br20 -0.00092 0.00059 0.00146
Br21 -0.00124 0.00056 0.00058
Br22 -0.00044 -0.00193 -0.00170
Br23 -0.00224 -0.00095 0.00413
Br24 -0.00042 0.00000 0.00044
Br25 0.02582 0.00306 -0.09334
Br26 0.00408 0.00746 0.00648
Br27 0.00115 -0.00004 0.00043
Br28 0.00427 0.00110 0.01495
Br29 0.00168 -0.00004 0.00192
Br30 -0.00193 -0.00026 -0.00156
Br31 -0.00438 0.00147 0.01013
Br32 -0.00077 0.00024 0.00317
Br33 -0.00035 -0.00044 0.00221
Br34 -0.00201 0.00080 0.00346
Br35 -0.00061 -0.00084 0.00045
Br36 0.00164 -0.00169 -0.00379
Br37 -0.00084 -0.00835 0.00586
Br38 0.00073 -0.00004 0.00104
Br39 0.00141 0.00060 0.00092
Br40 0.00119 -0.00122 0.00121
Br41 -0.00709 -0.00497 0.00049
Br42 -0.00090 -0.00044 0.00151
Br43 -0.00023 0.00061 0.00353
Br44 0.00031 0.00386 -0.00110
Gd1 -0.00025 0.00081 -0.00253
Gd2 0.00080 -0.00167 0.00235
Gd3 0.00153 -0.00229 0.00920
Gd4 0.00081 -0.00018 -0.00860
Ho1 0.00073 0.00008 0.00326
Ho2 -0.00111 -0.00638 0.00587
Ho3 -0.00119 0.00028 -0.00613
Ho4 0.00195 0.00617 0.00417
Sc1 0.00037 -0.00052 -0.00388
Sc2 -0.00014 -0.00074 -0.00283
Sc3 -0.01720 0.00159 0.04377
Sc4 0.00085 0.00210 -0.00498
Sn1 0.00052 0.00020 -0.00437
Sn2 0.00069 0.00202 0.00183
Sn3 -0.00033 -0.00120 -0.00363
Sn4 -0.00269 -0.00375 0.00261

Br25 moved by 0.00210 0.00109 -0.01481
Br1 -0.00154 -0.00028 -0.00086
Br2 -0.00152 -0.00067 -0.00082
Br3 0.00189 0.00017 0.00004
Br4 0.00088 0.00064 0.00053
Br5 0.00116 -0.00017 -0.00064
Br6 0.00130 -0.00006 -0.00051
Br7 0.00108 0.00026 0.00026
Br8 0.00144 -0.00673 -0.00059
Br9 -0.00014 0.00029 0.00019
Br10 -0.00142 0.00020 0.00066
Br11 -0.00164 0.00017 0.00079
Br12 -0.00140 0.00085 -0.00075
Br13 -0.00083 0.00031 -0.00043
Br14 0.00200 0.00242 0.00388
Br15 0.00092 -0.00073 0.00064
Br16 0.00155 -0.00056 -0.00014
Br17 0.00187 0.00131 -0.00126
Br18 0.00067 -0.00040 -0.00013
Br19 -0.00162 0.00001 -0.00026
Br20 -0.00012 -0.00057 -0.00046
Br21 -0.00105 0.00102 0.00004
Br22 -0.00267 0.00513 0.00098
Br23 -0.00151 0.00004 -0.00189
Br24 -0.00069 0.00097 -0.00043
Br25 -0.02459 -0.00219 0.09348
Br26 -0.00230 -0.00777 -0.00649
Br27 0.00165 0.00092 -0.00109
Br28 -0.00145 -0.00199 -0.01493
Br29 0.00107 -0.00098 0.00040
Br30 -0.00116 0.00158 -0.00043
Br31 0.00515 -0.00169 -0.01129
Br32 -0.00134 0.00016 -0.00177
Br33 -0.00191 -0.00001 -0.00110
Br34 -0.00194 0.00008 -0.00101
Br35 -0.00099 0.00073 -0.00120
Br36 0.00170 -0.00058 0.00118
Br37 0.00199 0.00770 -0.00603
Br38 0.00060 -0.00148 -0.00035
Br39 0.00152 -0.00230 -0.00069
Br40 0.00115 -0.00017 -0.00048
Br41 0.00410 0.00500 -0.00208
Br42 0.00031 0.00012 -0.00125
Br43 -0.00119 0.00066 -0.00290
Br44 -0.00321 -0.00276 0.00013
Gd1 0.00033 0.00057 0.00053
Gd2 -0.00059 0.00090 -0.00124
Gd3 -0.00054 -0.00072 -0.00822
Gd4 -0.00240 0.00120 0.00514
Ho1 0.00057 -0.00062 0.00033
Ho2 0.00175 0.00433 -0.00267
Ho3 0.00080 -0.00070 0.00421
Ho4 -0.00127 -0.00561 -0.00041
Sc1 0.00036 0.00183 0.00096
Sc2 -0.00030 -0.00140 0.00034
Sc3 0.02067 -0.00219 -0.04276
Sc4 -0.00016 0.00000 0.00206
Sn1 0.00014 -0.00229 0.00063
Sn2 -0.00064 -0.00204 0.00068
Sn3 0.00013 0.00152 0.00005
Sn4 0.00338 0.00656 -0.00056

Br26 moved by 0.01500 0.00003 -0.00003
Br1 -0.00160 -0.00023 0.00041
Br2 0.00012 0.00057 0.00081
Br3 0.00199 0.00024 -0.00153
Br4 0.00079 0.00013 0.00023
Br5 0.00106 0.00041 -0.00028
Br6 0.00126 -0.00006 -0.00022
Br7 0.00127 -0.00013 0.00078
Br8 0.00837 -0.00314 0.00396
Br9 -0.00028 0.00036 0.00042
Br10 -0.00143 0.00046 0.00106
Br11 -0.00147 0.00009 0.00060
Br12 -0.00136 0.00111 0.00105
Br13 -0.00065 0.00070 -0.00014
Br14 0.00075 -0.00023 -0.00261
Br15 0.00063 0.00244 -0.00028
Br16 0.00128 -0.00103 0.00024
Br17 0.00086 -0.00027 0.00044
Br18 0.00094 -0.00005 0.00036
Br19 -0.00097 -0.00030 -0.00075
Br20 0.00031 -0.00157 -0.00080
Br21 -0.00118 0.00079 0.00030
Br22 -0.00172 0.00141 -0.00028
Br23 -0.00175 -0.00053 0.00116
Br24 -0.00059 0.00051 -0.00003
Br25 0.00109 0.00045 0.00187
Br26 -0.07767 0.00423 -0.02851
Br27 0.00138 0.00035 -0.00028
Br28 0.00145 -0.00052 0.00003
Br29 0.00135 -0.00070 0.00109
Br30 -0.00155 0.00131 -0.00110
Br31 0.01248 0.00091 -0.00653
Br32 -0.00108 0.00013 0.00085
Br33 -0.00125 -0.00019 0.00082
Br34 -0.00194 0.00039 0.00149
Br35 -0.00013 -0.00095 0.00010
Br36 0.00171 -0.00101 -0.00116
Br37 0.00017 0.00210 -0.00047
Br38 0.00067 -0.00075 0.00039
Br39 0.00147 -0.00073 0.00033
Br40 0.00129 -0.00075 0.00032
Br41 0.00385 0.00242 -0.00029
Br42 -0.00007 -0.00010 -0.00049
Br43 -0.00071 0.00063 0.00067
Br44 -0.00149 0.00082 -0.00038
Gd1 -0.00006 0.00051 -0.00130
Gd2 0.00012 -0.00088 0.00038
Gd3 0.00089 -0.00006 -0.00037
Gd4 -0.00260 0.00175 -0.00091
Ho1 0.00124 -0.00175 0.00243
Ho2 0.01533 -0.02473 0.01262
Ho3 -0.00021 -0.00008 -0.00140
Ho4 0.00039 -0.00152 0.00238
Sc1 -0.00060 -0.00006 -0.00169
Sc2 -0.00027 -0.00140 -0.00128
Sc3 0.03751 0.01675 0.01927
Sc4 -0.00014 0.00185 -0.00129
Sn1 0.00038 -0.00087 -0.00209
Sn2 0.00028 -0.00036 0.00136
Sn3 -0.00013 0.00003 -0.00211
Sn4 0.00024 0.00110 0.00034

Br26 moved by -0.01500 -0.00003 0.00003
Br1 -0.00160 -0.00036 0.00020
Br2 -0.00239 -0.00038 -0.00124
Br3 0.00198 -0.00006 -0.00118
Br4 0.00067 -0.00085 0.00042
Br5 0.00106 0.00020 -0.00037
Br6 0.00121 -0.00023 -0.00037
Br7 0.00116 -0.00005 0.00075
Br8 -0.01092 0.00448 -0.00460
Br9 -0.00025 0.00023 0.00055
Br10 -0.00141 0.00031 0.00080
Br11 -0.00141 -0.00033 0.00048
Br12 -0.00153 0.00085 0.00035
Br13 -0.00085 0.00035 -0.00011
Br14 0.00233 -0.00146 0.00105
Br15 0.00129 -0.00241 0.00079
Br16 0.00134 -0.00099 0.00016
Br17 0.00101 -0.00016 0.00036
Br18 0.00072 -0.00044 0.00028
Br19 -0.00254 0.00161 -0.00119
Br20 -0.00137 0.00159 0.00184
Br21 -0.00111 0.00079 0.00033
Br22 -0.00140 0.00182 -0.00043
Br23 -0.00200 -0.00038 0.00109
Br24 -0.00052 0.00046 0.00005
Br25 0.00226 -0.00047 -0.00450
Br26 0.07772 -0.00552 0.02750
Br27 0.00143 0.00053 -0.00038
Br28 0.00133 -0.00038 -0.00055
Br29 0.00140 -0.00031 0.00123
Br30 -0.00154 0.00001 -0.00090
Br31 -0.01171 -0.00099 0.00533
Br32 -0.00102 0.00026 0.00056
Br33 -0.00093 -0.00026 0.00031
Br34 -0.00201 0.00048 0.00097
Br35 -0.00147 0.00083 -0.00085
Br36 0.00165 -0.00124 -0.00146
Br37 0.00094 -0.00294 0.00046
Br38 0.00065 -0.00079 0.00030
Br39 0.00146 -0.00096 -0.00008
Br40 0.00105 -0.00065 0.00042
Br41 -0.00691 -0.00236 -0.00133
Br42 -0.00053 -0.00022 0.00074
Br43 -0.00071 0.00064 -0.00002
Br44 -0.00141 0.00030 -0.00059
Gd1 0.00014 0.00085 -0.00071
Gd2 0.00009 0.00006 0.00073
Gd3 -0.00014 -0.00228 0.00075
Gd4 0.00104 -0.00072 -0.00257
Ho1 0.00004 0.00118 0.00117
Ho2 -0.01484 0.02223 -0.00917
Ho3 -0.00016 -0.00033 -0.00054
Ho4 0.00032 0.00205 0.00145
Sc1 0.00135 0.00136 -0.00129
Sc2 -0.00017 -0.00075 -0.00123
Sc3 -0.03398 -0.01551 -0.01372
Sc4 0.00083 0.00026 -0.00164
Sn1 0.00028 -0.00123 -0.00166
Sn2 -0.00024 0.00033 0.00114
Sn3 -0.00007 0.00029 -0.00150
Sn4 0.00038 0.00165 0.00159

Br26 moved by -0.00184 0.01489 0.00001
Br1 -0.00161 -0.00004 0.00052
Br2 -0.00104 -0.00080 0.00049
Br3 0.00202 0.00090 -0.00220
Br4 0.00117 0.00203 0.00028
Br5 0.00108 0.00074 -0.00027
Br6 0.00136 0.00026 -0.00048
Br7 0.00134 0.00074 0.00070
Br8 -0.00545 -0.00405 -0.00270
Br9 -0.00061 0.00079 0.00143
Br10 -0.00135 0.00068 0.00097
Br11 -0.00125 0.00061 0.00036
Br12 -0.00154 0.00107 0.00131
Br13 -0.00065 0.00127 0.00025
Br14 0.00116 -0.00057 -0.00739
Br15 0.00257 0.00462 0.00022
Br16 0.00124 -0.00112 0.00021
Br17 0.00073 -0.00044 -0.00007
Br18 0.00095 0.00020 0.00060
Br19 -0.00296 0.01014 -0.00305
Br20 -0.00492 0.00351 0.00691
Br21 -0.00117 0.00081 -0.00029
Br22 -0.00143 0.00108 -0.00063
Br23 -0.00177 -0.00069 0.00059
Br24 -0.00048 0.00136 -0.00007
Br25 0.00332 -0.00018 0.00616
Br26 0.01459 -0.07623 0.01366
Br27 0.00135 -0.00002 -0.00036
Br28 0.00154 -0.00080 0.00021
Br29 0.00115 -0.00176 0.00135
Br30 -0.00093 0.00321 -0.00100
Br31 0.00310 -0.00077 -0.00523
Br32 -0.00112 -0.00011 0.00061
Br33 -0.00115 -0.00093 0.00068
Br34 -0.00197 0.00056 0.00079
Br35 -0.00132 0.00163 -0.00247
Br36 0.00181 -0.00036 -0.00031
Br37 0.00441 0.00815 0.00056
Br38 0.00074 -0.00060 0.00033
Br39 0.00152 -0.00043 0.00032
Br40 0.00114 -0.00069 0.00016
Br41 0.00024 0.00546 0.00073
Br42 -0.00001 0.00007 -0.00059
Br43 -0.00065 0.00060 0.00097
Br44 -0.00137 0.00136 -0.00036
Gd1 -0.00018 0.00020 -0.00111
Gd2 -0.00023 -0.00256 0.00054
Gd3 0.00109 0.00303 0.00048
Gd4 -0.00104 0.00312 0.00129
Ho1 -0.00114 -0.00641 0.00136
Ho2 -0.01618 0.03964 -0.01119
Ho3 -0.00001 0.00025 -0.00097
Ho4 -0.00157 -0.00603 0.00173
Sc1 0.00166 0.00085 -0.00539
Sc2 -0.00035 -0.00295 -0.00214
Sc3 0.00388 0.01118 0.00309
Sc4 0.00035 -0.00065 -0.00025
Sn1 0.00056 -0.00024 -0.00151
Sn2 0.00012 -0.00092 0.00289
Sn3 -0.00022 -0.00069 -0.00199
Sn4 -0.00052 0.00091 -0.00073

Br26 moved by 0.00184 -0.01489 -0.00001
Br1 -0.00159 -0.00055 0.00009
Br2 -0.00121 0.00102 -0.00091
Br3 0.00194 -0.00073 -0.00049
Br4 0.00029 -0.00278 0.00037
Br5 0.00105 -0.00013 -0.00038
Br6 0.00111 -0.00056 -0.00010
Br7 0.00109 -0.00094 0.00082
Br8 0.00284 0.00557 0.00189
Br9 0.00009 -0.00020 -0.00049
Br10 -0.00148 0.00009 0.00089
Br11 -0.00164 -0.00086 0.00072
Br12 -0.00135 0.00089 0.00009
Br13 -0.00085 -0.00022 -0.00051
Br14 0.00192 -0.00111 0.00594
Br15 -0.00069 -0.00466 0.00028
Br16 0.00138 -0.00089 0.00019
Br17 0.00113 0.00001 0.00088
Br18 0.00071 -0.00068 0.00003
Br19 -0.00053 -0.00906 0.00115
Br20 0.00397 -0.00357 -0.00601
Br21 -0.00112 0.00078 0.00093
Br22 -0.00170 0.00216 -0.00008
Br23 -0.00198 -0.00022 0.00168
Br24 -0.00063 -0.00040 0.00009
Br25 0.00007 0.00015 -0.00879
Br26 -0.01453 0.07899 -0.01489
Br27 0.00145 0.00090 -0.00030
Br28 0.00124 -0.00010 -0.00073
Br29 0.00161 0.00077 0.00097
Br30 -0.00215 -0.00191 -0.00099
Br31 -0.00246 0.00053 0.00426
Br32 -0.00098 0.00051 0.00081
Br33 -0.00104 0.00049 0.00045
Br34 -0.00198 0.00031 0.00167
Br35 -0.00028 -0.00174 0.00168
Br36 0.00154 -0.00190 -0.00231
Br37 -0.00317 -0.00878 -0.00053
Br38 0.00059 -0.00094 0.00035
Br39 0.00142 -0.00127 -0.00007
Br40 0.00119 -0.00071 0.00059
Br41 -0.00341 -0.00545 -0.00234
Br42 -0.00058 -0.00040 0.00084
Br43 -0.00077 0.00067 -0.00032
Br44 -0.00152 -0.00026 -0.00062
Gd1 0.00026 0.00117 -0.00090
Gd2 0.00044 0.00177 0.00056
Gd3 -0.00035 -0.00541 -0.00008
Gd4 -0.00052 -0.00211 -0.00487
Ho1 0.00247 0.00591 0.00226
Ho2 0.01818 -0.04477 0.01567
Ho3 -0.00036 -0.00066 -0.00098
Ho4 0.00225 0.00663 0.00208
Sc1 -0.00096 0.00042 0.00248
Sc2 -0.00009 0.00083 -0.00035
Sc3 -0.00181 -0.01126 0.00160
Sc4 0.00033 0.00279 -0.00269
Sn1 0.00009 -0.00187 -0.00224
Sn2 -0.00009 0.00088 -0.00042
Sn3 0.00003 0.00101 -0.00162
Sn4 0.00114 0.00186 0.00267

Br26 moved by -0.00210 -0.00109 0.01481
Br1 -0.00160 -0.00030 0.00060
Br2 -0.00030 0.00109 0.00087
Br3 0.00202 -0.00001 -0.00148
Br4 0.00062 -0.00061 0.00019
Br5 0.00104 0.00033 -0.00021
Br6 0.00112 -0.00029 -0.00002
Br7 0.00125 -0.00036 0.00086
Br8 0.00156 -0.00011 0.00016
Br9 -0.00009 0.00022 0.00001
Br10 -0.00145 0.00037 0.00115
Br11 -0.00143 -0.00047 0.00056
Br12 -0.00145 0.00113 0.00135
Br13 -0.00080 0.00090 -0.00001
Br14 0.00236 -0.00413 0.00475
Br15 0.00047 -0.00025 -0.00015
Br16 0.00126 -0.00103 0.00033
Br17 0.00098 -0.00037 0.00110
Br18 0.00094 -0.00004 0.00043
Br19 -0.00157 -0.00154 -0.00008
Br20 -0.00204 0.00232 0.00111
Br21 -0.00113 0.00073 0.00097
Br22 -0.00154 0.00148 -0.00026
Br23 -0.00195 -0.00053 0.00190
Br24 -0.00061 0.00029 0.00002
Br25 0.00486 0.00324 0.00492
Br26 -0.01634 0.01568 -0.03462
Br27 0.00136 0.00050 -0.00014
Br28 0.00148 -0.00032 0.00020
Br29 0.00156 -0.00034 0.00132
Br30 -0.00167 0.00040 -0.00116
Br31 -0.00435 -0.00215 0.00221
Br32 -0.00104 0.00021 0.00116
Br33 -0.00100 -0.00006 0.00056
Br34 -0.00197 0.00039 0.00187
Br35 -0.00057 -0.00269 0.00215
Br36 0.00169 -0.00122 -0.00166
Br37 -0.00015 -0.00117 -0.00069
Br38 0.00064 -0.00077 0.00048
Br39 0.00145 -0.00071 0.00048
Br40 0.00119 -0.00095 0.00054
Br41 -0.00136 0.00124 0.00010
Br42 -0.00014 -0.00029 -0.00025
Br43 -0.00068 0.00060 0.00092
Br44 -0.00128 0.00080 -0.00054
Gd1 0.00001 0.00072 -0.00178
Gd2 0.00028 -0.00030 0.00048
Gd3 -0.00050 -0.00115 -0.00142
Gd4 -0.00043 0.00031 -0.00442
Ho1 0.00115 0.00041 0.00276
Ho2 0.00820 -0.01694 0.01020
Ho3 -0.00029 -0.00013 -0.00202
Ho4 0.00065 0.00081 0.00291
Sc1 0.00025 -0.00018 -0.00268
Sc2 -0.00033 -0.00111 -0.00128
Sc3 0.00982 0.00337 0.01185
Sc4 0.00013 0.00227 -0.00191
Sn1 0.00027 -0.00108 -0.00286
Sn2 -0.00010 0.00107 0.00032
Sn3 -0.00010 0.00018 -0.00241
Sn4 -0.00039 0.00056 0.00031

Br26 moved by 0.00210 0.00109 -0.01481
Br1 -0.00160 -0.00030 0.00001
Br2 -0.00199 -0.00091 -0.00133
Br3 0.00195 0.00019 -0.00123
Br4 0.00084 -0.00013 0.00046
Br5 0.00109 0.00028 -0.00044
Br6 0.00134 0.00000 -0.00057
Br7 0.00119 0.00017 0.00066
Br8 -0.00421 0.00157 -0.00098
Br9 -0.00045 0.00037 0.00096
Br10 -0.00138 0.00040 0.00070
Br11 -0.00145 0.00021 0.00052
Br12 -0.00144 0.00083 0.00004
Br13 -0.00071 0.00014 -0.00024
Br14 0.00073 0.00231 -0.00611
Br15 0.00145 0.00030 0.00066
Br16 0.00135 -0.00098 0.00007
Br17 0.00089 -0.00005 -0.00029
Br18 0.00071 -0.00044 0.00021
Br19 -0.00194 0.00281 -0.00184
Br20 0.00103 -0.00233 -0.00011
Br21 -0.00116 0.00085 -0.00033
Br22 -0.00159 0.00175 -0.00045
Br23 -0.00180 -0.00038 0.00036
Br24 -0.00050 0.00068 0.00000
Br25 -0.00140 -0.00315 -0.00739
Br26 0.01814 -0.01577 0.03509
Br27 0.00144 0.00038 -0.00052
Br28 0.00130 -0.00059 -0.00072
Br29 0.00120 -0.00066 0.00100
Br30 -0.00142 0.00091 -0.00083
Br31 0.00514 0.00199 -0.00322
Br32 -0.00106 0.00019 0.00025
Br33 -0.00118 -0.00038 0.00056
Br34 -0.00198 0.00049 0.00058
Br35 -0.00105 0.00267 -0.00300
Br36 0.00166 -0.00104 -0.00097
Br37 0.00127 0.00030 0.00070
Br38 0.00069 -0.00076 0.00021
Br39 0.00149 -0.00098 -0.00023
Br40 0.00114 -0.00044 0.00020
Br41 -0.00177 -0.00127 -0.00173
Br42 -0.00046 -0.00003 0.00052
Br43 -0.00074 0.00067 -0.00027
Br44 -0.00162 0.00032 -0.00044
Gd1 0.00007 0.00065 -0.00022
Gd2 -0.00007 -0.00051 0.00064
Gd3 0.00124 -0.00121 0.00183
Gd4 -0.00113 0.00070 0.00092
Ho1 0.00015 -0.00097 0.00084
Ho2 -0.00751 0.01474 -0.00717
Ho3 -0.00008 -0.00028 0.00008
Ho4 0.00005 -0.00021 0.00090
Sc1 0.00048 0.00148 -0.00025
Sc2 -0.00011 -0.00103 -0.00122
Sc3 -0.00823 -0.00359 -0.00760
Sc4 0.00056 -0.00018 -0.00103
Sn1 0.00039 -0.00102 -0.00088
Sn2 0.00013 -0.00109 0.00218
Sn3 -0.00009 0.00014 -0.00119
Sn4 0.00099 0.00220 0.00164

Br27 moved by 0.01500 0.00003 -0.00003
Br1 -0.00164 -0.00024 0.00050
Br2 -0.00129 0.00012 -0.00017
Br3 0.00200 0.00016 -0.00143
Br4 0.00073 -0.00034 0.00030
Br5 0.00105 0.00059 -0.00028
Br6 0.00120 -0.00001 -0.00028
Br7 0.00126 -0.00028 0.00076
Br8 -0.00133 0.00068 -0.00045
Br9 -0.00026 0.00031 0.00046
Br10 -0.00149 0.00046 0.00097
Br11 -0.00153 0.00027 0.00047
Br12 -0.00163 0.00071 0.00135
Br13 -0.00078 0.00072 -0.00011
Br14 0.00149 -0.00083 -0.00066
Br15 0.00096 0.00007 0.00023
Br16 -0.00055 0.00004 0.00053
Br17 -0.00007 0.00093 0.00170
Br18 0.00084 -0.00006 0.00035
Br19 -0.00175 0.00067 -0.00099
Br20 -0.00047 0.00007 0.00025
Br21 -0.00118 -0.00069 -0.00074
Br22 -0.00161 0.00151 -0.00045
Br23 0.00983 -0.00306 0.00369
Br24 -0.00063 0.00046 0.00006
Br25 0.00177 -0.00009 -0.00156
Br26 0.00090 -0.00014 0.00003
Br27 -0.08681 -0.00007 0.01247
Br28 0.00175 0.00049 -0.00428
Br29 0.00082 0.00050 0.00045
Br30 -0.00156 0.00070 -0.00106
Br31 0.00046 -0.00016 -0.00080
Br32 0.00247 -0.00208 0.00076
Br33 -0.00117 -0.00050 0.00038
Br34 0.00057 -0.00060 0.00157
Br35 -0.00092 -0.00009 -0.00026
Br36 0.00167 -0.00108 -0.00147
Br37 0.00055 -0.00045 -0.00003
Br38 -0.00003 0.00196 0.00056
Br39 0.00154 -0.00088 0.00013
Br40 0.00105 -0.00008 0.00222
Br41 -0.00158 -0.00004 -0.00088
Br42 -0.00020 -0.00020 -0.00005
Br43 0.00390 0.00233 -0.00246
Br44 -0.00141 0.00088 -0.00068
Gd1 0.00069 0.00025 -0.00144
Gd2 0.00017 -0.00079 0.00073
Gd3 0.00097 -0.00003 0.00011
Gd4 0.00081 0.00071 -0.00150
Ho1 0.00063 -0.00040 0.00191
Ho2 0.00030 -0.00102 0.00181
Ho3 0.04901 0.02004 -0.00769
Ho4 0.00032 0.00031 0.00218
Sc1 0.00096 -0.00057 -0.00166
Sc2 -0.00013 -0.00120 -0.00143
Sc3 0.00076 0.00003 0.00265
Sc4 0.00066 0.00134 -0.00131
Sn1 0.01705 -0.02075 -0.00653
Sn2 0.00056 -0.00121 0.00154
Sn3 -0.00024 -0.00059 -0.00207
Sn4 0.00051 0.00123 0.00162

Br27 moved by -0.01500 -0.00003 0.00003
Br1 -0.00156 -0.00034 0.00011
Br2 -0.00097 0.00009 -0.00024
Br3 0.00197 0.00002 -0.00127
Br4 0.00073 -0.00040 0.00036
Br5 0.00108 0.00005 -0.00036
Br6 0.00126 -0.00028 -0.00031
Br7 0.00117 0.00010 0.00077
Br8 -0.00129 0.00077 -0.00035
Br9 -0.00027 0.00028 0.00051
Br10 -0.00134 0.00032 0.00088
Br11 -0.00135 -0.00050 0.00062
Br12 -0.00125 0.00128 0.00001
Br13 -0.00072 0.00034 -0.00015
Br14 0.00159 -0.00088 -0.00083
Br15 0.00095 -0.00003 0.00027
Br16 0.00317 -0.00207 -0.00013
Br17 0.00192 -0.00133 -0.00083
Br18 0.00082 -0.00042 0.00028
Br19 -0.00175 0.00056 -0.00093
Br20 -0.00057 -0.00005 0.00074
Br21 -0.00110 0.00236 0.00144
Br22 -0.00151 0.00171 -0.00026
Br23 -0.01354 0.00200 -0.00117
Br24 -0.00048 0.00051 -0.00004
Br25 0.00161 0.00008 -0.00106
Br26 0.00095 -0.00003 0.00012
Br27 0.08663 -0.00015 -0.01255
Br28 0.00099 -0.00141 0.00377
Br29 0.00193 -0.00149 0.00184
Br30 -0.00153 0.00062 -0.00093
Br31 0.00024 -0.00004 -0.00021
Br32 -0.00460 0.00237 0.00056
Br33 -0.00102 0.00005 0.00075
Br34 -0.00457 0.00156 0.00099
Br35 -0.00069 -0.00003 -0.00048
Br36 0.00168 -0.00117 -0.00116
Br37 0.00057 -0.00040 0.00004
Br38 0.00133 -0.00350 0.00013
Br39 0.00139 -0.00080 0.00011
Br40 0.00125 -0.00134 -0.00149
Br41 -0.00151 0.00002 -0.00076
Br42 -0.00040 -0.00012 0.00031
Br43 -0.00530 -0.00095 0.00297
Br44 -0.00149 0.00024 -0.00030
Gd1 -0.00064 0.00108 -0.00055
Gd2 0.00004 -0.00005 0.00039
Gd3 -0.00021 -0.00230 0.00029
Gd4 -0.00233 0.00031 -0.00203
Ho1 0.00067 -0.00015 0.00169
Ho2 0.00034 -0.00105 0.00146
Ho3 -0.04637 -0.01883 0.00515
Ho4 0.00038 0.00026 0.00163
Sc1 -0.00024 0.00187 -0.00124
Sc2 -0.00032 -0.00096 -0.00107
Sc3 0.00092 -0.00024 0.00187
Sc4 0.00006 0.00077 -0.00168
Sn1 -0.01638 0.01811 0.00260
Sn2 -0.00053 0.00118 0.00091
Sn3 0.00006 0.00085 -0.00154
Sn4 0.00012 0.00153 0.00037

Br27 moved by -0.00184 0.01489 0.00001
Br1 -0.00143 0.00075 0.00016
Br2 -0.00133 -0.00077 -0.00031
Br3 0.00210 0.00054 -0.00084
Br4 0.00081 0.00005 0.00038
Br5 0.00129 0.00243 -0.00025
Br6 0.00136 0.00079 0.00039
Br7 0.00149 0.00092 0.00095
Br8 -0.00136 0.00028 -0.00034
Br9 -0.00033 0.00052 0.00073
Br10 -0.00062 0.00242 0.00054
Br11 -0.00107 0.00160 0.00118
Br12 -0.00084 0.00346 -0.00270
Br13 -0.00051 0.00144 -0.00045
Br14 0.00139 -0.00124 -0.00010
Br15 0.00095 0.00010 0.00029
Br16 0.00262 -0.00016 -0.00021
Br17 0.00018 0.00087 0.00536
Br18 0.00098 0.00048 0.00005
Br19 -0.00164 0.00067 -0.00081
Br20 -0.00031 -0.00005 -0.00010
Br21 -0.00105 0.00993 0.00708
Br22 -0.00159 0.00058 -0.00013
Br23 -0.00370 -0.00198 0.00037
Br24 -0.00026 0.00142 0.00012
Br25 0.00175 -0.00042 -0.00178
Br26 0.00084 -0.00054 0.00010
Br27 0.01162 -0.06017 -0.00306
Br28 0.00414 -0.00028 -0.00641
Br29 0.00093 0.00038 -0.00114
Br30 -0.00144 0.00107 -0.00087
Br31 0.00028 -0.00030 -0.00033
Br32 -0.00212 -0.00389 0.00083
Br33 -0.00135 -0.00130 0.00063
Br34 -0.00383 0.00345 0.00453
Br35 -0.00078 -0.00081 -0.00022
Br36 0.00172 -0.00060 -0.00143
Br37 0.00058 -0.00049 0.00005
Br38 0.00590 0.00980 -0.00052
Br39 0.00182 -0.00003 -0.00065
Br40 0.00322 0.00003 0.00389
Br41 -0.00161 -0.00006 -0.00087
Br42 -0.00061 0.00011 0.00127
Br43 -0.00104 0.00453 -0.00441
Br44 -0.00099 0.00188 -0.00063
Gd1 -0.00231 -0.00434 0.00019
Gd2 -0.00051 -0.00333 0.00051
Gd3 0.00088 0.00310 -0.00022
Gd4 -0.00084 0.00395 -0.00209
Ho1 0.00065 -0.00099 0.00114
Ho2 0.00040 -0.00047 0.00138
Ho3 0.00465 0.00740 0.00071
Ho4 0.00046 -0.00027 0.00142
Sc1 -0.00044 0.00106 0.00138
Sc2 -0.00070 -0.00333 -0.00140
Sc3 0.00085 0.00060 0.00240
Sc4 -0.00045 -0.00026 -0.00401
Sn1 -0.01421 0.02433 -0.00137
Sn2 -0.00082 -0.00023 -0.00300
Sn3 -0.00319 -0.00535 -0.00090
Sn4 -0.00061 0.00074 0.00351

Br27 moved by 0.00184 -0.01489 -0.00001
Br1 -0.00177 -0.00134 0.00046
Br2 -0.00093 0.00100 -0.00011
Br3 0.00186 -0.00037 -0.00187
Br4 0.00065 -0.00080 0.00027
Br5 0.00084 -0.00183 -0.00040
Br6 0.00110 -0.00109 -0.00099
Br7 0.00094 -0.00112 0.00058
Br8 -0.00126 0.00119 -0.00046
Br9 -0.00020 0.00007 0.00024
Br10 -0.00222 -0.00165 0.00131
Br11 -0.00182 -0.00186 -0.00011
Br12 -0.00206 -0.00152 0.00414
Br13 -0.00100 -0.00039 0.00019
Br14 0.00170 -0.00046 -0.00141
Br15 0.00095 -0.00005 0.00021
Br16 0.00000 -0.00187 0.00061
Br17 0.00169 -0.00132 -0.00465
Br18 0.00068 -0.00097 0.00059
Br19 -0.00186 0.00056 -0.00111
Br20 -0.00073 0.00007 0.00110
Br21 -0.00123 -0.00848 -0.00654
Br22 -0.00153 0.00267 -0.00058
Br23 -0.00003 0.00111 0.00187
Br24 -0.00086 -0.00047 -0.00011
Br25 0.00163 0.00041 -0.00084
Br26 0.00101 0.00038 0.00006
Br27 -0.01004 0.06291 0.00292
Br28 -0.00137 -0.00065 0.00591
Br29 0.00182 -0.00140 0.00352
Br30 -0.00165 0.00024 -0.00112
Br31 0.00043 0.00010 -0.00070
Br32 0.00004 0.00434 0.00058
Br33 -0.00083 0.00086 0.00050
Br34 -0.00021 -0.00252 -0.00203
Br35 -0.00082 0.00068 -0.00053
Br36 0.00164 -0.00167 -0.00120
Br37 0.00054 -0.00036 -0.00005
Br38 -0.00443 -0.01108 0.00118
Br39 0.00112 -0.00166 0.00090
Br40 -0.00089 -0.00145 -0.00314
Br41 -0.00148 0.00004 -0.00076
Br42 0.00002 -0.00043 -0.00102
Br43 -0.00046 -0.00325 0.00504
Br44 -0.00191 -0.00079 -0.00034
Gd1 0.00242 0.00573 -0.00222
Gd2 0.00073 0.00255 0.00062
Gd3 -0.00015 -0.00549 0.00059
Gd4 -0.00072 -0.00295 -0.00137
Ho1 0.00065 0.00044 0.00247
Ho2 0.00024 -0.00161 0.00189
Ho3 -0.00484 -0.00782 -0.00274
Ho4 0.00024 0.00086 0.00241
Sc1 0.00118 0.00020 -0.00435
Sc2 0.00026 0.00121 -0.00111
Sc3 0.00083 -0.00081 0.00211
Sc4 0.00114 0.00240 0.00108
Sn1 0.01586 -0.02846 -0.00279
Sn2 0.00086 0.00019 0.00555
Sn3 0.00296 0.00570 -0.00269
Sn4 0.00124 0.00204 -0.00158

Br27 moved by -0.00210 -0.00109 0.01481
Br1 -0.00157 -0.00029 0.00000
Br2 -0.00106 -0.00020 -0.00014
Br3 0.00197 0.00008 -0.00107
Br4 0.00076 -0.00037 0.00046
Br5 0.00109 0.00017 -0.00044
Br6 0.00128 -0.00017 -0.00052
Br7 0.00122 0.00021 0.00071
Br8 -0.00129 0.00073 -0.00019
Br9 -0.00038 0.00034 0.00078
Br10 -0.00140 0.00033 0.00069
Br11 -0.00155 0.00030 0.00062
Br12 -0.00133 0.00121 -0.00022
Br13 -0.00070 0.00027 -0.00012
Br14 0.00153 -0.00072 -0.00021
Br15 0.00099 0.00000 0.00037
Br16 0.00205 -0.00124 0.00018
Br17 -0.00028 0.00390 0.00371
Br18 0.00077 -0.00044 0.00025
Br19 -0.00172 0.00060 -0.00080
Br20 -0.00074 -0.00003 0.00122
Br21 -0.00100 0.00056 0.00005
Br22 -0.00160 0.00184 -0.00025
Br23 -0.00051 -0.00181 0.00257
Br24 -0.00040 0.00075 -0.00001
Br25 0.00150 -0.00005 -0.00051
Br26 0.00099 -0.00007 0.00027
Br27 0.02572 0.00339 -0.03091
Br28 -0.00346 -0.00440 0.00876
Br29 0.00189 -0.00423 0.00432
Br30 -0.00151 0.00066 -0.00082
Br31 -0.00002 0.00001 0.00048
Br32 -0.00263 0.00206 0.00140
Br33 -0.00124 -0.00006 0.00070
Br34 -0.00337 0.00124 0.00044
Br35 -0.00057 0.00010 -0.00042
Br36 0.00165 -0.00123 -0.00089
Br37 0.00059 -0.00048 0.00016
Br38 0.00083 -0.00184 -0.00018
Br39 0.00144 -0.00093 -0.00019
Br40 0.00389 0.00244 0.00457
Br41 -0.00149 -0.00003 -0.00060
Br42 -0.00051 0.00005 0.00102
Br43 -0.00024 -0.00066 0.00133
Br44 -0.00198 -0.00014 -0.00049
Gd1 -0.00005 0.00087 -0.00041
Gd2 -0.00013 -0.00003 0.00062
Gd3 0.00075 -0.00222 -0.00096
Gd4 -0.00159 0.00084 -0.00419
Ho1 0.00070 -0.00027 0.00120
Ho2 0.00050 -0.00114 0.00064
Ho3 -0.01553 -0.00724 0.00535
Ho4 0.00056 0.00025 0.00085
Sc1 -0.00024 0.00239 -0.00125
Sc2 -0.00028 -0.00119 -0.00116
Sc3 0.00112 -0.00018 0.00095
Sc4 -0.00108 -0.00005 -0.00149
Sn1 -0.00443 0.00428 0.00291
Sn2 0.00025 -0.00105 0.00117
Sn3 -0.00005 0.00037 -0.00106
Sn4 0.00188 0.00250 0.00074

Br27 moved by 0.00210 0.00109 -0.01481
Br1 -0.00163 -0.00030 0.00060
Br2 -0.00120 0.00041 -0.00027
Br3 0.00199 0.00010 -0.00163
Br4 0.00070 -0.00037 0.00019
Br5 0.00104 0.00044 -0.00021
Br6 0.00119 -0.00012 -0.00007
Br7 0.00121 -0.00040 0.00082
Br8 -0.00134 0.00073 -0.00061
Br9 -0.00015 0.00025 0.00019
Br10 -0.00143 0.00044 0.00117
Br11 -0.00133 -0.00055 0.00047
Br12 -0.00155 0.00076 0.00159
Br13 -0.00080 0.00078 -0.00014
Br14 0.00155 -0.00098 -0.00129
Br15 0.00092 0.00004 0.00013
Br16 0.00058 -0.00077 0.00022
Br17 0.00216 -0.00444 -0.00303
Br18 0.00089 -0.00005 0.00038
Br19 -0.00178 0.00063 -0.00112
Br20 -0.00030 0.00005 -0.00021
Br21 -0.00129 0.00107 0.00062
Br22 -0.00153 0.00139 -0.00045
Br23 -0.00328 0.00088 -0.00033
Br24 -0.00071 0.00023 0.00003
Br25 0.00189 0.00005 -0.00211
Br26 0.00087 -0.00011 -0.00012
Br27 -0.02308 -0.00271 0.03017
Br28 0.00639 0.00366 -0.00956
Br29 0.00087 0.00309 -0.00189
Br30 -0.00158 0.00065 -0.00117
Br31 0.00072 -0.00021 -0.00148
Br32 0.00058 -0.00168 -0.00001
Br33 -0.00095 -0.00039 0.00043
Br34 -0.00061 -0.00033 0.00203
Br35 -0.00103 -0.00022 -0.00034
Br36 0.00171 -0.00103 -0.00174
Br37 0.00054 -0.00037 -0.00015
Br38 0.00049 0.00028 0.00087
Br39 0.00149 -0.00076 0.00044
Br40 -0.00149 -0.00374 -0.00373
Br41 -0.00160 0.00002 -0.00104
Br42 -0.00009 -0.00037 -0.00076
Br43 -0.00122 0.00191 -0.00065
Br44 -0.00091 0.00126 -0.00048
Gd1 0.00011 0.00048 -0.00159
Gd2 0.00035 -0.00079 0.00048
Gd3 0.00000 -0.00012 0.00132
Gd4 -0.00001 0.00018 0.00064
Ho1 0.00060 -0.00028 0.00241
Ho2 0.00014 -0.00093 0.00262
Ho3 0.01530 0.00690 -0.00711
Ho4 0.00015 0.00033 0.00296
Sc1 0.00095 -0.00106 -0.00167
Sc2 -0.00016 -0.00095 -0.00134
Sc3 0.00056 -0.00004 0.00355
Sc4 0.00175 0.00214 -0.00146
Sn1 0.00500 -0.00631 -0.00655
Sn2 -0.00022 0.00103 0.00130
Sn3 -0.00014 -0.00005 -0.00253
Sn4 -0.00129 0.00024 0.00117

Br28 moved by 0.01500 0.00003 -0.00003
Br1 -0.00160 -0.00030 0.00032
Br2 -0.00115 0.00012 -0.00020
Br3 0.00206 0.00030 -0.00139
Br4 0.00075 -0.00025 0.00022
Br5 0.00102 0.00044 -0.00028
Br6 0.00116 -0.00001 -0.00015
Br7 0.00116 -0.00011 0.00071
Br8 -0.00137 0.00090 -0.00040
Br9 -0.00022 0.00030 0.00035
Br10 -0.00154 0.00050 0.00121
Br11 -0.00152 0.00065 0.00061
Br12 -0.00143 0.00108 0.00067
Br13 -0.00076 0.00060 -0.00016
Br14 0.00128 -0.00090 -0.00098
Br15 0.00096 0.00014 0.00022
Br16 0.00134 -0.00106 0.00017
Br17 0.00093 0.00377 0.00031
Br18 0.00085 -0.00020 0.00031
Br19 -0.00173 0.00072 -0.00098
Br20 -0.00051 0.00004 0.00046
Br21 -0.00123 0.00108 0.00041
Br22 -0.00145 0.00166 -0.00016
Br23 -0.00189 -0.00100 0.00139
Br24 -0.00056 0.00050 0.00001
Br25 0.00064 0.00029 0.00147
Br26 0.00098 0.00007 0.00019
Br27 0.00179 0.00327 -0.00507
Br28 -0.05697 0.01132 0.00489
Br29 0.00131 -0.00033 0.00102
Br30 -0.00155 0.00077 -0.00110
Br31 0.00022 -0.00009 -0.00026
Br32 0.00349 -0.00911 0.00463
Br33 0.00293 -0.00063 0.00004
Br34 -0.00178 0.00073 0.00154
Br35 -0.00082 -0.00013 -0.00036
Br36 0.00175 -0.00018 -0.00223
Br37 0.00046 -0.00077 0.00003
Br38 -0.00030 -0.00194 -0.00108
Br39 0.00116 -0.00113 0.00058
Br40 0.00104 -0.00079 0.00036
Br41 -0.00186 -0.00030 -0.00113
Br42 -0.00021 -0.00019 -0.00011
Br43 0.01303 0.00376 0.00198
Br44 0.00365 0.00350 -0.00017
Gd1 -0.00002 0.00047 -0.00108
Gd2 0.00078 -0.00188 -0.00002
Gd3 0.00970 -0.01654 -0.00954
Gd4 -0.00052 0.00053 -0.00180
Ho1 0.00059 -0.00061 0.00196
Ho2 0.00027 -0.00131 0.00174
Ho3 0.01011 -0.00167 0.01049
Ho4 0.00029 0.00056 0.00289
Sc1 0.00041 0.00044 -0.00140
Sc2 -0.00021 -0.00110 -0.00115
Sc3 0.00177 0.00016 0.00125
Sc4 0.00050 0.00113 -0.00148
Sn1 0.00170 -0.00199 -0.00166
Sn2 0.00061 -0.00113 0.00065
Sn3 0.00094 0.00027 -0.00228
Sn4 0.00955 0.00562 -0.00648

Br28 moved by -0.01500 -0.00003 0.00003
Br1 -0.00160 -0.00029 0.00029
Br2 -0.00111 0.00010 -0.00022
Br3 0.00190 -0.00013 -0.00132
Br4 0.00071 -0.00049 0.00044
Br5 0.00110 0.00018 -0.00037
Br6 0.00130 -0.00028 -0.00044
Br7 0.00128 -0.00008 0.00082
Br8 -0.00126 0.00056 -0.00040
Br9 -0.00031 0.00029 0.00061
Br10 -0.00129 0.00027 0.00065
Br11 -0.00136 -0.00090 0.00048
Br12 -0.00146 0.00088 0.00073
Br13 -0.00074 0.00046 -0.00010
Br14 0.00180 -0.00080 -0.00052
Br15 0.00094 -0.00009 0.00028
Br16 0.00127 -0.00095 0.00023
Br17 0.00096 -0.00421 0.00050
Br18 0.00081 -0.00029 0.00032
Br19 -0.00177 0.00050 -0.00094
Br20 -0.00053 -0.00002 0.00054
Br21 -0.00106 0.00050 0.00022
Br22 -0.00169 0.00162 -0.00055
Br23 -0.00186 0.00010 0.00085
Br24 -0.00055 0.00046 0.00000
Br25 0.00274 -0.00029 -0.00401
Br26 0.00087 -0.00024 -0.00003
Br27 0.00104 -0.00241 0.00443
Br28 0.05920 -0.01245 -0.00555
Br29 0.00145 -0.00068 0.00130
Br30 -0.00153 0.00055 -0.00089
Br31 0.00050 -0.00011 -0.00076
Br32 -0.00556 0.00936 -0.00316
Br33 -0.00514 0.00013 0.00099
Br34 -0.00217 0.00013 0.00090
Br35 -0.00079 0.00002 -0.00039
Br36 0.00160 -0.00207 -0.00041
Br37 0.00066 -0.00008 -0.00003
Br38 0.00163 0.00037 0.00173
Br39 0.00177 -0.00057 -0.00033
Br40 0.00130 -0.00061 0.00038
Br41 -0.00123 0.00028 -0.00050
Br42 -0.00038 -0.00013 0.00036
Br43 -0.01434 -0.00228 -0.00110
Br44 -0.00654 -0.00234 -0.00081
Gd1 0.00009 0.00089 -0.00093
Gd2 -0.00055 0.00106 0.00112
Gd3 -0.00907 0.01406 0.00983
Gd4 -0.00105 0.00048 -0.00171
Ho1 0.00071 0.00006 0.00165
Ho2 0.00037 -0.00076 0.00153
Ho3 -0.01042 0.00127 -0.01201
Ho4 0.00041 0.00002 0.00094
Sc1 0.00032 0.00085 -0.00153
Sc2 -0.00023 -0.00104 -0.00135
Sc3 -0.00008 -0.00036 0.00326
Sc4 0.00019 0.00099 -0.00145
Sn1 -0.00105 -0.00012 -0.00208
Sn2 -0.00058 0.00109 0.00185
Sn3 -0.00112 0.00004 -0.00133
Sn4 -0.00850 -0.00250 0.00802

Br28 moved by -0.00184 0.01489 0.00001
Br1 -0.00159 0.00004 0.00052
Br2 -0.00114 0.00006 -0.00021
Br3 0.00205 0.00079 -0.00139
Br4 0.00081 0.00002 0.00021
Br5 0.00120 0.00123 -0.00026
Br6 0.00138 0.00108 -0.00018
Br7 0.00142 0.00002 0.00096
Br8 -0.00127 0.00028 -0.00001
Br9 -0.00031 0.00043 0.00063
Br10 -0.00128 0.00124 0.00131
Br11 -0.00139 0.00178 0.00065
Br12 -0.00141 0.00125 0.00044
Br13 -0.00068 0.00085 -0.00013
Br14 0.00237 -0.00009 0.00097
Br15 0.00102 0.00043 0.00036
Br16 0.00137 0.00013 0.00001
Br17 0.00258 0.00710 -0.00058
Br18 0.00087 0.00007 0.00030
Br19 -0.00159 0.00102 -0.00079
Br20 -0.00063 0.00009 0.00080
Br21 -0.00096 0.00133 -0.00013
Br22 -0.00313 0.00615 -0.00115
Br23 -0.00170 -0.00110 0.00108
Br24 -0.00053 0.00053 0.00001
Br25 0.00192 -0.00172 -0.00019
Br26 0.00085 -0.00046 0.00016
Br27 0.00229 0.00042 -0.00364
Br28 0.02001 -0.06170 -0.00983
Br29 0.00131 -0.00048 0.00101
Br30 -0.00158 0.00110 -0.00121
Br31 0.00038 -0.00026 -0.00063
Br32 -0.01059 0.01080 -0.00670
Br33 -0.00327 -0.00477 0.00173
Br34 -0.00226 0.00007 0.00129
Br35 -0.00084 -0.00038 -0.00036
Br36 0.00159 -0.00023 -0.00248
Br37 0.00045 -0.00085 0.00005
Br38 0.00146 0.00319 0.00744
Br39 0.00232 -0.00041 -0.00015
Br40 0.00113 -0.00107 0.00039
Br41 -0.00188 -0.00040 -0.00123
Br42 -0.00021 -0.00020 -0.00011
Br43 0.00047 0.00094 0.00284
Br44 0.00242 0.00727 -0.00134
Gd1 -0.00009 -0.00150 -0.00090
Gd2 0.00057 -0.00470 0.00024
Gd3 -0.00753 0.02404 0.01650
Gd4 -0.00080 0.00112 -0.00134
Ho1 0.00055 -0.00148 0.00162
Ho2 0.00060 -0.00127 0.00009
Ho3 -0.00329 0.00968 -0.00691
Ho4 0.00026 0.00040 0.00336
Sc1 0.00035 0.00025 -0.00130
Sc2 -0.00032 -0.00167 -0.00163
Sc3 0.00130 0.00115 0.00202
Sc4 0.00031 0.00143 -0.00171
Sn1 -0.00057 -0.00188 0.00071
Sn2 -0.00057 -0.00413 0.00091
Sn3 -0.00105 -0.00181 -0.00285
Sn4 -0.00314 0.00484 0.00074

Br28 moved by 0.00184 -0.01489 -0.00001
Br1 -0.00161 -0.00063 0.00009
Br2 -0.00113 0.00016 -0.00021
Br3 0.00192 -0.00062 -0.00132
Br4 0.00065 -0.00076 0.00044
Br5 0.00093 -0.00062 -0.00038
Br6 0.00109 -0.00138 -0.00040
Br7 0.00101 -0.00022 0.00057
Br8 -0.00136 0.00118 -0.00080
Br9 -0.00022 0.00016 0.00033
Br10 -0.00155 -0.00047 0.00055
Br11 -0.00149 -0.00204 0.00043
Br12 -0.00148 0.00071 0.00096
Br13 -0.00082 0.00021 -0.00013
Br14 0.00070 -0.00162 -0.00250
Br15 0.00088 -0.00039 0.00014
Br16 0.00125 -0.00214 0.00039
Br17 -0.00078 -0.00774 0.00140
Br18 0.00079 -0.00055 0.00034
Br19 -0.00191 0.00020 -0.00113
Br20 -0.00040 -0.00007 0.00019
Br21 -0.00133 0.00026 0.00077
Br22 0.00002 -0.00295 0.00046
Br23 -0.00205 0.00021 0.00115
Br24 -0.00058 0.00043 0.00000
Br25 0.00146 0.00173 -0.00242
Br26 0.00100 0.00029 -0.00001
Br27 0.00052 0.00051 0.00298
Br28 -0.01808 0.06239 0.01025
Br29 0.00145 -0.00052 0.00131
Br30 -0.00151 0.00021 -0.00078
Br31 0.00034 0.00006 -0.00040
Br32 0.00877 -0.01064 0.00829
Br33 0.00111 0.00433 -0.00058
Br34 -0.00170 0.00079 0.00114
Br35 -0.00077 0.00027 -0.00040
Br36 0.00176 -0.00204 -0.00014
Br37 0.00068 0.00001 -0.00004
Br38 -0.00014 -0.00469 -0.00661
Br39 0.00065 -0.00122 0.00040
Br40 0.00120 -0.00033 0.00034
Br41 -0.00121 0.00039 -0.00040
Br42 -0.00038 -0.00012 0.00036
Br43 -0.00195 0.00026 -0.00217
Br44 -0.00535 -0.00610 0.00033
Gd1 0.00017 0.00287 -0.00111
Gd2 -0.00036 0.00390 0.00087
Gd3 0.00887 -0.02776 -0.01736
Gd4 -0.00077 -0.00011 -0.00216
Ho1 0.00075 0.00093 0.00200
Ho2 0.00004 -0.00079 0.00320
Ho3 0.00295 -0.01003 0.00506
Ho4 0.00045 0.00018 0.00047
Sc1 0.00038 0.00104 -0.00163
Sc2 -0.00012 -0.00046 -0.00087
Sc3 0.00038 -0.00137 0.00252
Sc4 0.00038 0.00069 -0.00121
Sn1 0.00123 -0.00027 -0.00448
Sn2 0.00061 0.00413 0.00158
Sn3 0.00086 0.00217 -0.00076
Sn4 0.00379 -0.00204 0.00111

Br28 moved by -0.00210 -0.00109 0.01481
Br1 -0.00167 -0.00009 0.00049
Br2 -0.00109 -0.00019 0.00014
Br3 0.00184 -0.00004 -0.00119
Br4 0.00079 -0.00065 0.00064
Br5 0.00105 0.00093 -0.00049
Br6 0.00139 -0.00013 -0.00133
Br7 0.00145 0.00029 0.00115
Br8 -0.00124 0.00110 -0.00005
Br9 -0.00068 0.00046 0.00159
Br10 -0.00114 0.00071 -0.00028
Br11 -0.00141 -0.00072 0.00029
Br12 -0.00150 0.00087 0.00086
Br13 -0.00064 0.00054 0.00009
Br14 0.00196 -0.00017 0.00010
Br15 0.00107 0.00020 0.00049
Br16 0.00123 -0.00167 0.00004
Br17 0.00141 -0.00088 -0.00232
Br18 0.00083 -0.00020 0.00050
Br19 -0.00171 0.00081 -0.00079
Br20 -0.00100 0.00021 0.00178
Br21 -0.00108 0.00035 -0.00098
Br22 -0.00298 0.00604 -0.00104
Br23 -0.00196 -0.00271 0.00336
Br24 -0.00038 0.00082 0.00036
Br25 -0.00106 -0.00013 0.01243
Br26 0.00121 0.00041 0.00059
Br27 -0.00273 -0.00671 0.00889
Br28 0.01313 -0.00671 -0.06876
Br29 0.00148 -0.00109 0.00169
Br30 -0.00154 0.00039 -0.00070
Br31 -0.00064 0.00019 0.00202
Br32 0.00300 -0.00643 -0.00077
Br33 -0.00043 0.00032 0.00123
Br34 -0.00083 0.00237 0.00361
Br35 -0.00068 -0.00020 0.00006
Br36 0.00163 -0.00205 -0.00064
Br37 0.00056 -0.00100 0.00047
Br38 0.00124 0.00711 0.00751
Br39 0.00192 -0.00069 -0.00182
Br40 0.00136 -0.00072 0.00103
Br41 -0.00157 -0.00040 -0.00012
Br42 -0.00098 -0.00002 0.00191
Br43 0.00113 0.00409 -0.00124
Br44 -0.00640 -0.00582 -0.00024
Gd1 -0.00019 0.00082 0.00004
Gd2 -0.00106 0.00191 0.00266
Gd3 -0.00567 0.01032 0.01924
Gd4 -0.00010 0.00087 -0.00534
Ho1 0.00078 -0.00016 0.00068
Ho2 0.00048 -0.00203 -0.00010
Ho3 0.00198 -0.00124 0.00770
Ho4 0.00081 0.00119 -0.00033
Sc1 0.00047 0.00112 -0.00269
Sc2 -0.00022 -0.00167 -0.00243
Sc3 0.00217 -0.00064 -0.00155
Sc4 0.00076 0.00042 -0.00464
Sn1 0.00071 0.00291 0.00008
Sn2 -0.00110 -0.00048 0.00313
Sn3 -0.00165 -0.00353 0.00003
Sn4 -0.00251 0.00140 0.01297

Br28 moved by 0.00210 0.00109 -0.01481
Br1 -0.00153 -0.00050 0.00012
Br2 -0.00117 0.00040 -0.00055
Br3 0.00212 0.00022 -0.00152
Br4 0.00068 -0.00010 0.00001
Br5 0.00108 -0.00032 -0.00016
Br6 0.00108 -0.00016 0.00073
Br7 0.00098 -0.00047 0.00037
Br8 -0.00138 0.00036 -0.00074
Br9 0.00015 0.00013 -0.00061
Br10 -0.00170 0.00007 0.00212
Br11 -0.00147 0.00048 0.00079
Br12 -0.00139 0.00109 0.00053
Br13 -0.00086 0.00051 -0.00034
Br14 0.00112 -0.00153 -0.00159
Br15 0.00084 -0.00015 0.00001
Br16 0.00139 -0.00034 0.00035
Br17 0.00047 0.00051 0.00311
Br18 0.00083 -0.00028 0.00014
Br19 -0.00179 0.00042 -0.00113
Br20 -0.00004 -0.00019 -0.00078
Br21 -0.00121 0.00123 0.00161
Br22 -0.00013 -0.00282 0.00033
Br23 -0.00179 0.00177 -0.00108
Br24 -0.00073 0.00015 -0.00034
Br25 0.00448 0.00009 -0.01561
Br26 0.00064 -0.00059 -0.00044
Br27 0.00540 0.00738 -0.00924
Br28 -0.01146 0.00638 0.06771
Br29 0.00128 0.00008 0.00064
Br30 -0.00154 0.00093 -0.00128
Br31 0.00135 -0.00040 -0.00303
Br32 -0.00511 0.00686 0.00211
Br33 -0.00174 -0.00076 -0.00010
Br34 -0.00311 -0.00146 -0.00112
Br35 -0.00092 0.00009 -0.00081
Br36 0.00173 -0.00022 -0.00198
Br37 0.00057 0.00016 -0.00046
Br38 0.00009 -0.00846 -0.00664
Br39 0.00100 -0.00102 0.00206
Br40 0.00098 -0.00067 -0.00029
Br41 -0.00151 0.00039 -0.00152
Br42 0.00038 -0.00030 -0.00165
Br43 -0.00263 -0.00282 0.00183
Br44 0.00354 0.00695 -0.00074
Gd1 0.00027 0.00054 -0.00203
Gd2 0.00128 -0.00269 -0.00154
Gd3 0.00665 -0.01340 -0.01916
Gd4 -0.00147 0.00015 0.00180
Ho1 0.00052 -0.00039 0.00292
Ho2 0.00016 -0.00003 0.00335
Ho3 -0.00174 0.00068 -0.00846
Ho4 -0.00010 -0.00062 0.00413
Sc1 0.00025 0.00019 -0.00024
Sc2 -0.00022 -0.00048 -0.00007
Sc3 -0.00051 0.00043 0.00605
Sc4 -0.00007 0.00168 0.00168
Sn1 -0.00006 -0.00499 -0.00378
Sn2 0.00114 0.00044 -0.00064
Sn3 0.00144 0.00384 -0.00359
Sn4 0.00351 0.00160 -0.01122

Br29 moved by 0.01500 0.00003 -0.00003
Br1 -0.00174 -0.00019 0.00019
Br2 0.01074 -0.00351 0.00484
Br3 0.00199 0.00012 -0.00122
Br4 0.00077 -0.00027 0.00038
Br5 0.00114 0.00052 -0.00031
Br6 0.00117 0.00005 -0.00008
Br7 0.00126 0.00037 0.00069
Br8 -0.00134 0.00047 -0.00032
Br9 -0.00024 0.00035 0.00042
Br10 -0.00140 0.00054 0.00097
Br11 -0.00144 -0.00002 0.00057
Br12 -0.00053 -0.00224 -0.00150
Br13 -0.00014 -0.00052 0.00008
Br14 0.00154 -0.00090 -0.00071
Br15 0.00105 -0.00003 0.00032
Br16 0.00113 0.00062 0.00244
Br17 0.00089 -0.00029 0.00075
Br18 0.00036 0.00263 -0.00016
Br19 -0.00165 0.00072 -0.00104
Br20 -0.00066 0.00071 -0.00163
Br21 -0.00117 0.00096 0.00043
Br22 -0.00158 0.00155 -0.00033
Br23 0.00229 -0.00014 -0.00084
Br24 -0.00056 0.00114 -0.00009
Br25 0.00164 -0.00007 -0.00101
Br26 0.00090 -0.00033 0.00024
Br27 0.00085 -0.00008 0.00006
Br28 0.00132 -0.00053 -0.00018
Br29 -0.07290 0.00030 -0.02507
Br30 -0.00150 0.00076 -0.00094
Br31 -0.00055 0.00011 0.00123
Br32 -0.00127 -0.00006 0.00057
Br33 -0.00112 -0.00028 0.00060
Br34 -0.00198 0.00064 0.00085
Br35 0.00397 0.00301 0.00052
Br36 0.00169 -0.00107 -0.00113
Br37 0.00064 -0.00035 0.00014
Br38 0.00066 -0.00077 0.00027
Br39 0.00147 -0.00079 0.00007
Br40 0.00089 0.00059 -0.00005
Br41 -0.00150 0.00004 -0.00072
Br42 -0.00038 -0.00009 0.00034
Br43 -0.00072 0.00061 0.00034
Br44 -0.00148 0.00061 -0.00046
Gd1 0.00088 -0.00043 -0.00084
Gd2 0.00007 -0.00066 0.00037
Gd3 0.00049 -0.00093 -0.00010
Gd4 0.03306 0.01977 0.01245
Ho1 0.00049 -0.00044 0.00164
Ho2 -0.00023 -0.00050 0.00224
Ho3 0.00069 -0.00016 -0.00018
Ho4 0.00031 0.00000 0.00151
Sc1 0.01665 -0.01899 0.00721
Sc2 0.00056 -0.00244 -0.00062
Sc3 0.00105 0.00005 0.00131
Sc4 0.00056 -0.00056 -0.00110
Sn1 0.00252 -0.00079 -0.00361
Sn2 0.00008 -0.00008 0.00097
Sn3 -0.00006 -0.00015 -0.00161
Sn4 0.00033 0.00143 0.00083

Br29 moved by -0.01500 -0.00003 0.00003
Br1 -0.00145 -0.00040 0.00041
Br2 -0.01290 0.00356 -0.00505
Br3 0.00198 0.00006 -0.00148
Br4 0.00069 -0.00047 0.00027
Br5 0.00098 0.00010 -0.00033
Br6 0.00129 -0.00035 -0.00052
Br7 0.00118 -0.00055 0.00084
Br8 -0.00128 0.00098 -0.00048
Br9 -0.00029 0.00024 0.00055
Br10 -0.00144 0.00023 0.00089
Br11 -0.00144 -0.00023 0.00051
Br12 -0.00236 0.00418 0.00291
Br13 -0.00136 0.00163 -0.00035
Br14 0.00154 -0.00081 -0.00080
Br15 0.00086 0.00007 0.00018
Br16 0.00150 -0.00265 -0.00206
Br17 0.00098 -0.00015 0.00007
Br18 0.00131 -0.00313 0.00080
Br19 -0.00185 0.00051 -0.00088
Br20 -0.00036 -0.00067 0.00256
Br21 -0.00112 0.00063 0.00021
Br22 -0.00155 0.00169 -0.00038
Br23 -0.00608 -0.00068 0.00300
Br24 -0.00055 -0.00016 0.00010
Br25 0.00174 0.00006 -0.00161
Br26 0.00095 0.00015 -0.00008
Br27 0.00195 0.00094 -0.00071
Br28 0.00146 -0.00037 -0.00035
Br29 0.07421 -0.00216 0.02643
Br30 -0.00158 0.00055 -0.00105
Br31 0.00125 -0.00032 -0.00224
Br32 -0.00084 0.00045 0.00085
Br33 -0.00107 -0.00016 0.00053
Br34 -0.00197 0.00024 0.00160
Br35 -0.00554 -0.00307 -0.00126
Br36 0.00166 -0.00119 -0.00150
Br37 0.00049 -0.00050 -0.00014
Br38 0.00066 -0.00077 0.00042
Br39 0.00147 -0.00090 0.00018
Br40 0.00144 -0.00198 0.00078
Br41 -0.00159 -0.00005 -0.00091
Br42 -0.00022 -0.00023 -0.00008
Br43 -0.00070 0.00066 0.00032
Br44 -0.00142 0.00051 -0.00051
Gd1 -0.00082 0.00179 -0.00119
Gd2 0.00014 -0.00015 0.00074
Gd3 0.00025 -0.00142 0.00049
Gd4 -0.03318 -0.01738 -0.01522
Ho1 0.00081 -0.00012 0.00197
Ho2 0.00086 -0.00156 0.00104
Ho3 -0.00105 -0.00026 -0.00174
Ho4 0.00039 0.00057 0.00230
Sc1 -0.01602 0.01982 -0.00994
Sc2 -0.00102 0.00028 -0.00189
Sc3 0.00062 -0.00026 0.00320
Sc4 0.00013 0.00264 -0.00183
Sn1 -0.00186 -0.00129 -0.00021
Sn2 -0.00005 0.00005 0.00152
Sn3 -0.00013 0.00046 -0.00199
Sn4 0.00028 0.00133 0.00111

Br29 moved by -0.00184 0.01489 0.00001
Br1 -0.00150 0.00048 0.00099
Br2 -0.00705 -0.00508 -0.00284
Br3 0.00204 0.00028 -0.00171
Br4 0.00066 0.00050 0.00010
Br5 0.00081 0.00135 0.00004
Br6 0.00122 -0.00007 0.00008
Br7 0.00170 0.00246 0.00070
Br8 -0.00153 -0.00034 -0.00036
Br9 0.00009 0.00060 -0.00042
Br10 -0.00130 0.00083 0.00119
Br11 -0.00137 -0.00010 0.00052
Br12 -0.00527 0.00664 0.00776
Br13 -0.00152 0.00884 -0.00172
Br14 0.00156 -0.00128 -0.00148
Br15 0.00083 0.00003 -0.00007
Br16 0.00164 -0.00140 0.00211
Br17 0.00088 -0.00049 0.00012
Br18 0.00285 0.00638 0.00055
Br19 -0.00167 0.00073 -0.00138
Br20 0.00142 0.00096 -0.00815
Br21 -0.00108 -0.00003 0.00073
Br22 -0.00160 0.00118 -0.00041
Br23 -0.00152 0.00057 -0.00259
Br24 0.00008 0.00337 -0.00008
Br25 0.00158 -0.00016 -0.00090
Br26 0.00074 -0.00135 0.00010
Br27 0.00245 0.00152 -0.00387
Br28 0.00157 -0.00041 -0.00083
Br29 0.01088 -0.06618 0.01084
Br30 -0.00145 0.00132 -0.00105
Br31 -0.00048 0.00095 0.00510
Br32 -0.00126 -0.00016 0.00011
Br33 -0.00113 -0.00023 0.00053
Br34 -0.00178 0.00106 0.00076
Br35 0.00168 0.00657 0.00046
Br36 0.00170 -0.00082 -0.00115
Br37 0.00070 -0.00007 0.00023
Br38 0.00091 0.00021 0.00019
Br39 0.00151 -0.00056 0.00023
Br40 0.00260 0.00267 0.00033
Br41 -0.00146 0.00046 -0.00045
Br42 -0.00074 0.00043 0.00115
Br43 -0.00060 0.00126 0.00010
Br44 -0.00137 0.00098 -0.00046
Gd1 -0.00127 -0.00013 -0.00406
Gd2 0.00007 -0.00115 0.00038
Gd3 0.00051 -0.00036 0.00082
Gd4 0.00721 0.01135 0.00091
Ho1 0.00036 -0.00126 0.00319
Ho2 -0.00061 0.00145 0.00500
Ho3 -0.00090 -0.00232 0.00123
Ho4 0.00045 -0.00156 0.00117
Sc1 -0.01183 0.02997 -0.00988
Sc2 -0.00202 -0.00775 -0.00152
Sc3 0.00222 0.00047 -0.00076
Sc4 -0.00067 -0.00564 -0.00119
Sn1 0.00044 0.00405 -0.00058
Sn2 0.00004 0.00055 0.00117
Sn3 -0.00054 -0.00234 -0.00203
Sn4 0.00012 0.00078 0.00110

Br29 moved by 0.00184 -0.01489 -0.00001
Br1 -0.00170 -0.00107 -0.00040
Br2 0.00481 0.00537 0.00243
Br3 0.00192 -0.00010 -0.00100
Br4 0.00080 -0.00124 0.00056
Br5 0.00132 -0.00074 -0.00069
Br6 0.00124 -0.00022 -0.00066
Br7 0.00073 -0.00266 0.00082
Br8 -0.00109 0.00180 -0.00044
Br9 -0.00063 -0.00001 0.00140
Br10 -0.00153 -0.00005 0.00066
Br11 -0.00151 -0.00015 0.00057
Br12 0.00249 -0.00481 -0.00650
Br13 0.00003 -0.00792 0.00148
Br14 0.00152 -0.00042 -0.00002
Br15 0.00107 0.00002 0.00057
Br16 0.00096 -0.00058 -0.00171
Br17 0.00099 0.00006 0.00071
Br18 -0.00124 -0.00702 0.00009
Br19 -0.00183 0.00050 -0.00054
Br20 -0.00247 -0.00093 0.00924
Br21 -0.00121 0.00163 -0.00009
Br22 -0.00152 0.00205 -0.00029
Br23 -0.00226 -0.00150 0.00486
Br24 -0.00119 -0.00242 0.00010
Br25 0.00180 0.00016 -0.00171
Br26 0.00111 0.00118 0.00006
Br27 0.00035 -0.00062 0.00316
Br28 0.00121 -0.00050 0.00031
Br29 -0.00992 0.06779 -0.00967
Br30 -0.00163 -0.00001 -0.00094
Br31 0.00120 -0.00115 -0.00611
Br32 -0.00085 0.00054 0.00132
Br33 -0.00106 -0.00022 0.00060
Br34 -0.00217 -0.00019 0.00169
Br35 -0.00334 -0.00666 -0.00121
Br36 0.00165 -0.00145 -0.00148
Br37 0.00043 -0.00079 -0.00023
Br38 0.00041 -0.00175 0.00050
Br39 0.00142 -0.00113 0.00002
Br40 -0.00024 -0.00403 0.00041
Br41 -0.00163 -0.00048 -0.00118
Br42 0.00014 -0.00075 -0.00090
Br43 -0.00082 0.00001 0.00056
Br44 -0.00153 0.00013 -0.00051
Gd1 0.00137 0.00147 0.00208
Gd2 0.00015 0.00035 0.00073
Gd3 0.00023 -0.00198 -0.00045
Gd4 -0.00826 -0.01015 -0.00420
Ho1 0.00094 0.00070 0.00040
Ho2 0.00125 -0.00353 -0.00174
Ho3 0.00052 0.00194 -0.00318
Ho4 0.00026 0.00215 0.00264
Sc1 0.01378 -0.03126 0.00799
Sc2 0.00160 0.00566 -0.00097
Sc3 -0.00054 -0.00069 0.00528
Sc4 0.00134 0.00777 -0.00174
Sn1 0.00024 -0.00617 -0.00325
Sn2 0.00000 -0.00058 0.00132
Sn3 0.00035 0.00268 -0.00156
Sn4 0.00050 0.00198 0.00083

Br29 moved by -0.00210 -0.00109 0.01481
Br1 -0.00145 -0.00020 -0.00039
Br2 0.00216 -0.00082 0.00009
Br3 0.00196 0.00002 -0.00083
Br4 0.00074 -0.00055 0.00044
Br5 0.00106 0.00044 -0.00040
Br6 0.00116 0.00004 0.00009
Br7 0.00110 -0.00039 0.00060
Br8 -0.00123 0.00093 -0.00011
Br9 -0.00023 0.00015 0.00034
Br10 -0.00144 0.00051 0.00105
Br11 -0.00147 0.00002 0.00070
Br12 -0.00304 0.00450 0.00091
Br13 -0.00070 -0.00148 0.00057
Br14 0.00147 -0.00072 0.00029
Br15 0.00090 -0.00022 0.00043
Br16 0.00234 0.00158 0.00332
Br17 0.00104 -0.00032 0.00159
Br18 0.00030 -0.00115 -0.00028
Br19 -0.00186 0.00018 -0.00045
Br20 -0.00145 -0.00450 0.00946
Br21 -0.00114 0.00144 0.00102
Br22 -0.00161 0.00163 -0.00017
Br23 -0.00269 -0.00211 0.00203
Br24 -0.00068 0.00016 -0.00013
Br25 0.00162 -0.00002 -0.00065
Br26 0.00087 0.00023 0.00021
Br27 0.00073 -0.00193 0.00265
Br28 0.00125 -0.00061 0.00026
Br29 -0.01390 0.01144 -0.03045
Br30 -0.00152 0.00053 -0.00087
Br31 0.00105 0.00136 0.00196
Br32 -0.00135 -0.00027 0.00141
Br33 -0.00114 -0.00029 0.00075
Br34 -0.00197 0.00015 0.00069
Br35 -0.00051 0.00058 0.00019
Br36 0.00168 -0.00112 -0.00095
Br37 0.00056 -0.00022 0.00008
Br38 0.00064 -0.00110 0.00030
Br39 0.00145 -0.00084 0.00025
Br40 0.00084 -0.00082 0.00003
Br41 -0.00144 0.00025 -0.00053
Br42 -0.00018 -0.00020 -0.00019
Br43 -0.00077 0.00041 0.00065
Br44 -0.00153 0.00051 -0.00040
Gd1 -0.00001 -0.00072 -0.00072
Gd2 0.00005 -0.00047 -0.00005
Gd3 0.00036 -0.00103 -0.00125
Gd4 0.00622 0.00388 0.00474
Ho1 0.00086 0.00043 0.00115
Ho2 0.00146 -0.00176 -0.00155
Ho3 0.00047 0.00145 -0.00141
Ho4 0.00030 0.00018 0.00165
Sc1 0.00590 -0.01006 0.00838
Sc2 0.00018 0.00002 -0.00016
Sc3 0.00132 -0.00068 0.00075
Sc4 0.00052 0.00148 -0.00050
Sn1 0.00030 -0.00157 -0.00538
Sn2 0.00003 -0.00022 0.00017
Sn3 0.00001 0.00033 -0.00172
Sn4 0.00039 0.00157 0.00032

Br29 moved by 0.00210 0.00109 -0.01481
Br1 -0.00175 -0.00039 0.00101
Br2 -0.00445 0.00103 -0.00054
Br3 0.00200 0.00016 -0.00189
Br4 0.00072 -0.00019 0.00021
Br5 0.00107 0.00017 -0.00025
Br6 0.00130 -0.00034 -0.00068
Br7 0.00134 0.00019 0.00093
Br8 -0.00139 0.00053 -0.00070
Br9 -0.00030 0.00044 0.00062
Br10 -0.00140 0.00026 0.00080
Br11 -0.00141 -0.00028 0.00038
Br12 0.00017 -0.00257 0.00051
Br13 -0.00081 0.00257 -0.00082
Br14 0.00162 -0.00098 -0.00180
Br15 0.00100 0.00027 0.00006
Br16 0.00023 -0.00367 -0.00302
Br17 0.00083 -0.00011 -0.00082
Br18 0.00137 0.00068 0.00092
Br19 -0.00164 0.00104 -0.00147
Br20 0.00041 0.00437 -0.00824
Br21 -0.00116 0.00012 -0.00040
Br22 -0.00151 0.00160 -0.00054
Br23 -0.00104 0.00122 0.00024
Br24 -0.00043 0.00081 0.00014
Br25 0.00176 0.00001 -0.00198
Br26 0.00098 -0.00040 -0.00006
Br27 0.00208 0.00289 -0.00340
Br28 0.00153 -0.00030 -0.00078
Br29 0.01673 -0.01210 0.03314
Br30 -0.00157 0.00078 -0.00112
Br31 -0.00031 -0.00153 -0.00293
Br32 -0.00074 0.00069 -0.00001
Br33 -0.00104 -0.00015 0.00037
Br34 -0.00198 0.00073 0.00179
Br35 -0.00113 -0.00074 -0.00095
Br36 0.00167 -0.00115 -0.00169
Br37 0.00057 -0.00063 -0.00008
Br38 0.00068 -0.00043 0.00039
Br39 0.00149 -0.00085 0.00001
Br40 0.00150 -0.00059 0.00071
Br41 -0.00165 -0.00026 -0.00111
Br42 -0.00041 -0.00012 0.00044
Br43 -0.00065 0.00086 0.00001
Br44 -0.00136 0.00060 -0.00058
Gd1 0.00008 0.00211 -0.00131
Gd2 0.00016 -0.00033 0.00116
Gd3 0.00037 -0.00133 0.00166
Gd4 -0.00790 -0.00289 -0.00848
Ho1 0.00044 -0.00098 0.00247
Ho2 -0.00082 -0.00032 0.00483
Ho3 -0.00086 -0.00188 -0.00055
Ho4 0.00040 0.00040 0.00218
Sc1 -0.00510 0.01117 -0.01150
Sc2 -0.00063 -0.00217 -0.00235
Sc3 0.00036 0.00047 0.00379
Sc4 0.00016 0.00065 -0.00245
Sn1 0.00038 -0.00052 0.00165
Sn2 0.00000 0.00021 0.00233
Sn3 -0.00020 -0.00001 -0.00189
Sn4 0.00022 0.00118 0.00162

Br30 moved by 0.01500 0.00003 -0.00003
Br1 -0.00159 -0.00033 0.00033
Br2 -0.00108 0.00019 -0.00017
Br3 0.00317 -0.00266 -0.00329
Br4 0.01029 -0.00275 0.00304
Br5 0.00105 0.00025 -0.00031
Br6 0.00118 -0.00010 -0.00022
Br7 0.00119 -0.00034 0.00080
Br8 -0.00126 0.00105 -0.00048
Br9 -0.00012 0.00080 -0.00109
Br10 -0.00152 0.00035 0.00108
Br11 -0.00151 0.00177 0.00307
Br12 -0.00143 0.00101 0.00083
Br13 -0.00064 0.00050 -0.00008
Br14 0.00149 -0.00069 -0.00084
Br15 0.00178 -0.00127 0.00044
Br16 0.00131 -0.00095 0.00022
Br17 0.00095 -0.00004 0.00050
Br18 0.00092 -0.00013 0.00022
Br19 -0.00211 0.00292 -0.00136
Br20 -0.00049 0.00006 0.00047
Br21 -0.00123 0.00096 0.00054
Br22 -0.00153 0.00174 -0.00035
Br23 -0.00187 -0.00043 0.00128
Br24 -0.00057 0.00024 0.00013
Br25 0.00167 0.00016 -0.00168
Br26 0.00092 0.00053 -0.00001
Br27 0.00138 0.00054 -0.00029
Br28 0.00138 -0.00049 -0.00026
Br29 0.00142 -0.00041 0.00120
Br30 -0.08518 0.00405 -0.02593
Br31 0.00032 -0.00007 -0.00037
Br32 -0.00104 0.00022 0.00072
Br33 -0.00109 -0.00014 0.00052
Br34 -0.00200 0.00046 0.00147
Br35 -0.00073 0.00002 -0.00025
Br36 0.01015 -0.00002 -0.00461
Br37 0.00687 0.00189 0.00033
Br38 0.00063 -0.00083 0.00036
Br39 0.00134 -0.00093 0.00008
Br40 0.00120 -0.00064 0.00046
Br41 -0.00181 0.00151 -0.00125
Br42 -0.00114 0.00032 0.00239
Br43 -0.00081 0.00059 0.00028
Br44 -0.00211 -0.00016 0.00018
Gd1 0.00010 0.00068 -0.00124
Gd2 0.00273 -0.00037 -0.00027
Gd3 0.00035 -0.00147 0.00042
Gd4 -0.00083 0.00024 -0.00208
Ho1 0.01684 -0.02323 0.01121
Ho2 0.00097 -0.00223 0.00221
Ho3 -0.00024 -0.00021 -0.00114
Ho4 0.03915 0.01879 0.01620
Sc1 0.00023 0.00051 -0.00162
Sc2 -0.00073 -0.00063 -0.00065
Sc3 0.00105 -0.00156 0.00249
Sc4 0.00055 0.00121 -0.00229
Sn1 0.00031 -0.00128 -0.00204
Sn2 0.00064 -0.00112 0.00116
Sn3 0.00003 0.00035 -0.00191
Sn4 0.00111 0.00156 0.00144

Br30 moved by -0.01500 -0.00003 0.00003
Br1 -0.00161 -0.00026 0.00028
Br2 -0.00118 0.00001 -0.00025
Br3 0.00080 0.00285 0.00057
Br4 -0.00883 0.00213 -0.00253
Br5 0.00108 0.00037 -0.00034
Br6 0.00128 -0.00019 -0.00037
Br7 0.00125 0.00015 0.00072
Br8 -0.00136 0.00039 -0.00033
Br9 -0.00043 -0.00022 0.00211
Br10 -0.00132 0.00042 0.00077
Br11 -0.00140 -0.00202 -0.00199
Br12 -0.00146 0.00094 0.00058
Br13 -0.00087 0.00055 -0.00018
Br14 0.00159 -0.00101 -0.00067
Br15 0.00013 0.00124 0.00008
Br16 0.00130 -0.00107 0.00018
Br17 0.00091 -0.00039 0.00030
Br18 0.00074 -0.00035 0.00041
Br19 -0.00141 -0.00168 -0.00057
Br20 -0.00054 -0.00004 0.00053
Br21 -0.00106 0.00062 0.00009
Br22 -0.00159 0.00148 -0.00035
Br23 -0.00188 -0.00048 0.00098
Br24 -0.00055 0.00073 -0.00012
Br25 0.00172 -0.00017 -0.00092
Br26 0.00093 -0.00071 0.00016
Br27 0.00142 0.00034 -0.00037
Br28 0.00140 -0.00042 -0.00026
Br29 0.00134 -0.00060 0.00112
Br30 0.08402 -0.00162 0.02493
Br31 0.00039 -0.00014 -0.00065
Br32 -0.00107 0.00017 0.00070
Br33 -0.00110 -0.00030 0.00062
Br34 -0.00195 0.00042 0.00099
Br35 -0.00087 -0.00014 -0.00051
Br36 -0.00680 -0.00231 0.00216
Br37 -0.00578 -0.00284 -0.00034
Br38 0.00069 -0.00070 0.00032
Br39 0.00160 -0.00076 0.00017
Br40 0.00113 -0.00075 0.00028
Br41 -0.00127 -0.00153 -0.00038
Br42 0.00056 -0.00063 -0.00212
Br43 -0.00061 0.00068 0.00037
Br44 -0.00079 0.00130 -0.00118
Gd1 -0.00002 0.00069 -0.00076
Gd2 -0.00254 -0.00046 0.00149
Gd3 0.00039 -0.00087 -0.00003
Gd4 -0.00074 0.00078 -0.00143
Ho1 -0.01543 0.02316 -0.00781
Ho2 -0.00031 0.00018 0.00106
Ho3 -0.00013 -0.00020 -0.00080
Ho4 -0.04040 -0.01977 -0.01331
Sc1 0.00050 0.00079 -0.00131
Sc2 0.00030 -0.00152 -0.00186
Sc3 0.00062 0.00140 0.00201
Sc4 0.00015 0.00090 -0.00065
Sn1 0.00035 -0.00081 -0.00171
Sn2 -0.00060 0.00110 0.00134
Sn3 -0.00022 -0.00003 -0.00169
Sn4 -0.00050 0.00119 0.00048

Br30 moved by -0.00184 0.01489 0.00001
Br1 -0.00150 -0.00050 -0.00024
Br2 -0.00114 0.00085 -0.00037
Br3 -0.00213 0.00339 0.00465
Br4 -0.00304 -0.00504 -0.00136
Br5 0.00103 -0.00013 -0.00037
Br6 0.00138 -0.00052 0.00004
Br7 0.00095 -0.00115 0.00077
Br8 -0.00101 0.00312 -0.00040
Br9 0.00150 0.00064 -0.00596
Br10 -0.00147 0.00002 0.00078
Br11 -0.00088 0.00013 0.00298
Br12 -0.00140 0.00104 0.00042
Br13 -0.00084 0.00057 -0.00038
Br14 0.00169 -0.00013 0.00014
Br15 -0.00024 0.00965 -0.00111
Br16 0.00139 -0.00085 0.00018
Br17 0.00098 0.00013 0.00056
Br18 0.00092 -0.00011 -0.00007
Br19 -0.00017 0.00556 -0.00071
Br20 -0.00023 0.00022 -0.00031
Br21 -0.00112 0.00082 0.00091
Br22 -0.00168 0.00241 -0.00019
Br23 -0.00191 -0.00023 0.00130
Br24 -0.00076 -0.00075 0.00003
Br25 0.00184 0.00072 -0.00211
Br26 0.00157 0.00248 0.00011
Br27 0.00144 0.00085 -0.00029
Br28 0.00150 0.00001 -0.00048
Br29 0.00148 0.00016 0.00109
Br30 0.01277 -0.07601 0.00963
Br31 -0.00010 0.00048 0.00054
Br32 -0.00101 0.00050 0.00075
Br33 -0.00093 0.00041 0.00047
Br34 -0.00204 0.00046 0.00161
Br35 -0.00067 0.00026 -0.00015
Br36 0.00286 -0.00212 -0.00500
Br37 0.00193 0.00696 0.00129
Br38 0.00060 -0.00090 0.00034
Br39 0.00134 -0.00110 -0.00022
Br40 0.00124 -0.00023 0.00080
Br41 0.00073 0.00431 -0.00074
Br42 -0.00070 0.00099 0.00662
Br43 -0.00060 0.00071 -0.00029
Br44 -0.00058 0.00162 -0.00377
Gd1 0.00013 0.00111 -0.00097
Gd2 0.00003 0.00497 0.00094
Gd3 0.00014 -0.00331 0.00015
Gd4 -0.00071 -0.00127 -0.00261
Ho1 -0.01834 0.04063 -0.01130
Ho2 -0.00165 -0.00729 0.00126
Ho3 -0.00037 -0.00068 -0.00090
Ho4 0.00797 0.01128 0.00400
Sc1 0.00009 -0.00015 -0.00032
Sc2 -0.00118 0.00097 0.00175
Sc3 -0.00032 -0.00635 0.00232
Sc4 0.00181 0.00169 -0.00448
Sn1 0.00021 -0.00183 -0.00204
Sn2 -0.00052 -0.00062 -0.00035
Sn3 0.00007 0.00094 -0.00133
Sn4 -0.00040 0.00018 0.00240

Br30 moved by 0.00184 -0.01489 -0.00001
Br1 -0.00170 -0.00009 0.00084
Br2 -0.00113 -0.00064 -0.00005
Br3 0.00601 -0.00316 -0.00726
Br4 0.00448 0.00424 0.00202
Br5 0.00110 0.00074 -0.00028
Br6 0.00108 0.00022 -0.00063
Br7 0.00148 0.00096 0.00076
Br8 -0.00162 -0.00165 -0.00040
Br9 -0.00202 -0.00006 0.00687
Br10 -0.00137 0.00075 0.00106
Br11 -0.00200 -0.00042 -0.00190
Br12 -0.00149 0.00092 0.00097
Br13 -0.00066 0.00047 0.00013
Br14 0.00139 -0.00157 -0.00163
Br15 0.00213 -0.00946 0.00159
Br16 0.00123 -0.00116 0.00022
Br17 0.00089 -0.00057 0.00024
Br18 0.00073 -0.00038 0.00071
Br19 -0.00329 -0.00424 -0.00121
Br20 -0.00080 -0.00021 0.00130
Br21 -0.00118 0.00076 -0.00028
Br22 -0.00145 0.00082 -0.00051
Br23 -0.00184 -0.00068 0.00096
Br24 -0.00035 0.00171 -0.00001
Br25 0.00154 -0.00071 -0.00050
Br26 0.00028 -0.00264 0.00004
Br27 0.00136 0.00003 -0.00037
Br28 0.00128 -0.00091 -0.00004
Br29 0.00128 -0.00116 0.00123
Br30 -0.01398 0.07445 -0.01041
Br31 0.00081 -0.00067 -0.00156
Br32 -0.00110 -0.00010 0.00067
Br33 -0.00126 -0.00084 0.00067
Br34 -0.00192 0.00042 0.00084
Br35 -0.00094 -0.00037 -0.00060
Br36 0.00056 -0.00010 0.00235
Br37 -0.00070 -0.00787 -0.00132
Br38 0.00073 -0.00064 0.00034
Br39 0.00159 -0.00058 0.00047
Br40 0.00109 -0.00117 -0.00006
Br41 -0.00388 -0.00440 -0.00090
Br42 0.00010 -0.00130 -0.00637
Br43 -0.00082 0.00056 0.00094
Br44 -0.00231 -0.00050 0.00283
Gd1 -0.00005 0.00026 -0.00103
Gd2 0.00015 -0.00574 0.00027
Gd3 0.00060 0.00095 0.00022
Gd4 -0.00086 0.00227 -0.00090
Ho1 0.01822 -0.03834 0.01377
Ho2 0.00226 0.00517 0.00199
Ho3 0.00000 0.00026 -0.00104
Ho4 -0.00769 -0.01080 -0.00035
Sc1 0.00064 0.00145 -0.00260
Sc2 0.00074 -0.00310 -0.00423
Sc3 0.00202 0.00612 0.00220
Sc4 -0.00112 0.00042 0.00153
Sn1 0.00045 -0.00027 -0.00171
Sn2 0.00055 0.00063 0.00284
Sn3 -0.00026 -0.00062 -0.00226
Sn4 0.00100 0.00254 -0.00046

Br30 moved by -0.00210 -0.00109 0.01481
Br1 -0.00172 -0.00037 0.00127
Br2 -0.00112 -0.00001 -0.00012
Br3 -0.00037 0.00439 -0.00153
Br4 0.00257 -0.00111 0.00085
Br5 0.00103 0.00040 -0.00013
Br6 0.00123 0.00025 0.00008
Br7 0.00130 0.00001 0.00106
Br8 -0.00142 0.00047 -0.00061
Br9 -0.00101 -0.00207 0.00592
Br10 -0.00140 0.00044 0.00168
Br11 0.00033 0.00341 0.00481
Br12 -0.00149 0.00100 0.00127
Br13 -0.00081 0.00023 0.00007
Br14 0.00156 -0.00095 -0.00134
Br15 0.00123 -0.00265 0.00102
Br16 0.00126 -0.00098 0.00037
Br17 0.00092 -0.00007 0.00072
Br18 0.00070 -0.00067 0.00081
Br19 -0.00230 -0.00005 -0.00149
Br20 -0.00049 -0.00010 0.00042
Br21 -0.00124 0.00098 0.00081
Br22 -0.00153 0.00186 -0.00041
Br23 -0.00188 -0.00045 0.00153
Br24 -0.00067 0.00066 0.00016
Br25 0.00175 -0.00010 -0.00176
Br26 0.00078 -0.00038 -0.00010
Br27 0.00134 0.00051 -0.00016
Br28 0.00128 -0.00071 0.00002
Br29 0.00142 -0.00062 0.00129
Br30 -0.01517 0.01251 -0.03087
Br31 0.00048 -0.00013 -0.00088
Br32 -0.00107 0.00015 0.00090
Br33 -0.00106 -0.00059 0.00050
Br34 -0.00202 0.00057 0.00207
Br35 -0.00084 0.00023 -0.00028
Br36 -0.00305 -0.00358 0.00053
Br37 0.00054 0.00104 0.00081
Br38 0.00059 -0.00087 0.00051
Br39 0.00134 -0.00115 0.00077
Br40 0.00129 -0.00027 0.00079
Br41 -0.00212 -0.00042 -0.00131
Br42 0.00086 0.00245 0.00507
Br43 -0.00087 0.00048 0.00098
Br44 -0.00205 -0.00295 0.00391
Gd1 0.00002 0.00062 -0.00235
Gd2 0.00197 -0.00181 -0.00610
Gd3 0.00055 -0.00102 0.00042
Gd4 -0.00081 0.00025 -0.00202
Ho1 0.00720 -0.01234 0.01072
Ho2 0.00084 -0.00003 0.00270
Ho3 -0.00019 -0.00007 -0.00194
Ho4 0.00694 0.00259 0.00919
Sc1 0.00055 0.00123 -0.00211
Sc2 0.00091 -0.00139 -0.00409
Sc3 0.00111 0.00025 0.00338
Sc4 0.00119 0.00041 -0.00361
Sn1 0.00037 -0.00120 -0.00250
Sn2 0.00016 -0.00163 0.00104
Sn3 -0.00007 0.00023 -0.00309
Sn4 0.00114 0.00309 0.00036

Br30 moved by 0.00210 0.00109 -0.01481
Br1 -0.00147 -0.00022 -0.00065
Br2 -0.00114 0.00022 -0.00030
Br3 0.00430 -0.00416 -0.00120
Br4 -0.00108 0.00038 -0.00019
Br5 0.00110 0.00022 -0.00052
Br6 0.00123 -0.00053 -0.00067
Br7 0.00113 -0.00021 0.00047
Br8 -0.00120 0.00099 -0.00020
Br9 0.00048 0.00274 -0.00507
Br10 -0.00143 0.00033 0.00018
Br11 -0.00315 -0.00356 -0.00361
Br12 -0.00140 0.00096 0.00014
Br13 -0.00069 0.00082 -0.00032
Br14 0.00152 -0.00076 -0.00017
Br15 0.00068 0.00266 -0.00052
Br16 0.00136 -0.00103 0.00003
Br17 0.00095 -0.00036 0.00009
Br18 0.00096 0.00018 -0.00017
Br19 -0.00121 0.00127 -0.00043
Br20 -0.00054 0.00012 0.00058
Br21 -0.00106 0.00061 -0.00018
Br22 -0.00159 0.00138 -0.00029
Br23 -0.00187 -0.00046 0.00074
Br24 -0.00044 0.00030 -0.00013
Br25 0.00163 0.00009 -0.00087
Br26 0.00107 0.00021 0.00025
Br27 0.00146 0.00037 -0.00050
Br28 0.00150 -0.00020 -0.00053
Br29 0.00134 -0.00039 0.00103
Br30 0.01197 -0.01137 0.02851
Br31 0.00022 -0.00007 -0.00012
Br32 -0.00104 0.00025 0.00051
Br33 -0.00112 0.00014 0.00062
Br34 -0.00193 0.00031 0.00040
Br35 -0.00077 -0.00035 -0.00047
Br36 0.00632 0.00128 -0.00316
Br37 0.00063 -0.00185 -0.00081
Br38 0.00073 -0.00067 0.00018
Br39 0.00159 -0.00055 -0.00052
Br40 0.00104 -0.00112 -0.00005
Br41 -0.00097 0.00041 -0.00034
Br42 -0.00150 -0.00284 -0.00491
Br43 -0.00055 0.00078 -0.00032
Br44 -0.00085 0.00394 -0.00474
Gd1 0.00005 0.00074 0.00033
Gd2 -0.00171 0.00098 0.00710
Gd3 0.00019 -0.00133 -0.00002
Gd4 -0.00075 0.00076 -0.00151
Ho1 -0.00596 0.01194 -0.00690
Ho2 -0.00020 -0.00203 0.00058
Ho3 -0.00019 -0.00034 -0.00001
Ho4 -0.00610 -0.00197 -0.00514
Sc1 0.00017 0.00006 -0.00084
Sc2 -0.00136 -0.00073 0.00159
Sc3 0.00057 -0.00049 0.00115
Sc4 -0.00050 0.00170 0.00066
Sn1 0.00029 -0.00091 -0.00126
Sn2 -0.00012 0.00157 0.00146
Sn3 -0.00012 0.00009 -0.00053
Sn4 -0.00051 -0.00032 0.00158

Br31 moved by 0.01500 0.00003 -0.00003
Br1 -0.00162 -0.00035 0.00017
Br2 -0.00082 -0.00339 -0.00131
Br3 0.00195 0.00002 -0.00145
Br4 0.00071 -0.00076 0.00052
Br5 0.00106 0.00024 -0.00044
Br6 0.00129 -0.00018 -0.00071
Br7 0.00127 0.00025 0.00081
Br8 -0.00150 0.00266 -0.00115
Br9 -0.00059 0.00041 0.00130
Br10 -0.00137 0.00035 0.00050
Br11 -0.00145 -0.00020 0.00043
Br12 -0.00158 0.00076 0.00020
Br13 -0.00079 0.00016 0.00001
Br14 0.00151 -0.00045 -0.00127
Br15 0.00113 0.00041 0.00045
Br16 0.00135 -0.00126 0.00005
Br17 0.00097 -0.00005 -0.00052
Br18 0.00075 -0.00061 0.00039
Br19 -0.00172 0.00098 -0.00089
Br20 -0.00105 0.00078 0.00225
Br21 -0.00112 0.00068 -0.00033
Br22 -0.00149 0.00193 -0.00060
Br23 0.00001 0.00016 -0.00397
Br24 -0.00039 0.00084 0.00014
Br25 0.00339 0.00036 -0.00588
Br26 0.01296 0.00414 -0.00260
Br27 0.00151 0.00038 -0.00069
Br28 0.00125 -0.00045 -0.00129
Br29 0.00048 -0.00146 0.00165
Br30 -0.00158 0.00019 -0.00090
Br31 -0.03559 0.00479 0.04207
Br32 -0.00120 0.00019 -0.00036
Br33 -0.00097 -0.00031 0.00021
Br34 -0.00196 0.00078 0.00069
Br35 0.00541 0.00237 -0.00145
Br36 0.00151 -0.00136 -0.00180
Br37 0.00252 -0.00622 -0.00255
Br38 0.00072 -0.00050 0.00010
Br39 0.00149 -0.00097 -0.00052
Br40 0.00145 0.00123 -0.00012
Br41 -0.00244 -0.00017 0.00097
Br42 -0.00079 0.00070 0.00181
Br43 -0.00066 0.00080 -0.00060
Br44 -0.00141 0.00028 -0.00063
Gd1 0.00008 0.00107 -0.00019
Gd2 0.00014 0.00002 0.00137
Gd3 0.00065 -0.00241 0.00259
Gd4 0.00418 -0.00285 -0.01867
Ho1 0.00071 -0.00014 0.00112
Ho2 0.00057 -0.00388 0.00055
Ho3 0.00016 -0.00150 0.00136
Ho4 0.00202 0.00255 0.00100
Sc1 0.00179 0.00264 -0.00213
Sc2 -0.00014 -0.00102 -0.00178
Sc3 0.00576 -0.00240 -0.00904
Sc4 0.00031 -0.00137 -0.00221
Sn1 0.00069 -0.00045 -0.00036
Sn2 -0.00008 -0.00029 0.00212
Sn3 -0.00016 -0.00010 -0.00090
Sn4 0.00068 0.00198 0.00247

Br31 moved by -0.01500 -0.00003 0.00003
Br1 -0.00158 -0.00024 0.00044
Br2 -0.00144 0.00357 0.00088
Br3 0.00201 0.00015 -0.00125
Br4 0.00075 0.00002 0.00014
Br5 0.00107 0.00037 -0.00021
Br6 0.00118 -0.00011 0.00012
Br7 0.00116 -0.00044 0.00071
Br8 -0.00110 -0.00119 0.00031
Br9 0.00005 0.00018 -0.00034
Br10 -0.00147 0.00042 0.00135
Br11 -0.00144 -0.00006 0.00065
Br12 -0.00132 0.00120 0.00120
Br13 -0.00071 0.00089 -0.00027
Br14 0.00157 -0.00125 -0.00023
Br15 0.00078 -0.00036 0.00005
Br16 0.00127 -0.00075 0.00035
Br17 0.00090 -0.00038 0.00132
Br18 0.00090 0.00012 0.00025
Br19 -0.00178 0.00025 -0.00103
Br20 0.00002 -0.00076 -0.00125
Br21 -0.00117 0.00090 0.00096
Br22 -0.00163 0.00131 -0.00010
Br23 -0.00374 -0.00107 0.00622
Br24 -0.00072 0.00012 -0.00012
Br25 -0.00002 -0.00036 0.00326
Br26 -0.01123 -0.00447 0.00297
Br27 0.00129 0.00050 0.00004
Br28 0.00153 -0.00046 0.00077
Br29 0.00227 0.00047 0.00068
Br30 -0.00151 0.00112 -0.00109
Br31 0.03647 -0.00498 -0.04319
Br32 -0.00090 0.00020 0.00178
Br33 -0.00122 -0.00013 0.00092
Br34 -0.00200 0.00010 0.00177
Br35 -0.00701 -0.00240 0.00058
Br36 0.00184 -0.00091 -0.00083
Br37 -0.00142 0.00545 0.00260
Br38 0.00060 -0.00103 0.00058
Br39 0.00144 -0.00072 0.00077
Br40 0.00087 -0.00264 0.00088
Br41 -0.00065 0.00015 -0.00262
Br42 0.00019 -0.00102 -0.00155
Br43 -0.00076 0.00047 0.00125
Br44 -0.00148 0.00083 -0.00035
Gd1 0.00000 0.00030 -0.00182
Gd2 0.00007 -0.00082 -0.00026
Gd3 0.00009 0.00006 -0.00220
Gd4 -0.00578 0.00380 0.01470
Ho1 0.00059 -0.00041 0.00249
Ho2 0.00005 0.00183 0.00272
Ho3 -0.00053 0.00108 -0.00331
Ho4 -0.00133 -0.00196 0.00282
Sc1 -0.00105 -0.00135 -0.00080
Sc2 -0.00030 -0.00112 -0.00072
Sc3 -0.00407 0.00223 0.01401
Sc4 0.00039 0.00347 -0.00073
Sn1 -0.00003 -0.00165 -0.00340
Sn2 0.00011 0.00026 0.00037
Sn3 -0.00003 0.00042 -0.00271
Sn4 -0.00006 0.00077 -0.00053

Br31 moved by -0.00184 0.01489 0.00001
Br1 -0.00158 -0.00011 0.00034
Br2 -0.00189 0.00265 0.00154
Br3 0.00200 0.00028 -0.00133
Br4 0.00078 0.00021 0.00025
Br5 0.00108 0.00053 -0.00025
Br6 0.00123 0.00000 -0.00008
Br7 0.00127 0.00014 0.00065
Br8 -0.00057 0.00193 -0.00495
Br9 -0.00012 0.00043 0.00015
Br10 -0.00142 0.00053 0.00115
Br11 -0.00143 0.00010 0.00061
Br12 -0.00138 0.00126 0.00132
Br13 -0.00068 0.00113 -0.00017
Br14 0.00165 -0.00099 -0.00093
Br15 0.00096 0.00022 0.00013
Br16 0.00125 -0.00083 0.00035
Br17 0.00092 -0.00029 0.00081
Br18 0.00094 0.00033 0.00035
Br19 -0.00170 0.00082 -0.00105
Br20 0.00028 0.00170 -0.00003
Br21 -0.00114 0.00087 0.00059
Br22 -0.00150 0.00159 -0.00042
Br23 -0.00271 -0.00056 0.00359
Br24 -0.00052 0.00072 -0.00011
Br25 0.00101 0.00008 0.00077
Br26 0.00040 -0.00113 -0.00157
Br27 0.00133 0.00023 -0.00020
Br28 0.00142 -0.00061 0.00015
Br29 0.00170 0.00069 0.00266
Br30 -0.00151 0.00129 -0.00099
Br31 0.00968 -0.01800 -0.01709
Br32 -0.00101 0.00007 0.00115
Br33 -0.00122 -0.00052 0.00068
Br34 -0.00188 0.00030 0.00102
Br35 -0.00194 -0.00066 -0.00147
Br36 0.00176 -0.00085 -0.00072
Br37 -0.00291 0.00465 0.00373
Br38 0.00070 -0.00083 0.00032
Br39 0.00147 -0.00074 0.00042
Br40 0.00167 -0.00060 -0.00163
Br41 -0.00053 0.00178 0.00311
Br42 0.00076 0.00178 -0.00093
Br43 -0.00073 0.00053 0.00077
Br44 -0.00152 0.00076 -0.00032
Gd1 -0.00007 0.00012 -0.00155
Gd2 0.00001 -0.00102 0.00000
Gd3 0.00021 -0.00010 -0.00027
Gd4 -0.00333 0.00214 0.00573
Ho1 0.00053 -0.00139 0.00214
Ho2 -0.00013 -0.00065 0.00257
Ho3 -0.00030 0.00085 -0.00163
Ho4 -0.00046 -0.00177 0.00182
Sc1 -0.00025 -0.00131 -0.00202
Sc2 -0.00041 -0.00214 -0.00099
Sc3 -0.00038 0.00284 0.00612
Sc4 -0.00019 0.00139 -0.00032
Sn1 0.00024 -0.00102 -0.00276
Sn2 -0.00004 -0.00027 0.00095
Sn3 -0.00013 -0.00006 -0.00212
Sn4 0.00027 0.00147 -0.00005

Br31 moved by 0.00184 -0.01489 -0.00001
Br1 -0.00161 -0.00048 0.00027
Br2 -0.00034 -0.00249 -0.00201
Br3 0.00197 -0.00011 -0.00138
Br4 0.00068 -0.00095 0.00040
Br5 0.00105 0.00009 -0.00039
Br6 0.00123 -0.00030 -0.00051
Br7 0.00116 -0.00034 0.00087
Br8 -0.00206 -0.00049 0.00423
Br9 -0.00041 0.00016 0.00081
Br10 -0.00142 0.00024 0.00070
Br11 -0.00146 -0.00035 0.00047
Br12 -0.00151 0.00069 0.00008
Br13 -0.00082 -0.00008 -0.00008
Br14 0.00143 -0.00071 -0.00057
Br15 0.00095 -0.00017 0.00037
Br16 0.00137 -0.00118 0.00005
Br17 0.00095 -0.00014 -0.00001
Br18 0.00072 -0.00082 0.00028
Br19 -0.00180 0.00040 -0.00087
Br20 -0.00134 -0.00177 0.00102
Br21 -0.00115 0.00071 0.00004
Br22 -0.00162 0.00164 -0.00029
Br23 -0.00104 -0.00036 -0.00132
Br24 -0.00059 0.00024 0.00013
Br25 0.00238 -0.00007 -0.00341
Br26 0.00149 0.00098 0.00172
Br27 0.00148 0.00064 -0.00046
Br28 0.00136 -0.00029 -0.00067
Br29 0.00105 -0.00170 -0.00035
Br30 -0.00158 0.00002 -0.00100
Br31 -0.00892 0.01771 0.01599
Br32 -0.00109 0.00033 0.00027
Br33 -0.00097 0.00007 0.00045
Br34 -0.00207 0.00057 0.00143
Br35 0.00030 0.00053 0.00071
Br36 0.00159 -0.00141 -0.00191
Br37 0.00392 -0.00539 -0.00362
Br38 0.00062 -0.00070 0.00037
Br39 0.00147 -0.00095 -0.00017
Br40 0.00066 -0.00079 0.00234
Br41 -0.00255 -0.00181 -0.00470
Br42 -0.00132 -0.00201 0.00117
Br43 -0.00069 0.00074 -0.00012
Br44 -0.00137 0.00035 -0.00065
Gd1 0.00015 0.00125 -0.00045
Gd2 0.00020 0.00021 0.00111
Gd3 0.00053 -0.00226 0.00066
Gd4 0.00166 -0.00100 -0.00905
Ho1 0.00077 0.00083 0.00146
Ho2 0.00076 -0.00144 0.00071
Ho3 -0.00007 -0.00125 -0.00032
Ho4 0.00116 0.00235 0.00200
Sc1 0.00098 0.00261 -0.00091
Sc2 -0.00003 0.00000 -0.00151
Sc3 0.00216 -0.00316 -0.00181
Sc4 0.00088 0.00074 -0.00261
Sn1 0.00041 -0.00109 -0.00099
Sn2 0.00007 0.00024 0.00154
Sn3 -0.00006 0.00038 -0.00148
Sn4 0.00034 0.00129 0.00199

Br31 moved by -0.00210 -0.00109 0.01481
Br1 -0.00155 -0.00018 0.00071
Br2 -0.00165 0.00604 0.00027
Br3 0.00208 0.00025 -0.00116
Br4 0.00066 0.00068 -0.00022
Br5 0.00105 0.00053 0.00000
Br6 0.00108 -0.00002 0.00083
Br7 0.00112 -0.00113 0.00063
Br8 -0.00326 -0.00875 0.00809
Br9 0.00058 0.00003 -0.00166
Br10 -0.00156 0.00052 0.00209
Br11 -0.00144 0.00010 0.00083
Br12 -0.00135 0.00165 0.00200
Br13 -0.00076 0.00151 -0.00049
Br14 0.00123 -0.00174 0.00026
Br15 0.00043 -0.00088 -0.00030
Br16 0.00117 -0.00027 0.00072
Br17 0.00081 -0.00066 0.00287
Br18 0.00103 0.00067 0.00013
Br19 -0.00184 -0.00036 -0.00119
Br20 0.00120 -0.00068 -0.00398
Br21 -0.00122 0.00112 0.00203
Br22 -0.00187 0.00066 0.00047
Br23 -0.00520 -0.00207 0.01333
Br24 -0.00104 -0.00046 -0.00034
Br25 -0.00115 -0.00102 0.00956
Br26 -0.00675 -0.00612 0.00206
Br27 0.00110 0.00061 0.00067
Br28 0.00166 -0.00053 0.00242
Br29 0.00318 0.00530 0.00407
Br30 -0.00140 0.00174 -0.00130
Br31 0.04693 -0.01067 -0.11269
Br32 -0.00074 0.00016 0.00352
Br33 -0.00145 0.00001 0.00155
Br34 -0.00232 -0.00028 0.00253
Br35 -0.00427 -0.00542 0.00134
Br36 0.00184 -0.00041 -0.00016
Br37 -0.00204 0.00762 0.00125
Br38 0.00043 -0.00151 0.00108
Br39 0.00139 -0.00041 0.00192
Br40 -0.00073 -0.00746 0.00448
Br41 0.00167 0.00813 0.00645
Br42 0.00142 -0.00100 -0.00453
Br43 -0.00085 0.00019 0.00291
Br44 -0.00157 0.00146 0.00005
Gd1 -0.00004 -0.00044 -0.00321
Gd2 0.00007 -0.00172 -0.00152
Gd3 0.00013 0.00176 -0.00630
Gd4 -0.01578 0.00717 0.03395
Ho1 0.00051 -0.00046 0.00366
Ho2 0.00168 0.00594 0.00563
Ho3 -0.00078 0.00289 -0.00721
Ho4 -0.00160 -0.00636 0.00554
Sc1 -0.00133 -0.00517 0.00088
Sc2 -0.00038 -0.00106 0.00009
Sc3 -0.01033 0.00397 0.02941
Sc4 0.00181 0.00762 0.00119
Sn1 -0.00034 -0.00246 -0.00624
Sn2 0.00041 0.00073 -0.00104
Sn3 0.00016 0.00080 -0.00429
Sn4 -0.00023 -0.00015 -0.00364

Br31 moved by 0.00210 0.00109 -0.01481
Br1 -0.00165 -0.00042 -0.00009
Br2 -0.00060 -0.00586 -0.00065
Br3 0.00188 -0.00007 -0.00155
Br4 0.00080 -0.00142 0.00087
Br5 0.00108 0.00008 -0.00064
Br6 0.00138 -0.00027 -0.00142
Br7 0.00132 0.00093 0.00090
Br8 0.00062 0.01001 -0.00869
Br9 -0.00111 0.00056 0.00263
Br10 -0.00128 0.00025 -0.00023
Br11 -0.00144 -0.00035 0.00025
Br12 -0.00154 0.00031 -0.00058
Br13 -0.00075 -0.00045 0.00024
Br14 0.00184 0.00003 -0.00179
Br15 0.00147 0.00093 0.00079
Br16 0.00144 -0.00175 -0.00031
Br17 0.00105 0.00023 -0.00207
Br18 0.00063 -0.00116 0.00051
Br19 -0.00166 0.00159 -0.00074
Br20 -0.00223 0.00073 0.00499
Br21 -0.00107 0.00046 -0.00140
Br22 -0.00126 0.00256 -0.00118
Br23 0.00150 0.00119 -0.01123
Br24 -0.00007 0.00142 0.00036
Br25 0.00449 0.00100 -0.01203
Br26 0.00845 0.00590 -0.00198
Br27 0.00170 0.00027 -0.00133
Br28 0.00112 -0.00038 -0.00293
Br29 -0.00045 -0.00637 -0.00179
Br30 -0.00169 -0.00043 -0.00070
Br31 -0.04632 0.01060 0.11186
Br32 -0.00137 0.00023 -0.00211
Br33 -0.00073 -0.00045 -0.00042
Br34 -0.00163 0.00117 -0.00005
Br35 0.00273 0.00532 -0.00206
Br36 0.00151 -0.00185 -0.00248
Br37 0.00314 -0.00839 -0.00128
Br38 0.00090 -0.00002 -0.00039
Br39 0.00155 -0.00127 -0.00166
Br40 0.00309 0.00617 -0.00383
Br41 -0.00468 -0.00799 -0.00793
Br42 -0.00203 0.00064 0.00479
Br43 -0.00057 0.00109 -0.00225
Br44 -0.00132 -0.00034 -0.00102
Gd1 0.00011 0.00181 0.00119
Gd2 0.00015 0.00091 0.00264
Gd3 0.00061 -0.00408 0.00668
Gd4 0.01586 -0.00681 -0.04084
Ho1 0.00079 -0.00010 -0.00003
Ho2 -0.00104 -0.00804 -0.00228
Ho3 0.00042 -0.00333 0.00526
Ho4 0.00230 0.00693 -0.00165
Sc1 0.00207 0.00647 -0.00388
Sc2 -0.00006 -0.00107 -0.00261
Sc3 0.01051 -0.00366 -0.02194
Sc4 -0.00113 -0.00549 -0.00420
Sn1 0.00101 0.00039 0.00249
Sn2 -0.00037 -0.00074 0.00355
Sn3 -0.00035 -0.00049 0.00068
Sn4 0.00083 0.00288 0.00556

Br32 moved by 0.01500 0.00003 -0.00003
Br1 -0.00153 -0.00012 0.00028
Br2 -0.00125 -0.00022 -0.00022
Br3 0.00198 0.00009 -0.00134
Br4 0.00072 -0.00030 0.00029
Br5 0.00098 0.00106 -0.00026
Br6 0.00111 -0.00003 -0.00003
Br7 0.00125 0.00002 0.00076
Br8 -0.00141 0.00067 -0.00038
Br9 -0.00022 0.00031 0.00036
Br10 -0.00149 0.00051 0.00107
Br11 -0.00148 0.00000 0.00059
Br12 -0.00132 0.00178 -0.00016
Br13 -0.00072 0.00069 -0.00023
Br14 0.00178 -0.00058 -0.00050
Br15 0.00094 0.00004 0.00025
Br16 0.00607 0.00173 0.00052
Br17 0.01463 0.00264 0.00177
Br18 0.00084 -0.00011 0.00024
Br19 -0.00181 0.00060 -0.00103
Br20 -0.00043 -0.00002 0.00022
Br21 -0.00146 0.00049 0.00078
Br22 -0.00238 0.00056 -0.00171
Br23 -0.00338 -0.00022 0.00453
Br24 -0.00054 0.00060 -0.00002
Br25 0.00168 -0.00051 -0.00106
Br26 0.00089 -0.00016 0.00008
Br27 0.00493 -0.00020 -0.00146
Br28 0.00589 -0.00954 0.00377
Br29 0.00117 -0.00074 0.00081
Br30 -0.00153 0.00070 -0.00101
Br31 0.00021 -0.00008 -0.00021
Br32 -0.05853 0.01210 0.00463
Br33 -0.00046 0.00289 -0.00451
Br34 -0.00222 0.00037 0.00100
Br35 -0.00076 0.00011 -0.00029
Br36 0.00170 -0.00102 -0.00136
Br37 0.00053 -0.00042 0.00002
Br38 0.00076 -0.00085 0.00055
Br39 0.00137 -0.00055 0.00022
Br40 0.00112 -0.00054 0.00036
Br41 -0.00165 0.00013 -0.00098
Br42 -0.00029 -0.00014 0.00008
Br43 -0.00075 0.00505 0.00024
Br44 -0.00142 0.00050 -0.00051
Gd1 0.00068 -0.00073 -0.00150
Gd2 0.00005 -0.00062 0.00049
Gd3 0.01064 -0.00281 0.01259
Gd4 0.00006 0.00083 -0.00267
Ho1 0.00066 -0.00031 0.00193
Ho2 0.00043 -0.00096 0.00170
Ho3 0.00992 -0.01496 -0.01048
Ho4 0.00038 0.00008 0.00199
Sc1 0.00028 0.00080 -0.00049
Sc2 -0.00030 -0.00142 -0.00115
Sc3 0.00112 -0.00004 0.00214
Sc4 0.00030 0.00080 -0.00136
Sn1 0.00890 0.00251 -0.00889
Sn2 0.00100 0.00008 0.00079
Sn3 0.00058 -0.00094 -0.00244
Sn4 0.00174 0.00041 0.00121

Br32 moved by -0.01500 -0.00003 0.00003
Br1 -0.00166 -0.00048 0.00033
Br2 -0.00102 0.00043 -0.00020
Br3 0.00198 0.00009 -0.00137
Br4 0.00074 -0.00044 0.00036
Br5 0.00114 -0.00046 -0.00038
Br6 0.00135 -0.00027 -0.00056
Br7 0.00119 -0.00021 0.00077
Br8 -0.00121 0.00079 -0.00042
Br9 -0.00032 0.00028 0.00061
Br10 -0.00134 0.00026 0.00078
Br11 -0.00140 -0.00026 0.00050
Br12 -0.00157 0.00017 0.00158
Br13 -0.00078 0.00036 -0.00002
Br14 0.00131 -0.00112 -0.00099
Br15 0.00097 0.00001 0.00025
Br16 -0.00346 -0.00379 -0.00011
Br17 -0.01287 -0.00329 -0.00119
Br18 0.00082 -0.00038 0.00040
Br19 -0.00170 0.00063 -0.00089
Br20 -0.00061 0.00004 0.00078
Br21 -0.00083 0.00110 -0.00015
Br22 -0.00076 0.00271 0.00103
Br23 -0.00038 -0.00069 -0.00237
Br24 -0.00057 0.00036 0.00004
Br25 0.00170 0.00049 -0.00154
Br26 0.00096 -0.00001 0.00007
Br27 -0.00213 0.00113 0.00089
Br28 -0.00316 0.00878 -0.00435
Br29 0.00159 -0.00027 0.00151
Br30 -0.00156 0.00061 -0.00099
Br31 0.00050 -0.00012 -0.00080
Br32 0.05698 -0.01147 -0.00305
Br33 -0.00175 -0.00331 0.00560
Br34 -0.00173 0.00051 0.00145
Br35 -0.00084 -0.00023 -0.00046
Br36 0.00166 -0.00124 -0.00127
Br37 0.00059 -0.00043 -0.00002
Br38 0.00057 -0.00073 0.00014
Br39 0.00156 -0.00114 0.00003
Br40 0.00121 -0.00085 0.00038
Br41 -0.00144 -0.00014 -0.00065
Br42 -0.00031 -0.00019 0.00017
Br43 -0.00069 -0.00376 0.00041
Br44 -0.00148 0.00060 -0.00046
Gd1 -0.00061 0.00212 -0.00050
Gd2 0.00016 -0.00017 0.00062
Gd3 -0.00993 0.00044 -0.01260
Gd4 -0.00163 0.00018 -0.00085
Ho1 0.00064 -0.00024 0.00168
Ho2 0.00021 -0.00112 0.00157
Ho3 -0.01017 0.01470 0.00865
Ho4 0.00032 0.00050 0.00183
Sc1 0.00045 0.00050 -0.00245
Sc2 -0.00014 -0.00071 -0.00136
Sc3 0.00056 -0.00017 0.00237
Sc4 0.00038 0.00132 -0.00157
Sn1 -0.00866 -0.00497 0.00552
Sn2 -0.00097 -0.00009 0.00171
Sn3 -0.00076 0.00127 -0.00117
Sn4 -0.00112 0.00235 0.00072

Br32 moved by -0.00184 0.01489 0.00001
Br1 -0.00155 0.00035 0.00032
Br2 -0.00127 -0.00032 -0.00024
Br3 0.00200 0.00046 -0.00117
Br4 0.00079 -0.00008 0.00033
Br5 0.00112 0.00222 -0.00023
Br6 0.00136 0.00072 0.00006
Br7 0.00139 0.00035 0.00091
Br8 -0.00133 0.00035 -0.00037
Br9 -0.00031 0.00044 0.00064
Br10 -0.00130 0.00160 0.00105
Br11 -0.00131 0.00083 0.00060
Br12 -0.00143 0.00179 -0.00051
Br13 -0.00065 0.00102 -0.00025
Br14 0.00127 -0.00123 -0.00069
Br15 0.00096 0.00007 0.00026
Br16 0.00519 0.00556 -0.00058
Br17 0.00218 0.00033 0.00289
Br18 0.00083 0.00026 0.00013
Br19 -0.00155 0.00074 -0.00075
Br20 -0.00041 -0.00002 0.00019
Br21 -0.00044 0.00099 0.00003
Br22 -0.00076 0.00503 0.00576
Br23 -0.00169 -0.00271 0.00270
Br24 -0.00045 0.00095 0.00011
Br25 0.00187 -0.00067 -0.00131
Br26 0.00087 -0.00040 0.00006
Br27 -0.00123 -0.00387 0.00105
Br28 -0.00851 0.01038 -0.00812
Br29 0.00115 -0.00086 0.00066
Br30 -0.00152 0.00095 -0.00102
Br31 0.00036 -0.00023 -0.00058
Br32 0.01829 -0.06233 -0.00834
Br33 -0.00010 -0.00028 -0.00284
Br34 -0.00125 0.00125 0.00301
Br35 -0.00087 -0.00045 -0.00025
Br36 0.00169 -0.00081 -0.00158
Br37 0.00056 -0.00049 0.00001
Br38 -0.00117 0.00399 -0.00043
Br39 0.00167 -0.00031 -0.00032
Br40 0.00120 -0.00105 0.00066
Br41 -0.00163 -0.00003 -0.00096
Br42 -0.00042 -0.00010 0.00046
Br43 0.00125 0.00900 -0.00064
Br44 -0.00139 0.00169 -0.00067
Gd1 0.00054 -0.00360 -0.00126
Gd2 -0.00004 -0.00265 0.00067
Gd3 -0.00277 0.00837 -0.00617
Gd4 -0.00025 0.00189 -0.00203
Ho1 0.00056 -0.00087 0.00145
Ho2 0.00027 -0.00057 0.00144
Ho3 -0.00807 0.02614 0.01598
Ho4 0.00036 -0.00004 0.00205
Sc1 0.00019 0.00056 0.00006
Sc2 -0.00036 -0.00237 -0.00149
Sc3 0.00082 0.00046 0.00260
Sc4 0.00062 0.00069 -0.00305
Sn1 -0.00323 0.00241 -0.00196
Sn2 -0.00086 -0.00206 0.00023
Sn3 -0.00064 -0.00404 -0.00223
Sn4 -0.00060 0.00060 0.00364

Br32 moved by 0.00184 -0.01489 -0.00001
Br1 -0.00165 -0.00094 0.00029
Br2 -0.00099 0.00053 -0.00018
Br3 0.00196 -0.00028 -0.00154
Br4 0.00067 -0.00066 0.00033
Br5 0.00101 -0.00160 -0.00042
Br6 0.00110 -0.00101 -0.00066
Br7 0.00104 -0.00054 0.00061
Br8 -0.00130 0.00111 -0.00042
Br9 -0.00023 0.00015 0.00034
Br10 -0.00154 -0.00083 0.00080
Br11 -0.00157 -0.00107 0.00048
Br12 -0.00146 0.00018 0.00191
Br13 -0.00085 0.00004 0.00000
Br14 0.00183 -0.00046 -0.00079
Br15 0.00095 -0.00002 0.00025
Br16 -0.00254 -0.00763 0.00101
Br17 -0.00026 -0.00069 -0.00211
Br18 0.00083 -0.00074 0.00050
Br19 -0.00195 0.00049 -0.00117
Br20 -0.00062 0.00004 0.00082
Br21 -0.00189 0.00054 0.00060
Br22 -0.00237 -0.00184 -0.00660
Br23 -0.00206 0.00178 -0.00047
Br24 -0.00066 0.00002 -0.00009
Br25 0.00152 0.00064 -0.00128
Br26 0.00098 0.00022 0.00010
Br27 0.00402 0.00475 -0.00172
Br28 0.01100 -0.01104 0.00743
Br29 0.00161 -0.00015 0.00166
Br30 -0.00157 0.00036 -0.00097
Br31 0.00034 0.00004 -0.00042
Br32 -0.01952 0.06099 0.00874
Br33 -0.00209 -0.00021 0.00397
Br34 -0.00269 -0.00036 -0.00053
Br35 -0.00073 0.00033 -0.00050
Br36 0.00166 -0.00145 -0.00105
Br37 0.00057 -0.00036 0.00000
Br38 0.00248 -0.00548 0.00109
Br39 0.00127 -0.00138 0.00056
Br40 0.00113 -0.00034 0.00008
Br41 -0.00145 0.00001 -0.00067
Br42 -0.00018 -0.00022 -0.00019
Br43 -0.00259 -0.00750 0.00128
Br44 -0.00150 -0.00058 -0.00030
Gd1 -0.00047 0.00496 -0.00074
Gd2 0.00025 0.00184 0.00045
Gd3 0.00349 -0.01080 0.00649
Gd4 -0.00132 -0.00087 -0.00151
Ho1 0.00074 0.00032 0.00215
Ho2 0.00037 -0.00151 0.00181
Ho3 0.00707 -0.02507 -0.01661
Ho4 0.00035 0.00062 0.00176
Sc1 0.00054 0.00074 -0.00300
Sc2 -0.00008 0.00023 -0.00102
Sc3 0.00087 -0.00067 0.00188
Sc4 0.00007 0.00141 0.00009
Sn1 0.00384 -0.00457 -0.00171
Sn2 0.00091 0.00200 0.00227
Sn3 0.00045 0.00434 -0.00136
Sn4 0.00121 0.00220 -0.00168

Br32 moved by -0.00210 -0.00109 0.01481
Br1 -0.00170 -0.00040 0.00042
Br2 -0.00115 -0.00036 0.00018
Br3 0.00190 0.00030 -0.00116
Br4 0.00084 -0.00039 0.00058
Br5 0.00108 -0.00024 -0.00057
Br6 0.00152 0.00018 -0.00144
Br7 0.00124 0.00009 0.00089
Br8 -0.00117 0.00058 0.00033
Br9 -0.00067 0.00044 0.00154
Br10 -0.00128 0.00041 -0.00007
Br11 -0.00146 0.00049 0.00039
Br12 -0.00154 0.00019 0.00133
Br13 -0.00072 0.00022 0.00014
Br14 0.00287 0.00115 0.00159
Br15 0.00112 0.00033 0.00064
Br16 -0.00342 -0.00698 0.00042
Br17 0.00254 0.00310 -0.00119
Br18 0.00080 -0.00051 0.00054
Br19 -0.00154 0.00097 -0.00052
Br20 -0.00117 0.00021 0.00228
Br21 -0.00071 0.00101 -0.00158
Br22 -0.00109 0.00826 0.00526
Br23 -0.00413 -0.00033 0.02125
Br24 -0.00045 0.00065 0.00020
Br25 0.00152 -0.00198 0.00094
Br26 0.00108 -0.00014 0.00054
Br27 0.00116 0.00099 0.00048
Br28 0.00529 -0.00687 -0.00167
Br29 0.00129 -0.00107 0.00189
Br30 -0.00154 0.00067 -0.00079
Br31 -0.00068 0.00021 0.00214
Br32 0.01038 -0.00534 -0.07467
Br33 -0.00535 -0.00717 0.00913
Br34 -0.00165 0.00106 0.00199
Br35 -0.00057 0.00048 0.00008
Br36 0.00162 -0.00125 -0.00113
Br37 0.00058 -0.00082 0.00043
Br38 -0.00085 0.00367 -0.00029
Br39 0.00154 -0.00125 -0.00112
Br40 0.00128 -0.00027 0.00066
Br41 -0.00144 -0.00045 -0.00024
Br42 -0.00078 -0.00002 0.00136
Br43 -0.00024 0.00002 -0.00235
Br44 -0.00153 -0.00010 -0.00064
Gd1 -0.00108 0.00283 0.00098
Gd2 -0.00012 -0.00028 0.00156
Gd3 0.00372 -0.00286 0.01108
Gd4 0.00061 -0.00008 -0.00579
Ho1 0.00065 -0.00080 0.00051
Ho2 0.00077 -0.00171 -0.00161
Ho3 -0.00609 0.01104 0.01832
Ho4 0.00055 0.00085 0.00060
Sc1 0.00076 0.00157 -0.00354
Sc2 -0.00005 -0.00094 -0.00217
Sc3 0.00150 0.00021 -0.00119
Sc4 0.00050 0.00013 -0.00300
Sn1 -0.00257 -0.00098 0.01030
Sn2 -0.00138 -0.00354 0.00298
Sn3 -0.00117 -0.00034 0.00001
Sn4 0.00059 0.00518 0.00275

Br32 moved by 0.00210 0.00109 -0.01481
Br1 -0.00149 -0.00020 0.00019
Br2 -0.00112 0.00057 -0.00060
Br3 0.00206 -0.00013 -0.00154
Br4 0.00062 -0.00035 0.00008
Br5 0.00105 0.00084 -0.00008
Br6 0.00094 -0.00047 0.00085
Br7 0.00119 -0.00028 0.00064
Br8 -0.00146 0.00088 -0.00114
Br9 0.00014 0.00015 -0.00058
Br10 -0.00156 0.00036 0.00193
Br11 -0.00142 -0.00074 0.00070
Br12 -0.00135 0.00178 0.00006
Br13 -0.00078 0.00083 -0.00040
Br14 0.00019 -0.00289 -0.00312
Br15 0.00078 -0.00029 -0.00014
Br16 0.00601 0.00495 -0.00002
Br17 -0.00060 -0.00352 0.00207
Br18 0.00086 0.00003 0.00009
Br19 -0.00196 0.00025 -0.00140
Br20 0.00014 -0.00019 -0.00130
Br21 -0.00158 0.00059 0.00223
Br22 -0.00204 -0.00520 -0.00612
Br23 0.00037 -0.00053 -0.01823
Br24 -0.00066 0.00031 -0.00019
Br25 0.00187 0.00201 -0.00358
Br26 0.00077 -0.00004 -0.00039
Br27 0.00162 -0.00011 -0.00113
Br28 -0.00250 0.00593 0.00123
Br29 0.00146 0.00006 0.00043
Br30 -0.00155 0.00064 -0.00120
Br31 0.00139 -0.00041 -0.00315
Br32 -0.01137 0.00511 0.07636
Br33 0.00331 0.00694 -0.00831
Br34 -0.00231 -0.00019 0.00045
Br35 -0.00103 -0.00059 -0.00083
Br36 0.00174 -0.00101 -0.00149
Br37 0.00054 -0.00002 -0.00043
Br38 0.00217 -0.00519 0.00098
Br39 0.00139 -0.00044 0.00138
Br40 0.00105 -0.00112 0.00007
Br41 -0.00164 0.00045 -0.00140
Br42 0.00019 -0.00030 -0.00112
Br43 -0.00119 0.00118 0.00303
Br44 -0.00137 0.00121 -0.00033
Gd1 0.00115 -0.00148 -0.00299
Gd2 0.00033 -0.00052 -0.00046
Gd3 -0.00359 0.00064 -0.01190
Gd4 -0.00216 0.00109 0.00229
Ho1 0.00066 0.00026 0.00310
Ho2 -0.00014 -0.00035 0.00490
Ho3 0.00547 -0.01069 -0.01995
Ho4 0.00015 -0.00028 0.00322
Sc1 -0.00003 -0.00026 0.00062
Sc2 -0.00039 -0.00119 -0.00032
Sc3 0.00018 -0.00043 0.00572
Sc4 0.00019 0.00198 0.00008
Sn1 0.00283 -0.00138 -0.01386
Sn2 0.00144 0.00353 -0.00052
Sn3 0.00098 0.00067 -0.00361
Sn4 0.00003 -0.00245 -0.00086

Br33 moved by 0.01500 0.00003 -0.00003
Br1 -0.00159 -0.00025 0.00021
Br2 -0.00115 0.00006 -0.00024
Br3 0.00194 0.00011 -0.00117
Br4 0.00069 -0.00018 0.00035
Br5 0.00097 0.00064 -0.00044
Br6 0.00115 -0.00011 -0.00028
Br7 0.00122 -0.00002 0.00074
Br8 -0.00119 0.00142 0.00186
Br9 -0.00027 0.00031 0.00047
Br10 -0.00145 0.00050 0.00091
Br11 -0.00145 0.00008 0.00057
Br12 -0.00144 0.00100 0.00055
Br13 -0.00075 0.00054 -0.00015
Br14 0.00487 -0.00255 -0.00060
Br15 0.00088 -0.00001 0.00030
Br16 0.00136 -0.00071 0.00001
Br17 0.00508 0.00068 -0.00174
Br18 0.00081 -0.00021 0.00026
Br19 -0.00169 0.00042 -0.00097
Br20 -0.00043 -0.00004 0.00033
Br21 -0.00107 0.00071 0.00033
Br22 -0.00228 0.00395 -0.00010
Br23 -0.00178 -0.00055 0.00087
Br24 -0.00054 0.00055 -0.00001
Br25 0.01001 -0.00204 0.00039
Br26 0.00077 -0.00016 0.00014
Br27 0.00132 0.00017 -0.00051
Br28 0.00546 -0.00211 0.00091
Br29 0.00135 -0.00054 0.00110
Br30 -0.00154 0.00082 -0.00095
Br31 0.00048 -0.00021 -0.00087
Br32 -0.00038 0.00129 -0.00354
Br33 -0.08255 0.00158 0.01054
Br34 -0.00202 0.00051 0.00132
Br35 -0.00082 -0.00009 -0.00042
Br36 0.00149 -0.00159 -0.00050
Br37 0.00034 -0.00038 0.00006
Br38 0.00061 -0.00080 0.00026
Br39 0.00144 -0.00275 -0.00125
Br40 0.00115 -0.00073 0.00033
Br41 -0.00226 0.00069 -0.00152
Br42 -0.00026 -0.00011 -0.00005
Br43 -0.00166 0.00166 0.00128
Br44 -0.00356 0.00179 -0.00007
Gd1 0.00014 0.00040 -0.00080
Gd2 0.00094 -0.00073 0.00010
Gd3 0.04470 0.01770 -0.00465
Gd4 -0.00087 0.00065 -0.00134
Ho1 0.00075 -0.00034 0.00161
Ho2 0.00050 -0.00071 0.00183
Ho3 0.00028 0.00099 -0.00130
Ho4 0.00087 -0.00101 0.00168
Sc1 0.00034 0.00070 -0.00121
Sc2 -0.00025 -0.00119 -0.00114
Sc3 0.00238 0.00032 0.00253
Sc4 0.00033 0.00101 -0.00133
Sn1 0.00041 -0.00119 -0.00141
Sn2 -0.00020 -0.00056 0.00109
Sn3 0.00047 -0.00111 -0.00131
Sn4 0.01794 -0.01826 -0.00302

Br33 moved by -0.01500 -0.00003 0.00003
Br1 -0.00161 -0.00035 0.00039
Br2 -0.00112 0.00015 -0.00017
Br3 0.00202 0.00006 -0.00154
Br4 0.00077 -0.00057 0.00031
Br5 0.00116 -0.00004 -0.00022
Br6 0.00131 -0.00020 -0.00031
Br7 0.00121 -0.00017 0.00078
Br8 -0.00141 0.00005 -0.00266
Br9 -0.00026 0.00028 0.00049
Br10 -0.00138 0.00026 0.00094
Br11 -0.00143 -0.00035 0.00051
Br12 -0.00145 0.00096 0.00086
Br13 -0.00075 0.00050 -0.00010
Br14 -0.00174 0.00074 -0.00101
Br15 0.00103 0.00005 0.00020
Br16 0.00125 -0.00131 0.00039
Br17 -0.00322 -0.00121 0.00267
Br18 0.00085 -0.00028 0.00038
Br19 -0.00181 0.00080 -0.00095
Br20 -0.00060 0.00006 0.00066
Br21 -0.00123 0.00086 0.00032
Br22 -0.00082 -0.00073 -0.00061
Br23 -0.00197 -0.00035 0.00140
Br24 -0.00057 0.00042 0.00002
Br25 -0.00665 0.00215 -0.00323
Br26 0.00109 -0.00001 0.00001
Br27 0.00148 0.00072 -0.00015
Br28 -0.00262 0.00133 -0.00131
Br29 0.00140 -0.00046 0.00122
Br30 -0.00155 0.00049 -0.00104
Br31 0.00023 0.00001 -0.00015
Br32 -0.00169 -0.00088 0.00496
Br33 0.08319 -0.00103 -0.00988
Br34 -0.00193 0.00037 0.00113
Br35 -0.00078 -0.00002 -0.00034
Br36 0.00186 -0.00071 -0.00209
Br37 0.00079 -0.00045 -0.00006
Br38 0.00072 -0.00073 0.00043
Br39 0.00149 0.00097 0.00143
Br40 0.00119 -0.00066 0.00041
Br41 -0.00081 -0.00073 -0.00007
Br42 -0.00034 -0.00021 0.00031
Br43 0.00026 -0.00042 -0.00070
Br44 0.00066 -0.00065 -0.00090
Gd1 -0.00005 0.00100 -0.00121
Gd2 -0.00070 -0.00003 0.00100
Gd3 -0.04685 -0.02158 0.00545
Gd4 -0.00069 0.00036 -0.00218
Ho1 0.00056 -0.00018 0.00200
Ho2 0.00011 -0.00136 0.00149
Ho3 -0.00068 -0.00142 -0.00065
Ho4 -0.00016 0.00158 0.00211
Sc1 0.00039 0.00060 -0.00172
Sc2 -0.00019 -0.00094 -0.00135
Sc3 -0.00075 -0.00053 0.00201
Sc4 0.00035 0.00110 -0.00160
Sn1 0.00022 -0.00091 -0.00239
Sn2 0.00024 0.00060 0.00141
Sn3 -0.00066 0.00144 -0.00225
Sn4 -0.01738 0.02161 0.00515

Br33 moved by -0.00184 0.01489 0.00001
Br1 -0.00152 0.00012 0.00086
Br2 -0.00111 0.00009 -0.00015
Br3 0.00217 0.00126 -0.00159
Br4 0.00092 0.00035 0.00000
Br5 0.00143 0.00202 0.00033
Br6 0.00201 0.00187 -0.00061
Br7 0.00133 -0.00004 0.00092
Br8 0.00077 0.00094 0.00352
Br9 -0.00034 0.00049 0.00072
Br10 -0.00131 0.00132 0.00168
Br11 -0.00122 0.00207 0.00063
Br12 -0.00138 0.00145 0.00058
Br13 -0.00065 0.00100 -0.00008
Br14 -0.00066 0.00290 0.00316
Br15 0.00121 0.00090 0.00041
Br16 0.00178 0.00038 0.00004
Br17 0.00027 0.00369 -0.00429
Br18 0.00096 0.00019 0.00043
Br19 -0.00153 0.00157 -0.00072
Br20 -0.00086 0.00029 0.00156
Br21 -0.00085 0.00162 -0.00044
Br22 0.00262 0.00992 -0.00100
Br23 -0.00186 -0.00090 0.00056
Br24 -0.00053 0.00056 0.00006
Br25 0.00042 -0.00141 -0.00190
Br26 0.00098 -0.00078 0.00018
Br27 0.00114 -0.00064 -0.00026
Br28 0.00051 -0.00487 -0.00024
Br29 0.00132 -0.00051 0.00109
Br30 -0.00147 0.00127 -0.00131
Br31 0.00025 -0.00039 -0.00026
Br32 0.00193 0.00043 -0.00541
Br33 0.01112 -0.06120 -0.00306
Br34 -0.00216 0.00010 0.00202
Br35 -0.00086 -0.00058 -0.00030
Br36 0.00214 0.00178 -0.00492
Br37 0.00040 -0.00136 0.00004
Br38 0.00062 -0.00184 0.00052
Br39 0.00141 0.00831 0.00697
Br40 0.00107 -0.00115 0.00042
Br41 -0.00223 0.00095 -0.00408
Br42 -0.00010 -0.00023 -0.00036
Br43 -0.00171 0.00194 0.00585
Br44 -0.00017 0.00169 -0.00087
Gd1 -0.00056 -0.00224 -0.00112
Gd2 -0.00232 -0.00559 0.00159
Gd3 0.00529 0.00580 0.00180
Gd4 -0.00074 0.00126 -0.00164
Ho1 0.00025 -0.00241 0.00176
Ho2 -0.00016 -0.00225 -0.00111
Ho3 0.00044 0.00425 -0.00134
Ho4 -0.00031 0.00106 0.00474
Sc1 0.00042 -0.00004 -0.00188
Sc2 -0.00022 -0.00178 -0.00194
Sc3 0.00067 0.00340 0.00185
Sc4 0.00046 0.00153 -0.00189
Sn1 -0.00062 -0.00178 0.00077
Sn2 -0.00268 -0.00559 0.00213
Sn3 -0.00090 -0.00002 -0.00615
Sn4 -0.01530 0.02883 0.00176

Br33 moved by 0.00184 -0.01489 -0.00001
Br1 -0.00168 -0.00072 -0.00024
Br2 -0.00116 0.00012 -0.00026
Br3 0.00179 -0.00108 -0.00113
Br4 0.00054 -0.00109 0.00065
Br5 0.00070 -0.00140 -0.00097
Br6 0.00046 -0.00216 0.00003
Br7 0.00110 -0.00016 0.00061
Br8 -0.00339 0.00054 -0.00433
Br9 -0.00020 0.00010 0.00025
Br10 -0.00152 -0.00055 0.00018
Br11 -0.00167 -0.00231 0.00045
Br12 -0.00151 0.00051 0.00083
Br13 -0.00085 0.00006 -0.00017
Br14 0.00384 -0.00467 -0.00472
Br15 0.00070 -0.00085 0.00009
Br16 0.00084 -0.00238 0.00036
Br17 0.00167 -0.00414 0.00512
Br18 0.00070 -0.00067 0.00020
Br19 -0.00198 -0.00034 -0.00120
Br20 -0.00018 -0.00027 -0.00055
Br21 -0.00144 -0.00003 0.00107
Br22 -0.00587 -0.00689 0.00030
Br23 -0.00189 -0.00001 0.00170
Br24 -0.00058 0.00041 -0.00004
Br25 0.00295 0.00138 -0.00071
Br26 0.00087 0.00062 -0.00003
Br27 0.00166 0.00152 -0.00040
Br28 0.00224 0.00391 -0.00027
Br29 0.00144 -0.00050 0.00123
Br30 -0.00162 0.00004 -0.00068
Br31 0.00045 0.00019 -0.00074
Br32 -0.00403 0.00000 0.00680
Br33 -0.01209 0.05885 0.00372
Br34 -0.00180 0.00077 0.00045
Br35 -0.00074 0.00045 -0.00045
Br36 0.00122 -0.00403 0.00224
Br37 0.00072 0.00050 -0.00003
Br38 0.00070 0.00029 0.00017
Br39 0.00151 -0.00988 -0.00662
Br40 0.00126 -0.00025 0.00032
Br41 -0.00085 -0.00096 0.00237
Br42 -0.00049 -0.00009 0.00061
Br43 0.00028 -0.00065 -0.00509
Br44 -0.00273 -0.00055 -0.00011
Gd1 0.00063 0.00358 -0.00090
Gd2 0.00250 0.00477 -0.00046
Gd3 -0.00469 -0.00814 -0.00135
Gd4 -0.00083 -0.00024 -0.00189
Ho1 0.00105 0.00185 0.00185
Ho2 0.00079 0.00015 0.00437
Ho3 -0.00080 -0.00462 -0.00059
Ho4 0.00100 -0.00045 -0.00089
Sc1 0.00031 0.00133 -0.00107
Sc2 -0.00022 -0.00035 -0.00057
Sc3 0.00100 -0.00360 0.00262
Sc4 0.00023 0.00059 -0.00106
Sn1 0.00127 -0.00034 -0.00451
Sn2 0.00275 0.00553 0.00036
Sn3 0.00070 0.00036 0.00250
Sn4 0.01487 -0.02406 0.00055

Br33 moved by -0.00210 -0.00109 0.01481
Br1 -0.00161 -0.00030 0.00056
Br2 -0.00109 0.00012 -0.00007
Br3 0.00200 0.00010 -0.00158
Br4 0.00079 -0.00064 0.00036
Br5 0.00095 0.00074 -0.00026
Br6 0.00125 -0.00020 -0.00049
Br7 0.00124 -0.00012 0.00090
Br8 0.00134 0.00325 0.00440
Br9 -0.00037 0.00033 0.00076
Br10 -0.00138 0.00036 0.00073
Br11 -0.00143 -0.00023 0.00045
Br12 -0.00149 0.00091 0.00109
Br13 -0.00073 0.00053 -0.00002
Br14 -0.00021 0.00033 -0.00136
Br15 0.00110 0.00025 0.00024
Br16 0.00079 -0.00165 0.00019
Br17 0.00170 -0.00131 0.00108
Br18 0.00086 -0.00024 0.00046
Br19 -0.00176 0.00087 -0.00100
Br20 -0.00071 0.00021 0.00122
Br21 -0.00117 0.00072 0.00006
Br22 -0.00134 0.00091 -0.00073
Br23 -0.00201 -0.00050 0.00190
Br24 -0.00053 0.00045 0.00011
Br25 0.00262 -0.00095 0.00031
Br26 0.00120 0.00012 0.00011
Br27 0.00124 0.00060 -0.00020
Br28 0.00036 0.00122 0.00026
Br29 0.00142 -0.00053 0.00136
Br30 -0.00160 0.00048 -0.00105
Br31 0.00000 0.00001 0.00047
Br32 -0.00642 -0.00407 0.00964
Br33 0.02045 0.00193 -0.03145
Br34 -0.00202 0.00057 0.00176
Br35 -0.00076 -0.00010 -0.00020
Br36 0.00175 -0.00086 -0.00215
Br37 0.00067 -0.00076 0.00007
Br38 0.00062 -0.00059 0.00043
Br39 0.00161 -0.00117 -0.00017
Br40 0.00119 -0.00070 0.00054
Br41 -0.00070 -0.00350 0.00353
Br42 -0.00051 -0.00022 0.00075
Br43 -0.00207 0.00512 0.00428
Br44 -0.00073 0.00028 -0.00049
Gd1 -0.00020 0.00102 -0.00097
Gd2 0.00002 -0.00020 0.00100
Gd3 -0.01296 -0.00759 0.00530
Gd4 -0.00049 0.00040 -0.00306
Ho1 0.00063 -0.00036 0.00185
Ho2 -0.00078 -0.00214 0.00160
Ho3 0.00022 -0.00113 -0.00189
Ho4 -0.00002 0.00197 0.00202
Sc1 0.00052 0.00057 -0.00238
Sc2 -0.00016 -0.00106 -0.00175
Sc3 0.00025 0.00006 0.00094
Sc4 0.00053 0.00102 -0.00237
Sn1 0.00197 0.00005 -0.00201
Sn2 0.00005 0.00011 0.00183
Sn3 0.00019 -0.00090 -0.00188
Sn4 -0.00433 0.00640 0.00501

Br33 moved by 0.00210 0.00109 -0.01481
Br1 -0.00159 -0.00029 0.00005
Br2 -0.00117 0.00009 -0.00035
Br3 0.00196 0.00008 -0.00112
Br4 0.00067 -0.00010 0.00029
Br5 0.00118 -0.00013 -0.00039
Br6 0.00121 -0.00010 -0.00010
Br7 0.00119 -0.00007 0.00062
Br8 -0.00404 -0.00187 -0.00533
Br9 -0.00016 0.00026 0.00021
Br10 -0.00146 0.00041 0.00112
Br11 -0.00146 -0.00002 0.00063
Br12 -0.00140 0.00104 0.00031
Br13 -0.00078 0.00052 -0.00024
Br14 0.00332 -0.00207 -0.00015
Br15 0.00081 -0.00021 0.00026
Br16 0.00181 -0.00037 0.00021
Br17 0.00020 0.00089 -0.00030
Br18 0.00080 -0.00025 0.00018
Br19 -0.00174 0.00036 -0.00092
Br20 -0.00032 -0.00019 -0.00023
Br21 -0.00112 0.00087 0.00058
Br22 -0.00179 0.00235 0.00003
Br23 -0.00174 -0.00041 0.00036
Br24 -0.00058 0.00052 -0.00009
Br25 0.00080 0.00096 -0.00292
Br26 0.00065 -0.00029 0.00005
Br27 0.00156 0.00028 -0.00046
Br28 0.00238 -0.00211 -0.00076
Br29 0.00134 -0.00048 0.00095
Br30 -0.00149 0.00083 -0.00094
Br31 0.00071 -0.00021 -0.00149
Br32 0.00415 0.00430 -0.00795
Br33 -0.02254 -0.00222 0.03276
Br34 -0.00194 0.00031 0.00069
Br35 -0.00085 -0.00002 -0.00056
Br36 0.00160 -0.00141 -0.00045
Br37 0.00046 -0.00008 -0.00006
Br38 0.00070 -0.00095 0.00026
Br39 0.00133 -0.00057 0.00038
Br40 0.00114 -0.00069 0.00020
Br41 -0.00241 0.00362 -0.00533
Br42 -0.00008 -0.00011 -0.00050
Br43 0.00064 -0.00373 -0.00350
Br44 -0.00218 0.00083 -0.00047
Gd1 0.00027 0.00036 -0.00103
Gd2 0.00021 -0.00059 0.00011
Gd3 0.01367 0.00522 -0.00508
Gd4 -0.00108 0.00061 -0.00045
Ho1 0.00068 -0.00018 0.00175
Ho2 0.00143 0.00009 0.00168
Ho3 -0.00059 0.00072 -0.00003
Ho4 0.00073 -0.00142 0.00178
Sc1 0.00021 0.00073 -0.00055
Sc2 -0.00028 -0.00108 -0.00074
Sc3 0.00144 -0.00027 0.00357
Sc4 0.00016 0.00109 -0.00056
Sn1 -0.00129 -0.00214 -0.00172
Sn2 -0.00002 -0.00014 0.00066
Sn3 -0.00037 0.00120 -0.00170
Sn4 0.00504 -0.00374 -0.00319

Br34 moved by 0.01500 0.00003 -0.00003
Br1 -0.00181 0.00018 0.00038
Br2 -0.00112 0.00034 -0.00022
Br3 0.00199 0.00011 -0.00139
Br4 0.00081 -0.00046 0.00033
Br5 0.00086 0.00083 -0.00021
Br6 0.00125 -0.00012 -0.00034
Br7 0.00178 -0.00346 -0.00077
Br8 -0.00130 0.00078 -0.00045
Br9 -0.00042 0.00034 0.00055
Br10 -0.00135 0.00031 0.00091
Br11 -0.00144 -0.00008 0.00051
Br12 -0.00145 0.00108 0.00083
Br13 -0.00073 0.00061 -0.00009
Br14 0.00156 -0.00083 -0.00075
Br15 0.00096 0.00005 0.00025
Br16 0.00128 -0.00085 0.00021
Br17 0.00096 -0.00013 0.00038
Br18 0.00077 -0.00014 0.00036
Br19 -0.00174 0.00063 -0.00097
Br20 -0.00052 0.00003 0.00052
Br21 -0.00113 0.00074 0.00018
Br22 -0.00155 0.00173 -0.00032
Br23 -0.00192 0.00223 0.00107
Br24 -0.00090 0.00234 0.00263
Br25 0.00163 -0.00009 -0.00137
Br26 0.00096 -0.00008 0.00008
Br27 0.00400 -0.00109 -0.00149
Br28 0.00158 -0.00071 0.00090
Br29 0.00137 -0.00031 0.00118
Br30 -0.00157 0.00059 -0.00105
Br31 0.00038 0.00000 -0.00085
Br32 -0.00129 0.00089 0.00105
Br33 -0.00114 -0.00041 0.00050
Br34 -0.05209 0.00243 0.01779
Br35 -0.00197 -0.00062 0.00060
Br36 0.00173 -0.00110 -0.00165
Br37 0.00062 -0.00042 -0.00005
Br38 0.00808 -0.00373 0.00362
Br39 0.00141 -0.00082 -0.00032
Br40 0.01088 0.00258 -0.00471
Br41 -0.00155 0.00001 -0.00090
Br42 0.00093 -0.00030 -0.00138
Br43 -0.00205 0.00075 -0.00230
Br44 -0.00145 0.00055 -0.00053
Gd1 0.00005 0.00036 -0.00080
Gd2 0.00003 -0.00051 0.00071
Gd3 0.00045 -0.00137 -0.00012
Gd4 0.00044 -0.00057 -0.00146
Ho1 0.00063 -0.00026 0.00180
Ho2 0.00029 -0.00109 0.00164
Ho3 0.01155 0.00617 0.00694
Ho4 0.00007 0.00054 0.00265
Sc1 0.00036 0.00039 -0.00161
Sc2 0.00109 -0.00164 -0.00135
Sc3 0.00070 -0.00014 0.00253
Sc4 0.01512 -0.00347 -0.02603
Sn1 0.00024 -0.00093 -0.00177
Sn2 -0.00001 -0.00017 0.00134
Sn3 0.00280 -0.00323 0.00107
Sn4 0.00091 0.00154 0.00172

Br34 moved by -0.01500 -0.00003 0.00003
Br1 -0.00139 -0.00077 0.00024
Br2 -0.00114 -0.00012 -0.00019
Br3 0.00198 0.00007 -0.00132
Br4 0.00065 -0.00029 0.00032
Br5 0.00127 -0.00024 -0.00044
Br6 0.00121 -0.00017 -0.00025
Br7 0.00065 0.00328 0.00231
Br8 -0.00133 0.00068 -0.00036
Br9 -0.00011 0.00025 0.00042
Br10 -0.00150 0.00045 0.00095
Br11 -0.00144 -0.00017 0.00057
Br12 -0.00144 0.00087 0.00057
Br13 -0.00077 0.00044 -0.00016
Br14 0.00152 -0.00088 -0.00075
Br15 0.00095 -0.00001 0.00025
Br16 0.00134 -0.00116 0.00019
Br17 0.00091 -0.00030 0.00042
Br18 0.00089 -0.00034 0.00028
Br19 -0.00176 0.00060 -0.00095
Br20 -0.00051 -0.00001 0.00048
Br21 -0.00116 0.00084 0.00045
Br22 -0.00158 0.00150 -0.00038
Br23 -0.00180 -0.00311 0.00118
Br24 -0.00022 -0.00134 -0.00258
Br25 0.00176 0.00009 -0.00125
Br26 0.00089 -0.00009 0.00007
Br27 -0.00114 0.00191 0.00080
Br28 0.00119 -0.00019 -0.00143
Br29 0.00138 -0.00070 0.00114
Br30 -0.00152 0.00072 -0.00094
Br31 0.00033 -0.00020 -0.00016
Br32 -0.00080 -0.00050 0.00036
Br33 -0.00105 -0.00003 0.00063
Br34 0.04838 -0.00129 -0.01527
Br35 0.00036 0.00053 -0.00140
Br36 0.00162 -0.00116 -0.00098
Br37 0.00051 -0.00043 0.00005
Br38 -0.00684 0.00228 -0.00309
Br39 0.00153 -0.00088 0.00060
Br40 -0.00868 -0.00408 0.00569
Br41 -0.00154 -0.00002 -0.00074
Br42 -0.00150 -0.00003 0.00157
Br43 0.00061 0.00052 0.00300
Br44 -0.00144 0.00057 -0.00044
Gd1 0.00003 0.00102 -0.00121
Gd2 0.00018 -0.00029 0.00040
Gd3 0.00030 -0.00098 0.00052
Gd4 -0.00203 0.00160 -0.00205
Ho1 0.00068 -0.00029 0.00180
Ho2 0.00035 -0.00098 0.00163
Ho3 -0.01223 -0.00696 -0.00942
Ho4 0.00063 0.00004 0.00118
Sc1 0.00036 0.00091 -0.00133
Sc2 -0.00151 -0.00050 -0.00114
Sc3 0.00098 -0.00008 0.00198
Sc4 -0.01424 0.00565 0.02351
Sn1 0.00042 -0.00115 -0.00198
Sn2 0.00005 0.00015 0.00116
Sn3 -0.00295 0.00357 -0.00471
Sn4 -0.00029 0.00121 0.00023

Br34 moved by -0.00184 0.01489 0.00001
Br1 -0.00172 -0.00005 -0.00031
Br2 -0.00097 0.00072 -0.00039
Br3 0.00197 0.00022 -0.00121
Br4 0.00083 -0.00028 0.00051
Br5 0.00065 0.00303 0.00008
Br6 0.00133 0.00015 -0.00038
Br7 -0.00141 0.00560 0.00418
Br8 -0.00128 0.00079 -0.00036
Br9 -0.00046 0.00057 0.00121
Br10 -0.00052 0.00131 0.00027
Br11 -0.00142 0.00036 0.00052
Br12 -0.00133 0.00139 0.00069
Br13 -0.00063 0.00132 -0.00021
Br14 0.00157 -0.00067 -0.00052
Br15 0.00099 0.00032 0.00028
Br16 0.00163 0.00007 0.00013
Br17 0.00101 0.00004 0.00102
Br18 0.00103 0.00047 0.00028
Br19 -0.00169 0.00091 -0.00089
Br20 -0.00053 0.00016 0.00052
Br21 -0.00109 0.00159 0.00050
Br22 -0.00149 0.00202 -0.00025
Br23 0.00275 0.01081 -0.00069
Br24 0.00042 0.00240 0.00273
Br25 0.00167 -0.00005 -0.00095
Br26 0.00087 0.00003 0.00002
Br27 0.00005 0.00344 0.00063
Br28 0.00166 -0.00075 0.00154
Br29 0.00157 0.00013 0.00094
Br30 -0.00152 0.00068 -0.00086
Br31 0.00069 -0.00020 -0.00116
Br32 -0.00109 0.00092 0.00134
Br33 -0.00101 -0.00053 0.00069
Br34 0.00626 -0.03907 -0.00908
Br35 -0.00008 0.00081 -0.00539
Br36 0.00169 -0.00140 -0.00129
Br37 0.00045 -0.00088 0.00006
Br38 -0.00094 -0.00210 -0.00148
Br39 0.00073 -0.00064 -0.00378
Br40 0.00172 -0.00221 -0.00164
Br41 -0.00160 -0.00039 -0.00071
Br42 -0.00151 0.00027 0.00261
Br43 -0.00077 -0.00107 0.00316
Br44 -0.00163 -0.00004 -0.00045
Gd1 -0.00054 -0.00127 -0.00085
Gd2 -0.00057 -0.00076 0.00142
Gd3 0.00041 -0.00164 -0.00087
Gd4 -0.00200 0.00087 0.00075
Ho1 0.00069 -0.00082 0.00112
Ho2 0.00032 -0.00160 0.00147
Ho3 0.00037 0.00477 -0.00049
Ho4 0.00073 0.00084 0.00080
Sc1 0.00006 -0.00111 -0.00122
Sc2 -0.00147 -0.00335 -0.00141
Sc3 0.00089 0.00037 0.00233
Sc4 -0.00369 0.00963 0.01041
Sn1 -0.00073 -0.00360 -0.00285
Sn2 -0.00016 -0.00104 0.00097
Sn3 -0.00121 0.00512 -0.00349
Sn4 0.00001 0.00335 -0.00003

Br34 moved by 0.00184 -0.01489 -0.00001
Br1 -0.00148 -0.00053 0.00092
Br2 -0.00130 -0.00050 -0.00002
Br3 0.00200 -0.00004 -0.00150
Br4 0.00063 -0.00047 0.00014
Br5 0.00147 -0.00238 -0.00071
Br6 0.00113 -0.00044 -0.00022
Br7 0.00374 -0.00565 -0.00254
Br8 -0.00134 0.00067 -0.00044
Br9 -0.00007 0.00001 -0.00024
Br10 -0.00229 -0.00053 0.00158
Br11 -0.00147 -0.00061 0.00056
Br12 -0.00156 0.00057 0.00072
Br13 -0.00087 -0.00027 -0.00005
Br14 0.00151 -0.00103 -0.00099
Br15 0.00092 -0.00028 0.00022
Br16 0.00098 -0.00208 0.00028
Br17 0.00086 -0.00047 -0.00022
Br18 0.00063 -0.00096 0.00036
Br19 -0.00181 0.00032 -0.00103
Br20 -0.00051 -0.00014 0.00048
Br21 -0.00120 0.00000 0.00013
Br22 -0.00164 0.00122 -0.00046
Br23 -0.00666 -0.01210 0.00297
Br24 -0.00152 -0.00144 -0.00267
Br25 0.00172 0.00005 -0.00168
Br26 0.00098 -0.00020 0.00013
Br27 0.00283 -0.00263 -0.00134
Br28 0.00111 -0.00016 -0.00207
Br29 0.00118 -0.00113 0.00138
Br30 -0.00157 0.00063 -0.00114
Br31 0.00002 0.00001 0.00014
Br32 -0.00101 -0.00051 0.00008
Br33 -0.00117 0.00008 0.00044
Br34 -0.00992 0.04014 0.01178
Br35 -0.00151 -0.00091 0.00470
Br36 0.00167 -0.00087 -0.00136
Br37 0.00067 0.00003 -0.00006
Br38 0.00226 0.00054 0.00218
Br39 0.00219 -0.00104 0.00395
Br40 0.00065 0.00086 0.00235
Br41 -0.00149 0.00038 -0.00092
Br42 0.00095 -0.00059 -0.00242
Br43 -0.00065 0.00235 -0.00245
Br44 -0.00127 0.00115 -0.00053
Gd1 0.00061 0.00264 -0.00117
Gd2 0.00077 -0.00006 -0.00029
Gd3 0.00033 -0.00072 0.00126
Gd4 0.00043 0.00008 -0.00429
Ho1 0.00061 0.00028 0.00249
Ho2 0.00032 -0.00048 0.00180
Ho3 -0.00084 -0.00523 -0.00163
Ho4 -0.00003 -0.00026 0.00305
Sc1 0.00067 0.00240 -0.00172
Sc2 0.00102 0.00123 -0.00109
Sc3 0.00079 -0.00058 0.00219
Sc4 0.00440 -0.00765 -0.01335
Sn1 0.00140 0.00150 -0.00090
Sn2 0.00020 0.00100 0.00153
Sn3 0.00096 -0.00461 -0.00031
Sn4 0.00060 -0.00058 0.00197

Br34 moved by -0.00210 -0.00109 0.01481
Br1 -0.00125 0.00026 -0.00224
Br2 -0.00124 -0.00061 -0.00047
Br3 0.00189 -0.00004 0.00005
Br4 0.00097 0.00022 0.00110
Br5 0.00202 -0.00377 -0.00149
Br6 0.00118 -0.00046 -0.00017
Br7 -0.00042 0.00680 0.00110
Br8 -0.00119 0.00043 0.00019
Br9 -0.00074 0.00089 0.00170
Br10 -0.00247 -0.00108 0.00142
Br11 -0.00160 -0.00034 0.00091
Br12 -0.00128 0.00095 -0.00087
Br13 -0.00059 0.00162 -0.00046
Br14 0.00156 -0.00067 0.00045
Br15 0.00103 0.00025 0.00052
Br16 0.00152 -0.00084 -0.00004
Br17 0.00094 0.00012 0.00047
Br18 0.00080 0.00074 -0.00026
Br19 -0.00155 0.00079 -0.00050
Br20 -0.00061 0.00008 0.00072
Br21 -0.00110 0.00097 0.00072
Br22 -0.00163 0.00193 -0.00006
Br23 -0.00106 0.00047 -0.00340
Br24 0.00217 0.00711 0.00382
Br25 0.00162 0.00009 0.00090
Br26 0.00118 -0.00051 0.00073
Br27 0.00140 0.00372 -0.00074
Br28 0.00167 -0.00028 0.00187
Br29 0.00100 -0.00108 0.00053
Br30 -0.00130 0.00108 -0.00009
Br31 -0.00020 -0.00038 0.00078
Br32 -0.00124 0.00178 0.00148
Br33 -0.00100 0.00062 0.00117
Br34 0.02203 -0.00567 -0.09218
Br35 -0.00222 -0.00949 0.00825
Br36 0.00140 -0.00116 0.00194
Br37 0.00075 -0.00108 0.00072
Br38 0.00270 -0.00319 0.00189
Br39 0.00192 -0.00158 0.00426
Br40 -0.00614 -0.00592 0.00252
Br41 -0.00141 -0.00051 0.00010
Br42 -0.00508 0.00071 0.01058
Br43 0.00050 -0.00212 0.01806
Br44 -0.00169 -0.00022 0.00007
Gd1 0.00100 0.00123 0.00116
Gd2 0.00045 0.00116 -0.00212
Gd3 -0.00009 -0.00234 -0.00212
Gd4 0.00023 0.00650 0.00231
Ho1 0.00075 -0.00137 -0.00081
Ho2 0.00034 -0.00077 -0.00003
Ho3 -0.00138 -0.00247 0.00373
Ho4 0.00200 -0.00044 -0.00498
Sc1 0.00027 0.00017 0.00010
Sc2 -0.00154 -0.00683 0.00105
Sc3 0.00123 0.00079 -0.00140
Sc4 -0.01582 0.01029 0.04168
Sn1 0.00009 -0.00342 -0.00111
Sn2 -0.00007 -0.00007 0.00020
Sn3 0.00013 0.00530 0.00044
Sn4 -0.00084 0.00162 -0.00414

Br34 moved by 0.00210 0.00109 -0.01481
Br1 -0.00194 -0.00087 0.00283
Br2 -0.00102 0.00082 0.00005
Br3 0.00207 0.00021 -0.00275
Br4 0.00049 -0.00095 -0.00044
Br5 0.00010 0.00440 0.00085
Br6 0.00128 0.00017 -0.00042
Br7 0.00284 -0.00694 0.00038
Br8 -0.00143 0.00103 -0.00099
Br9 0.00021 -0.00030 -0.00074
Br10 -0.00036 0.00184 0.00044
Br11 -0.00128 0.00010 0.00017
Br12 -0.00161 0.00101 0.00227
Br13 -0.00091 -0.00056 0.00020
Br14 0.00152 -0.00104 -0.00195
Br15 0.00088 -0.00020 -0.00002
Br16 0.00110 -0.00116 0.00044
Br17 0.00093 -0.00055 0.00035
Br18 0.00086 -0.00122 0.00089
Br19 -0.00195 0.00044 -0.00141
Br20 -0.00042 -0.00006 0.00027
Br21 -0.00119 0.00062 -0.00008
Br22 -0.00150 0.00130 -0.00064
Br23 -0.00264 -0.00126 0.00563
Br24 -0.00322 -0.00602 -0.00371
Br25 0.00176 -0.00010 -0.00351
Br26 0.00067 0.00033 -0.00058
Br27 0.00141 -0.00287 0.00009
Br28 0.00112 -0.00062 -0.00236
Br29 0.00176 0.00008 0.00178
Br30 -0.00178 0.00024 -0.00189
Br31 0.00091 0.00018 -0.00181
Br32 -0.00086 -0.00137 -0.00005
Br33 -0.00119 -0.00107 -0.00004
Br34 -0.02411 0.00575 0.09197
Br35 0.00060 0.00914 -0.00875
Br36 0.00195 -0.00109 -0.00455
Br37 0.00038 0.00022 -0.00072
Br38 -0.00134 0.00164 -0.00117
Br39 0.00101 -0.00011 -0.00402
Br40 0.00834 0.00447 -0.00182
Br41 -0.00168 0.00049 -0.00173
Br42 0.00442 -0.00103 -0.01018
Br43 -0.00195 0.00341 -0.01803
Br44 -0.00121 0.00134 -0.00104
Gd1 -0.00093 0.00013 -0.00317
Gd2 -0.00024 -0.00198 0.00321
Gd3 0.00084 -0.00001 0.00248
Gd4 -0.00179 -0.00548 -0.00573
Ho1 0.00055 0.00081 0.00440
Ho2 0.00030 -0.00129 0.00330
Ho3 0.00067 0.00180 -0.00612
Ho4 -0.00127 0.00101 0.00874
Sc1 0.00046 0.00111 -0.00301
Sc2 0.00111 0.00465 -0.00351
Sc3 0.00045 -0.00099 0.00591
Sc4 0.01506 -0.00724 -0.04126
Sn1 0.00056 0.00129 -0.00266
Sn2 0.00011 0.00004 0.00228
Sn3 -0.00036 -0.00481 -0.00416
Sn4 0.00149 0.00113 0.00608

Br35 moved by 0.01500 0.00003 -0.00003
Br1 -0.00161 -0.00017 0.00016
Br2 -0.00139 0.00145 -0.00053
Br3 0.00199 0.00013 -0.00132
Br4 0.00084 -0.00033 0.00023
Br5 0.00101 0.00052 -0.00025
Br6 0.00122 -0.00009 -0.00019
Br7 0.00185 -0.00133 0.00098
Br8 -0.00123 0.00059 -0.00043
Br9 -0.00032 0.00033 0.00046
Br10 -0.00139 0.00047 0.00097
Br11 -0.00144 -0.00005 0.00056
Br12 -0.00142 0.00108 0.00087
Br13 -0.00068 0.00097 -0.00019
Br14 0.00156 -0.00092 -0.00060
Br15 0.00090 0.00002 0.00019
Br16 0.00124 -0.00082 0.00032
Br17 0.00093 -0.00023 0.00066
Br18 0.00082 0.00036 0.00023
Br19 -0.00172 0.00054 -0.00095
Br20 -0.00032 0.00001 -0.00002
Br21 -0.00114 0.00086 0.00047
Br22 -0.00156 0.00160 -0.00032
Br23 -0.00242 -0.00032 0.00329
Br24 -0.00105 0.00366 -0.00067
Br25 0.00177 -0.00012 -0.00112
Br26 0.00160 -0.00052 0.00037
Br27 0.00128 0.00044 -0.00011
Br28 0.00137 -0.00049 -0.00014
Br29 0.00611 0.00259 0.00237
Br30 -0.00147 0.00080 -0.00101
Br31 0.00658 -0.00049 -0.00315
Br32 -0.00101 0.00013 0.00094
Br33 -0.00111 -0.00028 0.00060
Br34 -0.00315 0.00101 -0.00031
Br35 -0.07531 0.00192 -0.02628
Br36 0.00177 -0.00103 -0.00113
Br37 0.00186 -0.00011 0.00163
Br38 0.00045 -0.00090 0.00040
Br39 0.00143 -0.00082 0.00008
Br40 0.01218 -0.00338 0.00425
Br41 -0.00149 -0.00006 -0.00094
Br42 0.00208 -0.00392 -0.00289
Br43 -0.00077 0.00061 0.00034
Br44 -0.00146 0.00057 -0.00047
Gd1 0.00005 0.00029 -0.00118
Gd2 0.00004 -0.00057 0.00039
Gd3 0.00034 -0.00100 -0.00018
Gd4 0.03276 0.01929 0.01135
Ho1 0.00066 -0.00044 0.00188
Ho2 0.00004 -0.00028 0.00186
Ho3 0.00022 0.00068 -0.00138
Ho4 -0.00077 -0.00048 0.00241
Sc1 0.00047 -0.00091 -0.00112
Sc2 0.00062 -0.00246 -0.00063
Sc3 -0.00039 0.00090 0.00292
Sc4 0.01773 -0.01921 0.00858
Sn1 0.00032 -0.00117 -0.00241
Sn2 0.00001 -0.00007 0.00104
Sn3 0.00017 -0.00029 -0.00168
Sn4 0.00031 0.00145 0.00080

Br35 moved by -0.01500 -0.00003 0.00003
Br1 -0.00159 -0.00043 0.00045
Br2 -0.00088 -0.00125 0.00012
Br3 0.00198 0.00004 -0.00139
Br4 0.00062 -0.00041 0.00042
Br5 0.00111 0.00009 -0.00040
Br6 0.00124 -0.00020 -0.00040
Br7 0.00058 0.00109 0.00056
Br8 -0.00140 0.00087 -0.00037
Br9 -0.00021 0.00025 0.00050
Br10 -0.00144 0.00029 0.00088
Br11 -0.00145 -0.00020 0.00052
Br12 -0.00147 0.00088 0.00052
Br13 -0.00082 0.00007 -0.00006
Br14 0.00152 -0.00078 -0.00090
Br15 0.00100 0.00002 0.00031
Br16 0.00138 -0.00119 0.00008
Br17 0.00094 -0.00020 0.00015
Br18 0.00084 -0.00086 0.00040
Br19 -0.00178 0.00069 -0.00097
Br20 -0.00071 0.00001 0.00102
Br21 -0.00115 0.00072 0.00016
Br22 -0.00156 0.00163 -0.00039
Br23 -0.00131 -0.00058 -0.00102
Br24 -0.00007 -0.00267 0.00068
Br25 0.00161 0.00011 -0.00150
Br26 0.00025 0.00035 -0.00022
Br27 0.00152 0.00044 -0.00055
Br28 0.00140 -0.00041 -0.00038
Br29 -0.00339 -0.00366 -0.00006
Br30 -0.00161 0.00051 -0.00098
Br31 -0.00585 0.00022 0.00227
Br32 -0.00109 0.00027 0.00047
Br33 -0.00107 -0.00016 0.00053
Br34 -0.00080 -0.00017 0.00286
Br35 0.07527 -0.00116 0.02646
Br36 0.00158 -0.00123 -0.00150
Br37 -0.00073 -0.00073 -0.00161
Br38 0.00088 -0.00064 0.00029
Br39 0.00151 -0.00087 0.00018
Br40 -0.00990 0.00214 -0.00370
Br41 -0.00160 0.00005 -0.00069
Br42 -0.00266 0.00363 0.00314
Br43 -0.00065 0.00066 0.00032
Br44 -0.00143 0.00054 -0.00051
Gd1 0.00003 0.00109 -0.00082
Gd2 0.00018 -0.00023 0.00072
Gd3 0.00040 -0.00136 0.00056
Gd4 -0.03591 -0.01972 -0.01560
Ho1 0.00064 -0.00010 0.00173
Ho2 0.00060 -0.00179 0.00140
Ho3 -0.00061 -0.00110 -0.00057
Ho4 0.00145 0.00105 0.00145
Sc1 0.00025 0.00225 -0.00182
Sc2 -0.00104 0.00034 -0.00186
Sc3 0.00208 -0.00112 0.00156
Sc4 -0.01698 0.02186 -0.01176
Sn1 0.00033 -0.00094 -0.00133
Sn2 0.00002 0.00005 0.00146
Sn3 -0.00037 0.00063 -0.00194
Sn4 0.00030 0.00130 0.00113

Br35 moved by -0.00184 0.01489 0.00001
Br1 -0.00151 0.00056 -0.00066
Br2 0.00034 0.00369 0.00000
Br3 0.00197 0.00034 -0.00113
Br4 0.00081 0.00031 0.00085
Br5 0.00124 0.00120 -0.00051
Br6 0.00131 0.00017 -0.00031
Br7 0.00046 0.00825 -0.00075
Br8 -0.00139 0.00088 -0.00073
Br9 -0.00067 0.00088 0.00160
Br10 -0.00126 0.00086 0.00062
Br11 -0.00142 0.00032 0.00057
Br12 -0.00139 0.00183 0.00172
Br13 -0.00028 0.00318 -0.00021
Br14 0.00155 -0.00068 -0.00127
Br15 0.00102 0.00096 0.00017
Br16 0.00134 -0.00013 0.00037
Br17 0.00101 -0.00021 0.00098
Br18 0.00143 0.00244 0.00027
Br19 -0.00165 0.00153 -0.00103
Br20 -0.00034 0.00035 0.00007
Br21 -0.00109 0.00121 0.00044
Br22 -0.00147 0.00184 -0.00039
Br23 -0.00032 -0.00086 0.00780
Br24 0.00160 0.00806 -0.00028
Br25 0.00177 -0.00028 -0.00214
Br26 -0.00005 0.00154 -0.00264
Br27 0.00138 -0.00031 -0.00025
Br28 0.00132 -0.00078 -0.00046
Br29 0.00383 0.00609 0.00261
Br30 -0.00147 0.00096 -0.00067
Br31 0.00197 -0.00035 -0.00527
Br32 -0.00089 -0.00016 0.00121
Br33 -0.00112 -0.00073 0.00048
Br34 -0.00242 0.00114 -0.00800
Br35 0.01108 -0.06877 0.01201
Br36 0.00155 -0.00106 -0.00078
Br37 0.00071 -0.00155 0.00127
Br38 0.00074 -0.00133 0.00001
Br39 0.00143 -0.00084 -0.00074
Br40 -0.00408 -0.00610 -0.00174
Br41 -0.00192 -0.00139 -0.00083
Br42 -0.00741 0.00539 0.00868
Br43 -0.00095 0.00041 -0.00045
Br44 -0.00152 0.00038 -0.00051
Gd1 -0.00032 -0.00168 -0.00093
Gd2 -0.00013 -0.00086 0.00066
Gd3 0.00053 -0.00082 0.00046
Gd4 0.00680 0.01146 -0.00042
Ho1 0.00054 -0.00222 0.00068
Ho2 0.00039 -0.00328 0.00288
Ho3 0.00063 0.00443 -0.00050
Ho4 0.00209 0.00149 -0.00242
Sc1 -0.00066 -0.00619 -0.00154
Sc2 -0.00184 -0.00793 -0.00143
Sc3 0.00079 0.00264 0.00585
Sc4 -0.01420 0.03491 -0.01275
Sn1 -0.00046 -0.00156 -0.00358
Sn2 -0.00013 -0.00094 0.00115
Sn3 0.00014 -0.00103 0.00022
Sn4 0.00057 0.00232 0.00169

Br35 moved by 0.00184 -0.01489 -0.00001
Br1 -0.00169 -0.00115 0.00126
Br2 -0.00263 -0.00351 -0.00043
Br3 0.00200 -0.00016 -0.00158
Br4 0.00065 -0.00105 -0.00019
Br5 0.00089 -0.00059 -0.00014
Br6 0.00116 -0.00046 -0.00029
Br7 0.00197 -0.00833 0.00226
Br8 -0.00124 0.00058 -0.00007
Br9 0.00013 -0.00029 -0.00062
Br10 -0.00158 -0.00009 0.00123
Br11 -0.00146 -0.00057 0.00051
Br12 -0.00150 0.00013 -0.00033
Br13 -0.00122 -0.00212 -0.00004
Br14 0.00153 -0.00103 -0.00024
Br15 0.00089 -0.00091 0.00034
Br16 0.00128 -0.00187 0.00004
Br17 0.00086 -0.00022 -0.00017
Br18 0.00023 -0.00291 0.00036
Br19 -0.00185 -0.00030 -0.00089
Br20 -0.00070 -0.00032 0.00094
Br21 -0.00120 0.00037 0.00019
Br22 -0.00165 0.00140 -0.00032
Br23 -0.00343 -0.00004 -0.00554
Br24 -0.00265 -0.00693 0.00029
Br25 0.00162 0.00028 -0.00049
Br26 0.00190 -0.00172 0.00284
Br27 0.00142 0.00119 -0.00041
Br28 0.00146 -0.00012 -0.00007
Br29 -0.00102 -0.00712 -0.00030
Br30 -0.00161 0.00035 -0.00132
Br31 -0.00122 0.00017 0.00425
Br32 -0.00121 0.00056 0.00020
Br33 -0.00106 0.00029 0.00065
Br34 -0.00152 -0.00029 0.01038
Br35 -0.01077 0.06597 -0.01146
Br36 0.00180 -0.00120 -0.00185
Br37 0.00040 0.00069 -0.00127
Br38 0.00058 -0.00022 0.00067
Br39 0.00150 -0.00085 0.00099
Br40 0.00639 0.00463 0.00249
Br41 -0.00117 0.00136 -0.00081
Br42 0.00667 -0.00560 -0.00828
Br43 -0.00047 0.00086 0.00109
Br44 -0.00138 0.00073 -0.00046
Gd1 0.00039 0.00304 -0.00106
Gd2 0.00034 0.00006 0.00045
Gd3 0.00021 -0.00153 -0.00006
Gd4 -0.00891 -0.01067 -0.00330
Ho1 0.00076 0.00167 0.00291
Ho2 0.00025 0.00119 0.00039
Ho3 -0.00099 -0.00483 -0.00145
Ho4 -0.00136 -0.00089 0.00622
Sc1 0.00141 0.00747 -0.00139
Sc2 0.00139 0.00575 -0.00108
Sc3 0.00089 -0.00287 -0.00129
Sc4 0.01356 -0.03013 0.00865
Sn1 0.00112 -0.00055 -0.00018
Sn2 0.00017 0.00091 0.00135
Sn3 -0.00033 0.00136 -0.00381
Sn4 0.00004 0.00043 0.00025

Br35 moved by -0.00210 -0.00109 0.01481
Br1 -0.00157 -0.00044 0.00020
Br2 -0.00157 -0.00038 -0.00049
Br3 0.00199 0.00007 -0.00111
Br4 0.00064 0.00001 0.00044
Br5 0.00109 -0.00022 -0.00033
Br6 0.00119 -0.00020 -0.00010
Br7 0.00131 -0.00234 0.00149
Br8 -0.00125 0.00043 -0.00018
Br9 -0.00004 0.00019 -0.00008
Br10 -0.00157 0.00016 0.00123
Br11 -0.00147 -0.00015 0.00065
Br12 -0.00142 0.00082 0.00030
Br13 -0.00088 0.00013 -0.00024
Br14 0.00155 -0.00094 -0.00023
Br15 0.00090 -0.00018 0.00025
Br16 0.00142 -0.00092 0.00016
Br17 0.00094 -0.00023 0.00081
Br18 0.00068 -0.00065 0.00017
Br19 -0.00172 0.00036 -0.00086
Br20 -0.00038 -0.00015 0.00013
Br21 -0.00117 0.00084 0.00059
Br22 -0.00160 0.00157 -0.00023
Br23 0.00040 0.00181 0.00463
Br24 -0.00119 -0.00042 -0.00047
Br25 0.00161 -0.00005 -0.00046
Br26 0.00138 -0.00219 0.00277
Br27 0.00153 0.00066 -0.00037
Br28 0.00141 -0.00040 0.00018
Br29 0.00139 -0.00049 0.00164
Br30 -0.00143 0.00085 -0.00089
Br31 -0.00170 -0.00125 0.00172
Br32 -0.00098 0.00037 0.00112
Br33 -0.00113 -0.00010 0.00075
Br34 -0.00077 -0.00451 0.01028
Br35 -0.01658 0.01291 -0.03587
Br36 0.00170 -0.00098 -0.00067
Br37 0.00197 0.00101 0.00285
Br38 0.00074 -0.00079 0.00045
Br39 0.00151 -0.00091 0.00094
Br40 0.00357 -0.00115 0.00085
Br41 -0.00131 0.00020 -0.00062
Br42 -0.00302 0.00368 0.00118
Br43 -0.00063 0.00049 0.00110
Br44 -0.00148 0.00056 -0.00036
Gd1 0.00025 0.00104 -0.00102
Gd2 0.00012 -0.00033 -0.00022
Gd3 0.00025 -0.00110 -0.00081
Gd4 0.00667 0.00429 0.00430
Ho1 0.00053 -0.00031 0.00185
Ho2 0.00022 0.00023 0.00126
Ho3 -0.00115 -0.00084 -0.00253
Ho4 0.00031 -0.00063 0.00070
Sc1 0.00059 0.00161 -0.00066
Sc2 0.00031 0.00000 -0.00034
Sc3 0.00109 -0.00044 0.00018
Sc4 0.00698 -0.01183 0.00859
Sn1 -0.00016 -0.00171 -0.00225
Sn2 0.00005 0.00009 0.00075
Sn3 -0.00038 0.00162 -0.00300
Sn4 0.00020 0.00123 -0.00010

Br35 moved by 0.00210 0.00109 -0.01481
Br1 -0.00163 -0.00015 0.00041
Br2 -0.00070 0.00060 0.00007
Br3 0.00197 0.00010 -0.00160
Br4 0.00082 -0.00075 0.00022
Br5 0.00104 0.00084 -0.00031
Br6 0.00127 -0.00009 -0.00049
Br7 0.00113 0.00211 0.00003
Br8 -0.00137 0.00102 -0.00062
Br9 -0.00048 0.00040 0.00104
Br10 -0.00127 0.00062 0.00063
Br11 -0.00141 -0.00010 0.00044
Br12 -0.00147 0.00114 0.00110
Br13 -0.00063 0.00092 -0.00002
Br14 0.00153 -0.00077 -0.00127
Br15 0.00100 0.00022 0.00024
Br16 0.00119 -0.00109 0.00025
Br17 0.00092 -0.00020 0.00000
Br18 0.00098 0.00016 0.00046
Br19 -0.00178 0.00086 -0.00106
Br20 -0.00065 0.00016 0.00086
Br21 -0.00113 0.00075 0.00004
Br22 -0.00152 0.00166 -0.00047
Br23 -0.00420 -0.00279 -0.00246
Br24 0.00007 0.00137 0.00049
Br25 0.00177 0.00004 -0.00215
Br26 0.00048 0.00194 -0.00253
Br27 0.00127 0.00022 -0.00028
Br28 0.00137 -0.00050 -0.00069
Br29 0.00140 -0.00048 0.00069
Br30 -0.00166 0.00046 -0.00111
Br31 0.00237 0.00102 -0.00272
Br32 -0.00112 0.00003 0.00030
Br33 -0.00106 -0.00034 0.00039
Br34 -0.00321 0.00557 -0.00809
Br35 0.01486 -0.01340 0.03484
Br36 0.00166 -0.00128 -0.00195
Br37 -0.00079 -0.00180 -0.00274
Br38 0.00058 -0.00075 0.00024
Br39 0.00143 -0.00078 -0.00069
Br40 -0.00121 -0.00023 -0.00009
Br41 -0.00177 -0.00021 -0.00102
Br42 0.00240 -0.00396 -0.00094
Br43 -0.00079 0.00077 -0.00044
Br44 -0.00141 0.00055 -0.00061
Gd1 -0.00018 0.00032 -0.00099
Gd2 0.00009 -0.00048 0.00133
Gd3 0.00049 -0.00124 0.00119
Gd4 -0.00805 -0.00319 -0.00759
Ho1 0.00077 -0.00024 0.00177
Ho2 0.00042 -0.00228 0.00201
Ho3 0.00079 0.00044 0.00057
Ho4 0.00038 0.00119 0.00312
Sc1 0.00015 -0.00033 -0.00226
Sc2 -0.00074 -0.00213 -0.00215
Sc3 0.00059 0.00023 0.00432
Sc4 -0.00637 0.01412 -0.01134
Sn1 0.00082 -0.00039 -0.00151
Sn2 -0.00001 -0.00012 0.00174
Sn3 0.00020 -0.00131 -0.00060
Sn4 0.00041 0.00152 0.00203

Br36 moved by 0.01500 0.00003 -0.00003
Br1 -0.00168 -0.00038 0.00033
Br2 -0.00112 0.00014 -0.00019
Br3 0.00209 0.00251 -0.00159
Br4 -0.00005 -0.00093 0.00113
Br5 0.00103 0.00014 -0.00036
Br6 0.00096 0.00070 0.00015
Br7 0.00121 -0.00008 0.00070
Br8 -0.00138 0.00085 -0.00037
Br9 -0.00027 0.00037 0.00024
Br10 -0.00119 0.00013 0.00226
Br11 0.00159 -0.00181 -0.00080
Br12 -0.00142 0.00102 0.00074
Br13 -0.00071 0.00053 -0.00011
Br14 0.00154 -0.00074 -0.00067
Br15 0.00096 0.00019 0.00022
Br16 0.00133 -0.00086 0.00024
Br17 0.00096 -0.00027 0.00024
Br18 0.00085 -0.00020 0.00030
Br19 -0.00178 0.00082 -0.00097
Br20 -0.00053 0.00004 0.00054
Br21 -0.00111 0.00090 0.00029
Br22 -0.00157 0.00181 -0.00035
Br23 -0.00188 -0.00044 0.00113
Br24 -0.00048 0.00050 -0.00003
Br25 0.00150 0.00048 -0.00133
Br26 0.00095 0.00005 0.00011
Br27 0.00140 0.00048 -0.00036
Br28 0.00147 -0.00052 -0.00031
Br29 0.00139 -0.00048 0.00117
Br30 0.00695 0.00292 -0.00449
Br31 0.00019 -0.00003 -0.00036
Br32 -0.00103 0.00022 0.00065
Br33 -0.00128 0.00024 0.00065
Br34 -0.00192 0.00046 0.00096
Br35 -0.00071 -0.00017 -0.00035
Br36 -0.04901 -0.00102 0.01293
Br37 0.00026 0.00121 0.00214
Br38 0.00064 -0.00082 0.00031
Br39 0.00016 -0.00086 -0.00207
Br40 0.00114 -0.00077 0.00034
Br41 -0.00136 -0.00227 -0.00188
Br42 0.00103 -0.00032 -0.00163
Br43 -0.00077 0.00066 -0.00014
Br44 0.00553 -0.00223 0.00244
Gd1 0.00009 0.00041 -0.00144
Gd2 0.01481 0.00859 0.01220
Gd3 0.00042 -0.00153 0.00049
Gd4 -0.00079 0.00051 -0.00186
Ho1 0.00177 -0.00101 0.00228
Ho2 0.00033 -0.00135 0.00154
Ho3 -0.00026 -0.00026 -0.00083
Ho4 0.01385 -0.00497 -0.02519
Sc1 0.00034 0.00059 -0.00153
Sc2 -0.00032 -0.00111 -0.00113
Sc3 0.00202 -0.00084 0.00213
Sc4 0.00009 0.00134 -0.00076
Sn1 0.00029 -0.00124 -0.00180
Sn2 -0.00016 0.00005 0.00140
Sn3 0.00048 0.00040 -0.00120
Sn4 0.00315 -0.00172 0.00383

Br36 moved by -0.01500 -0.00003 0.00003
Br1 -0.00152 -0.00021 0.00028
Br2 -0.00114 0.00007 -0.00022
Br3 0.00185 -0.00236 -0.00112
Br4 0.00151 0.00016 -0.00045
Br5 0.00110 0.00047 -0.00029
Br6 0.00150 -0.00098 -0.00074
Br7 0.00122 -0.00011 0.00082
Br8 -0.00124 0.00061 -0.00043
Br9 -0.00026 0.00022 0.00073
Br10 -0.00164 0.00064 -0.00040
Br11 -0.00452 0.00162 0.00191
Br12 -0.00147 0.00094 0.00066
Br13 -0.00079 0.00052 -0.00015
Br14 0.00154 -0.00097 -0.00084
Br15 0.00095 -0.00014 0.00028
Br16 0.00129 -0.00115 0.00016
Br17 0.00091 -0.00015 0.00057
Br18 0.00081 -0.00029 0.00033
Br19 -0.00172 0.00040 -0.00094
Br20 -0.00050 -0.00002 0.00045
Br21 -0.00118 0.00069 0.00034
Br22 -0.00155 0.00142 -0.00035
Br23 -0.00187 -0.00047 0.00114
Br24 -0.00063 0.00046 0.00005
Br25 0.00188 -0.00049 -0.00129
Br26 0.00090 -0.00022 0.00004
Br27 0.00140 0.00040 -0.00030
Br28 0.00131 -0.00038 -0.00021
Br29 0.00137 -0.00053 0.00115
Br30 -0.00999 -0.00151 0.00230
Br31 0.00052 -0.00017 -0.00065
Br32 -0.00107 0.00018 0.00077
Br33 -0.00091 -0.00066 0.00048
Br34 -0.00203 0.00042 0.00151
Br35 -0.00090 0.00005 -0.00040
Br36 0.05217 -0.00159 -0.01573
Br37 0.00087 -0.00208 -0.00216
Br38 0.00068 -0.00072 0.00038
Br39 0.00279 -0.00083 0.00227
Br40 0.00119 -0.00062 0.00040
Br41 -0.00172 0.00225 0.00024
Br42 -0.00165 0.00000 0.00195
Br43 -0.00066 0.00062 0.00077
Br44 -0.00838 0.00325 -0.00327
Gd1 -0.00001 0.00095 -0.00058
Gd2 -0.01422 -0.00894 -0.01045
Gd3 0.00032 -0.00083 -0.00010
Gd4 -0.00078 0.00050 -0.00167
Ho1 -0.00045 0.00044 0.00132
Ho2 0.00030 -0.00073 0.00174
Ho3 -0.00011 -0.00015 -0.00111
Ho4 -0.01333 0.00547 0.02855
Sc1 0.00039 0.00070 -0.00141
Sc2 -0.00012 -0.00102 -0.00137
Sc3 -0.00036 0.00063 0.00238
Sc4 0.00060 0.00076 -0.00220
Sn1 0.00036 -0.00086 -0.00196
Sn2 0.00020 -0.00010 0.00110
Sn3 -0.00067 -0.00006 -0.00241
Sn4 -0.00257 0.00445 -0.00186

Br36 moved by -0.00184 0.01489 0.00001
Br1 -0.00164 -0.00038 0.00066
Br2 -0.00107 0.00042 -0.00018
Br3 0.00640 0.00987 -0.00293
Br4 0.00135 0.00006 -0.00323
Br5 0.00112 -0.00006 -0.00021
Br6 0.00121 0.00058 0.00041
Br7 0.00116 -0.00054 0.00086
Br8 -0.00115 0.00148 -0.00042
Br9 0.00008 0.00018 -0.00024
Br10 -0.00117 0.00005 0.00287
Br11 -0.00331 0.00356 0.00185
Br12 -0.00142 0.00115 0.00093
Br13 -0.00081 0.00066 -0.00019
Br14 0.00166 -0.00032 -0.00073
Br15 0.00108 0.00063 0.00001
Br16 0.00139 -0.00060 0.00031
Br17 0.00100 0.00067 0.00063
Br18 0.00086 -0.00019 0.00035
Br19 -0.00151 0.00118 -0.00122
Br20 -0.00053 0.00015 0.00051
Br21 -0.00108 0.00106 0.00100
Br22 -0.00122 0.00276 -0.00043
Br23 -0.00189 -0.00031 0.00124
Br24 -0.00070 0.00000 0.00006
Br25 0.00154 0.00029 -0.00187
Br26 0.00103 0.00068 0.00005
Br27 0.00145 0.00097 -0.00038
Br28 0.00230 0.00057 -0.00096
Br29 0.00144 -0.00018 0.00121
Br30 -0.00146 -0.00051 -0.00291
Br31 0.00015 0.00015 0.00018
Br32 -0.00095 0.00053 0.00063
Br33 -0.00151 0.00255 0.00097
Br34 -0.00195 0.00018 0.00123
Br35 -0.00072 0.00004 -0.00021
Br36 0.00810 -0.03665 -0.01611
Br37 0.00121 0.00102 0.00204
Br38 0.00049 -0.00135 0.00036
Br39 0.00128 -0.00259 0.00220
Br40 0.00120 -0.00064 0.00050
Br41 -0.00321 0.00409 0.00179
Br42 -0.00177 0.00029 0.00312
Br43 -0.00135 0.00091 -0.00348
Br44 -0.00281 -0.00092 -0.00234
Gd1 0.00012 0.00028 -0.00215
Gd2 0.00293 0.00630 0.00309
Gd3 -0.00023 -0.00333 0.00033
Gd4 -0.00075 -0.00012 -0.00238
Ho1 -0.00056 -0.00006 0.00444
Ho2 0.00002 -0.00290 0.00189
Ho3 -0.00090 -0.00066 -0.00001
Ho4 -0.00408 0.00780 0.01487
Sc1 0.00037 0.00010 -0.00161
Sc2 -0.00016 -0.00050 -0.00109
Sc3 -0.00023 -0.00223 0.00190
Sc4 0.00074 0.00156 -0.00260
Sn1 0.00013 -0.00215 -0.00218
Sn2 -0.00100 -0.00286 0.00020
Sn3 -0.00025 0.00214 -0.00264
Sn4 -0.00044 0.00512 0.00002

Br36 moved by 0.00184 -0.01489 -0.00001
Br1 -0.00156 -0.00022 -0.00005
Br2 -0.00119 -0.00021 -0.00024
Br3 -0.00230 -0.00938 0.00020
Br4 0.00011 -0.00081 0.00384
Br5 0.00101 0.00068 -0.00043
Br6 0.00126 -0.00087 -0.00101
Br7 0.00127 0.00034 0.00067
Br8 -0.00148 -0.00001 -0.00038
Br9 -0.00061 0.00041 0.00122
Br10 -0.00166 0.00072 -0.00101
Br11 0.00034 -0.00374 -0.00071
Br12 -0.00147 0.00081 0.00047
Br13 -0.00069 0.00039 -0.00007
Br14 0.00142 -0.00139 -0.00078
Br15 0.00082 -0.00060 0.00049
Br16 0.00122 -0.00141 0.00009
Br17 0.00087 -0.00110 0.00018
Br18 0.00080 -0.00030 0.00028
Br19 -0.00199 0.00004 -0.00070
Br20 -0.00051 -0.00013 0.00049
Br21 -0.00121 0.00052 -0.00036
Br22 -0.00190 0.00047 -0.00028
Br23 -0.00186 -0.00060 0.00103
Br24 -0.00041 0.00096 -0.00004
Br25 0.00184 -0.00031 -0.00075
Br26 0.00082 -0.00085 0.00010
Br27 0.00135 -0.00010 -0.00028
Br28 0.00046 -0.00149 0.00045
Br29 0.00132 -0.00082 0.00111
Br30 -0.00166 0.00178 0.00095
Br31 0.00056 -0.00035 -0.00120
Br32 -0.00116 -0.00013 0.00079
Br33 -0.00067 -0.00304 0.00014
Br34 -0.00200 0.00070 0.00125
Br35 -0.00089 -0.00015 -0.00054
Br36 -0.00500 0.03417 0.01321
Br37 -0.00009 -0.00186 -0.00208
Br38 0.00084 -0.00018 0.00033
Br39 0.00166 0.00090 -0.00202
Br40 0.00113 -0.00075 0.00025
Br41 0.00020 -0.00420 -0.00351
Br42 0.00114 -0.00061 -0.00279
Br43 -0.00005 0.00035 0.00421
Br44 -0.00008 0.00206 0.00136
Gd1 -0.00004 0.00109 0.00014
Gd2 -0.00259 -0.00707 -0.00181
Gd3 0.00098 0.00098 0.00006
Gd4 -0.00082 0.00113 -0.00114
Ho1 0.00186 -0.00042 -0.00082
Ho2 0.00062 0.00084 0.00139
Ho3 0.00054 0.00025 -0.00196
Ho4 0.00476 -0.00708 -0.01106
Sc1 0.00036 0.00120 -0.00133
Sc2 -0.00027 -0.00164 -0.00143
Sc3 0.00192 0.00200 0.00262
Sc4 -0.00004 0.00054 -0.00038
Sn1 0.00053 0.00006 -0.00158
Sn2 0.00103 0.00284 0.00229
Sn3 0.00007 -0.00184 -0.00097
Sn4 0.00110 -0.00253 0.00209

Br36 moved by -0.00210 -0.00109 0.01481
Br1 -0.00166 -0.00020 0.00237
Br2 -0.00103 0.00034 0.00004
Br3 0.00235 0.00015 -0.00545
Br4 -0.00071 -0.00718 0.00590
Br5 0.00115 0.00104 0.00026
Br6 0.00104 0.00139 0.00056
Br7 0.00130 -0.00071 0.00167
Br8 -0.00137 0.00164 -0.00091
Br9 -0.00081 0.00009 0.00170
Br10 -0.00123 0.00051 0.00301
Br11 -0.00150 0.00357 0.00031
Br12 -0.00146 0.00116 0.00188
Br13 -0.00055 0.00008 0.00043
Br14 0.00164 -0.00084 -0.00216
Br15 0.00088 -0.00068 0.00001
Br16 0.00126 -0.00070 0.00049
Br17 0.00099 -0.00002 0.00085
Br18 0.00094 -0.00049 0.00086
Br19 -0.00213 0.00002 -0.00155
Br20 -0.00064 0.00008 0.00084
Br21 -0.00115 0.00113 0.00041
Br22 -0.00136 0.00177 -0.00057
Br23 -0.00194 -0.00056 0.00241
Br24 -0.00050 -0.00013 0.00068
Br25 0.00198 0.00053 -0.00366
Br26 0.00106 0.00085 -0.00018
Br27 0.00124 0.00026 0.00007
Br28 0.00042 -0.00178 0.00024
Br29 0.00156 -0.00035 0.00156
Br30 -0.00610 -0.00364 0.00074
Br31 -0.00009 0.00040 0.00055
Br32 -0.00110 -0.00009 0.00087
Br33 -0.00024 -0.00396 -0.00047
Br34 -0.00231 0.00045 0.00446
Br35 -0.00064 0.00050 0.00031
Br36 0.02178 -0.01099 -0.09372
Br37 0.00254 0.00490 0.00255
Br38 0.00044 -0.00152 0.00086
Br39 0.00291 -0.00352 0.01740
Br40 0.00145 -0.00019 0.00117
Br41 -0.00254 0.00537 -0.00068
Br42 -0.00582 0.00083 0.01213
Br43 -0.00033 -0.00010 0.00412
Br44 -0.00026 -0.00169 0.00066
Gd1 -0.00041 -0.00040 -0.00329
Gd2 0.00267 0.00021 0.00892
Gd3 0.00126 -0.00071 0.00213
Gd4 -0.00066 -0.00064 -0.00410
Ho1 0.00171 0.00517 0.00501
Ho2 0.00026 -0.00138 0.00296
Ho3 0.00009 0.00120 -0.00356
Ho4 -0.01651 0.00996 0.04533
Sc1 0.00038 0.00088 -0.00307
Sc2 0.00032 -0.00014 -0.00460
Sc3 -0.00017 -0.00505 0.00431
Sc4 0.00215 0.00014 -0.00848
Sn1 0.00023 -0.00115 -0.00294
Sn2 -0.00009 -0.00241 0.00202
Sn3 -0.00125 0.00056 -0.00680
Sn4 0.00053 0.00607 0.00314

Br36 moved by 0.00210 0.00109 -0.01481
Br1 -0.00154 -0.00039 -0.00177
Br2 -0.00123 -0.00014 -0.00045
Br3 0.00156 -0.00007 0.00277
Br4 0.00219 0.00659 -0.00541
Br5 0.00099 -0.00041 -0.00090
Br6 0.00142 -0.00170 -0.00117
Br7 0.00114 0.00053 -0.00015
Br8 -0.00125 -0.00019 0.00011
Br9 0.00027 0.00050 -0.00072
Br10 -0.00161 0.00026 -0.00119
Br11 -0.00139 -0.00379 0.00076
Br12 -0.00143 0.00080 -0.00049
Br13 -0.00095 0.00098 -0.00068
Br14 0.00144 -0.00086 0.00067
Br15 0.00103 0.00072 0.00050
Br16 0.00136 -0.00131 -0.00009
Br17 0.00088 -0.00041 -0.00005
Br18 0.00072 0.00001 -0.00023
Br19 -0.00137 0.00120 -0.00036
Br20 -0.00039 -0.00006 0.00017
Br21 -0.00114 0.00045 0.00021
Br22 -0.00177 0.00146 -0.00014
Br23 -0.00181 -0.00035 -0.00016
Br24 -0.00061 0.00111 -0.00067
Br25 0.00139 -0.00052 0.00106
Br26 0.00079 -0.00103 0.00034
Br27 0.00156 0.00062 -0.00074
Br28 0.00236 0.00089 -0.00078
Br29 0.00120 -0.00066 0.00075
Br30 0.00309 0.00499 -0.00270
Br31 0.00080 -0.00060 -0.00156
Br32 -0.00100 0.00049 0.00054
Br33 -0.00194 0.00351 0.00160
Br34 -0.00164 0.00042 -0.00202
Br35 -0.00097 -0.00063 -0.00107
Br36 -0.02036 0.00951 0.09374
Br37 -0.00145 -0.00583 -0.00261
Br38 0.00088 -0.00002 -0.00018
Br39 0.00007 0.00181 -0.01655
Br40 0.00087 -0.00122 -0.00044
Br41 -0.00054 -0.00541 -0.00091
Br42 0.00530 -0.00116 -0.01204
Br43 -0.00108 0.00137 -0.00347
Br44 -0.00268 0.00282 -0.00166
Gd1 0.00048 0.00177 0.00131
Gd2 -0.00208 -0.00074 -0.00739
Gd3 -0.00051 -0.00164 -0.00174
Gd4 -0.00091 0.00167 0.00059
Ho1 -0.00041 -0.00572 -0.00149
Ho2 0.00039 -0.00068 0.00029
Ho3 -0.00046 -0.00161 0.00164
Ho4 0.01870 -0.01032 -0.04488
Sc1 0.00034 0.00041 0.00014
Sc2 -0.00076 -0.00202 0.00210
Sc3 0.00185 0.00487 0.00016
Sc4 -0.00149 0.00198 0.00560
Sn1 0.00042 -0.00094 -0.00080
Sn2 0.00013 0.00240 0.00050
Sn3 0.00103 -0.00024 0.00319
Sn4 0.00012 -0.00347 -0.00108

Br37 moved by 0.01500 0.00003 -0.00003
Br1 -0.00158 -0.00035 0.00043
Br2 -0.00105 0.00017 -0.00025
Br3 0.00203 0.00018 -0.00132
Br4 0.00029 0.00107 -0.00014
Br5 0.00107 0.00031 -0.00030
Br6 0.00124 -0.00007 -0.00019
Br7 0.00130 -0.00022 0.00074
Br8 -0.00067 -0.00016 -0.00026
Br9 -0.00011 0.00032 0.00004
Br10 -0.00143 0.00039 0.00109
Br11 -0.00151 0.00012 0.00068
Br12 -0.00144 0.00101 0.00076
Br13 -0.00079 0.00057 -0.00017
Br14 0.00154 -0.00073 -0.00086
Br15 0.00102 0.00042 0.00018
Br16 0.00131 -0.00095 0.00022
Br17 0.00096 -0.00012 0.00046
Br18 0.00086 -0.00026 0.00032
Br19 -0.00176 0.00125 -0.00105
Br20 -0.00060 0.00007 0.00056
Br21 -0.00116 0.00084 0.00042
Br22 -0.00160 0.00176 -0.00030
Br23 -0.00179 -0.00041 0.00133
Br24 -0.00005 0.00015 0.00010
Br25 0.00089 0.00133 -0.00283
Br26 0.00054 0.00369 -0.00041
Br27 0.00139 0.00046 -0.00030
Br28 0.00129 -0.00058 -0.00029
Br29 0.00145 -0.00036 0.00118
Br30 0.00480 0.00282 0.00003
Br31 0.00231 -0.00330 -0.00306
Br32 -0.00108 0.00019 0.00072
Br33 -0.00132 -0.00041 0.00062
Br34 -0.00192 0.00033 0.00141
Br35 0.00049 0.00025 0.00122
Br36 0.00136 -0.00052 0.00071
Br37 -0.08714 -0.00074 -0.02756
Br38 0.00064 -0.00084 0.00037
Br39 0.00149 -0.00093 0.00039
Br40 0.00118 -0.00079 0.00023
Br41 0.01005 -0.00355 0.00392
Br42 0.00529 -0.00057 -0.00230
Br43 -0.00073 0.00058 0.00050
Br44 -0.00156 0.00043 -0.00029
Gd1 0.00002 0.00063 -0.00121
Gd2 -0.00005 -0.00063 -0.00013
Gd3 0.00076 -0.00166 0.00050
Gd4 -0.00180 -0.00014 -0.00144
Ho1 0.00080 -0.00178 0.00213
Ho2 0.00104 -0.00248 0.00225
Ho3 -0.00019 -0.00010 -0.00119
Ho4 0.04417 0.02382 0.01599
Sc1 0.00037 0.00044 -0.00150
Sc2 -0.00047 -0.00052 -0.00104
Sc3 0.01961 -0.02325 0.01218
Sc4 -0.00071 0.00219 -0.00083
Sn1 0.00029 -0.00118 -0.00201
Sn2 0.00002 -0.00043 0.00112
Sn3 -0.00011 0.00030 -0.00210
Sn4 0.00071 0.00197 0.00055

Br37 moved by -0.01500 -0.00003 0.00003
Br1 -0.00162 -0.00024 0.00018
Br2 -0.00121 0.00005 -0.00016
Br3 0.00193 0.00000 -0.00138
Br4 0.00117 -0.00181 0.00079
Br5 0.00106 0.00031 -0.00035
Br6 0.00122 -0.00022 -0.00040
Br7 0.00114 0.00003 0.00078
Br8 -0.00196 0.00168 -0.00056
Br9 -0.00042 0.00027 0.00092
Br10 -0.00140 0.00038 0.00077
Br11 -0.00137 -0.00037 0.00040
Br12 -0.00145 0.00095 0.00064
Br13 -0.00071 0.00049 -0.00009
Br14 0.00154 -0.00097 -0.00064
Br15 0.00089 -0.00036 0.00032
Br16 0.00130 -0.00106 0.00018
Br17 0.00091 -0.00030 0.00035
Br18 0.00080 -0.00022 0.00032
Br19 -0.00174 -0.00001 -0.00087
Br20 -0.00043 -0.00005 0.00044
Br21 -0.00114 0.00074 0.00022
Br22 -0.00153 0.00147 -0.00040
Br23 -0.00196 -0.00050 0.00094
Br24 -0.00106 0.00082 -0.00008
Br25 0.00250 -0.00129 0.00014
Br26 0.00132 -0.00389 0.00057
Br27 0.00141 0.00042 -0.00036
Br28 0.00149 -0.00033 -0.00023
Br29 0.00131 -0.00065 0.00115
Br30 -0.00786 -0.00142 -0.00199
Br31 -0.00162 0.00308 0.00207
Br32 -0.00102 0.00021 0.00069
Br33 -0.00087 -0.00003 0.00051
Br34 -0.00203 0.00054 0.00104
Br35 -0.00210 -0.00038 -0.00199
Br36 0.00197 -0.00176 -0.00335
Br37 0.08619 -0.00127 0.02650
Br38 0.00068 -0.00070 0.00032
Br39 0.00145 -0.00076 -0.00014
Br40 0.00115 -0.00061 0.00051
Br41 -0.01306 0.00339 -0.00537
Br42 -0.00592 0.00031 0.00245
Br43 -0.00069 0.00069 0.00015
Br44 -0.00134 0.00067 -0.00068
Gd1 0.00005 0.00073 -0.00080
Gd2 0.00027 -0.00017 0.00123
Gd3 -0.00001 -0.00070 -0.00009
Gd4 0.00025 0.00116 -0.00212
Ho1 0.00051 0.00119 0.00148
Ho2 -0.00042 0.00039 0.00102
Ho3 -0.00017 -0.00031 -0.00075
Ho4 -0.04138 -0.02148 -0.01137
Sc1 0.00035 0.00085 -0.00144
Sc2 0.00002 -0.00163 -0.00145
Sc3 -0.01800 0.02245 -0.00743
Sc4 0.00139 -0.00007 -0.00208
Sn1 0.00037 -0.00092 -0.00174
Sn2 0.00001 0.00039 0.00137
Sn3 -0.00007 0.00003 -0.00151
Sn4 -0.00009 0.00080 0.00139

Br37 moved by -0.00184 0.01489 0.00001
Br1 -0.00155 0.00000 -0.00017
Br2 -0.00092 0.00073 0.00019
Br3 0.00191 0.00089 -0.00062
Br4 0.00302 0.00462 0.00059
Br5 0.00112 0.00039 -0.00035
Br6 0.00134 0.00030 -0.00011
Br7 0.00116 -0.00001 0.00049
Br8 -0.00264 0.00874 -0.00190
Br9 0.00006 0.00055 -0.00031
Br10 -0.00140 0.00043 0.00121
Br11 -0.00147 0.00076 0.00083
Br12 -0.00140 0.00128 0.00094
Br13 -0.00070 0.00146 -0.00024
Br14 0.00169 -0.00019 -0.00142
Br15 0.00132 0.00269 0.00020
Br16 0.00135 -0.00065 0.00022
Br17 0.00105 0.00028 0.00013
Br18 0.00094 0.00056 0.00025
Br19 -0.00114 0.00337 -0.00099
Br20 -0.00097 0.00061 0.00171
Br21 -0.00109 0.00104 0.00031
Br22 -0.00133 0.00257 -0.00064
Br23 -0.00209 -0.00068 0.00170
Br24 -0.00109 0.00132 -0.00104
Br25 0.00208 0.00262 -0.00890
Br26 0.00342 0.00812 0.00038
Br27 0.00138 0.00037 -0.00040
Br28 0.00106 -0.00091 -0.00092
Br29 0.00144 -0.00015 0.00140
Br30 -0.00004 0.00813 0.00125
Br31 -0.00561 0.00455 0.00729
Br32 -0.00104 0.00014 0.00030
Br33 -0.00103 -0.00112 0.00016
Br34 -0.00198 0.00000 0.00052
Br35 -0.00064 -0.00117 0.00081
Br36 0.00336 0.00043 0.00418
Br37 0.01065 -0.07428 0.00947
Br38 0.00062 -0.00115 0.00026
Br39 0.00149 -0.00149 0.00045
Br40 0.00083 -0.00200 0.00037
Br41 -0.00716 -0.00504 -0.00302
Br42 0.00124 -0.00034 -0.00453
Br43 -0.00078 0.00039 0.00007
Br44 -0.00164 -0.00057 -0.00025
Gd1 -0.00002 -0.00010 -0.00106
Gd2 -0.00096 -0.00100 -0.00208
Gd3 0.00083 -0.00276 0.00306
Gd4 0.00086 0.00146 -0.00588
Ho1 -0.00064 -0.00715 0.00182
Ho2 -0.00115 -0.00778 0.00136
Ho3 -0.00002 0.00060 -0.00034
Ho4 0.00956 0.01279 0.00299
Sc1 0.00031 -0.00125 -0.00249
Sc2 -0.00034 -0.00283 0.00004
Sc3 -0.01404 0.03526 -0.00832
Sc4 0.00002 0.00349 0.00185
Sn1 0.00021 -0.00144 -0.00172
Sn2 -0.00045 -0.00228 0.00121
Sn3 -0.00005 0.00056 -0.00174
Sn4 0.00102 0.00485 0.00144

Br37 moved by 0.00184 -0.01489 -0.00001
Br1 -0.00165 -0.00060 0.00078
Br2 -0.00134 -0.00052 -0.00061
Br3 0.00206 -0.00073 -0.00208
Br4 -0.00150 -0.00527 0.00007
Br5 0.00100 0.00022 -0.00030
Br6 0.00112 -0.00059 -0.00048
Br7 0.00128 -0.00019 0.00104
Br8 0.00003 -0.00740 0.00112
Br9 -0.00058 0.00003 0.00127
Br10 -0.00144 0.00033 0.00064
Br11 -0.00141 -0.00101 0.00026
Br12 -0.00149 0.00068 0.00046
Br13 -0.00080 -0.00042 -0.00002
Br14 0.00139 -0.00152 -0.00007
Br15 0.00058 -0.00266 0.00030
Br16 0.00127 -0.00137 0.00018
Br17 0.00082 -0.00071 0.00068
Br18 0.00072 -0.00105 0.00039
Br19 -0.00236 -0.00215 -0.00093
Br20 -0.00006 -0.00059 -0.00073
Br21 -0.00120 0.00054 0.00032
Br22 -0.00180 0.00066 -0.00006
Br23 -0.00166 -0.00023 0.00056
Br24 -0.00002 -0.00035 0.00104
Br25 0.00128 -0.00262 0.00637
Br26 -0.00164 -0.00849 -0.00024
Br27 0.00142 0.00051 -0.00026
Br28 0.00172 0.00001 0.00040
Br29 0.00132 -0.00085 0.00092
Br30 -0.00315 -0.00676 -0.00320
Br31 0.00644 -0.00484 -0.00843
Br32 -0.00106 0.00026 0.00112
Br33 -0.00116 0.00069 0.00098
Br34 -0.00198 0.00088 0.00195
Br35 -0.00095 0.00107 -0.00156
Br36 0.00000 -0.00270 -0.00682
Br37 -0.01149 0.07631 -0.01074
Br38 0.00070 -0.00038 0.00043
Br39 0.00144 -0.00020 -0.00019
Br40 0.00151 0.00061 0.00037
Br41 0.00409 0.00511 0.00138
Br42 -0.00188 0.00000 0.00480
Br43 -0.00064 0.00088 0.00059
Br44 -0.00125 0.00168 -0.00072
Gd1 0.00010 0.00147 -0.00095
Gd2 0.00118 0.00021 0.00320
Gd3 -0.00009 0.00041 -0.00269
Gd4 -0.00245 -0.00048 0.00238
Ho1 0.00192 0.00663 0.00178
Ho2 0.00181 0.00575 0.00192
Ho3 -0.00036 -0.00101 -0.00162
Ho4 -0.00831 -0.01204 0.00100
Sc1 0.00042 0.00255 -0.00043
Sc2 -0.00010 0.00072 -0.00254
Sc3 0.01714 -0.03835 0.01393
Sc4 0.00066 -0.00137 -0.00483
Sn1 0.00045 -0.00066 -0.00204
Sn2 0.00048 0.00227 0.00128
Sn3 -0.00014 -0.00024 -0.00187
Sn4 -0.00041 -0.00211 0.00050

Br37 moved by -0.00210 -0.00109 0.01481
Br1 -0.00162 -0.00042 0.00074
Br2 -0.00116 0.00040 -0.00015
Br3 0.00208 0.00014 -0.00178
Br4 0.00005 -0.00129 -0.00006
Br5 0.00104 0.00033 -0.00022
Br6 0.00119 -0.00012 -0.00012
Br7 0.00125 -0.00035 0.00094
Br8 -0.00109 -0.00123 0.00033
Br9 -0.00019 0.00018 0.00029
Br10 -0.00142 0.00038 0.00122
Br11 -0.00138 -0.00014 0.00048
Br12 -0.00145 0.00097 0.00093
Br13 -0.00079 0.00034 -0.00010
Br14 0.00149 -0.00121 -0.00098
Br15 0.00084 -0.00039 0.00014
Br16 0.00127 -0.00106 0.00028
Br17 0.00084 -0.00040 0.00079
Br18 0.00084 -0.00043 0.00040
Br19 -0.00190 0.00016 -0.00110
Br20 -0.00032 -0.00010 0.00000
Br21 -0.00117 0.00077 0.00054
Br22 -0.00157 0.00123 -0.00032
Br23 -0.00188 -0.00039 0.00167
Br24 -0.00042 -0.00042 0.00092
Br25 0.00238 -0.00528 0.00523
Br26 0.00034 -0.00076 -0.00060
Br27 0.00137 0.00048 -0.00018
Br28 0.00146 -0.00035 0.00027
Br29 0.00150 -0.00031 0.00125
Br30 -0.00230 0.00112 -0.00036
Br31 -0.00203 0.00335 0.00045
Br32 -0.00103 0.00022 0.00117
Br33 -0.00100 -0.00009 0.00066
Br34 -0.00203 0.00054 0.00197
Br35 0.00056 0.00141 0.00238
Br36 0.00374 0.00100 0.00106
Br37 -0.01397 0.01196 -0.02739
Br38 0.00063 -0.00074 0.00049
Br39 0.00146 -0.00076 0.00054
Br40 0.00132 -0.00053 0.00052
Br41 0.00192 -0.00065 -0.00052
Br42 -0.00218 -0.00116 0.00233
Br43 -0.00068 0.00063 0.00087
Br44 -0.00129 0.00076 -0.00061
Gd1 0.00001 0.00080 -0.00154
Gd2 -0.00032 -0.00090 0.00026
Gd3 -0.00005 0.00020 -0.00121
Gd4 -0.00077 -0.00032 -0.00284
Ho1 0.00091 0.00086 0.00263
Ho2 0.00074 0.00004 0.00261
Ho3 -0.00030 -0.00025 -0.00204
Ho4 0.00700 0.00277 0.00704
Sc1 0.00026 0.00066 -0.00144
Sc2 -0.00024 -0.00010 -0.00164
Sc3 0.00711 -0.01264 0.01116
Sc4 0.00076 0.00083 -0.00342
Sn1 0.00033 -0.00103 -0.00246
Sn2 0.00015 0.00035 0.00106
Sn3 -0.00013 0.00015 -0.00252
Sn4 -0.00017 0.00082 0.00001

Br37 moved by 0.00210 0.00109 -0.01481
Br1 -0.00158 -0.00017 -0.00013
Br2 -0.00110 -0.00019 -0.00027
Br3 0.00189 0.00004 -0.00092
Br4 0.00142 0.00054 0.00072
Br5 0.00109 0.00028 -0.00042
Br6 0.00128 -0.00018 -0.00048
Br7 0.00118 0.00016 0.00058
Br8 -0.00154 0.00272 -0.00113
Br9 -0.00034 0.00041 0.00068
Br10 -0.00141 0.00039 0.00063
Br11 -0.00150 -0.00011 0.00060
Br12 -0.00144 0.00099 0.00047
Br13 -0.00072 0.00071 -0.00016
Br14 0.00159 -0.00049 -0.00053
Br15 0.00107 0.00044 0.00036
Br16 0.00134 -0.00095 0.00012
Br17 0.00102 -0.00003 0.00001
Br18 0.00082 -0.00005 0.00024
Br19 -0.00160 0.00106 -0.00082
Br20 -0.00072 0.00012 0.00100
Br21 -0.00112 0.00081 0.00009
Br22 -0.00155 0.00200 -0.00039
Br23 -0.00187 -0.00052 0.00059
Br24 -0.00070 0.00142 -0.00094
Br25 0.00102 0.00512 -0.00768
Br26 0.00152 0.00061 0.00076
Br27 0.00143 0.00039 -0.00049
Br28 0.00132 -0.00055 -0.00079
Br29 0.00126 -0.00070 0.00107
Br30 -0.00084 0.00016 -0.00165
Br31 0.00277 -0.00359 -0.00146
Br32 -0.00108 0.00018 0.00025
Br33 -0.00118 -0.00035 0.00047
Br34 -0.00192 0.00034 0.00048
Br35 -0.00223 -0.00158 -0.00323
Br36 -0.00035 -0.00321 -0.00363
Br37 0.01536 -0.01247 0.02777
Br38 0.00069 -0.00080 0.00019
Br39 0.00147 -0.00093 -0.00030
Br40 0.00100 -0.00087 0.00022
Br41 -0.00504 0.00063 -0.00114
Br42 0.00162 0.00086 -0.00210
Br43 -0.00073 0.00064 -0.00022
Br44 -0.00160 0.00036 -0.00037
Gd1 0.00007 0.00057 -0.00047
Gd2 0.00053 0.00010 0.00086
Gd3 0.00078 -0.00255 0.00160
Gd4 -0.00079 0.00134 -0.00068
Ho1 0.00038 -0.00139 0.00097
Ho2 -0.00010 -0.00212 0.00066
Ho3 -0.00007 -0.00016 0.00011
Ho4 -0.00656 -0.00232 -0.00344
Sc1 0.00047 0.00063 -0.00150
Sc2 -0.00020 -0.00205 -0.00086
Sc3 -0.00540 0.01234 -0.00685
Sc4 -0.00008 0.00128 0.00050
Sn1 0.00033 -0.00107 -0.00129
Sn2 -0.00011 -0.00037 0.00144
Sn3 -0.00006 0.00017 -0.00108
Sn4 0.00078 0.00193 0.00194

Br38 moved by 0.01500 0.00003 -0.00003
Br1 -0.00010 0.00066 0.00242
Br2 -0.00114 0.00037 -0.00021
Br3 0.00199 0.00015 -0.00157
Br4 0.00071 -0.00044 0.00028
Br5 -0.00108 0.00129 0.00019
Br6 0.00125 -0.00007 -0.00037
Br7 0.00096 -0.00001 0.00135
Br8 -0.00131 0.00081 -0.00044
Br9 -0.00025 0.00024 0.00039
Br10 0.00343 0.00488 -0.00298
Br11 -0.00140 0.00034 0.00009
Br12 -0.00146 0.00129 0.00091
Br13 -0.00079 0.00064 0.00004
Br14 0.00156 -0.00077 -0.00077
Br15 0.00096 0.00006 0.00023
Br16 0.00119 -0.00065 0.00022
Br17 0.00087 -0.00001 0.00052
Br18 0.00086 -0.00035 0.00033
Br19 -0.00178 0.00068 -0.00104
Br20 -0.00053 0.00005 0.00050
Br21 -0.00118 0.00165 0.00053
Br22 -0.00164 0.00183 -0.00050
Br23 -0.00196 -0.00091 0.00214
Br24 -0.00070 0.00032 0.00015
Br25 0.00166 0.00001 -0.00124
Br26 0.00094 -0.00001 0.00006
Br27 0.00073 0.00558 0.00012
Br28 0.00041 0.00026 0.00028
Br29 0.00138 -0.00024 0.00116
Br30 -0.00158 0.00059 -0.00108
Br31 0.00041 -0.00005 -0.00074
Br32 -0.00095 -0.00160 -0.00092
Br33 -0.00115 -0.00027 0.00052
Br34 0.00552 -0.00031 0.00435
Br35 -0.00102 -0.00001 -0.00033
Br36 0.00166 -0.00131 -0.00156
Br37 0.00055 -0.00046 -0.00004
Br38 -0.07570 0.00920 0.00647
Br39 0.00142 -0.00031 -0.00131
Br40 0.00034 0.00002 -0.00026
Br41 -0.00156 -0.00005 -0.00086
Br42 -0.00019 -0.00024 -0.00024
Br43 0.00423 0.00060 0.00055
Br44 -0.00158 0.00017 -0.00071
Gd1 0.00063 -0.00109 -0.00194
Gd2 0.00090 -0.00022 0.00219
Gd3 0.00092 -0.00209 0.00037
Gd4 -0.00027 -0.00076 -0.00179
Ho1 0.00063 -0.00021 0.00211
Ho2 0.00031 -0.00123 0.00172
Ho3 0.02333 -0.03019 -0.00454
Ho4 0.00027 0.00049 0.00234
Sc1 0.00046 0.00034 -0.00166
Sc2 0.00078 -0.00040 -0.00199
Sc3 0.00082 -0.00015 0.00242
Sc4 0.00201 0.00115 -0.00130
Sn1 0.00149 -0.00277 -0.00279
Sn2 0.00006 -0.00062 0.00131
Sn3 0.03256 0.01202 -0.00393
Sn4 0.00111 0.00212 0.00084

Br38 moved by -0.01500 -0.00003 0.00003
Br1 -0.00312 -0.00123 -0.00177
Br2 -0.00112 -0.00015 -0.00021
Br3 0.00198 0.00003 -0.00114
Br4 0.00075 -0.00030 0.00037
Br5 0.00317 -0.00068 -0.00083
Br6 0.00120 -0.00022 -0.00023
Br7 0.00145 -0.00019 0.00017
Br8 -0.00132 0.00065 -0.00036
Br9 -0.00029 0.00035 0.00058
Br10 -0.00625 -0.00405 0.00478
Br11 -0.00148 -0.00059 0.00098
Br12 -0.00143 0.00067 0.00049
Br13 -0.00071 0.00042 -0.00030
Br14 0.00152 -0.00093 -0.00073
Br15 0.00095 -0.00002 0.00027
Br16 0.00143 -0.00136 0.00018
Br17 0.00099 -0.00042 0.00028
Br18 0.00080 -0.00013 0.00031
Br19 -0.00172 0.00055 -0.00088
Br20 -0.00050 -0.00003 0.00050
Br21 -0.00112 -0.00006 0.00010
Br22 -0.00148 0.00141 -0.00021
Br23 -0.00179 0.00001 0.00010
Br24 -0.00042 0.00064 -0.00013
Br25 0.00172 -0.00002 -0.00137
Br26 0.00092 -0.00016 0.00009
Br27 0.00210 -0.00470 -0.00078
Br28 0.00234 -0.00111 -0.00072
Br29 0.00138 -0.00076 0.00116
Br30 -0.00151 0.00073 -0.00091
Br31 0.00030 -0.00015 -0.00028
Br32 -0.00114 0.00202 0.00236
Br33 -0.00104 -0.00017 0.00061
Br34 -0.00939 0.00109 -0.00173
Br35 -0.00059 -0.00012 -0.00043
Br36 0.00170 -0.00095 -0.00107
Br37 0.00058 -0.00039 0.00004
Br38 0.07506 -0.01081 -0.00544
Br39 0.00149 -0.00139 0.00157
Br40 0.00198 -0.00139 0.00095
Br41 -0.00152 0.00003 -0.00077
Br42 -0.00041 -0.00008 0.00049
Br43 -0.00568 0.00060 -0.00001
Br44 -0.00132 0.00094 -0.00026
Gd1 -0.00054 0.00243 -0.00008
Gd2 -0.00067 -0.00057 -0.00106
Gd3 -0.00017 -0.00027 0.00001
Gd4 -0.00129 0.00176 -0.00172
Ho1 0.00067 -0.00034 0.00150
Ho2 0.00033 -0.00085 0.00155
Ho3 -0.02344 0.02876 0.00245
Ho4 0.00043 0.00009 0.00148
Sc1 0.00027 0.00095 -0.00128
Sc2 -0.00119 -0.00173 -0.00053
Sc3 0.00086 -0.00006 0.00210
Sc4 -0.00128 0.00096 -0.00164
Sn1 -0.00084 0.00066 -0.00096
Sn2 -0.00002 0.00058 0.00119
Sn3 -0.03110 -0.01058 0.00006
Sn4 -0.00048 0.00063 0.00111

Br38 moved by -0.00184 0.01489 0.00001
Br1 -0.00172 0.00235 0.00358
Br2 -0.00096 0.00095 -0.00034
Br3 0.00198 0.00046 -0.00170
Br4 0.00074 -0.00051 0.00032
Br5 0.00232 0.00130 -0.00036
Br6 0.00120 0.00095 -0.00084
Br7 0.00257 -0.00033 0.00260
Br8 -0.00126 0.00087 -0.00033
Br9 -0.00053 0.00046 0.00130
Br10 0.00095 0.00684 -0.00391
Br11 -0.00116 0.00122 0.00012
Br12 -0.00126 0.00192 0.00089
Br13 -0.00050 0.00142 0.00013
Br14 0.00168 -0.00045 -0.00034
Br15 0.00102 0.00036 0.00027
Br16 0.00166 0.00122 0.00014
Br17 0.00102 0.00064 0.00098
Br18 0.00096 0.00060 0.00063
Br19 -0.00170 0.00098 -0.00096
Br20 -0.00059 0.00023 0.00069
Br21 -0.00093 0.00267 0.00052
Br22 -0.00136 0.00300 0.00006
Br23 -0.00178 0.00154 -0.00240
Br24 -0.00067 -0.00066 0.00002
Br25 0.00153 -0.00028 -0.00064
Br26 0.00095 0.00008 0.00009
Br27 0.00413 0.01045 -0.00028
Br28 0.00037 0.00325 0.00758
Br29 0.00138 0.00044 0.00090
Br30 -0.00160 0.00053 -0.00110
Br31 0.00061 -0.00014 -0.00119
Br32 -0.00113 0.00511 0.00566
Br33 -0.00112 -0.00128 0.00067
Br34 -0.00587 -0.00115 -0.00211
Br35 -0.00090 -0.00063 -0.00047
Br36 0.00163 -0.00170 -0.00209
Br37 0.00049 -0.00081 0.00000
Br38 0.01897 -0.06723 -0.00364
Br39 0.00417 0.00033 -0.00412
Br40 0.00036 0.00010 -0.00340
Br41 -0.00163 -0.00038 -0.00083
Br42 -0.00019 -0.00048 -0.00032
Br43 -0.00351 -0.00333 0.00180
Br44 -0.00184 -0.00082 -0.00064
Gd1 -0.00003 -0.00500 -0.00166
Gd2 -0.00008 -0.00100 0.00420
Gd3 0.00045 -0.00239 -0.00253
Gd4 -0.00124 -0.00023 0.00067
Ho1 0.00070 -0.00060 0.00167
Ho2 0.00032 -0.00179 0.00126
Ho3 -0.02177 0.03675 0.00069
Ho4 0.00025 0.00112 0.00252
Sc1 0.00011 -0.00154 -0.00166
Sc2 0.00017 -0.00143 -0.00433
Sc3 0.00091 0.00018 0.00222
Sc4 0.00043 0.00466 -0.00032
Sn1 -0.00008 -0.00695 -0.00250
Sn2 -0.00055 -0.00284 0.00119
Sn3 0.00078 0.00540 0.00116
Sn4 0.00114 0.00554 0.00051

Br38 moved by 0.00184 -0.01489 -0.00001
Br1 -0.00152 -0.00293 -0.00296
Br2 -0.00131 -0.00074 -0.00007
Br3 0.00198 -0.00029 -0.00101
Br4 0.00072 -0.00023 0.00034
Br5 -0.00011 -0.00065 -0.00030
Br6 0.00126 -0.00125 0.00025
Br7 -0.00013 0.00014 -0.00105
Br8 -0.00137 0.00059 -0.00047
Br9 0.00000 0.00013 -0.00034
Br10 -0.00385 -0.00607 0.00576
Br11 -0.00173 -0.00148 0.00097
Br12 -0.00163 0.00003 0.00051
Br13 -0.00100 -0.00037 -0.00039
Br14 0.00139 -0.00125 -0.00117
Br15 0.00089 -0.00032 0.00023
Br16 0.00096 -0.00325 0.00026
Br17 0.00085 -0.00108 -0.00018
Br18 0.00069 -0.00109 0.00001
Br19 -0.00181 0.00025 -0.00096
Br20 -0.00045 -0.00021 0.00031
Br21 -0.00136 -0.00111 0.00011
Br22 -0.00177 0.00023 -0.00077
Br23 -0.00197 -0.00248 0.00472
Br24 -0.00044 0.00162 -0.00001
Br25 0.00186 0.00027 -0.00198
Br26 0.00091 -0.00025 0.00006
Br27 -0.00141 -0.00983 -0.00038
Br28 0.00241 -0.00418 -0.00820
Br29 0.00138 -0.00146 0.00143
Br30 -0.00148 0.00079 -0.00089
Br31 0.00010 -0.00006 0.00018
Br32 -0.00098 -0.00479 -0.00433
Br33 -0.00107 0.00085 0.00046
Br34 0.00193 0.00206 0.00458
Br35 -0.00070 0.00052 -0.00029
Br36 0.00173 -0.00056 -0.00054
Br37 0.00063 -0.00003 0.00001
Br38 -0.01971 0.06841 0.00485
Br39 -0.00121 -0.00201 0.00433
Br40 0.00197 -0.00148 0.00419
Br41 -0.00146 0.00037 -0.00081
Br42 -0.00041 0.00016 0.00057
Br43 0.00211 0.00463 -0.00116
Br44 -0.00106 0.00194 -0.00033
Gd1 0.00008 0.00642 -0.00034
Gd2 0.00029 0.00021 -0.00312
Gd3 0.00030 0.00002 0.00295
Gd4 -0.00031 0.00122 -0.00422
Ho1 0.00060 0.00005 0.00194
Ho2 0.00031 -0.00028 0.00202
Ho3 0.02324 -0.03988 -0.00301
Ho4 0.00045 -0.00055 0.00130
Sc1 0.00061 0.00285 -0.00128
Sc2 -0.00061 -0.00069 0.00185
Sc3 0.00077 -0.00040 0.00230
Sc4 0.00026 -0.00256 -0.00259
Sn1 0.00074 0.00490 -0.00124
Sn2 0.00059 0.00283 0.00131
Sn3 -0.00072 -0.00485 -0.00482
Sn4 -0.00053 -0.00281 0.00140

Br38 moved by -0.00210 -0.00109 0.01481
Br1 -0.00229 -0.00049 -0.00088
Br2 -0.00111 -0.00026 -0.00017
Br3 0.00195 -0.00002 -0.00101
Br4 0.00076 -0.00034 0.00047
Br5 0.00168 -0.00022 -0.00037
Br6 0.00120 -0.00039 -0.00044
Br7 0.00281 0.00150 0.00268
Br8 -0.00130 0.00069 -0.00023
Br9 -0.00038 0.00044 0.00093
Br10 -0.00201 -0.00131 0.00194
Br11 -0.00164 -0.00044 0.00057
Br12 -0.00144 0.00082 0.00046
Br13 -0.00066 0.00059 -0.00021
Br14 0.00157 -0.00077 -0.00048
Br15 0.00097 0.00003 0.00034
Br16 0.00133 -0.00122 0.00012
Br17 0.00101 -0.00010 -0.00003
Br18 0.00082 -0.00011 0.00025
Br19 -0.00172 0.00062 -0.00084
Br20 -0.00059 0.00003 0.00071
Br21 -0.00114 0.00047 0.00006
Br22 -0.00170 0.00194 -0.00043
Br23 -0.00179 -0.00010 -0.00007
Br24 -0.00031 0.00088 -0.00007
Br25 0.00158 -0.00003 -0.00069
Br26 0.00097 -0.00012 0.00022
Br27 0.00152 -0.00188 -0.00096
Br28 0.00022 0.00590 0.00639
Br29 0.00130 -0.00078 0.00111
Br30 -0.00151 0.00068 -0.00081
Br31 0.00009 -0.00016 0.00028
Br32 -0.00086 -0.00060 -0.00005
Br33 -0.00117 0.00003 0.00065
Br34 0.00051 -0.00077 0.00291
Br35 -0.00070 -0.00035 -0.00029
Br36 0.00165 -0.00105 -0.00070
Br37 0.00059 -0.00047 0.00015
Br38 0.01631 -0.00084 -0.02675
Br39 -0.00239 -0.00391 0.00358
Br40 0.00224 -0.00432 0.00588
Br41 -0.00151 -0.00003 -0.00063
Br42 -0.00061 -0.00001 0.00107
Br43 -0.00248 0.00154 0.00134
Br44 -0.00164 0.00050 -0.00047
Gd1 0.00001 0.00137 -0.00029
Gd2 0.00062 0.00024 -0.00002
Gd3 0.00078 -0.00253 0.00013
Gd4 -0.00128 0.00257 -0.00179
Ho1 0.00075 -0.00035 0.00111
Ho2 0.00037 -0.00102 0.00113
Ho3 -0.00529 0.00633 0.00504
Ho4 0.00061 0.00017 0.00074
Sc1 0.00036 0.00084 -0.00138
Sc2 -0.00121 -0.00207 -0.00066
Sc3 0.00109 -0.00012 0.00116
Sc4 -0.00041 0.00022 -0.00296
Sn1 0.00001 -0.00012 -0.00111
Sn2 0.00000 0.00023 0.00132
Sn3 -0.00738 -0.00256 0.00201
Sn4 0.00083 0.00123 0.00001

Br38 moved by 0.00210 0.00109 -0.01481
Br1 -0.00092 -0.00010 0.00148
Br2 -0.00115 0.00047 -0.00024
Br3 0.00201 0.00019 -0.00170
Br4 0.00070 -0.00040 0.00019
Br5 0.00045 0.00083 -0.00028
Br6 0.00126 0.00009 -0.00015
Br7 -0.00034 -0.00165 -0.00109
Br8 -0.00132 0.00077 -0.00057
Br9 -0.00015 0.00015 0.00004
Br10 -0.00085 0.00206 -0.00006
Br11 -0.00124 0.00019 0.00051
Br12 -0.00145 0.00114 0.00094
Br13 -0.00084 0.00046 -0.00005
Br14 0.00151 -0.00093 -0.00102
Br15 0.00094 0.00002 0.00016
Br16 0.00128 -0.00079 0.00028
Br17 0.00086 -0.00032 0.00083
Br18 0.00084 -0.00037 0.00038
Br19 -0.00178 0.00061 -0.00108
Br20 -0.00044 -0.00001 0.00029
Br21 -0.00116 0.00111 0.00057
Br22 -0.00142 0.00129 -0.00028
Br23 -0.00196 -0.00081 0.00231
Br24 -0.00080 0.00008 0.00009
Br25 0.00180 0.00002 -0.00192
Br26 0.00088 -0.00006 -0.00006
Br27 0.00129 0.00277 0.00029
Br28 0.00256 -0.00698 -0.00707
Br29 0.00145 -0.00023 0.00121
Br30 -0.00157 0.00063 -0.00118
Br31 0.00062 -0.00004 -0.00129
Br32 -0.00125 0.00104 0.00150
Br33 -0.00102 -0.00047 0.00048
Br34 -0.00448 0.00162 -0.00046
Br35 -0.00090 0.00023 -0.00047
Br36 0.00170 -0.00121 -0.00193
Br37 0.00053 -0.00038 -0.00015
Br38 -0.01496 -0.00079 0.02731
Br39 0.00543 0.00235 -0.00349
Br40 0.00011 0.00280 -0.00496
Br41 -0.00158 0.00001 -0.00100
Br42 0.00002 -0.00031 -0.00081
Br43 0.00111 -0.00029 -0.00070
Br44 -0.00125 0.00061 -0.00050
Gd1 0.00006 0.00001 -0.00170
Gd2 -0.00043 -0.00104 0.00111
Gd3 -0.00004 0.00018 0.00024
Gd4 -0.00030 -0.00153 -0.00172
Ho1 0.00055 -0.00020 0.00249
Ho2 0.00027 -0.00105 0.00214
Ho3 0.00477 -0.00655 -0.00689
Ho4 0.00010 0.00041 0.00307
Sc1 0.00037 0.00046 -0.00155
Sc2 0.00075 -0.00008 -0.00184
Sc3 0.00059 -0.00009 0.00335
Sc4 0.00109 0.00189 0.00003
Sn1 0.00064 -0.00199 -0.00264
Sn2 0.00003 -0.00026 0.00117
Sn3 0.00718 0.00292 -0.00551
Sn4 -0.00021 0.00153 0.00191

Br39 moved by 0.01500 0.00003 -0.00003
Br1 -0.00136 0.00011 0.00085
Br2 -0.00114 0.00016 -0.00023
Br3 0.00181 0.00085 -0.00233
Br4 0.00066 -0.00058 0.00036
Br5 0.00010 -0.00080 -0.00195
Br6 0.00118 0.00146 0.00035
Br7 0.00118 -0.00015 0.00085
Br8 -0.00129 0.00078 -0.00041
Br9 -0.00021 0.00028 0.00035
Br10 0.01179 0.00318 0.00479
Br11 0.00275 -0.00013 0.00176
Br12 -0.00141 0.00104 0.00069
Br13 -0.00075 0.00061 -0.00010
Br14 0.00157 -0.00078 -0.00070
Br15 0.00098 0.00014 0.00018
Br16 0.00126 -0.00092 0.00027
Br17 0.00094 -0.00001 0.00048
Br18 0.00073 -0.00022 0.00021
Br19 -0.00175 0.00071 -0.00101
Br20 -0.00048 0.00001 0.00040
Br21 -0.00126 0.00111 0.00051
Br22 -0.00159 0.00185 -0.00034
Br23 -0.00190 -0.00039 0.00102
Br24 -0.00058 0.00041 0.00002
Br25 0.00163 -0.00021 -0.00138
Br26 0.00093 -0.00003 0.00006
Br27 0.00148 0.00080 -0.00032
Br28 0.00108 0.00034 0.00023
Br29 0.00138 -0.00046 0.00114
Br30 -0.00167 0.00052 -0.00116
Br31 0.00038 -0.00010 -0.00058
Br32 -0.00115 0.00039 0.00079
Br33 -0.00113 -0.00023 0.00070
Br34 -0.00203 -0.00028 0.00161
Br35 -0.00084 -0.00010 -0.00035
Br36 0.00037 -0.00149 -0.00011
Br37 0.00058 -0.00040 0.00000
Br38 0.00062 0.00193 -0.00342
Br39 -0.06325 -0.00639 0.00167
Br40 0.00104 -0.00062 0.00019
Br41 -0.00156 0.00005 -0.00080
Br42 -0.00037 -0.00019 0.00025
Br43 0.00016 -0.00189 0.00152
Br44 0.00286 -0.00149 -0.00143
Gd1 0.00150 0.00026 -0.00173
Gd2 0.02324 0.01371 -0.01673
Gd3 0.00059 -0.00175 -0.00031
Gd4 -0.00074 0.00036 -0.00162
Ho1 0.00052 -0.00015 0.00249
Ho2 0.00028 -0.00126 0.00171
Ho3 0.00084 -0.00151 -0.00076
Ho4 0.00069 0.00034 0.00152
Sc1 0.00041 0.00059 -0.00134
Sc2 -0.00008 -0.00117 -0.00143
Sc3 0.00080 -0.00018 0.00234
Sc4 0.00059 0.00122 -0.00157
Sn1 0.00040 -0.00147 -0.00200
Sn2 0.00004 -0.00074 0.00113
Sn3 0.01284 -0.00202 0.01785
Sn4 0.00633 -0.00510 -0.00416

Br39 moved by -0.01500 -0.00003 0.00003
Br1 -0.00185 -0.00073 -0.00026
Br2 -0.00112 0.00006 -0.00018
Br3 0.00214 -0.00065 -0.00039
Br4 0.00080 -0.00016 0.00029
Br5 0.00204 0.00138 0.00127
Br6 0.00127 -0.00176 -0.00094
Br7 0.00125 -0.00004 0.00068
Br8 -0.00133 0.00068 -0.00039
Br9 -0.00031 0.00031 0.00061
Br10 -0.01451 -0.00220 -0.00271
Br11 -0.00567 -0.00008 -0.00069
Br12 -0.00148 0.00092 0.00071
Br13 -0.00075 0.00044 -0.00016
Br14 0.00151 -0.00092 -0.00081
Br15 0.00093 -0.00009 0.00032
Br16 0.00135 -0.00109 0.00013
Br17 0.00093 -0.00041 0.00032
Br18 0.00093 -0.00027 0.00043
Br19 -0.00175 0.00052 -0.00091
Br20 -0.00055 0.00001 0.00060
Br21 -0.00103 0.00048 0.00012
Br22 -0.00153 0.00139 -0.00037
Br23 -0.00185 -0.00052 0.00124
Br24 -0.00054 0.00056 -0.00001
Br25 0.00176 0.00021 -0.00122
Br26 0.00092 -0.00014 0.00009
Br27 0.00132 0.00008 -0.00034
Br28 0.00170 -0.00127 -0.00074
Br29 0.00138 -0.00055 0.00118
Br30 -0.00141 0.00080 -0.00084
Br31 0.00033 -0.00010 -0.00043
Br32 -0.00095 0.00001 0.00063
Br33 -0.00107 -0.00015 0.00043
Br34 -0.00192 0.00118 0.00083
Br35 -0.00076 -0.00002 -0.00041
Br36 0.00298 -0.00078 -0.00249
Br37 0.00054 -0.00045 0.00000
Br38 0.00071 -0.00350 0.00414
Br39 0.06549 0.00399 -0.00101
Br40 0.00130 -0.00078 0.00055
Br41 -0.00153 -0.00007 -0.00083
Br42 -0.00022 -0.00014 0.00000
Br43 -0.00157 0.00312 -0.00085
Br44 -0.00578 0.00252 0.00034
Gd1 -0.00141 0.00109 -0.00030
Gd2 -0.02226 -0.01377 0.01699
Gd3 0.00013 -0.00061 0.00071
Gd4 -0.00083 0.00064 -0.00190
Ho1 0.00078 -0.00041 0.00115
Ho2 0.00036 -0.00082 0.00157
Ho3 -0.00123 0.00110 -0.00119
Ho4 0.00001 0.00026 0.00232
Sc1 0.00031 0.00071 -0.00160
Sc2 -0.00036 -0.00096 -0.00105
Sc3 0.00088 -0.00003 0.00217
Sc4 0.00009 0.00089 -0.00135
Sn1 0.00026 -0.00064 -0.00176
Sn2 -0.00001 0.00068 0.00136
Sn3 -0.01310 0.00231 -0.02107
Sn4 -0.00574 0.00776 0.00602

Br39 moved by -0.00184 0.01489 0.00001
Br1 -0.00202 -0.00123 0.00013
Br2 -0.00106 0.00038 -0.00017
Br3 0.00193 0.00084 -0.00277
Br4 0.00070 -0.00058 0.00014
Br5 0.00224 0.00194 0.00464
Br6 0.00505 0.00731 0.00016
Br7 0.00113 -0.00037 0.00062
Br8 -0.00116 0.00110 -0.00023
Br9 -0.00011 0.00022 0.00006
Br10 -0.00025 0.00083 0.00436
Br11 -0.00083 0.00402 -0.00028
Br12 -0.00136 0.00125 0.00112
Br13 -0.00076 0.00047 -0.00017
Br14 0.00148 -0.00002 -0.00052
Br15 0.00104 0.00049 0.00015
Br16 0.00152 -0.00012 0.00038
Br17 0.00112 0.00088 0.00020
Br18 0.00103 -0.00022 0.00056
Br19 -0.00176 0.00115 -0.00115
Br20 -0.00059 0.00015 0.00072
Br21 -0.00082 0.00146 0.00068
Br22 -0.00077 0.00355 -0.00045
Br23 -0.00187 -0.00018 0.00094
Br24 -0.00063 0.00021 -0.00003
Br25 0.00233 0.00093 0.00030
Br26 0.00104 0.00034 0.00026
Br27 0.00135 0.00121 -0.00036
Br28 0.00115 -0.00019 -0.00016
Br29 0.00143 -0.00022 0.00119
Br30 -0.00161 0.00040 -0.00131
Br31 0.00023 -0.00002 -0.00008
Br32 -0.00075 0.00075 0.00038
Br33 -0.00294 0.00859 0.00064
Br34 -0.00194 0.00075 0.00045
Br35 -0.00078 -0.00004 -0.00045
Br36 0.00182 -0.00283 -0.00425
Br37 0.00048 -0.00108 0.00002
Br38 0.00119 0.00014 -0.00215
Br39 0.00405 -0.04336 0.00667
Br40 0.00112 -0.00065 0.00024
Br41 -0.00135 -0.00062 -0.00028
Br42 -0.00007 -0.00032 -0.00041
Br43 -0.00324 0.00557 -0.00245
Br44 -0.00195 -0.00335 0.00019
Gd1 -0.00085 -0.00034 -0.00356
Gd2 0.00345 0.00711 -0.00438
Gd3 -0.00163 -0.00436 0.00084
Gd4 -0.00081 0.00005 -0.00187
Ho1 0.00030 -0.00049 0.00332
Ho2 0.00021 -0.00240 0.00134
Ho3 -0.00115 -0.00115 0.00015
Ho4 -0.00010 0.00217 0.00320
Sc1 0.00031 0.00021 -0.00193
Sc2 -0.00030 -0.00048 -0.00102
Sc3 0.00097 -0.00013 0.00047
Sc4 0.00018 0.00152 -0.00059
Sn1 -0.00012 -0.00303 -0.00189
Sn2 -0.00176 -0.00417 0.00174
Sn3 -0.00296 0.00789 -0.00993
Sn4 -0.00059 0.00811 0.00653

Br39 moved by 0.00184 -0.01489 -0.00001
Br1 -0.00119 0.00061 0.00045
Br2 -0.00120 -0.00017 -0.00025
Br3 0.00203 -0.00067 0.00006
Br4 0.00075 -0.00016 0.00051
Br5 -0.00012 -0.00129 -0.00520
Br6 -0.00248 -0.00739 -0.00075
Br7 0.00130 0.00018 0.00090
Br8 -0.00147 0.00036 -0.00058
Br9 -0.00042 0.00037 0.00089
Br10 -0.00263 -0.00012 -0.00251
Br11 -0.00211 -0.00422 0.00132
Br12 -0.00153 0.00071 0.00028
Br13 -0.00074 0.00057 -0.00010
Br14 0.00161 -0.00169 -0.00099
Br15 0.00086 -0.00045 0.00034
Br16 0.00110 -0.00190 0.00002
Br17 0.00075 -0.00132 0.00062
Br18 0.00063 -0.00027 0.00007
Br19 -0.00174 0.00008 -0.00077
Br20 -0.00044 -0.00013 0.00026
Br21 -0.00147 0.00012 -0.00003
Br22 -0.00235 -0.00032 -0.00025
Br23 -0.00188 -0.00072 0.00132
Br24 -0.00048 0.00076 0.00004
Br25 0.00104 -0.00095 -0.00294
Br26 0.00081 -0.00052 -0.00012
Br27 0.00145 -0.00033 -0.00029
Br28 0.00163 -0.00074 -0.00035
Br29 0.00133 -0.00079 0.00112
Br30 -0.00147 0.00091 -0.00068
Br31 0.00048 -0.00019 -0.00095
Br32 -0.00136 -0.00035 0.00105
Br33 0.00079 -0.00916 0.00050
Br34 -0.00201 0.00016 0.00198
Br35 -0.00083 -0.00007 -0.00031
Br36 0.00153 0.00057 0.00165
Br37 0.00065 0.00023 -0.00002
Br38 0.00012 -0.00167 0.00289
Br39 -0.00165 0.04221 -0.00602
Br40 0.00121 -0.00074 0.00050
Br41 -0.00174 0.00061 -0.00137
Br42 -0.00051 0.00000 0.00064
Br43 0.00195 -0.00448 0.00320
Br44 -0.00093 0.00450 -0.00115
Gd1 0.00092 0.00177 0.00154
Gd2 -0.00306 -0.00791 0.00530
Gd3 0.00240 0.00202 -0.00047
Gd4 -0.00076 0.00095 -0.00164
Ho1 0.00100 -0.00005 0.00030
Ho2 0.00043 0.00034 0.00194
Ho3 0.00078 0.00070 -0.00212
Ho4 0.00081 -0.00161 0.00064
Sc1 0.00041 0.00110 -0.00100
Sc2 -0.00015 -0.00164 -0.00145
Sc3 0.00071 -0.00008 0.00407
Sc4 0.00049 0.00058 -0.00231
Sn1 0.00078 0.00094 -0.00188
Sn2 0.00178 0.00415 0.00075
Sn3 0.00277 -0.00754 0.00639
Sn4 0.00142 -0.00587 -0.00504

Br39 moved by -0.00210 -0.00109 0.01481
Br1 -0.00007 0.00297 0.00383
Br2 -0.00100 0.00015 0.00003
Br3 0.00195 -0.00113 0.00047
Br4 0.00077 -0.00087 0.00108
Br5 0.00211 0.00586 0.00396
Br6 0.00093 -0.00191 -0.00314
Br7 0.00164 -0.00023 0.00191
Br8 -0.00123 0.00089 -0.00008
Br9 -0.00119 0.00065 0.00300
Br10 -0.00217 0.00255 -0.00115
Br11 -0.00440 -0.00529 0.00046
Br12 -0.00147 0.00147 0.00075
Br13 -0.00043 0.00129 0.00046
Br14 0.00137 -0.00072 -0.00031
Br15 0.00103 -0.00020 0.00066
Br16 0.00139 -0.00050 -0.00019
Br17 0.00097 -0.00053 -0.00116
Br18 0.00110 0.00045 0.00082
Br19 -0.00173 0.00038 -0.00056
Br20 -0.00107 0.00031 0.00196
Br21 -0.00099 0.00102 -0.00146
Br22 -0.00146 0.00159 -0.00052
Br23 -0.00212 -0.00106 0.00122
Br24 -0.00034 0.00038 0.00053
Br25 0.00190 0.00057 -0.00052
Br26 0.00112 0.00009 0.00047
Br27 0.00141 -0.00044 -0.00070
Br28 0.00190 -0.00081 -0.00224
Br29 0.00132 -0.00043 0.00128
Br30 -0.00156 0.00035 -0.00033
Br31 -0.00028 0.00011 0.00119
Br32 -0.00097 -0.00029 -0.00055
Br33 -0.00230 0.00576 0.00056
Br34 -0.00241 -0.00340 0.00503
Br35 -0.00085 -0.00092 0.00037
Br36 -0.00023 0.00086 0.01520
Br37 0.00083 -0.00004 0.00049
Br38 -0.00080 -0.00568 0.00418
Br39 0.01112 0.00952 -0.07546
Br40 0.00107 -0.00139 0.00096
Br41 -0.00133 0.00046 -0.00011
Br42 -0.00162 0.00005 0.00344
Br43 0.00051 -0.00194 -0.00173
Br44 -0.00141 0.00248 0.00065
Gd1 -0.00120 -0.00288 0.00262
Gd2 -0.01137 -0.00746 0.01950
Gd3 -0.00113 -0.00175 0.00206
Gd4 -0.00032 0.00143 -0.00321
Ho1 0.00140 0.00036 -0.00151
Ho2 0.00049 -0.00109 -0.00010
Ho3 -0.00002 0.00370 0.00190
Ho4 0.00182 -0.00035 -0.00304
Sc1 0.00033 -0.00045 -0.00273
Sc2 0.00046 -0.00234 -0.00593
Sc3 0.00086 -0.00094 -0.00006
Sc4 0.00147 0.00161 -0.00658
Sn1 0.00021 -0.00056 0.00002
Sn2 -0.00021 0.00270 0.00336
Sn3 0.00784 -0.00316 0.01892
Sn4 -0.00167 -0.00122 0.01002

Br39 moved by 0.00210 0.00109 -0.01481
Br1 -0.00312 -0.00353 -0.00319
Br2 -0.00126 0.00006 -0.00045
Br3 0.00202 0.00130 -0.00317
Br4 0.00069 0.00014 -0.00043
Br5 0.00004 -0.00513 -0.00446
Br6 0.00151 0.00157 0.00255
Br7 0.00080 0.00003 -0.00038
Br8 -0.00140 0.00058 -0.00072
Br9 0.00066 -0.00005 -0.00202
Br10 -0.00074 -0.00180 0.00295
Br11 0.00156 0.00509 0.00062
Br12 -0.00142 0.00049 0.00065
Br13 -0.00107 -0.00023 -0.00072
Br14 0.00171 -0.00098 -0.00118
Br15 0.00088 0.00025 -0.00015
Br16 0.00123 -0.00151 0.00059
Br17 0.00090 0.00011 0.00196
Br18 0.00056 -0.00093 -0.00018
Br19 -0.00177 0.00085 -0.00136
Br20 0.00003 -0.00029 -0.00095
Br21 -0.00130 0.00056 0.00208
Br22 -0.00167 0.00164 -0.00018
Br23 -0.00164 0.00015 0.00104
Br24 -0.00077 0.00059 -0.00051
Br25 0.00149 -0.00056 -0.00207
Br26 0.00073 -0.00026 -0.00031
Br27 0.00140 0.00132 0.00004
Br28 0.00088 -0.00009 0.00171
Br29 0.00143 -0.00057 0.00104
Br30 -0.00153 0.00097 -0.00165
Br31 0.00099 -0.00030 -0.00219
Br32 -0.00113 0.00069 0.00195
Br33 0.00010 -0.00615 0.00057
Br34 -0.00154 0.00423 -0.00254
Br35 -0.00076 0.00080 -0.00112
Br36 0.00363 -0.00314 -0.01848
Br37 0.00030 -0.00082 -0.00048
Br38 0.00208 0.00402 -0.00334
Br39 -0.00993 -0.01132 0.07508
Br40 0.00126 -0.00002 -0.00022
Br41 -0.00176 -0.00048 -0.00151
Br42 0.00103 -0.00037 -0.00318
Br43 -0.00192 0.00323 0.00234
Br44 -0.00147 -0.00141 -0.00163
Gd1 0.00126 0.00425 -0.00458
Gd2 0.01250 0.00732 -0.01897
Gd3 0.00186 -0.00062 -0.00167
Gd4 -0.00124 -0.00041 -0.00032
Ho1 -0.00010 -0.00091 0.00510
Ho2 0.00015 -0.00099 0.00335
Ho3 -0.00037 -0.00409 -0.00379
Ho4 -0.00113 0.00094 0.00684
Sc1 0.00039 0.00174 -0.00021
Sc2 -0.00089 0.00019 0.00340
Sc3 0.00083 0.00074 0.00454
Sc4 -0.00078 0.00051 0.00361
Sn1 0.00045 -0.00154 -0.00375
Sn2 0.00025 -0.00273 -0.00087
Sn3 -0.00729 0.00321 -0.02089
Sn4 0.00241 0.00368 -0.00816

Br40 moved by 0.01500 0.00003 -0.00003
Br1 -0.00164 -0.00006 -0.00013
Br2 -0.00045 -0.00052 -0.00011
Br3 0.00198 0.00013 -0.00118
Br4 0.00083 -0.00025 0.00050
Br5 0.00108 0.00047 -0.00039
Br6 0.00125 -0.00010 -0.00029
Br7 0.00096 0.00235 0.00030
Br8 -0.00122 0.00085 -0.00053
Br9 -0.00033 0.00038 0.00069
Br10 -0.00141 0.00038 0.00090
Br11 -0.00146 0.00002 0.00059
Br12 -0.00147 0.00117 0.00062
Br13 -0.00073 0.00121 -0.00023
Br14 0.00156 -0.00081 -0.00063
Br15 0.00099 0.00016 0.00028
Br16 0.00134 -0.00080 0.00019
Br17 0.00084 -0.00002 0.00069
Br18 0.00092 0.00020 0.00025
Br19 -0.00170 0.00075 -0.00091
Br20 -0.00050 0.00009 0.00045
Br21 -0.00112 0.00103 0.00044
Br22 -0.00155 0.00170 -0.00033
Br23 -0.00113 -0.00248 -0.00013
Br24 0.00537 0.00258 0.00050
Br25 0.00171 -0.00006 -0.00129
Br26 0.00105 -0.00010 0.00011
Br27 0.00132 0.00249 0.00253
Br28 0.00126 -0.00051 -0.00009
Br29 0.00111 0.00090 0.00090
Br30 -0.00151 0.00074 -0.00086
Br31 0.00065 0.00046 -0.00241
Br32 -0.00110 0.00022 0.00082
Br33 -0.00111 -0.00032 0.00058
Br34 0.00786 0.00223 -0.00471
Br35 0.01026 -0.00405 0.00340
Br36 0.00165 -0.00110 -0.00102
Br37 0.00058 -0.00077 0.00014
Br38 -0.00015 -0.00169 0.00123
Br39 0.00134 -0.00091 0.00001
Br40 -0.08242 0.00228 -0.02166
Br41 -0.00159 -0.00030 -0.00079
Br42 -0.00121 0.00089 0.00375
Br43 -0.00088 0.00053 0.00022
Br44 -0.00149 0.00047 -0.00047
Gd1 -0.00001 0.00022 -0.00075
Gd2 0.00004 -0.00044 0.00038
Gd3 0.00045 -0.00116 -0.00009
Gd4 0.01287 -0.02134 0.00646
Ho1 0.00060 -0.00065 0.00141
Ho2 0.00018 -0.00126 0.00152
Ho3 0.00266 0.00027 -0.00204
Ho4 0.00065 0.00054 0.00088
Sc1 0.00080 -0.00067 -0.00098
Sc2 -0.00013 -0.00291 -0.00102
Sc3 0.00025 0.00045 0.00301
Sc4 0.03966 0.01796 0.01051
Sn1 0.00089 -0.00241 -0.00207
Sn2 0.00000 -0.00033 0.00105
Sn3 0.00087 0.00026 -0.00111
Sn4 0.00047 0.00163 0.00090

Br40 moved by -0.01500 -0.00003 0.00003
Br1 -0.00156 -0.00052 0.00073
Br2 -0.00181 0.00081 -0.00032
Br3 0.00198 0.00005 -0.00153
Br4 0.00063 -0.00049 0.00016
Br5 0.00105 0.00014 -0.00026
Br6 0.00121 -0.00019 -0.00030
Br7 0.00146 -0.00252 0.00122
Br8 -0.00140 0.00061 -0.00027
Br9 -0.00021 0.00021 0.00029
Br10 -0.00142 0.00039 0.00095
Br11 -0.00142 -0.00027 0.00050
Br12 -0.00142 0.00080 0.00078
Br13 -0.00077 -0.00014 -0.00003
Br14 0.00152 -0.00089 -0.00088
Br15 0.00092 -0.00011 0.00022
Br16 0.00127 -0.00121 0.00021
Br17 0.00102 -0.00041 0.00012
Br18 0.00074 -0.00067 0.00039
Br19 -0.00180 0.00048 -0.00101
Br20 -0.00054 -0.00006 0.00055
Br21 -0.00117 0.00056 0.00019
Br22 -0.00157 0.00154 -0.00037
Br23 -0.00263 0.00157 0.00241
Br24 -0.00646 -0.00150 -0.00046
Br25 0.00168 0.00005 -0.00132
Br26 0.00081 -0.00007 0.00004
Br27 0.00151 -0.00162 -0.00319
Br28 0.00152 -0.00040 -0.00043
Br29 0.00166 -0.00191 0.00143
Br30 -0.00158 0.00057 -0.00113
Br31 0.00008 -0.00065 0.00134
Br32 -0.00100 0.00017 0.00060
Br33 -0.00107 -0.00012 0.00055
Br34 -0.01171 -0.00128 0.00696
Br35 -0.01181 0.00379 -0.00398
Br36 0.00170 -0.00116 -0.00161
Br37 0.00055 -0.00009 -0.00014
Br38 0.00148 0.00012 -0.00052
Br39 0.00160 -0.00079 0.00024
Br40 0.08262 -0.00491 0.02152
Br41 -0.00150 0.00028 -0.00085
Br42 0.00059 -0.00123 -0.00351
Br43 -0.00054 0.00074 0.00043
Br44 -0.00140 0.00064 -0.00051
Gd1 0.00008 0.00113 -0.00126
Gd2 0.00017 -0.00037 0.00073
Gd3 0.00029 -0.00119 0.00048
Gd4 -0.01459 0.02198 -0.00983
Ho1 0.00070 0.00009 0.00219
Ho2 0.00046 -0.00082 0.00175
Ho3 -0.00301 -0.00065 -0.00001
Ho4 0.00005 0.00005 0.00293
Sc1 -0.00009 0.00194 -0.00197
Sc2 -0.00030 0.00071 -0.00147
Sc3 0.00142 -0.00065 0.00151
Sc4 -0.03688 -0.01431 -0.01259
Sn1 -0.00024 0.00031 -0.00170
Sn2 0.00004 0.00030 0.00144
Sn3 -0.00105 0.00006 -0.00248
Sn4 0.00015 0.00112 0.00104

Br40 moved by -0.00184 0.01489 0.00001
Br1 -0.00141 0.00044 -0.00051
Br2 -0.00163 0.00942 -0.00124
Br3 0.00195 0.00032 -0.00115
Br4 0.00088 0.00001 0.00059
Br5 0.00124 0.00095 -0.00043
Br6 0.00128 0.00015 -0.00024
Br7 0.00453 0.00660 0.00088
Br8 -0.00121 0.00090 -0.00080
Br9 -0.00067 0.00086 0.00148
Br10 -0.00131 0.00084 0.00071
Br11 -0.00141 0.00030 0.00059
Br12 -0.00130 0.00168 0.00159
Br13 -0.00003 0.00317 -0.00015
Br14 0.00158 -0.00078 -0.00096
Br15 0.00092 0.00078 0.00010
Br16 0.00121 -0.00020 0.00035
Br17 0.00095 -0.00015 0.00102
Br18 0.00127 0.00204 0.00029
Br19 -0.00164 0.00124 -0.00099
Br20 -0.00024 0.00027 -0.00018
Br21 -0.00110 0.00117 0.00052
Br22 -0.00148 0.00179 -0.00036
Br23 -0.00537 0.00200 0.00657
Br24 0.00012 0.00713 0.00164
Br25 0.00179 -0.00020 -0.00184
Br26 0.00086 -0.00008 -0.00019
Br27 0.00204 0.00102 0.00258
Br28 0.00132 -0.00083 -0.00034
Br29 0.00267 0.00281 0.00151
Br30 -0.00150 0.00112 -0.00054
Br31 0.00222 0.00017 -0.00680
Br32 -0.00089 -0.00014 0.00112
Br33 -0.00112 -0.00066 0.00052
Br34 0.00008 -0.00093 -0.00288
Br35 -0.00487 -0.00525 -0.00210
Br36 0.00161 -0.00109 -0.00084
Br37 0.00048 -0.00169 0.00005
Br38 0.00145 0.00022 -0.00319
Br39 0.00156 -0.00078 -0.00053
Br40 0.01423 -0.06994 0.00933
Br41 -0.00182 -0.00102 -0.00085
Br42 -0.00003 0.00157 0.00863
Br43 -0.00086 0.00034 -0.00006
Br44 -0.00152 0.00040 -0.00049
Gd1 -0.00021 -0.00148 -0.00105
Gd2 -0.00009 -0.00085 0.00058
Gd3 0.00045 -0.00080 0.00011
Gd4 -0.01629 0.03583 -0.01231
Ho1 0.00075 -0.00198 0.00095
Ho2 0.00007 -0.00192 0.00271
Ho3 0.00014 0.00501 -0.00110
Ho4 0.00195 0.00103 -0.00142
Sc1 -0.00179 -0.00519 -0.00202
Sc2 -0.00208 -0.00741 -0.00143
Sc3 -0.00016 0.00182 0.00521
Sc4 0.00282 0.01145 -0.00140
Sn1 -0.00011 -0.00191 -0.00341
Sn2 -0.00010 -0.00082 0.00101
Sn3 -0.00066 -0.00095 -0.00027
Sn4 0.00049 0.00220 0.00142

Br40 moved by 0.00184 -0.01489 -0.00001
Br1 -0.00178 -0.00104 0.00111
Br2 -0.00062 -0.00935 0.00084
Br3 0.00201 -0.00015 -0.00155
Br4 0.00058 -0.00075 0.00006
Br5 0.00089 -0.00035 -0.00022
Br6 0.00118 -0.00044 -0.00035
Br7 -0.00200 -0.00664 0.00066
Br8 -0.00141 0.00057 0.00000
Br9 0.00014 -0.00028 -0.00051
Br10 -0.00153 -0.00008 0.00114
Br11 -0.00147 -0.00055 0.00049
Br12 -0.00159 0.00028 -0.00020
Br13 -0.00148 -0.00213 -0.00011
Br14 0.00149 -0.00092 -0.00053
Br15 0.00099 -0.00074 0.00040
Br16 0.00141 -0.00182 0.00005
Br17 0.00091 -0.00028 -0.00022
Br18 0.00039 -0.00254 0.00034
Br19 -0.00186 -0.00001 -0.00093
Br20 -0.00080 -0.00025 0.00120
Br21 -0.00120 0.00041 0.00011
Br22 -0.00164 0.00145 -0.00035
Br23 0.00170 -0.00296 -0.00441
Br24 -0.00135 -0.00611 -0.00159
Br25 0.00159 0.00019 -0.00077
Br26 0.00099 -0.00009 0.00034
Br27 0.00076 -0.00011 -0.00325
Br28 0.00146 -0.00008 -0.00017
Br29 0.00007 -0.00386 0.00080
Br30 -0.00159 0.00019 -0.00145
Br31 -0.00153 -0.00036 0.00585
Br32 -0.00121 0.00054 0.00030
Br33 -0.00106 0.00022 0.00061
Br34 -0.00412 0.00175 0.00537
Br35 0.00328 0.00520 0.00134
Br36 0.00175 -0.00118 -0.00179
Br37 0.00065 0.00085 -0.00005
Br38 -0.00013 -0.00176 0.00385
Br39 0.00137 -0.00091 0.00079
Br40 -0.01349 0.07112 -0.00964
Br41 -0.00126 0.00101 -0.00078
Br42 -0.00055 -0.00191 -0.00836
Br43 -0.00056 0.00092 0.00072
Br44 -0.00137 0.00071 -0.00049
Gd1 0.00029 0.00286 -0.00095
Gd2 0.00030 0.00006 0.00053
Gd3 0.00029 -0.00156 0.00027
Gd4 0.01592 -0.03750 0.00976
Ho1 0.00055 0.00145 0.00266
Ho2 0.00057 -0.00015 0.00054
Ho3 -0.00047 -0.00547 -0.00095
Ho4 -0.00125 -0.00045 0.00526
Sc1 0.00255 0.00654 -0.00090
Sc2 0.00161 0.00531 -0.00107
Sc3 0.00185 -0.00205 -0.00072
Sc4 -0.00178 -0.00922 -0.00140
Sn1 0.00078 -0.00022 -0.00033
Sn2 0.00014 0.00079 0.00148
Sn3 0.00047 0.00131 -0.00334
Sn4 0.00013 0.00055 0.00050

Br40 moved by -0.00210 -0.00109 0.01481
Br1 -0.00155 -0.00041 -0.00004
Br2 -0.00105 -0.00232 0.00043
Br3 0.00197 0.00009 -0.00100
Br4 0.00070 -0.00011 0.00041
Br5 0.00109 -0.00003 -0.00038
Br6 0.00122 -0.00019 -0.00013
Br7 0.00053 -0.00091 0.00022
Br8 -0.00140 0.00033 0.00004
Br9 -0.00012 0.00027 0.00008
Br10 -0.00151 0.00016 0.00116
Br11 -0.00150 -0.00006 0.00068
Br12 -0.00142 0.00087 0.00014
Br13 -0.00091 0.00017 -0.00027
Br14 0.00152 -0.00084 -0.00028
Br15 0.00096 -0.00008 0.00032
Br16 0.00133 -0.00081 0.00014
Br17 0.00085 -0.00005 0.00080
Br18 0.00072 -0.00052 0.00014
Br19 -0.00171 0.00053 -0.00086
Br20 -0.00048 -0.00010 0.00035
Br21 -0.00116 0.00092 0.00058
Br22 -0.00161 0.00163 -0.00021
Br23 -0.00380 0.00320 0.00089
Br24 -0.00116 0.00160 0.00080
Br25 0.00158 -0.00007 -0.00045
Br26 0.00086 -0.00030 0.00024
Br27 0.00317 0.00376 0.00366
Br28 0.00141 -0.00040 0.00037
Br29 0.00092 -0.00104 0.00077
Br30 -0.00147 0.00104 -0.00058
Br31 -0.00031 -0.00228 0.00423
Br32 -0.00106 0.00050 0.00097
Br33 -0.00113 -0.00013 0.00074
Br34 -0.00864 -0.00232 0.00365
Br35 0.00177 -0.00072 0.00010
Br36 0.00166 -0.00102 -0.00059
Br37 0.00043 -0.00030 0.00011
Br38 0.00014 -0.00448 0.00543
Br39 0.00130 -0.00099 0.00074
Br40 -0.00892 0.01074 -0.03127
Br41 -0.00146 0.00007 -0.00054
Br42 0.00207 0.00404 0.00747
Br43 -0.00081 0.00040 0.00082
Br44 -0.00152 0.00048 -0.00034
Gd1 0.00020 0.00089 -0.00079
Gd2 0.00013 -0.00027 -0.00030
Gd3 0.00037 -0.00123 -0.00094
Gd4 0.00450 -0.01050 0.00543
Ho1 0.00063 -0.00055 0.00159
Ho2 0.00048 -0.00050 0.00112
Ho3 0.00139 -0.00154 -0.00698
Ho4 0.00127 -0.00029 -0.00020
Sc1 0.00088 0.00159 -0.00051
Sc2 0.00002 -0.00047 -0.00024
Sc3 0.00178 -0.00033 -0.00019
Sc4 0.00533 0.00233 0.00626
Sn1 0.00048 -0.00247 -0.00201
Sn2 0.00006 -0.00013 0.00073
Sn3 0.00063 0.00175 -0.00238
Sn4 0.00035 0.00139 -0.00014

Br40 moved by 0.00210 0.00109 -0.01481
Br1 -0.00165 -0.00019 0.00066
Br2 -0.00122 0.00256 -0.00084
Br3 0.00199 0.00009 -0.00171
Br4 0.00076 -0.00063 0.00024
Br5 0.00104 0.00065 -0.00027
Br6 0.00125 -0.00010 -0.00046
Br7 0.00190 0.00070 0.00131
Br8 -0.00122 0.00113 -0.00085
Br9 -0.00041 0.00032 0.00088
Br10 -0.00133 0.00061 0.00070
Br11 -0.00139 -0.00019 0.00040
Br12 -0.00147 0.00109 0.00127
Br13 -0.00060 0.00087 0.00002
Br14 0.00156 -0.00086 -0.00122
Br15 0.00095 0.00013 0.00017
Br16 0.00128 -0.00121 0.00026
Br17 0.00102 -0.00038 0.00000
Br18 0.00094 0.00003 0.00050
Br19 -0.00179 0.00069 -0.00106
Br20 -0.00056 0.00012 0.00064
Br21 -0.00113 0.00066 0.00005
Br22 -0.00151 0.00160 -0.00050
Br23 0.00008 -0.00416 0.00139
Br24 0.00000 -0.00066 -0.00079
Br25 0.00180 0.00007 -0.00217
Br26 0.00099 0.00013 -0.00009
Br27 -0.00043 -0.00298 -0.00443
Br28 0.00137 -0.00051 -0.00090
Br29 0.00185 0.00004 0.00155
Br30 -0.00162 0.00027 -0.00141
Br31 0.00101 0.00200 -0.00513
Br32 -0.00104 -0.00011 0.00044
Br33 -0.00106 -0.00032 0.00039
Br34 0.00482 0.00325 -0.00119
Br35 -0.00340 0.00060 -0.00087
Br36 0.00170 -0.00124 -0.00205
Br37 0.00069 -0.00055 -0.00011
Br38 0.00118 0.00310 -0.00493
Br39 0.00164 -0.00070 -0.00049
Br40 0.01134 -0.01210 0.03234
Br41 -0.00163 -0.00008 -0.00110
Br42 -0.00259 -0.00426 -0.00707
Br43 -0.00060 0.00087 -0.00017
Br44 -0.00138 0.00064 -0.00063
Gd1 -0.00013 0.00048 -0.00123
Gd2 0.00008 -0.00054 0.00142
Gd3 0.00037 -0.00112 0.00133
Gd4 -0.00604 0.01143 -0.00915
Ho1 0.00067 0.00000 0.00203
Ho2 0.00016 -0.00157 0.00216
Ho3 -0.00181 0.00115 0.00516
Ho4 -0.00056 0.00088 0.00404
Sc1 -0.00016 -0.00029 -0.00244
Sc2 -0.00046 -0.00164 -0.00227
Sc3 -0.00010 0.00011 0.00471
Sc4 -0.00478 -0.00026 -0.00940
Sn1 0.00018 0.00039 -0.00175
Sn2 -0.00002 0.00010 0.00177
Sn3 -0.00084 -0.00144 -0.00123
Sn4 0.00026 0.00136 0.00208

Br41 moved by 0.01500 0.00003 -0.00003
Br1 -0.00159 -0.00026 0.00045
Br2 -0.00101 0.00027 -0.00005
Br3 0.00188 0.00025 -0.00148
Br4 0.00151 -0.00107 0.00045
Br5 0.00107 0.00043 -0.00028
Br6 0.00126 0.00005 -0.00023
Br7 0.00131 -0.00002 0.00069
Br8 -0.00175 0.00315 -0.00089
Br9 -0.00022 0.00035 0.00038
Br10 -0.00148 0.00058 0.00118
Br11 -0.00140 0.00017 0.00058
Br12 -0.00143 0.00106 0.00092
Br13 -0.00071 0.00067 -0.00009
Br14 0.00150 -0.00052 -0.00114
Br15 0.00097 0.00075 0.00017
Br16 0.00127 -0.00094 0.00024
Br17 0.00095 -0.00020 0.00041
Br18 0.00088 -0.00011 0.00037
Br19 -0.00170 0.00115 -0.00105
Br20 -0.00062 0.00013 0.00077
Br21 -0.00114 0.00086 0.00028
Br22 -0.00155 0.00171 -0.00044
Br23 -0.00193 -0.00054 0.00150
Br24 -0.00046 0.00044 0.00004
Br25 0.00934 0.00183 -0.00569
Br26 0.00629 0.00239 0.00122
Br27 0.00137 0.00037 -0.00028
Br28 0.00108 -0.00082 -0.00036
Br29 0.00143 -0.00041 0.00128
Br30 -0.00182 0.00297 -0.00145
Br31 -0.00053 0.00081 0.00266
Br32 -0.00115 0.00010 0.00079
Br33 -0.00181 -0.00098 0.00125
Br34 -0.00198 0.00038 0.00136
Br35 -0.00075 -0.00043 -0.00016
Br36 0.00186 -0.00283 -0.00243
Br37 0.01207 -0.00460 0.00475
Br38 0.00064 -0.00086 0.00037
Br39 0.00146 -0.00066 0.00035
Br40 0.00112 -0.00099 0.00042
Br41 -0.07957 0.00513 -0.02715
Br42 0.00001 0.00038 -0.00168
Br43 -0.00076 0.00054 0.00074
Br44 -0.00173 0.00183 0.00123
Gd1 -0.00001 0.00040 -0.00125
Gd2 0.00075 -0.00159 0.00050
Gd3 0.00151 -0.00142 0.00142
Gd4 -0.00053 0.00066 -0.00296
Ho1 0.00119 -0.00180 0.00237
Ho2 0.00049 -0.00298 0.00194
Ho3 -0.00006 0.00008 -0.00130
Ho4 0.01503 -0.02226 0.01247
Sc1 0.00031 0.00025 -0.00191
Sc2 -0.00037 -0.00123 -0.00138
Sc3 0.03664 0.01525 0.01495
Sc4 -0.00016 0.00171 -0.00096
Sn1 0.00036 -0.00101 -0.00204
Sn2 0.00002 -0.00048 0.00141
Sn3 -0.00004 0.00012 -0.00218
Sn4 0.00271 0.00183 -0.00110

Br41 moved by -0.01500 -0.00003 0.00003
Br1 -0.00160 -0.00033 0.00016
Br2 -0.00126 -0.00006 -0.00037
Br3 0.00208 -0.00008 -0.00122
Br4 -0.00004 0.00024 0.00022
Br5 0.00106 0.00019 -0.00037
Br6 0.00120 -0.00034 -0.00036
Br7 0.00112 -0.00017 0.00083
Br8 -0.00086 -0.00170 0.00009
Br9 -0.00032 0.00023 0.00059
Br10 -0.00136 0.00019 0.00067
Br11 -0.00148 -0.00043 0.00050
Br12 -0.00146 0.00090 0.00047
Br13 -0.00080 0.00037 -0.00017
Br14 0.00158 -0.00118 -0.00035
Br15 0.00093 -0.00071 0.00033
Br16 0.00134 -0.00107 0.00017
Br17 0.00092 -0.00023 0.00040
Br18 0.00078 -0.00038 0.00026
Br19 -0.00180 0.00007 -0.00087
Br20 -0.00041 -0.00011 0.00022
Br21 -0.00115 0.00073 0.00035
Br22 -0.00157 0.00152 -0.00027
Br23 -0.00182 -0.00037 0.00076
Br24 -0.00065 0.00052 -0.00002
Br25 -0.00599 -0.00195 0.00323
Br26 -0.00447 -0.00264 -0.00109
Br27 0.00143 0.00051 -0.00038
Br28 0.00170 -0.00007 -0.00016
Br29 0.00133 -0.00060 0.00104
Br30 -0.00128 -0.00163 -0.00055
Br31 0.00126 -0.00100 -0.00366
Br32 -0.00095 0.00030 0.00063
Br33 -0.00038 0.00057 -0.00014
Br34 -0.00197 0.00050 0.00110
Br35 -0.00086 0.00032 -0.00059
Br36 0.00150 0.00056 -0.00023
Br37 -0.01105 0.00390 -0.00494
Br38 0.00068 -0.00068 0.00032
Br39 0.00148 -0.00104 -0.00011
Br40 0.00121 -0.00040 0.00031
Br41 0.07834 -0.00396 0.02659
Br42 -0.00062 -0.00071 0.00198
Br43 -0.00066 0.00074 -0.00010
Br44 -0.00117 -0.00070 -0.00219
Gd1 0.00009 0.00097 -0.00075
Gd2 -0.00051 0.00080 0.00062
Gd3 -0.00077 -0.00092 -0.00106
Gd4 -0.00103 0.00035 -0.00055
Ho1 0.00013 0.00127 0.00124
Ho2 0.00015 0.00096 0.00132
Ho3 -0.00032 -0.00050 -0.00064
Ho4 -0.01415 0.02321 -0.00883
Sc1 0.00042 0.00105 -0.00101
Sc2 -0.00007 -0.00090 -0.00112
Sc3 -0.03687 -0.01696 -0.01136
Sc4 0.00085 0.00039 -0.00199
Sn1 0.00030 -0.00109 -0.00171
Sn2 0.00002 0.00047 0.00108
Sn3 -0.00014 0.00021 -0.00142
Sn4 -0.00209 0.00090 0.00310

Br41 moved by -0.00184 0.01489 0.00001
Br1 -0.00154 -0.00012 0.00002
Br2 -0.00093 0.00056 0.00003
Br3 0.00210 0.00079 -0.00078
Br4 -0.00069 0.00918 -0.00149
Br5 0.00113 0.00037 -0.00033
Br6 0.00134 0.00027 -0.00008
Br7 0.00128 -0.00001 0.00043
Br8 0.00210 0.00846 -0.00013
Br9 0.00008 0.00051 -0.00045
Br10 -0.00143 0.00049 0.00127
Br11 -0.00162 0.00077 0.00083
Br12 -0.00142 0.00126 0.00088
Br13 -0.00081 0.00136 -0.00032
Br14 0.00178 -0.00032 -0.00127
Br15 0.00157 0.00261 0.00022
Br16 0.00137 -0.00064 0.00023
Br17 0.00102 0.00029 0.00020
Br18 0.00094 0.00037 0.00027
Br19 -0.00130 0.00293 -0.00097
Br20 -0.00093 0.00057 0.00155
Br21 -0.00110 0.00103 0.00038
Br22 -0.00133 0.00248 -0.00056
Br23 -0.00201 -0.00065 0.00161
Br24 -0.00065 0.00050 -0.00025
Br25 0.00357 0.00051 -0.00534
Br26 0.00267 0.00534 0.00195
Br27 0.00137 0.00040 -0.00037
Br28 0.00114 -0.00084 -0.00072
Br29 0.00142 -0.00004 0.00144
Br30 0.00001 0.00496 -0.00081
Br31 0.00031 0.00157 0.00732
Br32 -0.00091 0.00021 0.00026
Br33 -0.00031 0.00091 -0.00289
Br34 -0.00196 0.00006 0.00068
Br35 -0.00086 -0.00140 -0.00030
Br36 -0.00062 0.00299 0.00425
Br37 -0.00429 -0.00543 -0.00212
Br38 0.00062 -0.00114 0.00029
Br39 0.00153 -0.00148 0.00053
Br40 0.00089 -0.00172 0.00032
Br41 0.01369 -0.07928 0.01487
Br42 0.00158 0.00000 -0.00573
Br43 -0.00076 0.00040 0.00012
Br44 -0.00135 0.00026 0.00097
Gd1 -0.00001 -0.00001 -0.00116
Gd2 -0.00099 -0.00137 -0.00202
Gd3 -0.00010 -0.00278 0.00247
Gd4 0.00064 0.00112 -0.00504
Ho1 -0.00129 -0.00620 0.00144
Ho2 -0.00136 -0.00719 0.00132
Ho3 -0.00009 0.00055 -0.00046
Ho4 -0.01669 0.04287 -0.01308
Sc1 0.00045 -0.00111 -0.00224
Sc2 -0.00054 -0.00189 -0.00003
Sc3 0.00360 0.01080 0.00231
Sc4 -0.00054 0.00310 0.00139
Sn1 0.00017 -0.00151 -0.00176
Sn2 -0.00041 -0.00220 0.00109
Sn3 -0.00008 0.00062 -0.00191
Sn4 0.00056 0.00586 0.00168

Br41 moved by 0.00184 -0.01489 -0.00001
Br1 -0.00165 -0.00047 0.00059
Br2 -0.00133 -0.00035 -0.00044
Br3 0.00186 -0.00062 -0.00191
Br4 0.00213 -0.00977 0.00213
Br5 0.00100 0.00024 -0.00031
Br6 0.00113 -0.00057 -0.00051
Br7 0.00115 -0.00018 0.00109
Br8 -0.00483 -0.00721 -0.00069
Br9 -0.00060 0.00008 0.00140
Br10 -0.00140 0.00028 0.00058
Br11 -0.00127 -0.00102 0.00026
Br12 -0.00147 0.00070 0.00052
Br13 -0.00070 -0.00030 0.00006
Br14 0.00130 -0.00138 -0.00023
Br15 0.00034 -0.00256 0.00028
Br16 0.00125 -0.00137 0.00018
Br17 0.00085 -0.00071 0.00060
Br18 0.00072 -0.00086 0.00037
Br19 -0.00220 -0.00169 -0.00095
Br20 -0.00010 -0.00054 -0.00056
Br21 -0.00119 0.00055 0.00026
Br22 -0.00180 0.00076 -0.00015
Br23 -0.00174 -0.00026 0.00065
Br24 -0.00046 0.00046 0.00026
Br25 -0.00015 -0.00047 0.00270
Br26 -0.00074 -0.00554 -0.00182
Br27 0.00143 0.00048 -0.00029
Br28 0.00164 -0.00006 0.00019
Br29 0.00134 -0.00096 0.00088
Br30 -0.00306 -0.00356 -0.00118
Br31 0.00038 -0.00175 -0.00834
Br32 -0.00120 0.00020 0.00115
Br33 -0.00188 -0.00137 0.00408
Br34 -0.00199 0.00081 0.00177
Br35 -0.00074 0.00127 -0.00045
Br36 0.00391 -0.00516 -0.00679
Br37 0.00540 0.00452 0.00213
Br38 0.00070 -0.00040 0.00040
Br39 0.00141 -0.00022 -0.00028
Br40 0.00144 0.00032 0.00042
Br41 -0.01508 0.07645 -0.01513
Br42 -0.00215 -0.00033 0.00594
Br43 -0.00066 0.00087 0.00052
Br44 -0.00153 0.00084 -0.00193
Gd1 0.00008 0.00138 -0.00085
Gd2 0.00119 0.00059 0.00311
Gd3 0.00085 0.00040 -0.00208
Gd4 -0.00220 -0.00011 0.00150
Ho1 0.00256 0.00560 0.00216
Ho2 0.00203 0.00509 0.00196
Ho3 -0.00028 -0.00096 -0.00147
Ho4 0.01614 -0.03937 0.01561
Sc1 0.00027 0.00239 -0.00069
Sc2 0.00010 -0.00025 -0.00245
Sc3 -0.00229 -0.01114 0.00205
Sc4 0.00122 -0.00097 -0.00431
Sn1 0.00049 -0.00060 -0.00199
Sn2 0.00044 0.00216 0.00140
Sn3 -0.00011 -0.00028 -0.00169
Sn4 0.00003 -0.00308 0.00033

Br41 moved by -0.00210 -0.00109 0.01481
Br1 -0.00164 -0.00035 0.00080
Br2 -0.00112 0.00036 -0.00014
Br3 0.00210 0.00019 -0.00197
Br4 0.00109 -0.00316 0.00127
Br5 0.00104 0.00043 -0.00017
Br6 0.00121 -0.00006 -0.00015
Br7 0.00115 -0.00045 0.00114
Br8 -0.00195 0.00000 -0.00109
Br9 -0.00026 0.00020 0.00046
Br10 -0.00147 0.00053 0.00128
Br11 -0.00144 -0.00004 0.00049
Br12 -0.00146 0.00101 0.00110
Br13 -0.00073 0.00039 -0.00001
Br14 0.00152 -0.00120 -0.00124
Br15 0.00081 -0.00035 0.00011
Br16 0.00122 -0.00107 0.00031
Br17 0.00088 -0.00044 0.00078
Br18 0.00086 -0.00033 0.00044
Br19 -0.00188 0.00029 -0.00114
Br20 -0.00039 -0.00001 0.00016
Br21 -0.00117 0.00078 0.00049
Br22 -0.00158 0.00126 -0.00039
Br23 -0.00194 -0.00049 0.00189
Br24 -0.00059 0.00023 0.00017
Br25 -0.00166 -0.00258 0.00047
Br26 0.00054 0.00074 0.00087
Br27 0.00135 0.00039 -0.00013
Br28 0.00114 -0.00083 0.00042
Br29 0.00147 -0.00017 0.00145
Br30 -0.00205 0.00003 -0.00149
Br31 0.00223 0.00370 0.00613
Br32 -0.00121 0.00005 0.00128
Br33 -0.00175 -0.00356 0.00488
Br34 -0.00205 0.00057 0.00217
Br35 -0.00093 0.00007 -0.00023
Br36 0.00076 0.00134 -0.00141
Br37 0.00380 -0.00105 0.00029
Br38 0.00062 -0.00074 0.00052
Br39 0.00148 -0.00028 0.00081
Br40 0.00122 -0.00061 0.00065
Br41 -0.01745 0.01658 -0.03494
Br42 -0.00104 -0.00193 0.00445
Br43 -0.00065 0.00054 0.00139
Br44 -0.00083 0.00228 0.00130
Gd1 -0.00002 0.00065 -0.00164
Gd2 0.00004 -0.00158 0.00067
Gd3 0.00096 0.00059 -0.00042
Gd4 0.00005 -0.00010 -0.00388
Ho1 0.00121 0.00083 0.00286
Ho2 0.00054 -0.00045 0.00275
Ho3 -0.00020 -0.00008 -0.00240
Ho4 0.00758 -0.01513 0.01151
Sc1 0.00033 0.00048 -0.00174
Sc2 -0.00004 -0.00056 -0.00188
Sc3 0.00845 0.00226 0.01137
Sc4 0.00125 0.00077 -0.00398
Sn1 0.00042 -0.00086 -0.00260
Sn2 0.00012 0.00025 0.00124
Sn3 -0.00011 -0.00002 -0.00283
Sn4 0.00019 0.00072 -0.00248

Br41 moved by 0.00210 0.00109 -0.01481
Br1 -0.00156 -0.00024 -0.00019
Br2 -0.00114 -0.00015 -0.00027
Br3 0.00187 -0.00001 -0.00075
Br4 0.00038 0.00238 -0.00062
Br5 0.00109 0.00018 -0.00047
Br6 0.00126 -0.00023 -0.00044
Br7 0.00129 0.00026 0.00039
Br8 -0.00067 0.00149 0.00028
Br9 -0.00027 0.00039 0.00051
Br10 -0.00137 0.00024 0.00057
Br11 -0.00144 -0.00021 0.00059
Br12 -0.00143 0.00095 0.00031
Br13 -0.00077 0.00067 -0.00024
Br14 0.00156 -0.00051 -0.00027
Br15 0.00109 0.00040 0.00039
Br16 0.00139 -0.00094 0.00010
Br17 0.00099 0.00001 0.00003
Br18 0.00080 -0.00015 0.00020
Br19 -0.00162 0.00094 -0.00078
Br20 -0.00064 0.00003 0.00084
Br21 -0.00113 0.00081 0.00014
Br22 -0.00155 0.00197 -0.00032
Br23 -0.00181 -0.00042 0.00038
Br24 -0.00051 0.00074 -0.00015
Br25 0.00499 0.00254 -0.00310
Br26 0.00136 -0.00089 -0.00072
Br27 0.00145 0.00048 -0.00053
Br28 0.00163 -0.00010 -0.00093
Br29 0.00129 -0.00083 0.00087
Br30 -0.00104 0.00127 -0.00051
Br31 -0.00159 -0.00399 -0.00727
Br32 -0.00090 0.00034 0.00015
Br33 -0.00044 0.00298 -0.00360
Br34 -0.00190 0.00031 0.00030
Br35 -0.00067 -0.00019 -0.00052
Br36 0.00259 -0.00358 -0.00123
Br37 -0.00265 0.00021 -0.00026
Br38 0.00070 -0.00079 0.00017
Br39 0.00146 -0.00140 -0.00054
Br40 0.00111 -0.00079 0.00009
Br41 0.01439 -0.01673 0.03286
Br42 0.00045 0.00168 -0.00429
Br43 -0.00077 0.00073 -0.00070
Br44 -0.00205 -0.00112 -0.00222
Gd1 0.00010 0.00072 -0.00038
Gd2 0.00017 0.00076 0.00045
Gd3 -0.00021 -0.00292 0.00083
Gd4 -0.00162 0.00111 0.00033
Ho1 0.00010 -0.00137 0.00076
Ho2 0.00010 -0.00165 0.00054
Ho3 -0.00016 -0.00032 0.00044
Ho4 -0.00696 0.01595 -0.00749
Sc1 0.00040 0.00081 -0.00121
Sc2 -0.00040 -0.00158 -0.00063
Sc3 -0.00667 -0.00244 -0.00662
Sc4 -0.00056 0.00135 0.00103
Sn1 0.00024 -0.00123 -0.00116
Sn2 -0.00008 -0.00028 0.00127
Sn3 -0.00008 0.00033 -0.00079
Sn4 0.00041 0.00204 0.00439

Br42 moved by 0.01500 0.00003 -0.00003
Br1 -0.00166 0.00010 -0.00032
Br2 -0.00116 -0.00025 -0.00004
Br3 0.00181 -0.00019 -0.00176
Br4 0.00218 -0.00545 -0.00178
Br5 0.00110 0.00054 -0.00053
Br6 0.00125 -0.00027 -0.00081
Br7 0.00125 0.00192 0.00008
Br8 -0.00127 0.00106 -0.00035
Br9 -0.00079 0.00122 0.00224
Br10 -0.00133 0.00050 0.00023
Br11 -0.00135 -0.00047 0.00032
Br12 -0.00144 0.00099 0.00060
Br13 -0.00054 0.00086 0.00005
Br14 0.00153 -0.00084 -0.00088
Br15 0.00092 -0.00038 0.00042
Br16 0.00130 -0.00104 0.00011
Br17 0.00096 -0.00028 -0.00017
Br18 0.00088 0.00012 0.00038
Br19 -0.00183 0.00016 -0.00089
Br20 -0.00082 0.00015 0.00132
Br21 -0.00112 0.00073 -0.00026
Br22 -0.00156 0.00157 -0.00045
Br23 -0.00212 -0.00074 0.00075
Br24 0.00759 0.00440 -0.00275
Br25 0.00167 0.00033 -0.00190
Br26 0.00116 0.00023 0.00029
Br27 0.00150 0.00013 -0.00055
Br28 0.00147 -0.00035 -0.00093
Br29 0.00130 -0.00096 0.00123
Br30 -0.00240 0.00013 0.00002
Br31 -0.00013 0.00089 0.00125
Br32 -0.00104 0.00008 0.00021
Br33 -0.00105 -0.00002 0.00036
Br34 -0.00076 -0.00066 -0.00351
Br35 0.00159 -0.00691 -0.00330
Br36 0.00301 -0.00243 -0.00686
Br37 0.00617 0.00180 -0.00091
Br38 0.00077 -0.00065 0.00005
Br39 0.00139 -0.00063 -0.00122
Br40 0.00027 -0.00055 0.00262
Br41 -0.00122 0.00193 -0.00141
Br42 -0.03412 0.00606 0.04093
Br43 -0.00079 0.00084 -0.00100
Br44 -0.00132 0.00072 -0.00079
Gd1 -0.00001 0.00033 -0.00007
Gd2 0.00084 0.00024 0.00261
Gd3 0.00033 -0.00146 0.00113
Gd4 0.00099 0.00269 -0.00269
Ho1 0.00222 0.00192 0.00104
Ho2 0.00037 -0.00089 0.00100
Ho3 0.00052 0.00043 0.00096
Ho4 0.00655 -0.00125 -0.01355
Sc1 0.00040 0.00076 -0.00210
Sc2 -0.00001 -0.00395 -0.00218
Sc3 0.00075 -0.00266 0.00158
Sc4 0.00490 -0.00031 -0.01173
Sn1 0.00040 -0.00055 -0.00106
Sn2 0.00007 0.00049 0.00208
Sn3 0.00002 -0.00072 0.00009
Sn4 0.00038 0.00050 0.00283

Br42 moved by -0.01500 -0.00003 0.00003
Br1 -0.00154 -0.00070 0.00093
Br2 -0.00111 0.00046 -0.00037
Br3 0.00216 0.00036 -0.00095
Br4 -0.00074 0.00477 0.00247
Br5 0.00103 0.00007 -0.00012
Br6 0.00121 -0.00002 0.00022
Br7 0.00117 -0.00213 0.00147
Br8 -0.00136 0.00040 -0.00046
Br9 0.00025 -0.00063 -0.00127
Br10 -0.00151 0.00027 0.00162
Br11 -0.00153 0.00022 0.00076
Br12 -0.00145 0.00097 0.00080
Br13 -0.00097 0.00019 -0.00030
Br14 0.00155 -0.00086 -0.00062
Br15 0.00099 0.00043 0.00008
Br16 0.00131 -0.00097 0.00029
Br17 0.00091 -0.00015 0.00097
Br18 0.00078 -0.00060 0.00026
Br19 -0.00167 0.00107 -0.00103
Br20 -0.00021 -0.00013 -0.00032
Br21 -0.00118 0.00085 0.00089
Br22 -0.00157 0.00166 -0.00025
Br23 -0.00163 -0.00017 0.00151
Br24 -0.00862 -0.00331 0.00260
Br25 0.00172 -0.00034 -0.00072
Br26 0.00069 -0.00041 -0.00014
Br27 0.00130 0.00075 -0.00011
Br28 0.00131 -0.00055 0.00041
Br29 0.00145 -0.00005 0.00109
Br30 -0.00069 0.00117 -0.00204
Br31 0.00084 -0.00109 -0.00226
Br32 -0.00106 0.00032 0.00121
Br33 -0.00113 -0.00042 0.00077
Br34 -0.00318 0.00153 0.00596
Br35 -0.00317 0.00670 0.00250
Br36 0.00033 0.00017 0.00425
Br37 -0.00504 -0.00274 0.00103
Br38 0.00055 -0.00089 0.00064
Br39 0.00155 -0.00106 0.00147
Br40 0.00206 -0.00083 -0.00186
Br41 -0.00185 -0.00193 -0.00024
Br42 0.03345 -0.00638 -0.04075
Br43 -0.00063 0.00043 0.00166
Br44 -0.00157 0.00039 -0.00018
Gd1 0.00008 0.00103 -0.00193
Gd2 -0.00063 -0.00105 -0.00150
Gd3 0.00041 -0.00089 -0.00074
Gd4 -0.00255 -0.00169 -0.00083
Ho1 -0.00094 -0.00246 0.00257
Ho2 0.00027 -0.00118 0.00227
Ho3 -0.00088 -0.00084 -0.00290
Ho4 -0.00585 0.00187 0.01789
Sc1 0.00033 0.00054 -0.00083
Sc2 -0.00041 0.00179 -0.00032
Sc3 0.00091 0.00246 0.00294
Sc4 -0.00423 0.00238 0.00839
Sn1 0.00026 -0.00155 -0.00269
Sn2 -0.00004 -0.00052 0.00041
Sn3 -0.00021 0.00104 -0.00369
Sn4 0.00023 0.00225 -0.00089

Br42 moved by -0.00184 0.01489 0.00001
Br1 -0.00147 -0.00027 0.00009
Br2 -0.00104 0.00068 -0.00025
Br3 0.00201 0.00026 -0.00084
Br4 -0.00181 0.00373 0.00331
Br5 0.00112 0.00023 -0.00037
Br6 0.00125 -0.00006 -0.00010
Br7 0.00199 0.00072 -0.00257
Br8 -0.00128 0.00097 -0.00052
Br9 0.00082 0.00262 -0.00041
Br10 -0.00146 0.00034 0.00112
Br11 -0.00149 0.00016 0.00075
Br12 -0.00142 0.00113 0.00075
Br13 -0.00070 0.00079 -0.00024
Br14 0.00157 -0.00071 -0.00069
Br15 0.00102 0.00058 0.00020
Br16 0.00134 -0.00079 0.00023
Br17 0.00094 -0.00008 0.00068
Br18 0.00088 0.00001 0.00020
Br19 -0.00167 0.00121 -0.00094
Br20 -0.00041 0.00015 0.00027
Br21 -0.00114 0.00094 0.00059
Br22 -0.00154 0.00182 -0.00032
Br23 -0.00182 -0.00026 0.00166
Br24 -0.00100 -0.00024 -0.00117
Br25 0.00179 0.00001 -0.00150
Br26 0.00096 0.00012 -0.00005
Br27 0.00135 0.00074 -0.00008
Br28 0.00135 -0.00051 -0.00004
Br29 0.00146 0.00015 0.00117
Br30 -0.00096 0.00192 0.00171
Br31 0.00125 0.00174 -0.00128
Br32 -0.00103 0.00028 0.00092
Br33 -0.00105 -0.00031 0.00054
Br34 -0.00226 0.00099 0.00271
Br35 -0.00478 0.00574 0.00360
Br36 0.00135 -0.00054 0.00037
Br37 -0.00055 -0.00092 -0.00098
Br38 0.00057 -0.00112 0.00050
Br39 0.00146 -0.00104 0.00049
Br40 0.00233 0.00116 0.00454
Br41 -0.00105 -0.00001 -0.00245
Br42 0.01002 -0.02095 -0.01970
Br43 -0.00072 0.00043 0.00072
Br44 -0.00153 0.00024 -0.00035
Gd1 0.00003 0.00043 -0.00115
Gd2 -0.00001 -0.00034 -0.00053
Gd3 0.00036 -0.00141 0.00001
Gd4 -0.00153 -0.00137 -0.00197
Ho1 -0.00004 -0.00205 0.00143
Ho2 0.00019 -0.00214 0.00188
Ho3 -0.00027 -0.00011 -0.00213
Ho4 -0.00185 0.00146 0.00752
Sc1 0.00023 -0.00046 -0.00121
Sc2 -0.00078 -0.00076 -0.00031
Sc3 0.00032 0.00014 0.00329
Sc4 -0.00173 0.00381 0.00383
Sn1 0.00023 -0.00168 -0.00233
Sn2 -0.00007 -0.00060 0.00080
Sn3 -0.00006 0.00093 -0.00205
Sn4 0.00035 0.00209 0.00063

Br42 moved by 0.00184 -0.01489 -0.00001
Br1 -0.00172 -0.00033 0.00052
Br2 -0.00122 -0.00047 -0.00017
Br3 0.00196 -0.00009 -0.00187
Br4 0.00319 -0.00438 -0.00257
Br5 0.00101 0.00039 -0.00028
Br6 0.00121 -0.00023 -0.00049
Br7 0.00045 -0.00090 0.00404
Br8 -0.00134 0.00049 -0.00028
Br9 -0.00131 -0.00191 0.00137
Br10 -0.00138 0.00043 0.00073
Br11 -0.00139 -0.00041 0.00033
Br12 -0.00147 0.00083 0.00065
Br13 -0.00080 0.00026 -0.00001
Br14 0.00151 -0.00099 -0.00082
Br15 0.00089 -0.00053 0.00030
Br16 0.00128 -0.00122 0.00017
Br17 0.00093 -0.00035 0.00013
Br18 0.00077 -0.00050 0.00043
Br19 -0.00183 0.00002 -0.00098
Br20 -0.00062 -0.00013 0.00073
Br21 -0.00115 0.00065 0.00005
Br22 -0.00159 0.00142 -0.00039
Br23 -0.00193 -0.00065 0.00060
Br24 -0.00014 0.00119 0.00119
Br25 0.00159 -0.00002 -0.00112
Br26 0.00089 -0.00029 0.00020
Br27 0.00145 0.00013 -0.00058
Br28 0.00143 -0.00040 -0.00048
Br29 0.00130 -0.00116 0.00115
Br30 -0.00212 -0.00061 -0.00367
Br31 -0.00057 -0.00202 0.00028
Br32 -0.00108 0.00012 0.00050
Br33 -0.00114 -0.00013 0.00059
Br34 -0.00169 -0.00011 -0.00023
Br35 0.00331 -0.00599 -0.00447
Br36 0.00200 -0.00172 -0.00302
Br37 0.00170 0.00008 0.00098
Br38 0.00075 -0.00042 0.00019
Br39 0.00148 -0.00065 -0.00023
Br40 -0.00001 -0.00255 -0.00384
Br41 -0.00204 -0.00001 0.00084
Br42 -0.01069 0.02064 0.02007
Br43 -0.00070 0.00084 -0.00006
Br44 -0.00136 0.00087 -0.00062
Gd1 0.00005 0.00095 -0.00086
Gd2 0.00023 -0.00046 0.00164
Gd3 0.00038 -0.00095 0.00038
Gd4 -0.00003 0.00237 -0.00156
Ho1 0.00133 0.00151 0.00218
Ho2 0.00045 0.00006 0.00139
Ho3 -0.00010 -0.00030 0.00018
Ho4 0.00268 -0.00099 -0.00394
Sc1 0.00049 0.00176 -0.00173
Sc2 0.00034 -0.00136 -0.00219
Sc3 0.00135 -0.00036 0.00122
Sc4 0.00232 -0.00158 -0.00658
Sn1 0.00043 -0.00042 -0.00142
Sn2 0.00011 0.00057 0.00169
Sn3 -0.00013 -0.00061 -0.00155
Sn4 0.00026 0.00066 0.00130

Br42 moved by -0.00210 -0.00109 0.01481
Br1 -0.00172 -0.00110 0.00160
Br2 -0.00117 0.00109 -0.00065
Br3 0.00208 0.00098 -0.00047
Br4 -0.00138 0.00680 0.00140
Br5 0.00086 -0.00036 0.00030
Br6 0.00116 0.00018 0.00105
Br7 -0.00096 -0.00839 0.00721
Br8 -0.00138 -0.00023 -0.00058
Br9 0.00147 -0.00046 -0.00417
Br10 -0.00169 0.00004 0.00278
Br11 -0.00162 0.00098 0.00138
Br12 -0.00144 0.00095 0.00093
Br13 -0.00134 -0.00027 -0.00058
Br14 0.00158 -0.00089 -0.00041
Br15 0.00092 0.00106 -0.00020
Br16 0.00130 -0.00089 0.00045
Br17 0.00084 -0.00001 0.00191
Br18 0.00071 -0.00116 0.00011
Br19 -0.00154 0.00167 -0.00117
Br20 0.00028 -0.00033 -0.00161
Br21 -0.00124 0.00099 0.00184
Br22 -0.00159 0.00174 -0.00009
Br23 -0.00170 0.00052 0.00192
Br24 -0.00640 -0.00537 0.00225
Br25 0.00156 -0.00074 0.00009
Br26 0.00029 -0.00093 -0.00048
Br27 0.00122 0.00158 0.00063
Br28 0.00115 -0.00073 0.00155
Br29 0.00159 0.00056 0.00095
Br30 0.00079 0.00741 0.00449
Br31 0.00202 -0.00120 -0.00520
Br32 -0.00110 0.00053 0.00202
Br33 -0.00128 -0.00076 0.00116
Br34 -0.00357 0.00286 0.01209
Br35 -0.00384 0.00856 0.00102
Br36 -0.00026 0.00175 0.01150
Br37 -0.00255 -0.00566 0.00172
Br38 0.00029 -0.00125 0.00123
Br39 0.00161 -0.00137 0.00359
Br40 0.00474 0.00796 0.00809
Br41 -0.00342 -0.00636 0.00310
Br42 0.04430 -0.01433 -0.11068
Br43 -0.00057 0.00013 0.00374
Br44 -0.00185 0.00005 0.00038
Gd1 0.00027 0.00159 -0.00337
Gd2 -0.00117 -0.00198 -0.00521
Gd3 0.00055 -0.00042 -0.00229
Gd4 -0.00274 -0.00598 0.00188
Ho1 -0.00106 -0.00655 0.00481
Ho2 0.00022 -0.00119 0.00325
Ho3 -0.00125 -0.00178 -0.00664
Ho4 -0.01688 0.00308 0.03834
Sc1 0.00027 0.00049 0.00016
Sc2 0.00114 0.00587 0.00220
Sc3 0.00226 0.00663 0.00492
Sc4 -0.00933 0.00293 0.02160
Sn1 0.00027 -0.00257 -0.00398
Sn2 -0.00001 -0.00145 -0.00091
Sn3 -0.00008 0.00227 -0.00692
Sn4 0.00035 0.00345 -0.00401

Br42 moved by 0.00210 0.00109 -0.01481
Br1 -0.00148 0.00050 -0.00098
Br2 -0.00110 -0.00087 0.00024
Br3 0.00189 -0.00080 -0.00226
Br4 0.00283 -0.00752 -0.00080
Br5 0.00127 0.00098 -0.00094
Br6 0.00130 -0.00047 -0.00164
Br7 0.00343 0.00838 -0.00586
Br8 -0.00125 0.00170 -0.00024
Br9 -0.00202 0.00101 0.00515
Br10 -0.00114 0.00073 -0.00092
Br11 -0.00126 -0.00122 -0.00030
Br12 -0.00145 0.00101 0.00048
Br13 -0.00017 0.00132 0.00033
Br14 0.00150 -0.00082 -0.00110
Br15 0.00099 -0.00102 0.00070
Br16 0.00132 -0.00113 -0.00004
Br17 0.00103 -0.00042 -0.00110
Br18 0.00095 0.00067 0.00054
Br19 -0.00197 -0.00045 -0.00075
Br20 -0.00132 0.00035 0.00261
Br21 -0.00106 0.00060 -0.00121
Br22 -0.00153 0.00149 -0.00062
Br23 -0.00205 -0.00143 0.00036
Br24 0.00541 0.00639 -0.00220
Br25 0.00182 0.00073 -0.00273
Br26 0.00157 0.00076 0.00062
Br27 0.00159 -0.00071 -0.00129
Br28 0.00163 -0.00018 -0.00207
Br29 0.00117 -0.00157 0.00138
Br30 -0.00383 -0.00601 -0.00640
Br31 -0.00130 0.00104 0.00419
Br32 -0.00101 -0.00013 -0.00061
Br33 -0.00091 0.00031 -0.00003
Br34 -0.00037 -0.00202 -0.00979
Br35 0.00226 -0.00874 -0.00172
Br36 0.00359 -0.00397 -0.01397
Br37 0.00362 0.00480 -0.00175
Br38 0.00103 -0.00029 -0.00054
Br39 0.00133 -0.00032 -0.00334
Br40 -0.00251 -0.00951 -0.00749
Br41 0.00031 0.00626 -0.00466
Br42 -0.04461 0.01400 0.11055
Br43 -0.00085 0.00114 -0.00310
Br44 -0.00105 0.00106 -0.00135
Gd1 -0.00020 -0.00022 0.00135
Gd2 0.00136 0.00114 0.00631
Gd3 0.00019 -0.00193 0.00269
Gd4 0.00118 0.00699 -0.00547
Ho1 0.00235 0.00601 -0.00113
Ho2 0.00042 -0.00089 0.00004
Ho3 0.00090 0.00140 0.00471
Ho4 0.01582 -0.00202 -0.03106
Sc1 0.00046 0.00081 -0.00312
Sc2 -0.00158 -0.00799 -0.00478
Sc3 -0.00057 -0.00686 -0.00033
Sc4 0.01146 -0.00131 -0.02747
Sn1 0.00039 0.00049 0.00023
Sn2 0.00005 0.00142 0.00341
Sn3 -0.00011 -0.00198 0.00332
Sn4 0.00027 -0.00067 0.00595

Br43 moved by 0.01500 0.00003 -0.00003
Br1 -0.00166 -0.00049 0.00023
Br2 -0.00111 0.00021 -0.00026
Br3 0.00196 0.00016 -0.00145
Br4 0.00070 -0.00039 0.00034
Br5 0.00102 0.00035 -0.00019
Br6 0.00115 0.00005 -0.00021
Br7 0.00120 -0.00002 0.00077
Br8 -0.00140 0.00076 -0.00051
Br9 -0.00024 0.00030 0.00041
Br10 -0.00172 0.00116 0.00140
Br11 -0.00137 0.00020 0.00056
Br12 -0.00142 0.00105 0.00074
Br13 -0.00075 0.00059 -0.00015
Br14 0.00158 -0.00079 -0.00074
Br15 0.00094 0.00008 0.00022
Br16 0.00129 -0.00075 0.00021
Br17 0.00081 0.00011 0.00060
Br18 0.00085 -0.00019 0.00031
Br19 -0.00175 0.00066 -0.00098
Br20 -0.00048 0.00001 0.00040
Br21 -0.00113 0.00102 0.00041
Br22 -0.00161 0.00171 -0.00028
Br23 -0.00201 0.00029 0.00015
Br24 -0.00052 0.00053 0.00000
Br25 0.00190 0.00037 -0.00076
Br26 0.00093 -0.00002 0.00011
Br27 0.00602 0.00072 0.00084
Br28 0.01501 0.00234 0.00369
Br29 0.00137 -0.00040 0.00111
Br30 -0.00164 0.00076 -0.00117
Br31 0.00041 -0.00012 -0.00064
Br32 -0.00107 0.00215 0.00133
Br33 -0.00206 -0.00133 -0.00101
Br34 -0.00330 0.00021 0.00220
Br35 -0.00086 -0.00031 -0.00032
Br36 0.00162 -0.00179 -0.00099
Br37 0.00055 -0.00050 0.00002
Br38 0.00563 -0.00296 -0.00087
Br39 0.00232 -0.00332 0.00128
Br40 0.00099 -0.00087 0.00023
Br41 -0.00159 -0.00007 -0.00077
Br42 -0.00038 -0.00018 0.00025
Br43 -0.06736 -0.00542 0.00292
Br44 -0.00148 0.00307 -0.00412
Gd1 0.00025 0.00009 -0.00148
Gd2 0.00107 -0.00166 0.00077
Gd3 0.00185 -0.00165 -0.00060
Gd4 -0.00092 0.00065 -0.00107
Ho1 0.00069 -0.00043 0.00193
Ho2 0.00036 -0.00109 0.00175
Ho3 0.02348 0.01366 -0.01807
Ho4 0.00057 0.00042 0.00186
Sc1 0.00033 0.00043 -0.00139
Sc2 -0.00027 -0.00117 -0.00116
Sc3 0.00100 -0.00018 0.00207
Sc4 0.00074 0.00106 -0.00195
Sn1 0.00039 -0.00187 -0.00201
Sn2 0.00008 -0.00043 0.00111
Sn3 0.00595 -0.00606 -0.00669
Sn4 0.01310 -0.00072 0.01963

Br43 moved by -0.01500 -0.00003 0.00003
Br1 -0.00155 -0.00011 0.00037
Br2 -0.00116 0.00000 -0.00015
Br3 0.00200 0.00001 -0.00126
Br4 0.00076 -0.00035 0.00032
Br5 0.00112 0.00020 -0.00046
Br6 0.00131 -0.00034 -0.00038
Br7 0.00123 -0.00017 0.00075
Br8 -0.00122 0.00071 -0.00029
Br9 -0.00029 0.00029 0.00056
Br10 -0.00111 -0.00037 0.00045
Br11 -0.00152 -0.00046 0.00052
Br12 -0.00147 0.00090 0.00066
Br13 -0.00076 0.00046 -0.00011
Br14 0.00150 -0.00091 -0.00077
Br15 0.00096 -0.00003 0.00028
Br16 0.00133 -0.00126 0.00019
Br17 0.00106 -0.00054 0.00020
Br18 0.00081 -0.00030 0.00033
Br19 -0.00175 0.00057 -0.00094
Br20 -0.00055 0.00001 0.00060
Br21 -0.00116 0.00055 0.00022
Br22 -0.00151 0.00152 -0.00043
Br23 -0.00173 -0.00122 0.00213
Br24 -0.00058 0.00045 0.00001
Br25 0.00149 -0.00036 -0.00184
Br26 0.00093 -0.00014 0.00005
Br27 -0.00319 0.00013 -0.00149
Br28 -0.01236 -0.00346 -0.00444
Br29 0.00139 -0.00062 0.00121
Br30 -0.00144 0.00055 -0.00083
Br31 0.00030 -0.00008 -0.00036
Br32 -0.00102 -0.00175 0.00008
Br33 -0.00014 0.00092 0.00216
Br34 -0.00065 0.00068 0.00021
Br35 -0.00074 0.00019 -0.00043
Br36 0.00173 -0.00049 -0.00162
Br37 0.00058 -0.00035 -0.00001
Br38 -0.00429 0.00150 0.00168
Br39 0.00059 0.00166 -0.00106
Br40 0.00134 -0.00052 0.00052
Br41 -0.00149 0.00005 -0.00086
Br42 -0.00022 -0.00014 0.00001
Br43 0.06677 0.00749 -0.00277
Br44 -0.00141 -0.00192 0.00311
Gd1 -0.00015 0.00129 -0.00054
Gd2 -0.00084 0.00086 0.00035
Gd3 -0.00113 -0.00069 0.00102
Gd4 -0.00065 0.00037 -0.00247
Ho1 0.00061 -0.00012 0.00168
Ho2 0.00028 -0.00098 0.00152
Ho3 -0.02473 -0.01491 0.01708
Ho4 0.00014 0.00015 0.00194
Sc1 0.00040 0.00088 -0.00154
Sc2 -0.00017 -0.00097 -0.00133
Sc3 0.00069 -0.00003 0.00243
Sc4 -0.00005 0.00104 -0.00101
Sn1 0.00027 -0.00020 -0.00173
Sn2 -0.00004 0.00041 0.00139
Sn3 -0.00611 0.00647 0.00315
Sn4 -0.01242 0.00350 -0.01806

Br43 moved by -0.00184 0.01489 0.00001
Br1 -0.00096 0.00061 0.00189
Br2 -0.00102 0.00058 -0.00027
Br3 0.00200 0.00037 -0.00153
Br4 0.00075 -0.00036 0.00027
Br5 -0.00072 0.00909 -0.00021
Br6 0.00153 0.00040 -0.00062
Br7 0.00143 -0.00082 0.00137
Br8 -0.00113 0.00073 -0.00017
Br9 -0.00038 0.00037 0.00087
Br10 -0.00168 0.00054 0.00105
Br11 -0.00152 0.00066 0.00053
Br12 -0.00149 0.00171 0.00094
Br13 -0.00064 0.00098 0.00002
Br14 0.00164 -0.00058 -0.00033
Br15 0.00101 0.00027 0.00028
Br16 0.00211 0.00091 0.00011
Br17 0.00129 0.00045 0.00075
Br18 0.00102 0.00013 0.00049
Br19 -0.00169 0.00086 -0.00093
Br20 -0.00059 0.00016 0.00071
Br21 -0.00096 0.00187 0.00011
Br22 -0.00135 0.00250 -0.00015
Br23 -0.00195 0.00029 -0.00031
Br24 -0.00066 -0.00019 -0.00001
Br25 0.00129 -0.00094 -0.00150
Br26 0.00092 -0.00013 0.00004
Br27 0.00248 0.00447 -0.00122
Br28 0.00274 -0.00007 0.00320
Br29 0.00135 0.00011 0.00098
Br30 -0.00158 0.00071 -0.00113
Br31 0.00051 -0.00018 -0.00092
Br32 0.00324 0.00862 0.00130
Br33 0.00007 0.00133 0.00542
Br34 -0.00170 -0.00122 -0.00179
Br35 -0.00082 -0.00026 -0.00054
Br36 0.00170 -0.00078 -0.00205
Br37 0.00051 -0.00067 -0.00003
Br38 0.00005 -0.00449 0.00112
Br39 -0.00120 0.00426 -0.00267
Br40 0.00108 -0.00098 0.00011
Br41 -0.00163 -0.00025 -0.00095
Br42 -0.00009 -0.00034 -0.00037
Br43 0.00151 -0.04333 0.00590
Br44 -0.00099 0.00134 -0.00273
Gd1 -0.00197 -0.00247 -0.00037
Gd2 -0.00087 -0.00137 0.00161
Gd3 -0.00053 -0.00209 -0.00245
Gd4 -0.00118 0.00026 -0.00020
Ho1 0.00064 -0.00067 0.00173
Ho2 0.00028 -0.00146 0.00118
Ho3 0.00305 0.00776 -0.00588
Ho4 0.00021 0.00073 0.00274
Sc1 0.00026 -0.00067 -0.00174
Sc2 -0.00008 -0.00108 -0.00302
Sc3 0.00074 0.00042 0.00250
Sc4 -0.00023 0.00295 -0.00007
Sn1 -0.00155 -0.00515 -0.00128
Sn2 -0.00042 -0.00200 0.00122
Sn3 -0.00144 0.00712 0.00383
Sn4 -0.00240 0.00900 -0.00686

Br43 moved by 0.00184 -0.01489 -0.00001
Br1 -0.00223 -0.00119 -0.00126
Br2 -0.00124 -0.00036 -0.00015
Br3 0.00196 -0.00020 -0.00118
Br4 0.00071 -0.00039 0.00039
Br5 0.00282 -0.00834 -0.00044
Br6 0.00094 -0.00070 0.00002
Br7 0.00101 0.00062 0.00017
Br8 -0.00149 0.00074 -0.00063
Br9 -0.00016 0.00022 0.00011
Br10 -0.00116 0.00026 0.00080
Br11 -0.00137 -0.00092 0.00055
Br12 -0.00140 0.00025 0.00046
Br13 -0.00086 0.00008 -0.00028
Br14 0.00144 -0.00112 -0.00117
Br15 0.00090 -0.00022 0.00022
Br16 0.00051 -0.00292 0.00029
Br17 0.00057 -0.00087 0.00004
Br18 0.00064 -0.00061 0.00015
Br19 -0.00181 0.00037 -0.00099
Br20 -0.00045 -0.00014 0.00030
Br21 -0.00134 -0.00028 0.00051
Br22 -0.00177 0.00074 -0.00056
Br23 -0.00180 -0.00119 0.00257
Br24 -0.00045 0.00116 0.00003
Br25 0.00210 0.00096 -0.00108
Br26 0.00094 -0.00004 0.00012
Br27 0.00038 -0.00364 0.00059
Br28 0.00009 -0.00077 -0.00371
Br29 0.00141 -0.00111 0.00134
Br30 -0.00151 0.00060 -0.00086
Br31 0.00019 -0.00002 -0.00008
Br32 -0.00547 -0.00848 0.00010
Br33 -0.00225 -0.00180 -0.00438
Br34 -0.00225 0.00210 0.00421
Br35 -0.00079 0.00014 -0.00021
Br36 0.00165 -0.00151 -0.00055
Br37 0.00062 -0.00018 0.00004
Br38 0.00125 0.00292 -0.00045
Br39 0.00401 -0.00578 0.00283
Br40 0.00125 -0.00042 0.00063
Br41 -0.00145 0.00023 -0.00068
Br42 -0.00051 0.00002 0.00064
Br43 -0.00235 0.04409 -0.00564
Br44 -0.00189 -0.00024 0.00171
Gd1 0.00202 0.00383 -0.00162
Gd2 0.00107 0.00061 -0.00047
Gd3 0.00127 -0.00032 0.00285
Gd4 -0.00038 0.00075 -0.00333
Ho1 0.00066 0.00012 0.00187
Ho2 0.00036 -0.00062 0.00208
Ho3 -0.00363 -0.00817 0.00415
Ho4 0.00051 -0.00014 0.00104
Sc1 0.00047 0.00196 -0.00121
Sc2 -0.00036 -0.00106 0.00049
Sc3 0.00094 -0.00064 0.00197
Sc4 0.00091 -0.00082 -0.00288
Sn1 0.00223 0.00304 -0.00247
Sn2 0.00045 0.00197 0.00129
Sn3 0.00104 -0.00629 -0.00700
Sn4 0.00302 -0.00626 0.00872

Br43 moved by -0.00210 -0.00109 0.01481
Br1 -0.00140 0.00024 0.00086
Br2 -0.00105 -0.00010 0.00014
Br3 0.00173 -0.00053 -0.00115
Br4 0.00072 -0.00101 0.00100
Br5 -0.00002 0.00583 -0.00035
Br6 0.00133 -0.00065 -0.00153
Br7 0.00139 0.00048 0.00142
Br8 -0.00110 0.00136 0.00016
Br9 -0.00088 0.00052 0.00212
Br10 -0.00093 -0.00002 -0.00100
Br11 -0.00144 -0.00099 0.00023
Br12 -0.00159 0.00107 0.00107
Br13 -0.00058 0.00071 0.00018
Br14 0.00150 -0.00028 -0.00067
Br15 0.00108 0.00006 0.00051
Br16 0.00139 -0.00107 0.00002
Br17 0.00108 0.00003 -0.00134
Br18 0.00092 -0.00005 0.00058
Br19 -0.00178 0.00067 -0.00079
Br20 -0.00105 0.00029 0.00193
Br21 -0.00111 0.00045 -0.00121
Br22 -0.00147 0.00213 -0.00073
Br23 -0.00191 -0.00166 0.00282
Br24 -0.00023 0.00105 0.00049
Br25 0.00311 0.00313 0.00226
Br26 0.00126 0.00059 0.00076
Br27 -0.00205 -0.00496 -0.00019
Br28 0.00082 0.00177 -0.00221
Br29 0.00139 -0.00079 0.00148
Br30 -0.00157 0.00002 -0.00036
Br31 -0.00057 0.00023 0.00202
Br32 -0.00144 -0.00165 -0.00220
Br33 -0.00007 0.00533 0.00481
Br34 -0.00442 0.00307 0.01949
Br35 -0.00078 -0.00078 0.00034
Br36 0.00125 -0.00492 0.00213
Br37 0.00074 -0.00063 0.00055
Br38 0.00023 0.00136 0.00164
Br39 0.00270 -0.00352 -0.00189
Br40 0.00110 -0.00105 0.00086
Br41 -0.00112 -0.00013 0.00027
Br42 -0.00161 0.00008 0.00340
Br43 0.01268 0.01100 -0.07424
Br44 -0.00287 -0.00392 0.00286
Gd1 -0.00136 0.00019 0.00087
Gd2 0.00043 0.00360 0.00324
Gd3 -0.00088 -0.00476 0.00368
Gd4 0.00008 0.00129 -0.00494
Ho1 0.00100 0.00049 0.00021
Ho2 0.00031 -0.00212 0.00020
Ho3 -0.01313 -0.00835 0.01887
Ho4 0.00143 0.00089 -0.00307
Sc1 0.00051 0.00060 -0.00299
Sc2 -0.00022 -0.00212 -0.00326
Sc3 0.00148 -0.00113 -0.00250
Sc4 0.00208 0.00030 -0.00640
Sn1 0.00012 0.00171 0.00027
Sn2 -0.00011 0.00045 0.00304
Sn3 -0.00230 -0.00207 0.00721
Sn4 0.00717 -0.00174 0.01902

Br43 moved by 0.00210 0.00109 -0.01481
Br1 -0.00181 -0.00084 -0.00028
Br2 -0.00122 0.00030 -0.00056
Br3 0.00223 0.00071 -0.00155
Br4 0.00074 0.00028 -0.00035
Br5 0.00216 -0.00527 -0.00029
Br6 0.00114 0.00036 0.00095
Br7 0.00104 -0.00066 0.00010
Br8 -0.00153 0.00009 -0.00096
Br9 0.00035 0.00007 -0.00117
Br10 -0.00191 0.00077 0.00286
Br11 -0.00144 0.00074 0.00086
Br12 -0.00130 0.00089 0.00032
Br13 -0.00092 0.00034 -0.00044
Br14 0.00158 -0.00143 -0.00083
Br15 0.00083 -0.00001 -0.00001
Br16 0.00122 -0.00095 0.00038
Br17 0.00079 -0.00046 0.00215
Br18 0.00074 -0.00043 0.00005
Br19 -0.00172 0.00055 -0.00113
Br20 0.00002 -0.00027 -0.00094
Br21 -0.00118 0.00113 0.00185
Br22 -0.00165 0.00110 0.00003
Br23 -0.00184 0.00076 -0.00057
Br24 -0.00088 -0.00007 -0.00048
Br25 0.00025 -0.00317 -0.00491
Br26 0.00059 -0.00077 -0.00062
Br27 0.00481 0.00578 -0.00046
Br28 0.00205 -0.00266 0.00175
Br29 0.00136 -0.00022 0.00083
Br30 -0.00152 0.00130 -0.00163
Br31 0.00129 -0.00044 -0.00304
Br32 -0.00064 0.00210 0.00362
Br33 -0.00213 -0.00589 -0.00382
Br34 0.00041 -0.00216 -0.01636
Br35 -0.00083 0.00065 -0.00110
Br36 0.00210 0.00270 -0.00479
Br37 0.00038 -0.00022 -0.00055
Br38 0.00107 -0.00285 -0.00096
Br39 0.00023 0.00180 0.00219
Br40 0.00123 -0.00035 -0.00013
Br41 -0.00198 0.00011 -0.00192
Br42 0.00101 -0.00040 -0.00314
Br43 -0.01229 -0.00957 0.07542
Br44 0.00002 0.00515 -0.00398
Gd1 0.00145 0.00120 -0.00288
Gd2 -0.00021 -0.00442 -0.00218
Gd3 0.00163 0.00241 -0.00335
Gd4 -0.00165 -0.00026 0.00144
Ho1 0.00029 -0.00105 0.00340
Ho2 0.00033 0.00007 0.00308
Ho3 0.01176 0.00722 -0.02023
Ho4 -0.00073 -0.00032 0.00692
Sc1 0.00022 0.00071 0.00007
Sc2 -0.00023 -0.00002 0.00080
Sc3 0.00020 0.00093 0.00705
Sc4 -0.00138 0.00180 0.00347
Sn1 0.00053 -0.00381 -0.00402
Sn2 0.00015 -0.00047 -0.00056
Sn3 0.00198 0.00267 -0.01074
Sn4 -0.00727 0.00477 -0.01867

Br44 moved by 0.01500 0.00003 -0.00003
Br1 -0.00162 -0.00028 0.00037
Br2 -0.00113 0.00015 -0.00023
Br3 0.00188 -0.00029 -0.00033
Br4 0.00057 -0.00027 0.00034
Br5 0.00103 0.00026 -0.00038
Br6 0.00133 -0.00174 -0.00183
Br7 0.00120 -0.00014 0.00071
Br8 -0.00128 0.00059 -0.00040
Br9 -0.00020 0.00034 0.00022
Br10 -0.00223 0.00106 0.00139
Br11 -0.00218 0.00411 0.00099
Br12 -0.00142 0.00106 0.00066
Br13 -0.00074 0.00062 -0.00015
Br14 0.00152 -0.00053 -0.00053
Br15 0.00092 0.00027 0.00025
Br16 0.00124 -0.00079 0.00006
Br17 0.00090 0.00059 0.00056
Br18 0.00084 -0.00016 0.00028
Br19 -0.00174 0.00085 -0.00096
Br20 -0.00052 0.00004 0.00048
Br21 -0.00120 0.00100 0.00042
Br22 -0.00169 0.00198 -0.00032
Br23 -0.00188 -0.00039 0.00090
Br24 -0.00058 0.00044 -0.00004
Br25 0.00323 0.00078 0.00074
Br26 0.00089 -0.00001 0.00025
Br27 0.00144 0.00091 -0.00083
Br28 0.00646 0.00408 -0.00422
Br29 0.00135 -0.00043 0.00108
Br30 -0.00221 0.00144 -0.00164
Br31 0.00039 -0.00017 -0.00063
Br32 -0.00102 0.00026 0.00064
Br33 -0.00318 0.00081 0.00107
Br34 -0.00198 0.00026 0.00097
Br35 -0.00082 -0.00013 -0.00042
Br36 0.00860 -0.00160 0.00077
Br37 0.00046 -0.00063 0.00013
Br38 0.00054 -0.00118 0.00010
Br39 0.00581 -0.00080 0.00082
Br40 0.00112 -0.00078 0.00028
Br41 -0.00181 0.00005 -0.00023
Br42 -0.00017 -0.00023 -0.00027
Br43 -0.00072 0.00109 -0.00112
Br44 -0.07348 0.01115 0.00529
Gd1 0.00054 -0.00021 -0.00083
Gd2 0.02214 -0.02918 -0.00247
Gd3 0.00094 -0.00292 -0.00081
Gd4 -0.00082 0.00058 -0.00141
Ho1 0.00120 -0.00154 0.00175
Ho2 0.00041 -0.00132 0.00144
Ho3 0.00061 -0.00006 0.00073
Ho4 0.00172 0.00040 0.00241
Sc1 0.00035 0.00045 -0.00135
Sc2 -0.00025 -0.00111 -0.00107
Sc3 0.00178 0.00057 0.00158
Sc4 0.00027 0.00126 -0.00102
Sn1 0.00037 -0.00167 -0.00177
Sn2 0.00111 -0.00156 0.00045
Sn3 0.00063 0.00096 -0.00202
Sn4 0.03105 0.01171 -0.00084

Br44 moved by -0.01500 -0.00003 0.00003
Br1 -0.00157 -0.00031 0.00024
Br2 -0.00114 0.00006 -0.00018
Br3 0.00208 0.00045 -0.00236
Br4 0.00089 -0.00047 0.00031
Br5 0.00110 0.00036 -0.00027
Br6 0.00112 0.00142 0.00122
Br7 0.00124 -0.00005 0.00081
Br8 -0.00134 0.00086 -0.00041
Br9 -0.00033 0.00024 0.00075
Br10 -0.00059 -0.00034 0.00040
Br11 -0.00073 -0.00435 0.00010
Br12 -0.00147 0.00090 0.00074
Br13 -0.00076 0.00043 -0.00010
Br14 0.00156 -0.00118 -0.00098
Br15 0.00099 -0.00023 0.00025
Br16 0.00137 -0.00123 0.00034
Br17 0.00097 -0.00102 0.00025
Br18 0.00082 -0.00033 0.00036
Br19 -0.00176 0.00037 -0.00096
Br20 -0.00051 -0.00002 0.00052
Br21 -0.00110 0.00058 0.00022
Br22 -0.00144 0.00125 -0.00038
Br23 -0.00187 -0.00052 0.00137
Br24 -0.00053 0.00053 0.00005
Br25 0.00017 -0.00082 -0.00339
Br26 0.00096 -0.00016 -0.00010
Br27 0.00136 -0.00004 0.00017
Br28 -0.00370 -0.00505 0.00376
Br29 0.00141 -0.00058 0.00124
Br30 -0.00087 -0.00016 -0.00031
Br31 0.00032 -0.00003 -0.00038
Br32 -0.00108 0.00013 0.00079
Br33 0.00103 -0.00125 0.00005
Br34 -0.00197 0.00062 0.00149
Br35 -0.00079 0.00002 -0.00033
Br36 -0.00529 -0.00056 -0.00355
Br37 0.00067 -0.00021 -0.00013
Br38 0.00079 -0.00035 0.00059
Br39 -0.00283 -0.00082 -0.00047
Br40 0.00121 -0.00062 0.00046
Br41 -0.00125 -0.00006 -0.00140
Br42 -0.00042 -0.00009 0.00052
Br43 -0.00067 0.00018 0.00177
Br44 0.07248 -0.00990 -0.00662
Gd1 -0.00047 0.00159 -0.00117
Gd2 -0.02214 0.02931 0.00371
Gd3 -0.00022 0.00060 0.00121
Gd4 -0.00075 0.00044 -0.00212
Ho1 0.00010 0.00100 0.00185
Ho2 0.00023 -0.00074 0.00184
Ho3 -0.00101 -0.00036 -0.00270
Ho4 -0.00105 0.00018 0.00141
Sc1 0.00037 0.00084 -0.00158
Sc2 -0.00019 -0.00103 -0.00143
Sc3 -0.00013 -0.00079 0.00296
Sc4 0.00042 0.00084 -0.00192
Sn1 0.00029 -0.00041 -0.00198
Sn2 -0.00106 0.00155 0.00204
Sn3 -0.00083 -0.00064 -0.00159
Sn4 -0.03211 -0.01005 0.00307

Br44 moved by -0.00184 0.01489 0.00001
Br1 -0.00176 -0.00057 0.00096
Br2 -0.00104 0.00048 -0.00017
Br3 0.00215 0.00208 -0.00485
Br4 0.00060 -0.00092 0.00016
Br5 0.00103 -0.00074 -0.00022
Br6 0.00123 0.00469 0.00468
Br7 0.00114 -0.00052 0.00075
Br8 -0.00123 0.00158 -0.00009
Br9 0.00001 0.00026 -0.00029
Br10 -0.00237 0.00349 0.00790
Br11 0.00093 0.00818 0.00072
Br12 -0.00132 0.00136 0.00110
Br13 -0.00074 0.00070 -0.00013
Br14 0.00174 0.00020 -0.00056
Br15 0.00110 0.00089 0.00004
Br16 0.00153 0.00037 0.00062
Br17 0.00115 0.00163 0.00054
Br18 0.00090 -0.00010 0.00039
Br19 -0.00172 0.00148 -0.00125
Br20 -0.00058 0.00022 0.00068
Br21 -0.00105 0.00165 0.00093
Br22 -0.00119 0.00392 -0.00042
Br23 -0.00189 -0.00009 0.00076
Br24 -0.00065 0.00006 -0.00002
Br25 0.00145 0.00265 0.00195
Br26 0.00119 0.00075 0.00040
Br27 0.00171 0.00176 -0.00083
Br28 0.00367 0.00603 -0.00526
Br29 0.00143 -0.00008 0.00116
Br30 -0.00219 0.00153 -0.00443
Br31 0.00008 0.00008 0.00039
Br32 -0.00111 0.00133 0.00013
Br33 0.00033 0.00090 0.00049
Br34 -0.00198 -0.00013 0.00043
Br35 -0.00078 -0.00022 -0.00038
Br36 -0.00191 -0.00291 -0.00438
Br37 0.00046 -0.00154 0.00009
Br38 0.00030 -0.00215 0.00016
Br39 -0.00106 -0.00503 0.00142
Br40 0.00109 -0.00085 0.00027
Br41 -0.00025 -0.00015 0.00098
Br42 -0.00015 -0.00045 -0.00033
Br43 0.00175 0.00167 -0.00360
Br44 0.01906 -0.06503 -0.00427
Gd1 0.00008 -0.00044 -0.00377
Gd2 -0.02267 0.03853 0.00187
Gd3 0.00023 -0.00695 -0.00044
Gd4 -0.00074 0.00012 -0.00194
Ho1 0.00026 -0.00101 0.00430
Ho2 0.00005 -0.00335 0.00142
Ho3 -0.00035 -0.00080 0.00279
Ho4 0.00040 0.00393 0.00302
Sc1 0.00037 -0.00011 -0.00182
Sc2 -0.00016 -0.00071 -0.00122
Sc3 0.00113 -0.00048 -0.00087
Sc4 0.00023 0.00192 -0.00083
Sn1 -0.00027 -0.00389 -0.00191
Sn2 -0.00055 -0.00591 0.00070
Sn3 0.00074 0.00424 -0.00224
Sn4 0.00015 0.00642 0.00430

Br44 moved by 0.00184 -0.01489 -0.00001
Br1 -0.00144 -0.00003 -0.00034
Br2 -0.00122 -0.00027 -0.00024
Br3 0.00182 -0.00188 0.00209
Br4 0.00086 0.00017 0.00049
Br5 0.00110 0.00134 -0.00043
Br6 0.00123 -0.00490 -0.00519
Br7 0.00130 0.00032 0.00077
Br8 -0.00139 -0.00012 -0.00071
Br9 -0.00054 0.00033 0.00125
Br10 -0.00048 -0.00270 -0.00596
Br11 -0.00375 -0.00823 0.00036
Br12 -0.00157 0.00060 0.00030
Br13 -0.00076 0.00035 -0.00013
Br14 0.00134 -0.00190 -0.00095
Br15 0.00081 -0.00084 0.00046
Br16 0.00109 -0.00237 -0.00021
Br17 0.00071 -0.00204 0.00027
Br18 0.00076 -0.00039 0.00024
Br19 -0.00179 -0.00025 -0.00068
Br20 -0.00045 -0.00020 0.00032
Br21 -0.00124 -0.00007 -0.00029
Br22 -0.00193 -0.00067 -0.00029
Br23 -0.00186 -0.00082 0.00150
Br24 -0.00046 0.00090 0.00003
Br25 0.00198 -0.00267 -0.00458
Br26 0.00067 -0.00091 -0.00024
Br27 0.00109 -0.00087 0.00016
Br28 -0.00082 -0.00693 0.00475
Br29 0.00133 -0.00092 0.00116
Br30 -0.00089 -0.00023 0.00239
Br31 0.00063 -0.00028 -0.00140
Br32 -0.00099 -0.00092 0.00128
Br33 -0.00260 -0.00139 0.00065
Br34 -0.00197 0.00101 0.00202
Br35 -0.00082 0.00010 -0.00038
Br36 0.00524 0.00061 0.00172
Br37 0.00067 0.00069 -0.00008
Br38 0.00102 0.00061 0.00052
Br39 0.00396 0.00331 -0.00116
Br40 0.00124 -0.00054 0.00046
Br41 -0.00284 0.00014 -0.00263
Br42 -0.00045 0.00012 0.00059
Br43 -0.00319 -0.00041 0.00429
Br44 -0.02004 0.06365 0.00285
Gd1 -0.00002 0.00183 0.00173
Gd2 0.02119 -0.03679 -0.00045
Gd3 0.00053 0.00454 0.00082
Gd4 -0.00083 0.00089 -0.00159
Ho1 0.00103 0.00048 -0.00066
Ho2 0.00059 0.00126 0.00186
Ho3 -0.00002 0.00038 -0.00470
Ho4 0.00029 -0.00333 0.00078
Sc1 0.00035 0.00140 -0.00112
Sc2 -0.00028 -0.00142 -0.00128
Sc3 0.00055 0.00026 0.00536
Sc4 0.00046 0.00020 -0.00211
Sn1 0.00092 0.00177 -0.00185
Sn2 0.00058 0.00582 0.00179
Sn3 -0.00093 -0.00390 -0.00135
Sn4 0.00022 -0.00389 -0.00231

Br44 moved by -0.00210 -0.00109 0.01481
Br1 -0.00170 -0.00032 0.00086
Br2 -0.00111 0.00011 -0.00013
Br3 0.00210 0.00035 -0.00249
Br4 0.00082 -0.00062 0.00043
Br5 0.00099 0.00058 -0.00024
Br6 0.00141 -0.00100 -0.00110
Br7 0.00125 -0.00011 0.00094
Br8 -0.00132 0.00088 -0.00046
Br9 -0.00053 0.00024 0.00129
Br10 -0.00255 0.00598 0.00651
Br11 -0.00126 -0.00198 0.00006
Br12 -0.00143 0.00104 0.00097
Br13 -0.00072 0.00049 -0.00001
Br14 0.00153 -0.00103 -0.00100
Br15 0.00100 -0.00034 0.00029
Br16 0.00117 -0.00075 0.00012
Br17 0.00094 -0.00054 0.00019
Br18 0.00084 -0.00027 0.00049
Br19 -0.00182 0.00033 -0.00100
Br20 -0.00060 0.00003 0.00074
Br21 -0.00108 0.00088 -0.00009
Br22 -0.00154 0.00137 -0.00043
Br23 -0.00190 -0.00057 0.00148
Br24 -0.00052 0.00047 0.00015
Br25 0.00095 -0.00016 -0.00253
Br26 0.00102 -0.00002 0.00000
Br27 0.00118 0.00011 -0.00027
Br28 0.00080 -0.00238 0.00092
Br29 0.00141 -0.00052 0.00127
Br30 -0.00071 -0.00267 0.00346
Br31 0.00023 0.00005 -0.00003
Br32 -0.00108 -0.00008 0.00059
Br33 -0.00048 -0.00078 0.00052
Br34 -0.00202 0.00054 0.00187
Br35 -0.00078 -0.00006 -0.00024
Br36 0.00374 -0.00241 0.00004
Br37 0.00078 -0.00006 -0.00010
Br38 0.00048 -0.00079 0.00036
Br39 0.00011 0.00002 0.00100
Br40 0.00120 -0.00067 0.00054
Br41 0.00007 0.00162 0.00105
Br42 -0.00063 -0.00003 0.00105
Br43 -0.00449 -0.00222 0.00363
Br44 0.01380 0.00095 -0.02427
Gd1 0.00041 -0.00058 -0.00106
Gd2 -0.00431 0.00565 0.00623
Gd3 0.00034 -0.00041 0.00094
Gd4 -0.00066 0.00044 -0.00245
Ho1 0.00005 0.00173 0.00168
Ho2 0.00031 -0.00082 0.00170
Ho3 0.00033 0.00042 -0.00163
Ho4 -0.00048 -0.00038 0.00005
Sc1 0.00041 0.00067 -0.00196
Sc2 0.00004 -0.00112 -0.00230
Sc3 -0.00020 -0.00105 0.00281
Sc4 0.00059 0.00092 -0.00260
Sn1 0.00034 -0.00074 -0.00184
Sn2 -0.00024 0.00091 0.00194
Sn3 0.00039 -0.00009 -0.00274
Sn4 -0.00691 -0.00125 0.00476

Br44 moved by 0.00210 0.00109 -0.01481
Br1 -0.00150 -0.00028 -0.00026
Br2 -0.00115 0.00010 -0.00029
Br3 0.00186 -0.00018 -0.00020
Br4 0.00064 -0.00012 0.00022
Br5 0.00114 0.00004 -0.00041
Br6 0.00106 0.00068 0.00048
Br7 0.00118 -0.00008 0.00059
Br8 -0.00130 0.00058 -0.00034
Br9 0.00000 0.00035 -0.00033
Br10 -0.00030 -0.00506 -0.00453
Br11 -0.00164 0.00172 0.00103
Br12 -0.00147 0.00092 0.00042
Br13 -0.00079 0.00057 -0.00025
Br14 0.00155 -0.00068 -0.00050
Br15 0.00090 0.00039 0.00021
Br16 0.00144 -0.00126 0.00028
Br17 0.00093 0.00011 0.00061
Br18 0.00082 -0.00021 0.00015
Br19 -0.00168 0.00090 -0.00092
Br20 -0.00043 -0.00001 0.00026
Br21 -0.00121 0.00070 0.00072
Br22 -0.00159 0.00186 -0.00027
Br23 -0.00185 -0.00034 0.00078
Br24 -0.00059 0.00050 -0.00014
Br25 0.00245 0.00014 -0.00008
Br26 0.00083 -0.00016 0.00015
Br27 0.00162 0.00077 -0.00040
Br28 0.00201 0.00150 -0.00147
Br29 0.00135 -0.00049 0.00105
Br30 -0.00238 0.00410 -0.00560
Br31 0.00048 -0.00025 -0.00099
Br32 -0.00103 0.00048 0.00082
Br33 -0.00171 0.00035 0.00061
Br34 -0.00193 0.00034 0.00058
Br35 -0.00082 -0.00006 -0.00051
Br36 -0.00036 0.00017 -0.00266
Br37 0.00035 -0.00079 0.00010
Br38 0.00084 -0.00074 0.00032
Br39 0.00278 -0.00169 -0.00073
Br40 0.00113 -0.00072 0.00020
Br41 -0.00321 -0.00168 -0.00275
Br42 0.00003 -0.00029 -0.00080
Br43 0.00297 0.00337 -0.00283
Br44 -0.01673 0.00030 0.02340
Gd1 -0.00033 0.00194 -0.00093
Gd2 0.00467 -0.00665 -0.00520
Gd3 0.00041 -0.00195 -0.00057
Gd4 -0.00091 0.00057 -0.00106
Ho1 0.00126 -0.00231 0.00192
Ho2 0.00033 -0.00125 0.00157
Ho3 -0.00068 -0.00084 -0.00030
Ho4 0.00120 0.00095 0.00377
Sc1 0.00032 0.00062 -0.00097
Sc2 -0.00049 -0.00102 -0.00019
Sc3 0.00190 0.00085 0.00171
Sc4 0.00009 0.00119 -0.00033
Sn1 0.00032 -0.00136 -0.00190
Sn2 0.00029 -0.00093 0.00055
Sn3 -0.00059 0.00040 -0.00086
Sn4 0.00751 0.00396 -0.00292

Gd1 moved by 0.01500 0.00003 -0.00003
Br1 0.00418 -0.00428 0.00194
Br2 -0.00138 -0.00120 -0.00106
Br3 0.00277 0.00073 -0.00220
Br4 0.00069 -0.00021 0.00022
Br5 0.04603 0.01085 -0.00610
Br6 0.01104 -0.00196 0.00348
Br7 0.00232 -0.00050 0.00142
Br8 -0.00136 0.00053 -0.00043
Br9 0.00001 0.00018 0.00027
Br10 0.00790 -0.00657 -0.00451
Br11 -0.00096 0.00052 0.00107
Br12 0.01401 0.00607 0.00486
Br13 -0.00015 0.00147 -0.00091
Br14 0.00147 -0.00152 -0.00057
Br15 0.00093 0.00020 0.00015
Br16 0.02307 -0.02071 -0.00232
Br17 0.00193 -0.00104 0.00069
Br18 0.00414 0.00000 0.00287
Br19 -0.00164 0.00074 -0.00095
Br20 0.00016 -0.00008 -0.00054
Br21 0.02074 0.00628 -0.00750
Br22 -0.00080 0.00152 0.00023
Br23 -0.00186 -0.00052 0.00183
Br24 -0.00012 0.00104 -0.00029
Br25 0.00165 -0.00014 -0.00162
Br26 0.00083 -0.00032 0.00002
Br27 0.00207 -0.00188 -0.00049
Br28 0.00134 -0.00060 -0.00051
Br29 0.00223 -0.00172 0.00114
Br30 -0.00148 0.00076 -0.00099
Br31 0.00039 -0.00021 -0.00059
Br32 -0.00042 0.00078 -0.00028
Br33 -0.00100 -0.00081 0.00030
Br34 -0.00196 -0.00014 0.00215
Br35 -0.00079 -0.00042 -0.00018
Br36 0.00173 -0.00104 -0.00174
Br37 0.00055 -0.00049 -0.00003
Br38 0.00125 -0.00077 0.00040
Br39 0.00292 -0.00155 -0.00097
Br40 0.00112 -0.00096 0.00051
Br41 -0.00160 -0.00006 -0.00089
Br42 -0.00034 -0.00018 0.00036
Br43 -0.00051 -0.00134 -0.00121
Br44 -0.00094 0.00066 -0.00004
Gd1 -0.09914 -0.00753 0.00292
Gd2 -0.00400 0.00330 0.00050
Gd3 0.00083 -0.00010 0.00087
Gd4 -0.00063 0.00201 -0.00230
Ho1 0.00046 -0.00063 0.00210
Ho2 0.00033 -0.00088 0.00190
Ho3 0.00048 0.00054 -0.00151
Ho4 0.00034 0.00017 0.00213
Sc1 -0.00702 0.00064 0.00642
Sc2 -0.00424 0.00064 0.00060
Sc3 0.00088 0.00027 0.00264
Sc4 -0.00006 0.00139 -0.00238
Sn1 -0.01061 0.00507 0.00084
Sn2 -0.00817 -0.00156 -0.00592
Sn3 -0.00960 0.01362 0.00208
Sn4 -0.00003 0.00193 0.00214

Gd1 moved by -0.01500 -0.00003 0.00003
Br1 -0.00743 0.00361 -0.00121
Br2 -0.00088 0.00143 0.00066
Br3 0.00120 -0.00055 -0.00051
Br4 0.00077 -0.00054 0.00043
Br5 -0.04683 -0.01156 0.00590
Br6 -0.00865 0.00168 -0.00431
Br7 0.00010 0.00031 0.00009
Br8 -0.00127 0.00093 -0.00037
Br9 -0.00055 0.00041 0.00071
Br10 -0.01079 0.00717 0.00628
Br11 -0.00192 -0.00075 0.00001
Br12 -0.01641 -0.00369 -0.00283
Br13 -0.00136 -0.00041 0.00066
Br14 0.00161 -0.00019 -0.00093
Br15 0.00097 -0.00015 0.00035
Br16 -0.02057 0.01940 0.00281
Br17 -0.00006 0.00060 0.00012
Br18 -0.00252 -0.00049 -0.00221
Br19 -0.00186 0.00049 -0.00096
Br20 -0.00120 0.00010 0.00154
Br21 -0.02215 -0.00402 0.00736
Br22 -0.00233 0.00172 -0.00094
Br23 -0.00189 -0.00039 0.00043
Br24 -0.00100 -0.00010 0.00032
Br25 0.00173 0.00014 -0.00100
Br26 0.00103 0.00015 0.00014
Br27 0.00074 0.00275 -0.00017
Br28 0.00144 -0.00031 0.00000
Br29 0.00053 0.00072 0.00118
Br30 -0.00160 0.00055 -0.00100
Br31 0.00031 0.00001 -0.00042
Br32 -0.00169 -0.00038 0.00170
Br33 -0.00119 0.00038 0.00083
Br34 -0.00199 0.00103 0.00028
Br35 -0.00081 0.00030 -0.00057
Br36 0.00163 -0.00122 -0.00088
Br37 0.00058 -0.00036 0.00004
Br38 0.00008 -0.00078 0.00029
Br39 0.00000 -0.00014 0.00124
Br40 0.00121 -0.00043 0.00023
Br41 -0.00149 0.00005 -0.00075
Br42 -0.00025 -0.00014 -0.00011
Br43 -0.00091 0.00265 0.00189
Br44 -0.00196 0.00043 -0.00094
Gd1 0.10093 0.00882 -0.00504
Gd2 0.00424 -0.00409 0.00066
Gd3 -0.00009 -0.00226 -0.00049
Gd4 -0.00094 -0.00101 -0.00122
Ho1 0.00084 0.00008 0.00149
Ho2 0.00031 -0.00120 0.00136
Ho3 -0.00086 -0.00096 -0.00043
Ho4 0.00036 0.00041 0.00169
Sc1 0.00776 0.00064 -0.00937
Sc2 0.00385 -0.00277 -0.00318
Sc3 0.00080 -0.00048 0.00187
Sc4 0.00075 0.00073 -0.00054
Sn1 0.01123 -0.00718 -0.00458
Sn2 0.00820 0.00153 0.00839
Sn3 0.00957 -0.01349 -0.00575
Sn4 0.00065 0.00083 -0.00023

Gd1 moved by -0.00184 0.01489 0.00001
Br1 -0.01152 0.01497 -0.00005
Br2 -0.00138 -0.00041 -0.00085
Br3 0.00201 0.00176 -0.00064
Br4 0.00089 0.00002 0.00048
Br5 0.01513 0.00861 -0.00242
Br6 -0.00156 0.00928 -0.00180
Br7 0.00086 -0.00190 0.00222
Br8 -0.00130 0.00024 -0.00027
Br9 -0.00149 0.00125 0.00323
Br10 -0.01707 0.02376 0.01195
Br11 -0.00040 0.00425 0.00008
Br12 0.00580 0.00778 0.00176
Br13 0.00025 0.00529 0.00017
Br14 0.00150 -0.00118 0.00061
Br15 0.00107 0.00080 0.00032
Br16 -0.03188 0.03925 0.00481
Br17 -0.00048 -0.00120 0.00417
Br18 0.00074 0.00570 -0.00092
Br19 -0.00151 0.00137 -0.00075
Br20 0.00000 0.00021 -0.00082
Br21 0.00876 0.00870 -0.00281
Br22 -0.00150 0.00108 0.00021
Br23 -0.00194 -0.00288 -0.00019
Br24 -0.00112 -0.00124 0.00118
Br25 0.00162 -0.00089 -0.00123
Br26 0.00077 -0.00056 0.00005
Br27 0.00091 -0.00437 -0.00055
Br28 0.00120 -0.00265 -0.00027
Br29 0.00016 -0.00129 -0.00049
Br30 -0.00156 0.00106 -0.00103
Br31 0.00074 -0.00061 -0.00161
Br32 -0.00254 -0.00434 0.00248
Br33 -0.00139 -0.00310 0.00067
Br34 -0.00230 -0.00148 0.00147
Br35 -0.00119 -0.00242 -0.00027
Br36 0.00140 -0.00158 -0.00242
Br37 0.00052 -0.00121 0.00005
Br38 -0.00114 -0.00669 0.00034
Br39 0.00088 -0.00187 -0.00345
Br40 0.00072 -0.00289 0.00033
Br41 -0.00182 -0.00074 -0.00093
Br42 -0.00064 -0.00046 0.00093
Br43 -0.00132 -0.00235 -0.00031
Br44 -0.00241 -0.00071 -0.00203
Gd1 0.00482 -0.13554 -0.00320
Gd2 0.00434 -0.00886 0.01155
Gd3 0.00143 0.00311 -0.00297
Gd4 -0.00017 0.00505 0.00141
Ho1 0.00092 -0.00207 0.00014
Ho2 0.00031 -0.00141 0.00116
Ho3 0.00047 0.01051 -0.00062
Ho4 0.00040 0.00086 0.00202
Sc1 -0.00207 -0.00283 0.00743
Sc2 0.00588 -0.00914 -0.01620
Sc3 0.00086 0.00160 0.00282
Sc4 0.00126 0.00627 -0.00299
Sn1 0.01404 0.02171 -0.00574
Sn2 -0.00132 -0.00337 -0.00733
Sn3 0.01115 0.02066 -0.00168
Sn4 0.00119 0.00711 0.00280

Gd1 moved by 0.00184 -0.01489 -0.00001
Br1 0.00867 -0.01639 0.00150
Br2 -0.00088 0.00065 0.00044
Br3 0.00196 -0.00159 -0.00209
Br4 0.00057 -0.00077 0.00017
Br5 -0.01313 -0.00789 0.00179
Br6 0.00404 -0.00961 0.00114
Br7 0.00158 0.00170 -0.00071
Br8 -0.00132 0.00122 -0.00053
Br9 0.00096 -0.00067 -0.00228
Br10 0.01495 -0.02445 -0.01132
Br11 -0.00249 -0.00451 0.00102
Br12 -0.00854 -0.00580 -0.00017
Br13 -0.00176 -0.00425 -0.00044
Br14 0.00158 -0.00051 -0.00211
Br15 0.00084 -0.00075 0.00018
Br16 0.03260 -0.03851 -0.00410
Br17 0.00233 0.00077 -0.00333
Br18 0.00092 -0.00617 0.00158
Br19 -0.00199 -0.00014 -0.00117
Br20 -0.00104 -0.00018 0.00183
Br21 -0.01086 -0.00711 0.00328
Br22 -0.00161 0.00219 -0.00092
Br23 -0.00182 0.00197 0.00243
Br24 0.00000 0.00219 -0.00115
Br25 0.00176 0.00088 -0.00139
Br26 0.00108 0.00039 0.00010
Br27 0.00188 0.00525 -0.00011
Br28 0.00158 0.00174 -0.00024
Br29 0.00258 0.00029 0.00279
Br30 -0.00153 0.00024 -0.00096
Br31 -0.00003 0.00041 0.00060
Br32 0.00043 0.00471 -0.00105
Br33 -0.00079 0.00265 0.00046
Br34 -0.00165 0.00236 0.00098
Br35 -0.00042 0.00230 -0.00049
Br36 0.00195 -0.00068 -0.00020
Br37 0.00061 0.00036 -0.00005
Br38 0.00247 0.00517 0.00035
Br39 0.00207 0.00017 0.00372
Br40 0.00161 0.00149 0.00041
Br41 -0.00127 0.00072 -0.00070
Br42 0.00004 0.00014 -0.00068
Br43 -0.00010 0.00361 0.00096
Br44 -0.00049 0.00181 0.00105
Gd1 -0.00414 0.13625 0.00130
Gd2 -0.00416 0.00813 -0.01047
Gd3 -0.00068 -0.00547 0.00333
Gd4 -0.00139 -0.00404 -0.00491
Ho1 0.00038 0.00152 0.00348
Ho2 0.00033 -0.00067 0.00210
Ho3 -0.00083 -0.01091 -0.00132
Ho4 0.00031 -0.00028 0.00180
Sc1 0.00282 0.00409 -0.01041
Sc2 -0.00634 0.00703 0.01373
Sc3 0.00081 -0.00181 0.00169
Sc4 -0.00057 -0.00414 0.00007
Sn1 -0.01317 -0.02356 0.00194
Sn2 0.00132 0.00328 0.00985
Sn3 -0.01151 -0.02049 -0.00192
Sn4 -0.00057 -0.00435 -0.00088

Gd1 moved by -0.00210 -0.00109 0.01481
Br1 0.00483 -0.00988 0.00954
Br2 -0.00194 -0.00249 -0.00096
Br3 0.00262 0.00017 -0.00640
Br4 0.00034 -0.00027 -0.00082
Br5 -0.01180 -0.00116 0.00517
Br6 0.01133 -0.00512 0.00966
Br7 0.00226 0.00264 0.00040
Br8 -0.00149 0.00083 -0.00134
Br9 0.00206 0.00013 -0.00573
Br10 -0.01102 0.01446 0.01965
Br11 -0.00183 -0.00095 -0.00058
Br12 0.00707 0.00420 0.00997
Br13 -0.00148 0.00047 -0.00153
Br14 0.00172 0.00016 -0.00345
Br15 0.00069 0.00032 -0.00087
Br16 -0.00218 -0.00037 0.00548
Br17 0.00112 0.00113 0.00292
Br18 -0.00114 0.00006 -0.00764
Br19 -0.00212 0.00102 -0.00247
Br20 0.00122 -0.00122 -0.00479
Br21 -0.02017 -0.00631 0.01717
Br22 0.00000 0.00562 -0.00074
Br23 -0.00158 -0.00058 0.00311
Br24 -0.00020 0.00348 -0.00098
Br25 0.00190 0.00023 -0.00276
Br26 0.00066 -0.00016 -0.00074
Br27 0.00090 0.00228 0.00032
Br28 0.00134 -0.00017 0.00080
Br29 0.00152 -0.00330 0.00138
Br30 -0.00179 0.00062 -0.00236
Br31 0.00112 -0.00049 -0.00252
Br32 -0.00152 0.00013 0.00261
Br33 -0.00088 -0.00001 0.00064
Br34 -0.00175 0.00084 0.00328
Br35 -0.00096 0.00021 -0.00045
Br36 0.00126 -0.00229 -0.00362
Br37 0.00037 -0.00043 -0.00056
Br38 -0.00021 -0.00110 0.00085
Br39 0.00060 -0.00328 0.00385
Br40 0.00146 -0.00052 0.00061
Br41 -0.00176 -0.00013 -0.00148
Br42 0.00065 -0.00017 -0.00219
Br43 -0.00116 0.00170 0.00245
Br44 -0.00128 -0.00208 -0.00068
Gd1 0.01781 0.01033 -0.08113
Gd2 0.00041 0.01073 0.00926
Gd3 0.00090 -0.00479 0.00014
Gd4 -0.00041 0.00348 -0.00191
Ho1 -0.00090 0.00001 0.01055
Ho2 -0.00070 -0.00085 0.00821
Ho3 -0.00095 -0.00075 -0.00415
Ho4 -0.00005 0.00062 0.00638
Sc1 0.00289 0.00876 0.00820
Sc2 -0.00263 -0.00854 0.01074
Sc3 0.00062 0.00003 0.00542
Sc4 -0.00037 -0.00280 -0.00132
Sn1 0.00368 -0.00563 -0.01218
Sn2 -0.00433 -0.00837 0.01134
Sn3 0.00427 -0.00387 -0.01414
Sn4 0.00095 0.00340 0.00040

Gd1 moved by 0.00210 0.00109 -0.01481
Br1 -0.00781 0.00862 -0.00835
Br2 -0.00032 0.00271 0.00057
Br3 0.00135 0.00000 0.00368
Br4 0.00112 -0.00047 0.00147
Br5 0.01379 0.00163 -0.00587
Br6 -0.00948 0.00498 -0.01143
Br7 0.00018 -0.00282 0.00113
Br8 -0.00113 0.00063 0.00054
Br9 -0.00260 0.00047 0.00670
Br10 0.00839 -0.01434 -0.01806
Br11 -0.00104 0.00071 0.00166
Br12 -0.00962 -0.00193 -0.00815
Br13 -0.00003 0.00058 0.00127
Br14 0.00135 -0.00189 0.00196
Br15 0.00122 -0.00028 0.00137
Br16 0.00491 -0.00169 -0.00507
Br17 0.00075 -0.00157 -0.00215
Br18 0.00277 -0.00055 0.00819
Br19 -0.00138 0.00020 0.00056
Br20 -0.00226 0.00123 0.00580
Br21 0.01876 0.00847 -0.01705
Br22 -0.00314 -0.00241 0.00002
Br23 -0.00217 -0.00032 -0.00084
Br24 -0.00092 -0.00251 0.00101
Br25 0.00148 -0.00024 0.00014
Br26 0.00119 -0.00002 0.00089
Br27 0.00191 -0.00140 -0.00098
Br28 0.00144 -0.00073 -0.00133
Br29 0.00124 0.00229 0.00095
Br30 -0.00129 0.00070 0.00038
Br31 -0.00042 0.00030 0.00152
Br32 -0.00057 0.00028 -0.00122
Br33 -0.00130 -0.00043 0.00048
Br34 -0.00220 0.00003 -0.00082
Br35 -0.00065 -0.00033 -0.00030
Br36 0.00209 0.00004 0.00099
Br37 0.00076 -0.00042 0.00057
Br38 0.00153 -0.00043 -0.00017
Br39 0.00234 0.00161 -0.00362
Br40 0.00087 -0.00088 0.00014
Br41 -0.00132 0.00012 -0.00016
Br42 -0.00125 -0.00015 0.00246
Br43 -0.00026 -0.00045 -0.00181
Br44 -0.00162 0.00321 -0.00030
Gd1 -0.01882 -0.00852 0.08029
Gd2 -0.00019 -0.01163 -0.00819
Gd3 -0.00016 0.00246 0.00028
Gd4 -0.00115 -0.00247 -0.00163
Ho1 0.00220 -0.00057 -0.00695
Ho2 0.00134 -0.00121 -0.00495
Ho3 0.00058 0.00033 0.00221
Ho4 0.00075 -0.00006 -0.00258
Sc1 -0.00203 -0.00739 -0.01119
Sc2 0.00224 0.00628 -0.01326
Sc3 0.00106 -0.00024 -0.00091
Sc4 0.00107 0.00490 -0.00163
Sn1 -0.00312 0.00346 0.00852
Sn2 0.00442 0.00843 -0.00891
Sn3 -0.00450 0.00432 0.01058
Sn4 -0.00034 -0.00066 0.00155

Gd2 moved by 0.01500 0.00003 -0.00003
Br1 -0.00077 0.00033 -0.00049
Br2 -0.00116 0.00004 -0.00025
Br3 0.00785 -0.00389 0.00086
Br4 0.00117 0.00040 -0.00049
Br5 0.00153 0.00097 0.00019
Br6 0.01076 -0.00721 -0.00582
Br7 0.00135 0.00005 0.00078
Br8 -0.00134 0.00048 -0.00026
Br9 0.00002 0.00022 0.00012
Br10 0.00859 -0.00145 0.00514
Br11 0.04577 0.01112 -0.00641
Br12 -0.00137 0.00104 0.00026
Br13 -0.00078 0.00070 -0.00021
Br14 0.00159 -0.00143 0.00007
Br15 0.00129 0.00043 0.00000
Br16 0.00181 -0.00089 0.00067
Br17 0.00113 -0.00225 -0.00124
Br18 0.00091 -0.00014 0.00031
Br19 -0.00080 0.00013 -0.00021
Br20 -0.00056 0.00000 0.00070
Br21 0.00030 0.00007 -0.00082
Br22 -0.00099 0.00156 -0.00031
Br23 -0.00193 -0.00061 0.00085
Br24 -0.00054 0.00068 -0.00007
Br25 0.00171 -0.00011 -0.00061
Br26 0.00094 -0.00043 0.00023
Br27 0.00147 -0.00019 -0.00061
Br28 0.00205 0.00009 -0.00131
Br29 0.00134 -0.00055 0.00110
Br30 0.00111 0.00093 0.00127
Br31 0.00039 -0.00019 -0.00055
Br32 -0.00111 0.00004 0.00046
Br33 -0.00027 -0.00256 0.00041
Br34 -0.00205 -0.00025 0.00152
Br35 -0.00087 -0.00030 -0.00039
Br36 0.01595 0.00324 0.00315
Br37 0.00041 -0.00152 -0.00054
Br38 0.00145 -0.00087 0.00098
Br39 0.02379 0.00493 -0.00793
Br40 0.00110 -0.00090 0.00037
Br41 -0.00092 -0.00103 -0.00087
Br42 0.00043 -0.00019 -0.00104
Br43 0.00024 -0.00022 0.00072
Br44 0.02074 -0.01906 -0.00337
Gd1 -0.00410 0.00442 -0.00102
Gd2 -0.10130 -0.00931 0.00610
Gd3 0.00098 -0.00033 -0.00037
Gd4 -0.00073 0.00092 -0.00141
Ho1 -0.00303 0.00110 0.00327
Ho2 -0.00004 -0.00063 0.00084
Ho3 0.00030 0.00094 -0.00035
Ho4 -0.00582 0.00065 0.00894
Sc1 0.00033 0.00051 -0.00122
Sc2 -0.00052 -0.00141 -0.00091
Sc3 0.00095 0.00114 0.00173
Sc4 0.00033 0.00114 -0.00133
Sn1 0.00004 -0.00046 -0.00066
Sn2 -0.00975 0.01367 0.00554
Sn3 -0.00823 -0.00135 -0.00918
Sn4 -0.01118 0.00778 0.00363

Gd2 moved by -0.01500 -0.00003 0.00003
Br1 -0.00244 -0.00093 0.00110
Br2 -0.00110 0.00017 -0.00017
Br3 -0.00383 0.00415 -0.00371
Br4 0.00029 -0.00116 0.00114
Br5 0.00060 -0.00037 -0.00083
Br6 -0.00824 0.00709 0.00531
Br7 0.00108 -0.00025 0.00074
Br8 -0.00128 0.00098 -0.00055
Br9 -0.00055 0.00037 0.00083
Br10 -0.01134 0.00221 -0.00304
Br11 -0.04577 -0.01009 0.00702
Br12 -0.00151 0.00092 0.00113
Br13 -0.00073 0.00035 -0.00005
Br14 0.00149 -0.00029 -0.00156
Br15 0.00062 -0.00036 0.00049
Br16 0.00081 -0.00111 -0.00026
Br17 0.00074 0.00178 0.00200
Br18 0.00075 -0.00035 0.00032
Br19 -0.00269 0.00110 -0.00170
Br20 -0.00047 0.00002 0.00030
Br21 -0.00258 0.00151 0.00143
Br22 -0.00214 0.00168 -0.00039
Br23 -0.00182 -0.00030 0.00140
Br24 -0.00058 0.00028 0.00009
Br25 0.00168 0.00010 -0.00200
Br26 0.00091 0.00025 -0.00008
Br27 0.00133 0.00106 -0.00005
Br28 0.00073 -0.00099 0.00079
Br29 0.00142 -0.00045 0.00122
Br30 -0.00417 0.00038 -0.00326
Br31 0.00032 -0.00001 -0.00047
Br32 -0.00100 0.00036 0.00095
Br33 -0.00192 0.00212 0.00072
Br34 -0.00190 0.00113 0.00093
Br35 -0.00073 0.00019 -0.00037
Br36 -0.01307 -0.00593 -0.00642
Br37 0.00072 0.00066 0.00054
Br38 -0.00012 -0.00068 -0.00029
Br39 -0.02178 -0.00733 0.00900
Br40 0.00123 -0.00049 0.00037
Br41 -0.00217 0.00101 -0.00076
Br42 -0.00103 -0.00013 0.00130
Br43 -0.00166 0.00150 -0.00007
Br44 -0.02350 0.01947 0.00229
Gd1 0.00415 -0.00306 -0.00103
Gd2 0.09986 0.00866 -0.00487
Gd3 -0.00023 -0.00201 0.00075
Gd4 -0.00083 0.00009 -0.00211
Ho1 0.00427 -0.00165 0.00042
Ho2 0.00067 -0.00145 0.00241
Ho3 -0.00067 -0.00134 -0.00159
Ho4 0.00651 -0.00006 -0.00510
Sc1 0.00040 0.00079 -0.00171
Sc2 0.00008 -0.00072 -0.00158
Sc3 0.00072 -0.00134 0.00277
Sc4 0.00036 0.00098 -0.00160
Sn1 0.00062 -0.00165 -0.00307
Sn2 0.00961 -0.01351 -0.00297
Sn3 0.00804 0.00168 0.00561
Sn4 0.01183 -0.00502 -0.00171

Gd2 moved by -0.00184 0.01489 0.00001
Br1 -0.00162 0.00130 0.00104
Br2 -0.00123 -0.00067 -0.00022
Br3 -0.00797 0.01703 -0.00460
Br4 0.00161 0.00376 0.00063
Br5 0.00217 0.00474 -0.00081
Br6 -0.01563 0.02602 0.01274
Br7 0.00148 0.00075 0.00098
Br8 -0.00155 -0.00153 -0.00046
Br9 -0.00153 0.00116 0.00346
Br10 -0.00426 0.00993 -0.00044
Br11 0.01226 0.00793 -0.00187
Br12 -0.00167 0.00050 -0.00052
Br13 -0.00060 0.00100 -0.00001
Br14 0.00116 -0.00292 -0.00049
Br15 0.00045 -0.00142 0.00131
Br16 0.00036 -0.00228 -0.00138
Br17 0.00037 -0.00324 -0.00034
Br18 0.00084 0.00022 0.00024
Br19 -0.00190 -0.00108 0.00063
Br20 -0.00076 -0.00022 0.00116
Br21 -0.00181 -0.00020 -0.00354
Br22 -0.00337 -0.00451 -0.00017
Br23 -0.00194 -0.00141 0.00118
Br24 -0.00036 0.00132 0.00008
Br25 0.00171 -0.00217 -0.00284
Br26 0.00046 -0.00227 -0.00007
Br27 0.00103 -0.00247 -0.00019
Br28 -0.00013 -0.00499 0.00164
Br29 0.00113 -0.00128 0.00100
Br30 -0.00183 0.00598 -0.00228
Br31 0.00077 -0.00065 -0.00180
Br32 -0.00126 -0.00205 0.00066
Br33 -0.00152 -0.00516 0.00034
Br34 -0.00207 0.00015 0.00273
Br35 -0.00096 -0.00051 -0.00036
Br36 0.00850 0.00605 0.00028
Br37 0.00035 -0.00094 -0.00052
Br38 0.00074 -0.00135 0.00089
Br39 0.01216 0.00760 -0.00357
Br40 0.00114 -0.00113 0.00047
Br41 -0.00280 -0.00101 -0.00223
Br42 0.00025 -0.00002 -0.00121
Br43 -0.00206 -0.00041 0.00403
Br44 -0.03235 0.03569 0.00427
Gd1 0.00427 -0.00786 0.01019
Gd2 0.00361 -0.13765 -0.00124
Gd3 0.00110 0.00973 0.00065
Gd4 -0.00073 0.00246 -0.00096
Ho1 0.00591 -0.00769 -0.01229
Ho2 0.00116 0.00443 0.00002
Ho3 0.00086 0.00420 -0.00418
Ho4 -0.00152 -0.00239 0.01057
Sc1 0.00028 0.00099 -0.00106
Sc2 0.00010 -0.00300 -0.00295
Sc3 0.00134 0.00390 0.00541
Sc4 0.00031 0.00042 -0.00205
Sn1 0.00134 0.00477 0.00009
Sn2 0.01195 0.02087 0.00162
Sn3 -0.00150 -0.00305 -0.01063
Sn4 0.01374 0.02462 -0.00301

Gd2 moved by 0.00184 -0.01489 -0.00001
Br1 -0.00159 -0.00189 -0.00040
Br2 -0.00103 0.00089 -0.00020
Br3 0.01158 -0.01601 0.00100
Br4 -0.00015 -0.00449 0.00003
Br5 -0.00003 -0.00411 0.00015
Br6 0.01737 -0.02480 -0.01207
Br7 0.00096 -0.00094 0.00054
Br8 -0.00107 0.00299 -0.00034
Br9 0.00099 -0.00057 -0.00248
Br10 0.00140 -0.00912 0.00237
Br11 -0.01503 -0.00828 0.00293
Br12 -0.00122 0.00146 0.00192
Br13 -0.00090 0.00005 -0.00024
Br14 0.00192 0.00122 -0.00100
Br15 0.00146 0.00148 -0.00081
Br16 0.00226 0.00029 0.00179
Br17 0.00150 0.00282 0.00114
Br18 0.00082 -0.00070 0.00040
Br19 -0.00161 0.00231 -0.00254
Br20 -0.00027 0.00024 -0.00016
Br21 -0.00049 0.00179 0.00415
Br22 0.00024 0.00772 -0.00053
Br23 -0.00182 0.00050 0.00108
Br24 -0.00075 -0.00036 -0.00007
Br25 0.00167 0.00218 0.00024
Br26 0.00139 0.00210 0.00022
Br27 0.00177 0.00335 -0.00048
Br28 0.00292 0.00411 -0.00218
Br29 0.00162 0.00027 0.00132
Br30 -0.00125 -0.00468 0.00028
Br31 -0.00006 0.00045 0.00080
Br32 -0.00084 0.00245 0.00075
Br33 -0.00065 0.00471 0.00079
Br34 -0.00188 0.00072 -0.00027
Br35 -0.00064 0.00039 -0.00039
Br36 -0.00532 -0.00835 -0.00312
Br37 0.00077 0.00007 0.00052
Br38 0.00057 -0.00022 -0.00020
Br39 -0.00945 -0.00929 0.00399
Br40 0.00119 -0.00027 0.00027
Br41 -0.00028 0.00099 0.00061
Br42 -0.00085 -0.00031 0.00145
Br43 0.00066 0.00167 -0.00341
Br44 0.03131 -0.03718 -0.00559
Gd1 -0.00415 0.00915 -0.01217
Gd2 -0.00389 0.13729 0.00230
Gd3 -0.00036 -0.01209 -0.00026
Gd4 -0.00084 -0.00144 -0.00256
Ho1 -0.00460 0.00712 0.01588
Ho2 -0.00052 -0.00651 0.00323
Ho3 -0.00124 -0.00460 0.00227
Ho4 0.00220 0.00300 -0.00671
Sc1 0.00045 0.00030 -0.00188
Sc2 -0.00053 0.00086 0.00044
Sc3 0.00033 -0.00411 -0.00092
Sc4 0.00037 0.00170 -0.00088
Sn1 -0.00068 -0.00688 -0.00383
Sn2 -0.01174 -0.02074 0.00086
Sn3 0.00133 0.00343 0.00700
Sn4 -0.01334 -0.02212 0.00499

Gd2 moved by -0.00210 -0.00109 0.01481
Br1 -0.00081 -0.00023 -0.00450
Br2 -0.00140 -0.00004 -0.00082
Br3 0.00867 -0.00935 0.00827
Br4 0.00017 -0.00049 -0.00132
Br5 0.00062 -0.00049 -0.00139
Br6 -0.00883 0.01527 0.01892
Br7 0.00087 0.00035 -0.00063
Br8 -0.00111 0.00080 -0.00022
Br9 0.00210 -0.00010 -0.00572
Br10 0.00945 -0.00475 0.01221
Br11 -0.01438 -0.00114 0.00650
Br12 -0.00180 -0.00003 -0.00151
Br13 -0.00116 0.00050 -0.00113
Br14 0.00185 -0.00049 0.00091
Br15 0.00116 0.00264 -0.00082
Br16 0.00148 -0.00361 0.00009
Br17 0.00048 0.00097 0.00264
Br18 0.00057 -0.00037 -0.00100
Br19 -0.00098 0.00309 -0.00154
Br20 0.00039 -0.00021 -0.00195
Br21 -0.00200 -0.00161 0.00418
Br22 -0.00253 0.00136 0.00019
Br23 -0.00171 -0.00021 -0.00002
Br24 -0.00081 0.00087 -0.00099
Br25 0.00189 -0.00016 0.00049
Br26 0.00078 0.00009 -0.00005
Br27 0.00159 0.00071 -0.00021
Br28 0.00084 -0.00060 0.00176
Br29 0.00121 -0.00064 0.00053
Br30 -0.00279 0.00046 -0.00788
Br31 0.00113 -0.00050 -0.00241
Br32 -0.00109 0.00049 0.00177
Br33 -0.00164 0.00146 0.00106
Br34 -0.00181 0.00144 -0.00151
Br35 -0.00095 0.00010 -0.00117
Br36 0.01002 0.00131 0.00765
Br37 -0.00007 -0.00293 -0.00048
Br38 0.00214 0.00314 0.00016
Br39 -0.01976 -0.00955 0.01829
Br40 0.00101 -0.00063 -0.00052
Br41 -0.00160 -0.00234 -0.00080
Br42 0.00158 -0.00099 -0.00514
Br43 -0.00054 0.00190 0.00283
Br44 -0.00551 0.00155 0.00491
Gd1 0.00026 0.01173 0.00772
Gd2 0.02060 0.00969 -0.08464
Gd3 -0.00030 -0.00171 -0.00286
Gd4 -0.00111 0.00064 0.00118
Ho1 -0.00188 -0.00638 0.01462
Ho2 -0.00030 -0.00449 0.00241
Ho3 0.00035 -0.00364 -0.00134
Ho4 0.00183 0.00792 0.01198
Sc1 0.00003 0.00125 0.00272
Sc2 -0.00204 -0.00060 0.00700
Sc3 0.00111 0.00242 0.00219
Sc4 -0.00076 0.00097 0.00470
Sn1 0.00093 0.00087 -0.00262
Sn2 0.00464 -0.00492 -0.01146
Sn3 -0.00423 -0.00844 0.00849
Sn4 0.00414 -0.00236 -0.00971

Gd2 moved by 0.00210 0.00109 -0.01481
Br1 -0.00239 -0.00037 0.00512
Br2 -0.00087 0.00025 0.00040
Br3 -0.00495 0.01025 -0.01161
Br4 0.00129 -0.00025 0.00198
Br5 0.00150 0.00110 0.00075
Br6 0.01109 -0.01492 -0.01928
Br7 0.00156 -0.00054 0.00215
Br8 -0.00151 0.00066 -0.00058
Br9 -0.00263 0.00069 0.00669
Br10 -0.01166 0.00536 -0.00918
Br11 0.01166 0.00105 -0.00536
Br12 -0.00109 0.00198 0.00290
Br13 -0.00035 0.00055 0.00087
Br14 0.00123 -0.00121 -0.00242
Br15 0.00075 -0.00260 0.00131
Br16 0.00114 0.00158 0.00032
Br17 0.00139 -0.00138 -0.00182
Br18 0.00109 -0.00012 0.00163
Br19 -0.00253 -0.00187 -0.00039
Br20 -0.00142 0.00023 0.00294
Br21 -0.00030 0.00317 -0.00352
Br22 -0.00060 0.00187 -0.00089
Br23 -0.00203 -0.00069 0.00229
Br24 -0.00030 0.00010 0.00101
Br25 0.00149 0.00015 -0.00312
Br26 0.00107 -0.00026 0.00019
Br27 0.00122 0.00017 -0.00045
Br28 0.00193 -0.00032 -0.00226
Br29 0.00154 -0.00037 0.00178
Br30 -0.00029 0.00086 0.00602
Br31 -0.00041 0.00030 0.00138
Br32 -0.00102 -0.00009 -0.00034
Br33 -0.00056 -0.00189 0.00007
Br34 -0.00214 -0.00055 0.00396
Br35 -0.00066 -0.00021 0.00041
Br36 -0.00703 -0.00390 -0.01071
Br37 0.00119 0.00208 0.00047
Br38 -0.00080 -0.00465 0.00054
Br39 0.02179 0.00725 -0.01752
Br40 0.00133 -0.00076 0.00126
Br41 -0.00149 0.00233 -0.00085
Br42 -0.00216 0.00067 0.00539
Br43 -0.00088 -0.00062 -0.00214
Br44 0.00251 -0.00041 -0.00589
Gd1 -0.00018 -0.01027 -0.00969
Gd2 -0.01927 -0.01096 0.08463
Gd3 0.00104 -0.00063 0.00324
Gd4 -0.00046 0.00037 -0.00469
Ho1 0.00313 0.00595 -0.01100
Ho2 0.00094 0.00242 0.00087
Ho3 -0.00072 0.00321 -0.00063
Ho4 -0.00123 -0.00741 -0.00811
Sc1 0.00070 0.00005 -0.00564
Sc2 0.00160 -0.00152 -0.00949
Sc3 0.00057 -0.00263 0.00235
Sc4 0.00145 0.00113 -0.00763
Sn1 -0.00027 -0.00296 -0.00115
Sn2 -0.00458 0.00476 0.01390
Sn3 0.00399 0.00867 -0.01203
Sn4 -0.00342 0.00519 0.01155

Gd3 moved by 0.01500 0.00003 -0.00003
Br1 -0.00164 -0.00044 0.00001
Br2 -0.00112 0.00029 -0.00028
Br3 0.00200 -0.00004 -0.00067
Br4 0.00075 -0.00071 0.00050
Br5 0.00115 -0.00031 -0.00060
Br6 0.00190 0.00044 -0.00135
Br7 0.00117 -0.00016 0.00070
Br8 0.00151 0.00075 0.00190
Br9 -0.00023 0.00020 0.00043
Br10 -0.00146 0.00023 0.00065
Br11 -0.00066 -0.00243 0.00037
Br12 -0.00153 0.00036 0.00091
Br13 -0.00084 0.00027 -0.00016
Br14 0.01641 0.00405 0.00387
Br15 0.00079 -0.00107 -0.00042
Br16 0.00205 -0.00119 0.00086
Br17 0.02246 0.00497 -0.00697
Br18 0.00077 -0.00046 0.00029
Br19 -0.00104 -0.00041 -0.00096
Br20 0.00017 -0.00015 -0.00076
Br21 -0.00018 -0.00007 0.00066
Br22 0.02074 -0.01888 -0.00322
Br23 -0.00109 0.00019 0.00001
Br24 -0.00058 0.00040 -0.00003
Br25 0.00739 -0.00377 0.00017
Br26 0.00144 0.00071 -0.00067
Br27 0.00199 0.00103 0.00018
Br28 0.01079 -0.00744 -0.00566
Br29 0.00150 -0.00035 0.00119
Br30 -0.00156 0.00042 -0.00084
Br31 0.00063 -0.00022 -0.00071
Br32 0.00926 -0.00166 0.00582
Br33 0.04616 0.01114 -0.00590
Br34 -0.00190 0.00049 0.00077
Br35 -0.00084 0.00010 -0.00049
Br36 0.00173 -0.00174 -0.00044
Br37 0.00095 0.00009 -0.00033
Br38 0.00121 -0.00062 0.00085
Br39 0.00170 -0.00288 -0.00153
Br40 0.00124 -0.00060 0.00039
Br41 -0.00040 -0.00035 -0.00008
Br42 -0.00034 -0.00017 0.00031
Br43 0.00079 -0.00009 -0.00081
Br44 -0.00087 0.00047 -0.00045
Gd1 0.00050 0.00183 -0.00032
Gd2 0.00072 0.00044 0.00003
Gd3 -0.10099 -0.00925 0.00378
Gd4 -0.00104 0.00011 -0.00144
Ho1 0.00074 0.00105 0.00133
Ho2 -0.00608 -0.00081 0.00885
Ho3 -0.00450 0.00368 -0.00109
Ho4 -0.00003 0.00062 0.00106
Sc1 0.00033 0.00080 -0.00123
Sc2 -0.00017 -0.00065 -0.00088
Sc3 -0.00322 0.00153 0.00427
Sc4 0.00031 0.00098 -0.00121
Sn1 -0.00800 -0.00269 -0.00908
Sn2 -0.01109 0.00618 0.00390
Sn3 -0.00044 0.00071 -0.00056
Sn4 -0.00941 0.01509 0.00512

Gd3 moved by -0.01500 -0.00003 0.00003
Br1 -0.00156 -0.00015 0.00060
Br2 -0.00114 -0.00008 -0.00013
Br3 0.00197 0.00022 -0.00203
Br4 0.00071 -0.00003 0.00016
Br5 0.00098 0.00092 -0.00005
Br6 0.00057 -0.00073 0.00075
Br7 0.00126 -0.00003 0.00083
Br8 -0.00410 0.00070 -0.00271
Br9 -0.00030 0.00039 0.00054
Br10 -0.00137 0.00054 0.00120
Br11 -0.00223 0.00218 0.00072
Br12 -0.00136 0.00161 0.00048
Br13 -0.00066 0.00079 -0.00010
Br14 -0.01383 -0.00619 -0.00603
Br15 0.00112 0.00110 0.00092
Br16 0.00057 -0.00084 -0.00045
Br17 -0.02149 -0.00608 0.00857
Br18 0.00089 -0.00003 0.00034
Br19 -0.00247 0.00164 -0.00095
Br20 -0.00121 0.00017 0.00176
Br21 -0.00211 0.00166 -0.00003
Br22 -0.02374 0.02139 0.00241
Br23 -0.00267 -0.00111 0.00226
Br24 -0.00053 0.00057 0.00005
Br25 -0.00395 0.00385 -0.00292
Br26 0.00041 -0.00089 0.00082
Br27 0.00081 -0.00017 -0.00084
Br28 -0.00796 0.00670 0.00522
Br29 0.00126 -0.00066 0.00113
Br30 -0.00152 0.00090 -0.00115
Br31 0.00008 0.00002 -0.00032
Br32 -0.01128 0.00205 -0.00415
Br33 -0.04543 -0.01028 0.00659
Br34 -0.00205 0.00039 0.00168
Br35 -0.00077 -0.00021 -0.00027
Br36 0.00163 -0.00053 -0.00216
Br37 0.00019 -0.00091 0.00032
Br38 0.00012 -0.00090 -0.00015
Br39 0.00123 0.00114 0.00174
Br40 0.00109 -0.00079 0.00035
Br41 -0.00267 0.00034 -0.00155
Br42 -0.00025 -0.00015 -0.00005
Br43 -0.00219 0.00135 0.00144
Br44 -0.00203 0.00065 -0.00052
Gd1 -0.00043 -0.00045 -0.00168
Gd2 -0.00050 -0.00123 0.00107
Gd3 0.10005 0.00705 -0.00328
Gd4 -0.00052 0.00090 -0.00207
Ho1 0.00056 -0.00159 0.00228
Ho2 0.00671 -0.00124 -0.00556
Ho3 0.00410 -0.00411 -0.00090
Ho4 0.00072 -0.00006 0.00274
Sc1 0.00040 0.00050 -0.00170
Sc2 -0.00027 -0.00149 -0.00161
Sc3 0.00484 -0.00175 0.00032
Sc4 0.00038 0.00112 -0.00172
Sn1 0.00867 0.00060 0.00536
Sn2 0.01116 -0.00619 -0.00142
Sn3 0.00024 -0.00040 -0.00302
Sn4 0.00986 -0.01215 -0.00310

Gd3 moved by -0.00184 0.01489 0.00001
Br1 -0.00167 -0.00118 0.00037
Br2 -0.00093 0.00091 -0.00009
Br3 0.00193 -0.00230 -0.00276
Br4 0.00034 -0.00252 0.00029
Br5 0.00075 -0.00254 -0.00021
Br6 -0.00035 -0.00475 0.00162
Br7 0.00095 -0.00089 0.00065
Br8 -0.00169 0.00647 -0.00160
Br9 0.00012 -0.00020 -0.00069
Br10 -0.00161 -0.00181 0.00091
Br11 -0.00189 -0.00502 0.00031
Br12 -0.00156 0.00072 0.00213
Br13 -0.00091 0.00002 -0.00011
Br14 0.00868 0.00656 0.00086
Br15 0.00078 -0.00040 -0.00035
Br16 0.00139 -0.00158 0.00079
Br17 0.01093 0.00783 -0.00279
Br18 0.00081 -0.00073 0.00046
Br19 -0.00294 -0.00024 -0.00258
Br20 -0.00001 0.00013 -0.00076
Br21 -0.00246 -0.00016 0.00416
Br22 -0.03324 0.03874 0.00444
Br23 -0.00190 0.00116 0.00191
Br24 -0.00066 -0.00034 0.00003
Br25 -0.00830 0.01611 -0.00288
Br26 0.00195 0.00418 0.00068
Br27 0.00245 0.00481 -0.00097
Br28 -0.01535 0.02518 0.01259
Br29 0.00161 0.00032 0.00140
Br30 -0.00184 -0.00148 -0.00106
Br31 -0.00091 0.00084 0.00235
Br32 -0.00395 0.00984 -0.00116
Br33 0.01281 0.00779 -0.00167
Br34 -0.00218 -0.00005 0.00005
Br35 -0.00062 0.00030 -0.00024
Br36 0.00133 -0.00326 -0.00116
Br37 0.00005 -0.00212 0.00123
Br38 -0.00031 -0.00209 -0.00130
Br39 0.00087 -0.00386 -0.00056
Br40 0.00117 -0.00032 0.00034
Br41 -0.00193 -0.00158 0.00071
Br42 -0.00057 -0.00042 0.00081
Br43 -0.00138 -0.00022 -0.00329
Br44 -0.00325 -0.00540 -0.00040
Gd1 0.00103 0.00497 -0.00424
Gd2 0.00083 0.01050 0.00100
Gd3 0.00464 -0.13764 -0.00280
Gd4 -0.00053 -0.00145 -0.00358
Ho1 0.00120 0.00378 0.00495
Ho2 -0.00177 -0.00457 0.01041
Ho3 0.00433 -0.00888 0.01035
Ho4 0.00124 0.00555 0.00040
Sc1 0.00039 0.00026 -0.00214
Sc2 -0.00016 0.00077 -0.00061
Sc3 0.00695 -0.00770 -0.01242
Sc4 0.00033 0.00172 -0.00119
Sn1 -0.00120 -0.00443 -0.01060
Sn2 0.01349 0.02282 -0.00300
Sn3 0.00090 0.00587 0.00003
Sn4 0.01179 0.02198 0.00103

Gd3 moved by 0.00184 -0.01489 -0.00001
Br1 -0.00153 0.00059 0.00023
Br2 -0.00134 -0.00070 -0.00032
Br3 0.00204 0.00248 0.00007
Br4 0.00113 0.00178 0.00037
Br5 0.00137 0.00316 -0.00044
Br6 0.00282 0.00448 -0.00223
Br7 0.00148 0.00070 0.00088
Br8 -0.00093 -0.00502 0.00078
Br9 -0.00066 0.00079 0.00166
Br10 -0.00122 0.00258 0.00093
Br11 -0.00098 0.00476 0.00077
Br12 -0.00133 0.00123 -0.00074
Br13 -0.00059 0.00102 -0.00015
Br14 -0.00577 -0.00829 -0.00257
Br15 0.00112 0.00042 0.00085
Br16 0.00121 -0.00046 -0.00038
Br17 -0.00926 -0.00825 0.00376
Br18 0.00085 0.00024 0.00018
Br19 -0.00055 0.00146 0.00068
Br20 -0.00102 -0.00012 0.00175
Br21 0.00018 0.00174 -0.00356
Br22 0.03202 -0.03822 -0.00550
Br23 -0.00186 -0.00206 0.00038
Br24 -0.00045 0.00130 -0.00001
Br25 0.01135 -0.01532 -0.00058
Br26 -0.00010 -0.00434 -0.00051
Br27 0.00036 -0.00391 0.00029
Br28 0.01741 -0.02461 -0.01186
Br29 0.00115 -0.00132 0.00092
Br30 -0.00125 0.00279 -0.00093
Br31 0.00161 -0.00104 -0.00335
Br32 0.00182 -0.00939 0.00264
Br33 -0.01488 -0.00834 0.00278
Br34 -0.00177 0.00093 0.00241
Br35 -0.00098 -0.00041 -0.00051
Br36 0.00203 0.00100 -0.00146
Br37 0.00108 0.00129 -0.00123
Br38 0.00163 0.00057 0.00199
Br39 0.00206 0.00217 0.00081
Br40 0.00116 -0.00107 0.00040
Br41 -0.00117 0.00157 -0.00233
Br42 -0.00002 0.00010 -0.00055
Br43 -0.00005 0.00150 0.00392
Br44 0.00036 0.00650 -0.00058
Gd1 -0.00097 -0.00359 0.00226
Gd2 -0.00063 -0.01131 0.00011
Gd3 -0.00449 0.13590 0.00312
Gd4 -0.00103 0.00246 0.00004
Ho1 0.00010 -0.00432 -0.00137
Ho2 0.00239 0.00253 -0.00711
Ho3 -0.00466 0.00839 -0.01226
Ho4 -0.00054 -0.00498 0.00340
Sc1 0.00034 0.00104 -0.00079
Sc2 -0.00028 -0.00291 -0.00189
Sc3 -0.00525 0.00747 0.01692
Sc4 0.00036 0.00039 -0.00175
Sn1 0.00188 0.00239 0.00682
Sn2 -0.01366 -0.02310 0.00555
Sn3 -0.00109 -0.00556 -0.00362
Sn4 -0.01101 -0.01908 0.00089

Gd3 moved by -0.00210 -0.00109 0.01481
Br1 -0.00143 -0.00009 -0.00100
Br2 -0.00144 0.00024 -0.00122
Br3 0.00229 -0.00007 0.00046
Br4 0.00058 -0.00008 0.00019
Br5 0.00128 0.00050 -0.00023
Br6 0.00067 -0.00030 0.00166
Br7 0.00104 -0.00019 0.00016
Br8 -0.00271 0.00111 -0.00759
Br9 0.00051 -0.00007 -0.00148
Br10 -0.00146 0.00065 0.00198
Br11 -0.00198 0.00162 0.00108
Br12 -0.00120 0.00190 -0.00197
Br13 -0.00094 0.00060 -0.00087
Br14 0.01006 0.00199 0.00863
Br15 0.00028 -0.00240 -0.00044
Br16 0.00284 0.00296 -0.00015
Br17 -0.01958 -0.00836 0.01826
Br18 0.00068 -0.00013 -0.00058
Br19 -0.00168 -0.00178 -0.00094
Br20 0.00129 -0.00106 -0.00469
Br21 -0.00096 0.00217 0.00288
Br22 -0.00549 0.00248 0.00520
Br23 -0.00122 -0.00030 -0.00390
Br24 -0.00077 0.00046 -0.00055
Br25 0.00800 -0.00900 0.00723
Br26 0.00022 -0.00031 -0.00155
Br27 0.00114 -0.00038 -0.00154
Br28 -0.00848 0.01475 0.01877
Br29 0.00105 0.00001 -0.00032
Br30 -0.00129 0.00084 -0.00077
Br31 0.00276 -0.00032 -0.00685
Br32 0.01044 -0.00507 0.01362
Br33 -0.01381 -0.00138 0.00624
Br34 -0.00229 -0.00063 -0.00104
Br35 -0.00118 0.00010 -0.00140
Br36 0.00199 -0.00072 0.00053
Br37 0.00083 0.00252 -0.00120
Br38 0.00084 -0.00340 0.00017
Br39 0.00097 0.00027 0.00227
Br40 0.00087 -0.00085 -0.00082
Br41 -0.00047 0.00257 -0.00132
Br42 0.00065 -0.00021 -0.00232
Br43 -0.00167 -0.00195 0.00397
Br44 -0.00240 0.00025 0.00006
Gd1 0.00057 -0.00286 -0.00108
Gd2 -0.00060 -0.00093 -0.00251
Gd3 0.01885 0.00734 -0.08532
Gd4 -0.00253 0.00098 0.00704
Ho1 0.00089 0.00225 0.00192
Ho2 0.00190 0.00683 0.01168
Ho3 0.00009 0.01112 0.00769
Ho4 -0.00047 -0.00369 0.00251
Sc1 -0.00063 0.00071 0.00472
Sc2 -0.00053 -0.00101 0.00165
Sc3 -0.00155 -0.00670 0.01479
Sc4 -0.00002 0.00141 0.00283
Sn1 -0.00397 -0.00956 0.00844
Sn2 0.00367 -0.00398 -0.00921
Sn3 0.00053 0.00218 -0.00234
Sn4 0.00496 -0.00306 -0.01143

Gd3 moved by 0.00210 0.00109 -0.01481
Br1 -0.00177 -0.00050 0.00161
Br2 -0.00082 -0.00003 0.00080
Br3 0.00168 0.00024 -0.00318
Br4 0.00088 -0.00066 0.00046
Br5 0.00085 0.00011 -0.00041
Br6 0.00178 -0.00001 -0.00223
Br7 0.00140 -0.00001 0.00137
Br8 0.00010 0.00035 0.00691
Br9 -0.00104 0.00066 0.00243
Br10 -0.00137 0.00011 -0.00012
Br11 -0.00091 -0.00187 0.00001
Br12 -0.00169 0.00008 0.00336
Br13 -0.00057 0.00046 0.00061
Br14 -0.00735 -0.00401 -0.01056
Br15 0.00163 0.00244 0.00092
Br16 -0.00021 -0.00495 0.00057
Br17 0.02054 0.00733 -0.01692
Br18 0.00098 -0.00036 0.00121
Br19 -0.00182 0.00301 -0.00099
Br20 -0.00231 0.00108 0.00568
Br21 -0.00133 -0.00058 -0.00222
Br22 0.00225 0.00080 -0.00591
Br23 -0.00253 -0.00061 0.00618
Br24 -0.00034 0.00050 0.00056
Br25 -0.00483 0.00968 -0.01046
Br26 0.00163 0.00014 0.00170
Br27 0.00165 0.00126 0.00088
Br28 0.01105 -0.01501 -0.01905
Br29 0.00171 -0.00102 0.00263
Br30 -0.00179 0.00047 -0.00123
Br31 -0.00205 0.00011 0.00584
Br32 -0.01188 0.00532 -0.01098
Br33 0.01177 0.00108 -0.00505
Br34 -0.00167 0.00150 0.00350
Br35 -0.00043 -0.00023 0.00065
Br36 0.00136 -0.00155 -0.00317
Br37 0.00030 -0.00337 0.00119
Br38 0.00049 0.00185 0.00053
Br39 0.00196 -0.00195 -0.00199
Br40 0.00146 -0.00055 0.00155
Br41 -0.00262 -0.00259 -0.00032
Br42 -0.00124 -0.00012 0.00256
Br43 0.00025 0.00319 -0.00329
Br44 -0.00050 0.00086 -0.00103
Gd1 -0.00050 0.00420 -0.00095
Gd2 0.00081 0.00014 0.00361
Gd3 -0.01702 -0.01012 0.08448
Gd4 0.00096 0.00004 -0.01056
Ho1 0.00041 -0.00280 0.00172
Ho2 -0.00137 -0.00898 -0.00836
Ho3 -0.00046 -0.01144 -0.00960
Ho4 0.00117 0.00428 0.00132
Sc1 0.00136 0.00058 -0.00764
Sc2 0.00009 -0.00113 -0.00414
Sc3 0.00317 0.00661 -0.01027
Sc4 0.00071 0.00071 -0.00575
Sn1 0.00457 0.00737 -0.01213
Sn2 -0.00353 0.00404 0.01161
Sn3 -0.00072 -0.00184 -0.00128
Sn4 -0.00432 0.00568 0.01332

Gd4 moved by 0.01500 0.00003 -0.00003
Br1 -0.00157 -0.00060 0.00035
Br2 0.01202 -0.01365 0.00600
Br3 0.00197 0.00007 -0.00129
Br4 0.00071 -0.00048 0.00019
Br5 0.00117 -0.00021 -0.00039
Br6 0.00123 -0.00024 -0.00029
Br7 0.00176 -0.00187 0.00110
Br8 -0.00188 -0.00028 0.00066
Br9 -0.00017 0.00010 0.00026
Br10 -0.00151 0.00022 0.00109
Br11 -0.00147 -0.00014 0.00060
Br12 -0.00027 0.00003 -0.00034
Br13 -0.00021 -0.00108 0.00030
Br14 0.00143 -0.00082 -0.00025
Br15 0.00068 -0.00011 0.00013
Br16 0.00208 -0.00064 -0.00063
Br17 0.00109 -0.00027 0.00102
Br18 0.00098 -0.00181 0.00041
Br19 -0.00189 0.00028 -0.00081
Br20 -0.00038 -0.00041 0.00177
Br21 -0.00119 0.00090 0.00035
Br22 -0.00160 0.00166 -0.00009
Br23 0.01292 -0.00378 -0.01989
Br24 -0.00051 -0.00136 0.00016
Br25 0.00123 -0.00008 0.00026
Br26 -0.00090 -0.00057 0.00014
Br27 0.00297 0.00058 -0.00088
Br28 0.00166 -0.00043 0.00048
Br29 0.03374 0.01077 0.01353
Br30 -0.00159 0.00072 -0.00103
Br31 0.00534 -0.00196 -0.01577
Br32 -0.00021 0.00084 0.00228
Br33 -0.00118 -0.00018 0.00086
Br34 -0.00074 -0.00064 0.00237
Br35 0.03439 0.01278 0.01318
Br36 0.00167 -0.00110 -0.00118
Br37 -0.00047 0.00113 -0.00002
Br38 0.00117 -0.00118 -0.00011
Br39 0.00151 -0.00086 0.00060
Br40 0.01497 -0.01502 0.00654
Br41 -0.00129 0.00147 0.00018
Br42 0.00149 -0.00071 -0.00168
Br43 -0.00084 0.00021 0.00116
Br44 -0.00148 0.00060 -0.00036
Gd1 0.00020 0.00132 -0.00056
Gd2 0.00016 -0.00034 0.00023
Gd3 0.00011 -0.00095 -0.00161
Gd4 -0.09433 -0.00992 0.01459
Ho1 0.00091 0.00000 0.00192
Ho2 0.00199 -0.00050 0.00074
Ho3 -0.00399 0.00473 -0.00445
Ho4 0.00031 -0.00095 0.00303
Sc1 -0.01202 0.01232 -0.00730
Sc2 -0.00036 0.00125 -0.00123
Sc3 0.00709 -0.00192 -0.00649
Sc4 -0.01258 0.01404 -0.00744
Sn1 -0.00414 -0.00352 -0.00066
Sn2 0.00006 -0.00007 0.00094
Sn3 -0.00045 0.00136 -0.00253
Sn4 0.00024 0.00128 -0.00014

Gd4 moved by -0.01500 -0.00003 0.00003
Br1 -0.00163 0.00000 0.00026
Br2 -0.01446 0.01368 -0.00640
Br3 0.00199 0.00011 -0.00142
Br4 0.00075 -0.00027 0.00046
Br5 0.00096 0.00082 -0.00025
Br6 0.00123 -0.00005 -0.00030
Br7 0.00068 0.00166 0.00043
Br8 -0.00075 0.00173 -0.00146
Br9 -0.00036 0.00049 0.00071
Br10 -0.00133 0.00055 0.00077
Br11 -0.00141 -0.00011 0.00049
Br12 -0.00263 0.00194 0.00175
Br13 -0.00130 0.00213 -0.00056
Br14 0.00165 -0.00088 -0.00125
Br15 0.00123 0.00015 0.00037
Br16 0.00054 -0.00137 0.00104
Br17 0.00078 -0.00016 -0.00022
Br18 0.00068 0.00131 0.00023
Br19 -0.00161 0.00095 -0.00112
Br20 -0.00065 0.00044 -0.00079
Br21 -0.00110 0.00068 0.00029
Br22 -0.00152 0.00157 -0.00062
Br23 -0.01670 0.00286 0.02162
Br24 -0.00060 0.00233 -0.00015
Br25 0.00215 0.00008 -0.00287
Br26 0.00273 0.00040 0.00000
Br27 -0.00017 0.00029 0.00024
Br28 0.00112 -0.00047 -0.00100
Br29 -0.03252 -0.01303 -0.01191
Br30 -0.00150 0.00059 -0.00096
Br31 -0.00462 0.00183 0.01522
Br32 -0.00191 -0.00045 -0.00087
Br33 -0.00100 -0.00026 0.00027
Br34 -0.00321 0.00151 0.00011
Br35 -0.03432 -0.01157 -0.01325
Br36 0.00168 -0.00116 -0.00144
Br37 0.00159 -0.00197 0.00002
Br38 0.00015 -0.00036 0.00079
Br39 0.00143 -0.00083 -0.00035
Br40 -0.01245 0.01383 -0.00582
Br41 -0.00179 -0.00147 -0.00181
Br42 -0.00206 0.00037 0.00191
Br43 -0.00058 0.00106 -0.00050
Br44 -0.00141 0.00052 -0.00061
Gd1 -0.00012 0.00004 -0.00145
Gd2 0.00006 -0.00047 0.00088
Gd3 0.00064 -0.00140 0.00200
Gd4 0.09260 0.01081 -0.01801
Ho1 0.00039 -0.00054 0.00169
Ho2 -0.00135 -0.00157 0.00254
Ho3 0.00363 -0.00516 0.00252
Ho4 0.00039 0.00152 0.00080
Sc1 0.01285 -0.01110 0.00442
Sc2 -0.00008 -0.00339 -0.00127
Sc3 -0.00537 0.00170 0.01095
Sc4 0.01317 -0.01184 0.00445
Sn1 0.00483 0.00143 -0.00311
Sn2 -0.00003 0.00005 0.00155
Sn3 0.00025 -0.00104 -0.00107
Sn4 0.00037 0.00147 0.00207

Gd4 moved by -0.00184 0.01489 0.00001
Br1 -0.00170 -0.00241 0.00055
Br2 -0.02430 0.03559 -0.01275
Br3 0.00195 -0.00067 -0.00111
Br4 0.00051 -0.00239 0.00010
Br5 0.00096 -0.00209 -0.00062
Br6 0.00120 -0.00077 -0.00099
Br7 -0.00040 -0.00681 0.00115
Br8 -0.00080 0.00313 -0.00077
Br9 -0.00016 -0.00091 0.00023
Br10 -0.00177 -0.00099 0.00087
Br11 -0.00157 -0.00089 0.00047
Br12 -0.00233 -0.00137 -0.00506
Br13 -0.00243 -0.00643 -0.00003
Br14 0.00152 -0.00025 0.00029
Br15 0.00166 -0.00165 0.00147
Br16 0.00198 -0.00143 -0.00076
Br17 0.00083 0.00036 -0.00087
Br18 -0.00096 -0.00681 0.00003
Br19 -0.00189 -0.00029 -0.00042
Br20 -0.00324 0.00019 0.00692
Br21 -0.00123 0.00082 -0.00071
Br22 -0.00160 0.00200 -0.00042
Br23 -0.00585 0.00559 0.00412
Br24 -0.00224 -0.00676 0.00023
Br25 0.00195 0.00080 -0.00210
Br26 0.00236 0.00273 0.00025
Br27 0.00140 0.00390 0.00036
Br28 0.00138 0.00016 0.00006
Br29 0.01558 0.01099 0.00652
Br30 -0.00180 -0.00116 -0.00143
Br31 -0.00351 0.00122 0.00795
Br32 -0.00084 0.00153 0.00007
Br33 -0.00094 0.00054 0.00050
Br34 -0.00320 0.00084 0.00699
Br35 0.01451 0.01198 0.00555
Br36 0.00168 -0.00176 -0.00254
Br37 0.00004 0.00029 -0.00086
Br38 -0.00065 -0.00160 0.00222
Br39 0.00133 -0.00131 0.00094
Br40 -0.02271 0.03649 -0.01245
Br41 -0.00142 0.00045 -0.00147
Br42 0.00165 -0.00169 -0.00600
Br43 -0.00055 0.00046 0.00101
Br44 -0.00137 0.00018 -0.00058
Gd1 0.00151 0.00534 0.00248
Gd2 0.00051 0.00159 0.00093
Gd3 0.00002 -0.00321 0.00069
Gd4 0.00071 -0.13331 -0.00831
Ho1 0.00072 0.00467 0.00117
Ho2 0.00066 -0.00459 -0.00562
Ho3 0.00140 -0.00802 -0.00698
Ho4 -0.00090 0.00302 0.00754
Sc1 0.01517 0.02604 0.00276
Sc2 0.00217 0.01330 -0.00141
Sc3 -0.00188 -0.00334 0.00723
Sc4 0.01532 0.02729 0.00050
Sn1 0.00027 -0.00522 0.00324
Sn2 0.00010 0.00052 0.00201
Sn3 0.00095 0.00530 -0.00380
Sn4 0.00022 0.00084 0.00069

Gd4 moved by 0.00184 -0.01489 -0.00001
Br1 -0.00150 0.00182 0.00007
Br2 0.02322 -0.03838 0.01321
Br3 0.00201 0.00084 -0.00160
Br4 0.00095 0.00166 0.00055
Br5 0.00116 0.00271 -0.00003
Br6 0.00126 0.00047 0.00040
Br7 0.00283 0.00661 0.00038
Br8 -0.00183 -0.00169 -0.00003
Br9 -0.00037 0.00150 0.00073
Br10 -0.00106 0.00176 0.00099
Br11 -0.00131 0.00064 0.00062
Br12 -0.00054 0.00334 0.00649
Br13 0.00093 0.00749 -0.00023
Br14 0.00156 -0.00146 -0.00180
Br15 0.00024 0.00170 -0.00098
Br16 0.00063 -0.00060 0.00117
Br17 0.00104 -0.00079 0.00167
Br18 0.00263 0.00634 0.00061
Br19 -0.00161 0.00152 -0.00150
Br20 0.00222 -0.00017 -0.00595
Br21 -0.00106 0.00076 0.00135
Br22 -0.00153 0.00123 -0.00029
Br23 0.00189 -0.00642 -0.00151
Br24 0.00112 0.00771 -0.00021
Br25 0.00143 -0.00080 -0.00050
Br26 -0.00052 -0.00292 -0.00010
Br27 0.00140 -0.00301 -0.00101
Br28 0.00140 -0.00106 -0.00058
Br29 -0.01315 -0.01214 -0.00432
Br30 -0.00129 0.00247 -0.00057
Br31 0.00432 -0.00157 -0.00916
Br32 -0.00127 -0.00114 0.00134
Br33 -0.00125 -0.00098 0.00063
Br34 -0.00076 0.00005 -0.00451
Br35 -0.01576 -0.01194 -0.00620
Br36 0.00167 -0.00050 -0.00009
Br37 0.00109 -0.00111 0.00086
Br38 0.00196 0.00006 -0.00152
Br39 0.00161 -0.00038 -0.00068
Br40 0.02387 -0.03508 0.01223
Br41 -0.00166 -0.00045 -0.00015
Br42 -0.00224 0.00137 0.00622
Br43 -0.00087 0.00081 -0.00035
Br44 -0.00152 0.00094 -0.00039
Gd1 -0.00144 -0.00396 -0.00451
Gd2 -0.00030 -0.00240 0.00017
Gd3 0.00073 0.00086 -0.00030
Gd4 -0.00229 0.13460 0.00478
Ho1 0.00058 -0.00522 0.00245
Ho2 -0.00002 0.00256 0.00893
Ho3 -0.00175 0.00753 0.00504
Ho4 0.00159 -0.00247 -0.00370
Sc1 -0.01461 -0.02497 -0.00574
Sc2 -0.00261 -0.01544 -0.00109
Sc3 0.00360 0.00310 -0.00281
Sc4 -0.01443 -0.02492 -0.00340
Sn1 0.00041 0.00316 -0.00697
Sn2 -0.00006 -0.00054 0.00049
Sn3 -0.00114 -0.00498 0.00019
Sn4 0.00039 0.00190 0.00124

Gd4 moved by -0.00210 -0.00109 0.01481
Br1 -0.00182 -0.00030 0.00163
Br2 0.00633 -0.00910 0.00636
Br3 0.00194 0.00009 -0.00285
Br4 0.00080 -0.00121 0.00037
Br5 0.00086 0.00045 -0.00026
Br6 0.00136 -0.00045 -0.00147
Br7 0.00177 0.00051 0.00173
Br8 -0.00068 0.00404 -0.00338
Br9 -0.00093 0.00065 0.00219
Br10 -0.00124 0.00031 -0.00012
Br11 -0.00133 -0.00076 -0.00002
Br12 -0.00164 0.00105 0.00337
Br13 -0.00016 0.00100 0.00076
Br14 0.00169 -0.00059 -0.00422
Br15 0.00120 0.00152 0.00004
Br16 0.00059 -0.00412 0.00056
Br17 0.00076 -0.00008 -0.00424
Br18 0.00117 0.00023 0.00134
Br19 -0.00189 0.00205 -0.00155
Br20 -0.00150 0.00100 0.00384
Br21 -0.00107 -0.00096 -0.00192
Br22 -0.00134 0.00176 -0.00148
Br23 -0.03216 0.00644 0.04574
Br24 -0.00014 0.00112 0.00088
Br25 0.00284 0.00048 -0.00815
Br26 0.00190 0.00295 -0.00228
Br27 0.00143 -0.00016 -0.00268
Br28 0.00130 -0.00010 -0.00393
Br29 0.00916 0.00115 0.00782
Br30 -0.00183 -0.00011 -0.00132
Br31 -0.01739 0.00570 0.03835
Br32 -0.00211 -0.00036 -0.00368
Br33 -0.00068 -0.00011 -0.00071
Br34 -0.00178 0.00309 0.00486
Br35 0.00617 0.00026 0.00520
Br36 0.00158 -0.00172 -0.00365
Br37 0.00110 -0.00478 -0.00127
Br38 0.00064 0.00178 0.00041
Br39 0.00161 -0.00090 -0.00144
Br40 0.00891 -0.01114 0.00812
Br41 -0.00277 -0.00366 -0.00344
Br42 -0.00162 -0.00029 0.00438
Br43 -0.00002 0.00235 -0.00282
Br44 -0.00110 0.00044 -0.00115
Gd1 -0.00063 0.00332 -0.00130
Gd2 0.00042 0.00028 0.00362
Gd3 0.00077 -0.00283 0.00914
Gd4 0.02888 0.00713 -0.12934
Ho1 0.00073 -0.00123 0.00229
Ho2 -0.00063 -0.00851 0.00474
Ho3 0.00162 -0.01472 0.01177
Ho4 0.00164 0.00638 0.00274
Sc1 -0.00464 0.00054 -0.01161
Sc2 -0.00034 -0.00254 -0.00425
Sc3 -0.00827 0.00474 0.02796
Sc4 -0.00486 0.00016 -0.01305
Sn1 0.00602 0.00830 0.00641
Sn2 -0.00012 0.00066 0.00502
Sn3 -0.00076 -0.00236 -0.00042
Sn4 0.00027 0.00119 0.00636

Gd4 moved by 0.00210 0.00109 -0.01481
Br1 -0.00138 -0.00029 -0.00104
Br2 -0.00863 0.00936 -0.00690
Br3 0.00203 0.00009 0.00015
Br4 0.00066 0.00047 0.00029
Br5 0.00127 0.00016 -0.00039
Br6 0.00110 0.00016 0.00088
Br7 0.00067 -0.00068 -0.00021
Br8 -0.00194 -0.00257 0.00256
Br9 0.00039 -0.00006 -0.00121
Br10 -0.00159 0.00046 0.00197
Br11 -0.00155 0.00051 0.00111
Br12 -0.00124 0.00091 -0.00200
Br13 -0.00135 0.00002 -0.00101
Br14 0.00139 -0.00111 0.00272
Br15 0.00071 -0.00147 0.00047
Br16 0.00204 0.00214 -0.00016
Br17 0.00111 -0.00034 0.00505
Br18 0.00048 -0.00074 -0.00071
Br19 -0.00161 -0.00081 -0.00036
Br20 0.00045 -0.00097 -0.00279
Br21 -0.00122 0.00256 0.00255
Br22 -0.00179 0.00148 0.00077
Br23 0.03034 -0.00759 -0.04697
Br24 -0.00097 -0.00014 -0.00087
Br25 0.00054 -0.00048 0.00555
Br26 -0.00006 -0.00312 0.00240
Br27 0.00138 0.00104 0.00206
Br28 0.00148 -0.00081 0.00342
Br29 -0.00622 -0.00206 -0.00532
Br30 -0.00125 0.00142 -0.00067
Br31 0.01639 -0.00528 -0.03592
Br32 0.00000 0.00076 0.00509
Br33 -0.00150 -0.00033 0.00184
Br34 -0.00217 -0.00225 -0.00246
Br35 -0.00801 -0.00052 -0.00612
Br36 0.00177 -0.00055 0.00102
Br37 0.00003 0.00391 0.00126
Br38 0.00068 -0.00332 0.00027
Br39 0.00133 -0.00079 0.00168
Br40 -0.00656 0.00974 -0.00724
Br41 -0.00031 0.00363 0.00180
Br42 0.00101 -0.00004 -0.00409
Br43 -0.00140 -0.00109 0.00347
Br44 -0.00180 0.00066 0.00018
Gd1 0.00071 -0.00197 -0.00068
Gd2 -0.00021 -0.00108 -0.00251
Gd3 -0.00003 0.00048 -0.00875
Gd4 -0.03055 -0.00651 0.12587
Ho1 0.00057 0.00068 0.00130
Ho2 0.00127 0.00639 -0.00150
Ho3 -0.00198 0.01442 -0.01379
Ho4 -0.00094 -0.00578 0.00106
Sc1 0.00541 0.00089 0.00866
Sc2 -0.00010 0.00041 0.00175
Sc3 0.00992 -0.00490 -0.02335
Sc4 0.00552 0.00184 0.01014
Sn1 -0.00540 -0.01048 -0.01020
Sn2 0.00015 -0.00070 -0.00253
Sn3 0.00057 0.00269 -0.00317
Sn4 0.00034 0.00157 -0.00443

Ho1 moved by 0.01500 0.00003 -0.00003
Br1 -0.00204 -0.00037 0.00177
Br2 -0.00150 0.00006 -0.00041
Br3 0.01688 -0.00386 -0.02050
Br4 0.03942 0.01219 0.01554
Br5 0.00099 0.00032 -0.00008
Br6 0.00200 0.00041 0.00107
Br7 0.00140 0.00143 0.00160
Br8 -0.00106 -0.00035 -0.00023
Br9 0.00416 -0.00103 -0.01289
Br10 -0.00117 0.00040 0.00159
Br11 0.00005 -0.00007 0.00009
Br12 -0.00160 0.00099 0.00106
Br13 -0.00234 0.00018 0.00006
Br14 0.00265 -0.00170 -0.00160
Br15 0.01746 -0.01634 0.00800
Br16 0.00128 -0.00098 0.00043
Br17 0.00089 -0.00010 0.00044
Br18 0.00019 -0.00124 0.00126
Br19 0.03788 0.01424 0.01452
Br20 -0.00061 -0.00038 0.00187
Br21 -0.00099 0.00071 0.00097
Br22 -0.00073 0.00192 -0.00120
Br23 -0.00188 -0.00045 0.00115
Br24 -0.00151 0.00184 -0.00008
Br25 0.00170 -0.00020 -0.00124
Br26 0.00153 -0.00185 0.00054
Br27 0.00138 0.00044 -0.00028
Br28 0.00133 -0.00057 -0.00014
Br29 0.00122 -0.00082 0.00133
Br30 0.01451 -0.01581 0.00675
Br31 0.00042 -0.00022 -0.00065
Br32 -0.00104 0.00011 0.00070
Br33 -0.00100 -0.00062 0.00052
Br34 -0.00200 0.00048 0.00133
Br35 -0.00079 -0.00017 -0.00050
Br36 0.00279 -0.00222 -0.00017
Br37 0.00071 -0.00171 0.00020
Br38 0.00064 -0.00073 0.00045
Br39 0.00134 -0.00122 0.00085
Br40 0.00111 -0.00061 0.00034
Br41 -0.00102 -0.00189 -0.00032
Br42 0.00128 -0.00065 -0.00142
Br43 -0.00067 0.00063 0.00069
Br44 -0.00090 0.00023 -0.00104
Gd1 -0.00016 0.00093 -0.00260
Gd2 -0.00357 0.00446 -0.00219
Gd3 0.00046 -0.00060 0.00050
Gd4 -0.00053 0.00062 -0.00164
Ho1 -0.10973 -0.00992 0.00535
Ho2 -0.01191 0.01173 -0.00452
Ho3 -0.00015 -0.00017 -0.00120
Ho4 -0.01187 0.01391 -0.00411
Sc1 0.00209 0.00102 -0.00214
Sc2 0.00603 -0.00296 -0.00958
Sc3 0.00080 0.00146 0.00235
Sc4 0.00050 0.00010 -0.00038
Sn1 0.00037 -0.00113 -0.00214
Sn2 -0.00447 -0.00225 0.00228
Sn3 -0.00017 0.00010 -0.00274
Sn4 -0.00008 0.00229 0.00040

Ho1 moved by -0.01500 -0.00003 0.00003
Br1 -0.00116 -0.00023 -0.00117
Br2 -0.00076 0.00015 -0.00001
Br3 -0.01289 0.00406 0.01829
Br4 -0.04004 -0.01443 -0.01581
Br5 0.00113 0.00029 -0.00057
Br6 0.00047 -0.00070 -0.00166
Br7 0.00103 -0.00163 -0.00008
Br8 -0.00157 0.00181 -0.00057
Br9 -0.00470 0.00157 0.01344
Br10 -0.00166 0.00037 0.00026
Br11 -0.00293 -0.00017 0.00098
Br12 -0.00129 0.00097 0.00034
Br13 0.00086 0.00087 -0.00030
Br14 0.00044 -0.00002 0.00009
Br15 -0.01543 0.01672 -0.00758
Br16 0.00134 -0.00103 -0.00003
Br17 0.00097 -0.00034 0.00036
Br18 0.00148 0.00076 -0.00062
Br19 -0.03943 -0.01157 -0.01555
Br20 -0.00043 0.00039 -0.00085
Br21 -0.00130 0.00088 -0.00034
Br22 -0.00239 0.00131 0.00049
Br23 -0.00187 -0.00046 0.00111
Br24 0.00040 -0.00088 0.00010
Br25 0.00168 0.00020 -0.00138
Br26 0.00033 0.00166 -0.00038
Br27 0.00142 0.00044 -0.00038
Br28 0.00145 -0.00034 -0.00038
Br29 0.00154 -0.00019 0.00099
Br30 -0.01772 0.01680 -0.00866
Br31 0.00029 0.00002 -0.00036
Br32 -0.00106 0.00029 0.00072
Br33 -0.00119 0.00018 0.00061
Br34 -0.00195 0.00040 0.00113
Br35 -0.00081 0.00005 -0.00025
Br36 0.00056 -0.00004 -0.00249
Br37 0.00042 0.00086 -0.00019
Br38 0.00068 -0.00081 0.00024
Br39 0.00160 -0.00047 -0.00060
Br40 0.00122 -0.00079 0.00039
Br41 -0.00208 0.00189 -0.00131
Br42 -0.00189 0.00034 0.00169
Br43 -0.00075 0.00064 -0.00004
Br44 -0.00199 0.00088 0.00007
Gd1 0.00023 0.00044 0.00059
Gd2 0.00377 -0.00525 0.00328
Gd3 0.00028 -0.00174 -0.00010
Gd4 -0.00104 0.00039 -0.00189
Ho1 0.11118 0.00942 -0.00182
Ho2 0.01245 -0.01373 0.00775
Ho3 -0.00022 -0.00024 -0.00074
Ho4 0.01266 -0.01340 0.00796
Sc1 -0.00137 0.00027 -0.00080
Sc2 -0.00650 0.00083 0.00712
Sc3 0.00088 -0.00168 0.00217
Sc4 0.00019 0.00202 -0.00257
Sn1 0.00029 -0.00097 -0.00161
Sn2 0.00448 0.00222 0.00023
Sn3 -0.00002 0.00022 -0.00085
Sn4 0.00069 0.00046 0.00154

Ho1 moved by -0.00184 0.01489 0.00001
Br1 -0.00133 0.00050 -0.00039
Br2 -0.00041 -0.00136 0.00102
Br3 -0.00275 0.00743 0.00265
Br4 0.01605 0.01246 0.00622
Br5 0.00120 0.00105 -0.00035
Br6 0.00141 0.00108 -0.00084
Br7 0.00136 0.00038 0.00016
Br8 -0.00279 -0.00586 -0.00081
Br9 -0.00343 0.00192 0.00705
Br10 -0.00140 0.00095 0.00121
Br11 -0.00134 0.00322 0.00107
Br12 -0.00143 0.00153 0.00172
Br13 0.00054 0.00341 -0.00017
Br14 0.00058 -0.00306 -0.00594
Br15 -0.02605 0.04274 -0.01483
Br16 0.00126 -0.00067 0.00016
Br17 0.00086 -0.00022 -0.00044
Br18 0.00148 0.00205 0.00004
Br19 0.01327 0.01318 0.00464
Br20 -0.00307 0.00030 0.00703
Br21 -0.00124 0.00130 -0.00077
Br22 -0.00097 0.00124 -0.00118
Br23 -0.00191 -0.00115 0.00133
Br24 -0.00104 0.00101 -0.00076
Br25 0.00165 -0.00183 -0.00111
Br26 -0.00059 -0.00622 0.00004
Br27 0.00128 -0.00029 -0.00040
Br28 0.00107 -0.00168 -0.00030
Br29 0.00124 -0.00146 0.00175
Br30 -0.02596 0.03782 -0.01417
Br31 0.00048 -0.00118 -0.00073
Br32 -0.00109 -0.00039 0.00012
Br33 -0.00118 -0.00231 0.00031
Br34 -0.00196 -0.00012 0.00008
Br35 -0.00097 -0.00201 -0.00056
Br36 0.00083 -0.00091 0.00391
Br37 -0.00090 -0.00733 0.00038
Br38 0.00073 -0.00109 0.00024
Br39 0.00161 -0.00101 0.00068
Br40 0.00081 -0.00247 -0.00008
Br41 -0.00311 -0.00586 -0.00043
Br42 0.00167 -0.00161 -0.00577
Br43 -0.00086 0.00022 0.00100
Br44 -0.00277 -0.00030 0.00136
Gd1 -0.00029 -0.00119 -0.00070
Gd2 0.00192 -0.00820 -0.00563
Gd3 0.00167 0.00296 0.00320
Gd4 -0.00056 0.00547 -0.00234
Ho1 0.00500 -0.14877 -0.00085
Ho2 0.01548 0.02637 0.00513
Ho3 0.00019 0.00163 -0.00060
Ho4 0.01477 0.02777 0.00481
Sc1 0.00084 -0.00290 -0.00822
Sc2 -0.00311 -0.00410 0.00372
Sc3 0.00233 0.01242 0.00195
Sc4 -0.00079 0.00353 0.00368
Sn1 0.00044 -0.00046 -0.00131
Sn2 0.00010 -0.00352 0.00578
Sn3 -0.00019 -0.00043 -0.00201
Sn4 0.00136 0.00602 -0.00075

Ho1 moved by 0.00184 -0.01489 -0.00001
Br1 -0.00186 -0.00110 0.00099
Br2 -0.00184 0.00157 -0.00142
Br3 0.00692 -0.00736 -0.00570
Br4 -0.01489 -0.01325 -0.00566
Br5 0.00092 -0.00044 -0.00030
Br6 0.00106 -0.00138 0.00025
Br7 0.00107 -0.00059 0.00136
Br8 0.00015 0.00729 0.00000
Br9 0.00279 -0.00119 -0.00586
Br10 -0.00143 -0.00019 0.00065
Br11 -0.00155 -0.00348 -0.00001
Br12 -0.00146 0.00043 -0.00032
Br13 -0.00202 -0.00234 -0.00007
Br14 0.00249 0.00135 0.00441
Br15 0.02648 -0.03947 0.01428
Br16 0.00136 -0.00133 0.00024
Br17 0.00100 -0.00020 0.00124
Br18 0.00018 -0.00252 0.00059
Br19 -0.01649 -0.01189 -0.00646
Br20 0.00201 -0.00028 -0.00601
Br21 -0.00105 0.00029 0.00141
Br22 -0.00215 0.00201 0.00047
Br23 -0.00184 0.00024 0.00093
Br24 -0.00007 -0.00006 0.00077
Br25 0.00173 0.00183 -0.00151
Br26 0.00244 0.00604 0.00011
Br27 0.00152 0.00117 -0.00026
Br28 0.00171 0.00078 -0.00023
Br29 0.00151 0.00046 0.00057
Br30 0.02427 -0.03947 0.01330
Br31 0.00023 0.00098 -0.00028
Br32 -0.00101 0.00079 0.00129
Br33 -0.00100 0.00187 0.00082
Br34 -0.00199 0.00099 0.00238
Br35 -0.00064 0.00189 -0.00019
Br36 0.00253 -0.00136 -0.00657
Br37 0.00204 0.00650 -0.00038
Br38 0.00059 -0.00045 0.00045
Br39 0.00132 -0.00069 -0.00043
Br40 0.00152 0.00107 0.00083
Br41 0.00003 0.00585 -0.00120
Br42 -0.00227 0.00129 0.00607
Br43 -0.00055 0.00105 -0.00036
Br44 -0.00012 0.00142 -0.00235
Gd1 0.00036 0.00255 -0.00131
Gd2 -0.00173 0.00747 0.00675
Gd3 -0.00092 -0.00532 -0.00279
Gd4 -0.00101 -0.00446 -0.00120
Ho1 -0.00363 0.14791 0.00445
Ho2 -0.01464 -0.02813 -0.00183
Ho3 -0.00056 -0.00203 -0.00135
Ho4 -0.01428 -0.02752 -0.00103
Sc1 -0.00012 0.00416 0.00526
Sc2 0.00262 0.00198 -0.00613
Sc3 -0.00065 -0.01264 0.00257
Sc4 0.00149 -0.00139 -0.00664
Sn1 0.00022 -0.00165 -0.00244
Sn2 -0.00009 0.00346 -0.00331
Sn3 0.00000 0.00076 -0.00159
Sn4 -0.00075 -0.00326 0.00270

Ho1 moved by -0.00210 -0.00109 0.01481
Br1 -0.00038 0.00014 -0.00638
Br2 -0.00084 0.00157 -0.00044
Br3 -0.02850 0.00867 0.04581
Br4 0.00999 0.00094 0.00731
Br5 0.00143 0.00040 -0.00155
Br6 0.00028 -0.00069 -0.00449
Br7 0.00012 -0.00384 -0.00155
Br8 -0.00098 0.00134 0.00065
Br9 -0.01365 0.00391 0.03153
Br10 -0.00152 0.00067 -0.00279
Br11 -0.00139 -0.00082 -0.00125
Br12 -0.00112 0.00118 -0.00292
Br13 0.00045 0.00387 -0.00212
Br14 0.00129 -0.00104 0.00156
Br15 0.00936 -0.01091 0.00788
Br16 0.00152 -0.00086 -0.00091
Br17 0.00101 -0.00191 -0.00197
Br18 0.00162 0.00289 -0.00247
Br19 0.00674 0.00206 0.00644
Br20 -0.00119 0.00101 0.00295
Br21 -0.00134 0.00097 -0.00455
Br22 -0.00228 -0.00144 -0.00003
Br23 -0.00195 -0.00046 -0.00040
Br24 -0.00047 -0.00381 -0.00128
Br25 0.00142 -0.00005 0.00008
Br26 0.00157 0.00026 0.00103
Br27 0.00152 -0.00016 -0.00097
Br28 0.00158 -0.00051 -0.00139
Br29 0.00124 0.00098 0.00051
Br30 0.00732 -0.01104 0.00809
Br31 -0.00034 0.00025 0.00129
Br32 -0.00093 -0.00008 -0.00055
Br33 -0.00130 -0.00008 0.00061
Br34 -0.00198 -0.00020 -0.00136
Br35 -0.00071 -0.00100 -0.00037
Br36 0.00205 0.00171 0.00167
Br37 0.00097 0.00032 0.00082
Br38 0.00096 -0.00085 -0.00032
Br39 0.00213 0.00081 -0.00311
Br40 0.00082 -0.00148 0.00007
Br41 -0.00095 0.00040 0.00019
Br42 -0.00142 -0.00045 0.00360
Br43 -0.00058 0.00062 -0.00136
Br44 -0.00149 0.00313 -0.00048
Gd1 0.00041 -0.00085 0.00789
Gd2 0.00198 -0.01443 0.01345
Gd3 -0.00021 0.00153 0.00018
Gd4 -0.00072 -0.00050 -0.00126
Ho1 0.02021 0.00993 -0.12390
Ho2 -0.00456 -0.00172 -0.00888
Ho3 0.00016 0.00042 0.00228
Ho4 -0.00459 -0.00060 -0.01016
Sc1 -0.00068 -0.00607 0.00198
Sc2 -0.00998 0.00384 0.02451
Sc3 0.00083 -0.00154 -0.00085
Sc4 0.00151 0.00661 -0.00028
Sn1 0.00023 -0.00036 0.00210
Sn2 0.00570 0.00868 0.00969
Sn3 0.00000 -0.00013 0.00368
Sn4 -0.00037 -0.00121 0.00249

Ho1 moved by 0.00210 0.00109 -0.01481
Br1 -0.00281 -0.00073 0.00697
Br2 -0.00143 -0.00136 0.00002
Br3 0.03054 -0.00812 -0.04485
Br4 -0.00828 -0.00154 -0.00645
Br5 0.00069 0.00021 0.00090
Br6 0.00219 0.00039 0.00392
Br7 0.00231 0.00367 0.00309
Br8 -0.00164 0.00014 -0.00145
Br9 0.01478 -0.00386 -0.03402
Br10 -0.00132 0.00009 0.00463
Br11 -0.00150 0.00057 0.00232
Br12 -0.00177 0.00078 0.00432
Br13 -0.00195 -0.00283 0.00189
Br14 0.00179 -0.00066 -0.00303
Br15 -0.00742 0.01090 -0.00723
Br16 0.00110 -0.00115 0.00131
Br17 0.00085 0.00147 0.00278
Br18 0.00003 -0.00339 0.00312
Br19 -0.01046 -0.00094 -0.00856
Br20 0.00017 -0.00100 -0.00199
Br21 -0.00095 0.00061 0.00517
Br22 -0.00085 0.00465 -0.00067
Br23 -0.00179 -0.00045 0.00266
Br24 -0.00065 0.00479 0.00131
Br25 0.00197 0.00005 -0.00269
Br26 0.00028 -0.00041 -0.00088
Br27 0.00128 0.00103 0.00031
Br28 0.00120 -0.00039 0.00087
Br29 0.00152 -0.00199 0.00181
Br30 -0.01041 0.01234 -0.01024
Br31 0.00105 -0.00045 -0.00232
Br32 -0.00117 0.00047 0.00197
Br33 -0.00089 -0.00036 0.00052
Br34 -0.00198 0.00108 0.00381
Br35 -0.00089 0.00089 -0.00038
Br36 0.00130 -0.00394 -0.00425
Br37 0.00015 -0.00118 -0.00082
Br38 0.00036 -0.00068 0.00100
Br39 0.00081 -0.00249 0.00336
Br40 0.00151 0.00009 0.00067
Br41 -0.00214 -0.00043 -0.00182
Br42 0.00084 0.00013 -0.00338
Br43 -0.00084 0.00066 0.00202
Br44 -0.00141 -0.00201 -0.00048
Gd1 -0.00034 0.00222 -0.00990
Gd2 -0.00177 0.01354 -0.01227
Gd3 0.00095 -0.00387 0.00018
Gd4 -0.00084 0.00151 -0.00224
Ho1 -0.01875 -0.01024 0.12725
Ho2 0.00516 -0.00048 0.01217
Ho3 -0.00053 -0.00084 -0.00422
Ho4 0.00533 0.00131 0.01395
Sc1 0.00142 0.00742 -0.00489
Sc2 0.00958 -0.00601 -0.02712
Sc3 0.00085 0.00132 0.00537
Sc4 -0.00082 -0.00452 -0.00264
Sn1 0.00043 -0.00173 -0.00585
Sn2 -0.00564 -0.00864 -0.00717
Sn3 -0.00019 0.00044 -0.00729
Sn4 0.00098 0.00395 -0.00057

Ho2 moved by 0.01500 0.00003 -0.00003
Br1 -0.00162 -0.00018 0.00033
Br2 -0.00266 -0.00027 -0.00014
Br3 0.00277 -0.00092 0.00011
Br4 0.00084 -0.00179 0.00051
Br5 0.00104 0.00038 -0.00015
Br6 0.00114 -0.00030 0.00010
Br7 0.00117 -0.00003 0.00073
Br8 0.03993 0.01479 0.01357
Br9 0.00113 -0.00019 -0.00110
Br10 -0.00138 0.00038 0.00108
Br11 -0.00091 -0.00078 0.00013
Br12 -0.00177 0.00122 0.00219
Br13 -0.00166 0.00189 -0.00016
Br14 0.01623 -0.00326 -0.01804
Br15 0.04230 0.01319 0.01372
Br16 0.00123 -0.00111 0.00042
Br17 0.00130 -0.00065 0.00187
Br18 0.00099 0.00113 0.00113
Br19 0.01310 -0.01526 0.00750
Br20 0.00441 -0.00206 -0.01418
Br21 -0.00092 0.00067 0.00141
Br22 -0.00026 0.00174 -0.00093
Br23 -0.00193 -0.00050 0.00160
Br24 -0.00056 0.00043 -0.00010
Br25 0.00367 -0.00038 -0.00253
Br26 0.01607 -0.01530 0.00896
Br27 0.00138 0.00052 -0.00015
Br28 0.00134 -0.00018 -0.00009
Br29 0.00084 -0.00151 0.00217
Br30 -0.00091 -0.00124 -0.00052
Br31 0.00061 -0.00052 0.00090
Br32 -0.00094 0.00017 0.00118
Br33 -0.00090 -0.00068 -0.00056
Br34 -0.00201 0.00043 0.00124
Br35 -0.00108 -0.00003 -0.00051
Br36 0.00169 -0.00144 -0.00140
Br37 0.00130 -0.00185 0.00043
Br38 0.00065 -0.00076 0.00039
Br39 0.00142 -0.00096 0.00028
Br40 0.00103 -0.00097 0.00049
Br41 -0.00138 -0.00170 -0.00070
Br42 -0.00025 -0.00029 0.00002
Br43 -0.00067 0.00060 0.00032
Br44 -0.00135 0.00030 -0.00051
Gd1 0.00005 0.00068 -0.00205
Gd2 -0.00024 0.00042 -0.00007
Gd3 -0.00605 -0.00409 0.00074
Gd4 0.00089 0.00106 -0.00248
Ho1 -0.01148 0.01341 -0.00380
Ho2 -0.10882 -0.01032 0.00568
Ho3 -0.00021 -0.00024 -0.00132
Ho4 0.00020 0.00223 0.00191
Sc1 0.00617 -0.00159 -0.00963
Sc2 -0.00019 -0.00197 -0.00019
Sc3 -0.01313 0.01272 -0.00426
Sc4 0.00063 0.00109 -0.00138
Sn1 0.00010 -0.00094 -0.00333
Sn2 -0.00225 0.00285 0.00004
Sn3 -0.00009 0.00013 -0.00202
Sn4 -0.00003 0.00182 0.00113

Ho2 moved by -0.01500 -0.00003 0.00003
Br1 -0.00158 -0.00042 0.00029
Br2 0.00041 0.00048 -0.00027
Br3 0.00119 0.00110 -0.00284
Br4 0.00062 0.00104 0.00014
Br5 0.00109 0.00023 -0.00050
Br6 0.00132 0.00000 -0.00069
Br7 0.00127 -0.00017 0.00080
Br8 -0.04059 -0.01187 -0.01353
Br9 -0.00168 0.00079 0.00209
Br10 -0.00145 0.00039 0.00077
Br11 -0.00197 0.00053 0.00095
Br12 -0.00112 0.00074 -0.00080
Br13 0.00016 -0.00085 -0.00010
Br14 -0.01305 0.00163 0.01690
Br15 -0.04266 -0.01473 -0.01405
Br16 0.00138 -0.00090 -0.00002
Br17 0.00057 0.00022 -0.00106
Br18 0.00066 -0.00162 -0.00049
Br19 -0.01677 0.01625 -0.00937
Br20 -0.00547 0.00201 0.01477
Br21 -0.00137 0.00092 -0.00077
Br22 -0.00286 0.00150 0.00021
Br23 -0.00182 -0.00041 0.00067
Br24 -0.00055 0.00053 0.00012
Br25 -0.00027 0.00035 -0.00010
Br26 -0.01406 0.01535 -0.00886
Br27 0.00142 0.00036 -0.00051
Br28 0.00144 -0.00073 -0.00043
Br29 0.00192 0.00051 0.00015
Br30 -0.00219 0.00257 -0.00148
Br31 0.00009 0.00031 -0.00189
Br32 -0.00117 0.00023 0.00023
Br33 -0.00129 0.00023 0.00169
Br34 -0.00195 0.00044 0.00121
Br35 -0.00053 -0.00008 -0.00024
Br36 0.00166 -0.00082 -0.00123
Br37 -0.00016 0.00099 -0.00042
Br38 0.00067 -0.00077 0.00029
Br39 0.00151 -0.00073 -0.00003
Br40 0.00130 -0.00042 0.00025
Br41 -0.00171 0.00169 -0.00094
Br42 -0.00035 -0.00003 0.00024
Br43 -0.00075 0.00067 0.00033
Br44 -0.00154 0.00082 -0.00047
Gd1 0.00003 0.00069 0.00004
Gd2 0.00046 -0.00122 0.00119
Gd3 0.00675 0.00173 -0.00033
Gd4 -0.00245 -0.00005 -0.00106
Ho1 0.01288 -0.01404 0.00744
Ho2 0.10976 0.00839 -0.00241
Ho3 -0.00016 -0.00017 -0.00062
Ho4 0.00050 -0.00165 0.00191
Sc1 -0.00548 0.00289 0.00674
Sc2 -0.00025 -0.00016 -0.00232
Sc3 0.01471 -0.01286 0.00872
Sc4 0.00006 0.00102 -0.00156
Sn1 0.00056 -0.00116 -0.00043
Sn2 0.00228 -0.00287 0.00244
Sn3 -0.00010 0.00019 -0.00158
Sn4 0.00064 0.00094 0.00081

Ho2 moved by -0.00184 0.01489 0.00001
Br1 -0.00144 -0.00057 -0.00090
Br2 0.00032 0.00329 -0.00024
Br3 0.00129 -0.00244 0.00367
Br4 -0.00094 -0.00711 0.00027
Br5 0.00111 -0.00039 -0.00048
Br6 0.00145 -0.00010 0.00049
Br7 0.00085 -0.00208 0.00043
Br8 0.01443 0.01337 0.00473
Br9 0.00172 -0.00138 -0.00547
Br10 -0.00162 -0.00003 0.00131
Br11 -0.00273 0.00032 0.00210
Br12 -0.00111 0.00141 -0.00044
Br13 -0.00129 0.00074 -0.00097
Br14 -0.00460 0.00545 0.00984
Br15 0.01642 0.01272 0.00516
Br16 0.00154 -0.00017 0.00009
Br17 0.00094 0.00165 -0.00037
Br18 0.00090 -0.00009 -0.00047
Br19 -0.02518 0.03843 -0.01638
Br20 -0.00341 0.00171 0.00661
Br21 -0.00104 0.00122 0.00081
Br22 -0.00181 0.00529 -0.00051
Br23 -0.00211 -0.00030 0.00202
Br24 -0.00089 -0.00159 -0.00019
Br25 0.00160 -0.00049 -0.00658
Br26 -0.02504 0.04271 -0.01797
Br27 0.00142 0.00100 -0.00042
Br28 0.00113 -0.00075 -0.00135
Br29 0.00196 0.00219 0.00057
Br30 -0.00280 -0.00549 -0.00068
Br31 -0.00251 -0.00001 0.00597
Br32 -0.00099 0.00068 0.00001
Br33 -0.00079 -0.00132 -0.00046
Br34 -0.00202 -0.00013 0.00144
Br35 -0.00001 -0.00220 0.00085
Br36 0.00137 -0.00300 -0.00185
Br37 -0.00094 -0.00720 0.00032
Br38 0.00047 -0.00155 0.00027
Br39 0.00126 -0.00223 -0.00009
Br40 0.00097 -0.00157 0.00080
Br41 -0.00351 -0.00619 -0.00098
Br42 -0.00016 -0.00123 -0.00006
Br43 -0.00077 0.00021 -0.00082
Br44 -0.00174 -0.00175 -0.00049
Gd1 0.00020 0.00034 -0.00069
Gd2 0.00054 0.00502 -0.00237
Gd3 0.00138 -0.00437 0.00784
Gd4 -0.00046 -0.00309 -0.00936
Ho1 0.01462 0.02670 0.00575
Ho2 0.00483 -0.15013 -0.00398
Ho3 -0.00036 0.00011 -0.00027
Ho4 0.00241 0.01366 0.00171
Sc1 -0.00283 -0.00152 0.00506
Sc2 -0.00127 0.00204 0.00400
Sc3 0.01634 0.02597 0.00763
Sc4 0.00038 0.00602 -0.00226
Sn1 0.00005 -0.00307 -0.00120
Sn2 0.00068 -0.00675 -0.00366
Sn3 0.00030 0.00221 -0.00131
Sn4 0.00149 0.00582 0.00349

Ho2 moved by 0.00184 -0.01489 -0.00001
Br1 -0.00176 -0.00003 0.00151
Br2 -0.00256 -0.00305 -0.00016
Br3 0.00268 0.00262 -0.00640
Br4 0.00241 0.00639 0.00039
Br5 0.00101 0.00100 -0.00017
Br6 0.00101 -0.00020 -0.00108
Br7 0.00159 0.00189 0.00110
Br8 -0.01675 -0.01186 -0.00544
Br9 -0.00226 0.00198 0.00648
Br10 -0.00122 0.00080 0.00054
Br11 -0.00015 -0.00058 -0.00103
Br12 -0.00178 0.00055 0.00182
Br13 -0.00022 0.00029 0.00072
Br14 0.00780 -0.00732 -0.01152
Br15 -0.01479 -0.01273 -0.00473
Br16 0.00108 -0.00185 0.00031
Br17 0.00093 -0.00209 0.00119
Br18 0.00076 -0.00041 0.00110
Br19 0.02300 -0.04022 0.01568
Br20 0.00228 -0.00156 -0.00543
Br21 -0.00125 0.00036 -0.00018
Br22 -0.00131 -0.00208 -0.00021
Br23 -0.00164 -0.00060 0.00025
Br24 -0.00022 0.00255 0.00021
Br25 0.00178 0.00050 0.00393
Br26 0.02553 -0.03971 0.01692
Br27 0.00139 -0.00012 -0.00024
Br28 0.00165 -0.00014 0.00083
Br29 0.00080 -0.00318 0.00174
Br30 -0.00028 0.00680 -0.00131
Br31 0.00320 -0.00019 -0.00696
Br32 -0.00111 -0.00028 0.00141
Br33 -0.00139 0.00089 0.00159
Br34 -0.00193 0.00101 0.00102
Br35 -0.00159 0.00208 -0.00160
Br36 0.00198 0.00074 -0.00079
Br37 0.00206 0.00634 -0.00032
Br38 0.00085 0.00001 0.00041
Br39 0.00168 0.00054 0.00033
Br40 0.00136 0.00018 -0.00005
Br41 0.00041 0.00616 -0.00066
Br42 -0.00043 0.00091 0.00033
Br43 -0.00065 0.00106 0.00146
Br44 -0.00115 0.00286 -0.00049
Gd1 -0.00012 0.00104 -0.00131
Gd2 -0.00033 -0.00582 0.00350
Gd3 -0.00067 0.00196 -0.00748
Gd4 -0.00111 0.00407 0.00581
Ho1 -0.01352 -0.02755 -0.00218
Ho2 -0.00414 0.14794 0.00715
Ho3 -0.00001 -0.00053 -0.00168
Ho4 -0.00171 -0.01308 0.00211
Sc1 0.00352 0.00283 -0.00790
Sc2 0.00085 -0.00415 -0.00653
Sc3 -0.01447 -0.02589 -0.00307
Sc4 0.00031 -0.00390 -0.00069
Sn1 0.00060 0.00097 -0.00256
Sn2 -0.00065 0.00678 0.00616
Sn3 -0.00049 -0.00189 -0.00229
Sn4 -0.00088 -0.00309 -0.00154

Ho2 moved by -0.00210 -0.00109 0.01481
Br1 -0.00150 -0.00080 -0.00201
Br2 0.00001 0.00288 -0.00213
Br3 0.00167 0.00092 -0.00001
Br4 0.00127 0.00026 0.00131
Br5 0.00131 -0.00015 -0.00132
Br6 0.00219 0.00145 -0.00242
Br7 0.00081 -0.00089 0.00046
Br8 0.00649 0.00181 0.00643
Br9 -0.00129 0.00002 0.00369
Br10 -0.00134 0.00052 -0.00047
Br11 -0.00164 0.00266 0.00076
Br12 -0.00061 -0.00001 -0.00625
Br13 -0.00058 -0.00397 -0.00152
Br14 -0.02854 0.00775 0.04593
Br15 0.00760 0.00043 0.00580
Br16 0.00178 -0.00032 -0.00091
Br17 0.00046 0.00091 -0.00456
Br18 -0.00011 -0.00376 -0.00206
Br19 0.00772 -0.01243 0.00893
Br20 -0.01448 0.00522 0.03270
Br21 -0.00127 0.00160 -0.00485
Br22 -0.00122 0.00259 -0.00203
Br23 -0.00184 0.00020 -0.00211
Br24 -0.00061 -0.00044 -0.00001
Br25 0.00061 -0.00227 0.00326
Br26 0.01131 -0.01282 0.00942
Br27 0.00158 0.00015 -0.00134
Br28 0.00152 -0.00201 -0.00203
Br29 0.00199 0.00287 -0.00179
Br30 -0.00098 0.00108 0.00003
Br31 -0.00054 0.00074 0.00266
Br32 -0.00101 -0.00001 -0.00258
Br33 -0.00097 -0.00278 0.00060
Br34 -0.00196 0.00032 -0.00046
Br35 -0.00060 0.00136 -0.00070
Br36 0.00160 -0.00072 0.00008
Br37 0.00117 0.00008 0.00096
Br38 0.00076 -0.00108 -0.00018
Br39 0.00155 -0.00102 -0.00162
Br40 0.00108 0.00047 -0.00014
Br41 -0.00111 0.00042 0.00031
Br42 -0.00094 0.00010 0.00168
Br43 -0.00060 0.00024 -0.00104
Br44 -0.00164 0.00052 -0.00046
Gd1 0.00030 0.00027 0.00572
Gd2 -0.00064 -0.00261 0.00139
Gd3 0.00838 0.00911 0.01132
Gd4 -0.00192 -0.00664 0.00136
Ho1 -0.00464 -0.00151 -0.00884
Ho2 0.02005 0.00615 -0.12506
Ho3 0.00004 0.00012 0.00332
Ho4 0.00026 -0.00093 -0.00136
Sc1 -0.00864 0.00680 0.02439
Sc2 0.00104 0.00425 -0.00003
Sc3 -0.00510 -0.00084 -0.01021
Sc4 0.00052 0.00055 -0.00071
Sn1 0.00049 -0.00188 0.00547
Sn2 0.00033 -0.01042 0.01014
Sn3 0.00006 0.00090 0.00116
Sn4 0.00032 0.00458 0.00195

Ho2 moved by 0.00210 0.00109 -0.01481
Br1 -0.00170 0.00021 0.00261
Br2 -0.00226 -0.00267 0.00173
Br3 0.00229 -0.00075 -0.00267
Br4 0.00019 -0.00101 -0.00066
Br5 0.00082 0.00077 0.00067
Br6 0.00028 -0.00173 0.00183
Br7 0.00162 0.00070 0.00107
Br8 -0.00939 -0.00050 -0.00742
Br9 0.00078 0.00057 -0.00276
Br10 -0.00149 0.00025 0.00233
Br11 -0.00125 -0.00289 0.00033
Br12 -0.00228 0.00197 0.00763
Br13 -0.00093 0.00504 0.00128
Br14 0.02989 -0.00861 -0.04383
Br15 -0.00539 -0.00022 -0.00514
Br16 0.00083 -0.00169 0.00131
Br17 0.00142 -0.00134 0.00538
Br18 0.00176 0.00329 0.00271
Br19 -0.01119 0.01357 -0.01100
Br20 0.01510 -0.00589 -0.03516
Br21 -0.00102 -0.00001 0.00547
Br22 -0.00191 0.00065 0.00131
Br23 -0.00191 -0.00111 0.00437
Br24 -0.00050 0.00141 0.00002
Br25 0.00275 0.00225 -0.00584
Br26 -0.00949 0.01268 -0.00912
Br27 0.00123 0.00072 0.00068
Br28 0.00126 0.00109 0.00151
Br29 0.00075 -0.00389 0.00413
Br30 -0.00211 0.00021 -0.00202
Br31 0.00126 -0.00095 -0.00371
Br32 -0.00109 0.00040 0.00398
Br33 -0.00121 0.00233 0.00054
Br34 -0.00199 0.00056 0.00292
Br35 -0.00101 -0.00148 -0.00006
Br36 0.00175 -0.00154 -0.00270
Br37 -0.00005 -0.00091 -0.00096
Br38 0.00056 -0.00046 0.00086
Br39 0.00138 -0.00068 0.00187
Br40 0.00125 -0.00187 0.00088
Br41 -0.00197 -0.00043 -0.00194
Br42 0.00035 -0.00042 -0.00144
Br43 -0.00082 0.00103 0.00170
Br44 -0.00126 0.00059 -0.00051
Gd1 -0.00022 0.00109 -0.00773
Gd2 0.00086 0.00180 -0.00030
Gd3 -0.00760 -0.01138 -0.01087
Gd4 0.00035 0.00769 -0.00487
Ho1 0.00596 0.00109 0.01244
Ho2 -0.01945 -0.00833 0.12817
Ho3 -0.00041 -0.00052 -0.00526
Ho4 0.00044 0.00151 0.00518
Sc1 0.00940 -0.00555 -0.02743
Sc2 -0.00148 -0.00641 -0.00245
Sc3 0.00675 0.00050 0.01473
Sc4 0.00017 0.00156 -0.00221
Sn1 0.00017 -0.00022 -0.00922
Sn2 -0.00030 0.01032 -0.00762
Sn3 -0.00025 -0.00058 -0.00476
Sn4 0.00029 -0.00182 -0.00002

Ho3 moved by 0.01500 0.00003 -0.00003
Br1 -0.00158 -0.00036 0.00105
Br2 -0.00076 0.00059 -0.00038
Br3 0.00192 -0.00007 -0.00166
Br4 0.00065 -0.00060 0.00029
Br5 0.00187 -0.00203 -0.00046
Br6 0.00118 -0.00029 -0.00054
Br7 0.00190 -0.00128 0.00069
Br8 -0.00124 0.00085 -0.00040
Br9 -0.00023 0.00018 0.00042
Br10 -0.00071 0.00101 -0.00016
Br11 -0.00136 -0.00073 0.00026
Br12 -0.00144 0.00043 0.00154
Br13 -0.00075 0.00016 0.00005
Br14 0.00159 -0.00076 -0.00119
Br15 0.00094 -0.00003 0.00021
Br16 0.00185 -0.00098 0.00028
Br17 0.00243 -0.00093 -0.00069
Br18 0.00078 -0.00051 0.00047
Br19 -0.00179 0.00057 -0.00102
Br20 -0.00057 -0.00001 0.00077
Br21 -0.00095 -0.00136 -0.00139
Br22 -0.00104 0.00172 0.00013
Br23 0.00473 -0.00452 0.00323
Br24 -0.00078 -0.00080 -0.00062
Br25 0.00254 0.00062 -0.00214
Br26 0.00090 0.00008 -0.00002
Br27 0.04759 0.01045 -0.00814
Br28 0.01159 -0.00229 0.00279
Br29 0.00225 -0.00112 0.00191
Br30 -0.00159 0.00046 -0.00101
Br31 0.00069 -0.00017 -0.00104
Br32 0.00896 -0.00624 -0.00424
Br33 -0.00061 0.00048 0.00110
Br34 0.01011 0.00270 0.00228
Br35 -0.00039 0.00083 -0.00123
Br36 0.00160 -0.00187 -0.00109
Br37 0.00055 -0.00025 -0.00010
Br38 0.02394 -0.02008 -0.00283
Br39 0.00250 -0.00170 0.00039
Br40 0.00399 -0.00003 0.00245
Br41 -0.00141 0.00011 -0.00081
Br42 0.00040 -0.00016 -0.00086
Br43 0.02396 0.00742 -0.00889
Br44 -0.00064 0.00048 0.00013
Gd1 0.00070 0.00144 -0.00162
Gd2 0.00060 0.00073 0.00124
Gd3 -0.00392 0.00278 0.00019
Gd4 -0.00454 0.00162 -0.00049
Ho1 0.00069 0.00011 0.00218
Ho2 0.00029 -0.00121 0.00184
Ho3 -0.10237 -0.00748 0.01106
Ho4 0.00035 0.00040 0.00210
Sc1 -0.00003 0.00107 -0.00234
Sc2 -0.00003 0.00034 -0.00184
Sc3 0.00052 -0.00041 0.00271
Sc4 -0.00636 0.00139 0.00598
Sn1 -0.00920 0.01270 0.00260
Sn2 -0.00028 0.00050 0.00248
Sn3 -0.01188 0.00613 0.00106
Sn4 -0.00815 -0.00007 -0.00667

Ho3 moved by -0.01500 -0.00003 0.00003
Br1 -0.00163 -0.00023 -0.00045
Br2 -0.00151 -0.00039 -0.00003
Br3 0.00204 0.00024 -0.00105
Br4 0.00081 -0.00014 0.00037
Br5 0.00027 0.00264 -0.00019
Br6 0.00128 0.00000 -0.00004
Br7 0.00053 0.00109 0.00083
Br8 -0.00138 0.00061 -0.00040
Br9 -0.00030 0.00041 0.00055
Br10 -0.00213 -0.00024 0.00202
Br11 -0.00153 0.00049 0.00083
Br12 -0.00144 0.00154 -0.00016
Br13 -0.00075 0.00090 -0.00031
Br14 0.00148 -0.00095 -0.00031
Br15 0.00097 0.00008 0.00029
Br16 0.00077 -0.00104 0.00012
Br17 -0.00058 0.00051 0.00151
Br18 0.00088 0.00003 0.00016
Br19 -0.00171 0.00066 -0.00089
Br20 -0.00047 0.00003 0.00023
Br21 -0.00135 0.00299 0.00206
Br22 -0.00209 0.00150 -0.00084
Br23 -0.00853 0.00348 -0.00081
Br24 -0.00033 0.00178 0.00065
Br25 0.00084 -0.00062 -0.00048
Br26 0.00095 -0.00026 0.00017
Br27 -0.04781 -0.01095 0.00809
Br28 -0.00891 0.00140 -0.00356
Br29 0.00050 0.00012 0.00040
Br30 -0.00149 0.00085 -0.00098
Br31 0.00001 -0.00003 0.00005
Br32 -0.01111 0.00647 0.00558
Br33 -0.00157 -0.00091 0.00004
Br34 -0.01367 -0.00148 0.00071
Br35 -0.00121 -0.00093 0.00048
Br36 0.00175 -0.00040 -0.00153
Br37 0.00057 -0.00059 0.00010
Br38 -0.02279 0.01930 0.00364
Br39 0.00044 0.00000 -0.00014
Br40 -0.00169 -0.00136 -0.00171
Br41 -0.00167 -0.00012 -0.00082
Br42 -0.00099 -0.00017 0.00111
Br43 -0.02433 -0.00535 0.00865
Br44 -0.00226 0.00064 -0.00111
Gd1 -0.00064 -0.00008 -0.00038
Gd2 -0.00038 -0.00154 -0.00014
Gd3 0.00468 -0.00513 0.00024
Gd4 0.00304 -0.00061 -0.00310
Ho1 0.00061 -0.00066 0.00142
Ho2 0.00035 -0.00086 0.00143
Ho3 0.10377 0.00698 -0.01310
Ho4 0.00035 0.00017 0.00171
Sc1 0.00076 0.00024 -0.00058
Sc2 -0.00040 -0.00248 -0.00065
Sc3 0.00117 0.00019 0.00179
Sc4 0.00707 0.00070 -0.00894
Sn1 0.01001 -0.01498 -0.00643
Sn2 0.00032 -0.00052 -0.00001
Sn3 0.01167 -0.00582 -0.00465
Sn4 0.00876 0.00282 0.00858

Ho3 moved by -0.00184 0.01489 0.00001
Br1 -0.00160 -0.00248 -0.00126
Br2 -0.00166 -0.00138 0.00063
Br3 0.00190 -0.00088 -0.00133
Br4 0.00057 -0.00082 0.00030
Br5 0.00067 -0.00450 -0.00056
Br6 0.00101 -0.00236 -0.00035
Br7 0.00002 -0.00108 -0.00057
Br8 -0.00133 0.00119 -0.00045
Br9 0.00013 -0.00026 -0.00075
Br10 -0.00291 -0.00411 0.00273
Br11 -0.00175 -0.00303 0.00061
Br12 -0.00182 -0.00082 0.00098
Br13 -0.00124 -0.00185 -0.00015
Br14 0.00124 -0.00131 -0.00196
Br15 0.00091 -0.00072 0.00027
Br16 -0.00048 -0.00699 0.00036
Br17 0.00026 -0.00124 -0.00329
Br18 0.00046 -0.00250 0.00026
Br19 -0.00200 -0.00010 -0.00111
Br20 -0.00079 -0.00028 0.00123
Br21 -0.00169 -0.00218 -0.00042
Br22 -0.00253 0.00034 -0.00198
Br23 -0.01175 0.01428 0.00034
Br24 -0.00085 -0.00017 -0.00057
Br25 0.00167 0.00160 -0.00059
Br26 0.00105 0.00036 0.00022
Br27 0.01476 0.00918 -0.00297
Br28 -0.00133 0.00943 -0.00114
Br29 0.00133 -0.00255 0.00259
Br30 -0.00154 0.00021 -0.00089
Br31 -0.00096 0.00080 0.00256
Br32 -0.01668 0.02398 0.01128
Br33 0.00003 0.00427 0.00008
Br34 0.00315 0.00602 0.00044
Br35 0.00002 0.00457 -0.00045
Br36 0.00164 -0.00150 0.00003
Br37 0.00067 0.00037 0.00004
Br38 -0.03253 0.03773 0.00583
Br39 0.00005 -0.00183 0.00376
Br40 0.00126 0.00452 -0.00079
Br41 -0.00127 0.00077 -0.00060
Br42 0.00025 0.00001 -0.00125
Br43 0.01058 0.00957 -0.00378
Br44 -0.00139 0.00001 0.00005
Gd1 0.00068 0.01140 -0.00057
Gd2 0.00117 0.00400 -0.00249
Gd3 0.00478 -0.00978 0.01148
Gd4 0.00457 -0.00679 -0.01639
Ho1 0.00067 0.00151 0.00253
Ho2 0.00028 -0.00069 0.00195
Ho3 0.00591 -0.13622 -0.00043
Ho4 0.00026 -0.00031 0.00152
Sc1 0.00118 0.00605 -0.00305
Sc2 0.00033 0.00327 0.00186
Sc3 0.00123 -0.00186 0.00059
Sc4 -0.00194 -0.00131 0.00747
Sn1 0.01186 0.01904 -0.00181
Sn2 0.00098 0.00577 0.00316
Sn3 0.01347 0.02349 -0.00531
Sn4 -0.00094 -0.00184 -0.00786

Ho3 moved by 0.00184 -0.01489 -0.00001
Br1 -0.00160 0.00188 0.00186
Br2 -0.00061 0.00159 -0.00104
Br3 0.00206 0.00106 -0.00138
Br4 0.00089 0.00008 0.00035
Br5 0.00145 0.00512 -0.00008
Br6 0.00145 0.00206 -0.00023
Br7 0.00240 0.00089 0.00208
Br8 -0.00129 0.00026 -0.00035
Br9 -0.00066 0.00085 0.00171
Br10 0.00006 0.00485 -0.00085
Br11 -0.00114 0.00277 0.00047
Br12 -0.00107 0.00278 0.00042
Br13 -0.00027 0.00290 -0.00011
Br14 0.00184 -0.00040 0.00046
Br15 0.00100 0.00077 0.00023
Br16 0.00309 0.00499 0.00005
Br17 0.00162 0.00080 0.00411
Br18 0.00120 0.00202 0.00037
Br19 -0.00150 0.00133 -0.00081
Br20 -0.00024 0.00029 -0.00024
Br21 -0.00059 0.00376 0.00105
Br22 -0.00060 0.00288 0.00127
Br23 0.00838 -0.01606 0.00283
Br24 -0.00025 0.00116 0.00060
Br25 0.00173 -0.00161 -0.00205
Br26 0.00080 -0.00054 -0.00007
Br27 -0.01205 -0.00819 0.00234
Br28 0.00413 -0.01037 0.00054
Br29 0.00143 0.00155 -0.00028
Br30 -0.00154 0.00110 -0.00110
Br31 0.00168 -0.00100 -0.00359
Br32 0.01531 -0.02517 -0.01113
Br33 -0.00222 -0.00473 0.00106
Br34 -0.00695 -0.00508 0.00222
Br35 -0.00163 -0.00469 -0.00032
Br36 0.00172 -0.00076 -0.00265
Br37 0.00046 -0.00122 -0.00004
Br38 0.03189 -0.03650 -0.00474
Br39 0.00287 0.00014 -0.00349
Br40 0.00107 -0.00591 0.00153
Br41 -0.00182 -0.00079 -0.00104
Br42 -0.00084 -0.00033 0.00151
Br43 -0.01177 -0.00830 0.00427
Br44 -0.00149 0.00113 -0.00102
Gd1 -0.00060 -0.01002 -0.00143
Gd2 -0.00094 -0.00481 0.00357
Gd3 -0.00408 0.00750 -0.01112
Gd4 -0.00615 0.00782 0.01288
Ho1 0.00063 -0.00206 0.00108
Ho2 0.00036 -0.00137 0.00132
Ho3 -0.00570 0.13526 -0.00148
Ho4 0.00044 0.00088 0.00229
Sc1 -0.00045 -0.00474 0.00012
Sc2 -0.00077 -0.00541 -0.00434
Sc3 0.00045 0.00165 0.00394
Sc4 0.00265 0.00340 -0.01045
Sn1 -0.01136 -0.02130 -0.00192
Sn2 -0.00094 -0.00579 -0.00068
Sn3 -0.01345 -0.02291 0.00167
Sn4 0.00152 0.00454 0.00982

Ho3 moved by -0.00210 -0.00109 0.01481
Br1 -0.00141 -0.00046 0.00221
Br2 -0.00080 0.00266 -0.00103
Br3 0.00216 0.00035 -0.00262
Br4 0.00053 -0.00033 -0.00050
Br5 0.00052 0.00208 0.00024
Br6 0.00116 0.00014 0.00085
Br7 0.00124 -0.00268 0.00084
Br8 -0.00155 0.00067 -0.00170
Br9 0.00050 -0.00013 -0.00145
Br10 -0.00195 0.00031 0.00298
Br11 -0.00124 0.00013 0.00067
Br12 -0.00125 0.00133 0.00239
Br13 -0.00088 0.00065 -0.00017
Br14 0.00113 -0.00196 -0.00289
Br15 0.00072 -0.00008 -0.00036
Br16 0.00038 -0.00119 0.00074
Br17 0.00004 -0.00262 0.00435
Br18 0.00104 -0.00022 0.00053
Br19 -0.00194 0.00045 -0.00161
Br20 0.00036 -0.00018 -0.00179
Br21 -0.00160 0.00209 0.00270
Br22 -0.00139 -0.00105 -0.00050
Br23 0.00517 -0.00969 0.01049
Br24 -0.00127 -0.00214 -0.00061
Br25 0.00249 0.00007 -0.00626
Br26 0.00049 -0.00019 -0.00104
Br27 -0.01310 -0.00095 0.00645
Br28 0.01089 -0.00541 0.00806
Br29 0.00202 0.00203 0.00079
Br30 -0.00170 0.00077 -0.00198
Br31 0.00270 -0.00052 -0.00658
Br32 -0.01072 0.01406 0.01940
Br33 -0.00156 -0.00106 -0.00049
Br34 0.00413 0.00144 0.00759
Br35 -0.00133 -0.00010 -0.00182
Br36 0.00182 -0.00002 -0.00395
Br37 0.00034 0.00010 -0.00105
Br38 -0.00385 0.00085 0.00602
Br39 0.00163 0.00050 0.00277
Br40 -0.00029 -0.00138 -0.00616
Br41 -0.00191 0.00038 -0.00226
Br42 0.00145 -0.00109 -0.00510
Br43 -0.02193 -0.00779 0.01824
Br44 0.00011 0.00453 -0.00076
Gd1 -0.00065 0.00007 -0.00417
Gd2 0.00058 -0.00401 0.00019
Gd3 0.00059 0.01004 0.00881
Gd4 -0.00399 -0.00559 0.01093
Ho1 0.00042 -0.00012 0.00493
Ho2 -0.00001 -0.00038 0.00587
Ho3 0.02593 0.01308 -0.08132
Ho4 -0.00079 0.00013 0.00827
Sc1 -0.00020 -0.00250 -0.00105
Sc2 0.00016 0.00178 -0.00146
Sc3 -0.00077 0.00018 0.01055
Sc4 0.00199 0.00847 0.00841
Sn1 0.00502 -0.00650 -0.01465
Sn2 0.00064 0.00196 0.00037
Sn3 0.00361 -0.00374 -0.01257
Sn4 -0.00390 -0.00718 0.01125

Ho3 moved by 0.00210 0.00109 -0.01481
Br1 -0.00179 -0.00012 -0.00159
Br2 -0.00147 -0.00244 0.00062
Br3 0.00180 -0.00017 -0.00009
Br4 0.00093 -0.00042 0.00115
Br5 0.00161 -0.00147 -0.00089
Br6 0.00130 -0.00043 -0.00145
Br7 0.00119 0.00249 0.00069
Br8 -0.00107 0.00079 0.00090
Br9 -0.00103 0.00072 0.00243
Br10 -0.00088 0.00047 -0.00115
Br11 -0.00164 -0.00039 0.00041
Br12 -0.00164 0.00063 -0.00099
Br13 -0.00063 0.00040 -0.00008
Br14 0.00195 0.00026 0.00139
Br15 0.00118 0.00013 0.00086
Br16 0.00224 -0.00082 -0.00034
Br17 0.00183 0.00222 -0.00357
Br18 0.00061 -0.00026 0.00010
Br19 -0.00156 0.00078 -0.00031
Br20 -0.00140 0.00020 0.00280
Br21 -0.00069 -0.00051 -0.00209
Br22 -0.00173 0.00430 -0.00022
Br23 -0.00866 0.00803 -0.00757
Br24 0.00016 0.00311 0.00065
Br25 0.00090 -0.00008 0.00363
Br26 0.00136 0.00003 0.00119
Br27 0.01568 0.00164 -0.00716
Br28 -0.00874 0.00466 -0.00975
Br29 0.00074 -0.00303 0.00154
Br30 -0.00138 0.00054 -0.00001
Br31 -0.00199 0.00032 0.00558
Br32 0.00882 -0.01429 -0.01822
Br33 -0.00062 0.00063 0.00161
Br34 -0.00777 -0.00026 -0.00468
Br35 -0.00028 -0.00002 0.00107
Br36 0.00153 -0.00226 0.00133
Br37 0.00079 -0.00095 0.00105
Br38 0.00528 -0.00241 -0.00534
Br39 0.00130 -0.00220 -0.00255
Br40 0.00260 -0.00004 0.00674
Br41 -0.00117 -0.00040 0.00064
Br42 -0.00206 0.00076 0.00535
Br43 0.02148 0.00969 -0.01809
Br44 -0.00302 -0.00344 -0.00023
Gd1 0.00072 0.00129 0.00217
Gd2 -0.00036 0.00323 0.00095
Gd3 0.00015 -0.01248 -0.00846
Gd4 0.00247 0.00649 -0.01447
Ho1 0.00088 -0.00043 -0.00133
Ho2 0.00065 -0.00170 -0.00261
Ho3 -0.02741 -0.01297 0.08049
Ho4 0.00150 0.00046 -0.00447
Sc1 0.00093 0.00380 -0.00190
Sc2 -0.00059 -0.00392 -0.00106
Sc3 0.00245 -0.00040 -0.00605
Sc4 -0.00118 -0.00629 -0.01142
Sn1 -0.00439 0.00453 0.01095
Sn2 -0.00060 -0.00200 0.00214
Sn3 -0.00391 0.00398 0.00906
Sn4 0.00456 0.01003 -0.00939

Ho4 moved by 0.01500 0.00003 -0.00003
Br1 -0.00170 -0.00037 0.00078
Br2 -0.00118 0.00009 -0.00033
Br3 0.00385 -0.00019 -0.00243
Br4 0.01654 -0.01653 0.00926
Br5 0.00104 0.00036 -0.00014
Br6 0.00117 0.00010 -0.00009
Br7 0.00064 -0.00116 0.00165
Br8 -0.00055 -0.00086 -0.00002
Br9 -0.00021 -0.00014 0.00171
Br10 -0.00131 0.00033 0.00140
Br11 -0.00120 -0.00067 -0.00060
Br12 -0.00148 0.00095 0.00069
Br13 -0.00115 0.00045 -0.00031
Br14 0.00155 -0.00116 -0.00075
Br15 0.00155 -0.00182 0.00059
Br16 0.00130 -0.00103 0.00025
Br17 0.00088 -0.00035 0.00061
Br18 0.00065 -0.00061 0.00047
Br19 -0.00153 -0.00071 -0.00079
Br20 -0.00040 -0.00016 0.00023
Br21 -0.00111 0.00074 0.00037
Br22 -0.00149 0.00133 -0.00035
Br23 -0.00187 -0.00031 0.00115
Br24 -0.00193 -0.00007 0.00026
Br25 0.00266 -0.00101 0.00038
Br26 0.00096 -0.00202 0.00024
Br27 0.00137 0.00054 -0.00012
Br28 0.00133 -0.00056 0.00019
Br29 0.00134 -0.00042 0.00111
Br30 0.03927 0.01420 0.01260
Br31 0.00202 -0.00070 -0.00230
Br32 -0.00102 0.00021 0.00092
Br33 -0.00058 -0.00082 0.00022
Br34 -0.00225 0.00079 0.00288
Br35 -0.00191 0.00155 -0.00045
Br36 0.01533 -0.00387 -0.01730
Br37 0.04225 0.01308 0.01360
Br38 0.00058 -0.00088 0.00058
Br39 0.00182 -0.00126 0.00165
Br40 0.00146 0.00095 0.00146
Br41 0.01293 -0.01471 0.00750
Br42 0.00591 -0.00170 -0.01595
Br43 -0.00049 0.00051 0.00146
Br44 -0.00006 0.00079 -0.00113
Gd1 0.00002 0.00073 -0.00141
Gd2 -0.00609 -0.00306 0.00105
Gd3 0.00000 -0.00031 -0.00063
Gd4 -0.00082 -0.00075 -0.00055
Ho1 -0.01166 0.01294 -0.00399
Ho2 0.00017 0.00105 0.00168
Ho3 -0.00019 -0.00029 -0.00215
Ho4 -0.10947 -0.01007 0.00717
Sc1 0.00064 0.00073 -0.00122
Sc2 0.00144 -0.00020 -0.00195
Sc3 -0.01291 0.01364 -0.00433
Sc4 0.00627 -0.00113 -0.01033
Sn1 0.00034 -0.00111 -0.00215
Sn2 -0.00032 0.00058 0.00127
Sn3 -0.00034 0.00033 -0.00333
Sn4 -0.00212 0.00407 -0.00029

Ho4 moved by -0.01500 -0.00003 0.00003
Br1 -0.00150 -0.00022 -0.00017
Br2 -0.00108 0.00012 -0.00009
Br3 0.00014 0.00034 -0.00030
Br4 -0.01493 0.01609 -0.00869
Br5 0.00109 0.00026 -0.00051
Br6 0.00129 -0.00039 -0.00050
Br7 0.00179 0.00097 -0.00012
Br8 -0.00208 0.00234 -0.00079
Br9 -0.00033 0.00073 -0.00072
Br10 -0.00152 0.00044 0.00045
Br11 -0.00169 0.00042 0.00167
Br12 -0.00141 0.00101 0.00071
Br13 -0.00035 0.00060 0.00005
Br14 0.00153 -0.00054 -0.00076
Br15 0.00036 0.00185 -0.00008
Br16 0.00132 -0.00098 0.00015
Br17 0.00098 -0.00008 0.00019
Br18 0.00100 0.00013 0.00016
Br19 -0.00198 0.00194 -0.00113
Br20 -0.00063 0.00018 0.00077
Br21 -0.00118 0.00085 0.00026
Br22 -0.00164 0.00190 -0.00036
Br23 -0.00188 -0.00060 0.00112
Br24 0.00083 0.00104 -0.00023
Br25 0.00071 0.00102 -0.00302
Br26 0.00089 0.00185 -0.00009
Br27 0.00143 0.00033 -0.00054
Br28 0.00145 -0.00035 -0.00071
Br29 0.00142 -0.00059 0.00121
Br30 -0.04030 -0.01145 -0.01375
Br31 -0.00133 0.00052 0.00131
Br32 -0.00108 0.00019 0.00050
Br33 -0.00161 0.00037 0.00091
Br34 -0.00170 0.00009 -0.00043
Br35 0.00031 -0.00167 -0.00030
Br36 -0.01187 0.00167 0.01500
Br37 -0.04333 -0.01555 -0.01436
Br38 0.00074 -0.00066 0.00010
Br39 0.00112 -0.00043 -0.00139
Br40 0.00087 -0.00235 -0.00072
Br41 -0.01620 0.01452 -0.00910
Br42 -0.00649 0.00132 0.01570
Br43 -0.00093 0.00076 -0.00080
Br44 -0.00282 0.00033 0.00014
Gd1 0.00005 0.00064 -0.00059
Gd2 0.00625 0.00225 0.00009
Gd3 0.00075 -0.00205 0.00102
Gd4 -0.00075 0.00177 -0.00299
Ho1 0.01286 -0.01342 0.00755
Ho2 0.00047 -0.00312 0.00159
Ho3 -0.00018 -0.00011 0.00021
Ho4 0.11031 0.01071 -0.00321
Sc1 0.00009 0.00056 -0.00172
Sc2 -0.00188 -0.00193 -0.00056
Sc3 0.01469 -0.01394 0.00889
Sc4 -0.00561 0.00325 0.00743
Sn1 0.00031 -0.00099 -0.00160
Sn2 0.00035 -0.00060 0.00123
Sn3 0.00014 -0.00001 -0.00028
Sn4 0.00272 -0.00130 0.00221

Ho4 moved by -0.00184 0.01489 0.00001
Br1 -0.00177 -0.00018 0.00126
Br2 -0.00155 -0.00188 -0.00047
Br3 0.00168 -0.00069 -0.00612
Br4 -0.02489 0.04087 -0.01713
Br5 0.00103 0.00081 -0.00035
Br6 0.00099 -0.00057 -0.00127
Br7 0.00188 0.00231 0.00053
Br8 -0.00254 -0.00560 -0.00013
Br9 -0.00289 0.00042 0.00692
Br10 -0.00136 0.00079 0.00025
Br11 -0.00117 -0.00135 -0.00043
Br12 -0.00152 0.00039 0.00087
Br13 0.00001 -0.00138 0.00099
Br14 0.00123 -0.00270 -0.00099
Br15 -0.00043 -0.00637 0.00037
Br16 0.00112 -0.00182 0.00016
Br17 0.00072 -0.00153 0.00037
Br18 0.00069 -0.00122 0.00085
Br19 -0.00349 -0.00603 -0.00130
Br20 -0.00022 -0.00112 -0.00016
Br21 -0.00123 0.00032 -0.00063
Br22 -0.00185 -0.00068 -0.00026
Br23 -0.00167 -0.00057 -0.00011
Br24 0.00091 0.00322 0.00019
Br25 0.00055 -0.00231 0.00408
Br26 -0.00083 -0.00639 -0.00016
Br27 0.00143 -0.00014 -0.00044
Br28 0.00166 -0.00030 0.00064
Br29 0.00110 -0.00241 0.00088
Br30 0.01283 0.01251 0.00341
Br31 0.00238 -0.00180 -0.00676
Br32 -0.00127 -0.00016 0.00119
Br33 -0.00243 0.00044 0.00217
Br34 -0.00170 0.00097 0.00037
Br35 -0.00143 0.00083 -0.00131
Br36 -0.00514 0.00591 0.01058
Br37 0.01761 0.01298 0.00512
Br38 0.00087 0.00010 0.00029
Br39 0.00146 0.00109 -0.00056
Br40 0.00137 -0.00014 -0.00027
Br41 -0.02540 0.03860 -0.01722
Br42 -0.00267 0.00111 0.00462
Br43 -0.00060 0.00110 0.00085
Br44 -0.00151 0.00417 -0.00080
Gd1 -0.00008 0.00123 -0.00058
Gd2 0.00122 -0.00275 0.00805
Gd3 0.00074 0.00402 -0.00327
Gd4 -0.00199 0.00327 0.00420
Ho1 0.01575 0.02759 0.00563
Ho2 0.00223 0.01232 0.00168
Ho3 -0.00007 -0.00077 -0.00101
Ho4 0.00403 -0.14807 -0.00066
Sc1 0.00034 0.00557 -0.00180
Sc2 0.00032 -0.00388 -0.00803
Sc3 0.01552 0.02486 0.00572
Sc4 -0.00253 -0.00240 0.00357
Sn1 0.00075 0.00089 -0.00159
Sn2 0.00121 0.00454 0.00339
Sn3 -0.00032 -0.00182 -0.00131
Sn4 0.00092 -0.00620 -0.00407

Ho4 moved by 0.00184 -0.01489 -0.00001
Br1 -0.00143 -0.00041 -0.00065
Br2 -0.00071 0.00209 0.00006
Br3 0.00228 0.00088 0.00338
Br4 0.02496 -0.03854 0.01657
Br5 0.00110 -0.00019 -0.00030
Br6 0.00148 0.00029 0.00068
Br7 0.00056 -0.00249 0.00099
Br8 -0.00008 0.00707 -0.00068
Br9 0.00234 0.00017 -0.00593
Br10 -0.00147 -0.00002 0.00160
Br11 -0.00171 0.00112 0.00151
Br12 -0.00137 0.00157 0.00053
Br13 -0.00151 0.00243 -0.00124
Br14 0.00185 0.00099 -0.00052
Br15 0.00234 0.00642 0.00013
Br16 0.00149 -0.00019 0.00024
Br17 0.00115 0.00110 0.00043
Br18 0.00097 0.00074 -0.00021
Br19 -0.00002 0.00724 -0.00063
Br20 -0.00081 0.00114 0.00117
Br21 -0.00107 0.00126 0.00126
Br22 -0.00127 0.00391 -0.00045
Br23 -0.00208 -0.00034 0.00238
Br24 -0.00200 -0.00223 -0.00016
Br25 0.00285 0.00231 -0.00671
Br26 0.00269 0.00624 0.00032
Br27 0.00137 0.00101 -0.00023
Br28 0.00111 -0.00061 -0.00117
Br29 0.00165 0.00140 0.00144
Br30 -0.01566 -0.01115 -0.00534
Br31 -0.00167 0.00161 0.00579
Br32 -0.00084 0.00055 0.00022
Br33 0.00026 -0.00090 -0.00105
Br34 -0.00225 -0.00010 0.00208
Br35 -0.00017 -0.00097 0.00056
Br36 0.00859 -0.00837 -0.01333
Br37 -0.01682 -0.01389 -0.00518
Br38 0.00045 -0.00164 0.00040
Br39 0.00148 -0.00279 0.00082
Br40 0.00096 -0.00127 0.00100
Br41 0.02356 -0.04165 0.01686
Br42 0.00196 -0.00133 -0.00413
Br43 -0.00082 0.00017 -0.00019
Br44 -0.00138 -0.00307 -0.00018
Gd1 0.00015 0.00013 -0.00142
Gd2 -0.00104 0.00190 -0.00697
Gd3 0.00001 -0.00638 0.00367
Gd4 0.00044 -0.00223 -0.00776
Ho1 -0.01424 -0.02782 -0.00199
Ho2 -0.00160 -0.01439 0.00160
Ho3 -0.00030 0.00037 -0.00092
Ho4 -0.00304 0.14866 0.00424
Sc1 0.00039 -0.00427 -0.00115
Sc2 -0.00077 0.00171 0.00550
Sc3 -0.01404 -0.02534 -0.00123
Sc4 0.00317 0.00453 -0.00640
Sn1 -0.00009 -0.00299 -0.00216
Sn2 -0.00118 -0.00458 -0.00088
Sn3 0.00013 0.00214 -0.00229
Sn4 -0.00032 0.00901 0.00602

Ho4 moved by -0.00210 -0.00109 0.01481
Br1 -0.00136 0.00042 -0.00323
Br2 -0.00111 -0.00061 -0.00017
Br3 0.00094 -0.00249 0.00277
Br4 0.01057 -0.01286 0.00963
Br5 0.00122 0.00003 -0.00129
Br6 0.00137 -0.00169 -0.00211
Br7 0.00180 0.00309 -0.00176
Br8 -0.00069 0.00139 0.00065
Br9 -0.00088 0.00125 0.00272
Br10 -0.00137 0.00018 -0.00244
Br11 -0.00136 -0.00257 0.00054
Br12 -0.00140 0.00094 -0.00096
Br13 -0.00053 0.00205 -0.00052
Br14 0.00144 -0.00043 0.00063
Br15 0.00155 0.00051 0.00118
Br16 0.00145 -0.00118 -0.00033
Br17 0.00101 -0.00040 -0.00132
Br18 0.00078 0.00111 -0.00032
Br19 -0.00130 0.00137 0.00019
Br20 -0.00113 0.00041 0.00209
Br21 -0.00104 0.00046 -0.00114
Br22 -0.00175 0.00157 -0.00032
Br23 -0.00191 -0.00088 -0.00098
Br24 0.00041 0.00384 -0.00190
Br25 0.00136 0.00062 0.00034
Br26 0.00151 0.00053 0.00113
Br27 0.00167 0.00001 -0.00140
Br28 0.00234 0.00112 -0.00237
Br29 0.00102 -0.00115 0.00081
Br30 0.00593 0.00177 0.00614
Br31 -0.00092 -0.00008 0.00366
Br32 -0.00096 0.00038 -0.00064
Br33 -0.00129 0.00260 0.00080
Br34 -0.00124 -0.00068 -0.00580
Br35 -0.00012 -0.00459 -0.00174
Br36 -0.02716 0.00883 0.04404
Br37 0.00661 -0.00079 0.00496
Br38 0.00108 -0.00015 -0.00075
Br39 0.00102 0.00030 -0.00495
Br40 0.00009 -0.00442 -0.00225
Br41 0.00866 -0.01379 0.00916
Br42 -0.01564 0.00351 0.03318
Br43 -0.00080 0.00147 -0.00482
Br44 -0.00116 0.00144 -0.00208
Gd1 0.00027 0.00078 0.00355
Gd2 0.00789 0.00964 0.01169
Gd3 -0.00043 -0.00328 0.00091
Gd4 0.00040 0.00621 -0.00095
Ho1 -0.00462 -0.00214 -0.01035
Ho2 0.00020 -0.00251 -0.00166
Ho3 0.00001 -0.00052 0.00557
Ho4 0.02125 0.01068 -0.12440
Sc1 0.00041 -0.00053 -0.00075
Sc2 -0.00137 -0.00783 0.00224
Sc3 -0.00545 -0.00177 -0.00848
Sc4 -0.00880 0.00614 0.02430
Sn1 0.00037 -0.00036 0.00102
Sn2 0.00014 0.00309 0.00238
Sn3 0.00025 -0.00071 0.00570
Sn4 0.00077 -0.00929 0.01021

Ho4 moved by 0.00210 0.00109 -0.01481
Br1 -0.00184 -0.00102 0.00384
Br2 -0.00115 0.00083 -0.00025
Br3 0.00300 0.00264 -0.00545
Br4 -0.00913 0.01216 -0.00883
Br5 0.00091 0.00058 0.00064
Br6 0.00109 0.00139 0.00152
Br7 0.00063 -0.00329 0.00330
Br8 -0.00193 0.00005 -0.00145
Br9 0.00036 -0.00067 -0.00178
Br10 -0.00146 0.00059 0.00428
Br11 -0.00152 0.00232 0.00055
Br12 -0.00149 0.00101 0.00236
Br13 -0.00098 -0.00100 0.00026
Br14 0.00164 -0.00127 -0.00212
Br15 0.00035 -0.00045 -0.00068
Br16 0.00117 -0.00083 0.00074
Br17 0.00086 -0.00003 0.00213
Br18 0.00087 -0.00160 0.00096
Br19 -0.00219 -0.00013 -0.00211
Br20 0.00010 -0.00039 -0.00111
Br21 -0.00125 0.00113 0.00178
Br22 -0.00138 0.00166 -0.00039
Br23 -0.00184 -0.00002 0.00324
Br24 -0.00151 -0.00288 0.00193
Br25 0.00201 -0.00063 -0.00292
Br26 0.00034 -0.00073 -0.00098
Br27 0.00113 0.00087 0.00074
Br28 0.00045 -0.00201 0.00185
Br29 0.00174 0.00015 0.00151
Br30 -0.00930 -0.00060 -0.00834
Br31 0.00165 -0.00011 -0.00471
Br32 -0.00114 0.00002 0.00206
Br33 -0.00090 -0.00302 0.00034
Br34 -0.00271 0.00155 0.00823
Br35 -0.00150 0.00449 0.00100
Br36 0.02887 -0.01017 -0.04313
Br37 -0.00517 0.00012 -0.00482
Br38 0.00024 -0.00138 0.00144
Br39 0.00193 -0.00199 0.00521
Br40 0.00223 0.00304 0.00301
Br41 -0.01170 0.01364 -0.01092
Br42 0.01684 -0.00431 -0.03645
Br43 -0.00062 -0.00019 0.00547
Br44 -0.00174 -0.00032 0.00109
Gd1 -0.00020 0.00060 -0.00555
Gd2 -0.00764 -0.01037 -0.01051
Gd3 0.00116 0.00093 -0.00055
Gd4 -0.00197 -0.00522 -0.00255
Ho1 0.00589 0.00147 0.01397
Ho2 0.00044 0.00045 0.00493
Ho3 -0.00038 0.00010 -0.00752
Ho4 -0.02081 -0.01048 0.12821
Sc1 0.00032 0.00183 -0.00217
Sc2 0.00094 0.00574 -0.00473
Sc3 0.00715 0.00169 0.01299
Sc4 0.00953 -0.00405 -0.02734
Sn1 0.00029 -0.00174 -0.00477
Sn2 -0.00010 -0.00311 0.00010
Sn3 -0.00044 0.00103 -0.00930
Sn4 -0.00016 0.01196 -0.00824

Sc1 moved by 0.01500 0.00003 -0.00003
Br1 0.00065 -0.00076 -0.00090
Br2 0.03735 0.00780 0.01264
Br3 0.00191 0.00006 -0.00087
Br4 0.00038 -0.00034 0.00011
Br5 0.00123 -0.00025 -0.00170
Br6 0.00134 -0.00014 0.00017
Br7 0.00150 -0.00173 0.00090
Br8 -0.00115 0.00213 0.00035
Br9 0.00010 -0.00018 0.00186
Br10 -0.00147 0.00067 0.00110
Br11 -0.00146 -0.00001 0.00073
Br12 0.01526 -0.00103 -0.01571
Br13 0.01558 -0.01045 0.00800
Br14 0.00123 -0.00055 0.00111
Br15 -0.00028 -0.00024 0.00036
Br16 0.00264 -0.00081 -0.00024
Br17 0.00117 -0.00036 0.00153
Br18 0.03527 0.00561 0.01041
Br19 -0.00225 -0.00037 -0.00002
Br20 0.00434 -0.00139 -0.00972
Br21 -0.00071 0.00026 0.00200
Br22 -0.00164 0.00149 -0.00013
Br23 -0.00123 -0.00144 0.00258
Br24 0.00018 -0.00104 0.00041
Br25 0.00166 0.00010 -0.00130
Br26 -0.00005 0.00113 -0.00009
Br27 0.00200 -0.00030 -0.00090
Br28 0.00143 -0.00047 -0.00014
Br29 0.01775 -0.01115 0.00817
Br30 -0.00168 0.00036 -0.00084
Br31 0.00178 -0.00055 -0.00209
Br32 -0.00113 0.00001 0.00109
Br33 -0.00112 -0.00017 0.00072
Br34 -0.00198 0.00013 0.00110
Br35 -0.00070 -0.00110 -0.00021
Br36 0.00165 -0.00113 -0.00129
Br37 0.00057 -0.00048 -0.00011
Br38 0.00076 -0.00101 0.00034
Br39 0.00152 -0.00089 0.00010
Br40 0.00162 -0.00286 0.00080
Br41 -0.00160 0.00008 -0.00085
Br42 -0.00026 -0.00029 0.00002
Br43 -0.00075 0.00052 0.00046
Br44 -0.00146 0.00056 -0.00044
Gd1 -0.00733 -0.00271 0.00017
Gd2 0.00007 -0.00049 0.00020
Gd3 0.00033 -0.00116 -0.00083
Gd4 -0.01326 0.01407 -0.00761
Ho1 0.00238 0.00043 0.00102
Ho2 0.00615 -0.00353 -0.00690
Ho3 -0.00058 0.00058 -0.00156
Ho4 0.00063 0.00031 0.00199
Sc1 -0.10235 -0.00495 0.00468
Sc2 -0.01485 0.01167 -0.00855
Sc3 0.00103 -0.00099 0.00325
Sc4 0.00033 0.00289 -0.00139
Sn1 -0.00206 0.00232 -0.00286
Sn2 -0.00027 0.00012 -0.00030
Sn3 -0.00048 0.00066 -0.00162
Sn4 0.00031 0.00136 0.00077

Sc1 moved by -0.01500 -0.00003 0.00003
Br1 -0.00387 0.00020 0.00153
Br2 -0.03747 -0.00614 -0.01222
Br3 0.00205 0.00011 -0.00185
Br4 0.00109 -0.00040 0.00054
Br5 0.00091 0.00087 0.00106
Br6 0.00112 -0.00015 -0.00076
Br7 0.00093 0.00154 0.00062
Br8 -0.00147 -0.00067 -0.00115
Br9 -0.00063 0.00077 -0.00092
Br10 -0.00136 0.00010 0.00076
Br11 -0.00143 -0.00025 0.00035
Br12 -0.01821 0.00290 0.01667
Br13 -0.01720 0.01125 -0.00820
Br14 0.00185 -0.00115 -0.00261
Br15 0.00217 0.00029 0.00013
Br16 -0.00004 -0.00122 0.00066
Br17 0.00069 -0.00007 -0.00073
Br18 -0.03548 -0.00738 -0.01053
Br19 -0.00125 0.00159 -0.00190
Br20 -0.00538 0.00149 0.01112
Br21 -0.00159 0.00133 -0.00138
Br22 -0.00148 0.00175 -0.00057
Br23 -0.00252 0.00052 -0.00030
Br24 -0.00130 0.00202 -0.00040
Br25 0.00173 -0.00010 -0.00132
Br26 0.00190 -0.00129 0.00024
Br27 0.00080 0.00119 0.00024
Br28 0.00135 -0.00044 -0.00038
Br29 -0.01488 0.01043 -0.00591
Br30 -0.00141 0.00095 -0.00115
Br31 -0.00106 0.00034 0.00106
Br32 -0.00097 0.00039 0.00033
Br33 -0.00107 -0.00027 0.00041
Br34 -0.00198 0.00075 0.00135
Br35 -0.00091 0.00099 -0.00054
Br36 0.00170 -0.00113 -0.00134
Br37 0.00055 -0.00037 0.00011
Br38 0.00056 -0.00052 0.00035
Br39 0.00142 -0.00080 0.00015
Br40 0.00072 0.00144 -0.00006
Br41 -0.00149 -0.00009 -0.00078
Br42 -0.00033 -0.00003 0.00023
Br43 -0.00067 0.00075 0.00019
Br44 -0.00144 0.00055 -0.00053
Gd1 0.00746 0.00409 -0.00222
Gd2 0.00014 -0.00031 0.00091
Gd3 0.00041 -0.00120 0.00122
Gd4 0.01162 -0.01297 0.00406
Ho1 -0.00108 -0.00098 0.00260
Ho2 -0.00549 0.00145 0.01015
Ho3 0.00021 -0.00099 -0.00040
Ho4 0.00007 0.00027 0.00183
Sc1 0.10282 0.00608 -0.00764
Sc2 0.01452 -0.01391 0.00611
Sc3 0.00065 0.00077 0.00127
Sc4 0.00037 -0.00077 -0.00155
Sn1 0.00273 -0.00444 -0.00088
Sn2 0.00031 -0.00014 0.00280
Sn3 0.00029 -0.00034 -0.00198
Sn4 0.00030 0.00139 0.00116

Sc1 moved by -0.00184 0.01489 0.00001
Br1 -0.00184 -0.00079 -0.00473
Br2 0.01099 0.01207 0.00392
Br3 0.00179 0.00030 -0.00048
Br4 0.00159 -0.00214 0.00168
Br5 0.00132 -0.00080 -0.00132
Br6 0.00128 0.00034 -0.00098
Br7 -0.00065 -0.00634 0.00055
Br8 -0.00127 0.00088 -0.00114
Br9 -0.00305 0.00045 0.00669
Br10 -0.00167 0.00007 -0.00016
Br11 -0.00145 0.00042 0.00048
Br12 -0.00748 0.00847 0.01030
Br13 -0.02298 0.03207 -0.01506
Br14 0.00186 -0.00044 -0.00197
Br15 0.00205 0.00307 0.00008
Br16 0.00104 0.00281 0.00007
Br17 0.00106 0.00020 0.00097
Br18 0.01199 0.01104 0.00335
Br19 -0.00114 0.00305 -0.00138
Br20 -0.00317 0.00267 0.00517
Br21 -0.00116 0.00275 -0.00048
Br22 -0.00134 0.00246 -0.00045
Br23 -0.00240 -0.00297 0.00585
Br24 -0.00219 -0.00604 0.00011
Br25 0.00184 -0.00024 -0.00249
Br26 0.00034 -0.00010 -0.00083
Br27 0.00012 0.00082 0.00133
Br28 0.00118 -0.00087 0.00014
Br29 -0.02059 0.03041 -0.01157
Br30 -0.00166 -0.00012 -0.00051
Br31 0.00216 -0.00176 -0.00603
Br32 -0.00089 0.00016 0.00160
Br33 -0.00104 -0.00090 0.00042
Br34 -0.00223 -0.00131 0.00061
Br35 -0.00237 -0.00696 -0.00016
Br36 0.00163 -0.00169 -0.00113
Br37 0.00036 -0.00234 -0.00014
Br38 0.00035 -0.00297 0.00033
Br39 0.00140 -0.00129 -0.00101
Br40 -0.00017 -0.00646 0.00064
Br41 -0.00193 -0.00181 -0.00117
Br42 -0.00019 -0.00124 -0.00009
Br43 -0.00093 -0.00069 0.00012
Br44 -0.00164 -0.00022 -0.00055
Gd1 0.00099 -0.00233 0.00674
Gd2 -0.00003 -0.00006 0.00121
Gd3 0.00052 -0.00155 0.00038
Gd4 0.01240 0.02591 0.00242
Ho1 0.00081 -0.00383 -0.00507
Ho2 -0.00259 -0.00319 0.00837
Ho3 0.00026 0.00515 -0.00362
Ho4 0.00039 0.00521 0.00110
Sc1 0.00777 -0.12668 -0.00811
Sc2 0.01539 0.02299 0.00392
Sc3 0.00000 0.00264 0.00706
Sc4 0.00227 0.01372 -0.00171
Sn1 0.00126 -0.00783 -0.00728
Sn2 -0.00022 -0.00202 0.00187
Sn3 0.00113 0.00447 0.00064
Sn4 0.00068 0.00341 0.00147

Sc1 moved by 0.00184 -0.01489 -0.00001
Br1 -0.00135 0.00016 0.00537
Br2 -0.01302 -0.01177 -0.00428
Br3 0.00217 -0.00013 -0.00223
Br4 -0.00013 0.00140 -0.00103
Br5 0.00081 0.00139 0.00067
Br6 0.00118 -0.00063 0.00038
Br7 0.00309 0.00617 0.00098
Br8 -0.00135 0.00060 0.00034
Br9 0.00253 0.00014 -0.00574
Br10 -0.00116 0.00069 0.00202
Br11 -0.00143 -0.00068 0.00060
Br12 0.00446 -0.00636 -0.00874
Br13 0.02274 -0.03394 0.01596
Br14 0.00121 -0.00126 0.00048
Br15 -0.00016 -0.00304 0.00041
Br16 0.00157 -0.00481 0.00035
Br17 0.00080 -0.00063 -0.00017
Br18 -0.01058 -0.01160 -0.00278
Br19 -0.00236 -0.00184 -0.00054
Br20 0.00222 -0.00277 -0.00434
Br21 -0.00114 -0.00115 0.00110
Br22 -0.00179 0.00078 -0.00026
Br23 -0.00135 0.00206 -0.00358
Br24 0.00109 0.00701 -0.00009
Br25 0.00154 0.00024 -0.00013
Br26 0.00151 -0.00005 0.00098
Br27 0.00268 0.00007 -0.00198
Br28 0.00160 -0.00003 -0.00065
Br29 0.02212 -0.02872 0.01284
Br30 -0.00143 0.00143 -0.00149
Br31 -0.00144 0.00156 0.00499
Br32 -0.00121 0.00025 -0.00018
Br33 -0.00115 0.00046 0.00071
Br34 -0.00172 0.00218 0.00186
Br35 0.00076 0.00682 -0.00059
Br36 0.00173 -0.00057 -0.00151
Br37 0.00076 0.00150 0.00014
Br38 0.00097 0.00143 0.00036
Br39 0.00153 -0.00040 0.00127
Br40 0.00249 0.00506 0.00010
Br41 -0.00116 0.00180 -0.00047
Br42 -0.00040 0.00092 0.00033
Br43 -0.00049 0.00196 0.00053
Br44 -0.00126 0.00134 -0.00042
Gd1 -0.00087 0.00375 -0.00871
Gd2 0.00024 -0.00074 -0.00010
Gd3 0.00021 -0.00081 0.00000
Gd4 -0.01379 -0.02466 -0.00589
Ho1 0.00050 0.00331 0.00871
Ho2 0.00326 0.00110 -0.00518
Ho3 -0.00063 -0.00555 0.00166
Ho4 0.00032 -0.00464 0.00274
Sc1 -0.00708 0.12817 0.00509
Sc2 -0.01602 -0.02536 -0.00649
Sc3 0.00167 -0.00288 -0.00253
Sc4 -0.00158 -0.01161 -0.00124
Sn1 -0.00058 0.00568 0.00352
Sn2 0.00026 0.00199 0.00063
Sn3 -0.00132 -0.00414 -0.00425
Sn4 -0.00007 -0.00066 0.00046

Sc1 moved by -0.00210 -0.00109 0.01481
Br1 -0.00264 -0.00257 0.00525
Br2 0.00513 -0.00024 0.00723
Br3 0.00205 0.00071 -0.00472
Br4 0.00091 0.00098 0.00000
Br5 0.00128 -0.00232 -0.00017
Br6 0.00126 -0.00041 -0.00348
Br7 0.00168 0.00047 0.00185
Br8 -0.00212 -0.00262 -0.00260
Br9 -0.00110 0.00124 0.00351
Br10 -0.00128 -0.00122 -0.00074
Br11 -0.00129 -0.00056 -0.00040
Br12 -0.02947 0.00745 0.04129
Br13 0.00892 -0.00960 0.01024
Br14 0.00231 -0.00185 -0.00793
Br15 0.00183 0.00286 -0.00148
Br16 0.00152 -0.00001 -0.00105
Br17 0.00076 0.00062 -0.00472
Br18 0.00678 -0.00071 0.00865
Br19 -0.00122 0.00362 -0.00364
Br20 -0.01312 0.00451 0.02799
Br21 -0.00170 0.00201 -0.00462
Br22 -0.00110 0.00231 -0.00141
Br23 -0.00222 0.00027 0.00253
Br24 0.00013 0.00108 0.00097
Br25 0.00184 -0.00037 -0.00365
Br26 0.00093 -0.00421 -0.00137
Br27 0.00119 0.00334 0.00002
Br28 0.00146 -0.00025 -0.00151
Br29 0.00900 -0.00884 0.01162
Br30 -0.00167 0.00187 -0.00163
Br31 -0.00065 -0.00055 0.00239
Br32 -0.00009 0.00187 -0.00124
Br33 -0.00084 -0.00055 -0.00035
Br34 -0.00209 0.00084 0.00284
Br35 -0.00035 0.00058 0.00043
Br36 0.00162 -0.00123 -0.00295
Br37 0.00055 -0.00130 -0.00002
Br38 0.00048 -0.00078 0.00039
Br39 0.00159 -0.00125 -0.00106
Br40 0.00169 -0.00044 0.00128
Br41 -0.00195 -0.00071 -0.00117
Br42 -0.00094 0.00012 0.00173
Br43 -0.00062 0.00049 -0.00122
Br44 -0.00132 0.00028 -0.00099
Gd1 0.00883 0.01120 0.00974
Gd2 0.00037 0.00001 0.00481
Gd3 0.00061 -0.00179 0.00650
Gd4 -0.00571 0.00011 -0.01190
Ho1 -0.00026 -0.00693 0.00526
Ho2 -0.00842 0.00495 0.02766
Ho3 -0.00102 -0.00239 -0.00051
Ho4 0.00056 -0.00037 0.00267
Sc1 0.02091 0.00505 -0.12335
Sc2 -0.00666 -0.00236 -0.01358
Sc3 0.00188 0.00478 0.00381
Sc4 0.00028 -0.00025 -0.00462
Sn1 0.00095 -0.01170 0.00647
Sn2 0.00027 -0.00066 0.00840
Sn3 -0.00012 0.00346 -0.00114
Sn4 0.00038 0.00200 0.00372

Sc1 moved by 0.00210 0.00109 -0.01481
Br1 -0.00053 0.00200 -0.00468
Br2 -0.00764 0.00035 -0.00780
Br3 0.00191 -0.00053 0.00201
Br4 0.00056 -0.00172 0.00066
Br5 0.00085 0.00295 -0.00049
Br6 0.00120 0.00012 0.00290
Br7 0.00075 -0.00068 -0.00033
Br8 -0.00051 0.00406 0.00179
Br9 0.00055 -0.00064 -0.00250
Br10 -0.00155 0.00200 0.00259
Br11 -0.00159 0.00031 0.00148
Br12 0.02840 -0.00628 -0.04352
Br13 -0.01039 0.01056 -0.01063
Br14 0.00076 0.00015 0.00644
Br15 0.00008 -0.00281 0.00198
Br16 0.00109 -0.00201 0.00146
Br17 0.00111 -0.00106 0.00553
Br18 -0.00488 0.00033 -0.00786
Br19 -0.00227 -0.00237 0.00170
Br20 0.01056 -0.00385 -0.02392
Br21 -0.00060 -0.00043 0.00524
Br22 -0.00202 0.00093 0.00071
Br23 -0.00153 -0.00118 -0.00030
Br24 -0.00125 -0.00013 -0.00095
Br25 0.00154 0.00036 0.00103
Br26 0.00093 0.00402 0.00151
Br27 0.00161 -0.00248 -0.00069
Br28 0.00132 -0.00066 0.00099
Br29 -0.00626 0.00792 -0.00919
Br30 -0.00141 -0.00056 -0.00036
Br31 0.00134 0.00034 -0.00336
Br32 -0.00202 -0.00148 0.00265
Br33 -0.00135 0.00011 0.00148
Br34 -0.00186 0.00003 -0.00039
Br35 -0.00125 -0.00068 -0.00118
Br36 0.00173 -0.00103 0.00033
Br37 0.00058 0.00045 0.00003
Br38 0.00084 -0.00075 0.00029
Br39 0.00134 -0.00044 0.00131
Br40 0.00065 -0.00093 -0.00055
Br41 -0.00114 0.00069 -0.00046
Br42 0.00034 -0.00044 -0.00146
Br43 -0.00080 0.00078 0.00187
Br44 -0.00158 0.00084 0.00002
Gd1 -0.00882 -0.00991 -0.01182
Gd2 -0.00015 -0.00083 -0.00370
Gd3 0.00013 -0.00055 -0.00610
Gd4 0.00412 0.00078 0.00837
Ho1 0.00156 0.00633 -0.00167
Ho2 0.00898 -0.00697 -0.02422
Ho3 0.00065 0.00199 -0.00141
Ho4 0.00015 0.00095 0.00113
Sc1 -0.02036 -0.00358 0.12098
Sc2 0.00624 0.00034 0.01108
Sc3 -0.00019 -0.00496 0.00069
Sc4 0.00041 0.00236 0.00169
Sn1 -0.00029 0.00968 -0.01026
Sn2 -0.00023 0.00063 -0.00590
Sn3 -0.00008 -0.00315 -0.00245
Sn4 0.00024 0.00076 -0.00178

Sc2 moved by 0.01500 0.00003 -0.00003
Br1 0.01506 -0.00485 -0.01799
Br2 -0.00118 -0.00198 -0.00008
Br3 0.00150 -0.00002 0.00064
Br4 -0.00061 -0.00074 0.00057
Br5 0.00249 0.00046 -0.00057
Br6 0.00147 -0.00014 0.00049
Br7 0.03421 0.00543 0.01238
Br8 -0.00137 0.00075 -0.00043
Br9 0.00495 -0.00090 -0.00974
Br10 -0.00048 0.00102 0.00259
Br11 -0.00153 -0.00009 0.00084
Br12 -0.00003 -0.00013 0.00208
Br13 0.03456 0.00786 0.01426
Br14 0.00153 -0.00083 -0.00066
Br15 0.00000 0.00140 0.00014
Br16 0.00187 -0.00142 -0.00037
Br17 0.00098 -0.00024 0.00084
Br18 0.01759 -0.01126 0.00636
Br19 -0.00148 0.00213 -0.00010
Br20 0.00139 -0.00079 -0.00146
Br21 -0.00127 0.00038 0.00113
Br22 -0.00161 0.00165 -0.00022
Br23 -0.00186 -0.00077 0.00119
Br24 0.01677 -0.01177 0.00739
Br25 0.00167 -0.00003 -0.00123
Br26 0.00088 -0.00022 -0.00005
Br27 0.00150 -0.00004 -0.00041
Br28 0.00140 -0.00055 -0.00026
Br29 0.00217 -0.00225 0.00156
Br30 -0.00206 -0.00038 0.00001
Br31 0.00043 -0.00028 -0.00068
Br32 -0.00114 0.00004 0.00086
Br33 -0.00112 -0.00023 0.00062
Br34 -0.00069 -0.00065 -0.00002
Br35 0.00003 -0.00159 0.00016
Br36 0.00158 -0.00109 -0.00077
Br37 0.00032 -0.00058 -0.00006
Br38 0.00165 -0.00025 -0.00047
Br39 0.00161 -0.00090 0.00083
Br40 0.00125 -0.00256 0.00049
Br41 -0.00169 -0.00036 -0.00068
Br42 -0.00009 -0.00070 0.00149
Br43 -0.00076 0.00078 0.00033
Br44 -0.00148 0.00061 -0.00022
Gd1 -0.00402 0.00634 -0.00366
Gd2 -0.00020 -0.00012 -0.00132
Gd3 0.00042 -0.00110 -0.00012
Gd4 -0.00093 0.00293 -0.00172
Ho1 0.00693 -0.00240 -0.00741
Ho2 0.00035 -0.00210 0.00286
Ho3 0.00000 0.00037 -0.00052
Ho4 0.00201 0.00105 0.00101
Sc1 -0.01437 0.01476 -0.00905
Sc2 -0.10040 -0.00625 0.00765
Sc3 0.00114 0.00017 0.00232
Sc4 -0.01452 0.01390 -0.00886
Sn1 -0.00001 0.00006 -0.00251
Sn2 -0.00006 -0.00010 0.00017
Sn3 -0.00508 -0.00273 -0.00026
Sn4 0.00035 0.00129 0.00064

Sc2 moved by -0.01500 -0.00003 0.00003
Br1 -0.01823 0.00422 0.01802
Br2 -0.00108 0.00219 -0.00033
Br3 0.00246 0.00020 -0.00334
Br4 0.00206 0.00000 0.00008
Br5 -0.00037 0.00015 -0.00007
Br6 0.00099 -0.00015 -0.00108
Br7 -0.03353 -0.00690 -0.01162
Br8 -0.00125 0.00071 -0.00038
Br9 -0.00552 0.00156 0.01117
Br10 -0.00236 -0.00026 -0.00075
Br11 -0.00135 -0.00016 0.00024
Br12 -0.00285 0.00209 -0.00065
Br13 -0.03424 -0.00546 -0.01368
Br14 0.00155 -0.00087 -0.00085
Br15 0.00191 -0.00134 0.00036
Br16 0.00075 -0.00059 0.00077
Br17 0.00088 -0.00019 -0.00003
Br18 -0.01582 0.01103 -0.00576
Br19 -0.00202 -0.00090 -0.00182
Br20 -0.00240 0.00078 0.00244
Br21 -0.00102 0.00121 -0.00050
Br22 -0.00152 0.00159 -0.00048
Br23 -0.00189 -0.00014 0.00107
Br24 -0.01801 0.01243 -0.00732
Br25 0.00171 0.00002 -0.00139
Br26 0.00098 0.00005 0.00020
Br27 0.00130 0.00091 -0.00025
Br28 0.00138 -0.00035 -0.00025
Br29 0.00060 0.00123 0.00077
Br30 -0.00103 0.00169 -0.00200
Br31 0.00027 0.00008 -0.00034
Br32 -0.00097 0.00035 0.00056
Br33 -0.00106 -0.00021 0.00051
Br34 -0.00328 0.00155 0.00249
Br35 -0.00164 0.00149 -0.00092
Br36 0.00178 -0.00118 -0.00186
Br37 0.00081 -0.00027 0.00007
Br38 -0.00033 -0.00129 0.00117
Br39 0.00132 -0.00079 -0.00058
Br40 0.00108 0.00116 0.00025
Br41 -0.00139 0.00034 -0.00095
Br42 -0.00050 0.00038 -0.00126
Br43 -0.00066 0.00049 0.00032
Br44 -0.00141 0.00050 -0.00076
Gd1 0.00411 -0.00499 0.00166
Gd2 0.00042 -0.00068 0.00244
Gd3 0.00032 -0.00125 0.00050
Gd4 -0.00064 -0.00192 -0.00180
Ho1 -0.00561 0.00184 0.01100
Ho2 0.00029 0.00003 0.00043
Ho3 -0.00038 -0.00079 -0.00143
Ho4 -0.00131 -0.00047 0.00282
Sc1 0.01501 -0.01337 0.00606
Sc2 0.09989 0.00406 -0.01011
Sc3 0.00054 -0.00038 0.00219
Sc4 0.01531 -0.01189 0.00598
Sn1 0.00066 -0.00216 -0.00124
Sn2 0.00010 0.00007 0.00232
Sn3 0.00492 0.00306 -0.00337
Sn4 0.00026 0.00146 0.00129

Sc2 moved by -0.00184 0.01489 0.00001
Br1 -0.00712 0.00888 0.00494
Br2 -0.00284 -0.00659 -0.00029
Br3 0.00227 0.00091 -0.00226
Br4 0.00197 0.00259 0.00030
Br5 0.00134 0.00406 0.00025
Br6 0.00126 0.00045 0.00004
Br7 0.01226 0.01115 0.00468
Br8 -0.00154 -0.00102 -0.00069
Br9 -0.00352 0.00301 0.00608
Br10 -0.00125 0.00175 0.00025
Br11 -0.00129 0.00062 0.00049
Br12 -0.00281 0.00125 0.00615
Br13 0.01136 0.01220 0.00504
Br14 0.00154 -0.00145 -0.00191
Br15 0.00040 0.00033 -0.00060
Br16 -0.00008 -0.00195 0.00215
Br17 0.00079 -0.00065 0.00119
Br18 -0.02216 0.03119 -0.01040
Br19 -0.00165 0.00097 -0.00161
Br20 0.00132 -0.00174 -0.00544
Br21 -0.00103 0.00059 0.00095
Br22 -0.00149 0.00123 -0.00043
Br23 -0.00197 -0.00251 0.00136
Br24 -0.02451 0.03331 -0.01331
Br25 0.00165 -0.00069 -0.00105
Br26 0.00062 -0.00200 -0.00014
Br27 0.00127 -0.00179 -0.00062
Br28 0.00136 -0.00105 -0.00090
Br29 -0.00006 -0.00716 0.00152
Br30 -0.00105 0.00286 -0.00123
Br31 0.00040 -0.00114 -0.00055
Br32 -0.00139 -0.00112 0.00067
Br33 -0.00122 -0.00095 0.00050
Br34 -0.00270 -0.00178 -0.00463
Br35 -0.00228 -0.00688 -0.00008
Br36 0.00164 -0.00058 -0.00041
Br37 0.00115 -0.00211 0.00094
Br38 0.00119 -0.00113 -0.00048
Br39 0.00134 -0.00027 -0.00122
Br40 -0.00062 -0.00704 0.00021
Br41 -0.00169 -0.00081 -0.00041
Br42 -0.00315 -0.00015 0.00651
Br43 -0.00080 0.00059 -0.00075
Br44 -0.00148 0.00090 -0.00055
Gd1 0.00225 -0.00793 -0.00847
Gd2 -0.00019 -0.00240 0.00106
Gd3 0.00078 0.00071 0.00049
Gd4 0.00150 0.01486 -0.00185
Ho1 -0.00197 -0.00329 0.00735
Ho2 -0.00059 0.00207 0.00695
Ho3 0.00118 0.00424 0.00235
Ho4 0.00100 -0.00248 -0.00486
Sc1 0.01491 0.02478 0.00180
Sc2 0.00720 -0.12721 -0.00573
Sc3 0.00090 0.00417 0.00158
Sc4 0.01569 0.02475 0.00275
Sn1 0.00152 0.00377 -0.00373
Sn2 -0.00007 -0.00053 0.00094
Sn3 0.00009 -0.00369 0.00338
Sn4 0.00038 0.00189 0.00175

Sc2 moved by 0.00184 -0.01489 -0.00001
Br1 0.00373 -0.00936 -0.00402
Br2 0.00057 0.00678 -0.00012
Br3 0.00169 -0.00073 -0.00043
Br4 -0.00053 -0.00335 0.00034
Br5 0.00079 -0.00343 -0.00087
Br6 0.00120 -0.00074 -0.00063
Br7 -0.01010 -0.01147 -0.00325
Br8 -0.00108 0.00249 -0.00011
Br9 0.00310 -0.00256 -0.00530
Br10 -0.00159 -0.00098 0.00159
Br11 -0.00160 -0.00086 0.00060
Br12 -0.00010 0.00072 -0.00474
Br13 -0.01257 -0.01102 -0.00520
Br14 0.00154 -0.00025 0.00041
Br15 0.00151 -0.00027 0.00110
Br16 0.00269 -0.00006 -0.00173
Br17 0.00108 0.00022 -0.00038
Br18 0.02260 -0.02900 0.01006
Br19 -0.00184 0.00027 -0.00030
Br20 -0.00236 0.00177 0.00641
Br21 -0.00126 0.00100 -0.00032
Br22 -0.00163 0.00200 -0.00027
Br23 -0.00178 0.00160 0.00091
Br24 0.02476 -0.03541 0.01437
Br25 0.00173 0.00068 -0.00157
Br26 0.00123 0.00183 0.00029
Br27 0.00153 0.00267 -0.00003
Br28 0.00142 0.00014 0.00039
Br29 0.00281 0.00615 0.00080
Br30 -0.00204 -0.00157 -0.00075
Br31 0.00032 0.00094 -0.00047
Br32 -0.00071 0.00152 0.00075
Br33 -0.00097 0.00051 0.00063
Br34 -0.00124 0.00266 0.00711
Br35 0.00068 0.00677 -0.00067
Br36 0.00171 -0.00169 -0.00223
Br37 -0.00003 0.00127 -0.00094
Br38 0.00012 -0.00043 0.00117
Br39 0.00159 -0.00142 0.00145
Br40 0.00296 0.00566 0.00053
Br41 -0.00140 0.00079 -0.00123
Br42 0.00258 -0.00017 -0.00628
Br43 -0.00062 0.00067 0.00140
Br44 -0.00141 0.00021 -0.00042
Gd1 -0.00214 0.00921 0.00644
Gd2 0.00041 0.00160 0.00005
Gd3 -0.00004 -0.00306 -0.00010
Gd4 -0.00307 -0.01385 -0.00167
Ho1 0.00331 0.00273 -0.00383
Ho2 0.00121 -0.00416 -0.00366
Ho3 -0.00156 -0.00464 -0.00432
Ho4 -0.00029 0.00308 0.00871
Sc1 -0.01397 -0.02326 -0.00468
Sc2 -0.00777 0.12548 0.00308
Sc3 0.00078 -0.00439 0.00295
Sc4 -0.01519 -0.02285 -0.00574
Sn1 -0.00086 -0.00587 -0.00004
Sn2 0.00011 0.00049 0.00155
Sn3 -0.00025 0.00404 -0.00696
Sn4 0.00023 0.00087 0.00019

Sc2 moved by -0.00210 -0.00109 0.01481
Br1 -0.02951 0.00841 0.04122
Br2 -0.00075 0.00064 0.00082
Br3 0.00314 0.00064 -0.00830
Br4 0.00174 0.00279 -0.00157
Br5 0.00114 -0.00026 -0.00167
Br6 0.00114 0.00017 -0.00374
Br7 0.00775 -0.00030 0.00910
Br8 -0.00157 0.00004 -0.00076
Br9 -0.01380 0.00408 0.02830
Br10 -0.00258 -0.00019 -0.00326
Br11 -0.00106 -0.00001 -0.00064
Br12 -0.00110 0.00353 0.00449
Br13 0.00759 0.00034 0.00820
Br14 0.00146 -0.00137 -0.00301
Br15 0.00118 -0.00403 -0.00099
Br16 0.00117 0.00162 0.00034
Br17 0.00106 -0.00020 -0.00100
Br18 0.00862 -0.00832 0.01017
Br19 -0.00282 -0.00277 -0.00326
Br20 -0.00166 -0.00014 0.00424
Br21 -0.00049 0.00237 -0.00259
Br22 -0.00120 0.00162 -0.00101
Br23 -0.00207 -0.00051 0.00242
Br24 0.00793 -0.00868 0.00906
Br25 0.00174 0.00002 -0.00292
Br26 0.00093 -0.00082 0.00001
Br27 0.00122 0.00050 -0.00025
Br28 0.00149 -0.00076 -0.00141
Br29 0.00199 0.00005 0.00224
Br30 -0.00091 0.00371 -0.00366
Br31 -0.00018 0.00020 0.00082
Br32 -0.00091 0.00010 -0.00024
Br33 -0.00098 -0.00084 0.00002
Br34 -0.00221 0.00059 0.00408
Br35 -0.00021 0.00055 0.00051
Br36 0.00181 -0.00099 -0.00478
Br37 0.00076 0.00103 -0.00032
Br38 -0.00023 -0.00397 0.00077
Br39 0.00126 -0.00068 -0.00456
Br40 0.00150 -0.00012 0.00140
Br41 -0.00165 0.00129 -0.00142
Br42 -0.00104 0.00074 0.00290
Br43 -0.00061 -0.00111 -0.00174
Br44 -0.00126 0.00058 -0.00155
Gd1 0.00240 -0.01414 0.01109
Gd2 0.00052 -0.00195 0.00897
Gd3 0.00070 -0.00064 0.00322
Gd4 -0.00091 -0.00105 -0.00477
Ho1 -0.00833 0.00415 0.02778
Ho2 0.00142 0.00428 0.00281
Ho3 -0.00091 0.00238 -0.00133
Ho4 -0.00061 -0.00646 0.00541
Sc1 -0.00579 0.00104 -0.01361
Sc2 0.02259 0.00554 -0.12343
Sc3 0.00088 -0.00096 0.00314
Sc4 -0.00578 0.00074 -0.01187
Sn1 -0.00036 -0.00337 -0.00074
Sn2 -0.00002 -0.00031 0.00619
Sn3 0.00619 0.00905 0.00600
Sn4 0.00019 0.00214 0.00467

Sc2 moved by 0.00210 0.00109 -0.01481
Br1 0.02830 -0.00944 -0.04426
Br2 -0.00150 -0.00042 -0.00123
Br3 0.00082 -0.00047 0.00561
Br4 -0.00027 -0.00352 0.00222
Br5 0.00099 0.00087 0.00103
Br6 0.00133 -0.00047 0.00316
Br7 -0.00511 0.00019 -0.00742
Br8 -0.00105 0.00141 -0.00004
Br9 0.01166 -0.00294 -0.02423
Br10 -0.00025 0.00097 0.00509
Br11 -0.00182 -0.00025 0.00172
Br12 -0.00178 -0.00160 -0.00314
Br13 -0.00929 0.00061 -0.00865
Br14 0.00162 -0.00033 0.00150
Br15 0.00073 0.00405 0.00148
Br16 0.00145 -0.00364 0.00005
Br17 0.00080 -0.00023 0.00179
Br18 -0.00695 0.00786 -0.00942
Br19 -0.00068 0.00397 0.00133
Br20 0.00060 0.00016 -0.00321
Br21 -0.00181 -0.00080 0.00322
Br22 -0.00193 0.00161 0.00031
Br23 -0.00168 -0.00040 -0.00017
Br24 -0.00906 0.00964 -0.00917
Br25 0.00164 -0.00002 0.00031
Br26 0.00092 0.00064 0.00014
Br27 0.00159 0.00037 -0.00042
Br28 0.00129 -0.00015 0.00089
Br29 0.00077 -0.00104 0.00007
Br30 -0.00217 -0.00238 0.00166
Br31 0.00088 -0.00040 -0.00181
Br32 -0.00119 0.00030 0.00165
Br33 -0.00121 0.00040 0.00111
Br34 -0.00174 0.00028 -0.00166
Br35 -0.00140 -0.00070 -0.00126
Br36 0.00154 -0.00127 0.00215
Br37 0.00037 -0.00188 0.00033
Br38 0.00156 0.00246 -0.00009
Br39 0.00168 -0.00100 0.00482
Br40 0.00082 -0.00130 -0.00066
Br41 -0.00144 -0.00130 -0.00021
Br42 0.00043 -0.00106 -0.00260
Br43 -0.00081 0.00240 0.00239
Br44 -0.00163 0.00054 0.00058
Gd1 -0.00233 0.01562 -0.01317
Gd2 -0.00031 0.00114 -0.00785
Gd3 0.00004 -0.00170 -0.00283
Gd4 -0.00065 0.00207 0.00124
Ho1 0.00956 -0.00466 -0.02400
Ho2 -0.00078 -0.00632 0.00044
Ho3 0.00054 -0.00281 -0.00059
Ho4 0.00131 0.00699 -0.00162
Sc1 0.00649 0.00015 0.01069
Sc2 -0.02331 -0.00788 0.12152
Sc3 0.00080 0.00075 0.00136
Sc4 0.00650 0.00149 0.00892
Sn1 0.00102 0.00128 -0.00299
Sn2 0.00006 0.00030 -0.00369
Sn3 -0.00641 -0.00880 -0.00963
Sn4 0.00042 0.00060 -0.00274

Sc3 moved by 0.01500 0.00003 -0.00003
Br1 -0.00162 -0.00030 0.00034
Br2 -0.00199 0.00119 -0.00042
Br3 0.00199 -0.00012 -0.00130
Br4 0.00152 -0.00212 0.00086
Br5 0.00104 0.00031 -0.00028
Br6 0.00117 -0.00025 -0.00019
Br7 0.00106 -0.00040 0.00089
Br8 0.01708 -0.01254 0.00661
Br9 -0.00022 0.00019 0.00038
Br10 -0.00141 0.00030 0.00091
Br11 -0.00134 -0.00051 0.00049
Br12 -0.00148 0.00100 0.00077
Br13 -0.00076 0.00039 -0.00023
Br14 0.00277 -0.00204 0.00034
Br15 0.00110 -0.00132 0.00042
Br16 0.00128 -0.00097 0.00031
Br17 0.00080 -0.00060 0.00111
Br18 0.00077 -0.00019 0.00030
Br19 -0.00103 -0.00123 -0.00047
Br20 0.00104 -0.00057 -0.00100
Br21 -0.00109 0.00078 0.00066
Br22 -0.00093 0.00127 -0.00103
Br23 -0.00234 -0.00066 0.00302
Br24 -0.00088 0.00041 -0.00011
Br25 0.01788 -0.00435 -0.01828
Br26 0.03571 0.00654 0.01432
Br27 0.00133 0.00044 -0.00005
Br28 0.00232 0.00013 0.00128
Br29 0.00159 0.00092 0.00179
Br30 -0.00133 -0.00051 -0.00078
Br31 0.00529 -0.00079 -0.01065
Br32 -0.00077 0.00021 0.00142
Br33 0.00048 -0.00018 0.00019
Br34 -0.00212 0.00047 0.00162
Br35 -0.00204 -0.00026 -0.00031
Br36 0.00287 -0.00208 -0.00226
Br37 0.01938 -0.01351 0.00792
Br38 0.00064 -0.00070 0.00060
Br39 0.00142 -0.00072 0.00014
Br40 0.00059 -0.00178 0.00116
Br41 0.03623 0.00820 0.01303
Br42 -0.00038 -0.00069 0.00153
Br43 -0.00055 0.00055 0.00100
Br44 -0.00049 0.00098 -0.00139
Gd1 0.00008 0.00072 -0.00122
Gd2 0.00023 0.00013 0.00089
Gd3 -0.00368 0.00450 -0.00240
Gd4 0.00544 -0.00150 -0.01026
Ho1 0.00061 0.00125 0.00191
Ho2 -0.01357 0.01279 -0.00527
Ho3 -0.00052 0.00015 -0.00264
Ho4 -0.01350 0.01358 -0.00546
Sc1 0.00055 -0.00017 -0.00045
Sc2 0.00008 -0.00096 -0.00117
Sc3 -0.10747 -0.00556 0.00519
Sc4 0.00205 0.00156 -0.00211
Sn1 0.00023 -0.00112 -0.00279
Sn2 -0.00038 0.00085 0.00073
Sn3 -0.00007 0.00006 -0.00208
Sn4 -0.00467 -0.00114 0.00246

Sc3 moved by -0.01500 -0.00003 0.00003
Br1 -0.00158 -0.00030 0.00027
Br2 -0.00027 -0.00098 0.00000
Br3 0.00197 0.00029 -0.00141
Br4 -0.00005 0.00136 -0.00020
Br5 0.00109 0.00030 -0.00037
Br6 0.00129 -0.00004 -0.00041
Br7 0.00138 0.00021 0.00064
Br8 -0.01974 0.01361 -0.00732
Br9 -0.00031 0.00040 0.00059
Br10 -0.00143 0.00047 0.00094
Br11 -0.00154 0.00026 0.00059
Br12 -0.00141 0.00096 0.00064
Br13 -0.00074 0.00066 -0.00002
Br14 0.00031 0.00033 -0.00187
Br15 0.00081 0.00136 0.00008
Br16 0.00134 -0.00104 0.00009
Br17 0.00106 0.00017 -0.00031
Br18 0.00089 -0.00029 0.00034
Br19 -0.00248 0.00248 -0.00146
Br20 -0.00209 0.00061 0.00202
Br21 -0.00120 0.00080 -0.00003
Br22 -0.00219 0.00196 0.00033
Br23 -0.00140 -0.00025 -0.00077
Br24 -0.00023 0.00055 0.00013
Br25 -0.01452 0.00437 0.01623
Br26 -0.03582 -0.00806 -0.01515
Br27 0.00148 0.00044 -0.00061
Br28 0.00046 -0.00103 -0.00179
Br29 0.00116 -0.00193 0.00053
Br30 -0.00176 0.00182 -0.00121
Br31 -0.00455 0.00054 0.00921
Br32 -0.00133 0.00019 -0.00001
Br33 -0.00266 -0.00025 0.00094
Br34 -0.00184 0.00040 0.00084
Br35 0.00044 0.00014 -0.00044
Br36 0.00049 -0.00020 -0.00038
Br37 -0.01818 0.01305 -0.00802
Br38 0.00068 -0.00083 0.00009
Br39 0.00151 -0.00098 0.00010
Br40 0.00175 0.00039 -0.00042
Br41 -0.03732 -0.00687 -0.01380
Br42 -0.00022 0.00037 -0.00125
Br43 -0.00087 0.00072 -0.00035
Br44 -0.00240 0.00014 0.00041
Gd1 0.00000 0.00065 -0.00079
Gd2 -0.00001 -0.00093 0.00023
Gd3 0.00440 -0.00682 0.00277
Gd4 -0.00702 0.00251 0.00676
Ho1 0.00069 -0.00180 0.00170
Ho2 0.01429 -0.01492 0.00859
Ho3 0.00014 -0.00056 0.00069
Ho4 0.01410 -0.01291 0.00922
Sc1 0.00018 0.00147 -0.00250
Sc2 -0.00052 -0.00118 -0.00134
Sc3 0.10914 0.00533 -0.00069
Sc4 -0.00136 0.00055 -0.00084
Sn1 0.00043 -0.00098 -0.00097
Sn2 0.00042 -0.00087 0.00176
Sn3 -0.00012 0.00026 -0.00153
Sn4 0.00525 0.00388 -0.00051

Sc3 moved by -0.00184 0.01489 0.00001
Br1 -0.00164 -0.00098 0.00052
Br2 -0.00167 0.00022 -0.00100
Br3 0.00195 -0.00181 -0.00116
Br4 -0.00065 -0.00640 0.00050
Br5 0.00095 -0.00040 -0.00039
Br6 0.00091 -0.00137 -0.00033
Br7 0.00108 -0.00098 0.00122
Br8 -0.02428 0.03172 -0.01091
Br9 -0.00018 -0.00064 0.00038
Br10 -0.00145 -0.00018 0.00034
Br11 -0.00154 -0.00216 0.00028
Br12 -0.00145 0.00045 -0.00038
Br13 -0.00103 -0.00134 -0.00029
Br14 0.00066 -0.00051 0.00438
Br15 -0.00051 -0.00650 0.00024
Br16 0.00138 -0.00134 0.00012
Br17 0.00106 -0.00038 0.00096
Br18 0.00053 -0.00187 -0.00001
Br19 -0.00311 -0.00523 -0.00066
Br20 0.00130 -0.00170 -0.00524
Br21 -0.00129 0.00041 0.00101
Br22 -0.00291 0.00075 0.00158
Br23 -0.00160 0.00035 0.00039
Br24 0.00000 -0.00103 0.00088
Br25 -0.00347 0.00897 0.00273
Br26 0.01242 0.01218 0.00497
Br27 0.00154 0.00116 -0.00036
Br28 0.00153 0.00076 -0.00085
Br29 0.00150 -0.00009 0.00057
Br30 -0.00303 -0.00563 -0.00133
Br31 -0.00261 0.00276 0.00454
Br32 -0.00102 0.00077 0.00099
Br33 -0.00087 0.00332 0.00108
Br34 -0.00199 0.00091 0.00211
Br35 0.00035 0.00286 -0.00036
Br36 0.00079 -0.00322 -0.00647
Br37 -0.02526 0.03671 -0.01482
Br38 0.00062 -0.00049 0.00031
Br39 0.00140 -0.00089 -0.00074
Br40 0.00178 0.00145 0.00028
Br41 0.01003 0.01204 0.00315
Br42 -0.00282 -0.00016 0.00639
Br43 -0.00080 0.00117 -0.00076
Br44 -0.00089 0.00023 -0.00126
Gd1 0.00040 0.00243 -0.00065
Gd2 0.00132 0.00368 0.00354
Gd3 0.00248 -0.00921 -0.00648
Gd4 -0.00335 -0.00269 0.00368
Ho1 0.00219 0.01226 0.00151
Ho2 0.01455 0.02461 0.00558
Ho3 -0.00044 -0.00204 -0.00065
Ho4 0.01577 0.02559 0.00498
Sc1 -0.00053 0.00341 0.00337
Sc2 0.00000 0.00323 -0.00177
Sc3 0.00909 -0.13523 0.00012
Sc4 0.00101 -0.00147 -0.00764
Sn1 0.00021 -0.00163 -0.00214
Sn2 0.00114 0.00448 -0.00044
Sn3 -0.00001 0.00071 -0.00120
Sn4 0.00043 -0.00203 0.00559

Sc3 moved by 0.00184 -0.01489 -0.00001
Br1 -0.00156 0.00038 0.00009
Br2 -0.00059 -0.00003 0.00058
Br3 0.00201 0.00199 -0.00156
Br4 0.00211 0.00565 0.00016
Br5 0.00118 0.00102 -0.00025
Br6 0.00155 0.00108 -0.00027
Br7 0.00135 0.00079 0.00031
Br8 0.02306 -0.03300 0.01109
Br9 -0.00035 0.00123 0.00060
Br10 -0.00139 0.00095 0.00151
Br11 -0.00134 0.00191 0.00080
Br12 -0.00145 0.00150 0.00178
Br13 -0.00048 0.00238 0.00004
Br14 0.00243 -0.00120 -0.00591
Br15 0.00243 0.00657 0.00026
Br16 0.00123 -0.00068 0.00028
Br17 0.00081 -0.00006 -0.00016
Br18 0.00113 0.00139 0.00065
Br19 -0.00038 0.00647 -0.00125
Br20 -0.00233 0.00172 0.00628
Br21 -0.00100 0.00117 -0.00039
Br22 -0.00021 0.00249 -0.00230
Br23 -0.00214 -0.00126 0.00185
Br24 -0.00111 0.00200 -0.00086
Br25 0.00705 -0.00909 -0.00565
Br26 -0.01081 -0.01241 -0.00490
Br27 0.00126 -0.00028 -0.00030
Br28 0.00125 -0.00167 0.00034
Br29 0.00126 -0.00093 0.00175
Br30 -0.00007 0.00691 -0.00066
Br31 0.00320 -0.00283 -0.00532
Br32 -0.00108 -0.00037 0.00043
Br33 -0.00131 -0.00378 0.00003
Br34 -0.00196 -0.00003 0.00036
Br35 -0.00194 -0.00296 -0.00038
Br36 0.00255 0.00095 0.00381
Br37 0.02493 -0.03456 0.01371
Br38 0.00070 -0.00104 0.00038
Br39 0.00154 -0.00079 0.00099
Br40 0.00055 -0.00283 0.00046
Br41 -0.01289 -0.01199 -0.00472
Br42 0.00221 -0.00016 -0.00611
Br43 -0.00061 0.00010 0.00143
Br44 -0.00200 0.00090 0.00028
Gd1 -0.00033 -0.00106 -0.00135
Gd2 -0.00110 -0.00450 -0.00241
Gd3 -0.00177 0.00695 0.00688
Gd4 0.00175 0.00371 -0.00711
Ho1 -0.00089 -0.01281 0.00210
Ho2 -0.01414 -0.02699 -0.00238
Ho3 0.00007 0.00163 -0.00130
Ho4 -0.01486 -0.02474 -0.00113
Sc1 0.00127 -0.00210 -0.00632
Sc2 -0.00044 -0.00537 -0.00074
Sc3 -0.00734 0.13473 0.00461
Sc4 -0.00033 0.00356 0.00468
Sn1 0.00045 -0.00046 -0.00160
Sn2 -0.00110 -0.00451 0.00295
Sn3 -0.00018 -0.00040 -0.00241
Sn4 0.00015 0.00475 -0.00368

Sc3 moved by -0.00210 -0.00109 0.01481
Br1 -0.00156 -0.00027 -0.00137
Br2 -0.00141 -0.00380 -0.00130
Br3 0.00174 0.00004 0.00004
Br4 0.00134 0.00005 0.00124
Br5 0.00118 -0.00029 -0.00092
Br6 0.00141 -0.00021 -0.00137
Br7 0.00112 0.00128 0.00016
Br8 0.00634 -0.00732 0.00939
Br9 -0.00082 0.00060 0.00189
Br10 -0.00129 0.00009 -0.00033
Br11 -0.00165 0.00001 0.00062
Br12 -0.00144 0.00041 -0.00174
Br13 -0.00075 -0.00024 -0.00024
Br14 0.00194 0.00209 0.00261
Br15 0.00130 0.00064 0.00123
Br16 0.00166 -0.00096 -0.00048
Br17 0.00159 0.00138 -0.00263
Br18 0.00053 -0.00086 -0.00008
Br19 -0.00114 0.00088 0.00015
Br20 -0.00138 -0.00037 0.00331
Br21 -0.00103 0.00083 -0.00124
Br22 -0.00169 0.00423 -0.00024
Br23 -0.00067 0.00028 -0.00581
Br24 -0.00033 0.00195 -0.00032
Br25 -0.02760 0.00876 0.04297
Br26 0.01113 0.00071 0.00986
Br27 0.00178 0.00058 -0.00160
Br28 0.00024 -0.00100 -0.00440
Br29 0.00041 -0.00385 -0.00077
Br30 -0.00122 0.00139 0.00016
Br31 -0.01074 0.00209 0.02334
Br32 -0.00122 0.00050 -0.00287
Br33 -0.00109 -0.00084 -0.00072
Br34 -0.00169 0.00050 -0.00250
Br35 -0.00005 0.00338 -0.00209
Br36 0.00145 -0.00121 0.00124
Br37 0.00932 -0.01090 0.00958
Br38 0.00082 -0.00082 -0.00076
Br39 0.00156 -0.00265 -0.00223
Br40 0.00193 0.00234 -0.00185
Br41 0.00504 -0.00032 0.00778
Br42 -0.00076 0.00086 0.00204
Br43 -0.00091 0.00085 -0.00448
Br44 -0.00231 -0.00267 -0.00007
Gd1 0.00039 0.00116 0.00227
Gd2 -0.00052 0.00231 0.00035
Gd3 0.00282 -0.01583 0.01285
Gd4 -0.01006 0.00493 0.02374
Ho1 0.00063 -0.00172 -0.00131
Ho2 -0.00508 -0.00038 -0.01067
Ho3 0.00036 -0.00174 0.00749
Ho4 -0.00529 -0.00092 -0.00867
Sc1 0.00137 0.00544 0.00009
Sc2 -0.00021 -0.00207 -0.00037
Sc3 0.01928 0.00875 -0.12022
Sc4 -0.00078 -0.00518 0.00234
Sn1 0.00031 -0.00140 0.00320
Sn2 -0.00064 -0.00251 0.00258
Sn3 -0.00008 0.00086 0.00221
Sn4 0.00640 0.01012 0.00895

Sc3 moved by 0.00210 0.00109 -0.01481
Br1 -0.00163 -0.00032 0.00198
Br2 -0.00086 0.00403 0.00089
Br3 0.00222 0.00013 -0.00274
Br4 0.00013 -0.00077 -0.00059
Br5 0.00095 0.00090 0.00027
Br6 0.00105 -0.00009 0.00078
Br7 0.00132 -0.00148 0.00136
Br8 -0.00898 0.00878 -0.01032
Br9 0.00030 -0.00001 -0.00094
Br10 -0.00154 0.00068 0.00218
Br11 -0.00123 -0.00026 0.00047
Br12 -0.00145 0.00155 0.00315
Br13 -0.00076 0.00130 -0.00002
Br14 0.00114 -0.00376 -0.00407
Br15 0.00059 -0.00061 -0.00073
Br16 0.00095 -0.00105 0.00089
Br17 0.00029 -0.00180 0.00343
Br18 0.00113 0.00038 0.00071
Br19 -0.00236 0.00033 -0.00206
Br20 0.00037 0.00039 -0.00235
Br21 -0.00126 0.00075 0.00188
Br22 -0.00144 -0.00099 -0.00045
Br23 -0.00308 -0.00119 0.00806
Br24 -0.00078 -0.00099 0.00033
Br25 0.02902 -0.00836 -0.04190
Br26 -0.00913 -0.00081 -0.00950
Br27 0.00102 0.00030 0.00094
Br28 0.00254 0.00009 0.00390
Br29 0.00235 0.00287 0.00310
Br30 -0.00186 -0.00005 -0.00214
Br31 0.01302 -0.00276 -0.02740
Br32 -0.00089 -0.00010 0.00427
Br33 -0.00110 0.00039 0.00185
Br34 -0.00226 0.00037 0.00496
Br35 -0.00157 -0.00352 0.00135
Br36 0.00190 -0.00104 -0.00384
Br37 -0.00819 0.01008 -0.00943
Br38 0.00050 -0.00072 0.00145
Br39 0.00137 0.00094 0.00248
Br40 0.00039 -0.00376 0.00261
Br41 -0.00834 0.00022 -0.00958
Br42 0.00018 -0.00119 -0.00183
Br43 -0.00051 0.00042 0.00513
Br44 -0.00059 0.00377 -0.00089
Gd1 -0.00032 0.00021 -0.00428
Gd2 0.00073 -0.00310 0.00073
Gd3 -0.00207 0.01338 -0.01240
Gd4 0.00857 -0.00397 -0.02745
Ho1 0.00067 0.00116 0.00492
Ho2 0.00575 -0.00157 0.01393
Ho3 -0.00073 0.00133 -0.00944
Ho4 0.00595 0.00137 0.01252
Sc1 -0.00065 -0.00417 -0.00301
Sc2 -0.00023 -0.00007 -0.00211
Sc3 -0.01721 -0.00888 0.12407
Sc4 0.00147 0.00734 -0.00525
Sn1 0.00035 -0.00070 -0.00695
Sn2 0.00068 0.00248 -0.00010
Sn3 -0.00011 -0.00053 -0.00582
Sn4 -0.00576 -0.00730 -0.00699

Sc4 moved by 0.01500 0.00003 -0.00003
Br1 -0.00051 -0.00139 0.00201
Br2 -0.00075 -0.00204 0.00007
Br3 0.00196 0.00021 -0.00136
Br4 -0.00038 0.00096 0.00014
Br5 0.00167 -0.00040 -0.00081
Br6 0.00127 -0.00015 -0.00012
Br7 0.01744 -0.01020 0.00769
Br8 -0.00147 0.00033 -0.00021
Br9 0.00150 -0.00033 -0.00125
Br10 -0.00148 0.00025 0.00137
Br11 -0.00147 -0.00006 0.00072
Br12 -0.00145 0.00068 0.00067
Br13 -0.00061 -0.00131 0.00012
Br14 0.00151 -0.00087 -0.00076
Br15 0.00093 -0.00002 0.00012
Br16 0.00139 -0.00130 0.00021
Br17 0.00099 -0.00029 0.00041
Br18 0.00158 -0.00187 0.00077
Br19 -0.00181 0.00070 -0.00101
Br20 -0.00042 -0.00016 0.00026
Br21 -0.00119 0.00063 0.00048
Br22 -0.00158 0.00160 -0.00030
Br23 0.00020 -0.00048 -0.00007
Br24 0.03611 0.00767 0.01267
Br25 0.00159 -0.00006 -0.00081
Br26 0.00044 -0.00014 -0.00021
Br27 0.00171 -0.00032 -0.00178
Br28 0.00155 -0.00047 0.00018
Br29 0.00159 -0.00151 0.00130
Br30 -0.00134 0.00217 0.00000
Br31 0.00031 -0.00064 0.00094
Br32 -0.00109 0.00047 0.00088
Br33 -0.00110 -0.00011 0.00076
Br34 0.01268 -0.00185 -0.01271
Br35 0.01648 -0.01199 0.00798
Br36 0.00142 -0.00076 0.00054
Br37 -0.00048 -0.00088 0.00025
Br38 0.00230 -0.00048 -0.00015
Br39 0.00172 -0.00097 0.00130
Br40 0.03838 0.00568 0.01104
Br41 -0.00205 -0.00096 -0.00004
Br42 0.00427 -0.00161 -0.00970
Br43 -0.00031 0.00011 0.00210
Br44 -0.00153 0.00044 -0.00025
Gd1 -0.00037 0.00157 -0.00174
Gd2 0.00009 -0.00044 -0.00058
Gd3 0.00033 -0.00119 -0.00019
Gd4 -0.01362 0.01391 -0.00781
Ho1 0.00081 -0.00141 0.00294
Ho2 0.00061 -0.00095 0.00186
Ho3 -0.00688 -0.00336 -0.00057
Ho4 0.00630 -0.00186 -0.00673
Sc1 0.00034 0.00261 -0.00139
Sc2 -0.01518 0.01274 -0.00857
Sc3 0.00254 0.00079 0.00141
Sc4 -0.10216 -0.00524 0.00223
Sn1 -0.00010 -0.00028 -0.00183
Sn2 0.00004 -0.00002 0.00102
Sn3 -0.00273 0.00334 -0.00292
Sn4 0.00000 0.00151 -0.00059

Sc4 moved by -0.01500 -0.00003 0.00003
Br1 -0.00269 0.00078 -0.00138
Br2 -0.00152 0.00227 -0.00049
Br3 0.00201 -0.00003 -0.00135
Br4 0.00184 -0.00170 0.00051
Br5 0.00046 0.00103 0.00016
Br6 0.00120 -0.00014 -0.00047
Br7 -0.01490 0.01023 -0.00620
Br8 -0.00115 0.00113 -0.00060
Br9 -0.00201 0.00090 0.00220
Br10 -0.00135 0.00053 0.00049
Br11 -0.00141 -0.00019 0.00036
Br12 -0.00144 0.00128 0.00073
Br13 -0.00089 0.00236 -0.00038
Br14 0.00157 -0.00083 -0.00075
Br15 0.00098 0.00007 0.00038
Br16 0.00122 -0.00071 0.00019
Br17 0.00088 -0.00014 0.00040
Br18 0.00009 0.00137 -0.00013
Br19 -0.00170 0.00052 -0.00091
Br20 -0.00061 0.00018 0.00074
Br21 -0.00110 0.00096 0.00015
Br22 -0.00155 0.00163 -0.00041
Br23 -0.00397 -0.00041 0.00235
Br24 -0.03527 -0.00530 -0.01190
Br25 0.00180 0.00006 -0.00181
Br26 0.00141 -0.00003 0.00036
Br27 0.00110 0.00120 0.00113
Br28 0.00123 -0.00044 -0.00070
Br29 0.00117 0.00050 0.00102
Br30 -0.00174 -0.00085 -0.00199
Br31 0.00040 0.00045 -0.00198
Br32 -0.00101 -0.00008 0.00053
Br33 -0.00108 -0.00033 0.00037
Br34 -0.01672 0.00265 0.01482
Br35 -0.01818 0.01151 -0.00863
Br36 0.00193 -0.00150 -0.00316
Br37 0.00160 0.00003 -0.00025
Br38 -0.00099 -0.00107 0.00085
Br39 0.00121 -0.00072 -0.00105
Br40 -0.03821 -0.00847 -0.01107
Br41 -0.00104 0.00094 -0.00160
Br42 -0.00487 0.00134 0.01033
Br43 -0.00111 0.00116 -0.00146
Br44 -0.00137 0.00068 -0.00072
Gd1 0.00044 -0.00020 -0.00028
Gd2 0.00012 -0.00037 0.00169
Gd3 0.00041 -0.00116 0.00057
Gd4 0.01214 -0.01300 0.00433
Ho1 0.00049 0.00086 0.00068
Ho2 0.00003 -0.00112 0.00141
Ho3 0.00656 0.00297 -0.00141
Ho4 -0.00558 0.00243 0.01053
Sc1 0.00038 -0.00132 -0.00155
Sc2 0.01465 -0.01479 0.00602
Sc3 -0.00087 -0.00100 0.00312
Sc4 0.10304 0.00751 -0.00523
Sn1 0.00076 -0.00183 -0.00193
Sn2 0.00000 -0.00001 0.00148
Sn3 0.00255 -0.00304 -0.00067
Sn4 0.00061 0.00124 0.00253

Sc4 moved by -0.00184 0.01489 0.00001
Br1 -0.00276 -0.00263 0.00548
Br2 -0.00260 -0.00597 -0.00019
Br3 0.00215 -0.00007 -0.00261
Br4 0.00008 0.00013 -0.00063
Br5 -0.00038 0.00106 0.00137
Br6 0.00102 -0.00049 0.00021
Br7 -0.02147 0.03255 -0.01253
Br8 -0.00141 -0.00029 0.00014
Br9 0.00159 -0.00127 -0.00549
Br10 -0.00115 0.00056 0.00186
Br11 -0.00138 -0.00068 0.00042
Br12 -0.00175 -0.00072 0.00048
Br13 -0.00251 -0.00590 -0.00006
Br14 0.00147 -0.00145 -0.00067
Br15 0.00069 -0.00180 -0.00001
Br16 0.00102 -0.00325 0.00027
Br17 0.00085 -0.00070 -0.00048
Br18 -0.00059 -0.00618 0.00065
Br19 -0.00205 -0.00113 -0.00134
Br20 -0.00020 -0.00116 -0.00025
Br21 -0.00136 -0.00051 0.00026
Br22 -0.00174 0.00078 -0.00040
Br23 -0.00223 -0.00105 -0.00333
Br24 0.01208 0.01268 0.00424
Br25 0.00154 0.00008 -0.00034
Br26 0.00178 -0.00170 0.00133
Br27 0.00164 -0.00078 -0.00131
Br28 0.00144 -0.00007 -0.00091
Br29 -0.00022 -0.00727 0.00083
Br30 -0.00141 0.00114 -0.00169
Br31 -0.00203 -0.00001 0.00556
Br32 -0.00130 -0.00023 -0.00031
Br33 -0.00114 0.00023 0.00053
Br34 -0.00836 0.00888 0.01173
Br35 -0.02275 0.03000 -0.01455
Br36 0.00199 -0.00063 -0.00238
Br37 0.00180 0.00219 0.00009
Br38 0.00054 0.00283 -0.00015
Br39 0.00160 -0.00034 0.00059
Br40 0.01235 0.01071 0.00347
Br41 -0.00084 0.00222 -0.00095
Br42 -0.00215 0.00250 0.00339
Br43 -0.00076 0.00259 -0.00051
Br44 -0.00123 0.00146 -0.00055
Gd1 0.00040 0.00583 -0.00437
Gd2 0.00019 -0.00104 0.00058
Gd3 0.00031 -0.00051 0.00063
Gd4 0.01349 0.02642 0.00196
Ho1 -0.00033 0.00220 0.00732
Ho2 0.00031 0.00392 0.00148
Ho3 0.00102 -0.00211 0.00630
Ho4 -0.00251 -0.00319 0.00748
Sc1 0.00215 0.01330 -0.00159
Sc2 0.01445 0.02274 0.00296
Sc3 0.00113 -0.00266 -0.00403
Sc4 0.00677 -0.12802 -0.00607
Sn1 0.00151 0.00349 0.00013
Sn2 0.00043 0.00189 0.00156
Sn3 0.00067 -0.00794 -0.00712
Sn4 0.00012 -0.00062 0.00151

Sc4 moved by 0.00184 -0.01489 -0.00001
Br1 -0.00045 0.00203 -0.00485
Br2 0.00034 0.00618 -0.00022
Br3 0.00182 0.00024 -0.00010
Br4 0.00138 -0.00086 0.00129
Br5 0.00250 -0.00044 -0.00201
Br6 0.00145 0.00020 -0.00080
Br7 0.02270 -0.02997 0.01299
Br8 -0.00122 0.00175 -0.00094
Br9 -0.00212 0.00186 0.00642
Br10 -0.00168 0.00022 0.00000
Br11 -0.00150 0.00044 0.00066
Br12 -0.00114 0.00268 0.00093
Br13 0.00100 0.00692 -0.00020
Br14 0.00161 -0.00025 -0.00084
Br15 0.00122 0.00185 0.00051
Br16 0.00159 0.00124 0.00013
Br17 0.00102 0.00027 0.00128
Br18 0.00224 0.00568 -0.00001
Br19 -0.00145 0.00237 -0.00059
Br20 -0.00083 0.00117 0.00124
Br21 -0.00093 0.00209 0.00038
Br22 -0.00138 0.00245 -0.00031
Br23 -0.00152 0.00011 0.00562
Br24 -0.01289 -0.01162 -0.00416
Br25 0.00184 -0.00009 -0.00229
Br26 0.00007 0.00153 -0.00119
Br27 0.00116 0.00164 0.00065
Br28 0.00134 -0.00083 0.00039
Br29 0.00298 0.00628 0.00149
Br30 -0.00167 0.00019 -0.00029
Br31 0.00275 -0.00019 -0.00659
Br32 -0.00080 0.00062 0.00173
Br33 -0.00105 -0.00068 0.00060
Br34 0.00432 -0.00783 -0.00919
Br35 0.02247 -0.03290 0.01497
Br36 0.00136 -0.00163 -0.00023
Br37 -0.00069 -0.00306 -0.00010
Br38 0.00078 -0.00435 0.00085
Br39 0.00134 -0.00135 -0.00034
Br40 -0.01024 -0.01218 -0.00277
Br41 -0.00225 -0.00225 -0.00068
Br42 0.00165 -0.00292 -0.00333
Br43 -0.00067 -0.00131 0.00115
Br44 -0.00166 -0.00034 -0.00042
Gd1 -0.00032 -0.00445 0.00234
Gd2 0.00002 0.00022 0.00052
Gd3 0.00044 -0.00183 -0.00024
Gd4 -0.01524 -0.02566 -0.00552
Ho1 0.00161 -0.00277 -0.00368
Ho2 0.00033 -0.00599 0.00181
Ho3 -0.00136 0.00174 -0.00821
Ho4 0.00326 0.00376 -0.00375
Sc1 -0.00142 -0.01200 -0.00135
Sc2 -0.01470 -0.02465 -0.00540
Sc3 0.00056 0.00246 0.00857
Sc4 -0.00636 0.13012 0.00314
Sn1 -0.00085 -0.00557 -0.00389
Sn2 -0.00039 -0.00192 0.00093
Sn3 -0.00085 0.00820 0.00351
Sn4 0.00050 0.00337 0.00043

Sc4 moved by -0.00210 -0.00109 0.01481
Br1 -0.00194 0.00020 0.00223
Br2 -0.00058 0.00064 0.00062
Br3 0.00202 -0.00028 -0.00351
Br4 0.00118 -0.00457 -0.00109
Br5 0.00076 0.00338 0.00009
Br6 0.00134 0.00005 -0.00152
Br7 0.00954 -0.00867 0.01078
Br8 -0.00142 0.00208 -0.00106
Br9 -0.00148 0.00019 0.00442
Br10 -0.00041 0.00207 -0.00106
Br11 -0.00119 -0.00048 -0.00039
Br12 -0.00158 0.00140 0.00228
Br13 -0.00024 0.00101 0.00077
Br14 0.00151 -0.00088 -0.00237
Br15 0.00098 -0.00070 0.00027
Br16 0.00109 -0.00106 0.00028
Br17 0.00103 -0.00054 -0.00087
Br18 0.00145 0.00025 0.00137
Br19 -0.00211 -0.00003 -0.00132
Br20 -0.00115 0.00041 0.00215
Br21 -0.00108 0.00061 -0.00126
Br22 -0.00141 0.00143 -0.00087
Br23 -0.00307 -0.00346 0.00571
Br24 0.00554 -0.00039 0.00679
Br25 0.00194 0.00063 -0.00490
Br26 0.00110 0.00128 -0.00030
Br27 0.00152 -0.00187 -0.00022
Br28 0.00135 -0.00072 -0.00345
Br29 0.00182 0.00045 0.00221
Br30 -0.00239 -0.00270 -0.00358
Br31 -0.00020 0.00103 0.00152
Br32 -0.00092 -0.00135 -0.00088
Br33 -0.00096 -0.00067 -0.00038
Br34 -0.02731 0.00848 0.03939
Br35 0.00837 -0.01005 0.01010
Br36 0.00239 -0.00223 -0.00852
Br37 0.00123 0.00286 -0.00167
Br38 0.00059 0.00007 -0.00093
Br39 0.00130 -0.00002 -0.00513
Br40 0.00620 -0.00113 0.00813
Br41 -0.00102 0.00288 -0.00315
Br42 -0.01149 0.00406 0.02630
Br43 -0.00125 0.00191 -0.00479
Br44 -0.00101 0.00120 -0.00154
Gd1 -0.00083 -0.00146 -0.00073
Gd2 0.00025 -0.00092 0.00687
Gd3 0.00064 -0.00092 0.00456
Gd4 -0.00580 -0.00211 -0.01347
Ho1 0.00177 0.00499 0.00294
Ho2 0.00037 -0.00218 0.00231
Ho3 0.00807 0.01018 0.01007
Ho4 -0.00909 0.00474 0.02774
Sc1 0.00031 -0.00079 -0.00463
Sc2 -0.00643 -0.00159 -0.01166
Sc3 -0.00005 -0.00628 0.00609
Sc4 0.01860 0.00754 -0.11938
Sn1 0.00056 0.00204 -0.00096
Sn2 0.00005 0.00054 0.00396
Sn3 0.00088 -0.01126 0.00736
Sn4 0.00064 0.00075 0.00824

Sc4 moved by 0.00210 0.00109 -0.01481
Br1 -0.00125 -0.00079 -0.00166
Br2 -0.00168 -0.00044 -0.00104
Br3 0.00194 0.00045 0.00081
Br4 0.00030 0.00381 0.00173
Br5 0.00138 -0.00279 -0.00075
Br6 0.00113 -0.00034 0.00092
Br7 -0.00712 0.00857 -0.00916
Br8 -0.00120 -0.00061 0.00026
Br9 0.00092 0.00040 -0.00340
Br10 -0.00243 -0.00131 0.00291
Br11 -0.00170 0.00022 0.00147
Br12 -0.00131 0.00056 -0.00089
Br13 -0.00125 0.00006 -0.00102
Br14 0.00157 -0.00082 0.00087
Br15 0.00092 0.00075 0.00024
Br16 0.00152 -0.00095 0.00012
Br17 0.00084 0.00011 0.00167
Br18 0.00021 -0.00072 -0.00074
Br19 -0.00139 0.00125 -0.00060
Br20 0.00011 -0.00038 -0.00113
Br21 -0.00122 0.00098 0.00189
Br22 -0.00172 0.00180 0.00016
Br23 -0.00065 0.00259 -0.00349
Br24 -0.00689 0.00124 -0.00692
Br25 0.00145 -0.00063 0.00228
Br26 0.00075 -0.00144 0.00045
Br27 0.00127 0.00275 -0.00045
Br28 0.00143 -0.00018 0.00294
Br29 0.00093 -0.00147 0.00010
Br30 -0.00070 0.00399 0.00157
Br31 0.00089 -0.00122 -0.00249
Br32 -0.00118 0.00176 0.00230
Br33 -0.00123 0.00023 0.00151
Br34 0.02498 -0.00854 -0.04049
Br35 -0.00994 0.00983 -0.01098
Br36 0.00096 -0.00003 0.00590
Br37 -0.00010 -0.00369 0.00167
Br38 0.00074 -0.00161 0.00162
Br39 0.00164 -0.00168 0.00538
Br40 -0.00359 -0.00016 -0.00723
Br41 -0.00206 -0.00288 0.00150
Br42 0.00941 -0.00388 -0.02302
Br43 -0.00018 -0.00064 0.00542
Br44 -0.00188 -0.00009 0.00056
Gd1 0.00091 0.00282 -0.00125
Gd2 -0.00004 0.00012 -0.00575
Gd3 0.00010 -0.00144 -0.00418
Gd4 0.00425 0.00324 0.00994
Ho1 -0.00046 -0.00551 0.00064
Ho2 0.00027 0.00011 0.00094
Ho3 -0.00848 -0.01066 -0.01209
Ho4 0.00971 -0.00413 -0.02374
Sc1 0.00042 0.00208 0.00170
Sc2 0.00597 -0.00068 0.00916
Sc3 0.00172 0.00602 -0.00159
Sc4 -0.01802 -0.00499 0.11695
Sn1 0.00009 -0.00415 -0.00278
Sn2 -0.00001 -0.00056 -0.00146
Sn3 -0.00107 0.01168 -0.01100
Sn4 -0.00003 0.00201 -0.00630

Sn1 moved by 0.01500 0.00003 -0.00003
Br1 -0.00141 -0.00070 0.00101
Br2 -0.00071 0.00082 -0.00044
Br3 0.00206 0.00017 -0.00153
Br4 0.00072 -0.00052 0.00033
Br5 0.00085 -0.00242 -0.00049
Br6 0.00223 -0.00092 -0.00170
Br7 0.00122 -0.00058 0.00081
Br8 -0.00118 0.00093 -0.00033
Br9 -0.00035 0.00023 0.00082
Br10 -0.00082 -0.00013 -0.00015
Br11 -0.00089 -0.00091 0.00083
Br12 0.00119 0.00040 0.00126
Br13 -0.00046 0.00068 -0.00025
Br14 0.00213 -0.00087 -0.00175
Br15 0.00094 0.00006 0.00023
Br16 0.02994 0.00124 -0.00170
Br17 0.01451 -0.00171 0.01025
Br18 0.00165 -0.00086 0.00115
Br19 -0.00170 0.00063 -0.00093
Br20 -0.00049 0.00001 0.00070
Br21 0.00473 0.00022 -0.00105
Br22 -0.00083 0.00260 0.00032
Br23 0.00247 -0.00102 -0.00118
Br24 -0.00058 -0.00004 0.00008
Br25 0.00169 -0.00014 -0.00112
Br26 0.00098 0.00016 0.00004
Br27 0.01807 -0.01237 -0.00367
Br28 0.00278 -0.00121 0.00028
Br29 0.00357 -0.00012 0.00147
Br30 -0.00156 0.00053 -0.00097
Br31 0.00072 -0.00014 -0.00114
Br32 0.00797 -0.00215 -0.00110
Br33 -0.00100 -0.00117 0.00217
Br34 -0.00207 -0.00065 0.00089
Br35 -0.00081 -0.00086 -0.00093
Br36 0.00164 -0.00134 -0.00143
Br37 0.00052 -0.00055 -0.00001
Br38 0.00183 -0.00106 0.00017
Br39 0.00154 -0.00129 -0.00002
Br40 0.00173 -0.00108 0.00057
Br41 -0.00151 -0.00017 -0.00073
Br42 -0.00022 -0.00026 0.00007
Br43 -0.00065 -0.00128 -0.00001
Br44 -0.00141 -0.00004 -0.00052
Gd1 -0.01084 0.01307 0.00180
Gd2 -0.00018 0.00059 0.00120
Gd3 -0.00801 -0.00377 -0.00555
Gd4 -0.00530 -0.00015 0.00338
Ho1 0.00069 -0.00016 0.00171
Ho2 0.00009 -0.00135 0.00173
Ho3 -0.00984 0.01039 0.00323
Ho4 0.00037 0.00072 0.00199
Sc1 -0.00201 0.00127 -0.00119
Sc2 -0.00055 0.00010 -0.00191
Sc3 0.00074 -0.00024 0.00221
Sc4 -0.00009 0.00221 -0.00120
Sn1 -0.04894 -0.00377 -0.00703
Sn2 -0.00413 0.00352 -0.00010
Sn3 -0.00114 0.00254 -0.00121
Sn4 0.00011 0.00287 0.00065

Sn1 moved by -0.01500 -0.00003 0.00003
Br1 -0.00179 0.00010 -0.00041
Br2 -0.00154 -0.00060 0.00003
Br3 0.00190 0.00000 -0.00118
Br4 0.00074 -0.00023 0.00032
Br5 0.00129 0.00304 -0.00016
Br6 0.00023 0.00064 0.00113
Br7 0.00121 0.00038 0.00071
Br8 -0.00144 0.00053 -0.00047
Br9 -0.00018 0.00036 0.00014
Br10 -0.00202 0.00091 0.00202
Br11 -0.00200 0.00064 0.00025
Br12 -0.00411 0.00154 0.00017
Br13 -0.00105 0.00036 0.00000
Br14 0.00096 -0.00083 0.00022
Br15 0.00096 -0.00001 0.00027
Br16 -0.02907 -0.00414 0.00233
Br17 -0.01267 0.00134 -0.00986
Br18 0.00000 0.00038 -0.00053
Br19 -0.00181 0.00059 -0.00099
Br20 -0.00055 0.00001 0.00030
Br21 -0.00702 0.00129 0.00164
Br22 -0.00229 0.00065 -0.00102
Br23 -0.00611 0.00013 0.00344
Br24 -0.00053 0.00100 -0.00007
Br25 0.00169 0.00013 -0.00150
Br26 0.00088 -0.00033 0.00011
Br27 -0.01533 0.01367 0.00308
Br28 0.00003 0.00028 -0.00079
Br29 -0.00082 -0.00088 0.00087
Br30 -0.00153 0.00078 -0.00102
Br31 0.00000 -0.00006 0.00012
Br32 -0.00964 0.00276 0.00228
Br33 -0.00120 0.00073 -0.00103
Br34 -0.00189 0.00152 0.00157
Br35 -0.00080 0.00073 0.00017
Br36 0.00171 -0.00092 -0.00120
Br37 0.00060 -0.00030 0.00001
Br38 -0.00050 -0.00048 0.00052
Br39 0.00140 -0.00040 0.00027
Br40 0.00060 -0.00033 0.00017
Br41 -0.00157 0.00015 -0.00091
Br42 -0.00037 -0.00007 0.00018
Br43 -0.00078 0.00254 0.00067
Br44 -0.00148 0.00116 -0.00045
Gd1 0.01102 -0.01176 -0.00384
Gd2 0.00040 -0.00139 -0.00009
Gd3 0.00865 0.00137 0.00591
Gd4 0.00367 0.00115 -0.00683
Ho1 0.00061 -0.00039 0.00191
Ho2 0.00054 -0.00073 0.00155
Ho3 0.00935 -0.01073 -0.00516
Ho4 0.00034 -0.00014 0.00184
Sc1 0.00276 0.00002 -0.00178
Sc2 0.00012 -0.00224 -0.00058
Sc3 0.00094 0.00003 0.00231
Sc4 0.00078 -0.00008 -0.00174
Sn1 0.05105 0.00193 0.00360
Sn2 0.00416 -0.00350 0.00264
Sn3 0.00095 -0.00222 -0.00239
Sn4 0.00050 -0.00011 0.00128

Sn1 moved by -0.00184 0.01489 0.00001
Br1 -0.00199 -0.00271 0.00195
Br2 -0.00045 0.00341 0.00010
Br3 0.00176 -0.00053 -0.00277
Br4 0.00065 -0.00122 0.00030
Br5 0.00049 -0.00490 -0.00062
Br6 0.00124 -0.00202 -0.00381
Br7 0.00078 -0.00248 0.00076
Br8 -0.00116 0.00151 -0.00028
Br9 -0.00051 -0.00002 0.00101
Br10 -0.00259 -0.00381 0.00016
Br11 -0.00276 -0.00046 -0.00075
Br12 -0.00491 0.00427 0.00566
Br13 -0.00120 -0.00075 0.00094
Br14 0.00174 0.00109 -0.00015
Br15 0.00108 0.00042 0.00032
Br16 0.00686 0.00378 0.00018
Br17 -0.00323 0.00773 -0.00470
Br18 0.00077 -0.00151 0.00170
Br19 -0.00182 0.00107 -0.00111
Br20 -0.00134 0.00072 0.00241
Br21 -0.00828 0.00681 -0.00239
Br22 -0.00088 0.00572 -0.00030
Br23 -0.00084 0.00238 -0.00331
Br24 -0.00106 -0.00185 0.00003
Br25 0.00163 -0.00007 -0.00010
Br26 0.00109 0.00072 0.00013
Br27 -0.02052 0.02718 0.00466
Br28 0.00029 -0.00128 0.00346
Br29 0.00135 0.00458 0.00101
Br30 -0.00177 -0.00013 -0.00124
Br31 0.00090 0.00002 -0.00177
Br32 0.00162 0.00452 0.00189
Br33 -0.00124 -0.00082 0.00139
Br34 -0.00186 -0.00196 -0.00127
Br35 -0.00092 -0.00047 -0.00103
Br36 0.00149 -0.00223 -0.00152
Br37 0.00044 -0.00082 -0.00003
Br38 -0.00117 -0.00687 0.00061
Br39 0.00105 -0.00282 0.00043
Br40 -0.00026 -0.00166 -0.00137
Br41 -0.00151 -0.00043 -0.00067
Br42 0.00019 -0.00071 -0.00138
Br43 -0.00153 -0.00333 0.00273
Br44 -0.00207 -0.00227 -0.00047
Gd1 0.00730 0.02247 -0.00333
Gd2 0.00073 0.00537 0.00291
Gd3 -0.00028 -0.00451 -0.00807
Gd4 -0.00266 -0.00392 0.00638
Ho1 0.00056 0.00030 0.00254
Ho2 0.00046 -0.00299 0.00068
Ho3 0.01476 0.02045 -0.00351
Ho4 0.00029 0.00217 0.00273
Sc1 0.00398 -0.00573 -0.01220
Sc2 0.00091 0.00374 -0.00298
Sc3 0.00078 -0.00068 0.00186
Sc4 0.00117 0.00553 0.00206
Sn1 0.00429 -0.07753 -0.00002
Sn2 0.00402 -0.00941 0.01419
Sn3 0.00238 0.01114 -0.00207
Sn4 0.00172 0.00583 -0.00195

Sn1 moved by 0.00184 -0.01489 -0.00001
Br1 -0.00121 0.00212 -0.00135
Br2 -0.00181 -0.00321 -0.00052
Br3 0.00221 0.00071 0.00007
Br4 0.00081 0.00048 0.00035
Br5 0.00165 0.00551 -0.00002
Br6 0.00122 0.00173 0.00324
Br7 0.00165 0.00229 0.00077
Br8 -0.00146 -0.00005 -0.00052
Br9 -0.00002 0.00060 -0.00005
Br10 -0.00024 0.00459 0.00170
Br11 -0.00011 0.00019 0.00184
Br12 0.00209 -0.00245 -0.00422
Br13 -0.00030 0.00180 -0.00121
Br14 0.00135 -0.00282 -0.00139
Br15 0.00082 -0.00038 0.00017
Br16 -0.00446 -0.00603 0.00025
Br17 0.00514 -0.00819 0.00538
Br18 0.00090 0.00103 -0.00107
Br19 -0.00168 0.00015 -0.00081
Br20 0.00032 -0.00071 -0.00143
Br21 0.00622 -0.00582 0.00273
Br22 -0.00225 -0.00251 -0.00040
Br23 -0.00289 -0.00324 0.00562
Br24 -0.00005 0.00282 -0.00002
Br25 0.00175 0.00007 -0.00253
Br26 0.00076 -0.00089 0.00002
Br27 0.02227 -0.02403 -0.00489
Br28 0.00247 0.00039 -0.00395
Br29 0.00142 -0.00561 0.00132
Br30 -0.00131 0.00145 -0.00075
Br31 -0.00019 -0.00021 0.00076
Br32 -0.00362 -0.00398 -0.00056
Br33 -0.00094 0.00041 -0.00027
Br34 -0.00210 0.00285 0.00373
Br35 -0.00069 0.00037 0.00028
Br36 0.00186 -0.00003 -0.00111
Br37 0.00069 -0.00003 0.00003
Br38 0.00250 0.00533 0.00007
Br39 0.00188 0.00114 -0.00018
Br40 0.00258 0.00027 0.00209
Br41 -0.00158 0.00042 -0.00097
Br42 -0.00079 0.00039 0.00163
Br43 0.00011 0.00460 -0.00206
Br44 -0.00082 0.00339 -0.00050
Gd1 -0.00743 -0.02127 0.00136
Gd2 -0.00051 -0.00619 -0.00182
Gd3 0.00096 0.00209 0.00853
Gd4 0.00110 0.00491 -0.00992
Ho1 0.00074 -0.00084 0.00107
Ho2 0.00017 0.00094 0.00262
Ho3 -0.01497 -0.02070 0.00153
Ho4 0.00041 -0.00160 0.00109
Sc1 -0.00330 0.00710 0.00934
Sc2 -0.00136 -0.00589 0.00049
Sc3 0.00090 0.00046 0.00266
Sc4 -0.00047 -0.00343 -0.00499
Sn1 -0.00268 0.07390 -0.00379
Sn2 -0.00404 0.00952 -0.01179
Sn3 -0.00258 -0.01084 -0.00153
Sn4 -0.00110 -0.00311 0.00388

Sn1 moved by -0.00210 -0.00109 0.01481
Br1 -0.00122 0.00058 0.00094
Br2 -0.00161 0.00012 -0.00119
Br3 0.00184 -0.00058 -0.00295
Br4 0.00050 -0.00041 -0.00030
Br5 0.00098 0.00185 0.00039
Br6 0.00059 -0.00103 0.00181
Br7 0.00144 0.00001 0.00079
Br8 -0.00146 0.00114 -0.00160
Br9 0.00062 0.00017 -0.00180
Br10 -0.00203 0.00029 0.00291
Br11 -0.00099 -0.00424 0.00024
Br12 0.00109 0.00018 0.00236
Br13 -0.00057 0.00250 -0.00099
Br14 0.00202 -0.00163 -0.00546
Br15 0.00064 -0.00007 -0.00059
Br16 -0.00520 0.00134 0.00402
Br17 0.01870 -0.00663 0.02224
Br18 0.00129 0.00152 -0.00018
Br19 -0.00207 0.00046 -0.00208
Br20 0.00127 -0.00024 -0.00450
Br21 -0.00630 0.00553 0.00948
Br22 -0.00191 0.00077 -0.00148
Br23 0.00004 -0.00205 0.00406
Br24 -0.00063 0.00069 -0.00019
Br25 0.00189 0.00112 -0.00382
Br26 0.00069 0.00015 -0.00092
Br27 -0.00399 0.00066 0.00390
Br28 0.00147 0.00231 0.00154
Br29 -0.00066 0.00019 -0.00259
Br30 -0.00169 0.00055 -0.00164
Br31 0.00176 -0.00080 -0.00453
Br32 -0.00947 -0.00064 0.01176
Br33 -0.00061 0.00265 0.00038
Br34 -0.00187 -0.00018 0.00219
Br35 -0.00132 -0.00168 -0.00082
Br36 0.00177 -0.00131 -0.00237
Br37 0.00044 -0.00024 -0.00059
Br38 -0.00027 -0.00101 0.00093
Br39 0.00137 -0.00065 0.00199
Br40 0.00101 -0.00213 0.00020
Br41 -0.00172 0.00014 -0.00158
Br42 0.00046 -0.00046 -0.00177
Br43 -0.00079 0.00178 0.00236
Br44 -0.00130 0.00084 -0.00044
Gd1 0.00376 -0.00618 -0.01149
Gd2 0.00129 0.00112 -0.00011
Gd3 -0.00543 -0.01007 0.01020
Gd4 0.00128 0.00619 0.00575
Ho1 0.00040 0.00019 0.00575
Ho2 -0.00108 -0.00035 0.00889
Ho3 0.00454 -0.00270 -0.01352
Ho4 0.00008 0.00034 0.00472
Sc1 -0.00049 -0.00454 0.00711
Sc2 -0.00088 -0.00352 -0.00014
Sc3 -0.00003 -0.00042 0.00722
Sc4 0.00040 0.00256 -0.00072
Sn1 0.00239 0.00602 -0.05554
Sn2 -0.00103 0.01281 0.00682
Sn3 0.00053 -0.00090 -0.00526
Sn4 0.00007 -0.00214 0.00020

Sn1 moved by 0.00210 0.00109 -0.01481
Br1 -0.00197 -0.00117 -0.00031
Br2 -0.00065 0.00009 0.00077
Br3 0.00212 0.00077 0.00024
Br4 0.00097 -0.00033 0.00095
Br5 0.00114 -0.00125 -0.00103
Br6 0.00187 0.00074 -0.00241
Br7 0.00100 -0.00019 0.00074
Br8 -0.00116 0.00031 0.00080
Br9 -0.00116 0.00042 0.00277
Br10 -0.00080 0.00047 -0.00107
Br11 -0.00190 0.00400 0.00083
Br12 -0.00395 0.00170 -0.00085
Br13 -0.00093 -0.00143 0.00074
Br14 0.00107 -0.00008 0.00392
Br15 0.00126 0.00011 0.00109
Br16 0.00775 -0.00347 -0.00366
Br17 -0.01774 0.00657 -0.02334
Br18 0.00038 -0.00199 0.00082
Br19 -0.00143 0.00077 0.00016
Br20 -0.00230 0.00026 0.00547
Br21 0.00408 -0.00412 -0.00894
Br22 -0.00121 0.00247 0.00078
Br23 -0.00375 0.00117 -0.00171
Br24 -0.00048 0.00028 0.00021
Br25 0.00150 -0.00113 0.00120
Br26 0.00116 -0.00033 0.00107
Br27 0.00686 0.00023 -0.00461
Br28 0.00131 -0.00324 -0.00207
Br29 0.00337 -0.00119 0.00483
Br30 -0.00140 0.00077 -0.00035
Br31 -0.00105 0.00059 0.00350
Br32 0.00771 0.00126 -0.01057
Br33 -0.00157 -0.00309 0.00074
Br34 -0.00209 0.00106 0.00028
Br35 -0.00029 0.00154 0.00007
Br36 0.00158 -0.00095 -0.00027
Br37 0.00068 -0.00061 0.00059
Br38 0.00160 -0.00051 -0.00025
Br39 0.00156 -0.00104 -0.00174
Br40 0.00133 0.00072 0.00055
Br41 -0.00137 -0.00016 -0.00006
Br42 -0.00106 0.00013 0.00203
Br43 -0.00063 -0.00051 -0.00173
Br44 -0.00159 0.00028 -0.00054
Gd1 -0.00374 0.00767 0.00946
Gd2 -0.00107 -0.00193 0.00124
Gd3 0.00618 0.00778 -0.00987
Gd4 -0.00275 -0.00508 -0.00926
Ho1 0.00090 -0.00075 -0.00214
Ho2 0.00171 -0.00172 -0.00559
Ho3 -0.00502 0.00223 0.01162
Ho4 0.00062 0.00024 -0.00090
Sc1 0.00124 0.00571 -0.01002
Sc2 0.00043 0.00136 -0.00238
Sc3 0.00171 0.00022 -0.00269
Sc4 0.00029 -0.00045 -0.00225
Sn1 -0.00124 -0.00841 0.05405
Sn2 0.00107 -0.01292 -0.00435
Sn3 -0.00074 0.00122 0.00167
Sn4 0.00054 0.00489 0.00176

Sn2 moved by 0.01500 0.00003 -0.00003
Br1 -0.00160 -0.00045 0.00050
Br2 -0.00114 0.00014 -0.00023
Br3 0.00608 -0.00070 -0.00370
Br4 0.00069 -0.00112 -0.00032
Br5 0.00116 -0.00065 0.00124
Br6 0.01012 -0.00272 -0.00204
Br7 0.00124 -0.00028 0.00084
Br8 -0.00054 0.00005 0.00042
Br9 0.00009 0.00027 -0.00011
Br10 -0.00006 -0.00036 0.00141
Br11 0.01625 -0.01344 -0.00287
Br12 -0.00082 0.00091 -0.00026
Br13 -0.00071 0.00078 -0.00018
Br14 0.00428 -0.00124 -0.00013
Br15 0.00132 0.00073 -0.00006
Br16 0.00206 -0.00003 0.00088
Br17 0.00673 -0.00053 -0.00074
Br18 0.00098 -0.00005 0.00041
Br19 0.00036 0.00111 -0.00056
Br20 -0.00048 0.00003 0.00062
Br21 0.01205 -0.00066 0.01012
Br22 0.02894 0.00485 -0.00285
Br23 -0.00179 -0.00035 0.00093
Br24 -0.00061 0.00035 0.00000
Br25 0.00189 -0.00033 -0.00062
Br26 0.00119 0.00005 0.00000
Br27 0.00195 -0.00032 -0.00007
Br28 0.00198 -0.00099 -0.00136
Br29 0.00145 -0.00047 0.00119
Br30 -0.00093 0.00020 -0.00080
Br31 0.00026 -0.00017 -0.00012
Br32 -0.00006 -0.00057 -0.00066
Br33 -0.00131 -0.00300 0.00036
Br34 -0.00200 0.00025 0.00112
Br35 -0.00081 -0.00021 -0.00036
Br36 0.00150 -0.00218 -0.00154
Br37 0.00057 -0.00090 0.00010
Br38 0.00070 -0.00135 0.00029
Br39 0.00150 -0.00263 -0.00023
Br40 0.00114 -0.00082 0.00040
Br41 -0.00155 -0.00044 -0.00075
Br42 -0.00024 -0.00025 0.00010
Br43 -0.00065 0.00020 0.00016
Br44 -0.00037 0.00011 -0.00063
Gd1 -0.00810 -0.00162 -0.00678
Gd2 -0.00951 0.01035 0.00465
Gd3 -0.01082 0.01121 0.00320
Gd4 -0.00074 0.00059 -0.00189
Ho1 -0.00380 -0.00074 0.00685
Ho2 -0.00195 -0.00065 0.00164
Ho3 -0.00049 0.00073 -0.00031
Ho4 0.00001 0.00145 0.00208
Sc1 0.00008 0.00037 -0.00130
Sc2 -0.00030 -0.00117 -0.00132
Sc3 0.00043 0.00099 0.00161
Sc4 0.00036 0.00147 -0.00141
Sn1 -0.00381 0.00243 -0.00327
Sn2 -0.05119 -0.00362 -0.00321
Sn3 -0.00028 0.00161 -0.00204
Sn4 -0.00071 0.00375 0.00159

Sn2 moved by -0.01500 -0.00003 0.00003
Br1 -0.00160 -0.00014 0.00011
Br2 -0.00112 0.00007 -0.00018
Br3 -0.00222 0.00085 0.00099
Br4 0.00077 0.00039 0.00098
Br5 0.00098 0.00126 -0.00190
Br6 -0.00811 0.00221 0.00170
Br7 0.00119 0.00009 0.00068
Br8 -0.00208 0.00140 -0.00121
Br9 -0.00063 0.00032 0.00109
Br10 -0.00279 0.00115 0.00043
Br11 -0.01904 0.01273 0.00387
Br12 -0.00208 0.00105 0.00168
Br13 -0.00079 0.00026 -0.00008
Br14 -0.00117 -0.00044 -0.00140
Br15 0.00058 -0.00070 0.00057
Br16 0.00056 -0.00199 -0.00048
Br17 -0.00486 0.00016 0.00159
Br18 0.00068 -0.00044 0.00023
Br19 -0.00387 0.00011 -0.00137
Br20 -0.00055 -0.00001 0.00038
Br21 -0.01431 0.00219 -0.00908
Br22 -0.03035 -0.00073 0.00189
Br23 -0.00196 -0.00056 0.00133
Br24 -0.00050 0.00062 0.00002
Br25 0.00149 0.00033 -0.00199
Br26 0.00067 -0.00021 0.00014
Br27 0.00086 0.00122 -0.00059
Br28 0.00080 0.00007 0.00083
Br29 0.00131 -0.00053 0.00113
Br30 -0.00217 0.00112 -0.00118
Br31 0.00045 -0.00003 -0.00089
Br32 -0.00204 0.00097 0.00206
Br33 -0.00088 0.00255 0.00077
Br34 -0.00195 0.00063 0.00134
Br35 -0.00080 0.00010 -0.00039
Br36 0.00186 -0.00008 -0.00110
Br37 0.00056 0.00005 -0.00009
Br38 0.00062 -0.00019 0.00039
Br39 0.00144 0.00095 0.00048
Br40 0.00119 -0.00057 0.00034
Br41 -0.00154 0.00043 -0.00089
Br42 -0.00035 -0.00007 0.00016
Br43 -0.00077 0.00107 0.00049
Br44 -0.00254 0.00100 -0.00034
Gd1 0.00827 0.00303 0.00481
Gd2 0.00984 -0.01122 -0.00356
Gd3 0.01146 -0.01351 -0.00278
Gd4 -0.00083 0.00042 -0.00164
Ho1 0.00515 0.00020 -0.00331
Ho2 0.00257 -0.00142 0.00166
Ho3 0.00011 -0.00115 -0.00163
Ho4 0.00069 -0.00089 0.00174
Sc1 0.00066 0.00093 -0.00165
Sc2 -0.00014 -0.00097 -0.00118
Sc3 0.00124 -0.00120 0.00290
Sc4 0.00033 0.00063 -0.00153
Sn1 0.00447 -0.00458 -0.00052
Sn2 0.04981 0.00339 0.00541
Sn3 0.00009 -0.00130 -0.00156
Sn4 0.00132 -0.00100 0.00035

Sn2 moved by -0.00184 0.01489 0.00001
Br1 -0.00167 -0.00038 0.00153
Br2 -0.00099 0.00058 -0.00012
Br3 0.00315 0.00281 -0.00559
Br4 0.00055 -0.00078 -0.00041
Br5 0.00092 -0.00029 0.00047
Br6 0.00413 0.00427 0.00086
Br7 0.00126 -0.00059 0.00091
Br8 -0.00124 -0.00056 0.00100
Br9 0.00027 0.00039 -0.00084
Br10 -0.00250 -0.00044 0.00463
Br11 -0.02292 0.02489 0.00513
Br12 -0.00126 0.00282 0.00125
Br13 -0.00061 0.00139 -0.00013
Br14 -0.00181 0.00233 0.00371
Br15 0.00148 0.00318 0.00034
Br16 0.00199 0.00315 0.00023
Br17 -0.00622 0.00610 -0.00245
Br18 0.00103 0.00054 0.00046
Br19 -0.00172 0.00509 -0.00122
Br20 -0.00134 0.00070 0.00242
Br21 -0.00509 0.00867 -0.00445
Br22 0.00459 0.00679 -0.00056
Br23 -0.00210 -0.00103 -0.00035
Br24 -0.00069 0.00004 -0.00003
Br25 0.00126 -0.00249 0.00041
Br26 0.00055 -0.00105 0.00105
Br27 0.00014 0.00018 -0.00161
Br28 0.00022 -0.00466 -0.00106
Br29 0.00131 0.00006 0.00097
Br30 -0.00272 -0.00005 -0.00283
Br31 0.00009 -0.00038 0.00013
Br32 -0.00109 -0.00172 -0.00283
Br33 -0.00163 -0.00551 0.00022
Br34 -0.00213 -0.00058 0.00109
Br35 -0.00086 -0.00097 -0.00035
Br36 0.00177 -0.00385 -0.00390
Br37 0.00016 -0.00269 0.00012
Br38 0.00006 -0.00361 0.00030
Br39 0.00078 -0.00488 0.00248
Br40 0.00086 -0.00153 0.00014
Br41 -0.00201 -0.00219 -0.00079
Br42 0.00020 -0.00067 -0.00128
Br43 -0.00113 -0.00135 0.00060
Br44 -0.00311 -0.00545 -0.00020
Gd1 -0.00048 -0.00252 -0.00925
Gd2 0.01466 0.02067 -0.00125
Gd3 0.00793 0.02112 -0.00162
Gd4 -0.00085 0.00101 -0.00103
Ho1 -0.00100 -0.00397 0.00932
Ho2 0.00345 -0.00752 -0.00889
Ho3 0.00036 0.00553 0.00145
Ho4 0.00097 0.00478 0.00543
Sc1 0.00054 -0.00131 -0.00228
Sc2 -0.00030 -0.00158 -0.00160
Sc3 0.00173 0.00436 0.00028
Sc4 0.00033 0.00291 -0.00078
Sn1 0.00440 -0.01059 0.01111
Sn2 0.00242 -0.07633 0.00366
Sn3 0.00126 0.00464 -0.00476
Sn4 0.00264 0.01254 0.00076

Sn2 moved by 0.00184 -0.01489 -0.00001
Br1 -0.00153 -0.00022 -0.00092
Br2 -0.00127 -0.00036 -0.00029
Br3 0.00079 -0.00269 0.00284
Br4 0.00091 0.00003 0.00106
Br5 0.00120 0.00087 -0.00111
Br6 -0.00178 -0.00470 -0.00136
Br7 0.00118 0.00039 0.00062
Br8 -0.00139 0.00202 -0.00180
Br9 -0.00080 0.00020 0.00180
Br10 -0.00032 0.00119 -0.00280
Br11 0.02115 -0.02743 -0.00447
Br12 -0.00164 -0.00084 0.00019
Br13 -0.00090 -0.00034 -0.00012
Br14 0.00483 -0.00389 -0.00525
Br15 0.00043 -0.00311 0.00017
Br16 0.00063 -0.00513 0.00016
Br17 0.00786 -0.00596 0.00353
Br18 0.00063 -0.00102 0.00018
Br19 -0.00179 -0.00385 -0.00071
Br20 0.00030 -0.00068 -0.00140
Br21 0.00275 -0.00705 0.00520
Br22 -0.00750 -0.00332 -0.00018
Br23 -0.00165 0.00012 0.00260
Br24 -0.00042 0.00092 0.00005
Br25 0.00212 0.00248 -0.00302
Br26 0.00129 0.00087 -0.00089
Br27 0.00265 0.00071 0.00094
Br28 0.00255 0.00374 0.00054
Br29 0.00145 -0.00105 0.00135
Br30 -0.00036 0.00136 0.00085
Br31 0.00061 0.00018 -0.00113
Br32 -0.00101 0.00212 0.00422
Br33 -0.00056 0.00507 0.00091
Br34 -0.00182 0.00145 0.00137
Br35 -0.00075 0.00085 -0.00040
Br36 0.00158 0.00158 0.00128
Br37 0.00097 0.00184 -0.00012
Br38 0.00126 0.00207 0.00038
Br39 0.00216 0.00318 -0.00225
Br40 0.00147 0.00013 0.00060
Br41 -0.00108 0.00217 -0.00084
Br42 -0.00079 0.00035 0.00153
Br43 -0.00029 0.00261 0.00005
Br44 0.00021 0.00656 -0.00077
Gd1 0.00061 0.00394 0.00717
Gd2 -0.01460 -0.02164 0.00239
Gd3 -0.00698 -0.02329 0.00197
Gd4 -0.00072 -0.00001 -0.00249
Ho1 0.00229 0.00344 -0.00568
Ho2 -0.00277 0.00539 0.01209
Ho3 -0.00072 -0.00592 -0.00337
Ho4 -0.00027 -0.00419 -0.00161
Sc1 0.00020 0.00260 -0.00068
Sc2 -0.00014 -0.00055 -0.00091
Sc3 -0.00005 -0.00457 0.00422
Sc4 0.00036 -0.00079 -0.00216
Sn1 -0.00368 0.00835 -0.01477
Sn2 -0.00339 0.07788 -0.00108
Sn3 -0.00146 -0.00428 0.00117
Sn4 -0.00202 -0.00976 0.00118

Sn2 moved by -0.00210 -0.00109 0.01481
Br1 -0.00143 0.00080 -0.00204
Br2 -0.00148 -0.00014 -0.00103
Br3 0.00405 -0.00154 0.00124
Br4 0.00019 -0.00190 -0.00034
Br5 0.00154 0.00314 -0.00047
Br6 -0.00785 -0.00129 0.01112
Br7 0.00107 0.00009 0.00008
Br8 -0.00102 0.00243 -0.00102
Br9 0.00115 -0.00039 -0.00359
Br10 -0.00134 0.00315 0.00275
Br11 -0.00680 0.00009 0.00464
Br12 -0.00082 0.00016 -0.00394
Br13 -0.00093 0.00098 -0.00104
Br14 0.00414 -0.00150 0.00094
Br15 0.00051 0.00009 -0.00079
Br16 0.00097 -0.00183 -0.00091
Br17 -0.00425 0.00447 0.00947
Br18 0.00073 0.00018 -0.00086
Br19 -0.00369 0.00090 -0.00462
Br20 0.00127 -0.00037 -0.00439
Br21 0.01708 -0.00599 0.02330
Br22 -0.00836 0.00406 0.00378
Br23 -0.00202 -0.00113 -0.00021
Br24 -0.00070 0.00064 -0.00056
Br25 0.00211 0.00095 -0.00085
Br26 0.00102 0.00161 -0.00078
Br27 0.00173 -0.00365 -0.00060
Br28 0.00079 -0.00048 0.00174
Br29 0.00110 -0.00066 0.00004
Br30 -0.00163 -0.00081 -0.00123
Br31 0.00125 -0.00026 -0.00280
Br32 -0.00164 -0.00062 0.00278
Br33 -0.00117 0.00145 0.00125
Br34 -0.00188 0.00027 0.00021
Br35 -0.00101 -0.00009 -0.00091
Br36 0.00185 -0.00180 -0.00040
Br37 0.00046 -0.00024 -0.00024
Br38 0.00076 -0.00053 0.00043
Br39 0.00140 0.00019 0.00215
Br40 0.00100 -0.00087 -0.00018
Br41 -0.00134 0.00008 -0.00083
Br42 0.00048 -0.00045 -0.00184
Br43 -0.00082 0.00079 0.00211
Br44 -0.00227 0.00041 0.00005
Gd1 -0.00574 -0.00819 0.00892
Gd2 0.00471 -0.00261 -0.01196
Gd3 0.00413 -0.00861 -0.01044
Gd4 -0.00108 0.00118 0.00199
Ho1 0.00241 0.00466 0.00942
Ho2 -0.00074 -0.00560 0.01072
Ho3 0.00105 0.00130 -0.00182
Ho4 0.00037 0.00191 0.00294
Sc1 -0.00112 0.00125 0.00552
Sc2 -0.00125 -0.00146 0.00354
Sc3 0.00033 -0.00233 0.00365
Sc4 0.00012 0.00114 0.00117
Sn1 -0.00072 0.01191 0.00372
Sn2 0.00271 0.00814 -0.05400
Sn3 -0.00034 -0.00330 -0.00262
Sn4 0.00095 0.00020 -0.00235

Sn2 moved by 0.00210 0.00109 -0.01481
Br1 -0.00177 -0.00139 0.00265
Br2 -0.00078 0.00035 0.00062
Br3 -0.00013 0.00168 -0.00405
Br4 0.00127 0.00117 0.00098
Br5 0.00059 -0.00252 -0.00016
Br6 0.00997 0.00079 -0.01150
Br7 0.00136 -0.00028 0.00145
Br8 -0.00161 -0.00099 0.00021
Br9 -0.00168 0.00099 0.00458
Br10 -0.00149 -0.00236 -0.00088
Br11 0.00384 -0.00036 -0.00351
Br12 -0.00208 0.00180 0.00537
Br13 -0.00057 0.00007 0.00078
Br14 -0.00109 -0.00012 -0.00256
Br15 0.00140 -0.00005 0.00129
Br16 0.00165 -0.00018 0.00130
Br17 0.00605 -0.00473 -0.00857
Br18 0.00093 -0.00066 0.00150
Br19 0.00023 0.00032 0.00278
Br20 -0.00231 0.00038 0.00542
Br21 -0.01850 0.00722 -0.02079
Br22 0.00531 -0.00070 -0.00445
Br23 -0.00173 0.00021 0.00248
Br24 -0.00041 0.00033 0.00057
Br25 0.00127 -0.00095 -0.00178
Br26 0.00083 -0.00181 0.00093
Br27 0.00108 0.00451 -0.00005
Br28 0.00198 -0.00043 -0.00224
Br29 0.00165 -0.00035 0.00228
Br30 -0.00146 0.00214 -0.00077
Br31 -0.00054 0.00005 0.00178
Br32 -0.00046 0.00101 -0.00135
Br33 -0.00100 -0.00188 -0.00011
Br34 -0.00208 0.00060 0.00225
Br35 -0.00060 -0.00002 0.00016
Br36 0.00151 -0.00047 -0.00226
Br37 0.00066 -0.00061 0.00024
Br38 0.00056 -0.00101 0.00025
Br39 0.00153 -0.00188 -0.00188
Br40 0.00133 -0.00052 0.00092
Br41 -0.00175 -0.00010 -0.00081
Br42 -0.00107 0.00013 0.00209
Br43 -0.00060 0.00048 -0.00145
Br44 -0.00063 0.00068 -0.00102
Gd1 0.00580 0.00950 -0.01087
Gd2 -0.00439 0.00187 0.01303
Gd3 -0.00333 0.00615 0.01085
Gd4 -0.00048 -0.00016 -0.00551
Ho1 -0.00120 -0.00530 -0.00581
Ho2 0.00136 0.00364 -0.00750
Ho3 -0.00142 -0.00171 -0.00015
Ho4 0.00033 -0.00134 0.00091
Sc1 0.00186 0.00004 -0.00848
Sc2 0.00082 -0.00069 -0.00605
Sc3 0.00135 0.00214 0.00088
Sc4 0.00057 0.00097 -0.00411
Sn1 0.00137 -0.01392 -0.00745
Sn2 -0.00315 -0.00790 0.05429
Sn3 0.00015 0.00361 -0.00100
Sn4 -0.00032 0.00256 0.00428

Sn3 moved by 0.01500 0.00003 -0.00003
Br1 0.00310 -0.00080 -0.00204
Br2 -0.00115 -0.00035 -0.00016
Br3 0.00199 -0.00006 -0.00124
Br4 0.00074 -0.00013 0.00024
Br5 0.01857 -0.01239 -0.00335
Br6 0.00257 -0.00087 0.00017
Br7 0.00364 0.00041 0.00095
Br8 -0.00132 0.00061 -0.00039
Br9 0.00014 0.00027 -0.00012
Br10 0.00763 -0.00186 -0.00096
Br11 -0.00130 -0.00100 0.00202
Br12 -0.00159 0.00011 0.00058
Br13 -0.00081 -0.00050 -0.00088
Br14 0.00151 -0.00104 -0.00092
Br15 0.00090 -0.00010 0.00021
Br16 0.00235 -0.00144 0.00011
Br17 0.00101 -0.00064 0.00025
Br18 0.00149 -0.00082 0.00051
Br19 -0.00173 0.00045 -0.00090
Br20 -0.00043 -0.00011 0.00040
Br21 -0.00112 -0.00101 -0.00008
Br22 -0.00150 0.00106 -0.00039
Br23 -0.00162 -0.00075 0.00188
Br24 -0.00009 0.00129 -0.00032
Br25 0.00179 0.00008 -0.00152
Br26 0.00090 -0.00022 0.00006
Br27 0.00126 -0.00268 -0.00054
Br28 0.00242 -0.00129 -0.00174
Br29 0.00141 -0.00095 0.00124
Br30 -0.00142 0.00084 -0.00094
Br31 0.00029 -0.00014 -0.00025
Br32 -0.00039 -0.00027 -0.00032
Br33 -0.00053 -0.00096 0.00087
Br34 0.00087 -0.00029 0.00185
Br35 -0.00054 0.00020 -0.00060
Br36 0.00225 -0.00121 -0.00239
Br37 0.00054 -0.00038 -0.00004
Br38 0.03162 0.00344 -0.00208
Br39 0.01441 -0.00208 0.00928
Br40 0.00212 -0.00115 0.00121
Br41 -0.00149 0.00001 -0.00083
Br42 -0.00018 -0.00011 0.00017
Br43 0.00532 0.00010 -0.00107
Br44 -0.00072 0.00150 0.00019
Gd1 -0.00959 0.01099 0.00286
Gd2 -0.00807 -0.00284 -0.00499
Gd3 0.00003 -0.00020 0.00085
Gd4 -0.00113 0.00153 -0.00242
Ho1 0.00057 -0.00039 0.00187
Ho2 0.00032 -0.00063 0.00182
Ho3 -0.01192 0.01194 0.00206
Ho4 0.00011 0.00002 0.00219
Sc1 -0.00002 0.00185 -0.00145
Sc2 -0.00525 -0.00154 0.00443
Sc3 0.00087 -0.00001 0.00228
Sc4 -0.00228 0.00149 -0.00088
Sn1 -0.00072 0.00135 -0.00120
Sn2 -0.00017 0.00135 0.00106
Sn3 -0.05184 -0.00459 -0.00625
Sn4 -0.00385 0.00491 -0.00037

Sn3 moved by -0.01500 -0.00003 0.00003
Br1 -0.00620 0.00023 0.00264
Br2 -0.00112 0.00056 -0.00025
Br3 0.00197 0.00023 -0.00147
Br4 0.00072 -0.00061 0.00041
Br5 -0.01655 0.01347 0.00278
Br6 -0.00009 0.00056 -0.00074
Br7 -0.00120 -0.00059 0.00060
Br8 -0.00130 0.00085 -0.00042
Br9 -0.00066 0.00031 0.00108
Br10 -0.01003 0.00283 0.00259
Br11 -0.00159 0.00075 -0.00092
Br12 -0.00131 0.00185 0.00083
Br13 -0.00070 0.00154 0.00061
Br14 0.00157 -0.00066 -0.00059
Br15 0.00101 0.00015 0.00028
Br16 0.00028 -0.00058 0.00029
Br17 0.00086 0.00021 0.00056
Br18 0.00017 0.00032 0.00012
Br19 -0.00177 0.00077 -0.00102
Br20 -0.00060 0.00013 0.00059
Br21 -0.00117 0.00258 0.00071
Br22 -0.00162 0.00217 -0.00032
Br23 -0.00214 -0.00016 0.00037
Br24 -0.00102 -0.00031 0.00033
Br25 0.00159 -0.00009 -0.00110
Br26 0.00096 0.00004 0.00009
Br27 0.00155 0.00357 -0.00012
Br28 0.00036 0.00039 0.00124
Br29 0.00134 -0.00006 0.00108
Br30 -0.00166 0.00048 -0.00105
Br31 0.00042 -0.00006 -0.00076
Br32 -0.00172 0.00068 0.00175
Br33 -0.00166 0.00050 0.00026
Br34 -0.00485 0.00115 0.00063
Br35 -0.00107 -0.00033 -0.00015
Br36 0.00111 -0.00105 -0.00026
Br37 0.00058 -0.00047 0.00004
Br38 -0.03208 -0.00596 0.00299
Br39 -0.01150 0.00044 -0.00942
Br40 0.00020 -0.00024 -0.00049
Br41 -0.00159 -0.00003 -0.00081
Br42 -0.00041 -0.00022 0.00008
Br43 -0.00673 0.00110 0.00168
Br44 -0.00218 -0.00038 -0.00115
Gd1 0.00956 -0.00956 -0.00485
Gd2 0.00819 0.00199 0.00607
Gd3 0.00071 -0.00214 -0.00047
Gd4 -0.00043 -0.00052 -0.00110
Ho1 0.00073 -0.00017 0.00174
Ho2 0.00032 -0.00144 0.00146
Ho3 0.01166 -0.01239 -0.00403
Ho4 0.00059 0.00055 0.00164
Sc1 0.00075 -0.00054 -0.00149
Sc2 0.00475 -0.00061 -0.00686
Sc3 0.00081 -0.00020 0.00224
Sc4 0.00298 0.00063 -0.00209
Sn1 0.00137 -0.00345 -0.00255
Sn2 0.00020 -0.00138 0.00143
Sn3 0.05317 0.00522 0.00292
Sn4 0.00445 -0.00211 0.00235

Sn3 moved by -0.00184 0.01489 0.00001
Br1 -0.00012 0.00224 -0.00409
Br2 -0.00168 -0.00217 -0.00038
Br3 0.00199 0.00001 -0.00011
Br4 0.00084 0.00046 0.00035
Br5 -0.02122 0.02628 0.00403
Br6 0.00008 -0.00100 0.00329
Br7 0.00130 0.00494 0.00057
Br8 -0.00153 -0.00007 -0.00061
Br9 0.00025 0.00051 -0.00070
Br10 0.00126 0.00446 0.00213
Br11 -0.00157 -0.00072 0.00134
Br12 -0.00134 -0.00139 -0.00211
Br13 -0.00096 0.00021 -0.00086
Br14 0.00135 -0.00191 -0.00096
Br15 0.00081 -0.00038 0.00018
Br16 -0.00030 -0.00697 0.00049
Br17 0.00053 -0.00217 0.00064
Br18 -0.00045 -0.00073 -0.00153
Br19 -0.00170 0.00016 -0.00082
Br20 0.00000 -0.00060 -0.00103
Br21 -0.00180 -0.00318 0.00262
Br22 -0.00218 -0.00126 -0.00031
Br23 -0.00227 -0.00317 0.00286
Br24 0.00014 0.00415 0.00000
Br25 0.00156 -0.00055 -0.00270
Br26 0.00080 -0.00094 0.00002
Br27 0.00072 -0.00479 -0.00061
Br28 0.00137 -0.00232 -0.00390
Br29 0.00108 -0.00299 0.00109
Br30 -0.00137 0.00144 -0.00085
Br31 0.00011 -0.00035 0.00005
Br32 -0.00222 -0.00406 -0.00014
Br33 -0.00243 -0.00049 -0.00073
Br34 -0.00566 0.00488 0.00611
Br35 -0.00129 -0.00134 0.00096
Br36 0.00184 0.00089 -0.00062
Br37 0.00070 -0.00002 0.00005
Br38 0.00783 0.00505 -0.00002
Br39 -0.00226 0.00674 -0.00402
Br40 0.00115 -0.00176 0.00180
Br41 -0.00160 0.00043 -0.00097
Br42 -0.00118 0.00049 0.00217
Br43 -0.00757 0.00636 -0.00246
Br44 -0.00076 0.00460 -0.00039
Gd1 0.01470 0.02175 -0.00208
Gd2 -0.00044 -0.00356 -0.00779
Gd3 0.00095 0.00448 0.00263
Gd4 0.00043 0.00566 -0.00365
Ho1 0.00060 -0.00087 0.00146
Ho2 0.00029 0.00096 0.00251
Ho3 0.00704 0.02214 -0.00262
Ho4 0.00055 -0.00163 0.00089
Sc1 0.00091 0.00486 0.00225
Sc2 -0.00245 -0.00524 0.00630
Sc3 0.00074 0.00043 0.00298
Sc4 0.00380 -0.00664 -0.01314
Sn1 0.00279 0.00993 -0.00187
Sn2 0.00147 0.00444 -0.00167
Sn3 0.00218 -0.07736 0.00040
Sn4 0.00419 -0.00831 0.01357

Sn3 moved by 0.00184 -0.01489 -0.00001
Br1 -0.00306 -0.00278 0.00475
Br2 -0.00058 0.00239 -0.00004
Br3 0.00197 0.00017 -0.00261
Br4 0.00063 -0.00120 0.00030
Br5 0.02224 -0.02344 -0.00429
Br6 0.00237 0.00072 -0.00385
Br7 0.00115 -0.00515 0.00096
Br8 -0.00109 0.00153 -0.00019
Br9 -0.00078 0.00008 0.00167
Br10 -0.00399 -0.00356 -0.00037
Br11 -0.00131 0.00050 -0.00026
Br12 -0.00155 0.00335 0.00350
Br13 -0.00054 0.00085 0.00061
Br14 0.00173 0.00021 -0.00054
Br15 0.00109 0.00043 0.00032
Br16 0.00293 0.00496 -0.00009
Br17 0.00134 0.00175 0.00017
Br18 0.00210 0.00025 0.00215
Br19 -0.00180 0.00107 -0.00110
Br20 -0.00103 0.00063 0.00202
Br21 -0.00050 0.00477 -0.00197
Br22 -0.00094 0.00450 -0.00039
Br23 -0.00147 0.00228 -0.00061
Br24 -0.00125 -0.00320 0.00001
Br25 0.00182 0.00055 0.00009
Br26 0.00105 0.00077 0.00013
Br27 0.00209 0.00567 -0.00005
Br28 0.00141 0.00142 0.00340
Br29 0.00168 0.00199 0.00122
Br30 -0.00171 -0.00013 -0.00115
Br31 0.00060 0.00015 -0.00107
Br32 0.00012 0.00448 0.00156
Br33 0.00025 0.00003 0.00187
Br34 0.00179 -0.00419 -0.00359
Br35 -0.00031 0.00123 -0.00172
Br36 0.00152 -0.00317 -0.00204
Br37 0.00043 -0.00084 -0.00005
Br38 -0.00676 -0.00683 0.00074
Br39 0.00524 -0.00846 0.00415
Br40 0.00118 0.00036 -0.00107
Br41 -0.00149 -0.00045 -0.00067
Br42 0.00059 -0.00082 -0.00194
Br43 0.00638 -0.00566 0.00284
Br44 -0.00214 -0.00351 -0.00057
Gd1 -0.01447 -0.02021 0.00004
Gd2 0.00060 0.00270 0.00897
Gd3 -0.00021 -0.00685 -0.00226
Gd4 -0.00200 -0.00466 0.00015
Ho1 0.00070 0.00032 0.00215
Ho2 0.00035 -0.00304 0.00076
Ho3 -0.00761 -0.02274 0.00070
Ho4 0.00015 0.00222 0.00295
Sc1 -0.00018 -0.00358 -0.00517
Sc2 0.00202 0.00308 -0.00883
Sc3 0.00094 -0.00064 0.00153
Sc4 -0.00316 0.00882 0.01029
Sn1 -0.00214 -0.01205 -0.00189
Sn2 -0.00143 -0.00450 0.00415
Sn3 -0.00134 0.07623 -0.00408
Sn4 -0.00363 0.01120 -0.01172

Sn3 moved by -0.00210 -0.00109 0.01481
Br1 0.00059 -0.00165 0.00311
Br2 -0.00126 0.00023 -0.00042
Br3 0.00214 0.00132 -0.00389
Br4 0.00053 -0.00001 -0.00075
Br5 -0.00397 0.00087 0.00341
Br6 0.00133 0.00261 0.00143
Br7 -0.00136 0.00005 -0.00309
Br8 -0.00146 0.00061 -0.00104
Br9 0.00109 -0.00056 -0.00374
Br10 -0.00970 -0.00037 0.01187
Br11 -0.00092 0.00272 0.00038
Br12 -0.00137 0.00051 0.00183
Br13 -0.00134 -0.00125 -0.00065
Br14 0.00165 -0.00102 -0.00184
Br15 0.00079 0.00008 -0.00037
Br16 0.00055 -0.00102 0.00075
Br17 0.00086 -0.00001 0.00225
Br18 0.00069 -0.00190 0.00024
Br19 -0.00193 0.00075 -0.00175
Br20 0.00021 -0.00043 -0.00140
Br21 -0.00115 0.00192 0.00233
Br22 -0.00141 0.00193 -0.00033
Br23 -0.00133 0.00064 0.00179
Br24 -0.00114 0.00040 -0.00088
Br25 0.00163 -0.00060 -0.00307
Br26 0.00064 -0.00022 -0.00059
Br27 0.00121 0.00214 0.00048
Br28 0.00077 -0.00129 0.00188
Br29 0.00158 -0.00046 0.00125
Br30 -0.00169 0.00102 -0.00228
Br31 0.00127 -0.00028 -0.00296
Br32 -0.00168 0.00007 0.00260
Br33 -0.00061 -0.00433 0.00027
Br34 0.00075 -0.00106 0.00346
Br35 -0.00068 0.00203 -0.00147
Br36 0.00217 -0.00202 -0.00619
Br37 0.00026 -0.00043 -0.00075
Br38 -0.00660 0.00077 0.00441
Br39 0.01866 -0.00680 0.02032
Br40 0.00170 0.00107 -0.00022
Br41 -0.00192 -0.00020 -0.00189
Br42 0.00161 -0.00023 -0.00490
Br43 -0.00591 0.00496 0.00932
Br44 -0.00182 -0.00035 -0.00159
Gd1 0.00418 -0.00180 -0.01325
Gd2 -0.00590 -0.00945 0.01048
Gd3 0.00158 0.00022 -0.00029
Gd4 -0.00154 -0.00211 -0.00041
Ho1 -0.00026 -0.00054 0.00716
Ho2 0.00011 -0.00079 0.00451
Ho3 0.00381 -0.00671 -0.01196
Ho4 -0.00112 0.00077 0.00926
Sc1 0.00056 0.00262 -0.00090
Sc2 0.00228 0.00468 0.00579
Sc3 0.00058 0.00040 0.00622
Sc4 -0.00059 -0.00394 0.00794
Sn1 0.00088 -0.00240 -0.00537
Sn2 -0.00029 -0.00352 0.00043
Sn3 0.00316 0.00808 -0.05356
Sn4 -0.00092 0.01428 0.00664

Sn3 moved by 0.00210 0.00109 -0.01481
Br1 -0.00374 0.00109 -0.00240
Br2 -0.00100 -0.00001 0.00001
Br3 0.00182 -0.00115 0.00118
Br4 0.00093 -0.00073 0.00140
Br5 0.00617 -0.00023 -0.00411
Br6 0.00113 -0.00293 -0.00203
Br7 0.00373 -0.00024 0.00454
Br8 -0.00117 0.00085 0.00024
Br9 -0.00162 0.00114 0.00469
Br10 0.00719 0.00135 -0.01024
Br11 -0.00197 -0.00298 0.00069
Br12 -0.00153 0.00146 -0.00040
Br13 -0.00017 0.00229 0.00040
Br14 0.00142 -0.00068 0.00033
Br15 0.00111 -0.00004 0.00087
Br16 0.00207 -0.00097 -0.00035
Br17 0.00100 -0.00041 -0.00145
Br18 0.00097 0.00139 0.00041
Br19 -0.00158 0.00047 -0.00018
Br20 -0.00125 0.00045 0.00241
Br21 -0.00114 -0.00034 -0.00172
Br22 -0.00171 0.00130 -0.00038
Br23 -0.00241 -0.00155 0.00049
Br24 0.00002 0.00057 0.00089
Br25 0.00175 0.00061 0.00045
Br26 0.00121 0.00005 0.00074
Br27 0.00159 -0.00128 -0.00114
Br28 0.00201 0.00039 -0.00242
Br29 0.00117 -0.00054 0.00107
Br30 -0.00140 0.00029 0.00028
Br31 -0.00057 0.00008 0.00195
Br32 -0.00042 0.00033 -0.00120
Br33 -0.00158 0.00391 0.00085
Br34 -0.00467 0.00184 -0.00088
Br35 -0.00092 -0.00213 0.00072
Br36 0.00119 -0.00024 0.00353
Br37 0.00086 -0.00042 0.00076
Br38 0.00787 -0.00243 -0.00377
Br39 -0.01658 0.00546 -0.02190
Br40 0.00064 -0.00245 0.00096
Br41 -0.00117 0.00019 0.00025
Br42 -0.00220 -0.00009 0.00513
Br43 0.00457 -0.00386 -0.00876
Br44 -0.00107 0.00146 0.00063
Gd1 -0.00422 0.00311 0.01128
Gd2 0.00613 0.00871 -0.00943
Gd3 -0.00084 -0.00258 0.00069
Gd4 -0.00003 0.00310 -0.00313
Ho1 0.00156 0.00000 -0.00353
Ho2 0.00053 -0.00128 -0.00124
Ho3 -0.00424 0.00642 0.00999
Ho4 0.00182 -0.00019 -0.00542
Sc1 0.00017 -0.00131 -0.00207
Sc2 -0.00262 -0.00672 -0.00829
Sc3 0.00110 -0.00062 -0.00170
Sc4 0.00130 0.00592 -0.01084
Sn1 -0.00023 0.00030 0.00162
Sn2 0.00033 0.00350 0.00208
Sn3 -0.00291 -0.00799 0.05212
Sn4 0.00154 -0.01161 -0.00472

Sn4 moved by 0.01500 0.00003 -0.00003
Br1 -0.00150 -0.00018 0.00016
Br2 -0.00119 -0.00003 -0.00023
Br3 0.00220 -0.00023 -0.00063
Br4 0.00098 -0.00021 0.00020
Br5 0.00162 -0.00031 0.00001
Br6 0.00184 -0.00068 -0.00141
Br7 0.00128 -0.00008 0.00077
Br8 -0.00064 0.00019 -0.00019
Br9 -0.00036 0.00025 0.00082
Br10 -0.00042 -0.00038 -0.00053
Br11 -0.00163 -0.00290 0.00032
Br12 -0.00148 0.00081 0.00057
Br13 -0.00077 0.00039 -0.00012
Br14 0.00137 -0.00178 -0.00088
Br15 0.00096 -0.00042 0.00033
Br16 0.00136 -0.00154 0.00017
Br17 0.00097 -0.00198 0.00001
Br18 0.00082 -0.00035 0.00035
Br19 -0.00173 0.00020 -0.00088
Br20 -0.00046 -0.00009 0.00046
Br21 -0.00108 0.00037 0.00012
Br22 -0.00048 0.00124 -0.00048
Br23 -0.00185 -0.00062 0.00129
Br24 -0.00057 0.00051 -0.00002
Br25 0.00608 -0.00055 -0.00380
Br26 0.00086 -0.00093 -0.00069
Br27 0.00160 -0.00048 0.00123
Br28 0.01022 -0.00292 -0.00211
Br29 0.00140 -0.00069 0.00124
Br30 -0.00073 0.00004 -0.00008
Br31 0.00072 -0.00009 -0.00098
Br32 0.00037 -0.00054 0.00114
Br33 0.01660 -0.01341 -0.00267
Br34 -0.00139 0.00022 0.00014
Br35 -0.00080 0.00021 -0.00046
Br36 0.00454 -0.00153 -0.00074
Br37 0.00096 0.00035 -0.00036
Br38 0.00145 0.00017 0.00105
Br39 0.00749 -0.00107 -0.00111
Br40 0.00133 -0.00050 0.00046
Br41 0.00086 0.00056 -0.00055
Br42 -0.00023 -0.00010 0.00020
Br43 0.01204 -0.00053 0.00950
Br44 0.03106 0.00491 -0.00318
Gd1 -0.00031 0.00153 -0.00033
Gd2 -0.01147 0.01190 0.00368
Gd3 -0.00920 0.00914 0.00429
Gd4 -0.00084 0.00042 -0.00183
Ho1 0.00026 0.00076 0.00113
Ho2 -0.00001 0.00012 0.00169
Ho3 -0.00858 -0.00245 -0.00664
Ho4 -0.00207 0.00061 0.00203
Sc1 0.00037 0.00103 -0.00137
Sc2 -0.00017 -0.00099 -0.00136
Sc3 -0.00409 -0.00059 0.00765
Sc4 0.00005 0.00082 -0.00121
Sn1 0.00013 0.00036 -0.00204
Sn2 -0.00100 0.00224 0.00192
Sn3 -0.00424 0.00352 -0.00339
Sn4 -0.05254 -0.00371 -0.00268

Sn4 moved by -0.01500 -0.00003 0.00003
Br1 -0.00170 -0.00041 0.00045
Br2 -0.00107 0.00024 -0.00018
Br3 0.00176 0.00041 -0.00207
Br4 0.00048 -0.00053 0.00045
Br5 0.00051 0.00094 -0.00065
Br6 0.00063 0.00037 0.00080
Br7 0.00115 -0.00011 0.00075
Br8 -0.00199 0.00129 -0.00061
Br9 -0.00017 0.00034 0.00015
Br10 -0.00241 0.00114 0.00237
Br11 -0.00126 0.00264 0.00076
Br12 -0.00141 0.00115 0.00083
Br13 -0.00073 0.00066 -0.00013
Br14 0.00172 0.00008 -0.00063
Br15 0.00094 0.00047 0.00017
Br16 0.00126 -0.00047 0.00023
Br17 0.00090 0.00157 0.00079
Br18 0.00084 -0.00013 0.00029
Br19 -0.00177 0.00103 -0.00104
Br20 -0.00057 0.00011 0.00054
Br21 -0.00121 0.00121 0.00051
Br22 -0.00265 0.00200 -0.00022
Br23 -0.00190 -0.00029 0.00097
Br24 -0.00054 0.00046 0.00003
Br25 -0.00280 0.00053 0.00119
Br26 0.00100 0.00076 0.00085
Br27 0.00121 0.00135 -0.00190
Br28 -0.00789 0.00180 0.00183
Br29 0.00135 -0.00031 0.00109
Br30 -0.00235 0.00126 -0.00190
Br31 -0.00002 -0.00011 -0.00002
Br32 -0.00249 0.00095 0.00027
Br33 -0.01868 0.01250 0.00373
Br34 -0.00258 0.00066 0.00234
Br35 -0.00081 -0.00033 -0.00029
Br36 -0.00116 -0.00070 -0.00192
Br37 0.00016 -0.00121 0.00037
Br38 -0.00013 -0.00172 -0.00037
Br39 -0.00457 -0.00055 0.00141
Br40 0.00100 -0.00090 0.00028
Br41 -0.00395 -0.00058 -0.00110
Br42 -0.00037 -0.00022 0.00006
Br43 -0.01344 0.00174 -0.00847
Br44 -0.03214 -0.00285 0.00195
Gd1 0.00038 -0.00017 -0.00167
Gd2 0.01157 -0.01266 -0.00254
Gd3 0.01005 -0.01155 -0.00393
Gd4 -0.00072 0.00060 -0.00170
Ho1 0.00103 -0.00131 0.00247
Ho2 0.00065 -0.00220 0.00158
Ho3 0.00831 0.00209 0.00473
Ho4 0.00276 -0.00003 0.00182
Sc1 0.00036 0.00026 -0.00157
Sc2 -0.00027 -0.00115 -0.00115
Sc3 0.00582 0.00039 -0.00320
Sc4 0.00065 0.00129 -0.00174
Sn1 0.00053 -0.00246 -0.00171
Sn2 0.00104 -0.00227 0.00058
Sn3 0.00406 -0.00325 -0.00026
Sn4 0.05163 0.00618 0.00436

Sn4 moved by -0.00184 0.01489 0.00001
Br1 -0.00174 -0.00087 -0.00119
Br2 -0.00130 -0.00037 -0.00030
Br3 0.00154 -0.00267 0.00035
Br4 0.00032 -0.00131 0.00146
Br5 -0.00027 -0.00002 -0.00165
Br6 0.00007 -0.00441 -0.00116
Br7 0.00115 0.00042 0.00058
Br8 -0.00245 0.00032 -0.00220
Br9 -0.00051 0.00007 0.00107
Br10 -0.00139 -0.00149 -0.00278
Br11 -0.00202 -0.00543 0.00019
Br12 -0.00165 0.00000 0.00049
Br13 -0.00087 -0.00039 -0.00016
Br14 0.00166 -0.00347 -0.00340
Br15 0.00054 -0.00216 0.00021
Br16 0.00068 -0.00389 0.00024
Br17 0.00029 -0.00416 0.00276
Br18 0.00055 -0.00105 0.00008
Br19 -0.00210 -0.00162 -0.00098
Br20 -0.00001 -0.00057 -0.00092
Br21 -0.00154 -0.00118 0.00054
Br22 -0.00322 -0.00447 -0.00003
Br23 -0.00184 -0.00055 0.00244
Br24 -0.00043 0.00096 0.00005
Br25 0.00305 0.00241 -0.00576
Br26 0.00066 -0.00050 -0.00073
Br27 0.00123 -0.00013 0.00055
Br28 0.00424 0.00371 0.00079
Br29 0.00143 -0.00107 0.00131
Br30 -0.00146 -0.00043 0.00055
Br31 0.00091 0.00006 -0.00188
Br32 -0.00217 -0.00063 0.00428
Br33 -0.02254 0.02424 0.00483
Br34 -0.00189 0.00246 0.00179
Br35 -0.00073 0.00086 -0.00043
Br36 -0.00177 0.00245 0.00321
Br37 0.00108 0.00304 -0.00017
Br38 0.00130 0.00340 0.00052
Br39 -0.00579 0.00569 -0.00248
Br40 0.00140 0.00013 0.00048
Br41 -0.00139 0.00445 -0.00112
Br42 -0.00118 0.00044 0.00212
Br43 -0.00440 0.00815 -0.00373
Br44 0.00558 0.00669 -0.00080
Gd1 0.00062 0.00638 0.00147
Gd2 0.00792 0.02234 -0.00097
Gd3 0.01494 0.01967 -0.00115
Gd4 -0.00087 -0.00002 -0.00200
Ho1 0.00159 0.00436 -0.00023
Ho2 0.00079 0.00334 0.00523
Ho3 -0.00057 -0.00326 -0.00941
Ho4 0.00333 -0.00705 -0.00898
Sc1 0.00035 0.00264 -0.00071
Sc2 -0.00031 -0.00058 -0.00043
Sc3 -0.00103 -0.00374 0.00975
Sc4 0.00052 -0.00090 -0.00227
Sn1 0.00181 0.00345 -0.00483
Sn2 0.00248 0.01117 0.00115
Sn3 0.00397 -0.00965 0.01126
Sn4 0.00146 -0.07524 0.00311

Sn4 moved by 0.00184 -0.01489 -0.00001
Br1 -0.00147 0.00027 0.00179
Br2 -0.00097 0.00058 -0.00011
Br3 0.00242 0.00283 -0.00305
Br4 0.00114 0.00057 -0.00080
Br5 0.00239 0.00065 0.00100
Br6 0.00239 0.00410 0.00056
Br7 0.00129 -0.00061 0.00094
Br8 -0.00017 0.00113 0.00141
Br9 -0.00002 0.00052 -0.00010
Br10 -0.00144 0.00226 0.00461
Br11 -0.00086 0.00518 0.00090
Br12 -0.00124 0.00195 0.00091
Br13 -0.00063 0.00144 -0.00010
Br14 0.00142 0.00176 0.00190
Br15 0.00137 0.00220 0.00029
Br16 0.00193 0.00187 0.00016
Br17 0.00158 0.00373 -0.00197
Br18 0.00111 0.00056 0.00056
Br19 -0.00140 0.00284 -0.00094
Br20 -0.00102 0.00059 0.00192
Br21 -0.00075 0.00276 0.00009
Br22 0.00009 0.00770 -0.00068
Br23 -0.00191 -0.00037 -0.00017
Br24 -0.00067 0.00002 -0.00003
Br25 0.00032 -0.00246 0.00310
Br26 0.00119 0.00031 0.00088
Br27 0.00157 0.00098 -0.00120
Br28 -0.00158 -0.00475 -0.00122
Br29 0.00133 0.00006 0.00101
Br30 -0.00163 0.00174 -0.00254
Br31 -0.00020 -0.00026 0.00086
Br32 0.00008 0.00102 -0.00289
Br33 0.02148 -0.02694 -0.00409
Br34 -0.00207 -0.00156 0.00070
Br35 -0.00087 -0.00098 -0.00032
Br36 0.00505 -0.00454 -0.00589
Br37 0.00004 -0.00387 0.00018
Br38 0.00003 -0.00490 0.00016
Br39 0.00849 -0.00680 0.00302
Br40 0.00093 -0.00153 0.00026
Br41 -0.00171 -0.00445 -0.00052
Br42 0.00057 -0.00076 -0.00184
Br43 0.00293 -0.00687 0.00450
Br44 -0.00824 -0.00534 -0.00020
Gd1 -0.00054 -0.00500 -0.00346
Gd2 -0.00750 -0.02296 0.00205
Gd3 -0.01436 -0.02219 0.00157
Gd4 -0.00070 0.00104 -0.00153
Ho1 -0.00028 -0.00489 0.00383
Ho2 -0.00016 -0.00539 -0.00197
Ho3 0.00026 0.00291 0.00739
Ho4 -0.00258 0.00756 0.01272
Sc1 0.00038 -0.00133 -0.00223
Sc2 -0.00013 -0.00156 -0.00207
Sc3 0.00270 0.00355 -0.00520
Sc4 0.00017 0.00299 -0.00069
Sn1 -0.00116 -0.00552 0.00109
Sn2 -0.00243 -0.01117 0.00134
Sn3 -0.00410 0.00983 -0.01478
Sn4 -0.00187 0.07949 -0.00113

Sn4 moved by -0.00210 -0.00109 0.01481
Br1 -0.00169 -0.00093 -0.00127
Br2 -0.00133 0.00011 -0.00076
Br3 0.00249 0.00114 -0.00085
Br4 0.00080 0.00141 -0.00067
Br5 0.00151 -0.00368 -0.00060
Br6 0.00062 -0.00014 0.00164
Br7 0.00089 -0.00031 -0.00025
Br8 -0.00139 -0.00089 -0.00059
Br9 0.00063 0.00009 -0.00190
Br10 -0.00199 -0.00046 0.00304
Br11 -0.00156 0.00156 0.00124
Br12 -0.00133 0.00082 -0.00035
Br13 -0.00100 0.00038 -0.00069
Br14 0.00169 -0.00147 0.00027
Br15 0.00081 0.00012 -0.00001
Br16 0.00147 -0.00069 0.00025
Br17 0.00092 0.00091 0.00238
Br18 0.00068 -0.00043 -0.00027
Br19 -0.00157 0.00064 -0.00095
Br20 0.00023 -0.00042 -0.00148
Br21 -0.00121 0.00101 0.00213
Br22 -0.00237 0.00153 0.00021
Br23 -0.00175 0.00079 -0.00128
Br24 -0.00088 0.00034 -0.00072
Br25 0.00379 -0.00132 0.00124
Br26 0.00034 -0.00169 -0.00064
Br27 0.00200 0.00322 -0.00056
Br28 -0.00747 -0.00159 0.01107
Br29 0.00123 -0.00031 0.00048
Br30 -0.00120 0.00230 -0.00168
Br31 0.00173 -0.00094 -0.00478
Br32 -0.00094 0.00305 0.00242
Br33 -0.00617 -0.00008 0.00428
Br34 -0.00135 -0.00058 -0.00370
Br35 -0.00097 0.00053 -0.00140
Br36 0.00430 -0.00196 0.00067
Br37 0.00005 -0.00037 -0.00092
Br38 0.00036 -0.00167 -0.00078
Br39 -0.00396 0.00395 0.00932
Br40 0.00105 -0.00034 -0.00074
Br41 -0.00397 0.00000 -0.00450
Br42 0.00158 -0.00032 -0.00475
Br43 0.01674 -0.00539 0.02127
Br44 -0.00854 0.00266 0.00373
Gd1 0.00121 0.00212 -0.00156
Gd2 0.00391 -0.00759 -0.01031
Gd3 0.00482 -0.00363 -0.01210
Gd4 -0.00185 0.00014 0.00347
Ho1 0.00008 -0.00254 0.00338
Ho2 0.00049 0.00099 0.00257
Ho3 -0.00640 -0.00940 0.00906
Ho4 -0.00072 -0.00434 0.01133
Sc1 0.00017 0.00092 0.00122
Sc2 -0.00054 -0.00038 0.00242
Sc3 0.00314 0.00497 0.00944
Sc4 -0.00115 0.00157 0.00562
Sn1 -0.00006 -0.00453 -0.00268
Sn2 0.00061 -0.00129 -0.00209
Sn3 -0.00113 0.01282 0.00389
Sn4 0.00414 0.00958 -0.05218

Sn4 moved by 0.00210 0.00109 -0.01481
Br1 -0.00151 0.00033 0.00188
Br2 -0.00093 0.00011 0.00035
Br3 0.00148 -0.00097 -0.00188
Br4 0.00066 -0.00216 0.00132
Br5 0.00063 0.00428 -0.00004
Br6 0.00184 -0.00015 -0.00222
Br7 0.00154 0.00012 0.00178
Br8 -0.00123 0.00237 -0.00022
Br9 -0.00116 0.00050 0.00286
Br10 -0.00084 0.00123 -0.00117
Br11 -0.00132 -0.00179 -0.00016
Br12 -0.00156 0.00114 0.00176
Br13 -0.00050 0.00067 0.00043
Br14 0.00139 -0.00024 -0.00180
Br15 0.00110 -0.00007 0.00051
Br16 0.00115 -0.00132 0.00016
Br17 0.00094 -0.00134 -0.00155
Br18 0.00098 -0.00006 0.00091
Br19 -0.00194 0.00058 -0.00097
Br20 -0.00126 0.00044 0.00247
Br21 -0.00108 0.00057 -0.00148
Br22 -0.00076 0.00168 -0.00091
Br23 -0.00200 -0.00169 0.00355
Br24 -0.00023 0.00062 0.00074
Br25 -0.00046 0.00128 -0.00396
Br26 0.00151 0.00153 0.00078
Br27 0.00081 -0.00234 -0.00009
Br28 0.00991 0.00048 -0.01138
Br29 0.00153 -0.00069 0.00185
Br30 -0.00189 -0.00100 -0.00032
Br31 -0.00103 0.00075 0.00379
Br32 -0.00116 -0.00263 -0.00099
Br33 0.00392 -0.00039 -0.00309
Br34 -0.00261 0.00146 0.00619
Br35 -0.00063 -0.00065 0.00065
Br36 -0.00098 -0.00021 -0.00341
Br37 0.00108 -0.00047 0.00093
Br38 0.00096 0.00013 0.00146
Br39 0.00682 -0.00547 -0.00897
Br40 0.00128 -0.00106 0.00148
Br41 0.00094 -0.00002 0.00294
Br42 -0.00218 -0.00001 0.00502
Br43 -0.01734 0.00630 -0.01882
Br44 0.00572 -0.00141 -0.00466
Gd1 -0.00113 -0.00074 -0.00047
Gd2 -0.00364 0.00666 0.01144
Gd3 -0.00397 0.00134 0.01244
Gd4 0.00029 0.00086 -0.00701
Ho1 0.00122 0.00201 0.00024
Ho2 0.00015 -0.00307 0.00073
Ho3 0.00601 0.00893 -0.01094
Ho4 0.00141 0.00504 -0.00756
Sc1 0.00055 0.00037 -0.00416
Sc2 0.00010 -0.00175 -0.00492
Sc3 -0.00156 -0.00528 -0.00492
Sc4 0.00184 0.00054 -0.00858
Sn1 0.00071 0.00242 -0.00109
Sn2 -0.00056 0.00127 0.00457
Sn3 0.00094 -0.01241 -0.00748
Sn4 -0.00394 -0.00660 0.05199
```

### The stretched cell

Its vectors, as rows in Å, are:

```
 6.7504  -0.0075  -0.0007
-1.9649  15.3691   0.0011
-2.5247  -1.3207  17.9262
```

It returned this stress in GPa, positive in tension:

```
 0.2103   0.0015  -0.0005
 0.0015   0.2138   0.0003
-0.0005   0.0003   0.2143
```

So its pressure is -0.2129 GPa from the relaxed cell's 0.0001, at a volume +1.20% from it. The largest force left on an atom is 2.4 meV/Å. Its displaced cells returned these forces in eV/Å, with the shifts in Å:

```
at rest
Br1 -0.00143 -0.00035 0.00031
Br2 -0.00102 0.00008 -0.00013
Br3 0.00186 0.00014 -0.00152
Br4 0.00092 -0.00044 0.00041
Br5 0.00091 0.00028 -0.00027
Br6 0.00112 -0.00014 -0.00029
Br7 0.00113 -0.00006 0.00071
Br8 -0.00143 0.00054 -0.00043
Br9 -0.00035 0.00032 0.00064
Br10 -0.00130 0.00037 0.00093
Br11 -0.00129 -0.00011 0.00048
Br12 -0.00126 0.00095 0.00068
Br13 -0.00065 0.00050 -0.00005
Br14 0.00141 -0.00084 -0.00090
Br15 0.00114 -0.00005 0.00031
Br16 0.00121 -0.00098 0.00023
Br17 0.00083 -0.00018 0.00041
Br18 0.00075 -0.00024 0.00026
Br19 -0.00189 0.00067 -0.00106
Br20 -0.00058 0.00003 0.00067
Br21 -0.00104 0.00077 0.00031
Br22 -0.00146 0.00158 -0.00038
Br23 -0.00173 -0.00039 0.00103
Br24 -0.00046 0.00046 0.00008
Br25 0.00152 0.00005 -0.00130
Br26 0.00089 -0.00033 0.00007
Br27 0.00150 0.00057 -0.00031
Br28 0.00133 -0.00045 -0.00011
Br29 0.00129 -0.00046 0.00111
Br30 -0.00172 0.00073 -0.00109
Br31 0.00035 -0.00009 -0.00052
Br32 -0.00097 0.00031 0.00080
Br33 -0.00093 -0.00019 0.00051
Br34 -0.00186 0.00033 0.00111
Br35 -0.00073 -0.00010 -0.00030
Br36 0.00154 -0.00112 -0.00146
Br37 0.00069 -0.00022 0.00000
Br38 0.00070 -0.00101 0.00033
Br39 0.00136 -0.00082 0.00014
Br40 0.00107 -0.00068 0.00031
Br41 -0.00149 0.00024 -0.00084
Br42 -0.00038 -0.00015 0.00031
Br43 -0.00070 0.00052 0.00042
Br44 -0.00135 0.00052 -0.00052
Gd1 0.00015 0.00072 -0.00099
Gd2 0.00000 -0.00043 0.00055
Gd3 0.00026 -0.00120 0.00018
Gd4 -0.00080 0.00051 -0.00176
Ho1 0.00065 -0.00029 0.00181
Ho2 0.00033 -0.00103 0.00163
Ho3 -0.00029 -0.00012 -0.00101
Ho4 0.00034 0.00029 0.00189
Sc1 0.00035 0.00065 -0.00147
Sc2 -0.00022 -0.00107 -0.00123
Sc3 0.00085 -0.00010 0.00225
Sc4 0.00034 0.00107 -0.00147
Sn1 0.00036 -0.00104 -0.00184
Sn2 -0.00001 0.00000 0.00121
Sn3 -0.00007 0.00015 -0.00177
Sn4 0.00027 0.00138 0.00094

Br1 moved by 0.01500 -0.00002 0.00000
Br1 -0.04737 0.00714 0.01892
Br2 -0.00096 0.00006 -0.00001
Br3 0.00195 0.00022 -0.00193
Br4 0.00101 -0.00035 0.00033
Br5 0.00867 -0.00012 0.00200
Br6 0.00111 0.00004 -0.00041
Br7 0.00751 0.00309 -0.00166
Br8 -0.00143 0.00052 -0.00045
Br9 0.00134 -0.00020 -0.00206
Br10 -0.00249 0.00047 -0.00214
Br11 -0.00121 -0.00003 0.00032
Br12 -0.00121 0.00508 0.00177
Br13 -0.00135 0.00247 0.00322
Br14 0.00141 -0.00085 -0.00100
Br15 0.00119 -0.00020 0.00027
Br16 0.00111 -0.00078 0.00035
Br17 0.00080 -0.00016 0.00022
Br18 0.00253 -0.00588 -0.00304
Br19 -0.00195 0.00055 -0.00115
Br20 -0.00080 0.00005 0.00070
Br21 -0.00119 0.00076 0.00026
Br22 -0.00144 0.00160 -0.00041
Br23 -0.00180 -0.00041 0.00112
Br24 -0.00139 0.00077 0.00058
Br25 0.00153 0.00006 -0.00135
Br26 0.00089 -0.00034 0.00007
Br27 0.00146 0.00074 -0.00027
Br28 0.00133 -0.00044 -0.00018
Br29 0.00114 -0.00036 0.00126
Br30 -0.00171 0.00083 -0.00121
Br31 0.00034 -0.00007 -0.00046
Br32 -0.00091 0.00037 0.00071
Br33 -0.00093 -0.00011 0.00050
Br34 -0.00207 0.00019 0.00142
Br35 -0.00075 0.00001 -0.00027
Br36 0.00146 -0.00117 -0.00154
Br37 0.00071 -0.00017 -0.00001
Br38 0.00201 -0.00078 -0.00004
Br39 0.00158 -0.00120 0.00164
Br40 0.00104 -0.00049 0.00037
Br41 -0.00149 0.00029 -0.00088
Br42 -0.00044 -0.00004 0.00018
Br43 -0.00076 0.00111 0.00064
Br44 -0.00138 0.00035 -0.00063
Gd1 0.00609 -0.00839 0.00534
Gd2 0.00084 -0.00036 0.00148
Gd3 0.00022 -0.00128 0.00034
Gd4 -0.00078 0.00038 -0.00198
Ho1 0.00022 -0.00008 0.00299
Ho2 0.00031 -0.00087 0.00173
Ho3 -0.00027 -0.00013 -0.00082
Ho4 0.00024 0.00011 0.00211
Sc1 0.00265 0.00067 -0.00226
Sc2 0.01596 -0.00418 -0.02686
Sc3 0.00083 -0.00014 0.00228
Sc4 0.00143 -0.00004 -0.00171
Sn1 0.00055 -0.00141 -0.00146
Sn2 0.00000 -0.00007 0.00138
Sn3 0.00421 0.00188 0.00083
Sn4 0.00038 0.00126 0.00087

Br1 moved by -0.01500 0.00002 0.00000
Br1 0.04464 -0.00787 -0.01876
Br2 -0.00109 0.00010 -0.00025
Br3 0.00178 0.00006 -0.00111
Br4 0.00082 -0.00053 0.00048
Br5 -0.00689 0.00077 -0.00269
Br6 0.00114 -0.00031 -0.00016
Br7 -0.00534 -0.00333 0.00322
Br8 -0.00143 0.00056 -0.00040
Br9 -0.00202 0.00083 0.00331
Br10 -0.00014 0.00027 0.00405
Br11 -0.00137 -0.00019 0.00064
Br12 -0.00134 -0.00318 -0.00041
Br13 0.00003 -0.00145 -0.00331
Br14 0.00141 -0.00083 -0.00079
Br15 0.00108 0.00010 0.00034
Br16 0.00130 -0.00119 0.00010
Br17 0.00085 -0.00021 0.00061
Br18 -0.00105 0.00548 0.00361
Br19 -0.00184 0.00079 -0.00096
Br20 -0.00036 0.00001 0.00064
Br21 -0.00089 0.00077 0.00037
Br22 -0.00147 0.00155 -0.00035
Br23 -0.00167 -0.00038 0.00094
Br24 0.00046 0.00016 -0.00045
Br25 0.00150 0.00003 -0.00124
Br26 0.00088 -0.00033 0.00007
Br27 0.00153 0.00040 -0.00035
Br28 0.00133 -0.00045 -0.00005
Br29 0.00143 -0.00056 0.00097
Br30 -0.00174 0.00063 -0.00098
Br31 0.00037 -0.00010 -0.00057
Br32 -0.00103 0.00025 0.00089
Br33 -0.00094 -0.00027 0.00051
Br34 -0.00165 0.00046 0.00079
Br35 -0.00071 -0.00020 -0.00033
Br36 0.00161 -0.00107 -0.00138
Br37 0.00068 -0.00027 0.00001
Br38 -0.00059 -0.00126 0.00070
Br39 0.00114 -0.00043 -0.00137
Br40 0.00110 -0.00088 0.00026
Br41 -0.00150 0.00018 -0.00081
Br42 -0.00032 -0.00027 0.00045
Br43 -0.00063 -0.00007 0.00019
Br44 -0.00132 0.00069 -0.00040
Gd1 -0.00570 0.00988 -0.00741
Gd2 -0.00084 -0.00052 -0.00039
Gd3 0.00030 -0.00113 0.00001
Gd4 -0.00082 0.00064 -0.00153
Ho1 0.00108 -0.00049 0.00064
Ho2 0.00034 -0.00119 0.00153
Ho3 -0.00031 -0.00010 -0.00119
Ho4 0.00045 0.00047 0.00166
Sc1 -0.00195 0.00063 -0.00068
Sc2 -0.01632 0.00204 0.02505
Sc3 0.00087 -0.00006 0.00222
Sc4 -0.00077 0.00219 -0.00122
Sn1 0.00018 -0.00066 -0.00222
Sn2 -0.00001 0.00007 0.00104
Sn3 -0.00446 -0.00172 -0.00454
Sn4 0.00016 0.00150 0.00102

Br1 moved by -0.00190 0.01488 0.00000
Br1 0.01191 -0.04329 -0.00218
Br2 -0.00090 0.00085 0.00008
Br3 0.00191 -0.00006 -0.00189
Br4 0.00081 -0.00073 0.00032
Br5 -0.00236 -0.00136 -0.00185
Br6 0.00068 -0.00083 -0.00240
Br7 0.00250 0.00044 -0.00102
Br8 -0.00140 0.00079 -0.00041
Br9 -0.00019 0.00046 -0.00003
Br10 -0.00087 -0.00140 0.00112
Br11 -0.00139 -0.00054 0.00040
Br12 0.00081 0.00934 0.00212
Br13 0.00001 0.00034 0.00307
Br14 0.00142 -0.00070 -0.00094
Br15 0.00118 -0.00021 0.00037
Br16 0.00082 0.00093 0.00054
Br17 0.00090 0.00007 -0.00005
Br18 -0.00337 0.00510 0.00604
Br19 -0.00196 0.00051 -0.00108
Br20 -0.00080 0.00025 0.00162
Br21 -0.00035 0.00152 -0.00063
Br22 -0.00140 0.00193 -0.00045
Br23 -0.00172 0.00018 0.00095
Br24 0.00111 0.00347 -0.00473
Br25 0.00153 0.00022 -0.00130
Br26 0.00094 -0.00007 0.00010
Br27 0.00155 0.00159 -0.00022
Br28 0.00133 -0.00012 0.00012
Br29 0.00141 0.00031 0.00127
Br30 -0.00176 0.00052 -0.00118
Br31 0.00031 0.00009 -0.00040
Br32 -0.00080 0.00095 0.00079
Br33 -0.00088 0.00022 0.00054
Br34 -0.00139 0.00063 0.00172
Br35 -0.00060 0.00076 -0.00036
Br36 0.00146 -0.00120 -0.00139
Br37 0.00064 0.00006 -0.00011
Br38 0.00159 0.00137 0.00036
Br39 0.00173 -0.00163 0.00313
Br40 0.00130 0.00007 0.00028
Br41 -0.00146 0.00041 -0.00088
Br42 0.00003 -0.00009 -0.00043
Br43 -0.00087 0.00125 0.00091
Br44 -0.00133 0.00027 -0.00054
Gd1 -0.00441 0.01689 -0.01055
Gd2 0.00051 0.00121 0.00073
Gd3 0.00012 -0.00208 0.00028
Gd4 -0.00111 -0.00162 -0.00194
Ho1 0.00062 0.00047 0.00220
Ho2 0.00045 -0.00129 0.00113
Ho3 -0.00037 -0.00226 -0.00141
Ho4 0.00027 0.00041 0.00259
Sc1 -0.00042 0.00017 -0.00381
Sc2 -0.00654 0.00785 0.01061
Sc3 0.00084 -0.00076 0.00223
Sc4 -0.00089 -0.00127 -0.00126
Sn1 -0.00006 -0.00341 -0.00126
Sn2 -0.00016 -0.00009 0.00226
Sn3 -0.00131 0.00227 -0.00352
Sn4 0.00037 0.00085 0.00033

Br1 moved by 0.00190 -0.01488 0.00000
Br1 -0.01456 0.04175 0.00357
Br2 -0.00115 -0.00070 -0.00033
Br3 0.00182 0.00034 -0.00117
Br4 0.00103 -0.00014 0.00049
Br5 0.00417 0.00191 0.00132
Br6 0.00156 0.00055 0.00179
Br7 -0.00021 -0.00052 0.00245
Br8 -0.00145 0.00028 -0.00045
Br9 -0.00046 0.00016 0.00122
Br10 -0.00174 0.00214 0.00077
Br11 -0.00118 0.00032 0.00055
Br12 -0.00324 -0.00719 -0.00074
Br13 -0.00132 0.00060 -0.00317
Br14 0.00140 -0.00098 -0.00087
Br15 0.00110 0.00011 0.00023
Br16 0.00158 -0.00288 -0.00009
Br17 0.00076 -0.00044 0.00087
Br18 0.00474 -0.00546 -0.00538
Br19 -0.00183 0.00083 -0.00104
Br20 -0.00035 -0.00020 -0.00028
Br21 -0.00172 0.00003 0.00125
Br22 -0.00152 0.00123 -0.00031
Br23 -0.00175 -0.00097 0.00111
Br24 -0.00205 -0.00258 0.00500
Br25 0.00150 -0.00012 -0.00130
Br26 0.00083 -0.00059 0.00004
Br27 0.00144 -0.00045 -0.00039
Br28 0.00133 -0.00077 -0.00035
Br29 0.00117 -0.00124 0.00096
Br30 -0.00169 0.00095 -0.00101
Br31 0.00040 -0.00026 -0.00063
Br32 -0.00114 -0.00033 0.00081
Br33 -0.00098 -0.00060 0.00047
Br34 -0.00235 -0.00001 0.00051
Br35 -0.00086 -0.00096 -0.00023
Br36 0.00161 -0.00104 -0.00155
Br37 0.00075 -0.00050 0.00011
Br38 -0.00017 -0.00344 0.00029
Br39 0.00099 0.00001 -0.00288
Br40 0.00084 -0.00143 0.00035
Br41 -0.00153 0.00006 -0.00081
Br42 -0.00079 -0.00022 0.00105
Br43 -0.00052 -0.00021 -0.00008
Br44 -0.00137 0.00077 -0.00050
Gd1 0.00441 -0.01473 0.00775
Gd2 -0.00051 -0.00208 0.00039
Gd3 0.00040 -0.00032 0.00008
Gd4 -0.00049 0.00264 -0.00158
Ho1 0.00067 -0.00105 0.00147
Ho2 0.00021 -0.00076 0.00215
Ho3 -0.00022 0.00203 -0.00061
Ho4 0.00041 0.00017 0.00119
Sc1 0.00111 0.00119 0.00086
Sc2 0.00619 -0.01020 -0.01324
Sc3 0.00085 0.00057 0.00227
Sc4 0.00157 0.00337 -0.00168
Sn1 0.00079 0.00133 -0.00243
Sn2 0.00015 0.00008 0.00018
Sn3 0.00120 -0.00198 -0.00003
Sn4 0.00017 0.00192 0.00156

Br1 moved by -0.00209 -0.00109 0.01481
Br1 0.02410 0.00074 -0.09297
Br2 -0.00098 0.00076 -0.00057
Br3 0.00150 -0.00032 0.00144
Br4 0.00103 -0.00105 0.00123
Br5 0.00218 0.00019 0.00118
Br6 0.00135 -0.00016 0.00207
Br7 -0.00454 -0.00512 0.00182
Br8 -0.00128 0.00069 0.00000
Br9 -0.00499 0.00196 0.01130
Br10 0.00144 0.00194 0.01660
Br11 -0.00152 -0.00060 0.00115
Br12 -0.00153 -0.00229 -0.00419
Br13 0.00264 0.00908 0.00647
Br14 0.00140 -0.00073 0.00047
Br15 0.00139 0.00061 0.00094
Br16 0.00230 -0.00461 -0.00105
Br17 0.00072 -0.00041 0.00058
Br18 -0.00173 0.00731 0.00041
Br19 -0.00157 0.00114 -0.00025
Br20 -0.00097 0.00065 0.00152
Br21 -0.00195 -0.00073 0.00182
Br22 -0.00171 0.00112 -0.00007
Br23 -0.00169 -0.00047 -0.00034
Br24 -0.00220 -0.00793 0.00584
Br25 0.00144 0.00002 -0.00013
Br26 0.00099 -0.00012 0.00039
Br27 0.00168 0.00033 -0.00060
Br28 0.00135 -0.00025 0.00008
Br29 0.00119 0.00014 0.00041
Br30 -0.00170 0.00019 -0.00015
Br31 0.00022 -0.00008 -0.00015
Br32 -0.00102 0.00024 0.00092
Br33 -0.00102 0.00030 0.00079
Br34 -0.00180 -0.00028 -0.00159
Br35 -0.00089 -0.00116 -0.00050
Br36 0.00158 -0.00074 0.00066
Br37 0.00081 -0.00069 0.00042
Br38 0.00254 0.00210 -0.00030
Br39 0.00184 -0.00079 0.00323
Br40 0.00062 -0.00164 -0.00015
Br41 -0.00135 -0.00005 -0.00034
Br42 -0.00104 -0.00047 0.00160
Br43 -0.00074 0.00187 0.00096
Br44 -0.00128 0.00123 0.00011
Gd1 0.00080 0.00114 0.00726
Gd2 -0.00095 0.00003 -0.00456
Gd3 -0.00003 -0.00107 -0.00122
Gd4 -0.00072 0.00095 -0.00035
Ho1 0.00220 -0.00088 -0.00493
Ho2 0.00035 -0.00224 -0.00076
Ho3 0.00049 -0.00140 0.00089
Ho4 0.00086 0.00131 -0.00159
Sc1 -0.00119 -0.00455 0.00332
Sc2 -0.01967 0.00082 0.04234
Sc3 0.00089 0.00016 0.00059
Sc4 0.00197 0.00678 0.00112
Sn1 0.00109 0.00096 -0.00112
Sn2 0.00021 0.00126 -0.00113
Sn3 -0.00321 -0.00515 -0.00024
Sn4 0.00010 -0.00006 -0.00067

Br1 moved by 0.00209 0.00109 -0.01481
Br1 -0.02483 -0.00230 0.09091
Br2 -0.00107 -0.00060 0.00030
Br3 0.00222 0.00060 -0.00446
Br4 0.00080 0.00016 -0.00041
Br5 -0.00030 0.00037 -0.00170
Br6 0.00090 -0.00012 -0.00263
Br7 0.00671 0.00495 -0.00044
Br8 -0.00158 0.00039 -0.00085
Br9 0.00424 -0.00130 -0.00985
Br10 -0.00409 -0.00121 -0.01532
Br11 -0.00105 0.00039 -0.00020
Br12 -0.00101 0.00409 0.00554
Br13 -0.00386 -0.00791 -0.00641
Br14 0.00142 -0.00094 -0.00225
Br15 0.00088 -0.00070 -0.00032
Br16 0.00011 0.00268 0.00151
Br17 0.00094 0.00005 0.00025
Br18 0.00320 -0.00773 0.00006
Br19 -0.00221 0.00021 -0.00186
Br20 -0.00019 -0.00058 -0.00018
Br21 -0.00012 0.00226 -0.00119
Br22 -0.00121 0.00204 -0.00069
Br23 -0.00178 -0.00032 0.00239
Br24 0.00125 0.00864 -0.00552
Br25 0.00159 0.00007 -0.00246
Br26 0.00079 -0.00054 -0.00025
Br27 0.00132 0.00081 -0.00002
Br28 0.00131 -0.00064 -0.00030
Br29 0.00139 -0.00106 0.00181
Br30 -0.00175 0.00126 -0.00203
Br31 0.00049 -0.00009 -0.00089
Br32 -0.00092 0.00038 0.00068
Br33 -0.00084 -0.00068 0.00023
Br34 -0.00191 0.00093 0.00379
Br35 -0.00057 0.00096 -0.00010
Br36 0.00149 -0.00150 -0.00358
Br37 0.00058 0.00025 -0.00042
Br38 -0.00113 -0.00411 0.00096
Br39 0.00088 -0.00085 -0.00291
Br40 0.00152 0.00027 0.00077
Br41 -0.00163 0.00052 -0.00134
Br42 0.00028 0.00015 -0.00098
Br43 -0.00065 -0.00081 -0.00011
Br44 -0.00142 -0.00020 -0.00115
Gd1 -0.00075 0.00094 -0.00980
Gd2 0.00098 -0.00088 0.00563
Gd3 0.00055 -0.00135 0.00156
Gd4 -0.00088 0.00006 -0.00315
Ho1 -0.00087 0.00030 0.00850
Ho2 0.00030 0.00016 0.00401
Ho3 -0.00108 0.00113 -0.00291
Ho4 -0.00017 -0.00071 0.00535
Sc1 0.00189 0.00582 -0.00620
Sc2 0.01747 -0.00259 -0.04137
Sc3 0.00080 -0.00036 0.00390
Sc4 -0.00127 -0.00463 -0.00399
Sn1 -0.00037 -0.00303 -0.00257
Sn2 -0.00022 -0.00127 0.00353
Sn3 0.00299 0.00538 -0.00342
Sn4 0.00045 0.00282 0.00253

Br2 moved by 0.01500 -0.00002 0.00000
Br1 -0.00136 -0.00022 0.00037
Br2 -0.07572 0.00464 -0.02258
Br3 0.00190 0.00008 -0.00138
Br4 0.00087 -0.00035 0.00034
Br5 0.00084 0.00060 -0.00008
Br6 0.00111 -0.00012 -0.00009
Br7 0.00116 0.00061 0.00063
Br8 -0.00143 0.00031 -0.00051
Br9 -0.00015 0.00039 0.00011
Br10 -0.00129 0.00047 0.00107
Br11 -0.00128 -0.00009 0.00051
Br12 -0.00151 0.00211 0.00396
Br13 -0.00090 0.00296 -0.00053
Br14 0.00150 -0.00095 -0.00086
Br15 0.00181 -0.00063 0.00063
Br16 0.00109 -0.00114 0.00045
Br17 0.00081 -0.00026 0.00060
Br18 0.00615 0.00199 0.00107
Br19 -0.00178 0.00059 -0.00113
Br20 0.00842 0.00057 -0.00486
Br21 -0.00101 0.00064 0.00065
Br22 -0.00149 0.00146 -0.00035
Br23 -0.00218 0.00070 -0.00031
Br24 -0.00035 0.00098 0.00001
Br25 0.00155 0.00007 -0.00092
Br26 0.00206 -0.00018 0.00096
Br27 0.00132 0.00035 -0.00029
Br28 0.00131 -0.00045 -0.00008
Br29 0.01273 -0.00512 0.00596
Br30 -0.00168 0.00074 -0.00108
Br31 0.00062 -0.00079 -0.00105
Br32 -0.00108 0.00016 0.00075
Br33 -0.00095 -0.00017 0.00055
Br34 -0.00185 0.00050 0.00102
Br35 -0.00102 0.00139 -0.00067
Br36 0.00155 -0.00106 -0.00136
Br37 0.00077 0.00000 0.00000
Br38 0.00069 -0.00083 0.00036
Br39 0.00135 -0.00075 0.00027
Br40 0.00173 -0.00112 0.00046
Br41 -0.00137 0.00045 -0.00080
Br42 -0.00041 -0.00006 0.00029
Br43 -0.00067 0.00063 0.00050
Br44 -0.00134 0.00061 -0.00049
Gd1 -0.00012 0.00045 -0.00187
Gd2 -0.00003 -0.00054 0.00027
Gd3 0.00027 -0.00100 -0.00010
Gd4 0.01270 -0.02107 0.00576
Ho1 0.00029 0.00035 0.00211
Ho2 -0.00119 0.00022 0.00268
Ho3 0.00009 -0.00062 -0.00063
Ho4 0.00029 -0.00013 0.00186
Sc1 0.03576 0.01594 0.01045
Sc2 -0.00026 -0.00281 -0.00097
Sc3 0.00003 -0.00072 0.00181
Sc4 0.00074 -0.00039 -0.00096
Sn1 0.00078 -0.00031 -0.00222
Sn2 -0.00002 0.00013 0.00088
Sn3 -0.00009 -0.00041 -0.00194
Sn4 0.00022 0.00121 0.00074

Br2 moved by -0.01500 0.00002 0.00000
Br1 -0.00149 -0.00048 0.00024
Br2 0.07568 -0.00327 0.02331
Br3 0.00183 0.00020 -0.00166
Br4 0.00097 -0.00054 0.00048
Br5 0.00099 -0.00004 -0.00046
Br6 0.00114 -0.00015 -0.00049
Br7 0.00108 -0.00076 0.00078
Br8 -0.00142 0.00078 -0.00035
Br9 -0.00054 0.00024 0.00118
Br10 -0.00132 0.00026 0.00079
Br11 -0.00130 -0.00013 0.00044
Br12 -0.00097 -0.00020 -0.00260
Br13 -0.00039 -0.00197 0.00044
Br14 0.00132 -0.00072 -0.00093
Br15 0.00047 0.00053 -0.00002
Br16 0.00133 -0.00081 0.00000
Br17 0.00085 -0.00010 0.00023
Br18 -0.00468 -0.00255 -0.00057
Br19 -0.00201 0.00076 -0.00099
Br20 -0.00964 -0.00059 0.00636
Br21 -0.00107 0.00090 -0.00003
Br22 -0.00143 0.00170 -0.00041
Br23 -0.00130 -0.00151 0.00242
Br24 -0.00057 -0.00008 0.00014
Br25 0.00148 0.00002 -0.00168
Br26 -0.00028 -0.00047 -0.00081
Br27 0.00167 0.00079 -0.00033
Br28 0.00135 -0.00044 -0.00014
Br29 -0.01028 0.00435 -0.00391
Br30 -0.00177 0.00072 -0.00111
Br31 0.00011 0.00060 -0.00003
Br32 -0.00085 0.00046 0.00085
Br33 -0.00092 -0.00021 0.00047
Br34 -0.00187 0.00015 0.00121
Br35 -0.00046 -0.00158 0.00007
Br36 0.00153 -0.00118 -0.00157
Br37 0.00062 -0.00044 -0.00001
Br38 0.00072 -0.00120 0.00030
Br39 0.00137 -0.00089 0.00001
Br40 0.00041 -0.00033 0.00018
Br41 -0.00162 0.00002 -0.00089
Br42 -0.00035 -0.00025 0.00033
Br43 -0.00072 0.00041 0.00033
Br44 -0.00136 0.00043 -0.00055
Gd1 0.00041 0.00098 -0.00009
Gd2 0.00003 -0.00032 0.00082
Gd3 0.00024 -0.00142 0.00045
Gd4 -0.01415 0.02247 -0.00940
Ho1 0.00102 -0.00092 0.00151
Ho2 0.00185 -0.00230 0.00055
Ho3 -0.00068 0.00039 -0.00141
Ho4 0.00040 0.00073 0.00192
Sc1 -0.03705 -0.01617 -0.01423
Sc2 -0.00019 0.00072 -0.00150
Sc3 0.00164 0.00052 0.00273
Sc4 -0.00005 0.00255 -0.00197
Sn1 -0.00006 -0.00178 -0.00147
Sn2 0.00000 -0.00014 0.00154
Sn3 -0.00004 0.00071 -0.00160
Sn4 0.00033 0.00155 0.00115

Br2 moved by -0.00190 0.01488 0.00000
Br1 -0.00145 0.00041 0.00103
Br2 0.01323 -0.06825 0.00989
Br3 0.00190 0.00041 -0.00191
Br4 0.00092 0.00042 0.00028
Br5 0.00091 0.00119 0.00000
Br6 0.00114 -0.00010 0.00008
Br7 0.00189 0.00267 0.00069
Br8 -0.00163 -0.00069 -0.00026
Br9 0.00005 0.00055 -0.00016
Br10 -0.00119 0.00082 0.00118
Br11 -0.00123 -0.00004 0.00047
Br12 0.00104 0.00303 0.00770
Br13 0.00276 0.00742 0.00041
Br14 0.00140 -0.00129 -0.00145
Br15 0.00063 0.00079 -0.00128
Br16 0.00110 -0.00207 0.00046
Br17 0.00075 -0.00043 0.00031
Br18 0.00228 0.00558 0.00192
Br19 -0.00194 0.00063 -0.00129
Br20 0.00212 -0.00087 -0.00385
Br21 -0.00100 0.00015 0.00082
Br22 -0.00151 0.00116 -0.00040
Br23 -0.00136 0.00120 -0.00409
Br24 0.00004 0.00314 0.00000
Br25 0.00138 -0.00012 -0.00062
Br26 0.00109 -0.00131 0.00075
Br27 0.00152 -0.00029 -0.00069
Br28 0.00134 -0.00050 -0.00042
Br29 -0.00396 -0.00561 -0.00129
Br30 -0.00164 0.00149 -0.00114
Br31 -0.00316 0.00214 0.00527
Br32 -0.00128 -0.00013 0.00024
Br33 -0.00097 -0.00021 0.00051
Br34 -0.00163 0.00095 0.00048
Br35 0.00063 0.00352 -0.00028
Br36 0.00157 -0.00080 -0.00120
Br37 0.00074 0.00038 0.00035
Br38 0.00096 -0.00017 0.00007
Br39 0.00141 -0.00055 0.00020
Br40 0.00028 0.00866 -0.00151
Br41 -0.00135 0.00068 -0.00053
Br42 -0.00073 0.00037 0.00131
Br43 -0.00060 0.00098 0.00024
Br44 -0.00131 0.00089 -0.00048
Gd1 -0.00116 0.00004 -0.00372
Gd2 -0.00007 -0.00121 0.00036
Gd3 0.00044 -0.00040 0.00045
Gd4 -0.01590 0.03858 -0.01114
Ho1 0.00063 -0.00182 0.00311
Ho2 0.00015 0.00188 0.00452
Ho3 0.00017 -0.00150 0.00147
Ho4 0.00034 -0.00163 0.00100
Sc1 0.00167 0.01103 -0.00179
Sc2 -0.00230 -0.00779 -0.00155
Sc3 0.00208 0.00030 -0.00147
Sc4 -0.00187 -0.00513 -0.00174
Sn1 0.00103 0.00223 -0.00145
Sn2 0.00003 0.00045 0.00104
Sn3 -0.00053 -0.00210 -0.00186
Sn4 0.00015 0.00091 0.00093

Br2 moved by 0.00190 -0.01488 0.00000
Br1 -0.00140 -0.00110 -0.00043
Br2 -0.01371 0.06578 -0.00913
Br3 0.00183 -0.00012 -0.00114
Br4 0.00092 -0.00129 0.00053
Br5 0.00091 -0.00062 -0.00054
Br6 0.00111 -0.00017 -0.00065
Br7 0.00037 -0.00278 0.00072
Br8 -0.00123 0.00175 -0.00059
Br9 -0.00075 0.00009 0.00145
Br10 -0.00141 -0.00008 0.00067
Br11 -0.00134 -0.00018 0.00048
Br12 -0.00357 -0.00112 -0.00634
Br13 -0.00416 -0.00656 -0.00052
Br14 0.00142 -0.00039 -0.00036
Br15 0.00164 -0.00088 0.00191
Br16 0.00131 0.00012 0.00000
Br17 0.00090 0.00007 0.00051
Br18 -0.00068 -0.00609 -0.00142
Br19 -0.00185 0.00072 -0.00083
Br20 -0.00322 0.00096 0.00515
Br21 -0.00108 0.00138 -0.00020
Br22 -0.00141 0.00200 -0.00036
Br23 -0.00210 -0.00199 0.00609
Br24 -0.00096 -0.00221 0.00015
Br25 0.00165 0.00021 -0.00197
Br26 0.00068 0.00063 -0.00061
Br27 0.00147 0.00141 0.00007
Br28 0.00132 -0.00040 0.00019
Br29 0.00652 0.00461 0.00351
Br30 -0.00181 -0.00002 -0.00105
Br31 0.00381 -0.00228 -0.00622
Br32 -0.00067 0.00074 0.00135
Br33 -0.00089 -0.00017 0.00050
Br34 -0.00209 -0.00029 0.00172
Br35 -0.00207 -0.00367 -0.00031
Br36 0.00150 -0.00143 -0.00172
Br37 0.00064 -0.00081 -0.00035
Br38 0.00045 -0.00185 0.00058
Br39 0.00131 -0.00108 0.00008
Br40 0.00184 -0.00989 0.00211
Br41 -0.00163 -0.00021 -0.00115
Br42 -0.00004 -0.00068 -0.00067
Br43 -0.00080 0.00006 0.00059
Br44 -0.00139 0.00015 -0.00056
Gd1 0.00144 0.00138 0.00173
Gd2 0.00007 0.00034 0.00073
Gd3 0.00008 -0.00201 -0.00009
Gd4 0.01314 -0.03474 0.00679
Ho1 0.00068 0.00122 0.00051
Ho2 0.00051 -0.00392 -0.00120
Ho3 -0.00075 0.00127 -0.00347
Ho4 0.00035 0.00221 0.00276
Sc1 -0.00137 -0.00991 -0.00129
Sc2 0.00188 0.00561 -0.00090
Sc3 -0.00036 -0.00048 0.00594
Sc4 0.00251 0.00721 -0.00120
Sn1 -0.00029 -0.00428 -0.00225
Sn2 -0.00005 -0.00046 0.00138
Sn3 0.00039 0.00238 -0.00168
Sn4 0.00040 0.00184 0.00096

Br2 moved by -0.00209 -0.00109 0.01481
Br1 -0.00131 -0.00020 -0.00016
Br2 -0.01350 0.01100 -0.02510
Br3 0.00187 -0.00001 -0.00106
Br4 0.00087 -0.00061 0.00041
Br5 0.00099 0.00039 -0.00031
Br6 0.00112 -0.00013 0.00007
Br7 0.00100 -0.00038 0.00057
Br8 -0.00128 0.00074 -0.00028
Br9 -0.00020 0.00019 0.00025
Br10 -0.00134 0.00047 0.00114
Br11 -0.00131 -0.00007 0.00058
Br12 0.00201 0.00447 0.00555
Br13 -0.00146 -0.00043 -0.00064
Br14 0.00137 -0.00074 -0.00017
Br15 0.00134 -0.00176 0.00242
Br16 0.00133 -0.00093 0.00014
Br17 0.00085 -0.00022 0.00093
Br18 0.00040 0.00059 0.00094
Br19 -0.00185 0.00041 -0.00087
Br20 -0.00511 -0.00150 0.00345
Br21 -0.00104 0.00076 0.00078
Br22 -0.00151 0.00155 -0.00024
Br23 -0.00128 -0.00290 0.00375
Br24 -0.00057 0.00017 -0.00003
Br25 0.00149 0.00010 -0.00080
Br26 0.00156 0.00037 0.00093
Br27 0.00155 0.00057 -0.00022
Br28 0.00135 -0.00044 0.00025
Br29 0.00509 -0.00135 0.00134
Br30 -0.00170 0.00053 -0.00101
Br31 -0.00054 0.00149 -0.00041
Br32 -0.00094 0.00033 0.00122
Br33 -0.00096 -0.00014 0.00064
Br34 -0.00190 0.00007 0.00089
Br35 -0.00111 -0.00040 -0.00056
Br36 0.00155 -0.00112 -0.00125
Br37 0.00064 0.00010 0.00006
Br38 0.00069 -0.00123 0.00036
Br39 0.00134 -0.00081 0.00035
Br40 0.00114 -0.00232 0.00098
Br41 -0.00137 0.00042 -0.00077
Br42 -0.00019 -0.00023 -0.00018
Br43 -0.00076 0.00040 0.00074
Br44 -0.00138 0.00051 -0.00045
Gd1 -0.00055 0.00005 -0.00161
Gd2 -0.00003 -0.00038 -0.00001
Gd3 0.00017 -0.00119 -0.00081
Gd4 0.00419 -0.01054 0.00447
Ho1 0.00053 0.00087 0.00150
Ho2 0.00062 -0.00145 -0.00069
Ho3 -0.00055 0.00086 -0.00203
Ho4 0.00023 0.00022 0.00195
Sc1 0.00666 0.00279 0.00631
Sc2 0.00007 -0.00039 -0.00022
Sc3 0.00072 -0.00083 0.00138
Sc4 0.00072 0.00178 -0.00066
Sn1 0.00003 -0.00111 -0.00278
Sn2 -0.00003 0.00003 0.00047
Sn3 0.00001 0.00023 -0.00196
Sn4 0.00027 0.00134 0.00042

Br2 moved by 0.00209 0.00109 -0.01481
Br1 -0.00154 -0.00049 0.00077
Br2 0.01131 -0.01080 0.02447
Br3 0.00186 0.00029 -0.00198
Br4 0.00097 -0.00027 0.00041
Br5 0.00082 0.00017 -0.00023
Br6 0.00112 -0.00015 -0.00065
Br7 0.00126 0.00025 0.00084
Br8 -0.00157 0.00033 -0.00057
Br9 -0.00049 0.00044 0.00102
Br10 -0.00127 0.00027 0.00073
Br11 -0.00127 -0.00015 0.00037
Br12 -0.00461 -0.00267 -0.00430
Br13 0.00015 0.00145 0.00053
Br14 0.00145 -0.00093 -0.00163
Br15 0.00095 0.00160 -0.00172
Br16 0.00108 -0.00102 0.00031
Br17 0.00081 -0.00014 -0.00010
Br18 0.00115 -0.00105 -0.00041
Br19 -0.00194 0.00093 -0.00124
Br20 0.00387 0.00153 -0.00210
Br21 -0.00103 0.00078 -0.00015
Br22 -0.00141 0.00160 -0.00052
Br23 -0.00220 0.00219 -0.00176
Br24 -0.00036 0.00075 0.00018
Br25 0.00154 -0.00001 -0.00179
Br26 0.00023 -0.00101 -0.00076
Br27 0.00144 0.00057 -0.00040
Br28 0.00132 -0.00045 -0.00047
Br29 -0.00250 0.00043 0.00092
Br30 -0.00175 0.00093 -0.00117
Br31 0.00123 -0.00164 -0.00061
Br32 -0.00100 0.00028 0.00038
Br33 -0.00090 -0.00024 0.00038
Br34 -0.00182 0.00059 0.00133
Br35 -0.00036 0.00020 -0.00004
Br36 0.00153 -0.00112 -0.00168
Br37 0.00075 -0.00053 -0.00006
Br38 0.00072 -0.00079 0.00030
Br39 0.00139 -0.00082 -0.00007
Br40 0.00101 0.00091 -0.00035
Br41 -0.00161 0.00005 -0.00092
Br42 -0.00056 -0.00008 0.00079
Br43 -0.00063 0.00064 0.00009
Br44 -0.00132 0.00053 -0.00059
Gd1 0.00085 0.00138 -0.00038
Gd2 0.00003 -0.00048 0.00110
Gd3 0.00035 -0.00122 0.00115
Gd4 -0.00576 0.01152 -0.00778
Ho1 0.00077 -0.00143 0.00213
Ho2 0.00003 -0.00062 0.00394
Ho3 -0.00003 -0.00110 0.00001
Ho4 0.00046 0.00037 0.00183
Sc1 -0.00578 -0.00143 -0.00905
Sc2 -0.00051 -0.00177 -0.00223
Sc3 0.00097 0.00062 0.00311
Sc4 -0.00004 0.00035 -0.00227
Sn1 0.00070 -0.00097 -0.00091
Sn2 0.00001 -0.00003 0.00194
Sn3 -0.00015 0.00006 -0.00159
Sn4 0.00028 0.00141 0.00146

Br3 moved by 0.01500 -0.00002 0.00000
Br1 -0.00134 -0.00029 -0.00004
Br2 -0.00099 0.00012 -0.00012
Br3 -0.04127 0.00763 0.01656
Br4 0.00045 0.00101 0.00292
Br5 0.00099 0.00031 -0.00040
Br6 0.00002 -0.00012 -0.00303
Br7 0.00108 -0.00020 0.00063
Br8 -0.00146 0.00064 -0.00038
Br9 0.00141 -0.00020 -0.00238
Br10 -0.00132 0.00051 0.00079
Br11 0.00742 -0.00078 0.00351
Br12 -0.00134 0.00092 0.00067
Br13 -0.00054 0.00061 -0.00010
Br14 0.00124 -0.00103 -0.00076
Br15 0.00058 0.00010 0.00086
Br16 0.00119 -0.00112 0.00013
Br17 0.00077 0.00051 0.00068
Br18 0.00077 -0.00013 0.00017
Br19 0.00317 0.00253 -0.00237
Br20 -0.00064 0.00011 0.00066
Br21 -0.00081 0.00039 0.00196
Br22 -0.00001 0.00176 -0.00086
Br23 -0.00173 -0.00037 0.00100
Br24 -0.00040 0.00029 0.00006
Br25 0.00145 0.00004 -0.00122
Br26 0.00089 -0.00027 0.00010
Br27 0.00151 0.00069 -0.00031
Br28 0.00141 -0.00037 -0.00023
Br29 0.00130 -0.00040 0.00109
Br30 -0.00058 -0.00321 -0.00359
Br31 0.00032 -0.00007 -0.00042
Br32 -0.00097 0.00033 0.00072
Br33 -0.00097 -0.00001 0.00054
Br34 -0.00186 0.00031 0.00102
Br35 -0.00072 -0.00011 -0.00029
Br36 0.00162 0.00330 -0.00069
Br37 0.00073 -0.00026 0.00010
Br38 0.00071 -0.00101 0.00030
Br39 0.00119 -0.00088 0.00007
Br40 0.00107 -0.00071 0.00030
Br41 -0.00159 0.00035 -0.00073
Br42 -0.00056 -0.00015 0.00039
Br43 -0.00072 0.00054 0.00016
Br44 -0.00146 0.00069 -0.00040
Gd1 0.00093 0.00083 -0.00021
Gd2 0.00592 -0.00924 0.00743
Gd3 0.00027 -0.00127 0.00046
Gd4 -0.00081 0.00047 -0.00180
Ho1 0.01513 -0.00304 -0.02532
Ho2 0.00114 -0.00173 0.00142
Ho3 -0.00035 -0.00020 -0.00084
Ho4 0.00224 0.00021 0.00107
Sc1 0.00027 0.00046 -0.00140
Sc2 -0.00069 -0.00085 -0.00011
Sc3 0.00086 -0.00016 0.00201
Sc4 0.00032 0.00123 -0.00142
Sn1 0.00045 -0.00125 -0.00198
Sn2 0.00389 0.00147 0.00376
Sn3 -0.00005 0.00015 -0.00161
Sn4 0.00049 0.00096 0.00145

Br3 moved by -0.01500 0.00002 0.00000
Br1 -0.00151 -0.00041 0.00065
Br2 -0.00105 0.00004 -0.00014
Br3 0.04498 -0.00733 -0.01925
Br4 0.00139 -0.00190 -0.00211
Br5 0.00083 0.00025 -0.00014
Br6 0.00225 -0.00016 0.00239
Br7 0.00118 0.00008 0.00079
Br8 -0.00140 0.00044 -0.00047
Br9 -0.00211 0.00084 0.00371
Br10 -0.00129 0.00022 0.00106
Br11 -0.00994 0.00047 -0.00239
Br12 -0.00118 0.00097 0.00069
Br13 -0.00077 0.00039 0.00000
Br14 0.00157 -0.00065 -0.00104
Br15 0.00170 -0.00020 -0.00024
Br16 0.00123 -0.00084 0.00032
Br17 0.00088 -0.00087 0.00015
Br18 0.00073 -0.00035 0.00036
Br19 -0.00694 -0.00111 0.00014
Br20 -0.00052 -0.00005 0.00068
Br21 -0.00127 0.00115 -0.00133
Br22 -0.00292 0.00142 0.00011
Br23 -0.00174 -0.00041 0.00106
Br24 -0.00052 0.00063 0.00010
Br25 0.00158 0.00005 -0.00137
Br26 0.00088 -0.00039 0.00004
Br27 0.00148 0.00045 -0.00031
Br28 0.00125 -0.00052 0.00001
Br29 0.00128 -0.00052 0.00113
Br30 -0.00285 0.00463 0.00137
Br31 0.00039 -0.00010 -0.00061
Br32 -0.00097 0.00029 0.00087
Br33 -0.00090 -0.00037 0.00048
Br34 -0.00186 0.00034 0.00120
Br35 -0.00073 -0.00008 -0.00031
Br36 0.00148 -0.00554 -0.00224
Br37 0.00066 -0.00017 -0.00010
Br38 0.00070 -0.00101 0.00036
Br39 0.00154 -0.00075 0.00021
Br40 0.00107 -0.00065 0.00033
Br41 -0.00139 0.00012 -0.00096
Br42 -0.00019 -0.00016 0.00023
Br43 -0.00067 0.00050 0.00067
Br44 -0.00125 0.00037 -0.00064
Gd1 -0.00064 0.00061 -0.00177
Gd2 -0.00602 0.00833 -0.00625
Gd3 0.00025 -0.00115 -0.00011
Gd4 -0.00079 0.00054 -0.00171
Ho1 -0.01393 0.00246 0.02835
Ho2 -0.00048 -0.00035 0.00185
Ho3 -0.00023 -0.00004 -0.00118
Ho4 -0.00155 0.00037 0.00270
Sc1 0.00043 0.00084 -0.00154
Sc2 0.00025 -0.00129 -0.00236
Sc3 0.00084 -0.00005 0.00249
Sc4 0.00036 0.00090 -0.00152
Sn1 0.00028 -0.00083 -0.00171
Sn2 -0.00380 -0.00136 -0.00120
Sn3 -0.00009 0.00014 -0.00194
Sn4 0.00005 0.00179 0.00043

Br3 moved by -0.00190 0.01488 0.00000
Br1 -0.00136 -0.00055 -0.00010
Br2 -0.00108 0.00033 -0.00027
Br3 0.01464 -0.03821 -0.00244
Br4 0.00120 -0.00097 0.00246
Br5 0.00080 -0.00019 -0.00035
Br6 0.00151 -0.00209 -0.00010
Br7 0.00106 -0.00024 0.00068
Br8 -0.00127 0.00137 -0.00046
Br9 -0.00017 0.00042 -0.00003
Br10 -0.00180 -0.00037 -0.00133
Br11 -0.00481 -0.00195 -0.00138
Br12 -0.00135 0.00087 0.00076
Br13 -0.00076 0.00020 -0.00012
Br14 0.00192 -0.00044 -0.00031
Br15 0.00232 0.00198 -0.00311
Br16 0.00122 -0.00125 0.00020
Br17 0.00064 0.00061 0.00097
Br18 0.00070 -0.00046 0.00017
Br19 -0.00140 0.00120 -0.00277
Br20 -0.00025 0.00003 -0.00005
Br21 -0.00064 -0.00011 0.00351
Br22 -0.00081 0.00416 -0.00031
Br23 -0.00172 -0.00021 0.00104
Br24 -0.00045 0.00029 0.00012
Br25 0.00152 0.00062 -0.00135
Br26 0.00104 0.00050 0.00005
Br27 0.00156 0.00101 -0.00028
Br28 0.00153 0.00026 -0.00014
Br29 0.00132 -0.00027 0.00106
Br30 -0.00446 0.00401 0.00324
Br31 0.00030 0.00009 -0.00037
Br32 -0.00097 0.00066 0.00104
Br33 -0.00090 0.00094 0.00061
Br34 -0.00184 0.00045 0.00101
Br35 -0.00068 0.00016 -0.00029
Br36 0.00388 0.00814 -0.00033
Br37 0.00079 0.00060 0.00011
Br38 0.00076 -0.00063 0.00026
Br39 0.00212 0.00002 -0.00090
Br40 0.00111 -0.00044 0.00034
Br41 -0.00131 0.00095 -0.00068
Br42 -0.00062 -0.00002 0.00117
Br43 -0.00062 0.00081 -0.00013
Br44 -0.00170 0.00241 -0.00020
Gd1 0.00067 0.00243 -0.00078
Gd2 -0.00432 0.01569 -0.00861
Gd3 0.00011 -0.00355 -0.00025
Gd4 -0.00083 -0.00023 -0.00180
Ho1 -0.00505 0.00717 0.01341
Ho2 -0.00081 -0.00357 0.00216
Ho3 -0.00044 -0.00108 -0.00086
Ho4 -0.00016 -0.00051 -0.00071
Sc1 0.00033 0.00087 -0.00085
Sc2 -0.00027 -0.00030 -0.00076
Sc3 0.00063 -0.00201 0.00206
Sc4 0.00046 0.00091 -0.00183
Sn1 0.00044 -0.00161 -0.00251
Sn2 -0.00147 0.00236 -0.00078
Sn3 -0.00021 0.00005 -0.00060
Sn4 -0.00008 -0.00131 0.00167

Br3 moved by 0.00190 -0.01488 0.00000
Br1 -0.00150 -0.00015 0.00073
Br2 -0.00096 -0.00018 0.00001
Br3 -0.01105 0.03934 -0.00154
Br4 0.00063 0.00013 -0.00164
Br5 0.00102 0.00075 -0.00019
Br6 0.00073 0.00181 -0.00052
Br7 0.00120 0.00011 0.00075
Br8 -0.00158 -0.00029 -0.00040
Br9 -0.00057 0.00023 0.00142
Br10 -0.00080 0.00112 0.00322
Br11 0.00224 0.00174 0.00232
Br12 -0.00117 0.00102 0.00061
Br13 -0.00055 0.00079 0.00003
Br14 0.00092 -0.00121 -0.00150
Br15 -0.00003 -0.00207 0.00364
Br16 0.00119 -0.00070 0.00025
Br17 0.00101 -0.00097 -0.00015
Br18 0.00080 -0.00002 0.00036
Br19 -0.00242 0.00011 0.00065
Br20 -0.00091 0.00003 0.00139
Br21 -0.00144 0.00164 -0.00286
Br22 -0.00212 -0.00096 -0.00044
Br23 -0.00175 -0.00058 0.00103
Br24 -0.00047 0.00063 0.00004
Br25 0.00151 -0.00053 -0.00126
Br26 0.00073 -0.00116 0.00009
Br27 0.00143 0.00013 -0.00034
Br28 0.00113 -0.00115 -0.00008
Br29 0.00126 -0.00065 0.00117
Br30 0.00110 -0.00262 -0.00553
Br31 0.00041 -0.00027 -0.00066
Br32 -0.00097 -0.00005 0.00056
Br33 -0.00097 -0.00133 0.00041
Br34 -0.00188 0.00020 0.00122
Br35 -0.00077 -0.00035 -0.00030
Br36 -0.00090 -0.01067 -0.00261
Br37 0.00060 -0.00102 -0.00012
Br38 0.00064 -0.00139 0.00040
Br39 0.00060 -0.00166 0.00118
Br40 0.00103 -0.00093 0.00029
Br41 -0.00167 -0.00047 -0.00101
Br42 -0.00014 -0.00029 -0.00054
Br43 -0.00077 0.00023 0.00097
Br44 -0.00100 -0.00138 -0.00085
Gd1 -0.00037 -0.00099 -0.00122
Gd2 0.00462 -0.01729 0.01058
Gd3 0.00041 0.00113 0.00061
Gd4 -0.00078 0.00125 -0.00172
Ho1 0.00626 -0.00757 -0.00961
Ho2 0.00145 0.00153 0.00111
Ho3 -0.00015 0.00084 -0.00117
Ho4 0.00085 0.00104 0.00449
Sc1 0.00037 0.00043 -0.00211
Sc2 -0.00016 -0.00185 -0.00175
Sc3 0.00106 0.00181 0.00244
Sc4 0.00021 0.00121 -0.00112
Sn1 0.00029 -0.00047 -0.00119
Sn2 0.00143 -0.00236 0.00319
Sn3 0.00007 0.00024 -0.00296
Sn4 0.00062 0.00406 0.00021

Br3 moved by -0.00209 -0.00109 0.01481
Br1 -0.00185 -0.00075 0.00324
Br2 -0.00088 -0.00031 0.00033
Br3 0.02397 0.00412 -0.09212
Br4 0.00329 0.00591 0.00481
Br5 0.00068 -0.00021 0.00042
Br6 0.00398 0.00159 0.01603
Br7 0.00147 0.00051 0.00149
Br8 -0.00177 -0.00032 -0.00090
Br9 -0.00558 0.00209 0.01285
Br10 -0.00102 0.00042 0.00344
Br11 0.00021 -0.00011 0.00188
Br12 -0.00128 0.00129 0.00279
Br13 -0.00061 -0.00016 0.00068
Br14 0.00129 -0.00138 -0.00320
Br15 -0.00011 -0.00602 0.00394
Br16 0.00127 -0.00028 0.00087
Br17 0.00080 0.00107 0.00103
Br18 0.00074 -0.00084 0.00121
Br19 -0.00561 -0.00349 -0.00013
Br20 -0.00112 -0.00013 0.00195
Br21 -0.00055 0.00080 0.00329
Br22 0.00024 0.00446 -0.00104
Br23 -0.00175 -0.00041 0.00204
Br24 -0.00018 0.00115 0.00068
Br25 0.00164 -0.00004 -0.00269
Br26 0.00070 -0.00127 -0.00014
Br27 0.00142 0.00102 -0.00002
Br28 0.00126 -0.00057 0.00005
Br29 0.00141 -0.00082 0.00164
Br30 -0.00358 0.00675 -0.00101
Br31 0.00026 -0.00009 -0.00035
Br32 -0.00096 0.00046 0.00098
Br33 -0.00076 -0.00053 0.00028
Br34 -0.00189 0.00046 0.00254
Br35 -0.00069 0.00012 -0.00003
Br36 0.00114 -0.00407 -0.00601
Br37 0.00072 0.00045 -0.00040
Br38 0.00049 -0.00143 0.00062
Br39 0.00037 -0.00238 0.00180
Br40 0.00124 -0.00048 0.00070
Br41 -0.00162 0.00072 -0.00145
Br42 -0.00073 0.00030 0.00113
Br43 -0.00080 0.00030 0.00067
Br44 -0.00032 -0.00303 -0.00179
Gd1 -0.00089 0.00115 -0.00627
Gd2 0.00156 -0.00260 0.01023
Gd3 0.00098 -0.00230 0.00199
Gd4 -0.00073 0.00080 -0.00321
Ho1 -0.01822 0.00085 0.04445
Ho2 0.00177 0.00442 0.00349
Ho3 -0.00059 -0.00002 -0.00236
Ho4 -0.00098 -0.00452 0.00582
Sc1 0.00086 0.00157 -0.00474
Sc2 0.00179 -0.00180 -0.00813
Sc3 0.00092 0.00027 0.00369
Sc4 0.00034 -0.00018 -0.00371
Sn1 0.00017 -0.00240 -0.00343
Sn2 -0.00298 -0.00498 0.00280
Sn3 0.00005 0.00142 -0.00430
Sn4 0.00102 0.00345 0.00154

Br3 moved by 0.00209 0.00109 -0.01481
Br1 -0.00100 0.00005 -0.00265
Br2 -0.00116 0.00047 -0.00059
Br3 -0.02233 -0.00297 0.09162
Br4 -0.00151 -0.00690 -0.00410
Br5 0.00114 0.00077 -0.00096
Br6 -0.00168 -0.00184 -0.01604
Br7 0.00078 -0.00065 -0.00008
Br8 -0.00108 0.00140 0.00005
Br9 0.00496 -0.00148 -0.01175
Br10 -0.00159 0.00032 -0.00159
Br11 -0.00284 -0.00010 -0.00096
Br12 -0.00124 0.00061 -0.00144
Br13 -0.00069 0.00118 -0.00078
Br14 0.00151 -0.00030 0.00142
Br15 0.00241 0.00605 -0.00343
Br16 0.00115 -0.00167 -0.00042
Br17 0.00086 -0.00145 -0.00022
Br18 0.00076 0.00038 -0.00069
Br19 0.00188 0.00487 -0.00195
Br20 -0.00004 0.00019 -0.00061
Br21 -0.00153 0.00074 -0.00270
Br22 -0.00316 -0.00132 0.00028
Br23 -0.00172 -0.00038 0.00001
Br24 -0.00074 -0.00025 -0.00052
Br25 0.00139 0.00013 0.00010
Br26 0.00108 0.00062 0.00029
Br27 0.00158 0.00012 -0.00061
Br28 0.00141 -0.00033 -0.00028
Br29 0.00116 -0.00010 0.00059
Br30 0.00015 -0.00533 -0.00114
Br31 0.00045 -0.00008 -0.00068
Br32 -0.00098 0.00015 0.00061
Br33 -0.00110 0.00014 0.00074
Br34 -0.00182 0.00018 -0.00033
Br35 -0.00076 -0.00031 -0.00057
Br36 0.00194 0.00193 0.00309
Br37 0.00067 -0.00089 0.00040
Br38 0.00092 -0.00059 0.00004
Br39 0.00235 0.00076 -0.00153
Br40 0.00089 -0.00089 -0.00008
Br41 -0.00137 -0.00024 -0.00023
Br42 -0.00003 -0.00061 -0.00050
Br43 -0.00059 0.00074 0.00015
Br44 -0.00237 0.00404 0.00073
Gd1 0.00116 0.00027 0.00431
Gd2 -0.00130 0.00105 -0.00852
Gd3 -0.00046 -0.00008 -0.00163
Gd4 -0.00087 0.00021 -0.00030
Ho1 0.02124 -0.00176 -0.04425
Ho2 -0.00114 -0.00650 -0.00029
Ho3 0.00000 -0.00021 0.00035
Ho4 0.00167 0.00513 -0.00211
Sc1 -0.00016 -0.00030 0.00181
Sc2 -0.00226 -0.00034 0.00574
Sc3 0.00077 -0.00047 0.00079
Sc4 0.00034 0.00233 0.00078
Sn1 0.00055 0.00032 -0.00023
Sn2 0.00304 0.00503 -0.00027
Sn3 -0.00019 -0.00112 0.00078
Sn4 -0.00046 -0.00070 0.00036

Br4 moved by 0.01500 -0.00002 0.00000
Br1 -0.00133 -0.00045 0.00043
Br2 -0.00107 0.00008 -0.00018
Br3 0.00138 0.00036 0.00084
Br4 -0.07761 0.00116 -0.02793
Br5 0.00089 0.00021 -0.00024
Br6 0.00116 -0.00020 -0.00005
Br7 0.00115 -0.00021 0.00058
Br8 -0.00145 0.00112 -0.00050
Br9 0.00672 0.00055 -0.00346
Br10 -0.00132 0.00032 0.00105
Br11 -0.00141 -0.00010 0.00069
Br12 -0.00124 0.00089 0.00087
Br13 0.00009 -0.00007 0.00029
Br14 0.00144 -0.00073 -0.00074
Br15 0.00076 0.00154 -0.00008
Br16 0.00121 -0.00098 0.00026
Br17 0.00083 -0.00010 0.00058
Br18 0.00086 -0.00032 0.00022
Br19 0.00383 0.00387 0.00011
Br20 -0.00037 0.00002 0.00010
Br21 -0.00104 0.00075 0.00059
Br22 -0.00152 0.00178 -0.00027
Br23 -0.00173 -0.00034 0.00109
Br24 0.00081 0.00070 0.00124
Br25 0.00150 0.00017 -0.00145
Br26 0.00094 0.00014 0.00000
Br27 0.00150 0.00065 -0.00028
Br28 0.00135 -0.00037 -0.00005
Br29 0.00133 -0.00052 0.00112
Br30 0.00741 -0.00216 0.00226
Br31 0.00033 -0.00003 -0.00058
Br32 -0.00098 0.00037 0.00091
Br33 -0.00098 0.00000 0.00057
Br34 -0.00178 0.00043 0.00136
Br35 -0.00062 0.00000 -0.00036
Br36 0.00067 -0.00060 -0.00305
Br37 0.00023 0.00200 -0.00059
Br38 0.00069 -0.00101 0.00036
Br39 0.00130 -0.00085 0.00016
Br40 0.00116 -0.00053 0.00031
Br41 -0.00074 -0.00105 -0.00050
Br42 0.00100 -0.00243 -0.00173
Br43 -0.00073 0.00053 0.00039
Br44 -0.00152 0.00038 -0.00046
Gd1 0.00011 0.00087 -0.00136
Gd2 0.00046 0.00051 0.00012
Gd3 0.00027 -0.00161 0.00000
Gd4 -0.00083 0.00027 -0.00172
Ho1 0.04042 0.02031 0.01815
Ho2 0.00046 -0.00275 0.00209
Ho3 -0.00037 -0.00028 -0.00123
Ho4 0.01622 -0.02260 0.01234
Sc1 0.00000 0.00144 -0.00128
Sc2 -0.00158 0.00002 -0.00025
Sc3 0.00164 -0.00143 0.00287
Sc4 -0.00070 0.00031 -0.00128
Sn1 0.00035 -0.00112 -0.00208
Sn2 -0.00004 -0.00016 0.00065
Sn3 -0.00005 0.00025 -0.00195
Sn4 0.00052 0.00099 0.00103

Br4 moved by -0.01500 0.00002 0.00000
Br1 -0.00152 -0.00025 0.00018
Br2 -0.00097 0.00009 -0.00007
Br3 0.00232 -0.00009 -0.00391
Br4 0.07760 -0.00317 0.02764
Br5 0.00093 0.00035 -0.00031
Br6 0.00109 -0.00007 -0.00053
Br7 0.00109 0.00007 0.00083
Br8 -0.00140 -0.00004 -0.00035
Br9 -0.00740 0.00015 0.00461
Br10 -0.00128 0.00041 0.00081
Br11 -0.00117 -0.00012 0.00026
Br12 -0.00128 0.00101 0.00049
Br13 -0.00139 0.00107 -0.00038
Br14 0.00138 -0.00094 -0.00105
Br15 0.00150 -0.00164 0.00069
Br16 0.00120 -0.00097 0.00019
Br17 0.00083 -0.00026 0.00025
Br18 0.00064 -0.00016 0.00030
Br19 -0.00758 -0.00246 -0.00220
Br20 -0.00078 0.00004 0.00123
Br21 -0.00104 0.00078 0.00003
Br22 -0.00140 0.00138 -0.00049
Br23 -0.00174 -0.00044 0.00097
Br24 -0.00174 0.00020 -0.00110
Br25 0.00153 -0.00008 -0.00115
Br26 0.00083 -0.00079 0.00014
Br27 0.00149 0.00049 -0.00034
Br28 0.00131 -0.00053 -0.00017
Br29 0.00124 -0.00040 0.00110
Br30 -0.01083 0.00350 -0.00430
Br31 0.00038 -0.00014 -0.00045
Br32 -0.00096 0.00025 0.00069
Br33 -0.00089 -0.00038 0.00044
Br34 -0.00194 0.00022 0.00086
Br35 -0.00084 -0.00019 -0.00023
Br36 0.00240 -0.00161 0.00006
Br37 0.00117 -0.00245 0.00059
Br38 0.00072 -0.00102 0.00030
Br39 0.00143 -0.00078 0.00012
Br40 0.00098 -0.00084 0.00032
Br41 -0.00224 0.00159 -0.00121
Br42 -0.00177 0.00210 0.00238
Br43 -0.00067 0.00051 0.00043
Br44 -0.00118 0.00066 -0.00058
Gd1 0.00018 0.00056 -0.00061
Gd2 -0.00044 -0.00137 0.00098
Gd3 0.00024 -0.00081 0.00035
Gd4 -0.00078 0.00073 -0.00179
Ho1 -0.03720 -0.01932 -0.01358
Ho2 0.00020 0.00064 0.00118
Ho3 -0.00021 0.00004 -0.00079
Ho4 -0.01565 0.02271 -0.00836
Sc1 0.00070 -0.00015 -0.00165
Sc2 0.00113 -0.00216 -0.00217
Sc3 0.00003 0.00121 0.00162
Sc4 0.00140 0.00182 -0.00169
Sn1 0.00038 -0.00096 -0.00161
Sn2 0.00003 0.00016 0.00176
Sn3 -0.00008 0.00004 -0.00159
Sn4 0.00003 0.00176 0.00086

Br4 moved by -0.00190 0.01488 0.00000
Br1 -0.00135 -0.00062 -0.00032
Br2 -0.00093 0.00095 -0.00021
Br3 0.00337 -0.00026 0.00477
Br4 0.01191 -0.07172 0.01238
Br5 0.00087 -0.00018 -0.00033
Br6 0.00125 -0.00046 0.00012
Br7 0.00083 -0.00141 0.00079
Br8 -0.00086 0.00317 -0.00041
Br9 0.00185 -0.00015 -0.00383
Br10 -0.00137 0.00007 0.00079
Br11 -0.00134 -0.00075 0.00059
Br12 -0.00124 0.00108 0.00019
Br13 -0.00141 0.00203 -0.00224
Br14 0.00153 -0.00003 0.00004
Br15 0.00352 0.00508 0.00069
Br16 0.00129 -0.00079 0.00020
Br17 0.00088 0.00019 0.00053
Br18 0.00068 -0.00019 -0.00001
Br19 0.00041 0.00695 0.00060
Br20 -0.00034 0.00027 0.00010
Br21 -0.00098 0.00076 0.00086
Br22 -0.00143 0.00236 -0.00025
Br23 -0.00175 -0.00017 0.00124
Br24 -0.00037 -0.00064 0.00096
Br25 0.00164 0.00080 -0.00222
Br26 0.00137 0.00206 0.00008
Br27 0.00153 0.00098 -0.00027
Br28 0.00144 -0.00007 -0.00034
Br29 0.00138 0.00042 0.00102
Br30 -0.00551 -0.00388 -0.00288
Br31 -0.00002 0.00043 0.00052
Br32 -0.00090 0.00059 0.00080
Br33 -0.00073 0.00051 0.00032
Br34 -0.00196 0.00039 0.00165
Br35 -0.00070 0.00057 0.00015
Br36 0.00106 -0.00087 -0.00820
Br37 0.00213 0.00455 -0.00026
Br38 0.00064 -0.00115 0.00033
Br39 0.00117 -0.00104 -0.00042
Br40 0.00117 -0.00031 0.00062
Br41 -0.00224 0.00964 -0.00300
Br42 -0.00556 0.00349 0.00727
Br43 -0.00071 0.00054 -0.00021
Br44 -0.00124 0.00001 -0.00081
Gd1 0.00032 0.00110 -0.00080
Gd2 0.00073 0.00367 0.00089
Gd3 -0.00009 -0.00331 0.00028
Gd4 -0.00091 -0.00148 -0.00277
Ho1 0.00832 0.01152 0.00375
Ho2 -0.00115 -0.00768 0.00148
Ho3 -0.00051 -0.00056 -0.00101
Ho4 -0.01655 0.03823 -0.01043
Sc1 0.00040 -0.00116 -0.00028
Sc2 -0.00042 0.00162 0.00199
Sc3 -0.00097 -0.00616 0.00190
Sc4 0.00180 0.00186 -0.00547
Sn1 0.00022 -0.00188 -0.00194
Sn2 -0.00074 -0.00048 -0.00035
Sn3 0.00017 0.00098 -0.00129
Sn4 0.00040 0.00052 0.00262

Br4 moved by 0.00190 -0.01488 0.00000
Br1 -0.00151 -0.00008 0.00094
Br2 -0.00112 -0.00079 -0.00005
Br3 0.00036 0.00053 -0.00783
Br4 -0.01196 0.07370 -0.01290
Br5 0.00095 0.00074 -0.00021
Br6 0.00099 0.00019 -0.00070
Br7 0.00143 0.00129 0.00063
Br8 -0.00200 -0.00211 -0.00044
Br9 -0.00260 0.00076 0.00515
Br10 -0.00124 0.00067 0.00107
Br11 -0.00123 0.00053 0.00036
Br12 -0.00128 0.00081 0.00117
Br13 0.00010 -0.00102 0.00210
Br14 0.00129 -0.00165 -0.00183
Br15 -0.00119 -0.00509 -0.00007
Br16 0.00112 -0.00116 0.00026
Br17 0.00078 -0.00056 0.00030
Br18 0.00082 -0.00029 0.00054
Br19 -0.00427 -0.00559 -0.00270
Br20 -0.00081 -0.00022 0.00123
Br21 -0.00110 0.00077 -0.00024
Br22 -0.00149 0.00079 -0.00051
Br23 -0.00172 -0.00062 0.00082
Br24 -0.00054 0.00157 -0.00080
Br25 0.00139 -0.00072 -0.00036
Br26 0.00040 -0.00273 0.00006
Br27 0.00147 0.00016 -0.00035
Br28 0.00122 -0.00083 0.00012
Br29 0.00120 -0.00135 0.00121
Br30 0.00207 0.00540 0.00068
Br31 0.00074 -0.00061 -0.00157
Br32 -0.00104 0.00002 0.00079
Br33 -0.00114 -0.00089 0.00070
Br34 -0.00176 0.00026 0.00057
Br35 -0.00076 -0.00076 -0.00075
Br36 0.00200 -0.00135 0.00532
Br37 -0.00077 -0.00506 0.00026
Br38 0.00077 -0.00087 0.00033
Br39 0.00156 -0.00059 0.00070
Br40 0.00096 -0.00106 0.00000
Br41 -0.00073 -0.00932 0.00134
Br42 0.00491 -0.00387 -0.00675
Br43 -0.00068 0.00051 0.00105
Br44 -0.00146 0.00104 -0.00023
Gd1 -0.00003 0.00034 -0.00118
Gd2 -0.00073 -0.00455 0.00022
Gd3 0.00061 0.00092 0.00006
Gd4 -0.00070 0.00250 -0.00073
Ho1 -0.00654 -0.01196 0.00005
Ho2 0.00179 0.00564 0.00178
Ho3 -0.00007 0.00032 -0.00102
Ho4 0.01863 -0.04054 0.01539
Sc1 0.00030 0.00248 -0.00266
Sc2 -0.00002 -0.00377 -0.00449
Sc3 0.00269 0.00600 0.00261
Sc4 -0.00115 0.00025 0.00256
Sn1 0.00051 -0.00020 -0.00175
Sn2 0.00073 0.00049 0.00278
Sn3 -0.00030 -0.00069 -0.00226
Sn4 0.00015 0.00222 -0.00075

Br4 moved by -0.00209 -0.00109 0.01481
Br1 -0.00152 -0.00041 0.00114
Br2 -0.00109 -0.00012 -0.00013
Br3 0.00434 0.00253 0.00269
Br4 -0.01582 0.01376 -0.03100
Br5 0.00087 0.00036 -0.00009
Br6 0.00120 0.00002 0.00018
Br7 0.00134 0.00012 0.00088
Br8 -0.00156 0.00020 -0.00058
Br9 -0.00348 -0.00089 0.00313
Br10 -0.00129 0.00040 0.00141
Br11 -0.00116 0.00008 0.00047
Br12 -0.00127 0.00088 0.00127
Br13 -0.00027 -0.00166 0.00234
Br14 0.00142 -0.00095 -0.00124
Br15 0.00057 -0.00062 -0.00012
Br16 0.00117 -0.00101 0.00035
Br17 0.00081 -0.00009 0.00074
Br18 0.00079 -0.00052 0.00048
Br19 -0.00185 0.00129 -0.00034
Br20 -0.00043 -0.00012 0.00028
Br21 -0.00102 0.00074 0.00084
Br22 -0.00133 0.00175 -0.00042
Br23 -0.00171 -0.00040 0.00129
Br24 0.00056 0.00144 0.00167
Br25 0.00154 -0.00007 -0.00141
Br26 0.00075 -0.00064 -0.00007
Br27 0.00146 0.00058 -0.00019
Br28 0.00121 -0.00061 0.00017
Br29 0.00133 -0.00073 0.00122
Br30 0.00018 0.00023 -0.00076
Br31 0.00057 -0.00019 -0.00109
Br32 -0.00101 0.00028 0.00102
Br33 -0.00093 -0.00059 0.00052
Br34 -0.00186 0.00049 0.00180
Br35 -0.00083 0.00034 -0.00018
Br36 0.00251 -0.00461 0.00476
Br37 0.00020 -0.00069 -0.00034
Br38 0.00067 -0.00102 0.00046
Br39 0.00142 -0.00098 0.00092
Br40 0.00121 -0.00046 0.00041
Br41 -0.00143 -0.00202 0.00007
Br42 -0.00230 0.00254 0.00111
Br43 -0.00068 0.00045 0.00112
Br44 -0.00131 0.00041 -0.00041
Gd1 0.00004 0.00081 -0.00208
Gd2 -0.00092 -0.00068 -0.00115
Gd3 0.00045 -0.00101 0.00009
Gd4 -0.00093 0.00044 -0.00169
Ho1 0.00931 0.00339 0.00883
Ho2 0.00061 -0.00031 0.00255
Ho3 -0.00031 -0.00009 -0.00179
Ho4 0.00799 -0.01447 0.01054
Sc1 0.00022 0.00192 -0.00185
Sc2 0.00021 -0.00139 -0.00353
Sc3 0.00139 0.00077 0.00317
Sc4 0.00026 0.00018 -0.00273
Sn1 0.00039 -0.00100 -0.00241
Sn2 -0.00058 -0.00074 0.00062
Sn3 -0.00017 0.00009 -0.00284
Sn4 0.00011 0.00259 -0.00010

Br4 moved by 0.00209 0.00109 -0.01481
Br1 -0.00133 -0.00029 -0.00053
Br2 -0.00095 0.00028 -0.00012
Br3 -0.00056 -0.00218 -0.00564
Br4 0.01775 -0.01442 0.03217
Br5 0.00095 0.00020 -0.00045
Br6 0.00105 -0.00029 -0.00076
Br7 0.00091 -0.00026 0.00053
Br8 -0.00130 0.00088 -0.00027
Br9 0.00285 0.00155 -0.00186
Br10 -0.00132 0.00034 0.00045
Br11 -0.00141 -0.00030 0.00048
Br12 -0.00125 0.00102 0.00009
Br13 -0.00105 0.00275 -0.00253
Br14 0.00140 -0.00073 -0.00056
Br15 0.00171 0.00051 0.00074
Br16 0.00124 -0.00094 0.00010
Br17 0.00085 -0.00027 0.00008
Br18 0.00071 0.00005 0.00005
Br19 -0.00199 0.00002 -0.00178
Br20 -0.00073 0.00018 0.00107
Br21 -0.00106 0.00080 -0.00022
Br22 -0.00158 0.00141 -0.00034
Br23 -0.00176 -0.00039 0.00077
Br24 -0.00152 -0.00056 -0.00157
Br25 0.00149 0.00016 -0.00119
Br26 0.00102 -0.00003 0.00021
Br27 0.00153 0.00056 -0.00043
Br28 0.00145 -0.00028 -0.00040
Br29 0.00125 -0.00019 0.00101
Br30 -0.00365 0.00122 -0.00145
Br31 0.00014 0.00001 0.00007
Br32 -0.00094 0.00034 0.00058
Br33 -0.00094 0.00020 0.00049
Br34 -0.00185 0.00016 0.00042
Br35 -0.00062 -0.00054 -0.00042
Br36 0.00058 0.00226 -0.00752
Br37 0.00119 0.00027 0.00034
Br38 0.00074 -0.00100 0.00020
Br39 0.00131 -0.00065 -0.00064
Br40 0.00093 -0.00092 0.00021
Br41 -0.00156 0.00253 -0.00176
Br42 0.00156 -0.00289 -0.00049
Br43 -0.00071 0.00059 -0.00029
Br44 -0.00139 0.00063 -0.00063
Gd1 0.00026 0.00063 0.00011
Gd2 0.00092 -0.00020 0.00226
Gd3 0.00007 -0.00140 0.00027
Gd4 -0.00067 0.00058 -0.00182
Ho1 -0.00816 -0.00403 -0.00545
Ho2 0.00005 -0.00174 0.00070
Ho3 -0.00028 -0.00015 -0.00022
Ho4 -0.00724 0.01491 -0.00699
Sc1 0.00049 -0.00064 -0.00109
Sc2 -0.00065 -0.00075 0.00109
Sc3 0.00030 -0.00098 0.00132
Sc4 0.00043 0.00197 -0.00020
Sn1 0.00034 -0.00108 -0.00128
Sn2 0.00056 0.00074 0.00181
Sn3 0.00003 0.00020 -0.00070
Sn4 0.00043 0.00018 0.00198

Br5 moved by 0.01500 -0.00002 0.00000
Br1 0.00637 -0.00270 0.00259
Br2 -0.00110 0.00008 -0.00005
Br3 0.00194 0.00004 -0.00176
Br4 0.00090 -0.00048 0.00037
Br5 -0.08156 0.00082 0.00934
Br6 0.00164 0.00081 -0.00423
Br7 0.00041 0.00075 0.00007
Br8 -0.00144 0.00058 -0.00048
Br9 -0.00025 0.00023 0.00036
Br10 0.00228 -0.00162 0.00160
Br11 -0.00136 -0.00040 0.00030
Br12 0.00145 0.00009 0.00130
Br13 -0.00080 0.00045 0.00005
Br14 0.00141 -0.00080 -0.00105
Br15 0.00113 -0.00009 0.00027
Br16 0.00042 0.00131 0.00046
Br17 0.00090 -0.00023 0.00039
Br18 0.00092 0.00046 0.00254
Br19 -0.00192 0.00063 -0.00111
Br20 -0.00050 -0.00001 0.00054
Br21 0.00297 0.00204 -0.00216
Br22 -0.00141 0.00188 -0.00056
Br23 -0.00177 -0.00035 0.00120
Br24 -0.00070 0.00045 0.00014
Br25 0.00153 0.00010 -0.00138
Br26 0.00089 -0.00031 0.00005
Br27 0.00148 0.00083 -0.00027
Br28 0.00129 -0.00031 -0.00011
Br29 0.00136 -0.00066 0.00111
Br30 -0.00174 0.00069 -0.00114
Br31 0.00035 -0.00007 -0.00053
Br32 -0.00105 0.00037 0.00081
Br33 -0.00102 0.00019 0.00042
Br34 -0.00205 -0.00004 0.00193
Br35 -0.00078 0.00009 -0.00028
Br36 0.00150 -0.00108 -0.00137
Br37 0.00070 -0.00015 -0.00002
Br38 -0.00149 -0.00012 0.00073
Br39 0.00030 0.00027 0.00118
Br40 0.00109 -0.00050 0.00035
Br41 -0.00148 0.00030 -0.00086
Br42 -0.00034 -0.00009 0.00010
Br43 -0.00074 -0.00109 -0.00070
Br44 -0.00140 0.00046 -0.00060
Gd1 0.04736 0.02077 -0.00610
Gd2 0.00052 0.00073 0.00030
Gd3 0.00033 -0.00155 0.00037
Gd4 -0.00071 0.00037 -0.00195
Ho1 0.00058 -0.00015 0.00218
Ho2 0.00030 -0.00100 0.00187
Ho3 0.00046 -0.00048 -0.00145
Ho4 0.00032 0.00026 0.00203
Sc1 0.00062 0.00095 -0.00134
Sc2 0.00131 -0.00067 -0.00108
Sc3 0.00083 -0.00023 0.00234
Sc4 0.00093 -0.00028 -0.00173
Sn1 0.00017 -0.00173 -0.00200
Sn2 0.00014 -0.00009 0.00178
Sn3 0.01769 -0.01986 -0.00613
Sn4 0.00082 0.00013 0.00131

Br5 moved by -0.01500 0.00002 0.00000
Br1 -0.00919 0.00189 -0.00178
Br2 -0.00095 0.00009 -0.00020
Br3 0.00179 0.00024 -0.00129
Br4 0.00094 -0.00040 0.00045
Br5 0.08057 -0.00124 -0.00942
Br6 0.00057 -0.00110 0.00365
Br7 0.00183 -0.00086 0.00131
Br8 -0.00141 0.00050 -0.00037
Br9 -0.00045 0.00040 0.00093
Br10 -0.00494 0.00224 0.00016
Br11 -0.00121 0.00018 0.00065
Br12 -0.00401 0.00189 0.00016
Br13 -0.00050 0.00055 -0.00014
Br14 0.00141 -0.00087 -0.00075
Br15 0.00115 -0.00001 0.00034
Br16 0.00197 -0.00325 0.00000
Br17 0.00075 -0.00012 0.00042
Br18 0.00055 -0.00094 -0.00202
Br19 -0.00187 0.00071 -0.00100
Br20 -0.00067 0.00007 0.00081
Br21 -0.00504 -0.00040 0.00266
Br22 -0.00150 0.00129 -0.00020
Br23 -0.00170 -0.00042 0.00086
Br24 -0.00023 0.00045 0.00002
Br25 0.00151 -0.00001 -0.00121
Br26 0.00089 -0.00035 0.00010
Br27 0.00151 0.00033 -0.00035
Br28 0.00137 -0.00058 -0.00011
Br29 0.00122 -0.00025 0.00112
Br30 -0.00171 0.00077 -0.00105
Br31 0.00036 -0.00010 -0.00050
Br32 -0.00089 0.00026 0.00078
Br33 -0.00084 -0.00055 0.00060
Br34 -0.00166 0.00072 0.00025
Br35 -0.00068 -0.00028 -0.00033
Br36 0.00157 -0.00117 -0.00155
Br37 0.00069 -0.00028 0.00002
Br38 0.00290 -0.00192 -0.00008
Br39 0.00241 -0.00188 -0.00083
Br40 0.00105 -0.00086 0.00028
Br41 -0.00150 0.00017 -0.00082
Br42 -0.00042 -0.00021 0.00051
Br43 -0.00065 0.00222 0.00159
Br44 -0.00130 0.00056 -0.00044
Gd1 -0.04423 -0.01782 0.00372
Gd2 -0.00049 -0.00157 0.00080
Gd3 0.00018 -0.00089 -0.00002
Gd4 -0.00090 0.00062 -0.00157
Ho1 0.00072 -0.00042 0.00144
Ho2 0.00035 -0.00107 0.00139
Ho3 -0.00108 0.00020 -0.00056
Ho4 0.00036 0.00033 0.00174
Sc1 0.00011 0.00034 -0.00165
Sc2 -0.00171 -0.00147 -0.00140
Sc3 0.00087 0.00002 0.00215
Sc4 -0.00026 0.00242 -0.00117
Sn1 0.00056 -0.00042 -0.00169
Sn2 -0.00013 0.00009 0.00068
Sn3 -0.01778 0.01956 0.00241
Sn4 -0.00028 0.00262 0.00053

Br5 moved by -0.00190 0.01488 0.00000
Br1 -0.00284 -0.00173 -0.00025
Br2 -0.00069 0.00102 0.00009
Br3 0.00189 -0.00031 -0.00201
Br4 0.00085 -0.00090 0.00045
Br5 0.01157 -0.05562 -0.00356
Br6 0.00394 -0.00003 -0.00614
Br7 0.00042 0.00068 -0.00197
Br8 -0.00133 0.00096 -0.00032
Br9 -0.00044 0.00004 0.00085
Br10 -0.00226 -0.00408 0.00088
Br11 -0.00156 -0.00120 0.00053
Br12 -0.00296 0.00393 0.00424
Br13 -0.00061 -0.00034 0.00007
Br14 0.00146 -0.00034 -0.00099
Br15 0.00117 -0.00009 0.00037
Br16 0.00541 0.00712 -0.00043
Br17 0.00114 0.00063 -0.00034
Br18 0.00294 0.00004 0.00397
Br19 -0.00195 0.00064 -0.00110
Br20 -0.00092 0.00033 0.00182
Br21 -0.00149 0.00440 -0.00407
Br22 -0.00099 0.00296 -0.00054
Br23 -0.00155 0.00076 0.00075
Br24 -0.00069 -0.00055 0.00006
Br25 0.00160 0.00045 -0.00077
Br26 0.00099 0.00010 0.00014
Br27 0.00178 0.00271 -0.00025
Br28 0.00148 0.00048 0.00059
Br29 0.00150 0.00060 0.00135
Br30 -0.00178 0.00030 -0.00104
Br31 0.00029 0.00012 -0.00028
Br32 -0.00019 0.00232 0.00051
Br33 -0.00058 0.00150 0.00112
Br34 -0.00132 0.00300 -0.00272
Br35 -0.00052 0.00077 -0.00072
Br36 0.00137 -0.00150 -0.00079
Br37 0.00070 -0.00014 0.00004
Br38 0.00207 0.00002 -0.00006
Br39 0.00046 0.00032 0.00541
Br40 0.00123 -0.00004 0.00005
Br41 -0.00138 0.00031 -0.00069
Br42 -0.00016 -0.00021 -0.00028
Br43 -0.00066 0.00925 0.00659
Br44 -0.00140 -0.00053 -0.00032
Gd1 0.00461 0.00770 0.00062
Gd2 0.00063 0.00396 0.00019
Gd3 -0.00036 -0.00407 0.00006
Gd4 -0.00132 -0.00189 -0.00183
Ho1 0.00068 0.00043 0.00191
Ho2 0.00040 -0.00171 0.00111
Ho3 -0.00268 -0.00521 0.00012
Ho4 0.00041 0.00079 0.00162
Sc1 -0.00024 -0.00055 -0.00423
Sc2 -0.00026 0.00257 -0.00153
Sc3 0.00085 -0.00078 0.00159
Sc4 -0.00042 0.00190 0.00157
Sn1 -0.00240 -0.00648 -0.00102
Sn2 -0.00098 -0.00067 0.00375
Sn3 -0.01452 0.02475 -0.00093
Sn4 -0.00040 0.00108 -0.00320

Br5 moved by 0.00190 -0.01488 0.00000
Br1 0.00001 0.00107 0.00085
Br2 -0.00135 -0.00087 -0.00034
Br3 0.00184 0.00059 -0.00103
Br4 0.00099 0.00003 0.00036
Br5 -0.01096 0.05809 0.00349
Br6 -0.00170 -0.00027 0.00558
Br7 0.00183 -0.00082 0.00345
Br8 -0.00152 0.00011 -0.00054
Br9 -0.00025 0.00059 0.00042
Br10 -0.00032 0.00487 0.00098
Br11 -0.00101 0.00098 0.00042
Br12 0.00035 -0.00199 -0.00284
Br13 -0.00070 0.00134 -0.00017
Br14 0.00136 -0.00134 -0.00081
Br15 0.00111 -0.00001 0.00025
Br16 -0.00288 -0.00890 0.00087
Br17 0.00051 -0.00099 0.00116
Br18 -0.00144 -0.00054 -0.00344
Br19 -0.00183 0.00071 -0.00102
Br20 -0.00024 -0.00028 -0.00048
Br21 -0.00066 -0.00285 0.00467
Br22 -0.00193 0.00018 -0.00022
Br23 -0.00192 -0.00155 0.00131
Br24 -0.00023 0.00148 0.00009
Br25 0.00144 -0.00037 -0.00183
Br26 0.00078 -0.00077 -0.00001
Br27 0.00121 -0.00159 -0.00037
Br28 0.00118 -0.00138 -0.00082
Br29 0.00108 -0.00153 0.00088
Br30 -0.00166 0.00117 -0.00115
Br31 0.00042 -0.00029 -0.00075
Br32 -0.00175 -0.00171 0.00108
Br33 -0.00130 -0.00189 -0.00011
Br34 -0.00241 -0.00236 0.00499
Br35 -0.00094 -0.00097 0.00013
Br36 0.00170 -0.00073 -0.00215
Br37 0.00069 -0.00029 -0.00004
Br38 -0.00066 -0.00206 0.00073
Br39 0.00227 -0.00197 -0.00523
Br40 0.00091 -0.00133 0.00058
Br41 -0.00161 0.00017 -0.00099
Br42 -0.00060 -0.00009 0.00091
Br43 -0.00073 -0.00833 -0.00585
Br44 -0.00130 0.00158 -0.00072
Gd1 -0.00417 -0.00627 -0.00266
Gd2 -0.00063 -0.00486 0.00089
Gd3 0.00089 0.00168 0.00031
Gd4 -0.00028 0.00292 -0.00169
Ho1 0.00062 -0.00101 0.00172
Ho2 0.00026 -0.00035 0.00216
Ho3 0.00212 0.00499 -0.00216
Ho4 0.00028 -0.00021 0.00216
Sc1 0.00095 0.00187 0.00130
Sc2 -0.00018 -0.00473 -0.00087
Sc3 0.00084 0.00058 0.00291
Sc4 0.00111 0.00020 -0.00453
Sn1 0.00310 0.00443 -0.00266
Sn2 0.00097 0.00068 -0.00134
Sn3 0.01540 -0.02646 -0.00299
Sn4 0.00096 0.00165 0.00513

Br5 moved by -0.00209 -0.00109 0.01481
Br1 -0.00017 -0.00119 0.00169
Br2 -0.00085 0.00031 -0.00015
Br3 0.00172 0.00009 -0.00079
Br4 0.00096 -0.00046 0.00059
Br5 0.02132 0.00191 -0.02972
Br6 -0.00366 -0.00383 0.00772
Br7 0.00198 -0.00353 0.00435
Br8 -0.00139 0.00055 -0.00028
Br9 -0.00068 0.00041 0.00155
Br10 -0.00243 0.00198 0.00138
Br11 -0.00142 0.00005 0.00058
Br12 -0.00264 0.00167 -0.00017
Br13 -0.00040 0.00066 -0.00007
Br14 0.00138 -0.00091 -0.00052
Br15 0.00116 -0.00006 0.00045
Br16 0.00142 -0.00175 -0.00011
Br17 0.00080 -0.00025 0.00014
Br18 0.00365 0.00239 0.00464
Br19 -0.00185 0.00065 -0.00085
Br20 -0.00077 0.00026 0.00145
Br21 -0.00049 -0.00017 0.00086
Br22 -0.00196 0.00093 -0.00038
Br23 -0.00172 -0.00038 0.00077
Br24 -0.00038 0.00015 0.00012
Br25 0.00150 0.00004 -0.00102
Br26 0.00092 -0.00031 0.00019
Br27 0.00152 0.00046 -0.00042
Br28 0.00137 -0.00047 -0.00031
Br29 0.00128 -0.00015 0.00105
Br30 -0.00170 0.00072 -0.00090
Br31 0.00025 -0.00005 -0.00023
Br32 -0.00095 0.00026 0.00060
Br33 -0.00104 0.00025 0.00058
Br34 -0.00176 0.00059 0.00013
Br35 -0.00066 -0.00036 -0.00028
Br36 0.00152 -0.00100 -0.00094
Br37 0.00072 -0.00025 0.00010
Br38 0.00147 -0.00117 0.00033
Br39 0.00001 0.00340 0.00361
Br40 0.00099 -0.00087 0.00026
Br41 -0.00146 0.00022 -0.00070
Br42 -0.00060 -0.00023 0.00096
Br43 -0.00056 0.00030 0.00016
Br44 -0.00139 0.00070 -0.00044
Gd1 -0.01296 -0.00543 0.00437
Gd2 0.00038 -0.00135 -0.00042
Gd3 0.00002 -0.00088 0.00021
Gd4 -0.00084 0.00040 -0.00169
Ho1 0.00091 -0.00036 0.00057
Ho2 0.00049 -0.00112 0.00068
Ho3 -0.00038 0.00003 -0.00050
Ho4 0.00053 0.00026 0.00095
Sc1 -0.00098 -0.00048 -0.00140
Sc2 -0.00069 -0.00087 -0.00262
Sc3 0.00089 -0.00010 0.00170
Sc4 -0.00017 0.00282 -0.00117
Sn1 0.00042 -0.00088 -0.00124
Sn2 0.00155 0.00103 0.00110
Sn3 -0.00472 0.00498 0.00264
Sn4 0.00054 0.00035 0.00085

Br5 moved by 0.00209 0.00109 -0.01481
Br1 -0.00271 0.00049 -0.00109
Br2 -0.00119 -0.00014 -0.00011
Br3 0.00201 0.00019 -0.00226
Br4 0.00088 -0.00043 0.00022
Br5 -0.01959 -0.00149 0.02903
Br6 0.00606 0.00371 -0.00854
Br7 0.00029 0.00328 -0.00280
Br8 -0.00146 0.00053 -0.00057
Br9 -0.00002 0.00022 -0.00026
Br10 -0.00013 -0.00126 0.00046
Br11 -0.00115 -0.00027 0.00037
Br12 0.00009 0.00025 0.00154
Br13 -0.00090 0.00034 -0.00003
Br14 0.00144 -0.00077 -0.00128
Br15 0.00111 -0.00004 0.00016
Br16 0.00099 -0.00023 0.00056
Br17 0.00085 -0.00011 0.00068
Br18 -0.00208 -0.00279 -0.00400
Br19 -0.00194 0.00069 -0.00126
Br20 -0.00040 -0.00020 -0.00009
Br21 -0.00162 0.00169 -0.00021
Br22 -0.00095 0.00223 -0.00038
Br23 -0.00175 -0.00040 0.00128
Br24 -0.00054 0.00076 0.00004
Br25 0.00153 0.00005 -0.00157
Br26 0.00085 -0.00035 -0.00005
Br27 0.00148 0.00068 -0.00020
Br28 0.00129 -0.00043 0.00009
Br29 0.00130 -0.00076 0.00118
Br30 -0.00175 0.00074 -0.00129
Br31 0.00046 -0.00012 -0.00080
Br32 -0.00099 0.00036 0.00100
Br33 -0.00082 -0.00063 0.00044
Br34 -0.00195 0.00007 0.00206
Br35 -0.00079 0.00016 -0.00031
Br36 0.00155 -0.00124 -0.00198
Br37 0.00067 -0.00018 -0.00010
Br38 -0.00004 -0.00085 0.00033
Br39 0.00273 -0.00515 -0.00346
Br40 0.00114 -0.00050 0.00037
Br41 -0.00152 0.00025 -0.00098
Br42 -0.00016 -0.00008 -0.00033
Br43 -0.00083 0.00078 0.00070
Br44 -0.00131 0.00034 -0.00060
Gd1 0.01328 0.00688 -0.00618
Gd2 -0.00038 0.00049 0.00150
Gd3 0.00051 -0.00154 0.00014
Gd4 -0.00076 0.00060 -0.00182
Ho1 0.00040 -0.00022 0.00305
Ho2 0.00017 -0.00094 0.00257
Ho3 -0.00022 -0.00028 -0.00151
Ho4 0.00016 0.00033 0.00281
Sc1 0.00167 0.00176 -0.00155
Sc2 0.00023 -0.00128 0.00017
Sc3 0.00080 -0.00010 0.00279
Sc4 0.00082 -0.00066 -0.00174
Sn1 0.00031 -0.00120 -0.00243
Sn2 -0.00159 -0.00104 0.00131
Sn3 0.00448 -0.00461 -0.00608
Sn4 -0.00001 0.00241 0.00101

Br6 moved by 0.01500 -0.00002 0.00000
Br1 -0.00144 -0.00079 0.00049
Br2 -0.00103 0.00009 -0.00013
Br3 0.00075 0.00039 0.00123
Br4 0.00096 -0.00031 0.00050
Br5 0.00146 0.00318 -0.00488
Br6 -0.05350 0.01142 0.00468
Br7 0.00103 0.00008 0.00057
Br8 -0.00144 0.00067 -0.00053
Br9 -0.00047 0.00033 0.00087
Br10 0.00278 -0.00811 0.00466
Br11 0.00208 -0.00079 -0.00035
Br12 -0.00109 0.00117 0.00089
Br13 -0.00068 0.00043 -0.00005
Br14 0.00149 0.00002 -0.00173
Br15 0.00104 -0.00034 0.00031
Br16 0.00028 -0.00213 -0.00113
Br17 0.00050 -0.00044 0.00089
Br18 0.00064 -0.00030 0.00029
Br19 -0.00214 0.00043 -0.00132
Br20 -0.00049 -0.00001 0.00041
Br21 0.01102 0.00391 0.00229
Br22 0.00341 0.00482 -0.00021
Br23 -0.00173 -0.00040 0.00106
Br24 -0.00049 0.00046 0.00009
Br25 0.00159 0.00024 -0.00135
Br26 0.00091 -0.00021 -0.00002
Br27 0.00146 0.00071 -0.00026
Br28 0.00126 -0.00030 0.00006
Br29 0.00123 -0.00048 0.00104
Br30 -0.00178 0.00087 -0.00110
Br31 0.00041 -0.00008 -0.00066
Br32 -0.00110 0.00042 0.00109
Br33 -0.00101 0.00061 0.00058
Br34 -0.00184 0.00043 0.00107
Br35 -0.00074 -0.00002 -0.00033
Br36 0.00126 -0.00118 -0.00170
Br37 0.00070 -0.00010 -0.00004
Br38 0.00072 -0.00102 0.00030
Br39 0.00128 0.00297 0.00009
Br40 0.00109 -0.00063 0.00030
Br41 -0.00146 0.00034 -0.00086
Br42 -0.00036 -0.00013 0.00024
Br43 -0.00078 0.00081 0.00052
Br44 -0.00125 0.00053 -0.00033
Gd1 0.00992 -0.00078 0.01051
Gd2 0.00972 -0.01577 -0.00926
Gd3 0.00096 -0.00278 -0.00041
Gd4 -0.00080 0.00048 -0.00163
Ho1 0.00141 -0.00003 0.00097
Ho2 0.00026 -0.00083 0.00258
Ho3 -0.00034 -0.00036 -0.00111
Ho4 0.00029 0.00004 0.00200
Sc1 0.00047 0.00072 -0.00142
Sc2 0.00002 -0.00102 -0.00129
Sc3 0.00078 -0.00043 0.00241
Sc4 0.00037 0.00085 -0.00137
Sn1 0.00138 -0.00095 -0.00236
Sn2 0.00888 0.00385 -0.00598
Sn3 0.00128 -0.00086 -0.00154
Sn4 0.00089 0.00027 0.00033

Br6 moved by -0.01500 0.00002 0.00000
Br1 -0.00141 0.00010 0.00011
Br2 -0.00101 0.00007 -0.00013
Br3 0.00298 -0.00011 -0.00421
Br4 0.00088 -0.00058 0.00032
Br5 0.00038 -0.00264 0.00437
Br6 0.05519 -0.01191 -0.00535
Br7 0.00122 -0.00021 0.00085
Br8 -0.00141 0.00041 -0.00033
Br9 -0.00022 0.00030 0.00041
Br10 -0.00534 0.00871 -0.00275
Br11 -0.00467 0.00052 0.00122
Br12 -0.00144 0.00071 0.00045
Br13 -0.00063 0.00057 -0.00005
Br14 0.00133 -0.00169 -0.00008
Br15 0.00123 0.00024 0.00030
Br16 0.00214 0.00015 0.00155
Br17 0.00115 0.00007 -0.00007
Br18 0.00086 -0.00018 0.00023
Br19 -0.00165 0.00091 -0.00079
Br20 -0.00067 0.00007 0.00092
Br21 -0.01297 -0.00219 -0.00147
Br22 -0.00632 -0.00162 -0.00056
Br23 -0.00174 -0.00039 0.00100
Br24 -0.00043 0.00046 0.00006
Br25 0.00144 -0.00015 -0.00125
Br26 0.00086 -0.00045 0.00016
Br27 0.00153 0.00043 -0.00036
Br28 0.00140 -0.00059 -0.00028
Br29 0.00135 -0.00044 0.00119
Br30 -0.00167 0.00058 -0.00110
Br31 0.00030 -0.00010 -0.00037
Br32 -0.00084 0.00019 0.00051
Br33 -0.00086 -0.00098 0.00044
Br34 -0.00188 0.00022 0.00115
Br35 -0.00072 -0.00017 -0.00026
Br36 0.00182 -0.00106 -0.00123
Br37 0.00068 -0.00033 0.00004
Br38 0.00069 -0.00100 0.00036
Br39 0.00146 -0.00461 0.00019
Br40 0.00105 -0.00074 0.00032
Br41 -0.00152 0.00013 -0.00083
Br42 -0.00040 -0.00018 0.00037
Br43 -0.00061 0.00023 0.00031
Br44 -0.00146 0.00056 -0.00071
Gd1 -0.00959 0.00223 -0.01212
Gd2 -0.00983 0.01477 0.01025
Gd3 -0.00044 0.00034 0.00076
Gd4 -0.00080 0.00054 -0.00188
Ho1 -0.00010 -0.00054 0.00266
Ho2 0.00040 -0.00124 0.00069
Ho3 -0.00024 0.00012 -0.00091
Ho4 0.00040 0.00055 0.00177
Sc1 0.00023 0.00058 -0.00151
Sc2 -0.00046 -0.00113 -0.00116
Sc3 0.00091 0.00022 0.00209
Sc4 0.00030 0.00127 -0.00156
Sn1 -0.00064 -0.00114 -0.00133
Sn2 -0.00845 -0.00351 0.00802
Sn3 -0.00143 0.00115 -0.00200
Sn4 -0.00035 0.00247 0.00155

Br6 moved by -0.00190 0.01488 0.00000
Br1 -0.00125 -0.00095 0.00023
Br2 -0.00101 0.00011 -0.00012
Br3 0.00202 -0.00183 -0.00028
Br4 0.00085 -0.00079 0.00052
Br5 0.00179 0.00018 -0.00332
Br6 0.01911 -0.05870 -0.00971
Br7 0.00105 -0.00008 0.00058
Br8 -0.00146 0.00102 -0.00062
Br9 -0.00033 0.00019 0.00057
Br10 -0.01006 0.01010 -0.00631
Br11 -0.00367 -0.00485 0.00159
Br12 -0.00155 0.00061 0.00078
Br13 -0.00071 0.00017 -0.00005
Br14 0.00134 -0.00002 -0.00200
Br15 0.00104 -0.00045 0.00031
Br16 0.00200 0.00255 0.00655
Br17 0.00158 0.00012 0.00017
Br18 0.00072 -0.00061 0.00028
Br19 -0.00217 0.00030 -0.00143
Br20 -0.00050 -0.00002 0.00045
Br21 0.00035 0.00106 0.00262
Br22 0.00254 0.00807 -0.00110
Br23 -0.00172 -0.00005 0.00123
Br24 -0.00048 0.00040 0.00008
Br25 0.00157 0.00068 -0.00134
Br26 0.00097 0.00006 -0.00002
Br27 0.00164 0.00151 -0.00025
Br28 0.00148 0.00077 -0.00001
Br29 0.00149 -0.00037 0.00135
Br30 -0.00168 0.00035 -0.00075
Br31 0.00031 0.00005 -0.00037
Br32 -0.00084 0.00118 0.00117
Br33 -0.00086 0.00174 0.00062
Br34 -0.00184 0.00060 0.00083
Br35 -0.00067 0.00021 -0.00031
Br36 0.00240 -0.00029 0.00031
Br37 0.00077 0.00022 0.00008
Br38 0.00079 0.00010 0.00019
Br39 0.00292 0.00608 -0.00089
Br40 0.00112 -0.00040 0.00030
Br41 -0.00131 0.00066 -0.00070
Br42 -0.00050 -0.00009 0.00063
Br43 -0.00048 0.00106 -0.00003
Br44 -0.00291 0.00512 -0.00128
Gd1 -0.00286 0.01022 -0.00697
Gd2 -0.00782 0.02487 0.01664
Gd3 0.00076 -0.00553 -0.00009
Gd4 -0.00090 -0.00011 -0.00214
Ho1 0.00111 0.00094 0.00155
Ho2 0.00020 -0.00103 0.00303
Ho3 -0.00044 -0.00231 -0.00090
Ho4 0.00061 -0.00007 0.00034
Sc1 0.00034 0.00112 -0.00172
Sc2 -0.00024 -0.00049 -0.00086
Sc3 0.00074 -0.00127 0.00208
Sc4 0.00033 0.00075 -0.00131
Sn1 -0.00054 -0.00302 -0.00291
Sn2 -0.00383 0.00358 0.00122
Sn3 -0.00096 -0.00067 0.00081
Sn4 -0.00035 -0.00276 0.00066

Br6 moved by 0.00190 -0.01488 0.00000
Br1 -0.00160 0.00027 0.00036
Br2 -0.00104 0.00004 -0.00014
Br3 0.00170 0.00213 -0.00276
Br4 0.00099 -0.00009 0.00030
Br5 0.00003 0.00043 0.00277
Br6 -0.01770 0.06003 0.01009
Br7 0.00121 -0.00004 0.00083
Br8 -0.00139 0.00006 -0.00024
Br9 -0.00035 0.00045 0.00070
Br10 0.00772 -0.00958 0.00833
Br11 0.00111 0.00463 -0.00063
Br12 -0.00098 0.00127 0.00056
Br13 -0.00060 0.00084 -0.00006
Br14 0.00147 -0.00167 0.00021
Br15 0.00124 0.00035 0.00030
Br16 0.00041 -0.00446 -0.00596
Br17 0.00011 -0.00043 0.00065
Br18 0.00078 0.00013 0.00024
Br19 -0.00162 0.00104 -0.00068
Br20 -0.00065 0.00008 0.00088
Br21 -0.00248 0.00041 -0.00198
Br22 -0.00549 -0.00487 0.00031
Br23 -0.00175 -0.00074 0.00083
Br24 -0.00045 0.00053 0.00007
Br25 0.00146 -0.00059 -0.00126
Br26 0.00080 -0.00072 0.00015
Br27 0.00135 -0.00038 -0.00037
Br28 0.00118 -0.00166 -0.00021
Br29 0.00109 -0.00056 0.00088
Br30 -0.00177 0.00111 -0.00144
Br31 0.00040 -0.00023 -0.00067
Br32 -0.00110 -0.00057 0.00043
Br33 -0.00100 -0.00213 0.00040
Br34 -0.00188 0.00005 0.00139
Br35 -0.00079 -0.00040 -0.00028
Br36 0.00066 -0.00196 -0.00326
Br37 0.00062 -0.00066 -0.00008
Br38 0.00062 -0.00212 0.00047
Br39 -0.00026 -0.00791 0.00119
Br40 0.00102 -0.00097 0.00032
Br41 -0.00168 -0.00019 -0.00099
Br42 -0.00025 -0.00022 -0.00002
Br43 -0.00091 -0.00002 0.00088
Br44 0.00022 -0.00412 0.00025
Gd1 0.00318 -0.00872 0.00508
Gd2 0.00843 -0.02712 -0.01681
Gd3 -0.00024 0.00313 0.00044
Gd4 -0.00070 0.00113 -0.00137
Ho1 0.00019 -0.00152 0.00210
Ho2 0.00046 -0.00103 0.00023
Ho3 -0.00014 0.00208 -0.00113
Ho4 0.00008 0.00066 0.00346
Sc1 0.00035 0.00019 -0.00120
Sc2 -0.00021 -0.00166 -0.00158
Sc3 0.00095 0.00108 0.00243
Sc4 0.00034 0.00137 -0.00162
Sn1 0.00126 0.00097 -0.00079
Sn2 0.00386 -0.00354 0.00112
Sn3 0.00082 0.00091 -0.00438
Sn4 0.00090 0.00554 0.00122

Br6 moved by -0.00209 -0.00109 0.01481
Br1 -0.00157 -0.00236 0.00247
Br2 -0.00082 0.00047 0.00029
Br3 -0.00064 0.00010 0.01333
Br4 0.00115 0.00000 0.00092
Br5 -0.00320 -0.00657 0.00789
Br6 0.01223 -0.00642 -0.06772
Br7 0.00121 -0.00058 0.00121
Br8 -0.00142 0.00028 -0.00016
Br9 -0.00133 0.00059 0.00317
Br10 0.00239 -0.00586 -0.00065
Br11 -0.00104 0.00037 0.00104
Br12 0.00001 0.00285 0.00305
Br13 -0.00053 0.00039 0.00035
Br14 0.00134 -0.00165 -0.00028
Br15 0.00113 -0.00053 0.00077
Br16 0.00178 0.00617 0.00620
Br17 0.00128 -0.00005 -0.00151
Br18 0.00090 -0.00035 0.00102
Br19 -0.00192 0.00025 -0.00039
Br20 -0.00123 0.00026 0.00245
Br21 0.00109 0.00392 -0.00162
Br22 -0.00635 -0.00456 -0.00013
Br23 -0.00181 -0.00018 0.00111
Br24 -0.00045 0.00005 0.00046
Br25 0.00140 -0.00007 -0.00109
Br26 0.00095 -0.00055 0.00035
Br27 0.00152 0.00115 -0.00049
Br28 0.00148 -0.00043 -0.00113
Br29 0.00150 -0.00007 0.00154
Br30 -0.00165 0.00108 -0.00071
Br31 -0.00006 0.00007 0.00057
Br32 -0.00070 0.00062 -0.00034
Br33 -0.00091 -0.00076 0.00027
Br34 -0.00191 0.00021 0.00124
Br35 -0.00063 -0.00012 -0.00009
Br36 0.00195 -0.00041 -0.00056
Br37 0.00079 -0.00006 0.00020
Br38 0.00061 -0.00164 0.00015
Br39 0.00189 -0.00129 -0.00254
Br40 0.00107 -0.00066 0.00048
Br41 -0.00144 0.00041 -0.00068
Br42 -0.00088 -0.00003 0.00158
Br43 -0.00061 0.00014 -0.00082
Br44 -0.00274 0.00492 -0.00116
Gd1 0.00261 -0.00074 0.00858
Gd2 -0.00599 0.01065 0.01939
Gd3 -0.00094 0.00111 0.00217
Gd4 -0.00079 -0.00014 -0.00295
Ho1 0.00187 -0.00076 -0.00211
Ho2 0.00073 -0.00024 -0.00057
Ho3 -0.00054 -0.00001 0.00010
Ho4 0.00054 -0.00059 0.00013
Sc1 0.00080 -0.00001 -0.00461
Sc2 0.00052 -0.00070 -0.00455
Sc3 0.00097 -0.00001 0.00119
Sc4 0.00051 0.00164 -0.00264
Sn1 -0.00116 -0.00452 -0.00001
Sn2 -0.00234 0.00040 0.01293
Sn3 0.00025 0.00399 0.00011
Sn4 -0.00088 0.00083 0.00274

Br6 moved by 0.00209 0.00109 -0.01481
Br1 -0.00129 0.00163 -0.00183
Br2 -0.00122 -0.00030 -0.00054
Br3 0.00440 0.00015 -0.01698
Br4 0.00068 -0.00089 -0.00011
Br5 0.00489 0.00694 -0.00816
Br6 -0.01105 0.00675 0.06674
Br7 0.00105 0.00044 0.00021
Br8 -0.00144 0.00080 -0.00069
Br9 0.00064 0.00004 -0.00189
Br10 -0.00501 0.00663 0.00244
Br11 -0.00151 -0.00058 -0.00010
Br12 -0.00251 -0.00092 -0.00166
Br13 -0.00077 0.00062 -0.00045
Br14 0.00148 -0.00003 -0.00150
Br15 0.00115 0.00044 -0.00015
Br16 0.00064 -0.00795 -0.00560
Br17 0.00037 -0.00033 0.00232
Br18 0.00061 -0.00013 -0.00049
Br19 -0.00187 0.00109 -0.00173
Br20 0.00007 -0.00020 -0.00109
Br21 -0.00323 -0.00239 0.00217
Br22 0.00346 0.00773 -0.00064
Br23 -0.00166 -0.00061 0.00094
Br24 -0.00047 0.00086 -0.00031
Br25 0.00163 0.00016 -0.00150
Br26 0.00083 -0.00011 -0.00021
Br27 0.00148 -0.00002 -0.00013
Br28 0.00118 -0.00047 0.00090
Br29 0.00108 -0.00085 0.00069
Br30 -0.00180 0.00038 -0.00147
Br31 0.00076 -0.00024 -0.00159
Br32 -0.00124 0.00000 0.00193
Br33 -0.00096 0.00038 0.00074
Br34 -0.00181 0.00044 0.00097
Br35 -0.00083 -0.00007 -0.00051
Br36 0.00113 -0.00182 -0.00235
Br37 0.00060 -0.00037 -0.00020
Br38 0.00080 -0.00038 0.00051
Br39 0.00084 -0.00029 0.00279
Br40 0.00107 -0.00071 0.00015
Br41 -0.00154 0.00006 -0.00101
Br42 0.00012 -0.00028 -0.00095
Br43 -0.00078 0.00090 0.00164
Br44 0.00004 -0.00389 0.00011
Gd1 -0.00176 0.00203 -0.00942
Gd2 0.00623 -0.01224 -0.01859
Gd3 0.00146 -0.00351 -0.00181
Gd4 -0.00081 0.00115 -0.00057
Ho1 -0.00058 0.00019 0.00572
Ho2 -0.00008 -0.00183 0.00381
Ho3 -0.00005 -0.00022 -0.00211
Ho4 0.00015 0.00118 0.00362
Sc1 -0.00010 0.00130 0.00164
Sc2 -0.00097 -0.00145 0.00207
Sc3 0.00073 -0.00019 0.00329
Sc4 0.00016 0.00050 -0.00030
Sn1 0.00186 0.00243 -0.00364
Sn2 0.00271 -0.00017 -0.01068
Sn3 -0.00040 -0.00367 -0.00360
Sn4 0.00144 0.00192 -0.00086

Br7 moved by 0.01500 -0.00002 0.00000
Br1 0.00503 0.00189 -0.00438
Br2 -0.00098 0.00085 -0.00020
Br3 0.00181 0.00007 -0.00118
Br4 0.00095 -0.00074 0.00061
Br5 0.00020 -0.00053 0.00044
Br6 0.00103 -0.00023 -0.00023
Br7 -0.07578 0.00293 -0.02403
Br8 -0.00138 0.00068 -0.00038
Br9 -0.00133 0.00106 0.00337
Br10 -0.00161 -0.00001 0.00080
Br11 -0.00131 -0.00018 0.00051
Br12 -0.00129 0.00125 0.00030
Br13 0.00396 0.00350 0.00107
Br14 0.00142 -0.00076 -0.00069
Br15 0.00124 0.00007 0.00046
Br16 0.00121 -0.00089 0.00015
Br17 0.00083 -0.00012 0.00036
Br18 0.00018 0.00158 -0.00028
Br19 -0.00185 0.00074 -0.00094
Br20 -0.00069 0.00016 0.00094
Br21 -0.00102 0.00078 0.00030
Br22 -0.00149 0.00164 -0.00035
Br23 -0.00186 -0.00027 0.00093
Br24 0.01274 -0.00485 0.00691
Br25 0.00152 0.00008 -0.00116
Br26 0.00094 -0.00019 0.00012
Br27 0.00153 0.00086 -0.00027
Br28 0.00127 -0.00025 0.00013
Br29 0.00133 0.00006 0.00103
Br30 -0.00175 0.00045 -0.00104
Br31 0.00040 -0.00002 -0.00061
Br32 -0.00094 0.00049 0.00085
Br33 -0.00093 -0.00007 0.00054
Br34 -0.00134 -0.00211 -0.00061
Br35 -0.00011 -0.00074 -0.00017
Br36 0.00153 -0.00118 -0.00139
Br37 0.00078 -0.00026 0.00004
Br38 0.00040 0.00020 0.00182
Br39 0.00133 -0.00091 0.00056
Br40 0.00079 0.00250 -0.00017
Br41 -0.00139 0.00032 -0.00090
Br42 -0.00041 0.00063 -0.00185
Br43 -0.00072 0.00073 0.00060
Br44 -0.00137 0.00043 -0.00050
Gd1 0.00127 0.00045 0.00024
Gd2 0.00014 -0.00015 0.00025
Gd3 0.00021 -0.00148 -0.00003
Gd4 -0.00025 -0.00108 -0.00125
Ho1 0.00085 -0.00011 0.00075
Ho2 0.00028 -0.00142 0.00118
Ho3 0.00037 -0.00122 -0.00099
Ho4 -0.00023 0.00088 0.00248
Sc1 0.00065 -0.00125 -0.00107
Sc2 0.03362 0.01456 0.01110
Sc3 0.00068 -0.00026 0.00212
Sc4 0.01654 -0.01897 0.00763
Sn1 0.00037 -0.00149 -0.00166
Sn2 0.00002 0.00004 0.00108
Sn3 0.00229 0.00057 -0.00394
Sn4 0.00034 0.00131 0.00062

Br7 moved by -0.01500 0.00002 0.00000
Br1 -0.00782 -0.00249 0.00487
Br2 -0.00106 -0.00068 -0.00006
Br3 0.00191 0.00022 -0.00186
Br4 0.00089 -0.00015 0.00021
Br5 0.00163 0.00107 -0.00097
Br6 0.00122 -0.00004 -0.00035
Br7 0.07623 -0.00402 0.02445
Br8 -0.00147 0.00041 -0.00047
Br9 0.00062 -0.00044 -0.00210
Br10 -0.00100 0.00074 0.00106
Br11 -0.00126 -0.00004 0.00044
Br12 -0.00123 0.00065 0.00106
Br13 -0.00523 -0.00244 -0.00115
Br14 0.00140 -0.00091 -0.00110
Br15 0.00104 -0.00017 0.00016
Br16 0.00120 -0.00106 0.00030
Br17 0.00083 -0.00024 0.00047
Br18 0.00131 -0.00205 0.00080
Br19 -0.00194 0.00060 -0.00117
Br20 -0.00047 -0.00009 0.00041
Br21 -0.00105 0.00076 0.00032
Br22 -0.00143 0.00152 -0.00041
Br23 -0.00161 -0.00051 0.00113
Br24 -0.01345 0.00559 -0.00653
Br25 0.00151 0.00001 -0.00143
Br26 0.00083 -0.00046 0.00002
Br27 0.00146 0.00028 -0.00035
Br28 0.00139 -0.00064 -0.00035
Br29 0.00125 -0.00096 0.00119
Br30 -0.00169 0.00101 -0.00115
Br31 0.00031 -0.00015 -0.00042
Br32 -0.00100 0.00013 0.00075
Br33 -0.00094 -0.00031 0.00047
Br34 -0.00238 0.00277 0.00285
Br35 -0.00135 0.00061 -0.00044
Br36 0.00154 -0.00106 -0.00153
Br37 0.00061 -0.00017 -0.00004
Br38 0.00102 -0.00224 -0.00118
Br39 0.00140 -0.00073 -0.00026
Br40 0.00136 -0.00390 0.00080
Br41 -0.00159 0.00015 -0.00079
Br42 -0.00032 -0.00092 0.00241
Br43 -0.00067 0.00032 0.00024
Br44 -0.00133 0.00060 -0.00054
Gd1 -0.00098 0.00098 -0.00219
Gd2 -0.00014 -0.00071 0.00084
Gd3 0.00031 -0.00094 0.00038
Gd4 -0.00137 0.00207 -0.00227
Ho1 0.00045 -0.00047 0.00286
Ho2 0.00037 -0.00066 0.00208
Ho3 -0.00098 0.00098 -0.00105
Ho4 0.00091 -0.00028 0.00131
Sc1 0.00006 0.00250 -0.00186
Sc2 -0.03243 -0.01528 -0.01275
Sc3 0.00101 0.00006 0.00238
Sc4 -0.01599 0.02067 -0.01037
Sn1 0.00036 -0.00060 -0.00203
Sn2 -0.00004 -0.00005 0.00134
Sn3 -0.00244 -0.00025 0.00033
Sn4 0.00021 0.00144 0.00126

Br7 moved by -0.00190 0.01488 0.00000
Br1 0.00092 0.00023 -0.00364
Br2 -0.00034 0.00279 -0.00013
Br3 0.00173 -0.00004 -0.00102
Br4 0.00078 -0.00177 0.00045
Br5 0.00180 0.00125 -0.00363
Br6 0.00128 -0.00012 -0.00079
Br7 0.01333 -0.06602 0.01142
Br8 -0.00134 0.00123 -0.00050
Br9 -0.00046 0.00210 0.00853
Br10 -0.00156 -0.00004 0.00040
Br11 -0.00132 -0.00015 0.00045
Br12 -0.00099 0.00151 0.00014
Br13 0.00163 0.00574 0.00114
Br14 0.00143 -0.00053 -0.00069
Br15 0.00128 0.00036 0.00056
Br16 0.00145 -0.00004 0.00003
Br17 0.00088 0.00008 0.00047
Br18 0.00359 0.00560 0.00039
Br19 -0.00184 0.00115 -0.00069
Br20 -0.00100 0.00065 0.00178
Br21 -0.00094 0.00132 0.00008
Br22 -0.00139 0.00199 -0.00036
Br23 -0.00154 0.00042 0.00156
Br24 -0.00728 -0.00494 -0.00285
Br25 0.00158 0.00024 -0.00164
Br26 0.00085 0.00048 -0.00013
Br27 0.00134 0.00150 0.00002
Br28 0.00132 -0.00035 0.00024
Br29 0.00175 0.00209 0.00108
Br30 -0.00196 -0.00033 -0.00110
Br31 0.00071 0.00018 -0.00146
Br32 -0.00086 0.00074 0.00104
Br33 -0.00086 -0.00013 0.00049
Br34 -0.00518 0.00575 0.00808
Br35 -0.00202 0.00801 -0.00210
Br36 0.00155 -0.00155 -0.00213
Br37 0.00057 -0.00012 -0.00028
Br38 0.00077 -0.00148 0.00156
Br39 0.00131 -0.00108 -0.00006
Br40 0.00344 0.00564 0.00041
Br41 -0.00142 0.00033 -0.00118
Br42 0.00158 0.00079 -0.00744
Br43 -0.00062 -0.00020 0.00094
Br44 -0.00139 0.00011 -0.00057
Gd1 -0.00035 -0.00108 0.00141
Gd2 0.00014 0.00040 0.00111
Gd3 0.00020 -0.00197 0.00003
Gd4 -0.00263 -0.00621 -0.00196
Ho1 0.00215 0.00038 -0.00156
Ho2 0.00040 -0.00295 0.00074
Ho3 -0.00159 -0.00111 -0.00385
Ho4 -0.00064 0.00247 0.00505
Sc1 -0.00135 -0.00555 -0.00166
Sc2 0.00124 0.00897 -0.00144
Sc3 0.00055 -0.00102 0.00351
Sc4 -0.01077 0.03120 -0.00945
Sn1 -0.00012 -0.00338 -0.00200
Sn2 -0.00019 -0.00051 0.00135
Sn3 0.00015 0.00511 -0.00097
Sn4 0.00028 0.00189 0.00079

Br7 moved by 0.00190 -0.01488 0.00000
Br1 -0.00381 -0.00098 0.00427
Br2 -0.00170 -0.00264 -0.00012
Br3 0.00200 0.00032 -0.00203
Br4 0.00106 0.00089 0.00036
Br5 0.00002 -0.00066 0.00303
Br6 0.00097 -0.00015 0.00021
Br7 -0.01274 0.06852 -0.01113
Br8 -0.00151 -0.00016 -0.00035
Br9 -0.00022 -0.00148 -0.00723
Br10 -0.00105 0.00077 0.00148
Br11 -0.00125 -0.00008 0.00051
Br12 -0.00152 0.00038 0.00121
Br13 -0.00299 -0.00472 -0.00123
Br14 0.00138 -0.00115 -0.00110
Br15 0.00099 -0.00047 0.00005
Br16 0.00096 -0.00193 0.00042
Br17 0.00078 -0.00045 0.00035
Br18 -0.00200 -0.00595 0.00014
Br19 -0.00195 0.00019 -0.00143
Br20 -0.00016 -0.00059 -0.00043
Br21 -0.00113 0.00021 0.00054
Br22 -0.00153 0.00117 -0.00040
Br23 -0.00193 -0.00121 0.00048
Br24 0.00638 0.00594 0.00301
Br25 0.00145 -0.00015 -0.00095
Br26 0.00093 -0.00115 0.00027
Br27 0.00166 -0.00037 -0.00065
Br28 0.00134 -0.00054 -0.00047
Br29 0.00083 -0.00302 0.00114
Br30 -0.00148 0.00180 -0.00108
Br31 0.00000 -0.00036 0.00045
Br32 -0.00108 -0.00012 0.00056
Br33 -0.00100 -0.00024 0.00053
Br34 0.00156 -0.00522 -0.00600
Br35 0.00059 -0.00833 0.00153
Br36 0.00152 -0.00068 -0.00079
Br37 0.00082 -0.00030 0.00028
Br38 0.00063 -0.00052 -0.00090
Br39 0.00142 -0.00055 0.00036
Br40 -0.00136 -0.00715 0.00021
Br41 -0.00156 0.00014 -0.00051
Br42 -0.00235 -0.00110 0.00813
Br43 -0.00078 0.00126 -0.00011
Br44 -0.00130 0.00094 -0.00047
Gd1 0.00064 0.00255 -0.00340
Gd2 -0.00014 -0.00126 -0.00003
Gd3 0.00032 -0.00044 0.00032
Gd4 0.00105 0.00727 -0.00154
Ho1 -0.00085 -0.00096 0.00520
Ho2 0.00025 0.00090 0.00251
Ho3 0.00102 0.00085 0.00186
Ho4 0.00133 -0.00190 -0.00130
Sc1 0.00203 0.00687 -0.00128
Sc2 -0.00126 -0.01093 -0.00083
Sc3 0.00114 0.00082 0.00097
Sc4 0.01259 -0.03173 0.00754
Sn1 0.00085 0.00132 -0.00168
Sn2 0.00018 0.00051 0.00107
Sn3 -0.00027 -0.00485 -0.00266
Sn4 0.00027 0.00085 0.00108

Br7 moved by -0.00209 -0.00109 0.01481
Br1 -0.00494 -0.00274 0.00192
Br2 -0.00115 -0.00026 -0.00026
Br3 0.00180 0.00012 -0.00084
Br4 0.00080 -0.00023 0.00053
Br5 0.00034 -0.00240 0.00310
Br6 0.00099 -0.00026 0.00021
Br7 -0.01248 0.01260 -0.03227
Br8 -0.00140 0.00042 -0.00032
Br9 0.00129 0.00359 0.00632
Br10 -0.00156 -0.00001 0.00158
Br11 -0.00133 -0.00015 0.00065
Br12 -0.00126 0.00063 0.00019
Br13 -0.00058 0.00103 0.00058
Br14 0.00141 -0.00082 -0.00056
Br15 0.00112 0.00018 0.00037
Br16 0.00119 -0.00131 0.00020
Br17 0.00081 -0.00020 0.00056
Br18 0.00019 -0.00072 -0.00027
Br19 -0.00180 0.00097 -0.00076
Br20 -0.00043 -0.00002 0.00027
Br21 -0.00109 0.00056 0.00064
Br22 -0.00154 0.00151 -0.00029
Br23 -0.00160 -0.00027 0.00045
Br24 0.00453 -0.00044 0.00035
Br25 0.00147 -0.00002 -0.00080
Br26 0.00090 -0.00047 0.00017
Br27 0.00151 0.00063 -0.00038
Br28 0.00129 -0.00030 0.00021
Br29 0.00118 -0.00079 0.00095
Br30 -0.00167 0.00086 -0.00081
Br31 0.00037 -0.00021 -0.00058
Br32 -0.00099 0.00039 0.00091
Br33 -0.00096 -0.00006 0.00064
Br34 -0.00321 0.00346 0.00124
Br35 -0.00052 -0.00203 0.00045
Br36 0.00148 -0.00099 -0.00053
Br37 0.00067 -0.00049 0.00017
Br38 0.00121 0.00055 0.00185
Br39 0.00145 -0.00091 0.00120
Br40 0.00048 -0.00157 -0.00022
Br41 -0.00159 -0.00012 -0.00048
Br42 -0.00116 -0.00369 0.00735
Br43 -0.00070 0.00109 0.00101
Br44 -0.00139 0.00054 -0.00036
Gd1 0.00066 0.00239 -0.00154
Gd2 -0.00001 -0.00032 -0.00079
Gd3 0.00021 -0.00122 -0.00040
Gd4 -0.00042 0.00165 -0.00078
Ho1 0.00134 -0.00085 0.00001
Ho2 0.00029 -0.00118 0.00145
Ho3 -0.00037 -0.00118 -0.00088
Ho4 0.00137 -0.00007 -0.00081
Sc1 0.00057 0.00119 -0.00044
Sc2 0.00616 0.00111 0.00711
Sc3 0.00102 0.00045 0.00165
Sc4 0.00547 -0.00973 0.00767
Sn1 0.00045 -0.00080 -0.00185
Sn2 0.00008 0.00017 0.00058
Sn3 -0.00019 -0.00046 -0.00534
Sn4 0.00028 0.00118 0.00001

Br7 moved by 0.00209 0.00109 -0.01481
Br1 0.00214 0.00207 -0.00130
Br2 -0.00089 0.00042 0.00001
Br3 0.00192 0.00016 -0.00222
Br4 0.00104 -0.00065 0.00027
Br5 0.00149 0.00306 -0.00375
Br6 0.00126 0.00000 -0.00079
Br7 0.01472 -0.01258 0.03402
Br8 -0.00145 0.00065 -0.00054
Br9 -0.00193 -0.00287 -0.00492
Br10 -0.00103 0.00077 0.00027
Br11 -0.00124 -0.00006 0.00030
Br12 -0.00126 0.00126 0.00118
Br13 -0.00076 -0.00006 -0.00067
Br14 0.00141 -0.00085 -0.00124
Br15 0.00115 -0.00028 0.00024
Br16 0.00122 -0.00064 0.00026
Br17 0.00085 -0.00017 0.00027
Br18 0.00131 0.00023 0.00081
Br19 -0.00199 0.00037 -0.00136
Br20 -0.00072 0.00008 0.00107
Br21 -0.00099 0.00098 -0.00002
Br22 -0.00138 0.00164 -0.00047
Br23 -0.00187 -0.00052 0.00162
Br24 -0.00546 0.00136 -0.00023
Br25 0.00156 0.00011 -0.00180
Br26 0.00087 -0.00020 -0.00003
Br27 0.00148 0.00050 -0.00024
Br28 0.00137 -0.00060 -0.00044
Br29 0.00140 -0.00013 0.00128
Br30 -0.00178 0.00061 -0.00138
Br31 0.00035 0.00004 -0.00046
Br32 -0.00095 0.00022 0.00068
Br33 -0.00091 -0.00032 0.00037
Br34 -0.00049 -0.00283 0.00099
Br35 -0.00094 0.00187 -0.00105
Br36 0.00159 -0.00125 -0.00241
Br37 0.00072 0.00006 -0.00017
Br38 0.00018 -0.00261 -0.00124
Br39 0.00127 -0.00071 -0.00096
Br40 0.00167 0.00022 0.00084
Br41 -0.00140 0.00059 -0.00121
Br42 0.00040 0.00326 -0.00656
Br43 -0.00070 -0.00007 -0.00020
Br44 -0.00131 0.00049 -0.00069
Gd1 -0.00037 -0.00098 -0.00046
Gd2 0.00001 -0.00056 0.00191
Gd3 0.00032 -0.00118 0.00076
Gd4 -0.00119 -0.00065 -0.00274
Ho1 -0.00004 0.00027 0.00364
Ho2 0.00036 -0.00088 0.00183
Ho3 -0.00021 0.00096 -0.00116
Ho4 -0.00068 0.00065 0.00459
Sc1 0.00013 0.00013 -0.00252
Sc2 -0.00670 -0.00328 -0.00979
Sc3 0.00067 -0.00065 0.00286
Sc4 -0.00475 0.01169 -0.01078
Sn1 0.00028 -0.00128 -0.00185
Sn2 -0.00010 -0.00018 0.00185
Sn3 0.00007 0.00074 0.00182
Sn4 0.00027 0.00159 0.00189

Br8 moved by 0.01500 -0.00002 0.00000
Br1 -0.00143 -0.00033 0.00046
Br2 -0.00103 -0.00012 0.00000
Br3 0.00183 0.00029 -0.00186
Br4 0.00089 0.00012 0.00031
Br5 0.00089 0.00037 -0.00023
Br6 0.00111 -0.00018 -0.00028
Br7 0.00117 0.00003 0.00075
Br8 -0.08505 0.00154 -0.02429
Br9 -0.00040 0.00038 0.00080
Br10 -0.00129 0.00039 0.00094
Br11 -0.00129 -0.00004 0.00044
Br12 -0.00129 0.00097 0.00091
Br13 -0.00057 0.00060 0.00006
Br14 0.00830 0.00040 -0.00449
Br15 0.00706 0.00247 0.00090
Br16 0.00117 -0.00104 0.00025
Br17 0.00071 -0.00024 0.00037
Br18 0.00079 -0.00019 0.00034
Br19 -0.00235 0.00198 -0.00149
Br20 -0.00138 0.00041 0.00248
Br21 -0.00114 0.00072 0.00028
Br22 -0.00211 0.00087 0.00032
Br23 -0.00172 -0.00042 0.00104
Br24 -0.00042 0.00054 0.00011
Br25 0.00340 -0.00372 -0.00406
Br26 0.01024 -0.00347 0.00422
Br27 0.00148 0.00052 -0.00029
Br28 0.00127 -0.00041 -0.00005
Br29 0.00126 -0.00069 0.00117
Br30 -0.00168 0.00105 -0.00117
Br31 0.00005 0.00063 -0.00240
Br32 -0.00107 0.00028 0.00093
Br33 -0.00093 0.00181 0.00317
Br34 -0.00184 0.00036 0.00124
Br35 -0.00063 -0.00016 -0.00023
Br36 0.00147 -0.00096 -0.00152
Br37 0.00132 -0.00151 0.00023
Br38 0.00071 -0.00096 0.00035
Br39 0.00138 -0.00066 0.00024
Br40 0.00116 -0.00057 0.00024
Br41 -0.00199 0.00359 -0.00131
Br42 -0.00034 -0.00011 0.00025
Br43 -0.00079 0.00069 0.00063
Br44 -0.00133 0.00062 -0.00052
Gd1 0.00010 0.00072 -0.00117
Gd2 -0.00002 -0.00069 0.00073
Gd3 0.00303 -0.00121 -0.00074
Gd4 -0.00136 0.00094 -0.00114
Ho1 0.00093 -0.00175 0.00209
Ho2 0.03892 0.01816 0.01582
Ho3 -0.00022 -0.00013 -0.00124
Ho4 0.00113 -0.00085 0.00254
Sc1 0.00052 0.00073 -0.00225
Sc2 -0.00028 -0.00131 -0.00153
Sc3 0.01937 -0.02092 0.01067
Sc4 0.00017 0.00095 -0.00161
Sn1 0.00049 -0.00088 -0.00195
Sn2 0.00076 0.00016 0.00162
Sn3 -0.00008 -0.00007 -0.00194
Sn4 0.00095 0.00030 0.00087

Br8 moved by -0.01500 0.00002 0.00000
Br1 -0.00143 -0.00037 0.00015
Br2 -0.00102 0.00028 -0.00026
Br3 0.00189 -0.00002 -0.00118
Br4 0.00094 -0.00101 0.00050
Br5 0.00093 0.00019 -0.00031
Br6 0.00114 -0.00010 -0.00029
Br7 0.00108 -0.00016 0.00067
Br8 0.08419 0.00052 0.02443
Br9 -0.00028 0.00025 0.00047
Br10 -0.00131 0.00035 0.00092
Br11 -0.00129 -0.00018 0.00052
Br12 -0.00124 0.00093 0.00045
Br13 -0.00073 0.00040 -0.00016
Br14 -0.00551 -0.00214 0.00283
Br15 -0.00481 -0.00264 -0.00031
Br16 0.00124 -0.00092 0.00020
Br17 0.00095 -0.00012 0.00045
Br18 0.00072 -0.00029 0.00018
Br19 -0.00144 -0.00064 -0.00062
Br20 0.00023 -0.00034 -0.00113
Br21 -0.00094 0.00082 0.00034
Br22 -0.00081 0.00231 -0.00110
Br23 -0.00175 -0.00037 0.00102
Br24 -0.00050 0.00037 0.00005
Br25 -0.00036 0.00384 0.00147
Br26 -0.00854 0.00293 -0.00423
Br27 0.00152 0.00062 -0.00033
Br28 0.00139 -0.00048 -0.00017
Br29 0.00132 -0.00023 0.00106
Br30 -0.00177 0.00040 -0.00101
Br31 0.00064 -0.00083 0.00144
Br32 -0.00087 0.00034 0.00067
Br33 -0.00097 -0.00218 -0.00215
Br34 -0.00187 0.00029 0.00098
Br35 -0.00082 -0.00004 -0.00036
Br36 0.00161 -0.00128 -0.00140
Br37 0.00006 0.00102 -0.00021
Br38 0.00070 -0.00107 0.00031
Br39 0.00135 -0.00098 0.00004
Br40 0.00097 -0.00080 0.00039
Br41 -0.00101 -0.00310 -0.00038
Br42 -0.00042 -0.00020 0.00037
Br43 -0.00061 0.00036 0.00020
Br44 -0.00137 0.00042 -0.00052
Gd1 0.00019 0.00072 -0.00080
Gd2 0.00003 -0.00017 0.00036
Gd3 -0.00253 -0.00122 0.00121
Gd4 -0.00023 0.00006 -0.00238
Ho1 0.00037 0.00121 0.00152
Ho2 -0.04011 -0.02180 -0.01346
Ho3 -0.00037 -0.00010 -0.00078
Ho4 -0.00043 0.00146 0.00124
Sc1 0.00019 0.00057 -0.00068
Sc2 -0.00017 -0.00083 -0.00092
Sc3 -0.01763 0.02130 -0.00641
Sc4 0.00050 0.00119 -0.00133
Sn1 0.00023 -0.00121 -0.00173
Sn2 -0.00078 -0.00016 0.00079
Sn3 -0.00005 0.00036 -0.00161
Sn4 -0.00039 0.00245 0.00102

Br8 moved by -0.00190 0.01488 0.00000
Br1 -0.00145 -0.00010 0.00045
Br2 -0.00126 -0.00115 -0.00007
Br3 0.00196 0.00097 -0.00226
Br4 0.00150 0.00221 0.00036
Br5 0.00095 0.00070 -0.00023
Br6 0.00126 0.00037 -0.00050
Br7 0.00126 0.00063 0.00066
Br8 0.01070 -0.07215 0.00781
Br9 -0.00075 0.00085 0.00163
Br10 -0.00126 0.00068 0.00099
Br11 -0.00112 0.00058 0.00039
Br12 -0.00133 0.00098 0.00107
Br13 -0.00048 0.00092 0.00016
Br14 0.00315 -0.00169 -0.00465
Br15 0.00322 0.00668 0.00168
Br16 0.00115 -0.00108 0.00021
Br17 0.00071 -0.00039 0.00001
Br18 0.00082 0.00024 0.00062
Br19 0.00021 0.00521 -0.00096
Br20 -0.00115 0.00130 0.00664
Br21 -0.00093 0.00085 -0.00033
Br22 -0.00054 0.00257 -0.00327
Br23 -0.00161 -0.00056 0.00037
Br24 -0.00044 0.00128 -0.00004
Br25 -0.00398 0.00441 0.00616
Br26 -0.00426 -0.00530 -0.00218
Br27 0.00145 0.00012 -0.00036
Br28 0.00151 -0.00088 0.00025
Br29 0.00103 -0.00155 0.00119
Br30 -0.00139 0.00311 -0.00113
Br31 0.00228 0.00127 -0.00944
Br32 -0.00101 -0.00008 0.00060
Br33 -0.00035 -0.00028 0.00259
Br34 -0.00181 0.00039 0.00081
Br35 -0.00087 0.00005 -0.00062
Br36 0.00168 -0.00036 -0.00044
Br37 -0.00033 0.00793 -0.00154
Br38 0.00079 -0.00087 0.00031
Br39 0.00141 -0.00048 0.00031
Br40 0.00119 -0.00051 -0.00005
Br41 0.00095 0.00784 -0.00058
Br42 -0.00003 0.00012 -0.00059
Br43 -0.00066 0.00049 0.00102
Br44 -0.00147 0.00132 -0.00034
Gd1 -0.00005 0.00021 -0.00094
Gd2 -0.00026 -0.00267 0.00039
Gd3 -0.00008 0.00450 0.00114
Gd4 -0.00174 0.00274 0.00155
Ho1 -0.00049 -0.00678 0.00171
Ho2 0.00744 0.01032 0.00333
Ho3 -0.00018 0.00035 -0.00099
Ho4 -0.00137 -0.00611 0.00178
Sc1 0.00174 0.00096 -0.00455
Sc2 -0.00020 -0.00280 -0.00200
Sc3 -0.01469 0.03383 -0.00652
Sc4 -0.00004 0.00000 -0.00024
Sn1 0.00055 -0.00026 -0.00133
Sn2 -0.00075 -0.00138 0.00265
Sn3 -0.00019 -0.00063 -0.00195
Sn4 -0.00037 0.00107 -0.00077

Br8 moved by 0.00190 -0.01488 0.00000
Br1 -0.00140 -0.00060 0.00015
Br2 -0.00079 0.00130 -0.00019
Br3 0.00176 -0.00068 -0.00078
Br4 0.00034 -0.00308 0.00046
Br5 0.00087 -0.00014 -0.00031
Br6 0.00099 -0.00063 -0.00008
Br7 0.00100 -0.00076 0.00076
Br8 -0.01166 0.07052 -0.00760
Br9 0.00006 -0.00021 -0.00036
Br10 -0.00135 0.00006 0.00087
Br11 -0.00146 -0.00079 0.00057
Br12 -0.00119 0.00092 0.00029
Br13 -0.00082 0.00009 -0.00026
Br14 -0.00027 0.00006 0.00283
Br15 -0.00086 -0.00683 -0.00110
Br16 0.00127 -0.00088 0.00023
Br17 0.00095 0.00004 0.00080
Br18 0.00068 -0.00071 -0.00010
Br19 -0.00406 -0.00396 -0.00116
Br20 -0.00002 -0.00124 -0.00530
Br21 -0.00115 0.00069 0.00095
Br22 -0.00238 0.00059 0.00254
Br23 -0.00186 -0.00023 0.00168
Br24 -0.00048 -0.00036 0.00019
Br25 0.00689 -0.00424 -0.00862
Br26 0.00601 0.00457 0.00231
Br27 0.00154 0.00102 -0.00026
Br28 0.00115 -0.00002 -0.00047
Br29 0.00154 0.00062 0.00103
Br30 -0.00206 -0.00164 -0.00106
Br31 -0.00155 -0.00145 0.00831
Br32 -0.00093 0.00069 0.00099
Br33 -0.00151 -0.00014 -0.00159
Br34 -0.00191 0.00026 0.00141
Br35 -0.00059 -0.00025 0.00002
Br36 0.00140 -0.00187 -0.00247
Br37 0.00170 -0.00823 0.00152
Br38 0.00062 -0.00116 0.00035
Br39 0.00131 -0.00116 -0.00003
Br40 0.00095 -0.00087 0.00067
Br41 -0.00387 -0.00718 -0.00110
Br42 -0.00072 -0.00043 0.00120
Br43 -0.00073 0.00055 -0.00019
Br44 -0.00123 -0.00028 -0.00070
Gd1 0.00034 0.00122 -0.00104
Gd2 0.00026 0.00180 0.00069
Gd3 0.00055 -0.00688 -0.00067
Gd4 0.00013 -0.00171 -0.00505
Ho1 0.00181 0.00619 0.00192
Ho2 -0.00725 -0.01251 -0.00026
Ho3 -0.00041 -0.00059 -0.00102
Ho4 0.00204 0.00665 0.00199
Sc1 -0.00103 0.00033 0.00160
Sc2 -0.00025 0.00064 -0.00045
Sc3 0.01502 -0.03141 0.01006
Sc4 0.00071 0.00214 -0.00268
Sn1 0.00018 -0.00182 -0.00235
Sn2 0.00073 0.00135 -0.00022
Sn3 0.00005 0.00092 -0.00160
Sn4 0.00091 0.00172 0.00264

Br8 moved by -0.00209 -0.00109 0.01481
Br1 -0.00145 -0.00035 0.00070
Br2 -0.00108 0.00036 0.00000
Br3 0.00191 0.00004 -0.00189
Br4 0.00080 -0.00071 0.00026
Br5 0.00086 0.00034 -0.00013
Br6 0.00102 -0.00037 -0.00003
Br7 0.00116 -0.00019 0.00082
Br8 -0.01380 0.01016 -0.03061
Br9 -0.00024 0.00029 0.00036
Br10 -0.00132 0.00033 0.00112
Br11 -0.00126 -0.00045 0.00042
Br12 -0.00130 0.00106 0.00141
Br13 -0.00064 0.00074 0.00004
Br14 -0.00347 -0.00317 0.00057
Br15 0.00137 0.00110 0.00108
Br16 0.00113 -0.00108 0.00038
Br17 0.00070 -0.00048 0.00103
Br18 0.00083 0.00007 0.00056
Br19 -0.00239 0.00034 -0.00154
Br20 0.00024 0.00189 0.00405
Br21 -0.00118 0.00063 0.00090
Br22 -0.00193 -0.00133 0.00295
Br23 -0.00184 -0.00050 0.00200
Br24 -0.00047 0.00031 0.00015
Br25 -0.00159 0.00535 -0.00125
Br26 0.00429 -0.00119 0.00056
Br27 0.00146 0.00067 -0.00011
Br28 0.00132 -0.00005 0.00022
Br29 0.00138 -0.00030 0.00140
Br30 -0.00183 0.00049 -0.00129
Br31 -0.00042 -0.00482 0.00818
Br32 -0.00094 0.00037 0.00151
Br33 0.00103 0.00345 0.00505
Br34 -0.00191 0.00035 0.00169
Br35 -0.00077 -0.00043 -0.00009
Br36 0.00156 -0.00121 -0.00203
Br37 0.00083 -0.00209 0.00070
Br38 0.00066 -0.00097 0.00049
Br39 0.00135 -0.00069 0.00044
Br40 0.00092 -0.00113 0.00074
Br41 -0.00208 -0.00060 -0.00152
Br42 -0.00036 -0.00029 0.00021
Br43 -0.00079 0.00070 0.00089
Br44 -0.00133 0.00075 -0.00057
Gd1 0.00013 0.00087 -0.00189
Gd2 0.00017 -0.00028 0.00072
Gd3 0.00210 -0.00250 -0.00657
Gd4 0.00038 0.00006 -0.00488
Ho1 0.00086 0.00005 0.00280
Ho2 0.00687 0.00153 0.00856
Ho3 -0.00032 -0.00020 -0.00226
Ho4 0.00074 0.00125 0.00291
Sc1 0.00095 -0.00003 -0.00325
Sc2 -0.00024 -0.00121 -0.00150
Sc3 0.00586 -0.00900 0.01162
Sc4 0.00058 0.00171 -0.00211
Sn1 0.00040 -0.00099 -0.00302
Sn2 0.00072 0.00153 0.00065
Sn3 -0.00005 0.00003 -0.00238
Sn4 0.00042 -0.00019 0.00078

Br8 moved by 0.00209 0.00109 -0.01481
Br1 -0.00140 -0.00035 -0.00008
Br2 -0.00096 -0.00020 -0.00025
Br3 0.00182 0.00025 -0.00117
Br4 0.00103 -0.00017 0.00055
Br5 0.00096 0.00022 -0.00041
Br6 0.00123 0.00009 -0.00054
Br7 0.00109 0.00006 0.00060
Br8 0.01082 -0.00935 0.02948
Br9 -0.00045 0.00035 0.00093
Br10 -0.00129 0.00041 0.00074
Br11 -0.00131 0.00022 0.00053
Br12 -0.00122 0.00084 -0.00004
Br13 -0.00066 0.00026 -0.00014
Br14 0.00620 0.00146 -0.00237
Br15 0.00095 -0.00116 -0.00047
Br16 0.00128 -0.00087 0.00007
Br17 0.00095 0.00011 -0.00020
Br18 0.00067 -0.00054 -0.00004
Br19 -0.00140 0.00102 -0.00058
Br20 -0.00143 -0.00188 -0.00276
Br21 -0.00091 0.00090 -0.00027
Br22 -0.00099 0.00439 -0.00360
Br23 -0.00163 -0.00029 0.00006
Br24 -0.00045 0.00060 0.00000
Br25 0.00458 -0.00519 -0.00137
Br26 -0.00251 0.00053 -0.00040
Br27 0.00154 0.00047 -0.00051
Br28 0.00134 -0.00083 -0.00044
Br29 0.00119 -0.00062 0.00083
Br30 -0.00162 0.00097 -0.00090
Br31 0.00113 0.00481 -0.00942
Br32 -0.00100 0.00025 0.00009
Br33 -0.00282 -0.00372 -0.00390
Br34 -0.00181 0.00030 0.00053
Br35 -0.00069 0.00023 -0.00050
Br36 0.00151 -0.00102 -0.00091
Br37 0.00057 0.00162 -0.00071
Br38 0.00075 -0.00105 0.00017
Br39 0.00138 -0.00094 -0.00016
Br40 0.00122 -0.00023 -0.00011
Br41 -0.00092 0.00105 -0.00017
Br42 -0.00040 -0.00002 0.00042
Br43 -0.00060 0.00034 -0.00005
Br44 -0.00137 0.00030 -0.00047
Gd1 0.00016 0.00057 -0.00009
Gd2 -0.00017 -0.00059 0.00038
Gd3 -0.00154 0.00007 0.00681
Gd4 -0.00199 0.00097 0.00136
Ho1 0.00044 -0.00065 0.00084
Ho2 -0.00607 -0.00355 -0.00508
Ho3 -0.00027 -0.00004 0.00023
Ho4 -0.00004 -0.00065 0.00087
Sc1 -0.00026 0.00132 0.00029
Sc2 -0.00020 -0.00094 -0.00097
Sc3 -0.00420 0.00892 -0.00693
Sc4 0.00009 0.00042 -0.00084
Sn1 0.00033 -0.00108 -0.00069
Sn2 -0.00072 -0.00151 0.00177
Sn3 -0.00009 0.00026 -0.00118
Sn4 0.00014 0.00291 0.00111

Br9 moved by 0.01500 -0.00002 0.00000
Br1 0.00026 0.00000 -0.00411
Br2 -0.00083 0.00051 0.00007
Br3 0.00362 0.00057 -0.00658
Br4 0.00796 0.00266 -0.00150
Br5 0.00101 0.00020 -0.00060
Br6 0.00100 -0.00014 -0.00131
Br7 0.00015 -0.00031 0.00219
Br8 -0.00149 0.00012 -0.00036
Br9 -0.03400 0.00385 0.04117
Br10 -0.00144 0.00036 -0.00011
Br11 -0.00119 -0.00020 0.00013
Br12 -0.00128 0.00134 0.00010
Br13 0.00885 0.00513 -0.00346
Br14 0.00126 -0.00106 -0.00139
Br15 0.00196 -0.00408 -0.00130
Br16 0.00126 -0.00068 -0.00001
Br17 0.00085 -0.00028 -0.00022
Br18 0.00060 0.00167 -0.00041
Br19 -0.00274 -0.00008 -0.00040
Br20 -0.00112 0.00085 0.00242
Br21 -0.00100 0.00093 -0.00061
Br22 -0.00142 0.00134 -0.00052
Br23 -0.00177 -0.00045 0.00092
Br24 0.00083 -0.00498 -0.00225
Br25 0.00150 0.00000 -0.00143
Br26 0.00087 -0.00068 0.00022
Br27 0.00150 0.00051 -0.00043
Br28 0.00138 -0.00048 -0.00052
Br29 0.00131 -0.00007 0.00117
Br30 -0.00165 0.00251 -0.00169
Br31 0.00003 0.00002 0.00032
Br32 -0.00092 0.00027 0.00040
Br33 -0.00093 -0.00026 0.00040
Br34 -0.00202 0.00011 0.00058
Br35 -0.00078 -0.00050 -0.00011
Br36 0.00153 -0.00077 -0.00200
Br37 0.00085 0.00014 0.00012
Br38 0.00072 -0.00126 0.00020
Br39 0.00141 -0.00065 -0.00078
Br40 0.00100 -0.00108 0.00042
Br41 -0.00145 0.00060 -0.00081
Br42 -0.00091 0.00081 0.00211
Br43 -0.00067 0.00042 -0.00021
Br44 -0.00128 0.00080 -0.00075
Gd1 0.00045 -0.00047 0.00132
Gd2 0.00030 -0.00166 0.00289
Gd3 0.00030 -0.00082 0.00100
Gd4 -0.00070 0.00058 -0.00240
Ho1 0.00510 -0.00272 -0.01105
Ho2 0.00178 0.00114 0.00093
Ho3 -0.00025 0.00027 -0.00020
Ho4 0.00043 -0.00243 0.00111
Sc1 0.00075 -0.00225 -0.00241
Sc2 0.00487 -0.00355 -0.01287
Sc3 0.00090 -0.00003 0.00170
Sc4 0.00214 0.00314 -0.00229
Sn1 0.00028 -0.00130 -0.00098
Sn2 0.00035 0.00057 0.00271
Sn3 0.00033 0.00070 -0.00033
Sn4 0.00018 0.00112 0.00181

Br9 moved by -0.01500 0.00002 0.00000
Br1 -0.00310 -0.00070 0.00472
Br2 -0.00122 -0.00035 -0.00033
Br3 0.00010 -0.00028 0.00354
Br4 -0.00617 -0.00364 0.00245
Br5 0.00081 0.00036 0.00006
Br6 0.00125 -0.00013 0.00073
Br7 0.00210 0.00019 -0.00075
Br8 -0.00137 0.00096 -0.00049
Br9 0.03321 -0.00321 -0.03982
Br10 -0.00116 0.00037 0.00197
Br11 -0.00139 -0.00002 0.00082
Br12 -0.00124 0.00055 0.00126
Br13 -0.01002 -0.00399 0.00319
Br14 0.00156 -0.00061 -0.00041
Br15 0.00031 0.00402 0.00194
Br16 0.00115 -0.00127 0.00046
Br17 0.00080 -0.00008 0.00104
Br18 0.00088 -0.00217 0.00097
Br19 -0.00105 0.00140 -0.00173
Br20 -0.00005 -0.00079 -0.00107
Br21 -0.00108 0.00061 0.00123
Br22 -0.00150 0.00182 -0.00024
Br23 -0.00170 -0.00033 0.00114
Br24 -0.00174 0.00583 0.00237
Br25 0.00153 0.00010 -0.00116
Br26 0.00090 0.00002 -0.00008
Br27 0.00149 0.00063 -0.00019
Br28 0.00128 -0.00041 0.00030
Br29 0.00127 -0.00085 0.00106
Br30 -0.00178 -0.00104 -0.00052
Br31 0.00068 -0.00020 -0.00135
Br32 -0.00102 0.00034 0.00120
Br33 -0.00093 -0.00012 0.00062
Br34 -0.00170 0.00054 0.00164
Br35 -0.00068 0.00030 -0.00048
Br36 0.00155 -0.00146 -0.00092
Br37 0.00053 -0.00058 -0.00012
Br38 0.00069 -0.00076 0.00046
Br39 0.00131 -0.00098 0.00106
Br40 0.00114 -0.00029 0.00020
Br41 -0.00154 -0.00013 -0.00088
Br42 0.00016 -0.00112 -0.00149
Br43 -0.00072 0.00062 0.00104
Br44 -0.00142 0.00024 -0.00029
Gd1 -0.00015 0.00190 -0.00330
Gd2 -0.00030 0.00079 -0.00179
Gd3 0.00022 -0.00159 -0.00064
Gd4 -0.00090 0.00043 -0.00111
Ho1 -0.00377 0.00219 0.01509
Ho2 -0.00113 -0.00319 0.00233
Ho3 -0.00033 -0.00051 -0.00182
Ho4 0.00024 0.00303 0.00266
Sc1 -0.00003 0.00352 -0.00053
Sc2 -0.00532 0.00135 0.00997
Sc3 0.00080 -0.00017 0.00280
Sc4 -0.00145 -0.00101 -0.00064
Sn1 0.00045 -0.00078 -0.00271
Sn2 -0.00036 -0.00058 -0.00029
Sn3 -0.00047 -0.00041 -0.00322
Sn4 0.00037 0.00164 0.00007

Br9 moved by -0.00190 0.01488 0.00000
Br1 -0.00215 -0.00031 0.00244
Br2 -0.00097 0.00027 -0.00025
Br3 0.00112 0.00012 0.00084
Br4 0.00023 -0.00127 -0.00057
Br5 0.00081 0.00001 -0.00017
Br6 0.00115 -0.00026 0.00011
Br7 0.00199 0.00185 0.00399
Br8 -0.00136 0.00113 -0.00041
Br9 0.00738 -0.01860 -0.01529
Br10 -0.00127 0.00022 0.00136
Br11 -0.00137 -0.00031 0.00060
Br12 -0.00112 0.00082 0.00045
Br13 -0.00086 -0.00052 -0.00125
Br14 0.00149 -0.00057 -0.00033
Br15 -0.00038 0.00312 0.00264
Br16 0.00126 -0.00101 0.00017
Br17 0.00083 -0.00010 0.00067
Br18 0.00161 0.00075 -0.00373
Br19 -0.00139 0.00189 0.00096
Br20 0.00049 0.00198 -0.00025
Br21 -0.00106 0.00070 0.00071
Br22 -0.00152 0.00176 -0.00024
Br23 -0.00171 -0.00019 0.00105
Br24 -0.00280 0.00507 0.00331
Br25 0.00153 0.00021 -0.00126
Br26 0.00095 0.00022 0.00002
Br27 0.00151 0.00080 -0.00023
Br28 0.00133 -0.00031 0.00012
Br29 0.00135 -0.00021 0.00099
Br30 -0.00122 0.00094 -0.00333
Br31 0.00051 0.00004 -0.00086
Br32 -0.00096 0.00046 0.00101
Br33 -0.00092 0.00001 0.00057
Br34 -0.00179 0.00064 0.00181
Br35 -0.00068 0.00054 -0.00038
Br36 0.00161 -0.00127 -0.00160
Br37 0.00069 0.00000 -0.00011
Br38 0.00065 -0.00083 0.00049
Br39 0.00134 -0.00091 0.00060
Br40 0.00117 -0.00006 0.00033
Br41 -0.00144 0.00041 -0.00092
Br42 0.00056 0.00194 -0.00037
Br43 -0.00069 0.00060 0.00072
Br44 -0.00131 0.00045 -0.00054
Gd1 0.00000 0.00180 -0.00142
Gd2 -0.00011 0.00057 -0.00010
Gd3 0.00016 -0.00175 -0.00035
Gd4 -0.00101 -0.00072 -0.00144
Ho1 -0.00110 0.00153 0.00696
Ho2 -0.00037 -0.00306 0.00127
Ho3 -0.00042 -0.00073 -0.00160
Ho4 -0.00012 0.00073 0.00288
Sc1 -0.00019 0.00113 -0.00048
Sc2 -0.00200 0.00201 0.00349
Sc3 0.00073 -0.00105 0.00254
Sc4 -0.00052 -0.00086 -0.00167
Sn1 0.00031 -0.00131 -0.00212
Sn2 -0.00008 0.00002 0.00034
Sn3 -0.00014 0.00028 -0.00277
Sn4 0.00025 0.00119 0.00060

Br9 moved by 0.00190 -0.01488 0.00000
Br1 -0.00071 -0.00039 -0.00182
Br2 -0.00107 -0.00011 0.00000
Br3 0.00261 0.00017 -0.00389
Br4 0.00163 0.00039 0.00139
Br5 0.00101 0.00056 -0.00038
Br6 0.00110 -0.00001 -0.00069
Br7 0.00025 -0.00198 -0.00261
Br8 -0.00150 -0.00005 -0.00044
Br9 -0.00810 0.01928 0.01667
Br10 -0.00133 0.00052 0.00050
Br11 -0.00120 0.00009 0.00035
Br12 -0.00140 0.00107 0.00091
Br13 -0.00048 0.00150 0.00116
Br14 0.00133 -0.00111 -0.00146
Br15 0.00260 -0.00315 -0.00197
Br16 0.00115 -0.00095 0.00028
Br17 0.00082 -0.00026 0.00016
Br18 -0.00010 -0.00122 0.00419
Br19 -0.00240 -0.00055 -0.00305
Br20 -0.00161 -0.00183 0.00158
Br21 -0.00102 0.00084 -0.00009
Br22 -0.00139 0.00140 -0.00052
Br23 -0.00176 -0.00060 0.00100
Br24 0.00197 -0.00426 -0.00325
Br25 0.00150 -0.00012 -0.00133
Br26 0.00082 -0.00088 0.00012
Br27 0.00148 0.00034 -0.00038
Br28 0.00133 -0.00058 -0.00034
Br29 0.00123 -0.00072 0.00123
Br30 -0.00223 0.00052 0.00117
Br31 0.00020 -0.00022 -0.00017
Br32 -0.00098 0.00016 0.00059
Br33 -0.00095 -0.00039 0.00044
Br34 -0.00193 0.00001 0.00041
Br35 -0.00078 -0.00074 -0.00022
Br36 0.00146 -0.00097 -0.00133
Br37 0.00069 -0.00043 0.00011
Br38 0.00076 -0.00119 0.00017
Br39 0.00138 -0.00072 -0.00032
Br40 0.00097 -0.00131 0.00030
Br41 -0.00155 0.00006 -0.00077
Br42 -0.00135 -0.00235 0.00099
Br43 -0.00070 0.00044 0.00011
Br44 -0.00139 0.00059 -0.00050
Gd1 0.00029 -0.00036 -0.00056
Gd2 0.00012 -0.00144 0.00120
Gd3 0.00036 -0.00066 0.00070
Gd4 -0.00059 0.00174 -0.00207
Ho1 0.00250 -0.00221 -0.00354
Ho2 0.00102 0.00100 0.00200
Ho3 -0.00017 0.00049 -0.00042
Ho4 0.00080 -0.00015 0.00089
Sc1 0.00089 0.00018 -0.00246
Sc2 0.00146 -0.00405 -0.00576
Sc3 0.00097 0.00084 0.00196
Sc4 0.00120 0.00298 -0.00127
Sn1 0.00042 -0.00076 -0.00157
Sn2 0.00007 -0.00002 0.00207
Sn3 0.00001 0.00001 -0.00077
Sn4 0.00030 0.00157 0.00128

Br9 moved by -0.00209 -0.00109 0.01481
Br1 -0.00425 -0.00136 0.01086
Br2 -0.00159 -0.00087 -0.00067
Br3 -0.00137 -0.00104 0.01093
Br4 -0.00411 -0.00584 0.00232
Br5 0.00062 0.00049 0.00065
Br6 0.00137 -0.00016 0.00240
Br7 0.00388 0.00795 0.00679
Br8 -0.00126 0.00157 -0.00063
Br9 0.04410 -0.00963 -0.10603
Br10 -0.00104 0.00032 0.00365
Br11 -0.00159 0.00014 0.00144
Br12 -0.00169 0.00012 0.00179
Br13 -0.00773 -0.00555 0.00218
Br14 0.00158 -0.00015 0.00032
Br15 -0.00022 0.00652 0.00119
Br16 0.00094 -0.00187 0.00099
Br17 0.00075 0.00014 0.00210
Br18 -0.00161 -0.00909 0.00776
Br19 0.00026 0.00688 0.00305
Br20 0.00120 -0.00072 -0.00402
Br21 -0.00116 0.00034 0.00281
Br22 -0.00161 0.00234 0.00013
Br23 -0.00161 -0.00023 0.00130
Br24 -0.00227 0.00809 0.00127
Br25 0.00156 0.00017 -0.00096
Br26 0.00083 0.00063 -0.00036
Br27 0.00147 0.00080 0.00001
Br28 0.00120 -0.00031 0.00102
Br29 0.00121 -0.00148 0.00090
Br30 -0.00336 -0.00630 0.00402
Br31 0.00121 -0.00035 -0.00270
Br32 -0.00110 0.00044 0.00189
Br33 -0.00094 0.00004 0.00080
Br34 -0.00177 0.00108 0.00245
Br35 -0.00074 0.00102 -0.00080
Br36 0.00129 -0.00192 -0.00026
Br37 0.00024 -0.00114 -0.00032
Br38 0.00062 -0.00021 0.00082
Br39 0.00122 -0.00127 0.00270
Br40 0.00128 0.00034 0.00000
Br41 -0.00161 -0.00077 -0.00096
Br42 0.00139 -0.00110 -0.00442
Br43 -0.00078 0.00086 0.00213
Br44 -0.00162 -0.00032 0.00022
Gd1 -0.00015 0.00353 -0.00735
Gd2 -0.00042 0.00261 -0.00580
Gd3 0.00020 -0.00238 -0.00197
Gd4 -0.00103 0.00035 -0.00005
Ho1 -0.01276 0.00488 0.03484
Ho2 -0.00145 -0.00738 0.00438
Ho3 -0.00036 -0.00134 -0.00315
Ho4 0.00160 0.00720 0.00487
Sc1 0.00173 0.00745 0.00220
Sc2 -0.00962 0.00291 0.02263
Sc3 0.00073 -0.00015 0.00371
Sc4 -0.00160 -0.00528 0.00188
Sn1 0.00072 -0.00042 -0.00414
Sn2 -0.00065 -0.00146 -0.00316
Sn3 -0.00072 -0.00117 -0.00625
Sn4 0.00063 0.00205 -0.00142

Br9 moved by 0.00209 0.00109 -0.01481
Br1 0.00144 0.00068 -0.01040
Br2 -0.00046 0.00102 0.00042
Br3 0.00506 0.00130 -0.01382
Br4 0.00586 0.00493 -0.00154
Br5 0.00120 0.00007 -0.00119
Br6 0.00088 -0.00011 -0.00297
Br7 -0.00170 -0.00822 -0.00549
Br8 -0.00159 -0.00049 -0.00023
Br9 -0.04474 0.01024 0.10709
Br10 -0.00157 0.00041 -0.00179
Br11 -0.00098 -0.00035 -0.00049
Br12 -0.00083 0.00178 -0.00041
Br13 0.00655 0.00660 -0.00223
Br14 0.00124 -0.00153 -0.00213
Br15 0.00248 -0.00658 -0.00062
Br16 0.00147 -0.00007 -0.00054
Br17 0.00091 -0.00050 -0.00127
Br18 0.00314 0.00880 -0.00743
Br19 -0.00401 -0.00547 -0.00511
Br20 -0.00237 0.00074 0.00537
Br21 -0.00091 0.00120 -0.00218
Br22 -0.00131 0.00082 -0.00089
Br23 -0.00186 -0.00055 0.00076
Br24 0.00137 -0.00724 -0.00108
Br25 0.00147 -0.00008 -0.00164
Br26 0.00094 -0.00129 0.00049
Br27 0.00152 0.00034 -0.00063
Br28 0.00146 -0.00058 -0.00124
Br29 0.00137 0.00055 0.00133
Br30 -0.00010 0.00765 -0.00611
Br31 -0.00050 0.00017 0.00167
Br32 -0.00084 0.00018 -0.00029
Br33 -0.00092 -0.00042 0.00021
Br34 -0.00195 -0.00043 -0.00022
Br35 -0.00071 -0.00121 0.00020
Br36 0.00178 -0.00033 -0.00269
Br37 0.00115 0.00071 0.00032
Br38 0.00079 -0.00182 -0.00015
Br39 0.00150 -0.00036 -0.00242
Br40 0.00085 -0.00171 0.00064
Br41 -0.00137 0.00124 -0.00073
Br42 -0.00214 0.00083 0.00505
Br43 -0.00061 0.00017 -0.00130
Br44 -0.00108 0.00134 -0.00126
Gd1 0.00045 -0.00213 0.00538
Gd2 0.00042 -0.00344 0.00689
Gd3 0.00033 -0.00003 0.00233
Gd4 -0.00057 0.00067 -0.00348
Ho1 0.01251 -0.00489 -0.02790
Ho2 0.00210 0.00531 -0.00106
Ho3 -0.00023 0.00111 0.00112
Ho4 -0.00090 -0.00663 -0.00103
Sc1 -0.00104 -0.00613 -0.00523
Sc2 0.01067 -0.00561 -0.02805
Sc3 0.00096 -0.00006 0.00080
Sc4 0.00228 0.00742 -0.00489
Sn1 0.00001 -0.00166 0.00044
Sn2 0.00062 0.00143 0.00557
Sn3 0.00060 0.00148 0.00271
Sn4 -0.00008 0.00071 0.00332

Br10 moved by 0.01500 -0.00002 0.00000
Br1 -0.00260 -0.00006 0.00292
Br2 -0.00101 0.00019 -0.00015
Br3 0.00184 -0.00037 -0.00127
Br4 0.00090 -0.00051 0.00042
Br5 0.00453 -0.00020 -0.00092
Br6 0.00517 -0.00852 0.00339
Br7 0.00082 -0.00036 0.00038
Br8 -0.00142 0.00058 -0.00044
Br9 -0.00049 0.00033 0.00089
Br10 -0.05491 0.01185 0.00536
Br11 -0.00089 0.00268 -0.00397
Br12 -0.00154 0.00089 0.00045
Br13 -0.00060 0.00067 0.00005
Br14 0.00143 -0.00074 -0.00093
Br15 0.00112 -0.00004 0.00032
Br16 0.00136 -0.00108 0.00043
Br17 0.00074 0.00010 0.00051
Br18 0.00071 -0.00007 0.00025
Br19 -0.00197 0.00081 -0.00120
Br20 -0.00057 0.00006 0.00063
Br21 -0.00109 0.00466 0.00023
Br22 -0.00144 0.00155 -0.00041
Br23 -0.00166 -0.00020 0.00099
Br24 -0.00058 0.00009 0.00010
Br25 0.00151 0.00004 -0.00129
Br26 0.00088 -0.00027 0.00004
Br27 0.00142 0.00139 -0.00024
Br28 0.00120 -0.00033 0.00017
Br29 0.00131 -0.00035 0.00110
Br30 -0.00183 0.00067 -0.00111
Br31 0.00041 -0.00008 -0.00065
Br32 -0.00105 0.00043 0.00095
Br33 -0.00097 -0.00007 0.00055
Br34 -0.00180 0.00117 0.00017
Br35 -0.00071 0.00005 -0.00043
Br36 0.00175 -0.00084 -0.00121
Br37 0.00068 -0.00020 0.00000
Br38 0.00535 0.00225 0.00055
Br39 0.01300 0.00215 0.00182
Br40 0.00107 -0.00057 0.00023
Br41 -0.00155 0.00022 -0.00090
Br42 -0.00029 -0.00018 0.00005
Br43 -0.00101 0.00024 0.00084
Br44 -0.00225 -0.00053 -0.00183
Gd1 0.00984 -0.01405 -0.01046
Gd2 0.00982 -0.00195 0.01175
Gd3 0.00022 -0.00142 0.00011
Gd4 -0.00089 0.00015 -0.00162
Ho1 0.00090 -0.00025 0.00174
Ho2 0.00036 -0.00123 0.00170
Ho3 0.00045 -0.00156 -0.00156
Ho4 0.00046 0.00036 0.00194
Sc1 0.00030 0.00039 -0.00136
Sc2 0.00069 -0.00080 -0.00226
Sc3 0.00086 -0.00013 0.00237
Sc4 0.00028 0.00133 -0.00047
Sn1 0.00099 -0.00214 -0.00246
Sn2 0.00139 -0.00095 0.00143
Sn3 0.00811 0.00328 -0.00819
Sn4 0.00128 0.00149 0.00049

Br10 moved by -0.01500 0.00002 0.00000
Br1 -0.00025 -0.00064 -0.00239
Br2 -0.00104 -0.00003 -0.00010
Br3 0.00188 0.00065 -0.00177
Br4 0.00094 -0.00037 0.00040
Br5 -0.00269 0.00082 0.00047
Br6 -0.00295 0.00839 -0.00402
Br7 0.00143 0.00024 0.00104
Br8 -0.00144 0.00049 -0.00042
Br9 -0.00021 0.00031 0.00039
Br10 0.05284 -0.01092 -0.00339
Br11 -0.00171 -0.00288 0.00490
Br12 -0.00098 0.00100 0.00091
Br13 -0.00071 0.00033 -0.00015
Br14 0.00139 -0.00094 -0.00086
Br15 0.00116 -0.00006 0.00029
Br16 0.00107 -0.00092 0.00002
Br17 0.00092 -0.00046 0.00031
Br18 0.00079 -0.00041 0.00027
Br19 -0.00182 0.00053 -0.00092
Br20 -0.00059 0.00000 0.00071
Br21 -0.00100 -0.00312 0.00039
Br22 -0.00147 0.00160 -0.00035
Br23 -0.00181 -0.00059 0.00107
Br24 -0.00034 0.00083 0.00006
Br25 0.00152 0.00005 -0.00131
Br26 0.00089 -0.00039 0.00010
Br27 0.00157 -0.00025 -0.00038
Br28 0.00146 -0.00056 -0.00039
Br29 0.00127 -0.00058 0.00112
Br30 -0.00162 0.00079 -0.00108
Br31 0.00030 -0.00009 -0.00038
Br32 -0.00090 0.00018 0.00065
Br33 -0.00089 -0.00031 0.00047
Br34 -0.00191 -0.00053 0.00206
Br35 -0.00075 -0.00025 -0.00017
Br36 0.00133 -0.00138 -0.00170
Br37 0.00071 -0.00023 0.00000
Br38 -0.00395 -0.00432 0.00011
Br39 -0.01040 -0.00396 -0.00174
Br40 0.00107 -0.00080 0.00040
Br41 -0.00143 0.00025 -0.00079
Br42 -0.00046 -0.00013 0.00057
Br43 -0.00038 0.00081 -0.00001
Br44 -0.00047 0.00160 0.00082
Gd1 -0.00943 0.01563 0.00859
Gd2 -0.00986 0.00107 -0.01104
Gd3 0.00030 -0.00098 0.00025
Gd4 -0.00071 0.00087 -0.00190
Ho1 0.00041 -0.00033 0.00188
Ho2 0.00030 -0.00083 0.00156
Ho3 -0.00104 0.00135 -0.00046
Ho4 0.00023 0.00022 0.00182
Sc1 0.00040 0.00091 -0.00158
Sc2 -0.00114 -0.00136 -0.00020
Sc3 0.00083 -0.00007 0.00213
Sc4 0.00039 0.00080 -0.00248
Sn1 -0.00025 0.00008 -0.00123
Sn2 -0.00139 0.00095 0.00098
Sn3 -0.00867 -0.00332 0.00501
Sn4 -0.00074 0.00128 0.00139

Br10 moved by -0.00190 0.01488 0.00000
Br1 -0.00118 -0.00215 0.00143
Br2 -0.00092 0.00053 0.00003
Br3 0.00201 -0.00053 -0.00153
Br4 0.00088 -0.00073 0.00041
Br5 -0.00148 -0.00437 0.00082
Br6 -0.00785 0.00982 -0.00764
Br7 0.00080 -0.00048 0.00028
Br8 -0.00141 0.00084 -0.00044
Br9 -0.00034 0.00016 0.00056
Br10 0.01718 -0.05832 -0.00854
Br11 -0.00049 -0.00032 -0.00248
Br12 -0.00048 0.00170 0.00248
Br13 -0.00074 0.00007 0.00005
Br14 0.00143 -0.00054 -0.00114
Br15 0.00114 -0.00011 0.00032
Br16 -0.00030 0.00361 -0.00062
Br17 0.00103 0.00035 -0.00004
Br18 0.00077 -0.00068 0.00072
Br19 -0.00197 0.00065 -0.00118
Br20 -0.00071 0.00011 0.00104
Br21 0.00068 0.00816 -0.00071
Br22 -0.00137 0.00270 -0.00057
Br23 -0.00168 0.00028 0.00096
Br24 -0.00062 -0.00002 0.00011
Br25 0.00153 0.00037 -0.00109
Br26 0.00096 -0.00004 0.00009
Br27 0.00158 0.00253 -0.00021
Br28 0.00146 0.00042 0.00025
Br29 0.00144 -0.00002 0.00130
Br30 -0.00174 0.00037 -0.00106
Br31 0.00031 0.00005 -0.00035
Br32 -0.00083 0.00151 0.00091
Br33 -0.00080 0.00076 0.00057
Br34 -0.00194 0.00107 -0.00013
Br35 -0.00065 0.00035 -0.00046
Br36 0.00127 -0.00150 -0.00140
Br37 0.00070 -0.00016 0.00001
Br38 0.00463 0.00532 -0.00008
Br39 0.00280 -0.00044 0.00234
Br40 0.00106 -0.00025 0.00014
Br41 -0.00129 0.00037 -0.00066
Br42 -0.00029 -0.00018 0.00004
Br43 0.00006 0.00076 0.00010
Br44 -0.00053 0.00377 0.00534
Gd1 -0.00804 0.02619 0.01566
Gd2 -0.00305 0.00907 -0.00552
Gd3 0.00010 -0.00339 0.00028
Gd4 -0.00096 -0.00082 -0.00197
Ho1 0.00064 0.00027 0.00213
Ho2 0.00032 -0.00141 0.00172
Ho3 0.00025 -0.00432 -0.00120
Ho4 0.00029 0.00066 0.00166
Sc1 0.00066 0.00041 -0.00310
Sc2 0.00029 0.00029 -0.00150
Sc3 0.00076 -0.00067 0.00188
Sc4 0.00022 0.00119 0.00003
Sn1 -0.00026 -0.00514 -0.00220
Sn2 -0.00094 -0.00073 0.00380
Sn3 -0.00377 0.00325 -0.00156
Sn4 -0.00061 -0.00063 -0.00007

Br10 moved by 0.00190 -0.01488 0.00000
Br1 -0.00167 0.00144 -0.00083
Br2 -0.00113 -0.00037 -0.00028
Br3 0.00172 0.00079 -0.00150
Br4 0.00096 -0.00015 0.00041
Br5 0.00328 0.00494 -0.00137
Br6 0.00984 -0.00987 0.00690
Br7 0.00146 0.00035 0.00114
Br8 -0.00145 0.00023 -0.00041
Br9 -0.00036 0.00047 0.00074
Br10 -0.01896 0.05748 0.00948
Br11 -0.00209 0.00005 0.00343
Br12 -0.00202 0.00020 -0.00110
Br13 -0.00057 0.00093 -0.00015
Br14 0.00139 -0.00114 -0.00066
Br15 0.00113 0.00001 0.00030
Br16 0.00270 -0.00553 0.00106
Br17 0.00062 -0.00071 0.00085
Br18 0.00073 0.00020 -0.00019
Br19 -0.00182 0.00068 -0.00093
Br20 -0.00045 -0.00005 0.00032
Br21 -0.00270 -0.00642 0.00132
Br22 -0.00155 0.00046 -0.00020
Br23 -0.00179 -0.00107 0.00110
Br24 -0.00031 0.00093 0.00005
Br25 0.00150 -0.00028 -0.00150
Br26 0.00081 -0.00062 0.00005
Br27 0.00141 -0.00138 -0.00041
Br28 0.00120 -0.00131 -0.00048
Br29 0.00114 -0.00090 0.00093
Br30 -0.00170 0.00109 -0.00112
Br31 0.00040 -0.00022 -0.00068
Br32 -0.00111 -0.00090 0.00068
Br33 -0.00107 -0.00113 0.00045
Br34 -0.00177 -0.00040 0.00235
Br35 -0.00081 -0.00055 -0.00014
Br36 0.00181 -0.00072 -0.00151
Br37 0.00069 -0.00027 -0.00001
Br38 -0.00320 -0.00739 0.00076
Br39 -0.00002 -0.00113 -0.00208
Br40 0.00107 -0.00112 0.00049
Br41 -0.00169 0.00011 -0.00103
Br42 -0.00047 -0.00012 0.00059
Br43 -0.00148 0.00024 0.00073
Br44 -0.00217 -0.00277 -0.00651
Gd1 0.00773 -0.02341 -0.01642
Gd2 0.00303 -0.01001 0.00653
Gd3 0.00042 0.00098 0.00009
Gd4 -0.00064 0.00183 -0.00155
Ho1 0.00067 -0.00085 0.00147
Ho2 0.00034 -0.00065 0.00154
Ho3 -0.00083 0.00408 -0.00081
Ho4 0.00041 -0.00009 0.00209
Sc1 0.00004 0.00088 0.00014
Sc2 -0.00074 -0.00243 -0.00097
Sc3 0.00093 0.00046 0.00262
Sc4 0.00046 0.00095 -0.00297
Sn1 0.00099 0.00304 -0.00148
Sn2 0.00093 0.00078 -0.00136
Sn3 0.00360 -0.00301 -0.00190
Sn4 0.00116 0.00336 0.00196

Br10 moved by -0.00209 -0.00109 0.01481
Br1 -0.00435 -0.00046 0.01564
Br2 -0.00089 0.00030 0.00011
Br3 0.00172 -0.00200 0.00076
Br4 0.00105 -0.00053 0.00089
Br5 0.00125 0.00074 0.00032
Br6 0.00483 -0.00644 -0.00180
Br7 0.00106 -0.00055 0.00139
Br8 -0.00142 0.00057 -0.00023
Br9 -0.00135 0.00062 0.00321
Br10 0.01021 -0.00577 -0.06496
Br11 -0.00509 -0.00671 0.00823
Br12 -0.00085 0.00157 0.00152
Br13 -0.00038 0.00105 0.00039
Br14 0.00134 -0.00096 -0.00071
Br15 0.00117 -0.00038 0.00071
Br16 -0.00015 0.00349 -0.00053
Br17 0.00091 -0.00059 -0.00088
Br18 0.00085 0.00015 0.00059
Br19 -0.00180 0.00019 -0.00049
Br20 -0.00106 0.00025 0.00195
Br21 -0.00057 0.00018 -0.00242
Br22 -0.00156 0.00090 -0.00053
Br23 -0.00186 -0.00050 0.00112
Br24 -0.00049 -0.00014 0.00050
Br25 0.00144 0.00024 -0.00106
Br26 0.00101 -0.00030 0.00031
Br27 0.00155 -0.00007 -0.00058
Br28 0.00162 -0.00012 -0.00129
Br29 0.00132 -0.00024 0.00125
Br30 -0.00156 0.00064 -0.00035
Br31 -0.00006 0.00007 0.00059
Br32 -0.00082 0.00034 -0.00019
Br33 -0.00094 0.00046 0.00036
Br34 -0.00187 -0.00045 0.00171
Br35 -0.00069 -0.00043 0.00000
Br36 0.00281 0.00091 0.00094
Br37 0.00084 0.00008 0.00033
Br38 -0.00410 -0.00706 0.00033
Br39 0.00363 0.00239 -0.00170
Br40 0.00105 -0.00094 0.00054
Br41 -0.00125 0.00060 -0.00044
Br42 -0.00107 -0.00004 0.00210
Br43 -0.00023 0.00073 -0.00143
Br44 -0.00078 0.00725 0.00512
Gd1 -0.00595 0.01189 0.01795
Gd2 0.00203 -0.00166 0.00903
Gd3 -0.00001 -0.00106 0.00117
Gd4 -0.00063 0.00059 -0.00276
Ho1 0.00129 0.00002 -0.00176
Ho2 0.00048 -0.00059 0.00028
Ho3 -0.00154 0.00202 0.00108
Ho4 0.00080 -0.00034 -0.00139
Sc1 0.00051 -0.00036 -0.00307
Sc2 0.00128 -0.00165 -0.00506
Sc3 0.00083 -0.00064 0.00099
Sc4 0.00078 0.00200 -0.00350
Sn1 -0.00078 -0.00149 0.00004
Sn2 0.00036 0.00394 0.00314
Sn3 -0.00267 0.00056 0.00983
Sn4 -0.00127 -0.00227 0.00269

Br10 moved by 0.00209 0.00109 -0.01481
Br1 0.00145 -0.00020 -0.01444
Br2 -0.00115 -0.00014 -0.00037
Br3 0.00201 0.00231 -0.00383
Br4 0.00079 -0.00035 -0.00008
Br5 0.00055 -0.00018 -0.00085
Br6 -0.00257 0.00614 0.00129
Br7 0.00118 0.00041 0.00003
Br8 -0.00144 0.00051 -0.00063
Br9 0.00066 0.00001 -0.00192
Br10 -0.01173 0.00591 0.06722
Br11 0.00264 0.00669 -0.00755
Br12 -0.00168 0.00032 -0.00018
Br13 -0.00093 -0.00004 -0.00049
Br14 0.00148 -0.00072 -0.00108
Br15 0.00111 0.00029 -0.00010
Br16 0.00255 -0.00543 0.00099
Br17 0.00075 0.00023 0.00171
Br18 0.00065 -0.00063 -0.00008
Br19 -0.00199 0.00116 -0.00163
Br20 -0.00010 -0.00019 -0.00062
Br21 -0.00152 0.00130 0.00307
Br22 -0.00136 0.00225 -0.00023
Br23 -0.00161 -0.00029 0.00094
Br24 -0.00043 0.00105 -0.00035
Br25 0.00159 -0.00015 -0.00153
Br26 0.00076 -0.00036 -0.00018
Br27 0.00144 0.00121 -0.00004
Br28 0.00104 -0.00078 0.00107
Br29 0.00126 -0.00068 0.00097
Br30 -0.00189 0.00082 -0.00184
Br31 0.00077 -0.00025 -0.00163
Br32 -0.00112 0.00027 0.00179
Br33 -0.00093 -0.00084 0.00066
Br34 -0.00185 0.00111 0.00049
Br35 -0.00077 0.00024 -0.00060
Br36 0.00024 -0.00319 -0.00390
Br37 0.00054 -0.00052 -0.00033
Br38 0.00548 0.00502 0.00034
Br39 -0.00084 -0.00402 0.00204
Br40 0.00109 -0.00043 0.00008
Br41 -0.00174 -0.00013 -0.00125
Br42 0.00032 -0.00027 -0.00150
Br43 -0.00115 0.00032 0.00227
Br44 -0.00193 -0.00637 -0.00631
Gd1 0.00600 -0.00974 -0.01961
Gd2 -0.00260 0.00094 -0.00907
Gd3 0.00053 -0.00135 -0.00083
Gd4 -0.00098 0.00043 -0.00073
Ho1 0.00001 -0.00060 0.00540
Ho2 0.00017 -0.00149 0.00298
Ho3 0.00096 -0.00227 -0.00310
Ho4 -0.00012 0.00094 0.00519
Sc1 0.00019 0.00165 0.00015
Sc2 -0.00170 -0.00050 0.00262
Sc3 0.00086 0.00044 0.00351
Sc4 -0.00011 0.00014 0.00059
Sn1 0.00150 -0.00057 -0.00372
Sn2 -0.00036 -0.00397 -0.00077
Sn3 0.00216 -0.00049 -0.01321
Sn4 0.00183 0.00503 -0.00085

Br11 moved by 0.01500 -0.00002 0.00000
Br1 -0.00134 -0.00044 0.00007
Br2 -0.00101 0.00014 -0.00014
Br3 0.01052 -0.00224 0.00096
Br4 0.00080 -0.00051 0.00051
Br5 0.00084 0.00000 -0.00044
Br6 0.00452 -0.00205 0.00033
Br7 0.00110 -0.00011 0.00066
Br8 -0.00143 0.00070 -0.00039
Br9 -0.00024 0.00024 0.00034
Br10 -0.00088 0.00124 -0.00285
Br11 -0.08081 0.00232 0.01079
Br12 -0.00130 0.00099 0.00076
Br13 -0.00067 0.00045 -0.00009
Br14 0.00122 -0.00120 -0.00021
Br15 0.00095 -0.00002 0.00035
Br16 0.00115 -0.00102 0.00014
Br17 0.00079 -0.00191 -0.00084
Br18 0.00073 -0.00028 0.00022
Br19 -0.00251 0.00147 -0.00178
Br20 -0.00053 0.00008 0.00046
Br21 -0.00206 0.00188 0.00134
Br22 -0.00354 0.00274 0.00004
Br23 -0.00173 -0.00034 0.00094
Br24 -0.00047 0.00042 0.00005
Br25 0.00147 0.00007 -0.00112
Br26 0.00085 -0.00014 0.00009
Br27 0.00141 0.00093 -0.00040
Br28 0.00125 -0.00040 -0.00008
Br29 0.00129 -0.00039 0.00108
Br30 -0.00185 0.00119 0.00048
Br31 0.00035 -0.00007 -0.00052
Br32 -0.00101 0.00043 0.00080
Br33 -0.00094 0.00004 0.00054
Br34 -0.00186 0.00035 0.00095
Br35 -0.00072 -0.00007 -0.00033
Br36 0.00419 -0.00206 -0.00083
Br37 0.00063 -0.00025 0.00005
Br38 0.00074 -0.00072 0.00015
Br39 0.00534 0.00060 -0.00241
Br40 0.00105 -0.00066 0.00026
Br41 -0.00146 0.00009 -0.00084
Br42 -0.00030 -0.00019 0.00015
Br43 -0.00063 0.00047 0.00041
Br44 -0.00211 0.00277 -0.00027
Gd1 0.00065 0.00180 -0.00120
Gd2 0.04365 0.01753 -0.00442
Gd3 0.00104 -0.00158 -0.00027
Gd4 -0.00083 0.00037 -0.00166
Ho1 0.00219 -0.00004 0.00200
Ho2 0.00086 -0.00226 0.00144
Ho3 -0.00022 -0.00043 -0.00082
Ho4 0.00065 0.00062 0.00195
Sc1 0.00034 0.00064 -0.00132
Sc2 -0.00031 -0.00093 -0.00085
Sc3 0.00094 -0.00020 0.00205
Sc4 0.00030 0.00112 -0.00121
Sn1 0.00092 -0.00228 -0.00142
Sn2 0.01782 -0.01975 -0.00323
Sn3 0.00010 0.00006 -0.00119
Sn4 0.00012 0.00076 0.00075

Br11 moved by -0.01500 0.00002 0.00000
Br1 -0.00151 -0.00025 0.00054
Br2 -0.00103 0.00002 -0.00012
Br3 -0.00684 0.00264 -0.00422
Br4 0.00104 -0.00037 0.00030
Br5 0.00099 0.00057 -0.00010
Br6 -0.00223 0.00189 -0.00081
Br7 0.00115 -0.00002 0.00076
Br8 -0.00143 0.00037 -0.00046
Br9 -0.00044 0.00039 0.00094
Br10 -0.00169 -0.00049 0.00471
Br11 0.08102 -0.00160 -0.01032
Br12 -0.00121 0.00090 0.00059
Br13 -0.00063 0.00056 -0.00001
Br14 0.00159 -0.00051 -0.00156
Br15 0.00132 -0.00007 0.00026
Br16 0.00126 -0.00092 0.00031
Br17 0.00086 0.00146 0.00160
Br18 0.00077 -0.00019 0.00030
Br19 -0.00127 -0.00014 -0.00031
Br20 -0.00063 -0.00002 0.00088
Br21 0.00000 -0.00037 -0.00079
Br22 0.00062 0.00044 -0.00080
Br23 -0.00174 -0.00045 0.00111
Br24 -0.00045 0.00049 0.00011
Br25 0.00156 0.00001 -0.00148
Br26 0.00091 -0.00053 0.00006
Br27 0.00158 0.00018 -0.00023
Br28 0.00141 -0.00051 -0.00014
Br29 0.00128 -0.00053 0.00114
Br30 -0.00157 0.00028 -0.00266
Br31 0.00036 -0.00011 -0.00051
Br32 -0.00093 0.00017 0.00080
Br33 -0.00092 -0.00045 0.00048
Br34 -0.00186 0.00029 0.00128
Br35 -0.00073 -0.00013 -0.00027
Br36 -0.00108 -0.00026 -0.00219
Br37 0.00076 -0.00019 -0.00005
Br38 0.00067 -0.00132 0.00051
Br39 -0.00263 -0.00234 0.00281
Br40 0.00109 -0.00071 0.00037
Br41 -0.00153 0.00037 -0.00085
Br42 -0.00045 -0.00012 0.00046
Br43 -0.00076 0.00056 0.00043
Br44 -0.00057 -0.00174 -0.00077
Gd1 -0.00038 -0.00039 -0.00078
Gd2 -0.04644 -0.01988 0.00596
Gd3 -0.00049 -0.00079 0.00061
Gd4 -0.00077 0.00065 -0.00185
Ho1 -0.00093 -0.00054 0.00165
Ho2 -0.00020 0.00020 0.00179
Ho3 -0.00036 0.00022 -0.00120
Ho4 0.00001 -0.00003 0.00187
Sc1 0.00036 0.00065 -0.00161
Sc2 -0.00014 -0.00122 -0.00161
Sc3 0.00076 0.00002 0.00245
Sc4 0.00037 0.00102 -0.00172
Sn1 -0.00019 0.00021 -0.00223
Sn2 -0.01787 0.02033 0.00584
Sn3 -0.00027 0.00022 -0.00241
Sn4 0.00042 0.00206 0.00113

Br11 moved by -0.00190 0.01488 0.00000
Br1 -0.00136 -0.00076 -0.00018
Br2 -0.00100 0.00015 -0.00008
Br3 0.00013 -0.00149 -0.00208
Br4 0.00095 -0.00107 0.00055
Br5 0.00063 -0.00081 -0.00021
Br6 0.00003 -0.00474 -0.00033
Br7 0.00106 -0.00010 0.00066
Br8 -0.00136 0.00121 -0.00071
Br9 -0.00045 0.00011 0.00090
Br10 0.00141 0.00044 -0.00493
Br11 0.01148 -0.05851 -0.00367
Br12 -0.00147 0.00063 0.00142
Br13 -0.00074 -0.00001 0.00000
Br14 0.00192 0.00172 -0.00423
Br15 0.00101 -0.00091 0.00027
Br16 0.00115 -0.00208 0.00045
Br17 0.00084 0.00876 0.00710
Br18 0.00067 -0.00070 0.00033
Br19 -0.00234 0.00124 -0.00349
Br20 -0.00041 -0.00005 0.00021
Br21 -0.00184 0.00181 0.00573
Br22 -0.00007 0.00277 -0.00083
Br23 -0.00162 0.00004 0.00156
Br24 -0.00045 0.00041 0.00012
Br25 0.00169 0.00109 -0.00154
Br26 0.00110 0.00039 -0.00018
Br27 0.00190 0.00230 0.00031
Br28 0.00213 0.00157 -0.00045
Br29 0.00139 -0.00043 0.00129
Br30 0.00009 0.00109 0.00223
Br31 0.00029 0.00012 -0.00028
Br32 -0.00082 0.00127 0.00150
Br33 -0.00070 0.00202 0.00060
Br34 -0.00181 0.00080 0.00096
Br35 -0.00066 0.00035 -0.00027
Br36 0.00003 0.00183 0.00174
Br37 0.00094 0.00070 0.00008
Br38 0.00116 0.00038 0.00020
Br39 0.00114 0.00276 -0.00417
Br40 0.00121 -0.00025 0.00044
Br41 -0.00120 0.00117 -0.00066
Br42 -0.00071 0.00009 0.00139
Br43 -0.00037 0.00135 -0.00035
Br44 0.00291 0.00890 -0.00121
Gd1 0.00075 0.00510 -0.00138
Gd2 0.00383 0.00639 0.00250
Gd3 -0.00212 -0.00638 0.00130
Gd4 -0.00081 -0.00023 -0.00247
Ho1 0.00050 0.00299 0.00128
Ho2 -0.00038 -0.00048 0.00435
Ho3 -0.00092 -0.00305 -0.00108
Ho4 -0.00025 -0.00107 -0.00070
Sc1 0.00048 0.00121 -0.00190
Sc2 -0.00017 -0.00036 -0.00111
Sc3 0.00045 -0.00213 0.00222
Sc4 0.00040 0.00051 -0.00189
Sn1 -0.00046 -0.00132 -0.00620
Sn2 -0.01570 0.02807 0.00220
Sn3 -0.00098 -0.00057 0.00080
Sn4 -0.00250 -0.00419 0.00187

Br11 moved by 0.00190 -0.01488 0.00000
Br1 -0.00149 0.00006 0.00079
Br2 -0.00104 0.00001 -0.00018
Br3 0.00358 0.00174 -0.00096
Br4 0.00089 0.00019 0.00027
Br5 0.00119 0.00137 -0.00033
Br6 0.00220 0.00441 -0.00025
Br7 0.00119 -0.00003 0.00076
Br8 -0.00150 -0.00014 -0.00015
Br9 -0.00025 0.00052 0.00039
Br10 -0.00401 0.00032 0.00676
Br11 -0.01284 0.05636 0.00410
Br12 -0.00106 0.00126 -0.00005
Br13 -0.00057 0.00100 -0.00010
Br14 0.00091 -0.00338 0.00239
Br15 0.00127 0.00080 0.00035
Br16 0.00126 0.00012 0.00000
Br17 0.00080 -0.00900 -0.00619
Br18 0.00083 0.00022 0.00020
Br19 -0.00144 0.00010 0.00132
Br20 -0.00075 0.00011 0.00113
Br21 -0.00025 -0.00025 -0.00501
Br22 -0.00285 0.00041 0.00006
Br23 -0.00185 -0.00082 0.00051
Br24 -0.00047 0.00051 0.00004
Br25 0.00134 -0.00100 -0.00107
Br26 0.00068 -0.00105 0.00032
Br27 0.00110 -0.00116 -0.00092
Br28 0.00053 -0.00246 0.00024
Br29 0.00119 -0.00049 0.00094
Br30 -0.00353 0.00039 -0.00443
Br31 0.00042 -0.00030 -0.00075
Br32 -0.00112 -0.00065 0.00010
Br33 -0.00117 -0.00239 0.00042
Br34 -0.00190 -0.00014 0.00126
Br35 -0.00080 -0.00054 -0.00033
Br36 0.00312 -0.00411 -0.00471
Br37 0.00045 -0.00112 -0.00008
Br38 0.00025 -0.00239 0.00046
Br39 0.00166 -0.00440 0.00446
Br40 0.00093 -0.00111 0.00019
Br41 -0.00179 -0.00069 -0.00103
Br42 -0.00004 -0.00039 -0.00076
Br43 -0.00103 -0.00030 0.00118
Br44 -0.00573 -0.00806 0.00019
Gd1 -0.00045 -0.00364 -0.00058
Gd2 -0.00396 -0.00726 -0.00134
Gd3 0.00262 0.00395 -0.00092
Gd4 -0.00079 0.00124 -0.00105
Ho1 0.00080 -0.00355 0.00229
Ho2 0.00102 -0.00155 -0.00106
Ho3 0.00033 0.00280 -0.00096
Ho4 0.00093 0.00163 0.00446
Sc1 0.00022 0.00010 -0.00105
Sc2 -0.00027 -0.00178 -0.00135
Sc3 0.00124 0.00192 0.00229
Sc4 0.00027 0.00161 -0.00105
Sn1 0.00118 -0.00074 0.00246
Sn2 0.01465 -0.02602 0.00063
Sn3 0.00083 0.00084 -0.00434
Sn4 0.00308 0.00692 0.00001

Br11 moved by -0.00209 -0.00109 0.01481
Br1 -0.00160 -0.00040 0.00102
Br2 -0.00099 0.00007 -0.00002
Br3 0.00362 -0.00084 -0.00014
Br4 0.00114 -0.00024 0.00042
Br5 0.00077 0.00043 -0.00017
Br6 -0.00009 0.00151 0.00017
Br7 0.00117 -0.00008 0.00089
Br8 -0.00147 0.00037 -0.00048
Br9 -0.00069 0.00042 0.00159
Br10 -0.00602 -0.00334 0.00906
Br11 0.02028 0.00136 -0.02808
Br12 -0.00129 0.00106 0.00119
Br13 -0.00061 0.00049 0.00012
Br14 0.00149 -0.00056 -0.00171
Br15 0.00122 -0.00036 0.00038
Br16 0.00116 -0.00080 0.00031
Br17 0.00097 -0.00043 0.00017
Br18 0.00077 -0.00024 0.00045
Br19 -0.00134 -0.00233 0.00223
Br20 -0.00078 0.00001 0.00131
Br21 -0.00235 0.00502 0.00381
Br22 -0.00068 0.00132 -0.00040
Br23 -0.00174 -0.00040 0.00126
Br24 -0.00043 0.00044 0.00021
Br25 0.00155 0.00006 -0.00154
Br26 0.00093 -0.00058 0.00010
Br27 0.00141 0.00101 -0.00023
Br28 0.00135 -0.00048 -0.00032
Br29 0.00131 -0.00049 0.00126
Br30 0.00044 0.00308 0.00274
Br31 0.00026 -0.00005 -0.00026
Br32 -0.00093 0.00029 0.00061
Br33 -0.00092 -0.00029 0.00042
Br34 -0.00188 0.00026 0.00149
Br35 -0.00071 -0.00010 -0.00019
Br36 0.00022 -0.00046 -0.00229
Br37 0.00082 0.00001 -0.00003
Br38 0.00024 -0.00163 0.00030
Br39 0.00184 -0.00171 0.00073
Br40 0.00111 -0.00066 0.00045
Br41 -0.00148 0.00047 -0.00089
Br42 -0.00057 0.00001 0.00105
Br43 -0.00071 0.00047 0.00016
Br44 -0.00110 -0.00018 -0.00092
Gd1 0.00054 -0.00018 -0.00199
Gd2 -0.01361 -0.00684 0.00602
Gd3 0.00015 -0.00104 0.00064
Gd4 -0.00074 0.00051 -0.00226
Ho1 0.00001 -0.00007 -0.00001
Ho2 -0.00008 0.00058 0.00172
Ho3 -0.00055 0.00017 -0.00094
Ho4 -0.00075 -0.00076 0.00184
Sc1 0.00053 0.00057 -0.00236
Sc2 0.00008 -0.00116 -0.00242
Sc3 0.00081 -0.00019 0.00233
Sc4 0.00050 0.00100 -0.00236
Sn1 0.00062 -0.00205 -0.00192
Sn2 -0.00486 0.00529 0.00586
Sn3 0.00140 0.00118 -0.00190
Sn4 0.00027 0.00148 0.00151

Br11 moved by 0.00209 0.00109 -0.01481
Br1 -0.00125 -0.00030 -0.00041
Br2 -0.00105 0.00009 -0.00024
Br3 0.00013 0.00114 -0.00290
Br4 0.00069 -0.00064 0.00040
Br5 0.00105 0.00013 -0.00038
Br6 0.00230 -0.00177 -0.00073
Br7 0.00108 -0.00005 0.00052
Br8 -0.00138 0.00071 -0.00037
Br9 0.00000 0.00021 -0.00031
Br10 0.00327 0.00393 -0.00696
Br11 -0.02276 -0.00144 0.02916
Br12 -0.00123 0.00083 0.00017
Br13 -0.00070 0.00051 -0.00022
Br14 0.00133 -0.00112 -0.00007
Br15 0.00106 0.00027 0.00023
Br16 0.00125 -0.00115 0.00014
Br17 0.00068 0.00002 0.00062
Br18 0.00073 -0.00023 0.00007
Br19 -0.00246 0.00379 -0.00447
Br20 -0.00037 0.00006 0.00002
Br21 0.00027 -0.00337 -0.00307
Br22 -0.00225 0.00183 -0.00035
Br23 -0.00173 -0.00039 0.00080
Br24 -0.00049 0.00048 -0.00006
Br25 0.00148 0.00003 -0.00105
Br26 0.00084 -0.00008 0.00005
Br27 0.00158 0.00013 -0.00039
Br28 0.00131 -0.00041 0.00009
Br29 0.00127 -0.00043 0.00096
Br30 -0.00395 -0.00170 -0.00504
Br31 0.00045 -0.00012 -0.00077
Br32 -0.00101 0.00033 0.00099
Br33 -0.00095 -0.00010 0.00060
Br34 -0.00183 0.00039 0.00072
Br35 -0.00074 -0.00010 -0.00041
Br36 0.00287 -0.00180 -0.00064
Br37 0.00057 -0.00045 0.00003
Br38 0.00116 -0.00040 0.00036
Br39 0.00092 0.00009 -0.00048
Br40 0.00103 -0.00071 0.00017
Br41 -0.00151 0.00000 -0.00080
Br42 -0.00018 -0.00032 -0.00044
Br43 -0.00068 0.00057 0.00067
Br44 -0.00160 0.00124 -0.00012
Gd1 -0.00026 0.00161 0.00003
Gd2 0.01356 0.00594 -0.00510
Gd3 0.00039 -0.00136 -0.00030
Gd4 -0.00086 0.00050 -0.00124
Ho1 0.00131 -0.00051 0.00365
Ho2 0.00075 -0.00268 0.00153
Ho3 -0.00003 -0.00040 -0.00107
Ho4 0.00145 0.00136 0.00194
Sc1 0.00017 0.00072 -0.00057
Sc2 -0.00052 -0.00099 -0.00003
Sc3 0.00088 -0.00001 0.00217
Sc4 0.00017 0.00113 -0.00057
Sn1 0.00012 -0.00004 -0.00174
Sn2 0.00494 -0.00537 -0.00355
Sn3 -0.00151 -0.00088 -0.00163
Sn4 0.00028 0.00128 0.00036

Br12 moved by 0.01500 -0.00002 0.00000
Br1 -0.00135 0.00170 0.00020
Br2 -0.00130 0.00238 0.00336
Br3 0.00179 0.00004 -0.00157
Br4 0.00094 -0.00042 0.00040
Br5 0.00367 -0.00107 -0.00139
Br6 0.00130 -0.00040 0.00098
Br7 0.00110 0.00020 0.00072
Br8 -0.00145 0.00047 -0.00048
Br9 -0.00037 0.00045 0.00022
Br10 -0.00158 0.00111 0.00136
Br11 -0.00133 -0.00032 0.00042
Br12 -0.05351 -0.00057 0.01636
Br13 -0.00186 0.00010 0.00062
Br14 0.00147 -0.00081 -0.00127
Br15 0.00121 -0.00007 0.00026
Br16 0.00691 -0.00365 0.00289
Br17 0.00074 -0.00013 -0.00018
Br18 0.00941 0.00355 -0.00468
Br19 -0.00190 0.00069 -0.00115
Br20 0.00074 -0.00032 -0.00117
Br21 -0.00237 0.00084 -0.00211
Br22 -0.00147 0.00156 -0.00043
Br23 -0.00190 -0.00007 0.00100
Br24 -0.00046 0.00069 0.00004
Br25 0.00152 0.00007 -0.00134
Br26 0.00096 -0.00042 0.00006
Br27 0.00132 0.00115 -0.00018
Br28 0.00135 -0.00041 -0.00016
Br29 0.00214 -0.00420 -0.00065
Br30 -0.00171 0.00078 -0.00114
Br31 0.00022 -0.00004 -0.00043
Br32 -0.00087 0.00032 0.00073
Br33 -0.00093 -0.00013 0.00048
Br34 -0.00186 0.00045 0.00127
Br35 -0.00071 -0.00002 -0.00027
Br36 0.00156 -0.00109 -0.00147
Br37 0.00069 -0.00017 0.00000
Br38 0.00069 -0.00083 0.00034
Br39 0.00139 -0.00072 0.00013
Br40 0.00105 -0.00054 0.00034
Br41 -0.00148 0.00026 -0.00085
Br42 -0.00038 -0.00013 0.00032
Br43 -0.00067 0.00049 0.00028
Br44 -0.00133 0.00065 -0.00049
Gd1 0.01469 0.00916 0.00955
Gd2 0.00008 -0.00064 0.00018
Gd3 0.00018 -0.00133 0.00039
Gd4 0.00040 -0.00027 -0.00184
Ho1 0.00050 -0.00029 0.00212
Ho2 0.00001 -0.00074 0.00244
Ho3 -0.00030 -0.00050 -0.00083
Ho4 0.00031 0.00021 0.00191
Sc1 0.01668 -0.00301 -0.02714
Sc2 0.00121 -0.00232 -0.00076
Sc3 0.00082 -0.00010 0.00224
Sc4 0.00033 0.00076 -0.00162
Sn1 0.00305 -0.00394 0.00062
Sn2 0.00062 0.00025 0.00196
Sn3 -0.00021 0.00020 -0.00170
Sn4 0.00024 0.00118 0.00103

Br12 moved by -0.01500 0.00002 0.00000
Br1 -0.00148 -0.00238 0.00040
Br2 -0.00076 -0.00219 -0.00359
Br3 0.00194 0.00024 -0.00149
Br4 0.00090 -0.00046 0.00042
Br5 -0.00179 0.00158 0.00081
Br6 0.00095 0.00013 -0.00157
Br7 0.00115 -0.00033 0.00069
Br8 -0.00140 0.00061 -0.00038
Br9 -0.00032 0.00018 0.00107
Br10 -0.00102 -0.00038 0.00049
Br11 -0.00124 0.00010 0.00053
Br12 0.05135 0.00280 -0.01497
Br13 0.00056 0.00093 -0.00076
Br14 0.00135 -0.00086 -0.00054
Br15 0.00106 -0.00003 0.00035
Br16 -0.00456 0.00177 -0.00256
Br17 0.00092 -0.00023 0.00103
Br18 -0.00805 -0.00414 0.00541
Br19 -0.00189 0.00066 -0.00097
Br20 -0.00189 0.00036 0.00245
Br21 0.00027 0.00070 0.00277
Br22 -0.00144 0.00160 -0.00033
Br23 -0.00157 -0.00071 0.00106
Br24 -0.00046 0.00023 0.00011
Br25 0.00151 0.00002 -0.00125
Br26 0.00081 -0.00024 0.00007
Br27 0.00168 -0.00003 -0.00044
Br28 0.00131 -0.00049 -0.00006
Br29 0.00043 0.00330 0.00289
Br30 -0.00174 0.00068 -0.00105
Br31 0.00049 -0.00014 -0.00060
Br32 -0.00108 0.00028 0.00087
Br33 -0.00094 -0.00026 0.00054
Br34 -0.00186 0.00020 0.00095
Br35 -0.00075 -0.00017 -0.00032
Br36 0.00151 -0.00115 -0.00146
Br37 0.00069 -0.00026 0.00000
Br38 0.00071 -0.00119 0.00032
Br39 0.00133 -0.00091 0.00015
Br40 0.00109 -0.00083 0.00028
Br41 -0.00150 0.00021 -0.00083
Br42 -0.00038 -0.00018 0.00030
Br43 -0.00072 0.00055 0.00055
Br44 -0.00137 0.00039 -0.00055
Gd1 -0.01478 -0.00817 -0.01215
Gd2 -0.00008 -0.00022 0.00092
Gd3 0.00035 -0.00107 -0.00004
Gd4 -0.00198 0.00128 -0.00167
Ho1 0.00080 -0.00029 0.00151
Ho2 0.00063 -0.00132 0.00084
Ho3 -0.00028 0.00027 -0.00119
Ho4 0.00038 0.00038 0.00186
Sc1 -0.01582 0.00438 0.02474
Sc2 -0.00168 0.00019 -0.00169
Sc3 0.00087 -0.00009 0.00225
Sc4 0.00034 0.00138 -0.00132
Sn1 -0.00229 0.00189 -0.00435
Sn2 -0.00063 -0.00027 0.00046
Sn3 0.00007 0.00011 -0.00185
Sn4 0.00031 0.00158 0.00085

Br12 moved by -0.00190 0.01488 0.00000
Br1 0.00261 0.00804 -0.00164
Br2 0.00017 0.00200 0.00337
Br3 0.00185 0.00008 -0.00119
Br4 0.00086 -0.00031 0.00034
Br5 -0.00029 0.00326 0.00064
Br6 0.00133 -0.00040 0.00145
Br7 0.00143 0.00051 0.00048
Br8 -0.00140 0.00058 -0.00031
Br9 0.00005 0.00023 -0.00009
Br10 -0.00132 0.00102 0.00155
Br11 -0.00123 -0.00040 0.00058
Br12 0.00380 -0.03449 -0.01201
Br13 0.00032 0.00144 -0.00444
Br14 0.00142 -0.00105 -0.00087
Br15 0.00106 -0.00049 0.00038
Br16 -0.00027 -0.00220 -0.00145
Br17 0.00019 0.00001 -0.00298
Br18 0.00158 -0.00137 -0.00172
Br19 -0.00193 0.00030 -0.00096
Br20 -0.00154 0.00058 0.00273
Br21 -0.00114 -0.00069 0.00238
Br22 -0.00162 0.00104 -0.00035
Br23 -0.00190 -0.00031 0.00049
Br24 -0.00033 0.00109 -0.00017
Br25 0.00150 0.00016 -0.00115
Br26 0.00099 -0.00022 0.00024
Br27 0.00127 0.00281 0.00004
Br28 0.00142 -0.00018 -0.00018
Br29 -0.00198 0.00541 0.00492
Br30 -0.00169 0.00079 -0.00106
Br31 0.00016 0.00017 0.00016
Br32 -0.00023 0.00114 0.00023
Br33 -0.00091 0.00025 0.00049
Br34 -0.00175 0.00073 0.00110
Br35 -0.00062 0.00075 -0.00038
Br36 0.00157 -0.00095 -0.00125
Br37 0.00073 0.00009 0.00002
Br38 0.00101 -0.00006 0.00028
Br39 0.00142 -0.00056 0.00066
Br40 0.00126 0.00003 0.00028
Br41 -0.00142 0.00052 -0.00078
Br42 -0.00037 -0.00001 0.00029
Br43 -0.00063 0.00122 0.00057
Br44 -0.00128 0.00089 -0.00042
Gd1 0.00263 0.00685 0.00159
Gd2 0.00005 -0.00088 -0.00044
Gd3 -0.00035 -0.00150 0.00091
Gd4 -0.00193 -0.00191 -0.00200
Ho1 0.00068 0.00025 0.00200
Ho2 0.00061 -0.00060 0.00059
Ho3 -0.00082 -0.00191 -0.00087
Ho4 0.00032 -0.00029 0.00179
Sc1 -0.00338 0.00837 0.00849
Sc2 -0.00151 -0.00076 0.00119
Sc3 0.00088 -0.00062 0.00162
Sc4 0.00003 -0.00064 -0.00120
Sn1 -0.00038 0.00225 -0.00247
Sn2 -0.00015 0.00172 0.00040
Sn3 -0.00092 -0.00223 -0.00256
Sn4 0.00011 0.00043 0.00069

Br12 moved by 0.00190 -0.01488 0.00000
Br1 -0.00559 -0.00902 0.00229
Br2 -0.00220 -0.00186 -0.00357
Br3 0.00188 0.00021 -0.00186
Br4 0.00098 -0.00057 0.00047
Br5 0.00218 -0.00276 -0.00123
Br6 0.00092 0.00013 -0.00204
Br7 0.00082 -0.00063 0.00094
Br8 -0.00145 0.00050 -0.00055
Br9 -0.00074 0.00041 0.00137
Br10 -0.00129 -0.00028 0.00031
Br11 -0.00134 0.00017 0.00037
Br12 -0.00608 0.03652 0.01359
Br13 -0.00162 -0.00044 0.00440
Br14 0.00140 -0.00063 -0.00094
Br15 0.00121 0.00039 0.00023
Br16 0.00267 0.00023 0.00190
Br17 0.00145 -0.00036 0.00373
Br18 -0.00004 0.00094 0.00222
Br19 -0.00186 0.00105 -0.00116
Br20 0.00041 -0.00053 -0.00146
Br21 -0.00095 0.00223 -0.00171
Br22 -0.00129 0.00212 -0.00042
Br23 -0.00158 -0.00048 0.00157
Br24 -0.00059 -0.00017 0.00033
Br25 0.00153 -0.00007 -0.00145
Br26 0.00078 -0.00045 -0.00010
Br27 0.00171 -0.00164 -0.00064
Br28 0.00124 -0.00071 -0.00004
Br29 0.00444 -0.00620 -0.00257
Br30 -0.00176 0.00067 -0.00113
Br31 0.00055 -0.00034 -0.00119
Br32 -0.00169 -0.00051 0.00135
Br33 -0.00096 -0.00063 0.00052
Br34 -0.00197 -0.00007 0.00113
Br35 -0.00083 -0.00095 -0.00021
Br36 0.00150 -0.00129 -0.00168
Br37 0.00066 -0.00052 -0.00002
Br38 0.00040 -0.00196 0.00038
Br39 0.00131 -0.00107 -0.00038
Br40 0.00088 -0.00140 0.00035
Br41 -0.00157 -0.00005 -0.00091
Br42 -0.00039 -0.00030 0.00033
Br43 -0.00077 -0.00018 0.00026
Br44 -0.00142 0.00015 -0.00062
Gd1 -0.00244 -0.00542 -0.00371
Gd2 -0.00005 0.00001 0.00154
Gd3 0.00086 -0.00092 -0.00053
Gd4 0.00032 0.00295 -0.00151
Ho1 0.00062 -0.00084 0.00164
Ho2 0.00004 -0.00145 0.00271
Ho3 0.00023 0.00166 -0.00116
Ho4 0.00037 0.00087 0.00199
Sc1 0.00413 -0.00719 -0.01150
Sc2 0.00107 -0.00145 -0.00367
Sc3 0.00082 0.00042 0.00288
Sc4 0.00064 0.00277 -0.00174
Sn1 0.00107 -0.00419 -0.00136
Sn2 0.00013 -0.00171 0.00202
Sn3 0.00079 0.00252 -0.00098
Sn4 0.00044 0.00232 0.00120

Br12 moved by -0.00209 -0.00109 0.01481
Br1 -0.00064 0.00033 -0.00415
Br2 0.00222 0.00707 0.00509
Br3 0.00187 0.00023 0.00058
Br4 0.00111 -0.00092 0.00100
Br5 0.00116 0.00384 -0.00069
Br6 0.00131 0.00006 0.00181
Br7 0.00073 -0.00073 0.00013
Br8 -0.00119 0.00097 0.00036
Br9 -0.00095 0.00000 0.00175
Br10 -0.00148 0.00197 0.00177
Br11 -0.00120 0.00068 0.00105
Br12 0.02263 -0.00728 -0.09185
Br13 -0.00266 -0.00867 0.00702
Br14 0.00111 -0.00087 0.00222
Br15 0.00126 -0.00062 0.00106
Br16 0.00295 -0.00325 0.00144
Br17 0.00120 -0.00088 0.00404
Br18 -0.00603 -0.00552 0.00157
Br19 -0.00180 0.00011 -0.00010
Br20 -0.00514 0.00166 0.01123
Br21 0.00022 -0.00179 0.01614
Br22 -0.00172 0.00075 0.00015
Br23 -0.00154 0.00012 -0.00126
Br24 -0.00063 -0.00031 -0.00026
Br25 0.00139 -0.00005 0.00013
Br26 0.00120 0.00032 0.00080
Br27 0.00215 -0.00289 -0.00139
Br28 0.00130 -0.00073 0.00004
Br29 -0.00077 0.00654 0.00147
Br30 -0.00160 0.00046 -0.00053
Br31 -0.00011 0.00045 0.00070
Br32 -0.00185 -0.00101 0.00122
Br33 -0.00109 -0.00036 0.00086
Br34 -0.00175 0.00028 -0.00045
Br35 -0.00056 0.00087 -0.00060
Br36 0.00158 -0.00089 -0.00026
Br37 0.00075 0.00001 0.00026
Br38 0.00089 -0.00087 0.00014
Br39 0.00135 -0.00043 0.00019
Br40 0.00098 0.00014 -0.00018
Br41 -0.00128 0.00043 -0.00041
Br42 -0.00048 -0.00012 0.00054
Br43 -0.00067 0.00071 0.00079
Br44 -0.00139 0.00089 -0.00024
Gd1 0.00080 -0.00013 0.00627
Gd2 -0.00046 -0.00167 -0.00173
Gd3 0.00051 0.00030 -0.00241
Gd4 -0.00193 -0.00511 0.00039
Ho1 0.00105 0.00073 -0.00173
Ho2 0.00185 -0.00203 -0.00522
Ho3 0.00061 0.00042 0.00078
Ho4 0.00035 0.00048 0.00023
Sc1 -0.01732 0.00824 0.04234
Sc2 0.00101 0.00471 0.00303
Sc3 0.00092 -0.00114 -0.00023
Sc4 0.00034 0.00098 0.00008
Sn1 0.00046 0.00448 -0.00042
Sn2 -0.00102 0.00029 -0.00361
Sn3 -0.00013 -0.00247 -0.00086
Sn4 0.00016 0.00122 -0.00012

Br12 moved by 0.00209 0.00109 -0.01481
Br1 -0.00216 -0.00093 0.00473
Br2 -0.00419 -0.00677 -0.00523
Br3 0.00186 0.00004 -0.00362
Br4 0.00073 0.00003 -0.00018
Br5 0.00066 -0.00330 0.00015
Br6 0.00095 -0.00034 -0.00235
Br7 0.00152 0.00060 0.00128
Br8 -0.00166 0.00012 -0.00121
Br9 0.00026 0.00063 -0.00048
Br10 -0.00112 -0.00122 0.00010
Br11 -0.00138 -0.00091 -0.00010
Br12 -0.02315 0.00854 0.09041
Br13 0.00132 0.00946 -0.00691
Br14 0.00170 -0.00080 -0.00400
Br15 0.00101 0.00051 -0.00044
Br16 -0.00051 0.00129 -0.00097
Br17 0.00045 0.00052 -0.00322
Br18 0.00742 0.00499 -0.00109
Br19 -0.00199 0.00122 -0.00200
Br20 0.00392 -0.00158 -0.00974
Br21 -0.00234 0.00335 -0.01608
Br22 -0.00119 0.00241 -0.00091
Br23 -0.00192 -0.00092 0.00330
Br24 -0.00029 0.00123 0.00040
Br25 0.00164 0.00015 -0.00272
Br26 0.00057 -0.00097 -0.00065
Br27 0.00084 0.00404 0.00077
Br28 0.00137 -0.00017 -0.00026
Br29 0.00334 -0.00741 0.00070
Br30 -0.00184 0.00099 -0.00166
Br31 0.00082 -0.00062 -0.00174
Br32 -0.00009 0.00161 0.00039
Br33 -0.00078 -0.00001 0.00016
Br34 -0.00196 0.00037 0.00267
Br35 -0.00089 -0.00106 0.00000
Br36 0.00150 -0.00135 -0.00266
Br37 0.00063 -0.00044 -0.00026
Br38 0.00052 -0.00115 0.00052
Br39 0.00137 -0.00120 0.00011
Br40 0.00116 -0.00150 0.00081
Br41 -0.00171 0.00004 -0.00128
Br42 -0.00027 -0.00018 0.00008
Br43 -0.00072 0.00033 0.00004
Br44 -0.00131 0.00015 -0.00080
Gd1 -0.00087 0.00130 -0.00866
Gd2 0.00047 0.00081 0.00280
Gd3 0.00001 -0.00272 0.00274
Gd4 0.00033 0.00609 -0.00386
Ho1 0.00025 -0.00129 0.00535
Ho2 -0.00117 -0.00005 0.00842
Ho3 -0.00120 -0.00066 -0.00281
Ho4 0.00034 0.00011 0.00354
Sc1 0.01644 -0.00616 -0.04189
Sc2 -0.00145 -0.00685 -0.00539
Sc3 0.00077 0.00093 0.00472
Sc4 0.00033 0.00113 -0.00299
Sn1 0.00024 -0.00644 -0.00336
Sn2 0.00104 -0.00030 0.00603
Sn3 -0.00002 0.00274 -0.00270
Sn4 0.00039 0.00152 0.00199

Br13 moved by 0.01500 -0.00002 0.00000
Br1 -0.00210 0.00024 0.00354
Br2 -0.00129 0.00354 -0.00073
Br3 0.00198 0.00005 -0.00147
Br4 0.00165 -0.00111 0.00086
Br5 0.00076 0.00031 -0.00003
Br6 0.00110 -0.00019 -0.00017
Br7 0.00570 0.00282 0.00165
Br8 -0.00135 0.00072 -0.00040
Br9 0.00904 0.00129 -0.00510
Br10 -0.00125 0.00029 0.00121
Br11 -0.00131 -0.00020 0.00051
Br12 -0.00247 0.00176 -0.00139
Br13 -0.07498 0.00409 -0.02608
Br14 0.00149 -0.00074 -0.00065
Br15 0.00228 0.00023 0.00130
Br16 0.00100 -0.00119 0.00029
Br17 0.00078 -0.00017 0.00034
Br18 0.01157 -0.00480 0.00630
Br19 -0.00191 0.00051 -0.00117
Br20 0.00093 -0.00276 -0.00146
Br21 -0.00111 0.00072 0.00031
Br22 -0.00148 0.00157 -0.00035
Br23 -0.00173 -0.00024 0.00084
Br24 -0.00099 0.00241 -0.00040
Br25 0.00151 0.00010 -0.00121
Br26 0.00098 -0.00022 0.00005
Br27 0.00147 0.00080 -0.00025
Br28 0.00132 -0.00038 0.00000
Br29 0.00188 -0.00120 0.00121
Br30 -0.00161 0.00066 -0.00115
Br31 0.00031 -0.00002 -0.00052
Br32 -0.00094 0.00041 0.00084
Br33 -0.00093 -0.00009 0.00054
Br34 -0.00184 0.00046 0.00129
Br35 -0.00066 0.00039 -0.00038
Br36 0.00157 -0.00117 -0.00127
Br37 0.00066 -0.00017 -0.00004
Br38 0.00066 -0.00077 0.00043
Br39 0.00136 -0.00083 0.00045
Br40 0.00109 0.00005 0.00021
Br41 -0.00145 0.00019 -0.00082
Br42 -0.00016 -0.00008 -0.00024
Br43 -0.00069 0.00063 0.00059
Br44 -0.00134 0.00053 -0.00048
Gd1 0.00074 0.00180 -0.00154
Gd2 -0.00002 -0.00028 0.00016
Gd3 0.00017 -0.00137 -0.00003
Gd4 -0.00023 -0.00113 -0.00120
Ho1 -0.00094 0.00080 0.00291
Ho2 -0.00055 -0.00167 0.00163
Ho3 -0.00029 -0.00060 -0.00117
Ho4 -0.00005 0.00098 0.00210
Sc1 0.01693 -0.01968 0.00879
Sc2 0.03258 0.01389 0.01244
Sc3 0.00084 -0.00037 0.00223
Sc4 0.00049 -0.00069 -0.00105
Sn1 0.00065 -0.00145 -0.00166
Sn2 0.00003 0.00014 0.00106
Sn3 -0.00013 -0.00005 -0.00237
Sn4 0.00025 0.00126 0.00069

Br13 moved by -0.01500 0.00002 0.00000
Br1 -0.00072 -0.00092 -0.00292
Br2 -0.00078 -0.00335 0.00046
Br3 0.00175 0.00023 -0.00157
Br4 0.00018 0.00023 -0.00004
Br5 0.00106 0.00025 -0.00051
Br6 0.00115 -0.00008 -0.00040
Br7 -0.00348 -0.00301 -0.00025
Br8 -0.00151 0.00035 -0.00046
Br9 -0.00982 -0.00075 0.00654
Br10 -0.00136 0.00045 0.00065
Br11 -0.00126 -0.00002 0.00044
Br12 -0.00005 0.00011 0.00284
Br13 0.07550 -0.00208 0.02701
Br14 0.00133 -0.00094 -0.00115
Br15 0.00001 -0.00031 -0.00067
Br16 0.00141 -0.00076 0.00016
Br17 0.00087 -0.00019 0.00049
Br18 -0.01023 0.00448 -0.00597
Br19 -0.00188 0.00084 -0.00095
Br20 -0.00206 0.00283 0.00277
Br21 -0.00096 0.00081 0.00031
Br22 -0.00143 0.00159 -0.00041
Br23 -0.00174 -0.00056 0.00122
Br24 0.00008 -0.00151 0.00056
Br25 0.00152 -0.00001 -0.00138
Br26 0.00079 -0.00045 0.00009
Br27 0.00152 0.00033 -0.00037
Br28 0.00134 -0.00052 -0.00022
Br29 0.00069 0.00021 0.00103
Br30 -0.00184 0.00080 -0.00104
Br31 0.00040 -0.00016 -0.00052
Br32 -0.00100 0.00020 0.00076
Br33 -0.00094 -0.00029 0.00048
Br34 -0.00187 0.00019 0.00092
Br35 -0.00079 -0.00060 -0.00022
Br36 0.00150 -0.00107 -0.00165
Br37 0.00073 -0.00027 0.00004
Br38 0.00074 -0.00125 0.00023
Br39 0.00136 -0.00081 -0.00018
Br40 0.00105 -0.00143 0.00041
Br41 -0.00154 0.00027 -0.00087
Br42 -0.00060 -0.00023 0.00087
Br43 -0.00070 0.00041 0.00024
Br44 -0.00136 0.00051 -0.00056
Gd1 -0.00046 -0.00038 -0.00044
Gd2 0.00002 -0.00058 0.00093
Gd3 0.00035 -0.00103 0.00039
Gd4 -0.00135 0.00217 -0.00230
Ho1 0.00223 -0.00139 0.00068
Ho2 0.00118 -0.00040 0.00168
Ho3 -0.00029 0.00038 -0.00085
Ho4 0.00074 -0.00038 0.00166
Sc1 -0.01611 0.02143 -0.01193
Sc2 -0.03472 -0.01749 -0.01578
Sc3 0.00086 0.00019 0.00227
Sc4 0.00018 0.00286 -0.00189
Sn1 0.00008 -0.00061 -0.00204
Sn2 -0.00005 -0.00015 0.00136
Sn3 -0.00001 0.00034 -0.00116
Sn4 0.00029 0.00150 0.00120

Br13 moved by -0.00190 0.01488 0.00000
Br1 0.00060 -0.00029 0.00871
Br2 0.00149 0.00702 -0.00011
Br3 0.00195 -0.00013 -0.00221
Br4 0.00026 0.00109 -0.00182
Br5 0.00088 -0.00057 -0.00021
Br6 0.00106 -0.00047 -0.00046
Br7 0.00353 0.00516 0.00196
Br8 -0.00134 0.00094 -0.00014
Br9 0.00301 -0.00022 -0.00414
Br10 -0.00114 -0.00003 0.00144
Br11 -0.00134 -0.00061 0.00042
Br12 -0.00151 0.00172 -0.00819
Br13 0.01275 -0.06912 0.01300
Br14 0.00129 -0.00074 -0.00031
Br15 0.00114 -0.00115 0.00094
Br16 0.00135 -0.00155 -0.00010
Br17 0.00079 -0.00014 -0.00036
Br18 -0.00531 -0.00549 -0.00251
Br19 -0.00219 -0.00063 -0.00095
Br20 -0.00678 0.00550 0.00869
Br21 -0.00127 0.00056 -0.00036
Br22 -0.00152 0.00145 -0.00039
Br23 -0.00170 0.00050 0.00016
Br24 0.00253 0.00679 0.00060
Br25 0.00151 0.00029 -0.00107
Br26 0.00105 0.00041 0.00054
Br27 0.00170 0.00145 -0.00048
Br28 0.00140 -0.00013 -0.00008
Br29 0.00015 0.00789 -0.00048
Br30 -0.00176 0.00080 -0.00139
Br31 0.00001 0.00046 0.00047
Br32 -0.00082 0.00079 0.00056
Br33 -0.00091 0.00026 0.00055
Br34 -0.00176 0.00113 0.00226
Br35 -0.00028 0.00254 -0.00043
Br36 0.00154 -0.00098 -0.00191
Br37 0.00074 0.00072 -0.00010
Br38 0.00081 -0.00015 0.00046
Br39 0.00144 -0.00086 0.00086
Br40 0.00174 0.00196 0.00027
Br41 -0.00135 0.00109 -0.00090
Br42 -0.00006 0.00015 -0.00036
Br43 -0.00063 0.00095 0.00062
Br44 -0.00126 0.00071 -0.00054
Gd1 0.00103 0.00549 -0.00050
Gd2 0.00018 0.00003 0.00063
Gd3 0.00001 -0.00170 0.00020
Gd4 -0.00248 -0.00646 -0.00208
Ho1 0.00049 0.00235 0.00526
Ho2 0.00183 -0.00051 -0.00268
Ho3 -0.00066 -0.00245 -0.00109
Ho4 0.00029 -0.00169 0.00322
Sc1 -0.01263 0.03528 -0.01220
Sc2 0.00116 0.00902 -0.00172
Sc3 0.00072 -0.00193 0.00131
Sc4 -0.00153 -0.00533 -0.00179
Sn1 0.00048 -0.00221 0.00000
Sn2 0.00025 0.00086 0.00179
Sn3 -0.00106 -0.00028 -0.00361
Sn4 0.00014 0.00048 0.00074

Br13 moved by 0.00190 -0.01488 0.00000
Br1 -0.00346 -0.00038 -0.00810
Br2 -0.00347 -0.00671 -0.00015
Br3 0.00178 0.00041 -0.00085
Br4 0.00158 -0.00198 0.00267
Br5 0.00094 0.00113 -0.00033
Br6 0.00119 0.00020 -0.00012
Br7 -0.00121 -0.00530 -0.00055
Br8 -0.00152 0.00013 -0.00071
Br9 -0.00364 0.00089 0.00538
Br10 -0.00147 0.00077 0.00043
Br11 -0.00124 0.00039 0.00053
Br12 -0.00100 0.00016 0.00946
Br13 -0.01234 0.06738 -0.01180
Br14 0.00153 -0.00094 -0.00149
Br15 0.00112 0.00103 -0.00033
Br16 0.00106 -0.00042 0.00055
Br17 0.00086 -0.00022 0.00117
Br18 0.00679 0.00494 0.00304
Br19 -0.00160 0.00196 -0.00116
Br20 0.00549 -0.00532 -0.00720
Br21 -0.00080 0.00097 0.00097
Br22 -0.00139 0.00170 -0.00037
Br23 -0.00177 -0.00128 0.00189
Br24 -0.00354 -0.00600 -0.00046
Br25 0.00152 -0.00020 -0.00152
Br26 0.00072 -0.00107 -0.00039
Br27 0.00130 -0.00031 -0.00014
Br28 0.00126 -0.00076 -0.00015
Br29 0.00242 -0.00869 0.00269
Br30 -0.00169 0.00067 -0.00081
Br31 0.00070 -0.00064 -0.00148
Br32 -0.00112 -0.00017 0.00104
Br33 -0.00096 -0.00064 0.00047
Br34 -0.00195 -0.00047 -0.00004
Br35 -0.00117 -0.00272 -0.00017
Br36 0.00153 -0.00125 -0.00102
Br37 0.00065 -0.00115 0.00010
Br38 0.00059 -0.00187 0.00020
Br39 0.00128 -0.00077 -0.00058
Br40 0.00040 -0.00332 0.00035
Br41 -0.00164 -0.00061 -0.00079
Br42 -0.00070 -0.00045 0.00099
Br43 -0.00076 0.00010 0.00021
Br44 -0.00144 0.00033 -0.00050
Gd1 -0.00073 -0.00403 -0.00149
Gd2 -0.00018 -0.00090 0.00047
Gd3 0.00051 -0.00071 0.00016
Gd4 0.00086 0.00743 -0.00144
Ho1 0.00081 -0.00292 -0.00158
Ho2 -0.00115 -0.00153 0.00591
Ho3 0.00008 0.00220 -0.00092
Ho4 0.00039 0.00225 0.00055
Sc1 0.01211 -0.03121 0.00813
Sc2 -0.00205 -0.01137 -0.00093
Sc3 0.00098 0.00173 0.00317
Sc4 0.00223 0.00743 -0.00114
Sn1 0.00025 0.00014 -0.00367
Sn2 -0.00026 -0.00086 0.00064
Sn3 0.00092 0.00056 0.00006
Sn4 0.00040 0.00227 0.00114

Br13 moved by -0.00209 -0.00109 0.01481
Br1 0.00172 0.00303 0.00628
Br2 -0.00165 -0.00054 -0.00066
Br3 0.00179 0.00009 -0.00076
Br4 0.00120 -0.00261 0.00288
Br5 0.00103 0.00047 -0.00031
Br6 0.00114 -0.00010 0.00011
Br7 0.00139 0.00045 0.00135
Br8 -0.00133 0.00071 -0.00033
Br9 -0.00531 -0.00143 0.00348
Br10 -0.00123 0.00052 0.00132
Br11 -0.00132 -0.00001 0.00064
Br12 -0.00039 -0.00347 0.00827
Br13 -0.01660 0.01394 -0.03732
Br14 0.00141 -0.00072 -0.00033
Br15 0.00187 0.00086 0.00151
Br16 0.00125 -0.00105 0.00032
Br17 0.00086 -0.00025 0.00108
Br18 0.00521 -0.00096 0.00090
Br19 -0.00170 0.00086 -0.00089
Br20 -0.00282 0.00340 0.00151
Br21 -0.00098 0.00063 0.00097
Br22 -0.00150 0.00156 -0.00026
Br23 -0.00170 -0.00052 0.00092
Br24 -0.00119 -0.00029 -0.00046
Br25 0.00151 0.00003 -0.00102
Br26 0.00085 -0.00002 0.00018
Br27 0.00150 0.00017 -0.00032
Br28 0.00130 -0.00048 0.00007
Br29 0.00150 -0.00253 0.00182
Br30 -0.00169 0.00048 -0.00089
Br31 0.00052 -0.00016 -0.00093
Br32 -0.00109 0.00013 0.00104
Br33 -0.00096 -0.00019 0.00060
Br34 -0.00184 0.00018 0.00067
Br35 -0.00083 -0.00046 -0.00040
Br36 0.00155 -0.00117 -0.00092
Br37 0.00066 -0.00040 0.00003
Br38 0.00086 -0.00083 0.00027
Br39 0.00138 -0.00084 0.00062
Br40 0.00091 -0.00102 0.00017
Br41 -0.00147 0.00000 -0.00074
Br42 -0.00026 -0.00028 0.00001
Br43 -0.00072 0.00061 0.00067
Br44 -0.00138 0.00050 -0.00041
Gd1 -0.00078 0.00042 -0.00245
Gd2 -0.00009 -0.00039 -0.00040
Gd3 0.00026 -0.00113 -0.00052
Gd4 -0.00033 0.00142 -0.00087
Ho1 0.00106 -0.00065 -0.00063
Ho2 0.00034 -0.00181 0.00048
Ho3 -0.00008 0.00012 -0.00100
Ho4 0.00025 0.00139 0.00142
Sc1 0.00662 -0.01263 0.00828
Sc2 0.00815 0.00235 0.00761
Sc3 0.00075 -0.00011 0.00218
Sc4 0.00071 0.00188 -0.00058
Sn1 0.00021 0.00013 -0.00279
Sn2 -0.00008 -0.00009 0.00029
Sn3 -0.00070 -0.00061 -0.00223
Sn4 0.00029 0.00142 0.00045

Br13 moved by 0.00209 0.00109 -0.01481
Br1 -0.00465 -0.00383 -0.00582
Br2 -0.00040 0.00069 0.00040
Br3 0.00194 0.00019 -0.00228
Br4 0.00066 0.00165 -0.00197
Br5 0.00079 0.00010 -0.00023
Br6 0.00111 -0.00018 -0.00068
Br7 0.00090 -0.00055 0.00007
Br8 -0.00152 0.00037 -0.00052
Br9 0.00454 0.00203 -0.00219
Br10 -0.00138 0.00022 0.00055
Br11 -0.00126 -0.00021 0.00031
Br12 -0.00214 0.00552 -0.00713
Br13 0.01533 -0.01315 0.03700
Br14 0.00141 -0.00096 -0.00146
Br15 0.00044 -0.00093 -0.00085
Br16 0.00116 -0.00090 0.00013
Br17 0.00080 -0.00011 -0.00026
Br18 -0.00370 0.00048 -0.00035
Br19 -0.00208 0.00048 -0.00123
Br20 0.00163 -0.00329 -0.00017
Br21 -0.00110 0.00090 -0.00035
Br22 -0.00142 0.00160 -0.00050
Br23 -0.00177 -0.00027 0.00114
Br24 0.00026 0.00122 0.00060
Br25 0.00152 0.00006 -0.00157
Br26 0.00092 -0.00064 -0.00005
Br27 0.00149 0.00097 -0.00030
Br28 0.00136 -0.00041 -0.00029
Br29 0.00109 0.00158 0.00040
Br30 -0.00175 0.00098 -0.00130
Br31 0.00019 -0.00001 -0.00011
Br32 -0.00085 0.00049 0.00055
Br33 -0.00091 -0.00019 0.00041
Br34 -0.00188 0.00048 0.00155
Br35 -0.00062 0.00026 -0.00020
Br36 0.00152 -0.00107 -0.00200
Br37 0.00073 -0.00003 -0.00003
Br38 0.00054 -0.00119 0.00039
Br39 0.00134 -0.00079 -0.00034
Br40 0.00122 -0.00035 0.00045
Br41 -0.00152 0.00046 -0.00095
Br42 -0.00049 -0.00003 0.00060
Br43 -0.00067 0.00043 0.00016
Br44 -0.00132 0.00054 -0.00063
Gd1 0.00108 0.00103 0.00046
Gd2 0.00009 -0.00048 0.00148
Gd3 0.00026 -0.00129 0.00087
Gd4 -0.00127 -0.00040 -0.00263
Ho1 0.00025 0.00007 0.00424
Ho2 0.00031 -0.00026 0.00278
Ho3 -0.00050 -0.00036 -0.00102
Ho4 0.00043 -0.00078 0.00235
Sc1 -0.00598 0.01409 -0.01102
Sc2 -0.00847 -0.00446 -0.00981
Sc3 0.00094 -0.00009 0.00232
Sc4 -0.00003 0.00023 -0.00234
Sn1 0.00053 -0.00222 -0.00090
Sn2 0.00006 0.00009 0.00213
Sn3 0.00057 0.00089 -0.00132
Sn4 0.00025 0.00133 0.00143

Br14 moved by 0.01500 -0.00002 0.00000
Br1 -0.00143 -0.00034 0.00030
Br2 -0.00093 0.00008 -0.00016
Br3 0.00170 0.00062 -0.00162
Br4 0.00095 -0.00032 0.00043
Br5 0.00091 0.00033 -0.00030
Br6 0.00121 -0.00019 -0.00035
Br7 0.00114 -0.00004 0.00071
Br8 0.00551 0.00320 -0.00424
Br9 -0.00050 0.00038 0.00080
Br10 -0.00128 0.00039 0.00087
Br11 -0.00147 0.00038 0.00057
Br12 -0.00120 0.00096 0.00039
Br13 -0.00057 0.00039 -0.00004
Br14 -0.04784 -0.00236 0.01351
Br15 0.00085 0.00166 0.00269
Br16 0.00119 -0.00103 0.00019
Br17 -0.00047 -0.00018 -0.00168
Br18 0.00073 -0.00031 0.00023
Br19 -0.00165 -0.00161 -0.00219
Br20 0.00077 -0.00032 -0.00132
Br21 -0.00113 0.00079 -0.00021
Br22 0.00496 -0.00136 0.00280
Br23 -0.00182 -0.00048 0.00109
Br24 -0.00045 0.00050 0.00009
Br25 0.00166 0.00239 -0.00153
Br26 0.00001 -0.00086 0.00076
Br27 0.00144 0.00040 -0.00034
Br28 0.00106 0.00037 0.00033
Br29 0.00129 -0.00044 0.00104
Br30 -0.00177 0.00088 -0.00107
Br31 0.00032 0.00002 -0.00083
Br32 -0.00074 0.00006 0.00216
Br33 0.00192 -0.00153 -0.00063
Br34 -0.00184 0.00036 0.00114
Br35 -0.00070 -0.00008 -0.00029
Br36 0.00154 -0.00099 -0.00136
Br37 0.00069 -0.00005 -0.00005
Br38 0.00072 -0.00086 0.00038
Br39 0.00139 -0.00086 -0.00002
Br40 0.00109 -0.00064 0.00030
Br41 -0.00153 0.00047 -0.00085
Br42 -0.00039 -0.00013 0.00035
Br43 -0.00066 0.00063 0.00039
Br44 -0.00136 0.00072 -0.00052
Gd1 0.00007 0.00066 -0.00082
Gd2 0.00004 -0.00082 0.00085
Gd3 0.01512 0.00773 0.01166
Gd4 -0.00091 0.00049 -0.00162
Ho1 0.00176 -0.00113 0.00166
Ho2 0.01452 -0.00525 -0.02522
Ho3 -0.00023 -0.00041 -0.00145
Ho4 0.00035 -0.00003 0.00178
Sc1 0.00006 0.00093 -0.00073
Sc2 -0.00023 -0.00108 -0.00132
Sc3 0.00213 -0.00093 0.00279
Sc4 0.00031 0.00099 -0.00151
Sn1 0.00095 -0.00077 -0.00125
Sn2 0.00275 -0.00273 0.00382
Sn3 -0.00011 -0.00005 -0.00169
Sn4 0.00010 0.00141 0.00108

Br14 moved by -0.01500 0.00002 0.00000
Br1 -0.00143 -0.00036 0.00032
Br2 -0.00112 0.00008 -0.00010
Br3 0.00203 -0.00034 -0.00143
Br4 0.00089 -0.00056 0.00038
Br5 0.00091 0.00024 -0.00024
Br6 0.00105 -0.00008 -0.00023
Br7 0.00111 -0.00009 0.00070
Br8 -0.00830 -0.00203 0.00322
Br9 -0.00019 0.00026 0.00048
Br10 -0.00132 0.00035 0.00099
Br11 -0.00110 -0.00058 0.00039
Br12 -0.00132 0.00093 0.00097
Br13 -0.00073 0.00062 -0.00006
Br14 0.05039 0.00034 -0.01547
Br15 0.00144 -0.00178 -0.00210
Br16 0.00122 -0.00093 0.00026
Br17 0.00213 -0.00018 0.00245
Br18 0.00078 -0.00016 0.00029
Br19 -0.00214 0.00295 0.00006
Br20 -0.00195 0.00039 0.00273
Br21 -0.00096 0.00075 0.00081
Br22 -0.00781 0.00444 -0.00343
Br23 -0.00165 -0.00030 0.00097
Br24 -0.00047 0.00042 0.00007
Br25 0.00135 -0.00232 -0.00106
Br26 0.00175 0.00017 -0.00060
Br27 0.00155 0.00074 -0.00028
Br28 0.00160 -0.00126 -0.00055
Br29 0.00129 -0.00048 0.00119
Br30 -0.00167 0.00058 -0.00112
Br31 0.00040 -0.00020 -0.00021
Br32 -0.00120 0.00055 -0.00056
Br33 -0.00384 0.00120 0.00168
Br34 -0.00188 0.00029 0.00108
Br35 -0.00075 -0.00011 -0.00031
Br36 0.00153 -0.00125 -0.00156
Br37 0.00070 -0.00038 0.00005
Br38 0.00068 -0.00116 0.00028
Br39 0.00133 -0.00077 0.00030
Br40 0.00105 -0.00073 0.00033
Br41 -0.00146 0.00000 -0.00084
Br42 -0.00037 -0.00018 0.00027
Br43 -0.00073 0.00042 0.00044
Br44 -0.00134 0.00032 -0.00052
Gd1 0.00022 0.00077 -0.00115
Gd2 -0.00004 -0.00005 0.00024
Gd3 -0.01421 -0.00968 -0.01066
Gd4 -0.00069 0.00053 -0.00189
Ho1 -0.00047 0.00055 0.00196
Ho2 -0.01404 0.00311 0.02799
Ho3 -0.00036 0.00017 -0.00058
Ho4 0.00034 0.00061 0.00200
Sc1 0.00065 0.00036 -0.00223
Sc2 -0.00022 -0.00107 -0.00114
Sc3 -0.00041 0.00071 0.00171
Sc4 0.00036 0.00114 -0.00143
Sn1 -0.00022 -0.00130 -0.00245
Sn2 -0.00279 0.00270 -0.00137
Sn3 -0.00003 0.00034 -0.00186
Sn4 0.00045 0.00132 0.00081

Br14 moved by -0.00190 0.01488 0.00000
Br1 -0.00143 -0.00021 0.00042
Br2 -0.00115 -0.00039 -0.00008
Br3 0.00170 0.00044 -0.00205
Br4 0.00102 0.00037 0.00037
Br5 0.00094 0.00078 -0.00029
Br6 0.00195 0.00079 -0.00090
Br7 0.00120 0.00025 0.00076
Br8 -0.00106 -0.00052 -0.00214
Br9 -0.00055 0.00055 0.00130
Br10 -0.00121 0.00068 0.00086
Br11 -0.00160 0.00231 0.00087
Br12 -0.00125 0.00074 0.00068
Br13 -0.00057 0.00063 0.00009
Br14 0.00615 -0.03382 -0.01457
Br15 0.00182 0.00130 0.00252
Br16 0.00103 -0.00153 0.00026
Br17 0.00067 -0.00176 0.00230
Br18 0.00079 -0.00016 0.00038
Br19 -0.00374 0.00459 0.00166
Br20 -0.00178 0.00062 0.00330
Br21 -0.00167 0.00096 -0.00328
Br22 -0.00301 0.00021 -0.00226
Br23 -0.00175 -0.00047 0.00138
Br24 -0.00041 0.00078 0.00010
Br25 0.00597 0.00936 -0.00329
Br26 0.00158 0.00003 -0.00310
Br27 0.00152 0.00022 -0.00020
Br28 0.00132 0.00020 0.00055
Br29 0.00125 -0.00090 0.00122
Br30 -0.00156 0.00146 -0.00112
Br31 0.00075 -0.00020 -0.00131
Br32 -0.00073 0.00000 0.00265
Br33 -0.00240 0.00300 0.00155
Br34 -0.00184 0.00050 0.00133
Br35 -0.00080 0.00006 -0.00037
Br36 0.00166 -0.00060 -0.00141
Br37 0.00081 0.00044 -0.00029
Br38 0.00078 -0.00062 0.00044
Br39 0.00142 -0.00002 0.00034
Br40 0.00111 -0.00062 0.00034
Br41 -0.00116 0.00078 -0.00111
Br42 -0.00037 -0.00002 0.00028
Br43 -0.00064 0.00077 0.00101
Br44 -0.00103 0.00157 -0.00058
Gd1 -0.00050 0.00034 -0.00017
Gd2 -0.00054 -0.00247 0.00067
Gd3 0.00308 0.00560 0.00287
Gd4 -0.00076 0.00112 -0.00149
Ho1 -0.00034 -0.00255 0.00135
Ho2 -0.00365 0.00580 0.01284
Ho3 -0.00021 -0.00053 -0.00209
Ho4 0.00003 -0.00155 0.00215
Sc1 0.00070 0.00105 -0.00254
Sc2 -0.00020 -0.00167 -0.00181
Sc3 -0.00050 0.00029 0.00502
Sc4 0.00032 0.00048 -0.00155
Sn1 0.00028 0.00079 -0.00258
Sn2 -0.00056 0.00290 0.00079
Sn3 -0.00025 -0.00088 -0.00205
Sn4 -0.00063 -0.00124 -0.00001

Br14 moved by 0.00190 -0.01488 0.00000
Br1 -0.00142 -0.00049 0.00019
Br2 -0.00090 0.00054 -0.00017
Br3 0.00203 -0.00017 -0.00100
Br4 0.00082 -0.00125 0.00044
Br5 0.00088 -0.00022 -0.00024
Br6 0.00028 -0.00108 0.00033
Br7 0.00106 -0.00038 0.00066
Br8 -0.00182 0.00156 0.00131
Br9 -0.00014 0.00008 -0.00002
Br10 -0.00140 0.00006 0.00101
Br11 -0.00096 -0.00257 0.00006
Br12 -0.00128 0.00116 0.00070
Br13 -0.00074 0.00038 -0.00019
Br14 -0.00356 0.03193 0.01249
Br15 0.00045 -0.00139 -0.00194
Br16 0.00138 -0.00042 0.00020
Br17 0.00099 0.00140 -0.00154
Br18 0.00072 -0.00031 0.00015
Br19 0.00002 -0.00333 -0.00387
Br20 0.00059 -0.00055 -0.00188
Br21 -0.00039 0.00056 0.00398
Br22 0.00010 0.00297 0.00149
Br23 -0.00172 -0.00032 0.00068
Br24 -0.00051 0.00013 0.00006
Br25 -0.00280 -0.00897 0.00066
Br26 0.00019 -0.00069 0.00320
Br27 0.00147 0.00092 -0.00042
Br28 0.00135 -0.00110 -0.00078
Br29 0.00133 -0.00002 0.00101
Br30 -0.00189 0.00000 -0.00107
Br31 -0.00004 0.00002 0.00029
Br32 -0.00121 0.00062 -0.00105
Br33 0.00046 -0.00332 -0.00049
Br34 -0.00188 0.00015 0.00090
Br35 -0.00066 -0.00025 -0.00022
Br36 0.00142 -0.00163 -0.00152
Br37 0.00058 -0.00088 0.00029
Br38 0.00062 -0.00140 0.00022
Br39 0.00130 -0.00162 -0.00006
Br40 0.00103 -0.00075 0.00029
Br41 -0.00182 -0.00032 -0.00058
Br42 -0.00039 -0.00029 0.00034
Br43 -0.00075 0.00027 -0.00018
Br44 -0.00167 -0.00054 -0.00046
Gd1 0.00080 0.00110 -0.00182
Gd2 0.00055 0.00162 0.00043
Gd3 -0.00244 -0.00799 -0.00235
Gd4 -0.00084 -0.00010 -0.00203
Ho1 0.00165 0.00196 0.00228
Ho2 0.00426 -0.00774 -0.00953
Ho3 -0.00038 0.00029 0.00007
Ho4 0.00066 0.00215 0.00163
Sc1 0.00001 0.00023 -0.00043
Sc2 -0.00025 -0.00048 -0.00066
Sc3 0.00220 -0.00043 -0.00051
Sc4 0.00035 0.00166 -0.00139
Sn1 0.00046 -0.00289 -0.00111
Sn2 0.00058 -0.00304 0.00176
Sn3 0.00012 0.00118 -0.00150
Sn4 0.00117 0.00400 0.00189

Br14 moved by -0.00209 -0.00109 0.01481
Br1 -0.00153 -0.00041 0.00164
Br2 -0.00099 -0.00042 0.00057
Br3 0.00204 0.00066 -0.00371
Br4 0.00106 0.00043 0.00016
Br5 0.00076 0.00013 0.00008
Br6 0.00024 -0.00140 0.00016
Br7 0.00132 0.00014 0.00109
Br8 -0.00606 -0.00395 0.00092
Br9 -0.00079 0.00079 0.00177
Br10 -0.00135 0.00010 0.00110
Br11 -0.00057 -0.00358 -0.00053
Br12 -0.00163 0.00094 0.00377
Br13 -0.00043 0.00112 0.00059
Br14 0.02167 -0.00954 -0.09021
Br15 0.00322 0.00512 0.00338
Br16 0.00094 -0.00182 0.00077
Br17 0.00226 -0.00269 0.01684
Br18 0.00101 0.00024 0.00106
Br19 -0.00313 0.00600 -0.00084
Br20 -0.00575 0.00184 0.01272
Br21 -0.00068 0.00008 0.00392
Br22 0.00020 -0.00067 0.00070
Br23 -0.00172 -0.00030 0.00300
Br24 -0.00037 0.00069 0.00033
Br25 0.00202 0.00015 -0.00563
Br26 -0.00085 -0.00709 0.00473
Br27 0.00160 0.00130 0.00028
Br28 0.00115 0.00110 0.00071
Br29 0.00134 -0.00115 0.00210
Br30 -0.00181 0.00153 -0.00162
Br31 -0.00020 -0.00033 0.00055
Br32 -0.00078 0.00047 0.00287
Br33 -0.00064 0.00332 0.00016
Br34 -0.00186 0.00055 0.00231
Br35 -0.00058 -0.00058 0.00020
Br36 0.00160 -0.00115 -0.00286
Br37 0.00057 -0.00097 -0.00027
Br38 0.00068 -0.00063 0.00061
Br39 0.00141 -0.00063 0.00057
Br40 0.00119 -0.00089 0.00078
Br41 -0.00190 -0.00040 -0.00140
Br42 -0.00051 -0.00012 0.00066
Br43 -0.00068 0.00091 0.00048
Br44 -0.00115 0.00066 -0.00071
Gd1 0.00036 0.00215 -0.00360
Gd2 0.00087 0.00009 0.00230
Gd3 0.00237 -0.00096 0.00856
Gd4 -0.00028 0.00155 -0.00510
Ho1 -0.00028 -0.00525 0.00363
Ho2 -0.01671 0.00688 0.04441
Ho3 -0.00077 -0.00134 -0.00317
Ho4 0.00038 0.00024 0.00321
Sc1 0.00217 -0.00039 -0.00844
Sc2 -0.00012 -0.00217 -0.00350
Sc3 0.00187 0.00523 0.00584
Sc4 0.00034 0.00117 -0.00307
Sn1 -0.00069 -0.00066 -0.00667
Sn2 0.00019 0.00492 0.00283
Sn3 -0.00022 0.00000 -0.00285
Sn4 0.00023 -0.00105 0.00180

Br14 moved by 0.00209 0.00109 -0.01481
Br1 -0.00132 -0.00029 -0.00103
Br2 -0.00105 0.00058 -0.00083
Br3 0.00169 -0.00037 0.00067
Br4 0.00078 -0.00132 0.00066
Br5 0.00106 0.00043 -0.00063
Br6 0.00202 0.00113 -0.00075
Br7 0.00093 -0.00027 0.00032
Br8 0.00328 0.00506 -0.00174
Br9 0.00010 -0.00016 -0.00048
Br10 -0.00126 0.00064 0.00075
Br11 -0.00200 0.00335 0.00148
Br12 -0.00089 0.00094 -0.00243
Br13 -0.00088 -0.00013 -0.00069
Br14 -0.02081 0.00853 0.09110
Br15 -0.00098 -0.00531 -0.00284
Br16 0.00147 -0.00014 -0.00032
Br17 -0.00056 0.00230 -0.01545
Br18 0.00049 -0.00073 -0.00054
Br19 -0.00065 -0.00469 -0.00123
Br20 0.00466 -0.00180 -0.01155
Br21 -0.00140 0.00145 -0.00330
Br22 -0.00315 0.00384 -0.00149
Br23 -0.00175 -0.00047 -0.00095
Br24 -0.00055 0.00022 -0.00017
Br25 0.00096 -0.00016 0.00307
Br26 0.00264 0.00657 -0.00473
Br27 0.00140 -0.00016 -0.00090
Br28 0.00151 -0.00201 -0.00095
Br29 0.00124 0.00024 0.00011
Br30 -0.00164 -0.00007 -0.00057
Br31 0.00090 0.00016 -0.00157
Br32 -0.00117 0.00015 -0.00131
Br33 -0.00123 -0.00368 0.00085
Br34 -0.00186 0.00010 -0.00010
Br35 -0.00088 0.00039 -0.00080
Br36 0.00147 -0.00109 -0.00006
Br37 0.00081 0.00054 0.00028
Br38 0.00072 -0.00139 0.00005
Br39 0.00132 -0.00100 -0.00030
Br40 0.00095 -0.00047 -0.00015
Br41 -0.00109 0.00086 -0.00028
Br42 -0.00025 -0.00019 -0.00003
Br43 -0.00071 0.00013 0.00034
Br44 -0.00155 0.00038 -0.00033
Gd1 -0.00006 -0.00071 0.00165
Gd2 -0.00086 -0.00096 -0.00120
Gd3 -0.00148 -0.00118 -0.00779
Gd4 -0.00132 -0.00056 0.00159
Ho1 0.00159 0.00470 -0.00004
Ho2 0.01889 -0.00976 -0.04451
Ho3 0.00018 0.00110 0.00118
Ho4 0.00031 0.00036 0.00055
Sc1 -0.00149 0.00170 0.00556
Sc2 -0.00032 0.00004 0.00105
Sc3 -0.00018 -0.00544 -0.00143
Sc4 0.00033 0.00096 0.00014
Sn1 0.00138 -0.00142 0.00297
Sn2 -0.00017 -0.00506 -0.00031
Sn3 0.00008 0.00030 -0.00068
Sn4 0.00033 0.00382 0.00010

Br15 moved by 0.01500 -0.00002 0.00000
Br1 -0.00137 -0.00030 0.00058
Br2 -0.00035 -0.00035 0.00013
Br3 0.00130 0.00127 -0.00282
Br4 0.00056 0.00187 -0.00005
Br5 0.00090 0.00031 -0.00024
Br6 0.00103 -0.00025 -0.00032
Br7 0.00122 0.00010 0.00072
Br8 0.00453 0.00339 0.00084
Br9 0.00047 -0.00108 -0.00070
Br10 -0.00132 0.00037 0.00096
Br11 -0.00147 -0.00027 0.00052
Br12 -0.00119 0.00088 0.00081
Br13 0.00048 0.00065 0.00084
Br14 0.00110 -0.00019 0.00122
Br15 -0.08148 0.00158 -0.02537
Br16 0.00118 -0.00107 0.00025
Br17 0.00085 -0.00028 0.00068
Br18 0.00078 -0.00036 0.00016
Br19 0.00864 -0.00253 0.00273
Br20 0.00571 -0.00002 -0.00286
Br21 -0.00106 0.00071 0.00047
Br22 -0.00156 0.00145 -0.00019
Br23 -0.00171 -0.00045 0.00115
Br24 -0.00037 0.00058 0.00005
Br25 0.00156 0.00012 -0.00123
Br26 0.00052 0.00125 -0.00035
Br27 0.00150 0.00057 -0.00028
Br28 0.00134 -0.00037 0.00001
Br29 0.00139 -0.00056 0.00106
Br30 -0.00092 -0.00031 -0.00080
Br31 0.00054 -0.00006 -0.00102
Br32 -0.00098 0.00031 0.00096
Br33 -0.00101 0.00005 0.00066
Br34 -0.00186 0.00037 0.00119
Br35 -0.00077 -0.00003 -0.00035
Br36 0.00153 -0.00098 -0.00153
Br37 0.00075 0.00019 -0.00008
Br38 0.00071 -0.00095 0.00035
Br39 0.00139 -0.00072 0.00022
Br40 0.00111 -0.00071 0.00032
Br41 -0.00147 0.00087 -0.00094
Br42 -0.00042 -0.00009 0.00028
Br43 -0.00071 0.00057 0.00054
Br44 -0.00138 0.00067 -0.00047
Gd1 0.00013 0.00084 -0.00123
Gd2 0.00035 -0.00093 0.00080
Gd3 0.00009 -0.00138 -0.00055
Gd4 -0.00108 0.00115 -0.00149
Ho1 0.01720 -0.02442 0.01072
Ho2 0.04279 0.02008 0.01561
Ho3 -0.00031 -0.00017 -0.00124
Ho4 0.00095 -0.00107 0.00247
Sc1 -0.00090 0.00164 -0.00063
Sc2 -0.00112 -0.00172 -0.00122
Sc3 0.00102 -0.00162 0.00255
Sc4 0.00031 0.00079 -0.00147
Sn1 0.00036 -0.00091 -0.00213
Sn2 0.00037 0.00056 0.00085
Sn3 -0.00012 0.00000 -0.00194
Sn4 0.00028 0.00095 0.00077

Br15 moved by -0.01500 0.00002 0.00000
Br1 -0.00148 -0.00040 0.00004
Br2 -0.00169 0.00050 -0.00039
Br3 0.00243 -0.00096 -0.00028
Br4 0.00130 -0.00277 0.00087
Br5 0.00092 0.00025 -0.00030
Br6 0.00122 -0.00002 -0.00026
Br7 0.00103 -0.00022 0.00070
Br8 -0.00734 -0.00222 -0.00167
Br9 -0.00119 0.00172 0.00202
Br10 -0.00128 0.00037 0.00090
Br11 -0.00110 0.00004 0.00043
Br12 -0.00134 0.00101 0.00055
Br13 -0.00179 0.00034 -0.00095
Br14 0.00169 -0.00150 -0.00303
Br15 0.08172 -0.00285 0.02494
Br16 0.00123 -0.00089 0.00020
Br17 0.00081 -0.00009 0.00014
Br18 0.00072 -0.00012 0.00037
Br19 -0.01238 0.00374 -0.00469
Br20 -0.00688 0.00013 0.00409
Br21 -0.00102 0.00082 0.00015
Br22 -0.00136 0.00170 -0.00057
Br23 -0.00176 -0.00034 0.00091
Br24 -0.00055 0.00034 0.00011
Br25 0.00147 -0.00003 -0.00135
Br26 0.00124 -0.00190 0.00049
Br27 0.00149 0.00056 -0.00034
Br28 0.00132 -0.00052 -0.00023
Br29 0.00119 -0.00036 0.00116
Br30 -0.00253 0.00184 -0.00141
Br31 0.00018 -0.00011 -0.00002
Br32 -0.00096 0.00030 0.00063
Br33 -0.00086 -0.00043 0.00036
Br34 -0.00186 0.00029 0.00103
Br35 -0.00068 -0.00016 -0.00025
Br36 0.00154 -0.00125 -0.00139
Br37 0.00063 -0.00061 0.00008
Br38 0.00070 -0.00108 0.00031
Br39 0.00134 -0.00091 0.00006
Br40 0.00103 -0.00066 0.00031
Br41 -0.00151 -0.00039 -0.00075
Br42 -0.00034 -0.00022 0.00034
Br43 -0.00069 0.00047 0.00029
Br44 -0.00132 0.00037 -0.00057
Gd1 0.00016 0.00060 -0.00074
Gd2 -0.00034 0.00005 0.00031
Gd3 0.00043 -0.00103 0.00089
Gd4 -0.00053 -0.00015 -0.00201
Ho1 -0.01600 0.02331 -0.00691
Ho2 -0.04003 -0.02048 -0.01152
Ho3 -0.00028 -0.00007 -0.00078
Ho4 -0.00028 0.00163 0.00129
Sc1 0.00160 -0.00033 -0.00228
Sc2 0.00070 -0.00042 -0.00127
Sc3 0.00068 0.00137 0.00195
Sc4 0.00036 0.00133 -0.00147
Sn1 0.00037 -0.00117 -0.00155
Sn2 -0.00037 -0.00056 0.00156
Sn3 -0.00002 0.00029 -0.00160
Sn4 0.00027 0.00179 0.00111

Br15 moved by -0.00190 0.01488 0.00000
Br1 -0.00159 -0.00053 0.00089
Br2 -0.00168 0.00089 -0.00188
Br3 0.00208 0.00205 -0.00723
Br4 0.00253 0.00451 0.00050
Br5 0.00087 0.00023 -0.00030
Br6 0.00085 -0.00056 -0.00084
Br7 0.00123 0.00035 0.00098
Br8 0.00032 0.00728 0.00144
Br9 -0.00443 0.00309 0.00697
Br10 -0.00129 0.00031 0.00059
Br11 -0.00124 -0.00094 0.00009
Br12 -0.00129 0.00051 0.00006
Br13 -0.00052 -0.00057 0.00069
Br14 0.00316 0.00064 0.00442
Br15 0.01267 -0.07197 0.01079
Br16 0.00117 -0.00136 0.00018
Br17 0.00085 -0.00074 0.00079
Br18 0.00047 -0.00147 0.00037
Br19 -0.00651 -0.00398 -0.00307
Br20 0.00120 -0.00063 -0.00362
Br21 -0.00111 0.00054 0.00012
Br22 -0.00159 0.00055 -0.00015
Br23 -0.00169 -0.00012 0.00065
Br24 -0.00035 0.00106 0.00045
Br25 0.00142 0.00075 -0.00052
Br26 0.00335 0.00439 0.00056
Br27 0.00155 0.00065 -0.00032
Br28 0.00144 -0.00004 0.00010
Br29 0.00123 -0.00044 0.00086
Br30 -0.00309 0.01012 -0.00321
Br31 0.00073 0.00015 -0.00131
Br32 -0.00095 0.00036 0.00110
Br33 -0.00095 0.00064 0.00077
Br34 -0.00183 0.00062 0.00136
Br35 -0.00072 0.00082 -0.00042
Br36 0.00171 -0.00050 -0.00207
Br37 0.00108 0.00244 -0.00015
Br38 0.00074 -0.00067 0.00037
Br39 0.00147 -0.00036 -0.00006
Br40 0.00120 0.00009 0.00029
Br41 -0.00077 0.00283 -0.00090
Br42 -0.00077 0.00034 0.00135
Br43 -0.00064 0.00076 0.00046
Br44 -0.00110 0.00139 -0.00078
Gd1 0.00032 0.00149 -0.00056
Gd2 0.00037 -0.00179 0.00308
Gd3 -0.00082 -0.00174 -0.00234
Gd4 -0.00091 -0.00121 -0.00044
Ho1 -0.01643 0.03900 -0.00865
Ho2 0.00824 0.01066 0.00303
Ho3 -0.00035 -0.00086 -0.00116
Ho4 -0.00155 -0.00614 0.00157
Sc1 0.00024 0.00347 0.00146
Sc2 0.00126 -0.00048 -0.00505
Sc3 -0.00056 -0.00656 0.00212
Sc4 0.00030 -0.00072 -0.00234
Sn1 0.00040 -0.00066 -0.00188
Sn2 0.00066 0.00310 0.00165
Sn3 -0.00018 -0.00025 -0.00173
Sn4 -0.00017 -0.00077 0.00083

Br15 moved by 0.00190 -0.01488 0.00000
Br1 -0.00126 -0.00016 -0.00028
Br2 -0.00037 -0.00074 0.00161
Br3 0.00164 -0.00176 0.00423
Br4 -0.00073 -0.00548 0.00031
Br5 0.00095 0.00033 -0.00025
Br6 0.00140 0.00029 0.00027
Br7 0.00102 -0.00047 0.00043
Br8 -0.00326 -0.00617 -0.00227
Br9 0.00380 -0.00251 -0.00578
Br10 -0.00131 0.00043 0.00127
Br11 -0.00133 0.00073 0.00086
Br12 -0.00123 0.00138 0.00131
Br13 -0.00077 0.00158 -0.00079
Br14 -0.00034 -0.00233 -0.00623
Br15 -0.01231 0.07488 -0.01136
Br16 0.00124 -0.00059 0.00027
Br17 0.00080 0.00038 0.00003
Br18 0.00104 0.00100 0.00015
Br19 0.00273 0.00539 0.00095
Br20 -0.00241 0.00067 0.00500
Br21 -0.00097 0.00100 0.00050
Br22 -0.00132 0.00260 -0.00061
Br23 -0.00178 -0.00067 0.00141
Br24 -0.00057 -0.00014 -0.00030
Br25 0.00161 -0.00066 -0.00207
Br26 -0.00151 -0.00497 -0.00040
Br27 0.00145 0.00049 -0.00030
Br28 0.00122 -0.00086 -0.00033
Br29 0.00134 -0.00049 0.00137
Br30 -0.00034 -0.00881 0.00105
Br31 -0.00001 -0.00033 0.00027
Br32 -0.00099 0.00026 0.00050
Br33 -0.00092 -0.00103 0.00024
Br34 -0.00189 0.00003 0.00085
Br35 -0.00074 -0.00103 -0.00018
Br36 0.00136 -0.00174 -0.00085
Br37 0.00030 -0.00288 0.00015
Br38 0.00066 -0.00135 0.00029
Br39 0.00126 -0.00128 0.00034
Br40 0.00093 -0.00147 0.00034
Br41 -0.00222 -0.00237 -0.00078
Br42 0.00002 -0.00065 -0.00074
Br43 -0.00075 0.00028 0.00037
Br44 -0.00161 -0.00035 -0.00025
Gd1 -0.00003 -0.00006 -0.00142
Gd2 -0.00037 0.00092 -0.00201
Gd3 0.00135 -0.00066 0.00270
Gd4 -0.00069 0.00225 -0.00307
Ho1 0.01919 -0.04264 0.01329
Ho2 -0.00711 -0.01258 0.00038
Ho3 -0.00023 0.00063 -0.00086
Ho4 0.00226 0.00677 0.00221
Sc1 0.00046 -0.00218 -0.00444
Sc2 -0.00173 -0.00169 0.00262
Sc3 0.00223 0.00639 0.00237
Sc4 0.00038 0.00285 -0.00058
Sn1 0.00033 -0.00142 -0.00181
Sn2 -0.00068 -0.00313 0.00077
Sn3 0.00005 0.00054 -0.00182
Sn4 0.00072 0.00354 0.00105

Br15 moved by -0.00209 -0.00109 0.01481
Br1 -0.00146 -0.00028 0.00085
Br2 -0.00076 -0.00144 0.00192
Br3 0.00247 -0.00351 0.00265
Br4 0.00048 -0.00082 0.00001
Br5 0.00088 0.00034 -0.00013
Br6 0.00117 -0.00008 0.00022
Br7 0.00125 0.00015 0.00079
Br8 -0.00186 0.00107 0.00021
Br9 -0.00175 0.00240 0.00121
Br10 -0.00129 0.00038 0.00136
Br11 -0.00121 -0.00006 0.00058
Br12 -0.00131 0.00106 0.00145
Br13 0.00013 0.00130 0.00112
Br14 0.00372 0.00151 0.00206
Br15 -0.01238 0.01291 -0.02329
Br16 0.00116 -0.00099 0.00037
Br17 0.00083 -0.00015 0.00089
Br18 0.00091 -0.00005 0.00044
Br19 0.00068 -0.00004 -0.00093
Br20 -0.00327 -0.00099 0.00303
Br21 -0.00102 0.00074 0.00089
Br22 -0.00133 0.00170 -0.00046
Br23 -0.00173 -0.00053 0.00146
Br24 -0.00050 0.00081 0.00016
Br25 0.00162 0.00015 -0.00174
Br26 0.00024 -0.00100 -0.00038
Br27 0.00147 0.00060 -0.00020
Br28 0.00129 -0.00038 0.00009
Br29 0.00134 -0.00076 0.00131
Br30 -0.00157 -0.00108 -0.00031
Br31 0.00049 -0.00021 -0.00089
Br32 -0.00097 0.00031 0.00113
Br33 -0.00087 -0.00012 0.00048
Br34 -0.00186 0.00033 0.00136
Br35 -0.00077 -0.00026 -0.00029
Br36 0.00149 -0.00143 -0.00168
Br37 0.00059 -0.00053 -0.00010
Br38 0.00068 -0.00103 0.00041
Br39 0.00128 -0.00097 0.00052
Br40 0.00109 -0.00087 0.00038
Br41 -0.00163 -0.00009 -0.00098
Br42 -0.00018 -0.00022 -0.00018
Br43 -0.00072 0.00052 0.00065
Br44 -0.00136 0.00022 -0.00049
Gd1 0.00004 0.00070 -0.00210
Gd2 -0.00031 0.00076 -0.00069
Gd3 -0.00029 -0.00182 -0.00035
Gd4 -0.00086 0.00168 -0.00204
Ho1 0.00695 -0.01271 0.00885
Ho2 0.00670 0.00136 0.00729
Ho3 -0.00033 -0.00005 -0.00157
Ho4 0.00072 0.00112 0.00279
Sc1 0.00064 0.00019 -0.00358
Sc2 -0.00026 -0.00185 -0.00229
Sc3 0.00110 0.00063 0.00319
Sc4 0.00021 0.00096 -0.00143
Sn1 0.00035 -0.00102 -0.00261
Sn2 -0.00042 -0.00027 0.00018
Sn3 -0.00008 0.00013 -0.00236
Sn4 0.00038 0.00157 0.00074

Br15 moved by 0.00209 0.00109 -0.01481
Br1 -0.00140 -0.00042 -0.00024
Br2 -0.00130 0.00166 -0.00226
Br3 0.00127 0.00369 -0.00560
Br4 0.00137 -0.00006 0.00081
Br5 0.00094 0.00023 -0.00042
Br6 0.00109 -0.00019 -0.00080
Br7 0.00100 -0.00029 0.00062
Br8 -0.00104 -0.00002 -0.00107
Br9 0.00108 -0.00179 0.00007
Br10 -0.00132 0.00035 0.00050
Br11 -0.00136 -0.00016 0.00037
Br12 -0.00121 0.00084 -0.00010
Br13 -0.00146 -0.00032 -0.00126
Br14 -0.00086 -0.00313 -0.00379
Br15 0.01490 -0.01290 0.02432
Br16 0.00125 -0.00096 0.00007
Br17 0.00083 -0.00021 -0.00007
Br18 0.00059 -0.00043 0.00008
Br19 -0.00450 0.00138 -0.00120
Br20 0.00216 0.00107 -0.00171
Br21 -0.00106 0.00080 -0.00027
Br22 -0.00158 0.00146 -0.00031
Br23 -0.00174 -0.00026 0.00059
Br24 -0.00042 0.00010 -0.00001
Br25 0.00141 -0.00006 -0.00086
Br26 0.00154 0.00033 0.00053
Br27 0.00152 0.00054 -0.00042
Br28 0.00137 -0.00052 -0.00032
Br29 0.00123 -0.00016 0.00091
Br30 -0.00189 0.00258 -0.00188
Br31 0.00022 0.00003 -0.00014
Br32 -0.00097 0.00030 0.00046
Br33 -0.00099 -0.00026 0.00054
Br34 -0.00186 0.00032 0.00086
Br35 -0.00068 0.00007 -0.00031
Br36 0.00158 -0.00081 -0.00125
Br37 0.00080 0.00010 0.00010
Br38 0.00073 -0.00100 0.00025
Br39 0.00144 -0.00067 -0.00024
Br40 0.00105 -0.00049 0.00025
Br41 -0.00136 0.00056 -0.00071
Br42 -0.00058 -0.00008 0.00081
Br43 -0.00067 0.00052 0.00018
Br44 -0.00134 0.00082 -0.00055
Gd1 0.00026 0.00073 0.00013
Gd2 0.00031 -0.00162 0.00179
Gd3 0.00081 -0.00058 0.00072
Gd4 -0.00074 -0.00068 -0.00147
Ho1 -0.00565 0.01212 -0.00543
Ho2 -0.00628 -0.00353 -0.00423
Ho3 -0.00026 -0.00019 -0.00045
Ho4 -0.00004 -0.00054 0.00097
Sc1 0.00006 0.00112 0.00066
Sc2 -0.00018 -0.00029 -0.00017
Sc3 0.00059 -0.00081 0.00129
Sc4 0.00046 0.00117 -0.00151
Sn1 0.00038 -0.00106 -0.00107
Sn2 0.00040 0.00026 0.00224
Sn3 -0.00005 0.00017 -0.00118
Sn4 0.00017 0.00118 0.00115

Br16 moved by 0.01500 -0.00002 0.00000
Br1 -0.00152 -0.00074 0.00137
Br2 -0.00114 -0.00004 -0.00003
Br3 0.00184 0.00016 -0.00146
Br4 0.00092 -0.00036 0.00038
Br5 0.00015 0.00434 0.00014
Br6 0.00019 0.00057 0.00023
Br7 0.00113 0.00019 0.00071
Br8 -0.00146 0.00047 -0.00051
Br9 -0.00029 0.00038 0.00038
Br10 -0.00115 -0.00112 -0.00052
Br11 -0.00134 -0.00017 0.00042
Br12 0.00451 0.00015 0.00326
Br13 -0.00086 0.00062 -0.00002
Br14 0.00139 -0.00102 -0.00119
Br15 0.00111 -0.00009 0.00025
Br16 -0.06816 0.01144 0.00541
Br17 0.00073 0.00036 -0.00117
Br18 0.00008 0.00054 -0.00021
Br19 -0.00191 0.00063 -0.00111
Br20 -0.00045 -0.00004 0.00027
Br21 0.00301 0.00045 0.00039
Br22 -0.00157 0.00117 -0.00060
Br23 -0.00014 0.00047 0.00290
Br24 -0.00049 0.00070 0.00009
Br25 0.00153 0.00011 -0.00155
Br26 0.00086 -0.00040 0.00001
Br27 -0.00046 0.00178 0.00029
Br28 0.00135 -0.00036 -0.00020
Br29 0.00103 -0.00022 0.00202
Br30 -0.00172 0.00081 -0.00114
Br31 0.00039 -0.00014 -0.00065
Br32 0.00362 0.00493 -0.00303
Br33 -0.00089 0.00029 0.00004
Br34 -0.00188 0.00065 0.00134
Br35 -0.00080 -0.00008 -0.00020
Br36 0.00156 -0.00103 -0.00150
Br37 0.00070 -0.00017 -0.00003
Br38 0.00060 -0.00064 0.00036
Br39 0.00131 -0.00061 0.00024
Br40 0.00110 -0.00076 0.00035
Br41 -0.00152 0.00029 -0.00093
Br42 -0.00038 -0.00012 0.00030
Br43 -0.00072 0.00134 0.00055
Br44 -0.00142 0.00075 -0.00065
Gd1 0.02210 -0.02925 -0.00370
Gd2 0.00052 -0.00135 0.00069
Gd3 0.00101 -0.00100 0.00188
Gd4 -0.00001 0.00131 -0.00236
Ho1 0.00063 -0.00034 0.00201
Ho2 0.00025 -0.00081 0.00212
Ho3 0.00024 -0.00193 -0.00201
Ho4 0.00033 0.00011 0.00200
Sc1 0.00175 0.00050 -0.00119
Sc2 0.00035 -0.00239 -0.00137
Sc3 0.00081 -0.00003 0.00261
Sc4 0.00041 0.00077 -0.00170
Sn1 0.03072 0.00887 -0.00369
Sn2 0.00078 0.00076 0.00110
Sn3 0.00096 -0.00142 -0.00251
Sn4 0.00032 0.00073 0.00107

Br16 moved by -0.01500 0.00002 0.00000
Br1 -0.00133 0.00005 -0.00077
Br2 -0.00091 0.00020 -0.00023
Br3 0.00188 0.00012 -0.00158
Br4 0.00091 -0.00052 0.00043
Br5 0.00170 -0.00379 -0.00068
Br6 0.00204 -0.00079 -0.00074
Br7 0.00112 -0.00031 0.00070
Br8 -0.00139 0.00060 -0.00034
Br9 -0.00040 0.00026 0.00090
Br10 -0.00144 0.00188 0.00240
Br11 -0.00123 -0.00005 0.00053
Br12 -0.00697 0.00165 -0.00176
Br13 -0.00045 0.00038 -0.00008
Br14 0.00143 -0.00066 -0.00061
Br15 0.00116 -0.00001 0.00036
Br16 0.06879 -0.01349 -0.00463
Br17 0.00090 -0.00073 0.00199
Br18 0.00141 -0.00099 0.00069
Br19 -0.00188 0.00071 -0.00100
Br20 -0.00071 0.00010 0.00107
Br21 -0.00511 0.00103 0.00014
Br22 -0.00134 0.00199 -0.00016
Br23 -0.00334 -0.00122 -0.00081
Br24 -0.00043 0.00022 0.00007
Br25 0.00150 -0.00001 -0.00105
Br26 0.00091 -0.00026 0.00013
Br27 0.00342 -0.00064 -0.00090
Br28 0.00131 -0.00053 -0.00002
Br29 0.00153 -0.00071 0.00020
Br30 -0.00173 0.00065 -0.00105
Br31 0.00032 -0.00003 -0.00038
Br32 -0.00554 -0.00426 0.00457
Br33 -0.00098 -0.00066 0.00097
Br34 -0.00184 0.00000 0.00088
Br35 -0.00066 -0.00012 -0.00040
Br36 0.00152 -0.00120 -0.00143
Br37 0.00069 -0.00026 0.00003
Br38 0.00081 -0.00137 0.00030
Br39 0.00141 -0.00102 0.00003
Br40 0.00103 -0.00060 0.00028
Br41 -0.00146 0.00018 -0.00076
Br42 -0.00037 -0.00018 0.00032
Br43 -0.00068 -0.00030 0.00027
Br44 -0.00128 0.00029 -0.00039
Gd1 -0.02163 0.02976 0.00162
Gd2 -0.00051 0.00047 0.00039
Gd3 -0.00047 -0.00140 -0.00150
Gd4 -0.00157 -0.00028 -0.00117
Ho1 0.00068 -0.00024 0.00161
Ho2 0.00041 -0.00125 0.00115
Ho3 -0.00081 0.00166 -0.00002
Ho4 0.00036 0.00048 0.00177
Sc1 -0.00101 0.00079 -0.00176
Sc2 -0.00079 0.00024 -0.00108
Sc3 0.00088 -0.00017 0.00189
Sc4 0.00026 0.00135 -0.00124
Sn1 -0.02843 -0.00993 -0.00027
Sn2 -0.00077 -0.00076 0.00133
Sn3 -0.00111 0.00170 -0.00103
Sn4 0.00023 0.00201 0.00082

Br16 moved by -0.00190 0.01488 0.00000
Br1 -0.00121 0.00162 -0.00329
Br2 -0.00117 -0.00102 -0.00020
Br3 0.00173 -0.00015 -0.00088
Br4 0.00091 -0.00027 0.00039
Br5 0.00325 0.00797 -0.00015
Br6 0.00012 0.00313 0.00678
Br7 0.00121 0.00086 0.00046
Br8 -0.00148 0.00044 -0.00054
Br9 -0.00006 0.00032 -0.00019
Br10 -0.00140 0.00508 0.00588
Br11 -0.00133 -0.00120 0.00057
Br12 -0.00467 -0.00050 -0.00240
Br13 -0.00084 -0.00010 -0.00020
Br14 0.00136 -0.00138 -0.00176
Br15 0.00105 -0.00044 0.00026
Br16 0.02123 -0.06426 -0.00370
Br17 0.00355 0.00098 -0.00397
Br18 -0.00006 0.00074 -0.00300
Br19 -0.00197 0.00028 -0.00109
Br20 -0.00045 -0.00033 0.00025
Br21 -0.00378 -0.00332 0.00160
Br22 -0.00185 0.00018 -0.00054
Br23 -0.00179 0.00232 0.00385
Br24 -0.00028 0.00142 -0.00018
Br25 0.00154 0.00039 -0.00171
Br26 0.00087 -0.00044 0.00004
Br27 0.00279 0.00148 -0.00039
Br28 0.00129 0.00066 -0.00069
Br29 0.00284 -0.00080 0.00364
Br30 -0.00167 0.00088 -0.00105
Br31 0.00011 0.00006 0.00019
Br32 0.00141 0.00641 -0.00363
Br33 -0.00064 0.00117 0.00008
Br34 -0.00170 0.00137 0.00136
Br35 -0.00055 0.00078 -0.00013
Br36 0.00168 -0.00071 -0.00108
Br37 0.00075 0.00014 -0.00001
Br38 0.00109 0.00126 0.00032
Br39 0.00146 0.00005 0.00071
Br40 0.00128 0.00014 0.00059
Br41 -0.00143 0.00060 -0.00086
Br42 -0.00041 0.00005 0.00044
Br43 -0.00044 0.00237 0.00050
Br44 -0.00112 0.00190 -0.00012
Gd1 -0.02123 0.03888 -0.00040
Gd2 0.00006 -0.00161 -0.00218
Gd3 -0.00005 -0.00183 0.00389
Gd4 -0.00055 0.00007 -0.00475
Ho1 0.00069 0.00005 0.00195
Ho2 0.00023 -0.00023 0.00233
Ho3 -0.00039 -0.00589 -0.00153
Ho4 0.00032 -0.00050 0.00163
Sc1 0.00034 0.00444 -0.00015
Sc2 -0.00073 -0.00187 0.00130
Sc3 0.00087 -0.00043 0.00226
Sc4 0.00003 -0.00116 -0.00171
Sn1 -0.00080 0.00296 0.00162
Sn2 0.00088 0.00416 0.00083
Sn3 -0.00064 -0.00568 -0.00223
Sn4 -0.00028 -0.00149 0.00096

Br16 moved by 0.00190 -0.01488 0.00000
Br1 -0.00165 -0.00235 0.00396
Br2 -0.00087 0.00118 -0.00005
Br3 0.00200 0.00044 -0.00217
Br4 0.00092 -0.00062 0.00042
Br5 -0.00149 -0.00760 -0.00039
Br6 0.00213 -0.00342 -0.00745
Br7 0.00104 -0.00099 0.00096
Br8 -0.00137 0.00064 -0.00032
Br9 -0.00063 0.00032 0.00147
Br10 -0.00121 -0.00442 -0.00410
Br11 -0.00124 0.00100 0.00038
Br12 0.00217 0.00242 0.00378
Br13 -0.00047 0.00111 0.00010
Br14 0.00146 -0.00030 -0.00004
Br15 0.00122 0.00034 0.00035
Br16 -0.02076 0.06497 0.00455
Br17 -0.00187 -0.00133 0.00476
Br18 0.00156 -0.00122 0.00358
Br19 -0.00182 0.00106 -0.00103
Br20 -0.00071 0.00039 0.00109
Br21 0.00173 0.00489 -0.00100
Br22 -0.00106 0.00298 -0.00022
Br23 -0.00173 -0.00309 -0.00178
Br24 -0.00065 -0.00051 0.00034
Br25 0.00150 -0.00031 -0.00089
Br26 0.00090 -0.00022 0.00010
Br27 0.00028 -0.00033 -0.00024
Br28 0.00137 -0.00157 0.00046
Br29 -0.00026 -0.00013 -0.00140
Br30 -0.00178 0.00058 -0.00114
Br31 0.00060 -0.00024 -0.00123
Br32 -0.00341 -0.00581 0.00523
Br33 -0.00123 -0.00157 0.00094
Br34 -0.00202 -0.00073 0.00086
Br35 -0.00091 -0.00098 -0.00046
Br36 0.00140 -0.00153 -0.00184
Br37 0.00064 -0.00058 0.00001
Br38 0.00032 -0.00330 0.00034
Br39 0.00127 -0.00168 -0.00044
Br40 0.00086 -0.00152 0.00004
Br41 -0.00156 -0.00014 -0.00082
Br42 -0.00034 -0.00036 0.00018
Br43 -0.00095 -0.00134 0.00033
Br44 -0.00159 -0.00087 -0.00093
Gd1 0.02326 -0.04014 -0.00184
Gd2 -0.00005 0.00073 0.00330
Gd3 0.00057 -0.00056 -0.00357
Gd4 -0.00105 0.00096 0.00125
Ho1 0.00061 -0.00063 0.00168
Ho2 0.00043 -0.00183 0.00093
Ho3 -0.00021 0.00571 -0.00048
Ho4 0.00036 0.00109 0.00215
Sc1 0.00036 -0.00316 -0.00277
Sc2 0.00030 -0.00030 -0.00379
Sc3 0.00082 0.00024 0.00224
Sc4 0.00064 0.00330 -0.00123
Sn1 0.00175 -0.00480 -0.00537
Sn2 -0.00089 -0.00419 0.00157
Sn3 0.00051 0.00602 -0.00131
Sn4 0.00083 0.00427 0.00092

Br16 moved by -0.00209 -0.00109 0.01481
Br1 -0.00130 -0.00010 -0.00083
Br2 -0.00077 0.00044 -0.00017
Br3 0.00178 0.00012 -0.00095
Br4 0.00095 -0.00049 0.00055
Br5 0.00108 -0.00151 -0.00070
Br6 0.00002 0.00550 0.00521
Br7 0.00104 -0.00038 0.00067
Br8 -0.00140 0.00055 -0.00025
Br9 -0.00061 0.00022 0.00147
Br10 -0.00112 -0.00055 0.00000
Br11 -0.00136 0.00019 0.00056
Br12 0.00082 -0.00017 0.00202
Br13 -0.00054 0.00022 0.00004
Br14 0.00138 -0.00075 -0.00025
Br15 0.00118 -0.00006 0.00047
Br16 0.01477 -0.00165 -0.02426
Br17 -0.00306 -0.00315 0.00394
Br18 0.00174 -0.00341 0.00411
Br19 -0.00186 0.00066 -0.00086
Br20 -0.00090 0.00018 0.00159
Br21 -0.00264 0.00171 0.00114
Br22 -0.00163 0.00156 -0.00035
Br23 -0.00243 -0.00062 -0.00011
Br24 -0.00043 0.00008 0.00010
Br25 0.00148 -0.00007 -0.00091
Br26 0.00093 -0.00030 0.00021
Br27 0.00204 -0.00008 -0.00040
Br28 0.00129 -0.00073 -0.00023
Br29 0.00328 0.00152 0.00412
Br30 -0.00171 0.00069 -0.00093
Br31 0.00023 0.00004 -0.00005
Br32 -0.00164 -0.00142 0.00183
Br33 -0.00115 -0.00055 0.00056
Br34 -0.00186 0.00012 0.00082
Br35 -0.00062 0.00001 -0.00034
Br36 0.00157 -0.00105 -0.00119
Br37 0.00071 -0.00023 0.00009
Br38 0.00071 -0.00130 0.00025
Br39 0.00143 -0.00072 -0.00028
Br40 0.00104 -0.00059 0.00024
Br41 -0.00146 0.00023 -0.00072
Br42 -0.00047 -0.00016 0.00053
Br43 -0.00070 0.00017 0.00021
Br44 -0.00149 0.00077 -0.00060
Gd1 -0.00408 0.00640 0.00469
Gd2 0.00037 -0.00172 0.00056
Gd3 0.00080 -0.00052 -0.00057
Gd4 -0.00174 -0.00064 -0.00127
Ho1 0.00088 -0.00031 0.00071
Ho2 0.00056 -0.00120 0.00043
Ho3 -0.00028 0.00075 -0.00028
Ho4 0.00040 0.00034 0.00137
Sc1 -0.00028 0.00021 -0.00299
Sc2 -0.00081 0.00100 -0.00119
Sc3 0.00096 -0.00016 0.00153
Sc4 0.00036 0.00135 -0.00133
Sn1 -0.00596 -0.00297 0.00183
Sn2 0.00048 -0.00032 0.00027
Sn3 -0.00027 0.00111 -0.00107
Sn4 0.00027 0.00172 0.00097

Br16 moved by 0.00209 0.00109 -0.01481
Br1 -0.00155 -0.00059 0.00142
Br2 -0.00127 -0.00028 -0.00009
Br3 0.00194 0.00016 -0.00209
Br4 0.00089 -0.00039 0.00027
Br5 0.00075 0.00208 0.00015
Br6 0.00223 -0.00593 -0.00592
Br7 0.00121 0.00025 0.00075
Br8 -0.00146 0.00053 -0.00060
Br9 -0.00008 0.00041 -0.00018
Br10 -0.00149 0.00132 0.00189
Br11 -0.00121 -0.00041 0.00039
Br12 -0.00335 0.00204 -0.00067
Br13 -0.00076 0.00078 -0.00014
Br14 0.00144 -0.00093 -0.00155
Br15 0.00110 -0.00004 0.00014
Br16 -0.01236 -0.00050 0.02462
Br17 0.00482 0.00292 -0.00327
Br18 -0.00022 0.00283 -0.00346
Br19 -0.00193 0.00068 -0.00125
Br20 -0.00026 -0.00012 -0.00025
Br21 0.00061 -0.00019 -0.00054
Br22 -0.00128 0.00159 -0.00041
Br23 -0.00105 -0.00016 0.00215
Br24 -0.00049 0.00084 0.00006
Br25 0.00155 0.00016 -0.00168
Br26 0.00084 -0.00036 -0.00007
Br27 0.00096 0.00122 -0.00023
Br28 0.00137 -0.00016 0.00001
Br29 -0.00064 -0.00238 -0.00180
Br30 -0.00174 0.00077 -0.00126
Br31 0.00048 -0.00021 -0.00097
Br32 -0.00033 0.00200 -0.00021
Br33 -0.00072 0.00017 0.00046
Br34 -0.00186 0.00053 0.00140
Br35 -0.00084 -0.00020 -0.00026
Br36 0.00151 -0.00119 -0.00174
Br37 0.00068 -0.00020 -0.00009
Br38 0.00070 -0.00072 0.00041
Br39 0.00130 -0.00091 0.00056
Br40 0.00110 -0.00078 0.00039
Br41 -0.00153 0.00024 -0.00096
Br42 -0.00029 -0.00015 0.00009
Br43 -0.00069 0.00087 0.00062
Br44 -0.00120 0.00027 -0.00043
Gd1 0.00421 -0.00475 -0.00658
Gd2 -0.00038 0.00085 0.00051
Gd3 -0.00030 -0.00189 0.00091
Gd4 0.00013 0.00164 -0.00224
Ho1 0.00043 -0.00027 0.00290
Ho2 0.00010 -0.00086 0.00282
Ho3 -0.00031 -0.00098 -0.00172
Ho4 0.00029 0.00024 0.00240
Sc1 0.00097 0.00109 0.00005
Sc2 0.00035 -0.00312 -0.00125
Sc3 0.00074 -0.00005 0.00296
Sc4 0.00032 0.00078 -0.00160
Sn1 0.00669 0.00094 -0.00543
Sn2 -0.00049 0.00032 0.00214
Sn3 0.00013 -0.00083 -0.00247
Sn4 0.00027 0.00103 0.00091

Br17 moved by 0.01500 -0.00002 0.00000
Br1 -0.00145 -0.00028 0.00020
Br2 -0.00105 0.00000 -0.00012
Br3 0.00181 -0.00005 -0.00157
Br4 0.00092 -0.00039 0.00039
Br5 0.00099 0.00061 -0.00026
Br6 0.00080 0.00056 0.00018
Br7 0.00113 -0.00001 0.00069
Br8 -0.00155 0.00040 -0.00059
Br9 -0.00032 0.00032 0.00056
Br10 -0.00139 0.00056 0.00101
Br11 -0.00133 -0.00008 0.00062
Br12 -0.00135 0.00031 0.00099
Br13 -0.00070 0.00046 -0.00003
Br14 0.00011 -0.00117 0.00033
Br15 0.00116 -0.00002 0.00031
Br16 0.00113 0.00172 -0.00355
Br17 -0.06109 -0.00543 -0.00047
Br18 0.00063 -0.00014 0.00010
Br19 -0.00192 0.00072 -0.00104
Br20 -0.00065 0.00002 0.00081
Br21 -0.00026 -0.00160 0.00140
Br22 0.00221 -0.00062 -0.00159
Br23 -0.00152 0.00004 0.00159
Br24 -0.00047 0.00052 0.00005
Br25 0.00135 0.00073 -0.00223
Br26 0.00081 -0.00054 0.00008
Br27 0.00043 -0.00030 -0.00176
Br28 0.00126 0.00123 0.00048
Br29 0.00124 -0.00052 0.00120
Br30 -0.00171 0.00078 -0.00110
Br31 0.00040 -0.00010 -0.00064
Br32 0.01139 0.00356 0.00504
Br33 0.00298 -0.00007 0.00164
Br34 -0.00184 0.00040 0.00113
Br35 -0.00073 -0.00002 -0.00029
Br36 0.00156 -0.00105 -0.00140
Br37 0.00072 -0.00009 -0.00008
Br38 0.00064 -0.00093 0.00040
Br39 0.00137 -0.00062 0.00020
Br40 0.00098 -0.00068 0.00022
Br41 -0.00148 0.00033 -0.00089
Br42 -0.00035 -0.00015 0.00022
Br43 -0.00082 0.00087 0.00057
Br44 -0.00138 0.00074 -0.00050
Gd1 0.00114 -0.00059 -0.00077
Gd2 0.00020 -0.00099 0.00007
Gd3 0.02214 0.01150 -0.01587
Gd4 -0.00065 0.00043 -0.00190
Ho1 0.00062 -0.00036 0.00188
Ho2 0.00069 -0.00098 0.00121
Ho3 0.00123 -0.00066 -0.00178
Ho4 0.00029 0.00007 0.00194
Sc1 0.00058 0.00081 -0.00157
Sc2 -0.00018 -0.00122 -0.00110
Sc3 0.00071 0.00001 0.00291
Sc4 0.00039 0.00099 -0.00137
Sn1 0.01408 -0.00351 0.01843
Sn2 0.00576 -0.00597 -0.00340
Sn3 0.00000 -0.00026 -0.00187
Sn4 0.00032 0.00070 0.00085

Br17 moved by -0.01500 0.00002 0.00000
Br1 -0.00140 -0.00042 0.00041
Br2 -0.00100 0.00016 -0.00014
Br3 0.00192 0.00034 -0.00147
Br4 0.00092 -0.00049 0.00042
Br5 0.00083 -0.00004 -0.00028
Br6 0.00145 -0.00085 -0.00075
Br7 0.00113 -0.00012 0.00072
Br8 -0.00130 0.00068 -0.00027
Br9 -0.00037 0.00031 0.00072
Br10 -0.00121 0.00017 0.00084
Br11 -0.00126 -0.00008 0.00034
Br12 -0.00117 0.00160 0.00035
Br13 -0.00061 0.00054 -0.00007
Br14 0.00271 -0.00051 -0.00210
Br15 0.00112 -0.00008 0.00030
Br16 0.00129 -0.00371 0.00404
Br17 0.06202 0.00441 0.00163
Br18 0.00087 -0.00033 0.00042
Br19 -0.00187 0.00061 -0.00107
Br20 -0.00050 0.00004 0.00052
Br21 -0.00180 0.00310 -0.00076
Br22 -0.00513 0.00371 0.00073
Br23 -0.00196 -0.00085 0.00045
Br24 -0.00045 0.00040 0.00010
Br25 0.00167 -0.00063 -0.00038
Br26 0.00096 -0.00012 0.00005
Br27 0.00257 0.00141 0.00112
Br28 0.00138 -0.00213 -0.00069
Br29 0.00134 -0.00040 0.00102
Br30 -0.00174 0.00068 -0.00109
Br31 0.00032 -0.00008 -0.00040
Br32 -0.01318 -0.00274 -0.00324
Br33 -0.00488 -0.00028 -0.00063
Br34 -0.00188 0.00025 0.00109
Br35 -0.00073 -0.00017 -0.00031
Br36 0.00151 -0.00118 -0.00152
Br37 0.00067 -0.00033 0.00008
Br38 0.00077 -0.00109 0.00026
Br39 0.00136 -0.00101 0.00008
Br40 0.00116 -0.00069 0.00041
Br41 -0.00151 0.00015 -0.00080
Br42 -0.00041 -0.00016 0.00040
Br43 -0.00057 0.00018 0.00026
Br44 -0.00132 0.00031 -0.00054
Gd1 -0.00086 0.00202 -0.00121
Gd2 -0.00022 0.00011 0.00103
Gd3 -0.02089 -0.01322 0.01541
Gd4 -0.00095 0.00059 -0.00159
Ho1 0.00069 -0.00021 0.00174
Ho2 -0.00003 -0.00107 0.00207
Ho3 -0.00180 0.00042 -0.00026
Ho4 0.00039 0.00051 0.00183
Sc1 0.00012 0.00049 -0.00135
Sc2 -0.00027 -0.00093 -0.00136
Sc3 0.00098 -0.00022 0.00161
Sc4 0.00028 0.00114 -0.00156
Sn1 -0.01342 0.00140 -0.02171
Sn2 -0.00580 0.00587 0.00575
Sn3 -0.00014 0.00055 -0.00168
Sn4 0.00022 0.00203 0.00102

Br17 moved by -0.00190 0.01488 0.00000
Br1 -0.00140 -0.00010 0.00011
Br2 -0.00110 -0.00017 -0.00020
Br3 0.00255 0.00104 -0.00010
Br4 0.00099 -0.00006 0.00054
Br5 0.00085 0.00105 -0.00029
Br6 0.00091 0.00000 -0.00022
Br7 0.00119 0.00020 0.00072
Br8 -0.00147 0.00034 -0.00072
Br9 -0.00044 0.00038 0.00095
Br10 -0.00101 0.00091 0.00059
Br11 -0.00292 0.00848 0.00064
Br12 -0.00120 0.00123 -0.00006
Br13 -0.00064 0.00055 -0.00012
Br14 0.00157 -0.00238 -0.00366
Br15 0.00104 -0.00063 0.00028
Br16 0.00175 -0.00009 -0.00215
Br17 0.00347 -0.04046 0.00770
Br18 0.00072 -0.00016 0.00014
Br19 -0.00172 0.00003 -0.00061
Br20 -0.00036 -0.00015 0.00013
Br21 -0.00341 0.00543 -0.00241
Br22 -0.00215 -0.00225 0.00030
Br23 -0.00214 -0.00139 0.00097
Br24 -0.00040 0.00072 0.00009
Br25 0.00152 0.00070 -0.00265
Br26 0.00084 -0.00053 -0.00012
Br27 0.00277 0.00177 0.00422
Br28 0.00534 0.00727 0.00030
Br29 0.00122 -0.00073 0.00095
Br30 -0.00155 0.00108 -0.00090
Br31 0.00052 -0.00015 -0.00094
Br32 0.00064 0.00068 0.00388
Br33 -0.00021 0.00349 -0.00009
Br34 -0.00178 0.00057 0.00148
Br35 -0.00075 -0.00011 -0.00032
Br36 0.00149 -0.00031 -0.00123
Br37 0.00078 0.00026 -0.00013
Br38 0.00092 -0.00015 0.00052
Br39 0.00157 0.00024 -0.00007
Br40 0.00126 -0.00061 0.00051
Br41 -0.00147 0.00071 -0.00102
Br42 -0.00044 -0.00003 0.00050
Br43 -0.00036 0.00116 0.00074
Br44 -0.00053 0.00244 -0.00060
Gd1 -0.00078 -0.00026 0.00012
Gd2 -0.00205 -0.00358 0.00121
Gd3 0.00257 0.00576 -0.00398
Gd4 -0.00088 0.00108 -0.00154
Ho1 0.00077 -0.00025 0.00021
Ho2 -0.00015 0.00071 0.00292
Ho3 -0.00118 -0.00107 -0.00354
Ho4 0.00021 -0.00097 0.00161
Sc1 0.00017 0.00101 -0.00056
Sc2 -0.00026 -0.00150 -0.00124
Sc3 0.00047 -0.00031 0.00369
Sc4 0.00026 0.00060 -0.00184
Sn1 -0.00286 0.00718 -0.01049
Sn2 -0.00072 0.00573 0.00597
Sn3 -0.00051 -0.00178 -0.00178
Sn4 -0.00153 -0.00260 0.00153

Br17 moved by 0.00190 -0.01488 0.00000
Br1 -0.00145 -0.00060 0.00050
Br2 -0.00095 0.00033 -0.00006
Br3 0.00116 -0.00077 -0.00297
Br4 0.00084 -0.00082 0.00028
Br5 0.00097 -0.00048 -0.00025
Br6 0.00134 -0.00030 -0.00035
Br7 0.00106 -0.00033 0.00069
Br8 -0.00138 0.00074 -0.00013
Br9 -0.00024 0.00025 0.00031
Br10 -0.00160 -0.00017 0.00128
Br11 0.00038 -0.00884 0.00032
Br12 -0.00132 0.00069 0.00139
Br13 -0.00067 0.00046 0.00002
Br14 0.00125 0.00070 0.00189
Br15 0.00123 0.00053 0.00033
Br16 0.00065 -0.00185 0.00265
Br17 -0.00231 0.04058 -0.00653
Br18 0.00079 -0.00031 0.00038
Br19 -0.00207 0.00132 -0.00151
Br20 -0.00079 0.00021 0.00119
Br21 0.00145 -0.00406 0.00312
Br22 -0.00075 0.00543 -0.00105
Br23 -0.00135 0.00058 0.00106
Br24 -0.00052 0.00020 0.00006
Br25 0.00151 -0.00061 0.00006
Br26 0.00093 -0.00013 0.00025
Br27 0.00022 -0.00060 -0.00476
Br28 -0.00256 -0.00794 -0.00052
Br29 0.00135 -0.00019 0.00126
Br30 -0.00190 0.00038 -0.00129
Br31 0.00020 -0.00003 -0.00010
Br32 -0.00263 -0.00012 -0.00229
Br33 -0.00171 -0.00382 0.00107
Br34 -0.00194 0.00008 0.00074
Br35 -0.00071 -0.00009 -0.00028
Br36 0.00158 -0.00194 -0.00170
Br37 0.00061 -0.00070 0.00012
Br38 0.00049 -0.00188 0.00014
Br39 0.00116 -0.00188 0.00036
Br40 0.00087 -0.00077 0.00011
Br41 -0.00151 -0.00025 -0.00067
Br42 -0.00032 -0.00028 0.00011
Br43 -0.00103 -0.00013 0.00010
Br44 -0.00217 -0.00140 -0.00044
Gd1 0.00108 0.00165 -0.00212
Gd2 0.00208 0.00273 -0.00014
Gd3 -0.00190 -0.00818 0.00416
Gd4 -0.00073 -0.00006 -0.00194
Ho1 0.00054 -0.00032 0.00344
Ho2 0.00080 -0.00279 0.00036
Ho3 0.00060 0.00089 0.00150
Ho4 0.00048 0.00157 0.00218
Sc1 0.00052 0.00028 -0.00234
Sc2 -0.00018 -0.00066 -0.00121
Sc3 0.00122 0.00012 0.00082
Sc4 0.00042 0.00154 -0.00109
Sn1 0.00358 -0.00922 0.00686
Sn2 0.00090 -0.00621 -0.00395
Sn3 0.00037 0.00208 -0.00178
Sn4 0.00205 0.00537 0.00035

Br17 moved by -0.00209 -0.00109 0.01481
Br1 -0.00162 -0.00086 0.00043
Br2 -0.00083 0.00003 0.00042
Br3 0.00209 0.00070 -0.00091
Br4 0.00108 -0.00034 0.00076
Br5 0.00089 -0.00057 -0.00060
Br6 0.00166 -0.00042 -0.00223
Br7 0.00107 -0.00004 0.00085
Br8 -0.00145 0.00018 0.00020
Br9 -0.00097 0.00049 0.00225
Br10 -0.00121 -0.00013 -0.00037
Br11 -0.00236 0.00574 0.00052
Br12 -0.00185 -0.00241 0.00400
Br13 -0.00072 -0.00027 0.00056
Br14 -0.00042 0.00097 0.01480
Br15 0.00141 0.00040 0.00086
Br16 -0.00042 -0.00605 0.00409
Br17 0.00784 0.01046 -0.07226
Br18 0.00068 -0.00093 0.00079
Br19 -0.00174 0.00110 -0.00038
Br20 -0.00182 0.00040 0.00394
Br21 0.00007 -0.00186 -0.00214
Br22 -0.00175 0.00348 0.00066
Br23 -0.00009 0.00296 0.00399
Br24 -0.00037 0.00043 0.00029
Br25 0.00147 -0.00107 0.00053
Br26 0.00093 -0.00075 0.00074
Br27 0.00283 0.00581 0.00337
Br28 0.00091 -0.00235 -0.00305
Br29 0.00164 -0.00069 0.00234
Br30 -0.00164 0.00086 -0.00077
Br31 -0.00057 0.00021 0.00190
Br32 -0.00107 0.00229 -0.00150
Br33 -0.00400 -0.00511 0.00024
Br34 -0.00189 0.00090 0.00118
Br35 -0.00048 0.00049 0.00017
Br36 0.00139 -0.00101 -0.00108
Br37 0.00073 -0.00054 0.00039
Br38 0.00083 -0.00049 -0.00007
Br39 0.00143 -0.00111 -0.00138
Br40 0.00135 -0.00005 0.00079
Br41 -0.00149 -0.00002 -0.00046
Br42 -0.00093 0.00004 0.00174
Br43 -0.00051 0.00080 -0.00132
Br44 -0.00125 0.00049 -0.00069
Gd1 0.00029 0.00476 0.00176
Gd2 -0.00151 -0.00103 0.00247
Gd3 -0.00949 -0.00686 0.01799
Gd4 -0.00023 -0.00069 -0.00636
Ho1 0.00068 -0.00111 -0.00044
Ho2 0.00176 -0.00179 -0.00325
Ho3 -0.00161 -0.00375 0.00290
Ho4 0.00057 0.00043 0.00023
Sc1 0.00142 0.00132 -0.00637
Sc2 0.00021 -0.00020 -0.00251
Sc3 0.00161 0.00055 -0.00083
Sc4 0.00034 0.00024 -0.00277
Sn1 0.00896 -0.00532 0.02090
Sn2 -0.00168 -0.00331 0.00967
Sn3 -0.00021 0.00056 0.00006
Sn4 0.00003 0.00407 0.00295

Br17 moved by 0.00209 0.00109 -0.01481
Br1 -0.00123 0.00016 0.00017
Br2 -0.00121 0.00013 -0.00067
Br3 0.00165 -0.00040 -0.00212
Br4 0.00076 -0.00054 0.00006
Br5 0.00093 0.00113 0.00006
Br6 0.00058 0.00016 0.00164
Br7 0.00118 -0.00009 0.00057
Br8 -0.00141 0.00090 -0.00104
Br9 0.00027 0.00015 -0.00095
Br10 -0.00139 0.00087 0.00222
Br11 -0.00022 -0.00591 0.00043
Br12 -0.00067 0.00427 -0.00261
Br13 -0.00058 0.00127 -0.00065
Br14 0.00329 -0.00266 -0.01721
Br15 0.00087 -0.00051 -0.00024
Br16 0.00278 0.00397 -0.00348
Br17 -0.00792 -0.01089 0.07236
Br18 0.00082 0.00045 -0.00027
Br19 -0.00205 0.00023 -0.00172
Br20 0.00066 -0.00034 -0.00260
Br21 -0.00214 0.00342 0.00271
Br22 -0.00115 -0.00037 -0.00143
Br23 -0.00336 -0.00371 -0.00191
Br24 -0.00055 0.00048 -0.00014
Br25 0.00156 0.00116 -0.00312
Br26 0.00084 0.00010 -0.00060
Br27 0.00019 -0.00457 -0.00386
Br28 0.00173 0.00141 0.00283
Br29 0.00094 -0.00023 -0.00011
Br30 -0.00181 0.00060 -0.00142
Br31 0.00127 -0.00038 -0.00292
Br32 -0.00095 -0.00169 0.00304
Br33 0.00218 0.00477 0.00076
Br34 -0.00183 -0.00025 0.00104
Br35 -0.00097 -0.00068 -0.00077
Br36 0.00168 -0.00122 -0.00184
Br37 0.00066 0.00011 -0.00039
Br38 0.00058 -0.00153 0.00073
Br39 0.00129 -0.00052 0.00165
Br40 0.00079 -0.00131 -0.00017
Br41 -0.00149 0.00049 -0.00122
Br42 0.00017 -0.00034 -0.00111
Br43 -0.00088 0.00024 0.00214
Br44 -0.00145 0.00056 -0.00035
Gd1 -0.00001 -0.00331 -0.00369
Gd2 0.00150 0.00014 -0.00137
Gd3 0.01088 0.00507 -0.01822
Gd4 -0.00138 0.00169 0.00283
Ho1 0.00063 0.00054 0.00404
Ho2 -0.00112 -0.00026 0.00650
Ho3 0.00101 0.00352 -0.00487
Ho4 0.00012 0.00015 0.00352
Sc1 -0.00071 -0.00001 0.00340
Sc2 -0.00065 -0.00193 0.00006
Sc3 0.00008 -0.00076 0.00531
Sc4 0.00033 0.00188 -0.00017
Sn1 -0.00745 0.00294 -0.02287
Sn2 0.00179 0.00305 -0.00732
Sn3 0.00007 -0.00027 -0.00359
Sn4 0.00052 -0.00132 -0.00107

Br18 moved by 0.01500 -0.00002 0.00000
Br1 0.00036 -0.00422 -0.00223
Br2 0.00440 0.00229 0.00042
Br3 0.00189 0.00009 -0.00153
Br4 0.00103 -0.00050 0.00046
Br5 0.00111 0.00250 0.00281
Br6 0.00101 -0.00019 -0.00016
Br7 0.00057 0.00266 0.00027
Br8 -0.00139 0.00061 -0.00033
Br9 -0.00048 0.00116 -0.00174
Br10 -0.00134 0.00038 0.00103
Br11 -0.00131 -0.00020 0.00049
Br12 0.00752 0.00292 -0.00484
Br13 0.01033 -0.00427 0.00575
Br14 0.00139 -0.00081 -0.00063
Br15 0.00117 -0.00034 0.00045
Br16 0.00054 -0.00190 0.00107
Br17 0.00071 -0.00023 0.00032
Br18 -0.08161 0.00396 -0.02177
Br19 -0.00193 0.00040 -0.00102
Br20 -0.00147 0.00078 0.00334
Br21 -0.00119 0.00069 0.00022
Br22 -0.00150 0.00151 -0.00036
Br23 -0.00177 -0.00019 0.00066
Br24 0.00011 -0.00044 0.00018
Br25 0.00151 0.00008 -0.00113
Br26 0.00099 -0.00020 0.00021
Br27 0.00151 0.00072 -0.00036
Br28 0.00135 -0.00040 -0.00010
Br29 0.00078 0.00154 0.00064
Br30 -0.00163 0.00084 -0.00121
Br31 0.00027 0.00002 -0.00030
Br32 -0.00097 0.00031 0.00078
Br33 -0.00095 -0.00006 0.00055
Br34 -0.00192 0.00052 0.00109
Br35 -0.00074 0.00052 -0.00041
Br36 0.00156 -0.00108 -0.00135
Br37 0.00072 -0.00009 0.00002
Br38 0.00073 -0.00086 0.00033
Br39 0.00127 -0.00063 0.00041
Br40 0.00116 -0.00021 0.00025
Br41 -0.00144 0.00035 -0.00080
Br42 -0.00033 -0.00009 0.00020
Br43 -0.00067 0.00072 0.00052
Br44 -0.00134 0.00059 -0.00050
Gd1 0.00343 0.00109 -0.00245
Gd2 0.00008 -0.00041 0.00030
Gd3 0.00020 -0.00123 0.00001
Gd4 -0.00064 -0.00134 -0.00149
Ho1 0.00000 0.00029 0.00260
Ho2 0.00051 -0.00092 0.00070
Ho3 -0.00034 -0.00051 -0.00082
Ho4 0.00016 0.00012 0.00181
Sc1 0.03594 0.01655 0.01049
Sc2 0.01660 -0.02142 0.00738
Sc3 0.00079 -0.00042 0.00190
Sc4 0.00109 -0.00030 -0.00083
Sn1 0.00119 -0.00100 -0.00127
Sn2 0.00014 0.00021 0.00115
Sn3 0.00058 -0.00107 -0.00192
Sn4 0.00026 0.00109 0.00076

Br18 moved by -0.01500 0.00002 0.00000
Br1 -0.00322 0.00350 0.00284
Br2 -0.00643 -0.00206 -0.00066
Br3 0.00184 0.00019 -0.00152
Br4 0.00081 -0.00038 0.00036
Br5 0.00074 -0.00195 -0.00336
Br6 0.00124 -0.00009 -0.00042
Br7 0.00170 -0.00281 0.00116
Br8 -0.00146 0.00047 -0.00052
Br9 -0.00019 -0.00051 0.00296
Br10 -0.00126 0.00036 0.00084
Br11 -0.00127 -0.00003 0.00046
Br12 -0.00993 -0.00095 0.00603
Br13 -0.01147 0.00513 -0.00565
Br14 0.00143 -0.00087 -0.00116
Br15 0.00111 0.00023 0.00016
Br16 0.00188 -0.00008 -0.00061
Br17 0.00095 -0.00013 0.00050
Br18 0.08112 -0.00541 0.02143
Br19 -0.00186 0.00094 -0.00109
Br20 0.00029 -0.00073 -0.00200
Br21 -0.00089 0.00084 0.00040
Br22 -0.00142 0.00164 -0.00040
Br23 -0.00170 -0.00059 0.00139
Br24 -0.00103 0.00142 -0.00004
Br25 0.00152 0.00001 -0.00146
Br26 0.00078 -0.00046 -0.00007
Br27 0.00149 0.00042 -0.00026
Br28 0.00131 -0.00049 -0.00012
Br29 0.00179 -0.00245 0.00158
Br30 -0.00182 0.00062 -0.00098
Br31 0.00043 -0.00019 -0.00072
Br32 -0.00097 0.00031 0.00082
Br33 -0.00092 -0.00032 0.00047
Br34 -0.00180 0.00014 0.00113
Br35 -0.00072 -0.00070 -0.00019
Br36 0.00152 -0.00115 -0.00158
Br37 0.00066 -0.00034 -0.00002
Br38 0.00068 -0.00116 0.00033
Br39 0.00146 -0.00100 -0.00013
Br40 0.00098 -0.00114 0.00038
Br41 -0.00155 0.00012 -0.00089
Br42 -0.00042 -0.00022 0.00042
Br43 -0.00072 0.00033 0.00031
Br44 -0.00136 0.00045 -0.00054
Gd1 -0.00312 0.00037 0.00035
Gd2 -0.00008 -0.00045 0.00079
Gd3 0.00032 -0.00118 0.00034
Gd4 -0.00096 0.00231 -0.00201
Ho1 0.00129 -0.00085 0.00104
Ho2 0.00014 -0.00114 0.00255
Ho3 -0.00025 0.00027 -0.00119
Ho4 0.00052 0.00046 0.00197
Sc1 -0.03347 -0.01381 -0.01260
Sc2 -0.01715 0.01880 -0.00963
Sc3 0.00090 0.00021 0.00259
Sc4 -0.00044 0.00241 -0.00211
Sn1 -0.00046 -0.00108 -0.00241
Sn2 -0.00016 -0.00022 0.00127
Sn3 -0.00073 0.00135 -0.00163
Sn4 0.00029 0.00166 0.00112

Br18 moved by -0.00190 0.01488 0.00000
Br1 -0.00721 0.00465 0.00764
Br2 0.00050 0.00595 0.00141
Br3 0.00197 -0.00006 -0.00213
Br4 0.00083 -0.00039 0.00011
Br5 0.00158 0.00040 0.00206
Br6 0.00108 -0.00051 -0.00045
Br7 0.00298 0.00553 0.00098
Br8 -0.00138 0.00101 -0.00009
Br9 0.00156 0.00144 -0.00764
Br10 -0.00113 -0.00005 0.00130
Br11 -0.00133 -0.00056 0.00043
Br12 0.00141 0.00001 -0.00341
Br13 -0.00663 -0.00467 -0.00257
Br14 0.00134 -0.00078 -0.00045
Br15 0.00101 -0.00126 0.00037
Br16 0.00205 0.00021 -0.00284
Br17 0.00094 -0.00009 -0.00025
Br18 0.01482 -0.06743 0.00827
Br19 -0.00215 -0.00033 -0.00103
Br20 -0.00065 0.00184 0.00808
Br21 -0.00118 0.00055 -0.00011
Br22 -0.00152 0.00148 -0.00039
Br23 -0.00162 0.00042 0.00032
Br24 -0.00131 0.00847 -0.00113
Br25 0.00149 0.00028 -0.00114
Br26 0.00106 0.00011 0.00031
Br27 0.00168 0.00128 -0.00042
Br28 0.00138 -0.00014 -0.00004
Br29 0.00422 0.00632 0.00117
Br30 -0.00162 0.00088 -0.00148
Br31 0.00001 0.00043 0.00037
Br32 -0.00084 0.00081 0.00059
Br33 -0.00090 0.00023 0.00055
Br34 -0.00175 0.00104 0.00217
Br35 -0.00012 0.00257 -0.00040
Br36 0.00158 -0.00106 -0.00171
Br37 0.00068 0.00057 -0.00013
Br38 0.00061 -0.00022 0.00050
Br39 0.00140 -0.00082 0.00079
Br40 0.00150 0.00160 0.00027
Br41 -0.00136 0.00086 -0.00087
Br42 -0.00002 0.00014 -0.00052
Br43 -0.00064 0.00086 0.00063
Br44 -0.00127 0.00067 -0.00053
Gd1 0.00003 0.00654 -0.00013
Gd2 0.00010 0.00003 0.00050
Gd3 0.00005 -0.00170 0.00023
Gd4 -0.00241 -0.00601 -0.00204
Ho1 -0.00027 0.00179 0.00492
Ho2 0.00170 -0.00070 -0.00160
Ho3 -0.00056 -0.00234 -0.00122
Ho4 -0.00001 -0.00073 0.00310
Sc1 0.00190 0.01070 -0.00187
Sc2 -0.01238 0.02805 -0.00891
Sc3 0.00090 -0.00168 0.00155
Sc4 -0.00137 -0.00489 -0.00171
Sn1 -0.00033 -0.00235 -0.00037
Sn2 0.00017 0.00077 0.00172
Sn3 -0.00072 -0.00026 -0.00349
Sn4 0.00016 0.00061 0.00070

Br18 moved by 0.00190 -0.01488 0.00000
Br1 0.00450 -0.00545 -0.00719
Br2 -0.00263 -0.00575 -0.00164
Br3 0.00176 0.00034 -0.00091
Br4 0.00101 -0.00048 0.00071
Br5 0.00024 0.00021 -0.00260
Br6 0.00117 0.00024 -0.00012
Br7 -0.00078 -0.00579 0.00043
Br8 -0.00147 0.00007 -0.00076
Br9 -0.00228 -0.00081 0.00902
Br10 -0.00148 0.00079 0.00056
Br11 -0.00124 0.00034 0.00052
Br12 -0.00400 0.00184 0.00479
Br13 0.00535 0.00575 0.00247
Br14 0.00148 -0.00090 -0.00134
Br15 0.00126 0.00117 0.00024
Br16 0.00036 -0.00217 0.00326
Br17 0.00072 -0.00027 0.00108
Br18 -0.01500 0.06950 -0.00876
Br19 -0.00164 0.00168 -0.00108
Br20 -0.00049 -0.00179 -0.00672
Br21 -0.00090 0.00098 0.00074
Br22 -0.00140 0.00168 -0.00037
Br23 -0.00184 -0.00121 0.00173
Br24 0.00040 -0.00768 0.00130
Br25 0.00154 -0.00019 -0.00145
Br26 0.00071 -0.00078 -0.00017
Br27 0.00132 -0.00015 -0.00021
Br28 0.00128 -0.00076 -0.00018
Br29 -0.00155 -0.00708 0.00107
Br30 -0.00183 0.00058 -0.00070
Br31 0.00069 -0.00061 -0.00140
Br32 -0.00110 -0.00020 0.00100
Br33 -0.00097 -0.00061 0.00047
Br34 -0.00197 -0.00039 0.00004
Br35 -0.00133 -0.00278 -0.00019
Br36 0.00149 -0.00117 -0.00121
Br37 0.00071 -0.00101 0.00013
Br38 0.00080 -0.00180 0.00016
Br39 0.00132 -0.00081 -0.00052
Br40 0.00064 -0.00298 0.00035
Br41 -0.00162 -0.00039 -0.00081
Br42 -0.00075 -0.00044 0.00116
Br43 -0.00075 0.00018 0.00020
Br44 -0.00143 0.00037 -0.00051
Gd1 0.00032 -0.00515 -0.00198
Gd2 -0.00010 -0.00090 0.00058
Gd3 0.00048 -0.00070 0.00012
Gd4 0.00079 0.00706 -0.00148
Ho1 0.00158 -0.00238 -0.00131
Ho2 -0.00104 -0.00136 0.00487
Ho3 -0.00002 0.00211 -0.00079
Ho4 0.00070 0.00132 0.00065
Sc1 -0.00082 -0.00926 -0.00090
Sc2 0.01312 -0.03276 0.00742
Sc3 0.00079 0.00149 0.00294
Sc4 0.00207 0.00707 -0.00121
Sn1 0.00106 0.00031 -0.00333
Sn2 -0.00018 -0.00077 0.00069
Sn3 0.00059 0.00052 -0.00004
Sn4 0.00039 0.00215 0.00118

Br18 moved by -0.00209 -0.00109 0.01481
Br1 -0.00452 0.00509 0.00025
Br2 -0.00115 0.00108 0.00060
Br3 0.00176 0.00006 -0.00056
Br4 0.00086 -0.00071 0.00061
Br5 0.00305 0.00387 0.00397
Br6 0.00117 -0.00008 0.00046
Br7 0.00055 -0.00082 0.00014
Br8 -0.00136 0.00086 -0.00013
Br9 -0.00116 -0.00399 0.00891
Br10 -0.00132 0.00084 0.00125
Br11 -0.00132 0.00000 0.00066
Br12 -0.00769 -0.00185 0.00224
Br13 0.00423 -0.00041 0.00061
Br14 0.00139 -0.00073 -0.00017
Br15 0.00104 0.00018 0.00045
Br16 0.00080 -0.00421 0.00374
Br17 0.00068 -0.00032 0.00097
Br18 -0.00957 0.00994 -0.03192
Br19 -0.00180 0.00081 -0.00076
Br20 0.00105 0.00319 0.00606
Br21 -0.00122 0.00043 0.00088
Br22 -0.00154 0.00147 -0.00023
Br23 -0.00170 -0.00051 0.00069
Br24 -0.00032 -0.00170 0.00077
Br25 0.00149 0.00004 -0.00090
Br26 0.00089 -0.00010 0.00016
Br27 0.00151 0.00024 -0.00037
Br28 0.00132 -0.00049 0.00006
Br29 0.00068 -0.00110 0.00054
Br30 -0.00184 0.00030 -0.00061
Br31 0.00046 -0.00010 -0.00080
Br32 -0.00106 0.00009 0.00102
Br33 -0.00099 -0.00013 0.00064
Br34 -0.00182 0.00021 0.00048
Br35 -0.00086 -0.00044 -0.00043
Br36 0.00152 -0.00109 -0.00093
Br37 0.00069 -0.00035 0.00008
Br38 0.00072 -0.00080 0.00028
Br39 0.00127 -0.00063 0.00054
Br40 0.00095 -0.00096 0.00015
Br41 -0.00146 0.00013 -0.00073
Br42 -0.00035 -0.00029 0.00017
Br43 -0.00071 0.00064 0.00066
Br44 -0.00140 0.00056 -0.00036
Gd1 0.00211 -0.00066 -0.00824
Gd2 -0.00002 -0.00054 -0.00069
Gd3 0.00025 -0.00103 -0.00067
Gd4 -0.00062 0.00102 -0.00079
Ho1 0.00173 -0.00069 -0.00115
Ho2 0.00099 -0.00174 -0.00026
Ho3 -0.00011 0.00006 -0.00081
Ho4 0.00055 0.00093 0.00126
Sc1 0.00501 0.00172 0.00661
Sc2 0.00405 -0.00944 0.00781
Sc3 0.00084 -0.00027 0.00196
Sc4 0.00079 0.00207 -0.00043
Sn1 0.00109 0.00047 -0.00233
Sn2 0.00004 0.00005 0.00007
Sn3 0.00006 -0.00140 -0.00185
Sn4 0.00031 0.00125 0.00040

Br18 moved by 0.00209 0.00109 -0.01481
Br1 0.00170 -0.00585 0.00039
Br2 -0.00094 -0.00095 -0.00086
Br3 0.00197 0.00023 -0.00250
Br4 0.00097 -0.00017 0.00020
Br5 -0.00130 -0.00341 -0.00463
Br6 0.00107 -0.00020 -0.00105
Br7 0.00172 0.00070 0.00128
Br8 -0.00150 0.00022 -0.00073
Br9 0.00046 0.00448 -0.00742
Br10 -0.00128 -0.00012 0.00060
Br11 -0.00125 -0.00022 0.00029
Br12 0.00527 0.00379 -0.00086
Br13 -0.00553 0.00141 -0.00073
Br14 0.00143 -0.00094 -0.00163
Br15 0.00124 -0.00028 0.00016
Br16 0.00162 0.00237 -0.00341
Br17 0.00098 -0.00004 -0.00015
Br18 0.01111 -0.01021 0.03264
Br19 -0.00199 0.00053 -0.00136
Br20 -0.00216 -0.00305 -0.00462
Br21 -0.00085 0.00111 -0.00026
Br22 -0.00138 0.00169 -0.00053
Br23 -0.00177 -0.00027 0.00137
Br24 -0.00061 0.00265 -0.00060
Br25 0.00155 0.00006 -0.00170
Br26 0.00088 -0.00057 -0.00002
Br27 0.00148 0.00090 -0.00025
Br28 0.00134 -0.00040 -0.00028
Br29 0.00190 0.00016 0.00170
Br30 -0.00161 0.00116 -0.00157
Br31 0.00025 -0.00007 -0.00024
Br32 -0.00088 0.00053 0.00058
Br33 -0.00088 -0.00025 0.00038
Br34 -0.00190 0.00044 0.00175
Br35 -0.00060 0.00025 -0.00016
Br36 0.00156 -0.00114 -0.00200
Br37 0.00070 -0.00008 -0.00008
Br38 0.00068 -0.00123 0.00039
Br39 0.00146 -0.00101 -0.00027
Br40 0.00118 -0.00041 0.00048
Br41 -0.00153 0.00034 -0.00096
Br42 -0.00040 -0.00002 0.00045
Br43 -0.00068 0.00040 0.00017
Br44 -0.00130 0.00047 -0.00068
Gd1 -0.00186 0.00211 0.00635
Gd2 0.00002 -0.00032 0.00180
Gd3 0.00027 -0.00138 0.00103
Gd4 -0.00099 0.00001 -0.00274
Ho1 -0.00042 0.00010 0.00478
Ho2 -0.00034 -0.00032 0.00355
Ho3 -0.00048 -0.00030 -0.00122
Ho4 0.00014 -0.00034 0.00252
Sc1 -0.00441 -0.00045 -0.00975
Sc2 -0.00445 0.00714 -0.01044
Sc3 0.00086 0.00007 0.00255
Sc4 -0.00012 0.00005 -0.00251
Sn1 -0.00037 -0.00257 -0.00136
Sn2 -0.00006 -0.00006 0.00236
Sn3 -0.00020 0.00172 -0.00171
Sn4 0.00024 0.00151 0.00149

Br19 moved by 0.01500 -0.00002 0.00000
Br1 -0.00148 -0.00042 0.00061
Br2 -0.00091 0.00005 -0.00007
Br3 0.00692 0.00126 -0.00446
Br4 0.00660 0.00260 0.00150
Br5 0.00088 0.00022 -0.00023
Br6 0.00088 -0.00044 -0.00037
Br7 0.00117 0.00000 0.00081
Br8 -0.00189 0.00264 -0.00084
Br9 -0.00118 0.00072 0.00271
Br10 -0.00138 0.00028 0.00101
Br11 -0.00191 -0.00064 0.00091
Br12 -0.00126 0.00091 0.00077
Br13 -0.00067 0.00021 0.00012
Br14 0.00166 -0.00271 -0.00228
Br15 0.01162 -0.00329 0.00408
Br16 0.00119 -0.00105 0.00025
Br17 0.00080 -0.00001 0.00057
Br18 0.00072 -0.00050 0.00034
Br19 -0.07783 0.00319 -0.02780
Br20 -0.00050 0.00050 -0.00102
Br21 -0.00108 0.00069 0.00068
Br22 -0.00182 0.00281 0.00126
Br23 -0.00173 -0.00036 0.00117
Br24 -0.00036 0.00056 0.00022
Br25 0.00141 0.00016 -0.00143
Br26 0.00165 -0.00150 0.00029
Br27 0.00150 0.00068 -0.00027
Br28 0.00135 -0.00029 -0.00006
Br29 0.00139 -0.00036 0.00102
Br30 -0.00211 0.00224 -0.00157
Br31 0.00038 -0.00003 -0.00061
Br32 -0.00103 0.00050 0.00101
Br33 -0.00088 0.00005 0.00053
Br34 -0.00185 0.00039 0.00132
Br35 -0.00069 0.00001 -0.00025
Br36 0.00151 -0.00089 -0.00183
Br37 0.00068 0.00040 -0.00011
Br38 0.00068 -0.00096 0.00036
Br39 0.00137 -0.00082 0.00016
Br40 0.00112 -0.00057 0.00037
Br41 -0.00144 0.00070 -0.00093
Br42 -0.00046 -0.00008 0.00053
Br43 -0.00069 0.00058 0.00039
Br44 -0.00135 0.00056 -0.00058
Gd1 0.00026 0.00097 -0.00131
Gd2 0.00095 -0.00051 0.00149
Gd3 0.00098 -0.00231 0.00027
Gd4 -0.00095 0.00034 -0.00192
Ho1 0.03748 0.01804 0.01634
Ho2 0.01556 -0.02277 0.01134
Ho3 -0.00034 -0.00038 -0.00123
Ho4 0.00059 -0.00143 0.00226
Sc1 -0.00015 0.00119 -0.00094
Sc2 0.00005 -0.00092 -0.00225
Sc3 0.00161 -0.00140 0.00287
Sc4 0.00028 0.00076 -0.00186
Sn1 0.00042 -0.00111 -0.00215
Sn2 0.00207 0.00032 -0.00036
Sn3 -0.00005 0.00020 -0.00193
Sn4 0.00029 0.00103 0.00110

Br19 moved by -0.01500 0.00002 0.00000
Br1 -0.00137 -0.00028 -0.00001
Br2 -0.00114 0.00011 -0.00019
Br3 -0.00319 -0.00106 0.00152
Br4 -0.00480 -0.00356 -0.00070
Br5 0.00094 0.00035 -0.00031
Br6 0.00137 0.00017 -0.00021
Br7 0.00108 -0.00013 0.00060
Br8 -0.00098 -0.00154 -0.00002
Br9 0.00051 -0.00008 -0.00142
Br10 -0.00122 0.00046 0.00085
Br11 -0.00066 0.00044 0.00003
Br12 -0.00126 0.00099 0.00059
Br13 -0.00064 0.00080 -0.00022
Br14 0.00116 0.00103 0.00046
Br15 -0.00940 0.00332 -0.00364
Br16 0.00122 -0.00090 0.00020
Br17 0.00085 -0.00035 0.00024
Br18 0.00079 0.00002 0.00019
Br19 0.07579 -0.00072 0.02678
Br20 -0.00067 -0.00045 0.00241
Br21 -0.00099 0.00085 -0.00007
Br22 -0.00111 0.00036 -0.00201
Br23 -0.00174 -0.00042 0.00089
Br24 -0.00056 0.00036 -0.00007
Br25 0.00162 -0.00008 -0.00116
Br26 0.00012 0.00076 -0.00013
Br27 0.00149 0.00046 -0.00035
Br28 0.00131 -0.00061 -0.00017
Br29 0.00119 -0.00056 0.00121
Br30 -0.00133 -0.00078 -0.00062
Br31 0.00033 -0.00015 -0.00043
Br32 -0.00092 0.00012 0.00058
Br33 -0.00098 -0.00043 0.00048
Br34 -0.00187 0.00026 0.00090
Br35 -0.00076 -0.00021 -0.00034
Br36 0.00156 -0.00136 -0.00109
Br37 0.00070 -0.00084 0.00011
Br38 0.00073 -0.00106 0.00030
Br39 0.00136 -0.00081 0.00012
Br40 0.00102 -0.00080 0.00026
Br41 -0.00154 -0.00024 -0.00075
Br42 -0.00029 -0.00023 0.00008
Br43 -0.00070 0.00046 0.00045
Br44 -0.00135 0.00048 -0.00045
Gd1 0.00003 0.00046 -0.00066
Gd2 -0.00096 -0.00035 -0.00041
Gd3 -0.00044 -0.00010 0.00010
Gd4 -0.00065 0.00067 -0.00159
Ho1 -0.03798 -0.02013 -0.01364
Ho2 -0.01476 0.02114 -0.00826
Ho3 -0.00025 0.00014 -0.00079
Ho4 0.00009 0.00206 0.00151
Sc1 0.00086 0.00010 -0.00201
Sc2 -0.00049 -0.00122 -0.00020
Sc3 0.00011 0.00122 0.00163
Sc4 0.00039 0.00138 -0.00106
Sn1 0.00031 -0.00097 -0.00154
Sn2 -0.00209 -0.00035 0.00283
Sn3 -0.00009 0.00009 -0.00161
Sn4 0.00026 0.00174 0.00078

Br19 moved by -0.00190 0.01488 0.00000
Br1 -0.00154 -0.00052 0.00070
Br2 -0.00112 0.00003 -0.00042
Br3 0.00305 0.00079 -0.00504
Br4 0.00338 0.00583 0.00184
Br5 0.00088 0.00025 -0.00030
Br6 0.00092 -0.00050 -0.00077
Br7 0.00119 0.00042 0.00104
Br8 -0.00005 0.00506 -0.00018
Br9 -0.00098 0.00140 0.00657
Br10 -0.00116 0.00038 0.00045
Br11 -0.00041 0.00062 -0.00247
Br12 -0.00125 0.00058 0.00008
Br13 -0.00082 -0.00078 0.00000
Br14 -0.00091 0.00311 0.00464
Br15 -0.00332 -0.00474 -0.00171
Br16 0.00117 -0.00136 0.00017
Br17 0.00088 -0.00085 0.00079
Br18 0.00049 -0.00125 0.00028
Br19 0.01063 -0.07423 0.01266
Br20 0.00119 0.00019 -0.00583
Br21 -0.00109 0.00052 0.00005
Br22 -0.00134 0.00118 0.00112
Br23 -0.00168 -0.00021 0.00074
Br24 -0.00029 0.00084 0.00030
Br25 0.00159 0.00069 -0.00061
Br26 -0.00015 0.00930 -0.00156
Br27 0.00155 0.00061 -0.00032
Br28 0.00144 -0.00005 0.00013
Br29 0.00138 -0.00035 0.00072
Br30 0.00055 0.00563 -0.00099
Br31 0.00074 0.00016 -0.00144
Br32 -0.00098 0.00040 0.00113
Br33 -0.00110 0.00069 0.00080
Br34 -0.00184 0.00061 0.00129
Br35 -0.00080 0.00079 -0.00049
Br36 0.00174 -0.00054 -0.00192
Br37 0.00132 0.00256 -0.00014
Br38 0.00077 -0.00064 0.00036
Br39 0.00146 -0.00028 -0.00006
Br40 0.00120 -0.00005 0.00029
Br41 -0.00095 0.00256 -0.00091
Br42 -0.00080 0.00037 0.00132
Br43 -0.00065 0.00076 0.00051
Br44 -0.00111 0.00141 -0.00070
Gd1 0.00026 0.00146 -0.00045
Gd2 -0.00056 -0.00218 0.00272
Gd3 -0.00089 -0.00201 -0.00247
Gd4 -0.00113 -0.00042 -0.00042
Ho1 0.00763 0.01107 0.00378
Ho2 -0.01734 0.03943 -0.01208
Ho3 -0.00033 -0.00081 -0.00121
Ho4 -0.00103 -0.00626 0.00188
Sc1 -0.00055 0.00290 0.00153
Sc2 0.00126 -0.00053 -0.00426
Sc3 -0.00112 -0.00604 0.00175
Sc4 0.00043 -0.00063 -0.00218
Sn1 0.00038 -0.00057 -0.00193
Sn2 0.00022 0.00441 0.00213
Sn3 -0.00023 -0.00033 -0.00167
Sn4 -0.00015 -0.00083 0.00072

Br19 moved by 0.00190 -0.01488 0.00000
Br1 -0.00131 -0.00018 -0.00009
Br2 -0.00092 0.00013 0.00016
Br3 0.00072 -0.00047 0.00198
Br4 -0.00147 -0.00673 -0.00104
Br5 0.00095 0.00031 -0.00024
Br6 0.00134 0.00023 0.00018
Br7 0.00106 -0.00054 0.00037
Br8 -0.00278 -0.00390 -0.00067
Br9 0.00027 -0.00076 -0.00528
Br10 -0.00145 0.00036 0.00140
Br11 -0.00216 -0.00086 0.00346
Br12 -0.00127 0.00132 0.00127
Br13 -0.00049 0.00178 -0.00010
Br14 0.00366 -0.00471 -0.00635
Br15 0.00558 0.00458 0.00232
Br16 0.00124 -0.00060 0.00027
Br17 0.00077 0.00047 0.00003
Br18 0.00101 0.00077 0.00024
Br19 -0.01261 0.07274 -0.01346
Br20 -0.00233 -0.00014 0.00712
Br21 -0.00099 0.00101 0.00055
Br22 -0.00157 0.00195 -0.00188
Br23 -0.00179 -0.00058 0.00131
Br24 -0.00063 0.00008 -0.00014
Br25 0.00144 -0.00060 -0.00197
Br26 0.00191 -0.00981 0.00168
Br27 0.00144 0.00052 -0.00030
Br28 0.00122 -0.00085 -0.00035
Br29 0.00119 -0.00058 0.00151
Br30 -0.00406 -0.00427 -0.00121
Br31 -0.00002 -0.00033 0.00040
Br32 -0.00096 0.00021 0.00046
Br33 -0.00077 -0.00107 0.00022
Br34 -0.00187 0.00004 0.00093
Br35 -0.00065 -0.00098 -0.00011
Br36 0.00133 -0.00169 -0.00100
Br37 0.00007 -0.00297 0.00014
Br38 0.00064 -0.00138 0.00030
Br39 0.00127 -0.00134 0.00034
Br40 0.00094 -0.00132 0.00033
Br41 -0.00203 -0.00208 -0.00078
Br42 0.00005 -0.00067 -0.00071
Br43 -0.00074 0.00028 0.00033
Br44 -0.00159 -0.00036 -0.00034
Gd1 0.00004 -0.00003 -0.00151
Gd2 0.00056 0.00129 -0.00162
Gd3 0.00140 -0.00037 0.00280
Gd4 -0.00048 0.00144 -0.00307
Ho1 -0.00678 -0.01178 -0.00034
Ho2 0.01668 -0.03863 0.01414
Ho3 -0.00025 0.00057 -0.00081
Ho4 0.00174 0.00682 0.00190
Sc1 0.00125 -0.00160 -0.00446
Sc2 -0.00170 -0.00162 0.00179
Sc3 0.00278 0.00580 0.00273
Sc4 0.00024 0.00275 -0.00075
Sn1 0.00035 -0.00150 -0.00175
Sn2 -0.00025 -0.00440 0.00036
Sn3 0.00009 0.00062 -0.00188
Sn4 0.00070 0.00358 0.00115

Br19 moved by -0.00209 -0.00109 0.01481
Br1 -0.00151 -0.00036 0.00102
Br2 -0.00110 -0.00015 0.00004
Br3 -0.00023 -0.00195 -0.00022
Br4 0.00106 0.00045 0.00115
Br5 0.00086 0.00024 -0.00008
Br6 0.00091 -0.00048 0.00037
Br7 0.00123 0.00027 0.00101
Br8 -0.00189 -0.00006 -0.00092
Br9 0.00046 0.00224 0.00420
Br10 -0.00144 0.00024 0.00149
Br11 -0.00199 -0.00262 0.00374
Br12 -0.00135 0.00107 0.00166
Br13 -0.00075 0.00073 0.00008
Br14 0.00043 0.00178 -0.00087
Br15 0.00358 -0.00075 0.00043
Br16 0.00115 -0.00097 0.00041
Br17 0.00084 0.00030 0.00107
Br18 0.00081 -0.00010 0.00056
Br19 -0.01832 0.01522 -0.03039
Br20 -0.00139 -0.00232 0.00627
Br21 -0.00099 0.00069 0.00136
Br22 -0.00086 0.00353 0.00174
Br23 -0.00175 -0.00046 0.00152
Br24 -0.00045 0.00071 0.00016
Br25 0.00166 0.00017 -0.00199
Br26 0.00106 -0.00291 0.00089
Br27 0.00146 0.00070 -0.00015
Br28 0.00130 -0.00033 0.00004
Br29 0.00119 -0.00091 0.00161
Br30 -0.00223 0.00035 -0.00160
Br31 0.00038 -0.00020 -0.00065
Br32 -0.00103 0.00047 0.00118
Br33 -0.00093 -0.00006 0.00046
Br34 -0.00187 0.00036 0.00152
Br35 -0.00072 -0.00024 -0.00020
Br36 0.00151 -0.00147 -0.00199
Br37 0.00056 -0.00056 -0.00013
Br38 0.00063 -0.00105 0.00043
Br39 0.00130 -0.00104 0.00053
Br40 0.00110 -0.00077 0.00041
Br41 -0.00163 -0.00003 -0.00102
Br42 -0.00026 -0.00018 0.00000
Br43 -0.00072 0.00052 0.00058
Br44 -0.00137 0.00016 -0.00055
Gd1 0.00013 0.00084 -0.00247
Gd2 0.00062 0.00134 -0.00012
Gd3 0.00022 -0.00259 0.00024
Gd4 -0.00060 0.00115 -0.00235
Ho1 0.00885 0.00306 0.00952
Ho2 0.00738 -0.01485 0.01113
Ho3 -0.00035 -0.00019 -0.00164
Ho4 0.00058 0.00073 0.00297
Sc1 0.00141 0.00011 -0.00430
Sc2 0.00047 -0.00167 -0.00306
Sc3 0.00137 0.00088 0.00339
Sc4 0.00028 0.00085 -0.00174
Sn1 0.00038 -0.00121 -0.00289
Sn2 0.00011 -0.00057 -0.00230
Sn3 0.00000 0.00031 -0.00251
Sn4 0.00039 0.00159 0.00094

Br19 moved by 0.00209 0.00109 -0.01481
Br1 -0.00135 -0.00034 -0.00040
Br2 -0.00094 0.00031 -0.00030
Br3 0.00392 0.00221 -0.00283
Br4 0.00082 -0.00130 -0.00033
Br5 0.00096 0.00031 -0.00046
Br6 0.00133 0.00019 -0.00093
Br7 0.00102 -0.00040 0.00040
Br8 -0.00097 0.00113 0.00007
Br9 -0.00119 -0.00165 -0.00297
Br10 -0.00117 0.00049 0.00037
Br11 -0.00059 0.00231 -0.00268
Br12 -0.00117 0.00082 -0.00029
Br13 -0.00056 0.00027 -0.00018
Br14 0.00238 -0.00343 -0.00093
Br15 -0.00128 0.00065 0.00021
Br16 0.00126 -0.00098 0.00004
Br17 0.00081 -0.00064 -0.00024
Br18 0.00069 -0.00038 -0.00003
Br19 0.01447 -0.01410 0.02784
Br20 0.00023 0.00247 -0.00505
Br21 -0.00109 0.00085 -0.00071
Br22 -0.00203 -0.00031 -0.00244
Br23 -0.00172 -0.00033 0.00054
Br24 -0.00047 0.00021 0.00000
Br25 0.00137 -0.00007 -0.00061
Br26 0.00072 0.00221 -0.00076
Br27 0.00153 0.00044 -0.00047
Br28 0.00136 -0.00056 -0.00027
Br29 0.00139 -0.00001 0.00061
Br30 -0.00122 0.00112 -0.00060
Br31 0.00032 0.00002 -0.00037
Br32 -0.00091 0.00015 0.00042
Br33 -0.00094 -0.00032 0.00056
Br34 -0.00185 0.00029 0.00070
Br35 -0.00073 0.00005 -0.00039
Br36 0.00156 -0.00077 -0.00095
Br37 0.00083 0.00013 0.00013
Br38 0.00078 -0.00097 0.00024
Br39 0.00142 -0.00059 -0.00025
Br40 0.00104 -0.00060 0.00022
Br41 -0.00135 0.00050 -0.00067
Br42 -0.00050 -0.00013 0.00063
Br43 -0.00067 0.00052 0.00024
Br44 -0.00133 0.00087 -0.00049
Gd1 0.00017 0.00060 0.00047
Gd2 -0.00061 -0.00219 0.00122
Gd3 0.00030 0.00016 0.00013
Gd4 -0.00100 -0.00014 -0.00118
Ho1 -0.00743 -0.00361 -0.00566
Ho2 -0.00680 0.01298 -0.00767
Ho3 -0.00024 -0.00005 -0.00039
Ho4 0.00011 -0.00016 0.00082
Sc1 -0.00071 0.00119 0.00135
Sc2 -0.00092 -0.00048 0.00058
Sc3 0.00033 -0.00107 0.00112
Sc4 0.00039 0.00128 -0.00121
Sn1 0.00034 -0.00087 -0.00081
Sn2 -0.00013 0.00056 0.00468
Sn3 -0.00013 -0.00002 -0.00105
Sn4 0.00016 0.00117 0.00095

Br20 moved by 0.01500 -0.00002 0.00000
Br1 -0.00165 -0.00060 -0.00014
Br2 0.00807 0.00398 -0.00320
Br3 0.00181 0.00047 -0.00206
Br4 0.00113 -0.00018 0.00061
Br5 0.00099 -0.00005 -0.00047
Br6 0.00121 -0.00005 -0.00093
Br7 0.00102 -0.00050 0.00081
Br8 -0.00223 -0.00014 0.00024
Br9 -0.00088 0.00131 0.00244
Br10 -0.00130 0.00024 0.00044
Br11 -0.00124 0.00007 0.00029
Br12 0.00006 0.00013 -0.00379
Br13 0.00085 -0.00554 -0.00256
Br14 0.00276 -0.00186 -0.00605
Br15 0.00742 0.00253 -0.00130
Br16 0.00134 -0.00083 -0.00007
Br17 0.00075 0.00003 -0.00084
Br18 -0.00013 -0.00043 0.00175
Br19 -0.00180 0.00247 -0.00174
Br20 -0.03282 0.00618 0.04038
Br21 -0.00112 0.00096 -0.00094
Br22 -0.00133 0.00175 -0.00068
Br23 -0.00183 -0.00006 0.00052
Br24 -0.00056 0.00001 0.00023
Br25 0.00137 -0.00019 -0.00174
Br26 0.00165 -0.00468 -0.00169
Br27 0.00155 0.00078 -0.00050
Br28 0.00134 -0.00056 -0.00060
Br29 0.00104 0.00145 0.00033
Br30 -0.00171 0.00104 -0.00105
Br31 -0.00020 0.00064 0.00123
Br32 -0.00089 0.00041 0.00016
Br33 -0.00086 -0.00052 0.00030
Br34 -0.00186 0.00032 0.00100
Br35 -0.00053 0.00012 -0.00012
Br36 0.00152 -0.00113 -0.00160
Br37 0.00061 -0.00069 0.00015
Br38 0.00069 -0.00108 0.00025
Br39 0.00139 -0.00088 -0.00041
Br40 0.00108 -0.00038 0.00037
Br41 -0.00161 -0.00019 -0.00076
Br42 -0.00069 -0.00009 0.00109
Br43 -0.00066 0.00046 -0.00013
Br44 -0.00135 0.00045 -0.00061
Gd1 0.00085 0.00132 0.00091
Gd2 -0.00004 -0.00069 0.00145
Gd3 0.00097 -0.00062 0.00214
Gd4 -0.00064 -0.00234 -0.00289
Ho1 0.00059 -0.00295 0.00096
Ho2 0.00528 -0.00303 -0.01159
Ho3 -0.00034 -0.00040 -0.00013
Ho4 0.00046 0.00059 0.00130
Sc1 0.00509 -0.00126 -0.01207
Sc2 0.00172 0.00100 -0.00195
Sc3 0.00245 0.00192 0.00172
Sc4 0.00044 0.00138 -0.00206
Sn1 0.00040 -0.00185 -0.00012
Sn2 0.00003 -0.00080 0.00294
Sn3 0.00002 0.00066 -0.00099
Sn4 0.00033 0.00188 0.00173

Br20 moved by -0.01500 0.00002 0.00000
Br1 -0.00121 -0.00009 0.00075
Br2 -0.01001 -0.00372 0.00277
Br3 0.00192 -0.00018 -0.00099
Br4 0.00071 -0.00070 0.00021
Br5 0.00083 0.00061 -0.00007
Br6 0.00104 -0.00022 0.00035
Br7 0.00124 0.00038 0.00061
Br8 -0.00062 0.00120 -0.00111
Br9 0.00019 -0.00067 -0.00116
Br10 -0.00131 0.00050 0.00142
Br11 -0.00133 -0.00029 0.00067
Br12 -0.00257 0.00176 0.00514
Br13 -0.00214 0.00647 0.00242
Br14 0.00004 0.00018 0.00426
Br15 -0.00518 -0.00271 0.00204
Br16 0.00107 -0.00112 0.00052
Br17 0.00090 -0.00039 0.00166
Br18 0.00163 -0.00004 -0.00122
Br19 -0.00197 -0.00111 -0.00040
Br20 0.03158 -0.00611 -0.03901
Br21 -0.00096 0.00057 0.00156
Br22 -0.00159 0.00141 -0.00008
Br23 -0.00164 -0.00073 0.00153
Br24 -0.00037 0.00090 -0.00007
Br25 0.00167 0.00028 -0.00085
Br26 0.00012 0.00406 0.00185
Br27 0.00144 0.00036 -0.00011
Br28 0.00132 -0.00033 0.00038
Br29 0.00152 -0.00239 0.00193
Br30 -0.00174 0.00042 -0.00114
Br31 0.00091 -0.00082 -0.00226
Br32 -0.00106 0.00020 0.00144
Br33 -0.00101 0.00013 0.00071
Br34 -0.00185 0.00033 0.00122
Br35 -0.00093 -0.00031 -0.00048
Br36 0.00155 -0.00111 -0.00133
Br37 0.00078 0.00025 -0.00016
Br38 0.00072 -0.00094 0.00041
Br39 0.00133 -0.00075 0.00069
Br40 0.00105 -0.00099 0.00025
Br41 -0.00138 0.00066 -0.00093
Br42 -0.00007 -0.00022 -0.00047
Br43 -0.00073 0.00058 0.00096
Br44 -0.00135 0.00059 -0.00043
Gd1 -0.00055 0.00011 -0.00289
Gd2 0.00004 -0.00018 -0.00036
Gd3 -0.00045 -0.00179 -0.00178
Gd4 -0.00095 0.00333 -0.00062
Ho1 0.00070 0.00238 0.00267
Ho2 -0.00459 0.00103 0.01525
Ho3 -0.00024 0.00017 -0.00188
Ho4 0.00023 0.00000 0.00247
Sc1 -0.00441 0.00250 0.00874
Sc2 -0.00215 -0.00315 -0.00050
Sc3 -0.00077 -0.00211 0.00277
Sc4 0.00024 0.00075 -0.00087
Sn1 0.00033 -0.00023 -0.00357
Sn2 -0.00004 0.00080 -0.00052
Sn3 -0.00016 -0.00037 -0.00255
Sn4 0.00022 0.00088 0.00015

Br20 moved by -0.00190 0.01488 0.00000
Br1 -0.00138 -0.00009 0.00100
Br2 -0.00161 -0.00126 -0.00125
Br3 0.00195 0.00011 -0.00160
Br4 0.00089 -0.00023 0.00025
Br5 0.00086 0.00062 0.00000
Br6 0.00108 -0.00020 0.00001
Br7 0.00126 0.00062 0.00071
Br8 -0.00095 0.00194 0.00154
Br9 0.00052 0.00216 -0.00006
Br10 -0.00128 0.00047 0.00122
Br11 -0.00125 -0.00021 0.00048
Br12 -0.00176 0.00156 0.00287
Br13 -0.00355 0.00625 0.00356
Br14 0.00089 -0.00016 0.00157
Br15 0.00028 -0.00104 -0.00058
Br16 0.00112 -0.00136 0.00038
Br17 0.00083 -0.00039 0.00092
Br18 0.00161 0.00169 0.00343
Br19 -0.00144 0.00066 -0.00328
Br20 0.00956 -0.01996 -0.01817
Br21 -0.00103 0.00053 0.00086
Br22 -0.00154 0.00124 -0.00022
Br23 -0.00163 -0.00040 0.00092
Br24 -0.00035 0.00116 0.00001
Br25 0.00153 0.00026 -0.00064
Br26 -0.00074 0.00357 0.00267
Br27 0.00155 0.00048 -0.00032
Br28 0.00136 -0.00035 0.00016
Br29 0.00199 0.00028 -0.00298
Br30 -0.00167 0.00091 -0.00119
Br31 0.00118 0.00161 -0.00122
Br32 -0.00101 0.00026 0.00107
Br33 -0.00099 0.00012 0.00074
Br34 -0.00183 0.00048 0.00121
Br35 -0.00076 0.00021 -0.00045
Br36 0.00157 -0.00097 -0.00136
Br37 0.00077 0.00046 -0.00007
Br38 0.00074 -0.00078 0.00038
Br39 0.00136 -0.00067 0.00051
Br40 0.00114 -0.00045 0.00023
Br41 -0.00135 0.00086 -0.00082
Br42 -0.00019 -0.00001 -0.00010
Br43 -0.00070 0.00067 0.00077
Br44 -0.00132 0.00074 -0.00047
Gd1 -0.00005 0.00082 -0.00245
Gd2 0.00000 -0.00064 0.00019
Gd3 0.00000 -0.00117 -0.00116
Gd4 -0.00126 0.00101 -0.00067
Ho1 0.00026 0.00029 0.00288
Ho2 -0.00214 0.00071 0.00825
Ho3 -0.00030 -0.00036 -0.00134
Ho4 0.00015 -0.00089 0.00225
Sc1 -0.00162 0.00364 0.00381
Sc2 -0.00126 -0.00321 -0.00152
Sc3 0.00003 -0.00214 0.00173
Sc4 0.00015 -0.00015 -0.00111
Sn1 0.00037 -0.00024 -0.00227
Sn2 0.00002 0.00077 0.00067
Sn3 -0.00020 -0.00054 -0.00237
Sn4 0.00017 0.00073 0.00036

Br20 moved by 0.00190 -0.01488 0.00000
Br1 -0.00148 -0.00061 -0.00039
Br2 -0.00047 0.00140 0.00100
Br3 0.00177 0.00017 -0.00145
Br4 0.00095 -0.00065 0.00056
Br5 0.00096 -0.00006 -0.00055
Br6 0.00117 -0.00007 -0.00059
Br7 0.00099 -0.00076 0.00070
Br8 -0.00190 -0.00086 -0.00237
Br9 -0.00124 -0.00161 0.00134
Br10 -0.00133 0.00027 0.00064
Br11 -0.00133 -0.00001 0.00048
Br12 -0.00076 0.00033 -0.00150
Br13 0.00235 -0.00538 -0.00376
Br14 0.00193 -0.00151 -0.00338
Br15 0.00202 0.00095 0.00119
Br16 0.00129 -0.00059 0.00007
Br17 0.00083 0.00003 -0.00010
Br18 -0.00012 -0.00217 -0.00295
Br19 -0.00235 0.00068 0.00119
Br20 -0.01075 0.02009 0.01960
Br21 -0.00104 0.00100 -0.00024
Br22 -0.00137 0.00191 -0.00054
Br23 -0.00184 -0.00039 0.00114
Br24 -0.00057 -0.00024 0.00014
Br25 0.00150 -0.00017 -0.00195
Br26 0.00245 -0.00415 -0.00246
Br27 0.00145 0.00065 -0.00030
Br28 0.00131 -0.00055 -0.00039
Br29 0.00059 -0.00119 0.00515
Br30 -0.00177 0.00055 -0.00100
Br31 -0.00044 -0.00170 0.00019
Br32 -0.00093 0.00035 0.00052
Br33 -0.00088 -0.00050 0.00027
Br34 -0.00188 0.00017 0.00101
Br35 -0.00070 -0.00041 -0.00015
Br36 0.00151 -0.00126 -0.00157
Br37 0.00062 -0.00089 0.00007
Br38 0.00066 -0.00124 0.00028
Br39 0.00137 -0.00096 -0.00024
Br40 0.00099 -0.00092 0.00040
Br41 -0.00163 -0.00039 -0.00087
Br42 -0.00056 -0.00030 0.00072
Br43 -0.00070 0.00037 0.00006
Br44 -0.00138 0.00030 -0.00057
Gd1 0.00034 0.00061 0.00048
Gd2 0.00000 -0.00023 0.00091
Gd3 0.00052 -0.00124 0.00151
Gd4 -0.00034 0.00002 -0.00284
Ho1 0.00104 -0.00088 0.00074
Ho2 0.00287 -0.00289 -0.00513
Ho3 -0.00028 0.00013 -0.00068
Ho4 0.00054 0.00147 0.00152
Sc1 0.00225 -0.00222 -0.00662
Sc2 0.00083 0.00106 -0.00094
Sc3 0.00165 0.00195 0.00276
Sc4 0.00053 0.00229 -0.00183
Sn1 0.00036 -0.00184 -0.00142
Sn2 -0.00003 -0.00078 0.00175
Sn3 0.00007 0.00083 -0.00118
Sn4 0.00038 0.00203 0.00152

Br20 moved by -0.00209 -0.00109 0.01481
Br1 -0.00136 0.00062 0.00125
Br2 -0.00780 -0.00556 0.00203
Br3 0.00185 -0.00062 -0.00022
Br4 0.00033 -0.00113 -0.00013
Br5 0.00077 0.00143 0.00057
Br6 0.00086 -0.00039 0.00150
Br7 0.00140 0.00108 0.00042
Br8 0.00047 0.00675 0.00347
Br9 0.00139 -0.00064 -0.00407
Br10 -0.00134 0.00073 0.00229
Br11 -0.00150 -0.00062 0.00108
Br12 -0.00319 0.00287 0.01148
Br13 -0.00273 0.00858 0.00119
Br14 -0.00076 0.00160 0.01179
Br15 -0.00321 -0.00511 0.00214
Br16 0.00080 -0.00144 0.00109
Br17 0.00099 -0.00071 0.00381
Br18 0.00343 0.00730 0.00604
Br19 -0.00365 -0.00632 0.00419
Br20 0.04272 -0.01325 -0.10628
Br21 -0.00089 0.00029 0.00367
Br22 -0.00186 0.00109 0.00048
Br23 -0.00169 -0.00113 0.00217
Br24 -0.00037 0.00167 -0.00033
Br25 0.00153 0.00088 -0.00025
Br26 -0.00039 0.00633 0.00103
Br27 0.00124 -0.00005 0.00034
Br28 0.00129 -0.00013 0.00124
Br29 -0.00074 -0.00956 0.00918
Br30 -0.00177 -0.00013 -0.00125
Br31 0.00213 -0.00066 -0.00506
Br32 -0.00124 -0.00003 0.00258
Br33 -0.00109 0.00085 0.00128
Br34 -0.00184 0.00034 0.00137
Br35 -0.00127 -0.00066 -0.00078
Br36 0.00158 -0.00111 -0.00109
Br37 0.00076 0.00104 -0.00042
Br38 0.00071 -0.00083 0.00057
Br39 0.00126 -0.00062 0.00164
Br40 0.00101 -0.00145 0.00011
Br41 -0.00120 0.00135 -0.00109
Br42 0.00047 -0.00030 -0.00181
Br43 -0.00080 0.00069 0.00190
Br44 -0.00136 0.00069 -0.00027
Gd1 -0.00102 -0.00080 -0.00669
Gd2 0.00020 0.00029 -0.00194
Gd3 -0.00113 -0.00270 -0.00548
Gd4 0.00048 0.00748 0.00224
Ho1 0.00205 0.00668 0.00504
Ho2 -0.01429 0.00333 0.03530
Ho3 -0.00003 0.00068 -0.00335
Ho4 0.00006 -0.00036 0.00346
Sc1 -0.00888 0.00356 0.02146
Sc2 -0.00236 -0.00742 0.00190
Sc3 -0.00086 -0.00622 0.00463
Sc4 0.00008 0.00034 0.00013
Sn1 0.00056 0.00092 -0.00681
Sn2 0.00011 0.00196 -0.00368
Sn3 -0.00018 -0.00138 -0.00386
Sn4 0.00022 -0.00006 -0.00120

Br20 moved by 0.00209 0.00109 -0.01481
Br1 -0.00149 -0.00132 -0.00063
Br2 0.00588 0.00577 -0.00225
Br3 0.00187 0.00091 -0.00284
Br4 0.00150 0.00025 0.00095
Br5 0.00105 -0.00088 -0.00112
Br6 0.00139 0.00012 -0.00208
Br7 0.00086 -0.00121 0.00100
Br8 -0.00329 -0.00560 -0.00427
Br9 -0.00208 0.00131 0.00537
Br10 -0.00126 0.00000 -0.00043
Br11 -0.00107 0.00039 -0.00013
Br12 0.00070 -0.00099 -0.01027
Br13 0.00144 -0.00763 -0.00124
Br14 0.00355 -0.00325 -0.01343
Br15 0.00541 0.00498 -0.00156
Br16 0.00161 -0.00051 -0.00064
Br17 0.00067 0.00035 -0.00299
Br18 -0.00200 -0.00789 -0.00562
Br19 -0.00016 0.00755 -0.00619
Br20 -0.04376 0.01324 0.10734
Br21 -0.00119 0.00125 -0.00305
Br22 -0.00106 0.00207 -0.00124
Br23 -0.00178 0.00035 -0.00010
Br24 -0.00055 -0.00075 0.00050
Br25 0.00150 -0.00078 -0.00237
Br26 0.00214 -0.00696 -0.00093
Br27 0.00175 0.00120 -0.00096
Br28 0.00138 -0.00076 -0.00146
Br29 0.00334 0.00884 -0.00716
Br30 -0.00168 0.00160 -0.00094
Br31 -0.00142 0.00045 0.00401
Br32 -0.00070 0.00065 -0.00098
Br33 -0.00078 -0.00123 -0.00026
Br34 -0.00188 0.00031 0.00086
Br35 -0.00019 0.00046 0.00019
Br36 0.00149 -0.00113 -0.00184
Br37 0.00063 -0.00147 0.00041
Br38 0.00070 -0.00119 0.00010
Br39 0.00147 -0.00101 -0.00136
Br40 0.00112 0.00007 0.00052
Br41 -0.00179 -0.00088 -0.00061
Br42 -0.00123 -0.00001 0.00243
Br43 -0.00059 0.00035 -0.00107
Br44 -0.00133 0.00035 -0.00078
Gd1 0.00133 0.00226 0.00473
Gd2 -0.00020 -0.00114 0.00305
Gd3 0.00162 0.00026 0.00582
Gd4 -0.00208 -0.00644 -0.00583
Ho1 -0.00074 -0.00728 -0.00135
Ho2 0.01337 -0.00473 -0.02872
Ho3 -0.00057 -0.00093 0.00131
Ho4 0.00063 0.00095 0.00032
Sc1 0.01099 -0.00290 -0.02731
Sc2 0.00193 0.00528 -0.00442
Sc3 0.00254 0.00602 -0.00006
Sc4 0.00059 0.00179 -0.00309
Sn1 0.00017 -0.00302 0.00313
Sn2 -0.00013 -0.00194 0.00609
Sn3 0.00004 0.00169 0.00031
Sn4 0.00033 0.00281 0.00309

Br21 moved by 0.01500 -0.00002 0.00000
Br1 -0.00157 0.00031 -0.00058
Br2 -0.00099 0.00012 -0.00013
Br3 0.00210 0.00059 -0.00095
Br4 0.00092 -0.00038 0.00043
Br5 0.00493 0.00035 0.00087
Br6 0.01305 0.00273 0.00370
Br7 0.00114 0.00003 0.00067
Br8 -0.00153 0.00064 -0.00057
Br9 -0.00031 0.00031 0.00052
Br10 -0.00134 0.00206 0.00153
Br11 -0.00233 -0.00103 -0.00106
Br12 -0.00258 0.00069 0.00175
Br13 -0.00073 0.00026 -0.00002
Br14 0.00132 -0.00150 -0.00059
Br15 0.00112 -0.00012 0.00032
Br16 0.00527 -0.00319 -0.00096
Br17 0.00159 -0.00252 0.00146
Br18 0.00061 -0.00040 0.00005
Br19 -0.00194 0.00061 -0.00102
Br20 -0.00066 0.00003 0.00082
Br21 -0.06155 -0.00288 -0.00067
Br22 -0.00167 0.00398 -0.00393
Br23 -0.00179 -0.00060 0.00099
Br24 -0.00043 0.00058 0.00001
Br25 0.00149 0.00011 -0.00140
Br26 0.00085 -0.00036 0.00008
Br27 0.00147 0.00058 -0.00017
Br28 0.00124 -0.00026 -0.00004
Br29 0.00126 -0.00039 0.00111
Br30 -0.00181 0.00075 -0.00119
Br31 0.00038 -0.00008 -0.00059
Br32 -0.00129 0.00098 0.00125
Br33 -0.00086 0.00013 0.00052
Br34 -0.00184 0.00038 0.00116
Br35 -0.00073 -0.00004 -0.00032
Br36 0.00157 -0.00104 -0.00145
Br37 0.00069 -0.00016 -0.00002
Br38 0.00067 -0.00080 0.00035
Br39 0.00125 -0.00051 0.00030
Br40 0.00109 -0.00063 0.00031
Br41 -0.00149 0.00028 -0.00086
Br42 -0.00035 -0.00014 0.00022
Br43 -0.00069 0.00072 0.00048
Br44 -0.00140 0.00062 -0.00045
Gd1 0.02081 0.01241 -0.01577
Gd2 0.00145 -0.00095 -0.00016
Gd3 0.00124 -0.00244 0.00040
Gd4 -0.00084 0.00041 -0.00168
Ho1 0.00081 -0.00036 0.00163
Ho2 0.00055 -0.00090 0.00155
Ho3 -0.00007 -0.00065 -0.00149
Ho4 0.00038 0.00022 0.00198
Sc1 0.00078 0.00068 -0.00197
Sc2 -0.00034 -0.00096 -0.00058
Sc3 0.00090 -0.00024 0.00237
Sc4 0.00029 0.00085 -0.00141
Sn1 0.00625 -0.00711 -0.00644
Sn2 0.01338 -0.00223 0.02062
Sn3 -0.00003 -0.00052 -0.00185
Sn4 0.00034 0.00098 0.00085

Br21 moved by -0.01500 0.00002 0.00000
Br1 -0.00127 -0.00103 0.00121
Br2 -0.00105 0.00004 -0.00013
Br3 0.00164 -0.00028 -0.00208
Br4 0.00092 -0.00050 0.00039
Br5 -0.00308 0.00018 -0.00141
Br6 -0.01094 -0.00320 -0.00448
Br7 0.00111 -0.00017 0.00075
Br8 -0.00133 0.00044 -0.00028
Br9 -0.00039 0.00033 0.00077
Br10 -0.00125 -0.00132 0.00033
Br11 -0.00026 0.00084 0.00203
Br12 0.00006 0.00121 -0.00042
Br13 -0.00058 0.00075 -0.00008
Br14 0.00149 -0.00019 -0.00120
Br15 0.00116 0.00002 0.00029
Br16 -0.00285 0.00131 0.00151
Br17 0.00005 0.00219 -0.00066
Br18 0.00090 -0.00008 0.00048
Br19 -0.00185 0.00073 -0.00109
Br20 -0.00050 0.00004 0.00054
Br21 0.06019 0.00506 0.00094
Br22 -0.00125 -0.00079 0.00314
Br23 -0.00169 -0.00020 0.00106
Br24 -0.00049 0.00033 0.00015
Br25 0.00154 -0.00002 -0.00120
Br26 0.00092 -0.00030 0.00006
Br27 0.00153 0.00049 -0.00046
Br28 0.00142 -0.00064 -0.00019
Br29 0.00132 -0.00052 0.00111
Br30 -0.00164 0.00071 -0.00100
Br31 0.00033 -0.00010 -0.00044
Br32 -0.00065 -0.00035 0.00034
Br33 -0.00101 -0.00051 0.00050
Br34 -0.00188 0.00026 0.00106
Br35 -0.00073 -0.00016 -0.00028
Br36 0.00150 -0.00119 -0.00148
Br37 0.00070 -0.00027 0.00002
Br38 0.00073 -0.00123 0.00031
Br39 0.00148 -0.00113 -0.00002
Br40 0.00105 -0.00074 0.00032
Br41 -0.00149 0.00019 -0.00083
Br42 -0.00041 -0.00016 0.00040
Br43 -0.00071 0.00032 0.00035
Br44 -0.00130 0.00042 -0.00059
Gd1 -0.02126 -0.01167 0.01459
Gd2 -0.00146 0.00010 0.00128
Gd3 -0.00070 0.00003 -0.00005
Gd4 -0.00076 0.00060 -0.00182
Ho1 0.00050 -0.00022 0.00198
Ho2 0.00012 -0.00116 0.00169
Ho3 -0.00049 0.00042 -0.00054
Ho4 0.00031 0.00037 0.00178
Sc1 -0.00008 0.00060 -0.00099
Sc2 -0.00010 -0.00118 -0.00190
Sc3 0.00080 0.00004 0.00213
Sc4 0.00039 0.00129 -0.00152
Sn1 -0.00549 0.00512 0.00282
Sn2 -0.01332 0.00225 -0.01859
Sn3 -0.00011 0.00084 -0.00169
Sn4 0.00021 0.00178 0.00104

Br21 moved by -0.00190 0.01488 0.00000
Br1 -0.00141 0.00031 -0.00103
Br2 -0.00115 -0.00056 -0.00020
Br3 0.00146 -0.00082 -0.00167
Br4 0.00090 -0.00046 0.00038
Br5 0.00165 0.00403 -0.00088
Br6 0.00266 0.00023 0.00285
Br7 0.00114 0.00048 0.00054
Br8 -0.00146 0.00060 -0.00054
Br9 -0.00019 0.00027 0.00025
Br10 0.00251 0.00783 0.00140
Br11 -0.00003 0.00117 0.00508
Br12 -0.00102 -0.00047 -0.00215
Br13 -0.00069 0.00032 -0.00021
Br14 0.00144 -0.00057 -0.00159
Br15 0.00108 -0.00028 0.00025
Br16 0.00039 -0.00485 0.00098
Br17 -0.00166 0.00465 -0.00242
Br18 0.00070 -0.00045 -0.00008
Br19 -0.00196 0.00042 -0.00117
Br20 -0.00038 -0.00018 0.00019
Br21 0.00295 -0.04018 0.00594
Br22 -0.00106 0.00227 -0.00252
Br23 -0.00103 0.00048 0.00239
Br24 -0.00036 0.00095 -0.00002
Br25 0.00155 0.00030 -0.00151
Br26 0.00089 -0.00031 0.00001
Br27 0.00006 0.00951 -0.00011
Br28 0.00163 0.00010 -0.00048
Br29 0.00146 -0.00127 0.00171
Br30 -0.00155 0.00077 -0.00088
Br31 0.00025 -0.00003 -0.00021
Br32 -0.00121 0.00041 0.00091
Br33 -0.00099 0.00057 0.00049
Br34 -0.00189 0.00107 0.00133
Br35 -0.00066 0.00031 -0.00021
Br36 0.00163 -0.00085 -0.00108
Br37 0.00074 0.00003 0.00000
Br38 0.00157 0.00097 0.00027
Br39 0.00168 -0.00016 0.00044
Br40 0.00130 -0.00029 0.00051
Br41 -0.00143 0.00047 -0.00083
Br42 -0.00044 -0.00002 0.00051
Br43 -0.00046 0.00157 0.00018
Br44 -0.00113 0.00139 -0.00035
Gd1 0.00203 0.00755 -0.00467
Gd2 -0.00088 -0.00142 -0.00194
Gd3 -0.00072 -0.00212 0.00133
Gd4 -0.00070 0.00058 -0.00346
Ho1 0.00055 0.00020 0.00204
Ho2 0.00018 -0.00064 0.00247
Ho3 -0.00252 -0.00325 -0.00022
Ho4 0.00029 -0.00017 0.00150
Sc1 -0.00023 0.00247 -0.00011
Sc2 -0.00063 -0.00134 0.00019
Sc3 0.00082 -0.00046 0.00226
Sc4 0.00017 -0.00020 -0.00176
Sn1 -0.00074 0.00544 0.00353
Sn2 -0.00308 0.00807 -0.00744
Sn3 -0.00186 -0.00388 -0.00118
Sn4 -0.00016 -0.00056 0.00097

Br21 moved by 0.00190 -0.01488 0.00000
Br1 -0.00144 -0.00101 0.00164
Br2 -0.00089 0.00072 -0.00005
Br3 0.00228 0.00113 -0.00135
Br4 0.00094 -0.00042 0.00044
Br5 0.00023 -0.00351 0.00038
Br6 -0.00036 -0.00045 -0.00341
Br7 0.00112 -0.00061 0.00087
Br8 -0.00139 0.00047 -0.00031
Br9 -0.00050 0.00037 0.00105
Br10 -0.00523 -0.00731 0.00045
Br11 -0.00253 -0.00141 -0.00422
Br12 -0.00150 0.00236 0.00348
Br13 -0.00062 0.00068 0.00011
Br14 0.00137 -0.00114 -0.00018
Br15 0.00119 0.00018 0.00037
Br16 0.00200 0.00286 -0.00055
Br17 0.00319 -0.00484 0.00315
Br18 0.00081 -0.00003 0.00060
Br19 -0.00182 0.00092 -0.00094
Br20 -0.00079 0.00024 0.00117
Br21 -0.00453 0.04121 -0.00569
Br22 -0.00185 0.00087 0.00172
Br23 -0.00243 -0.00125 -0.00032
Br24 -0.00056 -0.00003 0.00018
Br25 0.00148 -0.00021 -0.00109
Br26 0.00088 -0.00035 0.00014
Br27 0.00290 -0.00824 -0.00051
Br28 0.00103 -0.00099 0.00024
Br29 0.00112 0.00034 0.00052
Br30 -0.00190 0.00069 -0.00130
Br31 0.00045 -0.00015 -0.00081
Br32 -0.00073 0.00022 0.00068
Br33 -0.00088 -0.00095 0.00053
Br34 -0.00182 -0.00041 0.00090
Br35 -0.00079 -0.00050 -0.00038
Br36 0.00144 -0.00138 -0.00184
Br37 0.00065 -0.00046 0.00000
Br38 -0.00016 -0.00299 0.00039
Br39 0.00104 -0.00147 -0.00017
Br40 0.00084 -0.00107 0.00012
Br41 -0.00156 0.00000 -0.00086
Br42 -0.00032 -0.00028 0.00012
Br43 -0.00093 -0.00052 0.00064
Br44 -0.00157 -0.00034 -0.00070
Gd1 -0.00189 -0.00612 0.00287
Gd2 0.00088 0.00050 0.00305
Gd3 0.00123 -0.00025 -0.00095
Gd4 -0.00090 0.00043 -0.00008
Ho1 0.00076 -0.00079 0.00155
Ho2 0.00049 -0.00141 0.00076
Ho3 0.00190 0.00300 -0.00178
Ho4 0.00040 0.00074 0.00226
Sc1 0.00094 -0.00116 -0.00285
Sc2 0.00018 -0.00081 -0.00265
Sc3 0.00087 0.00026 0.00223
Sc4 0.00050 0.00232 -0.00119
Sn1 0.00127 -0.00702 -0.00680
Sn2 0.00307 -0.00811 0.00979
Sn3 0.00174 0.00416 -0.00236
Sn4 0.00071 0.00331 0.00093

Br21 moved by -0.00209 -0.00109 0.01481
Br1 -0.00146 -0.00144 0.00197
Br2 -0.00068 0.00068 0.00043
Br3 0.00348 0.00351 0.00187
Br4 0.00119 0.00013 0.00102
Br5 -0.00214 -0.00469 -0.00053
Br6 0.00113 0.00194 -0.00254
Br7 0.00111 -0.00035 0.00104
Br8 -0.00144 -0.00012 0.00014
Br9 -0.00127 0.00060 0.00307
Br10 -0.00165 -0.00144 -0.00203
Br11 -0.00018 0.00535 0.00429
Br12 -0.00351 0.00282 0.01693
Br13 -0.00064 -0.00011 0.00057
Br14 0.00092 -0.00442 0.00237
Br15 0.00130 -0.00019 0.00090
Br16 0.00078 0.00097 0.00131
Br17 0.00196 -0.00280 -0.00199
Br18 0.00069 -0.00064 0.00084
Br19 -0.00152 0.00050 0.00002
Br20 -0.00181 0.00043 0.00390
Br21 0.00777 0.01008 -0.07040
Br22 -0.00287 -0.00305 0.00285
Br23 -0.00152 0.00013 0.00143
Br24 -0.00042 0.00015 0.00043
Br25 0.00128 -0.00051 -0.00105
Br26 0.00087 -0.00092 0.00066
Br27 0.00061 0.00637 -0.00028
Br28 0.00142 -0.00095 -0.00139
Br29 0.00139 0.00004 0.00179
Br30 -0.00150 0.00133 -0.00053
Br31 -0.00027 0.00010 0.00109
Br32 -0.00046 -0.00002 -0.00110
Br33 -0.00095 -0.00105 0.00019
Br34 -0.00198 0.00041 0.00144
Br35 -0.00059 0.00001 -0.00001
Br36 0.00150 -0.00048 -0.00134
Br37 0.00079 -0.00023 0.00023
Br38 0.00085 -0.00098 0.00013
Br39 0.00155 -0.00053 -0.00162
Br40 0.00117 -0.00051 0.00059
Br41 -0.00153 0.00027 -0.00067
Br42 -0.00094 0.00003 0.00175
Br43 -0.00062 0.00024 -0.00107
Br44 -0.00125 0.00107 -0.00089
Gd1 -0.01008 -0.00525 0.01692
Gd2 -0.00131 -0.00422 0.00427
Gd3 0.00048 0.00292 0.00291
Gd4 -0.00079 -0.00052 -0.00385
Ho1 0.00128 -0.00129 -0.00296
Ho2 0.00137 -0.00046 -0.00330
Ho3 -0.00188 -0.00071 0.00105
Ho4 0.00039 -0.00058 0.00040
Sc1 0.00202 -0.00012 -0.00627
Sc2 0.00064 -0.00032 -0.00415
Sc3 0.00119 0.00065 0.00078
Sc4 0.00052 0.00117 -0.00297
Sn1 -0.00160 -0.00369 0.00685
Sn2 0.00743 -0.00386 0.02154
Sn3 -0.00032 0.00277 0.00028
Sn4 0.00010 0.00178 0.00271

Br21 moved by 0.00209 0.00109 -0.01481
Br1 -0.00139 0.00074 -0.00136
Br2 -0.00136 -0.00051 -0.00069
Br3 0.00023 -0.00326 -0.00494
Br4 0.00064 -0.00102 -0.00020
Br5 0.00392 0.00521 0.00000
Br6 0.00119 -0.00219 0.00202
Br7 0.00114 0.00022 0.00038
Br8 -0.00141 0.00120 -0.00099
Br9 0.00058 0.00003 -0.00180
Br10 -0.00093 0.00222 0.00388
Br11 -0.00242 -0.00569 -0.00347
Br12 0.00094 -0.00092 -0.01496
Br13 -0.00067 0.00111 -0.00067
Br14 0.00191 0.00278 -0.00419
Br15 0.00097 0.00009 -0.00029
Br16 0.00162 -0.00288 -0.00086
Br17 -0.00030 0.00242 0.00286
Br18 0.00081 0.00016 -0.00033
Br19 -0.00228 0.00085 -0.00214
Br20 0.00065 -0.00037 -0.00256
Br21 -0.00814 -0.00848 0.07177
Br22 0.00000 0.00633 -0.00375
Br23 -0.00196 -0.00093 0.00060
Br24 -0.00050 0.00077 -0.00028
Br25 0.00175 0.00061 -0.00154
Br26 0.00090 0.00027 -0.00052
Br27 0.00239 -0.00528 -0.00034
Br28 0.00124 0.00006 0.00118
Br29 0.00118 -0.00094 0.00042
Br30 -0.00195 0.00013 -0.00166
Br31 0.00098 -0.00028 -0.00213
Br32 -0.00148 0.00062 0.00270
Br33 -0.00092 0.00067 0.00083
Br34 -0.00174 0.00024 0.00077
Br35 -0.00087 -0.00020 -0.00059
Br36 0.00157 -0.00176 -0.00157
Br37 0.00060 -0.00020 -0.00024
Br38 0.00055 -0.00105 0.00053
Br39 0.00118 -0.00110 0.00190
Br40 0.00096 -0.00086 0.00003
Br41 -0.00145 0.00020 -0.00102
Br42 0.00019 -0.00034 -0.00114
Br43 -0.00078 0.00080 0.00190
Br44 -0.00145 -0.00003 -0.00015
Gd1 0.00953 0.00608 -0.01833
Gd2 0.00133 0.00335 -0.00322
Gd3 0.00005 -0.00535 -0.00261
Gd4 -0.00082 0.00152 0.00038
Ho1 0.00003 0.00072 0.00661
Ho2 -0.00072 -0.00161 0.00659
Ho3 0.00131 0.00049 -0.00307
Ho4 0.00030 0.00118 0.00338
Sc1 -0.00130 0.00139 0.00334
Sc2 -0.00109 -0.00182 0.00171
Sc3 0.00051 -0.00086 0.00372
Sc4 0.00016 0.00097 0.00005
Sn1 0.00221 0.00188 -0.01047
Sn2 -0.00820 0.00414 -0.02082
Sn3 0.00017 -0.00247 -0.00382
Sn4 0.00045 0.00098 -0.00084

Br22 moved by 0.01500 -0.00002 0.00000
Br1 -0.00141 -0.00029 0.00006
Br2 -0.00105 0.00003 -0.00019
Br3 0.00333 0.00097 0.00045
Br4 0.00086 -0.00042 0.00053
Br5 0.00096 0.00076 -0.00074
Br6 0.00598 0.00449 -0.00419
Br7 0.00109 0.00000 0.00063
Br8 -0.00207 0.00137 -0.00092
Br9 -0.00030 0.00026 0.00049
Br10 -0.00128 0.00046 0.00084
Br11 -0.00335 0.00102 0.00106
Br12 -0.00127 0.00078 0.00040
Br13 -0.00068 0.00044 -0.00010
Br14 0.00777 -0.00154 0.00158
Br15 0.00104 -0.00020 0.00041
Br16 0.00109 -0.00138 0.00000
Br17 0.00451 -0.00039 0.00065
Br18 0.00071 -0.00030 0.00017
Br19 -0.00224 0.00075 -0.00051
Br20 -0.00045 -0.00004 0.00028
Br21 -0.00124 0.00114 -0.00114
Br22 -0.06981 0.01420 0.00515
Br23 -0.00175 -0.00038 0.00111
Br24 -0.00046 0.00050 0.00005
Br25 0.00139 -0.00032 -0.00023
Br26 0.00072 -0.00022 0.00009
Br27 0.00144 0.00052 -0.00036
Br28 0.00145 -0.00201 -0.00164
Br29 0.00127 -0.00051 0.00106
Br30 -0.00170 0.00063 -0.00106
Br31 0.00042 -0.00002 -0.00081
Br32 -0.00184 0.00100 0.00121
Br33 -0.00172 0.00403 0.00096
Br34 -0.00184 0.00040 0.00106
Br35 -0.00073 -0.00001 -0.00033
Br36 0.00153 -0.00078 -0.00124
Br37 0.00066 0.00002 0.00000
Br38 0.00062 -0.00081 0.00019
Br39 0.00133 -0.00001 0.00030
Br40 0.00108 -0.00060 0.00027
Br41 -0.00149 0.00047 -0.00084
Br42 -0.00037 -0.00013 0.00028
Br43 -0.00075 0.00073 0.00052
Br44 -0.00146 0.00090 -0.00049
Gd1 0.00090 0.00088 0.00074
Gd2 0.00055 -0.00223 -0.00047
Gd3 0.02246 -0.03055 -0.00267
Gd4 -0.00084 0.00047 -0.00154
Ho1 0.00148 0.00043 0.00124
Ho2 0.00165 -0.00116 0.00206
Ho3 0.00024 -0.00103 -0.00085
Ho4 0.00042 0.00000 0.00168
Sc1 0.00027 0.00086 -0.00100
Sc2 -0.00027 -0.00101 -0.00086
Sc3 0.00148 -0.00137 0.00212
Sc4 0.00032 0.00088 -0.00133
Sn1 0.00111 -0.00028 -0.00198
Sn2 0.02890 0.00927 -0.00065
Sn3 -0.00002 -0.00048 -0.00166
Sn4 0.00136 -0.00021 0.00016

Br22 moved by -0.01500 0.00002 0.00000
Br1 -0.00144 -0.00041 0.00055
Br2 -0.00099 0.00013 -0.00007
Br3 0.00042 -0.00072 -0.00352
Br4 0.00098 -0.00047 0.00029
Br5 0.00086 -0.00020 0.00020
Br6 -0.00375 -0.00483 0.00367
Br7 0.00116 -0.00013 0.00079
Br8 -0.00077 -0.00032 0.00009
Br9 -0.00039 0.00038 0.00079
Br10 -0.00132 0.00027 0.00103
Br11 0.00081 -0.00124 -0.00012
Br12 -0.00125 0.00112 0.00097
Br13 -0.00063 0.00057 0.00000
Br14 -0.00501 -0.00004 -0.00351
Br15 0.00124 0.00010 0.00021
Br16 0.00132 -0.00057 0.00045
Br17 -0.00283 0.00008 0.00026
Br18 0.00079 -0.00018 0.00035
Br19 -0.00153 0.00060 -0.00160
Br20 -0.00071 0.00010 0.00106
Br21 -0.00082 0.00040 0.00176
Br22 0.06868 -0.01098 -0.00625
Br23 -0.00172 -0.00040 0.00095
Br24 -0.00047 0.00041 0.00011
Br25 0.00164 0.00040 -0.00235
Br26 0.00106 -0.00044 0.00005
Br27 0.00156 0.00061 -0.00026
Br28 0.00121 0.00109 0.00139
Br29 0.00131 -0.00041 0.00117
Br30 -0.00175 0.00083 -0.00113
Br31 0.00029 -0.00016 -0.00022
Br32 -0.00008 -0.00044 0.00033
Br33 -0.00017 -0.00440 0.00006
Br34 -0.00188 0.00025 0.00116
Br35 -0.00073 -0.00019 -0.00027
Br36 0.00154 -0.00146 -0.00169
Br37 0.00073 -0.00045 0.00000
Br38 0.00078 -0.00123 0.00047
Br39 0.00140 -0.00163 -0.00002
Br40 0.00106 -0.00077 0.00035
Br41 -0.00150 -0.00001 -0.00084
Br42 -0.00038 -0.00018 0.00034
Br43 -0.00064 0.00031 0.00031
Br44 -0.00124 0.00013 -0.00055
Gd1 -0.00063 0.00055 -0.00274
Gd2 -0.00057 0.00139 0.00157
Gd3 -0.02213 0.02908 0.00314
Gd4 -0.00077 0.00054 -0.00197
Ho1 -0.00020 -0.00101 0.00241
Ho2 -0.00103 -0.00089 0.00119
Ho3 -0.00084 0.00081 -0.00116
Ho4 0.00027 0.00059 0.00209
Sc1 0.00043 0.00043 -0.00194
Sc2 -0.00018 -0.00113 -0.00160
Sc3 0.00021 0.00119 0.00237
Sc4 0.00035 0.00125 -0.00160
Sn1 -0.00040 -0.00180 -0.00171
Sn2 -0.03045 -0.01030 0.00336
Sn3 -0.00012 0.00079 -0.00189
Sn4 -0.00081 0.00298 0.00172

Br22 moved by -0.00190 0.01488 0.00000
Br1 -0.00140 0.00000 -0.00009
Br2 -0.00114 -0.00035 -0.00020
Br3 0.00187 0.00261 0.00134
Br4 0.00112 0.00037 0.00065
Br5 0.00120 0.00165 -0.00072
Br6 0.00374 0.00616 -0.00500
Br7 0.00119 0.00035 0.00069
Br8 -0.00205 0.00133 -0.00329
Br9 -0.00059 0.00047 0.00141
Br10 -0.00133 0.00148 0.00034
Br11 0.00008 0.00106 0.00041
Br12 -0.00128 0.00043 -0.00016
Br13 -0.00066 0.00039 -0.00007
Br14 -0.00229 -0.00251 -0.00403
Br15 0.00102 -0.00107 0.00032
Br16 0.00081 -0.00238 0.00007
Br17 -0.00180 -0.00428 0.00172
Br18 0.00069 -0.00034 0.00014
Br19 -0.00063 0.00044 0.00095
Br20 -0.00043 -0.00028 0.00023
Br21 0.00134 0.00172 -0.00379
Br22 0.02074 -0.06381 -0.00469
Br23 -0.00187 -0.00070 0.00178
Br24 -0.00038 0.00084 0.00008
Br25 0.00176 0.00192 -0.00488
Br26 0.00071 -0.00091 -0.00014
Br27 0.00140 -0.00051 -0.00017
Br28 0.00132 0.00436 0.00493
Br29 0.00122 -0.00090 0.00109
Br30 -0.00159 0.00154 -0.00079
Br31 0.00065 -0.00009 -0.00138
Br32 -0.00193 0.00347 0.00759
Br33 0.00149 0.00807 0.00071
Br34 -0.00175 0.00073 0.00150
Br35 -0.00075 0.00011 -0.00032
Br36 0.00173 0.00000 -0.00120
Br37 0.00085 0.00072 -0.00029
Br38 0.00093 0.00040 0.00080
Br39 0.00159 0.00106 0.00025
Br40 0.00115 -0.00051 0.00036
Br41 -0.00140 0.00108 -0.00112
Br42 -0.00042 0.00004 0.00044
Br43 -0.00059 0.00138 0.00101
Br44 -0.00095 0.00286 -0.00056
Gd1 -0.00009 0.00009 0.00282
Gd2 -0.00017 -0.00639 -0.00008
Gd3 -0.02300 0.03926 0.00116
Gd4 -0.00075 0.00091 -0.00162
Ho1 0.00084 -0.00071 -0.00112
Ho2 0.00024 0.00264 0.00286
Ho3 -0.00024 -0.00127 -0.00384
Ho4 0.00005 -0.00199 0.00165
Sc1 0.00023 0.00145 -0.00076
Sc2 -0.00020 -0.00146 -0.00127
Sc3 0.00038 -0.00080 0.00481
Sc4 0.00032 0.00025 -0.00174
Sn1 0.00125 0.00313 -0.00223
Sn2 -0.00132 0.00387 0.00477
Sn3 -0.00065 -0.00274 -0.00176
Sn4 -0.00026 -0.00461 0.00043

Br22 moved by 0.00190 -0.01488 0.00000
Br1 -0.00145 -0.00070 0.00071
Br2 -0.00091 0.00050 -0.00006
Br3 0.00189 -0.00234 -0.00439
Br4 0.00072 -0.00125 0.00017
Br5 0.00062 -0.00108 0.00017
Br6 -0.00143 -0.00642 0.00442
Br7 0.00107 -0.00047 0.00072
Br8 -0.00080 -0.00026 0.00239
Br9 -0.00010 0.00016 -0.00012
Br10 -0.00127 -0.00073 0.00152
Br11 -0.00273 -0.00131 0.00055
Br12 -0.00124 0.00147 0.00152
Br13 -0.00065 0.00062 -0.00002
Br14 0.00509 0.00080 0.00221
Br15 0.00125 0.00097 0.00030
Br16 0.00160 0.00042 0.00038
Br17 0.00343 0.00389 -0.00088
Br18 0.00081 -0.00014 0.00038
Br19 -0.00316 0.00091 -0.00308
Br20 -0.00073 0.00034 0.00112
Br21 -0.00344 -0.00019 0.00444
Br22 -0.02171 0.06434 0.00350
Br23 -0.00160 -0.00009 0.00028
Br24 -0.00054 0.00008 0.00008
Br25 0.00128 -0.00181 0.00223
Br26 0.00106 0.00023 0.00028
Br27 0.00160 0.00163 -0.00045
Br28 0.00135 -0.00518 -0.00507
Br29 0.00136 -0.00002 0.00114
Br30 -0.00186 -0.00007 -0.00140
Br31 0.00006 -0.00009 0.00034
Br32 -0.00001 -0.00284 -0.00590
Br33 -0.00329 -0.00826 0.00030
Br34 -0.00197 -0.00007 0.00073
Br35 -0.00071 -0.00031 -0.00027
Br36 0.00134 -0.00223 -0.00173
Br37 0.00054 -0.00115 0.00029
Br38 0.00048 -0.00241 -0.00014
Br39 0.00113 -0.00268 0.00003
Br40 0.00099 -0.00086 0.00027
Br41 -0.00159 -0.00060 -0.00057
Br42 -0.00033 -0.00034 0.00017
Br43 -0.00080 -0.00033 -0.00017
Br44 -0.00174 -0.00180 -0.00048
Gd1 0.00039 0.00133 -0.00477
Gd2 0.00019 0.00547 0.00116
Gd3 0.02178 -0.03901 -0.00051
Gd4 -0.00086 0.00011 -0.00189
Ho1 0.00046 0.00012 0.00473
Ho2 0.00041 -0.00469 0.00037
Ho3 -0.00036 0.00105 0.00179
Ho4 0.00064 0.00257 0.00212
Sc1 0.00047 -0.00015 -0.00218
Sc2 -0.00024 -0.00069 -0.00119
Sc3 0.00130 0.00062 -0.00028
Sc4 0.00035 0.00187 -0.00119
Sn1 -0.00052 -0.00518 -0.00144
Sn2 0.00109 -0.00410 -0.00229
Sn3 0.00050 0.00301 -0.00179
Sn4 0.00080 0.00731 0.00144

Br22 moved by -0.00209 -0.00109 0.01481
Br1 -0.00146 -0.00046 0.00067
Br2 -0.00098 0.00010 0.00002
Br3 0.00118 -0.00017 -0.00275
Br4 0.00102 -0.00036 0.00036
Br5 0.00070 -0.00007 -0.00021
Br6 0.00040 -0.00196 0.00086
Br7 0.00115 -0.00008 0.00082
Br8 -0.00059 -0.00240 0.00297
Br9 -0.00047 0.00044 0.00110
Br10 -0.00133 0.00009 0.00082
Br11 -0.00067 -0.00075 0.00040
Br12 -0.00130 0.00104 0.00131
Br13 -0.00062 0.00051 0.00008
Br14 0.00381 -0.00207 0.00038
Br15 0.00135 0.00030 0.00026
Br16 0.00103 -0.00100 0.00025
Br17 -0.00069 0.00069 0.00122
Br18 0.00078 -0.00023 0.00044
Br19 -0.00034 0.00235 0.00112
Br20 -0.00090 0.00018 0.00159
Br21 -0.00473 -0.00197 0.00352
Br22 0.01287 0.00115 -0.02286
Br23 -0.00182 -0.00043 0.00161
Br24 -0.00044 0.00045 0.00016
Br25 0.00166 0.00027 -0.00244
Br26 0.00099 -0.00058 0.00017
Br27 0.00142 0.00087 -0.00022
Br28 0.00151 -0.00137 -0.00099
Br29 0.00132 -0.00048 0.00130
Br30 -0.00174 0.00083 -0.00117
Br31 0.00008 -0.00018 0.00035
Br32 -0.00211 0.00590 0.00608
Br33 -0.00075 -0.00209 0.00003
Br34 -0.00184 0.00039 0.00138
Br35 -0.00070 -0.00016 -0.00017
Br36 0.00152 -0.00133 -0.00173
Br37 0.00073 -0.00059 0.00004
Br38 0.00056 -0.00076 0.00024
Br39 0.00137 -0.00117 -0.00007
Br40 0.00108 -0.00071 0.00045
Br41 -0.00158 -0.00007 -0.00088
Br42 -0.00047 -0.00015 0.00055
Br43 -0.00062 0.00064 0.00000
Br44 -0.00134 0.00022 -0.00060
Gd1 0.00063 0.00138 -0.00177
Gd2 -0.00002 0.00047 0.00127
Gd3 -0.00408 0.00475 0.00607
Gd4 -0.00055 0.00045 -0.00286
Ho1 -0.00029 -0.00129 0.00227
Ho2 -0.00039 -0.00150 -0.00031
Ho3 0.00011 -0.00144 -0.00099
Ho4 0.00036 0.00061 0.00197
Sc1 0.00059 0.00049 -0.00261
Sc2 -0.00009 -0.00112 -0.00191
Sc3 0.00016 0.00192 0.00221
Sc4 0.00039 0.00111 -0.00196
Sn1 0.00084 -0.00135 -0.00279
Sn2 -0.00667 -0.00223 0.00502
Sn3 -0.00007 0.00049 -0.00176
Sn4 0.00003 0.00240 0.00165

Br22 moved by 0.00209 0.00109 -0.01481
Br1 -0.00139 -0.00024 -0.00006
Br2 -0.00107 0.00006 -0.00028
Br3 0.00256 0.00045 -0.00029
Br4 0.00082 -0.00053 0.00045
Br5 0.00111 0.00063 -0.00034
Br6 0.00188 0.00171 -0.00146
Br7 0.00110 -0.00005 0.00059
Br8 -0.00227 0.00357 -0.00393
Br9 -0.00022 0.00019 0.00017
Br10 -0.00127 0.00065 0.00104
Br11 -0.00191 0.00054 0.00056
Br12 -0.00122 0.00086 0.00005
Br13 -0.00068 0.00049 -0.00018
Br14 -0.00098 0.00041 -0.00217
Br15 0.00092 -0.00040 0.00035
Br16 0.00137 -0.00096 0.00020
Br17 0.00230 -0.00103 -0.00038
Br18 0.00072 -0.00025 0.00008
Br19 -0.00349 -0.00106 -0.00331
Br20 -0.00025 -0.00012 -0.00025
Br21 0.00255 0.00339 -0.00275
Br22 -0.01580 0.00218 0.02218
Br23 -0.00165 -0.00036 0.00044
Br24 -0.00048 0.00047 -0.00001
Br25 0.00137 -0.00018 -0.00013
Br26 0.00078 -0.00008 -0.00003
Br27 0.00157 0.00027 -0.00040
Br28 0.00115 0.00044 0.00073
Br29 0.00125 -0.00045 0.00092
Br30 -0.00171 0.00062 -0.00102
Br31 0.00063 0.00001 -0.00139
Br32 0.00017 -0.00514 -0.00436
Br33 -0.00113 0.00169 0.00099
Br34 -0.00188 0.00026 0.00083
Br35 -0.00076 -0.00004 -0.00042
Br36 0.00155 -0.00090 -0.00119
Br37 0.00065 0.00016 -0.00004
Br38 0.00085 -0.00127 0.00041
Br39 0.00136 -0.00046 0.00034
Br40 0.00105 -0.00066 0.00017
Br41 -0.00141 0.00055 -0.00081
Br42 -0.00029 -0.00016 0.00007
Br43 -0.00077 0.00040 0.00083
Br44 -0.00136 0.00081 -0.00044
Gd1 -0.00032 0.00006 -0.00019
Gd2 0.00002 -0.00134 -0.00019
Gd3 0.00475 -0.00737 -0.00581
Gd4 -0.00106 0.00056 -0.00064
Ho1 0.00161 0.00072 0.00136
Ho2 0.00106 -0.00057 0.00358
Ho3 -0.00068 0.00120 -0.00101
Ho4 0.00033 -0.00002 0.00180
Sc1 0.00011 0.00081 -0.00032
Sc2 -0.00035 -0.00103 -0.00054
Sc3 0.00155 -0.00215 0.00228
Sc4 0.00028 0.00102 -0.00097
Sn1 -0.00012 -0.00074 -0.00089
Sn2 0.00664 0.00217 -0.00269
Sn3 -0.00007 -0.00020 -0.00178
Sn4 0.00053 0.00037 0.00023

Br23 moved by 0.01500 -0.00002 0.00000
Br1 -0.00149 -0.00035 0.00035
Br2 -0.00146 0.00040 0.00030
Br3 0.00187 0.00016 -0.00153
Br4 0.00093 -0.00046 0.00043
Br5 0.00087 0.00046 -0.00025
Br6 0.00113 -0.00012 -0.00036
Br7 0.00100 0.00011 0.00084
Br8 -0.00141 0.00067 -0.00052
Br9 -0.00039 0.00034 0.00076
Br10 -0.00123 0.00043 0.00082
Br11 -0.00128 0.00001 0.00048
Br12 -0.00142 0.00077 0.00083
Br13 -0.00064 0.00054 -0.00001
Br14 0.00133 -0.00086 -0.00090
Br15 0.00116 0.00000 0.00032
Br16 0.00281 -0.00082 -0.00024
Br17 0.00105 -0.00055 0.00206
Br18 0.00071 -0.00014 0.00030
Br19 -0.00189 0.00073 -0.00107
Br20 -0.00067 0.00012 0.00072
Br21 -0.00109 0.00146 0.00058
Br22 -0.00147 0.00144 -0.00048
Br23 -0.04535 0.00615 0.01845
Br24 -0.00041 0.00049 0.00019
Br25 0.00160 0.00011 -0.00165
Br26 0.00101 -0.00021 0.00002
Br27 0.01219 -0.00007 0.00307
Br28 0.00131 -0.00027 -0.00016
Br29 0.00478 0.00075 0.00059
Br30 -0.00172 0.00070 -0.00110
Br31 0.00217 -0.00068 -0.00364
Br32 -0.00251 0.00030 -0.00168
Br33 -0.00085 -0.00016 0.00039
Br34 -0.00200 0.00504 0.00229
Br35 -0.00131 0.00138 0.00201
Br36 0.00153 -0.00113 -0.00153
Br37 0.00077 -0.00042 -0.00002
Br38 0.00062 -0.00093 0.00041
Br39 0.00133 -0.00081 -0.00011
Br40 0.00176 -0.00410 -0.00178
Br41 -0.00155 0.00009 -0.00092
Br42 -0.00063 -0.00013 0.00046
Br43 -0.00086 0.00043 0.00036
Br44 -0.00135 0.00051 -0.00054
Gd1 0.00015 0.00066 -0.00071
Gd2 -0.00006 -0.00050 0.00070
Gd3 0.00105 -0.00115 0.00097
Gd4 0.01362 -0.00131 -0.02987
Ho1 0.00065 -0.00033 0.00173
Ho2 0.00027 -0.00127 0.00166
Ho3 0.00653 -0.00910 0.00598
Ho4 0.00036 0.00050 0.00186
Sc1 0.00101 0.00011 -0.00172
Sc2 -0.00021 -0.00120 -0.00142
Sc3 0.00039 0.00010 0.00341
Sc4 0.00245 0.00096 -0.00243
Sn1 0.00427 0.00017 0.00039
Sn2 0.00008 -0.00021 0.00107
Sn3 0.00020 -0.00022 -0.00123
Sn4 0.00031 0.00141 0.00107

Br23 moved by -0.01500 0.00002 0.00000
Br1 -0.00137 -0.00035 0.00027
Br2 -0.00059 -0.00023 -0.00056
Br3 0.00185 0.00012 -0.00152
Br4 0.00091 -0.00043 0.00039
Br5 0.00095 0.00010 -0.00029
Br6 0.00112 -0.00015 -0.00022
Br7 0.00125 -0.00024 0.00058
Br8 -0.00144 0.00041 -0.00033
Br9 -0.00031 0.00029 0.00052
Br10 -0.00137 0.00030 0.00104
Br11 -0.00129 -0.00023 0.00047
Br12 -0.00109 0.00113 0.00052
Br13 -0.00066 0.00046 -0.00009
Br14 0.00149 -0.00081 -0.00090
Br15 0.00111 -0.00010 0.00029
Br16 -0.00039 -0.00116 0.00068
Br17 0.00061 0.00019 -0.00125
Br18 0.00079 -0.00034 0.00022
Br19 -0.00190 0.00061 -0.00105
Br20 -0.00049 -0.00006 0.00063
Br21 -0.00099 0.00007 0.00004
Br22 -0.00144 0.00171 -0.00028
Br23 0.04191 -0.00697 -0.01668
Br24 -0.00051 0.00043 -0.00003
Br25 0.00144 -0.00002 -0.00095
Br26 0.00076 -0.00045 0.00012
Br27 -0.00927 0.00132 -0.00389
Br28 0.00135 -0.00062 -0.00005
Br29 -0.00219 -0.00174 0.00171
Br30 -0.00172 0.00076 -0.00109
Br31 -0.00146 0.00050 0.00257
Br32 0.00056 0.00032 0.00335
Br33 -0.00102 -0.00022 0.00063
Br34 -0.00175 -0.00440 -0.00007
Br35 -0.00016 -0.00156 -0.00260
Br36 0.00154 -0.00110 -0.00139
Br37 0.00062 -0.00001 0.00002
Br38 0.00079 -0.00111 0.00025
Br39 0.00139 -0.00082 0.00039
Br40 0.00036 0.00276 0.00243
Br41 -0.00144 0.00038 -0.00076
Br42 -0.00012 -0.00018 0.00016
Br43 -0.00054 0.00061 0.00047
Br44 -0.00135 0.00053 -0.00050
Gd1 0.00014 0.00079 -0.00127
Gd2 0.00006 -0.00037 0.00040
Gd3 -0.00054 -0.00127 -0.00061
Gd4 -0.01512 0.00231 0.02697
Ho1 0.00066 -0.00025 0.00189
Ho2 0.00039 -0.00079 0.00160
Ho3 -0.00701 0.00896 -0.00813
Ho4 0.00033 0.00009 0.00190
Sc1 -0.00032 0.00120 -0.00122
Sc2 -0.00023 -0.00094 -0.00103
Sc3 0.00130 -0.00030 0.00109
Sc4 -0.00177 0.00117 -0.00050
Sn1 -0.00366 -0.00237 -0.00422
Sn2 -0.00010 0.00021 0.00135
Sn3 -0.00033 0.00052 -0.00232
Sn4 0.00024 0.00134 0.00081

Br23 moved by -0.00190 0.01488 0.00000
Br1 -0.00143 0.00022 0.00027
Br2 0.00012 0.00177 -0.00243
Br3 0.00188 0.00032 -0.00153
Br4 0.00097 -0.00021 0.00043
Br5 0.00095 0.00142 -0.00017
Br6 0.00112 0.00021 -0.00004
Br7 0.00126 0.00074 0.00090
Br8 -0.00145 0.00036 -0.00054
Br9 -0.00040 0.00051 0.00079
Br10 -0.00111 0.00106 0.00092
Br11 -0.00123 0.00031 0.00051
Br12 -0.00092 0.00109 0.00124
Br13 -0.00049 0.00141 -0.00009
Br14 0.00133 -0.00092 -0.00084
Br15 0.00108 0.00021 0.00018
Br16 0.00186 0.00178 0.00037
Br17 0.00124 -0.00106 0.00353
Br18 0.00095 0.00059 0.00023
Br19 -0.00187 0.00085 -0.00111
Br20 -0.00024 0.00006 -0.00003
Br21 -0.00123 0.00152 0.00084
Br22 -0.00144 0.00129 -0.00042
Br23 0.01034 -0.03799 0.00066
Br24 -0.00030 0.00127 0.00028
Br25 0.00160 -0.00014 -0.00177
Br26 0.00080 -0.00057 -0.00004
Br27 -0.00268 -0.00127 -0.00245
Br28 0.00078 -0.00120 -0.00248
Br29 0.00148 0.00039 -0.00021
Br30 -0.00170 0.00095 -0.00108
Br31 0.00078 -0.00007 -0.00180
Br32 -0.00054 -0.00188 0.00115
Br33 -0.00104 -0.00065 0.00043
Br34 0.00082 0.01171 0.00317
Br35 -0.00053 -0.00078 0.00163
Br36 0.00155 -0.00098 -0.00156
Br37 0.00072 -0.00042 0.00004
Br38 0.00026 0.00093 0.00075
Br39 0.00143 -0.00054 -0.00040
Br40 -0.00097 0.00189 0.00414
Br41 -0.00157 0.00004 -0.00090
Br42 -0.00062 -0.00001 0.00124
Br43 0.00007 0.00135 -0.00062
Br44 -0.00128 0.00089 -0.00060
Gd1 0.00007 -0.00165 -0.00138
Gd2 -0.00014 -0.00137 0.00069
Gd3 0.00079 0.00045 0.00047
Gd4 -0.00577 0.00640 0.00849
Ho1 0.00065 -0.00097 0.00178
Ho2 0.00028 -0.00088 0.00230
Ho3 -0.00507 0.01557 -0.01033
Ho4 0.00049 0.00020 0.00149
Sc1 -0.00072 -0.00192 -0.00105
Sc2 -0.00054 -0.00314 -0.00146
Sc3 0.00068 0.00064 0.00294
Sc4 0.00003 0.00057 -0.00448
Sn1 -0.00090 0.00141 -0.00376
Sn2 0.00009 -0.00053 0.00057
Sn3 -0.00040 -0.00252 -0.00100
Sn4 0.00010 0.00127 0.00214

Br23 moved by 0.00190 -0.01488 0.00000
Br1 -0.00142 -0.00092 0.00035
Br2 -0.00218 -0.00162 0.00223
Br3 0.00185 -0.00004 -0.00153
Br4 0.00087 -0.00068 0.00039
Br5 0.00087 -0.00086 -0.00037
Br6 0.00113 -0.00048 -0.00054
Br7 0.00099 -0.00088 0.00052
Br8 -0.00140 0.00072 -0.00032
Br9 -0.00029 0.00013 0.00049
Br10 -0.00149 -0.00033 0.00094
Br11 -0.00134 -0.00053 0.00044
Br12 -0.00161 0.00079 0.00013
Br13 -0.00081 -0.00040 0.00000
Br14 0.00149 -0.00075 -0.00097
Br15 0.00119 -0.00031 0.00043
Br16 0.00058 -0.00380 0.00007
Br17 0.00041 0.00070 -0.00274
Br18 0.00055 -0.00106 0.00030
Br19 -0.00192 0.00049 -0.00101
Br20 -0.00092 0.00000 0.00137
Br21 -0.00085 0.00002 -0.00022
Br22 -0.00147 0.00186 -0.00034
Br23 -0.01367 0.03625 0.00239
Br24 -0.00062 -0.00036 -0.00012
Br25 0.00144 0.00023 -0.00084
Br26 0.00097 -0.00008 0.00017
Br27 0.00566 0.00240 0.00185
Br28 0.00187 0.00030 0.00222
Br29 0.00112 -0.00128 0.00245
Br30 -0.00175 0.00050 -0.00112
Br31 -0.00002 -0.00013 0.00065
Br32 -0.00139 0.00250 0.00052
Br33 -0.00082 0.00027 0.00059
Br34 -0.00443 -0.01071 -0.00091
Br35 -0.00093 0.00054 -0.00223
Br36 0.00152 -0.00126 -0.00138
Br37 0.00067 -0.00002 -0.00005
Br38 0.00114 -0.00294 -0.00008
Br39 0.00129 -0.00109 0.00068
Br40 0.00304 -0.00320 -0.00342
Br41 -0.00142 0.00042 -0.00079
Br42 -0.00014 -0.00030 -0.00062
Br43 -0.00145 -0.00030 0.00145
Br44 -0.00142 0.00015 -0.00045
Gd1 0.00022 0.00310 -0.00059
Gd2 0.00015 0.00051 0.00041
Gd3 -0.00028 -0.00286 -0.00010
Gd4 0.00428 -0.00554 -0.01224
Ho1 0.00066 0.00039 0.00185
Ho2 0.00037 -0.00120 0.00097
Ho3 0.00414 -0.01504 0.00742
Ho4 0.00020 0.00040 0.00229
Sc1 0.00143 0.00319 -0.00190
Sc2 0.00010 0.00100 -0.00100
Sc3 0.00099 -0.00084 0.00161
Sc4 0.00064 0.00163 0.00153
Sn1 0.00165 -0.00350 0.00008
Sn2 -0.00010 0.00053 0.00186
Sn3 0.00026 0.00281 -0.00255
Sn4 0.00044 0.00148 -0.00025

Br23 moved by -0.00209 -0.00109 0.01481
Br1 -0.00133 -0.00046 -0.00106
Br2 -0.00241 -0.00538 0.00219
Br3 0.00184 0.00013 -0.00051
Br4 0.00098 -0.00024 0.00069
Br5 0.00108 -0.00008 -0.00053
Br6 0.00115 0.00004 -0.00019
Br7 0.00103 0.00037 0.00011
Br8 -0.00142 -0.00012 0.00052
Br9 -0.00045 0.00031 0.00087
Br10 -0.00137 0.00024 0.00103
Br11 -0.00137 0.00036 0.00073
Br12 -0.00129 0.00042 -0.00172
Br13 -0.00085 -0.00046 -0.00026
Br14 0.00149 -0.00048 0.00111
Br15 0.00126 -0.00045 0.00074
Br16 0.00276 0.00184 -0.00037
Br17 0.00132 -0.00004 0.00299
Br18 0.00038 -0.00107 -0.00019
Br19 -0.00176 0.00038 -0.00056
Br20 -0.00109 -0.00016 0.00176
Br21 -0.00105 0.00196 0.00075
Br22 -0.00138 0.00237 0.00029
Br23 0.02226 0.00234 -0.09315
Br24 -0.00045 0.00106 -0.00035
Br25 0.00108 -0.00041 0.00173
Br26 0.00090 -0.00088 0.00082
Br27 0.00328 0.00050 0.00101
Br28 0.00166 -0.00043 0.00236
Br29 -0.00155 -0.00451 0.00146
Br30 -0.00158 0.00091 -0.00067
Br31 -0.00494 0.00181 0.01177
Br32 0.00252 0.00245 0.02073
Br33 -0.00120 -0.00075 0.00122
Br34 -0.00208 -0.00314 -0.00398
Br35 0.00147 0.00666 0.00351
Br36 0.00154 -0.00101 -0.00014
Br37 0.00086 0.00042 0.00060
Br38 0.00174 -0.00461 -0.00098
Br39 0.00125 -0.00105 0.00029
Br40 -0.00014 0.00498 0.00033
Br41 -0.00112 0.00080 0.00001
Br42 -0.00070 0.00032 0.00100
Br43 -0.00171 -0.00108 0.00196
Br44 -0.00159 0.00008 -0.00023
Gd1 0.00088 -0.00030 0.00099
Gd2 -0.00027 -0.00031 -0.00069
Gd3 -0.00102 -0.00074 -0.00518
Gd4 -0.02266 0.00039 0.04523
Ho1 0.00068 -0.00004 0.00031
Ho2 0.00082 -0.00007 -0.00153
Ho3 0.00066 -0.00006 0.00722
Ho4 0.00035 -0.00097 -0.00030
Sc1 0.00180 0.00577 0.00051
Sc2 -0.00014 -0.00065 0.00013
Sc3 0.00281 -0.00067 -0.00471
Sc4 -0.00118 -0.00353 0.00307
Sn1 -0.00266 -0.00629 -0.00007
Sn2 -0.00023 -0.00142 -0.00017
Sn3 0.00069 0.00225 -0.00105
Sn4 0.00045 0.00270 -0.00147

Br23 moved by 0.00209 0.00109 -0.01481
Br1 -0.00153 -0.00024 0.00167
Br2 0.00034 0.00544 -0.00238
Br3 0.00189 0.00016 -0.00253
Br4 0.00086 -0.00064 0.00013
Br5 0.00074 0.00065 -0.00001
Br6 0.00110 -0.00031 -0.00038
Br7 0.00122 -0.00050 0.00130
Br8 -0.00144 0.00119 -0.00137
Br9 -0.00024 0.00032 0.00041
Br10 -0.00123 0.00050 0.00084
Br11 -0.00120 -0.00057 0.00023
Br12 -0.00122 0.00147 0.00306
Br13 -0.00046 0.00146 0.00015
Br14 0.00133 -0.00120 -0.00290
Br15 0.00102 0.00034 -0.00012
Br16 -0.00034 -0.00377 0.00082
Br17 0.00033 -0.00033 -0.00212
Br18 0.00112 0.00059 0.00071
Br19 -0.00203 0.00095 -0.00155
Br20 -0.00007 0.00021 -0.00043
Br21 -0.00102 -0.00041 -0.00011
Br22 -0.00154 0.00078 -0.00105
Br23 -0.02365 -0.00389 0.09302
Br24 -0.00047 -0.00014 0.00050
Br25 0.00194 0.00051 -0.00430
Br26 0.00087 0.00020 -0.00068
Br27 -0.00020 0.00063 -0.00159
Br28 0.00102 -0.00047 -0.00256
Br29 0.00408 0.00355 0.00073
Br30 -0.00187 0.00056 -0.00151
Br31 0.00557 -0.00196 -0.01262
Br32 -0.00453 -0.00187 -0.01985
Br33 -0.00067 0.00037 -0.00021
Br34 -0.00166 0.00367 0.00619
Br35 -0.00287 -0.00674 -0.00401
Br36 0.00154 -0.00122 -0.00277
Br37 0.00053 -0.00084 -0.00060
Br38 -0.00034 0.00262 0.00165
Br39 0.00148 -0.00059 0.00000
Br40 0.00226 -0.00630 0.00026
Br41 -0.00186 -0.00032 -0.00169
Br42 -0.00005 -0.00062 -0.00038
Br43 0.00031 0.00211 -0.00112
Br44 -0.00111 0.00096 -0.00081
Gd1 -0.00058 0.00170 -0.00296
Gd2 0.00027 -0.00056 0.00177
Gd3 0.00157 -0.00165 0.00551
Gd4 0.01937 0.00083 -0.04549
Ho1 0.00062 -0.00053 0.00331
Ho2 -0.00016 -0.00197 0.00477
Ho3 -0.00152 0.00053 -0.00989
Ho4 0.00033 0.00154 0.00406
Sc1 -0.00107 -0.00445 -0.00339
Sc2 -0.00031 -0.00150 -0.00257
Sc3 -0.00109 0.00046 0.00914
Sc4 0.00184 0.00563 -0.00593
Sn1 0.00332 0.00415 -0.00372
Sn2 0.00022 0.00141 0.00255
Sn3 -0.00084 -0.00196 -0.00250
Sn4 0.00010 0.00005 0.00333

Br24 moved by 0.01500 -0.00002 0.00000
Br1 -0.00235 0.00110 -0.00142
Br2 -0.00092 0.00058 -0.00018
Br3 0.00193 0.00016 -0.00123
Br4 0.00220 -0.00018 0.00167
Br5 0.00067 0.00003 -0.00024
Br6 0.00110 -0.00015 -0.00028
Br7 0.01412 -0.00518 0.00712
Br8 -0.00138 0.00056 -0.00043
Br9 0.00096 -0.00192 -0.00121
Br10 -0.00142 0.00020 0.00087
Br11 -0.00130 -0.00010 0.00050
Br12 -0.00126 0.00107 0.00052
Br13 -0.00120 0.00350 -0.00064
Br14 0.00142 -0.00078 -0.00080
Br15 0.00123 0.00007 0.00029
Br16 0.00117 -0.00080 0.00027
Br17 0.00082 -0.00012 0.00051
Br18 0.00132 -0.00106 0.00044
Br19 -0.00180 0.00085 -0.00102
Br20 -0.00067 0.00012 0.00075
Br21 -0.00101 0.00087 0.00036
Br22 -0.00145 0.00165 -0.00036
Br23 -0.00169 -0.00023 0.00105
Br24 -0.07790 0.00665 -0.02328
Br25 0.00154 0.00001 -0.00117
Br26 0.00085 -0.00026 0.00002
Br27 0.00143 0.00085 -0.00015
Br28 0.00132 -0.00043 0.00006
Br29 0.00128 0.00018 0.00103
Br30 -0.00174 0.00052 -0.00122
Br31 0.00052 -0.00003 -0.00097
Br32 -0.00096 0.00041 0.00091
Br33 -0.00092 -0.00016 0.00054
Br34 -0.00221 0.00127 0.00385
Br35 -0.00125 0.00194 -0.00085
Br36 0.00161 -0.00125 -0.00142
Br37 0.00119 -0.00065 0.00015
Br38 0.00058 -0.00115 0.00054
Br39 0.00134 -0.00089 0.00033
Br40 0.00668 0.00108 0.00081
Br41 -0.00139 0.00016 -0.00088
Br42 0.00680 0.00057 -0.00468
Br43 -0.00067 0.00042 0.00074
Br44 -0.00137 0.00042 -0.00049
Gd1 0.00059 0.00019 -0.00058
Gd2 0.00002 -0.00024 0.00032
Gd3 0.00023 -0.00131 -0.00005
Gd4 -0.00073 -0.00118 -0.00144
Ho1 -0.00027 -0.00087 0.00173
Ho2 0.00032 -0.00137 0.00154
Ho3 -0.00053 -0.00043 -0.00178
Ho4 -0.00102 0.00157 0.00278
Sc1 0.00111 -0.00092 -0.00079
Sc2 0.01738 -0.02305 0.00778
Sc3 0.00053 0.00039 0.00246
Sc4 0.03422 0.01665 0.01011
Sn1 0.00034 -0.00154 -0.00196
Sn2 -0.00006 -0.00014 0.00106
Sn3 0.00039 0.00088 -0.00223
Sn4 0.00026 0.00149 0.00063

Br24 moved by -0.01500 0.00002 0.00000
Br1 -0.00050 -0.00184 0.00210
Br2 -0.00113 -0.00044 -0.00008
Br3 0.00180 0.00012 -0.00182
Br4 -0.00035 -0.00069 -0.00083
Br5 0.00115 0.00054 -0.00030
Br6 0.00115 -0.00012 -0.00029
Br7 -0.01207 0.00522 -0.00592
Br8 -0.00147 0.00051 -0.00043
Br9 -0.00162 0.00256 0.00247
Br10 -0.00118 0.00054 0.00099
Br11 -0.00127 -0.00012 0.00045
Br12 -0.00126 0.00082 0.00085
Br13 -0.00013 -0.00247 0.00054
Br14 0.00140 -0.00089 -0.00100
Br15 0.00105 -0.00018 0.00032
Br16 0.00124 -0.00116 0.00019
Br17 0.00084 -0.00024 0.00031
Br18 0.00018 0.00053 0.00010
Br19 -0.00199 0.00049 -0.00110
Br20 -0.00048 -0.00007 0.00059
Br21 -0.00107 0.00066 0.00026
Br22 -0.00146 0.00150 -0.00040
Br23 -0.00178 -0.00056 0.00100
Br24 0.07891 -0.00474 0.02443
Br25 0.00149 0.00008 -0.00142
Br26 0.00092 -0.00041 0.00012
Br27 0.00156 0.00028 -0.00047
Br28 0.00134 -0.00047 -0.00029
Br29 0.00129 -0.00111 0.00119
Br30 -0.00171 0.00095 -0.00097
Br31 0.00019 -0.00015 -0.00005
Br32 -0.00099 0.00020 0.00068
Br33 -0.00094 -0.00022 0.00048
Br34 -0.00148 -0.00060 -0.00163
Br35 -0.00020 -0.00214 0.00026
Br36 0.00146 -0.00098 -0.00150
Br37 0.00020 0.00022 -0.00014
Br38 0.00084 -0.00087 0.00012
Br39 0.00138 -0.00074 -0.00005
Br40 -0.00457 -0.00252 -0.00020
Br41 -0.00159 0.00032 -0.00080
Br42 -0.00762 -0.00094 0.00542
Br43 -0.00073 0.00063 0.00009
Br44 -0.00133 0.00062 -0.00054
Gd1 -0.00030 0.00126 -0.00142
Gd2 -0.00002 -0.00063 0.00077
Gd3 0.00029 -0.00109 0.00040
Gd4 -0.00087 0.00224 -0.00208
Ho1 0.00154 0.00029 0.00194
Ho2 0.00034 -0.00068 0.00172
Ho3 -0.00006 0.00019 -0.00022
Ho4 0.00171 -0.00100 0.00097
Sc1 -0.00039 0.00224 -0.00215
Sc2 -0.01771 0.02143 -0.01042
Sc3 0.00117 -0.00058 0.00202
Sc4 -0.03535 -0.01604 -0.01381
Sn1 0.00039 -0.00052 -0.00173
Sn2 0.00004 0.00014 0.00136
Sn3 -0.00053 -0.00061 -0.00132
Sn4 0.00029 0.00126 0.00125

Br24 moved by -0.00190 0.01488 0.00000
Br1 -0.00100 0.00253 -0.00757
Br2 -0.00051 0.00277 -0.00014
Br3 0.00168 -0.00006 -0.00090
Br4 0.00100 -0.00155 0.00121
Br5 0.00094 -0.00071 -0.00066
Br6 0.00113 -0.00020 -0.00070
Br7 -0.00573 -0.00555 -0.00220
Br8 -0.00135 0.00137 -0.00050
Br9 -0.00592 0.00462 0.00817
Br10 -0.00165 -0.00013 0.00025
Br11 -0.00132 -0.00016 0.00044
Br12 -0.00103 0.00159 0.00000
Br13 0.00139 0.00683 0.00004
Br14 0.00145 -0.00051 -0.00064
Br15 0.00125 0.00055 0.00073
Br16 0.00145 0.00000 -0.00006
Br17 0.00089 0.00008 0.00040
Br18 -0.00024 0.00788 -0.00150
Br19 -0.00181 0.00104 -0.00076
Br20 -0.00101 0.00066 0.00187
Br21 -0.00092 0.00126 0.00004
Br22 -0.00142 0.00196 -0.00036
Br23 -0.00171 0.00041 0.00169
Br24 0.01598 -0.07092 0.01173
Br25 0.00156 0.00032 -0.00176
Br26 0.00092 0.00055 -0.00004
Br27 0.00149 0.00147 -0.00001
Br28 0.00135 -0.00039 0.00021
Br29 0.00194 0.00245 0.00110
Br30 -0.00197 -0.00052 -0.00102
Br31 0.00071 0.00019 -0.00134
Br32 -0.00085 0.00077 0.00101
Br33 -0.00087 -0.00011 0.00049
Br34 0.00004 0.00236 0.00779
Br35 0.00238 0.00733 -0.00012
Br36 0.00154 -0.00158 -0.00214
Br37 0.00031 0.00054 -0.00079
Br38 0.00057 -0.00215 0.00061
Br39 0.00129 -0.00109 -0.00002
Br40 0.00276 0.00553 0.00191
Br41 -0.00154 0.00028 -0.00110
Br42 0.00276 -0.00051 -0.00440
Br43 -0.00066 -0.00012 0.00092
Br44 -0.00140 0.00010 -0.00058
Gd1 0.00069 -0.00088 0.00194
Gd2 0.00020 0.00041 0.00107
Gd3 0.00018 -0.00203 0.00010
Gd4 -0.00267 -0.00674 -0.00199
Ho1 0.00215 0.00054 -0.00227
Ho2 0.00028 -0.00306 0.00053
Ho3 -0.00158 -0.00094 -0.00380
Ho4 -0.00005 0.00274 0.00530
Sc1 -0.00130 -0.00590 -0.00164
Sc2 -0.01458 0.03498 -0.01075
Sc3 0.00079 -0.00168 0.00356
Sc4 0.00130 0.01152 -0.00230
Sn1 -0.00015 -0.00335 -0.00187
Sn2 -0.00014 -0.00043 0.00134
Sn3 0.00068 0.00380 -0.00143
Sn4 0.00030 0.00183 0.00086

Br24 moved by 0.00190 -0.01488 0.00000
Br1 -0.00184 -0.00323 0.00808
Br2 -0.00153 -0.00259 -0.00012
Br3 0.00204 0.00034 -0.00215
Br4 0.00082 0.00065 -0.00040
Br5 0.00088 0.00126 0.00011
Br6 0.00112 -0.00008 0.00012
Br7 0.00796 0.00533 0.00362
Br8 -0.00151 -0.00028 -0.00035
Br9 0.00512 -0.00390 -0.00676
Br10 -0.00095 0.00087 0.00161
Br11 -0.00125 -0.00006 0.00051
Br12 -0.00149 0.00030 0.00135
Br13 -0.00265 -0.00570 -0.00013
Br14 0.00137 -0.00116 -0.00115
Br15 0.00103 -0.00065 -0.00011
Br16 0.00096 -0.00195 0.00050
Br17 0.00077 -0.00044 0.00042
Br18 0.00173 -0.00823 0.00200
Br19 -0.00198 0.00030 -0.00135
Br20 -0.00015 -0.00060 -0.00051
Br21 -0.00116 0.00028 0.00057
Br22 -0.00150 0.00120 -0.00040
Br23 -0.00176 -0.00118 0.00036
Br24 -0.01510 0.06911 -0.01038
Br25 0.00147 -0.00023 -0.00084
Br26 0.00085 -0.00120 0.00018
Br27 0.00150 -0.00032 -0.00061
Br28 0.00131 -0.00050 -0.00044
Br29 0.00064 -0.00336 0.00112
Br30 -0.00148 0.00197 -0.00117
Br31 0.00000 -0.00036 0.00032
Br32 -0.00108 -0.00015 0.00058
Br33 -0.00100 -0.00027 0.00053
Br34 -0.00377 -0.00170 -0.00558
Br35 -0.00393 -0.00769 -0.00048
Br36 0.00153 -0.00066 -0.00080
Br37 0.00107 -0.00096 0.00079
Br38 0.00083 0.00012 0.00005
Br39 0.00144 -0.00055 0.00030
Br40 -0.00053 -0.00695 -0.00131
Br41 -0.00145 0.00020 -0.00059
Br42 -0.00347 0.00023 0.00498
Br43 -0.00073 0.00116 -0.00009
Br44 -0.00130 0.00094 -0.00046
Gd1 -0.00039 0.00232 -0.00389
Gd2 -0.00020 -0.00127 0.00003
Gd3 0.00034 -0.00039 0.00025
Gd4 0.00108 0.00772 -0.00151
Ho1 -0.00082 -0.00109 0.00586
Ho2 0.00038 0.00099 0.00272
Ho3 0.00099 0.00069 0.00176
Ho4 0.00073 -0.00215 -0.00148
Sc1 0.00198 0.00715 -0.00131
Sc2 0.01284 -0.03423 0.00731
Sc3 0.00090 0.00145 0.00094
Sc4 -0.00109 -0.00960 -0.00080
Sn1 0.00088 0.00126 -0.00181
Sn2 0.00012 0.00043 0.00108
Sn3 -0.00081 -0.00349 -0.00213
Sn4 0.00024 0.00093 0.00103

Br24 moved by -0.00209 -0.00109 0.01481
Br1 -0.00082 -0.00548 0.00646
Br2 -0.00114 -0.00027 -0.00024
Br3 0.00185 0.00019 -0.00101
Br4 0.00190 0.00065 0.00205
Br5 0.00100 0.00038 -0.00020
Br6 0.00114 -0.00012 0.00013
Br7 0.00632 -0.00096 0.00105
Br8 -0.00141 0.00036 -0.00035
Br9 -0.00242 0.00333 0.00144
Br10 -0.00124 0.00046 0.00142
Br11 -0.00131 -0.00007 0.00061
Br12 -0.00131 0.00063 0.00040
Br13 -0.00120 0.00006 -0.00053
Br14 0.00142 -0.00085 -0.00068
Br15 0.00109 0.00026 0.00039
Br16 0.00120 -0.00133 0.00025
Br17 0.00080 -0.00020 0.00061
Br18 0.00085 -0.00192 0.00097
Br19 -0.00177 0.00086 -0.00096
Br20 -0.00038 -0.00008 0.00017
Br21 -0.00112 0.00060 0.00066
Br22 -0.00149 0.00154 -0.00031
Br23 -0.00163 -0.00027 0.00058
Br24 -0.01358 0.01264 -0.02834
Br25 0.00149 -0.00007 -0.00087
Br26 0.00085 -0.00049 0.00009
Br27 0.00156 0.00058 -0.00036
Br28 0.00134 -0.00044 0.00018
Br29 0.00115 -0.00086 0.00097
Br30 -0.00158 0.00088 -0.00092
Br31 0.00043 -0.00022 -0.00072
Br32 -0.00101 0.00036 0.00096
Br33 -0.00096 -0.00015 0.00060
Br34 0.00056 0.00296 0.00446
Br35 -0.00154 -0.00130 -0.00083
Br36 0.00148 -0.00102 -0.00075
Br37 0.00073 -0.00108 0.00072
Br38 0.00087 -0.00088 0.00023
Br39 0.00138 -0.00083 0.00064
Br40 0.00074 0.00003 0.00101
Br41 -0.00148 -0.00001 -0.00067
Br42 -0.00468 -0.00162 0.00304
Br43 -0.00071 0.00056 0.00081
Br44 -0.00139 0.00053 -0.00038
Gd1 -0.00025 0.00202 -0.00221
Gd2 -0.00010 -0.00046 -0.00045
Gd3 0.00023 -0.00112 -0.00034
Gd4 -0.00051 0.00152 -0.00088
Ho1 0.00063 -0.00101 0.00074
Ho2 0.00022 -0.00106 0.00167
Ho3 -0.00078 -0.00068 -0.00147
Ho4 0.00081 0.00014 -0.00038
Sc1 0.00076 0.00150 -0.00054
Sc2 0.00521 -0.01255 0.00722
Sc3 0.00080 0.00076 0.00185
Sc4 0.00677 0.00325 0.00572
Sn1 0.00048 -0.00077 -0.00201
Sn2 0.00000 0.00001 0.00067
Sn3 -0.00050 -0.00027 -0.00265
Sn4 0.00025 0.00136 0.00028

Br24 moved by 0.00209 0.00109 -0.01481
Br1 -0.00204 0.00494 -0.00601
Br2 -0.00091 0.00043 -0.00002
Br3 0.00188 0.00009 -0.00203
Br4 -0.00002 -0.00149 -0.00118
Br5 0.00081 0.00018 -0.00034
Br6 0.00111 -0.00015 -0.00071
Br7 -0.00406 0.00083 0.00041
Br8 -0.00145 0.00071 -0.00050
Br9 0.00170 -0.00266 -0.00016
Br10 -0.00136 0.00027 0.00044
Br11 -0.00126 -0.00015 0.00035
Br12 -0.00121 0.00126 0.00096
Br13 -0.00012 0.00093 0.00043
Br14 0.00140 -0.00083 -0.00112
Br15 0.00118 -0.00035 0.00022
Br16 0.00121 -0.00062 0.00021
Br17 0.00085 -0.00016 0.00022
Br18 0.00066 0.00141 -0.00045
Br19 -0.00201 0.00049 -0.00115
Br20 -0.00077 0.00013 0.00117
Br21 -0.00095 0.00093 -0.00004
Br22 -0.00142 0.00162 -0.00045
Br23 -0.00184 -0.00052 0.00147
Br24 0.01252 -0.01193 0.02819
Br25 0.00154 0.00016 -0.00172
Br26 0.00092 -0.00018 0.00005
Br27 0.00144 0.00056 -0.00026
Br28 0.00133 -0.00045 -0.00040
Br29 0.00143 -0.00006 0.00125
Br30 -0.00186 0.00058 -0.00127
Br31 0.00028 0.00004 -0.00032
Br32 -0.00093 0.00026 0.00064
Br33 -0.00091 -0.00023 0.00041
Br34 -0.00433 -0.00237 -0.00231
Br35 0.00008 0.00111 0.00022
Br36 0.00159 -0.00122 -0.00217
Br37 0.00067 0.00062 -0.00069
Br38 0.00053 -0.00114 0.00043
Br39 0.00134 -0.00081 -0.00036
Br40 0.00144 -0.00137 -0.00038
Br41 -0.00151 0.00047 -0.00102
Br42 0.00384 0.00128 -0.00240
Br43 -0.00068 0.00048 0.00003
Br44 -0.00131 0.00051 -0.00065
Gd1 0.00055 -0.00059 0.00023
Gd2 0.00010 -0.00040 0.00154
Gd3 0.00029 -0.00129 0.00069
Gd4 -0.00108 -0.00052 -0.00262
Ho1 0.00066 0.00043 0.00289
Ho2 0.00044 -0.00101 0.00159
Ho3 0.00020 0.00044 -0.00056
Ho4 -0.00012 0.00045 0.00413
Sc1 -0.00005 -0.00020 -0.00239
Sc2 -0.00566 0.01045 -0.00947
Sc3 0.00089 -0.00094 0.00265
Sc4 -0.00590 -0.00104 -0.00844
Sn1 0.00025 -0.00131 -0.00168
Sn2 -0.00002 -0.00002 0.00174
Sn3 0.00037 0.00056 -0.00091
Sn4 0.00030 0.00139 0.00159

Br25 moved by 0.01500 -0.00002 0.00000
Br1 -0.00141 -0.00033 0.00023
Br2 -0.00099 -0.00006 -0.00016
Br3 0.00180 0.00014 -0.00141
Br4 0.00091 -0.00031 0.00044
Br5 0.00092 0.00036 -0.00028
Br6 0.00120 -0.00007 -0.00039
Br7 0.00113 0.00000 0.00067
Br8 0.00047 -0.00474 -0.00370
Br9 -0.00036 0.00033 0.00069
Br10 -0.00130 0.00038 0.00086
Br11 -0.00133 0.00007 0.00052
Br12 -0.00125 0.00093 0.00055
Br13 -0.00065 0.00050 -0.00006
Br14 0.00157 0.00359 -0.00001
Br15 0.00118 -0.00014 0.00041
Br16 0.00122 -0.00096 0.00019
Br17 0.00067 -0.00019 0.00034
Br18 0.00075 -0.00026 0.00023
Br19 -0.00200 0.00074 -0.00092
Br20 -0.00073 0.00002 0.00067
Br21 -0.00106 0.00080 0.00007
Br22 -0.00158 0.00182 -0.00023
Br23 -0.00165 -0.00031 0.00061
Br24 -0.00044 0.00051 0.00006
Br25 -0.04407 0.00731 0.01725
Br26 0.00029 0.00123 0.00325
Br27 0.00157 0.00064 -0.00049
Br28 0.00026 -0.00037 -0.00309
Br29 0.00124 -0.00058 0.00102
Br30 -0.00174 0.00089 -0.00102
Br31 0.00201 -0.00056 -0.00310
Br32 -0.00099 0.00048 0.00063
Br33 0.00675 -0.00077 0.00314
Br34 -0.00192 0.00029 0.00102
Br35 -0.00065 -0.00001 -0.00037
Br36 0.00134 -0.00128 -0.00120
Br37 -0.00016 0.00008 0.00060
Br38 0.00067 -0.00119 0.00020
Br39 0.00129 -0.00022 0.00036
Br40 0.00108 -0.00058 0.00021
Br41 0.00533 0.00335 -0.00338
Br42 -0.00040 -0.00005 0.00016
Br43 -0.00051 0.00014 0.00182
Br44 -0.00005 0.00063 -0.00095
Gd1 0.00011 0.00064 -0.00079
Gd2 0.00001 -0.00043 0.00074
Gd3 0.00596 -0.01008 0.00664
Gd4 -0.00124 0.00071 -0.00064
Ho1 0.00066 -0.00035 0.00154
Ho2 0.00233 -0.00089 0.00080
Ho3 0.00056 -0.00005 -0.00007
Ho4 0.00133 -0.00083 0.00164
Sc1 0.00032 0.00079 -0.00132
Sc2 -0.00025 -0.00112 -0.00118
Sc3 0.01655 -0.00312 -0.02342
Sc4 0.00023 0.00090 -0.00123
Sn1 0.00037 -0.00110 -0.00165
Sn2 0.00019 -0.00043 0.00163
Sn3 0.00003 0.00003 -0.00182
Sn4 0.00447 0.00311 0.00363

Br25 moved by -0.01500 0.00002 0.00000
Br1 -0.00144 -0.00037 0.00038
Br2 -0.00106 0.00022 -0.00010
Br3 0.00193 0.00015 -0.00164
Br4 0.00093 -0.00056 0.00038
Br5 0.00090 0.00020 -0.00026
Br6 0.00105 -0.00020 -0.00018
Br7 0.00112 -0.00013 0.00075
Br8 -0.00329 0.00574 0.00280
Br9 -0.00033 0.00031 0.00059
Br10 -0.00130 0.00036 0.00101
Br11 -0.00124 -0.00028 0.00043
Br12 -0.00127 0.00096 0.00081
Br13 -0.00065 0.00051 -0.00004
Br14 0.00127 -0.00527 -0.00178
Br15 0.00110 0.00005 0.00020
Br16 0.00119 -0.00100 0.00026
Br17 0.00099 -0.00017 0.00048
Br18 0.00075 -0.00022 0.00029
Br19 -0.00179 0.00061 -0.00120
Br20 -0.00043 0.00004 0.00067
Br21 -0.00101 0.00074 0.00055
Br22 -0.00134 0.00136 -0.00053
Br23 -0.00182 -0.00048 0.00145
Br24 -0.00048 0.00041 0.00009
Br25 0.04700 -0.00721 -0.01940
Br26 0.00150 -0.00190 -0.00311
Br27 0.00142 0.00049 -0.00013
Br28 0.00242 -0.00053 0.00283
Br29 0.00134 -0.00034 0.00120
Br30 -0.00171 0.00057 -0.00116
Br31 -0.00130 0.00038 0.00210
Br32 -0.00095 0.00014 0.00096
Br33 -0.00857 0.00030 -0.00197
Br34 -0.00179 0.00036 0.00120
Br35 -0.00081 -0.00018 -0.00023
Br36 0.00173 -0.00096 -0.00172
Br37 0.00155 -0.00052 -0.00058
Br38 0.00074 -0.00084 0.00046
Br39 0.00143 -0.00141 -0.00008
Br40 0.00105 -0.00079 0.00042
Br41 -0.00824 -0.00278 0.00154
Br42 -0.00036 -0.00025 0.00045
Br43 -0.00088 0.00090 -0.00099
Br44 -0.00267 0.00042 -0.00009
Gd1 0.00019 0.00079 -0.00119
Gd2 -0.00001 -0.00044 0.00035
Gd3 -0.00555 0.00762 -0.00620
Gd4 -0.00036 0.00031 -0.00288
Ho1 0.00064 -0.00023 0.00209
Ho2 -0.00168 -0.00117 0.00245
Ho3 -0.00115 -0.00018 -0.00195
Ho4 -0.00063 0.00140 0.00212
Sc1 0.00038 0.00050 -0.00162
Sc2 -0.00020 -0.00103 -0.00128
Sc3 -0.01494 0.00292 0.02731
Sc4 0.00044 0.00123 -0.00170
Sn1 0.00036 -0.00098 -0.00204
Sn2 -0.00021 0.00041 0.00078
Sn3 -0.00017 0.00026 -0.00173
Sn4 -0.00382 -0.00023 -0.00159

Br25 moved by -0.00190 0.01488 0.00000
Br1 -0.00141 -0.00018 0.00031
Br2 -0.00100 -0.00006 -0.00008
Br3 0.00187 0.00072 -0.00159
Br4 0.00105 0.00032 0.00037
Br5 0.00096 0.00069 -0.00024
Br6 0.00131 0.00052 -0.00031
Br7 0.00116 0.00012 0.00067
Br8 -0.00535 0.00500 0.00497
Br9 -0.00039 0.00047 0.00076
Br10 -0.00130 0.00069 0.00116
Br11 -0.00125 0.00092 0.00057
Br12 -0.00124 0.00107 0.00061
Br13 -0.00060 0.00076 -0.00004
Br14 0.00369 0.00792 0.00017
Br15 0.00121 0.00068 0.00046
Br16 0.00126 -0.00062 0.00015
Br17 0.00152 0.00056 -0.00054
Br18 0.00079 0.00000 0.00028
Br19 -0.00176 0.00132 -0.00089
Br20 -0.00080 0.00021 0.00149
Br21 -0.00097 0.00102 -0.00019
Br22 -0.00179 0.00337 -0.00009
Br23 -0.00168 -0.00058 0.00063
Br24 -0.00050 0.00072 -0.00002
Br25 0.01437 -0.04102 -0.00338
Br26 0.00143 -0.00066 0.00288
Br27 0.00140 0.00014 -0.00038
Br28 0.00174 -0.00213 0.00007
Br29 0.00123 -0.00062 0.00109
Br30 -0.00156 0.00145 -0.00113
Br31 0.00050 0.00007 -0.00113
Br32 -0.00146 -0.00043 -0.00127
Br33 -0.00424 -0.00182 -0.00112
Br34 -0.00194 0.00027 0.00120
Br35 -0.00085 -0.00039 -0.00037
Br36 0.00204 -0.00071 -0.00089
Br37 0.00209 0.00251 -0.00485
Br38 0.00072 -0.00126 0.00030
Br39 0.00117 -0.00005 0.00066
Br40 0.00101 -0.00090 0.00023
Br41 -0.00024 0.00053 -0.00267
Br42 -0.00004 -0.00011 -0.00037
Br43 -0.00037 -0.00033 0.00335
Br44 -0.00060 0.00294 -0.00047
Gd1 0.00001 -0.00016 -0.00086
Gd2 -0.00012 -0.00259 0.00016
Gd3 -0.00382 0.01420 -0.00853
Gd4 -0.00082 0.00127 -0.00136
Ho1 0.00044 -0.00213 0.00164
Ho2 -0.00028 -0.00160 -0.00065
Ho3 0.00021 0.00153 -0.00085
Ho4 -0.00080 -0.00198 0.00224
Sc1 0.00045 0.00041 -0.00186
Sc2 -0.00025 -0.00175 -0.00126
Sc3 -0.00538 0.00898 0.01387
Sc4 0.00029 0.00116 -0.00087
Sn1 0.00023 -0.00111 -0.00078
Sn2 -0.00037 -0.00243 0.00186
Sn3 0.00001 -0.00037 -0.00238
Sn4 -0.00100 0.00345 -0.00074

Br25 moved by 0.00190 -0.01488 0.00000
Br1 -0.00144 -0.00052 0.00031
Br2 -0.00104 0.00022 -0.00018
Br3 0.00186 -0.00043 -0.00147
Br4 0.00079 -0.00120 0.00045
Br5 0.00085 -0.00012 -0.00030
Br6 0.00094 -0.00079 -0.00026
Br7 0.00110 -0.00025 0.00075
Br8 0.00262 -0.00402 -0.00595
Br9 -0.00030 0.00016 0.00052
Br10 -0.00130 0.00005 0.00070
Br11 -0.00132 -0.00113 0.00038
Br12 -0.00128 0.00083 0.00076
Br13 -0.00071 0.00025 -0.00006
Br14 -0.00097 -0.00988 -0.00198
Br15 0.00107 -0.00077 0.00015
Br16 0.00115 -0.00133 0.00030
Br17 0.00013 -0.00093 0.00137
Br18 0.00072 -0.00048 0.00024
Br19 -0.00203 0.00003 -0.00123
Br20 -0.00037 -0.00015 -0.00014
Br21 -0.00110 0.00051 0.00081
Br22 -0.00112 -0.00022 -0.00068
Br23 -0.00179 -0.00021 0.00145
Br24 -0.00042 0.00019 0.00018
Br25 -0.01150 0.04193 -0.00003
Br26 0.00034 0.00005 -0.00273
Br27 0.00159 0.00100 -0.00023
Br28 0.00092 0.00124 -0.00032
Br29 0.00135 -0.00030 0.00114
Br30 -0.00189 0.00001 -0.00107
Br31 0.00017 -0.00024 0.00019
Br32 -0.00047 0.00105 0.00290
Br33 0.00238 0.00144 0.00212
Br34 -0.00178 0.00038 0.00103
Br35 -0.00061 0.00018 -0.00022
Br36 0.00105 -0.00150 -0.00204
Br37 -0.00069 -0.00291 0.00474
Br38 0.00069 -0.00076 0.00036
Br39 0.00155 -0.00158 -0.00038
Br40 0.00112 -0.00048 0.00040
Br41 -0.00278 -0.00011 0.00098
Br42 -0.00072 -0.00020 0.00099
Br43 -0.00102 0.00137 -0.00249
Br44 -0.00212 -0.00185 -0.00056
Gd1 0.00028 0.00160 -0.00112
Gd2 0.00012 0.00171 0.00094
Gd3 0.00462 -0.01730 0.00970
Gd4 -0.00077 -0.00025 -0.00220
Ho1 0.00086 0.00155 0.00200
Ho2 0.00094 -0.00053 0.00391
Ho3 -0.00079 -0.00177 -0.00119
Ho4 0.00148 0.00259 0.00154
Sc1 0.00025 0.00088 -0.00110
Sc2 -0.00020 -0.00040 -0.00120
Sc3 0.00698 -0.00899 -0.00919
Sc4 0.00039 0.00098 -0.00208
Sn1 0.00050 -0.00096 -0.00292
Sn2 0.00035 0.00242 0.00056
Sn3 -0.00014 0.00066 -0.00118
Sn4 0.00152 -0.00069 0.00262

Br25 moved by -0.00209 -0.00109 0.01481
Br1 -0.00149 -0.00037 0.00147
Br2 -0.00065 0.00083 0.00047
Br3 0.00195 0.00006 -0.00292
Br4 0.00076 -0.00146 0.00021
Br5 0.00082 0.00075 0.00003
Br6 0.00105 -0.00024 -0.00008
Br7 0.00126 -0.00041 0.00121
Br8 -0.00413 0.00796 -0.00013
Br9 -0.00047 0.00032 0.00095
Br10 -0.00129 0.00055 0.00117
Br11 -0.00111 -0.00042 0.00023
Br12 -0.00131 0.00108 0.00213
Br13 -0.00057 0.00071 0.00025
Br14 0.00099 -0.00410 -0.00563
Br15 0.00119 0.00069 -0.00009
Br16 0.00096 -0.00145 0.00056
Br17 -0.00011 -0.00170 0.00208
Br18 0.00091 -0.00007 0.00070
Br19 -0.00202 0.00127 -0.00174
Br20 -0.00098 0.00061 0.00165
Br21 -0.00114 0.00052 0.00059
Br22 -0.00036 -0.00201 -0.00169
Br23 -0.00209 -0.00090 0.00404
Br24 -0.00034 -0.00001 0.00050
Br25 0.02438 0.00309 -0.09001
Br26 0.00407 0.00723 0.00643
Br27 0.00125 0.00009 0.00045
Br28 0.00412 0.00112 0.01480
Br29 0.00159 0.00000 0.00187
Br30 -0.00212 -0.00020 -0.00164
Br31 -0.00432 0.00147 0.01007
Br32 -0.00068 0.00035 0.00327
Br33 0.00060 -0.00025 0.00200
Br34 -0.00189 0.00070 0.00335
Br35 -0.00055 -0.00088 0.00052
Br36 0.00149 -0.00168 -0.00396
Br37 -0.00070 -0.00811 0.00573
Br38 0.00078 -0.00027 0.00102
Br39 0.00132 0.00056 0.00087
Br40 0.00108 -0.00121 0.00114
Br41 -0.00729 -0.00468 0.00038
Br42 -0.00100 -0.00043 0.00172
Br43 -0.00022 0.00050 0.00356
Br44 0.00048 0.00362 -0.00120
Gd1 -0.00016 0.00086 -0.00252
Gd2 0.00073 -0.00167 0.00235
Gd3 0.00110 -0.00176 0.00880
Gd4 0.00081 -0.00016 -0.00860
Ho1 0.00074 0.00008 0.00326
Ho2 -0.00117 -0.00642 0.00593
Ho3 -0.00131 0.00034 -0.00623
Ho4 0.00198 0.00620 0.00411
Sc1 0.00037 -0.00052 -0.00390
Sc2 -0.00013 -0.00077 -0.00281
Sc3 -0.01604 0.00126 0.04196
Sc4 0.00086 0.00210 -0.00497
Sn1 0.00057 0.00022 -0.00433
Sn2 0.00070 0.00206 0.00176
Sn3 -0.00031 -0.00121 -0.00355
Sn4 -0.00292 -0.00385 0.00241

Br25 moved by 0.00209 0.00109 -0.01481
Br1 -0.00137 -0.00033 -0.00086
Br2 -0.00140 -0.00068 -0.00073
Br3 0.00178 0.00022 -0.00012
Br4 0.00108 0.00058 0.00061
Br5 0.00100 -0.00020 -0.00058
Br6 0.00120 -0.00003 -0.00050
Br7 0.00100 0.00029 0.00021
Br8 0.00130 -0.00695 -0.00068
Br9 -0.00022 0.00031 0.00034
Br10 -0.00131 0.00019 0.00068
Br11 -0.00147 0.00020 0.00073
Br12 -0.00121 0.00081 -0.00077
Br13 -0.00073 0.00029 -0.00035
Br14 0.00184 0.00252 0.00384
Br15 0.00109 -0.00079 0.00071
Br16 0.00146 -0.00051 -0.00011
Br17 0.00177 0.00134 -0.00126
Br18 0.00059 -0.00040 -0.00018
Br19 -0.00177 0.00007 -0.00036
Br20 -0.00018 -0.00055 -0.00031
Br21 -0.00094 0.00101 0.00002
Br22 -0.00254 0.00514 0.00092
Br23 -0.00137 0.00011 -0.00200
Br24 -0.00058 0.00093 -0.00035
Br25 -0.02345 -0.00215 0.09011
Br26 -0.00238 -0.00804 -0.00644
Br27 0.00175 0.00104 -0.00107
Br28 -0.00142 -0.00200 -0.01450
Br29 0.00098 -0.00093 0.00035
Br30 -0.00133 0.00166 -0.00055
Br31 0.00509 -0.00167 -0.01126
Br32 -0.00127 0.00027 -0.00169
Br33 -0.00252 -0.00013 -0.00100
Br34 -0.00182 -0.00005 -0.00115
Br35 -0.00090 0.00069 -0.00112
Br36 0.00157 -0.00056 0.00105
Br37 0.00211 0.00787 -0.00590
Br38 0.00063 -0.00174 -0.00036
Br39 0.00141 -0.00221 -0.00061
Br40 0.00106 -0.00015 -0.00052
Br41 0.00440 0.00520 -0.00203
Br42 0.00025 0.00012 -0.00109
Br43 -0.00117 0.00055 -0.00276
Br44 -0.00319 -0.00259 0.00016
Gd1 0.00045 0.00058 0.00056
Gd2 -0.00073 0.00083 -0.00125
Gd3 -0.00034 -0.00129 -0.00785
Gd4 -0.00243 0.00119 0.00515
Ho1 0.00056 -0.00066 0.00035
Ho2 0.00182 0.00438 -0.00273
Ho3 0.00070 -0.00059 0.00423
Ho4 -0.00131 -0.00563 -0.00040
Sc1 0.00034 0.00183 0.00097
Sc2 -0.00031 -0.00138 0.00036
Sc3 0.01947 -0.00182 -0.04091
Sc4 -0.00019 0.00002 0.00205
Sn1 0.00016 -0.00229 0.00066
Sn2 -0.00070 -0.00207 0.00067
Sn3 0.00017 0.00150 0.00003
Sn4 0.00354 0.00666 -0.00042

Br26 moved by 0.01500 -0.00002 0.00000
Br1 -0.00142 -0.00029 0.00041
Br2 0.00014 0.00043 0.00072
Br3 0.00186 0.00030 -0.00171
Br4 0.00098 0.00006 0.00031
Br5 0.00091 0.00039 -0.00023
Br6 0.00115 -0.00005 -0.00022
Br7 0.00118 -0.00010 0.00072
Br8 0.00801 -0.00349 0.00412
Br9 -0.00036 0.00038 0.00059
Br10 -0.00131 0.00044 0.00106
Br11 -0.00132 0.00010 0.00053
Br12 -0.00118 0.00107 0.00102
Br13 -0.00056 0.00068 -0.00006
Br14 0.00054 -0.00024 -0.00277
Br15 0.00079 0.00234 -0.00022
Br16 0.00118 -0.00100 0.00026
Br17 0.00075 -0.00023 0.00044
Br18 0.00085 -0.00005 0.00030
Br19 -0.00113 -0.00024 -0.00085
Br20 0.00018 -0.00148 -0.00060
Br21 -0.00107 0.00077 0.00029
Br22 -0.00163 0.00138 -0.00032
Br23 -0.00161 -0.00046 0.00105
Br24 -0.00049 0.00049 0.00004
Br25 0.00089 0.00051 0.00190
Br26 -0.07542 0.00407 -0.02767
Br27 0.00147 0.00047 -0.00026
Br28 0.00139 -0.00052 0.00018
Br29 0.00125 -0.00067 0.00104
Br30 -0.00173 0.00139 -0.00120
Br31 0.01128 0.00113 -0.00682
Br32 -0.00100 0.00024 0.00093
Br33 -0.00109 -0.00016 0.00076
Br34 -0.00182 0.00028 0.00136
Br35 -0.00003 -0.00094 0.00015
Br36 0.00156 -0.00099 -0.00130
Br37 0.00026 0.00227 -0.00047
Br38 0.00071 -0.00099 0.00037
Br39 0.00137 -0.00070 0.00034
Br40 0.00119 -0.00072 0.00026
Br41 0.00369 0.00288 -0.00019
Br42 -0.00014 -0.00010 -0.00030
Br43 -0.00070 0.00051 0.00075
Br44 -0.00139 0.00077 -0.00042
Gd1 0.00005 0.00055 -0.00127
Gd2 0.00001 -0.00091 0.00037
Gd3 0.00079 -0.00008 -0.00037
Gd4 -0.00257 0.00173 -0.00083
Ho1 0.00126 -0.00178 0.00243
Ho2 0.01550 -0.02438 0.01242
Ho3 -0.00031 0.00001 -0.00143
Ho4 0.00040 -0.00153 0.00237
Sc1 -0.00056 -0.00004 -0.00170
Sc2 -0.00027 -0.00140 -0.00126
Sc3 0.03690 0.01617 0.01868
Sc4 -0.00014 0.00181 -0.00129
Sn1 0.00042 -0.00086 -0.00205
Sn2 0.00025 -0.00035 0.00133
Sn3 -0.00010 0.00001 -0.00207
Sn4 0.00021 0.00112 0.00032

Br26 moved by -0.01500 0.00002 0.00000
Br1 -0.00143 -0.00041 0.00020
Br2 -0.00220 -0.00029 -0.00100
Br3 0.00186 -0.00001 -0.00135
Br4 0.00086 -0.00093 0.00050
Br5 0.00091 0.00018 -0.00031
Br6 0.00110 -0.00022 -0.00036
Br7 0.00107 -0.00003 0.00069
Br8 -0.01077 0.00445 -0.00482
Br9 -0.00033 0.00025 0.00070
Br10 -0.00129 0.00030 0.00080
Br11 -0.00126 -0.00031 0.00042
Br12 -0.00134 0.00083 0.00035
Br13 -0.00075 0.00033 -0.00004
Br14 0.00228 -0.00142 0.00091
Br15 0.00150 -0.00246 0.00084
Br16 0.00123 -0.00096 0.00019
Br17 0.00090 -0.00013 0.00038
Br18 0.00065 -0.00043 0.00023
Br19 -0.00266 0.00166 -0.00128
Br20 -0.00136 0.00154 0.00198
Br21 -0.00100 0.00077 0.00033
Br22 -0.00129 0.00178 -0.00045
Br23 -0.00186 -0.00032 0.00100
Br24 -0.00043 0.00043 0.00012
Br25 0.00210 -0.00044 -0.00451
Br26 0.07535 -0.00582 0.02667
Br27 0.00152 0.00066 -0.00036
Br28 0.00127 -0.00038 -0.00040
Br29 0.00132 -0.00026 0.00118
Br30 -0.00172 0.00008 -0.00099
Br31 -0.01048 -0.00120 0.00562
Br32 -0.00094 0.00037 0.00066
Br33 -0.00078 -0.00022 0.00026
Br34 -0.00189 0.00037 0.00086
Br35 -0.00142 0.00075 -0.00075
Br36 0.00151 -0.00124 -0.00162
Br37 0.00112 -0.00269 0.00046
Br38 0.00069 -0.00103 0.00029
Br39 0.00136 -0.00093 -0.00006
Br40 0.00095 -0.00064 0.00037
Br41 -0.00665 -0.00234 -0.00148
Br42 -0.00061 -0.00021 0.00091
Br43 -0.00070 0.00053 0.00008
Br44 -0.00131 0.00027 -0.00062
Gd1 0.00025 0.00088 -0.00070
Gd2 -0.00001 0.00004 0.00072
Gd3 -0.00026 -0.00231 0.00072
Gd4 0.00097 -0.00071 -0.00264
Ho1 0.00003 0.00118 0.00119
Ho2 -0.01499 0.02188 -0.00897
Ho3 -0.00027 -0.00024 -0.00059
Ho4 0.00029 0.00207 0.00141
Sc1 0.00128 0.00134 -0.00128
Sc2 -0.00017 -0.00076 -0.00120
Sc3 -0.03338 -0.01493 -0.01317
Sc4 0.00081 0.00031 -0.00163
Sn1 0.00031 -0.00121 -0.00164
Sn2 -0.00026 0.00034 0.00110
Sn3 -0.00004 0.00027 -0.00148
Sn4 0.00035 0.00163 0.00155

Br26 moved by -0.00190 0.01488 0.00000
Br1 -0.00143 -0.00010 0.00052
Br2 -0.00102 -0.00091 0.00041
Br3 0.00192 0.00096 -0.00237
Br4 0.00137 0.00195 0.00036
Br5 0.00093 0.00071 -0.00022
Br6 0.00124 0.00026 -0.00047
Br7 0.00125 0.00077 0.00065
Br8 -0.00579 -0.00427 -0.00270
Br9 -0.00069 0.00081 0.00160
Br10 -0.00124 0.00066 0.00097
Br11 -0.00109 0.00061 0.00030
Br12 -0.00136 0.00103 0.00128
Br13 -0.00055 0.00124 0.00033
Br14 0.00101 -0.00061 -0.00755
Br15 0.00274 0.00449 0.00028
Br16 0.00114 -0.00109 0.00024
Br17 0.00063 -0.00039 -0.00006
Br18 0.00087 0.00020 0.00054
Br19 -0.00309 0.01013 -0.00310
Br20 -0.00497 0.00349 0.00709
Br21 -0.00106 0.00078 -0.00028
Br22 -0.00133 0.00105 -0.00066
Br23 -0.00163 -0.00062 0.00049
Br24 -0.00038 0.00133 0.00000
Br25 0.00315 -0.00018 0.00617
Br26 0.01441 -0.07415 0.01324
Br27 0.00144 0.00012 -0.00034
Br28 0.00148 -0.00079 0.00035
Br29 0.00105 -0.00172 0.00130
Br30 -0.00110 0.00328 -0.00110
Br31 0.00344 -0.00081 -0.00508
Br32 -0.00104 0.00000 0.00069
Br33 -0.00098 -0.00089 0.00063
Br34 -0.00185 0.00045 0.00069
Br35 -0.00125 0.00138 -0.00206
Br36 0.00168 -0.00035 -0.00046
Br37 0.00451 0.00822 0.00056
Br38 0.00078 -0.00085 0.00032
Br39 0.00141 -0.00042 0.00033
Br40 0.00105 -0.00066 0.00010
Br41 0.00049 0.00540 0.00052
Br42 -0.00007 0.00008 -0.00042
Br43 -0.00064 0.00048 0.00105
Br44 -0.00128 0.00131 -0.00039
Gd1 -0.00008 0.00025 -0.00109
Gd2 -0.00034 -0.00257 0.00052
Gd3 0.00101 0.00302 0.00045
Gd4 -0.00105 0.00306 0.00132
Ho1 -0.00116 -0.00641 0.00138
Ho2 -0.01553 0.03856 -0.01065
Ho3 -0.00012 0.00032 -0.00102
Ho4 -0.00164 -0.00598 0.00169
Sc1 0.00168 0.00089 -0.00538
Sc2 -0.00035 -0.00294 -0.00212
Sc3 0.00318 0.01097 0.00275
Sc4 0.00031 -0.00061 -0.00027
Sn1 0.00060 -0.00024 -0.00148
Sn2 0.00009 -0.00089 0.00281
Sn3 -0.00019 -0.00069 -0.00196
Sn4 -0.00055 0.00091 -0.00071

Br26 moved by 0.00190 -0.01488 0.00000
Br1 -0.00142 -0.00060 0.00009
Br2 -0.00101 0.00108 -0.00067
Br3 0.00180 -0.00068 -0.00066
Br4 0.00047 -0.00284 0.00046
Br5 0.00089 -0.00015 -0.00032
Br6 0.00101 -0.00053 -0.00011
Br7 0.00100 -0.00091 0.00077
Br8 0.00295 0.00540 0.00185
Br9 0.00000 -0.00018 -0.00033
Br10 -0.00137 0.00008 0.00089
Br11 -0.00149 -0.00083 0.00065
Br12 -0.00116 0.00086 0.00008
Br13 -0.00076 -0.00023 -0.00044
Br14 0.00181 -0.00105 0.00581
Br15 -0.00049 -0.00467 0.00033
Br16 0.00127 -0.00086 0.00022
Br17 0.00103 0.00004 0.00089
Br18 0.00063 -0.00067 -0.00002
Br19 -0.00068 -0.00893 0.00102
Br20 0.00389 -0.00350 -0.00585
Br21 -0.00101 0.00075 0.00091
Br22 -0.00158 0.00211 -0.00010
Br23 -0.00184 -0.00017 0.00158
Br24 -0.00054 -0.00043 0.00015
Br25 -0.00011 0.00025 -0.00877
Br26 -0.01440 0.07639 -0.01445
Br27 0.00155 0.00102 -0.00028
Br28 0.00118 -0.00010 -0.00058
Br29 0.00153 0.00081 0.00092
Br30 -0.00234 -0.00183 -0.00109
Br31 -0.00280 0.00059 0.00409
Br32 -0.00090 0.00062 0.00090
Br33 -0.00089 0.00050 0.00038
Br34 -0.00187 0.00020 0.00153
Br35 -0.00021 -0.00157 0.00144
Br36 0.00139 -0.00190 -0.00246
Br37 -0.00301 -0.00844 -0.00054
Br38 0.00063 -0.00118 0.00034
Br39 0.00131 -0.00122 -0.00005
Br40 0.00109 -0.00071 0.00053
Br41 -0.00355 -0.00491 -0.00218
Br42 -0.00068 -0.00040 0.00103
Br43 -0.00075 0.00056 -0.00023
Br44 -0.00142 -0.00028 -0.00065
Gd1 0.00037 0.00119 -0.00089
Gd2 0.00034 0.00172 0.00056
Gd3 -0.00049 -0.00545 -0.00008
Gd4 -0.00055 -0.00205 -0.00488
Ho1 0.00249 0.00589 0.00226
Ho2 0.01752 -0.04365 0.01509
Ho3 -0.00047 -0.00056 -0.00101
Ho4 0.00230 0.00660 0.00208
Sc1 -0.00100 0.00039 0.00248
Sc2 -0.00009 0.00080 -0.00032
Sc3 -0.00111 -0.01103 0.00191
Sc4 0.00036 0.00277 -0.00267
Sn1 0.00013 -0.00184 -0.00221
Sn2 -0.00010 0.00088 -0.00041
Sn3 0.00006 0.00098 -0.00159
Sn4 0.00110 0.00186 0.00260

Br26 moved by -0.00209 -0.00109 0.01481
Br1 -0.00143 -0.00035 0.00059
Br2 -0.00033 0.00088 0.00072
Br3 0.00189 0.00004 -0.00165
Br4 0.00081 -0.00069 0.00028
Br5 0.00088 0.00031 -0.00016
Br6 0.00102 -0.00028 -0.00003
Br7 0.00116 -0.00031 0.00080
Br8 0.00166 -0.00022 0.00001
Br9 -0.00017 0.00024 0.00018
Br10 -0.00133 0.00035 0.00115
Br11 -0.00128 -0.00044 0.00049
Br12 -0.00127 0.00109 0.00132
Br13 -0.00069 0.00088 0.00007
Br14 0.00224 -0.00405 0.00454
Br15 0.00066 -0.00031 -0.00010
Br16 0.00116 -0.00101 0.00035
Br17 0.00087 -0.00034 0.00110
Br18 0.00086 -0.00004 0.00036
Br19 -0.00172 -0.00145 -0.00020
Br20 -0.00210 0.00231 0.00130
Br21 -0.00102 0.00070 0.00094
Br22 -0.00142 0.00144 -0.00028
Br23 -0.00181 -0.00048 0.00179
Br24 -0.00051 0.00027 0.00009
Br25 0.00467 0.00323 0.00486
Br26 -0.01582 0.01486 -0.03327
Br27 0.00146 0.00063 -0.00013
Br28 0.00142 -0.00031 0.00034
Br29 0.00146 -0.00030 0.00127
Br30 -0.00185 0.00047 -0.00126
Br31 -0.00463 -0.00199 0.00213
Br32 -0.00096 0.00032 0.00124
Br33 -0.00082 -0.00004 0.00051
Br34 -0.00186 0.00028 0.00172
Br35 -0.00050 -0.00231 0.00175
Br36 0.00155 -0.00121 -0.00181
Br37 -0.00001 -0.00096 -0.00069
Br38 0.00068 -0.00101 0.00046
Br39 0.00134 -0.00069 0.00047
Br40 0.00109 -0.00094 0.00048
Br41 -0.00120 0.00130 -0.00002
Br42 -0.00023 -0.00028 -0.00005
Br43 -0.00067 0.00048 0.00099
Br44 -0.00118 0.00076 -0.00057
Gd1 0.00012 0.00075 -0.00175
Gd2 0.00018 -0.00033 0.00048
Gd3 -0.00061 -0.00118 -0.00143
Gd4 -0.00044 0.00033 -0.00440
Ho1 0.00115 0.00039 0.00275
Ho2 0.00789 -0.01642 0.01012
Ho3 -0.00039 -0.00004 -0.00204
Ho4 0.00065 0.00083 0.00285
Sc1 0.00028 -0.00016 -0.00269
Sc2 -0.00034 -0.00112 -0.00126
Sc3 0.00959 0.00318 0.01174
Sc4 0.00016 0.00222 -0.00191
Sn1 0.00030 -0.00106 -0.00281
Sn2 -0.00012 0.00105 0.00031
Sn3 -0.00007 0.00016 -0.00236
Sn4 -0.00041 0.00057 0.00029

Br26 moved by 0.00209 0.00109 -0.01481
Br1 -0.00143 -0.00035 0.00002
Br2 -0.00174 -0.00075 -0.00100
Br3 0.00183 0.00024 -0.00140
Br4 0.00103 -0.00020 0.00054
Br5 0.00094 0.00026 -0.00038
Br6 0.00123 0.00000 -0.00055
Br7 0.00110 0.00019 0.00061
Br8 -0.00453 0.00130 -0.00088
Br9 -0.00052 0.00039 0.00111
Br10 -0.00127 0.00038 0.00071
Br11 -0.00129 0.00022 0.00046
Br12 -0.00125 0.00080 0.00004
Br13 -0.00061 0.00012 -0.00017
Br14 0.00059 0.00227 -0.00619
Br15 0.00162 0.00022 0.00071
Br16 0.00125 -0.00095 0.00010
Br17 0.00079 -0.00002 -0.00028
Br18 0.00064 -0.00044 0.00016
Br19 -0.00208 0.00284 -0.00191
Br20 0.00096 -0.00229 0.00005
Br21 -0.00105 0.00083 -0.00032
Br22 -0.00149 0.00172 -0.00048
Br23 -0.00166 -0.00031 0.00026
Br24 -0.00041 0.00065 0.00007
Br25 -0.00156 -0.00305 -0.00731
Br26 0.01754 -0.01543 0.03370
Br27 0.00153 0.00051 -0.00049
Br28 0.00124 -0.00058 -0.00057
Br29 0.00111 -0.00062 0.00096
Br30 -0.00159 0.00099 -0.00093
Br31 0.00542 0.00185 -0.00316
Br32 -0.00098 0.00029 0.00035
Br33 -0.00104 -0.00035 0.00050
Br34 -0.00186 0.00037 0.00049
Br35 -0.00097 0.00220 -0.00243
Br36 0.00152 -0.00102 -0.00111
Br37 0.00140 0.00051 0.00070
Br38 0.00073 -0.00101 0.00020
Br39 0.00138 -0.00095 -0.00020
Br40 0.00105 -0.00042 0.00014
Br41 -0.00183 -0.00085 -0.00166
Br42 -0.00053 -0.00003 0.00068
Br43 -0.00072 0.00056 -0.00016
Br44 -0.00152 0.00028 -0.00047
Gd1 0.00018 0.00069 -0.00022
Gd2 -0.00018 -0.00054 0.00062
Gd3 0.00112 -0.00123 0.00180
Gd4 -0.00115 0.00068 0.00091
Ho1 0.00015 -0.00098 0.00087
Ho2 -0.00719 0.01423 -0.00709
Ho3 -0.00019 -0.00020 0.00003
Ho4 0.00003 -0.00022 0.00091
Sc1 0.00043 0.00147 -0.00025
Sc2 -0.00011 -0.00102 -0.00120
Sc3 -0.00798 -0.00339 -0.00750
Sc4 0.00051 -0.00011 -0.00103
Sn1 0.00042 -0.00101 -0.00087
Sn2 0.00010 -0.00105 0.00211
Sn3 -0.00006 0.00013 -0.00118
Sn4 0.00095 0.00219 0.00160

Br27 moved by 0.01500 -0.00002 0.00000
Br1 -0.00146 -0.00029 0.00048
Br2 -0.00120 0.00007 -0.00010
Br3 0.00188 0.00021 -0.00160
Br4 0.00092 -0.00041 0.00038
Br5 0.00090 0.00058 -0.00023
Br6 0.00109 0.00001 -0.00026
Br7 0.00116 -0.00022 0.00072
Br8 -0.00145 0.00049 -0.00047
Br9 -0.00034 0.00033 0.00062
Br10 -0.00138 0.00045 0.00098
Br11 -0.00137 0.00029 0.00041
Br12 -0.00144 0.00072 0.00129
Br13 -0.00068 0.00070 -0.00004
Br14 0.00136 -0.00082 -0.00080
Br15 0.00114 0.00000 0.00029
Br16 -0.00073 0.00003 0.00057
Br17 -0.00025 0.00098 0.00171
Br18 0.00076 -0.00005 0.00029
Br19 -0.00189 0.00073 -0.00109
Br20 -0.00053 0.00009 0.00042
Br21 -0.00107 -0.00063 -0.00068
Br22 -0.00152 0.00147 -0.00047
Br23 0.00903 -0.00330 0.00421
Br24 -0.00053 0.00045 0.00013
Br25 0.00159 -0.00004 -0.00155
Br26 0.00086 -0.00039 0.00002
Br27 -0.08385 0.00064 0.01209
Br28 0.00163 0.00044 -0.00401
Br29 0.00069 0.00052 0.00041
Br30 -0.00174 0.00077 -0.00115
Br31 0.00045 -0.00015 -0.00078
Br32 0.00216 -0.00212 0.00058
Br33 -0.00101 -0.00047 0.00032
Br34 0.00027 -0.00022 0.00182
Br35 -0.00084 -0.00013 -0.00017
Br36 0.00153 -0.00106 -0.00162
Br37 0.00069 -0.00024 -0.00003
Br38 -0.00004 0.00167 0.00054
Br39 0.00143 -0.00082 0.00014
Br40 0.00088 -0.00019 0.00192
Br41 -0.00152 0.00021 -0.00090
Br42 -0.00030 -0.00019 0.00015
Br43 0.00370 0.00249 -0.00263
Br44 -0.00132 0.00085 -0.00071
Gd1 0.00078 0.00025 -0.00142
Gd2 0.00005 -0.00084 0.00071
Gd3 0.00090 -0.00007 0.00012
Gd4 0.00087 0.00067 -0.00161
Ho1 0.00063 -0.00042 0.00192
Ho2 0.00031 -0.00101 0.00180
Ho3 0.04804 0.01939 -0.00755
Ho4 0.00031 0.00031 0.00216
Sc1 0.00094 -0.00056 -0.00163
Sc2 -0.00014 -0.00123 -0.00140
Sc3 0.00078 0.00004 0.00263
Sc4 0.00073 0.00137 -0.00141
Sn1 0.01726 -0.02078 -0.00663
Sn2 0.00054 -0.00118 0.00148
Sn3 -0.00019 -0.00063 -0.00203
Sn4 0.00052 0.00127 0.00165

Br27 moved by -0.01500 0.00002 0.00000
Br1 -0.00139 -0.00040 0.00012
Br2 -0.00085 0.00007 -0.00016
Br3 0.00185 0.00008 -0.00145
Br4 0.00092 -0.00047 0.00044
Br5 0.00092 0.00001 -0.00031
Br6 0.00116 -0.00027 -0.00031
Br7 0.00109 0.00010 0.00070
Br8 -0.00141 0.00059 -0.00038
Br9 -0.00035 0.00030 0.00067
Br10 -0.00122 0.00030 0.00088
Br11 -0.00120 -0.00049 0.00055
Br12 -0.00107 0.00120 0.00004
Br13 -0.00062 0.00031 -0.00006
Br14 0.00146 -0.00086 -0.00099
Br15 0.00113 -0.00010 0.00033
Br16 0.00315 -0.00200 -0.00013
Br17 0.00189 -0.00131 -0.00082
Br18 0.00074 -0.00042 0.00023
Br19 -0.00190 0.00062 -0.00103
Br20 -0.00063 -0.00003 0.00092
Br21 -0.00100 0.00226 0.00136
Br22 -0.00140 0.00168 -0.00029
Br23 -0.01243 0.00237 -0.00192
Br24 -0.00039 0.00048 0.00003
Br25 0.00144 0.00013 -0.00105
Br26 0.00091 -0.00027 0.00012
Br27 0.08388 -0.00056 -0.01213
Br28 0.00099 -0.00135 0.00379
Br29 0.00188 -0.00143 0.00179
Br30 -0.00171 0.00069 -0.00103
Br31 0.00026 -0.00003 -0.00024
Br32 -0.00412 0.00263 0.00093
Br33 -0.00086 0.00008 0.00069
Br34 -0.00402 0.00094 0.00048
Br35 -0.00062 -0.00007 -0.00042
Br36 0.00154 -0.00117 -0.00130
Br37 0.00070 -0.00019 0.00003
Br38 0.00142 -0.00370 0.00012
Br39 0.00129 -0.00080 0.00013
Br40 0.00123 -0.00120 -0.00130
Br41 -0.00146 0.00027 -0.00078
Br42 -0.00046 -0.00012 0.00048
Br43 -0.00507 -0.00135 0.00333
Br44 -0.00139 0.00020 -0.00033
Gd1 -0.00052 0.00114 -0.00054
Gd2 -0.00006 -0.00006 0.00039
Gd3 -0.00035 -0.00231 0.00024
Gd4 -0.00242 0.00034 -0.00191
Ho1 0.00068 -0.00016 0.00170
Ho2 0.00034 -0.00105 0.00146
Ho3 -0.04569 -0.01803 0.00495
Ho4 0.00038 0.00027 0.00161
Sc1 -0.00024 0.00186 -0.00128
Sc2 -0.00031 -0.00094 -0.00105
Sc3 0.00092 -0.00023 0.00186
Sc4 -0.00003 0.00076 -0.00157
Sn1 -0.01653 0.01817 0.00276
Sn2 -0.00055 0.00117 0.00090
Sn3 0.00005 0.00086 -0.00151
Sn4 0.00005 0.00149 0.00028

Br27 moved by -0.00190 0.01488 0.00000
Br1 -0.00125 0.00068 0.00015
Br2 -0.00122 -0.00079 -0.00023
Br3 0.00198 0.00059 -0.00102
Br4 0.00100 -0.00003 0.00046
Br5 0.00116 0.00242 -0.00019
Br6 0.00127 0.00081 0.00038
Br7 0.00141 0.00092 0.00089
Br8 -0.00148 0.00009 -0.00036
Br9 -0.00041 0.00054 0.00088
Br10 -0.00048 0.00242 0.00055
Br11 -0.00090 0.00161 0.00110
Br12 -0.00065 0.00328 -0.00261
Br13 -0.00041 0.00138 -0.00035
Br14 0.00125 -0.00121 -0.00023
Br15 0.00114 0.00002 0.00034
Br16 0.00265 -0.00005 -0.00022
Br17 0.00012 0.00074 0.00538
Br18 0.00090 0.00048 0.00000
Br19 -0.00179 0.00073 -0.00091
Br20 -0.00038 -0.00003 0.00010
Br21 -0.00097 0.00977 0.00691
Br22 -0.00150 0.00053 -0.00016
Br23 -0.00378 -0.00193 0.00033
Br24 -0.00017 0.00139 0.00019
Br25 0.00158 -0.00036 -0.00176
Br26 0.00080 -0.00078 0.00009
Br27 0.01208 -0.05796 -0.00307
Br28 0.00405 -0.00036 -0.00616
Br29 0.00085 0.00024 -0.00099
Br30 -0.00162 0.00114 -0.00097
Br31 0.00028 -0.00029 -0.00032
Br32 -0.00214 -0.00383 0.00088
Br33 -0.00120 -0.00128 0.00057
Br34 -0.00320 0.00276 0.00399
Br35 -0.00071 -0.00082 -0.00015
Br36 0.00158 -0.00061 -0.00157
Br37 0.00071 -0.00028 0.00005
Br38 0.00598 0.00958 -0.00058
Br39 0.00173 -0.00002 -0.00064
Br40 0.00301 -0.00007 0.00355
Br41 -0.00156 0.00019 -0.00089
Br42 -0.00068 0.00011 0.00142
Br43 -0.00074 0.00405 -0.00400
Br44 -0.00089 0.00186 -0.00066
Gd1 -0.00221 -0.00435 0.00021
Gd2 -0.00063 -0.00334 0.00051
Gd3 0.00081 0.00312 -0.00025
Gd4 -0.00086 0.00389 -0.00212
Ho1 0.00065 -0.00099 0.00115
Ho2 0.00041 -0.00048 0.00135
Ho3 0.00355 0.00728 0.00089
Ho4 0.00045 -0.00026 0.00140
Sc1 -0.00043 0.00107 0.00133
Sc2 -0.00070 -0.00329 -0.00137
Sc3 0.00086 0.00059 0.00239
Sc4 -0.00045 -0.00027 -0.00394
Sn1 -0.01413 0.02431 -0.00130
Sn2 -0.00082 -0.00026 -0.00303
Sn3 -0.00323 -0.00536 -0.00084
Sn4 -0.00067 0.00075 0.00343

Br27 moved by 0.00190 -0.01488 0.00000
Br1 -0.00160 -0.00138 0.00047
Br2 -0.00082 0.00097 -0.00003
Br3 0.00175 -0.00031 -0.00204
Br4 0.00084 -0.00086 0.00035
Br5 0.00066 -0.00187 -0.00035
Br6 0.00098 -0.00109 -0.00097
Br7 0.00084 -0.00106 0.00053
Br8 -0.00138 0.00099 -0.00049
Br9 -0.00028 0.00010 0.00040
Br10 -0.00213 -0.00168 0.00131
Br11 -0.00167 -0.00184 -0.00016
Br12 -0.00187 -0.00139 0.00401
Br13 -0.00089 -0.00038 0.00026
Br14 0.00157 -0.00046 -0.00157
Br15 0.00113 -0.00012 0.00027
Br16 -0.00024 -0.00191 0.00068
Br17 0.00154 -0.00112 -0.00464
Br18 0.00060 -0.00095 0.00052
Br19 -0.00200 0.00062 -0.00121
Br20 -0.00078 0.00009 0.00124
Br21 -0.00109 -0.00836 -0.00638
Br22 -0.00142 0.00265 -0.00061
Br23 0.00033 0.00119 0.00172
Br24 -0.00075 -0.00048 -0.00004
Br25 0.00145 0.00046 -0.00083
Br26 0.00097 0.00013 0.00005
Br27 -0.01030 0.06098 0.00299
Br28 -0.00139 -0.00056 0.00597
Br29 0.00172 -0.00117 0.00327
Br30 -0.00183 0.00032 -0.00122
Br31 0.00044 0.00011 -0.00072
Br32 0.00022 0.00450 0.00071
Br33 -0.00066 0.00091 0.00045
Br34 -0.00059 -0.00207 -0.00174
Br35 -0.00075 0.00062 -0.00045
Br36 0.00149 -0.00163 -0.00135
Br37 0.00067 -0.00016 -0.00005
Br38 -0.00443 -0.01135 0.00121
Br39 0.00100 -0.00162 0.00092
Br40 -0.00088 -0.00132 -0.00291
Br41 -0.00143 0.00028 -0.00080
Br42 -0.00007 -0.00042 -0.00081
Br43 -0.00073 -0.00300 0.00482
Br44 -0.00181 -0.00083 -0.00038
Gd1 0.00253 0.00580 -0.00221
Gd2 0.00064 0.00250 0.00060
Gd3 -0.00030 -0.00556 0.00059
Gd4 -0.00074 -0.00289 -0.00133
Ho1 0.00065 0.00041 0.00248
Ho2 0.00024 -0.00159 0.00192
Ho3 -0.00396 -0.00751 -0.00300
Ho4 0.00024 0.00086 0.00238
Sc1 0.00114 0.00019 -0.00430
Sc2 0.00026 0.00115 -0.00110
Sc3 0.00083 -0.00079 0.00212
Sc4 0.00114 0.00242 0.00101
Sn1 0.01583 -0.02843 -0.00281
Sn2 0.00081 0.00023 0.00550
Sn3 0.00306 0.00569 -0.00269
Sn4 0.00123 0.00203 -0.00156

Br27 moved by -0.00209 -0.00109 0.01481
Br1 -0.00140 -0.00034 0.00001
Br2 -0.00096 -0.00023 -0.00007
Br3 0.00186 0.00013 -0.00125
Br4 0.00094 -0.00043 0.00054
Br5 0.00093 0.00015 -0.00038
Br6 0.00117 -0.00016 -0.00051
Br7 0.00114 0.00023 0.00065
Br8 -0.00140 0.00053 -0.00022
Br9 -0.00046 0.00036 0.00094
Br10 -0.00128 0.00032 0.00069
Br11 -0.00139 0.00031 0.00055
Br12 -0.00115 0.00117 -0.00022
Br13 -0.00061 0.00025 -0.00004
Br14 0.00140 -0.00071 -0.00036
Br15 0.00117 -0.00007 0.00042
Br16 0.00198 -0.00120 0.00020
Br17 -0.00038 0.00382 0.00353
Br18 0.00069 -0.00043 0.00020
Br19 -0.00186 0.00065 -0.00090
Br20 -0.00080 -0.00001 0.00137
Br21 -0.00089 0.00056 0.00006
Br22 -0.00149 0.00181 -0.00029
Br23 0.00024 -0.00157 0.00227
Br24 -0.00031 0.00071 0.00006
Br25 0.00133 -0.00001 -0.00050
Br26 0.00094 -0.00031 0.00026
Br27 0.02498 0.00327 -0.02957
Br28 -0.00339 -0.00423 0.00866
Br29 0.00180 -0.00391 0.00400
Br30 -0.00169 0.00074 -0.00092
Br31 -0.00001 0.00002 0.00046
Br32 -0.00265 0.00211 0.00143
Br33 -0.00107 -0.00003 0.00064
Br34 -0.00295 0.00078 0.00017
Br35 -0.00051 0.00008 -0.00033
Br36 0.00151 -0.00121 -0.00105
Br37 0.00072 -0.00027 0.00015
Br38 0.00089 -0.00206 -0.00021
Br39 0.00134 -0.00089 -0.00017
Br40 0.00358 0.00217 0.00415
Br41 -0.00144 0.00021 -0.00063
Br42 -0.00058 0.00005 0.00117
Br43 -0.00039 -0.00057 0.00130
Br44 -0.00187 -0.00017 -0.00053
Gd1 0.00006 0.00090 -0.00040
Gd2 -0.00025 -0.00006 0.00061
Gd3 0.00062 -0.00225 -0.00097
Gd4 -0.00158 0.00085 -0.00416
Ho1 0.00070 -0.00029 0.00122
Ho2 0.00051 -0.00114 0.00065
Ho3 -0.01541 -0.00691 0.00543
Ho4 0.00055 0.00025 0.00086
Sc1 -0.00022 0.00236 -0.00126
Sc2 -0.00028 -0.00118 -0.00114
Sc3 0.00113 -0.00017 0.00096
Sc4 -0.00105 -0.00005 -0.00146
Sn1 -0.00445 0.00426 0.00311
Sn2 0.00021 -0.00100 0.00114
Sn3 -0.00004 0.00033 -0.00107
Sn4 0.00181 0.00249 0.00074

Br27 moved by 0.00209 0.00109 -0.01481
Br1 -0.00146 -0.00035 0.00059
Br2 -0.00108 0.00039 -0.00019
Br3 0.00187 0.00015 -0.00179
Br4 0.00089 -0.00045 0.00028
Br5 0.00089 0.00041 -0.00016
Br6 0.00108 -0.00011 -0.00006
Br7 0.00112 -0.00035 0.00076
Br8 -0.00145 0.00054 -0.00063
Br9 -0.00024 0.00028 0.00035
Br10 -0.00132 0.00042 0.00117
Br11 -0.00118 -0.00053 0.00041
Br12 -0.00137 0.00073 0.00155
Br13 -0.00070 0.00075 -0.00006
Br14 0.00142 -0.00097 -0.00143
Br15 0.00111 -0.00003 0.00019
Br16 0.00044 -0.00076 0.00024
Br17 0.00204 -0.00429 -0.00282
Br18 0.00081 -0.00005 0.00032
Br19 -0.00192 0.00069 -0.00121
Br20 -0.00036 0.00007 -0.00002
Br21 -0.00118 0.00102 0.00060
Br22 -0.00143 0.00135 -0.00047
Br23 -0.00375 0.00077 -0.00024
Br24 -0.00061 0.00021 0.00010
Br25 0.00171 0.00010 -0.00209
Br26 0.00083 -0.00035 -0.00012
Br27 -0.02216 -0.00233 0.02889
Br28 0.00620 0.00349 -0.00915
Br29 0.00078 0.00287 -0.00167
Br30 -0.00176 0.00072 -0.00126
Br31 0.00072 -0.00020 -0.00148
Br32 0.00076 -0.00151 0.00014
Br33 -0.00080 -0.00035 0.00038
Br34 -0.00079 -0.00010 0.00206
Br35 -0.00095 -0.00028 -0.00027
Br36 0.00156 -0.00103 -0.00187
Br37 0.00067 -0.00016 -0.00015
Br38 0.00051 0.00001 0.00087
Br39 0.00138 -0.00074 0.00045
Br40 -0.00138 -0.00345 -0.00342
Br41 -0.00154 0.00026 -0.00106
Br42 -0.00018 -0.00035 -0.00054
Br43 -0.00103 0.00159 -0.00044
Br44 -0.00082 0.00122 -0.00051
Gd1 0.00022 0.00052 -0.00156
Gd2 0.00025 -0.00081 0.00048
Gd3 -0.00010 -0.00015 0.00130
Gd4 -0.00004 0.00017 0.00062
Ho1 0.00060 -0.00029 0.00240
Ho2 0.00015 -0.00092 0.00260
Ho3 0.01496 0.00675 -0.00726
Ho4 0.00015 0.00033 0.00290
Sc1 0.00090 -0.00103 -0.00166
Sc2 -0.00017 -0.00097 -0.00131
Sc3 0.00056 -0.00003 0.00353
Sc4 0.00171 0.00216 -0.00149
Sn1 0.00509 -0.00627 -0.00668
Sn2 -0.00023 0.00101 0.00126
Sn3 -0.00009 -0.00004 -0.00247
Sn4 -0.00129 0.00026 0.00112

Br28 moved by 0.01500 -0.00002 0.00000
Br1 -0.00143 -0.00035 0.00033
Br2 -0.00104 0.00009 -0.00012
Br3 0.00194 0.00035 -0.00157
Br4 0.00094 -0.00032 0.00030
Br5 0.00087 0.00042 -0.00023
Br6 0.00106 0.00001 -0.00014
Br7 0.00107 -0.00008 0.00066
Br8 -0.00149 0.00071 -0.00043
Br9 -0.00030 0.00032 0.00051
Br10 -0.00143 0.00048 0.00122
Br11 -0.00137 0.00069 0.00054
Br12 -0.00124 0.00104 0.00065
Br13 -0.00066 0.00057 -0.00008
Br14 0.00114 -0.00089 -0.00113
Br15 0.00115 0.00006 0.00028
Br16 0.00123 -0.00101 0.00019
Br17 0.00078 0.00378 0.00028
Br18 0.00077 -0.00019 0.00026
Br19 -0.00187 0.00078 -0.00107
Br20 -0.00057 0.00006 0.00063
Br21 -0.00112 0.00106 0.00041
Br22 -0.00134 0.00159 -0.00018
Br23 -0.00175 -0.00094 0.00130
Br24 -0.00047 0.00048 0.00008
Br25 0.00043 0.00032 0.00141
Br26 0.00094 -0.00017 0.00018
Br27 0.00183 0.00335 -0.00490
Br28 -0.05433 0.01138 0.00494
Br29 0.00122 -0.00029 0.00098
Br30 -0.00174 0.00084 -0.00120
Br31 0.00021 -0.00008 -0.00027
Br32 0.00353 -0.00893 0.00473
Br33 0.00256 -0.00077 -0.00025
Br34 -0.00168 0.00062 0.00143
Br35 -0.00074 -0.00017 -0.00028
Br36 0.00159 -0.00024 -0.00233
Br37 0.00060 -0.00056 0.00003
Br38 -0.00032 -0.00219 -0.00108
Br39 0.00104 -0.00108 0.00059
Br40 0.00094 -0.00077 0.00030
Br41 -0.00181 -0.00006 -0.00114
Br42 -0.00030 -0.00019 0.00008
Br43 0.01157 0.00385 0.00248
Br44 0.00356 0.00373 -0.00032
Gd1 0.00009 0.00049 -0.00107
Gd2 0.00070 -0.00195 -0.00003
Gd3 0.00986 -0.01646 -0.00946
Gd4 -0.00053 0.00053 -0.00181
Ho1 0.00059 -0.00062 0.00197
Ho2 0.00028 -0.00130 0.00173
Ho3 0.00985 -0.00149 0.00987
Ho4 0.00030 0.00057 0.00283
Sc1 0.00039 0.00044 -0.00141
Sc2 -0.00021 -0.00111 -0.00113
Sc3 0.00177 0.00015 0.00123
Sc4 0.00050 0.00114 -0.00149
Sn1 0.00175 -0.00199 -0.00162
Sn2 0.00060 -0.00112 0.00061
Sn3 0.00098 0.00022 -0.00227
Sn4 0.00914 0.00519 -0.00607

Br28 moved by -0.01500 0.00002 0.00000
Br1 -0.00142 -0.00035 0.00029
Br2 -0.00100 0.00007 -0.00014
Br3 0.00179 -0.00007 -0.00148
Br4 0.00090 -0.00056 0.00051
Br5 0.00095 0.00014 -0.00032
Br6 0.00119 -0.00027 -0.00044
Br7 0.00119 -0.00005 0.00076
Br8 -0.00137 0.00037 -0.00042
Br9 -0.00039 0.00031 0.00077
Br10 -0.00117 0.00026 0.00064
Br11 -0.00121 -0.00090 0.00041
Br12 -0.00128 0.00085 0.00071
Br13 -0.00065 0.00043 -0.00002
Br14 0.00168 -0.00079 -0.00067
Br15 0.00113 -0.00016 0.00033
Br16 0.00119 -0.00094 0.00026
Br17 0.00089 -0.00415 0.00054
Br18 0.00073 -0.00029 0.00027
Br19 -0.00191 0.00056 -0.00104
Br20 -0.00059 0.00000 0.00071
Br21 -0.00095 0.00048 0.00021
Br22 -0.00159 0.00161 -0.00058
Br23 -0.00171 0.00016 0.00074
Br24 -0.00045 0.00044 0.00007
Br25 0.00260 -0.00023 -0.00393
Br26 0.00083 -0.00049 -0.00004
Br27 0.00119 -0.00223 0.00430
Br28 0.05639 -0.01246 -0.00529
Br29 0.00136 -0.00063 0.00124
Br30 -0.00171 0.00062 -0.00099
Br31 0.00050 -0.00010 -0.00077
Br32 -0.00543 0.00939 -0.00308
Br33 -0.00445 0.00034 0.00118
Br34 -0.00204 0.00002 0.00077
Br35 -0.00071 -0.00002 -0.00032
Br36 0.00148 -0.00199 -0.00061
Br37 0.00079 0.00012 -0.00003
Br38 0.00175 0.00013 0.00171
Br39 0.00168 -0.00056 -0.00031
Br40 0.00120 -0.00060 0.00033
Br41 -0.00118 0.00053 -0.00055
Br42 -0.00046 -0.00012 0.00053
Br43 -0.01282 -0.00262 -0.00145
Br44 -0.00625 -0.00265 -0.00073
Gd1 0.00020 0.00093 -0.00091
Gd2 -0.00069 0.00106 0.00111
Gd3 -0.00946 0.01391 0.00971
Gd4 -0.00107 0.00049 -0.00169
Ho1 0.00071 0.00003 0.00165
Ho2 0.00038 -0.00076 0.00153
Ho3 -0.01037 0.00126 -0.01148
Ho4 0.00039 0.00002 0.00095
Sc1 0.00031 0.00085 -0.00153
Sc2 -0.00023 -0.00104 -0.00132
Sc3 -0.00006 -0.00034 0.00327
Sc4 0.00017 0.00100 -0.00144
Sn1 -0.00104 -0.00010 -0.00206
Sn2 -0.00062 0.00110 0.00181
Sn3 -0.00111 0.00006 -0.00128
Sn4 -0.00816 -0.00209 0.00758

Br28 moved by -0.00190 0.01488 0.00000
Br1 -0.00142 -0.00002 0.00052
Br2 -0.00103 0.00003 -0.00013
Br3 0.00193 0.00083 -0.00157
Br4 0.00099 -0.00006 0.00030
Br5 0.00105 0.00121 -0.00021
Br6 0.00128 0.00108 -0.00018
Br7 0.00133 0.00005 0.00090
Br8 -0.00139 0.00009 -0.00006
Br9 -0.00039 0.00045 0.00079
Br10 -0.00117 0.00123 0.00131
Br11 -0.00122 0.00181 0.00059
Br12 -0.00122 0.00121 0.00043
Br13 -0.00058 0.00082 -0.00005
Br14 0.00224 -0.00008 0.00085
Br15 0.00121 0.00036 0.00042
Br16 0.00129 0.00016 0.00004
Br17 0.00248 0.00703 -0.00064
Br18 0.00079 0.00007 0.00025
Br19 -0.00174 0.00107 -0.00089
Br20 -0.00070 0.00011 0.00098
Br21 -0.00084 0.00130 -0.00013
Br22 -0.00300 0.00613 -0.00119
Br23 -0.00156 -0.00104 0.00098
Br24 -0.00044 0.00051 0.00009
Br25 0.00173 -0.00166 -0.00018
Br26 0.00081 -0.00070 0.00015
Br27 0.00234 0.00045 -0.00347
Br28 0.01969 -0.06037 -0.00955
Br29 0.00122 -0.00045 0.00097
Br30 -0.00176 0.00116 -0.00130
Br31 0.00037 -0.00024 -0.00063
Br32 -0.01041 0.01077 -0.00661
Br33 -0.00329 -0.00482 0.00159
Br34 -0.00214 -0.00004 0.00120
Br35 -0.00077 -0.00042 -0.00028
Br36 0.00144 -0.00029 -0.00257
Br37 0.00058 -0.00064 0.00004
Br38 0.00153 0.00287 0.00727
Br39 0.00219 -0.00040 -0.00012
Br40 0.00103 -0.00105 0.00034
Br41 -0.00182 -0.00016 -0.00123
Br42 -0.00030 -0.00019 0.00009
Br43 0.00082 0.00072 0.00268
Br44 0.00264 0.00695 -0.00117
Gd1 0.00000 -0.00147 -0.00089
Gd2 0.00047 -0.00470 0.00028
Gd3 -0.00750 0.02364 0.01604
Gd4 -0.00082 0.00111 -0.00134
Ho1 0.00054 -0.00147 0.00164
Ho2 0.00062 -0.00126 0.00009
Ho3 -0.00336 0.00981 -0.00684
Ho4 0.00025 0.00040 0.00328
Sc1 0.00033 0.00025 -0.00131
Sc2 -0.00032 -0.00167 -0.00161
Sc3 0.00130 0.00112 0.00201
Sc4 0.00030 0.00143 -0.00173
Sn1 -0.00056 -0.00184 0.00074
Sn2 -0.00064 -0.00408 0.00090
Sn3 -0.00103 -0.00183 -0.00280
Sn4 -0.00343 0.00473 0.00092

Br28 moved by 0.00190 -0.01488 0.00000
Br1 -0.00143 -0.00067 0.00009
Br2 -0.00102 0.00013 -0.00013
Br3 0.00180 -0.00055 -0.00148
Br4 0.00084 -0.00082 0.00052
Br5 0.00077 -0.00065 -0.00033
Br6 0.00097 -0.00135 -0.00040
Br7 0.00093 -0.00019 0.00052
Br8 -0.00147 0.00098 -0.00080
Br9 -0.00030 0.00019 0.00048
Br10 -0.00143 -0.00050 0.00056
Br11 -0.00135 -0.00203 0.00036
Br12 -0.00130 0.00069 0.00093
Br13 -0.00073 0.00019 -0.00005
Br14 0.00056 -0.00161 -0.00267
Br15 0.00107 -0.00046 0.00019
Br16 0.00112 -0.00211 0.00041
Br17 -0.00089 -0.00760 0.00148
Br18 0.00071 -0.00054 0.00028
Br19 -0.00205 0.00027 -0.00123
Br20 -0.00046 -0.00005 0.00035
Br21 -0.00124 0.00024 0.00077
Br22 0.00009 -0.00301 0.00044
Br23 -0.00192 0.00027 0.00106
Br24 -0.00048 0.00041 0.00007
Br25 0.00130 0.00176 -0.00241
Br26 0.00096 0.00004 -0.00002
Br27 0.00066 0.00073 0.00284
Br28 -0.01787 0.06107 0.01023
Br29 0.00136 -0.00047 0.00125
Br30 -0.00169 0.00030 -0.00089
Br31 0.00034 0.00007 -0.00042
Br32 0.00875 -0.01038 0.00838
Br33 0.00144 0.00444 -0.00056
Br34 -0.00159 0.00067 0.00100
Br35 -0.00069 0.00023 -0.00032
Br36 0.00163 -0.00195 -0.00035
Br37 0.00081 0.00021 -0.00005
Br38 -0.00012 -0.00485 -0.00647
Br39 0.00057 -0.00118 0.00040
Br40 0.00110 -0.00032 0.00028
Br41 -0.00116 0.00063 -0.00045
Br42 -0.00045 -0.00012 0.00052
Br43 -0.00226 0.00026 -0.00184
Br44 -0.00537 -0.00586 0.00011
Gd1 0.00030 0.00290 -0.00110
Gd2 -0.00047 0.00385 0.00081
Gd3 0.00862 -0.02741 -0.01693
Gd4 -0.00079 -0.00010 -0.00214
Ho1 0.00076 0.00089 0.00200
Ho2 0.00003 -0.00080 0.00320
Ho3 0.00282 -0.00998 0.00493
Ho4 0.00043 0.00019 0.00050
Sc1 0.00037 0.00104 -0.00162
Sc2 -0.00012 -0.00047 -0.00085
Sc3 0.00039 -0.00132 0.00250
Sc4 0.00036 0.00071 -0.00119
Sn1 0.00129 -0.00029 -0.00445
Sn2 0.00062 0.00410 0.00151
Sn3 0.00089 0.00215 -0.00075
Sn4 0.00401 -0.00193 0.00088

Br28 moved by -0.00209 -0.00109 0.01481
Br1 -0.00149 -0.00015 0.00048
Br2 -0.00099 -0.00022 0.00021
Br3 0.00173 0.00002 -0.00136
Br4 0.00097 -0.00070 0.00071
Br5 0.00091 0.00089 -0.00043
Br6 0.00129 -0.00012 -0.00131
Br7 0.00136 0.00032 0.00109
Br8 -0.00136 0.00091 -0.00008
Br9 -0.00076 0.00048 0.00174
Br10 -0.00101 0.00069 -0.00026
Br11 -0.00125 -0.00071 0.00023
Br12 -0.00132 0.00084 0.00084
Br13 -0.00055 0.00052 0.00016
Br14 0.00183 -0.00016 -0.00004
Br15 0.00125 0.00013 0.00054
Br16 0.00111 -0.00164 0.00007
Br17 0.00129 -0.00080 -0.00232
Br18 0.00076 -0.00020 0.00044
Br19 -0.00185 0.00087 -0.00088
Br20 -0.00106 0.00023 0.00195
Br21 -0.00097 0.00034 -0.00098
Br22 -0.00285 0.00602 -0.00107
Br23 -0.00181 -0.00263 0.00328
Br24 -0.00029 0.00080 0.00042
Br25 -0.00124 -0.00007 0.01218
Br26 0.00117 0.00017 0.00058
Br27 -0.00254 -0.00647 0.00863
Br28 0.01265 -0.00666 -0.06580
Br29 0.00138 -0.00104 0.00163
Br30 -0.00172 0.00047 -0.00081
Br31 -0.00064 0.00021 0.00200
Br32 0.00308 -0.00632 -0.00065
Br33 -0.00055 0.00028 0.00107
Br34 -0.00073 0.00223 0.00350
Br35 -0.00061 -0.00024 0.00013
Br36 0.00150 -0.00196 -0.00086
Br37 0.00068 -0.00080 0.00046
Br38 0.00132 0.00678 0.00731
Br39 0.00183 -0.00066 -0.00177
Br40 0.00125 -0.00071 0.00095
Br41 -0.00153 -0.00016 -0.00017
Br42 -0.00105 -0.00002 0.00207
Br43 0.00174 0.00376 -0.00140
Br44 -0.00631 -0.00567 -0.00035
Gd1 -0.00010 0.00086 0.00004
Gd2 -0.00120 0.00185 0.00260
Gd3 -0.00562 0.00977 0.01885
Gd4 -0.00010 0.00087 -0.00530
Ho1 0.00078 -0.00020 0.00071
Ho2 0.00049 -0.00203 -0.00009
Ho3 0.00136 -0.00107 0.00678
Ho4 0.00080 0.00120 -0.00028
Sc1 0.00047 0.00111 -0.00268
Sc2 -0.00023 -0.00167 -0.00238
Sc3 0.00220 -0.00061 -0.00158
Sc4 0.00075 0.00044 -0.00459
Sn1 0.00076 0.00293 0.00012
Sn2 -0.00115 -0.00049 0.00307
Sn3 -0.00166 -0.00347 0.00006
Sn4 -0.00220 0.00167 0.01256

Br28 moved by 0.00209 0.00109 -0.01481
Br1 -0.00136 -0.00055 0.00013
Br2 -0.00106 0.00037 -0.00047
Br3 0.00199 0.00026 -0.00168
Br4 0.00087 -0.00018 0.00011
Br5 0.00091 -0.00033 -0.00011
Br6 0.00096 -0.00015 0.00072
Br7 0.00090 -0.00044 0.00033
Br8 -0.00149 0.00016 -0.00076
Br9 0.00006 0.00015 -0.00045
Br10 -0.00159 0.00005 0.00211
Br11 -0.00133 0.00049 0.00072
Br12 -0.00120 0.00106 0.00052
Br13 -0.00076 0.00049 -0.00025
Br14 0.00099 -0.00151 -0.00174
Br15 0.00102 -0.00023 0.00007
Br16 0.00131 -0.00031 0.00038
Br17 0.00037 0.00049 0.00313
Br18 0.00074 -0.00028 0.00008
Br19 -0.00193 0.00047 -0.00123
Br20 -0.00010 -0.00017 -0.00060
Br21 -0.00111 0.00120 0.00159
Br22 -0.00006 -0.00289 0.00030
Br23 -0.00167 0.00181 -0.00120
Br24 -0.00063 0.00012 -0.00026
Br25 0.00432 0.00013 -0.01531
Br26 0.00060 -0.00084 -0.00044
Br27 0.00540 0.00740 -0.00895
Br28 -0.01108 0.00633 0.06506
Br29 0.00119 0.00011 0.00060
Br30 -0.00173 0.00099 -0.00138
Br31 0.00135 -0.00038 -0.00304
Br32 -0.00503 0.00697 0.00218
Br33 -0.00130 -0.00065 -0.00007
Br34 -0.00297 -0.00154 -0.00125
Br35 -0.00084 0.00005 -0.00073
Br36 0.00157 -0.00028 -0.00205
Br37 0.00071 0.00037 -0.00046
Br38 0.00010 -0.00861 -0.00648
Br39 0.00089 -0.00099 0.00203
Br40 0.00088 -0.00066 -0.00032
Br41 -0.00145 0.00064 -0.00151
Br42 0.00029 -0.00029 -0.00144
Br43 -0.00320 -0.00273 0.00216
Br44 0.00363 0.00672 -0.00069
Gd1 0.00039 0.00058 -0.00200
Gd2 0.00120 -0.00270 -0.00151
Gd3 0.00637 -0.01289 -0.01880
Gd4 -0.00150 0.00015 0.00177
Ho1 0.00052 -0.00038 0.00291
Ho2 0.00017 -0.00002 0.00333
Ho3 -0.00136 0.00070 -0.00765
Ho4 -0.00011 -0.00062 0.00403
Sc1 0.00023 0.00020 -0.00026
Sc2 -0.00022 -0.00048 -0.00007
Sc3 -0.00052 0.00041 0.00607
Sc4 -0.00008 0.00168 0.00164
Sn1 -0.00004 -0.00499 -0.00376
Sn2 0.00115 0.00048 -0.00066
Sn3 0.00151 0.00375 -0.00357
Sn4 0.00312 0.00131 -0.01085

Br29 moved by 0.01500 -0.00002 0.00000
Br1 -0.00157 -0.00025 0.00019
Br2 0.01055 -0.00381 0.00515
Br3 0.00187 0.00017 -0.00139
Br4 0.00096 -0.00034 0.00046
Br5 0.00098 0.00050 -0.00026
Br6 0.00106 0.00006 -0.00007
Br7 0.00117 0.00040 0.00063
Br8 -0.00145 0.00028 -0.00035
Br9 -0.00032 0.00038 0.00057
Br10 -0.00128 0.00052 0.00097
Br11 -0.00128 0.00000 0.00051
Br12 -0.00040 -0.00219 -0.00151
Br13 -0.00006 -0.00055 0.00016
Br14 0.00141 -0.00088 -0.00085
Br15 0.00124 -0.00009 0.00037
Br16 0.00097 0.00055 0.00228
Br17 0.00078 -0.00025 0.00076
Br18 0.00026 0.00259 -0.00021
Br19 -0.00180 0.00078 -0.00114
Br20 -0.00081 0.00072 -0.00140
Br21 -0.00107 0.00094 0.00043
Br22 -0.00147 0.00151 -0.00035
Br23 0.00174 0.00027 -0.00132
Br24 -0.00047 0.00112 -0.00002
Br25 0.00147 -0.00002 -0.00100
Br26 0.00085 -0.00057 0.00022
Br27 0.00090 0.00004 0.00009
Br28 0.00126 -0.00053 -0.00003
Br29 -0.07062 0.00058 -0.02428
Br30 -0.00168 0.00084 -0.00104
Br31 -0.00057 0.00014 0.00121
Br32 -0.00119 0.00004 0.00066
Br33 -0.00096 -0.00025 0.00054
Br34 -0.00186 0.00052 0.00074
Br35 0.00387 0.00310 0.00063
Br36 0.00155 -0.00106 -0.00127
Br37 0.00077 -0.00015 0.00013
Br38 0.00070 -0.00101 0.00026
Br39 0.00136 -0.00076 0.00009
Br40 0.00076 0.00059 -0.00009
Br41 -0.00145 0.00028 -0.00075
Br42 -0.00047 -0.00007 0.00054
Br43 -0.00070 0.00050 0.00042
Br44 -0.00138 0.00057 -0.00049
Gd1 0.00098 -0.00039 -0.00082
Gd2 -0.00004 -0.00069 0.00036
Gd3 0.00038 -0.00096 -0.00011
Gd4 0.03218 0.01905 0.01189
Ho1 0.00049 -0.00045 0.00165
Ho2 -0.00021 -0.00052 0.00225
Ho3 0.00060 -0.00011 -0.00019
Ho4 0.00031 0.00001 0.00148
Sc1 0.01665 -0.01862 0.00707
Sc2 0.00057 -0.00245 -0.00061
Sc3 0.00107 0.00007 0.00132
Sc4 0.00057 -0.00056 -0.00108
Sn1 0.00252 -0.00074 -0.00355
Sn2 0.00006 -0.00007 0.00094
Sn3 -0.00003 -0.00017 -0.00159
Sn4 0.00030 0.00143 0.00081

Br29 moved by -0.01500 0.00002 0.00000
Br1 -0.00128 -0.00045 0.00042
Br2 -0.01247 0.00380 -0.00522
Br3 0.00186 0.00012 -0.00165
Br4 0.00087 -0.00054 0.00035
Br5 0.00084 0.00006 -0.00028
Br6 0.00119 -0.00033 -0.00050
Br7 0.00109 -0.00052 0.00078
Br8 -0.00140 0.00080 -0.00050
Br9 -0.00037 0.00026 0.00071
Br10 -0.00132 0.00022 0.00089
Br11 -0.00129 -0.00021 0.00045
Br12 -0.00212 0.00407 0.00288
Br13 -0.00125 0.00161 -0.00027
Br14 0.00141 -0.00080 -0.00095
Br15 0.00104 -0.00001 0.00024
Br16 0.00146 -0.00252 -0.00185
Br17 0.00088 -0.00011 0.00008
Br18 0.00126 -0.00309 0.00074
Br19 -0.00199 0.00057 -0.00098
Br20 -0.00033 -0.00064 0.00267
Br21 -0.00101 0.00060 0.00020
Br22 -0.00144 0.00165 -0.00041
Br23 -0.00523 -0.00099 0.00330
Br24 -0.00045 -0.00019 0.00017
Br25 0.00156 0.00011 -0.00159
Br26 0.00092 -0.00009 -0.00008
Br27 0.00209 0.00107 -0.00070
Br28 0.00140 -0.00037 -0.00019
Br29 0.07173 -0.00232 0.02557
Br30 -0.00176 0.00063 -0.00115
Br31 0.00127 -0.00032 -0.00225
Br32 -0.00075 0.00057 0.00094
Br33 -0.00091 -0.00013 0.00048
Br34 -0.00185 0.00013 0.00148
Br35 -0.00529 -0.00324 -0.00122
Br36 0.00152 -0.00118 -0.00165
Br37 0.00062 -0.00028 -0.00013
Br38 0.00071 -0.00101 0.00040
Br39 0.00136 -0.00087 0.00019
Br40 0.00138 -0.00195 0.00071
Br41 -0.00154 0.00019 -0.00094
Br42 -0.00030 -0.00023 0.00009
Br43 -0.00069 0.00054 0.00041
Br44 -0.00132 0.00047 -0.00055
Gd1 -0.00071 0.00182 -0.00117
Gd2 0.00004 -0.00018 0.00074
Gd3 0.00014 -0.00145 0.00047
Gd4 -0.03238 -0.01670 -0.01466
Ho1 0.00082 -0.00013 0.00198
Ho2 0.00086 -0.00153 0.00103
Ho3 -0.00118 -0.00014 -0.00181
Ho4 0.00038 0.00057 0.00228
Sc1 -0.01604 0.01944 -0.00981
Sc2 -0.00103 0.00029 -0.00185
Sc3 0.00062 -0.00026 0.00317
Sc4 0.00011 0.00266 -0.00184
Sn1 -0.00180 -0.00131 -0.00020
Sn2 -0.00008 0.00006 0.00147
Sn3 -0.00010 0.00045 -0.00196
Sn4 0.00025 0.00133 0.00107

Br29 moved by -0.00190 0.01488 0.00000
Br1 -0.00131 0.00043 0.00099
Br2 -0.00717 -0.00511 -0.00276
Br3 0.00192 0.00034 -0.00187
Br4 0.00085 0.00042 0.00019
Br5 0.00070 0.00129 0.00008
Br6 0.00111 -0.00006 0.00008
Br7 0.00163 0.00249 0.00065
Br8 -0.00165 -0.00054 -0.00039
Br9 0.00004 0.00061 -0.00028
Br10 -0.00119 0.00081 0.00120
Br11 -0.00122 -0.00008 0.00045
Br12 -0.00502 0.00661 0.00776
Br13 -0.00141 0.00877 -0.00162
Br14 0.00143 -0.00127 -0.00163
Br15 0.00103 -0.00003 -0.00002
Br16 0.00147 -0.00146 0.00194
Br17 0.00077 -0.00045 0.00012
Br18 0.00277 0.00628 0.00048
Br19 -0.00180 0.00079 -0.00147
Br20 0.00135 0.00093 -0.00793
Br21 -0.00097 -0.00004 0.00074
Br22 -0.00150 0.00114 -0.00044
Br23 -0.00095 0.00051 -0.00248
Br24 0.00018 0.00335 0.00000
Br25 0.00140 -0.00012 -0.00089
Br26 0.00069 -0.00159 0.00009
Br27 0.00254 0.00148 -0.00359
Br28 0.00151 -0.00040 -0.00067
Br29 0.01081 -0.06402 0.01051
Br30 -0.00163 0.00139 -0.00115
Br31 -0.00046 0.00094 0.00510
Br32 -0.00118 -0.00004 0.00019
Br33 -0.00097 -0.00019 0.00047
Br34 -0.00167 0.00096 0.00066
Br35 0.00189 0.00625 0.00045
Br36 0.00156 -0.00081 -0.00129
Br37 0.00082 0.00014 0.00022
Br38 0.00096 -0.00004 0.00017
Br39 0.00141 -0.00054 0.00024
Br40 0.00254 0.00271 0.00029
Br41 -0.00141 0.00071 -0.00048
Br42 -0.00081 0.00043 0.00134
Br43 -0.00059 0.00112 0.00017
Br44 -0.00127 0.00094 -0.00049
Gd1 -0.00122 -0.00009 -0.00405
Gd2 -0.00004 -0.00118 0.00037
Gd3 0.00040 -0.00039 0.00081
Gd4 0.00627 0.01103 0.00050
Ho1 0.00035 -0.00127 0.00318
Ho2 -0.00060 0.00144 0.00500
Ho3 -0.00097 -0.00222 0.00119
Ho4 0.00043 -0.00155 0.00115
Sc1 -0.01131 0.02907 -0.00944
Sc2 -0.00206 -0.00776 -0.00149
Sc3 0.00224 0.00049 -0.00077
Sc4 -0.00074 -0.00560 -0.00123
Sn1 0.00048 0.00397 -0.00054
Sn2 0.00001 0.00055 0.00112
Sn3 -0.00053 -0.00232 -0.00200
Sn4 0.00008 0.00079 0.00108

Br29 moved by 0.00190 -0.01488 0.00000
Br1 -0.00155 -0.00113 -0.00039
Br2 0.00515 0.00535 0.00251
Br3 0.00180 -0.00005 -0.00117
Br4 0.00099 -0.00130 0.00063
Br5 0.00113 -0.00073 -0.00062
Br6 0.00114 -0.00020 -0.00066
Br7 0.00062 -0.00263 0.00077
Br8 -0.00120 0.00162 -0.00046
Br9 -0.00074 0.00002 0.00158
Br10 -0.00142 -0.00007 0.00066
Br11 -0.00135 -0.00013 0.00050
Br12 0.00261 -0.00484 -0.00654
Br13 0.00012 -0.00790 0.00154
Br14 0.00139 -0.00040 -0.00016
Br15 0.00125 -0.00006 0.00063
Br16 0.00093 -0.00046 -0.00148
Br17 0.00088 0.00009 0.00073
Br18 -0.00132 -0.00691 0.00004
Br19 -0.00198 0.00056 -0.00064
Br20 -0.00252 -0.00086 0.00935
Br21 -0.00111 0.00159 -0.00012
Br22 -0.00141 0.00202 -0.00032
Br23 -0.00255 -0.00132 0.00454
Br24 -0.00111 -0.00245 0.00016
Br25 0.00163 0.00021 -0.00170
Br26 0.00108 0.00093 0.00005
Br27 0.00045 -0.00032 0.00292
Br28 0.00115 -0.00049 0.00045
Br29 -0.01001 0.06569 -0.00942
Br30 -0.00182 0.00007 -0.00104
Br31 0.00118 -0.00112 -0.00614
Br32 -0.00077 0.00064 0.00142
Br33 -0.00090 -0.00019 0.00054
Br34 -0.00205 -0.00032 0.00155
Br35 -0.00340 -0.00643 -0.00104
Br36 0.00151 -0.00143 -0.00163
Br37 0.00056 -0.00058 -0.00023
Br38 0.00045 -0.00200 0.00049
Br39 0.00132 -0.00109 0.00004
Br40 -0.00037 -0.00405 0.00034
Br41 -0.00158 -0.00024 -0.00121
Br42 0.00005 -0.00074 -0.00071
Br43 -0.00081 -0.00009 0.00066
Br44 -0.00143 0.00010 -0.00055
Gd1 0.00153 0.00149 0.00210
Gd2 0.00005 0.00032 0.00072
Gd3 0.00012 -0.00201 -0.00047
Gd4 -0.00737 -0.00982 -0.00379
Ho1 0.00096 0.00069 0.00042
Ho2 0.00126 -0.00352 -0.00175
Ho3 0.00039 0.00201 -0.00321
Ho4 0.00026 0.00215 0.00262
Sc1 0.01321 -0.03034 0.00753
Sc2 0.00163 0.00566 -0.00095
Sc3 -0.00054 -0.00069 0.00527
Sc4 0.00140 0.00775 -0.00170
Sn1 0.00027 -0.00606 -0.00323
Sn2 -0.00003 -0.00057 0.00129
Sn3 0.00040 0.00262 -0.00154
Sn4 0.00047 0.00197 0.00080

Br29 moved by -0.00209 -0.00109 0.01481
Br1 -0.00127 -0.00025 -0.00039
Br2 0.00259 -0.00074 0.00005
Br3 0.00184 0.00007 -0.00100
Br4 0.00092 -0.00061 0.00051
Br5 0.00091 0.00041 -0.00035
Br6 0.00106 0.00005 0.00008
Br7 0.00100 -0.00036 0.00054
Br8 -0.00135 0.00074 -0.00014
Br9 -0.00032 0.00017 0.00050
Br10 -0.00132 0.00049 0.00106
Br11 -0.00132 0.00004 0.00063
Br12 -0.00284 0.00448 0.00089
Br13 -0.00060 -0.00150 0.00064
Br14 0.00134 -0.00070 0.00014
Br15 0.00108 -0.00030 0.00049
Br16 0.00210 0.00142 0.00303
Br17 0.00093 -0.00029 0.00159
Br18 0.00022 -0.00114 -0.00033
Br19 -0.00201 0.00024 -0.00056
Br20 -0.00148 -0.00436 0.00947
Br21 -0.00103 0.00138 0.00099
Br22 -0.00151 0.00159 -0.00020
Br23 -0.00286 -0.00194 0.00182
Br24 -0.00059 0.00013 -0.00005
Br25 0.00144 0.00003 -0.00063
Br26 0.00083 -0.00002 0.00020
Br27 0.00083 -0.00159 0.00241
Br28 0.00120 -0.00059 0.00040
Br29 -0.01348 0.01102 -0.02923
Br30 -0.00170 0.00060 -0.00098
Br31 0.00104 0.00134 0.00190
Br32 -0.00125 -0.00014 0.00148
Br33 -0.00098 -0.00025 0.00069
Br34 -0.00185 0.00002 0.00057
Br35 -0.00039 0.00043 0.00023
Br36 0.00154 -0.00110 -0.00110
Br37 0.00069 -0.00001 0.00007
Br38 0.00068 -0.00135 0.00029
Br39 0.00134 -0.00081 0.00026
Br40 0.00074 -0.00081 -0.00002
Br41 -0.00139 0.00049 -0.00056
Br42 -0.00026 -0.00020 -0.00001
Br43 -0.00076 0.00030 0.00073
Br44 -0.00143 0.00047 -0.00043
Gd1 0.00009 -0.00067 -0.00074
Gd2 -0.00006 -0.00050 -0.00005
Gd3 0.00026 -0.00106 -0.00126
Gd4 0.00596 0.00369 0.00481
Ho1 0.00087 0.00041 0.00118
Ho2 0.00146 -0.00174 -0.00152
Ho3 0.00035 0.00151 -0.00147
Ho4 0.00029 0.00018 0.00164
Sc1 0.00562 -0.00965 0.00827
Sc2 0.00019 0.00003 -0.00014
Sc3 0.00133 -0.00067 0.00075
Sc4 0.00051 0.00151 -0.00051
Sn1 0.00039 -0.00156 -0.00540
Sn2 0.00001 -0.00022 0.00017
Sn3 0.00004 0.00032 -0.00170
Sn4 0.00035 0.00156 0.00030

Br29 moved by 0.00209 0.00109 -0.01481
Br1 -0.00158 -0.00045 0.00102
Br2 -0.00465 0.00090 -0.00034
Br3 0.00189 0.00021 -0.00205
Br4 0.00091 -0.00027 0.00030
Br5 0.00090 0.00015 -0.00020
Br6 0.00119 -0.00033 -0.00066
Br7 0.00125 0.00023 0.00088
Br8 -0.00150 0.00034 -0.00071
Br9 -0.00037 0.00046 0.00078
Br10 -0.00128 0.00024 0.00080
Br11 -0.00125 -0.00027 0.00032
Br12 0.00034 -0.00261 0.00049
Br13 -0.00071 0.00254 -0.00074
Br14 0.00148 -0.00097 -0.00194
Br15 0.00119 0.00020 0.00011
Br16 0.00027 -0.00345 -0.00266
Br17 0.00072 -0.00007 -0.00081
Br18 0.00130 0.00069 0.00085
Br19 -0.00178 0.00110 -0.00156
Br20 0.00032 0.00427 -0.00791
Br21 -0.00104 0.00013 -0.00038
Br22 -0.00141 0.00157 -0.00056
Br23 -0.00059 0.00118 0.00025
Br24 -0.00034 0.00079 0.00021
Br25 0.00159 0.00006 -0.00197
Br26 0.00094 -0.00064 -0.00007
Br27 0.00217 0.00280 -0.00311
Br28 0.00147 -0.00030 -0.00063
Br29 0.01612 -0.01161 0.03180
Br30 -0.00175 0.00086 -0.00122
Br31 -0.00031 -0.00148 -0.00290
Br32 -0.00067 0.00078 0.00010
Br33 -0.00088 -0.00012 0.00032
Br34 -0.00187 0.00063 0.00166
Br35 -0.00110 -0.00067 -0.00083
Br36 0.00153 -0.00114 -0.00183
Br37 0.00070 -0.00042 -0.00008
Br38 0.00073 -0.00067 0.00037
Br39 0.00139 -0.00082 0.00002
Br40 0.00140 -0.00057 0.00065
Br41 -0.00160 -0.00002 -0.00113
Br42 -0.00049 -0.00011 0.00063
Br43 -0.00064 0.00075 0.00010
Br44 -0.00127 0.00057 -0.00061
Gd1 0.00020 0.00213 -0.00126
Gd2 0.00006 -0.00036 0.00115
Gd3 0.00026 -0.00136 0.00164
Gd4 -0.00767 -0.00271 -0.00853
Ho1 0.00044 -0.00098 0.00246
Ho2 -0.00080 -0.00033 0.00479
Ho3 -0.00095 -0.00177 -0.00056
Ho4 0.00040 0.00041 0.00215
Sc1 -0.00486 0.01075 -0.01138
Sc2 -0.00064 -0.00219 -0.00232
Sc3 0.00037 0.00047 0.00377
Sc4 0.00015 0.00064 -0.00244
Sn1 0.00035 -0.00052 0.00175
Sn2 -0.00003 0.00022 0.00227
Sn3 -0.00018 -0.00003 -0.00185
Sn4 0.00019 0.00119 0.00158

Br30 moved by 0.01500 -0.00002 0.00000
Br1 -0.00142 -0.00038 0.00033
Br2 -0.00097 0.00017 -0.00009
Br3 0.00300 -0.00251 -0.00346
Br4 0.01003 -0.00303 0.00337
Br5 0.00089 0.00022 -0.00026
Br6 0.00107 -0.00010 -0.00022
Br7 0.00110 -0.00031 0.00074
Br8 -0.00138 0.00087 -0.00050
Br9 -0.00029 0.00083 -0.00093
Br10 -0.00141 0.00034 0.00108
Br11 -0.00143 0.00170 0.00281
Br12 -0.00124 0.00098 0.00081
Br13 -0.00054 0.00048 0.00000
Br14 0.00136 -0.00068 -0.00098
Br15 0.00194 -0.00138 0.00049
Br16 0.00121 -0.00092 0.00024
Br17 0.00085 -0.00001 0.00051
Br18 0.00085 -0.00012 0.00017
Br19 -0.00229 0.00295 -0.00145
Br20 -0.00056 0.00008 0.00064
Br21 -0.00112 0.00093 0.00053
Br22 -0.00143 0.00172 -0.00038
Br23 -0.00173 -0.00037 0.00118
Br24 -0.00048 0.00021 0.00020
Br25 0.00150 0.00021 -0.00168
Br26 0.00088 0.00028 -0.00002
Br27 0.00148 0.00067 -0.00027
Br28 0.00132 -0.00048 -0.00011
Br29 0.00133 -0.00036 0.00115
Br30 -0.08275 0.00419 -0.02503
Br31 0.00031 -0.00005 -0.00036
Br32 -0.00096 0.00033 0.00081
Br33 -0.00093 -0.00011 0.00046
Br34 -0.00188 0.00035 0.00135
Br35 -0.00066 -0.00002 -0.00017
Br36 0.00894 0.00011 -0.00521
Br37 0.00673 0.00244 0.00046
Br38 0.00067 -0.00107 0.00035
Br39 0.00123 -0.00089 0.00009
Br40 0.00110 -0.00063 0.00040
Br41 -0.00180 0.00173 -0.00127
Br42 -0.00125 0.00036 0.00261
Br43 -0.00080 0.00047 0.00037
Br44 -0.00204 -0.00018 0.00013
Gd1 0.00021 0.00071 -0.00123
Gd2 0.00262 -0.00036 -0.00024
Gd3 0.00024 -0.00151 0.00040
Gd4 -0.00084 0.00024 -0.00209
Ho1 0.01709 -0.02288 0.01100
Ho2 0.00100 -0.00223 0.00221
Ho3 -0.00035 -0.00012 -0.00118
Ho4 0.03842 0.01816 0.01557
Sc1 0.00021 0.00051 -0.00163
Sc2 -0.00074 -0.00065 -0.00060
Sc3 0.00109 -0.00158 0.00252
Sc4 0.00055 0.00124 -0.00228
Sn1 0.00035 -0.00127 -0.00201
Sn2 0.00061 -0.00112 0.00111
Sn3 0.00005 0.00033 -0.00188
Sn4 0.00109 0.00156 0.00141

Br30 moved by -0.01500 0.00002 0.00000
Br1 -0.00144 -0.00031 0.00028
Br2 -0.00107 -0.00002 -0.00017
Br3 0.00074 0.00281 0.00040
Br4 -0.00821 0.00227 -0.00269
Br5 0.00093 0.00034 -0.00029
Br6 0.00118 -0.00018 -0.00036
Br7 0.00116 0.00018 0.00067
Br8 -0.00147 0.00019 -0.00035
Br9 -0.00042 -0.00021 0.00227
Br10 -0.00120 0.00040 0.00078
Br11 -0.00116 -0.00192 -0.00186
Br12 -0.00128 0.00091 0.00055
Br13 -0.00077 0.00052 -0.00010
Br14 0.00146 -0.00100 -0.00081
Br15 0.00033 0.00121 0.00013
Br16 0.00120 -0.00104 0.00021
Br17 0.00081 -0.00036 0.00031
Br18 0.00066 -0.00036 0.00036
Br19 -0.00151 -0.00159 -0.00066
Br20 -0.00060 -0.00002 0.00070
Br21 -0.00096 0.00060 0.00009
Br22 -0.00148 0.00143 -0.00038
Br23 -0.00174 -0.00041 0.00088
Br24 -0.00045 0.00071 -0.00005
Br25 0.00153 -0.00012 -0.00090
Br26 0.00089 -0.00096 0.00016
Br27 0.00151 0.00047 -0.00035
Br28 0.00135 -0.00041 -0.00011
Br29 0.00125 -0.00056 0.00107
Br30 0.08126 -0.00165 0.02381
Br31 0.00041 -0.00013 -0.00068
Br32 -0.00098 0.00028 0.00079
Br33 -0.00094 -0.00027 0.00056
Br34 -0.00184 0.00030 0.00087
Br35 -0.00080 -0.00017 -0.00043
Br36 -0.00590 -0.00241 0.00244
Br37 -0.00538 -0.00296 -0.00047
Br38 0.00074 -0.00095 0.00031
Br39 0.00150 -0.00074 0.00019
Br40 0.00103 -0.00073 0.00022
Br41 -0.00118 -0.00126 -0.00041
Br42 0.00051 -0.00065 -0.00197
Br43 -0.00059 0.00057 0.00046
Br44 -0.00066 0.00124 -0.00119
Gd1 0.00008 0.00072 -0.00075
Gd2 -0.00264 -0.00053 0.00144
Gd3 0.00028 -0.00089 -0.00006
Gd4 -0.00076 0.00078 -0.00142
Ho1 -0.01568 0.02281 -0.00758
Ho2 -0.00032 0.00019 0.00106
Ho3 -0.00024 -0.00011 -0.00084
Ho4 -0.03967 -0.01910 -0.01270
Sc1 0.00050 0.00079 -0.00131
Sc2 0.00031 -0.00151 -0.00187
Sc3 0.00059 0.00143 0.00196
Sc4 0.00013 0.00089 -0.00065
Sn1 0.00038 -0.00080 -0.00168
Sn2 -0.00062 0.00112 0.00131
Sn3 -0.00019 -0.00004 -0.00167
Sn4 -0.00054 0.00120 0.00046

Br30 moved by -0.00190 0.01488 0.00000
Br1 -0.00133 -0.00055 -0.00024
Br2 -0.00102 0.00082 -0.00028
Br3 -0.00221 0.00332 0.00450
Br4 -0.00306 -0.00513 -0.00124
Br5 0.00087 -0.00015 -0.00032
Br6 0.00128 -0.00050 0.00005
Br7 0.00085 -0.00114 0.00071
Br8 -0.00111 0.00292 -0.00043
Br9 0.00141 0.00068 -0.00591
Br10 -0.00135 0.00001 0.00079
Br11 -0.00082 0.00005 0.00267
Br12 -0.00121 0.00101 0.00041
Br13 -0.00074 0.00056 -0.00031
Br14 0.00157 -0.00010 0.00000
Br15 -0.00003 0.00951 -0.00103
Br16 0.00129 -0.00082 0.00021
Br17 0.00088 0.00015 0.00057
Br18 0.00085 -0.00009 -0.00013
Br19 -0.00033 0.00557 -0.00080
Br20 -0.00027 0.00025 -0.00014
Br21 -0.00101 0.00079 0.00089
Br22 -0.00156 0.00235 -0.00023
Br23 -0.00177 -0.00017 0.00120
Br24 -0.00067 -0.00079 0.00009
Br25 0.00167 0.00077 -0.00210
Br26 0.00154 0.00223 0.00011
Br27 0.00154 0.00097 -0.00027
Br28 0.00144 0.00000 -0.00033
Br29 0.00139 0.00020 0.00104
Br30 0.01244 -0.07358 0.00918
Br31 -0.00008 0.00047 0.00051
Br32 -0.00092 0.00060 0.00084
Br33 -0.00077 0.00043 0.00041
Br34 -0.00192 0.00034 0.00150
Br35 -0.00060 0.00022 -0.00007
Br36 0.00302 -0.00216 -0.00498
Br37 0.00238 0.00667 0.00106
Br38 0.00064 -0.00114 0.00033
Br39 0.00124 -0.00107 -0.00022
Br40 0.00115 -0.00020 0.00074
Br41 0.00079 0.00453 -0.00075
Br42 -0.00075 0.00099 0.00689
Br43 -0.00058 0.00060 -0.00018
Br44 -0.00047 0.00141 -0.00348
Gd1 0.00025 0.00113 -0.00095
Gd2 -0.00007 0.00488 0.00092
Gd3 0.00001 -0.00332 0.00013
Gd4 -0.00074 -0.00127 -0.00259
Ho1 -0.01781 0.03956 -0.01060
Ho2 -0.00167 -0.00728 0.00127
Ho3 -0.00049 -0.00058 -0.00094
Ho4 0.00715 0.01105 0.00360
Sc1 0.00007 -0.00016 -0.00034
Sc2 -0.00119 0.00096 0.00181
Sc3 -0.00037 -0.00628 0.00226
Sc4 0.00182 0.00172 -0.00451
Sn1 0.00024 -0.00180 -0.00201
Sn2 -0.00055 -0.00058 -0.00035
Sn3 0.00010 0.00092 -0.00131
Sn4 -0.00042 0.00020 0.00234

Br30 moved by 0.00190 -0.01488 0.00000
Br1 -0.00152 -0.00015 0.00085
Br2 -0.00103 -0.00066 0.00002
Br3 0.00585 -0.00298 -0.00745
Br4 0.00488 0.00420 0.00206
Br5 0.00095 0.00071 -0.00022
Br6 0.00097 0.00022 -0.00063
Br7 0.00140 0.00100 0.00071
Br8 -0.00175 -0.00183 -0.00042
Br9 -0.00209 -0.00006 0.00714
Br10 -0.00125 0.00073 0.00107
Br11 -0.00175 -0.00031 -0.00172
Br12 -0.00131 0.00089 0.00095
Br13 -0.00057 0.00044 0.00021
Br14 0.00125 -0.00157 -0.00178
Br15 0.00229 -0.00947 0.00162
Br16 0.00113 -0.00113 0.00024
Br17 0.00078 -0.00052 0.00026
Br18 0.00065 -0.00039 0.00065
Br19 -0.00343 -0.00414 -0.00131
Br20 -0.00088 -0.00019 0.00147
Br21 -0.00107 0.00074 -0.00027
Br22 -0.00136 0.00081 -0.00053
Br23 -0.00170 -0.00061 0.00086
Br24 -0.00025 0.00170 0.00006
Br25 0.00135 -0.00067 -0.00049
Br26 0.00024 -0.00288 0.00003
Br27 0.00145 0.00017 -0.00035
Br28 0.00122 -0.00089 0.00010
Br29 0.00119 -0.00112 0.00118
Br30 -0.01404 0.07219 -0.01020
Br31 0.00079 -0.00065 -0.00155
Br32 -0.00102 0.00002 0.00075
Br33 -0.00110 -0.00080 0.00061
Br34 -0.00180 0.00031 0.00072
Br35 -0.00086 -0.00041 -0.00052
Br36 0.00012 -0.00004 0.00203
Br37 -0.00089 -0.00714 -0.00109
Br38 0.00077 -0.00088 0.00033
Br39 0.00149 -0.00056 0.00049
Br40 0.00099 -0.00116 -0.00011
Br41 -0.00384 -0.00414 -0.00094
Br42 -0.00002 -0.00128 -0.00627
Br43 -0.00081 0.00044 0.00101
Br44 -0.00222 -0.00037 0.00246
Gd1 0.00005 0.00031 -0.00102
Gd2 0.00004 -0.00572 0.00027
Gd3 0.00051 0.00090 0.00021
Gd4 -0.00087 0.00227 -0.00091
Ho1 0.01770 -0.03733 0.01312
Ho2 0.00230 0.00517 0.00198
Ho3 -0.00010 0.00034 -0.00107
Ho4 -0.00688 -0.01057 0.00001
Sc1 0.00063 0.00146 -0.00258
Sc2 0.00074 -0.00309 -0.00425
Sc3 0.00209 0.00606 0.00224
Sc4 -0.00115 0.00041 0.00156
Sn1 0.00049 -0.00027 -0.00168
Sn2 0.00053 0.00061 0.00276
Sn3 -0.00024 -0.00063 -0.00223
Sn4 0.00096 0.00252 -0.00045

Br30 moved by -0.00209 -0.00109 0.01481
Br1 -0.00155 -0.00043 0.00126
Br2 -0.00102 -0.00004 -0.00004
Br3 -0.00047 0.00438 -0.00167
Br4 0.00310 -0.00106 0.00079
Br5 0.00087 0.00037 -0.00008
Br6 0.00112 0.00023 0.00008
Br7 0.00121 0.00005 0.00100
Br8 -0.00154 0.00027 -0.00062
Br9 -0.00106 -0.00206 0.00611
Br10 -0.00129 0.00043 0.00167
Br11 0.00028 0.00318 0.00439
Br12 -0.00131 0.00096 0.00124
Br13 -0.00072 0.00020 0.00014
Br14 0.00143 -0.00094 -0.00148
Br15 0.00140 -0.00266 0.00105
Br16 0.00116 -0.00095 0.00039
Br17 0.00082 -0.00003 0.00072
Br18 0.00062 -0.00067 0.00074
Br19 -0.00243 0.00002 -0.00158
Br20 -0.00056 -0.00008 0.00058
Br21 -0.00113 0.00094 0.00080
Br22 -0.00142 0.00181 -0.00044
Br23 -0.00174 -0.00039 0.00142
Br24 -0.00057 0.00064 0.00022
Br25 0.00158 -0.00005 -0.00172
Br26 0.00074 -0.00063 -0.00010
Br27 0.00144 0.00064 -0.00015
Br28 0.00122 -0.00069 0.00016
Br29 0.00133 -0.00058 0.00124
Br30 -0.01468 0.01213 -0.02978
Br31 0.00049 -0.00013 -0.00091
Br32 -0.00099 0.00026 0.00099
Br33 -0.00091 -0.00055 0.00045
Br34 -0.00190 0.00046 0.00194
Br35 -0.00076 0.00020 -0.00020
Br36 -0.00344 -0.00344 0.00028
Br37 0.00079 0.00096 0.00073
Br38 0.00063 -0.00111 0.00049
Br39 0.00125 -0.00111 0.00079
Br40 0.00119 -0.00026 0.00072
Br41 -0.00206 -0.00018 -0.00133
Br42 0.00080 0.00243 0.00521
Br43 -0.00085 0.00037 0.00106
Br44 -0.00196 -0.00263 0.00342
Gd1 0.00013 0.00066 -0.00231
Gd2 0.00180 -0.00179 -0.00587
Gd3 0.00044 -0.00105 0.00038
Gd4 -0.00083 0.00024 -0.00199
Ho1 0.00687 -0.01181 0.01054
Ho2 0.00085 -0.00003 0.00267
Ho3 -0.00030 0.00002 -0.00196
Ho4 0.00661 0.00240 0.00909
Sc1 0.00055 0.00123 -0.00209
Sc2 0.00091 -0.00139 -0.00405
Sc3 0.00112 0.00030 0.00333
Sc4 0.00117 0.00042 -0.00358
Sn1 0.00040 -0.00118 -0.00245
Sn2 0.00012 -0.00158 0.00098
Sn3 -0.00005 0.00022 -0.00303
Sn4 0.00108 0.00304 0.00033

Br30 moved by 0.00209 0.00109 -0.01481
Br1 -0.00130 -0.00027 -0.00064
Br2 -0.00103 0.00020 -0.00021
Br3 0.00416 -0.00405 -0.00140
Br4 -0.00124 0.00018 0.00004
Br5 0.00095 0.00019 -0.00046
Br6 0.00113 -0.00050 -0.00066
Br7 0.00104 -0.00018 0.00042
Br8 -0.00132 0.00081 -0.00023
Br9 0.00037 0.00278 -0.00495
Br10 -0.00131 0.00031 0.00020
Br11 -0.00280 -0.00330 -0.00333
Br12 -0.00121 0.00093 0.00012
Br13 -0.00058 0.00080 -0.00024
Br14 0.00139 -0.00074 -0.00033
Br15 0.00088 0.00252 -0.00044
Br16 0.00125 -0.00100 0.00006
Br17 0.00084 -0.00032 0.00010
Br18 0.00088 0.00020 -0.00022
Br19 -0.00137 0.00131 -0.00054
Br20 -0.00060 0.00014 0.00076
Br21 -0.00095 0.00060 -0.00018
Br22 -0.00150 0.00135 -0.00032
Br23 -0.00173 -0.00039 0.00065
Br24 -0.00035 0.00027 -0.00006
Br25 0.00146 0.00014 -0.00088
Br26 0.00103 -0.00003 0.00024
Br27 0.00156 0.00050 -0.00047
Br28 0.00144 -0.00021 -0.00038
Br29 0.00125 -0.00035 0.00099
Br30 0.01113 -0.01083 0.02725
Br31 0.00022 -0.00005 -0.00012
Br32 -0.00096 0.00035 0.00061
Br33 -0.00096 0.00017 0.00056
Br34 -0.00182 0.00019 0.00029
Br35 -0.00069 -0.00039 -0.00039
Br36 0.00642 0.00116 -0.00321
Br37 0.00064 -0.00136 -0.00073
Br38 0.00077 -0.00092 0.00017
Br39 0.00147 -0.00053 -0.00050
Br40 0.00094 -0.00111 -0.00010
Br41 -0.00093 0.00066 -0.00037
Br42 -0.00160 -0.00280 -0.00469
Br43 -0.00054 0.00067 -0.00022
Br44 -0.00075 0.00355 -0.00432
Gd1 0.00016 0.00077 0.00032
Gd2 -0.00175 0.00090 0.00686
Gd3 0.00008 -0.00136 -0.00002
Gd4 -0.00077 0.00077 -0.00153
Ho1 -0.00562 0.01136 -0.00671
Ho2 -0.00019 -0.00202 0.00060
Ho3 -0.00029 -0.00025 -0.00007
Ho4 -0.00580 -0.00177 -0.00511
Sc1 0.00015 0.00006 -0.00086
Sc2 -0.00136 -0.00075 0.00158
Sc3 0.00058 -0.00052 0.00118
Sc4 -0.00050 0.00170 0.00063
Sn1 0.00033 -0.00090 -0.00124
Sn2 -0.00013 0.00154 0.00144
Sn3 -0.00009 0.00008 -0.00053
Sn4 -0.00052 -0.00026 0.00156

Br31 moved by 0.01500 -0.00002 0.00000
Br1 -0.00144 -0.00040 0.00016
Br2 -0.00077 -0.00342 -0.00126
Br3 0.00183 0.00008 -0.00163
Br4 0.00089 -0.00083 0.00060
Br5 0.00091 0.00022 -0.00038
Br6 0.00118 -0.00017 -0.00070
Br7 0.00118 0.00030 0.00075
Br8 -0.00172 0.00244 -0.00112
Br9 -0.00067 0.00043 0.00147
Br10 -0.00125 0.00033 0.00051
Br11 -0.00129 -0.00018 0.00037
Br12 -0.00140 0.00073 0.00018
Br13 -0.00070 0.00015 0.00009
Br14 0.00137 -0.00044 -0.00143
Br15 0.00132 0.00035 0.00050
Br16 0.00124 -0.00122 0.00008
Br17 0.00087 -0.00002 -0.00050
Br18 0.00067 -0.00059 0.00033
Br19 -0.00187 0.00106 -0.00099
Br20 -0.00113 0.00078 0.00244
Br21 -0.00101 0.00067 -0.00032
Br22 -0.00139 0.00188 -0.00062
Br23 0.00009 0.00025 -0.00400
Br24 -0.00029 0.00084 0.00021
Br25 0.00317 0.00042 -0.00581
Br26 0.01170 0.00413 -0.00305
Br27 0.00159 0.00050 -0.00067
Br28 0.00119 -0.00045 -0.00114
Br29 0.00037 -0.00140 0.00160
Br30 -0.00177 0.00029 -0.00100
Br31 -0.03300 0.00401 0.04067
Br32 -0.00112 0.00030 -0.00026
Br33 -0.00082 -0.00029 0.00016
Br34 -0.00185 0.00066 0.00055
Br35 0.00472 0.00270 -0.00180
Br36 0.00136 -0.00135 -0.00196
Br37 0.00255 -0.00595 -0.00255
Br38 0.00076 -0.00075 0.00010
Br39 0.00139 -0.00093 -0.00050
Br40 0.00126 0.00121 -0.00015
Br41 -0.00243 0.00008 0.00091
Br42 -0.00089 0.00066 0.00202
Br43 -0.00064 0.00069 -0.00051
Br44 -0.00132 0.00026 -0.00065
Gd1 0.00019 0.00109 -0.00017
Gd2 0.00004 -0.00002 0.00137
Gd3 0.00055 -0.00243 0.00256
Gd4 0.00410 -0.00265 -0.01757
Ho1 0.00072 -0.00018 0.00113
Ho2 0.00060 -0.00397 0.00059
Ho3 0.00007 -0.00139 0.00132
Ho4 0.00206 0.00253 0.00098
Sc1 0.00182 0.00261 -0.00214
Sc2 -0.00014 -0.00105 -0.00176
Sc3 0.00569 -0.00220 -0.00811
Sc4 0.00034 -0.00146 -0.00216
Sn1 0.00072 -0.00046 -0.00036
Sn2 -0.00011 -0.00028 0.00207
Sn3 -0.00014 -0.00012 -0.00087
Sn4 0.00064 0.00197 0.00242

Br31 moved by -0.01500 0.00002 0.00000
Br1 -0.00141 -0.00030 0.00045
Br2 -0.00127 0.00355 0.00098
Br3 0.00189 0.00020 -0.00142
Br4 0.00094 -0.00005 0.00022
Br5 0.00091 0.00035 -0.00016
Br6 0.00107 -0.00010 0.00012
Br7 0.00108 -0.00043 0.00066
Br8 -0.00112 -0.00134 0.00023
Br9 -0.00002 0.00020 -0.00019
Br10 -0.00135 0.00041 0.00135
Br11 -0.00128 -0.00004 0.00058
Br12 -0.00112 0.00117 0.00118
Br13 -0.00061 0.00086 -0.00018
Br14 0.00145 -0.00123 -0.00036
Br15 0.00096 -0.00045 0.00011
Br16 0.00117 -0.00074 0.00037
Br17 0.00079 -0.00035 0.00133
Br18 0.00083 0.00012 0.00019
Br19 -0.00192 0.00029 -0.00112
Br20 -0.00002 -0.00072 -0.00110
Br21 -0.00106 0.00087 0.00095
Br22 -0.00153 0.00127 -0.00014
Br23 -0.00354 -0.00103 0.00605
Br24 -0.00063 0.00008 -0.00005
Br25 -0.00015 -0.00033 0.00321
Br26 -0.01007 -0.00494 0.00339
Br27 0.00140 0.00064 0.00005
Br28 0.00147 -0.00045 0.00091
Br29 0.00220 0.00049 0.00064
Br30 -0.00168 0.00117 -0.00119
Br31 0.03388 -0.00417 -0.04180
Br32 -0.00082 0.00032 0.00186
Br33 -0.00104 -0.00009 0.00086
Br34 -0.00188 -0.00001 0.00167
Br35 -0.00615 -0.00281 0.00109
Br36 0.00171 -0.00089 -0.00097
Br37 -0.00118 0.00560 0.00260
Br38 0.00065 -0.00127 0.00056
Br39 0.00133 -0.00071 0.00078
Br40 0.00086 -0.00259 0.00079
Br41 -0.00056 0.00038 -0.00262
Br42 0.00013 -0.00096 -0.00140
Br43 -0.00075 0.00035 0.00134
Br44 -0.00138 0.00078 -0.00039
Gd1 0.00010 0.00034 -0.00181
Gd2 -0.00004 -0.00084 -0.00027
Gd3 -0.00004 0.00002 -0.00221
Gd4 -0.00574 0.00361 0.01364
Ho1 0.00059 -0.00039 0.00250
Ho2 0.00003 0.00193 0.00268
Ho3 -0.00065 0.00115 -0.00334
Ho4 -0.00139 -0.00194 0.00279
Sc1 -0.00111 -0.00133 -0.00080
Sc2 -0.00030 -0.00110 -0.00070
Sc3 -0.00399 0.00205 0.01303
Sc4 0.00034 0.00358 -0.00077
Sn1 0.00001 -0.00162 -0.00333
Sn2 0.00009 0.00027 0.00034
Sn3 0.00000 0.00041 -0.00267
Sn4 -0.00010 0.00078 -0.00053

Br31 moved by -0.00190 0.01488 0.00000
Br1 -0.00141 -0.00017 0.00034
Br2 -0.00173 0.00262 0.00162
Br3 0.00188 0.00033 -0.00150
Br4 0.00098 0.00014 0.00033
Br5 0.00093 0.00050 -0.00020
Br6 0.00113 0.00001 -0.00007
Br7 0.00118 0.00017 0.00060
Br8 -0.00067 0.00174 -0.00493
Br9 -0.00019 0.00045 0.00030
Br10 -0.00130 0.00051 0.00116
Br11 -0.00127 0.00011 0.00054
Br12 -0.00119 0.00124 0.00131
Br13 -0.00058 0.00111 -0.00009
Br14 0.00152 -0.00098 -0.00107
Br15 0.00114 0.00015 0.00018
Br16 0.00115 -0.00081 0.00037
Br17 0.00081 -0.00026 0.00082
Br18 0.00087 0.00034 0.00029
Br19 -0.00184 0.00087 -0.00115
Br20 0.00020 0.00164 0.00011
Br21 -0.00103 0.00084 0.00058
Br22 -0.00140 0.00155 -0.00044
Br23 -0.00255 -0.00052 0.00347
Br24 -0.00042 0.00069 -0.00004
Br25 0.00084 0.00010 0.00078
Br26 0.00068 -0.00145 -0.00133
Br27 0.00142 0.00037 -0.00018
Br28 0.00136 -0.00060 0.00030
Br29 0.00163 0.00072 0.00257
Br30 -0.00167 0.00135 -0.00110
Br31 0.00865 -0.01773 -0.01655
Br32 -0.00093 0.00018 0.00124
Br33 -0.00105 -0.00047 0.00062
Br34 -0.00177 0.00019 0.00091
Br35 -0.00150 -0.00081 -0.00118
Br36 0.00163 -0.00083 -0.00086
Br37 -0.00262 0.00478 0.00369
Br38 0.00074 -0.00108 0.00031
Br39 0.00136 -0.00072 0.00043
Br40 0.00160 -0.00056 -0.00170
Br41 -0.00046 0.00200 0.00297
Br42 0.00064 0.00166 -0.00074
Br43 -0.00072 0.00042 0.00086
Br44 -0.00142 0.00072 -0.00036
Gd1 0.00003 0.00016 -0.00154
Gd2 -0.00010 -0.00104 -0.00001
Gd3 0.00011 -0.00014 -0.00031
Gd4 -0.00323 0.00227 0.00528
Ho1 0.00052 -0.00138 0.00215
Ho2 -0.00015 -0.00059 0.00255
Ho3 -0.00041 0.00092 -0.00168
Ho4 -0.00051 -0.00178 0.00181
Sc1 -0.00030 -0.00132 -0.00201
Sc2 -0.00042 -0.00213 -0.00096
Sc3 -0.00031 0.00295 0.00578
Sc4 -0.00021 0.00143 -0.00035
Sn1 0.00028 -0.00100 -0.00271
Sn2 -0.00006 -0.00025 0.00091
Sn3 -0.00010 -0.00007 -0.00209
Sn4 0.00023 0.00146 -0.00006

Br31 moved by 0.00190 -0.01488 0.00000
Br1 -0.00144 -0.00053 0.00027
Br2 -0.00029 -0.00251 -0.00192
Br3 0.00185 -0.00005 -0.00155
Br4 0.00086 -0.00102 0.00048
Br5 0.00089 0.00006 -0.00034
Br6 0.00112 -0.00028 -0.00051
Br7 0.00107 -0.00030 0.00081
Br8 -0.00219 -0.00068 0.00415
Br9 -0.00050 0.00019 0.00098
Br10 -0.00130 0.00023 0.00070
Br11 -0.00130 -0.00033 0.00041
Br12 -0.00133 0.00066 0.00005
Br13 -0.00073 -0.00010 -0.00001
Br14 0.00130 -0.00069 -0.00073
Br15 0.00113 -0.00024 0.00043
Br16 0.00126 -0.00115 0.00008
Br17 0.00084 -0.00010 0.00000
Br18 0.00064 -0.00081 0.00023
Br19 -0.00195 0.00047 -0.00096
Br20 -0.00139 -0.00166 0.00122
Br21 -0.00105 0.00069 0.00004
Br22 -0.00152 0.00161 -0.00032
Br23 -0.00092 -0.00027 -0.00141
Br24 -0.00050 0.00022 0.00019
Br25 0.00220 0.00000 -0.00340
Br26 0.00113 0.00081 0.00146
Br27 0.00157 0.00077 -0.00044
Br28 0.00130 -0.00029 -0.00053
Br29 0.00094 -0.00164 -0.00036
Br30 -0.00178 0.00011 -0.00109
Br31 -0.00790 0.01747 0.01542
Br32 -0.00101 0.00043 0.00036
Br33 -0.00082 0.00009 0.00039
Br34 -0.00195 0.00046 0.00131
Br35 0.00002 0.00061 0.00059
Br36 0.00145 -0.00141 -0.00206
Br37 0.00390 -0.00511 -0.00358
Br38 0.00066 -0.00094 0.00035
Br39 0.00136 -0.00091 -0.00015
Br40 0.00053 -0.00080 0.00229
Br41 -0.00251 -0.00154 -0.00462
Br42 -0.00136 -0.00188 0.00135
Br43 -0.00067 0.00062 -0.00003
Br44 -0.00128 0.00032 -0.00068
Gd1 0.00026 0.00128 -0.00043
Gd2 0.00010 0.00017 0.00110
Gd3 0.00042 -0.00228 0.00066
Gd4 0.00153 -0.00114 -0.00859
Ho1 0.00079 0.00080 0.00147
Ho2 0.00080 -0.00148 0.00072
Ho3 -0.00018 -0.00116 -0.00034
Ho4 0.00119 0.00237 0.00197
Sc1 0.00100 0.00261 -0.00093
Sc2 -0.00003 -0.00001 -0.00149
Sc3 0.00210 -0.00325 -0.00147
Sc4 0.00089 0.00071 -0.00258
Sn1 0.00045 -0.00108 -0.00097
Sn2 0.00004 0.00024 0.00151
Sn3 -0.00004 0.00036 -0.00145
Sn4 0.00032 0.00129 0.00194

Br31 moved by -0.00209 -0.00109 0.01481
Br1 -0.00137 -0.00024 0.00072
Br2 -0.00150 0.00605 0.00037
Br3 0.00196 0.00030 -0.00132
Br4 0.00086 0.00061 -0.00013
Br5 0.00090 0.00051 0.00005
Br6 0.00097 -0.00001 0.00083
Br7 0.00102 -0.00110 0.00057
Br8 -0.00335 -0.00901 0.00797
Br9 0.00051 0.00005 -0.00154
Br10 -0.00144 0.00051 0.00208
Br11 -0.00129 0.00012 0.00076
Br12 -0.00116 0.00164 0.00200
Br13 -0.00065 0.00148 -0.00041
Br14 0.00110 -0.00173 0.00014
Br15 0.00062 -0.00097 -0.00022
Br16 0.00107 -0.00027 0.00073
Br17 0.00070 -0.00063 0.00288
Br18 0.00097 0.00068 0.00007
Br19 -0.00199 -0.00032 -0.00129
Br20 0.00117 -0.00067 -0.00387
Br21 -0.00112 0.00107 0.00201
Br22 -0.00176 0.00064 0.00042
Br23 -0.00499 -0.00208 0.01316
Br24 -0.00094 -0.00050 -0.00026
Br25 -0.00126 -0.00101 0.00952
Br26 -0.00693 -0.00630 0.00200
Br27 0.00122 0.00076 0.00068
Br28 0.00160 -0.00051 0.00256
Br29 0.00310 0.00538 0.00399
Br30 -0.00156 0.00180 -0.00140
Br31 0.04539 -0.01006 -0.10905
Br32 -0.00066 0.00028 0.00360
Br33 -0.00127 0.00006 0.00150
Br34 -0.00221 -0.00040 0.00243
Br35 -0.00459 -0.00540 0.00128
Br36 0.00170 -0.00038 -0.00029
Br37 -0.00183 0.00780 0.00125
Br38 0.00047 -0.00174 0.00105
Br39 0.00128 -0.00042 0.00191
Br40 -0.00085 -0.00755 0.00441
Br41 0.00173 0.00837 0.00629
Br42 0.00137 -0.00097 -0.00439
Br43 -0.00084 0.00006 0.00300
Br44 -0.00147 0.00140 -0.00001
Gd1 0.00006 -0.00039 -0.00321
Gd2 -0.00005 -0.00173 -0.00154
Gd3 0.00000 0.00173 -0.00632
Gd4 -0.01490 0.00687 0.03246
Ho1 0.00050 -0.00044 0.00366
Ho2 0.00172 0.00600 0.00560
Ho3 -0.00091 0.00298 -0.00724
Ho4 -0.00167 -0.00639 0.00553
Sc1 -0.00141 -0.00520 0.00092
Sc2 -0.00039 -0.00104 0.00012
Sc3 -0.00945 0.00372 0.02782
Sc4 0.00184 0.00763 0.00120
Sn1 -0.00029 -0.00242 -0.00614
Sn2 0.00039 0.00073 -0.00106
Sn3 0.00019 0.00078 -0.00424
Sn4 -0.00027 -0.00013 -0.00360

Br31 moved by 0.00209 0.00109 -0.01481
Br1 -0.00148 -0.00046 -0.00010
Br2 -0.00054 -0.00592 -0.00059
Br3 0.00177 -0.00001 -0.00173
Br4 0.00098 -0.00149 0.00094
Br5 0.00092 0.00006 -0.00058
Br6 0.00128 -0.00026 -0.00140
Br7 0.00124 0.00097 0.00085
Br8 0.00048 0.00988 -0.00862
Br9 -0.00121 0.00058 0.00283
Br10 -0.00116 0.00023 -0.00022
Br11 -0.00128 -0.00034 0.00019
Br12 -0.00136 0.00026 -0.00062
Br13 -0.00065 -0.00048 0.00031
Br14 0.00172 0.00004 -0.00196
Br15 0.00166 0.00087 0.00083
Br16 0.00134 -0.00170 -0.00027
Br17 0.00095 0.00027 -0.00206
Br18 0.00054 -0.00115 0.00046
Br19 -0.00180 0.00167 -0.00084
Br20 -0.00232 0.00076 0.00522
Br21 -0.00096 0.00046 -0.00139
Br22 -0.00115 0.00251 -0.00118
Br23 0.00156 0.00132 -0.01126
Br24 0.00002 0.00141 0.00042
Br25 0.00426 0.00108 -0.01197
Br26 0.00856 0.00559 -0.00192
Br27 0.00177 0.00038 -0.00130
Br28 0.00106 -0.00038 -0.00278
Br29 -0.00055 -0.00636 -0.00180
Br30 -0.00189 -0.00034 -0.00079
Br31 -0.04478 0.01001 0.10822
Br32 -0.00128 0.00033 -0.00201
Br33 -0.00060 -0.00044 -0.00048
Br34 -0.00151 0.00106 -0.00018
Br35 0.00320 0.00522 -0.00184
Br36 0.00137 -0.00186 -0.00265
Br37 0.00319 -0.00816 -0.00130
Br38 0.00094 -0.00027 -0.00038
Br39 0.00145 -0.00121 -0.00163
Br40 0.00301 0.00629 -0.00387
Br41 -0.00463 -0.00776 -0.00784
Br42 -0.00214 0.00063 0.00502
Br43 -0.00055 0.00098 -0.00216
Br44 -0.00123 -0.00035 -0.00103
Gd1 0.00023 0.00183 0.00122
Gd2 0.00005 0.00086 0.00265
Gd3 0.00052 -0.00411 0.00666
Gd4 0.01490 -0.00649 -0.03929
Ho1 0.00080 -0.00015 -0.00002
Ho2 -0.00106 -0.00809 -0.00226
Ho3 0.00033 -0.00325 0.00523
Ho4 0.00235 0.00697 -0.00169
Sc1 0.00212 0.00650 -0.00393
Sc2 -0.00005 -0.00110 -0.00259
Sc3 0.00970 -0.00342 -0.02043
Sc4 -0.00117 -0.00548 -0.00421
Sn1 0.00104 0.00037 0.00246
Sn2 -0.00040 -0.00073 0.00349
Sn3 -0.00033 -0.00050 0.00068
Sn4 0.00081 0.00286 0.00547

Br32 moved by 0.01500 -0.00002 0.00000
Br1 -0.00136 -0.00017 0.00027
Br2 -0.00114 -0.00024 -0.00014
Br3 0.00187 0.00014 -0.00151
Br4 0.00091 -0.00037 0.00038
Br5 0.00083 0.00106 -0.00021
Br6 0.00100 -0.00002 -0.00002
Br7 0.00115 0.00005 0.00070
Br8 -0.00153 0.00048 -0.00041
Br9 -0.00030 0.00033 0.00052
Br10 -0.00138 0.00050 0.00108
Br11 -0.00133 0.00003 0.00052
Br12 -0.00116 0.00169 -0.00013
Br13 -0.00062 0.00066 -0.00015
Br14 0.00164 -0.00056 -0.00064
Br15 0.00113 -0.00003 0.00030
Br16 0.00578 0.00201 0.00043
Br17 0.01305 0.00294 0.00222
Br18 0.00076 -0.00011 0.00018
Br19 -0.00195 0.00066 -0.00112
Br20 -0.00050 0.00000 0.00041
Br21 -0.00136 0.00049 0.00076
Br22 -0.00235 0.00051 -0.00173
Br23 -0.00327 -0.00016 0.00435
Br24 -0.00045 0.00057 0.00005
Br25 0.00149 -0.00046 -0.00104
Br26 0.00085 -0.00040 0.00007
Br27 0.00463 -0.00019 -0.00161
Br28 0.00579 -0.00947 0.00394
Br29 0.00107 -0.00069 0.00077
Br30 -0.00171 0.00078 -0.00110
Br31 0.00020 -0.00006 -0.00022
Br32 -0.05586 0.01216 0.00438
Br33 -0.00037 0.00286 -0.00441
Br34 -0.00211 0.00026 0.00088
Br35 -0.00069 0.00007 -0.00021
Br36 0.00155 -0.00101 -0.00150
Br37 0.00066 -0.00021 0.00002
Br38 0.00081 -0.00113 0.00054
Br39 0.00126 -0.00052 0.00024
Br40 0.00102 -0.00053 0.00030
Br41 -0.00160 0.00036 -0.00100
Br42 -0.00037 -0.00013 0.00027
Br43 -0.00077 0.00490 0.00030
Br44 -0.00133 0.00049 -0.00055
Gd1 0.00081 -0.00073 -0.00148
Gd2 -0.00006 -0.00066 0.00048
Gd3 0.01042 -0.00275 0.01212
Gd4 0.00004 0.00081 -0.00268
Ho1 0.00066 -0.00033 0.00193
Ho2 0.00045 -0.00095 0.00168
Ho3 0.01004 -0.01473 -0.01040
Ho4 0.00038 0.00009 0.00197
Sc1 0.00029 0.00079 -0.00054
Sc2 -0.00030 -0.00142 -0.00112
Sc3 0.00113 -0.00004 0.00212
Sc4 0.00030 0.00081 -0.00137
Sn1 0.00854 0.00211 -0.00843
Sn2 0.00099 0.00005 0.00074
Sn3 0.00062 -0.00095 -0.00240
Sn4 0.00173 0.00040 0.00120

Br32 moved by -0.01500 0.00002 0.00000
Br1 -0.00149 -0.00053 0.00034
Br2 -0.00091 0.00040 -0.00012
Br3 0.00186 0.00014 -0.00154
Br4 0.00093 -0.00051 0.00044
Br5 0.00099 -0.00050 -0.00033
Br6 0.00125 -0.00025 -0.00056
Br7 0.00110 -0.00018 0.00071
Br8 -0.00133 0.00059 -0.00044
Br9 -0.00040 0.00030 0.00077
Br10 -0.00123 0.00023 0.00078
Br11 -0.00125 -0.00025 0.00043
Br12 -0.00136 0.00020 0.00150
Br13 -0.00068 0.00034 0.00005
Br14 0.00118 -0.00110 -0.00114
Br15 0.00115 -0.00006 0.00031
Br16 -0.00338 -0.00401 0.00002
Br17 -0.01153 -0.00349 -0.00159
Br18 0.00075 -0.00037 0.00034
Br19 -0.00184 0.00069 -0.00099
Br20 -0.00066 0.00006 0.00094
Br21 -0.00071 0.00105 -0.00014
Br22 -0.00058 0.00268 0.00100
Br23 -0.00021 -0.00063 -0.00239
Br24 -0.00048 0.00034 0.00011
Br25 0.00153 0.00054 -0.00155
Br26 0.00092 -0.00026 0.00007
Br27 -0.00165 0.00138 0.00108
Br28 -0.00317 0.00872 -0.00422
Br29 0.00151 -0.00023 0.00145
Br30 -0.00174 0.00068 -0.00109
Br31 0.00050 -0.00011 -0.00081
Br32 0.05451 -0.01135 -0.00263
Br33 -0.00153 -0.00321 0.00539
Br34 -0.00161 0.00039 0.00134
Br35 -0.00077 -0.00027 -0.00038
Br36 0.00152 -0.00123 -0.00142
Br37 0.00072 -0.00022 -0.00002
Br38 0.00061 -0.00095 0.00012
Br39 0.00146 -0.00111 0.00004
Br40 0.00112 -0.00084 0.00032
Br41 -0.00139 0.00011 -0.00069
Br42 -0.00039 -0.00018 0.00035
Br43 -0.00064 -0.00385 0.00053
Br44 -0.00137 0.00055 -0.00049
Gd1 -0.00052 0.00219 -0.00049
Gd2 0.00006 -0.00019 0.00061
Gd3 -0.00994 0.00033 -0.01215
Gd4 -0.00165 0.00019 -0.00083
Ho1 0.00064 -0.00025 0.00170
Ho2 0.00021 -0.00111 0.00157
Ho3 -0.01051 0.01465 0.00849
Ho4 0.00031 0.00050 0.00180
Sc1 0.00042 0.00050 -0.00242
Sc2 -0.00014 -0.00072 -0.00134
Sc3 0.00057 -0.00016 0.00237
Sc4 0.00037 0.00133 -0.00157
Sn1 -0.00823 -0.00454 0.00511
Sn2 -0.00101 -0.00004 0.00168
Sn3 -0.00075 0.00125 -0.00115
Sn4 -0.00117 0.00236 0.00068

Br32 moved by -0.00190 0.01488 0.00000
Br1 -0.00137 0.00028 0.00030
Br2 -0.00116 -0.00034 -0.00016
Br3 0.00189 0.00050 -0.00134
Br4 0.00098 -0.00016 0.00041
Br5 0.00098 0.00221 -0.00017
Br6 0.00125 0.00074 0.00006
Br7 0.00130 0.00038 0.00086
Br8 -0.00144 0.00016 -0.00040
Br9 -0.00039 0.00046 0.00080
Br10 -0.00117 0.00157 0.00105
Br11 -0.00115 0.00085 0.00054
Br12 -0.00125 0.00168 -0.00047
Br13 -0.00056 0.00098 -0.00017
Br14 0.00114 -0.00120 -0.00082
Br15 0.00114 0.00000 0.00032
Br16 0.00520 0.00531 -0.00037
Br17 0.00242 0.00024 0.00266
Br18 0.00075 0.00025 0.00009
Br19 -0.00170 0.00079 -0.00085
Br20 -0.00049 0.00000 0.00038
Br21 -0.00035 0.00096 0.00004
Br22 -0.00063 0.00494 0.00561
Br23 -0.00155 -0.00262 0.00260
Br24 -0.00036 0.00092 0.00018
Br25 0.00169 -0.00062 -0.00131
Br26 0.00083 -0.00064 0.00005
Br27 -0.00127 -0.00380 0.00101
Br28 -0.00846 0.01024 -0.00797
Br29 0.00106 -0.00081 0.00063
Br30 -0.00170 0.00102 -0.00111
Br31 0.00036 -0.00022 -0.00058
Br32 0.01806 -0.06087 -0.00811
Br33 0.00000 -0.00035 -0.00273
Br34 -0.00113 0.00113 0.00291
Br35 -0.00080 -0.00048 -0.00017
Br36 0.00155 -0.00081 -0.00172
Br37 0.00069 -0.00028 0.00001
Br38 -0.00110 0.00376 -0.00045
Br39 0.00157 -0.00028 -0.00031
Br40 0.00109 -0.00104 0.00058
Br41 -0.00158 0.00021 -0.00097
Br42 -0.00050 -0.00009 0.00064
Br43 0.00127 0.00877 -0.00061
Br44 -0.00127 0.00165 -0.00070
Gd1 0.00065 -0.00354 -0.00119
Gd2 -0.00016 -0.00267 0.00066
Gd3 -0.00287 0.00839 -0.00612
Gd4 -0.00027 0.00185 -0.00202
Ho1 0.00056 -0.00088 0.00146
Ho2 0.00029 -0.00058 0.00141
Ho3 -0.00802 0.02581 0.01548
Ho4 0.00035 -0.00002 0.00202
Sc1 0.00019 0.00056 0.00000
Sc2 -0.00037 -0.00235 -0.00146
Sc3 0.00083 0.00046 0.00259
Sc4 0.00063 0.00071 -0.00305
Sn1 -0.00345 0.00230 -0.00172
Sn2 -0.00090 -0.00204 0.00022
Sn3 -0.00065 -0.00402 -0.00217
Sn4 -0.00066 0.00064 0.00361

Br32 moved by 0.00190 -0.01488 0.00000
Br1 -0.00148 -0.00097 0.00031
Br2 -0.00089 0.00050 -0.00010
Br3 0.00184 -0.00022 -0.00171
Br4 0.00086 -0.00073 0.00041
Br5 0.00084 -0.00164 -0.00037
Br6 0.00099 -0.00101 -0.00065
Br7 0.00095 -0.00050 0.00056
Br8 -0.00141 0.00092 -0.00045
Br9 -0.00031 0.00017 0.00049
Br10 -0.00143 -0.00083 0.00080
Br11 -0.00142 -0.00107 0.00041
Br12 -0.00127 0.00022 0.00183
Br13 -0.00075 0.00003 0.00007
Br14 0.00169 -0.00045 -0.00095
Br15 0.00113 -0.00010 0.00030
Br16 -0.00276 -0.00731 0.00084
Br17 -0.00072 -0.00054 -0.00186
Br18 0.00075 -0.00072 0.00044
Br19 -0.00209 0.00055 -0.00126
Br20 -0.00068 0.00006 0.00097
Br21 -0.00176 0.00053 0.00058
Br22 -0.00229 -0.00183 -0.00650
Br23 -0.00192 0.00182 -0.00057
Br24 -0.00056 0.00000 -0.00002
Br25 0.00135 0.00069 -0.00127
Br26 0.00094 -0.00002 0.00009
Br27 0.00424 0.00494 -0.00164
Br28 0.01083 -0.01090 0.00758
Br29 0.00152 -0.00012 0.00160
Br30 -0.00175 0.00044 -0.00108
Br31 0.00034 0.00004 -0.00044
Br32 -0.01914 0.05975 0.00871
Br33 -0.00187 -0.00008 0.00375
Br34 -0.00257 -0.00047 -0.00067
Br35 -0.00066 0.00029 -0.00042
Br36 0.00152 -0.00143 -0.00121
Br37 0.00070 -0.00015 -0.00001
Br38 0.00249 -0.00574 0.00109
Br39 0.00115 -0.00135 0.00057
Br40 0.00104 -0.00033 0.00005
Br41 -0.00140 0.00026 -0.00071
Br42 -0.00026 -0.00022 -0.00001
Br43 -0.00259 -0.00751 0.00143
Br44 -0.00143 -0.00061 -0.00034
Gd1 -0.00036 0.00497 -0.00078
Gd2 0.00016 0.00181 0.00044
Gd3 0.00337 -0.01087 0.00641
Gd4 -0.00133 -0.00083 -0.00151
Ho1 0.00074 0.00030 0.00216
Ho2 0.00037 -0.00149 0.00183
Ho3 0.00681 -0.02458 -0.01620
Ho4 0.00034 0.00062 0.00175
Sc1 0.00051 0.00074 -0.00294
Sc2 -0.00008 0.00019 -0.00101
Sc3 0.00087 -0.00066 0.00188
Sc4 0.00005 0.00142 0.00009
Sn1 0.00414 -0.00443 -0.00189
Sn2 0.00089 0.00201 0.00220
Sn3 0.00051 0.00429 -0.00137
Sn4 0.00121 0.00217 -0.00171

Br32 moved by -0.00209 -0.00109 0.01481
Br1 -0.00153 -0.00044 0.00042
Br2 -0.00105 -0.00040 0.00025
Br3 0.00179 0.00035 -0.00134
Br4 0.00102 -0.00045 0.00065
Br5 0.00093 -0.00026 -0.00051
Br6 0.00142 0.00018 -0.00142
Br7 0.00116 0.00013 0.00084
Br8 -0.00128 0.00039 0.00028
Br9 -0.00075 0.00046 0.00169
Br10 -0.00115 0.00039 -0.00005
Br11 -0.00129 0.00049 0.00033
Br12 -0.00134 0.00022 0.00124
Br13 -0.00062 0.00021 0.00021
Br14 0.00273 0.00115 0.00147
Br15 0.00130 0.00026 0.00069
Br16 -0.00354 -0.00679 0.00037
Br17 0.00301 0.00291 -0.00143
Br18 0.00073 -0.00050 0.00048
Br19 -0.00169 0.00103 -0.00063
Br20 -0.00123 0.00023 0.00243
Br21 -0.00059 0.00097 -0.00155
Br22 -0.00095 0.00818 0.00509
Br23 -0.00401 -0.00025 0.02072
Br24 -0.00036 0.00064 0.00027
Br25 0.00134 -0.00192 0.00096
Br26 0.00103 -0.00038 0.00053
Br27 0.00105 0.00106 0.00043
Br28 0.00523 -0.00686 -0.00149
Br29 0.00120 -0.00103 0.00182
Br30 -0.00172 0.00075 -0.00089
Br31 -0.00067 0.00022 0.00212
Br32 0.00984 -0.00524 -0.07190
Br33 -0.00508 -0.00703 0.00881
Br34 -0.00154 0.00094 0.00188
Br35 -0.00050 0.00044 0.00016
Br36 0.00148 -0.00124 -0.00129
Br37 0.00071 -0.00062 0.00042
Br38 -0.00079 0.00345 -0.00030
Br39 0.00144 -0.00121 -0.00110
Br40 0.00118 -0.00026 0.00060
Br41 -0.00140 -0.00021 -0.00028
Br42 -0.00086 -0.00001 0.00155
Br43 -0.00023 -0.00004 -0.00229
Br44 -0.00145 -0.00014 -0.00067
Gd1 -0.00100 0.00286 0.00096
Gd2 -0.00024 -0.00030 0.00154
Gd3 0.00318 -0.00284 0.01039
Gd4 0.00061 -0.00004 -0.00580
Ho1 0.00065 -0.00082 0.00055
Ho2 0.00079 -0.00170 -0.00158
Ho3 -0.00602 0.01059 0.01792
Ho4 0.00055 0.00084 0.00059
Sc1 0.00074 0.00156 -0.00347
Sc2 -0.00006 -0.00098 -0.00213
Sc3 0.00152 0.00021 -0.00117
Sc4 0.00050 0.00013 -0.00299
Sn1 -0.00215 -0.00067 0.00992
Sn2 -0.00145 -0.00345 0.00296
Sn3 -0.00117 -0.00037 0.00002
Sn4 0.00057 0.00520 0.00275

Br32 moved by 0.00209 0.00109 -0.01481
Br1 -0.00133 -0.00025 0.00019
Br2 -0.00100 0.00055 -0.00051
Br3 0.00194 -0.00007 -0.00170
Br4 0.00081 -0.00043 0.00017
Br5 0.00089 0.00082 -0.00003
Br6 0.00083 -0.00046 0.00085
Br7 0.00110 -0.00026 0.00058
Br8 -0.00157 0.00068 -0.00114
Br9 0.00006 0.00017 -0.00042
Br10 -0.00145 0.00035 0.00192
Br11 -0.00128 -0.00071 0.00063
Br12 -0.00117 0.00168 0.00011
Br13 -0.00068 0.00079 -0.00031
Br14 0.00007 -0.00286 -0.00330
Br15 0.00097 -0.00037 -0.00008
Br16 0.00592 0.00482 0.00008
Br17 -0.00129 -0.00327 0.00233
Br18 0.00077 0.00002 0.00004
Br19 -0.00210 0.00031 -0.00149
Br20 0.00007 -0.00017 -0.00110
Br21 -0.00148 0.00057 0.00219
Br22 -0.00198 -0.00519 -0.00600
Br23 0.00052 -0.00049 -0.01792
Br24 -0.00056 0.00028 -0.00011
Br25 0.00169 0.00204 -0.00358
Br26 0.00074 -0.00028 -0.00039
Br27 0.00192 0.00007 -0.00103
Br28 -0.00256 0.00593 0.00135
Br29 0.00137 0.00010 0.00040
Br30 -0.00173 0.00071 -0.00129
Br31 0.00138 -0.00040 -0.00315
Br32 -0.01069 0.00522 0.07379
Br33 0.00335 0.00686 -0.00809
Br34 -0.00218 -0.00030 0.00033
Br35 -0.00095 -0.00063 -0.00076
Br36 0.00160 -0.00100 -0.00163
Br37 0.00068 0.00019 -0.00042
Br38 0.00219 -0.00546 0.00097
Br39 0.00128 -0.00042 0.00138
Br40 0.00096 -0.00111 0.00002
Br41 -0.00159 0.00069 -0.00141
Br42 0.00011 -0.00029 -0.00093
Br43 -0.00117 0.00101 0.00314
Br44 -0.00125 0.00117 -0.00037
Gd1 0.00129 -0.00144 -0.00293
Gd2 0.00024 -0.00056 -0.00046
Gd3 -0.00325 0.00057 -0.01122
Gd4 -0.00220 0.00105 0.00231
Ho1 0.00066 0.00026 0.00308
Ho2 -0.00014 -0.00035 0.00486
Ho3 0.00518 -0.01008 -0.01963
Ho4 0.00014 -0.00027 0.00318
Sc1 -0.00004 -0.00026 0.00055
Sc2 -0.00039 -0.00117 -0.00031
Sc3 0.00017 -0.00042 0.00569
Sc4 0.00017 0.00199 0.00007
Sn1 0.00249 -0.00165 -0.01342
Sn2 0.00146 0.00346 -0.00058
Sn3 0.00103 0.00068 -0.00356
Sn4 -0.00002 -0.00247 -0.00092

Br33 moved by 0.01500 -0.00002 0.00000
Br1 -0.00142 -0.00030 0.00022
Br2 -0.00104 0.00004 -0.00016
Br3 0.00183 0.00017 -0.00135
Br4 0.00088 -0.00025 0.00042
Br5 0.00082 0.00062 -0.00037
Br6 0.00105 -0.00009 -0.00027
Br7 0.00113 0.00001 0.00069
Br8 -0.00140 0.00113 0.00157
Br9 -0.00034 0.00033 0.00063
Br10 -0.00134 0.00049 0.00092
Br11 -0.00130 0.00011 0.00051
Br12 -0.00126 0.00097 0.00053
Br13 -0.00065 0.00052 -0.00008
Br14 0.00431 -0.00196 -0.00033
Br15 0.00106 -0.00008 0.00035
Br16 0.00125 -0.00068 0.00004
Br17 0.00475 0.00102 -0.00200
Br18 0.00073 -0.00021 0.00020
Br19 -0.00185 0.00050 -0.00106
Br20 -0.00050 -0.00002 0.00051
Br21 -0.00097 0.00071 0.00031
Br22 -0.00222 0.00388 -0.00013
Br23 -0.00165 -0.00049 0.00077
Br24 -0.00045 0.00052 0.00006
Br25 0.00915 -0.00226 0.00108
Br26 0.00073 -0.00039 0.00015
Br27 0.00142 0.00029 -0.00048
Br28 0.00486 -0.00232 0.00067
Br29 0.00126 -0.00050 0.00106
Br30 -0.00172 0.00090 -0.00106
Br31 0.00047 -0.00019 -0.00085
Br32 -0.00037 0.00133 -0.00330
Br33 -0.07985 0.00210 0.01028
Br34 -0.00190 0.00039 0.00121
Br35 -0.00075 -0.00013 -0.00034
Br36 0.00135 -0.00152 -0.00071
Br37 0.00046 -0.00020 0.00007
Br38 0.00064 -0.00105 0.00025
Br39 0.00134 -0.00261 -0.00114
Br40 0.00105 -0.00072 0.00027
Br41 -0.00225 0.00092 -0.00154
Br42 -0.00034 -0.00011 0.00013
Br43 -0.00172 0.00156 0.00137
Br44 -0.00354 0.00169 -0.00009
Gd1 0.00023 0.00041 -0.00079
Gd2 0.00081 -0.00079 0.00010
Gd3 0.04398 0.01696 -0.00460
Gd4 -0.00089 0.00065 -0.00135
Ho1 0.00074 -0.00038 0.00163
Ho2 0.00059 -0.00069 0.00174
Ho3 0.00021 0.00105 -0.00129
Ho4 0.00086 -0.00098 0.00169
Sc1 0.00032 0.00069 -0.00122
Sc2 -0.00025 -0.00120 -0.00113
Sc3 0.00248 0.00026 0.00237
Sc4 0.00033 0.00102 -0.00134
Sn1 0.00049 -0.00114 -0.00132
Sn2 -0.00020 -0.00058 0.00105
Sn3 0.00049 -0.00110 -0.00132
Sn4 0.01809 -0.01832 -0.00324

Br33 moved by -0.01500 0.00002 0.00000
Br1 -0.00143 -0.00040 0.00039
Br2 -0.00101 0.00012 -0.00009
Br3 0.00190 0.00011 -0.00169
Br4 0.00096 -0.00064 0.00040
Br5 0.00100 -0.00008 -0.00018
Br6 0.00120 -0.00020 -0.00031
Br7 0.00112 -0.00014 0.00073
Br8 -0.00143 -0.00004 -0.00241
Br9 -0.00035 0.00030 0.00065
Br10 -0.00126 0.00024 0.00093
Br11 -0.00128 -0.00036 0.00044
Br12 -0.00126 0.00092 0.00084
Br13 -0.00066 0.00047 -0.00002
Br14 -0.00145 0.00019 -0.00157
Br15 0.00121 -0.00003 0.00025
Br16 0.00116 -0.00129 0.00041
Br17 -0.00311 -0.00148 0.00295
Br18 0.00077 -0.00027 0.00032
Br19 -0.00194 0.00083 -0.00106
Br20 -0.00065 0.00007 0.00082
Br21 -0.00111 0.00081 0.00032
Br22 -0.00067 -0.00073 -0.00064
Br23 -0.00182 -0.00029 0.00129
Br24 -0.00047 0.00039 0.00009
Br25 -0.00617 0.00246 -0.00388
Br26 0.00104 -0.00027 -0.00002
Br27 0.00157 0.00085 -0.00014
Br28 -0.00215 0.00154 -0.00079
Br29 0.00131 -0.00042 0.00117
Br30 -0.00173 0.00056 -0.00113
Br31 0.00025 0.00001 -0.00019
Br32 -0.00153 -0.00071 0.00490
Br33 0.08078 -0.00152 -0.00974
Br34 -0.00181 0.00026 0.00100
Br35 -0.00071 -0.00006 -0.00026
Br36 0.00171 -0.00075 -0.00218
Br37 0.00093 -0.00022 -0.00007
Br38 0.00077 -0.00096 0.00041
Br39 0.00138 0.00089 0.00136
Br40 0.00109 -0.00064 0.00035
Br41 -0.00072 -0.00046 -0.00010
Br42 -0.00042 -0.00020 0.00050
Br43 0.00035 -0.00054 -0.00062
Br44 0.00083 -0.00063 -0.00095
Gd1 0.00007 0.00105 -0.00119
Gd2 -0.00078 -0.00003 0.00098
Gd3 -0.04629 -0.02086 0.00537
Gd4 -0.00071 0.00035 -0.00216
Ho1 0.00057 -0.00018 0.00200
Ho2 0.00004 -0.00138 0.00157
Ho3 -0.00082 -0.00131 -0.00074
Ho4 -0.00017 0.00156 0.00205
Sc1 0.00038 0.00061 -0.00172
Sc2 -0.00019 -0.00094 -0.00132
Sc3 -0.00083 -0.00046 0.00216
Sc4 0.00034 0.00110 -0.00159
Sn1 0.00021 -0.00094 -0.00242
Sn2 0.00018 0.00064 0.00136
Sn3 -0.00063 0.00140 -0.00218
Sn4 -0.01758 0.02167 0.00530

Br33 moved by -0.00190 0.01488 0.00000
Br1 -0.00135 0.00006 0.00086
Br2 -0.00100 0.00007 -0.00007
Br3 0.00205 0.00130 -0.00178
Br4 0.00111 0.00026 0.00009
Br5 0.00129 0.00199 0.00036
Br6 0.00192 0.00190 -0.00060
Br7 0.00124 -0.00001 0.00087
Br8 0.00055 0.00066 0.00321
Br9 -0.00041 0.00051 0.00088
Br10 -0.00118 0.00131 0.00167
Br11 -0.00104 0.00210 0.00058
Br12 -0.00119 0.00140 0.00057
Br13 -0.00055 0.00096 0.00000
Br14 -0.00026 0.00226 0.00254
Br15 0.00139 0.00082 0.00046
Br16 0.00167 0.00042 0.00006
Br17 0.00047 0.00332 -0.00394
Br18 0.00088 0.00019 0.00038
Br19 -0.00166 0.00161 -0.00083
Br20 -0.00091 0.00031 0.00171
Br21 -0.00073 0.00158 -0.00045
Br22 0.00277 0.00989 -0.00107
Br23 -0.00172 -0.00084 0.00047
Br24 -0.00044 0.00053 0.00013
Br25 0.00001 -0.00137 -0.00187
Br26 0.00094 -0.00101 0.00017
Br27 0.00123 -0.00053 -0.00025
Br28 0.00031 -0.00493 -0.00016
Br29 0.00123 -0.00046 0.00104
Br30 -0.00165 0.00133 -0.00140
Br31 0.00024 -0.00037 -0.00025
Br32 0.00197 0.00044 -0.00522
Br33 0.01161 -0.05894 -0.00311
Br34 -0.00205 0.00000 0.00192
Br35 -0.00079 -0.00061 -0.00022
Br36 0.00200 0.00162 -0.00496
Br37 0.00054 -0.00115 0.00003
Br38 0.00066 -0.00210 0.00051
Br39 0.00127 0.00820 0.00682
Br40 0.00097 -0.00113 0.00037
Br41 -0.00215 0.00100 -0.00381
Br42 -0.00020 -0.00022 -0.00015
Br43 -0.00164 0.00162 0.00588
Br44 0.00006 0.00170 -0.00094
Gd1 -0.00047 -0.00219 -0.00110
Gd2 -0.00243 -0.00566 0.00159
Gd3 0.00419 0.00559 0.00196
Gd4 -0.00075 0.00124 -0.00165
Ho1 0.00024 -0.00238 0.00178
Ho2 -0.00016 -0.00226 -0.00105
Ho3 0.00037 0.00438 -0.00139
Ho4 -0.00030 0.00108 0.00467
Sc1 0.00040 -0.00003 -0.00188
Sc2 -0.00023 -0.00178 -0.00192
Sc3 0.00067 0.00335 0.00182
Sc4 0.00046 0.00153 -0.00191
Sn1 -0.00061 -0.00177 0.00075
Sn2 -0.00278 -0.00556 0.00212
Sn3 -0.00086 -0.00006 -0.00612
Sn4 -0.01525 0.02883 0.00183

Br33 moved by 0.00190 -0.01488 0.00000
Br1 -0.00151 -0.00076 -0.00024
Br2 -0.00105 0.00009 -0.00018
Br3 0.00167 -0.00101 -0.00128
Br4 0.00073 -0.00114 0.00072
Br5 0.00053 -0.00142 -0.00090
Br6 0.00032 -0.00217 0.00003
Br7 0.00101 -0.00013 0.00055
Br8 -0.00340 0.00044 -0.00407
Br9 -0.00028 0.00013 0.00041
Br10 -0.00143 -0.00057 0.00020
Br11 -0.00154 -0.00231 0.00038
Br12 -0.00133 0.00050 0.00080
Br13 -0.00075 0.00004 -0.00010
Br14 0.00317 -0.00399 -0.00439
Br15 0.00089 -0.00091 0.00015
Br16 0.00074 -0.00236 0.00039
Br17 0.00126 -0.00370 0.00478
Br18 0.00062 -0.00067 0.00015
Br19 -0.00213 -0.00026 -0.00129
Br20 -0.00025 -0.00024 -0.00036
Br21 -0.00134 -0.00003 0.00107
Br22 -0.00581 -0.00693 0.00032
Br23 -0.00175 0.00005 0.00159
Br24 -0.00049 0.00038 0.00003
Br25 0.00301 0.00143 -0.00072
Br26 0.00084 0.00035 -0.00003
Br27 0.00176 0.00166 -0.00037
Br28 0.00232 0.00398 -0.00006
Br29 0.00134 -0.00046 0.00118
Br30 -0.00180 0.00013 -0.00079
Br31 0.00046 0.00019 -0.00077
Br32 -0.00391 0.00020 0.00679
Br33 -0.01226 0.05663 0.00364
Br34 -0.00167 0.00065 0.00031
Br35 -0.00067 0.00041 -0.00038
Br36 0.00107 -0.00384 0.00199
Br37 0.00084 0.00071 -0.00003
Br38 0.00075 0.00007 0.00015
Br39 0.00144 -0.00971 -0.00645
Br40 0.00116 -0.00024 0.00026
Br41 -0.00083 -0.00052 0.00205
Br42 -0.00056 -0.00009 0.00077
Br43 0.00024 -0.00056 -0.00495
Br44 -0.00277 -0.00063 -0.00010
Gd1 0.00076 0.00360 -0.00089
Gd2 0.00240 0.00477 -0.00048
Gd3 -0.00381 -0.00800 -0.00155
Gd4 -0.00085 -0.00022 -0.00187
Ho1 0.00106 0.00180 0.00185
Ho2 0.00081 0.00017 0.00430
Ho3 -0.00095 -0.00459 -0.00061
Ho4 0.00098 -0.00046 -0.00087
Sc1 0.00030 0.00132 -0.00107
Sc2 -0.00022 -0.00037 -0.00054
Sc3 0.00102 -0.00354 0.00263
Sc4 0.00022 0.00060 -0.00103
Sn1 0.00133 -0.00033 -0.00442
Sn2 0.00280 0.00553 0.00029
Sn3 0.00071 0.00037 0.00253
Sn4 0.01476 -0.02404 0.00044

Br33 moved by -0.00209 -0.00109 0.01481
Br1 -0.00144 -0.00035 0.00055
Br2 -0.00098 0.00010 0.00001
Br3 0.00189 0.00016 -0.00175
Br4 0.00097 -0.00070 0.00044
Br5 0.00081 0.00070 -0.00021
Br6 0.00114 -0.00018 -0.00048
Br7 0.00115 -0.00009 0.00084
Br8 0.00102 0.00282 0.00397
Br9 -0.00045 0.00035 0.00091
Br10 -0.00126 0.00035 0.00074
Br11 -0.00127 -0.00021 0.00039
Br12 -0.00130 0.00089 0.00105
Br13 -0.00063 0.00051 0.00006
Br14 -0.00002 -0.00006 -0.00169
Br15 0.00128 0.00017 0.00030
Br16 0.00070 -0.00162 0.00021
Br17 0.00141 -0.00105 0.00095
Br18 0.00078 -0.00023 0.00040
Br19 -0.00190 0.00091 -0.00110
Br20 -0.00077 0.00022 0.00137
Br21 -0.00106 0.00070 0.00005
Br22 -0.00121 0.00089 -0.00076
Br23 -0.00187 -0.00044 0.00180
Br24 -0.00043 0.00043 0.00017
Br25 0.00302 -0.00078 0.00014
Br26 0.00115 -0.00012 0.00010
Br27 0.00134 0.00073 -0.00018
Br28 0.00016 0.00115 0.00034
Br29 0.00133 -0.00049 0.00131
Br30 -0.00178 0.00056 -0.00115
Br31 0.00000 0.00002 0.00045
Br32 -0.00619 -0.00378 0.00946
Br33 0.02003 0.00177 -0.02998
Br34 -0.00190 0.00045 0.00164
Br35 -0.00069 -0.00014 -0.00012
Br36 0.00161 -0.00085 -0.00229
Br37 0.00079 -0.00056 0.00007
Br38 0.00067 -0.00083 0.00041
Br39 0.00150 -0.00111 -0.00013
Br40 0.00109 -0.00069 0.00048
Br41 -0.00068 -0.00296 0.00311
Br42 -0.00059 -0.00021 0.00092
Br43 -0.00204 0.00483 0.00410
Br44 -0.00060 0.00027 -0.00052
Gd1 -0.00009 0.00104 -0.00096
Gd2 -0.00009 -0.00025 0.00098
Gd3 -0.01295 -0.00742 0.00546
Gd4 -0.00050 0.00041 -0.00304
Ho1 0.00063 -0.00037 0.00186
Ho2 -0.00075 -0.00215 0.00162
Ho3 0.00010 -0.00105 -0.00193
Ho4 -0.00001 0.00195 0.00200
Sc1 0.00050 0.00057 -0.00235
Sc2 -0.00017 -0.00106 -0.00172
Sc3 0.00027 0.00008 0.00090
Sc4 0.00052 0.00103 -0.00236
Sn1 0.00198 0.00005 -0.00196
Sn2 0.00001 0.00011 0.00176
Sn3 0.00019 -0.00087 -0.00185
Sn4 -0.00443 0.00640 0.00520

Br33 moved by 0.00209 0.00109 -0.01481
Br1 -0.00142 -0.00035 0.00005
Br2 -0.00106 0.00006 -0.00026
Br3 0.00184 0.00013 -0.00129
Br4 0.00086 -0.00017 0.00038
Br5 0.00101 -0.00014 -0.00034
Br6 0.00110 -0.00010 -0.00009
Br7 0.00110 -0.00004 0.00057
Br8 -0.00394 -0.00182 -0.00495
Br9 -0.00024 0.00028 0.00037
Br10 -0.00134 0.00039 0.00112
Br11 -0.00130 -0.00001 0.00056
Br12 -0.00122 0.00100 0.00030
Br13 -0.00068 0.00049 -0.00015
Br14 0.00287 -0.00165 -0.00011
Br15 0.00100 -0.00027 0.00031
Br16 0.00170 -0.00035 0.00024
Br17 0.00028 0.00070 -0.00016
Br18 0.00072 -0.00025 0.00012
Br19 -0.00189 0.00042 -0.00101
Br20 -0.00039 -0.00017 -0.00004
Br21 -0.00102 0.00084 0.00057
Br22 -0.00170 0.00229 0.00001
Br23 -0.00160 -0.00034 0.00026
Br24 -0.00049 0.00049 -0.00002
Br25 0.00003 0.00089 -0.00273
Br26 0.00062 -0.00054 0.00004
Br27 0.00165 0.00041 -0.00044
Br28 0.00247 -0.00203 -0.00054
Br29 0.00125 -0.00044 0.00091
Br30 -0.00167 0.00090 -0.00104
Br31 0.00071 -0.00019 -0.00149
Br32 0.00409 0.00423 -0.00761
Br33 -0.02180 -0.00200 0.03115
Br34 -0.00182 0.00020 0.00058
Br35 -0.00077 -0.00006 -0.00048
Br36 0.00146 -0.00140 -0.00061
Br37 0.00059 0.00013 -0.00007
Br38 0.00074 -0.00119 0.00025
Br39 0.00122 -0.00057 0.00037
Br40 0.00105 -0.00068 0.00014
Br41 -0.00232 0.00356 -0.00495
Br42 -0.00016 -0.00010 -0.00031
Br43 0.00063 -0.00368 -0.00314
Br44 -0.00212 0.00077 -0.00051
Gd1 0.00039 0.00040 -0.00101
Gd2 0.00011 -0.00060 0.00010
Gd3 0.01344 0.00499 -0.00527
Gd4 -0.00110 0.00060 -0.00046
Ho1 0.00068 -0.00020 0.00176
Ho2 0.00142 0.00010 0.00165
Ho3 -0.00069 0.00081 -0.00007
Ho4 0.00071 -0.00140 0.00176
Sc1 0.00020 0.00073 -0.00058
Sc2 -0.00028 -0.00108 -0.00073
Sc3 0.00143 -0.00028 0.00359
Sc4 0.00015 0.00110 -0.00057
Sn1 -0.00122 -0.00212 -0.00171
Sn2 -0.00002 -0.00011 0.00065
Sn3 -0.00032 0.00115 -0.00167
Sn4 0.00507 -0.00373 -0.00342

Br34 moved by 0.01500 -0.00002 0.00000
Br1 -0.00164 0.00011 0.00037
Br2 -0.00101 0.00031 -0.00015
Br3 0.00187 0.00016 -0.00156
Br4 0.00100 -0.00053 0.00041
Br5 0.00072 0.00080 -0.00017
Br6 0.00114 -0.00011 -0.00033
Br7 0.00164 -0.00339 -0.00083
Br8 -0.00141 0.00059 -0.00047
Br9 -0.00051 0.00037 0.00071
Br10 -0.00125 0.00029 0.00092
Br11 -0.00129 -0.00007 0.00045
Br12 -0.00126 0.00106 0.00080
Br13 -0.00064 0.00060 -0.00002
Br14 0.00143 -0.00081 -0.00090
Br15 0.00114 -0.00002 0.00031
Br16 0.00118 -0.00082 0.00023
Br17 0.00085 -0.00010 0.00039
Br18 0.00069 -0.00013 0.00030
Br19 -0.00189 0.00069 -0.00106
Br20 -0.00058 0.00005 0.00070
Br21 -0.00102 0.00073 0.00019
Br22 -0.00144 0.00169 -0.00035
Br23 -0.00185 0.00224 0.00099
Br24 -0.00083 0.00235 0.00265
Br25 0.00145 -0.00004 -0.00135
Br26 0.00092 -0.00032 0.00007
Br27 0.00367 -0.00049 -0.00119
Br28 0.00151 -0.00070 0.00102
Br29 0.00128 -0.00027 0.00113
Br30 -0.00175 0.00067 -0.00115
Br31 0.00037 0.00001 -0.00086
Br32 -0.00122 0.00100 0.00114
Br33 -0.00098 -0.00038 0.00045
Br34 -0.04919 0.00187 0.01679
Br35 -0.00196 -0.00071 0.00072
Br36 0.00159 -0.00108 -0.00179
Br37 0.00075 -0.00021 -0.00005
Br38 0.00767 -0.00413 0.00397
Br39 0.00130 -0.00078 -0.00029
Br40 0.00987 0.00272 -0.00506
Br41 -0.00150 0.00025 -0.00092
Br42 0.00079 -0.00029 -0.00113
Br43 -0.00203 0.00065 -0.00223
Br44 -0.00135 0.00052 -0.00057
Gd1 0.00015 0.00039 -0.00077
Gd2 -0.00007 -0.00054 0.00069
Gd3 0.00034 -0.00139 -0.00014
Gd4 0.00045 -0.00062 -0.00146
Ho1 0.00063 -0.00027 0.00180
Ho2 0.00030 -0.00108 0.00163
Ho3 0.01099 0.00581 0.00638
Ho4 0.00007 0.00053 0.00261
Sc1 0.00034 0.00039 -0.00160
Sc2 0.00110 -0.00167 -0.00132
Sc3 0.00071 -0.00013 0.00252
Sc4 0.01479 -0.00315 -0.02485
Sn1 0.00028 -0.00097 -0.00174
Sn2 -0.00004 -0.00016 0.00129
Sn3 0.00284 -0.00296 0.00092
Sn4 0.00087 0.00153 0.00169

Br34 moved by -0.01500 0.00002 0.00000
Br1 -0.00122 -0.00080 0.00025
Br2 -0.00103 -0.00015 -0.00011
Br3 0.00186 0.00012 -0.00149
Br4 0.00084 -0.00035 0.00041
Br5 0.00110 -0.00025 -0.00038
Br6 0.00111 -0.00016 -0.00024
Br7 0.00061 0.00328 0.00227
Br8 -0.00144 0.00049 -0.00038
Br9 -0.00019 0.00026 0.00057
Br10 -0.00136 0.00044 0.00094
Br11 -0.00129 -0.00016 0.00050
Br12 -0.00126 0.00084 0.00057
Br13 -0.00067 0.00041 -0.00008
Br14 0.00139 -0.00086 -0.00090
Br15 0.00114 -0.00008 0.00030
Br16 0.00123 -0.00113 0.00022
Br17 0.00081 -0.00026 0.00043
Br18 0.00081 -0.00034 0.00022
Br19 -0.00190 0.00066 -0.00105
Br20 -0.00057 0.00000 0.00065
Br21 -0.00106 0.00080 0.00043
Br22 -0.00147 0.00147 -0.00041
Br23 -0.00160 -0.00300 0.00106
Br24 -0.00011 -0.00140 -0.00247
Br25 0.00158 0.00013 -0.00124
Br26 0.00085 -0.00034 0.00007
Br27 -0.00063 0.00159 0.00054
Br28 0.00115 -0.00019 -0.00125
Br29 0.00129 -0.00065 0.00109
Br30 -0.00170 0.00079 -0.00105
Br31 0.00034 -0.00018 -0.00017
Br32 -0.00072 -0.00039 0.00046
Br33 -0.00089 0.00000 0.00057
Br34 0.04574 -0.00098 -0.01450
Br35 0.00049 0.00054 -0.00136
Br36 0.00149 -0.00115 -0.00114
Br37 0.00064 -0.00022 0.00005
Br38 -0.00637 0.00219 -0.00345
Br39 0.00143 -0.00085 0.00060
Br40 -0.00789 -0.00418 0.00590
Br41 -0.00148 0.00022 -0.00077
Br42 -0.00153 -0.00002 0.00169
Br43 0.00061 0.00039 0.00310
Br44 -0.00134 0.00052 -0.00047
Gd1 0.00015 0.00105 -0.00120
Gd2 0.00008 -0.00032 0.00040
Gd3 0.00018 -0.00101 0.00050
Gd4 -0.00207 0.00164 -0.00205
Ho1 0.00067 -0.00030 0.00182
Ho2 0.00036 -0.00098 0.00163
Ho3 -0.01186 -0.00642 -0.00891
Ho4 0.00061 0.00006 0.00117
Sc1 0.00036 0.00091 -0.00134
Sc2 -0.00153 -0.00048 -0.00114
Sc3 0.00099 -0.00007 0.00198
Sc4 -0.01392 0.00533 0.02230
Sn1 0.00045 -0.00109 -0.00195
Sn2 0.00002 0.00015 0.00113
Sn3 -0.00294 0.00328 -0.00450
Sn4 -0.00032 0.00122 0.00020

Br34 moved by -0.00190 0.01488 0.00000
Br1 -0.00153 -0.00009 -0.00030
Br2 -0.00085 0.00070 -0.00032
Br3 0.00185 0.00026 -0.00138
Br4 0.00101 -0.00036 0.00059
Br5 0.00055 0.00286 0.00013
Br6 0.00123 0.00015 -0.00037
Br7 -0.00141 0.00560 0.00417
Br8 -0.00140 0.00060 -0.00039
Br9 -0.00054 0.00060 0.00138
Br10 -0.00046 0.00123 0.00032
Br11 -0.00126 0.00036 0.00046
Br12 -0.00114 0.00135 0.00067
Br13 -0.00052 0.00130 -0.00012
Br14 0.00144 -0.00066 -0.00066
Br15 0.00118 0.00025 0.00034
Br16 0.00153 0.00009 0.00015
Br17 0.00090 0.00006 0.00102
Br18 0.00095 0.00049 0.00022
Br19 -0.00183 0.00096 -0.00099
Br20 -0.00059 0.00018 0.00069
Br21 -0.00098 0.00152 0.00047
Br22 -0.00138 0.00198 -0.00028
Br23 0.00290 0.01089 -0.00084
Br24 0.00052 0.00237 0.00274
Br25 0.00149 0.00000 -0.00093
Br26 0.00084 -0.00022 0.00003
Br27 0.00068 0.00301 0.00032
Br28 0.00160 -0.00073 0.00165
Br29 0.00149 0.00018 0.00088
Br30 -0.00170 0.00076 -0.00095
Br31 0.00069 -0.00019 -0.00117
Br32 -0.00100 0.00102 0.00143
Br33 -0.00086 -0.00048 0.00063
Br34 0.00568 -0.03769 -0.00865
Br35 -0.00004 0.00070 -0.00519
Br36 0.00155 -0.00138 -0.00143
Br37 0.00059 -0.00066 0.00006
Br38 -0.00110 -0.00237 -0.00149
Br39 0.00067 -0.00061 -0.00366
Br40 0.00175 -0.00224 -0.00154
Br41 -0.00155 -0.00015 -0.00074
Br42 -0.00159 0.00026 0.00280
Br43 -0.00075 -0.00117 0.00325
Br44 -0.00153 -0.00007 -0.00048
Gd1 -0.00042 -0.00120 -0.00081
Gd2 -0.00068 -0.00077 0.00137
Gd3 0.00030 -0.00167 -0.00088
Gd4 -0.00204 0.00090 0.00080
Ho1 0.00070 -0.00083 0.00112
Ho2 0.00032 -0.00159 0.00146
Ho3 -0.00014 0.00471 -0.00085
Ho4 0.00073 0.00085 0.00078
Sc1 0.00004 -0.00112 -0.00122
Sc2 -0.00150 -0.00340 -0.00140
Sc3 0.00090 0.00037 0.00231
Sc4 -0.00341 0.00971 0.00978
Sn1 -0.00069 -0.00349 -0.00280
Sn2 -0.00019 -0.00100 0.00094
Sn3 -0.00099 0.00460 -0.00307
Sn4 -0.00001 0.00328 -0.00007

Br34 moved by 0.00190 -0.01488 0.00000
Br1 -0.00132 -0.00059 0.00092
Br2 -0.00119 -0.00053 0.00006
Br3 0.00188 0.00002 -0.00168
Br4 0.00082 -0.00053 0.00022
Br5 0.00125 -0.00226 -0.00065
Br6 0.00102 -0.00042 -0.00021
Br7 0.00356 -0.00560 -0.00263
Br8 -0.00146 0.00048 -0.00047
Br9 -0.00015 0.00003 -0.00010
Br10 -0.00213 -0.00048 0.00153
Br11 -0.00132 -0.00058 0.00049
Br12 -0.00138 0.00055 0.00070
Br13 -0.00079 -0.00030 0.00003
Br14 0.00138 -0.00101 -0.00115
Br15 0.00110 -0.00035 0.00027
Br16 0.00088 -0.00205 0.00031
Br17 0.00075 -0.00042 -0.00020
Br18 0.00055 -0.00097 0.00030
Br19 -0.00196 0.00038 -0.00113
Br20 -0.00057 -0.00012 0.00065
Br21 -0.00110 0.00002 0.00014
Br22 -0.00153 0.00118 -0.00048
Br23 -0.00652 -0.01205 0.00292
Br24 -0.00143 -0.00145 -0.00254
Br25 0.00154 0.00010 -0.00167
Br26 0.00093 -0.00044 0.00011
Br27 0.00237 -0.00192 -0.00097
Br28 0.00106 -0.00016 -0.00188
Br29 0.00109 -0.00109 0.00134
Br30 -0.00175 0.00070 -0.00124
Br31 0.00003 0.00002 0.00013
Br32 -0.00094 -0.00040 0.00017
Br33 -0.00101 0.00010 0.00039
Br34 -0.00910 0.03854 0.01107
Br35 -0.00141 -0.00088 0.00465
Br36 0.00152 -0.00086 -0.00152
Br37 0.00080 0.00023 -0.00006
Br38 0.00250 0.00033 0.00216
Br39 0.00204 -0.00102 0.00386
Br40 0.00043 0.00091 0.00214
Br41 -0.00144 0.00062 -0.00095
Br42 0.00086 -0.00057 -0.00224
Br43 -0.00065 0.00222 -0.00236
Br44 -0.00117 0.00111 -0.00056
Gd1 0.00070 0.00263 -0.00117
Gd2 0.00068 -0.00011 -0.00026
Gd3 0.00022 -0.00074 0.00124
Gd4 0.00044 0.00005 -0.00433
Ho1 0.00060 0.00026 0.00252
Ho2 0.00033 -0.00047 0.00181
Ho3 -0.00055 -0.00500 -0.00134
Ho4 -0.00005 -0.00025 0.00303
Sc1 0.00066 0.00241 -0.00172
Sc2 0.00105 0.00127 -0.00105
Sc3 0.00079 -0.00057 0.00220
Sc4 0.00411 -0.00769 -0.01271
Sn1 0.00143 0.00141 -0.00088
Sn2 0.00018 0.00099 0.00148
Sn3 0.00079 -0.00413 -0.00066
Sn4 0.00056 -0.00051 0.00196

Br34 moved by -0.00209 -0.00109 0.01481
Br1 -0.00107 0.00020 -0.00227
Br2 -0.00113 -0.00063 -0.00040
Br3 0.00177 0.00001 -0.00011
Br4 0.00115 0.00014 0.00117
Br5 0.00179 -0.00371 -0.00143
Br6 0.00107 -0.00044 -0.00017
Br7 -0.00047 0.00684 0.00105
Br8 -0.00130 0.00024 0.00016
Br9 -0.00083 0.00092 0.00188
Br10 -0.00231 -0.00104 0.00136
Br11 -0.00145 -0.00032 0.00083
Br12 -0.00111 0.00091 -0.00088
Br13 -0.00048 0.00160 -0.00038
Br14 0.00144 -0.00064 0.00031
Br15 0.00121 0.00019 0.00058
Br16 0.00141 -0.00079 -0.00001
Br17 0.00084 0.00016 0.00048
Br18 0.00072 0.00075 -0.00030
Br19 -0.00169 0.00086 -0.00061
Br20 -0.00068 0.00010 0.00091
Br21 -0.00100 0.00094 0.00068
Br22 -0.00151 0.00191 -0.00009
Br23 -0.00087 0.00061 -0.00360
Br24 0.00227 0.00711 0.00383
Br25 0.00144 0.00013 0.00093
Br26 0.00113 -0.00073 0.00070
Br27 0.00191 0.00347 -0.00086
Br28 0.00161 -0.00025 0.00204
Br29 0.00091 -0.00103 0.00049
Br30 -0.00148 0.00116 -0.00020
Br31 -0.00022 -0.00036 0.00079
Br32 -0.00115 0.00191 0.00158
Br33 -0.00083 0.00067 0.00111
Br34 0.02100 -0.00532 -0.08879
Br35 -0.00211 -0.00945 0.00813
Br36 0.00126 -0.00113 0.00177
Br37 0.00086 -0.00088 0.00072
Br38 0.00324 -0.00342 0.00184
Br39 0.00178 -0.00157 0.00418
Br40 -0.00644 -0.00590 0.00241
Br41 -0.00137 -0.00028 0.00007
Br42 -0.00509 0.00071 0.01071
Br43 0.00040 -0.00217 0.01790
Br44 -0.00160 -0.00029 0.00002
Gd1 0.00115 0.00125 0.00118
Gd2 0.00034 0.00115 -0.00210
Gd3 -0.00023 -0.00240 -0.00216
Gd4 0.00022 0.00652 0.00235
Ho1 0.00076 -0.00139 -0.00081
Ho2 0.00035 -0.00080 -0.00004
Ho3 -0.00202 -0.00279 0.00325
Ho4 0.00201 -0.00041 -0.00499
Sc1 0.00025 0.00015 0.00006
Sc2 -0.00157 -0.00687 0.00107
Sc3 0.00127 0.00080 -0.00140
Sc4 -0.01476 0.00982 0.03994
Sn1 0.00010 -0.00337 -0.00109
Sn2 -0.00010 -0.00008 0.00019
Sn3 0.00007 0.00560 0.00018
Sn4 -0.00085 0.00166 -0.00417

Br34 moved by 0.00209 0.00109 -0.01481
Br1 -0.00177 -0.00091 0.00286
Br2 -0.00092 0.00079 0.00013
Br3 0.00196 0.00027 -0.00293
Br4 0.00069 -0.00101 -0.00035
Br5 0.00003 0.00429 0.00090
Br6 0.00118 0.00017 -0.00040
Br7 0.00271 -0.00692 0.00032
Br8 -0.00155 0.00083 -0.00101
Br9 0.00013 -0.00028 -0.00060
Br10 -0.00030 0.00177 0.00051
Br11 -0.00112 0.00010 0.00012
Br12 -0.00141 0.00099 0.00223
Br13 -0.00083 -0.00059 0.00028
Br14 0.00138 -0.00104 -0.00210
Br15 0.00106 -0.00029 0.00003
Br16 0.00100 -0.00115 0.00046
Br17 0.00082 -0.00052 0.00036
Br18 0.00078 -0.00122 0.00082
Br19 -0.00210 0.00049 -0.00151
Br20 -0.00047 -0.00004 0.00042
Br21 -0.00108 0.00060 -0.00005
Br22 -0.00140 0.00125 -0.00066
Br23 -0.00254 -0.00127 0.00563
Br24 -0.00313 -0.00606 -0.00359
Br25 0.00159 -0.00005 -0.00352
Br26 0.00064 0.00006 -0.00055
Br27 0.00109 -0.00235 0.00025
Br28 0.00106 -0.00064 -0.00223
Br29 0.00167 0.00011 0.00173
Br30 -0.00196 0.00031 -0.00198
Br31 0.00093 0.00018 -0.00183
Br32 -0.00079 -0.00129 0.00003
Br33 -0.00104 -0.00106 -0.00010
Br34 -0.02291 0.00520 0.08839
Br35 0.00064 0.00903 -0.00848
Br36 0.00181 -0.00110 -0.00468
Br37 0.00053 0.00044 -0.00071
Br38 -0.00180 0.00138 -0.00115
Br39 0.00094 -0.00006 -0.00391
Br40 0.00845 0.00447 -0.00182
Br41 -0.00162 0.00074 -0.00175
Br42 0.00427 -0.00101 -0.00995
Br43 -0.00181 0.00322 -0.01768
Br44 -0.00110 0.00134 -0.00106
Gd1 -0.00086 0.00019 -0.00315
Gd2 -0.00035 -0.00203 0.00317
Gd3 0.00076 0.00000 0.00249
Gd4 -0.00182 -0.00550 -0.00576
Ho1 0.00054 0.00080 0.00442
Ho2 0.00030 -0.00125 0.00330
Ho3 0.00110 0.00229 -0.00572
Ho4 -0.00131 0.00099 0.00871
Sc1 0.00044 0.00113 -0.00299
Sc2 0.00112 0.00468 -0.00348
Sc3 0.00043 -0.00098 0.00589
Sc4 0.01404 -0.00678 -0.03957
Sn1 0.00061 0.00126 -0.00262
Sn2 0.00009 0.00007 0.00221
Sn3 -0.00024 -0.00514 -0.00385
Sn4 0.00143 0.00109 0.00605

Br35 moved by 0.01500 -0.00002 0.00000
Br1 -0.00144 -0.00022 0.00016
Br2 -0.00131 0.00140 -0.00045
Br3 0.00187 0.00019 -0.00149
Br4 0.00103 -0.00040 0.00032
Br5 0.00086 0.00048 -0.00020
Br6 0.00111 -0.00008 -0.00019
Br7 0.00174 -0.00134 0.00093
Br8 -0.00133 0.00041 -0.00046
Br9 -0.00040 0.00036 0.00062
Br10 -0.00128 0.00045 0.00098
Br11 -0.00128 -0.00004 0.00050
Br12 -0.00124 0.00105 0.00085
Br13 -0.00059 0.00095 -0.00011
Br14 0.00143 -0.00090 -0.00075
Br15 0.00109 -0.00005 0.00025
Br16 0.00114 -0.00080 0.00034
Br17 0.00083 -0.00020 0.00066
Br18 0.00074 0.00036 0.00017
Br19 -0.00186 0.00060 -0.00105
Br20 -0.00038 0.00003 0.00016
Br21 -0.00104 0.00083 0.00046
Br22 -0.00146 0.00156 -0.00035
Br23 -0.00230 -0.00025 0.00315
Br24 -0.00100 0.00357 -0.00059
Br25 0.00159 -0.00006 -0.00111
Br26 0.00158 -0.00077 0.00038
Br27 0.00139 0.00058 -0.00010
Br28 0.00132 -0.00048 0.00000
Br29 0.00585 0.00276 0.00235
Br30 -0.00166 0.00087 -0.00111
Br31 0.00579 -0.00019 -0.00364
Br32 -0.00093 0.00024 0.00103
Br33 -0.00095 -0.00025 0.00054
Br34 -0.00308 0.00085 -0.00036
Br35 -0.07298 0.00216 -0.02530
Br36 0.00163 -0.00103 -0.00129
Br37 0.00195 0.00001 0.00141
Br38 0.00048 -0.00113 0.00038
Br39 0.00133 -0.00080 0.00009
Br40 0.01165 -0.00360 0.00443
Br41 -0.00144 0.00018 -0.00097
Br42 0.00193 -0.00383 -0.00270
Br43 -0.00075 0.00050 0.00043
Br44 -0.00136 0.00054 -0.00050
Gd1 0.00015 0.00033 -0.00117
Gd2 -0.00007 -0.00060 0.00038
Gd3 0.00023 -0.00103 -0.00019
Gd4 0.03196 0.01865 0.01093
Ho1 0.00066 -0.00045 0.00188
Ho2 0.00005 -0.00029 0.00185
Ho3 0.00011 0.00074 -0.00141
Ho4 -0.00073 -0.00046 0.00236
Sc1 0.00048 -0.00091 -0.00109
Sc2 0.00064 -0.00247 -0.00061
Sc3 -0.00043 0.00090 0.00294
Sc4 0.01786 -0.01884 0.00848
Sn1 0.00036 -0.00114 -0.00236
Sn2 -0.00001 -0.00006 0.00100
Sn3 0.00019 -0.00030 -0.00165
Sn4 0.00028 0.00145 0.00079

Br35 moved by -0.01500 0.00002 0.00000
Br1 -0.00141 -0.00048 0.00046
Br2 -0.00074 -0.00125 0.00019
Br3 0.00186 0.00010 -0.00156
Br4 0.00081 -0.00048 0.00049
Br5 0.00096 0.00007 -0.00034
Br6 0.00114 -0.00019 -0.00039
Br7 0.00051 0.00115 0.00050
Br8 -0.00152 0.00067 -0.00039
Br9 -0.00029 0.00027 0.00066
Br10 -0.00133 0.00028 0.00088
Br11 -0.00129 -0.00018 0.00045
Br12 -0.00128 0.00084 0.00050
Br13 -0.00072 0.00004 0.00001
Br14 0.00139 -0.00077 -0.00105
Br15 0.00118 -0.00005 0.00036
Br16 0.00127 -0.00115 0.00011
Br17 0.00083 -0.00016 0.00016
Br18 0.00076 -0.00085 0.00035
Br19 -0.00193 0.00074 -0.00106
Br20 -0.00078 0.00003 0.00119
Br21 -0.00104 0.00070 0.00016
Br22 -0.00146 0.00160 -0.00041
Br23 -0.00115 -0.00052 -0.00108
Br24 0.00006 -0.00264 0.00074
Br25 0.00144 0.00016 -0.00148
Br26 0.00019 0.00011 -0.00024
Br27 0.00161 0.00056 -0.00052
Br28 0.00135 -0.00041 -0.00022
Br29 -0.00331 -0.00374 -0.00014
Br30 -0.00179 0.00059 -0.00108
Br31 -0.00508 -0.00004 0.00272
Br32 -0.00101 0.00038 0.00057
Br33 -0.00092 -0.00013 0.00047
Br34 -0.00063 -0.00023 0.00267
Br35 0.07310 -0.00153 0.02563
Br36 0.00145 -0.00121 -0.00164
Br37 -0.00056 -0.00043 -0.00139
Br38 0.00093 -0.00089 0.00028
Br39 0.00140 -0.00084 0.00019
Br40 -0.00958 0.00238 -0.00397
Br41 -0.00154 0.00031 -0.00072
Br42 -0.00267 0.00356 0.00331
Br43 -0.00064 0.00054 0.00041
Br44 -0.00133 0.00050 -0.00054
Gd1 0.00014 0.00111 -0.00081
Gd2 0.00007 -0.00026 0.00071
Gd3 0.00029 -0.00138 0.00054
Gd4 -0.03510 -0.01904 -0.01515
Ho1 0.00065 -0.00012 0.00174
Ho2 0.00061 -0.00177 0.00141
Ho3 -0.00071 -0.00099 -0.00062
Ho4 0.00140 0.00104 0.00145
Sc1 0.00022 0.00225 -0.00185
Sc2 -0.00107 0.00034 -0.00184
Sc3 0.00212 -0.00111 0.00153
Sc4 -0.01713 0.02152 -0.01166
Sn1 0.00036 -0.00094 -0.00132
Sn2 0.00000 0.00005 0.00142
Sn3 -0.00033 0.00060 -0.00191
Sn4 0.00026 0.00130 0.00109

Br35 moved by -0.00190 0.01488 0.00000
Br1 -0.00132 0.00051 -0.00067
Br2 0.00048 0.00368 0.00009
Br3 0.00185 0.00039 -0.00130
Br4 0.00100 0.00023 0.00093
Br5 0.00110 0.00115 -0.00045
Br6 0.00120 0.00017 -0.00029
Br7 0.00039 0.00823 -0.00078
Br8 -0.00150 0.00070 -0.00076
Br9 -0.00074 0.00090 0.00176
Br10 -0.00115 0.00083 0.00064
Br11 -0.00126 0.00033 0.00051
Br12 -0.00119 0.00180 0.00170
Br13 -0.00017 0.00314 -0.00013
Br14 0.00142 -0.00067 -0.00139
Br15 0.00121 0.00089 0.00023
Br16 0.00123 -0.00011 0.00038
Br17 0.00090 -0.00018 0.00098
Br18 0.00136 0.00245 0.00021
Br19 -0.00179 0.00158 -0.00112
Br20 -0.00039 0.00037 0.00023
Br21 -0.00098 0.00117 0.00044
Br22 -0.00137 0.00180 -0.00042
Br23 -0.00020 -0.00088 0.00766
Br24 0.00166 0.00791 -0.00020
Br25 0.00159 -0.00021 -0.00212
Br26 -0.00004 0.00109 -0.00223
Br27 0.00148 -0.00015 -0.00021
Br28 0.00126 -0.00077 -0.00030
Br29 0.00388 0.00586 0.00244
Br30 -0.00166 0.00104 -0.00076
Br31 0.00242 -0.00043 -0.00509
Br32 -0.00081 -0.00005 0.00130
Br33 -0.00097 -0.00070 0.00042
Br34 -0.00232 0.00096 -0.00805
Br35 0.01126 -0.06661 0.01159
Br36 0.00141 -0.00105 -0.00094
Br37 0.00074 -0.00143 0.00097
Br38 0.00077 -0.00157 -0.00001
Br39 0.00133 -0.00080 -0.00070
Br40 -0.00435 -0.00612 -0.00177
Br41 -0.00188 -0.00115 -0.00085
Br42 -0.00749 0.00538 0.00892
Br43 -0.00094 0.00030 -0.00036
Br44 -0.00142 0.00035 -0.00054
Gd1 -0.00022 -0.00162 -0.00092
Gd2 -0.00024 -0.00088 0.00065
Gd3 0.00042 -0.00087 0.00042
Gd4 0.00585 0.01121 -0.00074
Ho1 0.00054 -0.00222 0.00069
Ho2 0.00036 -0.00323 0.00285
Ho3 0.00054 0.00453 -0.00056
Ho4 0.00212 0.00154 -0.00245
Sc1 -0.00075 -0.00615 -0.00156
Sc2 -0.00187 -0.00793 -0.00140
Sc3 0.00079 0.00255 0.00585
Sc4 -0.01370 0.03394 -0.01229
Sn1 -0.00041 -0.00155 -0.00350
Sn2 -0.00016 -0.00091 0.00110
Sn3 0.00016 -0.00102 0.00020
Sn4 0.00054 0.00231 0.00166

Br35 moved by 0.00190 -0.01488 0.00000
Br1 -0.00153 -0.00120 0.00127
Br2 -0.00255 -0.00355 -0.00036
Br3 0.00188 -0.00010 -0.00175
Br4 0.00084 -0.00111 -0.00011
Br5 0.00072 -0.00059 -0.00010
Br6 0.00105 -0.00045 -0.00029
Br7 0.00186 -0.00825 0.00218
Br8 -0.00136 0.00038 -0.00010
Br9 0.00004 -0.00027 -0.00046
Br10 -0.00145 -0.00009 0.00122
Br11 -0.00131 -0.00055 0.00044
Br12 -0.00133 0.00010 -0.00034
Br13 -0.00113 -0.00213 0.00004
Br14 0.00140 -0.00100 -0.00041
Br15 0.00107 -0.00098 0.00039
Br16 0.00118 -0.00183 0.00007
Br17 0.00075 -0.00018 -0.00016
Br18 0.00014 -0.00291 0.00031
Br19 -0.00200 -0.00023 -0.00099
Br20 -0.00077 -0.00031 0.00112
Br21 -0.00110 0.00037 0.00018
Br22 -0.00155 0.00136 -0.00035
Br23 -0.00327 0.00011 -0.00560
Br24 -0.00253 -0.00684 0.00035
Br25 0.00144 0.00031 -0.00049
Br26 0.00181 -0.00175 0.00240
Br27 0.00151 0.00129 -0.00041
Br28 0.00140 -0.00012 0.00008
Br29 -0.00126 -0.00680 -0.00022
Br30 -0.00179 0.00042 -0.00142
Br31 -0.00167 0.00027 0.00404
Br32 -0.00113 0.00066 0.00029
Br33 -0.00090 0.00031 0.00059
Br34 -0.00139 -0.00033 0.01019
Br35 -0.01082 0.06376 -0.01091
Br36 0.00166 -0.00119 -0.00199
Br37 0.00063 0.00098 -0.00098
Br38 0.00064 -0.00046 0.00067
Br39 0.00139 -0.00083 0.00098
Br40 0.00647 0.00468 0.00240
Br41 -0.00111 0.00161 -0.00083
Br42 0.00658 -0.00557 -0.00816
Br43 -0.00046 0.00074 0.00118
Br44 -0.00128 0.00069 -0.00050
Gd1 0.00051 0.00304 -0.00105
Gd2 0.00024 0.00002 0.00045
Gd3 0.00010 -0.00155 -0.00007
Gd4 -0.00799 -0.01042 -0.00297
Ho1 0.00076 0.00164 0.00292
Ho2 0.00030 0.00114 0.00041
Ho3 -0.00112 -0.00475 -0.00147
Ho4 -0.00140 -0.00092 0.00619
Sc1 0.00147 0.00742 -0.00138
Sc2 0.00141 0.00574 -0.00106
Sc3 0.00090 -0.00276 -0.00131
Sc4 0.01306 -0.02918 0.00821
Sn1 0.00114 -0.00054 -0.00019
Sn2 0.00014 0.00090 0.00132
Sn3 -0.00030 0.00132 -0.00373
Sn4 0.00001 0.00045 0.00023

Br35 moved by -0.00209 -0.00109 0.01481
Br1 -0.00140 -0.00049 0.00020
Br2 -0.00146 -0.00041 -0.00042
Br3 0.00188 0.00013 -0.00128
Br4 0.00083 -0.00006 0.00052
Br5 0.00093 -0.00023 -0.00028
Br6 0.00109 -0.00019 -0.00010
Br7 0.00122 -0.00229 0.00142
Br8 -0.00137 0.00024 -0.00020
Br9 -0.00013 0.00021 0.00008
Br10 -0.00144 0.00015 0.00121
Br11 -0.00132 -0.00013 0.00058
Br12 -0.00124 0.00079 0.00028
Br13 -0.00078 0.00010 -0.00015
Br14 0.00141 -0.00091 -0.00039
Br15 0.00109 -0.00025 0.00031
Br16 0.00131 -0.00089 0.00018
Br17 0.00084 -0.00020 0.00081
Br18 0.00060 -0.00064 0.00012
Br19 -0.00186 0.00043 -0.00096
Br20 -0.00044 -0.00013 0.00031
Br21 -0.00106 0.00081 0.00057
Br22 -0.00150 0.00154 -0.00026
Br23 0.00050 0.00180 0.00443
Br24 -0.00109 -0.00044 -0.00040
Br25 0.00143 0.00000 -0.00045
Br26 0.00130 -0.00209 0.00226
Br27 0.00163 0.00078 -0.00035
Br28 0.00136 -0.00040 0.00032
Br29 0.00135 -0.00053 0.00156
Br30 -0.00161 0.00093 -0.00099
Br31 -0.00205 -0.00113 0.00158
Br32 -0.00090 0.00048 0.00121
Br33 -0.00097 -0.00007 0.00069
Br34 -0.00063 -0.00449 0.00998
Br35 -0.01588 0.01221 -0.03411
Br36 0.00155 -0.00097 -0.00083
Br37 0.00191 0.00094 0.00230
Br38 0.00079 -0.00105 0.00045
Br39 0.00140 -0.00089 0.00094
Br40 0.00376 -0.00101 0.00066
Br41 -0.00126 0.00044 -0.00065
Br42 -0.00311 0.00368 0.00138
Br43 -0.00062 0.00038 0.00118
Br44 -0.00138 0.00052 -0.00040
Gd1 0.00037 0.00107 -0.00100
Gd2 0.00002 -0.00036 -0.00022
Gd3 0.00014 -0.00113 -0.00082
Gd4 0.00650 0.00414 0.00444
Ho1 0.00053 -0.00033 0.00185
Ho2 0.00025 0.00018 0.00126
Ho3 -0.00125 -0.00075 -0.00257
Ho4 0.00033 -0.00061 0.00066
Sc1 0.00058 0.00161 -0.00068
Sc2 0.00031 0.00000 -0.00033
Sc3 0.00109 -0.00040 0.00009
Sc4 0.00672 -0.01133 0.00852
Sn1 -0.00011 -0.00169 -0.00222
Sn2 0.00002 0.00009 0.00073
Sn3 -0.00033 0.00157 -0.00295
Sn4 0.00018 0.00124 -0.00011

Br35 moved by 0.00209 0.00109 -0.01481
Br1 -0.00145 -0.00021 0.00041
Br2 -0.00059 0.00058 0.00015
Br3 0.00185 0.00016 -0.00177
Br4 0.00100 -0.00082 0.00029
Br5 0.00089 0.00080 -0.00026
Br6 0.00116 -0.00009 -0.00048
Br7 0.00104 0.00213 -0.00001
Br8 -0.00148 0.00084 -0.00065
Br9 -0.00056 0.00042 0.00119
Br10 -0.00116 0.00059 0.00065
Br11 -0.00126 -0.00009 0.00037
Br12 -0.00128 0.00111 0.00108
Br13 -0.00053 0.00090 0.00005
Br14 0.00140 -0.00076 -0.00140
Br15 0.00118 0.00014 0.00030
Br16 0.00110 -0.00107 0.00027
Br17 0.00082 -0.00016 0.00002
Br18 0.00090 0.00017 0.00040
Br19 -0.00193 0.00091 -0.00115
Br20 -0.00071 0.00018 0.00102
Br21 -0.00102 0.00072 0.00005
Br22 -0.00142 0.00162 -0.00050
Br23 -0.00401 -0.00266 -0.00246
Br24 0.00016 0.00135 0.00055
Br25 0.00160 0.00009 -0.00213
Br26 0.00048 0.00136 -0.00205
Br27 0.00135 0.00036 -0.00027
Br28 0.00131 -0.00050 -0.00054
Br29 0.00126 -0.00036 0.00068
Br30 -0.00184 0.00053 -0.00120
Br31 0.00272 0.00093 -0.00260
Br32 -0.00104 0.00014 0.00039
Br33 -0.00090 -0.00031 0.00033
Br34 -0.00312 0.00531 -0.00801
Br35 0.01434 -0.01278 0.03327
Br36 0.00152 -0.00127 -0.00209
Br37 -0.00047 -0.00133 -0.00222
Br38 0.00062 -0.00098 0.00022
Br39 0.00133 -0.00074 -0.00066
Br40 -0.00160 -0.00035 -0.00001
Br41 -0.00172 0.00004 -0.00104
Br42 0.00233 -0.00395 -0.00078
Br43 -0.00077 0.00066 -0.00035
Br44 -0.00132 0.00052 -0.00064
Gd1 -0.00008 0.00036 -0.00098
Gd2 -0.00002 -0.00051 0.00131
Gd3 0.00038 -0.00127 0.00116
Gd4 -0.00793 -0.00304 -0.00773
Ho1 0.00078 -0.00025 0.00178
Ho2 0.00040 -0.00223 0.00201
Ho3 0.00067 0.00052 0.00054
Ho4 0.00035 0.00118 0.00312
Sc1 0.00012 -0.00033 -0.00225
Sc2 -0.00075 -0.00214 -0.00212
Sc3 0.00061 0.00019 0.00439
Sc4 -0.00612 0.01364 -0.01127
Sn1 0.00084 -0.00039 -0.00148
Sn2 -0.00004 -0.00010 0.00168
Sn3 0.00020 -0.00130 -0.00060
Sn4 0.00037 0.00152 0.00199

Br36 moved by 0.01500 -0.00002 0.00000
Br1 -0.00150 -0.00043 0.00033
Br2 -0.00101 0.00012 -0.00012
Br3 0.00192 0.00254 -0.00174
Br4 0.00005 -0.00104 0.00124
Br5 0.00087 0.00011 -0.00030
Br6 0.00084 0.00071 0.00015
Br7 0.00112 -0.00006 0.00065
Br8 -0.00150 0.00067 -0.00040
Br9 -0.00036 0.00039 0.00039
Br10 -0.00109 0.00012 0.00224
Br11 0.00132 -0.00131 -0.00057
Br12 -0.00124 0.00098 0.00073
Br13 -0.00062 0.00051 -0.00003
Br14 0.00141 -0.00072 -0.00083
Br15 0.00113 0.00012 0.00027
Br16 0.00123 -0.00083 0.00027
Br17 0.00085 -0.00022 0.00027
Br18 0.00077 -0.00019 0.00025
Br19 -0.00192 0.00088 -0.00107
Br20 -0.00059 0.00006 0.00072
Br21 -0.00101 0.00087 0.00029
Br22 -0.00146 0.00177 -0.00038
Br23 -0.00174 -0.00038 0.00103
Br24 -0.00039 0.00047 0.00004
Br25 0.00132 0.00052 -0.00133
Br26 0.00091 -0.00018 0.00010
Br27 0.00149 0.00061 -0.00033
Br28 0.00139 -0.00053 -0.00015
Br29 0.00130 -0.00044 0.00112
Br30 0.00573 0.00318 -0.00495
Br31 0.00018 -0.00002 -0.00037
Br32 -0.00095 0.00033 0.00074
Br33 -0.00111 0.00026 0.00059
Br34 -0.00181 0.00035 0.00085
Br35 -0.00064 -0.00021 -0.00028
Br36 -0.04618 -0.00150 0.01203
Br37 0.00036 0.00143 0.00208
Br38 0.00068 -0.00106 0.00030
Br39 0.00006 -0.00081 -0.00207
Br40 0.00105 -0.00076 0.00029
Br41 -0.00135 -0.00199 -0.00191
Br42 0.00089 -0.00031 -0.00137
Br43 -0.00076 0.00055 -0.00003
Br44 0.00509 -0.00242 0.00273
Gd1 0.00020 0.00045 -0.00143
Gd2 0.01420 0.00806 0.01164
Gd3 0.00030 -0.00156 0.00049
Gd4 -0.00080 0.00051 -0.00186
Ho1 0.00181 -0.00109 0.00230
Ho2 0.00034 -0.00134 0.00154
Ho3 -0.00037 -0.00018 -0.00088
Ho4 0.01362 -0.00467 -0.02404
Sc1 0.00033 0.00059 -0.00154
Sc2 -0.00032 -0.00111 -0.00111
Sc3 0.00205 -0.00086 0.00214
Sc4 0.00010 0.00134 -0.00078
Sn1 0.00033 -0.00123 -0.00177
Sn2 -0.00018 0.00001 0.00137
Sn3 0.00050 0.00037 -0.00116
Sn4 0.00316 -0.00142 0.00360

Br36 moved by -0.01500 0.00002 0.00000
Br1 -0.00135 -0.00026 0.00028
Br2 -0.00103 0.00004 -0.00014
Br3 0.00179 -0.00228 -0.00131
Br4 0.00179 0.00013 -0.00040
Br5 0.00095 0.00045 -0.00024
Br6 0.00140 -0.00097 -0.00073
Br7 0.00113 -0.00008 0.00077
Br8 -0.00136 0.00041 -0.00045
Br9 -0.00033 0.00024 0.00089
Br10 -0.00151 0.00061 -0.00037
Br11 -0.00394 0.00114 0.00155
Br12 -0.00128 0.00091 0.00064
Br13 -0.00069 0.00049 -0.00007
Br14 0.00140 -0.00096 -0.00097
Br15 0.00114 -0.00022 0.00034
Br16 0.00119 -0.00112 0.00018
Br17 0.00080 -0.00013 0.00056
Br18 0.00073 -0.00028 0.00028
Br19 -0.00187 0.00047 -0.00105
Br20 -0.00056 0.00000 0.00062
Br21 -0.00107 0.00067 0.00033
Br22 -0.00145 0.00139 -0.00038
Br23 -0.00173 -0.00041 0.00103
Br24 -0.00053 0.00044 0.00012
Br25 0.00171 -0.00043 -0.00127
Br26 0.00086 -0.00048 0.00004
Br27 0.00150 0.00053 -0.00029
Br28 0.00128 -0.00036 -0.00008
Br29 0.00128 -0.00049 0.00110
Br30 -0.00911 -0.00164 0.00258
Br31 0.00053 -0.00016 -0.00067
Br32 -0.00099 0.00029 0.00085
Br33 -0.00076 -0.00062 0.00043
Br34 -0.00191 0.00030 0.00138
Br35 -0.00082 0.00002 -0.00032
Br36 0.04903 -0.00106 -0.01514
Br37 0.00104 -0.00189 -0.00210
Br38 0.00072 -0.00097 0.00036
Br39 0.00268 -0.00083 0.00230
Br40 0.00109 -0.00061 0.00034
Br41 -0.00163 0.00246 0.00021
Br42 -0.00167 0.00001 0.00206
Br43 -0.00063 0.00050 0.00084
Br44 -0.00772 0.00338 -0.00364
Gd1 0.00009 0.00098 -0.00056
Gd2 -0.01384 -0.00850 -0.00993
Gd3 0.00022 -0.00085 -0.00014
Gd4 -0.00080 0.00050 -0.00165
Ho1 -0.00048 0.00050 0.00132
Ho2 0.00032 -0.00072 0.00172
Ho3 -0.00022 -0.00006 -0.00113
Ho4 -0.01311 0.00519 0.02737
Sc1 0.00037 0.00070 -0.00141
Sc2 -0.00012 -0.00103 -0.00135
Sc3 -0.00037 0.00066 0.00235
Sc4 0.00058 0.00079 -0.00218
Sn1 0.00040 -0.00086 -0.00192
Sn2 0.00017 -0.00004 0.00105
Sn3 -0.00064 -0.00007 -0.00239
Sn4 -0.00263 0.00415 -0.00168

Br36 moved by -0.00190 0.01488 0.00000
Br1 -0.00147 -0.00043 0.00067
Br2 -0.00096 0.00040 -0.00010
Br3 0.00632 0.00996 -0.00317
Br4 0.00153 -0.00007 -0.00307
Br5 0.00096 -0.00007 -0.00017
Br6 0.00110 0.00058 0.00041
Br7 0.00107 -0.00051 0.00081
Br8 -0.00126 0.00130 -0.00045
Br9 0.00000 0.00020 -0.00008
Br10 -0.00106 0.00005 0.00284
Br11 -0.00254 0.00293 0.00139
Br12 -0.00123 0.00112 0.00093
Br13 -0.00071 0.00063 -0.00010
Br14 0.00154 -0.00032 -0.00088
Br15 0.00127 0.00056 0.00007
Br16 0.00129 -0.00057 0.00033
Br17 0.00089 0.00065 0.00061
Br18 0.00078 -0.00019 0.00030
Br19 -0.00166 0.00125 -0.00133
Br20 -0.00059 0.00017 0.00069
Br21 -0.00097 0.00102 0.00098
Br22 -0.00111 0.00271 -0.00047
Br23 -0.00175 -0.00026 0.00115
Br24 -0.00061 -0.00002 0.00013
Br25 0.00138 0.00035 -0.00185
Br26 0.00101 0.00044 0.00005
Br27 0.00155 0.00108 -0.00035
Br28 0.00219 0.00050 -0.00075
Br29 0.00135 -0.00014 0.00116
Br30 -0.00144 -0.00049 -0.00281
Br31 0.00015 0.00017 0.00019
Br32 -0.00087 0.00063 0.00072
Br33 -0.00128 0.00242 0.00091
Br34 -0.00183 0.00007 0.00112
Br35 -0.00065 0.00000 -0.00013
Br36 0.00719 -0.03512 -0.01560
Br37 0.00134 0.00123 0.00198
Br38 0.00053 -0.00159 0.00035
Br39 0.00119 -0.00255 0.00222
Br40 0.00111 -0.00062 0.00044
Br41 -0.00308 0.00429 0.00177
Br42 -0.00184 0.00029 0.00331
Br43 -0.00130 0.00080 -0.00326
Br44 -0.00291 -0.00099 -0.00236
Gd1 0.00023 0.00031 -0.00213
Gd2 0.00235 0.00612 0.00276
Gd3 -0.00032 -0.00331 0.00035
Gd4 -0.00076 -0.00012 -0.00240
Ho1 -0.00059 -0.00003 0.00450
Ho2 0.00001 -0.00291 0.00188
Ho3 -0.00101 -0.00054 -0.00011
Ho4 -0.00381 0.00788 0.01420
Sc1 0.00035 0.00010 -0.00162
Sc2 -0.00016 -0.00051 -0.00108
Sc3 -0.00025 -0.00227 0.00188
Sc4 0.00074 0.00157 -0.00262
Sn1 0.00016 -0.00211 -0.00214
Sn2 -0.00103 -0.00272 0.00018
Sn3 -0.00022 0.00206 -0.00263
Sn4 -0.00030 0.00465 0.00037

Br36 moved by 0.00190 -0.01488 0.00000
Br1 -0.00139 -0.00027 -0.00006
Br2 -0.00108 -0.00024 -0.00016
Br3 -0.00245 -0.00936 0.00010
Br4 0.00030 -0.00082 0.00384
Br5 0.00086 0.00064 -0.00038
Br6 0.00115 -0.00086 -0.00100
Br7 0.00118 0.00038 0.00061
Br8 -0.00160 -0.00022 -0.00041
Br9 -0.00069 0.00043 0.00137
Br10 -0.00154 0.00069 -0.00097
Br11 -0.00010 -0.00309 -0.00040
Br12 -0.00129 0.00078 0.00044
Br13 -0.00060 0.00037 0.00000
Br14 0.00128 -0.00135 -0.00092
Br15 0.00100 -0.00067 0.00054
Br16 0.00112 -0.00138 0.00012
Br17 0.00076 -0.00101 0.00022
Br18 0.00072 -0.00029 0.00023
Br19 -0.00213 0.00009 -0.00079
Br20 -0.00057 -0.00011 0.00066
Br21 -0.00111 0.00051 -0.00036
Br22 -0.00180 0.00045 -0.00030
Br23 -0.00172 -0.00053 0.00092
Br24 -0.00032 0.00094 0.00003
Br25 0.00165 -0.00027 -0.00075
Br26 0.00076 -0.00110 0.00009
Br27 0.00144 0.00006 -0.00026
Br28 0.00046 -0.00141 0.00054
Br29 0.00123 -0.00078 0.00106
Br30 -0.00205 0.00191 0.00064
Br31 0.00056 -0.00034 -0.00123
Br32 -0.00108 -0.00002 0.00088
Br33 -0.00057 -0.00284 0.00009
Br34 -0.00189 0.00058 0.00111
Br35 -0.00081 -0.00019 -0.00046
Br36 -0.00437 0.03267 0.01244
Br37 0.00005 -0.00165 -0.00201
Br38 0.00087 -0.00043 0.00031
Br39 0.00153 0.00091 -0.00201
Br40 0.00103 -0.00074 0.00019
Br41 0.00016 -0.00391 -0.00354
Br42 0.00105 -0.00059 -0.00262
Br43 -0.00008 0.00023 0.00417
Br44 0.00022 0.00205 0.00131
Gd1 0.00007 0.00113 0.00015
Gd2 -0.00223 -0.00696 -0.00150
Gd3 0.00085 0.00090 0.00002
Gd4 -0.00084 0.00113 -0.00112
Ho1 0.00190 -0.00049 -0.00086
Ho2 0.00064 0.00085 0.00139
Ho3 0.00044 0.00031 -0.00194
Ho4 0.00447 -0.00716 -0.01044
Sc1 0.00035 0.00120 -0.00132
Sc2 -0.00028 -0.00163 -0.00139
Sc3 0.00196 0.00205 0.00262
Sc4 -0.00006 0.00055 -0.00035
Sn1 0.00057 0.00004 -0.00156
Sn2 0.00101 0.00272 0.00224
Sn3 0.00008 -0.00179 -0.00092
Sn4 0.00090 -0.00204 0.00167

Br36 moved by -0.00209 -0.00109 0.01481
Br1 -0.00149 -0.00026 0.00239
Br2 -0.00092 0.00032 0.00012
Br3 0.00227 0.00026 -0.00571
Br4 -0.00053 -0.00723 0.00587
Br5 0.00101 0.00103 0.00031
Br6 0.00094 0.00143 0.00058
Br7 0.00120 -0.00069 0.00161
Br8 -0.00149 0.00146 -0.00092
Br9 -0.00090 0.00012 0.00187
Br10 -0.00111 0.00052 0.00304
Br11 -0.00091 0.00316 0.00008
Br12 -0.00127 0.00114 0.00187
Br13 -0.00046 0.00007 0.00048
Br14 0.00150 -0.00083 -0.00229
Br15 0.00106 -0.00074 0.00006
Br16 0.00116 -0.00066 0.00051
Br17 0.00088 0.00001 0.00082
Br18 0.00086 -0.00048 0.00080
Br19 -0.00227 0.00009 -0.00164
Br20 -0.00071 0.00010 0.00103
Br21 -0.00103 0.00111 0.00040
Br22 -0.00126 0.00175 -0.00059
Br23 -0.00180 -0.00050 0.00232
Br24 -0.00042 -0.00017 0.00075
Br25 0.00181 0.00056 -0.00367
Br26 0.00103 0.00060 -0.00018
Br27 0.00134 0.00039 0.00007
Br28 0.00041 -0.00171 0.00032
Br29 0.00147 -0.00030 0.00151
Br30 -0.00659 -0.00349 0.00052
Br31 -0.00009 0.00041 0.00056
Br32 -0.00102 0.00002 0.00096
Br33 -0.00016 -0.00382 -0.00052
Br34 -0.00219 0.00034 0.00432
Br35 -0.00057 0.00045 0.00038
Br36 0.02065 -0.01047 -0.09035
Br37 0.00264 0.00511 0.00249
Br38 0.00047 -0.00180 0.00084
Br39 0.00268 -0.00344 0.01717
Br40 0.00135 -0.00018 0.00110
Br41 -0.00246 0.00559 -0.00071
Br42 -0.00581 0.00083 0.01222
Br43 -0.00036 -0.00023 0.00409
Br44 0.00032 -0.00169 0.00056
Gd1 -0.00032 -0.00041 -0.00330
Gd2 0.00202 -0.00019 0.00853
Gd3 0.00117 -0.00078 0.00211
Gd4 -0.00067 -0.00064 -0.00410
Ho1 0.00173 0.00514 0.00505
Ho2 0.00027 -0.00139 0.00293
Ho3 -0.00002 0.00130 -0.00354
Ho4 -0.01543 0.00952 0.04355
Sc1 0.00038 0.00085 -0.00308
Sc2 0.00034 -0.00015 -0.00456
Sc3 -0.00018 -0.00506 0.00429
Sc4 0.00214 0.00018 -0.00846
Sn1 0.00027 -0.00117 -0.00287
Sn2 -0.00013 -0.00236 0.00196
Sn3 -0.00120 0.00060 -0.00677
Sn4 0.00041 0.00636 0.00285

Br36 moved by 0.00209 0.00109 -0.01481
Br1 -0.00136 -0.00043 -0.00178
Br2 -0.00112 -0.00017 -0.00038
Br3 0.00140 -0.00008 0.00269
Br4 0.00239 0.00650 -0.00522
Br5 0.00082 -0.00045 -0.00085
Br6 0.00131 -0.00171 -0.00117
Br7 0.00105 0.00057 -0.00020
Br8 -0.00137 -0.00039 0.00007
Br9 0.00021 0.00052 -0.00057
Br10 -0.00150 0.00022 -0.00121
Br11 -0.00166 -0.00336 0.00086
Br12 -0.00125 0.00076 -0.00051
Br13 -0.00084 0.00094 -0.00058
Br14 0.00132 -0.00085 0.00050
Br15 0.00122 0.00064 0.00056
Br16 0.00125 -0.00130 -0.00006
Br17 0.00078 -0.00037 -0.00001
Br18 0.00064 0.00001 -0.00028
Br19 -0.00152 0.00125 -0.00047
Br20 -0.00045 -0.00004 0.00032
Br21 -0.00104 0.00042 0.00020
Br22 -0.00166 0.00139 -0.00017
Br23 -0.00167 -0.00028 -0.00027
Br24 -0.00050 0.00109 -0.00059
Br25 0.00122 -0.00046 0.00109
Br26 0.00074 -0.00127 0.00033
Br27 0.00166 0.00074 -0.00070
Br28 0.00226 0.00083 -0.00056
Br29 0.00111 -0.00063 0.00071
Br30 0.00322 0.00499 -0.00268
Br31 0.00080 -0.00059 -0.00159
Br32 -0.00092 0.00059 0.00063
Br33 -0.00171 0.00343 0.00153
Br34 -0.00153 0.00030 -0.00212
Br35 -0.00089 -0.00066 -0.00098
Br36 -0.01945 0.00899 0.09001
Br37 -0.00129 -0.00563 -0.00255
Br38 0.00093 -0.00023 -0.00018
Br39 0.00008 0.00179 -0.01631
Br40 0.00078 -0.00120 -0.00048
Br41 -0.00052 -0.00515 -0.00094
Br42 0.00512 -0.00114 -0.01176
Br43 -0.00103 0.00127 -0.00326
Br44 -0.00306 0.00275 -0.00163
Gd1 0.00061 0.00184 0.00135
Gd2 -0.00165 -0.00041 -0.00701
Gd3 -0.00065 -0.00164 -0.00175
Gd4 -0.00093 0.00167 0.00060
Ho1 -0.00043 -0.00572 -0.00151
Ho2 0.00039 -0.00066 0.00032
Ho3 -0.00056 -0.00153 0.00155
Ho4 0.01755 -0.00984 -0.04307
Sc1 0.00032 0.00044 0.00014
Sc2 -0.00079 -0.00202 0.00211
Sc3 0.00187 0.00490 0.00016
Sc4 -0.00148 0.00196 0.00558
Sn1 0.00046 -0.00091 -0.00080
Sn2 0.00013 0.00237 0.00047
Sn3 0.00103 -0.00030 0.00322
Sn4 0.00017 -0.00375 -0.00085

Br37 moved by 0.01500 -0.00002 0.00000
Br1 -0.00141 -0.00040 0.00042
Br2 -0.00094 0.00014 -0.00017
Br3 0.00190 0.00024 -0.00148
Br4 0.00044 0.00096 -0.00006
Br5 0.00092 0.00028 -0.00024
Br6 0.00113 -0.00006 -0.00019
Br7 0.00121 -0.00018 0.00068
Br8 -0.00080 -0.00038 -0.00028
Br9 -0.00019 0.00034 0.00020
Br10 -0.00131 0.00038 0.00108
Br11 -0.00135 0.00013 0.00061
Br12 -0.00126 0.00098 0.00075
Br13 -0.00069 0.00055 -0.00009
Br14 0.00141 -0.00072 -0.00101
Br15 0.00120 0.00035 0.00024
Br16 0.00121 -0.00092 0.00024
Br17 0.00086 -0.00009 0.00046
Br18 0.00078 -0.00025 0.00026
Br19 -0.00190 0.00131 -0.00115
Br20 -0.00067 0.00009 0.00073
Br21 -0.00105 0.00081 0.00041
Br22 -0.00149 0.00173 -0.00033
Br23 -0.00166 -0.00036 0.00121
Br24 0.00003 0.00014 0.00015
Br25 0.00066 0.00136 -0.00277
Br26 0.00047 0.00338 -0.00043
Br27 0.00149 0.00059 -0.00029
Br28 0.00123 -0.00057 -0.00015
Br29 0.00136 -0.00032 0.00113
Br30 0.00434 0.00318 0.00003
Br31 0.00222 -0.00315 -0.00302
Br32 -0.00100 0.00030 0.00081
Br33 -0.00117 -0.00038 0.00056
Br34 -0.00181 0.00022 0.00128
Br35 0.00052 0.00011 0.00109
Br36 0.00118 -0.00052 0.00052
Br37 -0.08435 -0.00029 -0.02657
Br38 0.00069 -0.00109 0.00035
Br39 0.00138 -0.00090 0.00040
Br40 0.00107 -0.00079 0.00018
Br41 0.00980 -0.00355 0.00414
Br42 0.00446 -0.00031 -0.00254
Br43 -0.00071 0.00046 0.00058
Br44 -0.00145 0.00040 -0.00033
Gd1 0.00013 0.00066 -0.00119
Gd2 -0.00015 -0.00064 -0.00013
Gd3 0.00065 -0.00170 0.00050
Gd4 -0.00177 -0.00013 -0.00145
Ho1 0.00083 -0.00179 0.00217
Ho2 0.00107 -0.00248 0.00224
Ho3 -0.00030 -0.00001 -0.00121
Ho4 0.04300 0.02304 0.01541
Sc1 0.00036 0.00044 -0.00151
Sc2 -0.00047 -0.00054 -0.00102
Sc3 0.01972 -0.02290 0.01197
Sc4 -0.00073 0.00220 -0.00080
Sn1 0.00033 -0.00117 -0.00197
Sn2 -0.00001 -0.00041 0.00108
Sn3 -0.00009 0.00028 -0.00205
Sn4 0.00068 0.00194 0.00053

Br37 moved by -0.01500 0.00002 0.00000
Br1 -0.00144 -0.00030 0.00019
Br2 -0.00110 0.00002 -0.00009
Br3 0.00183 0.00005 -0.00156
Br4 0.00139 -0.00184 0.00087
Br5 0.00090 0.00028 -0.00030
Br6 0.00112 -0.00021 -0.00039
Br7 0.00104 0.00005 0.00073
Br8 -0.00206 0.00152 -0.00058
Br9 -0.00050 0.00030 0.00107
Br10 -0.00129 0.00036 0.00078
Br11 -0.00122 -0.00034 0.00034
Br12 -0.00126 0.00091 0.00062
Br13 -0.00062 0.00046 -0.00001
Br14 0.00141 -0.00095 -0.00079
Br15 0.00108 -0.00044 0.00037
Br16 0.00120 -0.00103 0.00021
Br17 0.00080 -0.00027 0.00036
Br18 0.00072 -0.00022 0.00026
Br19 -0.00188 0.00005 -0.00097
Br20 -0.00049 -0.00003 0.00061
Br21 -0.00103 0.00072 0.00021
Br22 -0.00142 0.00143 -0.00043
Br23 -0.00181 -0.00043 0.00085
Br24 -0.00095 0.00078 0.00000
Br25 0.00237 -0.00123 0.00011
Br26 0.00132 -0.00407 0.00057
Br27 0.00150 0.00055 -0.00033
Br28 0.00143 -0.00032 -0.00008
Br29 0.00122 -0.00060 0.00110
Br30 -0.00776 -0.00164 -0.00219
Br31 -0.00153 0.00296 0.00201
Br32 -0.00094 0.00032 0.00079
Br33 -0.00070 -0.00001 0.00045
Br34 -0.00191 0.00043 0.00094
Br35 -0.00199 -0.00032 -0.00170
Br36 0.00187 -0.00173 -0.00345
Br37 0.08366 -0.00125 0.02554
Br38 0.00072 -0.00094 0.00031
Br39 0.00134 -0.00074 -0.00012
Br40 0.00106 -0.00059 0.00045
Br41 -0.01268 0.00388 -0.00564
Br42 -0.00524 0.00005 0.00307
Br43 -0.00068 0.00058 0.00025
Br44 -0.00125 0.00064 -0.00071
Gd1 0.00016 0.00077 -0.00079
Gd2 0.00016 -0.00022 0.00121
Gd3 -0.00012 -0.00073 -0.00013
Gd4 0.00019 0.00114 -0.00210
Ho1 0.00048 0.00117 0.00147
Ho2 -0.00043 0.00040 0.00101
Ho3 -0.00029 -0.00022 -0.00080
Ho4 -0.04028 -0.02073 -0.01087
Sc1 0.00034 0.00084 -0.00144
Sc2 0.00002 -0.00161 -0.00142
Sc3 -0.01808 0.02210 -0.00725
Sc4 0.00140 -0.00006 -0.00211
Sn1 0.00040 -0.00091 -0.00172
Sn2 -0.00001 0.00040 0.00133
Sn3 -0.00005 0.00002 -0.00149
Sn4 -0.00012 0.00083 0.00135

Br37 moved by -0.00190 0.01488 0.00000
Br1 -0.00138 -0.00006 -0.00015
Br2 -0.00082 0.00069 0.00026
Br3 0.00181 0.00093 -0.00080
Br4 0.00322 0.00451 0.00067
Br5 0.00097 0.00036 -0.00029
Br6 0.00124 0.00031 -0.00010
Br7 0.00107 0.00003 0.00043
Br8 -0.00274 0.00852 -0.00189
Br9 0.00000 0.00057 -0.00017
Br10 -0.00128 0.00042 0.00122
Br11 -0.00131 0.00077 0.00075
Br12 -0.00122 0.00125 0.00092
Br13 -0.00060 0.00144 -0.00016
Br14 0.00157 -0.00017 -0.00156
Br15 0.00153 0.00261 0.00026
Br16 0.00125 -0.00062 0.00024
Br17 0.00094 0.00030 0.00013
Br18 0.00087 0.00056 0.00020
Br19 -0.00128 0.00343 -0.00109
Br20 -0.00103 0.00063 0.00189
Br21 -0.00098 0.00101 0.00031
Br22 -0.00122 0.00252 -0.00066
Br23 -0.00195 -0.00062 0.00159
Br24 -0.00096 0.00119 -0.00080
Br25 0.00191 0.00263 -0.00885
Br26 0.00337 0.00774 0.00038
Br27 0.00147 0.00050 -0.00037
Br28 0.00100 -0.00090 -0.00078
Br29 0.00135 -0.00011 0.00135
Br30 0.00015 0.00770 0.00085
Br31 -0.00555 0.00447 0.00726
Br32 -0.00096 0.00024 0.00039
Br33 -0.00089 -0.00109 0.00009
Br34 -0.00186 -0.00011 0.00040
Br35 -0.00067 -0.00130 0.00061
Br36 0.00323 0.00045 0.00403
Br37 0.01080 -0.07171 0.00939
Br38 0.00066 -0.00140 0.00025
Br39 0.00139 -0.00144 0.00048
Br40 0.00073 -0.00199 0.00031
Br41 -0.00731 -0.00482 -0.00305
Br42 0.00154 -0.00042 -0.00416
Br43 -0.00077 0.00028 0.00016
Br44 -0.00154 -0.00059 -0.00027
Gd1 0.00008 -0.00007 -0.00105
Gd2 -0.00109 -0.00106 -0.00207
Gd3 0.00073 -0.00280 0.00303
Gd4 0.00086 0.00150 -0.00586
Ho1 -0.00070 -0.00713 0.00179
Ho2 -0.00118 -0.00777 0.00136
Ho3 -0.00012 0.00069 -0.00037
Ho4 0.00850 0.01250 0.00270
Sc1 0.00029 -0.00124 -0.00250
Sc2 -0.00037 -0.00281 0.00005
Sc3 -0.01353 0.03435 -0.00780
Sc4 0.00003 0.00343 0.00186
Sn1 0.00025 -0.00143 -0.00168
Sn2 -0.00048 -0.00224 0.00117
Sn3 -0.00003 0.00054 -0.00173
Sn4 0.00100 0.00481 0.00141

Br37 moved by 0.00190 -0.01488 0.00000
Br1 -0.00148 -0.00064 0.00076
Br2 -0.00123 -0.00053 -0.00053
Br3 0.00192 -0.00065 -0.00224
Br4 -0.00132 -0.00531 0.00015
Br5 0.00085 0.00020 -0.00025
Br6 0.00101 -0.00058 -0.00048
Br7 0.00118 -0.00017 0.00099
Br8 -0.00009 -0.00756 0.00106
Br9 -0.00068 0.00005 0.00144
Br10 -0.00132 0.00032 0.00064
Br11 -0.00127 -0.00099 0.00020
Br12 -0.00130 0.00064 0.00043
Br13 -0.00071 -0.00044 0.00006
Br14 0.00124 -0.00150 -0.00022
Br15 0.00075 -0.00272 0.00036
Br16 0.00116 -0.00134 0.00021
Br17 0.00071 -0.00066 0.00070
Br18 0.00063 -0.00105 0.00032
Br19 -0.00251 -0.00210 -0.00102
Br20 -0.00012 -0.00058 -0.00057
Br21 -0.00110 0.00052 0.00032
Br22 -0.00170 0.00063 -0.00010
Br23 -0.00152 -0.00016 0.00047
Br24 0.00003 -0.00028 0.00095
Br25 0.00110 -0.00254 0.00634
Br26 -0.00167 -0.00860 -0.00025
Br27 0.00152 0.00064 -0.00024
Br28 0.00166 0.00001 0.00056
Br29 0.00123 -0.00081 0.00087
Br30 -0.00369 -0.00619 -0.00302
Br31 0.00638 -0.00473 -0.00842
Br32 -0.00098 0.00037 0.00121
Br33 -0.00098 0.00072 0.00093
Br34 -0.00186 0.00076 0.00183
Br35 -0.00077 0.00112 -0.00120
Br36 -0.00015 -0.00269 -0.00696
Br37 -0.01136 0.07413 -0.01063
Br38 0.00074 -0.00063 0.00041
Br39 0.00134 -0.00019 -0.00020
Br40 0.00141 0.00063 0.00031
Br41 0.00435 0.00537 0.00137
Br42 -0.00234 0.00009 0.00480
Br43 -0.00062 0.00076 0.00067
Br44 -0.00116 0.00163 -0.00077
Gd1 0.00021 0.00151 -0.00092
Gd2 0.00110 0.00021 0.00317
Gd3 -0.00021 0.00038 -0.00270
Gd4 -0.00249 -0.00052 0.00238
Ho1 0.00199 0.00657 0.00183
Ho2 0.00186 0.00575 0.00191
Ho3 -0.00047 -0.00093 -0.00166
Ho4 -0.00728 -0.01174 0.00124
Sc1 0.00041 0.00254 -0.00043
Sc2 -0.00007 0.00068 -0.00250
Sc3 0.01663 -0.03740 0.01336
Sc4 0.00065 -0.00129 -0.00484
Sn1 0.00048 -0.00065 -0.00201
Sn2 0.00047 0.00225 0.00124
Sn3 -0.00011 -0.00025 -0.00182
Sn4 -0.00046 -0.00207 0.00048

Br37 moved by -0.00209 -0.00109 0.01481
Br1 -0.00145 -0.00047 0.00073
Br2 -0.00104 0.00037 -0.00006
Br3 0.00196 0.00020 -0.00196
Br4 0.00024 -0.00134 0.00002
Br5 0.00089 0.00031 -0.00017
Br6 0.00108 -0.00011 -0.00011
Br7 0.00116 -0.00032 0.00089
Br8 -0.00121 -0.00139 0.00028
Br9 -0.00028 0.00020 0.00046
Br10 -0.00130 0.00037 0.00122
Br11 -0.00123 -0.00012 0.00042
Br12 -0.00126 0.00094 0.00091
Br13 -0.00069 0.00032 -0.00002
Br14 0.00135 -0.00120 -0.00113
Br15 0.00102 -0.00047 0.00020
Br16 0.00117 -0.00103 0.00030
Br17 0.00074 -0.00036 0.00079
Br18 0.00076 -0.00042 0.00034
Br19 -0.00204 0.00023 -0.00120
Br20 -0.00038 -0.00008 0.00018
Br21 -0.00107 0.00074 0.00053
Br22 -0.00147 0.00120 -0.00035
Br23 -0.00175 -0.00034 0.00156
Br24 -0.00036 -0.00030 0.00078
Br25 0.00220 -0.00511 0.00511
Br26 0.00031 -0.00098 -0.00060
Br27 0.00146 0.00061 -0.00016
Br28 0.00140 -0.00035 0.00041
Br29 0.00141 -0.00027 0.00120
Br30 -0.00233 0.00098 -0.00053
Br31 -0.00201 0.00330 0.00044
Br32 -0.00095 0.00032 0.00125
Br33 -0.00083 -0.00006 0.00061
Br34 -0.00191 0.00043 0.00185
Br35 0.00044 0.00108 0.00192
Br36 0.00355 0.00095 0.00084
Br37 -0.01325 0.01190 -0.02597
Br38 0.00067 -0.00098 0.00048
Br39 0.00136 -0.00074 0.00055
Br40 0.00123 -0.00052 0.00046
Br41 0.00227 -0.00033 -0.00068
Br42 -0.00256 -0.00104 0.00236
Br43 -0.00067 0.00051 0.00095
Br44 -0.00119 0.00071 -0.00063
Gd1 0.00012 0.00083 -0.00151
Gd2 -0.00042 -0.00094 0.00024
Gd3 -0.00015 0.00016 -0.00123
Gd4 -0.00076 -0.00030 -0.00286
Ho1 0.00092 0.00084 0.00263
Ho2 0.00074 0.00003 0.00259
Ho3 -0.00040 -0.00016 -0.00207
Ho4 0.00675 0.00262 0.00711
Sc1 0.00024 0.00066 -0.00145
Sc2 -0.00023 -0.00015 -0.00162
Sc3 0.00682 -0.01210 0.01105
Sc4 0.00073 0.00087 -0.00348
Sn1 0.00037 -0.00102 -0.00242
Sn2 0.00012 0.00035 0.00103
Sn3 -0.00011 0.00014 -0.00247
Sn4 -0.00019 0.00083 0.00000

Br37 moved by 0.00209 0.00109 -0.01481
Br1 -0.00141 -0.00023 -0.00012
Br2 -0.00100 -0.00022 -0.00020
Br3 0.00177 0.00009 -0.00109
Br4 0.00160 0.00046 0.00081
Br5 0.00093 0.00025 -0.00037
Br6 0.00117 -0.00017 -0.00047
Br7 0.00109 0.00020 0.00053
Br8 -0.00165 0.00250 -0.00113
Br9 -0.00041 0.00044 0.00083
Br10 -0.00130 0.00037 0.00064
Br11 -0.00135 -0.00010 0.00053
Br12 -0.00126 0.00095 0.00045
Br13 -0.00062 0.00068 -0.00008
Br14 0.00147 -0.00048 -0.00067
Br15 0.00125 0.00037 0.00042
Br16 0.00124 -0.00092 0.00015
Br17 0.00092 0.00000 0.00003
Br18 0.00074 -0.00005 0.00019
Br19 -0.00174 0.00112 -0.00091
Br20 -0.00078 0.00014 0.00117
Br21 -0.00101 0.00079 0.00009
Br22 -0.00145 0.00195 -0.00041
Br23 -0.00172 -0.00045 0.00050
Br24 -0.00057 0.00125 -0.00066
Br25 0.00085 0.00506 -0.00754
Br26 0.00147 0.00034 0.00075
Br27 0.00153 0.00052 -0.00046
Br28 0.00126 -0.00055 -0.00063
Br29 0.00117 -0.00066 0.00102
Br30 -0.00117 0.00046 -0.00167
Br31 0.00275 -0.00352 -0.00147
Br32 -0.00099 0.00029 0.00035
Br33 -0.00103 -0.00032 0.00041
Br34 -0.00180 0.00022 0.00037
Br35 -0.00195 -0.00133 -0.00261
Br36 -0.00044 -0.00314 -0.00371
Br37 0.01488 -0.01201 0.02631
Br38 0.00073 -0.00104 0.00018
Br39 0.00137 -0.00089 -0.00027
Br40 0.00091 -0.00085 0.00017
Br41 -0.00527 0.00079 -0.00104
Br42 0.00184 0.00076 -0.00176
Br43 -0.00072 0.00053 -0.00013
Br44 -0.00150 0.00033 -0.00041
Gd1 0.00018 0.00061 -0.00046
Gd2 0.00042 0.00008 0.00086
Gd3 0.00066 -0.00257 0.00158
Gd4 -0.00083 0.00133 -0.00065
Ho1 0.00038 -0.00141 0.00099
Ho2 -0.00010 -0.00210 0.00067
Ho3 -0.00018 -0.00007 0.00006
Ho4 -0.00631 -0.00216 -0.00355
Sc1 0.00046 0.00064 -0.00150
Sc2 -0.00022 -0.00201 -0.00084
Sc3 -0.00510 0.01183 -0.00675
Sc4 -0.00007 0.00126 0.00056
Sn1 0.00036 -0.00106 -0.00127
Sn2 -0.00014 -0.00035 0.00140
Sn3 -0.00003 0.00015 -0.00107
Sn4 0.00074 0.00191 0.00189

Br38 moved by 0.01500 -0.00002 0.00000
Br1 -0.00013 0.00071 0.00244
Br2 -0.00103 0.00033 -0.00013
Br3 0.00187 0.00020 -0.00174
Br4 0.00090 -0.00051 0.00037
Br5 -0.00130 0.00138 0.00027
Br6 0.00114 -0.00005 -0.00037
Br7 0.00080 -0.00004 0.00118
Br8 -0.00142 0.00062 -0.00047
Br9 -0.00033 0.00026 0.00056
Br10 0.00335 0.00493 -0.00295
Br11 -0.00125 0.00035 0.00004
Br12 -0.00127 0.00126 0.00089
Br13 -0.00069 0.00061 0.00011
Br14 0.00143 -0.00076 -0.00091
Br15 0.00115 -0.00001 0.00028
Br16 0.00110 -0.00060 0.00024
Br17 0.00076 0.00003 0.00054
Br18 0.00077 -0.00033 0.00028
Br19 -0.00192 0.00073 -0.00113
Br20 -0.00059 0.00007 0.00068
Br21 -0.00107 0.00164 0.00052
Br22 -0.00154 0.00180 -0.00052
Br23 -0.00182 -0.00084 0.00203
Br24 -0.00059 0.00031 0.00022
Br25 0.00148 0.00006 -0.00123
Br26 0.00090 -0.00026 0.00005
Br27 0.00079 0.00571 0.00016
Br28 0.00029 0.00027 0.00044
Br29 0.00128 -0.00020 0.00110
Br30 -0.00176 0.00066 -0.00118
Br31 0.00041 -0.00004 -0.00074
Br32 -0.00087 -0.00148 -0.00083
Br33 -0.00100 -0.00024 0.00046
Br34 0.00521 -0.00063 0.00466
Br35 -0.00095 -0.00006 -0.00024
Br36 0.00152 -0.00129 -0.00171
Br37 0.00068 -0.00026 -0.00004
Br38 -0.07398 0.00920 0.00631
Br39 0.00118 -0.00034 -0.00125
Br40 0.00023 0.00002 -0.00030
Br41 -0.00151 0.00019 -0.00089
Br42 -0.00028 -0.00023 -0.00004
Br43 0.00379 0.00030 0.00029
Br44 -0.00148 0.00013 -0.00074
Gd1 0.00072 -0.00110 -0.00191
Gd2 0.00079 -0.00023 0.00218
Gd3 0.00082 -0.00213 0.00033
Gd4 -0.00028 -0.00074 -0.00179
Ho1 0.00063 -0.00023 0.00211
Ho2 0.00032 -0.00122 0.00171
Ho3 0.02332 -0.02999 -0.00452
Ho4 0.00027 0.00049 0.00230
Sc1 0.00044 0.00034 -0.00166
Sc2 0.00078 -0.00039 -0.00200
Sc3 0.00083 -0.00014 0.00240
Sc4 0.00203 0.00110 -0.00142
Sn1 0.00152 -0.00280 -0.00276
Sn2 0.00002 -0.00062 0.00127
Sn3 0.03246 0.01198 -0.00389
Sn4 0.00110 0.00209 0.00087

Br38 moved by -0.01500 0.00002 0.00000
Br1 -0.00274 -0.00139 -0.00180
Br2 -0.00101 -0.00017 -0.00013
Br3 0.00186 0.00008 -0.00131
Br4 0.00093 -0.00037 0.00045
Br5 0.00309 -0.00082 -0.00080
Br6 0.00111 -0.00022 -0.00021
Br7 0.00143 -0.00010 0.00023
Br8 -0.00143 0.00046 -0.00039
Br9 -0.00036 0.00037 0.00073
Br10 -0.00594 -0.00414 0.00476
Br11 -0.00132 -0.00057 0.00090
Br12 -0.00125 0.00064 0.00048
Br13 -0.00061 0.00040 -0.00021
Br14 0.00139 -0.00092 -0.00088
Br15 0.00113 -0.00009 0.00033
Br16 0.00131 -0.00135 0.00021
Br17 0.00089 -0.00038 0.00028
Br18 0.00073 -0.00015 0.00024
Br19 -0.00187 0.00061 -0.00098
Br20 -0.00057 -0.00001 0.00067
Br21 -0.00101 -0.00010 0.00010
Br22 -0.00138 0.00136 -0.00024
Br23 -0.00165 0.00007 0.00001
Br24 -0.00033 0.00060 -0.00007
Br25 0.00155 0.00003 -0.00137
Br26 0.00088 -0.00040 0.00009
Br27 0.00224 -0.00458 -0.00078
Br28 0.00235 -0.00111 -0.00059
Br29 0.00129 -0.00071 0.00112
Br30 -0.00169 0.00080 -0.00101
Br31 0.00030 -0.00013 -0.00029
Br32 -0.00106 0.00212 0.00244
Br33 -0.00087 -0.00014 0.00056
Br34 -0.00883 0.00119 -0.00229
Br35 -0.00051 -0.00014 -0.00036
Br36 0.00155 -0.00095 -0.00122
Br37 0.00071 -0.00018 0.00004
Br38 0.07343 -0.01128 -0.00531
Br39 0.00151 -0.00130 0.00154
Br40 0.00189 -0.00136 0.00089
Br41 -0.00147 0.00028 -0.00080
Br42 -0.00048 -0.00008 0.00066
Br43 -0.00519 0.00068 0.00044
Br44 -0.00122 0.00091 -0.00030
Gd1 -0.00041 0.00250 -0.00007
Gd2 -0.00077 -0.00063 -0.00107
Gd3 -0.00029 -0.00029 0.00001
Gd4 -0.00132 0.00174 -0.00171
Ho1 0.00068 -0.00035 0.00151
Ho2 0.00034 -0.00085 0.00155
Ho3 -0.02365 0.02873 0.00235
Ho4 0.00042 0.00010 0.00147
Sc1 0.00026 0.00095 -0.00128
Sc2 -0.00120 -0.00175 -0.00049
Sc3 0.00087 -0.00006 0.00210
Sc4 -0.00133 0.00102 -0.00152
Sn1 -0.00080 0.00072 -0.00092
Sn2 -0.00004 0.00060 0.00115
Sn3 -0.03100 -0.01057 0.00007
Sn4 -0.00053 0.00066 0.00102

Br38 moved by -0.00190 0.01488 0.00000
Br1 -0.00136 0.00196 0.00337
Br2 -0.00084 0.00091 -0.00026
Br3 0.00187 0.00051 -0.00189
Br4 0.00092 -0.00058 0.00039
Br5 0.00212 0.00131 -0.00030
Br6 0.00112 0.00096 -0.00083
Br7 0.00238 -0.00039 0.00239
Br8 -0.00137 0.00068 -0.00036
Br9 -0.00060 0.00047 0.00144
Br10 0.00134 0.00656 -0.00368
Br11 -0.00099 0.00125 0.00006
Br12 -0.00108 0.00188 0.00090
Br13 -0.00041 0.00138 0.00021
Br14 0.00155 -0.00044 -0.00047
Br15 0.00120 0.00029 0.00033
Br16 0.00158 0.00129 0.00016
Br17 0.00092 0.00067 0.00099
Br18 0.00090 0.00058 0.00056
Br19 -0.00184 0.00104 -0.00106
Br20 -0.00065 0.00025 0.00086
Br21 -0.00082 0.00266 0.00049
Br22 -0.00124 0.00298 0.00003
Br23 -0.00164 0.00160 -0.00255
Br24 -0.00059 -0.00068 0.00009
Br25 0.00135 -0.00022 -0.00061
Br26 0.00091 -0.00017 0.00008
Br27 0.00423 0.01059 -0.00023
Br28 0.00032 0.00317 0.00762
Br29 0.00129 0.00048 0.00085
Br30 -0.00178 0.00060 -0.00120
Br31 0.00061 -0.00013 -0.00119
Br32 -0.00107 0.00523 0.00577
Br33 -0.00097 -0.00127 0.00061
Br34 -0.00588 -0.00130 -0.00230
Br35 -0.00082 -0.00067 -0.00040
Br36 0.00149 -0.00168 -0.00227
Br37 0.00062 -0.00061 -0.00001
Br38 0.01912 -0.06575 -0.00367
Br39 0.00400 0.00035 -0.00409
Br40 0.00030 -0.00007 -0.00304
Br41 -0.00158 -0.00014 -0.00085
Br42 -0.00027 -0.00047 -0.00014
Br43 -0.00359 -0.00345 0.00186
Br44 -0.00175 -0.00088 -0.00068
Gd1 0.00002 -0.00501 -0.00167
Gd2 -0.00024 -0.00106 0.00422
Gd3 0.00035 -0.00243 -0.00258
Gd4 -0.00130 -0.00019 0.00070
Ho1 0.00069 -0.00061 0.00170
Ho2 0.00033 -0.00179 0.00125
Ho3 -0.02155 0.03641 0.00048
Ho4 0.00024 0.00113 0.00252
Sc1 0.00010 -0.00152 -0.00167
Sc2 0.00015 -0.00142 -0.00426
Sc3 0.00092 0.00019 0.00219
Sc4 0.00037 0.00463 -0.00027
Sn1 -0.00008 -0.00696 -0.00249
Sn2 -0.00060 -0.00284 0.00116
Sn3 0.00045 0.00516 0.00127
Sn4 0.00112 0.00556 0.00048

Br38 moved by 0.00190 -0.01488 0.00000
Br1 -0.00152 -0.00265 -0.00276
Br2 -0.00121 -0.00076 0.00001
Br3 0.00186 -0.00023 -0.00116
Br4 0.00091 -0.00031 0.00042
Br5 -0.00023 -0.00072 -0.00026
Br6 0.00113 -0.00124 0.00025
Br7 -0.00012 0.00026 -0.00096
Br8 -0.00148 0.00040 -0.00049
Br9 -0.00009 0.00016 -0.00016
Br10 -0.00401 -0.00583 0.00555
Br11 -0.00158 -0.00148 0.00090
Br12 -0.00144 0.00001 0.00047
Br13 -0.00090 -0.00038 -0.00031
Br14 0.00127 -0.00124 -0.00133
Br15 0.00107 -0.00039 0.00028
Br16 0.00083 -0.00327 0.00029
Br17 0.00074 -0.00103 -0.00018
Br18 0.00060 -0.00106 -0.00004
Br19 -0.00195 0.00030 -0.00106
Br20 -0.00051 -0.00019 0.00048
Br21 -0.00126 -0.00114 0.00012
Br22 -0.00168 0.00017 -0.00079
Br23 -0.00184 -0.00241 0.00466
Br24 -0.00034 0.00159 0.00007
Br25 0.00168 0.00032 -0.00199
Br26 0.00087 -0.00049 0.00006
Br27 -0.00131 -0.00971 -0.00038
Br28 0.00235 -0.00409 -0.00794
Br29 0.00128 -0.00141 0.00138
Br30 -0.00166 0.00086 -0.00099
Br31 0.00010 -0.00004 0.00016
Br32 -0.00088 -0.00470 -0.00426
Br33 -0.00090 0.00090 0.00040
Br34 0.00218 0.00198 0.00454
Br35 -0.00063 0.00048 -0.00020
Br36 0.00158 -0.00055 -0.00065
Br37 0.00077 0.00018 0.00001
Br38 -0.01978 0.06645 0.00485
Br39 -0.00125 -0.00197 0.00433
Br40 0.00184 -0.00128 0.00371
Br41 -0.00140 0.00061 -0.00083
Br42 -0.00049 0.00016 0.00076
Br43 0.00223 0.00452 -0.00105
Br44 -0.00095 0.00192 -0.00036
Gd1 0.00025 0.00649 -0.00030
Gd2 0.00024 0.00021 -0.00315
Gd3 0.00018 0.00000 0.00296
Gd4 -0.00029 0.00117 -0.00423
Ho1 0.00062 0.00004 0.00192
Ho2 0.00032 -0.00027 0.00202
Ho3 0.02280 -0.03936 -0.00286
Ho4 0.00044 -0.00054 0.00125
Sc1 0.00060 0.00283 -0.00128
Sc2 -0.00060 -0.00071 0.00182
Sc3 0.00077 -0.00039 0.00230
Sc4 0.00030 -0.00250 -0.00264
Sn1 0.00081 0.00493 -0.00119
Sn2 0.00059 0.00285 0.00126
Sn3 -0.00033 -0.00463 -0.00487
Sn4 -0.00058 -0.00282 0.00139

Br38 moved by -0.00209 -0.00109 0.01481
Br1 -0.00200 -0.00069 -0.00092
Br2 -0.00100 -0.00027 -0.00010
Br3 0.00184 0.00003 -0.00118
Br4 0.00095 -0.00041 0.00055
Br5 0.00155 -0.00030 -0.00032
Br6 0.00109 -0.00038 -0.00043
Br7 0.00258 0.00139 0.00240
Br8 -0.00141 0.00050 -0.00026
Br9 -0.00046 0.00046 0.00108
Br10 -0.00199 -0.00116 0.00185
Br11 -0.00149 -0.00042 0.00051
Br12 -0.00126 0.00078 0.00044
Br13 -0.00057 0.00057 -0.00013
Br14 0.00144 -0.00076 -0.00063
Br15 0.00115 -0.00004 0.00039
Br16 0.00122 -0.00120 0.00015
Br17 0.00090 -0.00007 -0.00002
Br18 0.00074 -0.00011 0.00019
Br19 -0.00186 0.00067 -0.00094
Br20 -0.00066 0.00005 0.00088
Br21 -0.00103 0.00044 0.00006
Br22 -0.00160 0.00189 -0.00046
Br23 -0.00165 -0.00005 -0.00014
Br24 -0.00022 0.00087 0.00001
Br25 0.00141 0.00002 -0.00069
Br26 0.00092 -0.00036 0.00021
Br27 0.00162 -0.00180 -0.00096
Br28 0.00019 0.00576 0.00636
Br29 0.00122 -0.00073 0.00107
Br30 -0.00169 0.00075 -0.00091
Br31 0.00010 -0.00014 0.00025
Br32 -0.00078 -0.00051 0.00003
Br33 -0.00100 0.00006 0.00059
Br34 0.00105 -0.00078 0.00275
Br35 -0.00064 -0.00039 -0.00020
Br36 0.00151 -0.00104 -0.00086
Br37 0.00072 -0.00026 0.00015
Br38 0.01595 -0.00123 -0.02541
Br39 -0.00238 -0.00377 0.00340
Br40 0.00208 -0.00391 0.00522
Br41 -0.00146 0.00021 -0.00066
Br42 -0.00069 0.00000 0.00125
Br43 -0.00261 0.00138 0.00135
Br44 -0.00154 0.00047 -0.00050
Gd1 0.00013 0.00143 -0.00030
Gd2 0.00051 0.00020 -0.00003
Gd3 0.00066 -0.00254 0.00013
Gd4 -0.00126 0.00250 -0.00179
Ho1 0.00075 -0.00037 0.00114
Ho2 0.00038 -0.00101 0.00114
Ho3 -0.00541 0.00634 0.00510
Ho4 0.00060 0.00018 0.00073
Sc1 0.00035 0.00084 -0.00138
Sc2 -0.00119 -0.00208 -0.00064
Sc3 0.00109 -0.00011 0.00118
Sc4 -0.00038 0.00026 -0.00301
Sn1 0.00004 -0.00007 -0.00108
Sn2 -0.00002 0.00025 0.00129
Sn3 -0.00730 -0.00254 0.00212
Sn4 0.00078 0.00122 0.00000

Br38 moved by 0.00209 0.00109 -0.01481
Br1 -0.00086 -0.00001 0.00152
Br2 -0.00104 0.00043 -0.00016
Br3 0.00189 0.00025 -0.00186
Br4 0.00089 -0.00047 0.00027
Br5 0.00028 0.00086 -0.00023
Br6 0.00116 0.00010 -0.00014
Br7 -0.00029 -0.00148 -0.00093
Br8 -0.00144 0.00058 -0.00059
Br9 -0.00023 0.00018 0.00021
Br10 -0.00065 0.00187 0.00003
Br11 -0.00108 0.00021 0.00045
Br12 -0.00126 0.00111 0.00092
Br13 -0.00074 0.00044 0.00003
Br14 0.00138 -0.00091 -0.00117
Br15 0.00112 -0.00006 0.00022
Br16 0.00119 -0.00075 0.00030
Br17 0.00075 -0.00029 0.00085
Br18 0.00076 -0.00036 0.00033
Br19 -0.00193 0.00067 -0.00117
Br20 -0.00050 0.00001 0.00046
Br21 -0.00105 0.00109 0.00056
Br22 -0.00132 0.00126 -0.00030
Br23 -0.00182 -0.00074 0.00218
Br24 -0.00070 0.00005 0.00015
Br25 0.00162 0.00007 -0.00190
Br26 0.00085 -0.00030 -0.00006
Br27 0.00139 0.00295 0.00033
Br28 0.00248 -0.00683 -0.00673
Br29 0.00136 -0.00019 0.00115
Br30 -0.00175 0.00071 -0.00128
Br31 0.00061 -0.00003 -0.00128
Br32 -0.00117 0.00116 0.00160
Br33 -0.00086 -0.00044 0.00043
Br34 -0.00478 0.00141 -0.00054
Br35 -0.00082 0.00020 -0.00039
Br36 0.00156 -0.00120 -0.00206
Br37 0.00066 -0.00017 -0.00015
Br38 -0.01452 -0.00089 0.02596
Br39 0.00521 0.00226 -0.00327
Br40 0.00007 0.00242 -0.00443
Br41 -0.00153 0.00026 -0.00102
Br42 -0.00007 -0.00030 -0.00062
Br43 0.00127 -0.00036 -0.00054
Br44 -0.00116 0.00057 -0.00053
Gd1 0.00016 0.00001 -0.00166
Gd2 -0.00053 -0.00107 0.00110
Gd3 -0.00014 0.00014 0.00021
Gd4 -0.00035 -0.00146 -0.00171
Ho1 0.00055 -0.00021 0.00248
Ho2 0.00028 -0.00105 0.00212
Ho3 0.00467 -0.00639 -0.00703
Ho4 0.00009 0.00041 0.00303
Sc1 0.00035 0.00045 -0.00155
Sc2 0.00073 -0.00008 -0.00182
Sc3 0.00061 -0.00009 0.00331
Sc4 0.00104 0.00187 0.00008
Sn1 0.00068 -0.00202 -0.00260
Sn2 0.00001 -0.00026 0.00113
Sn3 0.00715 0.00287 -0.00557
Sn4 -0.00023 0.00154 0.00187

Br39 moved by 0.01500 -0.00002 0.00000
Br1 -0.00121 0.00005 0.00084
Br2 -0.00103 0.00013 -0.00015
Br3 0.00168 0.00089 -0.00250
Br4 0.00085 -0.00065 0.00044
Br5 -0.00014 -0.00078 -0.00189
Br6 0.00103 0.00144 0.00035
Br7 0.00109 -0.00012 0.00078
Br8 -0.00141 0.00059 -0.00043
Br9 -0.00029 0.00030 0.00050
Br10 0.01046 0.00338 0.00516
Br11 0.00268 0.00015 0.00152
Br12 -0.00123 0.00101 0.00068
Br13 -0.00065 0.00058 -0.00002
Br14 0.00144 -0.00077 -0.00085
Br15 0.00116 0.00006 0.00024
Br16 0.00115 -0.00089 0.00029
Br17 0.00083 0.00003 0.00050
Br18 0.00065 -0.00022 0.00015
Br19 -0.00189 0.00077 -0.00111
Br20 -0.00055 0.00003 0.00057
Br21 -0.00115 0.00108 0.00050
Br22 -0.00149 0.00181 -0.00036
Br23 -0.00176 -0.00033 0.00091
Br24 -0.00048 0.00038 0.00009
Br25 0.00145 -0.00015 -0.00137
Br26 0.00089 -0.00028 0.00005
Br27 0.00157 0.00094 -0.00029
Br28 0.00101 0.00032 0.00038
Br29 0.00129 -0.00041 0.00109
Br30 -0.00186 0.00059 -0.00124
Br31 0.00038 -0.00009 -0.00060
Br32 -0.00107 0.00051 0.00088
Br33 -0.00096 -0.00026 0.00064
Br34 -0.00193 -0.00037 0.00146
Br35 -0.00076 -0.00013 -0.00027
Br36 0.00023 -0.00146 -0.00034
Br37 0.00071 -0.00019 0.00000
Br38 0.00054 0.00160 -0.00332
Br39 -0.06056 -0.00678 0.00101
Br40 0.00094 -0.00061 0.00014
Br41 -0.00151 0.00029 -0.00084
Br42 -0.00045 -0.00018 0.00042
Br43 0.00008 -0.00179 0.00154
Br44 0.00252 -0.00165 -0.00170
Gd1 0.00163 0.00026 -0.00174
Gd2 0.02275 0.01315 -0.01611
Gd3 0.00050 -0.00178 -0.00033
Gd4 -0.00076 0.00036 -0.00161
Ho1 0.00052 -0.00016 0.00249
Ho2 0.00028 -0.00125 0.00170
Ho3 0.00073 -0.00143 -0.00081
Ho4 0.00068 0.00033 0.00149
Sc1 0.00040 0.00059 -0.00135
Sc2 -0.00008 -0.00117 -0.00141
Sc3 0.00081 -0.00017 0.00233
Sc4 0.00057 0.00122 -0.00156
Sn1 0.00043 -0.00146 -0.00197
Sn2 0.00004 -0.00073 0.00106
Sn3 0.01297 -0.00196 0.01780
Sn4 0.00627 -0.00463 -0.00388

Br39 moved by -0.01500 0.00002 0.00000
Br1 -0.00165 -0.00076 -0.00025
Br2 -0.00101 0.00003 -0.00010
Br3 0.00203 -0.00059 -0.00056
Br4 0.00098 -0.00023 0.00038
Br5 0.00197 0.00131 0.00133
Br6 0.00121 -0.00172 -0.00092
Br7 0.00116 -0.00001 0.00063
Br8 -0.00144 0.00049 -0.00042
Br9 -0.00039 0.00033 0.00077
Br10 -0.01293 -0.00245 -0.00309
Br11 -0.00529 -0.00034 -0.00057
Br12 -0.00129 0.00089 0.00068
Br13 -0.00065 0.00042 -0.00008
Br14 0.00138 -0.00090 -0.00095
Br15 0.00111 -0.00016 0.00037
Br16 0.00126 -0.00106 0.00016
Br17 0.00082 -0.00038 0.00033
Br18 0.00085 -0.00026 0.00037
Br19 -0.00190 0.00058 -0.00101
Br20 -0.00061 0.00003 0.00077
Br21 -0.00093 0.00046 0.00012
Br22 -0.00142 0.00136 -0.00040
Br23 -0.00171 -0.00046 0.00114
Br24 -0.00044 0.00054 0.00006
Br25 0.00159 0.00025 -0.00122
Br26 0.00088 -0.00038 0.00009
Br27 0.00143 0.00020 -0.00033
Br28 0.00165 -0.00124 -0.00060
Br29 0.00129 -0.00051 0.00113
Br30 -0.00159 0.00087 -0.00095
Br31 0.00033 -0.00009 -0.00044
Br32 -0.00087 0.00011 0.00071
Br33 -0.00092 -0.00006 0.00037
Br34 -0.00179 0.00104 0.00074
Br35 -0.00069 -0.00006 -0.00033
Br36 0.00285 -0.00079 -0.00256
Br37 0.00067 -0.00025 0.00000
Br38 0.00087 -0.00366 0.00401
Br39 0.06254 0.00447 -0.00033
Br40 0.00120 -0.00076 0.00048
Br41 -0.00147 0.00018 -0.00085
Br42 -0.00030 -0.00013 0.00018
Br43 -0.00146 0.00280 -0.00069
Br44 -0.00523 0.00261 0.00055
Gd1 -0.00132 0.00117 -0.00027
Gd2 -0.02199 -0.01328 0.01636
Gd3 0.00000 -0.00064 0.00070
Gd4 -0.00084 0.00065 -0.00190
Ho1 0.00078 -0.00042 0.00116
Ho2 0.00037 -0.00082 0.00156
Ho3 -0.00134 0.00119 -0.00121
Ho4 0.00000 0.00027 0.00230
Sc1 0.00030 0.00071 -0.00159
Sc2 -0.00037 -0.00097 -0.00103
Sc3 0.00089 -0.00003 0.00216
Sc4 0.00009 0.00091 -0.00136
Sn1 0.00029 -0.00062 -0.00173
Sn2 -0.00005 0.00070 0.00135
Sn3 -0.01318 0.00222 -0.02096
Sn4 -0.00574 0.00729 0.00569

Br39 moved by -0.00190 0.01488 0.00000
Br1 -0.00184 -0.00128 0.00013
Br2 -0.00095 0.00034 -0.00009
Br3 0.00182 0.00088 -0.00293
Br4 0.00089 -0.00064 0.00022
Br5 0.00211 0.00171 0.00451
Br6 0.00496 0.00725 0.00021
Br7 0.00104 -0.00034 0.00056
Br8 -0.00127 0.00089 -0.00025
Br9 -0.00019 0.00024 0.00021
Br10 0.00022 0.00071 0.00410
Br11 -0.00036 0.00365 -0.00009
Br12 -0.00117 0.00120 0.00110
Br13 -0.00066 0.00044 -0.00009
Br14 0.00136 -0.00005 -0.00067
Br15 0.00123 0.00041 0.00021
Br16 0.00142 -0.00010 0.00041
Br17 0.00102 0.00088 0.00022
Br18 0.00095 -0.00023 0.00049
Br19 -0.00190 0.00119 -0.00124
Br20 -0.00065 0.00016 0.00088
Br21 -0.00072 0.00142 0.00067
Br22 -0.00065 0.00352 -0.00048
Br23 -0.00172 -0.00012 0.00084
Br24 -0.00053 0.00019 0.00003
Br25 0.00211 0.00090 0.00024
Br26 0.00100 0.00008 0.00025
Br27 0.00148 0.00132 -0.00033
Br28 0.00111 -0.00021 -0.00002
Br29 0.00134 -0.00018 0.00114
Br30 -0.00178 0.00049 -0.00140
Br31 0.00025 -0.00001 -0.00013
Br32 -0.00066 0.00086 0.00048
Br33 -0.00264 0.00849 0.00062
Br34 -0.00182 0.00064 0.00031
Br35 -0.00070 -0.00007 -0.00037
Br36 0.00171 -0.00280 -0.00434
Br37 0.00061 -0.00085 0.00002
Br38 0.00119 -0.00012 -0.00205
Br39 0.00329 -0.04113 0.00685
Br40 0.00103 -0.00064 0.00018
Br41 -0.00131 -0.00037 -0.00035
Br42 -0.00015 -0.00031 -0.00024
Br43 -0.00300 0.00511 -0.00224
Br44 -0.00200 -0.00340 0.00011
Gd1 -0.00073 -0.00024 -0.00355
Gd2 0.00285 0.00693 -0.00400
Gd3 -0.00179 -0.00434 0.00078
Gd4 -0.00084 0.00005 -0.00183
Ho1 0.00029 -0.00050 0.00332
Ho2 0.00021 -0.00235 0.00136
Ho3 -0.00125 -0.00109 0.00009
Ho4 -0.00011 0.00211 0.00319
Sc1 0.00030 0.00023 -0.00191
Sc2 -0.00030 -0.00049 -0.00097
Sc3 0.00097 -0.00009 0.00055
Sc4 0.00017 0.00151 -0.00056
Sn1 -0.00010 -0.00299 -0.00187
Sn2 -0.00182 -0.00406 0.00171
Sn3 -0.00292 0.00797 -0.00981
Sn4 -0.00038 0.00727 0.00581

Br39 moved by 0.00190 -0.01488 0.00000
Br1 -0.00102 0.00056 0.00045
Br2 -0.00109 -0.00019 -0.00017
Br3 0.00191 -0.00060 -0.00012
Br4 0.00094 -0.00024 0.00059
Br5 -0.00029 -0.00112 -0.00497
Br6 -0.00260 -0.00731 -0.00078
Br7 0.00121 0.00021 0.00085
Br8 -0.00159 0.00018 -0.00060
Br9 -0.00050 0.00039 0.00106
Br10 -0.00287 -0.00002 -0.00225
Br11 -0.00227 -0.00383 0.00101
Br12 -0.00135 0.00069 0.00026
Br13 -0.00064 0.00055 -0.00001
Br14 0.00146 -0.00163 -0.00113
Br15 0.00105 -0.00051 0.00040
Br16 0.00099 -0.00186 0.00005
Br17 0.00063 -0.00124 0.00062
Br18 0.00056 -0.00026 0.00003
Br19 -0.00189 0.00015 -0.00088
Br20 -0.00051 -0.00011 0.00045
Br21 -0.00136 0.00011 -0.00004
Br22 -0.00227 -0.00037 -0.00028
Br23 -0.00174 -0.00066 0.00123
Br24 -0.00039 0.00073 0.00012
Br25 0.00091 -0.00082 -0.00285
Br26 0.00077 -0.00074 -0.00011
Br27 0.00152 -0.00018 -0.00028
Br28 0.00155 -0.00072 -0.00020
Br29 0.00124 -0.00074 0.00108
Br30 -0.00166 0.00098 -0.00080
Br31 0.00047 -0.00017 -0.00092
Br32 -0.00128 -0.00024 0.00113
Br33 0.00081 -0.00901 0.00040
Br34 -0.00190 0.00004 0.00188
Br35 -0.00075 -0.00011 -0.00023
Br36 0.00137 0.00056 0.00145
Br37 0.00078 0.00042 -0.00002
Br38 0.00020 -0.00189 0.00276
Br39 -0.00108 0.04001 -0.00621
Br40 0.00111 -0.00073 0.00044
Br41 -0.00168 0.00085 -0.00135
Br42 -0.00060 0.00000 0.00084
Br43 0.00173 -0.00424 0.00316
Br44 -0.00068 0.00447 -0.00114
Gd1 0.00102 0.00173 0.00156
Gd2 -0.00268 -0.00780 0.00492
Gd3 0.00234 0.00195 -0.00045
Gd4 -0.00077 0.00095 -0.00167
Ho1 0.00101 -0.00007 0.00032
Ho2 0.00045 0.00030 0.00192
Ho3 0.00068 0.00082 -0.00214
Ho4 0.00080 -0.00154 0.00060
Sc1 0.00040 0.00108 -0.00102
Sc2 -0.00015 -0.00164 -0.00145
Sc3 0.00072 -0.00010 0.00398
Sc4 0.00049 0.00061 -0.00234
Sn1 0.00083 0.00091 -0.00184
Sn2 0.00178 0.00406 0.00070
Sn3 0.00278 -0.00766 0.00633
Sn4 0.00113 -0.00499 -0.00433

Br39 moved by -0.00209 -0.00109 0.01481
Br1 0.00007 0.00286 0.00377
Br2 -0.00089 0.00013 0.00010
Br3 0.00183 -0.00107 0.00031
Br4 0.00095 -0.00095 0.00116
Br5 0.00199 0.00581 0.00376
Br6 0.00079 -0.00197 -0.00317
Br7 0.00155 -0.00020 0.00184
Br8 -0.00134 0.00069 -0.00011
Br9 -0.00127 0.00067 0.00316
Br10 -0.00143 0.00233 -0.00139
Br11 -0.00451 -0.00502 0.00026
Br12 -0.00128 0.00144 0.00072
Br13 -0.00034 0.00126 0.00053
Br14 0.00125 -0.00072 -0.00049
Br15 0.00121 -0.00028 0.00070
Br16 0.00130 -0.00047 -0.00017
Br17 0.00088 -0.00049 -0.00112
Br18 0.00102 0.00045 0.00076
Br19 -0.00188 0.00042 -0.00066
Br20 -0.00112 0.00033 0.00212
Br21 -0.00089 0.00100 -0.00146
Br22 -0.00136 0.00154 -0.00055
Br23 -0.00198 -0.00100 0.00112
Br24 -0.00026 0.00036 0.00060
Br25 0.00170 0.00056 -0.00058
Br26 0.00108 -0.00015 0.00044
Br27 0.00149 -0.00032 -0.00068
Br28 0.00184 -0.00078 -0.00205
Br29 0.00123 -0.00039 0.00123
Br30 -0.00175 0.00041 -0.00044
Br31 -0.00028 0.00012 0.00117
Br32 -0.00088 -0.00019 -0.00045
Br33 -0.00204 0.00566 0.00053
Br34 -0.00230 -0.00341 0.00483
Br35 -0.00078 -0.00094 0.00043
Br36 -0.00041 0.00087 0.01484
Br37 0.00095 0.00019 0.00048
Br38 -0.00071 -0.00590 0.00394
Br39 0.01013 0.00955 -0.07294
Br40 0.00097 -0.00136 0.00088
Br41 -0.00128 0.00072 -0.00017
Br42 -0.00170 0.00006 0.00362
Br43 0.00045 -0.00195 -0.00177
Br44 -0.00157 0.00241 0.00053
Gd1 -0.00116 -0.00281 0.00270
Gd2 -0.01063 -0.00683 0.01870
Gd3 -0.00127 -0.00175 0.00202
Gd4 -0.00033 0.00141 -0.00319
Ho1 0.00143 0.00035 -0.00148
Ho2 0.00050 -0.00108 -0.00007
Ho3 -0.00018 0.00380 0.00187
Ho4 0.00184 -0.00038 -0.00310
Sc1 0.00032 -0.00045 -0.00272
Sc2 0.00045 -0.00232 -0.00587
Sc3 0.00086 -0.00094 0.00001
Sc4 0.00146 0.00161 -0.00653
Sn1 0.00023 -0.00055 0.00002
Sn2 -0.00021 0.00271 0.00329
Sn3 0.00779 -0.00325 0.01919
Sn4 -0.00153 -0.00177 0.00950

Br39 moved by 0.00209 0.00109 -0.01481
Br1 -0.00291 -0.00352 -0.00313
Br2 -0.00115 0.00003 -0.00036
Br3 0.00190 0.00135 -0.00335
Br4 0.00089 0.00007 -0.00034
Br5 -0.00015 -0.00513 -0.00417
Br6 0.00143 0.00165 0.00259
Br7 0.00071 0.00007 -0.00041
Br8 -0.00151 0.00039 -0.00074
Br9 0.00058 -0.00003 -0.00186
Br10 -0.00125 -0.00161 0.00319
Br11 0.00198 0.00485 0.00068
Br12 -0.00124 0.00046 0.00063
Br13 -0.00096 -0.00024 -0.00062
Br14 0.00156 -0.00095 -0.00130
Br15 0.00107 0.00019 -0.00009
Br16 0.00111 -0.00148 0.00061
Br17 0.00078 0.00013 0.00193
Br18 0.00048 -0.00092 -0.00023
Br19 -0.00191 0.00092 -0.00145
Br20 -0.00004 -0.00026 -0.00077
Br21 -0.00119 0.00054 0.00208
Br22 -0.00156 0.00163 -0.00021
Br23 -0.00149 0.00021 0.00093
Br24 -0.00066 0.00056 -0.00044
Br25 0.00133 -0.00046 -0.00199
Br26 0.00070 -0.00051 -0.00030
Br27 0.00150 0.00145 0.00006
Br28 0.00082 -0.00010 0.00182
Br29 0.00134 -0.00053 0.00099
Br30 -0.00170 0.00105 -0.00174
Br31 0.00098 -0.00029 -0.00219
Br32 -0.00106 0.00080 0.00204
Br33 0.00016 -0.00598 0.00048
Br34 -0.00142 0.00402 -0.00258
Br35 -0.00068 0.00074 -0.00103
Br36 0.00354 -0.00313 -0.01840
Br37 0.00043 -0.00064 -0.00047
Br38 0.00207 0.00375 -0.00313
Br39 -0.00913 -0.01129 0.07255
Br40 0.00116 -0.00002 -0.00026
Br41 -0.00170 -0.00025 -0.00151
Br42 0.00094 -0.00036 -0.00300
Br43 -0.00184 0.00301 0.00255
Br44 -0.00112 -0.00141 -0.00157
Gd1 0.00144 0.00425 -0.00462
Gd2 0.01152 0.00661 -0.01817
Gd3 0.00178 -0.00068 -0.00166
Gd4 -0.00127 -0.00038 -0.00032
Ho1 -0.00013 -0.00094 0.00509
Ho2 0.00016 -0.00100 0.00331
Ho3 -0.00042 -0.00402 -0.00383
Ho4 -0.00116 0.00099 0.00686
Sc1 0.00038 0.00173 -0.00023
Sc2 -0.00089 0.00015 0.00339
Sc3 0.00084 0.00075 0.00445
Sc4 -0.00078 0.00053 0.00357
Sn1 0.00050 -0.00153 -0.00369
Sn2 0.00021 -0.00272 -0.00087
Sn3 -0.00720 0.00327 -0.02108
Sn4 0.00220 0.00425 -0.00769

Br40 moved by 0.01500 -0.00002 0.00000
Br1 -0.00146 -0.00012 -0.00014
Br2 -0.00036 -0.00059 -0.00003
Br3 0.00186 0.00018 -0.00134
Br4 0.00101 -0.00032 0.00057
Br5 0.00093 0.00044 -0.00033
Br6 0.00114 -0.00009 -0.00028
Br7 0.00083 0.00232 0.00024
Br8 -0.00133 0.00067 -0.00056
Br9 -0.00042 0.00041 0.00086
Br10 -0.00130 0.00036 0.00091
Br11 -0.00130 0.00003 0.00052
Br12 -0.00128 0.00114 0.00060
Br13 -0.00063 0.00119 -0.00015
Br14 0.00143 -0.00079 -0.00077
Br15 0.00117 0.00009 0.00034
Br16 0.00124 -0.00076 0.00022
Br17 0.00074 0.00001 0.00070
Br18 0.00084 0.00021 0.00019
Br19 -0.00184 0.00081 -0.00101
Br20 -0.00056 0.00011 0.00062
Br21 -0.00102 0.00100 0.00044
Br22 -0.00145 0.00166 -0.00036
Br23 -0.00104 -0.00233 -0.00023
Br24 0.00518 0.00288 0.00070
Br25 0.00153 -0.00001 -0.00129
Br26 0.00101 -0.00034 0.00010
Br27 0.00133 0.00251 0.00232
Br28 0.00120 -0.00050 0.00005
Br29 0.00099 0.00095 0.00084
Br30 -0.00169 0.00081 -0.00096
Br31 0.00056 0.00048 -0.00242
Br32 -0.00102 0.00033 0.00090
Br33 -0.00095 -0.00029 0.00052
Br34 0.00708 0.00217 -0.00514
Br35 0.00992 -0.00426 0.00369
Br36 0.00151 -0.00108 -0.00117
Br37 0.00070 -0.00056 0.00014
Br38 -0.00012 -0.00191 0.00118
Br39 0.00123 -0.00088 0.00002
Br40 -0.08007 0.00243 -0.02084
Br41 -0.00154 -0.00006 -0.00082
Br42 -0.00131 0.00093 0.00398
Br43 -0.00087 0.00042 0.00030
Br44 -0.00139 0.00044 -0.00050
Gd1 0.00010 0.00025 -0.00073
Gd2 -0.00007 -0.00047 0.00037
Gd3 0.00034 -0.00119 -0.00010
Gd4 0.01318 -0.02107 0.00627
Ho1 0.00060 -0.00066 0.00141
Ho2 0.00018 -0.00126 0.00151
Ho3 0.00255 0.00038 -0.00205
Ho4 0.00066 0.00056 0.00086
Sc1 0.00081 -0.00068 -0.00097
Sc2 -0.00011 -0.00294 -0.00096
Sc3 0.00025 0.00045 0.00303
Sc4 0.03882 0.01739 0.00997
Sn1 0.00092 -0.00240 -0.00205
Sn2 -0.00003 -0.00031 0.00101
Sn3 0.00090 0.00024 -0.00109
Sn4 0.00044 0.00163 0.00088

Br40 moved by -0.01500 0.00002 0.00000
Br1 -0.00140 -0.00057 0.00074
Br2 -0.00168 0.00083 -0.00024
Br3 0.00186 0.00010 -0.00170
Br4 0.00083 -0.00056 0.00025
Br5 0.00089 0.00012 -0.00021
Br6 0.00111 -0.00019 -0.00030
Br7 0.00141 -0.00243 0.00117
Br8 -0.00152 0.00041 -0.00030
Br9 -0.00028 0.00023 0.00043
Br10 -0.00130 0.00037 0.00095
Br11 -0.00127 -0.00025 0.00043
Br12 -0.00124 0.00076 0.00076
Br13 -0.00067 -0.00017 0.00005
Br14 0.00139 -0.00088 -0.00102
Br15 0.00110 -0.00019 0.00027
Br16 0.00117 -0.00119 0.00023
Br17 0.00092 -0.00037 0.00013
Br18 0.00066 -0.00067 0.00033
Br19 -0.00194 0.00054 -0.00110
Br20 -0.00059 -0.00005 0.00072
Br21 -0.00106 0.00053 0.00019
Br22 -0.00147 0.00150 -0.00040
Br23 -0.00244 0.00154 0.00230
Br24 -0.00607 -0.00187 -0.00052
Br25 0.00150 0.00010 -0.00131
Br26 0.00076 -0.00032 0.00003
Br27 0.00168 -0.00137 -0.00293
Br28 0.00146 -0.00040 -0.00028
Br29 0.00160 -0.00189 0.00139
Br30 -0.00176 0.00065 -0.00123
Br31 0.00017 -0.00065 0.00133
Br32 -0.00092 0.00029 0.00070
Br33 -0.00091 -0.00009 0.00050
Br34 -0.01068 -0.00145 0.00717
Br35 -0.01130 0.00393 -0.00413
Br36 0.00156 -0.00115 -0.00175
Br37 0.00069 0.00012 -0.00014
Br38 0.00154 -0.00014 -0.00050
Br39 0.00149 -0.00076 0.00026
Br40 0.08006 -0.00499 0.02061
Br41 -0.00145 0.00053 -0.00087
Br42 0.00052 -0.00125 -0.00336
Br43 -0.00052 0.00062 0.00053
Br44 -0.00131 0.00060 -0.00054
Gd1 0.00019 0.00117 -0.00125
Gd2 0.00007 -0.00040 0.00072
Gd3 0.00018 -0.00122 0.00045
Gd4 -0.01492 0.02170 -0.00963
Ho1 0.00070 0.00008 0.00221
Ho2 0.00047 -0.00081 0.00175
Ho3 -0.00311 -0.00059 -0.00007
Ho4 0.00003 0.00003 0.00291
Sc1 -0.00013 0.00195 -0.00198
Sc2 -0.00033 0.00073 -0.00148
Sc3 0.00143 -0.00063 0.00148
Sc4 -0.03609 -0.01374 -0.01208
Sn1 -0.00020 0.00032 -0.00165
Sn2 0.00002 0.00030 0.00140
Sn3 -0.00103 0.00005 -0.00244
Sn4 0.00011 0.00113 0.00100

Br40 moved by -0.00190 0.01488 0.00000
Br1 -0.00123 0.00039 -0.00051
Br2 -0.00149 0.00932 -0.00113
Br3 0.00183 0.00037 -0.00132
Br4 0.00106 -0.00006 0.00067
Br5 0.00109 0.00092 -0.00038
Br6 0.00117 0.00015 -0.00024
Br7 0.00439 0.00651 0.00082
Br8 -0.00132 0.00072 -0.00083
Br9 -0.00073 0.00087 0.00163
Br10 -0.00119 0.00081 0.00072
Br11 -0.00126 0.00031 0.00053
Br12 -0.00111 0.00166 0.00158
Br13 0.00008 0.00314 -0.00007
Br14 0.00145 -0.00077 -0.00111
Br15 0.00111 0.00071 0.00017
Br16 0.00112 -0.00019 0.00037
Br17 0.00085 -0.00012 0.00102
Br18 0.00120 0.00205 0.00023
Br19 -0.00178 0.00130 -0.00108
Br20 -0.00028 0.00029 -0.00002
Br21 -0.00099 0.00114 0.00051
Br22 -0.00138 0.00175 -0.00039
Br23 -0.00519 0.00194 0.00648
Br24 0.00057 0.00664 0.00145
Br25 0.00161 -0.00014 -0.00183
Br26 0.00083 -0.00031 -0.00020
Br27 0.00202 0.00103 0.00230
Br28 0.00126 -0.00082 -0.00020
Br29 0.00258 0.00288 0.00146
Br30 -0.00168 0.00120 -0.00064
Br31 0.00220 0.00020 -0.00691
Br32 -0.00081 -0.00003 0.00121
Br33 -0.00097 -0.00063 0.00046
Br34 0.00039 -0.00106 -0.00290
Br35 -0.00504 -0.00532 -0.00197
Br36 0.00147 -0.00108 -0.00099
Br37 0.00059 -0.00149 0.00004
Br38 0.00149 -0.00022 -0.00282
Br39 0.00145 -0.00075 -0.00050
Br40 0.01406 -0.06753 0.00897
Br41 -0.00178 -0.00079 -0.00088
Br42 -0.00007 0.00154 0.00880
Br43 -0.00085 0.00024 0.00002
Br44 -0.00142 0.00037 -0.00052
Gd1 -0.00012 -0.00143 -0.00103
Gd2 -0.00020 -0.00088 0.00056
Gd3 0.00035 -0.00083 0.00010
Gd4 -0.01581 0.03474 -0.01164
Ho1 0.00075 -0.00199 0.00096
Ho2 0.00006 -0.00193 0.00269
Ho3 0.00003 0.00505 -0.00112
Ho4 0.00196 0.00104 -0.00146
Sc1 -0.00184 -0.00520 -0.00199
Sc2 -0.00212 -0.00738 -0.00145
Sc3 -0.00016 0.00182 0.00524
Sc4 0.00215 0.01129 -0.00165
Sn1 -0.00008 -0.00186 -0.00335
Sn2 -0.00013 -0.00080 0.00098
Sn3 -0.00062 -0.00096 -0.00027
Sn4 0.00046 0.00219 0.00140

Br40 moved by 0.00190 -0.01488 0.00000
Br1 -0.00162 -0.00110 0.00112
Br2 -0.00055 -0.00931 0.00089
Br3 0.00189 -0.00009 -0.00172
Br4 0.00078 -0.00082 0.00015
Br5 0.00073 -0.00037 -0.00016
Br6 0.00108 -0.00043 -0.00034
Br7 -0.00204 -0.00649 0.00060
Br8 -0.00153 0.00036 -0.00002
Br9 0.00004 -0.00024 -0.00034
Br10 -0.00142 -0.00008 0.00114
Br11 -0.00132 -0.00053 0.00042
Br12 -0.00141 0.00023 -0.00024
Br13 -0.00138 -0.00216 -0.00003
Br14 0.00136 -0.00091 -0.00068
Br15 0.00117 -0.00081 0.00045
Br16 0.00129 -0.00177 0.00008
Br17 0.00081 -0.00023 -0.00020
Br18 0.00030 -0.00253 0.00029
Br19 -0.00200 0.00004 -0.00103
Br20 -0.00088 -0.00023 0.00137
Br21 -0.00109 0.00040 0.00011
Br22 -0.00154 0.00141 -0.00037
Br23 0.00179 -0.00277 -0.00452
Br24 -0.00159 -0.00569 -0.00126
Br25 0.00142 0.00024 -0.00076
Br26 0.00094 -0.00035 0.00034
Br27 0.00097 0.00014 -0.00293
Br28 0.00140 -0.00007 -0.00002
Br29 -0.00002 -0.00385 0.00076
Br30 -0.00177 0.00025 -0.00155
Br31 -0.00151 -0.00037 0.00594
Br32 -0.00113 0.00065 0.00039
Br33 -0.00090 0.00025 0.00055
Br34 -0.00419 0.00167 0.00516
Br35 0.00360 0.00520 0.00137
Br36 0.00160 -0.00116 -0.00193
Br37 0.00079 0.00107 -0.00004
Br38 -0.00009 -0.00182 0.00346
Br39 0.00127 -0.00088 0.00079
Br40 -0.01349 0.06872 -0.00935
Br41 -0.00120 0.00127 -0.00081
Br42 -0.00066 -0.00187 -0.00817
Br43 -0.00054 0.00080 0.00082
Br44 -0.00128 0.00067 -0.00052
Gd1 0.00042 0.00288 -0.00093
Gd2 0.00020 0.00002 0.00053
Gd3 0.00017 -0.00158 0.00024
Gd4 0.01538 -0.03638 0.00907
Ho1 0.00056 0.00143 0.00266
Ho2 0.00060 -0.00013 0.00055
Ho3 -0.00058 -0.00534 -0.00100
Ho4 -0.00128 -0.00046 0.00525
Sc1 0.00257 0.00655 -0.00094
Sc2 0.00165 0.00527 -0.00101
Sc3 0.00186 -0.00204 -0.00077
Sc4 -0.00113 -0.00903 -0.00115
Sn1 0.00082 -0.00025 -0.00033
Sn2 0.00011 0.00079 0.00144
Sn3 0.00048 0.00128 -0.00328
Sn4 0.00009 0.00056 0.00047

Br40 moved by -0.00209 -0.00109 0.01481
Br1 -0.00138 -0.00046 -0.00002
Br2 -0.00096 -0.00227 0.00049
Br3 0.00185 0.00014 -0.00118
Br4 0.00089 -0.00018 0.00049
Br5 0.00093 -0.00005 -0.00032
Br6 0.00111 -0.00018 -0.00013
Br7 0.00046 -0.00087 0.00018
Br8 -0.00152 0.00014 0.00001
Br9 -0.00020 0.00029 0.00023
Br10 -0.00140 0.00015 0.00115
Br11 -0.00134 -0.00005 0.00061
Br12 -0.00124 0.00083 0.00014
Br13 -0.00081 0.00015 -0.00019
Br14 0.00139 -0.00083 -0.00044
Br15 0.00114 -0.00015 0.00037
Br16 0.00124 -0.00079 0.00017
Br17 0.00075 -0.00003 0.00080
Br18 0.00064 -0.00052 0.00009
Br19 -0.00186 0.00059 -0.00096
Br20 -0.00054 -0.00008 0.00052
Br21 -0.00105 0.00089 0.00057
Br22 -0.00151 0.00160 -0.00024
Br23 -0.00364 0.00319 0.00082
Br24 -0.00089 0.00131 0.00078
Br25 0.00141 -0.00003 -0.00045
Br26 0.00082 -0.00055 0.00023
Br27 0.00305 0.00362 0.00332
Br28 0.00134 -0.00039 0.00050
Br29 0.00085 -0.00099 0.00073
Br30 -0.00164 0.00112 -0.00070
Br31 -0.00028 -0.00228 0.00421
Br32 -0.00098 0.00059 0.00106
Br33 -0.00097 -0.00009 0.00068
Br34 -0.00869 -0.00234 0.00349
Br35 0.00215 -0.00065 0.00004
Br36 0.00152 -0.00100 -0.00075
Br37 0.00056 -0.00009 0.00010
Br38 0.00018 -0.00431 0.00484
Br39 0.00121 -0.00096 0.00074
Br40 -0.00848 0.01028 -0.03007
Br41 -0.00141 0.00031 -0.00057
Br42 0.00199 0.00395 0.00748
Br43 -0.00079 0.00030 0.00091
Br44 -0.00142 0.00044 -0.00038
Gd1 0.00032 0.00092 -0.00079
Gd2 0.00002 -0.00030 -0.00029
Gd3 0.00026 -0.00125 -0.00093
Gd4 0.00419 -0.00994 0.00530
Ho1 0.00063 -0.00057 0.00162
Ho2 0.00049 -0.00050 0.00114
Ho3 0.00120 -0.00140 -0.00673
Ho4 0.00124 -0.00028 -0.00018
Sc1 0.00086 0.00158 -0.00054
Sc2 0.00002 -0.00045 -0.00025
Sc3 0.00179 -0.00032 -0.00017
Sc4 0.00507 0.00220 0.00623
Sn1 0.00049 -0.00242 -0.00199
Sn2 0.00003 -0.00011 0.00071
Sn3 0.00062 0.00168 -0.00235
Sn4 0.00032 0.00139 -0.00013

Br40 moved by 0.00209 0.00109 -0.01481
Br1 -0.00147 -0.00024 0.00064
Br2 -0.00109 0.00246 -0.00074
Br3 0.00188 0.00014 -0.00187
Br4 0.00095 -0.00070 0.00033
Br5 0.00089 0.00062 -0.00022
Br6 0.00114 -0.00010 -0.00045
Br7 0.00180 0.00072 0.00125
Br8 -0.00133 0.00094 -0.00086
Br9 -0.00049 0.00034 0.00105
Br10 -0.00121 0.00059 0.00071
Br11 -0.00123 -0.00017 0.00034
Br12 -0.00128 0.00106 0.00123
Br13 -0.00050 0.00085 0.00009
Br14 0.00143 -0.00085 -0.00136
Br15 0.00113 0.00005 0.00024
Br16 0.00117 -0.00117 0.00028
Br17 0.00091 -0.00034 0.00002
Br18 0.00086 0.00004 0.00043
Br19 -0.00193 0.00075 -0.00116
Br20 -0.00061 0.00014 0.00081
Br21 -0.00102 0.00064 0.00005
Br22 -0.00141 0.00156 -0.00052
Br23 0.00020 -0.00403 0.00125
Br24 -0.00007 -0.00042 -0.00063
Br25 0.00163 0.00012 -0.00215
Br26 0.00095 -0.00011 -0.00009
Br27 -0.00012 -0.00258 -0.00404
Br28 0.00132 -0.00051 -0.00074
Br29 0.00174 0.00007 0.00150
Br30 -0.00180 0.00034 -0.00149
Br31 0.00098 0.00202 -0.00514
Br32 -0.00096 0.00001 0.00053
Br33 -0.00090 -0.00029 0.00034
Br34 0.00510 0.00304 -0.00126
Br35 -0.00363 0.00046 -0.00066
Br36 0.00156 -0.00123 -0.00219
Br37 0.00082 -0.00034 -0.00011
Br38 0.00123 0.00242 -0.00435
Br39 0.00152 -0.00067 -0.00046
Br40 0.01070 -0.01162 0.03100
Br41 -0.00157 0.00016 -0.00112
Br42 -0.00267 -0.00415 -0.00673
Br43 -0.00060 0.00075 -0.00008
Br44 -0.00128 0.00060 -0.00066
Gd1 -0.00003 0.00052 -0.00120
Gd2 -0.00002 -0.00057 0.00139
Gd3 0.00026 -0.00116 0.00130
Gd4 -0.00578 0.01088 -0.00900
Ho1 0.00068 -0.00001 0.00202
Ho2 0.00016 -0.00156 0.00213
Ho3 -0.00183 0.00118 0.00483
Ho4 -0.00055 0.00088 0.00397
Sc1 -0.00017 -0.00029 -0.00241
Sc2 -0.00047 -0.00167 -0.00222
Sc3 -0.00009 0.00011 0.00467
Sc4 -0.00454 -0.00012 -0.00936
Sn1 0.00023 0.00036 -0.00170
Sn2 -0.00005 0.00011 0.00172
Sn3 -0.00077 -0.00141 -0.00120
Sn4 0.00023 0.00136 0.00203

Br41 moved by 0.01500 -0.00002 0.00000
Br1 -0.00142 -0.00031 0.00045
Br2 -0.00090 0.00024 0.00002
Br3 0.00176 0.00031 -0.00165
Br4 0.00167 -0.00116 0.00054
Br5 0.00092 0.00040 -0.00023
Br6 0.00115 0.00005 -0.00022
Br7 0.00122 0.00002 0.00063
Br8 -0.00191 0.00289 -0.00090
Br9 -0.00030 0.00038 0.00053
Br10 -0.00136 0.00056 0.00118
Br11 -0.00125 0.00019 0.00052
Br12 -0.00125 0.00103 0.00091
Br13 -0.00061 0.00065 -0.00001
Br14 0.00137 -0.00051 -0.00128
Br15 0.00115 0.00067 0.00023
Br16 0.00117 -0.00092 0.00026
Br17 0.00084 -0.00016 0.00042
Br18 0.00080 -0.00010 0.00031
Br19 -0.00184 0.00121 -0.00115
Br20 -0.00069 0.00015 0.00096
Br21 -0.00104 0.00083 0.00028
Br22 -0.00145 0.00167 -0.00046
Br23 -0.00179 -0.00048 0.00139
Br24 -0.00036 0.00043 0.00011
Br25 0.00827 0.00214 -0.00602
Br26 0.00604 0.00233 0.00130
Br27 0.00147 0.00050 -0.00027
Br28 0.00102 -0.00082 -0.00022
Br29 0.00133 -0.00037 0.00123
Br30 -0.00204 0.00303 -0.00155
Br31 -0.00056 0.00083 0.00263
Br32 -0.00107 0.00021 0.00087
Br33 -0.00170 -0.00094 0.00117
Br34 -0.00187 0.00027 0.00123
Br35 -0.00068 -0.00047 -0.00009
Br36 0.00168 -0.00274 -0.00256
Br37 0.01187 -0.00458 0.00498
Br38 0.00068 -0.00110 0.00035
Br39 0.00134 -0.00064 0.00036
Br40 0.00102 -0.00098 0.00036
Br41 -0.07706 0.00538 -0.02641
Br42 -0.00015 0.00040 -0.00151
Br43 -0.00075 0.00042 0.00082
Br44 -0.00170 0.00169 0.00104
Gd1 0.00009 0.00044 -0.00124
Gd2 0.00063 -0.00160 0.00049
Gd3 0.00141 -0.00149 0.00142
Gd4 -0.00054 0.00068 -0.00293
Ho1 0.00121 -0.00182 0.00238
Ho2 0.00051 -0.00298 0.00195
Ho3 -0.00016 0.00017 -0.00133
Ho4 0.01522 -0.02192 0.01221
Sc1 0.00030 0.00025 -0.00192
Sc2 -0.00038 -0.00125 -0.00136
Sc3 0.03582 0.01473 0.01448
Sc4 -0.00017 0.00170 -0.00092
Sn1 0.00039 -0.00100 -0.00200
Sn2 -0.00001 -0.00047 0.00137
Sn3 -0.00002 0.00010 -0.00213
Sn4 0.00264 0.00185 -0.00105

Br41 moved by -0.01500 0.00002 0.00000
Br1 -0.00143 -0.00039 0.00016
Br2 -0.00115 -0.00008 -0.00028
Br3 0.00196 -0.00003 -0.00140
Br4 0.00017 0.00020 0.00029
Br5 0.00090 0.00016 -0.00031
Br6 0.00110 -0.00033 -0.00036
Br7 0.00103 -0.00015 0.00078
Br8 -0.00093 -0.00182 0.00006
Br9 -0.00039 0.00025 0.00075
Br10 -0.00125 0.00018 0.00068
Br11 -0.00132 -0.00041 0.00043
Br12 -0.00127 0.00087 0.00045
Br13 -0.00070 0.00035 -0.00009
Br14 0.00144 -0.00117 -0.00051
Br15 0.00112 -0.00078 0.00038
Br16 0.00124 -0.00104 0.00019
Br17 0.00081 -0.00020 0.00041
Br18 0.00070 -0.00038 0.00021
Br19 -0.00195 0.00012 -0.00096
Br20 -0.00046 -0.00010 0.00038
Br21 -0.00104 0.00070 0.00034
Br22 -0.00146 0.00148 -0.00030
Br23 -0.00168 -0.00031 0.00066
Br24 -0.00056 0.00049 0.00005
Br25 -0.00530 -0.00215 0.00357
Br26 -0.00430 -0.00306 -0.00119
Br27 0.00153 0.00064 -0.00035
Br28 0.00165 -0.00007 0.00000
Br29 0.00124 -0.00055 0.00099
Br30 -0.00143 -0.00154 -0.00065
Br31 0.00130 -0.00099 -0.00365
Br32 -0.00087 0.00041 0.00073
Br33 -0.00017 0.00058 -0.00017
Br34 -0.00185 0.00038 0.00099
Br35 -0.00078 0.00028 -0.00051
Br36 0.00140 0.00050 -0.00039
Br37 -0.01061 0.00429 -0.00517
Br38 0.00072 -0.00092 0.00030
Br39 0.00138 -0.00100 -0.00009
Br40 0.00112 -0.00039 0.00026
Br41 0.07595 -0.00378 0.02578
Br42 -0.00062 -0.00071 0.00218
Br43 -0.00064 0.00062 0.00000
Br44 -0.00101 -0.00064 -0.00207
Gd1 0.00020 0.00100 -0.00074
Gd2 -0.00061 0.00075 0.00062
Gd3 -0.00090 -0.00091 -0.00109
Gd4 -0.00106 0.00033 -0.00057
Ho1 0.00012 0.00126 0.00126
Ho2 0.00014 0.00097 0.00130
Ho3 -0.00043 -0.00041 -0.00069
Ho4 -0.01436 0.02288 -0.00861
Sc1 0.00040 0.00105 -0.00101
Sc2 -0.00006 -0.00090 -0.00110
Sc3 -0.03600 -0.01641 -0.01088
Sc4 0.00085 0.00041 -0.00202
Sn1 0.00033 -0.00108 -0.00169
Sn2 0.00000 0.00048 0.00105
Sn3 -0.00012 0.00019 -0.00141
Sn4 -0.00209 0.00087 0.00299

Br41 moved by -0.00190 0.01488 0.00000
Br1 -0.00137 -0.00017 0.00002
Br2 -0.00082 0.00053 0.00010
Br3 0.00200 0.00085 -0.00095
Br4 -0.00049 0.00903 -0.00140
Br5 0.00097 0.00034 -0.00028
Br6 0.00123 0.00028 -0.00007
Br7 0.00120 0.00003 0.00038
Br8 0.00191 0.00807 -0.00015
Br9 0.00002 0.00053 -0.00030
Br10 -0.00131 0.00047 0.00127
Br11 -0.00143 0.00076 0.00075
Br12 -0.00123 0.00123 0.00087
Br13 -0.00070 0.00133 -0.00023
Br14 0.00165 -0.00029 -0.00140
Br15 0.00176 0.00254 0.00027
Br16 0.00126 -0.00061 0.00025
Br17 0.00092 0.00031 0.00020
Br18 0.00086 0.00038 0.00021
Br19 -0.00143 0.00299 -0.00107
Br20 -0.00098 0.00058 0.00173
Br21 -0.00099 0.00100 0.00037
Br22 -0.00122 0.00244 -0.00058
Br23 -0.00187 -0.00059 0.00151
Br24 -0.00055 0.00049 -0.00018
Br25 0.00371 0.00051 -0.00518
Br26 0.00286 0.00481 0.00175
Br27 0.00147 0.00053 -0.00035
Br28 0.00108 -0.00083 -0.00058
Br29 0.00132 0.00001 0.00139
Br30 -0.00018 0.00500 -0.00091
Br31 0.00032 0.00156 0.00729
Br32 -0.00083 0.00031 0.00036
Br33 -0.00015 0.00074 -0.00266
Br34 -0.00184 -0.00005 0.00055
Br35 -0.00080 -0.00144 -0.00023
Br36 -0.00072 0.00295 0.00408
Br37 -0.00443 -0.00525 -0.00213
Br38 0.00066 -0.00138 0.00027
Br39 0.00142 -0.00145 0.00056
Br40 0.00078 -0.00172 0.00026
Br41 0.01353 -0.07661 0.01434
Br42 0.00149 0.00002 -0.00561
Br43 -0.00075 0.00029 0.00021
Br44 -0.00132 0.00014 0.00078
Gd1 0.00010 0.00002 -0.00115
Gd2 -0.00113 -0.00139 -0.00203
Gd3 -0.00019 -0.00281 0.00245
Gd4 0.00064 0.00114 -0.00503
Ho1 -0.00132 -0.00622 0.00146
Ho2 -0.00139 -0.00716 0.00130
Ho3 -0.00019 0.00064 -0.00049
Ho4 -0.01609 0.04169 -0.01231
Sc1 0.00044 -0.00110 -0.00225
Sc2 -0.00056 -0.00191 -0.00002
Sc3 0.00298 0.01062 0.00205
Sc4 -0.00054 0.00310 0.00143
Sn1 0.00020 -0.00149 -0.00172
Sn2 -0.00045 -0.00215 0.00105
Sn3 -0.00005 0.00059 -0.00189
Sn4 0.00056 0.00579 0.00163

Br41 moved by 0.00190 -0.01488 0.00000
Br1 -0.00148 -0.00053 0.00059
Br2 -0.00122 -0.00037 -0.00036
Br3 0.00173 -0.00056 -0.00209
Br4 0.00230 -0.00977 0.00220
Br5 0.00085 0.00022 -0.00026
Br6 0.00102 -0.00055 -0.00051
Br7 0.00105 -0.00016 0.00104
Br8 -0.00487 -0.00720 -0.00072
Br9 -0.00070 0.00010 0.00156
Br10 -0.00129 0.00027 0.00059
Br11 -0.00114 -0.00098 0.00020
Br12 -0.00129 0.00067 0.00049
Br13 -0.00061 -0.00032 0.00013
Br14 0.00117 -0.00137 -0.00039
Br15 0.00051 -0.00263 0.00034
Br16 0.00115 -0.00135 0.00020
Br17 0.00074 -0.00067 0.00062
Br18 0.00064 -0.00086 0.00031
Br19 -0.00235 -0.00163 -0.00104
Br20 -0.00017 -0.00052 -0.00039
Br21 -0.00109 0.00053 0.00025
Br22 -0.00170 0.00073 -0.00018
Br23 -0.00160 -0.00020 0.00055
Br24 -0.00037 0.00042 0.00033
Br25 -0.00064 -0.00037 0.00256
Br26 -0.00102 -0.00549 -0.00163
Br27 0.00152 0.00061 -0.00027
Br28 0.00158 -0.00006 0.00034
Br29 0.00125 -0.00092 0.00083
Br30 -0.00323 -0.00347 -0.00127
Br31 0.00037 -0.00171 -0.00833
Br32 -0.00111 0.00031 0.00124
Br33 -0.00171 -0.00114 0.00373
Br34 -0.00187 0.00070 0.00166
Br35 -0.00066 0.00124 -0.00036
Br36 0.00373 -0.00510 -0.00692
Br37 0.00580 0.00476 0.00213
Br38 0.00074 -0.00064 0.00039
Br39 0.00130 -0.00020 -0.00028
Br40 0.00135 0.00035 0.00036
Br41 -0.01484 0.07430 -0.01469
Br42 -0.00223 -0.00034 0.00618
Br43 -0.00064 0.00076 0.00061
Br44 -0.00138 0.00088 -0.00182
Gd1 0.00020 0.00142 -0.00083
Gd2 0.00112 0.00054 0.00310
Gd3 0.00071 0.00036 -0.00209
Gd4 -0.00224 -0.00013 0.00151
Ho1 0.00259 0.00559 0.00215
Ho2 0.00207 0.00507 0.00197
Ho3 -0.00039 -0.00088 -0.00152
Ho4 0.01554 -0.03821 0.01484
Sc1 0.00026 0.00239 -0.00069
Sc2 0.00011 -0.00024 -0.00241
Sc3 -0.00164 -0.01095 0.00230
Sc4 0.00121 -0.00095 -0.00434
Sn1 0.00053 -0.00060 -0.00196
Sn2 0.00043 0.00213 0.00136
Sn3 -0.00008 -0.00029 -0.00165
Sn4 -0.00003 -0.00300 0.00032

Br41 moved by -0.00209 -0.00109 0.01481
Br1 -0.00147 -0.00041 0.00080
Br2 -0.00101 0.00034 -0.00006
Br3 0.00198 0.00025 -0.00214
Br4 0.00126 -0.00317 0.00133
Br5 0.00088 0.00041 -0.00013
Br6 0.00110 -0.00005 -0.00014
Br7 0.00105 -0.00043 0.00108
Br8 -0.00206 -0.00016 -0.00111
Br9 -0.00035 0.00022 0.00061
Br10 -0.00135 0.00051 0.00128
Br11 -0.00127 -0.00003 0.00042
Br12 -0.00127 0.00098 0.00107
Br13 -0.00063 0.00037 0.00006
Br14 0.00139 -0.00119 -0.00139
Br15 0.00100 -0.00042 0.00016
Br16 0.00112 -0.00104 0.00033
Br17 0.00077 -0.00040 0.00079
Br18 0.00078 -0.00033 0.00037
Br19 -0.00202 0.00035 -0.00124
Br20 -0.00045 0.00000 0.00033
Br21 -0.00106 0.00075 0.00048
Br22 -0.00148 0.00122 -0.00041
Br23 -0.00180 -0.00043 0.00178
Br24 -0.00051 0.00020 0.00024
Br25 -0.00211 -0.00245 0.00040
Br26 0.00063 0.00033 0.00078
Br27 0.00144 0.00052 -0.00011
Br28 0.00110 -0.00080 0.00054
Br29 0.00138 -0.00013 0.00140
Br30 -0.00222 0.00011 -0.00158
Br31 0.00221 0.00361 0.00599
Br32 -0.00112 0.00017 0.00136
Br33 -0.00160 -0.00322 0.00441
Br34 -0.00194 0.00046 0.00204
Br35 -0.00085 0.00003 -0.00016
Br36 0.00063 0.00135 -0.00156
Br37 0.00424 -0.00078 0.00016
Br38 0.00067 -0.00099 0.00050
Br39 0.00137 -0.00029 0.00079
Br40 0.00112 -0.00060 0.00058
Br41 -0.01692 0.01618 -0.03349
Br42 -0.00110 -0.00193 0.00464
Br43 -0.00064 0.00042 0.00145
Br44 -0.00083 0.00210 0.00106
Gd1 0.00008 0.00069 -0.00162
Gd2 -0.00007 -0.00160 0.00063
Gd3 0.00083 0.00053 -0.00047
Gd4 0.00002 -0.00009 -0.00385
Ho1 0.00120 0.00081 0.00286
Ho2 0.00055 -0.00044 0.00273
Ho3 -0.00031 0.00000 -0.00242
Ho4 0.00723 -0.01447 0.01128
Sc1 0.00031 0.00048 -0.00173
Sc2 -0.00004 -0.00056 -0.00183
Sc3 0.00819 0.00211 0.01129
Sc4 0.00124 0.00079 -0.00396
Sn1 0.00046 -0.00086 -0.00255
Sn2 0.00010 0.00026 0.00118
Sn3 -0.00009 -0.00003 -0.00277
Sn4 0.00023 0.00073 -0.00254

Br41 moved by 0.00209 0.00109 -0.01481
Br1 -0.00139 -0.00029 -0.00018
Br2 -0.00103 -0.00018 -0.00019
Br3 0.00175 0.00004 -0.00092
Br4 0.00059 0.00225 -0.00052
Br5 0.00094 0.00016 -0.00041
Br6 0.00115 -0.00022 -0.00044
Br7 0.00120 0.00030 0.00034
Br8 -0.00079 0.00126 0.00024
Br9 -0.00035 0.00041 0.00068
Br10 -0.00126 0.00023 0.00059
Br11 -0.00130 -0.00019 0.00053
Br12 -0.00125 0.00092 0.00029
Br13 -0.00067 0.00064 -0.00016
Br14 0.00143 -0.00048 -0.00042
Br15 0.00128 0.00032 0.00045
Br16 0.00129 -0.00091 0.00012
Br17 0.00088 0.00004 0.00004
Br18 0.00073 -0.00015 0.00015
Br19 -0.00177 0.00100 -0.00088
Br20 -0.00071 0.00006 0.00102
Br21 -0.00102 0.00078 0.00013
Br22 -0.00144 0.00193 -0.00035
Br23 -0.00167 -0.00036 0.00029
Br24 -0.00041 0.00071 -0.00008
Br25 0.00508 0.00251 -0.00300
Br26 0.00118 -0.00096 -0.00063
Br27 0.00155 0.00061 -0.00051
Br28 0.00155 -0.00011 -0.00075
Br29 0.00120 -0.00079 0.00083
Br30 -0.00123 0.00134 -0.00061
Br31 -0.00157 -0.00388 -0.00715
Br32 -0.00082 0.00044 0.00025
Br33 -0.00028 0.00272 -0.00326
Br34 -0.00178 0.00020 0.00019
Br35 -0.00060 -0.00023 -0.00043
Br36 0.00243 -0.00356 -0.00138
Br37 -0.00283 0.00034 -0.00013
Br38 0.00074 -0.00104 0.00016
Br39 0.00136 -0.00133 -0.00050
Br40 0.00101 -0.00077 0.00005
Br41 0.01397 -0.01584 0.03138
Br42 0.00035 0.00168 -0.00410
Br43 -0.00075 0.00062 -0.00059
Br44 -0.00185 -0.00102 -0.00205
Gd1 0.00021 0.00074 -0.00036
Gd2 0.00007 0.00071 0.00048
Gd3 -0.00030 -0.00292 0.00084
Gd4 -0.00162 0.00110 0.00031
Ho1 0.00011 -0.00138 0.00078
Ho2 0.00011 -0.00164 0.00054
Ho3 -0.00027 -0.00023 0.00038
Ho4 -0.00662 0.01529 -0.00732
Sc1 0.00038 0.00082 -0.00123
Sc2 -0.00040 -0.00158 -0.00063
Sc3 -0.00639 -0.00229 -0.00657
Sc4 -0.00057 0.00135 0.00102
Sn1 0.00027 -0.00122 -0.00115
Sn2 -0.00011 -0.00027 0.00124
Sn3 -0.00005 0.00031 -0.00079
Sn4 0.00031 0.00203 0.00439

Br42 moved by 0.01500 -0.00002 0.00000
Br1 -0.00149 0.00006 -0.00034
Br2 -0.00105 -0.00027 0.00003
Br3 0.00168 -0.00013 -0.00193
Br4 0.00229 -0.00552 -0.00171
Br5 0.00095 0.00051 -0.00047
Br6 0.00114 -0.00026 -0.00080
Br7 0.00108 0.00190 0.00007
Br8 -0.00139 0.00089 -0.00038
Br9 -0.00089 0.00121 0.00242
Br10 -0.00122 0.00047 0.00024
Br11 -0.00121 -0.00044 0.00026
Br12 -0.00126 0.00096 0.00057
Br13 -0.00044 0.00085 0.00012
Br14 0.00140 -0.00083 -0.00103
Br15 0.00109 -0.00045 0.00047
Br16 0.00120 -0.00101 0.00013
Br17 0.00086 -0.00024 -0.00015
Br18 0.00080 0.00014 0.00032
Br19 -0.00198 0.00023 -0.00098
Br20 -0.00089 0.00018 0.00150
Br21 -0.00101 0.00072 -0.00026
Br22 -0.00145 0.00153 -0.00048
Br23 -0.00199 -0.00067 0.00064
Br24 0.00680 0.00457 -0.00299
Br25 0.00149 0.00039 -0.00191
Br26 0.00112 0.00001 0.00028
Br27 0.00158 0.00027 -0.00052
Br28 0.00141 -0.00036 -0.00077
Br29 0.00120 -0.00090 0.00118
Br30 -0.00260 0.00024 -0.00005
Br31 -0.00016 0.00085 0.00126
Br32 -0.00096 0.00019 0.00030
Br33 -0.00089 0.00000 0.00031
Br34 -0.00069 -0.00076 -0.00355
Br35 0.00158 -0.00695 -0.00326
Br36 0.00281 -0.00241 -0.00691
Br37 0.00554 0.00232 -0.00130
Br38 0.00080 -0.00089 0.00004
Br39 0.00129 -0.00060 -0.00119
Br40 0.00016 -0.00050 0.00256
Br41 -0.00125 0.00214 -0.00141
Br42 -0.03187 0.00542 0.03951
Br43 -0.00077 0.00073 -0.00091
Br44 -0.00123 0.00069 -0.00082
Gd1 0.00010 0.00037 -0.00005
Gd2 0.00074 0.00020 0.00258
Gd3 0.00022 -0.00149 0.00112
Gd4 0.00104 0.00267 -0.00267
Ho1 0.00228 0.00188 0.00104
Ho2 0.00038 -0.00091 0.00100
Ho3 0.00042 0.00051 0.00090
Ho4 0.00643 -0.00111 -0.01254
Sc1 0.00039 0.00074 -0.00210
Sc2 0.00001 -0.00404 -0.00213
Sc3 0.00079 -0.00273 0.00159
Sc4 0.00474 -0.00011 -0.01071
Sn1 0.00044 -0.00056 -0.00104
Sn2 0.00005 0.00049 0.00203
Sn3 0.00005 -0.00071 0.00008
Sn4 0.00034 0.00053 0.00276

Br42 moved by -0.01500 0.00002 0.00000
Br1 -0.00137 -0.00075 0.00095
Br2 -0.00099 0.00043 -0.00029
Br3 0.00205 0.00041 -0.00112
Br4 -0.00047 0.00470 0.00257
Br5 0.00087 0.00006 -0.00007
Br6 0.00111 -0.00001 0.00022
Br7 0.00116 -0.00205 0.00137
Br8 -0.00146 0.00019 -0.00048
Br9 0.00019 -0.00057 -0.00113
Br10 -0.00139 0.00027 0.00161
Br11 -0.00136 0.00022 0.00069
Br12 -0.00126 0.00093 0.00079
Br13 -0.00087 0.00016 -0.00022
Br14 0.00142 -0.00085 -0.00076
Br15 0.00118 0.00035 0.00014
Br16 0.00121 -0.00094 0.00032
Br17 0.00080 -0.00012 0.00097
Br18 0.00071 -0.00061 0.00020
Br19 -0.00181 0.00111 -0.00113
Br20 -0.00027 -0.00012 -0.00016
Br21 -0.00107 0.00082 0.00088
Br22 -0.00146 0.00162 -0.00028
Br23 -0.00148 -0.00012 0.00141
Br24 -0.00763 -0.00355 0.00300
Br25 0.00154 -0.00030 -0.00069
Br26 0.00065 -0.00067 -0.00014
Br27 0.00141 0.00087 -0.00010
Br28 0.00125 -0.00054 0.00055
Br29 0.00137 -0.00002 0.00104
Br30 -0.00084 0.00120 -0.00216
Br31 0.00087 -0.00103 -0.00230
Br32 -0.00098 0.00043 0.00130
Br33 -0.00098 -0.00038 0.00070
Br34 -0.00301 0.00141 0.00576
Br35 -0.00301 0.00666 0.00261
Br36 0.00025 0.00018 0.00400
Br37 -0.00417 -0.00283 0.00140
Br38 0.00061 -0.00114 0.00062
Br39 0.00144 -0.00103 0.00147
Br40 0.00199 -0.00086 -0.00192
Br41 -0.00172 -0.00166 -0.00029
Br42 0.03105 -0.00572 -0.03896
Br43 -0.00062 0.00031 0.00174
Br44 -0.00147 0.00035 -0.00022
Gd1 0.00019 0.00107 -0.00193
Gd2 -0.00074 -0.00107 -0.00149
Gd3 0.00030 -0.00092 -0.00077
Gd4 -0.00262 -0.00166 -0.00084
Ho1 -0.00100 -0.00245 0.00258
Ho2 0.00027 -0.00115 0.00226
Ho3 -0.00100 -0.00075 -0.00293
Ho4 -0.00576 0.00174 0.01680
Sc1 0.00031 0.00056 -0.00084
Sc2 -0.00044 0.00188 -0.00033
Sc3 0.00089 0.00255 0.00290
Sc4 -0.00409 0.00220 0.00740
Sn1 0.00029 -0.00152 -0.00265
Sn2 -0.00006 -0.00049 0.00039
Sn3 -0.00018 0.00101 -0.00363
Sn4 0.00020 0.00223 -0.00088

Br42 moved by -0.00190 0.01488 0.00000
Br1 -0.00130 -0.00032 0.00010
Br2 -0.00093 0.00066 -0.00017
Br3 0.00189 0.00031 -0.00101
Br4 -0.00154 0.00364 0.00338
Br5 0.00096 0.00020 -0.00032
Br6 0.00115 -0.00005 -0.00009
Br7 0.00190 0.00073 -0.00254
Br8 -0.00139 0.00078 -0.00054
Br9 0.00070 0.00253 -0.00025
Br10 -0.00134 0.00032 0.00113
Br11 -0.00133 0.00017 0.00068
Br12 -0.00123 0.00109 0.00074
Br13 -0.00061 0.00076 -0.00016
Br14 0.00144 -0.00070 -0.00083
Br15 0.00121 0.00051 0.00026
Br16 0.00124 -0.00077 0.00026
Br17 0.00083 -0.00005 0.00068
Br18 0.00081 0.00001 0.00015
Br19 -0.00181 0.00126 -0.00104
Br20 -0.00047 0.00016 0.00044
Br21 -0.00103 0.00091 0.00058
Br22 -0.00143 0.00178 -0.00035
Br23 -0.00168 -0.00021 0.00156
Br24 -0.00064 -0.00033 -0.00091
Br25 0.00162 0.00006 -0.00148
Br26 0.00091 -0.00013 -0.00006
Br27 0.00145 0.00086 -0.00007
Br28 0.00129 -0.00050 0.00010
Br29 0.00138 0.00019 0.00112
Br30 -0.00111 0.00199 0.00157
Br31 0.00121 0.00163 -0.00129
Br32 -0.00095 0.00039 0.00101
Br33 -0.00089 -0.00028 0.00048
Br34 -0.00214 0.00086 0.00258
Br35 -0.00461 0.00570 0.00370
Br36 0.00122 -0.00053 0.00022
Br37 -0.00009 -0.00082 -0.00078
Br38 0.00062 -0.00135 0.00048
Br39 0.00135 -0.00100 0.00050
Br40 0.00226 0.00114 0.00436
Br41 -0.00097 0.00024 -0.00248
Br42 0.00908 -0.02073 -0.01918
Br43 -0.00071 0.00032 0.00081
Br44 -0.00143 0.00021 -0.00039
Gd1 0.00014 0.00046 -0.00114
Gd2 -0.00013 -0.00036 -0.00053
Gd3 0.00025 -0.00143 -0.00001
Gd4 -0.00159 -0.00138 -0.00196
Ho1 -0.00007 -0.00207 0.00144
Ho2 0.00019 -0.00212 0.00187
Ho3 -0.00039 -0.00003 -0.00215
Ho4 -0.00181 0.00165 0.00722
Sc1 0.00021 -0.00045 -0.00121
Sc2 -0.00080 -0.00074 -0.00030
Sc3 0.00032 0.00017 0.00326
Sc4 -0.00162 0.00392 0.00347
Sn1 0.00026 -0.00165 -0.00229
Sn2 -0.00010 -0.00058 0.00077
Sn3 -0.00003 0.00090 -0.00203
Sn4 0.00032 0.00208 0.00061

Br42 moved by 0.00190 -0.01488 0.00000
Br1 -0.00155 -0.00038 0.00051
Br2 -0.00112 -0.00050 -0.00009
Br3 0.00184 -0.00003 -0.00204
Br4 0.00330 -0.00444 -0.00248
Br5 0.00086 0.00036 -0.00023
Br6 0.00110 -0.00022 -0.00049
Br7 0.00036 -0.00085 0.00391
Br8 -0.00146 0.00030 -0.00031
Br9 -0.00135 -0.00178 0.00153
Br10 -0.00126 0.00041 0.00073
Br11 -0.00124 -0.00039 0.00027
Br12 -0.00129 0.00080 0.00062
Br13 -0.00070 0.00024 0.00007
Br14 0.00138 -0.00098 -0.00097
Br15 0.00107 -0.00061 0.00035
Br16 0.00117 -0.00119 0.00020
Br17 0.00082 -0.00031 0.00014
Br18 0.00069 -0.00049 0.00037
Br19 -0.00198 0.00009 -0.00107
Br20 -0.00069 -0.00010 0.00090
Br21 -0.00104 0.00063 0.00004
Br22 -0.00148 0.00138 -0.00041
Br23 -0.00179 -0.00058 0.00049
Br24 -0.00031 0.00124 0.00107
Br25 0.00141 0.00003 -0.00111
Br26 0.00086 -0.00053 0.00019
Br27 0.00154 0.00028 -0.00055
Br28 0.00137 -0.00039 -0.00033
Br29 0.00120 -0.00111 0.00111
Br30 -0.00233 -0.00053 -0.00374
Br31 -0.00053 -0.00189 0.00027
Br32 -0.00099 0.00023 0.00058
Br33 -0.00097 -0.00010 0.00053
Br34 -0.00158 -0.00021 -0.00034
Br35 0.00328 -0.00603 -0.00441
Br36 0.00185 -0.00170 -0.00316
Br37 0.00150 0.00039 0.00078
Br38 0.00079 -0.00067 0.00018
Br39 0.00137 -0.00063 -0.00023
Br40 -0.00013 -0.00250 -0.00378
Br41 -0.00201 0.00023 0.00081
Br42 -0.00991 0.02044 0.01991
Br43 -0.00069 0.00072 0.00002
Br44 -0.00127 0.00083 -0.00065
Gd1 0.00016 0.00097 -0.00083
Gd2 0.00013 -0.00050 0.00162
Gd3 0.00026 -0.00098 0.00037
Gd4 0.00000 0.00238 -0.00156
Ho1 0.00137 0.00150 0.00219
Ho2 0.00047 0.00006 0.00139
Ho3 -0.00020 -0.00022 0.00013
Ho4 0.00262 -0.00117 -0.00368
Sc1 0.00049 0.00175 -0.00173
Sc2 0.00035 -0.00139 -0.00215
Sc3 0.00137 -0.00038 0.00123
Sc4 0.00220 -0.00168 -0.00622
Sn1 0.00047 -0.00043 -0.00140
Sn2 0.00009 0.00057 0.00165
Sn3 -0.00011 -0.00061 -0.00152
Sn4 0.00023 0.00068 0.00128

Br42 moved by -0.00209 -0.00109 0.01481
Br1 -0.00156 -0.00116 0.00164
Br2 -0.00105 0.00107 -0.00056
Br3 0.00197 0.00103 -0.00062
Br4 -0.00114 0.00675 0.00150
Br5 0.00070 -0.00036 0.00033
Br6 0.00106 0.00019 0.00105
Br7 -0.00102 -0.00835 0.00703
Br8 -0.00150 -0.00043 -0.00061
Br9 0.00143 -0.00044 -0.00407
Br10 -0.00157 0.00005 0.00276
Br11 -0.00145 0.00097 0.00129
Br12 -0.00125 0.00091 0.00093
Br13 -0.00123 -0.00031 -0.00049
Br14 0.00145 -0.00087 -0.00054
Br15 0.00111 0.00100 -0.00014
Br16 0.00120 -0.00086 0.00047
Br17 0.00073 0.00000 0.00190
Br18 0.00063 -0.00116 0.00005
Br19 -0.00166 0.00173 -0.00128
Br20 0.00023 -0.00031 -0.00147
Br21 -0.00113 0.00095 0.00182
Br22 -0.00149 0.00170 -0.00012
Br23 -0.00156 0.00057 0.00184
Br24 -0.00645 -0.00537 0.00223
Br25 0.00137 -0.00070 0.00013
Br26 0.00025 -0.00119 -0.00046
Br27 0.00133 0.00168 0.00062
Br28 0.00110 -0.00070 0.00168
Br29 0.00152 0.00060 0.00089
Br30 0.00066 0.00759 0.00437
Br31 0.00206 -0.00117 -0.00525
Br32 -0.00102 0.00064 0.00211
Br33 -0.00112 -0.00070 0.00109
Br34 -0.00339 0.00276 0.01192
Br35 -0.00373 0.00857 0.00113
Br36 -0.00033 0.00179 0.01125
Br37 -0.00277 -0.00538 0.00156
Br38 0.00035 -0.00150 0.00121
Br39 0.00149 -0.00136 0.00360
Br40 0.00470 0.00799 0.00788
Br41 -0.00341 -0.00620 0.00306
Br42 0.04249 -0.01399 -0.10662
Br43 -0.00057 0.00000 0.00383
Br44 -0.00174 0.00000 0.00034
Gd1 0.00038 0.00161 -0.00338
Gd2 -0.00130 -0.00200 -0.00521
Gd3 0.00045 -0.00045 -0.00232
Gd4 -0.00282 -0.00603 0.00189
Ho1 -0.00111 -0.00661 0.00485
Ho2 0.00021 -0.00117 0.00324
Ho3 -0.00140 -0.00169 -0.00666
Ho4 -0.01582 0.00287 0.03654
Sc1 0.00024 0.00051 0.00015
Sc2 0.00115 0.00591 0.00221
Sc3 0.00229 0.00664 0.00492
Sc4 -0.00847 0.00268 0.02014
Sn1 0.00030 -0.00254 -0.00393
Sn2 -0.00005 -0.00142 -0.00093
Sn3 -0.00005 0.00224 -0.00682
Sn4 0.00033 0.00342 -0.00396

Br42 moved by 0.00209 0.00109 -0.01481
Br1 -0.00129 0.00047 -0.00101
Br2 -0.00100 -0.00091 0.00031
Br3 0.00176 -0.00074 -0.00245
Br4 0.00296 -0.00761 -0.00073
Br5 0.00112 0.00093 -0.00088
Br6 0.00119 -0.00046 -0.00163
Br7 0.00330 0.00840 -0.00577
Br8 -0.00136 0.00151 -0.00025
Br9 -0.00213 0.00104 0.00536
Br10 -0.00103 0.00069 -0.00090
Br11 -0.00112 -0.00118 -0.00034
Br12 -0.00127 0.00098 0.00044
Br13 -0.00007 0.00131 0.00040
Br14 0.00137 -0.00080 -0.00126
Br15 0.00116 -0.00111 0.00075
Br16 0.00121 -0.00109 -0.00002
Br17 0.00092 -0.00037 -0.00108
Br18 0.00087 0.00068 0.00049
Br19 -0.00213 -0.00039 -0.00084
Br20 -0.00139 0.00037 0.00281
Br21 -0.00094 0.00059 -0.00120
Br22 -0.00143 0.00146 -0.00064
Br23 -0.00192 -0.00137 0.00024
Br24 0.00565 0.00634 -0.00205
Br25 0.00166 0.00079 -0.00274
Br26 0.00152 0.00053 0.00059
Br27 0.00166 -0.00055 -0.00124
Br28 0.00156 -0.00020 -0.00190
Br29 0.00106 -0.00153 0.00134
Br30 -0.00406 -0.00604 -0.00648
Br31 -0.00134 0.00102 0.00422
Br32 -0.00092 -0.00003 -0.00052
Br33 -0.00074 0.00031 -0.00008
Br34 -0.00031 -0.00214 -0.00986
Br35 0.00230 -0.00883 -0.00167
Br36 0.00339 -0.00398 -0.01402
Br37 0.00410 0.00493 -0.00159
Br38 0.00106 -0.00053 -0.00055
Br39 0.00123 -0.00028 -0.00332
Br40 -0.00266 -0.00951 -0.00740
Br41 0.00040 0.00658 -0.00467
Br42 -0.04296 0.01367 0.10687
Br43 -0.00082 0.00104 -0.00300
Br44 -0.00096 0.00104 -0.00138
Gd1 -0.00009 -0.00018 0.00139
Gd2 0.00128 0.00111 0.00630
Gd3 0.00008 -0.00195 0.00269
Gd4 0.00122 0.00704 -0.00547
Ho1 0.00241 0.00604 -0.00116
Ho2 0.00045 -0.00089 0.00004
Ho3 0.00083 0.00148 0.00466
Ho4 0.01480 -0.00181 -0.02937
Sc1 0.00046 0.00079 -0.00311
Sc2 -0.00160 -0.00805 -0.00475
Sc3 -0.00059 -0.00686 -0.00036
Sc4 0.01054 -0.00102 -0.02596
Sn1 0.00043 0.00047 0.00024
Sn2 0.00003 0.00141 0.00336
Sn3 -0.00009 -0.00197 0.00328
Sn4 0.00022 -0.00064 0.00585

Br43 moved by 0.01500 -0.00002 0.00000
Br1 -0.00149 -0.00054 0.00023
Br2 -0.00100 0.00018 -0.00018
Br3 0.00184 0.00021 -0.00163
Br4 0.00089 -0.00046 0.00042
Br5 0.00087 0.00027 -0.00014
Br6 0.00104 0.00007 -0.00020
Br7 0.00110 0.00002 0.00071
Br8 -0.00152 0.00057 -0.00053
Br9 -0.00032 0.00032 0.00056
Br10 -0.00162 0.00111 0.00140
Br11 -0.00122 0.00023 0.00050
Br12 -0.00123 0.00102 0.00072
Br13 -0.00065 0.00056 -0.00007
Br14 0.00145 -0.00078 -0.00088
Br15 0.00113 0.00000 0.00028
Br16 0.00118 -0.00073 0.00024
Br17 0.00070 0.00013 0.00060
Br18 0.00077 -0.00018 0.00025
Br19 -0.00189 0.00072 -0.00107
Br20 -0.00055 0.00003 0.00057
Br21 -0.00103 0.00100 0.00041
Br22 -0.00151 0.00168 -0.00031
Br23 -0.00189 0.00035 0.00005
Br24 -0.00043 0.00050 0.00007
Br25 0.00170 0.00041 -0.00076
Br26 0.00089 -0.00027 0.00010
Br27 0.00590 0.00111 0.00068
Br28 0.01345 0.00257 0.00423
Br29 0.00128 -0.00035 0.00106
Br30 -0.00183 0.00083 -0.00126
Br31 0.00041 -0.00011 -0.00065
Br32 -0.00103 0.00224 0.00141
Br33 -0.00198 -0.00126 -0.00106
Br34 -0.00318 0.00011 0.00201
Br35 -0.00079 -0.00035 -0.00025
Br36 0.00147 -0.00175 -0.00117
Br37 0.00068 -0.00029 0.00002
Br38 0.00519 -0.00333 -0.00113
Br39 0.00212 -0.00309 0.00123
Br40 0.00089 -0.00086 0.00018
Br41 -0.00154 0.00017 -0.00080
Br42 -0.00046 -0.00017 0.00043
Br43 -0.06451 -0.00597 0.00235
Br44 -0.00150 0.00296 -0.00405
Gd1 0.00037 0.00013 -0.00147
Gd2 0.00097 -0.00170 0.00075
Gd3 0.00176 -0.00173 -0.00064
Gd4 -0.00093 0.00065 -0.00107
Ho1 0.00069 -0.00044 0.00194
Ho2 0.00037 -0.00109 0.00174
Ho3 0.02303 0.01325 -0.01749
Ho4 0.00056 0.00043 0.00185
Sc1 0.00031 0.00043 -0.00139
Sc2 -0.00027 -0.00117 -0.00114
Sc3 0.00101 -0.00017 0.00206
Sc4 0.00072 0.00106 -0.00196
Sn1 0.00044 -0.00187 -0.00200
Sn2 0.00005 -0.00042 0.00107
Sn3 0.00595 -0.00561 -0.00636
Sn4 0.01318 -0.00065 0.01954

Br43 moved by -0.01500 0.00002 0.00000
Br1 -0.00137 -0.00017 0.00037
Br2 -0.00105 -0.00003 -0.00007
Br3 0.00189 0.00007 -0.00142
Br4 0.00095 -0.00043 0.00040
Br5 0.00096 0.00023 -0.00040
Br6 0.00121 -0.00034 -0.00038
Br7 0.00115 -0.00014 0.00071
Br8 -0.00134 0.00051 -0.00032
Br9 -0.00037 0.00031 0.00072
Br10 -0.00099 -0.00036 0.00046
Br11 -0.00135 -0.00045 0.00046
Br12 -0.00129 0.00087 0.00064
Br13 -0.00066 0.00044 -0.00003
Br14 0.00137 -0.00090 -0.00092
Br15 0.00115 -0.00010 0.00033
Br16 0.00122 -0.00123 0.00021
Br17 0.00095 -0.00050 0.00022
Br18 0.00073 -0.00030 0.00027
Br19 -0.00190 0.00062 -0.00104
Br20 -0.00061 0.00003 0.00077
Br21 -0.00105 0.00053 0.00021
Br22 -0.00140 0.00147 -0.00046
Br23 -0.00157 -0.00115 0.00203
Br24 -0.00049 0.00042 0.00008
Br25 0.00134 -0.00030 -0.00182
Br26 0.00089 -0.00039 0.00004
Br27 -0.00287 0.00000 -0.00129
Br28 -0.01094 -0.00365 -0.00466
Br29 0.00130 -0.00057 0.00117
Br30 -0.00162 0.00063 -0.00093
Br31 0.00030 -0.00007 -0.00037
Br32 -0.00089 -0.00161 0.00019
Br33 0.00010 0.00091 0.00210
Br34 -0.00054 0.00055 0.00017
Br35 -0.00067 0.00015 -0.00035
Br36 0.00160 -0.00051 -0.00174
Br37 0.00071 -0.00014 -0.00001
Br38 -0.00379 0.00138 0.00190
Br39 0.00058 0.00149 -0.00097
Br40 0.00125 -0.00051 0.00045
Br41 -0.00144 0.00030 -0.00088
Br42 -0.00031 -0.00013 0.00020
Br43 0.06399 0.00777 -0.00201
Br44 -0.00120 -0.00189 0.00297
Gd1 -0.00006 0.00132 -0.00052
Gd2 -0.00094 0.00084 0.00035
Gd3 -0.00125 -0.00067 0.00102
Gd4 -0.00066 0.00036 -0.00246
Ho1 0.00061 -0.00013 0.00168
Ho2 0.00029 -0.00098 0.00152
Ho3 -0.02450 -0.01431 0.01640
Ho4 0.00014 0.00016 0.00190
Sc1 0.00039 0.00087 -0.00155
Sc2 -0.00018 -0.00098 -0.00131
Sc3 0.00069 -0.00003 0.00242
Sc4 -0.00005 0.00105 -0.00100
Sn1 0.00029 -0.00018 -0.00167
Sn2 -0.00006 0.00042 0.00135
Sn3 -0.00606 0.00600 0.00289
Sn4 -0.01256 0.00343 -0.01802

Br43 moved by -0.00190 0.01488 0.00000
Br1 -0.00082 0.00048 0.00181
Br2 -0.00091 0.00054 -0.00019
Br3 0.00189 0.00042 -0.00170
Br4 0.00094 -0.00042 0.00034
Br5 -0.00073 0.00893 -0.00012
Br6 0.00143 0.00041 -0.00060
Br7 0.00133 -0.00078 0.00127
Br8 -0.00125 0.00053 -0.00021
Br9 -0.00045 0.00039 0.00100
Br10 -0.00154 0.00051 0.00105
Br11 -0.00134 0.00066 0.00048
Br12 -0.00129 0.00164 0.00092
Br13 -0.00055 0.00093 0.00009
Br14 0.00151 -0.00058 -0.00048
Br15 0.00119 0.00019 0.00033
Br16 0.00202 0.00095 0.00013
Br17 0.00118 0.00047 0.00076
Br18 0.00094 0.00012 0.00043
Br19 -0.00184 0.00091 -0.00103
Br20 -0.00064 0.00017 0.00086
Br21 -0.00084 0.00181 0.00012
Br22 -0.00124 0.00245 -0.00018
Br23 -0.00180 0.00033 -0.00040
Br24 -0.00057 -0.00020 0.00006
Br25 0.00112 -0.00089 -0.00149
Br26 0.00088 -0.00038 0.00003
Br27 0.00288 0.00425 -0.00096
Br28 0.00302 -0.00017 0.00309
Br29 0.00127 0.00013 0.00094
Br30 -0.00176 0.00079 -0.00122
Br31 0.00052 -0.00017 -0.00093
Br32 0.00333 0.00864 0.00144
Br33 0.00025 0.00115 0.00518
Br34 -0.00156 -0.00133 -0.00184
Br35 -0.00074 -0.00029 -0.00046
Br36 0.00157 -0.00077 -0.00221
Br37 0.00064 -0.00045 -0.00004
Br38 -0.00007 -0.00474 0.00106
Br39 -0.00107 0.00394 -0.00253
Br40 0.00099 -0.00096 0.00007
Br41 -0.00158 0.00000 -0.00098
Br42 -0.00016 -0.00033 -0.00020
Br43 0.00088 -0.04126 0.00622
Br44 -0.00092 0.00130 -0.00266
Gd1 -0.00191 -0.00239 -0.00039
Gd2 -0.00097 -0.00144 0.00158
Gd3 -0.00062 -0.00205 -0.00247
Gd4 -0.00121 0.00026 -0.00021
Ho1 0.00063 -0.00068 0.00177
Ho2 0.00029 -0.00144 0.00120
Ho3 0.00247 0.00772 -0.00556
Ho4 0.00019 0.00072 0.00275
Sc1 0.00023 -0.00063 -0.00173
Sc2 -0.00008 -0.00105 -0.00292
Sc3 0.00075 0.00042 0.00252
Sc4 -0.00022 0.00289 -0.00006
Sn1 -0.00154 -0.00504 -0.00124
Sn2 -0.00046 -0.00196 0.00117
Sn3 -0.00116 0.00625 0.00315
Sn4 -0.00243 0.00911 -0.00681

Br43 moved by 0.00190 -0.01488 0.00000
Br1 -0.00202 -0.00117 -0.00118
Br2 -0.00113 -0.00038 -0.00007
Br3 0.00184 -0.00014 -0.00135
Br4 0.00090 -0.00046 0.00048
Br5 0.00252 -0.00822 -0.00042
Br6 0.00083 -0.00069 0.00001
Br7 0.00092 0.00064 0.00016
Br8 -0.00160 0.00055 -0.00064
Br9 -0.00025 0.00025 0.00030
Br10 -0.00106 0.00025 0.00081
Br11 -0.00124 -0.00089 0.00047
Br12 -0.00123 0.00026 0.00045
Br13 -0.00076 0.00008 -0.00019
Br14 0.00131 -0.00109 -0.00132
Br15 0.00109 -0.00029 0.00028
Br16 0.00039 -0.00290 0.00032
Br17 0.00047 -0.00082 0.00005
Br18 0.00056 -0.00059 0.00009
Br19 -0.00195 0.00043 -0.00109
Br20 -0.00052 -0.00011 0.00049
Br21 -0.00124 -0.00027 0.00049
Br22 -0.00167 0.00071 -0.00058
Br23 -0.00167 -0.00111 0.00246
Br24 -0.00035 0.00112 0.00010
Br25 0.00192 0.00100 -0.00107
Br26 0.00090 -0.00028 0.00012
Br27 0.00017 -0.00315 0.00037
Br28 -0.00031 -0.00067 -0.00330
Br29 0.00131 -0.00105 0.00129
Br30 -0.00169 0.00067 -0.00096
Br31 0.00019 -0.00001 -0.00008
Br32 -0.00539 -0.00827 0.00014
Br33 -0.00210 -0.00156 -0.00424
Br34 -0.00216 0.00198 0.00402
Br35 -0.00071 0.00009 -0.00013
Br36 0.00150 -0.00150 -0.00068
Br37 0.00075 0.00002 0.00004
Br38 0.00146 0.00269 -0.00042
Br39 0.00368 -0.00541 0.00272
Br40 0.00114 -0.00042 0.00056
Br41 -0.00140 0.00047 -0.00070
Br42 -0.00060 0.00002 0.00084
Br43 -0.00171 0.04183 -0.00574
Br44 -0.00177 -0.00027 0.00158
Gd1 0.00217 0.00382 -0.00156
Gd2 0.00097 0.00061 -0.00046
Gd3 0.00114 -0.00042 0.00284
Gd4 -0.00039 0.00075 -0.00331
Ho1 0.00068 0.00011 0.00185
Ho2 0.00037 -0.00063 0.00206
Ho3 -0.00326 -0.00796 0.00374
Ho4 0.00051 -0.00012 0.00099
Sc1 0.00047 0.00192 -0.00123
Sc2 -0.00036 -0.00110 0.00043
Sc3 0.00095 -0.00063 0.00194
Sc4 0.00090 -0.00074 -0.00289
Sn1 0.00229 0.00295 -0.00244
Sn2 0.00044 0.00194 0.00126
Sn3 0.00083 -0.00549 -0.00630
Sn4 0.00298 -0.00637 0.00861

Br43 moved by -0.00209 -0.00109 0.01481
Br1 -0.00124 0.00014 0.00080
Br2 -0.00095 -0.00014 0.00021
Br3 0.00161 -0.00047 -0.00131
Br4 0.00090 -0.00106 0.00106
Br5 -0.00008 0.00567 -0.00028
Br6 0.00122 -0.00065 -0.00152
Br7 0.00129 0.00053 0.00133
Br8 -0.00121 0.00116 0.00012
Br9 -0.00095 0.00054 0.00227
Br10 -0.00082 -0.00001 -0.00096
Br11 -0.00131 -0.00098 0.00016
Br12 -0.00139 0.00102 0.00102
Br13 -0.00049 0.00069 0.00024
Br14 0.00137 -0.00028 -0.00082
Br15 0.00126 -0.00001 0.00056
Br16 0.00129 -0.00106 0.00005
Br17 0.00097 0.00007 -0.00133
Br18 0.00084 -0.00005 0.00052
Br19 -0.00193 0.00073 -0.00088
Br20 -0.00111 0.00030 0.00209
Br21 -0.00099 0.00043 -0.00118
Br22 -0.00136 0.00210 -0.00076
Br23 -0.00177 -0.00159 0.00273
Br24 -0.00013 0.00105 0.00055
Br25 0.00290 0.00313 0.00221
Br26 0.00122 0.00034 0.00074
Br27 -0.00222 -0.00457 -0.00030
Br28 0.00138 0.00158 -0.00230
Br29 0.00130 -0.00076 0.00143
Br30 -0.00175 0.00011 -0.00047
Br31 -0.00057 0.00024 0.00200
Br32 -0.00138 -0.00160 -0.00215
Br33 0.00011 0.00533 0.00450
Br34 -0.00434 0.00295 0.01912
Br35 -0.00071 -0.00082 0.00042
Br36 0.00111 -0.00479 0.00188
Br37 0.00086 -0.00042 0.00054
Br38 0.00002 0.00107 0.00154
Br39 0.00252 -0.00337 -0.00200
Br40 0.00099 -0.00105 0.00079
Br41 -0.00108 0.00011 0.00022
Br42 -0.00169 0.00009 0.00358
Br43 0.01178 0.01091 -0.07163
Br44 -0.00274 -0.00395 0.00263
Gd1 -0.00128 0.00026 0.00086
Gd2 0.00027 0.00358 0.00323
Gd3 -0.00106 -0.00476 0.00373
Gd4 0.00009 0.00131 -0.00492
Ho1 0.00102 0.00045 0.00023
Ho2 0.00032 -0.00211 0.00021
Ho3 -0.01238 -0.00761 0.01803
Ho4 0.00143 0.00089 -0.00305
Sc1 0.00050 0.00061 -0.00296
Sc2 -0.00024 -0.00214 -0.00317
Sc3 0.00149 -0.00110 -0.00247
Sc4 0.00208 0.00028 -0.00645
Sn1 0.00017 0.00172 0.00027
Sn2 -0.00015 0.00046 0.00297
Sn3 -0.00209 -0.00263 0.00677
Sn4 0.00711 -0.00185 0.01925

Br43 moved by 0.00209 0.00109 -0.01481
Br1 -0.00162 -0.00085 -0.00022
Br2 -0.00110 0.00029 -0.00047
Br3 0.00212 0.00075 -0.00173
Br4 0.00093 0.00019 -0.00025
Br5 0.00191 -0.00516 -0.00026
Br6 0.00103 0.00037 0.00095
Br7 0.00095 -0.00064 0.00008
Br8 -0.00164 -0.00009 -0.00098
Br9 0.00027 0.00010 -0.00099
Br10 -0.00178 0.00074 0.00283
Br11 -0.00127 0.00076 0.00079
Br12 -0.00113 0.00087 0.00033
Br13 -0.00082 0.00031 -0.00034
Br14 0.00145 -0.00140 -0.00097
Br15 0.00102 -0.00009 0.00005
Br16 0.00112 -0.00090 0.00040
Br17 0.00068 -0.00043 0.00216
Br18 0.00066 -0.00043 0.00000
Br19 -0.00186 0.00061 -0.00123
Br20 -0.00004 -0.00025 -0.00076
Br21 -0.00108 0.00110 0.00181
Br22 -0.00156 0.00106 0.00000
Br23 -0.00170 0.00081 -0.00068
Br24 -0.00079 -0.00012 -0.00040
Br25 0.00011 -0.00307 -0.00484
Br26 0.00055 -0.00101 -0.00061
Br27 0.00517 0.00566 -0.00031
Br28 0.00136 -0.00246 0.00213
Br29 0.00128 -0.00016 0.00079
Br30 -0.00169 0.00135 -0.00172
Br31 0.00129 -0.00042 -0.00305
Br32 -0.00053 0.00227 0.00374
Br33 -0.00200 -0.00583 -0.00362
Br34 0.00056 -0.00227 -0.01624
Br35 -0.00075 0.00061 -0.00101
Br36 0.00196 0.00259 -0.00483
Br37 0.00052 -0.00001 -0.00055
Br38 0.00137 -0.00306 -0.00088
Br39 0.00020 0.00172 0.00233
Br40 0.00115 -0.00032 -0.00018
Br41 -0.00191 0.00036 -0.00192
Br42 0.00093 -0.00039 -0.00296
Br43 -0.01139 -0.00972 0.07304
Br44 0.00009 0.00510 -0.00381
Gd1 0.00159 0.00120 -0.00284
Gd2 -0.00026 -0.00446 -0.00219
Gd3 0.00160 0.00236 -0.00343
Gd4 -0.00169 -0.00028 0.00143
Ho1 0.00029 -0.00104 0.00340
Ho2 0.00034 0.00006 0.00305
Ho3 0.01081 0.00668 -0.01948
Ho4 -0.00075 -0.00031 0.00684
Sc1 0.00020 0.00069 0.00003
Sc2 -0.00022 -0.00002 0.00075
Sc3 0.00020 0.00091 0.00700
Sc4 -0.00139 0.00184 0.00353
Sn1 0.00055 -0.00379 -0.00395
Sn2 0.00014 -0.00046 -0.00057
Sn3 0.00183 0.00319 -0.01025
Sn4 -0.00726 0.00489 -0.01898

Br44 moved by 0.01500 -0.00002 0.00000
Br1 -0.00145 -0.00033 0.00037
Br2 -0.00102 0.00012 -0.00015
Br3 0.00176 -0.00023 -0.00051
Br4 0.00075 -0.00035 0.00043
Br5 0.00086 0.00023 -0.00032
Br6 0.00122 -0.00172 -0.00181
Br7 0.00111 -0.00011 0.00066
Br8 -0.00140 0.00042 -0.00041
Br9 -0.00028 0.00037 0.00038
Br10 -0.00218 0.00105 0.00140
Br11 -0.00206 0.00414 0.00094
Br12 -0.00124 0.00102 0.00065
Br13 -0.00064 0.00059 -0.00007
Br14 0.00140 -0.00052 -0.00068
Br15 0.00110 0.00020 0.00031
Br16 0.00114 -0.00075 0.00009
Br17 0.00080 0.00063 0.00057
Br18 0.00076 -0.00015 0.00022
Br19 -0.00189 0.00091 -0.00106
Br20 -0.00058 0.00006 0.00066
Br21 -0.00109 0.00098 0.00042
Br22 -0.00157 0.00196 -0.00036
Br23 -0.00174 -0.00033 0.00079
Br24 -0.00048 0.00041 0.00003
Br25 0.00283 0.00096 0.00079
Br26 0.00085 -0.00026 0.00024
Br27 0.00153 0.00103 -0.00079
Br28 0.00623 0.00418 -0.00408
Br29 0.00126 -0.00038 0.00103
Br30 -0.00241 0.00151 -0.00172
Br31 0.00039 -0.00016 -0.00064
Br32 -0.00095 0.00039 0.00071
Br33 -0.00310 0.00096 0.00105
Br34 -0.00186 0.00015 0.00085
Br35 -0.00074 -0.00017 -0.00034
Br36 0.00792 -0.00183 0.00103
Br37 0.00059 -0.00042 0.00013
Br38 0.00058 -0.00143 0.00009
Br39 0.00525 -0.00096 0.00049
Br40 0.00102 -0.00076 0.00023
Br41 -0.00183 0.00022 -0.00037
Br42 -0.00026 -0.00022 -0.00007
Br43 -0.00083 0.00093 -0.00101
Br44 -0.07164 0.01123 0.00511
Gd1 0.00066 -0.00019 -0.00083
Gd2 0.02214 -0.02905 -0.00240
Gd3 0.00081 -0.00299 -0.00082
Gd4 -0.00084 0.00057 -0.00140
Ho1 0.00121 -0.00154 0.00176
Ho2 0.00042 -0.00132 0.00143
Ho3 0.00050 0.00005 0.00071
Ho4 0.00175 0.00036 0.00229
Sc1 0.00034 0.00046 -0.00136
Sc2 -0.00025 -0.00111 -0.00105
Sc3 0.00180 0.00060 0.00154
Sc4 0.00026 0.00127 -0.00102
Sn1 0.00039 -0.00167 -0.00174
Sn2 0.00109 -0.00160 0.00041
Sn3 0.00068 0.00091 -0.00193
Sn4 0.03096 0.01169 -0.00085

Br44 moved by -0.01500 0.00002 0.00000
Br1 -0.00140 -0.00036 0.00024
Br2 -0.00103 0.00004 -0.00011
Br3 0.00197 0.00050 -0.00252
Br4 0.00109 -0.00053 0.00039
Br5 0.00096 0.00033 -0.00022
Br6 0.00102 0.00142 0.00122
Br7 0.00115 -0.00002 0.00076
Br8 -0.00145 0.00066 -0.00045
Br9 -0.00041 0.00027 0.00090
Br10 -0.00041 -0.00036 0.00040
Br11 -0.00053 -0.00436 0.00002
Br12 -0.00128 0.00087 0.00071
Br13 -0.00066 0.00041 -0.00003
Br14 0.00142 -0.00116 -0.00112
Br15 0.00117 -0.00030 0.00030
Br16 0.00127 -0.00121 0.00036
Br17 0.00086 -0.00100 0.00026
Br18 0.00074 -0.00032 0.00030
Br19 -0.00190 0.00043 -0.00106
Br20 -0.00058 0.00000 0.00068
Br21 -0.00099 0.00055 0.00020
Br22 -0.00134 0.00119 -0.00040
Br23 -0.00173 -0.00046 0.00127
Br24 -0.00044 0.00051 0.00012
Br25 0.00022 -0.00089 -0.00342
Br26 0.00092 -0.00040 -0.00010
Br27 0.00146 0.00010 0.00018
Br28 -0.00358 -0.00513 0.00391
Br29 0.00132 -0.00054 0.00119
Br30 -0.00103 -0.00007 -0.00043
Br31 0.00032 -0.00002 -0.00039
Br32 -0.00099 0.00022 0.00089
Br33 0.00127 -0.00134 -0.00004
Br34 -0.00185 0.00050 0.00138
Br35 -0.00071 -0.00003 -0.00026
Br36 -0.00490 -0.00031 -0.00409
Br37 0.00080 -0.00001 -0.00013
Br38 0.00083 -0.00059 0.00057
Br39 -0.00250 -0.00062 -0.00012
Br40 0.00111 -0.00060 0.00040
Br41 -0.00113 0.00025 -0.00131
Br42 -0.00049 -0.00008 0.00069
Br43 -0.00053 0.00012 0.00183
Br44 0.07082 -0.01007 -0.00650
Gd1 -0.00038 0.00164 -0.00114
Gd2 -0.02234 0.02912 0.00361
Gd3 -0.00031 0.00062 0.00119
Gd4 -0.00076 0.00044 -0.00211
Ho1 0.00009 0.00098 0.00186
Ho2 0.00024 -0.00073 0.00184
Ho3 -0.00111 -0.00029 -0.00275
Ho4 -0.00109 0.00023 0.00147
Sc1 0.00036 0.00084 -0.00158
Sc2 -0.00019 -0.00104 -0.00141
Sc3 -0.00013 -0.00080 0.00298
Sc4 0.00041 0.00086 -0.00191
Sn1 0.00034 -0.00039 -0.00195
Sn2 -0.00109 0.00160 0.00201
Sn3 -0.00083 -0.00062 -0.00162
Sn4 -0.03204 -0.01002 0.00302

Br44 moved by -0.00190 0.01488 0.00000
Br1 -0.00159 -0.00062 0.00097
Br2 -0.00093 0.00045 -0.00009
Br3 0.00204 0.00212 -0.00506
Br4 0.00080 -0.00099 0.00023
Br5 0.00086 -0.00078 -0.00017
Br6 0.00111 0.00472 0.00471
Br7 0.00104 -0.00049 0.00070
Br8 -0.00133 0.00137 -0.00013
Br9 -0.00007 0.00028 -0.00012
Br10 -0.00225 0.00342 0.00783
Br11 0.00109 0.00822 0.00067
Br12 -0.00113 0.00133 0.00110
Br13 -0.00064 0.00068 -0.00005
Br14 0.00161 0.00020 -0.00068
Br15 0.00129 0.00081 0.00009
Br16 0.00145 0.00041 0.00064
Br17 0.00105 0.00167 0.00053
Br18 0.00082 -0.00009 0.00033
Br19 -0.00185 0.00153 -0.00134
Br20 -0.00064 0.00023 0.00085
Br21 -0.00093 0.00162 0.00093
Br22 -0.00106 0.00392 -0.00045
Br23 -0.00175 -0.00003 0.00064
Br24 -0.00056 0.00003 0.00005
Br25 0.00147 0.00234 0.00174
Br26 0.00114 0.00049 0.00039
Br27 0.00181 0.00190 -0.00080
Br28 0.00391 0.00578 -0.00488
Br29 0.00134 -0.00004 0.00111
Br30 -0.00234 0.00142 -0.00418
Br31 0.00009 0.00009 0.00035
Br32 -0.00100 0.00143 0.00023
Br33 0.00045 0.00096 0.00045
Br34 -0.00186 -0.00024 0.00028
Br35 -0.00071 -0.00026 -0.00030
Br36 -0.00217 -0.00292 -0.00457
Br37 0.00059 -0.00132 0.00008
Br38 0.00033 -0.00241 0.00015
Br39 -0.00126 -0.00502 0.00142
Br40 0.00099 -0.00083 0.00022
Br41 -0.00030 0.00001 0.00080
Br42 -0.00023 -0.00043 -0.00016
Br43 0.00172 0.00155 -0.00351
Br44 0.01916 -0.06327 -0.00429
Gd1 0.00020 -0.00042 -0.00379
Gd2 -0.02241 0.03800 0.00166
Gd3 0.00006 -0.00701 -0.00049
Gd4 -0.00077 0.00012 -0.00190
Ho1 0.00022 -0.00098 0.00432
Ho2 0.00006 -0.00333 0.00140
Ho3 -0.00052 -0.00075 0.00277
Ho4 0.00036 0.00389 0.00304
Sc1 0.00036 -0.00011 -0.00183
Sc2 -0.00016 -0.00072 -0.00121
Sc3 0.00113 -0.00047 -0.00081
Sc4 0.00022 0.00193 -0.00080
Sn1 -0.00025 -0.00389 -0.00186
Sn2 -0.00060 -0.00591 0.00064
Sn3 0.00078 0.00424 -0.00222
Sn4 -0.00024 0.00617 0.00436

Br44 moved by 0.00190 -0.01488 0.00000
Br1 -0.00126 -0.00008 -0.00036
Br2 -0.00111 -0.00029 -0.00016
Br3 0.00169 -0.00181 0.00196
Br4 0.00104 0.00010 0.00058
Br5 0.00096 0.00133 -0.00037
Br6 0.00115 -0.00491 -0.00520
Br7 0.00121 0.00035 0.00072
Br8 -0.00152 -0.00028 -0.00072
Br9 -0.00062 0.00035 0.00140
Br10 -0.00036 -0.00267 -0.00588
Br11 -0.00360 -0.00823 0.00028
Br12 -0.00138 0.00057 0.00026
Br13 -0.00066 0.00032 -0.00005
Br14 0.00121 -0.00187 -0.00112
Br15 0.00099 -0.00091 0.00052
Br16 0.00097 -0.00236 -0.00018
Br17 0.00061 -0.00201 0.00029
Br18 0.00069 -0.00039 0.00019
Br19 -0.00194 -0.00019 -0.00078
Br20 -0.00051 -0.00017 0.00049
Br21 -0.00114 -0.00008 -0.00030
Br22 -0.00185 -0.00074 -0.00031
Br23 -0.00172 -0.00076 0.00142
Br24 -0.00036 0.00088 0.00011
Br25 0.00159 -0.00225 -0.00434
Br26 0.00063 -0.00115 -0.00024
Br27 0.00118 -0.00075 0.00018
Br28 -0.00118 -0.00666 0.00465
Br29 0.00124 -0.00088 0.00111
Br30 -0.00110 0.00003 0.00195
Br31 0.00062 -0.00026 -0.00138
Br32 -0.00094 -0.00081 0.00137
Br33 -0.00241 -0.00138 0.00058
Br34 -0.00186 0.00089 0.00194
Br35 -0.00075 0.00006 -0.00029
Br36 0.00522 0.00065 0.00162
Br37 0.00080 0.00088 -0.00008
Br38 0.00107 0.00038 0.00051
Br39 0.00396 0.00336 -0.00112
Br40 0.00114 -0.00053 0.00041
Br41 -0.00269 0.00046 -0.00251
Br42 -0.00053 0.00013 0.00078
Br43 -0.00313 -0.00052 0.00437
Br44 -0.01994 0.06181 0.00281
Gd1 0.00008 0.00187 0.00178
Gd2 0.02072 -0.03632 -0.00026
Gd3 0.00048 0.00455 0.00083
Gd4 -0.00084 0.00089 -0.00161
Ho1 0.00107 0.00042 -0.00067
Ho2 0.00060 0.00125 0.00186
Ho3 -0.00007 0.00050 -0.00476
Ho4 0.00032 -0.00329 0.00071
Sc1 0.00034 0.00140 -0.00111
Sc2 -0.00029 -0.00143 -0.00124
Sc3 0.00057 0.00026 0.00529
Sc4 0.00045 0.00021 -0.00214
Sn1 0.00098 0.00179 -0.00183
Sn2 0.00058 0.00585 0.00178
Sn3 -0.00091 -0.00393 -0.00131
Sn4 0.00055 -0.00364 -0.00242

Br44 moved by -0.00209 -0.00109 0.01481
Br1 -0.00152 -0.00037 0.00086
Br2 -0.00100 0.00009 -0.00005
Br3 0.00198 0.00039 -0.00262
Br4 0.00101 -0.00069 0.00051
Br5 0.00084 0.00055 -0.00019
Br6 0.00130 -0.00101 -0.00111
Br7 0.00116 -0.00008 0.00088
Br8 -0.00143 0.00067 -0.00049
Br9 -0.00060 0.00027 0.00143
Br10 -0.00241 0.00585 0.00636
Br11 -0.00110 -0.00202 -0.00002
Br12 -0.00124 0.00101 0.00095
Br13 -0.00062 0.00046 0.00007
Br14 0.00140 -0.00102 -0.00114
Br15 0.00118 -0.00041 0.00034
Br16 0.00107 -0.00072 0.00014
Br17 0.00083 -0.00051 0.00020
Br18 0.00076 -0.00027 0.00042
Br19 -0.00196 0.00039 -0.00109
Br20 -0.00066 0.00005 0.00090
Br21 -0.00097 0.00086 -0.00010
Br22 -0.00144 0.00132 -0.00045
Br23 -0.00176 -0.00051 0.00137
Br24 -0.00043 0.00044 0.00022
Br25 0.00091 -0.00027 -0.00257
Br26 0.00097 -0.00027 0.00000
Br27 0.00128 0.00024 -0.00025
Br28 0.00063 -0.00219 0.00097
Br29 0.00132 -0.00047 0.00122
Br30 -0.00093 -0.00226 0.00291
Br31 0.00024 0.00005 -0.00006
Br32 -0.00100 0.00003 0.00068
Br33 -0.00029 -0.00081 0.00046
Br34 -0.00190 0.00043 0.00175
Br35 -0.00071 -0.00009 -0.00017
Br36 0.00401 -0.00228 -0.00017
Br37 0.00090 0.00016 -0.00009
Br38 0.00053 -0.00103 0.00035
Br39 -0.00015 0.00001 0.00093
Br40 0.00110 -0.00066 0.00048
Br41 -0.00001 0.00173 0.00082
Br42 -0.00070 -0.00003 0.00122
Br43 -0.00437 -0.00223 0.00353
Br44 0.01350 0.00081 -0.02311
Gd1 0.00051 -0.00053 -0.00102
Gd2 -0.00441 0.00552 0.00630
Gd3 0.00024 -0.00041 0.00089
Gd4 -0.00068 0.00044 -0.00243
Ho1 0.00009 0.00166 0.00168
Ho2 0.00032 -0.00081 0.00170
Ho3 0.00022 0.00051 -0.00167
Ho4 -0.00045 -0.00035 0.00000
Sc1 0.00040 0.00067 -0.00195
Sc2 0.00004 -0.00112 -0.00226
Sc3 -0.00018 -0.00105 0.00281
Sc4 0.00058 0.00093 -0.00258
Sn1 0.00037 -0.00073 -0.00181
Sn2 -0.00027 0.00097 0.00190
Sn3 0.00041 -0.00011 -0.00269
Sn4 -0.00688 -0.00120 0.00479

Br44 moved by 0.00209 0.00109 -0.01481
Br1 -0.00133 -0.00033 -0.00025
Br2 -0.00104 0.00007 -0.00021
Br3 0.00174 -0.00011 -0.00041
Br4 0.00083 -0.00018 0.00030
Br5 0.00098 0.00001 -0.00035
Br6 0.00095 0.00071 0.00050
Br7 0.00109 -0.00005 0.00054
Br8 -0.00142 0.00040 -0.00036
Br9 -0.00009 0.00037 -0.00016
Br10 -0.00020 -0.00496 -0.00438
Br11 -0.00148 0.00178 0.00098
Br12 -0.00128 0.00089 0.00041
Br13 -0.00069 0.00054 -0.00017
Br14 0.00142 -0.00066 -0.00065
Br15 0.00109 0.00031 0.00027
Br16 0.00134 -0.00123 0.00030
Br17 0.00082 0.00015 0.00062
Br18 0.00074 -0.00021 0.00010
Br19 -0.00183 0.00096 -0.00102
Br20 -0.00050 0.00001 0.00044
Br21 -0.00111 0.00068 0.00072
Br22 -0.00147 0.00184 -0.00031
Br23 -0.00171 -0.00028 0.00068
Br24 -0.00050 0.00047 -0.00007
Br25 0.00213 0.00036 -0.00001
Br26 0.00080 -0.00040 0.00014
Br27 0.00171 0.00090 -0.00038
Br28 0.00206 0.00132 -0.00122
Br29 0.00126 -0.00045 0.00100
Br30 -0.00253 0.00383 -0.00523
Br31 0.00047 -0.00023 -0.00098
Br32 -0.00094 0.00058 0.00091
Br33 -0.00158 0.00043 0.00056
Br34 -0.00182 0.00022 0.00047
Br35 -0.00075 -0.00010 -0.00043
Br36 -0.00092 0.00007 -0.00274
Br37 0.00048 -0.00060 0.00009
Br38 0.00087 -0.00099 0.00031
Br39 0.00283 -0.00162 -0.00064
Br40 0.00103 -0.00071 0.00015
Br41 -0.00302 -0.00130 -0.00256
Br42 -0.00005 -0.00028 -0.00061
Br43 0.00288 0.00315 -0.00255
Br44 -0.01623 0.00037 0.02216
Gd1 -0.00021 0.00196 -0.00094
Gd2 0.00455 -0.00658 -0.00529
Gd3 0.00028 -0.00201 -0.00055
Gd4 -0.00093 0.00057 -0.00107
Ho1 0.00123 -0.00227 0.00194
Ho2 0.00034 -0.00125 0.00156
Ho3 -0.00078 -0.00075 -0.00033
Ho4 0.00116 0.00094 0.00377
Sc1 0.00030 0.00062 -0.00099
Sc2 -0.00048 -0.00103 -0.00019
Sc3 0.00189 0.00086 0.00168
Sc4 0.00009 0.00120 -0.00034
Sn1 0.00036 -0.00135 -0.00188
Sn2 0.00026 -0.00097 0.00051
Sn3 -0.00055 0.00040 -0.00085
Sn4 0.00742 0.00391 -0.00301

Gd1 moved by 0.01500 -0.00002 0.00000
Br1 0.00445 -0.00410 0.00171
Br2 -0.00129 -0.00125 -0.00097
Br3 0.00265 0.00077 -0.00241
Br4 0.00088 -0.00027 0.00030
Br5 0.04526 0.00992 -0.00613
Br6 0.01084 -0.00194 0.00304
Br7 0.00224 -0.00042 0.00136
Br8 -0.00148 0.00033 -0.00046
Br9 -0.00005 0.00021 0.00038
Br10 0.00832 -0.00646 -0.00432
Br11 -0.00077 0.00056 0.00100
Br12 0.01371 0.00558 0.00424
Br13 -0.00005 0.00147 -0.00084
Br14 0.00134 -0.00151 -0.00074
Br15 0.00112 0.00013 0.00021
Br16 0.02303 -0.02029 -0.00230
Br17 0.00183 -0.00100 0.00064
Br18 0.00401 0.00003 0.00276
Br19 -0.00178 0.00080 -0.00105
Br20 0.00012 -0.00008 -0.00043
Br21 0.02043 0.00576 -0.00669
Br22 -0.00069 0.00144 0.00020
Br23 -0.00173 -0.00047 0.00176
Br24 -0.00002 0.00105 -0.00022
Br25 0.00148 -0.00009 -0.00162
Br26 0.00079 -0.00057 0.00001
Br27 0.00214 -0.00173 -0.00047
Br28 0.00128 -0.00060 -0.00038
Br29 0.00213 -0.00174 0.00108
Br30 -0.00166 0.00084 -0.00109
Br31 0.00040 -0.00020 -0.00061
Br32 -0.00030 0.00090 -0.00022
Br33 -0.00085 -0.00079 0.00023
Br34 -0.00185 -0.00023 0.00207
Br35 -0.00072 -0.00046 -0.00010
Br36 0.00159 -0.00103 -0.00192
Br37 0.00068 -0.00029 -0.00004
Br38 0.00127 -0.00105 0.00039
Br39 0.00283 -0.00150 -0.00101
Br40 0.00103 -0.00096 0.00046
Br41 -0.00155 0.00018 -0.00092
Br42 -0.00042 -0.00017 0.00054
Br43 -0.00049 -0.00149 -0.00114
Br44 -0.00083 0.00064 -0.00007
Gd1 -0.09756 -0.00632 0.00334
Gd2 -0.00423 0.00329 0.00047
Gd3 0.00072 -0.00009 0.00091
Gd4 -0.00062 0.00206 -0.00231
Ho1 0.00044 -0.00065 0.00215
Ho2 0.00032 -0.00086 0.00193
Ho3 0.00037 0.00068 -0.00157
Ho4 0.00032 0.00018 0.00212
Sc1 -0.00696 0.00070 0.00654
Sc2 -0.00424 0.00053 0.00070
Sc3 0.00088 0.00029 0.00266
Sc4 -0.00007 0.00138 -0.00241
Sn1 -0.01073 0.00470 0.00090
Sn2 -0.00820 -0.00155 -0.00608
Sn3 -0.00967 0.01384 0.00223
Sn4 -0.00007 0.00193 0.00216

Gd1 moved by -0.01500 0.00002 0.00000
Br1 -0.00735 0.00332 -0.00097
Br2 -0.00075 0.00143 0.00072
Br3 0.00108 -0.00048 -0.00064
Br4 0.00095 -0.00061 0.00051
Br5 -0.04630 -0.01065 0.00603
Br6 -0.00867 0.00168 -0.00385
Br7 -0.00001 0.00029 0.00005
Br8 -0.00138 0.00074 -0.00039
Br9 -0.00065 0.00042 0.00092
Br10 -0.01097 0.00703 0.00609
Br11 -0.00180 -0.00077 -0.00005
Br12 -0.01576 -0.00328 -0.00227
Br13 -0.00126 -0.00045 0.00074
Br14 0.00148 -0.00017 -0.00105
Br15 0.00115 -0.00022 0.00041
Br16 -0.02073 0.01903 0.00284
Br17 -0.00017 0.00063 0.00019
Br18 -0.00254 -0.00050 -0.00222
Br19 -0.00200 0.00055 -0.00106
Br20 -0.00128 0.00014 0.00177
Br21 -0.02163 -0.00357 0.00656
Br22 -0.00223 0.00173 -0.00097
Br23 -0.00175 -0.00032 0.00029
Br24 -0.00091 -0.00015 0.00038
Br25 0.00155 0.00018 -0.00097
Br26 0.00099 -0.00009 0.00013
Br27 0.00085 0.00286 -0.00015
Br28 0.00139 -0.00029 0.00016
Br29 0.00045 0.00082 0.00114
Br30 -0.00179 0.00062 -0.00109
Br31 0.00031 0.00003 -0.00042
Br32 -0.00164 -0.00029 0.00182
Br33 -0.00101 0.00041 0.00079
Br34 -0.00186 0.00089 0.00012
Br35 -0.00074 0.00027 -0.00050
Br36 0.00148 -0.00121 -0.00100
Br37 0.00071 -0.00015 0.00004
Br38 0.00014 -0.00098 0.00027
Br39 -0.00012 -0.00013 0.00131
Br40 0.00111 -0.00041 0.00017
Br41 -0.00144 0.00029 -0.00077
Br42 -0.00034 -0.00014 0.00008
Br43 -0.00091 0.00257 0.00200
Br44 -0.00187 0.00038 -0.00097
Gd1 0.09951 0.00769 -0.00543
Gd2 0.00425 -0.00414 0.00067
Gd3 -0.00020 -0.00232 -0.00056
Gd4 -0.00098 -0.00106 -0.00119
Ho1 0.00087 0.00007 0.00146
Ho2 0.00033 -0.00121 0.00132
Ho3 -0.00096 -0.00092 -0.00044
Ho4 0.00036 0.00042 0.00164
Sc1 0.00767 0.00058 -0.00949
Sc2 0.00385 -0.00267 -0.00324
Sc3 0.00081 -0.00049 0.00183
Sc4 0.00075 0.00076 -0.00050
Sn1 0.01142 -0.00678 -0.00458
Sn2 0.00818 0.00154 0.00847
Sn3 0.00969 -0.01374 -0.00585
Sn4 0.00063 0.00083 -0.00030

Gd1 moved by -0.00190 0.01488 0.00000
Br1 -0.01106 0.01437 0.00045
Br2 -0.00125 -0.00045 -0.00077
Br3 0.00188 0.00178 -0.00084
Br4 0.00108 -0.00006 0.00056
Br5 0.01418 0.00846 -0.00228
Br6 -0.00158 0.00935 -0.00167
Br7 0.00072 -0.00187 0.00214
Br8 -0.00142 0.00006 -0.00030
Br9 -0.00156 0.00126 0.00341
Br10 -0.01687 0.02342 0.01147
Br11 -0.00026 0.00431 0.00001
Br12 0.00554 0.00764 0.00139
Br13 0.00036 0.00527 0.00025
Br14 0.00136 -0.00114 0.00048
Br15 0.00126 0.00072 0.00038
Br16 -0.03174 0.03866 0.00483
Br17 -0.00060 -0.00120 0.00418
Br18 0.00070 0.00562 -0.00095
Br19 -0.00166 0.00143 -0.00085
Br20 -0.00007 0.00023 -0.00062
Br21 0.00833 0.00854 -0.00231
Br22 -0.00138 0.00101 0.00019
Br23 -0.00181 -0.00277 -0.00026
Br24 -0.00105 -0.00129 0.00123
Br25 0.00144 -0.00083 -0.00119
Br26 0.00073 -0.00079 0.00005
Br27 0.00096 -0.00427 -0.00054
Br28 0.00112 -0.00264 -0.00012
Br29 0.00008 -0.00122 -0.00052
Br30 -0.00174 0.00113 -0.00112
Br31 0.00072 -0.00059 -0.00161
Br32 -0.00252 -0.00422 0.00256
Br33 -0.00126 -0.00305 0.00061
Br34 -0.00219 -0.00156 0.00132
Br35 -0.00112 -0.00243 -0.00020
Br36 0.00127 -0.00158 -0.00260
Br37 0.00064 -0.00100 0.00005
Br38 -0.00116 -0.00698 0.00034
Br39 0.00073 -0.00177 -0.00339
Br40 0.00061 -0.00286 0.00026
Br41 -0.00177 -0.00050 -0.00096
Br42 -0.00072 -0.00045 0.00110
Br43 -0.00131 -0.00241 -0.00018
Br44 -0.00233 -0.00077 -0.00205
Gd1 0.00589 -0.13310 -0.00354
Gd2 0.00424 -0.00883 0.01160
Gd3 0.00137 0.00308 -0.00299
Gd4 -0.00016 0.00501 0.00136
Ho1 0.00091 -0.00207 0.00014
Ho2 0.00032 -0.00143 0.00113
Ho3 0.00043 0.01055 -0.00064
Ho4 0.00039 0.00089 0.00202
Sc1 -0.00211 -0.00287 0.00738
Sc2 0.00585 -0.00897 -0.01620
Sc3 0.00089 0.00159 0.00279
Sc4 0.00129 0.00623 -0.00295
Sn1 0.01421 0.02147 -0.00578
Sn2 -0.00129 -0.00343 -0.00731
Sn3 0.01127 0.02027 -0.00165
Sn4 0.00120 0.00706 0.00270

Gd1 moved by 0.00190 -0.01488 0.00000
Br1 0.00854 -0.01587 0.00098
Br2 -0.00079 0.00063 0.00052
Br3 0.00186 -0.00150 -0.00223
Br4 0.00076 -0.00082 0.00025
Br5 -0.01248 -0.00780 0.00176
Br6 0.00385 -0.00966 0.00102
Br7 0.00153 0.00174 -0.00073
Br8 -0.00143 0.00102 -0.00055
Br9 0.00087 -0.00063 -0.00214
Br10 0.01497 -0.02413 -0.01082
Br11 -0.00232 -0.00454 0.00096
Br12 -0.00792 -0.00571 0.00016
Br13 -0.00166 -0.00428 -0.00036
Br14 0.00146 -0.00053 -0.00227
Br15 0.00102 -0.00082 0.00023
Br16 0.03228 -0.03787 -0.00407
Br17 0.00224 0.00084 -0.00333
Br18 0.00081 -0.00609 0.00150
Br19 -0.00213 -0.00009 -0.00127
Br20 -0.00109 -0.00016 0.00198
Br21 -0.01023 -0.00700 0.00279
Br22 -0.00152 0.00217 -0.00095
Br23 -0.00167 0.00198 0.00231
Br24 0.00012 0.00219 -0.00107
Br25 0.00159 0.00092 -0.00140
Br26 0.00104 0.00013 0.00009
Br27 0.00202 0.00541 -0.00008
Br28 0.00154 0.00175 -0.00009
Br29 0.00249 0.00031 0.00273
Br30 -0.00171 0.00033 -0.00107
Br31 -0.00001 0.00041 0.00057
Br32 0.00056 0.00481 -0.00095
Br33 -0.00060 0.00267 0.00041
Br34 -0.00153 0.00221 0.00089
Br35 -0.00034 0.00224 -0.00040
Br36 0.00181 -0.00066 -0.00032
Br37 0.00074 0.00057 -0.00005
Br38 0.00257 0.00497 0.00032
Br39 0.00201 0.00013 0.00369
Br40 0.00152 0.00149 0.00036
Br41 -0.00122 0.00097 -0.00073
Br42 -0.00004 0.00014 -0.00049
Br43 -0.00008 0.00344 0.00101
Br44 -0.00037 0.00179 0.00101
Gd1 -0.00498 0.13385 0.00168
Gd2 -0.00427 0.00804 -0.01053
Gd3 -0.00084 -0.00549 0.00331
Gd4 -0.00144 -0.00400 -0.00485
Ho1 0.00039 0.00149 0.00350
Ho2 0.00034 -0.00064 0.00213
Ho3 -0.00101 -0.01078 -0.00137
Ho4 0.00030 -0.00029 0.00175
Sc1 0.00283 0.00413 -0.01036
Sc2 -0.00631 0.00685 0.01377
Sc3 0.00080 -0.00179 0.00171
Sc4 -0.00061 -0.00409 0.00003
Sn1 -0.01327 -0.02330 0.00205
Sn2 0.00125 0.00337 0.00975
Sn3 -0.01157 -0.02012 -0.00189
Sn4 -0.00064 -0.00429 -0.00083

Gd1 moved by -0.00209 -0.00109 0.01481
Br1 0.00481 -0.00955 0.00922
Br2 -0.00184 -0.00251 -0.00089
Br3 0.00252 0.00024 -0.00661
Br4 0.00055 -0.00035 -0.00073
Br5 -0.01177 -0.00090 0.00542
Br6 0.01076 -0.00506 0.00896
Br7 0.00220 0.00267 0.00032
Br8 -0.00161 0.00063 -0.00135
Br9 0.00198 0.00013 -0.00557
Br10 -0.01085 0.01407 0.01930
Br11 -0.00164 -0.00095 -0.00064
Br12 0.00695 0.00396 0.00963
Br13 -0.00136 0.00043 -0.00146
Br14 0.00158 0.00012 -0.00356
Br15 0.00089 0.00026 -0.00080
Br16 -0.00226 -0.00052 0.00558
Br17 0.00100 0.00115 0.00293
Br18 -0.00113 0.00003 -0.00751
Br19 -0.00225 0.00109 -0.00255
Br20 0.00115 -0.00119 -0.00461
Br21 -0.01941 -0.00589 0.01633
Br22 0.00013 0.00563 -0.00077
Br23 -0.00146 -0.00056 0.00301
Br24 -0.00007 0.00345 -0.00090
Br25 0.00173 0.00029 -0.00276
Br26 0.00063 -0.00040 -0.00073
Br27 0.00101 0.00241 0.00034
Br28 0.00128 -0.00017 0.00094
Br29 0.00142 -0.00326 0.00130
Br30 -0.00197 0.00069 -0.00244
Br31 0.00113 -0.00048 -0.00255
Br32 -0.00144 0.00029 0.00266
Br33 -0.00073 0.00003 0.00058
Br34 -0.00162 0.00076 0.00316
Br35 -0.00088 0.00017 -0.00037
Br36 0.00112 -0.00228 -0.00378
Br37 0.00051 -0.00024 -0.00056
Br38 -0.00015 -0.00136 0.00081
Br39 0.00047 -0.00327 0.00393
Br40 0.00136 -0.00050 0.00053
Br41 -0.00171 0.00011 -0.00150
Br42 0.00058 -0.00017 -0.00204
Br43 -0.00115 0.00155 0.00251
Br44 -0.00121 -0.00215 -0.00070
Gd1 0.01814 0.00977 -0.07927
Gd2 0.00031 0.01077 0.00927
Gd3 0.00083 -0.00482 0.00015
Gd4 -0.00042 0.00347 -0.00190
Ho1 -0.00094 -0.00002 0.01053
Ho2 -0.00070 -0.00086 0.00815
Ho3 -0.00108 -0.00067 -0.00424
Ho4 -0.00008 0.00066 0.00635
Sc1 0.00268 0.00862 0.00822
Sc2 -0.00278 -0.00832 0.01083
Sc3 0.00061 0.00007 0.00541
Sc4 -0.00042 -0.00277 -0.00130
Sn1 0.00375 -0.00549 -0.01190
Sn2 -0.00443 -0.00826 0.01123
Sn3 0.00434 -0.00392 -0.01400
Sn4 0.00096 0.00338 0.00034

Gd1 moved by 0.00209 0.00109 -0.01481
Br1 -0.00745 0.00819 -0.00802
Br2 -0.00020 0.00267 0.00066
Br3 0.00121 0.00004 0.00355
Br4 0.00129 -0.00053 0.00154
Br5 0.01346 0.00132 -0.00602
Br6 -0.00910 0.00494 -0.01069
Br7 0.00006 -0.00279 0.00110
Br8 -0.00125 0.00044 0.00050
Br9 -0.00267 0.00051 0.00685
Br10 0.00845 -0.01396 -0.01769
Br11 -0.00093 0.00074 0.00158
Br12 -0.00913 -0.00176 -0.00785
Br13 0.00005 0.00057 0.00136
Br14 0.00123 -0.00181 0.00177
Br15 0.00139 -0.00036 0.00141
Br16 0.00478 -0.00148 -0.00511
Br17 0.00065 -0.00152 -0.00213
Br18 0.00260 -0.00051 0.00792
Br19 -0.00154 0.00025 0.00044
Br20 -0.00231 0.00124 0.00595
Br21 0.01819 0.00798 -0.01620
Br22 -0.00307 -0.00249 -0.00001
Br23 -0.00202 -0.00022 -0.00094
Br24 -0.00086 -0.00254 0.00107
Br25 0.00130 -0.00020 0.00016
Br26 0.00114 -0.00026 0.00087
Br27 0.00199 -0.00128 -0.00096
Br28 0.00139 -0.00072 -0.00117
Br29 0.00116 0.00233 0.00093
Br30 -0.00148 0.00077 0.00025
Br31 -0.00042 0.00031 0.00153
Br32 -0.00049 0.00034 -0.00109
Br33 -0.00114 -0.00041 0.00043
Br34 -0.00210 -0.00010 -0.00094
Br35 -0.00058 -0.00036 -0.00023
Br36 0.00196 0.00006 0.00086
Br37 0.00088 -0.00019 0.00056
Br38 0.00156 -0.00066 -0.00015
Br39 0.00227 0.00166 -0.00367
Br40 0.00077 -0.00086 0.00009
Br41 -0.00127 0.00037 -0.00019
Br42 -0.00134 -0.00014 0.00267
Br43 -0.00024 -0.00052 -0.00170
Br44 -0.00149 0.00321 -0.00035
Gd1 -0.01893 -0.00787 0.07842
Gd2 -0.00031 -0.01173 -0.00821
Gd3 -0.00031 0.00243 0.00023
Gd4 -0.00117 -0.00246 -0.00164
Ho1 0.00224 -0.00057 -0.00691
Ho2 0.00136 -0.00120 -0.00490
Ho3 0.00050 0.00042 0.00222
Ho4 0.00077 -0.00008 -0.00259
Sc1 -0.00185 -0.00725 -0.01122
Sc2 0.00239 0.00604 -0.01330
Sc3 0.00108 -0.00026 -0.00092
Sc4 0.00110 0.00489 -0.00164
Sn1 -0.00313 0.00334 0.00830
Sn2 0.00448 0.00835 -0.00887
Sn3 -0.00451 0.00434 0.01050
Sn4 -0.00041 -0.00064 0.00156

Gd2 moved by 0.01500 -0.00002 0.00000
Br1 -0.00059 0.00027 -0.00051
Br2 -0.00105 0.00001 -0.00017
Br3 0.00787 -0.00357 0.00042
Br4 0.00137 0.00034 -0.00040
Br5 0.00141 0.00097 0.00024
Br6 0.01094 -0.00702 -0.00558
Br7 0.00126 0.00009 0.00073
Br8 -0.00145 0.00028 -0.00028
Br9 -0.00004 0.00024 0.00025
Br10 0.00858 -0.00145 0.00464
Br11 0.04515 0.01021 -0.00646
Br12 -0.00118 0.00101 0.00022
Br13 -0.00068 0.00068 -0.00013
Br14 0.00145 -0.00139 -0.00005
Br15 0.00149 0.00038 0.00006
Br16 0.00172 -0.00084 0.00069
Br17 0.00104 -0.00225 -0.00125
Br18 0.00083 -0.00013 0.00026
Br19 -0.00093 0.00023 -0.00033
Br20 -0.00062 0.00002 0.00087
Br21 0.00042 0.00007 -0.00088
Br22 -0.00090 0.00148 -0.00033
Br23 -0.00179 -0.00055 0.00074
Br24 -0.00044 0.00066 0.00000
Br25 0.00153 -0.00007 -0.00056
Br26 0.00089 -0.00067 0.00023
Br27 0.00155 -0.00007 -0.00060
Br28 0.00203 0.00012 -0.00119
Br29 0.00125 -0.00051 0.00104
Br30 0.00092 0.00101 0.00109
Br31 0.00039 -0.00019 -0.00057
Br32 -0.00103 0.00014 0.00053
Br33 -0.00014 -0.00251 0.00035
Br34 -0.00193 -0.00037 0.00139
Br35 -0.00080 -0.00035 -0.00031
Br36 0.01533 0.00277 0.00236
Br37 0.00054 -0.00135 -0.00053
Br38 0.00148 -0.00116 0.00096
Br39 0.02327 0.00448 -0.00711
Br40 0.00100 -0.00090 0.00031
Br41 -0.00087 -0.00082 -0.00090
Br42 0.00036 -0.00019 -0.00090
Br43 0.00026 -0.00033 0.00075
Br44 0.02097 -0.01876 -0.00337
Gd1 -0.00411 0.00447 -0.00103
Gd2 -0.09984 -0.00810 0.00654
Gd3 0.00087 -0.00032 -0.00042
Gd4 -0.00075 0.00094 -0.00138
Ho1 -0.00305 0.00103 0.00336
Ho2 -0.00003 -0.00064 0.00081
Ho3 0.00019 0.00106 -0.00033
Ho4 -0.00580 0.00070 0.00900
Sc1 0.00031 0.00050 -0.00121
Sc2 -0.00054 -0.00143 -0.00086
Sc3 0.00097 0.00118 0.00170
Sc4 0.00031 0.00116 -0.00130
Sn1 0.00006 -0.00045 -0.00059
Sn2 -0.00987 0.01389 0.00565
Sn3 -0.00819 -0.00135 -0.00928
Sn4 -0.01138 0.00737 0.00363

Gd2 moved by -0.01500 0.00002 0.00000
Br1 -0.00227 -0.00097 0.00112
Br2 -0.00099 0.00015 -0.00009
Br3 -0.00409 0.00394 -0.00361
Br4 0.00047 -0.00124 0.00122
Br5 0.00041 -0.00042 -0.00078
Br6 -0.00863 0.00692 0.00509
Br7 0.00099 -0.00022 0.00068
Br8 -0.00140 0.00080 -0.00057
Br9 -0.00064 0.00039 0.00102
Br10 -0.01110 0.00218 -0.00255
Br11 -0.04492 -0.00917 0.00694
Br12 -0.00134 0.00089 0.00114
Br13 -0.00063 0.00032 0.00003
Br14 0.00137 -0.00030 -0.00173
Br15 0.00080 -0.00046 0.00054
Br16 0.00070 -0.00109 -0.00023
Br17 0.00062 0.00185 0.00204
Br18 0.00067 -0.00035 0.00027
Br19 -0.00284 0.00111 -0.00178
Br20 -0.00054 0.00004 0.00047
Br21 -0.00248 0.00147 0.00148
Br22 -0.00202 0.00169 -0.00043
Br23 -0.00168 -0.00024 0.00132
Br24 -0.00049 0.00025 0.00016
Br25 0.00150 0.00016 -0.00202
Br26 0.00088 0.00001 -0.00009
Br27 0.00144 0.00120 -0.00002
Br28 0.00063 -0.00101 0.00096
Br29 0.00133 -0.00041 0.00118
Br30 -0.00434 0.00045 -0.00328
Br31 0.00032 0.00001 -0.00047
Br32 -0.00091 0.00047 0.00106
Br33 -0.00173 0.00214 0.00067
Br34 -0.00179 0.00102 0.00082
Br35 -0.00066 0.00015 -0.00029
Br36 -0.01271 -0.00542 -0.00590
Br37 0.00085 0.00090 0.00053
Br38 -0.00007 -0.00087 -0.00029
Br39 -0.02146 -0.00681 0.00818
Br40 0.00114 -0.00047 0.00032
Br41 -0.00211 0.00129 -0.00078
Br42 -0.00112 -0.00012 0.00152
Br43 -0.00165 0.00138 0.00007
Br44 -0.02353 0.01909 0.00223
Gd1 0.00438 -0.00304 -0.00098
Gd2 0.09824 0.00738 -0.00533
Gd3 -0.00034 -0.00208 0.00076
Gd4 -0.00085 0.00007 -0.00212
Ho1 0.00430 -0.00161 0.00034
Ho2 0.00068 -0.00143 0.00244
Ho3 -0.00077 -0.00129 -0.00168
Ho4 0.00648 -0.00009 -0.00521
Sc1 0.00039 0.00079 -0.00173
Sc2 0.00010 -0.00071 -0.00158
Sc3 0.00072 -0.00137 0.00279
Sc4 0.00036 0.00097 -0.00162
Sn1 0.00066 -0.00163 -0.00308
Sn2 0.00969 -0.01372 -0.00316
Sn3 0.00806 0.00165 0.00576
Sn4 0.01196 -0.00460 -0.00175

Gd2 moved by -0.00190 0.01488 0.00000
Br1 -0.00146 0.00123 0.00101
Br2 -0.00113 -0.00070 -0.00015
Br3 -0.00776 0.01640 -0.00414
Br4 0.00180 0.00369 0.00072
Br5 0.00200 0.00475 -0.00077
Br6 -0.01560 0.02556 0.01216
Br7 0.00139 0.00078 0.00093
Br8 -0.00168 -0.00170 -0.00049
Br9 -0.00160 0.00118 0.00363
Br10 -0.00405 0.00997 -0.00031
Br11 0.01160 0.00781 -0.00181
Br12 -0.00148 0.00047 -0.00057
Br13 -0.00050 0.00096 0.00007
Br14 0.00102 -0.00286 -0.00068
Br15 0.00061 -0.00152 0.00136
Br16 0.00024 -0.00227 -0.00134
Br17 0.00025 -0.00315 -0.00028
Br18 0.00076 0.00022 0.00019
Br19 -0.00210 -0.00102 0.00049
Br20 -0.00083 -0.00020 0.00131
Br21 -0.00175 -0.00017 -0.00350
Br22 -0.00333 -0.00458 -0.00019
Br23 -0.00179 -0.00133 0.00111
Br24 -0.00027 0.00130 0.00015
Br25 0.00152 -0.00208 -0.00280
Br26 0.00041 -0.00249 -0.00007
Br27 0.00110 -0.00232 -0.00018
Br28 -0.00025 -0.00497 0.00176
Br29 0.00104 -0.00123 0.00096
Br30 -0.00197 0.00600 -0.00233
Br31 0.00076 -0.00063 -0.00179
Br32 -0.00120 -0.00194 0.00075
Br33 -0.00141 -0.00516 0.00026
Br34 -0.00196 0.00007 0.00263
Br35 -0.00089 -0.00054 -0.00028
Br36 0.00789 0.00593 -0.00026
Br37 0.00050 -0.00075 -0.00052
Br38 0.00080 -0.00162 0.00087
Br39 0.01154 0.00751 -0.00304
Br40 0.00104 -0.00111 0.00041
Br41 -0.00273 -0.00075 -0.00223
Br42 0.00016 0.00000 -0.00100
Br43 -0.00207 -0.00056 0.00413
Br44 -0.03207 0.03509 0.00415
Gd1 0.00438 -0.00776 0.01026
Gd2 0.00452 -0.13502 -0.00163
Gd3 0.00106 0.00964 0.00065
Gd4 -0.00073 0.00243 -0.00099
Ho1 0.00593 -0.00753 -0.01228
Ho2 0.00121 0.00438 0.00008
Ho3 0.00081 0.00429 -0.00422
Ho4 -0.00158 -0.00243 0.01050
Sc1 0.00026 0.00101 -0.00104
Sc2 0.00008 -0.00298 -0.00293
Sc3 0.00138 0.00387 0.00533
Sc4 0.00031 0.00041 -0.00208
Sn1 0.00140 0.00472 0.00005
Sn2 0.01202 0.02047 0.00159
Sn3 -0.00144 -0.00314 -0.01053
Sn4 0.01383 0.02436 -0.00309

Gd2 moved by 0.00190 -0.01488 0.00000
Br1 -0.00141 -0.00192 -0.00037
Br2 -0.00091 0.00086 -0.00011
Br3 0.01116 -0.01530 0.00022
Br4 0.00004 -0.00456 0.00011
Br5 -0.00017 -0.00418 0.00021
Br6 0.01714 -0.02433 -0.01149
Br7 0.00086 -0.00091 0.00049
Br8 -0.00117 0.00278 -0.00036
Br9 0.00090 -0.00054 -0.00233
Br10 0.00142 -0.00919 0.00225
Br11 -0.01407 -0.00812 0.00274
Br12 -0.00104 0.00143 0.00193
Br13 -0.00080 0.00004 -0.00016
Br14 0.00180 0.00119 -0.00111
Br15 0.00167 0.00143 -0.00075
Br16 0.00217 0.00033 0.00180
Br17 0.00140 0.00279 0.00110
Br18 0.00074 -0.00069 0.00033
Br19 -0.00169 0.00236 -0.00259
Br20 -0.00033 0.00026 0.00003
Br21 -0.00034 0.00171 0.00410
Br22 0.00041 0.00772 -0.00058
Br23 -0.00168 0.00054 0.00095
Br24 -0.00065 -0.00038 0.00000
Br25 0.00151 0.00218 0.00022
Br26 0.00136 0.00183 0.00022
Br27 0.00190 0.00346 -0.00045
Br28 0.00293 0.00410 -0.00201
Br29 0.00153 0.00031 0.00127
Br30 -0.00148 -0.00455 0.00013
Br31 -0.00005 0.00045 0.00076
Br32 -0.00074 0.00256 0.00083
Br33 -0.00044 0.00478 0.00075
Br34 -0.00176 0.00058 -0.00041
Br35 -0.00057 0.00034 -0.00032
Br36 -0.00499 -0.00821 -0.00287
Br37 0.00088 0.00029 0.00052
Br38 0.00060 -0.00043 -0.00021
Br39 -0.00901 -0.00914 0.00349
Br40 0.00109 -0.00026 0.00022
Br41 -0.00024 0.00122 0.00056
Br42 -0.00092 -0.00031 0.00161
Br43 0.00069 0.00159 -0.00333
Br44 0.03121 -0.03665 -0.00554
Gd1 -0.00405 0.00912 -0.01221
Gd2 -0.00503 0.13464 0.00265
Gd3 -0.00055 -0.01206 -0.00030
Gd4 -0.00088 -0.00142 -0.00252
Ho1 -0.00462 0.00694 0.01588
Ho2 -0.00056 -0.00645 0.00317
Ho3 -0.00140 -0.00451 0.00223
Ho4 0.00225 0.00304 -0.00670
Sc1 0.00044 0.00028 -0.00190
Sc2 -0.00052 0.00083 0.00046
Sc3 0.00031 -0.00406 -0.00086
Sc4 0.00036 0.00173 -0.00085
Sn1 -0.00068 -0.00681 -0.00372
Sn2 -0.01186 -0.02033 0.00082
Sn3 0.00133 0.00349 0.00696
Sn4 -0.01349 -0.02186 0.00502

Gd2 moved by -0.00209 -0.00109 0.01481
Br1 -0.00062 -0.00027 -0.00456
Br2 -0.00128 -0.00007 -0.00073
Br3 0.00830 -0.00879 0.00771
Br4 0.00037 -0.00058 -0.00124
Br5 0.00050 -0.00053 -0.00133
Br6 -0.00885 0.01479 0.01852
Br7 0.00080 0.00038 -0.00067
Br8 -0.00122 0.00061 -0.00026
Br9 0.00201 -0.00009 -0.00557
Br10 0.00899 -0.00470 0.01136
Br11 -0.01395 -0.00080 0.00660
Br12 -0.00162 -0.00007 -0.00155
Br13 -0.00104 0.00047 -0.00104
Br14 0.00173 -0.00045 0.00076
Br15 0.00138 0.00256 -0.00076
Br16 0.00134 -0.00362 0.00012
Br17 0.00036 0.00096 0.00262
Br18 0.00049 -0.00036 -0.00102
Br19 -0.00109 0.00314 -0.00165
Br20 0.00034 -0.00020 -0.00180
Br21 -0.00192 -0.00164 0.00423
Br22 -0.00241 0.00130 0.00013
Br23 -0.00158 -0.00014 -0.00013
Br24 -0.00070 0.00085 -0.00091
Br25 0.00171 -0.00015 0.00050
Br26 0.00075 -0.00016 -0.00005
Br27 0.00168 0.00085 -0.00019
Br28 0.00078 -0.00054 0.00187
Br29 0.00112 -0.00060 0.00049
Br30 -0.00292 0.00053 -0.00773
Br31 0.00113 -0.00049 -0.00244
Br32 -0.00101 0.00060 0.00185
Br33 -0.00145 0.00150 0.00100
Br34 -0.00170 0.00129 -0.00160
Br35 -0.00087 0.00005 -0.00108
Br36 0.00946 0.00107 0.00714
Br37 0.00006 -0.00270 -0.00049
Br38 0.00220 0.00294 0.00015
Br39 -0.01919 -0.00905 0.01746
Br40 0.00091 -0.00062 -0.00056
Br41 -0.00156 -0.00210 -0.00086
Br42 0.00148 -0.00097 -0.00495
Br43 -0.00054 0.00177 0.00292
Br44 -0.00535 0.00128 0.00495
Gd1 0.00038 0.01183 0.00775
Gd2 0.02074 0.00902 -0.08253
Gd3 -0.00043 -0.00174 -0.00293
Gd4 -0.00114 0.00066 0.00119
Ho1 -0.00203 -0.00619 0.01466
Ho2 -0.00034 -0.00445 0.00241
Ho3 0.00029 -0.00355 -0.00135
Ho4 0.00166 0.00781 0.01197
Sc1 0.00000 0.00127 0.00271
Sc2 -0.00206 -0.00063 0.00701
Sc3 0.00112 0.00242 0.00220
Sc4 -0.00077 0.00097 0.00466
Sn1 0.00100 0.00086 -0.00261
Sn2 0.00467 -0.00492 -0.01137
Sn3 -0.00426 -0.00836 0.00846
Sn4 0.00412 -0.00224 -0.00947

Gd2 moved by 0.00209 0.00109 -0.01481
Br1 -0.00223 -0.00043 0.00518
Br2 -0.00076 0.00023 0.00047
Br3 -0.00481 0.00980 -0.01139
Br4 0.00148 -0.00030 0.00205
Br5 0.00131 0.00109 0.00079
Br6 0.01089 -0.01444 -0.01887
Br7 0.00145 -0.00051 0.00208
Br8 -0.00163 0.00046 -0.00059
Br9 -0.00270 0.00072 0.00685
Br10 -0.01100 0.00529 -0.00836
Br11 0.01153 0.00073 -0.00559
Br12 -0.00090 0.00195 0.00291
Br13 -0.00026 0.00053 0.00094
Br14 0.00108 -0.00123 -0.00257
Br15 0.00090 -0.00266 0.00136
Br16 0.00107 0.00165 0.00034
Br17 0.00129 -0.00131 -0.00177
Br18 0.00101 -0.00012 0.00154
Br19 -0.00271 -0.00180 -0.00047
Br20 -0.00149 0.00025 0.00312
Br21 -0.00016 0.00316 -0.00359
Br22 -0.00051 0.00186 -0.00089
Br23 -0.00189 -0.00064 0.00220
Br24 -0.00022 0.00006 0.00106
Br25 0.00133 0.00023 -0.00311
Br26 0.00102 -0.00050 0.00018
Br27 0.00131 0.00029 -0.00043
Br28 0.00188 -0.00037 -0.00207
Br29 0.00145 -0.00032 0.00174
Br30 -0.00052 0.00095 0.00567
Br31 -0.00042 0.00031 0.00139
Br32 -0.00093 0.00002 -0.00024
Br33 -0.00042 -0.00188 0.00002
Br34 -0.00202 -0.00061 0.00381
Br35 -0.00059 -0.00024 0.00048
Br36 -0.00675 -0.00364 -0.01050
Br37 0.00132 0.00227 0.00048
Br38 -0.00078 -0.00494 0.00053
Br39 0.02103 0.00684 -0.01669
Br40 0.00123 -0.00074 0.00118
Br41 -0.00143 0.00258 -0.00084
Br42 -0.00223 0.00067 0.00556
Br43 -0.00085 -0.00072 -0.00206
Br44 0.00254 -0.00021 -0.00600
Gd1 -0.00009 -0.01031 -0.00969
Gd2 -0.01964 -0.01036 0.08256
Gd3 0.00095 -0.00066 0.00328
Gd4 -0.00047 0.00035 -0.00469
Ho1 0.00328 0.00573 -0.01103
Ho2 0.00099 0.00240 0.00087
Ho3 -0.00088 0.00329 -0.00069
Ho4 -0.00108 -0.00729 -0.00814
Sc1 0.00070 0.00004 -0.00563
Sc2 0.00162 -0.00151 -0.00946
Sc3 0.00057 -0.00262 0.00232
Sc4 0.00144 0.00115 -0.00759
Sn1 -0.00027 -0.00292 -0.00109
Sn2 -0.00466 0.00478 0.01374
Sn3 0.00407 0.00855 -0.01194
Sn4 -0.00346 0.00508 0.01127

Gd3 moved by 0.01500 -0.00002 0.00000
Br1 -0.00146 -0.00049 0.00000
Br2 -0.00101 0.00026 -0.00021
Br3 0.00188 0.00000 -0.00080
Br4 0.00093 -0.00079 0.00058
Br5 0.00098 -0.00034 -0.00056
Br6 0.00183 0.00047 -0.00137
Br7 0.00108 -0.00013 0.00064
Br8 0.00137 0.00057 0.00181
Br9 -0.00031 0.00022 0.00058
Br10 -0.00135 0.00020 0.00064
Br11 -0.00053 -0.00239 0.00029
Br12 -0.00135 0.00032 0.00087
Br13 -0.00074 0.00024 -0.00008
Br14 0.01583 0.00360 0.00314
Br15 0.00097 -0.00117 -0.00036
Br16 0.00195 -0.00120 0.00088
Br17 0.02189 0.00450 -0.00612
Br18 0.00069 -0.00046 0.00023
Br19 -0.00118 -0.00039 -0.00107
Br20 0.00013 -0.00014 -0.00063
Br21 -0.00007 -0.00008 0.00059
Br22 0.02091 -0.01853 -0.00322
Br23 -0.00094 0.00024 -0.00012
Br24 -0.00049 0.00037 0.00004
Br25 0.00730 -0.00345 -0.00009
Br26 0.00141 0.00048 -0.00067
Br27 0.00212 0.00120 0.00019
Br28 0.01103 -0.00728 -0.00530
Br29 0.00141 -0.00031 0.00114
Br30 -0.00174 0.00048 -0.00093
Br31 0.00065 -0.00021 -0.00076
Br32 0.00925 -0.00155 0.00547
Br33 0.04561 0.01025 -0.00600
Br34 -0.00178 0.00038 0.00063
Br35 -0.00076 0.00007 -0.00041
Br36 0.00158 -0.00171 -0.00056
Br37 0.00108 0.00032 -0.00033
Br38 0.00126 -0.00084 0.00083
Br39 0.00161 -0.00288 -0.00154
Br40 0.00115 -0.00058 0.00033
Br41 -0.00033 -0.00006 -0.00012
Br42 -0.00042 -0.00016 0.00049
Br43 0.00081 -0.00018 -0.00078
Br44 -0.00079 0.00039 -0.00047
Gd1 0.00060 0.00189 -0.00025
Gd2 0.00061 0.00045 -0.00001
Gd3 -0.09955 -0.00813 0.00409
Gd4 -0.00109 0.00010 -0.00140
Ho1 0.00075 0.00108 0.00132
Ho2 -0.00604 -0.00076 0.00895
Ho3 -0.00472 0.00379 -0.00114
Ho4 -0.00003 0.00061 0.00101
Sc1 0.00030 0.00082 -0.00120
Sc2 -0.00018 -0.00064 -0.00084
Sc3 -0.00321 0.00147 0.00433
Sc4 0.00029 0.00099 -0.00119
Sn1 -0.00797 -0.00268 -0.00916
Sn2 -0.01127 0.00580 0.00389
Sn3 -0.00042 0.00069 -0.00049
Sn4 -0.00955 0.01531 0.00523

Gd3 moved by -0.01500 0.00002 0.00000
Br1 -0.00139 -0.00021 0.00061
Br2 -0.00104 -0.00011 -0.00005
Br3 0.00185 0.00029 -0.00224
Br4 0.00090 -0.00010 0.00024
Br5 0.00084 0.00090 0.00001
Br6 0.00043 -0.00074 0.00079
Br7 0.00118 0.00000 0.00078
Br8 -0.00419 0.00050 -0.00267
Br9 -0.00038 0.00042 0.00071
Br10 -0.00126 0.00053 0.00122
Br11 -0.00205 0.00218 0.00066
Br12 -0.00117 0.00157 0.00048
Br13 -0.00056 0.00077 -0.00002
Br14 -0.01349 -0.00570 -0.00557
Br15 0.00131 0.00106 0.00096
Br16 0.00047 -0.00077 -0.00042
Br17 -0.02112 -0.00552 0.00771
Br18 0.00081 -0.00001 0.00029
Br19 -0.00261 0.00174 -0.00104
Br20 -0.00129 0.00020 0.00197
Br21 -0.00201 0.00163 0.00002
Br22 -0.02370 0.02097 0.00236
Br23 -0.00253 -0.00104 0.00218
Br24 -0.00043 0.00054 0.00012
Br25 -0.00422 0.00362 -0.00264
Br26 0.00036 -0.00116 0.00081
Br27 0.00087 -0.00007 -0.00081
Br28 -0.00831 0.00655 0.00516
Br29 0.00117 -0.00062 0.00108
Br30 -0.00170 0.00098 -0.00126
Br31 0.00006 0.00003 -0.00029
Br32 -0.01111 0.00215 -0.00363
Br33 -0.04464 -0.00936 0.00658
Br34 -0.00194 0.00027 0.00159
Br35 -0.00070 -0.00026 -0.00019
Br36 0.00149 -0.00054 -0.00234
Br37 0.00031 -0.00073 0.00031
Br38 0.00015 -0.00116 -0.00016
Br39 0.00112 0.00121 0.00178
Br40 0.00099 -0.00078 0.00030
Br41 -0.00264 0.00054 -0.00155
Br42 -0.00034 -0.00014 0.00013
Br43 -0.00219 0.00122 0.00158
Br44 -0.00191 0.00065 -0.00057
Gd1 -0.00031 -0.00045 -0.00172
Gd2 -0.00060 -0.00131 0.00109
Gd3 0.09844 0.00586 -0.00363
Gd4 -0.00052 0.00091 -0.00210
Ho1 0.00055 -0.00165 0.00230
Ho2 0.00668 -0.00129 -0.00567
Ho3 0.00411 -0.00404 -0.00092
Ho4 0.00071 -0.00003 0.00275
Sc1 0.00040 0.00048 -0.00173
Sc2 -0.00027 -0.00151 -0.00161
Sc3 0.00484 -0.00167 0.00025
Sc4 0.00038 0.00114 -0.00174
Sn1 0.00870 0.00061 0.00550
Sn2 0.01129 -0.00579 -0.00148
Sn3 0.00027 -0.00040 -0.00303
Sn4 0.00993 -0.01237 -0.00327

Gd3 moved by -0.00190 0.01488 0.00000
Br1 -0.00150 -0.00122 0.00040
Br2 -0.00082 0.00089 -0.00001
Br3 0.00180 -0.00219 -0.00291
Br4 0.00052 -0.00256 0.00036
Br5 0.00057 -0.00255 -0.00017
Br6 -0.00051 -0.00473 0.00160
Br7 0.00086 -0.00086 0.00060
Br8 -0.00177 0.00622 -0.00159
Br9 0.00003 -0.00017 -0.00051
Br10 -0.00152 -0.00182 0.00092
Br11 -0.00178 -0.00503 0.00022
Br12 -0.00138 0.00072 0.00213
Br13 -0.00081 0.00001 -0.00003
Br14 0.00811 0.00645 0.00036
Br15 0.00098 -0.00048 -0.00030
Br16 0.00130 -0.00157 0.00081
Br17 0.01027 0.00772 -0.00226
Br18 0.00073 -0.00071 0.00040
Br19 -0.00308 -0.00016 -0.00265
Br20 -0.00008 0.00016 -0.00057
Br21 -0.00238 -0.00022 0.00416
Br22 -0.03289 0.03808 0.00434
Br23 -0.00178 0.00119 0.00178
Br24 -0.00057 -0.00036 0.00009
Br25 -0.00814 0.01551 -0.00226
Br26 0.00193 0.00394 0.00067
Br27 0.00254 0.00498 -0.00095
Br28 -0.01529 0.02476 0.01218
Br29 0.00152 0.00036 0.00135
Br30 -0.00203 -0.00139 -0.00116
Br31 -0.00090 0.00084 0.00235
Br32 -0.00379 0.01000 -0.00098
Br33 0.01215 0.00771 -0.00162
Br34 -0.00206 -0.00017 -0.00010
Br35 -0.00055 0.00025 -0.00016
Br36 0.00117 -0.00320 -0.00135
Br37 0.00017 -0.00193 0.00122
Br38 -0.00028 -0.00235 -0.00130
Br39 0.00076 -0.00377 -0.00051
Br40 0.00107 -0.00032 0.00029
Br41 -0.00193 -0.00135 0.00065
Br42 -0.00066 -0.00042 0.00098
Br43 -0.00142 -0.00027 -0.00316
Br44 -0.00322 -0.00548 -0.00042
Gd1 0.00119 0.00500 -0.00422
Gd2 0.00080 0.01042 0.00101
Gd3 0.00546 -0.13507 -0.00319
Gd4 -0.00056 -0.00143 -0.00357
Ho1 0.00122 0.00373 0.00490
Ho2 -0.00180 -0.00460 0.01035
Ho3 0.00421 -0.00873 0.01036
Ho4 0.00127 0.00551 0.00042
Sc1 0.00038 0.00025 -0.00216
Sc2 -0.00014 0.00075 -0.00061
Sc3 0.00693 -0.00754 -0.01243
Sc4 0.00032 0.00174 -0.00117
Sn1 -0.00111 -0.00449 -0.01049
Sn2 0.01359 0.02257 -0.00311
Sn3 0.00096 0.00580 -0.00001
Sn4 0.01187 0.02160 0.00103

Gd3 moved by 0.00190 -0.01488 0.00000
Br1 -0.00136 0.00052 0.00020
Br2 -0.00123 -0.00073 -0.00024
Br3 0.00193 0.00248 -0.00013
Br4 0.00132 0.00168 0.00045
Br5 0.00125 0.00312 -0.00038
Br6 0.00277 0.00448 -0.00220
Br7 0.00139 0.00073 0.00082
Br8 -0.00109 -0.00516 0.00072
Br9 -0.00072 0.00080 0.00180
Br10 -0.00109 0.00256 0.00094
Br11 -0.00078 0.00481 0.00073
Br12 -0.00114 0.00117 -0.00077
Br13 -0.00050 0.00099 -0.00007
Br14 -0.00545 -0.00816 -0.00235
Br15 0.00129 0.00036 0.00091
Br16 0.00110 -0.00041 -0.00036
Br17 -0.00880 -0.00808 0.00324
Br18 0.00077 0.00023 0.00013
Br19 -0.00070 0.00150 0.00055
Br20 -0.00107 -0.00010 0.00190
Br21 0.00032 0.00175 -0.00357
Br22 0.03186 -0.03763 -0.00544
Br23 -0.00170 -0.00197 0.00031
Br24 -0.00035 0.00128 0.00006
Br25 0.01086 -0.01465 -0.00115
Br26 -0.00016 -0.00459 -0.00052
Br27 0.00046 -0.00383 0.00032
Br28 0.01724 -0.02419 -0.01117
Br29 0.00106 -0.00128 0.00087
Br30 -0.00141 0.00285 -0.00102
Br31 0.00160 -0.00102 -0.00337
Br32 0.00183 -0.00934 0.00263
Br33 -0.01391 -0.00819 0.00262
Br34 -0.00166 0.00082 0.00231
Br35 -0.00091 -0.00044 -0.00043
Br36 0.00190 0.00096 -0.00157
Br37 0.00123 0.00151 -0.00123
Br38 0.00169 0.00035 0.00197
Br39 0.00196 0.00214 0.00078
Br40 0.00107 -0.00105 0.00033
Br41 -0.00106 0.00182 -0.00232
Br42 -0.00010 0.00011 -0.00036
Br43 0.00001 0.00132 0.00397
Br44 0.00052 0.00650 -0.00062
Gd1 -0.00091 -0.00355 0.00228
Gd2 -0.00081 -0.01129 0.00008
Gd3 -0.00555 0.13331 0.00346
Gd4 -0.00104 0.00244 0.00005
Ho1 0.00007 -0.00430 -0.00129
Ho2 0.00244 0.00257 -0.00705
Ho3 -0.00476 0.00842 -0.01234
Ho4 -0.00059 -0.00493 0.00333
Sc1 0.00032 0.00106 -0.00077
Sc2 -0.00030 -0.00289 -0.00184
Sc3 -0.00522 0.00732 0.01691
Sc4 0.00035 0.00038 -0.00176
Sn1 0.00187 0.00247 0.00678
Sn2 -0.01381 -0.02282 0.00558
Sn3 -0.00110 -0.00552 -0.00352
Sn4 -0.01116 -0.01870 0.00085

Gd3 moved by -0.00209 -0.00109 0.01481
Br1 -0.00125 -0.00014 -0.00101
Br2 -0.00131 0.00023 -0.00113
Br3 0.00215 -0.00006 0.00029
Br4 0.00077 -0.00015 0.00027
Br5 0.00112 0.00048 -0.00018
Br6 0.00056 -0.00024 0.00163
Br7 0.00095 -0.00016 0.00010
Br8 -0.00277 0.00089 -0.00738
Br9 0.00043 -0.00005 -0.00134
Br10 -0.00135 0.00064 0.00198
Br11 -0.00180 0.00164 0.00101
Br12 -0.00102 0.00181 -0.00195
Br13 -0.00084 0.00057 -0.00078
Br14 0.00958 0.00179 0.00816
Br15 0.00046 -0.00245 -0.00039
Br16 0.00277 0.00304 -0.00012
Br17 -0.01895 -0.00782 0.01738
Br18 0.00060 -0.00013 -0.00062
Br19 -0.00184 -0.00172 -0.00107
Br20 0.00121 -0.00103 -0.00451
Br21 -0.00086 0.00214 0.00287
Br22 -0.00531 0.00221 0.00524
Br23 -0.00107 -0.00022 -0.00405
Br24 -0.00067 0.00043 -0.00047
Br25 0.00759 -0.00847 0.00685
Br26 0.00019 -0.00057 -0.00154
Br27 0.00127 -0.00027 -0.00151
Br28 -0.00846 0.01429 0.01854
Br29 0.00097 0.00006 -0.00036
Br30 -0.00147 0.00091 -0.00088
Br31 0.00276 -0.00032 -0.00686
Br32 0.01004 -0.00491 0.01300
Br33 -0.01343 -0.00104 0.00638
Br34 -0.00218 -0.00075 -0.00118
Br35 -0.00109 0.00005 -0.00132
Br36 0.00186 -0.00068 0.00038
Br37 0.00099 0.00273 -0.00120
Br38 0.00085 -0.00368 0.00016
Br39 0.00086 0.00026 0.00225
Br40 0.00078 -0.00083 -0.00085
Br41 -0.00039 0.00281 -0.00136
Br42 0.00058 -0.00020 -0.00215
Br43 -0.00169 -0.00208 0.00412
Br44 -0.00229 0.00019 -0.00001
Gd1 0.00072 -0.00283 -0.00104
Gd2 -0.00073 -0.00096 -0.00257
Gd3 0.01887 0.00667 -0.08335
Gd4 -0.00257 0.00096 0.00702
Ho1 0.00090 0.00224 0.00194
Ho2 0.00175 0.00671 0.01169
Ho3 0.00000 0.01128 0.00767
Ho4 -0.00052 -0.00367 0.00249
Sc1 -0.00065 0.00070 0.00466
Sc2 -0.00054 -0.00099 0.00167
Sc3 -0.00170 -0.00648 0.01484
Sc4 -0.00004 0.00144 0.00282
Sn1 -0.00401 -0.00946 0.00841
Sn2 0.00367 -0.00385 -0.00899
Sn3 0.00059 0.00214 -0.00234
Sn4 0.00498 -0.00308 -0.01136

Gd3 moved by 0.00209 0.00109 -0.01481
Br1 -0.00160 -0.00056 0.00163
Br2 -0.00073 -0.00007 0.00087
Br3 0.00158 0.00034 -0.00334
Br4 0.00106 -0.00073 0.00054
Br5 0.00070 0.00008 -0.00036
Br6 0.00168 -0.00005 -0.00218
Br7 0.00131 0.00003 0.00131
Br8 -0.00007 0.00019 0.00665
Br9 -0.00112 0.00068 0.00261
Br10 -0.00125 0.00010 -0.00010
Br11 -0.00078 -0.00186 -0.00006
Br12 -0.00150 0.00010 0.00330
Br13 -0.00047 0.00044 0.00068
Br14 -0.00712 -0.00378 -0.01039
Br15 0.00182 0.00235 0.00098
Br16 -0.00034 -0.00497 0.00059
Br17 0.01973 0.00689 -0.01604
Br18 0.00091 -0.00034 0.00114
Br19 -0.00195 0.00307 -0.00105
Br20 -0.00237 0.00110 0.00584
Br21 -0.00122 -0.00059 -0.00222
Br22 0.00228 0.00099 -0.00601
Br23 -0.00240 -0.00056 0.00613
Br24 -0.00025 0.00049 0.00062
Br25 -0.00477 0.00924 -0.01006
Br26 0.00158 -0.00009 0.00168
Br27 0.00172 0.00141 0.00089
Br28 0.01092 -0.01455 -0.01852
Br29 0.00161 -0.00098 0.00257
Br30 -0.00198 0.00054 -0.00131
Br31 -0.00205 0.00014 0.00583
Br32 -0.01133 0.00538 -0.01021
Br33 0.01171 0.00080 -0.00531
Br34 -0.00155 0.00139 0.00340
Br35 -0.00036 -0.00025 0.00072
Br36 0.00121 -0.00156 -0.00331
Br37 0.00040 -0.00316 0.00118
Br38 0.00056 0.00164 0.00051
Br39 0.00186 -0.00188 -0.00195
Br40 0.00136 -0.00054 0.00147
Br41 -0.00260 -0.00235 -0.00033
Br42 -0.00133 -0.00011 0.00276
Br43 0.00029 0.00310 -0.00327
Br44 -0.00041 0.00084 -0.00103
Gd1 -0.00043 0.00424 -0.00097
Gd2 0.00073 0.00011 0.00365
Gd3 -0.01728 -0.00952 0.08253
Gd4 0.00097 0.00006 -0.01053
Ho1 0.00040 -0.00281 0.00172
Ho2 -0.00120 -0.00885 -0.00837
Ho3 -0.00058 -0.01143 -0.00965
Ho4 0.00120 0.00426 0.00130
Sc1 0.00135 0.00059 -0.00759
Sc2 0.00010 -0.00116 -0.00412
Sc3 0.00334 0.00640 -0.01033
Sc4 0.00071 0.00070 -0.00574
Sn1 0.00469 0.00729 -0.01203
Sn2 -0.00358 0.00393 0.01132
Sn3 -0.00073 -0.00183 -0.00123
Sn4 -0.00440 0.00570 0.01319

Gd4 moved by 0.01500 -0.00002 0.00000
Br1 -0.00140 -0.00066 0.00036
Br2 0.01233 -0.01296 0.00587
Br3 0.00185 0.00012 -0.00145
Br4 0.00089 -0.00055 0.00027
Br5 0.00100 -0.00023 -0.00034
Br6 0.00113 -0.00023 -0.00028
Br7 0.00169 -0.00184 0.00104
Br8 -0.00200 -0.00048 0.00062
Br9 -0.00025 0.00012 0.00041
Br10 -0.00139 0.00020 0.00108
Br11 -0.00132 -0.00012 0.00053
Br12 -0.00008 -0.00003 -0.00036
Br13 -0.00009 -0.00110 0.00038
Br14 0.00130 -0.00081 -0.00039
Br15 0.00086 -0.00020 0.00020
Br16 0.00198 -0.00062 -0.00058
Br17 0.00098 -0.00023 0.00101
Br18 0.00091 -0.00183 0.00035
Br19 -0.00204 0.00033 -0.00090
Br20 -0.00042 -0.00041 0.00194
Br21 -0.00108 0.00087 0.00033
Br22 -0.00149 0.00163 -0.00012
Br23 0.01262 -0.00363 -0.01870
Br24 -0.00039 -0.00141 0.00024
Br25 0.00107 -0.00004 0.00028
Br26 -0.00090 -0.00082 0.00014
Br27 0.00314 0.00071 -0.00084
Br28 0.00160 -0.00043 0.00064
Br29 0.03282 0.00992 0.01303
Br30 -0.00177 0.00079 -0.00113
Br31 0.00528 -0.00183 -0.01482
Br32 -0.00013 0.00095 0.00239
Br33 -0.00102 -0.00015 0.00080
Br34 -0.00060 -0.00077 0.00225
Br35 0.03361 0.01181 0.01290
Br36 0.00153 -0.00108 -0.00133
Br37 -0.00029 0.00135 0.00002
Br38 0.00123 -0.00145 -0.00009
Br39 0.00140 -0.00084 0.00062
Br40 0.01521 -0.01453 0.00631
Br41 -0.00123 0.00173 0.00014
Br42 0.00146 -0.00073 -0.00152
Br43 -0.00083 0.00009 0.00127
Br44 -0.00139 0.00055 -0.00040
Gd1 0.00032 0.00138 -0.00054
Gd2 0.00005 -0.00035 0.00022
Gd3 -0.00002 -0.00099 -0.00164
Gd4 -0.09242 -0.00943 0.01362
Ho1 0.00091 0.00000 0.00194
Ho2 0.00199 -0.00046 0.00072
Ho3 -0.00409 0.00481 -0.00457
Ho4 0.00026 -0.00096 0.00304
Sc1 -0.01227 0.01231 -0.00736
Sc2 -0.00038 0.00130 -0.00122
Sc3 0.00699 -0.00189 -0.00645
Sc4 -0.01294 0.01406 -0.00749
Sn1 -0.00402 -0.00348 -0.00065
Sn2 0.00004 -0.00006 0.00091
Sn3 -0.00041 0.00135 -0.00251
Sn4 0.00021 0.00129 -0.00017

Gd4 moved by -0.01500 0.00002 0.00000
Br1 -0.00145 -0.00004 0.00025
Br2 -0.01455 0.01293 -0.00611
Br3 0.00188 0.00017 -0.00159
Br4 0.00094 -0.00033 0.00055
Br5 0.00082 0.00079 -0.00020
Br6 0.00112 -0.00004 -0.00029
Br7 0.00057 0.00170 0.00037
Br8 -0.00086 0.00155 -0.00147
Br9 -0.00044 0.00052 0.00087
Br10 -0.00122 0.00054 0.00078
Br11 -0.00126 -0.00009 0.00042
Br12 -0.00245 0.00194 0.00173
Br13 -0.00122 0.00211 -0.00049
Br14 0.00152 -0.00087 -0.00141
Br15 0.00142 0.00010 0.00041
Br16 0.00042 -0.00133 0.00104
Br17 0.00068 -0.00013 -0.00019
Br18 0.00059 0.00134 0.00017
Br19 -0.00175 0.00102 -0.00121
Br20 -0.00073 0.00048 -0.00061
Br21 -0.00100 0.00067 0.00029
Br22 -0.00142 0.00153 -0.00064
Br23 -0.01612 0.00284 0.02026
Br24 -0.00053 0.00233 -0.00008
Br25 0.00196 0.00013 -0.00287
Br26 0.00265 0.00015 -0.00001
Br27 -0.00015 0.00042 0.00024
Br28 0.00106 -0.00047 -0.00086
Br29 -0.03173 -0.01207 -0.01148
Br30 -0.00168 0.00067 -0.00106
Br31 -0.00456 0.00171 0.01422
Br32 -0.00182 -0.00034 -0.00080
Br33 -0.00085 -0.00023 0.00021
Br34 -0.00311 0.00141 0.00000
Br35 -0.03344 -0.01071 -0.01282
Br36 0.00154 -0.00116 -0.00160
Br37 0.00167 -0.00177 -0.00002
Br38 0.00018 -0.00057 0.00075
Br39 0.00132 -0.00079 -0.00034
Br40 -0.01291 0.01337 -0.00571
Br41 -0.00175 -0.00124 -0.00182
Br42 -0.00219 0.00040 0.00212
Br43 -0.00056 0.00095 -0.00043
Br44 -0.00131 0.00049 -0.00064
Gd1 -0.00003 0.00005 -0.00144
Gd2 -0.00005 -0.00051 0.00087
Gd3 0.00055 -0.00141 0.00199
Gd4 0.09066 0.01031 -0.01704
Ho1 0.00039 -0.00058 0.00169
Ho2 -0.00133 -0.00160 0.00256
Ho3 0.00352 -0.00506 0.00256
Ho4 0.00042 0.00154 0.00074
Sc1 0.01307 -0.01108 0.00447
Sc2 -0.00007 -0.00344 -0.00124
Sc3 -0.00525 0.00169 0.01090
Sc4 0.01352 -0.01184 0.00451
Sn1 0.00478 0.00140 -0.00305
Sn2 -0.00005 0.00005 0.00150
Sn3 0.00027 -0.00106 -0.00104
Sn4 0.00034 0.00147 0.00205

Gd4 moved by -0.00190 0.01488 0.00000
Br1 -0.00156 -0.00245 0.00057
Br2 -0.02372 0.03415 -0.01209
Br3 0.00183 -0.00060 -0.00130
Br4 0.00069 -0.00244 0.00017
Br5 0.00077 -0.00207 -0.00056
Br6 0.00109 -0.00075 -0.00099
Br7 -0.00052 -0.00678 0.00109
Br8 -0.00092 0.00294 -0.00078
Br9 -0.00028 -0.00088 0.00042
Br10 -0.00165 -0.00098 0.00084
Br11 -0.00142 -0.00086 0.00040
Br12 -0.00217 -0.00145 -0.00509
Br13 -0.00236 -0.00644 0.00005
Br14 0.00140 -0.00024 0.00013
Br15 0.00181 -0.00168 0.00147
Br16 0.00189 -0.00138 -0.00073
Br17 0.00073 0.00039 -0.00083
Br18 -0.00108 -0.00679 0.00000
Br19 -0.00204 -0.00024 -0.00053
Br20 -0.00340 0.00022 0.00710
Br21 -0.00113 0.00082 -0.00072
Br22 -0.00149 0.00196 -0.00044
Br23 -0.00545 0.00579 0.00362
Br24 -0.00218 -0.00676 0.00029
Br25 0.00177 0.00084 -0.00208
Br26 0.00231 0.00243 0.00025
Br27 0.00145 0.00397 0.00038
Br28 0.00132 0.00016 0.00020
Br29 0.01477 0.01076 0.00615
Br30 -0.00199 -0.00108 -0.00153
Br31 -0.00332 0.00137 0.00759
Br32 -0.00077 0.00160 0.00019
Br33 -0.00077 0.00056 0.00045
Br34 -0.00314 0.00075 0.00688
Br35 0.01389 0.01176 0.00534
Br36 0.00154 -0.00174 -0.00269
Br37 0.00019 0.00052 -0.00084
Br38 -0.00059 -0.00179 0.00214
Br39 0.00122 -0.00128 0.00093
Br40 -0.02248 0.03532 -0.01194
Br41 -0.00135 0.00071 -0.00149
Br42 0.00154 -0.00169 -0.00585
Br43 -0.00053 0.00036 0.00111
Br44 -0.00128 0.00014 -0.00062
Gd1 0.00167 0.00534 0.00249
Gd2 0.00043 0.00154 0.00095
Gd3 -0.00011 -0.00322 0.00065
Gd4 0.00091 -0.13019 -0.00796
Ho1 0.00076 0.00459 0.00121
Ho2 0.00069 -0.00449 -0.00549
Ho3 0.00122 -0.00778 -0.00681
Ho4 -0.00093 0.00298 0.00752
Sc1 0.01532 0.02572 0.00261
Sc2 0.00226 0.01329 -0.00138
Sc3 -0.00183 -0.00334 0.00708
Sc4 0.01546 0.02709 0.00045
Sn1 0.00026 -0.00522 0.00307
Sn2 0.00007 0.00052 0.00198
Sn3 0.00098 0.00518 -0.00371
Sn4 0.00019 0.00086 0.00066

Gd4 moved by 0.00190 -0.01488 0.00000
Br1 -0.00130 0.00176 0.00005
Br2 0.02282 -0.03693 0.01268
Br3 0.00190 0.00088 -0.00175
Br4 0.00114 0.00157 0.00064
Br5 0.00104 0.00264 0.00002
Br6 0.00115 0.00048 0.00041
Br7 0.00277 0.00665 0.00033
Br8 -0.00194 -0.00188 -0.00006
Br9 -0.00041 0.00151 0.00085
Br10 -0.00096 0.00171 0.00102
Br11 -0.00115 0.00064 0.00055
Br12 -0.00033 0.00335 0.00648
Br13 0.00106 0.00745 -0.00015
Br14 0.00142 -0.00144 -0.00193
Br15 0.00046 0.00158 -0.00087
Br16 0.00051 -0.00060 0.00119
Br17 0.00092 -0.00075 0.00165
Br18 0.00259 0.00634 0.00052
Br19 -0.00175 0.00158 -0.00159
Br20 0.00226 -0.00016 -0.00579
Br21 -0.00095 0.00071 0.00135
Br22 -0.00143 0.00119 -0.00032
Br23 0.00177 -0.00651 -0.00122
Br24 0.00125 0.00766 -0.00014
Br25 0.00126 -0.00075 -0.00050
Br26 -0.00056 -0.00311 -0.00012
Br27 0.00153 -0.00282 -0.00099
Br28 0.00134 -0.00105 -0.00042
Br29 -0.01251 -0.01183 -0.00404
Br30 -0.00146 0.00254 -0.00067
Br31 0.00413 -0.00170 -0.00882
Br32 -0.00118 -0.00099 0.00140
Br33 -0.00109 -0.00094 0.00056
Br34 -0.00059 -0.00009 -0.00464
Br35 -0.01500 -0.01180 -0.00583
Br36 0.00154 -0.00049 -0.00024
Br37 0.00120 -0.00093 0.00084
Br38 0.00199 -0.00023 -0.00147
Br39 0.00151 -0.00035 -0.00064
Br40 0.02346 -0.03392 0.01164
Br41 -0.00163 -0.00022 -0.00019
Br42 -0.00229 0.00138 0.00644
Br43 -0.00085 0.00069 -0.00028
Br44 -0.00142 0.00091 -0.00042
Gd1 -0.00139 -0.00389 -0.00449
Gd2 -0.00042 -0.00241 0.00014
Gd3 0.00063 0.00082 -0.00030
Gd4 -0.00252 0.13146 0.00444
Ho1 0.00055 -0.00517 0.00243
Ho2 -0.00003 0.00247 0.00879
Ho3 -0.00179 0.00746 0.00479
Ho4 0.00160 -0.00242 -0.00372
Sc1 -0.01478 -0.02464 -0.00559
Sc2 -0.00271 -0.01544 -0.00108
Sc3 0.00357 0.00311 -0.00268
Sc4 -0.01460 -0.02471 -0.00336
Sn1 0.00049 0.00318 -0.00673
Sn2 -0.00008 -0.00052 0.00044
Sn3 -0.00112 -0.00490 0.00015
Sn4 0.00035 0.00189 0.00122

Gd4 moved by -0.00209 -0.00109 0.01481
Br1 -0.00164 -0.00035 0.00162
Br2 0.00615 -0.00854 0.00643
Br3 0.00182 0.00015 -0.00301
Br4 0.00098 -0.00129 0.00044
Br5 0.00072 0.00043 -0.00021
Br6 0.00125 -0.00044 -0.00144
Br7 0.00167 0.00055 0.00167
Br8 -0.00076 0.00388 -0.00335
Br9 -0.00101 0.00067 0.00235
Br10 -0.00113 0.00030 -0.00010
Br11 -0.00118 -0.00075 -0.00008
Br12 -0.00145 0.00101 0.00334
Br13 -0.00007 0.00099 0.00082
Br14 0.00156 -0.00060 -0.00436
Br15 0.00139 0.00143 0.00009
Br16 0.00045 -0.00405 0.00059
Br17 0.00066 -0.00003 -0.00418
Br18 0.00111 0.00022 0.00126
Br19 -0.00202 0.00209 -0.00163
Br20 -0.00152 0.00102 0.00398
Br21 -0.00096 -0.00091 -0.00185
Br22 -0.00124 0.00170 -0.00148
Br23 -0.03074 0.00626 0.04394
Br24 -0.00002 0.00107 0.00094
Br25 0.00267 0.00056 -0.00814
Br26 0.00193 0.00274 -0.00226
Br27 0.00141 -0.00008 -0.00266
Br28 0.00123 -0.00010 -0.00376
Br29 0.00869 0.00093 0.00780
Br30 -0.00203 -0.00003 -0.00140
Br31 -0.01635 0.00530 0.03680
Br32 -0.00203 -0.00025 -0.00361
Br33 -0.00053 -0.00009 -0.00075
Br34 -0.00165 0.00303 0.00478
Br35 0.00599 0.00005 0.00541
Br36 0.00143 -0.00173 -0.00381
Br37 0.00119 -0.00457 -0.00131
Br38 0.00069 0.00155 0.00039
Br39 0.00151 -0.00084 -0.00141
Br40 0.00852 -0.01046 0.00792
Br41 -0.00271 -0.00343 -0.00344
Br42 -0.00170 -0.00028 0.00458
Br43 0.00000 0.00222 -0.00271
Br44 -0.00100 0.00044 -0.00117
Gd1 -0.00054 0.00330 -0.00128
Gd2 0.00033 0.00023 0.00361
Gd3 0.00067 -0.00285 0.00910
Gd4 0.02778 0.00712 -0.12623
Ho1 0.00074 -0.00122 0.00229
Ho2 -0.00071 -0.00838 0.00466
Ho3 0.00155 -0.01464 0.01178
Ho4 0.00169 0.00639 0.00268
Sc1 -0.00462 0.00051 -0.01142
Sc2 -0.00035 -0.00255 -0.00421
Sc3 -0.00832 0.00457 0.02793
Sc4 -0.00482 0.00013 -0.01292
Sn1 0.00600 0.00813 0.00622
Sn2 -0.00015 0.00068 0.00489
Sn3 -0.00076 -0.00236 -0.00040
Sn4 0.00023 0.00118 0.00626

Gd4 moved by 0.00209 0.00109 -0.01481
Br1 -0.00121 -0.00035 -0.00103
Br2 -0.00823 0.00876 -0.00680
Br3 0.00190 0.00013 -0.00003
Br4 0.00086 0.00040 0.00038
Br5 0.00110 0.00012 -0.00034
Br6 0.00100 0.00017 0.00086
Br7 0.00058 -0.00067 -0.00026
Br8 -0.00208 -0.00279 0.00248
Br9 0.00031 -0.00003 -0.00104
Br10 -0.00148 0.00044 0.00195
Br11 -0.00139 0.00053 0.00103
Br12 -0.00107 0.00087 -0.00201
Br13 -0.00124 -0.00001 -0.00092
Br14 0.00125 -0.00107 0.00256
Br15 0.00089 -0.00153 0.00053
Br16 0.00197 0.00212 -0.00014
Br17 0.00100 -0.00033 0.00502
Br18 0.00038 -0.00072 -0.00074
Br19 -0.00176 -0.00074 -0.00048
Br20 0.00035 -0.00095 -0.00259
Br21 -0.00112 0.00246 0.00247
Br22 -0.00168 0.00146 0.00072
Br23 0.02914 -0.00726 -0.04531
Br24 -0.00089 -0.00014 -0.00078
Br25 0.00036 -0.00047 0.00557
Br26 -0.00017 -0.00340 0.00238
Br27 0.00159 0.00122 0.00208
Br28 0.00143 -0.00079 0.00355
Br29 -0.00594 -0.00176 -0.00541
Br30 -0.00142 0.00149 -0.00079
Br31 0.01540 -0.00489 -0.03444
Br32 0.00008 0.00087 0.00519
Br33 -0.00134 -0.00029 0.00177
Br34 -0.00206 -0.00241 -0.00261
Br35 -0.00768 -0.00039 -0.00616
Br36 0.00164 -0.00051 0.00088
Br37 0.00020 0.00412 0.00129
Br38 0.00072 -0.00359 0.00026
Br39 0.00121 -0.00079 0.00168
Br40 -0.00636 0.00907 -0.00716
Br41 -0.00027 0.00389 0.00175
Br42 0.00093 -0.00004 -0.00392
Br43 -0.00139 -0.00119 0.00355
Br44 -0.00170 0.00060 0.00013
Gd1 0.00084 -0.00187 -0.00067
Gd2 -0.00033 -0.00109 -0.00252
Gd3 -0.00015 0.00044 -0.00875
Gd4 -0.02948 -0.00651 0.12276
Ho1 0.00057 0.00064 0.00131
Ho2 0.00137 0.00626 -0.00142
Ho3 -0.00213 0.01451 -0.01388
Ho4 -0.00099 -0.00577 0.00107
Sc1 0.00536 0.00091 0.00846
Sc2 -0.00009 0.00041 0.00176
Sc3 0.00998 -0.00473 -0.02334
Sc4 0.00546 0.00189 0.01001
Sn1 -0.00530 -0.01028 -0.00994
Sn2 0.00013 -0.00070 -0.00247
Sn3 0.00062 0.00267 -0.00313
Sn4 0.00032 0.00158 -0.00438

Ho1 moved by 0.01500 -0.00002 0.00000
Br1 -0.00185 -0.00043 0.00179
Br2 -0.00139 0.00001 -0.00031
Br3 0.01641 -0.00370 -0.01949
Br4 0.03871 0.01127 0.01519
Br5 0.00084 0.00030 -0.00002
Br6 0.00189 0.00042 0.00111
Br7 0.00132 0.00147 0.00155
Br8 -0.00115 -0.00058 -0.00026
Br9 0.00409 -0.00096 -0.01181
Br10 -0.00105 0.00039 0.00161
Br11 0.00028 -0.00006 0.00004
Br12 -0.00141 0.00095 0.00106
Br13 -0.00223 0.00014 0.00012
Br14 0.00253 -0.00171 -0.00175
Br15 0.01780 -0.01574 0.00783
Br16 0.00118 -0.00094 0.00045
Br17 0.00079 -0.00007 0.00044
Br18 0.00011 -0.00125 0.00119
Br19 0.03679 0.01346 0.01382
Br20 -0.00063 -0.00037 0.00205
Br21 -0.00088 0.00069 0.00096
Br22 -0.00062 0.00188 -0.00120
Br23 -0.00174 -0.00040 0.00106
Br24 -0.00136 0.00184 0.00004
Br25 0.00152 -0.00016 -0.00122
Br26 0.00150 -0.00209 0.00054
Br27 0.00147 0.00057 -0.00026
Br28 0.00127 -0.00057 0.00000
Br29 0.00112 -0.00079 0.00128
Br30 0.01462 -0.01527 0.00643
Br31 0.00042 -0.00021 -0.00067
Br32 -0.00096 0.00022 0.00079
Br33 -0.00085 -0.00059 0.00047
Br34 -0.00188 0.00037 0.00123
Br35 -0.00072 -0.00021 -0.00043
Br36 0.00268 -0.00222 -0.00031
Br37 0.00087 -0.00154 0.00020
Br38 0.00068 -0.00098 0.00043
Br39 0.00123 -0.00120 0.00088
Br40 0.00102 -0.00060 0.00029
Br41 -0.00095 -0.00165 -0.00036
Br42 0.00125 -0.00066 -0.00126
Br43 -0.00066 0.00050 0.00079
Br44 -0.00079 0.00016 -0.00105
Gd1 -0.00007 0.00095 -0.00261
Gd2 -0.00367 0.00443 -0.00230
Gd3 0.00036 -0.00062 0.00048
Gd4 -0.00054 0.00064 -0.00162
Ho1 -0.10762 -0.00939 0.00488
Ho2 -0.01220 0.01165 -0.00456
Ho3 -0.00026 -0.00008 -0.00125
Ho4 -0.01223 0.01391 -0.00418
Sc1 0.00207 0.00105 -0.00218
Sc2 0.00593 -0.00292 -0.00958
Sc3 0.00078 0.00153 0.00232
Sc4 0.00045 0.00008 -0.00036
Sn1 0.00040 -0.00112 -0.00210
Sn2 -0.00442 -0.00222 0.00219
Sn3 -0.00015 0.00009 -0.00273
Sn4 -0.00010 0.00231 0.00037

Ho1 moved by -0.01500 0.00002 0.00000
Br1 -0.00100 -0.00027 -0.00119
Br2 -0.00066 0.00015 0.00005
Br3 -0.01266 0.00401 0.01692
Br4 -0.03891 -0.01362 -0.01527
Br5 0.00098 0.00026 -0.00052
Br6 0.00037 -0.00069 -0.00167
Br7 0.00093 -0.00161 -0.00013
Br8 -0.00171 0.00166 -0.00060
Br9 -0.00479 0.00154 0.01270
Br10 -0.00155 0.00035 0.00025
Br11 -0.00285 -0.00015 0.00090
Br12 -0.00111 0.00094 0.00030
Br13 0.00094 0.00087 -0.00021
Br14 0.00030 0.00002 -0.00006
Br15 -0.01541 0.01598 -0.00730
Br16 0.00123 -0.00101 0.00000
Br17 0.00086 -0.00029 0.00038
Br18 0.00140 0.00078 -0.00067
Br19 -0.03867 -0.01071 -0.01507
Br20 -0.00053 0.00043 -0.00068
Br21 -0.00119 0.00085 -0.00034
Br22 -0.00230 0.00128 0.00044
Br23 -0.00173 -0.00039 0.00100
Br24 0.00044 -0.00093 0.00012
Br25 0.00151 0.00025 -0.00137
Br26 0.00027 0.00141 -0.00039
Br27 0.00152 0.00057 -0.00036
Br28 0.00139 -0.00033 -0.00023
Br29 0.00145 -0.00013 0.00094
Br30 -0.01817 0.01640 -0.00854
Br31 0.00029 0.00004 -0.00036
Br32 -0.00098 0.00040 0.00081
Br33 -0.00101 0.00021 0.00055
Br34 -0.00184 0.00028 0.00099
Br35 -0.00074 0.00001 -0.00016
Br36 0.00039 -0.00001 -0.00264
Br37 0.00052 0.00111 -0.00020
Br38 0.00073 -0.00104 0.00023
Br39 0.00149 -0.00043 -0.00060
Br40 0.00112 -0.00077 0.00034
Br41 -0.00204 0.00214 -0.00134
Br42 -0.00202 0.00037 0.00190
Br43 -0.00074 0.00054 0.00004
Br44 -0.00191 0.00088 0.00001
Gd1 0.00036 0.00048 0.00063
Gd2 0.00366 -0.00528 0.00338
Gd3 0.00016 -0.00179 -0.00012
Gd4 -0.00106 0.00037 -0.00189
Ho1 0.10907 0.00887 -0.00133
Ho2 0.01276 -0.01365 0.00778
Ho3 -0.00033 -0.00016 -0.00077
Ho4 0.01300 -0.01339 0.00798
Sc1 -0.00137 0.00025 -0.00077
Sc2 -0.00641 0.00078 0.00717
Sc3 0.00091 -0.00173 0.00218
Sc4 0.00023 0.00206 -0.00258
Sn1 0.00032 -0.00096 -0.00158
Sn2 0.00438 0.00220 0.00024
Sn3 0.00002 0.00020 -0.00081
Sn4 0.00065 0.00045 0.00152

Ho1 moved by -0.00190 0.01488 0.00000
Br1 -0.00117 0.00045 -0.00039
Br2 -0.00035 -0.00135 0.00103
Br3 -0.00260 0.00761 0.00206
Br4 0.01551 0.01221 0.00598
Br5 0.00105 0.00101 -0.00030
Br6 0.00129 0.00106 -0.00081
Br7 0.00128 0.00043 0.00011
Br8 -0.00295 -0.00600 -0.00080
Br9 -0.00340 0.00210 0.00698
Br10 -0.00129 0.00093 0.00120
Br11 -0.00123 0.00318 0.00102
Br12 -0.00124 0.00149 0.00169
Br13 0.00065 0.00333 -0.00007
Br14 0.00042 -0.00309 -0.00609
Br15 -0.02533 0.04135 -0.01419
Br16 0.00116 -0.00065 0.00019
Br17 0.00076 -0.00016 -0.00043
Br18 0.00140 0.00206 -0.00002
Br19 0.01239 0.01302 0.00419
Br20 -0.00323 0.00032 0.00717
Br21 -0.00113 0.00127 -0.00075
Br22 -0.00085 0.00122 -0.00121
Br23 -0.00178 -0.00108 0.00122
Br24 -0.00092 0.00102 -0.00067
Br25 0.00145 -0.00178 -0.00109
Br26 -0.00067 -0.00645 0.00003
Br27 0.00137 -0.00015 -0.00038
Br28 0.00102 -0.00165 -0.00018
Br29 0.00115 -0.00142 0.00169
Br30 -0.02574 0.03682 -0.01372
Br31 0.00045 -0.00115 -0.00070
Br32 -0.00101 -0.00027 0.00021
Br33 -0.00105 -0.00224 0.00026
Br34 -0.00185 -0.00023 -0.00004
Br35 -0.00089 -0.00204 -0.00049
Br36 0.00061 -0.00085 0.00373
Br37 -0.00080 -0.00708 0.00038
Br38 0.00077 -0.00134 0.00022
Br39 0.00151 -0.00097 0.00070
Br40 0.00071 -0.00246 -0.00014
Br41 -0.00309 -0.00562 -0.00047
Br42 0.00155 -0.00160 -0.00563
Br43 -0.00085 0.00011 0.00106
Br44 -0.00267 -0.00030 0.00127
Gd1 -0.00019 -0.00114 -0.00069
Gd2 0.00176 -0.00808 -0.00542
Gd3 0.00161 0.00290 0.00318
Gd4 -0.00054 0.00540 -0.00231
Ho1 0.00526 -0.14576 -0.00054
Ho2 0.01564 0.02597 0.00505
Ho3 0.00010 0.00169 -0.00061
Ho4 0.01493 0.02748 0.00473
Sc1 0.00081 -0.00280 -0.00811
Sc2 -0.00309 -0.00412 0.00364
Sc3 0.00244 0.01241 0.00195
Sc4 -0.00081 0.00350 0.00369
Sn1 0.00047 -0.00046 -0.00127
Sn2 0.00004 -0.00353 0.00556
Sn3 -0.00016 -0.00044 -0.00198
Sn4 0.00134 0.00591 -0.00070

Ho1 moved by 0.00190 -0.01488 0.00000
Br1 -0.00168 -0.00114 0.00099
Br2 -0.00169 0.00151 -0.00128
Br3 0.00653 -0.00742 -0.00544
Br4 -0.01396 -0.01315 -0.00525
Br5 0.00077 -0.00045 -0.00024
Br6 0.00097 -0.00133 0.00024
Br7 0.00097 -0.00057 0.00130
Br8 0.00008 0.00706 -0.00006
Br9 0.00260 -0.00134 -0.00547
Br10 -0.00131 -0.00019 0.00066
Br11 -0.00134 -0.00341 -0.00008
Br12 -0.00128 0.00041 -0.00032
Br13 -0.00194 -0.00231 -0.00002
Br14 0.00238 0.00141 0.00427
Br15 0.02616 -0.03827 0.01379
Br16 0.00125 -0.00130 0.00026
Br17 0.00090 -0.00019 0.00126
Br18 0.00011 -0.00252 0.00053
Br19 -0.01591 -0.01161 -0.00622
Br20 0.00205 -0.00027 -0.00580
Br21 -0.00095 0.00027 0.00138
Br22 -0.00206 0.00195 0.00044
Br23 -0.00169 0.00029 0.00085
Br24 0.00000 -0.00012 0.00082
Br25 0.00158 0.00187 -0.00152
Br26 0.00244 0.00578 0.00011
Br27 0.00162 0.00129 -0.00024
Br28 0.00165 0.00076 -0.00005
Br29 0.00143 0.00050 0.00053
Br30 0.02368 -0.03830 0.01261
Br31 0.00026 0.00097 -0.00032
Br32 -0.00093 0.00089 0.00139
Br33 -0.00082 0.00186 0.00075
Br34 -0.00187 0.00088 0.00227
Br35 -0.00056 0.00184 -0.00010
Br36 0.00248 -0.00139 -0.00668
Br37 0.00220 0.00667 -0.00038
Br38 0.00064 -0.00069 0.00043
Br39 0.00121 -0.00067 -0.00042
Br40 0.00143 0.00108 0.00077
Br41 0.00011 0.00610 -0.00121
Br42 -0.00231 0.00130 0.00629
Br43 -0.00054 0.00093 -0.00024
Br44 -0.00003 0.00133 -0.00233
Gd1 0.00048 0.00257 -0.00128
Gd2 -0.00178 0.00729 0.00652
Gd3 -0.00108 -0.00532 -0.00281
Gd4 -0.00106 -0.00439 -0.00122
Ho1 -0.00389 0.14489 0.00417
Ho2 -0.01479 -0.02774 -0.00175
Ho3 -0.00068 -0.00193 -0.00141
Ho4 -0.01445 -0.02721 -0.00099
Sc1 -0.00012 0.00406 0.00514
Sc2 0.00260 0.00199 -0.00601
Sc3 -0.00075 -0.01260 0.00255
Sc4 0.00150 -0.00134 -0.00665
Sn1 0.00026 -0.00163 -0.00242
Sn2 -0.00008 0.00349 -0.00316
Sn3 0.00003 0.00074 -0.00156
Sn4 -0.00080 -0.00315 0.00260

Ho1 moved by -0.00209 -0.00109 0.01481
Br1 -0.00022 0.00012 -0.00639
Br2 -0.00072 0.00153 -0.00037
Br3 -0.02740 0.00841 0.04392
Br4 0.00986 0.00070 0.00746
Br5 0.00127 0.00037 -0.00148
Br6 0.00017 -0.00069 -0.00450
Br7 0.00004 -0.00382 -0.00158
Br8 -0.00107 0.00112 0.00059
Br9 -0.01290 0.00369 0.03013
Br10 -0.00141 0.00064 -0.00276
Br11 -0.00135 -0.00084 -0.00135
Br12 -0.00094 0.00112 -0.00293
Br13 0.00059 0.00389 -0.00208
Br14 0.00117 -0.00102 0.00140
Br15 0.00927 -0.01045 0.00792
Br16 0.00141 -0.00085 -0.00086
Br17 0.00091 -0.00180 -0.00188
Br18 0.00157 0.00294 -0.00247
Br19 0.00616 0.00186 0.00629
Br20 -0.00122 0.00102 0.00312
Br21 -0.00123 0.00096 -0.00451
Br22 -0.00221 -0.00143 -0.00005
Br23 -0.00181 -0.00038 -0.00050
Br24 -0.00041 -0.00384 -0.00124
Br25 0.00125 0.00000 0.00009
Br26 0.00152 0.00003 0.00100
Br27 0.00161 -0.00003 -0.00093
Br28 0.00152 -0.00050 -0.00121
Br29 0.00116 0.00101 0.00047
Br30 0.00682 -0.01031 0.00782
Br31 -0.00033 0.00026 0.00128
Br32 -0.00085 0.00003 -0.00043
Br33 -0.00112 -0.00004 0.00056
Br34 -0.00187 -0.00034 -0.00149
Br35 -0.00065 -0.00104 -0.00030
Br36 0.00192 0.00177 0.00155
Br37 0.00112 0.00050 0.00081
Br38 0.00100 -0.00106 -0.00031
Br39 0.00203 0.00083 -0.00309
Br40 0.00071 -0.00146 0.00003
Br41 -0.00090 0.00067 0.00016
Br42 -0.00151 -0.00043 0.00383
Br43 -0.00056 0.00053 -0.00125
Br44 -0.00138 0.00312 -0.00053
Gd1 0.00054 -0.00081 0.00788
Gd2 0.00189 -0.01446 0.01348
Gd3 -0.00034 0.00143 0.00016
Gd4 -0.00074 -0.00047 -0.00126
Ho1 0.01958 0.00989 -0.12057
Ho2 -0.00455 -0.00175 -0.00867
Ho3 0.00007 0.00049 0.00223
Ho4 -0.00458 -0.00066 -0.01004
Sc1 -0.00077 -0.00598 0.00189
Sc2 -0.00996 0.00363 0.02453
Sc3 0.00082 -0.00154 -0.00085
Sc4 0.00154 0.00664 -0.00032
Sn1 0.00025 -0.00034 0.00204
Sn2 0.00562 0.00853 0.00945
Sn3 0.00002 -0.00016 0.00364
Sn4 -0.00043 -0.00119 0.00246

Ho1 moved by 0.00209 0.00109 -0.01481
Br1 -0.00263 -0.00082 0.00698
Br2 -0.00133 -0.00137 0.00010
Br3 0.02926 -0.00778 -0.04337
Br4 -0.00778 -0.00144 -0.00645
Br5 0.00055 0.00020 0.00094
Br6 0.00209 0.00041 0.00395
Br7 0.00221 0.00371 0.00301
Br8 -0.00178 -0.00003 -0.00144
Br9 0.01381 -0.00359 -0.03223
Br10 -0.00120 0.00009 0.00461
Br11 -0.00123 0.00062 0.00229
Br12 -0.00158 0.00077 0.00429
Br13 -0.00190 -0.00289 0.00200
Br14 0.00165 -0.00064 -0.00317
Br15 -0.00696 0.01029 -0.00717
Br16 0.00100 -0.00111 0.00131
Br17 0.00075 0.00143 0.00270
Br18 -0.00008 -0.00343 0.00300
Br19 -0.01017 -0.00063 -0.00859
Br20 0.00007 -0.00097 -0.00182
Br21 -0.00085 0.00057 0.00512
Br22 -0.00071 0.00457 -0.00071
Br23 -0.00166 -0.00040 0.00255
Br24 -0.00052 0.00477 0.00141
Br25 0.00178 0.00009 -0.00267
Br26 0.00025 -0.00067 -0.00086
Br27 0.00138 0.00117 0.00031
Br28 0.00114 -0.00039 0.00099
Br29 0.00142 -0.00194 0.00175
Br30 -0.01027 0.01177 -0.01016
Br31 0.00105 -0.00044 -0.00233
Br32 -0.00109 0.00059 0.00203
Br33 -0.00074 -0.00034 0.00046
Br34 -0.00185 0.00099 0.00371
Br35 -0.00081 0.00085 -0.00030
Br36 0.00114 -0.00398 -0.00444
Br37 0.00026 -0.00095 -0.00081
Br38 0.00041 -0.00096 0.00097
Br39 0.00070 -0.00245 0.00337
Br40 0.00143 0.00010 0.00059
Br41 -0.00208 -0.00021 -0.00184
Br42 0.00077 0.00013 -0.00324
Br43 -0.00083 0.00051 0.00209
Br44 -0.00132 -0.00207 -0.00051
Gd1 -0.00025 0.00224 -0.00986
Gd2 -0.00189 0.01351 -0.01231
Gd3 0.00086 -0.00383 0.00017
Gd4 -0.00087 0.00148 -0.00223
Ho1 -0.01812 -0.01022 0.12394
Ho2 0.00517 -0.00045 0.01195
Ho3 -0.00065 -0.00073 -0.00426
Ho4 0.00530 0.00138 0.01379
Sc1 0.00147 0.00732 -0.00481
Sc2 0.00955 -0.00582 -0.02710
Sc3 0.00087 0.00133 0.00535
Sc4 -0.00088 -0.00453 -0.00259
Sn1 0.00048 -0.00173 -0.00572
Sn2 -0.00560 -0.00848 -0.00700
Sn3 -0.00016 0.00044 -0.00718
Sn4 0.00098 0.00394 -0.00059

Ho2 moved by 0.01500 -0.00002 0.00000
Br1 -0.00144 -0.00023 0.00034
Br2 -0.00254 -0.00030 -0.00007
Br3 0.00267 -0.00088 -0.00003
Br4 0.00105 -0.00190 0.00060
Br5 0.00089 0.00035 -0.00011
Br6 0.00105 -0.00028 0.00010
Br7 0.00108 0.00001 0.00067
Br8 0.03905 0.01370 0.01302
Br9 0.00110 -0.00019 -0.00097
Br10 -0.00127 0.00036 0.00109
Br11 -0.00076 -0.00075 0.00008
Br12 -0.00157 0.00119 0.00218
Br13 -0.00151 0.00189 -0.00005
Br14 0.01574 -0.00297 -0.01691
Br15 0.04144 0.01221 0.01327
Br16 0.00113 -0.00109 0.00044
Br17 0.00119 -0.00062 0.00190
Br18 0.00093 0.00116 0.00106
Br19 0.01319 -0.01469 0.00718
Br20 0.00434 -0.00190 -0.01296
Br21 -0.00082 0.00064 0.00139
Br22 -0.00011 0.00166 -0.00093
Br23 -0.00180 -0.00044 0.00151
Br24 -0.00047 0.00041 -0.00004
Br25 0.00353 -0.00033 -0.00256
Br26 0.01622 -0.01495 0.00876
Br27 0.00148 0.00066 -0.00013
Br28 0.00128 -0.00016 0.00007
Br29 0.00075 -0.00146 0.00211
Br30 -0.00107 -0.00117 -0.00062
Br31 0.00064 -0.00053 0.00090
Br32 -0.00085 0.00028 0.00128
Br33 -0.00066 -0.00065 -0.00059
Br34 -0.00189 0.00032 0.00113
Br35 -0.00101 -0.00010 -0.00042
Br36 0.00155 -0.00143 -0.00155
Br37 0.00145 -0.00165 0.00043
Br38 0.00070 -0.00101 0.00038
Br39 0.00132 -0.00094 0.00030
Br40 0.00092 -0.00097 0.00044
Br41 -0.00131 -0.00148 -0.00072
Br42 -0.00032 -0.00029 0.00019
Br43 -0.00066 0.00049 0.00041
Br44 -0.00126 0.00026 -0.00054
Gd1 0.00014 0.00071 -0.00203
Gd2 -0.00035 0.00040 -0.00011
Gd3 -0.00613 -0.00416 0.00056
Gd4 0.00086 0.00109 -0.00253
Ho1 -0.01178 0.01338 -0.00384
Ho2 -0.10676 -0.00988 0.00493
Ho3 -0.00033 -0.00016 -0.00137
Ho4 0.00018 0.00229 0.00187
Sc1 0.00606 -0.00158 -0.00961
Sc2 -0.00023 -0.00201 -0.00014
Sc3 -0.01343 0.01278 -0.00428
Sc4 0.00062 0.00112 -0.00137
Sn1 0.00013 -0.00092 -0.00330
Sn2 -0.00223 0.00276 0.00005
Sn3 -0.00007 0.00011 -0.00200
Sn4 -0.00006 0.00183 0.00110

Ho2 moved by -0.01500 0.00002 0.00000
Br1 -0.00141 -0.00047 0.00027
Br2 0.00051 0.00046 -0.00018
Br3 0.00105 0.00118 -0.00304
Br4 0.00079 0.00102 0.00021
Br5 0.00093 0.00021 -0.00044
Br6 0.00120 0.00000 -0.00068
Br7 0.00117 -0.00014 0.00074
Br8 -0.03997 -0.01119 -0.01305
Br9 -0.00181 0.00083 0.00227
Br10 -0.00134 0.00037 0.00077
Br11 -0.00181 0.00053 0.00087
Br12 -0.00095 0.00070 -0.00083
Br13 0.00021 -0.00090 -0.00005
Br14 -0.01283 0.00136 0.01544
Br15 -0.04137 -0.01386 -0.01346
Br16 0.00128 -0.00086 0.00001
Br17 0.00047 0.00025 -0.00107
Br18 0.00057 -0.00165 -0.00054
Br19 -0.01714 0.01579 -0.00924
Br20 -0.00553 0.00190 0.01392
Br21 -0.00125 0.00090 -0.00076
Br22 -0.00279 0.00150 0.00015
Br23 -0.00167 -0.00034 0.00055
Br24 -0.00045 0.00051 0.00019
Br25 -0.00048 0.00040 -0.00005
Br26 -0.01429 0.01452 -0.00867
Br27 0.00151 0.00048 -0.00049
Br28 0.00138 -0.00074 -0.00029
Br29 0.00183 0.00055 0.00011
Br30 -0.00239 0.00265 -0.00157
Br31 0.00006 0.00035 -0.00191
Br32 -0.00109 0.00034 0.00031
Br33 -0.00121 0.00026 0.00160
Br34 -0.00183 0.00033 0.00109
Br35 -0.00045 -0.00009 -0.00018
Br36 0.00153 -0.00080 -0.00138
Br37 -0.00006 0.00121 -0.00042
Br38 0.00071 -0.00102 0.00028
Br39 0.00141 -0.00069 -0.00002
Br40 0.00121 -0.00040 0.00019
Br41 -0.00168 0.00195 -0.00096
Br42 -0.00043 -0.00002 0.00044
Br43 -0.00074 0.00055 0.00042
Br44 -0.00144 0.00078 -0.00050
Gd1 0.00015 0.00073 0.00006
Gd2 0.00036 -0.00127 0.00121
Gd3 0.00660 0.00174 -0.00018
Gd4 -0.00246 -0.00008 -0.00099
Ho1 0.01317 -0.01404 0.00750
Ho2 0.10769 0.00795 -0.00165
Ho3 -0.00026 -0.00008 -0.00065
Ho4 0.00051 -0.00170 0.00190
Sc1 -0.00539 0.00288 0.00672
Sc2 -0.00021 -0.00013 -0.00233
Sc3 0.01502 -0.01290 0.00873
Sc4 0.00005 0.00101 -0.00157
Sn1 0.00059 -0.00116 -0.00039
Sn2 0.00220 -0.00275 0.00235
Sn3 -0.00007 0.00018 -0.00155
Sn4 0.00061 0.00092 0.00078

Ho2 moved by -0.00190 0.01488 0.00000
Br1 -0.00127 -0.00061 -0.00090
Br2 0.00043 0.00320 -0.00015
Br3 0.00107 -0.00237 0.00347
Br4 -0.00079 -0.00712 0.00036
Br5 0.00095 -0.00041 -0.00043
Br6 0.00133 -0.00009 0.00049
Br7 0.00075 -0.00204 0.00037
Br8 0.01352 0.01294 0.00434
Br9 0.00161 -0.00137 -0.00533
Br10 -0.00150 -0.00004 0.00130
Br11 -0.00257 0.00035 0.00201
Br12 -0.00093 0.00137 -0.00044
Br13 -0.00117 0.00075 -0.00088
Br14 -0.00449 0.00559 0.00930
Br15 0.01587 0.01246 0.00492
Br16 0.00144 -0.00013 0.00012
Br17 0.00083 0.00162 -0.00041
Br18 0.00083 -0.00008 -0.00051
Br19 -0.02492 0.03735 -0.01589
Br20 -0.00326 0.00187 0.00633
Br21 -0.00094 0.00119 0.00080
Br22 -0.00175 0.00521 -0.00053
Br23 -0.00196 -0.00026 0.00190
Br24 -0.00080 -0.00161 -0.00013
Br25 0.00139 -0.00041 -0.00660
Br26 -0.02463 0.04128 -0.01744
Br27 0.00152 0.00112 -0.00040
Br28 0.00107 -0.00075 -0.00120
Br29 0.00186 0.00222 0.00053
Br30 -0.00301 -0.00540 -0.00079
Br31 -0.00262 0.00004 0.00598
Br32 -0.00091 0.00078 0.00010
Br33 -0.00063 -0.00129 -0.00052
Br34 -0.00191 -0.00024 0.00129
Br35 0.00004 -0.00219 0.00088
Br36 0.00122 -0.00299 -0.00201
Br37 -0.00084 -0.00698 0.00030
Br38 0.00052 -0.00179 0.00026
Br39 0.00115 -0.00216 -0.00005
Br40 0.00086 -0.00157 0.00073
Br41 -0.00349 -0.00592 -0.00100
Br42 -0.00027 -0.00121 0.00013
Br43 -0.00076 0.00012 -0.00072
Br44 -0.00165 -0.00177 -0.00051
Gd1 0.00032 0.00035 -0.00068
Gd2 0.00045 0.00492 -0.00234
Gd3 0.00131 -0.00440 0.00770
Gd4 -0.00045 -0.00299 -0.00920
Ho1 0.01471 0.02629 0.00573
Ho2 0.00499 -0.14711 -0.00346
Ho3 -0.00047 0.00022 -0.00028
Ho4 0.00251 0.01364 0.00169
Sc1 -0.00282 -0.00154 0.00494
Sc2 -0.00128 0.00199 0.00403
Sc3 0.01656 0.02566 0.00755
Sc4 0.00041 0.00598 -0.00222
Sn1 0.00008 -0.00304 -0.00115
Sn2 0.00062 -0.00656 -0.00353
Sn3 0.00034 0.00217 -0.00129
Sn4 0.00149 0.00579 0.00342

Ho2 moved by 0.00190 -0.01488 0.00000
Br1 -0.00159 -0.00009 0.00151
Br2 -0.00246 -0.00302 -0.00010
Br3 0.00266 0.00266 -0.00654
Br4 0.00263 0.00626 0.00046
Br5 0.00087 0.00096 -0.00011
Br6 0.00091 -0.00018 -0.00107
Br7 0.00150 0.00191 0.00105
Br8 -0.01610 -0.01180 -0.00511
Br9 -0.00231 0.00201 0.00666
Br10 -0.00110 0.00077 0.00055
Br11 0.00000 -0.00058 -0.00107
Br12 -0.00158 0.00052 0.00179
Br13 -0.00013 0.00024 0.00078
Br14 0.00742 -0.00744 -0.01125
Br15 -0.01386 -0.01262 -0.00436
Br16 0.00097 -0.00182 0.00033
Br17 0.00083 -0.00199 0.00124
Br18 0.00067 -0.00042 0.00103
Br19 0.02243 -0.03900 0.01496
Br20 0.00202 -0.00170 -0.00482
Br21 -0.00114 0.00035 -0.00018
Br22 -0.00116 -0.00207 -0.00024
Br23 -0.00151 -0.00053 0.00016
Br24 -0.00012 0.00252 0.00029
Br25 0.00163 0.00052 0.00397
Br26 0.02507 -0.03880 0.01641
Br27 0.00147 0.00002 -0.00022
Br28 0.00159 -0.00014 0.00098
Br29 0.00072 -0.00312 0.00169
Br30 -0.00043 0.00687 -0.00140
Br31 0.00331 -0.00021 -0.00699
Br32 -0.00103 -0.00016 0.00149
Br33 -0.00124 0.00093 0.00153
Br34 -0.00181 0.00089 0.00094
Br35 -0.00149 0.00199 -0.00147
Br36 0.00185 0.00076 -0.00092
Br37 0.00222 0.00654 -0.00030
Br38 0.00089 -0.00023 0.00040
Br39 0.00157 0.00052 0.00033
Br40 0.00128 0.00021 -0.00010
Br41 0.00050 0.00638 -0.00069
Br42 -0.00049 0.00091 0.00050
Br43 -0.00063 0.00093 0.00154
Br44 -0.00104 0.00281 -0.00053
Gd1 -0.00003 0.00109 -0.00128
Gd2 -0.00044 -0.00579 0.00345
Gd3 -0.00082 0.00194 -0.00738
Gd4 -0.00115 0.00397 0.00565
Ho1 -0.01361 -0.02715 -0.00214
Ho2 -0.00429 0.14493 0.00663
Ho3 -0.00012 -0.00047 -0.00174
Ho4 -0.00182 -0.01305 0.00208
Sc1 0.00347 0.00286 -0.00779
Sc2 0.00085 -0.00411 -0.00651
Sc3 -0.01467 -0.02557 -0.00300
Sc4 0.00027 -0.00384 -0.00073
Sn1 0.00064 0.00096 -0.00254
Sn2 -0.00064 0.00661 0.00595
Sn3 -0.00047 -0.00188 -0.00225
Sn4 -0.00094 -0.00304 -0.00153

Ho2 moved by -0.00209 -0.00109 0.01481
Br1 -0.00133 -0.00084 -0.00202
Br2 0.00016 0.00289 -0.00208
Br3 0.00159 0.00097 -0.00020
Br4 0.00147 0.00017 0.00137
Br5 0.00115 -0.00017 -0.00123
Br6 0.00206 0.00140 -0.00235
Br7 0.00072 -0.00087 0.00041
Br8 0.00594 0.00134 0.00633
Br9 -0.00139 0.00006 0.00389
Br10 -0.00123 0.00050 -0.00045
Br11 -0.00144 0.00263 0.00069
Br12 -0.00045 -0.00007 -0.00625
Br13 -0.00052 -0.00399 -0.00145
Br14 -0.02738 0.00720 0.04385
Br15 0.00745 0.00021 0.00593
Br16 0.00168 -0.00026 -0.00087
Br17 0.00036 0.00097 -0.00458
Br18 -0.00020 -0.00379 -0.00208
Br19 0.00727 -0.01172 0.00868
Br20 -0.01358 0.00482 0.03108
Br21 -0.00115 0.00160 -0.00478
Br22 -0.00120 0.00260 -0.00209
Br23 -0.00168 0.00027 -0.00220
Br24 -0.00053 -0.00048 0.00005
Br25 0.00040 -0.00225 0.00333
Br26 0.01099 -0.01252 0.00934
Br27 0.00167 0.00026 -0.00130
Br28 0.00146 -0.00201 -0.00187
Br29 0.00193 0.00292 -0.00180
Br30 -0.00116 0.00118 -0.00009
Br31 -0.00049 0.00074 0.00262
Br32 -0.00094 0.00007 -0.00245
Br33 -0.00092 -0.00270 0.00055
Br34 -0.00185 0.00019 -0.00059
Br35 -0.00052 0.00130 -0.00062
Br36 0.00147 -0.00070 -0.00009
Br37 0.00130 0.00030 0.00095
Br38 0.00080 -0.00133 -0.00018
Br39 0.00145 -0.00097 -0.00157
Br40 0.00099 0.00047 -0.00017
Br41 -0.00105 0.00065 0.00027
Br42 -0.00101 0.00010 0.00186
Br43 -0.00059 0.00014 -0.00094
Br44 -0.00154 0.00047 -0.00050
Gd1 0.00043 0.00028 0.00567
Gd2 -0.00079 -0.00259 0.00138
Gd3 0.00838 0.00909 0.01135
Gd4 -0.00199 -0.00653 0.00129
Ho1 -0.00462 -0.00161 -0.00861
Ho2 0.01916 0.00631 -0.12118
Ho3 -0.00005 0.00023 0.00327
Ho4 0.00024 -0.00092 -0.00135
Sc1 -0.00861 0.00668 0.02430
Sc2 0.00108 0.00428 -0.00006
Sc3 -0.00504 -0.00093 -0.01006
Sc4 0.00052 0.00060 -0.00072
Sn1 0.00050 -0.00188 0.00541
Sn2 0.00026 -0.01017 0.00984
Sn3 0.00009 0.00089 0.00113
Sn4 0.00032 0.00451 0.00192

Ho2 moved by 0.00209 0.00109 -0.01481
Br1 -0.00152 0.00015 0.00263
Br2 -0.00220 -0.00273 0.00184
Br3 0.00213 -0.00069 -0.00281
Br4 0.00036 -0.00106 -0.00055
Br5 0.00067 0.00074 0.00069
Br6 0.00020 -0.00166 0.00177
Br7 0.00154 0.00074 0.00100
Br8 -0.00906 -0.00041 -0.00736
Br9 0.00072 0.00057 -0.00265
Br10 -0.00138 0.00024 0.00231
Br11 -0.00114 -0.00283 0.00026
Br12 -0.00207 0.00197 0.00759
Br13 -0.00080 0.00501 0.00137
Br14 0.02854 -0.00806 -0.04211
Br15 -0.00487 -0.00014 -0.00517
Br16 0.00073 -0.00169 0.00132
Br17 0.00131 -0.00133 0.00542
Br18 0.00170 0.00333 0.00261
Br19 -0.01103 0.01298 -0.01093
Br20 0.01402 -0.00543 -0.03312
Br21 -0.00093 -0.00006 0.00539
Br22 -0.00171 0.00057 0.00131
Br23 -0.00179 -0.00106 0.00426
Br24 -0.00040 0.00140 0.00010
Br25 0.00261 0.00232 -0.00589
Br26 -0.00924 0.01189 -0.00905
Br27 0.00133 0.00088 0.00068
Br28 0.00121 0.00110 0.00165
Br29 0.00064 -0.00385 0.00404
Br30 -0.00229 0.00026 -0.00209
Br31 0.00122 -0.00093 -0.00369
Br32 -0.00100 0.00054 0.00404
Br33 -0.00095 0.00231 0.00047
Br34 -0.00187 0.00046 0.00280
Br35 -0.00094 -0.00150 0.00002
Br36 0.00160 -0.00153 -0.00282
Br37 0.00009 -0.00072 -0.00095
Br38 0.00061 -0.00069 0.00084
Br39 0.00127 -0.00066 0.00185
Br40 0.00115 -0.00184 0.00080
Br41 -0.00193 -0.00017 -0.00195
Br42 0.00026 -0.00041 -0.00125
Br43 -0.00080 0.00090 0.00177
Br44 -0.00116 0.00057 -0.00054
Gd1 -0.00014 0.00114 -0.00765
Gd2 0.00079 0.00172 -0.00031
Gd3 -0.00782 -0.01142 -0.01094
Gd4 0.00039 0.00758 -0.00478
Ho1 0.00594 0.00117 0.01224
Ho2 -0.01855 -0.00850 0.12429
Ho3 -0.00053 -0.00046 -0.00529
Ho4 0.00045 0.00151 0.00512
Sc1 0.00935 -0.00543 -0.02734
Sc2 -0.00153 -0.00645 -0.00238
Sc3 0.00671 0.00060 0.01456
Sc4 0.00016 0.00153 -0.00220
Sn1 0.00022 -0.00019 -0.00909
Sn2 -0.00028 0.01009 -0.00739
Sn3 -0.00023 -0.00060 -0.00468
Sn4 0.00023 -0.00175 -0.00005

Ho3 moved by 0.01500 -0.00002 0.00000
Br1 -0.00141 -0.00042 0.00109
Br2 -0.00064 0.00059 -0.00029
Br3 0.00180 -0.00001 -0.00184
Br4 0.00084 -0.00067 0.00037
Br5 0.00168 -0.00204 -0.00041
Br6 0.00107 -0.00029 -0.00055
Br7 0.00180 -0.00129 0.00063
Br8 -0.00135 0.00066 -0.00043
Br9 -0.00031 0.00020 0.00057
Br10 -0.00056 0.00101 -0.00018
Br11 -0.00121 -0.00073 0.00018
Br12 -0.00127 0.00042 0.00154
Br13 -0.00065 0.00013 0.00013
Br14 0.00147 -0.00074 -0.00136
Br15 0.00112 -0.00011 0.00026
Br16 0.00173 -0.00100 0.00031
Br17 0.00234 -0.00088 -0.00074
Br18 0.00071 -0.00052 0.00042
Br19 -0.00194 0.00063 -0.00113
Br20 -0.00063 0.00002 0.00093
Br21 -0.00083 -0.00141 -0.00142
Br22 -0.00092 0.00170 0.00010
Br23 0.00502 -0.00424 0.00289
Br24 -0.00070 -0.00085 -0.00054
Br25 0.00237 0.00066 -0.00215
Br26 0.00086 -0.00016 -0.00002
Br27 0.04688 0.00967 -0.00807
Br28 0.01139 -0.00227 0.00242
Br29 0.00217 -0.00103 0.00185
Br30 -0.00178 0.00053 -0.00112
Br31 0.00071 -0.00016 -0.00109
Br32 0.00929 -0.00596 -0.00393
Br33 -0.00042 0.00054 0.00103
Br34 0.00976 0.00216 0.00152
Br35 -0.00032 0.00079 -0.00115
Br36 0.00146 -0.00186 -0.00125
Br37 0.00069 -0.00004 -0.00010
Br38 0.02411 -0.02001 -0.00284
Br39 0.00240 -0.00166 0.00035
Br40 0.00389 -0.00002 0.00229
Br41 -0.00136 0.00036 -0.00083
Br42 0.00033 -0.00016 -0.00072
Br43 0.02358 0.00683 -0.00797
Br44 -0.00055 0.00040 0.00009
Gd1 0.00081 0.00151 -0.00163
Gd2 0.00048 0.00074 0.00129
Gd3 -0.00414 0.00277 0.00014
Gd4 -0.00458 0.00155 -0.00037
Ho1 0.00069 0.00011 0.00221
Ho2 0.00029 -0.00121 0.00185
Ho3 -0.10093 -0.00610 0.01148
Ho4 0.00033 0.00042 0.00210
Sc1 -0.00004 0.00106 -0.00238
Sc2 -0.00002 0.00037 -0.00185
Sc3 0.00050 -0.00041 0.00273
Sc4 -0.00628 0.00143 0.00605
Sn1 -0.00925 0.01291 0.00277
Sn2 -0.00032 0.00051 0.00249
Sn3 -0.01201 0.00569 0.00109
Sn4 -0.00817 -0.00007 -0.00683

Ho3 moved by -0.01500 0.00002 0.00000
Br1 -0.00145 -0.00028 -0.00049
Br2 -0.00142 -0.00045 0.00004
Br3 0.00192 0.00030 -0.00120
Br4 0.00100 -0.00021 0.00045
Br5 0.00015 0.00260 -0.00013
Br6 0.00118 0.00002 -0.00002
Br7 0.00045 0.00116 0.00078
Br8 -0.00150 0.00041 -0.00042
Br9 -0.00038 0.00044 0.00071
Br10 -0.00205 -0.00028 0.00205
Br11 -0.00136 0.00051 0.00078
Br12 -0.00125 0.00148 -0.00020
Br13 -0.00065 0.00088 -0.00023
Br14 0.00134 -0.00094 -0.00044
Br15 0.00115 0.00001 0.00035
Br16 0.00068 -0.00097 0.00014
Br17 -0.00069 0.00052 0.00158
Br18 0.00080 0.00004 0.00010
Br19 -0.00185 0.00072 -0.00099
Br20 -0.00053 0.00004 0.00041
Br21 -0.00125 0.00299 0.00207
Br22 -0.00200 0.00144 -0.00087
Br23 -0.00853 0.00333 -0.00066
Br24 -0.00022 0.00179 0.00071
Br25 0.00066 -0.00056 -0.00044
Br26 0.00091 -0.00051 0.00016
Br27 -0.04683 -0.00989 0.00805
Br28 -0.00883 0.00140 -0.00289
Br29 0.00039 0.00011 0.00037
Br30 -0.00167 0.00093 -0.00107
Br31 -0.00001 -0.00001 0.00007
Br32 -0.01128 0.00641 0.00545
Br33 -0.00145 -0.00091 -0.00002
Br34 -0.01309 -0.00117 0.00121
Br35 -0.00114 -0.00097 0.00055
Br36 0.00161 -0.00038 -0.00166
Br37 0.00070 -0.00039 0.00010
Br38 -0.02288 0.01875 0.00362
Br39 0.00033 0.00002 -0.00006
Br40 -0.00177 -0.00135 -0.00167
Br41 -0.00162 0.00012 -0.00085
Br42 -0.00109 -0.00015 0.00134
Br43 -0.02393 -0.00502 0.00793
Br44 -0.00216 0.00065 -0.00114
Gd1 -0.00052 -0.00008 -0.00034
Gd2 -0.00048 -0.00161 -0.00021
Gd3 0.00469 -0.00517 0.00025
Gd4 0.00304 -0.00053 -0.00321
Ho1 0.00061 -0.00068 0.00141
Ho2 0.00036 -0.00085 0.00140
Ho3 0.10206 0.00578 -0.01359
Ho4 0.00036 0.00016 0.00166
Sc1 0.00075 0.00025 -0.00055
Sc2 -0.00042 -0.00253 -0.00060
Sc3 0.00119 0.00021 0.00175
Sc4 0.00698 0.00068 -0.00900
Sn1 0.01013 -0.01516 -0.00653
Sn2 0.00031 -0.00051 -0.00009
Sn3 0.01186 -0.00541 -0.00463
Sn4 0.00872 0.00282 0.00868

Ho3 moved by -0.00190 0.01488 0.00000
Br1 -0.00144 -0.00249 -0.00124
Br2 -0.00158 -0.00144 0.00070
Br3 0.00179 -0.00081 -0.00147
Br4 0.00077 -0.00087 0.00039
Br5 0.00047 -0.00456 -0.00053
Br6 0.00089 -0.00234 -0.00034
Br7 -0.00006 -0.00103 -0.00061
Br8 -0.00145 0.00099 -0.00047
Br9 0.00004 -0.00023 -0.00057
Br10 -0.00285 -0.00411 0.00271
Br11 -0.00162 -0.00300 0.00054
Br12 -0.00164 -0.00082 0.00092
Br13 -0.00114 -0.00184 -0.00008
Br14 0.00111 -0.00130 -0.00214
Br15 0.00108 -0.00079 0.00032
Br16 -0.00065 -0.00700 0.00039
Br17 0.00010 -0.00114 -0.00323
Br18 0.00037 -0.00248 0.00020
Br19 -0.00215 -0.00005 -0.00121
Br20 -0.00086 -0.00025 0.00138
Br21 -0.00160 -0.00215 -0.00038
Br22 -0.00244 0.00027 -0.00199
Br23 -0.01135 0.01382 0.00073
Br24 -0.00074 -0.00022 -0.00051
Br25 0.00148 0.00163 -0.00060
Br26 0.00101 0.00010 0.00021
Br27 0.01407 0.00915 -0.00280
Br28 -0.00129 0.00949 -0.00085
Br29 0.00119 -0.00250 0.00251
Br30 -0.00172 0.00029 -0.00099
Br31 -0.00095 0.00080 0.00256
Br32 -0.01646 0.02364 0.01082
Br33 0.00017 0.00434 0.00002
Br34 0.00283 0.00578 -0.00009
Br35 0.00009 0.00453 -0.00036
Br36 0.00149 -0.00145 -0.00010
Br37 0.00080 0.00059 0.00004
Br38 -0.03235 0.03699 0.00575
Br39 -0.00008 -0.00183 0.00379
Br40 0.00120 0.00449 -0.00078
Br41 -0.00122 0.00102 -0.00063
Br42 0.00016 0.00002 -0.00105
Br43 0.01006 0.00936 -0.00319
Br44 -0.00128 -0.00006 0.00002
Gd1 0.00087 0.01139 -0.00054
Gd2 0.00111 0.00396 -0.00250
Gd3 0.00468 -0.00975 0.01152
Gd4 0.00456 -0.00661 -0.01639
Ho1 0.00069 0.00148 0.00251
Ho2 0.00029 -0.00067 0.00197
Ho3 0.00688 -0.13376 -0.00082
Ho4 0.00026 -0.00032 0.00147
Sc1 0.00121 0.00599 -0.00299
Sc2 0.00036 0.00323 0.00181
Sc3 0.00122 -0.00184 0.00058
Sc4 -0.00200 -0.00136 0.00746
Sn1 0.01199 0.01868 -0.00178
Sn2 0.00099 0.00572 0.00305
Sn3 0.01360 0.02322 -0.00534
Sn4 -0.00093 -0.00192 -0.00782

Ho3 moved by 0.00190 -0.01488 0.00000
Br1 -0.00141 0.00179 0.00183
Br2 -0.00047 0.00159 -0.00095
Br3 0.00194 0.00109 -0.00157
Br4 0.00107 -0.00001 0.00043
Br5 0.00134 0.00513 -0.00001
Br6 0.00136 0.00207 -0.00023
Br7 0.00230 0.00090 0.00201
Br8 -0.00140 0.00008 -0.00038
Br9 -0.00073 0.00086 0.00184
Br10 0.00023 0.00483 -0.00083
Br11 -0.00095 0.00278 0.00042
Br12 -0.00088 0.00271 0.00044
Br13 -0.00017 0.00284 -0.00002
Br14 0.00171 -0.00038 0.00034
Br15 0.00119 0.00069 0.00029
Br16 0.00306 0.00505 0.00006
Br17 0.00156 0.00078 0.00407
Br18 0.00113 0.00200 0.00032
Br19 -0.00164 0.00139 -0.00091
Br20 -0.00030 0.00031 -0.00005
Br21 -0.00048 0.00368 0.00100
Br22 -0.00047 0.00287 0.00123
Br23 0.00825 -0.01545 0.00221
Br24 -0.00018 0.00115 0.00067
Br25 0.00156 -0.00154 -0.00202
Br26 0.00076 -0.00077 -0.00007
Br27 -0.01116 -0.00791 0.00220
Br28 0.00397 -0.01041 0.00054
Br29 0.00139 0.00158 -0.00029
Br30 -0.00172 0.00117 -0.00120
Br31 0.00167 -0.00098 -0.00361
Br32 0.01525 -0.02460 -0.01048
Br33 -0.00204 -0.00474 0.00102
Br34 -0.00641 -0.00506 0.00251
Br35 -0.00155 -0.00474 -0.00025
Br36 0.00158 -0.00078 -0.00282
Br37 0.00059 -0.00102 -0.00004
Br38 0.03180 -0.03625 -0.00470
Br39 0.00279 0.00020 -0.00348
Br40 0.00094 -0.00585 0.00140
Br41 -0.00177 -0.00055 -0.00106
Br42 -0.00091 -0.00033 0.00168
Br43 -0.01125 -0.00832 0.00386
Br44 -0.00141 0.00112 -0.00106
Gd1 -0.00057 -0.00994 -0.00143
Gd2 -0.00110 -0.00484 0.00356
Gd3 -0.00419 0.00742 -0.01120
Gd4 -0.00617 0.00764 0.01289
Ho1 0.00061 -0.00206 0.00111
Ho2 0.00037 -0.00139 0.00130
Ho3 -0.00687 0.13295 -0.00117
Ho4 0.00043 0.00090 0.00230
Sc1 -0.00050 -0.00469 0.00007
Sc2 -0.00079 -0.00539 -0.00425
Sc3 0.00046 0.00164 0.00394
Sc4 0.00269 0.00347 -0.01043
Sn1 -0.01142 -0.02092 -0.00189
Sn2 -0.00100 -0.00572 -0.00065
Sn3 -0.01353 -0.02267 0.00176
Sn4 0.00145 0.00462 0.00973

Ho3 moved by -0.00209 -0.00109 0.01481
Br1 -0.00125 -0.00055 0.00220
Br2 -0.00065 0.00263 -0.00094
Br3 0.00205 0.00041 -0.00280
Br4 0.00073 -0.00040 -0.00040
Br5 0.00040 0.00206 0.00029
Br6 0.00105 0.00015 0.00085
Br7 0.00114 -0.00265 0.00075
Br8 -0.00166 0.00048 -0.00170
Br9 0.00042 -0.00011 -0.00131
Br10 -0.00184 0.00034 0.00294
Br11 -0.00109 0.00016 0.00060
Br12 -0.00105 0.00132 0.00237
Br13 -0.00078 0.00062 -0.00009
Br14 0.00099 -0.00194 -0.00305
Br15 0.00091 -0.00017 -0.00029
Br16 0.00028 -0.00118 0.00074
Br17 -0.00009 -0.00260 0.00443
Br18 0.00097 -0.00022 0.00046
Br19 -0.00209 0.00050 -0.00171
Br20 0.00031 -0.00016 -0.00164
Br21 -0.00150 0.00202 0.00266
Br22 -0.00132 -0.00113 -0.00051
Br23 0.00507 -0.00922 0.01010
Br24 -0.00118 -0.00216 -0.00055
Br25 0.00232 0.00013 -0.00630
Br26 0.00047 -0.00044 -0.00102
Br27 -0.01266 -0.00045 0.00661
Br28 0.01026 -0.00535 0.00735
Br29 0.00197 0.00207 0.00073
Br30 -0.00188 0.00083 -0.00206
Br31 0.00269 -0.00051 -0.00659
Br32 -0.01054 0.01372 0.01913
Br33 -0.00136 -0.00105 -0.00054
Br34 0.00381 0.00104 0.00705
Br35 -0.00124 -0.00017 -0.00175
Br36 0.00167 -0.00007 -0.00405
Br37 0.00048 0.00031 -0.00104
Br38 -0.00376 0.00039 0.00610
Br39 0.00152 0.00051 0.00279
Br40 -0.00034 -0.00136 -0.00591
Br41 -0.00185 0.00063 -0.00227
Br42 0.00136 -0.00106 -0.00489
Br43 -0.02127 -0.00747 0.01751
Br44 0.00023 0.00454 -0.00079
Gd1 -0.00056 0.00010 -0.00421
Gd2 0.00052 -0.00404 0.00021
Gd3 0.00049 0.01008 0.00881
Gd4 -0.00414 -0.00541 0.01098
Ho1 0.00041 -0.00011 0.00494
Ho2 -0.00002 -0.00036 0.00585
Ho3 0.02608 0.01260 -0.07939
Ho4 -0.00081 0.00012 0.00819
Sc1 -0.00025 -0.00247 -0.00104
Sc2 0.00016 0.00177 -0.00141
Sc3 -0.00080 0.00017 0.01052
Sc4 0.00180 0.00835 0.00844
Sn1 0.00511 -0.00650 -0.01450
Sn2 0.00065 0.00194 0.00030
Sn3 0.00365 -0.00361 -0.01229
Sn4 -0.00400 -0.00708 0.01116

Ho3 moved by 0.00209 0.00109 -0.01481
Br1 -0.00161 -0.00014 -0.00158
Br2 -0.00140 -0.00246 0.00069
Br3 0.00168 -0.00012 -0.00025
Br4 0.00111 -0.00049 0.00122
Br5 0.00143 -0.00150 -0.00083
Br6 0.00119 -0.00042 -0.00144
Br7 0.00111 0.00252 0.00067
Br8 -0.00119 0.00061 0.00085
Br9 -0.00112 0.00074 0.00261
Br10 -0.00076 0.00041 -0.00111
Br11 -0.00148 -0.00038 0.00034
Br12 -0.00147 0.00057 -0.00100
Br13 -0.00053 0.00038 0.00000
Br14 0.00183 0.00028 0.00126
Br15 0.00136 0.00007 0.00091
Br16 0.00213 -0.00078 -0.00029
Br17 0.00175 0.00226 -0.00363
Br18 0.00053 -0.00026 0.00006
Br19 -0.00170 0.00084 -0.00041
Br20 -0.00147 0.00023 0.00299
Br21 -0.00058 -0.00049 -0.00206
Br22 -0.00160 0.00430 -0.00026
Br23 -0.00828 0.00770 -0.00738
Br24 0.00026 0.00308 0.00073
Br25 0.00071 -0.00004 0.00370
Br26 0.00130 -0.00021 0.00116
Br27 0.01543 0.00141 -0.00728
Br28 -0.00820 0.00460 -0.00870
Br29 0.00062 -0.00299 0.00150
Br30 -0.00157 0.00062 -0.00012
Br31 -0.00199 0.00034 0.00556
Br32 0.00881 -0.01372 -0.01777
Br33 -0.00050 0.00068 0.00155
Br34 -0.00722 -0.00009 -0.00438
Br35 -0.00022 -0.00003 0.00115
Br36 0.00140 -0.00219 0.00113
Br37 0.00090 -0.00075 0.00104
Br38 0.00528 -0.00244 -0.00544
Br39 0.00121 -0.00216 -0.00254
Br40 0.00247 -0.00004 0.00638
Br41 -0.00114 -0.00016 0.00059
Br42 -0.00213 0.00075 0.00552
Br43 0.02082 0.00912 -0.01716
Br44 -0.00294 -0.00352 -0.00026
Gd1 0.00086 0.00132 0.00224
Gd2 -0.00051 0.00320 0.00092
Gd3 0.00003 -0.01258 -0.00849
Gd4 0.00258 0.00631 -0.01450
Ho1 0.00090 -0.00047 -0.00132
Ho2 0.00068 -0.00172 -0.00260
Ho3 -0.02775 -0.01231 0.07842
Ho4 0.00150 0.00048 -0.00443
Sc1 0.00096 0.00376 -0.00191
Sc2 -0.00060 -0.00392 -0.00107
Sc3 0.00249 -0.00038 -0.00604
Sc4 -0.00100 -0.00615 -0.01144
Sn1 -0.00441 0.00454 0.01087
Sn2 -0.00067 -0.00196 0.00213
Sn3 -0.00389 0.00382 0.00883
Sn4 0.00460 0.00992 -0.00935

Ho4 moved by 0.01500 -0.00002 0.00000
Br1 -0.00153 -0.00043 0.00080
Br2 -0.00107 0.00007 -0.00025
Br3 0.00377 -0.00013 -0.00262
Br4 0.01693 -0.01601 0.00918
Br5 0.00089 0.00034 -0.00008
Br6 0.00107 0.00012 -0.00008
Br7 0.00055 -0.00113 0.00159
Br8 -0.00065 -0.00107 -0.00004
Br9 -0.00025 -0.00014 0.00189
Br10 -0.00119 0.00032 0.00141
Br11 -0.00097 -0.00066 -0.00063
Br12 -0.00129 0.00092 0.00068
Br13 -0.00105 0.00040 -0.00021
Br14 0.00141 -0.00116 -0.00089
Br15 0.00176 -0.00189 0.00065
Br16 0.00119 -0.00100 0.00028
Br17 0.00078 -0.00032 0.00062
Br18 0.00057 -0.00062 0.00042
Br19 -0.00165 -0.00068 -0.00089
Br20 -0.00046 -0.00015 0.00039
Br21 -0.00100 0.00071 0.00036
Br22 -0.00139 0.00129 -0.00037
Br23 -0.00172 -0.00024 0.00106
Br24 -0.00182 -0.00011 0.00031
Br25 0.00249 -0.00097 0.00041
Br26 0.00094 -0.00230 0.00025
Br27 0.00146 0.00067 -0.00011
Br28 0.00129 -0.00054 0.00033
Br29 0.00125 -0.00037 0.00106
Br30 0.03833 0.01350 0.01198
Br31 0.00207 -0.00071 -0.00234
Br32 -0.00094 0.00031 0.00101
Br33 -0.00042 -0.00078 0.00017
Br34 -0.00212 0.00068 0.00277
Br35 -0.00179 0.00154 -0.00033
Br36 0.01496 -0.00357 -0.01631
Br37 0.04126 0.01227 0.01309
Br38 0.00062 -0.00112 0.00057
Br39 0.00170 -0.00124 0.00168
Br40 0.00139 0.00098 0.00139
Br41 0.01322 -0.01394 0.00725
Br42 0.00572 -0.00163 -0.01467
Br43 -0.00049 0.00039 0.00154
Br44 0.00007 0.00072 -0.00113
Gd1 0.00013 0.00076 -0.00142
Gd2 -0.00617 -0.00315 0.00087
Gd3 -0.00011 -0.00032 -0.00067
Gd4 -0.00088 -0.00078 -0.00052
Ho1 -0.01201 0.01291 -0.00401
Ho2 0.00016 0.00111 0.00166
Ho3 -0.00031 -0.00021 -0.00219
Ho4 -0.10735 -0.00954 0.00645
Sc1 0.00063 0.00075 -0.00121
Sc2 0.00144 -0.00019 -0.00197
Sc3 -0.01319 0.01363 -0.00438
Sc4 0.00615 -0.00109 -0.01033
Sn1 0.00038 -0.00109 -0.00213
Sn2 -0.00035 0.00060 0.00124
Sn3 -0.00031 0.00032 -0.00330
Sn4 -0.00211 0.00397 -0.00029

Ho4 moved by -0.01500 0.00002 0.00000
Br1 -0.00132 -0.00027 -0.00019
Br2 -0.00097 0.00009 0.00000
Br3 -0.00002 0.00039 -0.00044
Br4 -0.01496 0.01544 -0.00845
Br5 0.00093 0.00022 -0.00046
Br6 0.00118 -0.00039 -0.00050
Br7 0.00170 0.00101 -0.00017
Br8 -0.00221 0.00216 -0.00081
Br9 -0.00044 0.00077 -0.00058
Br10 -0.00142 0.00042 0.00045
Br11 -0.00161 0.00044 0.00158
Br12 -0.00123 0.00098 0.00068
Br13 -0.00026 0.00060 0.00011
Br14 0.00140 -0.00052 -0.00091
Br15 0.00053 0.00178 -0.00003
Br16 0.00122 -0.00096 0.00017
Br17 0.00088 -0.00004 0.00020
Br18 0.00093 0.00015 0.00011
Br19 -0.00214 0.00203 -0.00123
Br20 -0.00070 0.00021 0.00096
Br21 -0.00108 0.00082 0.00026
Br22 -0.00153 0.00186 -0.00039
Br23 -0.00175 -0.00055 0.00100
Br24 0.00091 0.00103 -0.00015
Br25 0.00053 0.00108 -0.00303
Br26 0.00083 0.00163 -0.00011
Br27 0.00153 0.00047 -0.00051
Br28 0.00137 -0.00035 -0.00056
Br29 0.00132 -0.00055 0.00116
Br30 -0.03975 -0.01063 -0.01337
Br31 -0.00138 0.00055 0.00133
Br32 -0.00100 0.00030 0.00058
Br33 -0.00145 0.00039 0.00084
Br34 -0.00159 -0.00003 -0.00056
Br35 0.00034 -0.00174 -0.00026
Br36 -0.01178 0.00139 0.01369
Br37 -0.04201 -0.01428 -0.01382
Br38 0.00078 -0.00090 0.00009
Br39 0.00103 -0.00040 -0.00139
Br40 0.00075 -0.00236 -0.00076
Br41 -0.01638 0.01423 -0.00891
Br42 -0.00647 0.00128 0.01481
Br43 -0.00091 0.00065 -0.00070
Br44 -0.00276 0.00033 0.00007
Gd1 0.00017 0.00067 -0.00056
Gd2 0.00612 0.00227 0.00024
Gd3 0.00064 -0.00209 0.00104
Gd4 -0.00072 0.00180 -0.00300
Ho1 0.01322 -0.01341 0.00759
Ho2 0.00050 -0.00317 0.00160
Ho3 -0.00028 -0.00003 0.00017
Ho4 0.10814 0.01018 -0.00254
Sc1 0.00007 0.00054 -0.00173
Sc2 -0.00188 -0.00196 -0.00050
Sc3 0.01499 -0.01391 0.00892
Sc4 -0.00551 0.00323 0.00743
Sn1 0.00035 -0.00098 -0.00156
Sn2 0.00033 -0.00061 0.00119
Sn3 0.00017 -0.00003 -0.00025
Sn4 0.00264 -0.00120 0.00216

Ho4 moved by -0.00190 0.01488 0.00000
Br1 -0.00159 -0.00024 0.00124
Br2 -0.00145 -0.00189 -0.00039
Br3 0.00154 -0.00060 -0.00632
Br4 -0.02423 0.03958 -0.01654
Br5 0.00088 0.00077 -0.00030
Br6 0.00088 -0.00056 -0.00127
Br7 0.00178 0.00234 0.00048
Br8 -0.00268 -0.00578 -0.00016
Br9 -0.00307 0.00047 0.00707
Br10 -0.00125 0.00076 0.00026
Br11 -0.00101 -0.00135 -0.00050
Br12 -0.00134 0.00036 0.00082
Br13 0.00008 -0.00137 0.00102
Br14 0.00109 -0.00269 -0.00115
Br15 -0.00029 -0.00644 0.00042
Br16 0.00102 -0.00180 0.00018
Br17 0.00062 -0.00146 0.00039
Br18 0.00060 -0.00123 0.00078
Br19 -0.00367 -0.00593 -0.00138
Br20 -0.00030 -0.00109 0.00001
Br21 -0.00112 0.00031 -0.00063
Br22 -0.00176 -0.00070 -0.00028
Br23 -0.00153 -0.00049 -0.00021
Br24 0.00100 0.00315 0.00027
Br25 0.00029 -0.00225 0.00409
Br26 -0.00091 -0.00659 -0.00016
Br27 0.00152 0.00000 -0.00041
Br28 0.00160 -0.00030 0.00079
Br29 0.00101 -0.00235 0.00083
Br30 0.01193 0.01240 0.00300
Br31 0.00235 -0.00179 -0.00679
Br32 -0.00118 -0.00004 0.00127
Br33 -0.00225 0.00049 0.00209
Br34 -0.00159 0.00086 0.00026
Br35 -0.00134 0.00081 -0.00122
Br36 -0.00499 0.00600 0.00992
Br37 0.01696 0.01296 0.00482
Br38 0.00091 -0.00014 0.00027
Br39 0.00135 0.00106 -0.00060
Br40 0.00129 -0.00012 -0.00032
Br41 -0.02494 0.03763 -0.01660
Br42 -0.00262 0.00131 0.00453
Br43 -0.00059 0.00097 0.00093
Br44 -0.00146 0.00408 -0.00082
Gd1 0.00003 0.00128 -0.00054
Gd2 0.00116 -0.00280 0.00793
Gd3 0.00063 0.00394 -0.00325
Gd4 -0.00202 0.00322 0.00419
Ho1 0.01592 0.02727 0.00559
Ho2 0.00234 0.01229 0.00169
Ho3 -0.00016 -0.00070 -0.00106
Ho4 0.00426 -0.14505 -0.00036
Sc1 0.00036 0.00552 -0.00176
Sc2 0.00031 -0.00379 -0.00790
Sc3 0.01561 0.02454 0.00571
Sc4 -0.00251 -0.00239 0.00349
Sn1 0.00079 0.00088 -0.00156
Sn2 0.00121 0.00451 0.00330
Sn3 -0.00030 -0.00182 -0.00126
Sn4 0.00084 -0.00601 -0.00392

Ho4 moved by 0.00190 -0.01488 0.00000
Br1 -0.00126 -0.00045 -0.00063
Br2 -0.00060 0.00205 0.00014
Br3 0.00218 0.00090 0.00323
Br4 0.02470 -0.03743 0.01617
Br5 0.00094 -0.00021 -0.00024
Br6 0.00137 0.00029 0.00069
Br7 0.00048 -0.00245 0.00093
Br8 -0.00017 0.00687 -0.00069
Br9 0.00236 0.00017 -0.00576
Br10 -0.00136 -0.00002 0.00160
Br11 -0.00156 0.00114 0.00145
Br12 -0.00118 0.00153 0.00055
Br13 -0.00138 0.00237 -0.00111
Br14 0.00173 0.00101 -0.00065
Br15 0.00256 0.00634 0.00019
Br16 0.00139 -0.00016 0.00027
Br17 0.00104 0.00110 0.00042
Br18 0.00090 0.00076 -0.00026
Br19 -0.00013 0.00725 -0.00074
Br20 -0.00086 0.00115 0.00134
Br21 -0.00096 0.00123 0.00125
Br22 -0.00115 0.00386 -0.00048
Br23 -0.00194 -0.00030 0.00227
Br24 -0.00190 -0.00221 -0.00010
Br25 0.00276 0.00235 -0.00670
Br26 0.00269 0.00594 0.00030
Br27 0.00147 0.00113 -0.00021
Br28 0.00106 -0.00060 -0.00102
Br29 0.00157 0.00143 0.00140
Br30 -0.01513 -0.01089 -0.00513
Br31 -0.00164 0.00163 0.00580
Br32 -0.00076 0.00065 0.00032
Br33 0.00039 -0.00088 -0.00109
Br34 -0.00213 -0.00021 0.00194
Br35 -0.00012 -0.00103 0.00062
Br36 0.00816 -0.00843 -0.01295
Br37 -0.01590 -0.01347 -0.00488
Br38 0.00050 -0.00189 0.00039
Br39 0.00137 -0.00270 0.00089
Br40 0.00085 -0.00127 0.00093
Br41 0.02319 -0.04016 0.01615
Br42 0.00175 -0.00152 -0.00369
Br43 -0.00080 0.00007 -0.00010
Br44 -0.00124 -0.00306 -0.00023
Gd1 0.00026 0.00014 -0.00144
Gd2 -0.00118 0.00188 -0.00687
Gd3 -0.00011 -0.00636 0.00363
Gd4 0.00043 -0.00218 -0.00774
Ho1 -0.01442 -0.02754 -0.00193
Ho2 -0.00169 -0.01436 0.00157
Ho3 -0.00042 0.00047 -0.00095
Ho4 -0.00329 0.14565 0.00392
Sc1 0.00034 -0.00423 -0.00119
Sc2 -0.00076 0.00161 0.00542
Sc3 -0.01411 -0.02499 -0.00124
Sc4 0.00313 0.00453 -0.00632
Sn1 -0.00006 -0.00295 -0.00212
Sn2 -0.00122 -0.00452 -0.00088
Sn3 0.00016 0.00211 -0.00229
Sn4 -0.00030 0.00882 0.00581

Ho4 moved by -0.00209 -0.00109 0.01481
Br1 -0.00117 0.00038 -0.00322
Br2 -0.00101 -0.00065 -0.00010
Br3 0.00079 -0.00247 0.00266
Br4 0.01055 -0.01245 0.00972
Br5 0.00106 -0.00002 -0.00122
Br6 0.00126 -0.00169 -0.00209
Br7 0.00174 0.00315 -0.00178
Br8 -0.00081 0.00121 0.00060
Br9 -0.00092 0.00126 0.00288
Br10 -0.00127 0.00014 -0.00239
Br11 -0.00132 -0.00251 0.00048
Br12 -0.00122 0.00090 -0.00099
Br13 -0.00043 0.00201 -0.00044
Br14 0.00132 -0.00041 0.00046
Br15 0.00174 0.00046 0.00122
Br16 0.00134 -0.00116 -0.00030
Br17 0.00091 -0.00034 -0.00127
Br18 0.00071 0.00110 -0.00035
Br19 -0.00143 0.00140 0.00007
Br20 -0.00119 0.00043 0.00226
Br21 -0.00094 0.00045 -0.00113
Br22 -0.00165 0.00153 -0.00035
Br23 -0.00177 -0.00081 -0.00110
Br24 0.00053 0.00383 -0.00184
Br25 0.00122 0.00068 0.00032
Br26 0.00148 0.00028 0.00109
Br27 0.00177 0.00014 -0.00135
Br28 0.00225 0.00107 -0.00215
Br29 0.00092 -0.00112 0.00077
Br30 0.00530 0.00158 0.00596
Br31 -0.00093 -0.00006 0.00367
Br32 -0.00088 0.00048 -0.00054
Br33 -0.00109 0.00259 0.00074
Br34 -0.00113 -0.00080 -0.00591
Br35 -0.00009 -0.00464 -0.00170
Br36 -0.02614 0.00820 0.04205
Br37 0.00644 -0.00068 0.00505
Br38 0.00111 -0.00037 -0.00074
Br39 0.00092 0.00035 -0.00497
Br40 -0.00002 -0.00443 -0.00226
Br41 0.00837 -0.01279 0.00895
Br42 -0.01475 0.00330 0.03165
Br43 -0.00076 0.00138 -0.00468
Br44 -0.00115 0.00144 -0.00216
Gd1 0.00040 0.00084 0.00356
Gd2 0.00787 0.00964 0.01173
Gd3 -0.00057 -0.00327 0.00090
Gd4 0.00044 0.00623 -0.00098
Ho1 -0.00461 -0.00223 -0.01021
Ho2 0.00019 -0.00252 -0.00163
Ho3 -0.00008 -0.00045 0.00548
Ho4 0.02040 0.01065 -0.12079
Sc1 0.00039 -0.00049 -0.00076
Sc2 -0.00143 -0.00774 0.00218
Sc3 -0.00539 -0.00183 -0.00828
Sc4 -0.00877 0.00599 0.02429
Sn1 0.00041 -0.00035 0.00100
Sn2 0.00014 0.00303 0.00234
Sn3 0.00026 -0.00075 0.00564
Sn4 0.00069 -0.00905 0.00992

Ho4 moved by 0.00209 0.00109 -0.01481
Br1 -0.00168 -0.00108 0.00383
Br2 -0.00103 0.00081 -0.00016
Br3 0.00292 0.00273 -0.00568
Br4 -0.00873 0.01161 -0.00877
Br5 0.00076 0.00058 0.00068
Br6 0.00099 0.00141 0.00151
Br7 0.00050 -0.00329 0.00321
Br8 -0.00205 -0.00016 -0.00145
Br9 0.00024 -0.00064 -0.00163
Br10 -0.00134 0.00060 0.00424
Br11 -0.00125 0.00228 0.00047
Br12 -0.00130 0.00099 0.00234
Br13 -0.00088 -0.00101 0.00034
Br14 0.00149 -0.00127 -0.00224
Br15 0.00054 -0.00054 -0.00061
Br16 0.00107 -0.00080 0.00075
Br17 0.00075 -0.00002 0.00210
Br18 0.00079 -0.00158 0.00087
Br19 -0.00236 -0.00004 -0.00218
Br20 0.00004 -0.00037 -0.00094
Br21 -0.00114 0.00109 0.00175
Br22 -0.00127 0.00163 -0.00041
Br23 -0.00170 0.00003 0.00315
Br24 -0.00145 -0.00292 0.00201
Br25 0.00180 -0.00059 -0.00287
Br26 0.00028 -0.00096 -0.00095
Br27 0.00123 0.00100 0.00073
Br28 0.00042 -0.00195 0.00193
Br29 0.00166 0.00020 0.00145
Br30 -0.00903 -0.00027 -0.00834
Br31 0.00167 -0.00011 -0.00474
Br32 -0.00106 0.00014 0.00214
Br33 -0.00079 -0.00295 0.00028
Br34 -0.00259 0.00145 0.00811
Br35 -0.00138 0.00447 0.00111
Br36 0.02764 -0.00954 -0.04152
Br37 -0.00474 0.00042 -0.00492
Br38 0.00029 -0.00165 0.00140
Br39 0.00181 -0.00198 0.00526
Br40 0.00215 0.00308 0.00291
Br41 -0.01131 0.01313 -0.01076
Br42 0.01573 -0.00408 -0.03448
Br43 -0.00063 -0.00034 0.00550
Br44 -0.00155 -0.00040 0.00110
Gd1 -0.00010 0.00061 -0.00553
Gd2 -0.00783 -0.01043 -0.01058
Gd3 0.00109 0.00086 -0.00058
Gd4 -0.00205 -0.00524 -0.00251
Ho1 0.00588 0.00154 0.01384
Ho2 0.00046 0.00046 0.00489
Ho3 -0.00050 0.00021 -0.00750
Ho4 -0.01997 -0.01043 0.12455
Sc1 0.00031 0.00179 -0.00216
Sc2 0.00099 0.00563 -0.00462
Sc3 0.00711 0.00177 0.01277
Sc4 0.00948 -0.00388 -0.02733
Sn1 0.00032 -0.00173 -0.00469
Sn2 -0.00015 -0.00302 0.00007
Sn3 -0.00040 0.00104 -0.00918
Sn4 -0.00015 0.01173 -0.00800

Sc1 moved by 0.01500 -0.00002 0.00000
Br1 0.00086 -0.00081 -0.00095
Br2 0.03642 0.00697 0.01216
Br3 0.00179 0.00011 -0.00103
Br4 0.00056 -0.00044 0.00022
Br5 0.00117 -0.00028 -0.00161
Br6 0.00124 -0.00013 0.00019
Br7 0.00142 -0.00172 0.00085
Br8 -0.00126 0.00196 0.00032
Br9 0.00005 -0.00017 0.00204
Br10 -0.00135 0.00067 0.00111
Br11 -0.00130 0.00002 0.00066
Br12 0.01496 -0.00081 -0.01445
Br13 0.01582 -0.01001 0.00793
Br14 0.00112 -0.00052 0.00094
Br15 -0.00012 -0.00032 0.00040
Br16 0.00258 -0.00082 -0.00019
Br17 0.00106 -0.00033 0.00151
Br18 0.03452 0.00493 0.00999
Br19 -0.00241 -0.00031 -0.00013
Br20 0.00417 -0.00128 -0.00862
Br21 -0.00061 0.00023 0.00200
Br22 -0.00154 0.00144 -0.00016
Br23 -0.00107 -0.00139 0.00251
Br24 0.00029 -0.00108 0.00048
Br25 0.00148 0.00015 -0.00128
Br26 -0.00003 0.00090 -0.00005
Br27 0.00209 -0.00015 -0.00085
Br28 0.00137 -0.00046 0.00001
Br29 0.01770 -0.01061 0.00794
Br30 -0.00187 0.00043 -0.00094
Br31 0.00182 -0.00056 -0.00213
Br32 -0.00103 0.00014 0.00117
Br33 -0.00096 -0.00014 0.00066
Br34 -0.00186 0.00001 0.00099
Br35 -0.00060 -0.00119 -0.00013
Br36 0.00151 -0.00112 -0.00144
Br37 0.00070 -0.00027 -0.00012
Br38 0.00079 -0.00125 0.00032
Br39 0.00141 -0.00086 0.00011
Br40 0.00154 -0.00285 0.00074
Br41 -0.00154 0.00032 -0.00088
Br42 -0.00034 -0.00029 0.00019
Br43 -0.00074 0.00040 0.00055
Br44 -0.00136 0.00053 -0.00047
Gd1 -0.00715 -0.00270 -0.00001
Gd2 -0.00004 -0.00053 0.00018
Gd3 0.00021 -0.00118 -0.00084
Gd4 -0.01351 0.01407 -0.00761
Ho1 0.00237 0.00040 0.00099
Ho2 0.00606 -0.00347 -0.00685
Ho3 -0.00069 0.00069 -0.00162
Ho4 0.00062 0.00033 0.00197
Sc1 -0.10006 -0.00471 0.00379
Sc2 -0.01516 0.01176 -0.00852
Sc3 0.00099 -0.00101 0.00327
Sc4 0.00031 0.00296 -0.00141
Sn1 -0.00196 0.00220 -0.00277
Sn2 -0.00029 0.00013 -0.00033
Sn3 -0.00045 0.00067 -0.00159
Sn4 0.00027 0.00136 0.00074

Sc1 moved by -0.01500 0.00002 0.00000
Br1 -0.00374 0.00014 0.00158
Br2 -0.03637 -0.00540 -0.01161
Br3 0.00194 0.00017 -0.00203
Br4 0.00127 -0.00044 0.00059
Br5 0.00066 0.00085 0.00108
Br6 0.00100 -0.00015 -0.00076
Br7 0.00083 0.00159 0.00057
Br8 -0.00159 -0.00087 -0.00117
Br9 -0.00074 0.00081 -0.00079
Br10 -0.00125 0.00006 0.00075
Br11 -0.00128 -0.00024 0.00029
Br12 -0.01754 0.00263 0.01541
Br13 -0.01724 0.01076 -0.00798
Br14 0.00170 -0.00115 -0.00273
Br15 0.00238 0.00022 0.00021
Br16 -0.00018 -0.00114 0.00065
Br17 0.00060 -0.00003 -0.00069
Br18 -0.03487 -0.00668 -0.01019
Br19 -0.00139 0.00165 -0.00199
Br20 -0.00533 0.00141 0.01034
Br21 -0.00147 0.00131 -0.00139
Br22 -0.00138 0.00172 -0.00060
Br23 -0.00240 0.00060 -0.00043
Br24 -0.00122 0.00201 -0.00033
Br25 0.00155 -0.00005 -0.00132
Br26 0.00180 -0.00156 0.00019
Br27 0.00091 0.00129 0.00023
Br28 0.00129 -0.00043 -0.00024
Br29 -0.01502 0.00997 -0.00578
Br30 -0.00158 0.00103 -0.00125
Br31 -0.00110 0.00037 0.00108
Br32 -0.00090 0.00048 0.00043
Br33 -0.00090 -0.00023 0.00036
Br34 -0.00185 0.00064 0.00123
Br35 -0.00086 0.00100 -0.00047
Br36 0.00156 -0.00112 -0.00149
Br37 0.00068 -0.00016 0.00011
Br38 0.00061 -0.00077 0.00034
Br39 0.00131 -0.00077 0.00017
Br40 0.00061 0.00146 -0.00011
Br41 -0.00144 0.00015 -0.00081
Br42 -0.00042 -0.00002 0.00043
Br43 -0.00066 0.00064 0.00028
Br44 -0.00134 0.00051 -0.00057
Gd1 0.00750 0.00415 -0.00201
Gd2 0.00004 -0.00034 0.00091
Gd3 0.00031 -0.00123 0.00119
Gd4 0.01183 -0.01297 0.00407
Ho1 -0.00107 -0.00098 0.00265
Ho2 -0.00539 0.00140 0.01009
Ho3 0.00010 -0.00092 -0.00041
Ho4 0.00006 0.00026 0.00180
Sc1 0.10051 0.00585 -0.00675
Sc2 0.01482 -0.01401 0.00612
Sc3 0.00070 0.00081 0.00124
Sc4 0.00037 -0.00083 -0.00153
Sn1 0.00270 -0.00429 -0.00091
Sn2 0.00028 -0.00014 0.00275
Sn3 0.00032 -0.00038 -0.00196
Sn4 0.00027 0.00139 0.00114

Sc1 moved by -0.00190 0.01488 0.00000
Br1 -0.00170 -0.00081 -0.00476
Br2 0.01040 0.01184 0.00368
Br3 0.00168 0.00034 -0.00066
Br4 0.00174 -0.00216 0.00169
Br5 0.00118 -0.00083 -0.00127
Br6 0.00118 0.00033 -0.00096
Br7 -0.00077 -0.00629 0.00049
Br8 -0.00137 0.00069 -0.00116
Br9 -0.00325 0.00049 0.00688
Br10 -0.00155 0.00006 -0.00016
Br11 -0.00129 0.00043 0.00042
Br12 -0.00704 0.00855 0.00989
Br13 -0.02250 0.03102 -0.01453
Br14 0.00172 -0.00043 -0.00210
Br15 0.00227 0.00292 0.00018
Br16 0.00089 0.00280 0.00010
Br17 0.00096 0.00022 0.00099
Br18 0.01130 0.01089 0.00304
Br19 -0.00129 0.00311 -0.00147
Br20 -0.00300 0.00284 0.00497
Br21 -0.00106 0.00266 -0.00053
Br22 -0.00123 0.00243 -0.00048
Br23 -0.00237 -0.00289 0.00572
Br24 -0.00213 -0.00606 0.00016
Br25 0.00166 -0.00018 -0.00247
Br26 0.00032 -0.00031 -0.00082
Br27 0.00021 0.00095 0.00132
Br28 0.00112 -0.00086 0.00027
Br29 -0.02024 0.02948 -0.01117
Br30 -0.00185 -0.00006 -0.00061
Br31 0.00212 -0.00174 -0.00605
Br32 -0.00082 0.00026 0.00168
Br33 -0.00089 -0.00086 0.00036
Br34 -0.00212 -0.00143 0.00047
Br35 -0.00232 -0.00695 -0.00008
Br36 0.00148 -0.00167 -0.00131
Br37 0.00049 -0.00212 -0.00015
Br38 0.00038 -0.00320 0.00032
Br39 0.00130 -0.00124 -0.00099
Br40 -0.00030 -0.00646 0.00057
Br41 -0.00188 -0.00157 -0.00120
Br42 -0.00029 -0.00122 0.00011
Br43 -0.00091 -0.00077 0.00023
Br44 -0.00154 -0.00026 -0.00058
Gd1 0.00115 -0.00231 0.00662
Gd2 -0.00013 -0.00007 0.00122
Gd3 0.00043 -0.00160 0.00035
Gd4 0.01252 0.02557 0.00241
Ho1 0.00083 -0.00375 -0.00494
Ho2 -0.00259 -0.00321 0.00825
Ho3 0.00016 0.00517 -0.00362
Ho4 0.00042 0.00517 0.00111
Sc1 0.00771 -0.12418 -0.00749
Sc2 0.01559 0.02279 0.00390
Sc3 -0.00001 0.00262 0.00704
Sc4 0.00237 0.01371 -0.00170
Sn1 0.00126 -0.00764 -0.00710
Sn2 -0.00025 -0.00199 0.00184
Sn3 0.00118 0.00442 0.00062
Sn4 0.00066 0.00338 0.00144

Sc1 moved by 0.00190 -0.01488 0.00000
Br1 -0.00115 0.00008 0.00540
Br2 -0.01222 -0.01160 -0.00388
Br3 0.00205 -0.00006 -0.00239
Br4 0.00009 0.00128 -0.00089
Br5 0.00064 0.00137 0.00073
Br6 0.00107 -0.00061 0.00038
Br7 0.00303 0.00618 0.00093
Br8 -0.00148 0.00040 0.00031
Br9 0.00258 0.00014 -0.00561
Br10 -0.00105 0.00067 0.00202
Br11 -0.00128 -0.00065 0.00054
Br12 0.00440 -0.00650 -0.00838
Br13 0.02243 -0.03290 0.01557
Br14 0.00109 -0.00124 0.00032
Br15 -0.00001 -0.00304 0.00043
Br16 0.00152 -0.00473 0.00036
Br17 0.00070 -0.00058 -0.00017
Br18 -0.01003 -0.01145 -0.00258
Br19 -0.00251 -0.00178 -0.00064
Br20 0.00192 -0.00289 -0.00378
Br21 -0.00103 -0.00112 0.00114
Br22 -0.00169 0.00073 -0.00028
Br23 -0.00111 0.00210 -0.00364
Br24 0.00122 0.00699 0.00000
Br25 0.00137 0.00027 -0.00012
Br26 0.00145 -0.00033 0.00096
Br27 0.00277 0.00020 -0.00193
Br28 0.00154 -0.00003 -0.00049
Br29 0.02162 -0.02773 0.01237
Br30 -0.00160 0.00152 -0.00158
Br31 -0.00141 0.00157 0.00499
Br32 -0.00112 0.00036 -0.00008
Br33 -0.00098 0.00049 0.00065
Br34 -0.00160 0.00208 0.00176
Br35 0.00086 0.00674 -0.00052
Br36 0.00159 -0.00057 -0.00162
Br37 0.00090 0.00170 0.00014
Br38 0.00102 0.00117 0.00034
Br39 0.00143 -0.00039 0.00127
Br40 0.00243 0.00508 0.00006
Br41 -0.00110 0.00204 -0.00049
Br42 -0.00046 0.00091 0.00050
Br43 -0.00048 0.00181 0.00060
Br44 -0.00116 0.00130 -0.00046
Gd1 -0.00082 0.00380 -0.00856
Gd2 0.00014 -0.00079 -0.00012
Gd3 0.00008 -0.00082 -0.00001
Gd4 -0.01395 -0.02433 -0.00587
Ho1 0.00048 0.00320 0.00860
Ho2 0.00329 0.00113 -0.00507
Ho3 -0.00075 -0.00541 0.00158
Ho4 0.00027 -0.00459 0.00267
Sc1 -0.00705 0.12565 0.00448
Sc2 -0.01622 -0.02516 -0.00642
Sc3 0.00169 -0.00284 -0.00253
Sc4 -0.00170 -0.01158 -0.00124
Sn1 -0.00051 0.00551 0.00340
Sn2 0.00023 0.00199 0.00059
Sn3 -0.00132 -0.00412 -0.00418
Sn4 -0.00011 -0.00063 0.00044

Sc1 moved by -0.00209 -0.00109 0.01481
Br1 -0.00252 -0.00266 0.00532
Br2 0.00481 -0.00044 0.00725
Br3 0.00195 0.00077 -0.00488
Br4 0.00110 0.00090 0.00008
Br5 0.00100 -0.00229 -0.00011
Br6 0.00115 -0.00042 -0.00344
Br7 0.00161 0.00050 0.00178
Br8 -0.00224 -0.00285 -0.00260
Br9 -0.00113 0.00125 0.00364
Br10 -0.00117 -0.00125 -0.00073
Br11 -0.00114 -0.00057 -0.00045
Br12 -0.02801 0.00695 0.03945
Br13 0.00879 -0.00915 0.01026
Br14 0.00216 -0.00187 -0.00804
Br15 0.00206 0.00282 -0.00148
Br16 0.00131 0.00006 -0.00108
Br17 0.00067 0.00068 -0.00463
Br18 0.00633 -0.00090 0.00849
Br19 -0.00133 0.00370 -0.00370
Br20 -0.01212 0.00421 0.02649
Br21 -0.00159 0.00201 -0.00467
Br22 -0.00100 0.00230 -0.00143
Br23 -0.00203 0.00033 0.00240
Br24 0.00022 0.00108 0.00103
Br25 0.00166 -0.00031 -0.00365
Br26 0.00085 -0.00447 -0.00140
Br27 0.00134 0.00342 0.00003
Br28 0.00140 -0.00026 -0.00135
Br29 0.00872 -0.00837 0.01147
Br30 -0.00185 0.00193 -0.00171
Br31 -0.00067 -0.00052 0.00243
Br32 -0.00004 0.00191 -0.00109
Br33 -0.00068 -0.00052 -0.00038
Br34 -0.00196 0.00073 0.00269
Br35 -0.00025 0.00053 0.00050
Br36 0.00148 -0.00124 -0.00310
Br37 0.00067 -0.00111 -0.00003
Br38 0.00053 -0.00103 0.00037
Br39 0.00148 -0.00121 -0.00104
Br40 0.00160 -0.00039 0.00120
Br41 -0.00191 -0.00048 -0.00119
Br42 -0.00102 0.00012 0.00191
Br43 -0.00060 0.00040 -0.00110
Br44 -0.00123 0.00023 -0.00101
Gd1 0.00906 0.01126 0.00984
Gd2 0.00028 0.00001 0.00479
Gd3 0.00051 -0.00183 0.00643
Gd4 -0.00574 -0.00006 -0.01171
Ho1 -0.00032 -0.00685 0.00518
Ho2 -0.00840 0.00482 0.02756
Ho3 -0.00117 -0.00227 -0.00053
Ho4 0.00055 -0.00032 0.00264
Sc1 0.01984 0.00538 -0.11952
Sc2 -0.00664 -0.00249 -0.01341
Sc3 0.00192 0.00482 0.00374
Sc4 0.00025 -0.00025 -0.00459
Sn1 0.00093 -0.01144 0.00628
Sn2 0.00023 -0.00067 0.00827
Sn3 -0.00006 0.00337 -0.00111
Sn4 0.00035 0.00201 0.00365

Sc1 moved by 0.00209 0.00109 -0.01481
Br1 -0.00031 0.00199 -0.00475
Br2 -0.00710 0.00050 -0.00766
Br3 0.00177 -0.00048 0.00183
Br4 0.00075 -0.00177 0.00074
Br5 0.00082 0.00286 -0.00044
Br6 0.00111 0.00015 0.00288
Br7 0.00064 -0.00064 -0.00037
Br8 -0.00062 0.00391 0.00173
Br9 0.00042 -0.00060 -0.00232
Br10 -0.00144 0.00200 0.00259
Br11 -0.00143 0.00036 0.00140
Br12 0.02723 -0.00583 -0.04165
Br13 -0.01006 0.01006 -0.01048
Br14 0.00065 0.00019 0.00626
Br15 0.00022 -0.00291 0.00209
Br16 0.00111 -0.00202 0.00154
Br17 0.00098 -0.00105 0.00546
Br18 -0.00459 0.00052 -0.00782
Br19 -0.00245 -0.00234 0.00157
Br20 0.00950 -0.00354 -0.02214
Br21 -0.00050 -0.00047 0.00527
Br22 -0.00192 0.00085 0.00066
Br23 -0.00143 -0.00111 -0.00037
Br24 -0.00115 -0.00018 -0.00087
Br25 0.00137 0.00040 0.00106
Br26 0.00093 0.00378 0.00152
Br27 0.00166 -0.00230 -0.00066
Br28 0.00126 -0.00064 0.00112
Br29 -0.00615 0.00752 -0.00914
Br30 -0.00160 -0.00047 -0.00048
Br31 0.00136 0.00034 -0.00343
Br32 -0.00190 -0.00131 0.00268
Br33 -0.00118 0.00014 0.00140
Br34 -0.00175 -0.00008 -0.00049
Br35 -0.00120 -0.00071 -0.00109
Br36 0.00159 -0.00100 0.00018
Br37 0.00072 0.00067 0.00003
Br38 0.00088 -0.00099 0.00028
Br39 0.00124 -0.00042 0.00131
Br40 0.00054 -0.00096 -0.00058
Br41 -0.00108 0.00095 -0.00050
Br42 0.00025 -0.00043 -0.00127
Br43 -0.00079 0.00064 0.00192
Br44 -0.00147 0.00081 -0.00003
Gd1 -0.00882 -0.00990 -0.01188
Gd2 -0.00027 -0.00089 -0.00370
Gd3 0.00001 -0.00057 -0.00607
Gd4 0.00412 0.00095 0.00820
Ho1 0.00162 0.00622 -0.00158
Ho2 0.00898 -0.00683 -0.02413
Ho3 0.00059 0.00203 -0.00147
Ho4 0.00014 0.00091 0.00111
Sc1 -0.01931 -0.00389 0.11719
Sc2 0.00621 0.00045 0.01095
Sc3 -0.00022 -0.00499 0.00074
Sc4 0.00042 0.00238 0.00166
Sn1 -0.00020 0.00944 -0.00999
Sn2 -0.00024 0.00066 -0.00585
Sn3 -0.00008 -0.00309 -0.00242
Sn4 0.00020 0.00075 -0.00176

Sc2 moved by 0.01500 -0.00002 0.00000
Br1 0.01473 -0.00473 -0.01681
Br2 -0.00106 -0.00202 0.00000
Br3 0.00139 0.00002 0.00046
Br4 -0.00044 -0.00082 0.00062
Br5 0.00242 0.00043 -0.00051
Br6 0.00136 -0.00013 0.00050
Br7 0.03328 0.00479 0.01191
Br8 -0.00148 0.00056 -0.00045
Br9 0.00473 -0.00074 -0.00877
Br10 -0.00039 0.00100 0.00261
Br11 -0.00137 -0.00007 0.00077
Br12 0.00018 -0.00017 0.00205
Br13 0.03388 0.00708 0.01395
Br14 0.00141 -0.00081 -0.00080
Br15 0.00023 0.00135 0.00024
Br16 0.00177 -0.00142 -0.00032
Br17 0.00087 -0.00021 0.00085
Br18 0.01769 -0.01082 0.00614
Br19 -0.00162 0.00220 -0.00020
Br20 0.00137 -0.00078 -0.00129
Br21 -0.00116 0.00035 0.00114
Br22 -0.00150 0.00160 -0.00025
Br23 -0.00173 -0.00071 0.00109
Br24 0.01704 -0.01130 0.00724
Br25 0.00149 0.00002 -0.00121
Br26 0.00084 -0.00047 -0.00006
Br27 0.00158 0.00010 -0.00039
Br28 0.00134 -0.00055 -0.00012
Br29 0.00209 -0.00222 0.00151
Br30 -0.00225 -0.00032 -0.00010
Br31 0.00044 -0.00027 -0.00069
Br32 -0.00105 0.00015 0.00094
Br33 -0.00096 -0.00020 0.00056
Br34 -0.00055 -0.00078 -0.00014
Br35 0.00012 -0.00163 0.00024
Br36 0.00144 -0.00107 -0.00090
Br37 0.00045 -0.00039 -0.00005
Br38 0.00169 -0.00051 -0.00046
Br39 0.00150 -0.00087 0.00083
Br40 0.00118 -0.00257 0.00044
Br41 -0.00165 -0.00012 -0.00071
Br42 -0.00015 -0.00070 0.00167
Br43 -0.00074 0.00065 0.00041
Br44 -0.00138 0.00058 -0.00026
Gd1 -0.00388 0.00633 -0.00374
Gd2 -0.00032 -0.00017 -0.00134
Gd3 0.00031 -0.00112 -0.00014
Gd4 -0.00096 0.00298 -0.00173
Ho1 0.00683 -0.00236 -0.00737
Ho2 0.00032 -0.00211 0.00287
Ho3 -0.00009 0.00048 -0.00056
Ho4 0.00200 0.00105 0.00096
Sc1 -0.01468 0.01478 -0.00907
Sc2 -0.09823 -0.00595 0.00698
Sc3 0.00114 0.00019 0.00232
Sc4 -0.01479 0.01387 -0.00885
Sn1 0.00005 0.00008 -0.00248
Sn2 -0.00009 -0.00008 0.00013
Sn3 -0.00496 -0.00271 -0.00030
Sn4 0.00032 0.00129 0.00062

Sc2 moved by -0.01500 0.00002 0.00000
Br1 -0.01756 0.00400 0.01687
Br2 -0.00099 0.00219 -0.00026
Br3 0.00233 0.00026 -0.00350
Br4 0.00227 -0.00006 0.00019
Br5 -0.00061 0.00013 -0.00002
Br6 0.00088 -0.00015 -0.00108
Br7 -0.03275 -0.00617 -0.01122
Br8 -0.00137 0.00052 -0.00040
Br9 -0.00546 0.00144 0.01049
Br10 -0.00222 -0.00027 -0.00076
Br11 -0.00120 -0.00015 0.00018
Br12 -0.00270 0.00207 -0.00066
Br13 -0.03339 -0.00476 -0.01324
Br14 0.00141 -0.00086 -0.00100
Br15 0.00204 -0.00144 0.00037
Br16 0.00064 -0.00053 0.00077
Br17 0.00078 -0.00015 -0.00002
Br18 -0.01609 0.01061 -0.00566
Br19 -0.00216 -0.00085 -0.00191
Br20 -0.00251 0.00082 0.00261
Br21 -0.00091 0.00119 -0.00052
Br22 -0.00141 0.00156 -0.00051
Br23 -0.00174 -0.00007 0.00096
Br24 -0.01808 0.01191 -0.00703
Br25 0.00154 0.00007 -0.00138
Br26 0.00094 -0.00020 0.00020
Br27 0.00142 0.00104 -0.00023
Br28 0.00132 -0.00035 -0.00010
Br29 0.00049 0.00128 0.00071
Br30 -0.00120 0.00177 -0.00209
Br31 0.00027 0.00010 -0.00034
Br32 -0.00089 0.00046 0.00066
Br33 -0.00090 -0.00018 0.00046
Br34 -0.00318 0.00145 0.00237
Br35 -0.00159 0.00144 -0.00085
Br36 0.00164 -0.00116 -0.00202
Br37 0.00094 -0.00004 0.00005
Br38 -0.00029 -0.00152 0.00112
Br39 0.00122 -0.00076 -0.00056
Br40 0.00096 0.00119 0.00019
Br41 -0.00134 0.00059 -0.00098
Br42 -0.00060 0.00040 -0.00107
Br43 -0.00065 0.00039 0.00042
Br44 -0.00132 0.00046 -0.00078
Gd1 0.00419 -0.00492 0.00178
Gd2 0.00032 -0.00069 0.00244
Gd3 0.00021 -0.00129 0.00049
Gd4 -0.00064 -0.00196 -0.00178
Ho1 -0.00551 0.00178 0.01097
Ho2 0.00034 0.00004 0.00041
Ho3 -0.00049 -0.00072 -0.00147
Ho4 -0.00131 -0.00046 0.00282
Sc1 0.01530 -0.01339 0.00608
Sc2 0.09767 0.00377 -0.00941
Sc3 0.00055 -0.00039 0.00218
Sc4 0.01556 -0.01184 0.00597
Sn1 0.00068 -0.00216 -0.00121
Sn2 0.00007 0.00007 0.00228
Sn3 0.00485 0.00301 -0.00326
Sn4 0.00023 0.00146 0.00126

Sc2 moved by -0.00190 0.01488 0.00000
Br1 -0.00664 0.00889 0.00450
Br2 -0.00278 -0.00659 -0.00021
Br3 0.00214 0.00096 -0.00241
Br4 0.00216 0.00243 0.00042
Br5 0.00112 0.00397 0.00031
Br6 0.00115 0.00045 0.00004
Br7 0.01161 0.01102 0.00436
Br8 -0.00166 -0.00121 -0.00073
Br9 -0.00337 0.00311 0.00590
Br10 -0.00114 0.00169 0.00028
Br11 -0.00113 0.00062 0.00043
Br12 -0.00270 0.00128 0.00616
Br13 0.01078 0.01200 0.00478
Br14 0.00141 -0.00144 -0.00207
Br15 0.00061 0.00030 -0.00052
Br16 -0.00018 -0.00187 0.00211
Br17 0.00068 -0.00061 0.00117
Br18 -0.02192 0.03031 -0.01005
Br19 -0.00178 0.00105 -0.00170
Br20 0.00123 -0.00174 -0.00532
Br21 -0.00091 0.00058 0.00096
Br22 -0.00139 0.00120 -0.00046
Br23 -0.00186 -0.00244 0.00128
Br24 -0.02405 0.03220 -0.01264
Br25 0.00147 -0.00063 -0.00106
Br26 0.00057 -0.00223 -0.00015
Br27 0.00134 -0.00161 -0.00059
Br28 0.00130 -0.00104 -0.00076
Br29 -0.00018 -0.00712 0.00148
Br30 -0.00123 0.00294 -0.00133
Br31 0.00037 -0.00112 -0.00054
Br32 -0.00131 -0.00099 0.00073
Br33 -0.00106 -0.00091 0.00044
Br34 -0.00261 -0.00194 -0.00478
Br35 -0.00223 -0.00691 0.00000
Br36 0.00151 -0.00057 -0.00056
Br37 0.00125 -0.00187 0.00089
Br38 0.00125 -0.00136 -0.00050
Br39 0.00125 -0.00025 -0.00117
Br40 -0.00077 -0.00700 0.00017
Br41 -0.00165 -0.00058 -0.00044
Br42 -0.00333 -0.00013 0.00672
Br43 -0.00079 0.00051 -0.00066
Br44 -0.00138 0.00086 -0.00058
Gd1 0.00226 -0.00774 -0.00820
Gd2 -0.00031 -0.00241 0.00104
Gd3 0.00069 0.00066 0.00050
Gd4 0.00159 0.01486 -0.00184
Ho1 -0.00194 -0.00332 0.00718
Ho2 -0.00060 0.00203 0.00696
Ho3 0.00112 0.00430 0.00231
Ho4 0.00101 -0.00237 -0.00476
Sc1 0.01516 0.02458 0.00173
Sc2 0.00721 -0.12477 -0.00527
Sc3 0.00094 0.00414 0.00161
Sc4 0.01585 0.02454 0.00261
Sn1 0.00157 0.00367 -0.00364
Sn2 -0.00010 -0.00051 0.00090
Sn3 0.00008 -0.00373 0.00321
Sn4 0.00035 0.00189 0.00173

Sc2 moved by 0.00190 -0.01488 0.00000
Br1 0.00360 -0.00948 -0.00360
Br2 0.00073 0.00673 -0.00005
Br3 0.00158 -0.00067 -0.00062
Br4 -0.00034 -0.00333 0.00039
Br5 0.00070 -0.00339 -0.00083
Br6 0.00110 -0.00072 -0.00062
Br7 -0.00962 -0.01128 -0.00303
Br8 -0.00119 0.00229 -0.00013
Br9 0.00278 -0.00261 -0.00480
Br10 -0.00147 -0.00095 0.00157
Br11 -0.00144 -0.00083 0.00053
Br12 0.00016 0.00062 -0.00478
Br13 -0.01181 -0.01087 -0.00480
Br14 0.00141 -0.00024 0.00027
Br15 0.00167 -0.00038 0.00114
Br16 0.00258 -0.00008 -0.00165
Br17 0.00098 0.00025 -0.00034
Br18 0.02222 -0.02812 0.00963
Br19 -0.00201 0.00031 -0.00041
Br20 -0.00239 0.00180 0.00663
Br21 -0.00116 0.00097 -0.00033
Br22 -0.00152 0.00196 -0.00030
Br23 -0.00161 0.00165 0.00079
Br24 0.02447 -0.03432 0.01381
Br25 0.00156 0.00072 -0.00154
Br26 0.00120 0.00157 0.00029
Br27 0.00165 0.00275 -0.00002
Br28 0.00137 0.00014 0.00054
Br29 0.00275 0.00620 0.00074
Br30 -0.00222 -0.00149 -0.00086
Br31 0.00035 0.00094 -0.00050
Br32 -0.00064 0.00160 0.00087
Br33 -0.00081 0.00053 0.00058
Br34 -0.00109 0.00260 0.00702
Br35 0.00078 0.00672 -0.00059
Br36 0.00156 -0.00167 -0.00237
Br37 0.00013 0.00144 -0.00090
Br38 0.00015 -0.00069 0.00116
Br39 0.00147 -0.00139 0.00144
Br40 0.00291 0.00565 0.00046
Br41 -0.00134 0.00105 -0.00125
Br42 0.00259 -0.00018 -0.00612
Br43 -0.00061 0.00052 0.00149
Br44 -0.00132 0.00017 -0.00046
Gd1 -0.00193 0.00909 0.00621
Gd2 0.00032 0.00155 0.00006
Gd3 -0.00016 -0.00307 -0.00015
Gd4 -0.00319 -0.01385 -0.00167
Ho1 0.00329 0.00273 -0.00364
Ho2 0.00125 -0.00411 -0.00368
Ho3 -0.00171 -0.00453 -0.00435
Ho4 -0.00032 0.00299 0.00856
Sc1 -0.01426 -0.02306 -0.00462
Sc2 -0.00781 0.12302 0.00266
Sc3 0.00075 -0.00434 0.00290
Sc4 -0.01536 -0.02261 -0.00560
Sn1 -0.00084 -0.00575 -0.00007
Sn2 0.00008 0.00050 0.00151
Sn3 -0.00019 0.00406 -0.00673
Sn4 0.00020 0.00088 0.00015

Sc2 moved by -0.00209 -0.00109 0.01481
Br1 -0.02812 0.00802 0.03960
Br2 -0.00062 0.00060 0.00088
Br3 0.00302 0.00074 -0.00848
Br4 0.00198 0.00276 -0.00156
Br5 0.00083 -0.00032 -0.00167
Br6 0.00103 0.00017 -0.00372
Br7 0.00732 -0.00045 0.00899
Br8 -0.00170 -0.00015 -0.00076
Br9 -0.01295 0.00370 0.02720
Br10 -0.00247 -0.00021 -0.00329
Br11 -0.00091 0.00000 -0.00069
Br12 -0.00091 0.00355 0.00451
Br13 0.00736 0.00012 0.00826
Br14 0.00132 -0.00138 -0.00316
Br15 0.00133 -0.00411 -0.00097
Br16 0.00108 0.00167 0.00036
Br17 0.00096 -0.00014 -0.00098
Br18 0.00826 -0.00783 0.00995
Br19 -0.00296 -0.00274 -0.00334
Br20 -0.00172 -0.00010 0.00445
Br21 -0.00038 0.00234 -0.00258
Br22 -0.00109 0.00161 -0.00103
Br23 -0.00192 -0.00045 0.00230
Br24 0.00768 -0.00809 0.00897
Br25 0.00157 0.00007 -0.00290
Br26 0.00088 -0.00107 0.00000
Br27 0.00132 0.00064 -0.00023
Br28 0.00143 -0.00075 -0.00123
Br29 0.00189 0.00011 0.00218
Br30 -0.00105 0.00383 -0.00373
Br31 -0.00018 0.00021 0.00082
Br32 -0.00082 0.00022 -0.00013
Br33 -0.00083 -0.00081 -0.00002
Br34 -0.00208 0.00047 0.00396
Br35 -0.00014 0.00052 0.00057
Br36 0.00167 -0.00100 -0.00491
Br37 0.00089 0.00123 -0.00032
Br38 -0.00023 -0.00417 0.00076
Br39 0.00116 -0.00063 -0.00450
Br40 0.00144 -0.00014 0.00131
Br41 -0.00158 0.00153 -0.00142
Br42 -0.00109 0.00074 0.00308
Br43 -0.00060 -0.00115 -0.00158
Br44 -0.00117 0.00053 -0.00156
Gd1 0.00252 -0.01412 0.01117
Gd2 0.00043 -0.00197 0.00896
Gd3 0.00060 -0.00069 0.00320
Gd4 -0.00094 -0.00106 -0.00475
Ho1 -0.00838 0.00401 0.02779
Ho2 0.00149 0.00431 0.00275
Ho3 -0.00103 0.00240 -0.00135
Ho4 -0.00069 -0.00637 0.00530
Sc1 -0.00574 0.00096 -0.01346
Sc2 0.02173 0.00570 -0.12023
Sc3 0.00088 -0.00093 0.00310
Sc4 -0.00571 0.00071 -0.01165
Sn1 -0.00035 -0.00335 -0.00071
Sn2 -0.00006 -0.00032 0.00609
Sn3 0.00617 0.00890 0.00586
Sn4 0.00016 0.00216 0.00456

Sc2 moved by 0.00209 0.00109 -0.01481
Br1 0.02719 -0.00912 -0.04258
Br2 -0.00142 -0.00042 -0.00113
Br3 0.00070 -0.00045 0.00544
Br4 -0.00014 -0.00363 0.00237
Br5 0.00099 0.00088 0.00114
Br6 0.00123 -0.00044 0.00315
Br7 -0.00487 0.00041 -0.00742
Br8 -0.00115 0.00122 -0.00009
Br9 0.01070 -0.00254 -0.02285
Br10 -0.00014 0.00096 0.00513
Br11 -0.00166 -0.00022 0.00164
Br12 -0.00161 -0.00169 -0.00320
Br13 -0.00886 0.00079 -0.00855
Br14 0.00150 -0.00030 0.00136
Br15 0.00095 0.00399 0.00157
Br16 0.00133 -0.00363 0.00008
Br17 0.00069 -0.00022 0.00179
Br18 -0.00675 0.00737 -0.00932
Br19 -0.00083 0.00406 0.00121
Br20 0.00055 0.00016 -0.00307
Br21 -0.00170 -0.00081 0.00320
Br22 -0.00182 0.00155 0.00026
Br23 -0.00155 -0.00034 -0.00026
Br24 -0.00863 0.00901 -0.00893
Br25 0.00146 0.00002 0.00031
Br26 0.00089 0.00041 0.00014
Br27 0.00167 0.00050 -0.00039
Br28 0.00124 -0.00014 0.00101
Br29 0.00068 -0.00101 0.00003
Br30 -0.00239 -0.00235 0.00153
Br31 0.00088 -0.00038 -0.00183
Br32 -0.00112 0.00040 0.00172
Br33 -0.00104 0.00043 0.00104
Br34 -0.00163 0.00017 -0.00178
Br35 -0.00132 -0.00074 -0.00116
Br36 0.00140 -0.00124 0.00199
Br37 0.00050 -0.00166 0.00033
Br38 0.00164 0.00217 -0.00011
Br39 0.00156 -0.00100 0.00479
Br40 0.00069 -0.00125 -0.00069
Br41 -0.00140 -0.00105 -0.00026
Br42 0.00031 -0.00104 -0.00240
Br43 -0.00079 0.00220 0.00241
Br44 -0.00153 0.00052 0.00052
Gd1 -0.00223 0.01566 -0.01322
Gd2 -0.00042 0.00110 -0.00786
Gd3 -0.00008 -0.00171 -0.00284
Gd4 -0.00065 0.00208 0.00124
Ho1 0.00961 -0.00455 -0.02400
Ho2 -0.00082 -0.00634 0.00049
Ho3 0.00045 -0.00265 -0.00064
Ho4 0.00137 0.00691 -0.00156
Sc1 0.00642 0.00022 0.01054
Sc2 -0.02247 -0.00805 0.11833
Sc3 0.00081 0.00073 0.00137
Sc4 0.00642 0.00154 0.00870
Sn1 0.00108 0.00128 -0.00296
Sn2 0.00005 0.00032 -0.00367
Sn3 -0.00634 -0.00868 -0.00944
Sn4 0.00038 0.00059 -0.00268

Sc3 moved by 0.01500 -0.00002 0.00000
Br1 -0.00145 -0.00035 0.00035
Br2 -0.00183 0.00120 -0.00029
Br3 0.00187 -0.00008 -0.00146
Br4 0.00173 -0.00218 0.00095
Br5 0.00089 0.00029 -0.00023
Br6 0.00106 -0.00025 -0.00018
Br7 0.00096 -0.00038 0.00084
Br8 0.01707 -0.01229 0.00640
Br9 -0.00029 0.00020 0.00052
Br10 -0.00129 0.00028 0.00091
Br11 -0.00120 -0.00049 0.00043
Br12 -0.00129 0.00098 0.00076
Br13 -0.00066 0.00037 -0.00016
Br14 0.00267 -0.00204 0.00021
Br15 0.00131 -0.00143 0.00048
Br16 0.00117 -0.00096 0.00034
Br17 0.00070 -0.00058 0.00114
Br18 0.00069 -0.00019 0.00025
Br19 -0.00115 -0.00118 -0.00056
Br20 0.00102 -0.00057 -0.00085
Br21 -0.00099 0.00075 0.00066
Br22 -0.00082 0.00120 -0.00102
Br23 -0.00219 -0.00061 0.00292
Br24 -0.00078 0.00037 -0.00002
Br25 0.01726 -0.00417 -0.01709
Br26 0.03505 0.00566 0.01393
Br27 0.00142 0.00057 -0.00003
Br28 0.00225 0.00013 0.00145
Br29 0.00151 0.00097 0.00173
Br30 -0.00148 -0.00047 -0.00088
Br31 0.00521 -0.00071 -0.00977
Br32 -0.00069 0.00032 0.00152
Br33 0.00072 -0.00015 0.00015
Br34 -0.00200 0.00036 0.00152
Br35 -0.00200 -0.00032 -0.00025
Br36 0.00275 -0.00209 -0.00240
Br37 0.01964 -0.01283 0.00771
Br38 0.00069 -0.00093 0.00058
Br39 0.00132 -0.00069 0.00015
Br40 0.00048 -0.00178 0.00110
Br41 0.03539 0.00782 0.01253
Br42 -0.00043 -0.00069 0.00173
Br43 -0.00054 0.00044 0.00109
Br44 -0.00038 0.00093 -0.00140
Gd1 0.00018 0.00076 -0.00122
Gd2 0.00012 0.00012 0.00089
Gd3 -0.00377 0.00443 -0.00253
Gd4 0.00531 -0.00143 -0.01030
Ho1 0.00058 0.00130 0.00190
Ho2 -0.01386 0.01283 -0.00528
Ho3 -0.00064 0.00022 -0.00270
Ho4 -0.01380 0.01349 -0.00548
Sc1 0.00050 -0.00019 -0.00044
Sc2 0.00008 -0.00095 -0.00114
Sc3 -0.10535 -0.00526 0.00447
Sc4 0.00204 0.00156 -0.00215
Sn1 0.00026 -0.00110 -0.00276
Sn2 -0.00039 0.00088 0.00069
Sn3 -0.00005 0.00004 -0.00205
Sn4 -0.00462 -0.00112 0.00235

Sc3 moved by -0.01500 0.00002 0.00000
Br1 -0.00141 -0.00034 0.00027
Br2 -0.00022 -0.00105 0.00003
Br3 0.00185 0.00036 -0.00159
Br4 0.00012 0.00128 -0.00012
Br5 0.00093 0.00028 -0.00031
Br6 0.00119 -0.00003 -0.00039
Br7 0.00129 0.00025 0.00058
Br8 -0.01995 0.01298 -0.00716
Br9 -0.00040 0.00043 0.00076
Br10 -0.00132 0.00045 0.00095
Br11 -0.00137 0.00027 0.00053
Br12 -0.00123 0.00092 0.00060
Br13 -0.00064 0.00063 0.00006
Br14 0.00014 0.00036 -0.00203
Br15 0.00097 0.00133 0.00013
Br16 0.00124 -0.00100 0.00011
Br17 0.00096 0.00021 -0.00032
Br18 0.00081 -0.00029 0.00028
Br19 -0.00265 0.00254 -0.00156
Br20 -0.00220 0.00065 0.00221
Br21 -0.00109 0.00078 -0.00004
Br22 -0.00210 0.00196 0.00026
Br23 -0.00128 -0.00018 -0.00088
Br24 -0.00014 0.00055 0.00018
Br25 -0.01424 0.00428 0.01503
Br26 -0.03522 -0.00765 -0.01474
Br27 0.00157 0.00056 -0.00059
Br28 0.00042 -0.00102 -0.00166
Br29 0.00106 -0.00189 0.00049
Br30 -0.00197 0.00193 -0.00131
Br31 -0.00447 0.00048 0.00833
Br32 -0.00125 0.00030 0.00007
Br33 -0.00258 -0.00022 0.00086
Br34 -0.00172 0.00029 0.00070
Br35 0.00055 0.00012 -0.00034
Br36 0.00033 -0.00017 -0.00054
Br37 -0.01819 0.01279 -0.00782
Br38 0.00072 -0.00109 0.00008
Br39 0.00140 -0.00094 0.00012
Br40 0.00166 0.00042 -0.00047
Br41 -0.03641 -0.00602 -0.01338
Br42 -0.00034 0.00038 -0.00108
Br43 -0.00085 0.00060 -0.00026
Br44 -0.00231 0.00012 0.00035
Gd1 0.00011 0.00067 -0.00076
Gd2 -0.00012 -0.00098 0.00021
Gd3 0.00427 -0.00681 0.00287
Gd4 -0.00693 0.00244 0.00681
Ho1 0.00072 -0.00187 0.00173
Ho2 0.01460 -0.01496 0.00858
Ho3 0.00005 -0.00046 0.00067
Ho4 0.01439 -0.01281 0.00920
Sc1 0.00021 0.00149 -0.00251
Sc2 -0.00052 -0.00120 -0.00132
Sc3 0.10701 0.00504 0.00003
Sc4 -0.00137 0.00057 -0.00079
Sn1 0.00047 -0.00098 -0.00092
Sn2 0.00038 -0.00088 0.00173
Sn3 -0.00009 0.00024 -0.00150
Sn4 0.00514 0.00387 -0.00044

Sc3 moved by -0.00190 0.01488 0.00000
Br1 -0.00147 -0.00102 0.00051
Br2 -0.00154 0.00024 -0.00090
Br3 0.00181 -0.00174 -0.00131
Br4 -0.00050 -0.00647 0.00057
Br5 0.00079 -0.00042 -0.00034
Br6 0.00081 -0.00134 -0.00035
Br7 0.00099 -0.00096 0.00116
Br8 -0.02400 0.03072 -0.01056
Br9 -0.00029 -0.00061 0.00056
Br10 -0.00134 -0.00019 0.00034
Br11 -0.00141 -0.00210 0.00022
Br12 -0.00126 0.00042 -0.00041
Br13 -0.00093 -0.00135 -0.00022
Br14 0.00044 -0.00044 0.00421
Br15 -0.00037 -0.00653 0.00031
Br16 0.00128 -0.00131 0.00014
Br17 0.00096 -0.00033 0.00097
Br18 0.00045 -0.00187 -0.00007
Br19 -0.00329 -0.00518 -0.00077
Br20 0.00121 -0.00168 -0.00512
Br21 -0.00119 0.00039 0.00098
Br22 -0.00280 0.00075 0.00149
Br23 -0.00147 0.00040 0.00030
Br24 0.00006 -0.00103 0.00091
Br25 -0.00338 0.00913 0.00234
Br26 0.01175 0.01177 0.00464
Br27 0.00164 0.00127 -0.00034
Br28 0.00147 0.00073 -0.00068
Br29 0.00142 -0.00004 0.00053
Br30 -0.00326 -0.00549 -0.00140
Br31 -0.00242 0.00288 0.00423
Br32 -0.00095 0.00087 0.00107
Br33 -0.00078 0.00329 0.00103
Br34 -0.00187 0.00079 0.00199
Br35 0.00044 0.00273 -0.00025
Br36 0.00062 -0.00325 -0.00663
Br37 -0.02472 0.03592 -0.01426
Br38 0.00067 -0.00073 0.00030
Br39 0.00129 -0.00083 -0.00072
Br40 0.00168 0.00146 0.00022
Br41 0.00951 0.01215 0.00287
Br42 -0.00300 -0.00014 0.00655
Br43 -0.00078 0.00105 -0.00065
Br44 -0.00078 0.00020 -0.00129
Gd1 0.00053 0.00245 -0.00061
Gd2 0.00126 0.00362 0.00353
Gd3 0.00230 -0.00910 -0.00626
Gd4 -0.00338 -0.00270 0.00353
Ho1 0.00229 0.01222 0.00152
Ho2 0.01479 0.02430 0.00552
Ho3 -0.00056 -0.00194 -0.00070
Ho4 0.01592 0.02527 0.00491
Sc1 -0.00056 0.00338 0.00338
Sc2 0.00003 0.00319 -0.00173
Sc3 0.00913 -0.13287 0.00057
Sc4 0.00098 -0.00135 -0.00755
Sn1 0.00025 -0.00160 -0.00211
Sn2 0.00112 0.00438 -0.00041
Sn3 0.00002 0.00069 -0.00116
Sn4 0.00037 -0.00206 0.00537

Sc3 moved by 0.00190 -0.01488 0.00000
Br1 -0.00139 0.00032 0.00011
Br2 -0.00051 -0.00010 0.00064
Br3 0.00192 0.00203 -0.00174
Br4 0.00233 0.00558 0.00024
Br5 0.00103 0.00098 -0.00020
Br6 0.00144 0.00107 -0.00023
Br7 0.00127 0.00083 0.00026
Br8 0.02254 -0.03237 0.01066
Br9 -0.00041 0.00124 0.00074
Br10 -0.00127 0.00093 0.00152
Br11 -0.00116 0.00188 0.00072
Br12 -0.00126 0.00147 0.00177
Br13 -0.00037 0.00235 0.00012
Br14 0.00239 -0.00125 -0.00603
Br15 0.00266 0.00645 0.00031
Br16 0.00113 -0.00065 0.00031
Br17 0.00070 -0.00003 -0.00015
Br18 0.00106 0.00140 0.00060
Br19 -0.00049 0.00653 -0.00134
Br20 -0.00237 0.00174 0.00649
Br21 -0.00089 0.00114 -0.00036
Br22 -0.00010 0.00240 -0.00227
Br23 -0.00199 -0.00119 0.00175
Br24 -0.00098 0.00195 -0.00074
Br25 0.00659 -0.00915 -0.00524
Br26 -0.01019 -0.01249 -0.00458
Br27 0.00135 -0.00014 -0.00028
Br28 0.00120 -0.00162 0.00047
Br29 0.00115 -0.00090 0.00170
Br30 -0.00020 0.00693 -0.00080
Br31 0.00301 -0.00294 -0.00504
Br32 -0.00099 -0.00026 0.00052
Br33 -0.00108 -0.00369 -0.00004
Br34 -0.00185 -0.00013 0.00024
Br35 -0.00188 -0.00290 -0.00034
Br36 0.00244 0.00101 0.00368
Br37 0.02466 -0.03337 0.01317
Br38 0.00074 -0.00129 0.00036
Br39 0.00143 -0.00079 0.00100
Br40 0.00046 -0.00282 0.00040
Br41 -0.01228 -0.01161 -0.00450
Br42 0.00223 -0.00016 -0.00590
Br43 -0.00061 -0.00001 0.00149
Br44 -0.00192 0.00086 0.00025
Gd1 -0.00024 -0.00101 -0.00136
Gd2 -0.00125 -0.00450 -0.00241
Gd3 -0.00181 0.00678 0.00662
Gd4 0.00173 0.00372 -0.00696
Ho1 -0.00099 -0.01280 0.00210
Ho2 -0.01436 -0.02666 -0.00232
Ho3 -0.00003 0.00170 -0.00133
Ho4 -0.01503 -0.02442 -0.00110
Sc1 0.00127 -0.00207 -0.00634
Sc2 -0.00048 -0.00533 -0.00074
Sc3 -0.00739 0.13238 0.00414
Sc4 -0.00032 0.00345 0.00459
Sn1 0.00048 -0.00046 -0.00158
Sn2 -0.00114 -0.00439 0.00284
Sn3 -0.00016 -0.00041 -0.00238
Sn4 0.00015 0.00478 -0.00352

Sc3 moved by -0.00209 -0.00109 0.01481
Br1 -0.00139 -0.00032 -0.00137
Br2 -0.00133 -0.00384 -0.00125
Br3 0.00163 0.00009 -0.00014
Br4 0.00152 0.00000 0.00131
Br5 0.00102 -0.00032 -0.00085
Br6 0.00131 -0.00019 -0.00134
Br7 0.00104 0.00130 0.00013
Br8 0.00595 -0.00707 0.00922
Br9 -0.00090 0.00062 0.00205
Br10 -0.00119 0.00007 -0.00029
Br11 -0.00148 0.00004 0.00055
Br12 -0.00126 0.00036 -0.00177
Br13 -0.00066 -0.00027 -0.00017
Br14 0.00183 0.00215 0.00250
Br15 0.00152 0.00054 0.00126
Br16 0.00156 -0.00090 -0.00044
Br17 0.00148 0.00141 -0.00261
Br18 0.00044 -0.00086 -0.00011
Br19 -0.00129 0.00096 0.00004
Br20 -0.00146 -0.00033 0.00354
Br21 -0.00092 0.00083 -0.00124
Br22 -0.00158 0.00421 -0.00029
Br23 -0.00054 0.00039 -0.00591
Br24 -0.00024 0.00191 -0.00024
Br25 -0.02646 0.00848 0.04114
Br26 0.01067 0.00025 0.00972
Br27 0.00187 0.00070 -0.00157
Br28 0.00018 -0.00099 -0.00428
Br29 0.00033 -0.00382 -0.00080
Br30 -0.00137 0.00142 0.00002
Br31 -0.00986 0.00184 0.02182
Br32 -0.00114 0.00060 -0.00276
Br33 -0.00109 -0.00084 -0.00084
Br34 -0.00157 0.00038 -0.00261
Br35 0.00007 0.00338 -0.00209
Br36 0.00131 -0.00120 0.00109
Br37 0.00919 -0.01016 0.00947
Br38 0.00086 -0.00108 -0.00075
Br39 0.00146 -0.00254 -0.00213
Br40 0.00188 0.00240 -0.00187
Br41 0.00479 -0.00023 0.00769
Br42 -0.00082 0.00085 0.00224
Br43 -0.00089 0.00076 -0.00435
Br44 -0.00226 -0.00266 -0.00010
Gd1 0.00052 0.00117 0.00228
Gd2 -0.00064 0.00221 0.00036
Gd3 0.00271 -0.01586 0.01290
Gd4 -0.01004 0.00477 0.02374
Ho1 0.00061 -0.00174 -0.00129
Ho2 -0.00503 -0.00048 -0.01052
Ho3 0.00026 -0.00164 0.00744
Ho4 -0.00528 -0.00092 -0.00849
Sc1 0.00140 0.00545 0.00003
Sc2 -0.00022 -0.00204 -0.00037
Sc3 0.01842 0.00892 -0.11656
Sc4 -0.00085 -0.00510 0.00225
Sn1 0.00033 -0.00141 0.00316
Sn2 -0.00069 -0.00249 0.00254
Sn3 -0.00005 0.00086 0.00215
Sn4 0.00633 0.00998 0.00876

Sc3 moved by 0.00209 0.00109 -0.01481
Br1 -0.00146 -0.00038 0.00198
Br2 -0.00072 0.00402 0.00100
Br3 0.00210 0.00019 -0.00289
Br4 0.00032 -0.00086 -0.00050
Br5 0.00080 0.00087 0.00031
Br6 0.00094 -0.00008 0.00077
Br7 0.00121 -0.00143 0.00129
Br8 -0.00883 0.00815 -0.01020
Br9 0.00022 0.00001 -0.00079
Br10 -0.00142 0.00067 0.00216
Br11 -0.00109 -0.00025 0.00040
Br12 -0.00126 0.00154 0.00313
Br13 -0.00065 0.00128 0.00006
Br14 0.00098 -0.00379 -0.00426
Br15 0.00075 -0.00066 -0.00065
Br16 0.00085 -0.00105 0.00090
Br17 0.00018 -0.00176 0.00343
Br18 0.00106 0.00039 0.00063
Br19 -0.00250 0.00037 -0.00215
Br20 0.00032 0.00039 -0.00223
Br21 -0.00116 0.00071 0.00187
Br22 -0.00134 -0.00105 -0.00046
Br23 -0.00293 -0.00117 0.00796
Br24 -0.00069 -0.00100 0.00040
Br25 0.02759 -0.00800 -0.04011
Br26 -0.00874 -0.00084 -0.00938
Br27 0.00112 0.00044 0.00095
Br28 0.00248 0.00009 0.00408
Br29 0.00225 0.00292 0.00304
Br30 -0.00207 0.00006 -0.00220
Br31 0.01208 -0.00247 -0.02584
Br32 -0.00080 0.00002 0.00435
Br33 -0.00078 0.00046 0.00185
Br34 -0.00215 0.00027 0.00483
Br35 -0.00154 -0.00359 0.00150
Br36 0.00175 -0.00103 -0.00398
Br37 -0.00779 0.00975 -0.00934
Br38 0.00055 -0.00095 0.00141
Br39 0.00127 0.00089 0.00241
Br40 0.00025 -0.00379 0.00251
Br41 -0.00799 0.00062 -0.00953
Br42 0.00008 -0.00116 -0.00166
Br43 -0.00051 0.00028 0.00518
Br44 -0.00045 0.00368 -0.00094
Gd1 -0.00023 0.00026 -0.00426
Gd2 0.00064 -0.00306 0.00071
Gd3 -0.00218 0.01335 -0.01248
Gd4 0.00852 -0.00380 -0.02744
Ho1 0.00069 0.00116 0.00492
Ho2 0.00572 -0.00146 0.01377
Ho3 -0.00085 0.00141 -0.00947
Ho4 0.00593 0.00138 0.01228
Sc1 -0.00071 -0.00418 -0.00296
Sc2 -0.00023 -0.00011 -0.00207
Sc3 -0.01636 -0.00902 0.12039
Sc4 0.00152 0.00727 -0.00516
Sn1 0.00040 -0.00067 -0.00685
Sn2 0.00068 0.00247 -0.00014
Sn3 -0.00009 -0.00056 -0.00569
Sn4 -0.00575 -0.00717 -0.00686

Sc4 moved by 0.01500 -0.00002 0.00000
Br1 -0.00033 -0.00146 0.00203
Br2 -0.00063 -0.00206 0.00015
Br3 0.00184 0.00026 -0.00152
Br4 -0.00013 0.00092 0.00027
Br5 0.00151 -0.00041 -0.00074
Br6 0.00116 -0.00014 -0.00011
Br7 0.01746 -0.00967 0.00745
Br8 -0.00159 0.00014 -0.00023
Br9 0.00146 -0.00032 -0.00112
Br10 -0.00135 0.00024 0.00136
Br11 -0.00132 -0.00004 0.00065
Br12 -0.00127 0.00064 0.00066
Br13 -0.00050 -0.00136 0.00021
Br14 0.00138 -0.00086 -0.00090
Br15 0.00111 -0.00009 0.00017
Br16 0.00128 -0.00127 0.00023
Br17 0.00088 -0.00025 0.00042
Br18 0.00152 -0.00188 0.00071
Br19 -0.00195 0.00076 -0.00111
Br20 -0.00048 -0.00015 0.00042
Br21 -0.00109 0.00060 0.00047
Br22 -0.00147 0.00156 -0.00033
Br23 0.00036 -0.00042 -0.00019
Br24 0.03527 0.00680 0.01217
Br25 0.00141 -0.00002 -0.00078
Br26 0.00041 -0.00041 -0.00018
Br27 0.00188 -0.00018 -0.00170
Br28 0.00149 -0.00046 0.00033
Br29 0.00152 -0.00150 0.00125
Br30 -0.00151 0.00226 -0.00011
Br31 0.00036 -0.00064 0.00095
Br32 -0.00101 0.00060 0.00098
Br33 -0.00094 -0.00007 0.00070
Br34 0.01246 -0.00167 -0.01175
Br35 0.01674 -0.01155 0.00791
Br36 0.00129 -0.00075 0.00037
Br37 -0.00037 -0.00067 0.00022
Br38 0.00238 -0.00077 -0.00012
Br39 0.00160 -0.00095 0.00129
Br40 0.03745 0.00507 0.01056
Br41 -0.00201 -0.00072 -0.00007
Br42 0.00404 -0.00150 -0.00861
Br43 -0.00031 0.00001 0.00218
Br44 -0.00143 0.00039 -0.00029
Gd1 -0.00026 0.00162 -0.00175
Gd2 -0.00002 -0.00046 -0.00058
Gd3 0.00021 -0.00122 -0.00021
Gd4 -0.01398 0.01389 -0.00781
Ho1 0.00076 -0.00145 0.00297
Ho2 0.00062 -0.00093 0.00186
Ho3 -0.00690 -0.00332 -0.00078
Ho4 0.00618 -0.00180 -0.00671
Sc1 0.00032 0.00267 -0.00141
Sc2 -0.01544 0.01273 -0.00852
Sc3 0.00255 0.00078 0.00137
Sc4 -0.09989 -0.00497 0.00157
Sn1 -0.00006 -0.00025 -0.00179
Sn2 0.00001 -0.00001 0.00098
Sn3 -0.00263 0.00321 -0.00286
Sn4 -0.00003 0.00151 -0.00060

Sc4 moved by -0.01500 0.00002 0.00000
Br1 -0.00252 0.00074 -0.00139
Br2 -0.00142 0.00225 -0.00041
Br3 0.00188 0.00002 -0.00154
Br4 0.00196 -0.00179 0.00054
Br5 0.00031 0.00098 0.00020
Br6 0.00109 -0.00013 -0.00047
Br7 -0.01510 0.00977 -0.00608
Br8 -0.00126 0.00094 -0.00062
Br9 -0.00213 0.00094 0.00238
Br10 -0.00125 0.00050 0.00050
Br11 -0.00126 -0.00017 0.00031
Br12 -0.00125 0.00125 0.00070
Br13 -0.00081 0.00237 -0.00031
Br14 0.00144 -0.00082 -0.00090
Br15 0.00116 -0.00001 0.00044
Br16 0.00113 -0.00068 0.00022
Br17 0.00077 -0.00011 0.00041
Br18 -0.00001 0.00139 -0.00018
Br19 -0.00184 0.00058 -0.00100
Br20 -0.00068 0.00021 0.00092
Br21 -0.00099 0.00094 0.00015
Br22 -0.00144 0.00159 -0.00043
Br23 -0.00385 -0.00035 0.00227
Br24 -0.03429 -0.00451 -0.01129
Br25 0.00162 0.00011 -0.00181
Br26 0.00136 -0.00025 0.00032
Br27 0.00112 0.00132 0.00110
Br28 0.00117 -0.00044 -0.00056
Br29 0.00106 0.00058 0.00097
Br30 -0.00193 -0.00079 -0.00208
Br31 0.00036 0.00047 -0.00201
Br32 -0.00094 0.00002 0.00062
Br33 -0.00093 -0.00031 0.00032
Br34 -0.01626 0.00225 0.01366
Br35 -0.01828 0.01099 -0.00839
Br36 0.00178 -0.00149 -0.00329
Br37 0.00175 0.00024 -0.00022
Br38 -0.00098 -0.00126 0.00080
Br39 0.00112 -0.00068 -0.00102
Br40 -0.03744 -0.00781 -0.01068
Br41 -0.00098 0.00118 -0.00162
Br42 -0.00479 0.00123 0.00958
Br43 -0.00109 0.00104 -0.00137
Br44 -0.00127 0.00065 -0.00075
Gd1 0.00055 -0.00019 -0.00024
Gd2 0.00002 -0.00041 0.00168
Gd3 0.00031 -0.00118 0.00057
Gd4 0.01247 -0.01298 0.00434
Ho1 0.00054 0.00086 0.00067
Ho2 0.00004 -0.00113 0.00140
Ho3 0.00637 0.00310 -0.00126
Ho4 -0.00548 0.00239 0.01045
Sc1 0.00038 -0.00138 -0.00153
Sc2 0.01491 -0.01479 0.00602
Sc3 -0.00086 -0.00098 0.00314
Sc4 0.10079 0.00725 -0.00458
Sn1 0.00079 -0.00183 -0.00191
Sn2 -0.00002 0.00000 0.00144
Sn3 0.00251 -0.00294 -0.00067
Sn4 0.00058 0.00124 0.00249

Sc4 moved by -0.00190 0.01488 0.00000
Br1 -0.00268 -0.00267 0.00549
Br2 -0.00254 -0.00601 -0.00012
Br3 0.00203 0.00000 -0.00277
Br4 0.00030 0.00011 -0.00053
Br5 -0.00051 0.00105 0.00140
Br6 0.00091 -0.00047 0.00021
Br7 -0.02117 0.03149 -0.01207
Br8 -0.00153 -0.00050 0.00010
Br9 0.00148 -0.00126 -0.00536
Br10 -0.00103 0.00054 0.00186
Br11 -0.00123 -0.00066 0.00036
Br12 -0.00157 -0.00076 0.00044
Br13 -0.00244 -0.00588 0.00001
Br14 0.00134 -0.00143 -0.00085
Br15 0.00087 -0.00186 0.00004
Br16 0.00091 -0.00321 0.00030
Br17 0.00074 -0.00065 -0.00046
Br18 -0.00070 -0.00619 0.00058
Br19 -0.00220 -0.00107 -0.00144
Br20 -0.00028 -0.00113 -0.00007
Br21 -0.00125 -0.00050 0.00027
Br22 -0.00164 0.00075 -0.00043
Br23 -0.00211 -0.00095 -0.00346
Br24 0.01149 0.01243 0.00399
Br25 0.00137 0.00012 -0.00034
Br26 0.00169 -0.00191 0.00125
Br27 0.00175 -0.00065 -0.00129
Br28 0.00138 -0.00008 -0.00075
Br29 -0.00034 -0.00720 0.00080
Br30 -0.00157 0.00122 -0.00178
Br31 -0.00214 0.00002 0.00553
Br32 -0.00122 -0.00012 -0.00022
Br33 -0.00097 0.00025 0.00048
Br34 -0.00792 0.00882 0.01109
Br35 -0.02229 0.02895 -0.01400
Br36 0.00184 -0.00062 -0.00250
Br37 0.00194 0.00233 0.00011
Br38 0.00053 0.00254 -0.00015
Br39 0.00149 -0.00033 0.00059
Br40 0.01165 0.01059 0.00318
Br41 -0.00079 0.00246 -0.00098
Br42 -0.00203 0.00263 0.00326
Br43 -0.00074 0.00241 -0.00047
Br44 -0.00113 0.00142 -0.00059
Gd1 0.00051 0.00581 -0.00432
Gd2 0.00009 -0.00108 0.00056
Gd3 0.00019 -0.00052 0.00064
Gd4 0.01366 0.02622 0.00195
Ho1 -0.00035 0.00214 0.00732
Ho2 0.00035 0.00387 0.00152
Ho3 0.00094 -0.00205 0.00614
Ho4 -0.00252 -0.00318 0.00731
Sc1 0.00225 0.01328 -0.00158
Sc2 0.01457 0.02249 0.00296
Sc3 0.00113 -0.00254 -0.00394
Sc4 0.00678 -0.12542 -0.00552
Sn1 0.00157 0.00345 0.00012
Sn2 0.00041 0.00187 0.00152
Sn3 0.00065 -0.00777 -0.00690
Sn4 0.00008 -0.00059 0.00149

Sc4 moved by 0.00190 -0.01488 0.00000
Br1 -0.00019 0.00197 -0.00486
Br2 0.00050 0.00617 -0.00014
Br3 0.00170 0.00028 -0.00028
Br4 0.00154 -0.00097 0.00135
Br5 0.00232 -0.00048 -0.00193
Br6 0.00134 0.00020 -0.00078
Br7 0.02224 -0.02888 0.01245
Br8 -0.00133 0.00157 -0.00096
Br9 -0.00217 0.00189 0.00661
Br10 -0.00157 0.00020 0.00000
Br11 -0.00134 0.00045 0.00060
Br12 -0.00095 0.00265 0.00093
Br13 0.00113 0.00686 -0.00011
Br14 0.00148 -0.00024 -0.00096
Br15 0.00141 0.00177 0.00057
Br16 0.00150 0.00125 0.00015
Br17 0.00091 0.00029 0.00129
Br18 0.00219 0.00570 -0.00005
Br19 -0.00159 0.00242 -0.00068
Br20 -0.00088 0.00119 0.00141
Br21 -0.00083 0.00203 0.00035
Br22 -0.00128 0.00241 -0.00034
Br23 -0.00136 0.00013 0.00554
Br24 -0.01212 -0.01141 -0.00377
Br25 0.00166 -0.00003 -0.00226
Br26 0.00008 0.00125 -0.00112
Br27 0.00124 0.00177 0.00067
Br28 0.00128 -0.00082 0.00053
Br29 0.00293 0.00629 0.00143
Br30 -0.00187 0.00026 -0.00040
Br31 0.00286 -0.00020 -0.00657
Br32 -0.00072 0.00073 0.00182
Br33 -0.00089 -0.00064 0.00054
Br34 0.00412 -0.00800 -0.00880
Br35 0.02214 -0.03190 0.01454
Br36 0.00123 -0.00161 -0.00041
Br37 -0.00057 -0.00278 -0.00012
Br38 0.00087 -0.00454 0.00082
Br39 0.00123 -0.00130 -0.00032
Br40 -0.00973 -0.01204 -0.00260
Br41 -0.00220 -0.00200 -0.00071
Br42 0.00137 -0.00303 -0.00282
Br43 -0.00066 -0.00135 0.00128
Br44 -0.00157 -0.00038 -0.00045
Gd1 -0.00021 -0.00437 0.00232
Gd2 -0.00009 0.00021 0.00052
Gd3 0.00033 -0.00188 -0.00028
Gd4 -0.01545 -0.02546 -0.00550
Ho1 0.00164 -0.00274 -0.00367
Ho2 0.00031 -0.00594 0.00176
Ho3 -0.00149 0.00186 -0.00812
Ho4 0.00325 0.00376 -0.00362
Sc1 -0.00154 -0.01198 -0.00136
Sc2 -0.01483 -0.02443 -0.00536
Sc3 0.00058 0.00236 0.00846
Sc4 -0.00637 0.12753 0.00260
Sn1 -0.00084 -0.00551 -0.00381
Sn2 -0.00042 -0.00188 0.00090
Sn3 -0.00077 0.00799 0.00334
Sn4 0.00047 0.00335 0.00040

Sc4 moved by -0.00209 -0.00109 0.01481
Br1 -0.00173 0.00016 0.00219
Br2 -0.00047 0.00063 0.00069
Br3 0.00190 -0.00022 -0.00370
Br4 0.00133 -0.00467 -0.00104
Br5 0.00066 0.00332 0.00014
Br6 0.00123 0.00005 -0.00150
Br7 0.00918 -0.00811 0.01059
Br8 -0.00153 0.00188 -0.00106
Br9 -0.00157 0.00022 0.00461
Br10 -0.00032 0.00199 -0.00099
Br11 -0.00103 -0.00046 -0.00043
Br12 -0.00138 0.00137 0.00223
Br13 -0.00013 0.00099 0.00083
Br14 0.00138 -0.00088 -0.00252
Br15 0.00116 -0.00079 0.00032
Br16 0.00099 -0.00103 0.00030
Br17 0.00092 -0.00049 -0.00084
Br18 0.00138 0.00028 0.00129
Br19 -0.00226 0.00002 -0.00140
Br20 -0.00121 0.00043 0.00232
Br21 -0.00096 0.00061 -0.00123
Br22 -0.00131 0.00139 -0.00088
Br23 -0.00296 -0.00345 0.00566
Br24 0.00520 -0.00055 0.00679
Br25 0.00178 0.00068 -0.00488
Br26 0.00107 0.00102 -0.00030
Br27 0.00150 -0.00168 -0.00019
Br28 0.00128 -0.00074 -0.00327
Br29 0.00175 0.00047 0.00215
Br30 -0.00257 -0.00267 -0.00365
Br31 -0.00016 0.00101 0.00153
Br32 -0.00085 -0.00125 -0.00079
Br33 -0.00080 -0.00066 -0.00043
Br34 -0.02605 0.00777 0.03761
Br35 0.00826 -0.00963 0.01012
Br36 0.00224 -0.00225 -0.00865
Br37 0.00141 0.00309 -0.00172
Br38 0.00052 -0.00013 -0.00102
Br39 0.00122 0.00004 -0.00506
Br40 0.00575 -0.00127 0.00802
Br41 -0.00092 0.00316 -0.00315
Br42 -0.01058 0.00376 0.02499
Br43 -0.00123 0.00181 -0.00475
Br44 -0.00091 0.00119 -0.00156
Gd1 -0.00076 -0.00139 -0.00070
Gd2 0.00015 -0.00097 0.00682
Gd3 0.00054 -0.00093 0.00454
Gd4 -0.00583 -0.00219 -0.01335
Ho1 0.00181 0.00501 0.00291
Ho2 0.00038 -0.00214 0.00229
Ho3 0.00802 0.01032 0.01011
Ho4 -0.00912 0.00464 0.02770
Sc1 0.00027 -0.00081 -0.00460
Sc2 -0.00637 -0.00175 -0.01143
Sc3 -0.00011 -0.00620 0.00598
Sc4 0.01776 0.00779 -0.11588
Sn1 0.00062 0.00196 -0.00093
Sn2 0.00002 0.00056 0.00387
Sn3 0.00087 -0.01106 0.00717
Sn4 0.00060 0.00074 0.00813

Sc4 moved by 0.00209 0.00109 -0.01481
Br1 -0.00111 -0.00085 -0.00161
Br2 -0.00157 -0.00049 -0.00095
Br3 0.00182 0.00050 0.00065
Br4 0.00052 0.00376 0.00184
Br5 0.00117 -0.00278 -0.00069
Br6 0.00102 -0.00033 0.00092
Br7 -0.00694 0.00806 -0.00908
Br8 -0.00132 -0.00079 0.00021
Br9 0.00086 0.00041 -0.00328
Br10 -0.00229 -0.00127 0.00284
Br11 -0.00154 0.00024 0.00138
Br12 -0.00113 0.00052 -0.00088
Br13 -0.00117 0.00004 -0.00093
Br14 0.00144 -0.00079 0.00073
Br15 0.00112 0.00069 0.00030
Br16 0.00142 -0.00092 0.00015
Br17 0.00074 0.00013 0.00166
Br18 0.00013 -0.00074 -0.00077
Br19 -0.00153 0.00131 -0.00071
Br20 0.00004 -0.00036 -0.00096
Br21 -0.00111 0.00093 0.00185
Br22 -0.00160 0.00177 0.00012
Br23 -0.00048 0.00270 -0.00364
Br24 -0.00636 0.00135 -0.00676
Br25 0.00126 -0.00059 0.00228
Br26 0.00070 -0.00167 0.00045
Br27 0.00149 0.00282 -0.00044
Br28 0.00138 -0.00015 0.00305
Br29 0.00083 -0.00140 0.00007
Br30 -0.00087 0.00411 0.00144
Br31 0.00085 -0.00118 -0.00252
Br32 -0.00109 0.00187 0.00238
Br33 -0.00106 0.00028 0.00144
Br34 0.02390 -0.00803 -0.03887
Br35 -0.00968 0.00934 -0.01084
Br36 0.00083 0.00001 0.00573
Br37 -0.00002 -0.00351 0.00171
Br38 0.00089 -0.00190 0.00168
Br39 0.00151 -0.00168 0.00535
Br40 -0.00333 0.00002 -0.00724
Br41 -0.00206 -0.00267 0.00145
Br42 0.00839 -0.00360 -0.02139
Br43 -0.00017 -0.00077 0.00556
Br44 -0.00178 -0.00016 0.00051
Gd1 0.00106 0.00283 -0.00125
Gd2 -0.00015 0.00011 -0.00572
Gd3 -0.00002 -0.00149 -0.00419
Gd4 0.00424 0.00332 0.00983
Ho1 -0.00050 -0.00556 0.00070
Ho2 0.00028 0.00007 0.00095
Ho3 -0.00866 -0.01063 -0.01220
Ho4 0.00972 -0.00402 -0.02375
Sc1 0.00043 0.00209 0.00166
Sc2 0.00591 -0.00052 0.00897
Sc3 0.00180 0.00596 -0.00151
Sc4 -0.01718 -0.00523 0.11349
Sn1 0.00010 -0.00405 -0.00275
Sn2 -0.00004 -0.00056 -0.00145
Sn3 -0.00100 0.01144 -0.01075
Sn4 -0.00004 0.00202 -0.00625

Sn1 moved by 0.01500 -0.00002 0.00000
Br1 -0.00124 -0.00075 0.00104
Br2 -0.00060 0.00080 -0.00036
Br3 0.00195 0.00023 -0.00170
Br4 0.00091 -0.00059 0.00042
Br5 0.00072 -0.00251 -0.00045
Br6 0.00213 -0.00091 -0.00172
Br7 0.00113 -0.00056 0.00076
Br8 -0.00130 0.00074 -0.00036
Br9 -0.00043 0.00025 0.00098
Br10 -0.00069 -0.00017 -0.00017
Br11 -0.00073 -0.00088 0.00075
Br12 0.00140 0.00055 0.00114
Br13 -0.00037 0.00065 -0.00016
Br14 0.00201 -0.00086 -0.00188
Br15 0.00113 -0.00002 0.00029
Br16 0.02992 0.00107 -0.00172
Br17 0.01457 -0.00164 0.01033
Br18 0.00157 -0.00083 0.00106
Br19 -0.00184 0.00069 -0.00103
Br20 -0.00055 0.00004 0.00087
Br21 0.00484 0.00047 -0.00083
Br22 -0.00070 0.00257 0.00029
Br23 0.00228 -0.00117 -0.00150
Br24 -0.00049 -0.00007 0.00015
Br25 0.00152 -0.00009 -0.00110
Br26 0.00094 -0.00009 0.00003
Br27 0.01837 -0.01218 -0.00368
Br28 0.00274 -0.00121 0.00044
Br29 0.00345 -0.00008 0.00148
Br30 -0.00174 0.00060 -0.00107
Br31 0.00072 -0.00013 -0.00115
Br32 0.00762 -0.00235 -0.00068
Br33 -0.00080 -0.00115 0.00208
Br34 -0.00195 -0.00076 0.00077
Br35 -0.00073 -0.00088 -0.00084
Br36 0.00150 -0.00133 -0.00158
Br37 0.00066 -0.00034 -0.00001
Br38 0.00188 -0.00131 0.00015
Br39 0.00143 -0.00127 -0.00002
Br40 0.00163 -0.00107 0.00050
Br41 -0.00146 0.00008 -0.00076
Br42 -0.00030 -0.00025 0.00025
Br43 -0.00062 -0.00141 0.00009
Br44 -0.00132 -0.00009 -0.00055
Gd1 -0.01088 0.01311 0.00184
Gd2 -0.00030 0.00057 0.00122
Gd3 -0.00812 -0.00379 -0.00560
Gd4 -0.00523 -0.00017 0.00332
Ho1 0.00069 -0.00018 0.00171
Ho2 0.00010 -0.00134 0.00172
Ho3 -0.01005 0.01046 0.00324
Ho4 0.00036 0.00072 0.00197
Sc1 -0.00198 0.00125 -0.00119
Sc2 -0.00054 0.00009 -0.00191
Sc3 0.00074 -0.00023 0.00219
Sc4 -0.00009 0.00222 -0.00118
Sn1 -0.04861 -0.00342 -0.00712
Sn2 -0.00417 0.00342 -0.00023
Sn3 -0.00112 0.00257 -0.00117
Sn4 0.00008 0.00290 0.00062

Sn1 moved by -0.01500 0.00002 0.00000
Br1 -0.00161 0.00005 -0.00043
Br2 -0.00144 -0.00063 0.00010
Br3 0.00178 0.00005 -0.00135
Br4 0.00093 -0.00030 0.00040
Br5 0.00111 0.00307 -0.00009
Br6 0.00012 0.00064 0.00116
Br7 0.00112 0.00042 0.00066
Br8 -0.00156 0.00034 -0.00050
Br9 -0.00026 0.00038 0.00030
Br10 -0.00192 0.00092 0.00205
Br11 -0.00184 0.00064 0.00020
Br12 -0.00395 0.00133 0.00024
Br13 -0.00094 0.00034 0.00007
Br14 0.00083 -0.00082 0.00006
Br15 0.00115 -0.00008 0.00032
Br16 -0.02922 -0.00392 0.00239
Br17 -0.01294 0.00134 -0.00992
Br18 -0.00008 0.00036 -0.00055
Br19 -0.00195 0.00065 -0.00109
Br20 -0.00061 0.00002 0.00047
Br21 -0.00691 0.00100 0.00141
Br22 -0.00221 0.00060 -0.00104
Br23 -0.00565 0.00040 0.00354
Br24 -0.00044 0.00098 0.00000
Br25 0.00151 0.00018 -0.00150
Br26 0.00083 -0.00057 0.00010
Br27 -0.01544 0.01375 0.00313
Br28 -0.00005 0.00030 -0.00065
Br29 -0.00087 -0.00084 0.00077
Br30 -0.00171 0.00086 -0.00112
Br31 0.00000 -0.00005 0.00010
Br32 -0.00914 0.00316 0.00206
Br33 -0.00107 0.00077 -0.00105
Br34 -0.00177 0.00140 0.00146
Br35 -0.00073 0.00068 0.00024
Br36 0.00157 -0.00091 -0.00134
Br37 0.00073 -0.00009 0.00001
Br38 -0.00046 -0.00072 0.00051
Br39 0.00129 -0.00036 0.00030
Br40 0.00051 -0.00031 0.00013
Br41 -0.00152 0.00040 -0.00093
Br42 -0.00045 -0.00006 0.00037
Br43 -0.00077 0.00243 0.00074
Br44 -0.00138 0.00113 -0.00048
Gd1 0.01127 -0.01172 -0.00384
Gd2 0.00030 -0.00144 -0.00013
Gd3 0.00855 0.00134 0.00592
Gd4 0.00357 0.00118 -0.00676
Ho1 0.00061 -0.00040 0.00192
Ho2 0.00055 -0.00072 0.00155
Ho3 0.00934 -0.01063 -0.00524
Ho4 0.00033 -0.00013 0.00181
Sc1 0.00269 0.00005 -0.00178
Sc2 0.00010 -0.00224 -0.00055
Sc3 0.00095 0.00003 0.00231
Sc4 0.00076 -0.00008 -0.00175
Sn1 0.05077 0.00161 0.00374
Sn2 0.00415 -0.00338 0.00269
Sn3 0.00098 -0.00228 -0.00238
Sn4 0.00047 -0.00014 0.00126

Sn1 moved by -0.00190 0.01488 0.00000
Br1 -0.00183 -0.00271 0.00198
Br2 -0.00035 0.00333 0.00017
Br3 0.00165 -0.00046 -0.00293
Br4 0.00084 -0.00127 0.00037
Br5 0.00028 -0.00490 -0.00059
Br6 0.00109 -0.00202 -0.00371
Br7 0.00069 -0.00241 0.00070
Br8 -0.00128 0.00131 -0.00031
Br9 -0.00059 0.00001 0.00116
Br10 -0.00248 -0.00379 0.00015
Br11 -0.00259 -0.00047 -0.00077
Br12 -0.00446 0.00378 0.00592
Br13 -0.00110 -0.00075 0.00099
Br14 0.00160 0.00103 -0.00024
Br15 0.00127 0.00034 0.00038
Br16 0.00667 0.00366 0.00022
Br17 -0.00332 0.00788 -0.00483
Br18 0.00069 -0.00148 0.00159
Br19 -0.00197 0.00112 -0.00121
Br20 -0.00139 0.00072 0.00256
Br21 -0.00773 0.00598 -0.00293
Br22 -0.00079 0.00569 -0.00035
Br23 -0.00097 0.00235 -0.00350
Br24 -0.00096 -0.00184 0.00010
Br25 0.00146 -0.00002 -0.00008
Br26 0.00105 0.00046 0.00013
Br27 -0.02047 0.02725 0.00467
Br28 0.00021 -0.00124 0.00361
Br29 0.00131 0.00453 0.00096
Br30 -0.00195 -0.00005 -0.00133
Br31 0.00088 0.00003 -0.00175
Br32 0.00131 0.00451 0.00217
Br33 -0.00105 -0.00078 0.00133
Br34 -0.00179 -0.00197 -0.00134
Br35 -0.00082 -0.00051 -0.00094
Br36 0.00136 -0.00219 -0.00168
Br37 0.00057 -0.00060 -0.00003
Br38 -0.00120 -0.00714 0.00063
Br39 0.00094 -0.00276 0.00045
Br40 -0.00036 -0.00161 -0.00138
Br41 -0.00146 -0.00018 -0.00070
Br42 0.00009 -0.00069 -0.00117
Br43 -0.00155 -0.00334 0.00281
Br44 -0.00199 -0.00232 -0.00051
Gd1 0.00717 0.02218 -0.00326
Gd2 0.00063 0.00527 0.00286
Gd3 -0.00035 -0.00460 -0.00797
Gd4 -0.00267 -0.00392 0.00616
Ho1 0.00057 0.00027 0.00255
Ho2 0.00047 -0.00297 0.00065
Ho3 0.01496 0.02020 -0.00355
Ho4 0.00029 0.00214 0.00270
Sc1 0.00383 -0.00556 -0.01195
Sc2 0.00093 0.00363 -0.00294
Sc3 0.00080 -0.00066 0.00184
Sc4 0.00118 0.00549 0.00197
Sn1 0.00459 -0.07559 0.00009
Sn2 0.00385 -0.00909 0.01403
Sn3 0.00250 0.01097 -0.00205
Sn4 0.00173 0.00577 -0.00193

Sn1 moved by 0.00190 -0.01488 0.00000
Br1 -0.00102 0.00202 -0.00138
Br2 -0.00170 -0.00318 -0.00044
Br3 0.00208 0.00075 -0.00011
Br4 0.00100 0.00039 0.00044
Br5 0.00154 0.00546 0.00005
Br6 0.00116 0.00174 0.00316
Br7 0.00157 0.00228 0.00071
Br8 -0.00158 -0.00024 -0.00055
Br9 -0.00010 0.00062 0.00012
Br10 -0.00012 0.00454 0.00172
Br11 0.00003 0.00024 0.00173
Br12 0.00199 -0.00201 -0.00454
Br13 -0.00020 0.00175 -0.00110
Br14 0.00123 -0.00273 -0.00160
Br15 0.00101 -0.00045 0.00023
Br16 -0.00447 -0.00585 0.00026
Br17 0.00502 -0.00827 0.00554
Br18 0.00082 0.00101 -0.00108
Br19 -0.00182 0.00022 -0.00091
Br20 0.00023 -0.00067 -0.00123
Br21 0.00588 -0.00499 0.00329
Br22 -0.00213 -0.00256 -0.00041
Br23 -0.00248 -0.00308 0.00560
Br24 0.00004 0.00276 0.00006
Br25 0.00158 0.00012 -0.00252
Br26 0.00072 -0.00112 0.00001
Br27 0.02242 -0.02383 -0.00486
Br28 0.00244 0.00036 -0.00380
Br29 0.00129 -0.00547 0.00127
Br30 -0.00150 0.00151 -0.00086
Br31 -0.00017 -0.00020 0.00072
Br32 -0.00316 -0.00376 -0.00065
Br33 -0.00081 0.00043 -0.00032
Br34 -0.00193 0.00263 0.00356
Br35 -0.00063 0.00033 0.00034
Br36 0.00172 -0.00005 -0.00124
Br37 0.00082 0.00018 0.00002
Br38 0.00261 0.00512 0.00003
Br39 0.00179 0.00113 -0.00016
Br40 0.00248 0.00024 0.00199
Br41 -0.00153 0.00066 -0.00099
Br42 -0.00085 0.00039 0.00179
Br43 0.00015 0.00438 -0.00196
Br44 -0.00071 0.00337 -0.00053
Gd1 -0.00708 -0.02091 0.00131
Gd2 -0.00063 -0.00615 -0.00178
Gd3 0.00081 0.00213 0.00839
Gd4 0.00107 0.00492 -0.00970
Ho1 0.00074 -0.00084 0.00107
Ho2 0.00018 0.00092 0.00263
Ho3 -0.01539 -0.02028 0.00150
Ho4 0.00040 -0.00157 0.00107
Sc1 -0.00318 0.00692 0.00909
Sc2 -0.00138 -0.00579 0.00050
Sc3 0.00089 0.00046 0.00267
Sc4 -0.00050 -0.00337 -0.00490
Sn1 -0.00290 0.07192 -0.00386
Sn2 -0.00392 0.00922 -0.01171
Sn3 -0.00264 -0.01070 -0.00150
Sn4 -0.00118 -0.00305 0.00380

Sn1 moved by -0.00209 -0.00109 0.01481
Br1 -0.00105 0.00052 0.00091
Br2 -0.00151 0.00008 -0.00108
Br3 0.00174 -0.00049 -0.00307
Br4 0.00069 -0.00048 -0.00020
Br5 0.00083 0.00187 0.00041
Br6 0.00047 -0.00100 0.00183
Br7 0.00134 0.00004 0.00072
Br8 -0.00156 0.00095 -0.00159
Br9 0.00054 0.00019 -0.00163
Br10 -0.00192 0.00032 0.00291
Br11 -0.00088 -0.00422 0.00018
Br12 0.00105 0.00052 0.00208
Br13 -0.00047 0.00243 -0.00089
Br14 0.00190 -0.00163 -0.00561
Br15 0.00084 -0.00016 -0.00052
Br16 -0.00530 0.00151 0.00414
Br17 0.01847 -0.00648 0.02255
Br18 0.00120 0.00149 -0.00024
Br19 -0.00220 0.00051 -0.00215
Br20 0.00118 -0.00022 -0.00426
Br21 -0.00594 0.00488 0.00902
Br22 -0.00175 0.00072 -0.00148
Br23 -0.00009 -0.00208 0.00381
Br24 -0.00053 0.00066 -0.00011
Br25 0.00171 0.00116 -0.00381
Br26 0.00066 -0.00009 -0.00090
Br27 -0.00404 0.00078 0.00407
Br28 0.00143 0.00233 0.00170
Br29 -0.00071 0.00025 -0.00269
Br30 -0.00187 0.00062 -0.00172
Br31 0.00173 -0.00077 -0.00448
Br32 -0.00890 -0.00025 0.01146
Br33 -0.00040 0.00264 0.00036
Br34 -0.00175 -0.00028 0.00207
Br35 -0.00124 -0.00167 -0.00073
Br36 0.00162 -0.00129 -0.00248
Br37 0.00058 -0.00002 -0.00058
Br38 -0.00023 -0.00127 0.00091
Br39 0.00127 -0.00063 0.00197
Br40 0.00089 -0.00209 0.00013
Br41 -0.00165 0.00039 -0.00158
Br42 0.00037 -0.00044 -0.00157
Br43 -0.00080 0.00167 0.00241
Br44 -0.00120 0.00082 -0.00047
Gd1 0.00394 -0.00620 -0.01123
Gd2 0.00123 0.00103 -0.00015
Gd3 -0.00570 -0.01007 0.01010
Gd4 0.00123 0.00602 0.00553
Ho1 0.00040 0.00019 0.00566
Ho2 -0.00109 -0.00033 0.00879
Ho3 0.00457 -0.00255 -0.01342
Ho4 0.00007 0.00034 0.00463
Sc1 -0.00047 -0.00439 0.00689
Sc2 -0.00089 -0.00346 -0.00010
Sc3 -0.00004 -0.00042 0.00714
Sc4 0.00040 0.00253 -0.00071
Sn1 0.00234 0.00590 -0.05446
Sn2 -0.00110 0.01271 0.00654
Sn3 0.00057 -0.00093 -0.00518
Sn4 0.00002 -0.00210 0.00018

Sn1 moved by 0.00209 0.00109 -0.01481
Br1 -0.00180 -0.00121 -0.00028
Br2 -0.00054 0.00008 0.00082
Br3 0.00199 0.00078 0.00001
Br4 0.00114 -0.00040 0.00101
Br5 0.00098 -0.00132 -0.00095
Br6 0.00178 0.00073 -0.00242
Br7 0.00091 -0.00017 0.00070
Br8 -0.00129 0.00013 0.00074
Br9 -0.00123 0.00045 0.00291
Br10 -0.00069 0.00042 -0.00106
Br11 -0.00170 0.00402 0.00077
Br12 -0.00354 0.00131 -0.00062
Br13 -0.00084 -0.00141 0.00080
Br14 0.00092 -0.00005 0.00378
Br15 0.00143 0.00006 0.00112
Br16 0.00765 -0.00359 -0.00373
Br17 -0.01771 0.00648 -0.02365
Br18 0.00031 -0.00196 0.00077
Br19 -0.00159 0.00083 0.00003
Br20 -0.00233 0.00029 0.00558
Br21 0.00393 -0.00351 -0.00848
Br22 -0.00116 0.00244 0.00073
Br23 -0.00334 0.00133 -0.00166
Br24 -0.00039 0.00026 0.00027
Br25 0.00132 -0.00108 0.00121
Br26 0.00110 -0.00058 0.00104
Br27 0.00710 0.00037 -0.00474
Br28 0.00123 -0.00324 -0.00193
Br29 0.00324 -0.00116 0.00484
Br30 -0.00158 0.00084 -0.00047
Br31 -0.00102 0.00059 0.00343
Br32 0.00728 0.00107 -0.01008
Br33 -0.00147 -0.00302 0.00065
Br34 -0.00198 0.00094 0.00018
Br35 -0.00022 0.00146 0.00014
Br36 0.00145 -0.00095 -0.00045
Br37 0.00080 -0.00041 0.00058
Br38 0.00165 -0.00073 -0.00026
Br39 0.00146 -0.00100 -0.00170
Br40 0.00125 0.00071 0.00051
Br41 -0.00133 0.00008 -0.00010
Br42 -0.00113 0.00013 0.00220
Br43 -0.00058 -0.00062 -0.00159
Br44 -0.00150 0.00022 -0.00058
Gd1 -0.00370 0.00775 0.00923
Gd2 -0.00123 -0.00190 0.00126
Gd3 0.00624 0.00772 -0.00981
Gd4 -0.00274 -0.00490 -0.00904
Ho1 0.00091 -0.00077 -0.00203
Ho2 0.00173 -0.00173 -0.00550
Ho3 -0.00526 0.00226 0.01145
Ho4 0.00062 0.00025 -0.00086
Sc1 0.00120 0.00557 -0.00979
Sc2 0.00044 0.00129 -0.00237
Sc3 0.00174 0.00022 -0.00263
Sc4 0.00027 -0.00040 -0.00225
Sn1 -0.00110 -0.00828 0.05305
Sn2 0.00109 -0.01280 -0.00414
Sn3 -0.00072 0.00122 0.00164
Sn4 0.00053 0.00486 0.00172

Sn2 moved by 0.01500 -0.00002 0.00000
Br1 -0.00142 -0.00051 0.00051
Br2 -0.00103 0.00012 -0.00015
Br3 0.00566 -0.00084 -0.00409
Br4 0.00089 -0.00118 -0.00022
Br5 0.00104 -0.00069 0.00125
Br6 0.00956 -0.00301 -0.00172
Br7 0.00115 -0.00024 0.00079
Br8 -0.00065 -0.00012 0.00037
Br9 0.00000 0.00029 0.00005
Br10 0.00007 -0.00039 0.00142
Br11 0.01662 -0.01339 -0.00298
Br12 -0.00064 0.00089 -0.00027
Br13 -0.00061 0.00076 -0.00009
Br14 0.00419 -0.00105 -0.00036
Br15 0.00151 0.00066 0.00000
Br16 0.00198 0.00000 0.00090
Br17 0.00661 -0.00024 -0.00051
Br18 0.00090 -0.00004 0.00035
Br19 0.00019 0.00117 -0.00061
Br20 -0.00054 0.00006 0.00080
Br21 0.01233 -0.00066 0.01019
Br22 0.02905 0.00461 -0.00288
Br23 -0.00165 -0.00028 0.00083
Br24 -0.00051 0.00032 0.00007
Br25 0.00171 -0.00029 -0.00059
Br26 0.00114 -0.00020 0.00001
Br27 0.00204 -0.00017 -0.00006
Br28 0.00194 -0.00100 -0.00124
Br29 0.00136 -0.00043 0.00114
Br30 -0.00111 0.00027 -0.00092
Br31 0.00026 -0.00015 -0.00013
Br32 0.00003 -0.00047 -0.00060
Br33 -0.00113 -0.00303 0.00029
Br34 -0.00189 0.00014 0.00100
Br35 -0.00073 -0.00025 -0.00028
Br36 0.00137 -0.00216 -0.00170
Br37 0.00069 -0.00069 0.00009
Br38 0.00074 -0.00160 0.00028
Br39 0.00141 -0.00262 -0.00021
Br40 0.00104 -0.00081 0.00034
Br41 -0.00150 -0.00020 -0.00077
Br42 -0.00032 -0.00024 0.00028
Br43 -0.00064 0.00008 0.00024
Br44 -0.00027 0.00007 -0.00067
Gd1 -0.00800 -0.00158 -0.00680
Gd2 -0.00972 0.01030 0.00468
Gd3 -0.01106 0.01116 0.00319
Gd4 -0.00076 0.00059 -0.00189
Ho1 -0.00372 -0.00078 0.00680
Ho2 -0.00190 -0.00067 0.00164
Ho3 -0.00061 0.00084 -0.00031
Ho4 0.00001 0.00146 0.00207
Sc1 0.00006 0.00037 -0.00130
Sc2 -0.00030 -0.00117 -0.00131
Sc3 0.00046 0.00099 0.00158
Sc4 0.00035 0.00148 -0.00140
Sn1 -0.00379 0.00233 -0.00332
Sn2 -0.05084 -0.00321 -0.00335
Sn3 -0.00025 0.00163 -0.00202
Sn4 -0.00075 0.00380 0.00158

Sn2 moved by -0.01500 0.00002 0.00000
Br1 -0.00143 -0.00019 0.00010
Br2 -0.00101 0.00004 -0.00011
Br3 -0.00203 0.00111 0.00106
Br4 0.00095 0.00031 0.00105
Br5 0.00078 0.00125 -0.00181
Br6 -0.00776 0.00253 0.00137
Br7 0.00110 0.00012 0.00063
Br8 -0.00219 0.00119 -0.00121
Br9 -0.00070 0.00035 0.00124
Br10 -0.00270 0.00114 0.00043
Br11 -0.01909 0.01269 0.00385
Br12 -0.00189 0.00101 0.00165
Br13 -0.00069 0.00024 0.00000
Br14 -0.00135 -0.00061 -0.00146
Br15 0.00077 -0.00077 0.00061
Br16 0.00043 -0.00197 -0.00045
Br17 -0.00497 -0.00006 0.00138
Br18 0.00060 -0.00044 0.00018
Br19 -0.00398 0.00017 -0.00151
Br20 -0.00062 0.00000 0.00054
Br21 -0.01438 0.00214 -0.00917
Br22 -0.03028 -0.00056 0.00187
Br23 -0.00182 -0.00050 0.00123
Br24 -0.00041 0.00059 0.00009
Br25 0.00132 0.00038 -0.00201
Br26 0.00063 -0.00046 0.00013
Br27 0.00095 0.00133 -0.00055
Br28 0.00072 0.00010 0.00100
Br29 0.00122 -0.00049 0.00108
Br30 -0.00234 0.00120 -0.00127
Br31 0.00045 -0.00002 -0.00090
Br32 -0.00197 0.00107 0.00218
Br33 -0.00075 0.00264 0.00073
Br34 -0.00183 0.00051 0.00122
Br35 -0.00072 0.00006 -0.00032
Br36 0.00172 -0.00007 -0.00123
Br37 0.00069 0.00026 -0.00009
Br38 0.00067 -0.00042 0.00038
Br39 0.00132 0.00100 0.00049
Br40 0.00109 -0.00056 0.00029
Br41 -0.00149 0.00068 -0.00091
Br42 -0.00043 -0.00007 0.00035
Br43 -0.00075 0.00096 0.00059
Br44 -0.00245 0.00097 -0.00037
Gd1 0.00839 0.00306 0.00486
Gd2 0.00984 -0.01123 -0.00361
Gd3 0.01149 -0.01353 -0.00281
Gd4 -0.00084 0.00042 -0.00163
Ho1 0.00508 0.00021 -0.00323
Ho2 0.00254 -0.00139 0.00164
Ho3 0.00001 -0.00108 -0.00170
Ho4 0.00068 -0.00089 0.00170
Sc1 0.00064 0.00093 -0.00165
Sc2 -0.00014 -0.00097 -0.00116
Sc3 0.00123 -0.00119 0.00291
Sc4 0.00032 0.00064 -0.00153
Sn1 0.00453 -0.00446 -0.00040
Sn2 0.04943 0.00300 0.00549
Sn3 0.00012 -0.00134 -0.00152
Sn4 0.00130 -0.00104 0.00030

Sn2 moved by -0.00190 0.01488 0.00000
Br1 -0.00150 -0.00043 0.00154
Br2 -0.00088 0.00055 -0.00004
Br3 0.00278 0.00278 -0.00586
Br4 0.00076 -0.00085 -0.00031
Br5 0.00080 -0.00030 0.00052
Br6 0.00363 0.00417 0.00105
Br7 0.00116 -0.00055 0.00085
Br8 -0.00137 -0.00072 0.00093
Br9 0.00018 0.00041 -0.00065
Br10 -0.00241 -0.00042 0.00463
Br11 -0.02285 0.02490 0.00506
Br12 -0.00108 0.00272 0.00128
Br13 -0.00051 0.00135 -0.00005
Br14 -0.00166 0.00188 0.00384
Br15 0.00165 0.00305 0.00040
Br16 0.00187 0.00318 0.00024
Br17 -0.00588 0.00531 -0.00298
Br18 0.00095 0.00054 0.00040
Br19 -0.00182 0.00506 -0.00131
Br20 -0.00138 0.00071 0.00256
Br21 -0.00497 0.00876 -0.00461
Br22 0.00459 0.00660 -0.00056
Br23 -0.00196 -0.00096 -0.00044
Br24 -0.00059 0.00002 0.00004
Br25 0.00107 -0.00240 0.00045
Br26 0.00051 -0.00128 0.00102
Br27 0.00025 0.00028 -0.00155
Br28 0.00015 -0.00462 -0.00093
Br29 0.00122 0.00009 0.00092
Br30 -0.00291 0.00005 -0.00289
Br31 0.00009 -0.00036 0.00011
Br32 -0.00106 -0.00162 -0.00265
Br33 -0.00152 -0.00546 0.00015
Br34 -0.00201 -0.00067 0.00095
Br35 -0.00078 -0.00099 -0.00028
Br36 0.00158 -0.00371 -0.00401
Br37 0.00029 -0.00245 0.00012
Br38 0.00009 -0.00386 0.00029
Br39 0.00064 -0.00474 0.00250
Br40 0.00077 -0.00150 0.00009
Br41 -0.00197 -0.00192 -0.00082
Br42 0.00010 -0.00065 -0.00108
Br43 -0.00112 -0.00143 0.00069
Br44 -0.00308 -0.00551 -0.00020
Gd1 -0.00032 -0.00255 -0.00911
Gd2 0.01488 0.02028 -0.00127
Gd3 0.00757 0.02075 -0.00159
Gd4 -0.00086 0.00101 -0.00101
Ho1 -0.00099 -0.00401 0.00914
Ho2 0.00335 -0.00734 -0.00865
Ho3 0.00026 0.00556 0.00137
Ho4 0.00099 0.00474 0.00532
Sc1 0.00052 -0.00130 -0.00230
Sc2 -0.00029 -0.00157 -0.00159
Sc3 0.00178 0.00426 0.00029
Sc4 0.00033 0.00289 -0.00077
Sn1 0.00429 -0.01026 0.01102
Sn2 0.00269 -0.07439 0.00368
Sn3 0.00134 0.00456 -0.00469
Sn4 0.00271 0.01237 0.00073

Sn2 moved by 0.00190 -0.01488 0.00000
Br1 -0.00135 -0.00028 -0.00092
Br2 -0.00116 -0.00038 -0.00021
Br3 0.00093 -0.00255 0.00276
Br4 0.00107 -0.00004 0.00113
Br5 0.00101 0.00083 -0.00105
Br6 -0.00148 -0.00458 -0.00154
Br7 0.00109 0.00042 0.00057
Br8 -0.00149 0.00180 -0.00177
Br9 -0.00087 0.00022 0.00193
Br10 -0.00018 0.00114 -0.00280
Br11 0.02139 -0.02742 -0.00454
Br12 -0.00144 -0.00080 0.00012
Br13 -0.00080 -0.00035 -0.00005
Br14 0.00442 -0.00343 -0.00567
Br15 0.00063 -0.00314 0.00022
Br16 0.00055 -0.00511 0.00021
Br17 0.00732 -0.00515 0.00404
Br18 0.00056 -0.00101 0.00013
Br19 -0.00198 -0.00370 -0.00081
Br20 0.00021 -0.00064 -0.00120
Br21 0.00284 -0.00720 0.00535
Br22 -0.00729 -0.00320 -0.00024
Br23 -0.00152 0.00017 0.00249
Br24 -0.00033 0.00089 0.00011
Br25 0.00196 0.00248 -0.00303
Br26 0.00126 0.00061 -0.00087
Br27 0.00273 0.00088 0.00092
Br28 0.00251 0.00371 0.00070
Br29 0.00136 -0.00101 0.00130
Br30 -0.00053 0.00141 0.00071
Br31 0.00061 0.00019 -0.00114
Br32 -0.00089 0.00223 0.00423
Br33 -0.00035 0.00507 0.00087
Br34 -0.00171 0.00132 0.00127
Br35 -0.00067 0.00080 -0.00031
Br36 0.00150 0.00146 0.00108
Br37 0.00110 0.00202 -0.00011
Br38 0.00131 0.00183 0.00037
Br39 0.00208 0.00310 -0.00224
Br40 0.00137 0.00013 0.00053
Br41 -0.00102 0.00238 -0.00087
Br42 -0.00086 0.00035 0.00170
Br43 -0.00027 0.00246 0.00013
Br44 0.00038 0.00655 -0.00084
Gd1 0.00067 0.00405 0.00706
Gd2 -0.01504 -0.02130 0.00239
Gd3 -0.00684 -0.02298 0.00191
Gd4 -0.00074 0.00000 -0.00250
Ho1 0.00228 0.00345 -0.00549
Ho2 -0.00266 0.00522 0.01184
Ho3 -0.00084 -0.00577 -0.00337
Ho4 -0.00030 -0.00414 -0.00156
Sc1 0.00019 0.00258 -0.00067
Sc2 -0.00015 -0.00057 -0.00087
Sc3 -0.00007 -0.00445 0.00419
Sc4 0.00034 -0.00075 -0.00216
Sn1 -0.00350 0.00804 -0.01462
Sn2 -0.00373 0.07602 -0.00115
Sn3 -0.00148 -0.00424 0.00115
Sn4 -0.00215 -0.00959 0.00116

Sn2 moved by -0.00209 -0.00109 0.01481
Br1 -0.00125 0.00074 -0.00204
Br2 -0.00136 -0.00018 -0.00093
Br3 0.00365 -0.00159 0.00088
Br4 0.00039 -0.00192 -0.00024
Br5 0.00145 0.00307 -0.00039
Br6 -0.00742 -0.00098 0.01072
Br7 0.00099 0.00012 0.00004
Br8 -0.00114 0.00220 -0.00104
Br9 0.00104 -0.00035 -0.00338
Br10 -0.00120 0.00315 0.00277
Br11 -0.00682 0.00010 0.00474
Br12 -0.00063 0.00012 -0.00397
Br13 -0.00082 0.00095 -0.00094
Br14 0.00377 -0.00112 0.00054
Br15 0.00070 0.00001 -0.00070
Br16 0.00092 -0.00181 -0.00086
Br17 -0.00409 0.00388 0.00904
Br18 0.00065 0.00018 -0.00088
Br19 -0.00377 0.00095 -0.00473
Br20 0.00118 -0.00035 -0.00414
Br21 0.01707 -0.00590 0.02365
Br22 -0.00823 0.00417 0.00382
Br23 -0.00187 -0.00103 -0.00026
Br24 -0.00059 0.00062 -0.00047
Br25 0.00194 0.00098 -0.00088
Br26 0.00099 0.00133 -0.00076
Br27 0.00179 -0.00352 -0.00058
Br28 0.00073 -0.00044 0.00187
Br29 0.00102 -0.00063 0.00003
Br30 -0.00183 -0.00071 -0.00135
Br31 0.00124 -0.00025 -0.00279
Br32 -0.00158 -0.00049 0.00289
Br33 -0.00101 0.00152 0.00117
Br34 -0.00177 0.00017 0.00012
Br35 -0.00093 -0.00014 -0.00082
Br36 0.00172 -0.00178 -0.00056
Br37 0.00060 -0.00003 -0.00023
Br38 0.00080 -0.00076 0.00043
Br39 0.00127 0.00022 0.00212
Br40 0.00090 -0.00086 -0.00022
Br41 -0.00130 0.00033 -0.00087
Br42 0.00039 -0.00044 -0.00164
Br43 -0.00081 0.00067 0.00217
Br44 -0.00218 0.00035 0.00001
Gd1 -0.00580 -0.00813 0.00885
Gd2 0.00476 -0.00258 -0.01183
Gd3 0.00408 -0.00868 -0.01020
Gd4 -0.00109 0.00119 0.00190
Ho1 0.00235 0.00448 0.00922
Ho2 -0.00071 -0.00543 0.01046
Ho3 0.00099 0.00133 -0.00188
Ho4 0.00037 0.00187 0.00291
Sc1 -0.00114 0.00126 0.00543
Sc2 -0.00127 -0.00147 0.00350
Sc3 0.00032 -0.00225 0.00364
Sc4 0.00011 0.00115 0.00112
Sn1 -0.00073 0.01180 0.00351
Sn2 0.00256 0.00798 -0.05307
Sn3 -0.00033 -0.00327 -0.00258
Sn4 0.00093 0.00020 -0.00232

Sn2 moved by 0.00209 0.00109 -0.01481
Br1 -0.00160 -0.00143 0.00265
Br2 -0.00068 0.00033 0.00067
Br3 0.00003 0.00184 -0.00403
Br4 0.00145 0.00105 0.00105
Br5 0.00037 -0.00250 -0.00015
Br6 0.00935 0.00051 -0.01109
Br7 0.00126 -0.00025 0.00138
Br8 -0.00173 -0.00114 0.00018
Br9 -0.00173 0.00099 0.00467
Br10 -0.00140 -0.00239 -0.00089
Br11 0.00418 -0.00034 -0.00374
Br12 -0.00190 0.00178 0.00536
Br13 -0.00049 0.00005 0.00085
Br14 -0.00098 -0.00048 -0.00244
Br15 0.00158 -0.00011 0.00132
Br16 0.00148 -0.00015 0.00130
Br17 0.00568 -0.00410 -0.00813
Br18 0.00085 -0.00066 0.00140
Br19 0.00002 0.00039 0.00269
Br20 -0.00234 0.00040 0.00551
Br21 -0.01828 0.00708 -0.02113
Br22 0.00539 -0.00088 -0.00455
Br23 -0.00160 0.00024 0.00232
Br24 -0.00033 0.00030 0.00063
Br25 0.00109 -0.00089 -0.00173
Br26 0.00078 -0.00200 0.00090
Br27 0.00121 0.00463 -0.00003
Br28 0.00193 -0.00046 -0.00208
Br29 0.00156 -0.00030 0.00220
Br30 -0.00162 0.00218 -0.00085
Br31 -0.00053 0.00007 0.00175
Br32 -0.00036 0.00110 -0.00128
Br33 -0.00085 -0.00188 -0.00015
Br34 -0.00195 0.00048 0.00210
Br35 -0.00053 -0.00006 0.00022
Br36 0.00136 -0.00046 -0.00238
Br37 0.00079 -0.00040 0.00023
Br38 0.00060 -0.00126 0.00024
Br39 0.00146 -0.00186 -0.00182
Br40 0.00123 -0.00051 0.00085
Br41 -0.00169 0.00014 -0.00082
Br42 -0.00114 0.00013 0.00225
Br43 -0.00058 0.00037 -0.00133
Br44 -0.00053 0.00067 -0.00105
Gd1 0.00608 0.00951 -0.01076
Gd2 -0.00465 0.00178 0.01288
Gd3 -0.00350 0.00616 0.01057
Gd4 -0.00051 -0.00017 -0.00541
Ho1 -0.00113 -0.00514 -0.00560
Ho2 0.00135 0.00348 -0.00724
Ho3 -0.00157 -0.00156 -0.00015
Ho4 0.00031 -0.00129 0.00088
Sc1 0.00185 0.00003 -0.00839
Sc2 0.00083 -0.00069 -0.00597
Sc3 0.00137 0.00207 0.00087
Sc4 0.00056 0.00098 -0.00406
Sn1 0.00146 -0.01379 -0.00717
Sn2 -0.00308 -0.00771 0.05326
Sn3 0.00019 0.00355 -0.00098
Sn4 -0.00037 0.00257 0.00420

Sn3 moved by 0.01500 -0.00002 0.00000
Br1 0.00295 -0.00106 -0.00228
Br2 -0.00104 -0.00038 -0.00009
Br3 0.00188 0.00000 -0.00141
Br4 0.00093 -0.00020 0.00032
Br5 0.01860 -0.01231 -0.00335
Br6 0.00249 -0.00087 0.00018
Br7 0.00350 0.00045 0.00096
Br8 -0.00144 0.00042 -0.00042
Br9 0.00006 0.00029 0.00002
Br10 0.00730 -0.00218 -0.00064
Br11 -0.00111 -0.00100 0.00192
Br12 -0.00140 0.00007 0.00055
Br13 -0.00071 -0.00051 -0.00078
Br14 0.00137 -0.00103 -0.00107
Br15 0.00109 -0.00017 0.00027
Br16 0.00225 -0.00142 0.00013
Br17 0.00090 -0.00061 0.00025
Br18 0.00141 -0.00082 0.00044
Br19 -0.00188 0.00051 -0.00100
Br20 -0.00049 -0.00009 0.00057
Br21 -0.00100 -0.00104 -0.00007
Br22 -0.00141 0.00101 -0.00041
Br23 -0.00147 -0.00069 0.00181
Br24 0.00000 0.00127 -0.00024
Br25 0.00162 0.00014 -0.00152
Br26 0.00086 -0.00046 0.00005
Br27 0.00138 -0.00261 -0.00054
Br28 0.00237 -0.00128 -0.00162
Br29 0.00132 -0.00092 0.00120
Br30 -0.00160 0.00092 -0.00104
Br31 0.00029 -0.00013 -0.00027
Br32 -0.00029 -0.00018 -0.00025
Br33 -0.00037 -0.00092 0.00079
Br34 0.00102 -0.00021 0.00164
Br35 -0.00047 0.00016 -0.00051
Br36 0.00211 -0.00120 -0.00253
Br37 0.00068 -0.00018 -0.00004
Br38 0.03156 0.00294 -0.00208
Br39 0.01443 -0.00200 0.00929
Br40 0.00203 -0.00111 0.00112
Br41 -0.00144 0.00026 -0.00085
Br42 -0.00026 -0.00010 0.00035
Br43 0.00532 0.00025 -0.00076
Br44 -0.00059 0.00147 0.00015
Gd1 -0.00960 0.01100 0.00290
Gd2 -0.00817 -0.00288 -0.00500
Gd3 -0.00008 -0.00021 0.00087
Gd4 -0.00113 0.00152 -0.00242
Ho1 0.00057 -0.00040 0.00189
Ho2 0.00033 -0.00062 0.00182
Ho3 -0.01217 0.01199 0.00202
Ho4 0.00010 0.00003 0.00218
Sc1 -0.00003 0.00186 -0.00143
Sc2 -0.00515 -0.00157 0.00440
Sc3 0.00087 -0.00001 0.00228
Sc4 -0.00223 0.00146 -0.00086
Sn1 -0.00069 0.00141 -0.00116
Sn2 -0.00019 0.00139 0.00102
Sn3 -0.05125 -0.00422 -0.00629
Sn4 -0.00389 0.00480 -0.00048

Sn3 moved by -0.01500 0.00002 0.00000
Br1 -0.00570 0.00038 0.00287
Br2 -0.00100 0.00054 -0.00017
Br3 0.00185 0.00028 -0.00164
Br4 0.00090 -0.00068 0.00049
Br5 -0.01689 0.01335 0.00288
Br6 -0.00022 0.00058 -0.00074
Br7 -0.00124 -0.00057 0.00048
Br8 -0.00141 0.00066 -0.00044
Br9 -0.00074 0.00034 0.00125
Br10 -0.00948 0.00311 0.00229
Br11 -0.00147 0.00078 -0.00095
Br12 -0.00113 0.00182 0.00082
Br13 -0.00060 0.00150 0.00068
Br14 0.00145 -0.00065 -0.00073
Br15 0.00119 0.00007 0.00034
Br16 0.00017 -0.00054 0.00032
Br17 0.00075 0.00025 0.00058
Br18 0.00010 0.00033 0.00008
Br19 -0.00191 0.00083 -0.00111
Br20 -0.00067 0.00015 0.00077
Br21 -0.00108 0.00257 0.00069
Br22 -0.00151 0.00215 -0.00035
Br23 -0.00200 -0.00010 0.00024
Br24 -0.00092 -0.00034 0.00039
Br25 0.00141 -0.00005 -0.00108
Br26 0.00092 -0.00020 0.00009
Br27 0.00162 0.00375 -0.00008
Br28 0.00029 0.00039 0.00141
Br29 0.00125 0.00000 0.00103
Br30 -0.00185 0.00055 -0.00115
Br31 0.00042 -0.00005 -0.00077
Br32 -0.00166 0.00081 0.00186
Br33 -0.00149 0.00052 0.00022
Br34 -0.00477 0.00085 0.00061
Br35 -0.00099 -0.00037 -0.00008
Br36 0.00097 -0.00104 -0.00042
Br37 0.00071 -0.00026 0.00004
Br38 -0.03189 -0.00595 0.00296
Br39 -0.01173 0.00042 -0.00939
Br40 0.00010 -0.00025 -0.00050
Br41 -0.00154 0.00021 -0.00084
Br42 -0.00050 -0.00021 0.00027
Br43 -0.00670 0.00073 0.00155
Br44 -0.00210 -0.00042 -0.00118
Gd1 0.00977 -0.00950 -0.00485
Gd2 0.00808 0.00197 0.00605
Gd3 0.00061 -0.00219 -0.00052
Gd4 -0.00046 -0.00050 -0.00109
Ho1 0.00073 -0.00019 0.00174
Ho2 0.00033 -0.00143 0.00144
Ho3 0.01168 -0.01226 -0.00406
Ho4 0.00058 0.00055 0.00161
Sc1 0.00073 -0.00055 -0.00151
Sc2 0.00465 -0.00059 -0.00679
Sc3 0.00083 -0.00019 0.00222
Sc4 0.00292 0.00067 -0.00211
Sn1 0.00141 -0.00348 -0.00253
Sn2 0.00018 -0.00139 0.00139
Sn3 0.05260 0.00483 0.00301
Sn4 0.00442 -0.00200 0.00240

Sn3 moved by -0.00190 0.01488 0.00000
Br1 -0.00018 0.00212 -0.00420
Br2 -0.00157 -0.00217 -0.00030
Br3 0.00187 0.00007 -0.00028
Br4 0.00102 0.00037 0.00044
Br5 -0.02142 0.02614 0.00409
Br6 -0.00005 -0.00096 0.00330
Br7 0.00125 0.00490 0.00051
Br8 -0.00164 -0.00025 -0.00063
Br9 0.00016 0.00053 -0.00052
Br10 0.00096 0.00432 0.00233
Br11 -0.00139 -0.00070 0.00126
Br12 -0.00120 -0.00131 -0.00209
Br13 -0.00084 0.00019 -0.00077
Br14 0.00122 -0.00187 -0.00113
Br15 0.00100 -0.00044 0.00024
Br16 -0.00048 -0.00697 0.00054
Br17 0.00041 -0.00210 0.00065
Br18 -0.00054 -0.00071 -0.00155
Br19 -0.00185 0.00023 -0.00093
Br20 -0.00008 -0.00057 -0.00083
Br21 -0.00172 -0.00310 0.00260
Br22 -0.00210 -0.00130 -0.00034
Br23 -0.00214 -0.00306 0.00279
Br24 0.00022 0.00409 0.00008
Br25 0.00139 -0.00050 -0.00268
Br26 0.00076 -0.00116 0.00000
Br27 0.00077 -0.00465 -0.00061
Br28 0.00127 -0.00232 -0.00367
Br29 0.00097 -0.00291 0.00105
Br30 -0.00156 0.00151 -0.00095
Br31 0.00011 -0.00033 0.00003
Br32 -0.00215 -0.00392 -0.00007
Br33 -0.00224 -0.00048 -0.00074
Br34 -0.00528 0.00428 0.00632
Br35 -0.00120 -0.00136 0.00101
Br36 0.00169 0.00083 -0.00072
Br37 0.00082 0.00018 0.00004
Br38 0.00773 0.00462 -0.00001
Br39 -0.00233 0.00688 -0.00411
Br40 0.00105 -0.00174 0.00169
Br41 -0.00154 0.00067 -0.00099
Br42 -0.00124 0.00048 0.00234
Br43 -0.00711 0.00542 -0.00291
Br44 -0.00068 0.00457 -0.00044
Gd1 0.01516 0.02144 -0.00209
Gd2 -0.00049 -0.00366 -0.00768
Gd3 0.00085 0.00439 0.00257
Gd4 0.00044 0.00556 -0.00364
Ho1 0.00061 -0.00087 0.00146
Ho2 0.00030 0.00093 0.00250
Ho3 0.00665 0.02190 -0.00259
Ho4 0.00055 -0.00161 0.00085
Sc1 0.00092 0.00482 0.00216
Sc2 -0.00244 -0.00528 0.00616
Sc3 0.00075 0.00043 0.00298
Sc4 0.00368 -0.00644 -0.01293
Sn1 0.00291 0.00978 -0.00185
Sn2 0.00150 0.00439 -0.00166
Sn3 0.00249 -0.07530 0.00044
Sn4 0.00401 -0.00799 0.01342

Sn3 moved by 0.00190 -0.01488 0.00000
Br1 -0.00266 -0.00277 0.00486
Br2 -0.00047 0.00234 0.00004
Br3 0.00186 0.00022 -0.00278
Br4 0.00081 -0.00126 0.00037
Br5 0.02215 -0.02334 -0.00424
Br6 0.00229 0.00070 -0.00385
Br7 0.00102 -0.00504 0.00091
Br8 -0.00121 0.00133 -0.00022
Br9 -0.00085 0.00011 0.00181
Br10 -0.00346 -0.00345 -0.00055
Br11 -0.00118 0.00051 -0.00032
Br12 -0.00132 0.00321 0.00344
Br13 -0.00046 0.00083 0.00068
Br14 0.00160 0.00019 -0.00066
Br15 0.00128 0.00035 0.00037
Br16 0.00290 0.00502 -0.00009
Br17 0.00124 0.00175 0.00018
Br18 0.00203 0.00023 0.00205
Br19 -0.00194 0.00112 -0.00119
Br20 -0.00108 0.00063 0.00217
Br21 -0.00036 0.00465 -0.00196
Br22 -0.00082 0.00447 -0.00042
Br23 -0.00133 0.00229 -0.00074
Br24 -0.00115 -0.00319 0.00007
Br25 0.00165 0.00059 0.00010
Br26 0.00101 0.00050 0.00014
Br27 0.00223 0.00578 -0.00001
Br28 0.00139 0.00143 0.00347
Br29 0.00161 0.00200 0.00117
Br30 -0.00189 -0.00005 -0.00124
Br31 0.00061 0.00016 -0.00107
Br32 0.00022 0.00455 0.00167
Br33 0.00038 0.00008 0.00176
Br34 0.00163 -0.00379 -0.00405
Br35 -0.00025 0.00117 -0.00162
Br36 0.00139 -0.00309 -0.00224
Br37 0.00056 -0.00062 -0.00005
Br38 -0.00658 -0.00690 0.00070
Br39 0.00511 -0.00853 0.00427
Br40 0.00110 0.00037 -0.00107
Br41 -0.00144 -0.00020 -0.00070
Br42 0.00049 -0.00080 -0.00174
Br43 0.00593 -0.00491 0.00350
Br44 -0.00202 -0.00356 -0.00059
Gd1 -0.01470 -0.01984 0.00009
Gd2 0.00044 0.00273 0.00884
Gd3 -0.00033 -0.00681 -0.00224
Gd4 -0.00205 -0.00456 0.00014
Ho1 0.00070 0.00029 0.00218
Ho2 0.00036 -0.00301 0.00076
Ho3 -0.00744 -0.02232 0.00060
Ho4 0.00014 0.00221 0.00295
Sc1 -0.00022 -0.00354 -0.00509
Sc2 0.00200 0.00312 -0.00865
Sc3 0.00095 -0.00063 0.00152
Sc4 -0.00305 0.00864 0.01007
Sn1 -0.00219 -0.01188 -0.00184
Sn2 -0.00151 -0.00443 0.00406
Sn3 -0.00157 0.07408 -0.00409
Sn4 -0.00351 0.01089 -0.01163

Sn3 moved by -0.00209 -0.00109 0.01481
Br1 0.00051 -0.00180 0.00294
Br2 -0.00115 0.00020 -0.00033
Br3 0.00202 0.00136 -0.00406
Br4 0.00073 -0.00008 -0.00065
Br5 -0.00430 0.00087 0.00366
Br6 0.00124 0.00263 0.00145
Br7 -0.00137 0.00007 -0.00319
Br8 -0.00157 0.00042 -0.00105
Br9 0.00099 -0.00051 -0.00353
Br10 -0.00907 -0.00009 0.01149
Br11 -0.00070 0.00270 0.00035
Br12 -0.00117 0.00047 0.00179
Br13 -0.00123 -0.00123 -0.00057
Br14 0.00151 -0.00100 -0.00195
Br15 0.00099 0.00002 -0.00030
Br16 0.00045 -0.00101 0.00077
Br17 0.00076 0.00001 0.00223
Br18 0.00060 -0.00186 0.00015
Br19 -0.00206 0.00081 -0.00182
Br20 0.00014 -0.00040 -0.00122
Br21 -0.00107 0.00190 0.00228
Br22 -0.00130 0.00191 -0.00035
Br23 -0.00120 0.00069 0.00165
Br24 -0.00103 0.00036 -0.00079
Br25 0.00146 -0.00053 -0.00300
Br26 0.00061 -0.00047 -0.00057
Br27 0.00131 0.00230 0.00047
Br28 0.00069 -0.00126 0.00204
Br29 0.00149 -0.00042 0.00119
Br30 -0.00185 0.00109 -0.00234
Br31 0.00127 -0.00027 -0.00294
Br32 -0.00160 0.00021 0.00268
Br33 -0.00050 -0.00430 0.00021
Br34 0.00066 -0.00079 0.00304
Br35 -0.00060 0.00194 -0.00137
Br36 0.00205 -0.00202 -0.00634
Br37 0.00041 -0.00024 -0.00074
Br38 -0.00650 0.00065 0.00448
Br39 0.01842 -0.00662 0.02056
Br40 0.00160 0.00105 -0.00027
Br41 -0.00185 0.00004 -0.00188
Br42 0.00150 -0.00023 -0.00465
Br43 -0.00564 0.00422 0.00895
Br44 -0.00166 -0.00039 -0.00159
Gd1 0.00442 -0.00172 -0.01311
Gd2 -0.00619 -0.00947 0.01038
Gd3 0.00152 0.00014 -0.00033
Gd4 -0.00157 -0.00204 -0.00041
Ho1 -0.00028 -0.00055 0.00709
Ho2 0.00011 -0.00079 0.00445
Ho3 0.00375 -0.00666 -0.01175
Ho4 -0.00115 0.00079 0.00915
Sc1 0.00055 0.00258 -0.00090
Sc2 0.00219 0.00449 0.00563
Sc3 0.00058 0.00042 0.00612
Sc4 -0.00060 -0.00374 0.00772
Sn1 0.00092 -0.00240 -0.00528
Sn2 -0.00034 -0.00347 0.00040
Sn3 0.00311 0.00787 -0.05240
Sn4 -0.00099 0.01416 0.00636

Sn3 moved by 0.00209 0.00109 -0.01481
Br1 -0.00332 0.00114 -0.00222
Br2 -0.00090 -0.00004 0.00008
Br3 0.00170 -0.00109 0.00101
Br4 0.00111 -0.00080 0.00146
Br5 0.00619 -0.00027 -0.00426
Br6 0.00100 -0.00293 -0.00205
Br7 0.00357 -0.00019 0.00453
Br8 -0.00128 0.00066 0.00020
Br9 -0.00168 0.00114 0.00479
Br10 0.00677 0.00102 -0.00984
Br11 -0.00187 -0.00292 0.00060
Br12 -0.00135 0.00143 -0.00041
Br13 -0.00008 0.00222 0.00048
Br14 0.00130 -0.00067 0.00015
Br15 0.00129 -0.00012 0.00091
Br16 0.00197 -0.00093 -0.00032
Br17 0.00090 -0.00037 -0.00141
Br18 0.00090 0.00137 0.00038
Br19 -0.00173 0.00053 -0.00029
Br20 -0.00130 0.00046 0.00257
Br21 -0.00100 -0.00036 -0.00168
Br22 -0.00161 0.00125 -0.00041
Br23 -0.00227 -0.00147 0.00042
Br24 0.00010 0.00055 0.00094
Br25 0.00157 0.00062 0.00041
Br26 0.00116 -0.00019 0.00071
Br27 0.00168 -0.00118 -0.00109
Br28 0.00197 0.00038 -0.00227
Br29 0.00109 -0.00050 0.00104
Br30 -0.00159 0.00037 0.00015
Br31 -0.00056 0.00009 0.00191
Br32 -0.00034 0.00040 -0.00109
Br33 -0.00137 0.00394 0.00080
Br34 -0.00434 0.00135 -0.00070
Br35 -0.00085 -0.00212 0.00078
Br36 0.00103 -0.00021 0.00339
Br37 0.00098 -0.00019 0.00074
Br38 0.00786 -0.00280 -0.00387
Br39 -0.01654 0.00534 -0.02213
Br40 0.00054 -0.00240 0.00090
Br41 -0.00113 0.00044 0.00020
Br42 -0.00225 -0.00007 0.00525
Br43 0.00431 -0.00334 -0.00821
Br44 -0.00103 0.00143 0.00056
Gd1 -0.00424 0.00310 0.01117
Gd2 0.00621 0.00866 -0.00935
Gd3 -0.00101 -0.00255 0.00070
Gd4 -0.00004 0.00303 -0.00312
Ho1 0.00158 -0.00001 -0.00345
Ho2 0.00055 -0.00128 -0.00118
Ho3 -0.00439 0.00654 0.00971
Ho4 0.00183 -0.00020 -0.00536
Sc1 0.00015 -0.00128 -0.00207
Sc2 -0.00253 -0.00654 -0.00809
Sc3 0.00111 -0.00062 -0.00162
Sc4 0.00130 0.00574 -0.01062
Sn1 -0.00021 0.00031 0.00160
Sn2 0.00033 0.00347 0.00203
Sn3 -0.00278 -0.00782 0.05103
Sn4 0.00154 -0.01150 -0.00450

Sn4 moved by 0.01500 -0.00002 0.00000
Br1 -0.00132 -0.00023 0.00016
Br2 -0.00108 -0.00005 -0.00015
Br3 0.00209 -0.00018 -0.00077
Br4 0.00117 -0.00028 0.00029
Br5 0.00146 -0.00032 0.00004
Br6 0.00175 -0.00069 -0.00142
Br7 0.00119 -0.00005 0.00072
Br8 -0.00076 -0.00002 -0.00023
Br9 -0.00044 0.00028 0.00098
Br10 -0.00029 -0.00040 -0.00056
Br11 -0.00144 -0.00294 0.00024
Br12 -0.00130 0.00078 0.00054
Br13 -0.00067 0.00037 -0.00004
Br14 0.00124 -0.00176 -0.00104
Br15 0.00114 -0.00050 0.00038
Br16 0.00125 -0.00153 0.00019
Br17 0.00088 -0.00197 0.00004
Br18 0.00074 -0.00035 0.00029
Br19 -0.00188 0.00025 -0.00097
Br20 -0.00052 -0.00007 0.00062
Br21 -0.00097 0.00034 0.00011
Br22 -0.00038 0.00119 -0.00051
Br23 -0.00170 -0.00056 0.00120
Br24 -0.00047 0.00049 0.00005
Br25 0.00561 -0.00070 -0.00403
Br26 0.00082 -0.00117 -0.00068
Br27 0.00173 -0.00036 0.00121
Br28 0.00976 -0.00319 -0.00168
Br29 0.00131 -0.00065 0.00118
Br30 -0.00091 0.00014 -0.00021
Br31 0.00072 -0.00008 -0.00100
Br32 0.00047 -0.00044 0.00123
Br33 0.01696 -0.01329 -0.00278
Br34 -0.00127 0.00011 0.00003
Br35 -0.00072 0.00017 -0.00038
Br36 0.00445 -0.00134 -0.00097
Br37 0.00109 0.00056 -0.00035
Br38 0.00152 -0.00006 0.00103
Br39 0.00736 -0.00078 -0.00088
Br40 0.00123 -0.00048 0.00040
Br41 0.00087 0.00082 -0.00051
Br42 -0.00031 -0.00010 0.00038
Br43 0.01219 -0.00060 0.00961
Br44 0.03103 0.00462 -0.00318
Gd1 -0.00021 0.00159 -0.00028
Gd2 -0.01171 0.01184 0.00366
Gd3 -0.00942 0.00911 0.00431
Gd4 -0.00087 0.00042 -0.00182
Ho1 0.00028 0.00074 0.00112
Ho2 0.00000 0.00014 0.00171
Ho3 -0.00869 -0.00237 -0.00669
Ho4 -0.00204 0.00057 0.00202
Sc1 0.00035 0.00103 -0.00137
Sc2 -0.00018 -0.00099 -0.00133
Sc3 -0.00400 -0.00060 0.00760
Sc4 0.00004 0.00083 -0.00121
Sn1 0.00017 0.00040 -0.00202
Sn2 -0.00103 0.00230 0.00190
Sn3 -0.00422 0.00339 -0.00343
Sn4 -0.05205 -0.00335 -0.00276

Sn4 moved by -0.01500 0.00002 0.00000
Br1 -0.00153 -0.00046 0.00045
Br2 -0.00097 0.00021 -0.00011
Br3 0.00164 0.00046 -0.00227
Br4 0.00067 -0.00060 0.00052
Br5 0.00036 0.00090 -0.00058
Br6 0.00050 0.00041 0.00083
Br7 0.00106 -0.00008 0.00069
Br8 -0.00210 0.00111 -0.00062
Br9 -0.00025 0.00036 0.00031
Br10 -0.00231 0.00113 0.00240
Br11 -0.00114 0.00272 0.00071
Br12 -0.00123 0.00112 0.00082
Br13 -0.00063 0.00064 -0.00006
Br14 0.00159 0.00009 -0.00076
Br15 0.00113 0.00040 0.00023
Br16 0.00116 -0.00043 0.00026
Br17 0.00078 0.00162 0.00079
Br18 0.00077 -0.00012 0.00024
Br19 -0.00191 0.00110 -0.00114
Br20 -0.00064 0.00013 0.00072
Br21 -0.00110 0.00120 0.00051
Br22 -0.00255 0.00197 -0.00025
Br23 -0.00177 -0.00023 0.00086
Br24 -0.00045 0.00043 0.00010
Br25 -0.00267 0.00078 0.00144
Br26 0.00096 0.00052 0.00083
Br27 0.00127 0.00150 -0.00185
Br28 -0.00753 0.00210 0.00167
Br29 0.00126 -0.00027 0.00104
Br30 -0.00253 0.00132 -0.00197
Br31 -0.00002 -0.00009 -0.00002
Br32 -0.00243 0.00107 0.00035
Br33 -0.01873 0.01244 0.00372
Br34 -0.00246 0.00054 0.00221
Br35 -0.00074 -0.00037 -0.00022
Br36 -0.00135 -0.00087 -0.00198
Br37 0.00029 -0.00100 0.00036
Br38 -0.00012 -0.00197 -0.00038
Br39 -0.00466 -0.00078 0.00120
Br40 0.00090 -0.00089 0.00023
Br41 -0.00386 -0.00036 -0.00119
Br42 -0.00045 -0.00021 0.00024
Br43 -0.01356 0.00158 -0.00840
Br44 -0.03196 -0.00263 0.00190
Gd1 0.00049 -0.00016 -0.00169
Gd2 0.01162 -0.01267 -0.00255
Gd3 0.01006 -0.01158 -0.00398
Gd4 -0.00073 0.00060 -0.00170
Ho1 0.00102 -0.00131 0.00250
Ho2 0.00066 -0.00221 0.00155
Ho3 0.00821 0.00218 0.00471
Ho4 0.00271 0.00001 0.00178
Sc1 0.00035 0.00026 -0.00158
Sc2 -0.00027 -0.00116 -0.00113
Sc3 0.00575 0.00042 -0.00316
Sc4 0.00064 0.00130 -0.00174
Sn1 0.00056 -0.00248 -0.00167
Sn2 0.00102 -0.00231 0.00052
Sn3 0.00409 -0.00315 -0.00015
Sn4 0.05110 0.00581 0.00440

Sn4 moved by -0.00190 0.01488 0.00000
Br1 -0.00156 -0.00091 -0.00118
Br2 -0.00119 -0.00039 -0.00022
Br3 0.00142 -0.00256 0.00021
Br4 0.00050 -0.00136 0.00152
Br5 -0.00040 -0.00008 -0.00155
Br6 -0.00006 -0.00436 -0.00117
Br7 0.00106 0.00045 0.00053
Br8 -0.00257 0.00015 -0.00218
Br9 -0.00059 0.00010 0.00123
Br10 -0.00133 -0.00151 -0.00269
Br11 -0.00192 -0.00539 0.00010
Br12 -0.00146 0.00000 0.00045
Br13 -0.00077 -0.00039 -0.00009
Br14 0.00147 -0.00334 -0.00351
Br15 0.00072 -0.00221 0.00027
Br16 0.00056 -0.00387 0.00026
Br17 0.00016 -0.00402 0.00276
Br18 0.00047 -0.00103 0.00003
Br19 -0.00225 -0.00153 -0.00107
Br20 -0.00009 -0.00054 -0.00073
Br21 -0.00145 -0.00117 0.00053
Br22 -0.00319 -0.00453 -0.00002
Br23 -0.00171 -0.00048 0.00234
Br24 -0.00034 0.00092 0.00012
Br25 0.00264 0.00240 -0.00585
Br26 0.00064 -0.00074 -0.00072
Br27 0.00135 0.00002 0.00056
Br28 0.00380 0.00362 0.00112
Br29 0.00133 -0.00102 0.00126
Br30 -0.00165 -0.00033 0.00040
Br31 0.00090 0.00007 -0.00186
Br32 -0.00212 -0.00049 0.00437
Br33 -0.02245 0.02421 0.00478
Br34 -0.00178 0.00228 0.00171
Br35 -0.00066 0.00081 -0.00035
Br36 -0.00163 0.00198 0.00336
Br37 0.00120 0.00321 -0.00016
Br38 0.00131 0.00316 0.00050
Br39 -0.00542 0.00483 -0.00306
Br40 0.00130 0.00014 0.00042
Br41 -0.00131 0.00463 -0.00114
Br42 -0.00123 0.00043 0.00227
Br43 -0.00436 0.00815 -0.00378
Br44 0.00554 0.00647 -0.00080
Gd1 0.00074 0.00636 0.00145
Gd2 0.00754 0.02198 -0.00093
Gd3 0.01516 0.01930 -0.00119
Gd4 -0.00088 0.00000 -0.00200
Ho1 0.00163 0.00424 -0.00021
Ho2 0.00083 0.00330 0.00516
Ho3 -0.00063 -0.00325 -0.00931
Ho4 0.00323 -0.00686 -0.00877
Sc1 0.00034 0.00261 -0.00070
Sc2 -0.00031 -0.00059 -0.00040
Sc3 -0.00102 -0.00377 0.00957
Sc4 0.00051 -0.00087 -0.00228
Sn1 0.00190 0.00340 -0.00475
Sn2 0.00254 0.01100 0.00110
Sn3 0.00385 -0.00935 0.01117
Sn4 0.00169 -0.07320 0.00316

Sn4 moved by 0.00190 -0.01488 0.00000
Br1 -0.00130 0.00021 0.00179
Br2 -0.00086 0.00055 -0.00004
Br3 0.00231 0.00283 -0.00325
Br4 0.00133 0.00048 -0.00069
Br5 0.00221 0.00065 0.00100
Br6 0.00230 0.00408 0.00058
Br7 0.00120 -0.00057 0.00089
Br8 -0.00027 0.00092 0.00135
Br9 -0.00010 0.00054 0.00007
Br10 -0.00128 0.00225 0.00453
Br11 -0.00066 0.00517 0.00085
Br12 -0.00106 0.00190 0.00091
Br13 -0.00053 0.00139 -0.00001
Br14 0.00135 0.00165 0.00172
Br15 0.00155 0.00210 0.00034
Br16 0.00185 0.00191 0.00018
Br17 0.00150 0.00366 -0.00196
Br18 0.00103 0.00055 0.00049
Br19 -0.00154 0.00286 -0.00104
Br20 -0.00107 0.00060 0.00208
Br21 -0.00063 0.00270 0.00008
Br22 0.00027 0.00769 -0.00074
Br23 -0.00176 -0.00031 -0.00027
Br24 -0.00058 0.00000 0.00004
Br25 0.00038 -0.00235 0.00321
Br26 0.00113 0.00007 0.00086
Br27 0.00163 0.00109 -0.00117
Br28 -0.00124 -0.00464 -0.00125
Br29 0.00124 0.00010 0.00097
Br30 -0.00180 0.00179 -0.00258
Br31 -0.00019 -0.00025 0.00083
Br32 0.00019 0.00109 -0.00281
Br33 0.02169 -0.02686 -0.00417
Br34 -0.00194 -0.00161 0.00054
Br35 -0.00080 -0.00100 -0.00025
Br36 0.00463 -0.00407 -0.00632
Br37 0.00019 -0.00362 0.00016
Br38 0.00010 -0.00515 0.00016
Br39 0.00793 -0.00592 0.00359
Br40 0.00084 -0.00150 0.00021
Br41 -0.00169 -0.00414 -0.00055
Br42 0.00047 -0.00074 -0.00163
Br43 0.00292 -0.00709 0.00473
Br44 -0.00800 -0.00518 -0.00027
Gd1 -0.00044 -0.00491 -0.00341
Gd2 -0.00734 -0.02266 0.00200
Gd3 -0.01480 -0.02187 0.00157
Gd4 -0.00072 0.00102 -0.00151
Ho1 -0.00032 -0.00480 0.00382
Ho2 -0.00017 -0.00535 -0.00190
Ho3 0.00010 0.00307 0.00722
Ho4 -0.00249 0.00739 0.01246
Sc1 0.00036 -0.00130 -0.00224
Sc2 -0.00013 -0.00156 -0.00205
Sc3 0.00270 0.00358 -0.00504
Sc4 0.00017 0.00298 -0.00068
Sn1 -0.00117 -0.00545 0.00108
Sn2 -0.00255 -0.01099 0.00132
Sn3 -0.00393 0.00950 -0.01463
Sn4 -0.00218 0.07752 -0.00120

Sn4 moved by -0.00209 -0.00109 0.01481
Br1 -0.00151 -0.00095 -0.00122
Br2 -0.00121 0.00009 -0.00067
Br3 0.00236 0.00118 -0.00105
Br4 0.00100 0.00129 -0.00056
Br5 0.00131 -0.00371 -0.00055
Br6 0.00051 -0.00010 0.00164
Br7 0.00081 -0.00029 -0.00028
Br8 -0.00152 -0.00105 -0.00064
Br9 0.00055 0.00011 -0.00172
Br10 -0.00190 -0.00045 0.00305
Br11 -0.00140 0.00161 0.00115
Br12 -0.00115 0.00080 -0.00034
Br13 -0.00089 0.00035 -0.00059
Br14 0.00157 -0.00145 0.00011
Br15 0.00100 0.00004 0.00005
Br16 0.00137 -0.00065 0.00028
Br17 0.00079 0.00094 0.00234
Br18 0.00060 -0.00042 -0.00031
Br19 -0.00172 0.00070 -0.00106
Br20 0.00016 -0.00039 -0.00129
Br21 -0.00111 0.00098 0.00209
Br22 -0.00227 0.00147 0.00017
Br23 -0.00161 0.00085 -0.00138
Br24 -0.00077 0.00029 -0.00063
Br25 0.00337 -0.00138 0.00107
Br26 0.00031 -0.00190 -0.00063
Br27 0.00215 0.00332 -0.00050
Br28 -0.00703 -0.00130 0.01084
Br29 0.00115 -0.00027 0.00044
Br30 -0.00138 0.00234 -0.00178
Br31 0.00171 -0.00090 -0.00473
Br32 -0.00084 0.00317 0.00254
Br33 -0.00621 -0.00002 0.00441
Br34 -0.00122 -0.00070 -0.00383
Br35 -0.00089 0.00049 -0.00130
Br36 0.00393 -0.00157 0.00025
Br37 0.00019 -0.00017 -0.00091
Br38 0.00046 -0.00192 -0.00077
Br39 -0.00379 0.00331 0.00885
Br40 0.00097 -0.00032 -0.00076
Br41 -0.00383 0.00022 -0.00455
Br42 0.00147 -0.00031 -0.00449
Br43 0.01662 -0.00537 0.02163
Br44 -0.00839 0.00275 0.00376
Gd1 0.00137 0.00209 -0.00157
Gd2 0.00386 -0.00765 -0.01006
Gd3 0.00486 -0.00360 -0.01200
Gd4 -0.00188 0.00013 0.00340
Ho1 0.00007 -0.00248 0.00338
Ho2 0.00050 0.00096 0.00256
Ho3 -0.00669 -0.00930 0.00894
Ho4 -0.00074 -0.00416 0.01105
Sc1 0.00016 0.00092 0.00117
Sc2 -0.00053 -0.00037 0.00235
Sc3 0.00304 0.00480 0.00926
Sc4 -0.00115 0.00159 0.00555
Sn1 -0.00004 -0.00448 -0.00264
Sn2 0.00059 -0.00129 -0.00207
Sn3 -0.00114 0.01268 0.00367
Sn4 0.00402 0.00945 -0.05114

Sn4 moved by 0.00209 0.00109 -0.01481
Br1 -0.00135 0.00024 0.00183
Br2 -0.00084 0.00007 0.00041
Br3 0.00136 -0.00090 -0.00201
Br4 0.00084 -0.00218 0.00137
Br5 0.00052 0.00425 0.00001
Br6 0.00173 -0.00017 -0.00220
Br7 0.00144 0.00016 0.00169
Br8 -0.00134 0.00215 -0.00023
Br9 -0.00124 0.00052 0.00300
Br10 -0.00071 0.00119 -0.00118
Br11 -0.00117 -0.00181 -0.00020
Br12 -0.00137 0.00110 0.00170
Br13 -0.00041 0.00065 0.00049
Br14 0.00126 -0.00023 -0.00193
Br15 0.00128 -0.00014 0.00055
Br16 0.00104 -0.00131 0.00018
Br17 0.00087 -0.00130 -0.00150
Br18 0.00091 -0.00006 0.00084
Br19 -0.00207 0.00064 -0.00105
Br20 -0.00131 0.00045 0.00263
Br21 -0.00097 0.00056 -0.00146
Br22 -0.00065 0.00166 -0.00093
Br23 -0.00186 -0.00163 0.00345
Br24 -0.00015 0.00062 0.00079
Br25 -0.00038 0.00144 -0.00377
Br26 0.00147 0.00125 0.00076
Br27 0.00084 -0.00218 -0.00011
Br28 0.00938 0.00021 -0.01086
Br29 0.00143 -0.00065 0.00178
Br30 -0.00207 -0.00089 -0.00042
Br31 -0.00100 0.00074 0.00371
Br32 -0.00110 -0.00253 -0.00093
Br33 0.00427 -0.00038 -0.00335
Br34 -0.00250 0.00135 0.00608
Br35 -0.00057 -0.00068 0.00071
Br36 -0.00089 -0.00058 -0.00328
Br37 0.00120 -0.00026 0.00091
Br38 0.00094 -0.00011 0.00142
Br39 0.00645 -0.00478 -0.00848
Br40 0.00117 -0.00105 0.00139
Br41 0.00089 0.00025 0.00294
Br42 -0.00223 0.00000 0.00513
Br43 -0.01720 0.00605 -0.01899
Br44 0.00576 -0.00158 -0.00476
Gd1 -0.00108 -0.00065 -0.00042
Gd2 -0.00381 0.00667 0.01118
Gd3 -0.00423 0.00125 0.01231
Gd4 0.00028 0.00087 -0.00692
Ho1 0.00124 0.00192 0.00026
Ho2 0.00015 -0.00303 0.00073
Ho3 0.00608 0.00900 -0.01089
Ho4 0.00141 0.00486 -0.00732
Sc1 0.00054 0.00038 -0.00411
Sc2 0.00009 -0.00177 -0.00481
Sc3 -0.00145 -0.00509 -0.00476
Sc4 0.00183 0.00054 -0.00850
Sn1 0.00076 0.00239 -0.00106
Sn2 -0.00060 0.00129 0.00448
Sn3 0.00100 -0.01231 -0.00719
Sn4 -0.00391 -0.00646 0.05088
```

### The modes' shifts

Each relaxed mode's eigenvector was applied to the two cells' dynamical matrices, which gives its frequency in each to first order and keeps the modes paired. The bulk modulus from the two cells is 0.4413/0.02400 = 18.4 GPa. For the highest mode the slope is (276.17 − 273.61)/0.4413 = 5.81 cm⁻¹ per GPa, and its Grüneisen parameter, the modulus times the slope over the frequency, is 18.4 × 5.81/274.9 = 0.39. An error bar is half the difference between the slopes from squeezing and from stretching, so it holds both the noise and the curvature.

| cm⁻¹ | Symmetry | Squeezed | Stretched | Slope (cm⁻¹ per GPa) | Grüneisen parameter | Kinetic energy and motion |
| --- | --- | --- | --- | --- | --- | --- |
| 21.40 | A | 22.53 | 20.40 | 4.83 ± 0.15 | 4.15 | Br 70% |
| 26.24 | A | 26.87 | 25.68 | 2.69 ± 0.09 | 1.88 | Br 57%, Gd 25% |
| 27.34 | A | 28.25 | 26.54 | 3.90 ± 0.10 | 2.62 | Br 61%, Ho 23% |
| 28.24 | A | 29.01 | 27.55 | 3.31 ± 0.07 | 2.15 | Br 62%, Gd 19% |
| 29.24 | A | 29.58 | 28.93 | 1.48 ± 0.01 | 0.93 | Br 55%, Ho 30% |
| 31.24 | A | 31.69 | 30.81 | 2.00 ± 0.02 | 1.18 | Br 64%, Gd 18% |
| 32.55 | A | 33.16 | 32.03 | 2.57 ± 0.11 | 1.45 | Br 55%, Sn 21% |
| 33.25 | A | 34.03 | 32.59 | 3.28 ± 0.19 | 1.81 | Br 60%, Gd 19% |
| 33.70 | A | 34.09 | 33.37 | 1.62 ± 0.11 | 0.89 | Br 51%, Gd 25% |
| 35.71 | A | 36.60 | 34.93 | 3.78 ± 0.10 | 1.95 | Br 59%, Ho 21%, Gd 15% |
| 36.32 | A | 37.13 | 35.61 | 3.44 ± 0.13 | 1.74 | Br 63%, Ho 15% |
| 37.36 | A | 37.99 | 36.78 | 2.73 ± 0.04 | 1.34 | Br 51%, Sn 31% |
| 38.44 | A | 39.23 | 37.76 | 3.33 ± 0.14 | 1.59 | Br 72% |
| 39.88 | A | 40.58 | 39.27 | 2.96 ± 0.10 | 1.37 | Br 78% |
| 40.49 | A | 41.13 | 39.94 | 2.69 ± 0.12 | 1.22 | Br 71% |
| 41.75 | A | 42.47 | 41.13 | 3.04 ± 0.12 | 1.34 | Br 64% |
| 42.38 | A | 42.84 | 42.00 | 1.89 ± 0.11 | 0.82 | Br 74% |
| 42.84 | A | 43.52 | 42.24 | 2.90 ± 0.10 | 1.25 | Br 75% |
| 43.54 | A | 43.80 | 43.33 | 1.08 ± 0.09 | 0.46 | Br 74% |
| 44.23 | A | 44.68 | 43.84 | 1.90 ± 0.08 | 0.79 | Br 62%, Sn 20% |
| 45.53 | A | 46.21 | 44.94 | 2.88 ± 0.11 | 1.16 | Br 53%, Sn 29% |
| 46.25 | A | 46.74 | 45.83 | 2.07 ± 0.09 | 0.82 | Br 56%, Sn 24% |
| 47.16 | A | 47.69 | 46.71 | 2.21 ± 0.10 | 0.86 | Br 47%, Gd 29% |
| 47.44 | A | 47.77 | 47.15 | 1.41 ± 0.04 | 0.55 | Br 65%, Sn 17% |
| 48.23 | A | 48.59 | 47.88 | 1.62 ± 0.02 | 0.62 | Br 40%, Sn 28%, Gd 18% |
| 49.80 | A | 50.93 | 48.84 | 4.73 ± 0.21 | 1.74 | Br 78% |
| 52.13 | A | 52.81 | 51.52 | 2.94 ± 0.06 | 1.04 | Br 75% |
| 52.91 | A | 53.35 | 52.52 | 1.88 ± 0.05 | 0.65 | Br 63%, Sn 21% |
| 53.76 | A | 54.05 | 53.50 | 1.25 ± 0.04 | 0.43 | Br 78% |
| 54.51 | A | 55.17 | 53.91 | 2.86 ± 0.02 | 0.96 | Br 55%, Sn 23% |
| 55.48 | A | 56.01 | 54.99 | 2.32 ± 0.05 | 0.77 | Br 68% |
| 57.05 | A | 57.67 | 56.48 | 2.70 ± 0.04 | 0.87 | Br 60%, Ho 22% |
| 57.53 | A | 58.22 | 56.90 | 2.99 ± 0.02 | 0.96 | Br 60%, Sn 22% |
| 58.91 | A | 59.55 | 58.33 | 2.76 ± 0.04 | 0.86 | Br 76% |
| 59.30 | A | 60.07 | 58.60 | 3.33 ± 0.04 | 1.03 | Br 74% |
| 59.98 | A | 60.57 | 59.42 | 2.60 ± 0.01 | 0.80 | Br 79% |
| 61.44 | A | 62.23 | 60.70 | 3.46 ± 0.03 | 1.04 | Br 65%, Sn 19% |
| 62.19 | A | 62.98 | 61.48 | 3.38 ± 0.05 | 1.00 | Br 77% |
| 62.49 | A | 63.46 | 61.60 | 4.21 ± 0.04 | 1.24 | Br 84% |
| 63.76 | A | 64.65 | 62.94 | 3.87 ± 0.03 | 1.12 | Br 91% |
| 64.31 | A | 65.18 | 63.50 | 3.80 ± 0.01 | 1.09 | Br 82% |
| 64.88 | A | 65.72 | 64.11 | 3.64 ± 0.02 | 1.03 | Br 89% |
| 65.47 | A | 66.32 | 64.69 | 3.71 ± 0.02 | 1.04 | Br 90% |
| 66.24 | A | 67.14 | 65.41 | 3.91 ± 0.01 | 1.09 | Br 83% |
| 67.44 | A | 68.32 | 66.63 | 3.83 ± 0.03 | 1.04 | Br 80% |
| 68.22 | A | 69.12 | 67.39 | 3.91 ± 0.03 | 1.05 | Br 91% |
| 69.48 | A | 70.24 | 68.76 | 3.35 ± 0.01 | 0.89 | Br 80% |
| 69.76 | A | 70.52 | 69.05 | 3.34 ± 0.03 | 0.88 | Br 74% |
| 70.35 | A | 71.37 | 69.39 | 4.48 ± 0.04 | 1.17 | Br 85% |
| 70.79 | A | 71.51 | 70.12 | 3.14 ± 0.02 | 0.81 | Br 78% |
| 72.82 | A | 73.87 | 71.85 | 4.58 ± 0.02 | 1.16 | Br 83% |
| 73.17 | A | 73.92 | 72.46 | 3.29 ± 0.01 | 0.83 | Br 77% |
| 73.94 | A | 74.80 | 73.15 | 3.73 ± 0.04 | 0.93 | Br 83% |
| 74.47 | A | 75.33 | 73.67 | 3.75 ± 0.01 | 0.93 | Br 73%, Sn 16% |
| 75.01 | A | 76.10 | 73.98 | 4.81 ± 0.04 | 1.18 | Br 77% |
| 75.57 | A | 76.65 | 74.56 | 4.72 ± 0.01 | 1.15 | Br 84% |
| 75.91 | A | 76.85 | 75.04 | 4.10 ± 0.02 | 0.99 | Br 76% |
| 76.90 | A | 77.73 | 76.10 | 3.70 ± 0.04 | 0.89 | Br 68%, Sn 17% |
| 77.54 | A | 78.53 | 76.63 | 4.32 ± 0.02 | 1.02 | Br 78% |
| 78.46 | A | 79.71 | 77.30 | 5.47 ± 0.03 | 1.28 | Br 78% |
| 79.47 | A | 80.52 | 78.50 | 4.57 ± 0.06 | 1.06 | Br 75% |
| 79.90 | A | 80.97 | 78.92 | 4.64 ± 0.06 | 1.07 | Br 80% |
| 81.03 | A | 81.69 | 80.40 | 2.93 ± 0.04 | 0.66 | Br 72% |
| 81.85 | A | 82.86 | 80.91 | 4.41 ± 0.02 | 0.99 | Br 65%, Sn 20% |
| 82.08 | A | 82.99 | 81.21 | 4.04 ± 0.03 | 0.91 | Br 81% |
| 82.87 | A | 83.87 | 81.93 | 4.40 ± 0.02 | 0.98 | Br 67% |
| 83.45 | A | 84.45 | 82.50 | 4.41 ± 0.04 | 0.97 | Br 66%, Gd 19% |
| 83.97 | A | 84.77 | 83.22 | 3.51 ± 0.02 | 0.77 | Br 75% |
| 84.40 | A | 85.31 | 83.52 | 4.06 ± 0.05 | 0.88 | Br 73% |
| 85.54 | A | 86.13 | 84.99 | 2.58 ± 0.02 | 0.55 | Br 69%, Ho 22% |
| 85.79 | A | 86.74 | 84.90 | 4.16 ± 0.01 | 0.89 | Br 78% |
| 86.45 | A | 87.25 | 85.69 | 3.54 ± 0.02 | 0.75 | Br 74% |
| 88.57 | A | 89.41 | 87.78 | 3.71 ± 0.05 | 0.77 | Br 76% |
| 88.99 | A | 89.78 | 88.23 | 3.53 ± 0.07 | 0.73 | Br 64%, Sn 28% |
| 90.71 | A | 91.73 | 89.73 | 4.53 ± 0.07 | 0.92 | Br 75% |
| 91.32 | A | 92.66 | 90.04 | 5.94 ± 0.11 | 1.20 | Br 84% |
| 93.28 | A | 94.28 | 92.35 | 4.37 ± 0.02 | 0.86 | Br 81% |
| 94.98 | A | 95.92 | 94.11 | 4.11 ± 0.01 | 0.80 | Br 85% |
| 96.88 | A | 97.97 | 95.85 | 4.79 ± 0.03 | 0.91 | Br 90% |
| 97.69 | A | 98.87 | 96.54 | 5.30 ± 0.12 | 1.00 | Br 79%, Sn 16% |
| 99.06 | A | 100.09 | 98.09 | 4.54 ± 0.05 | 0.84 | Br 89% |
| 99.74 | A | 100.73 | 98.80 | 4.38 ± 0.01 | 0.81 | Br 89% |
| 100.69 | A | 101.61 | 99.81 | 4.08 ± 0.07 | 0.74 | Br 92% |
| 101.21 | A | 102.12 | 100.35 | 4.02 ± 0.04 | 0.73 | Br 91% |
| 101.79 | A | 102.69 | 100.91 | 4.03 ± 0.06 | 0.73 | Br 91% |
| 102.56 | A | 103.55 | 101.61 | 4.41 ± 0.04 | 0.79 | Br 90% |
| 103.06 | A | 104.15 | 102.03 | 4.81 ± 0.06 | 0.86 | Br 89% |
| 104.03 | A | 105.00 | 103.11 | 4.29 ± 0.06 | 0.76 | Br 91% |
| 104.51 | A | 105.41 | 103.66 | 3.98 ± 0.05 | 0.70 | Br 91% |
| 105.86 | A | 106.87 | 104.90 | 4.47 ± 0.06 | 0.78 | Br 87% |
| 107.00 | A | 108.02 | 106.03 | 4.52 ± 0.06 | 0.78 | Br 91% |
| 108.57 | A | 109.54 | 107.64 | 4.31 ± 0.06 | 0.73 | Br 82% |
| 110.34 | A | 111.43 | 109.30 | 4.83 ± 0.08 | 0.81 | Br 84% |
| 111.24 | A | 112.41 | 110.12 | 5.18 ± 0.09 | 0.86 | Br 86% |
| 111.65 | A | 112.83 | 110.51 | 5.25 ± 0.11 | 0.86 | Br 87% |
| 112.27 | A | 113.26 | 111.33 | 4.37 ± 0.07 | 0.72 | Br 86% |
| 113.92 | A | 114.75 | 113.12 | 3.70 ± 0.04 | 0.60 | Br 88% |
| 114.23 | A | 115.35 | 113.15 | 4.98 ± 0.11 | 0.80 | Br 87% |
| 114.99 | A | 115.97 | 114.05 | 4.34 ± 0.08 | 0.69 | Br 88% |
| 116.21 | A | 117.17 | 115.28 | 4.27 ± 0.08 | 0.68 | Br 91% |
| 116.98 | A | 118.09 | 115.91 | 4.95 ± 0.10 | 0.78 | Br 86% |
| 117.72 | A | 118.75 | 116.71 | 4.63 ± 0.12 | 0.72 | Br 86% |
| 118.95 | A | 120.15 | 117.76 | 5.42 ± 0.16 | 0.84 | Br 96% |
| 121.18 | A | 122.23 | 120.17 | 4.67 ± 0.09 | 0.71 | Br 87% |
| 122.41 | A | 123.34 | 121.52 | 4.14 ± 0.07 | 0.62 | Br 85% |
| 123.32 | A | 124.57 | 122.10 | 5.59 ± 0.16 | 0.83 | Br 94% |
| 123.82 | A | 124.98 | 122.69 | 5.21 ± 0.11 | 0.77 | Br 87% |
| 124.56 | A | 125.63 | 123.51 | 4.81 ± 0.13 | 0.71 | Br 96% |
| 125.42 | A | 126.36 | 124.49 | 4.24 ± 0.12 | 0.62 | Br 89% |
| 125.57 | A | 126.63 | 124.55 | 4.71 ± 0.10 | 0.69 | Br 84% |
| 126.92 | A | 127.96 | 125.92 | 4.62 ± 0.11 | 0.67 | Br 85% |
| 127.60 | A | 128.66 | 126.57 | 4.75 ± 0.10 | 0.68 | Br 87% |
| 127.97 | A | 129.21 | 126.75 | 5.57 ± 0.17 | 0.80 | Br 99% |
| 128.57 | A | 129.80 | 127.38 | 5.48 ± 0.10 | 0.78 | Br 82% |
| 129.87 | A | 130.90 | 128.87 | 4.60 ± 0.10 | 0.65 | Br 88% |
| 131.01 | A | 132.20 | 129.84 | 5.36 ± 0.14 | 0.75 | Br 96%; stretches Ho–Br |
| 131.35 | A | 132.60 | 130.14 | 5.57 ± 0.12 | 0.78 | Br 94% |
| 132.12 | A | 133.38 | 130.87 | 5.69 ± 0.14 | 0.79 | Br 92% |
| 133.55 | A | 134.90 | 132.27 | 5.95 ± 0.07 | 0.82 | Br 93% |
| 134.25 | A | 135.63 | 132.94 | 6.08 ± 0.07 | 0.83 | Br 96% |
| 135.12 | A | 136.30 | 133.96 | 5.30 ± 0.17 | 0.72 | Br 84% |
| 135.91 | A | 137.16 | 134.69 | 5.58 ± 0.15 | 0.76 | Br 92% |
| 136.04 | A | 137.32 | 134.77 | 5.77 ± 0.16 | 0.78 | Br 93%; stretches Ho–Br |
| 136.89 | A | 137.95 | 135.84 | 4.79 ± 0.14 | 0.64 | Br 87% |
| 139.60 | A | 140.88 | 138.36 | 5.71 ± 0.10 | 0.75 | Br 94% |
| 141.61 | A | 142.78 | 140.47 | 5.24 ± 0.14 | 0.68 | Br 76%; stretches Ho–Br |
| 141.85 | A | 143.00 | 140.72 | 5.18 ± 0.13 | 0.67 | Br 84% |
| 143.26 | A | 144.39 | 142.17 | 5.03 ± 0.12 | 0.65 | Br 76% |
| 143.53 | A | 144.67 | 142.43 | 5.07 ± 0.13 | 0.65 | Br 74% |
| 144.44 | A | 145.61 | 143.30 | 5.23 ± 0.12 | 0.67 | Br 79% |
| 144.65 | A | 145.95 | 143.38 | 5.84 ± 0.16 | 0.74 | Br 73% |
| 145.32 | A | 146.39 | 144.28 | 4.77 ± 0.13 | 0.60 | Br 78% |
| 146.44 | A | 147.69 | 145.19 | 5.68 ± 0.18 | 0.71 | Br 72% |
| 147.31 | A | 148.87 | 145.76 | 7.04 ± 0.22 | 0.88 | Br 73%, Ho 23%; stretches Ho–Br |
| 148.92 | A | 150.11 | 147.76 | 5.34 ± 0.14 | 0.66 | Br 78% |
| 149.56 | A | 150.86 | 148.29 | 5.82 ± 0.16 | 0.72 | Br 79% |
| 150.07 | A | 151.00 | 149.17 | 4.14 ± 0.09 | 0.51 | Br 82% |
| 150.83 | A | 151.79 | 149.91 | 4.25 ± 0.09 | 0.52 | Br 82% |
| 151.78 | A | 152.82 | 150.76 | 4.66 ± 0.11 | 0.56 | Br 83% |
| 154.16 | A | 155.26 | 153.09 | 4.91 ± 0.11 | 0.59 | Br 85% |
| 154.53 | A | 155.66 | 153.44 | 5.02 ± 0.10 | 0.60 | Br 86% |
| 156.25 | A | 157.58 | 154.98 | 5.90 ± 0.07 | 0.69 | Br 90% |
| 156.90 | A | 158.17 | 155.68 | 5.64 ± 0.08 | 0.66 | Br 87% |
| 157.30 | A | 158.29 | 156.35 | 4.39 ± 0.09 | 0.51 | Br 85% |
| 160.78 | A | 161.66 | 159.93 | 3.93 ± 0.09 | 0.45 | Br 66%, Gd 27% |
| 161.65 | A | 162.79 | 160.55 | 5.06 ± 0.08 | 0.58 | Br 86% |
| 162.24 | A | 163.22 | 161.29 | 4.39 ± 0.09 | 0.50 | Br 71% |
| 163.65 | A | 164.93 | 162.40 | 5.73 ± 0.13 | 0.64 | Br 63%, Ho 31%; stretches Ho–Br |
| 165.90 | A | 167.24 | 164.59 | 5.99 ± 0.18 | 0.66 | Br 69%, Ho 18%; stretches Ho–Br |
| 167.70 | A | 168.83 | 166.59 | 5.07 ± 0.13 | 0.56 | Br 63%, Gd 22% |
| 169.14 | A | 170.11 | 168.19 | 4.37 ± 0.09 | 0.47 | Br 65%, Gd 17% |
| 169.24 | A | 170.24 | 168.25 | 4.51 ± 0.14 | 0.49 | Br 59%, Gd 22% |
| 170.33 | A | 171.36 | 169.32 | 4.63 ± 0.13 | 0.50 | Br 58%, Gd 22% |
| 171.46 | A | 172.28 | 170.65 | 3.69 ± 0.09 | 0.40 | Br 59%, Ho 22%; stretches Ho–Br |
| 172.89 | A | 174.03 | 171.77 | 5.11 ± 0.14 | 0.54 | Br 58%, Gd 22% |
| 174.69 | A | 175.55 | 173.85 | 3.86 ± 0.11 | 0.41 | Br 59%, Ho 19%; stretches Ho–Br |
| 177.01 | A | 178.34 | 175.71 | 5.96 ± 0.16 | 0.62 | Br 76%; stretches Ho–Br |
| 177.34 | A | 178.62 | 176.08 | 5.74 ± 0.16 | 0.60 | Br 79% |
| 179.55 | A | 180.98 | 178.13 | 6.47 ± 0.20 | 0.66 | Br 78%, Ho 16%; stretches Ho–Br |
| 179.90 | A | 181.23 | 178.59 | 5.97 ± 0.17 | 0.61 | Br 71%, Ho 16%; stretches Ho–Br |
| 180.46 | A | 181.74 | 179.20 | 5.74 ± 0.19 | 0.58 | Br 86%; stretches Ho–Br |
| 184.45 | A | 185.79 | 183.11 | 6.06 ± 0.22 | 0.60 | Br 85%; stretches Ho–Br |
| 188.28 | A | 189.57 | 187.02 | 5.77 ± 0.18 | 0.56 | Br 60%, Ho 29%; stretches Ho–Br |
| 191.65 | A | 193.03 | 190.28 | 6.25 ± 0.20 | 0.60 | Br 51%, Sc 32%; stretches Sc–Br |
| 193.33 | A | 194.66 | 191.99 | 6.04 ± 0.21 | 0.57 | Br 69%, Ho 18%; stretches Ho–Br |
| 196.32 | A | 197.75 | 194.90 | 6.46 ± 0.22 | 0.60 | Br 57%, Sc 22%; stretches Sc–Br |
| 218.62 | A | 219.97 | 217.27 | 6.11 ± 0.23 | 0.51 | Sc 52%, Br 31%; stretches Sc–Br |
| 226.77 | A | 228.22 | 225.34 | 6.53 ± 0.19 | 0.53 | Sc 75%, Br 25%; stretches Sc–Br |
| 236.36 | A | 238.20 | 234.52 | 8.33 ± 0.30 | 0.65 | Sc 74%, Br 22%; stretches Sc–Br |
| 238.16 | A | 239.79 | 236.54 | 7.37 ± 0.26 | 0.57 | Sc 73%, Br 23%; stretches Sc–Br |
| 239.30 | A | 241.17 | 237.44 | 8.47 ± 0.30 | 0.65 | Sc 74%, Br 21%; stretches Sc–Br |
| 246.77 | A | 248.61 | 244.95 | 8.27 ± 0.27 | 0.62 | Sc 73%, Br 22%; stretches Sc–Br |
| 253.25 | A | 254.63 | 251.87 | 6.24 ± 0.22 | 0.45 | Sc 76%, Br 22%; stretches Sc–Br |
| 260.04 | A | 261.27 | 258.81 | 5.58 ± 0.21 | 0.39 | Sc 78%, Br 19%; stretches Sc–Br |
| 267.25 | A | 268.72 | 265.79 | 6.64 ± 0.23 | 0.46 | Sc 77%, Br 20%; stretches Sc–Br |
| 269.37 | A | 270.94 | 267.80 | 7.12 ± 0.25 | 0.49 | Sc 78%, Br 20%; stretches Sc–Br |
| 274.89 | A | 276.17 | 273.61 | 5.81 ± 0.22 | 0.39 | Sc 85%; stretches Sc–Br |

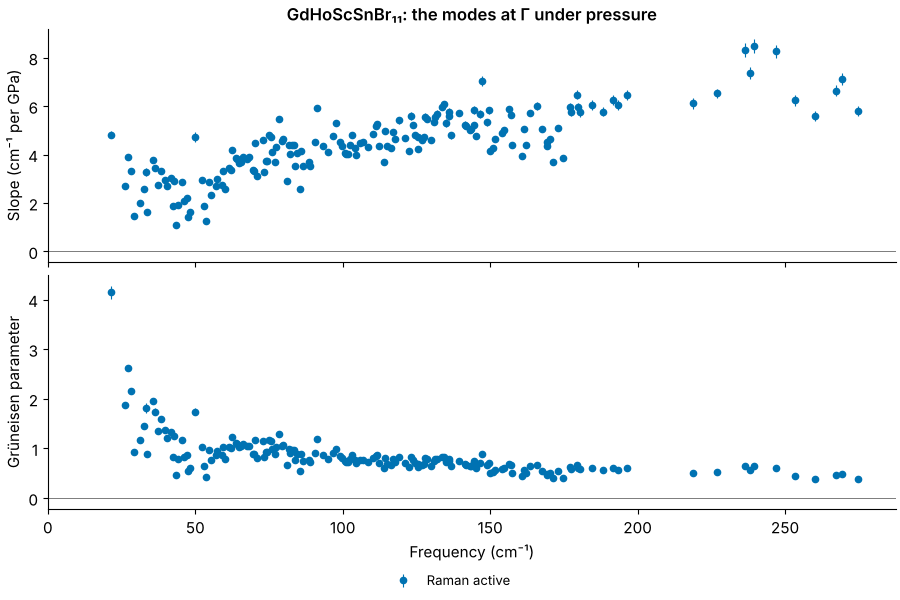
The slope with pressure (top) and the Grüneisen parameter (bottom) of each mode at Γ of ordering F1-156 (P1). An error bar is half the difference between the slopes from squeezing and from stretching.

The error bars are numerical, and rounded up. They leave out the functional's own error, which is usually the larger, and all effects of temperature.

```
Our DFT code, r²SCAN+rVV10+U with spin, the forces in the squeezed cell: 60 atoms (P1 at rest), 4×2×2 k-points, 500 eV, 8 s (median of 361 runs) on one NVIDIA H100 GPU
Our DFT code, r²SCAN+rVV10+U with spin, the forces in the stretched cell: 60 atoms (P1 at rest), 4×2×2 k-points, 500 eV, 8 s (median of 361 runs) on one NVIDIA H100 GPU
```

## The linear electro-optic effect: polymorph F1 of GdHoScSnBr11

### Ordering F1-156 (P1)

It stands for 53% of the polymorph at 300 K. Its modes are its own, so what follows isn't averaged with other orderings.

The modes are from r²SCAN+rVV10 with a Hubbard U of 3.78 eV on Gd, and the response to a field from HSE06, in our DFT code. The log of the vibrations tells of the spins, the U and the 4f electrons.

A field changes the inverse of ε∞ by r times the field, which is the linear electro-optic effect. In a field too fast for the crystal to change its shape, r has two parts. The electrons' is −4d/n⁴ along a principal axis, from the second-harmonic tensor d that was calculated for the second harmonics, in HSE06. In pm/V, with the light's pairs xx, yy, zz, yz, xz and xy as rows and the field along x, y and z as columns, it is:

```
-0.016  -0.009   0.000
-0.022  -0.004   0.025
 0.048  -0.073   0.014
 0.013   0.026  -0.073
-0.001   0.013   0.061
-0.009  -0.026   0.012
```

The ions' part comes from modes that both carry a dipole p and have a Raman tensor R. A field E moves the mode by p·E/ω², which changes ε∞ by 4πR/V times that. The dipoles and tensors are those calculated for the infrared and Raman spectra. The tensors are from frozen modes in HSE06, in version 0.2.0. Each mode gives the following to r₅₃, the largest entry of the whole, and to its own largest entry, in pm/V:

| cm⁻¹ | Symmetry | Size of p (e/√amu) | Size of R (Å²/√amu) | To r₅₃ | Its largest |
| --- | --- | --- | --- | --- | --- |
| 21.4 | A | 0.0267 | 0.049 | -0.0175 | 0.0175 |
| 26.2 | A | 0.0312 | 0.085 | -0.0150 | 0.0223 |
| 27.3 | A | 0.0076 | 0.083 | 0.0018 | 0.0036 |
| 28.2 | A | 0.0092 | 0.281 | -0.0089 | 0.0203 |
| 29.2 | A | 0.0209 | 0.368 | -0.0087 | 0.0438 |
| 31.2 | A | 0.0847 | 0.243 | 0.0070 | 0.1211 |
| 32.6 | A | 0.0846 | 0.086 | 0.0275 | 0.0472 |
| 33.2 | A | 0.1222 | 0.176 | 0.0529 | 0.1492 |
| 33.7 | A | 0.0768 | 0.106 | -0.0240 | 0.0489 |
| 35.7 | A | 0.0256 | 0.042 | -0.0028 | 0.0053 |
| 36.3 | A | 0.1604 | 0.135 | 0.0036 | 0.0985 |
| 37.4 | A | 0.0194 | 0.025 | 0.0012 | 0.0022 |
| 38.4 | A | 0.0112 | 0.155 | 0.0036 | 0.0087 |
| 39.9 | A | 0.0018 | 0.138 | 0.0000 | 0.0007 |
| 40.5 | A | 0.0120 | 0.078 | 0.0006 | 0.0025 |
| 41.8 | A | 0.0363 | 0.414 | -0.0068 | 0.0478 |
| 42.4 | A | 0.0229 | 0.105 | 0.0032 | 0.0080 |
| 42.8 | A | 0.0211 | 0.281 | 0.0002 | 0.0144 |
| 43.5 | A | 0.0999 | 0.241 | -0.0011 | 0.0622 |
| 44.2 | A | 0.0954 | 0.085 | -0.0024 | 0.0355 |
| 45.5 | A | 0.0195 | 0.229 | 0.0010 | 0.0109 |
| 46.2 | A | 0.1097 | 0.311 | 0.0276 | 0.0805 |
| 47.2 | A | 0.1085 | 0.346 | -0.0216 | 0.1250 |
| 47.4 | A | 0.0888 | 0.203 | 0.0000 | 0.0543 |
| 48.2 | A | 0.1002 | 0.591 | -0.0115 | 0.1542 |
| 49.8 | A | 0.0312 | 0.085 | 0.0001 | 0.0080 |
| 52.1 | A | 0.1469 | 0.242 | 0.0146 | 0.1146 |
| 52.9 | A | 0.2115 | 0.307 | -0.0111 | 0.1932 |
| 53.8 | A | 0.1371 | 0.251 | 0.0012 | 0.0637 |
| 54.5 | A | 0.2425 | 0.458 | 0.0319 | 0.3921 |
| 55.5 | A | 0.1999 | 0.625 | -0.0265 | 0.3414 |
| 57.0 | A | 0.0614 | 0.201 | -0.0006 | 0.0343 |
| 57.5 | A | 0.1196 | 0.187 | 0.0088 | 0.0453 |
| 58.9 | A | 0.1253 | 0.233 | -0.0205 | 0.0453 |
| 59.3 | A | 0.0876 | 0.343 | -0.0109 | 0.0588 |
| 60.0 | A | 0.0221 | 0.481 | 0.0038 | 0.0251 |
| 61.4 | A | 0.0859 | 0.137 | 0.0014 | 0.0227 |
| 62.2 | A | 0.0728 | 0.404 | 0.0256 | 0.0492 |
| 62.5 | A | 0.0575 | 0.774 | -0.0450 | 0.1040 |
| 63.8 | A | 0.0688 | 0.506 | -0.0201 | 0.0476 |
| 64.3 | A | 0.1280 | 0.431 | 0.0237 | 0.0766 |
| 64.9 | A | 0.0386 | 0.330 | -0.0076 | 0.0218 |
| 65.5 | A | 0.1872 | 0.500 | 0.1335 | 0.1609 |
| 66.2 | A | 0.0900 | 0.401 | -0.0143 | 0.0763 |
| 67.4 | A | 0.0446 | 0.678 | -0.0082 | 0.0565 |
| 68.2 | A | 0.0676 | 0.231 | 0.0029 | 0.0218 |
| 69.5 | A | 0.2979 | 0.550 | 0.0136 | 0.2052 |
| 69.8 | A | 0.3908 | 0.308 | -0.1163 | 0.1536 |
| 70.4 | A | 0.2174 | 0.248 | 0.0385 | 0.0484 |
| 70.8 | A | 0.3680 | 0.519 | 0.0757 | 0.3149 |
| 72.8 | A | 0.0591 | 0.607 | -0.0035 | 0.0281 |
| 73.2 | A | 0.1130 | 0.294 | -0.0056 | 0.0541 |
| 73.9 | A | 0.0563 | 0.341 | -0.0037 | 0.0181 |
| 74.5 | A | 0.0669 | 0.782 | -0.0022 | 0.0608 |
| 75.0 | A | 0.0495 | 1.109 | -0.0120 | 0.0512 |
| 75.6 | A | 0.0729 | 0.974 | 0.0274 | 0.0543 |
| 75.9 | A | 0.1032 | 0.914 | -0.0190 | 0.1007 |
| 76.9 | A | 0.0433 | 0.494 | -0.0131 | 0.0210 |
| 77.5 | A | 0.0530 | 0.971 | -0.0106 | 0.0503 |
| 78.5 | A | 0.0439 | 1.095 | -0.0203 | 0.0588 |
| 79.5 | A | 0.0924 | 0.507 | 0.0080 | 0.0398 |
| 79.9 | A | 0.1243 | 0.211 | -0.0062 | 0.0238 |
| 81.0 | A | 0.1294 | 0.371 | 0.0052 | 0.0405 |
| 81.9 | A | 0.0673 | 0.674 | 0.0266 | 0.0489 |
| 82.1 | A | 0.4719 | 0.452 | 0.0226 | 0.2276 |
| 82.9 | A | 0.2644 | 0.721 | 0.0004 | 0.1760 |
| 83.4 | A | 0.8167 | 0.173 | -0.0011 | 0.1601 |
| 84.0 | A | 0.1250 | 0.531 | 0.0032 | 0.0755 |
| 84.4 | A | 0.1720 | 0.699 | 0.0148 | 0.1144 |
| 85.5 | A | 0.0384 | 0.253 | -0.0021 | 0.0085 |
| 85.8 | A | 0.1196 | 0.334 | 0.0027 | 0.0313 |
| 86.4 | A | 0.2355 | 0.343 | -0.0033 | 0.0501 |
| 88.6 | A | 0.2902 | 0.414 | 0.0008 | 0.1001 |
| 89.0 | A | 0.4482 | 0.320 | -0.0037 | 0.0829 |
| 90.7 | A | 0.0395 | 0.267 | 0.0002 | 0.0067 |
| 91.3 | A | 0.0574 | 0.144 | 0.0002 | 0.0063 |
| 93.3 | A | 0.1701 | 0.415 | 0.0121 | 0.0322 |
| 95.0 | A | 0.0549 | 0.186 | 0.0003 | 0.0057 |
| 96.9 | A | 0.0756 | 0.745 | 0.0146 | 0.0322 |
| 97.7 | A | 0.0823 | 1.002 | 0.0028 | 0.0415 |
| 99.1 | A | 0.0942 | 0.731 | -0.0086 | 0.0360 |
| 99.7 | A | 0.1425 | 1.069 | -0.0404 | 0.0776 |
| 100.7 | A | 0.1355 | 1.300 | 0.0055 | 0.1422 |
| 101.2 | A | 0.1132 | 0.436 | 0.0102 | 0.0328 |
| 101.8 | A | 0.1086 | 0.376 | 0.0026 | 0.0289 |
| 102.6 | A | 0.1216 | 0.159 | -0.0021 | 0.0141 |
| 103.1 | A | 0.1565 | 0.343 | -0.0151 | 0.0397 |
| 104.0 | A | 0.0940 | 0.389 | -0.0054 | 0.0266 |
| 104.5 | A | 0.1312 | 1.077 | -0.0008 | 0.1017 |
| 105.9 | A | 0.2620 | 0.307 | 0.0119 | 0.0420 |
| 107.0 | A | 0.0834 | 0.262 | 0.0054 | 0.0098 |
| 108.6 | A | 0.3556 | 0.603 | -0.0004 | 0.1519 |
| 110.3 | A | 0.0644 | 1.160 | 0.0088 | 0.0369 |
| 111.2 | A | 0.4042 | 0.260 | -0.0001 | 0.0482 |
| 111.7 | A | 0.0544 | 0.322 | -0.0002 | 0.0091 |
| 112.3 | A | 0.0660 | 0.628 | 0.0083 | 0.0217 |
| 113.9 | A | 0.0659 | 0.586 | 0.0017 | 0.0364 |
| 114.2 | A | 0.0873 | 0.772 | -0.0058 | 0.0484 |
| 115.0 | A | 0.3314 | 0.639 | -0.0221 | 0.1595 |
| 116.2 | A | 0.0513 | 0.181 | -0.0004 | 0.0070 |
| 117.0 | A | 0.3231 | 0.322 | 0.0004 | 0.0528 |
| 117.7 | A | 0.1441 | 0.406 | -0.0007 | 0.0405 |
| 118.9 | A | 0.2949 | 0.978 | -0.0002 | 0.1367 |
| 121.2 | A | 0.0840 | 0.708 | -0.0014 | 0.0420 |
| 122.4 | A | 0.3129 | 0.286 | -0.0075 | 0.0407 |
| 123.3 | A | 0.1226 | 0.317 | -0.0028 | 0.0187 |
| 123.8 | A | 0.2106 | 0.511 | -0.0001 | 0.0628 |
| 124.6 | A | 0.1473 | 0.760 | -0.0078 | 0.0447 |
| 125.4 | A | 0.0875 | 1.026 | -0.0048 | 0.0277 |
| 125.6 | A | 0.5170 | 0.185 | 0.0074 | 0.0483 |
| 126.9 | A | 0.2603 | 0.816 | 0.0126 | 0.1656 |
| 127.6 | A | 0.1936 | 0.235 | -0.0089 | 0.0166 |
| 128.0 | A | 0.0251 | 0.257 | -0.0002 | 0.0022 |
| 128.6 | A | 0.0633 | 0.368 | 0.0041 | 0.0090 |
| 129.9 | A | 0.0478 | 1.506 | -0.0006 | 0.0460 |
| 131.0 | A | 0.1146 | 0.564 | 0.0110 | 0.0408 |
| 131.3 | A | 0.1626 | 0.445 | 0.0077 | 0.0287 |
| 132.1 | A | 0.1766 | 0.288 | -0.0106 | 0.0181 |
| 133.6 | A | 0.3151 | 0.331 | 0.0020 | 0.0426 |
| 134.3 | A | 0.0433 | 0.205 | 0.0000 | 0.0040 |
| 135.1 | A | 0.5123 | 0.186 | 0.0028 | 0.0357 |
| 135.9 | A | 0.2043 | 0.597 | -0.0013 | 0.0842 |
| 136.0 | A | 0.1285 | 0.235 | 0.0001 | 0.0177 |
| 136.9 | A | 0.3790 | 0.592 | -0.0060 | 0.1688 |
| 139.6 | A | 0.2667 | 0.461 | 0.0074 | 0.0835 |
| 141.6 | A | 0.2979 | 0.699 | -0.0047 | 0.0897 |
| 141.8 | A | 0.2317 | 1.108 | -0.0049 | 0.1475 |
| 143.3 | A | 0.3603 | 0.461 | -0.0030 | 0.0827 |
| 143.5 | A | 0.0509 | 0.374 | 0.0025 | 0.0096 |
| 144.4 | A | 0.7084 | 1.219 | -0.0474 | 0.5447 |
| 144.7 | A | 0.2156 | 0.158 | -0.0017 | 0.0112 |
| 145.3 | A | 0.1689 | 0.239 | -0.0054 | 0.0172 |
| 146.4 | A | 0.6766 | 0.157 | -0.0035 | 0.0419 |
| 147.3 | A | 0.1518 | 0.294 | -0.0066 | 0.0130 |
| 148.9 | A | 0.6567 | 0.765 | 0.0251 | 0.1282 |
| 149.6 | A | 0.5738 | 0.280 | 0.0085 | 0.0811 |
| 150.1 | A | 0.2335 | 1.313 | 0.0007 | 0.1023 |
| 150.8 | A | 0.1603 | 1.797 | 0.0143 | 0.1032 |
| 151.8 | A | 0.0536 | 0.810 | 0.0004 | 0.0109 |
| 154.2 | A | 0.3012 | 1.232 | 0.0117 | 0.1997 |
| 154.5 | A | 0.2382 | 1.534 | -0.0143 | 0.1898 |
| 156.2 | A | 0.2216 | 1.712 | 0.0011 | 0.1767 |
| 156.9 | A | 0.1826 | 2.272 | -0.0059 | 0.1921 |
| 157.3 | A | 0.0895 | 0.148 | -0.0002 | 0.0030 |
| 160.8 | A | 0.0484 | 0.369 | 0.0001 | 0.0070 |
| 161.6 | A | 0.1191 | 2.219 | 0.0281 | 0.0860 |
| 162.2 | A | 0.1000 | 1.780 | 0.0078 | 0.0566 |
| 163.6 | A | 0.0667 | 0.457 | 0.0021 | 0.0101 |
| 165.9 | A | 0.2828 | 1.594 | 0.0176 | 0.1825 |
| 167.7 | A | 0.0274 | 0.358 | -0.0001 | 0.0028 |
| 169.1 | A | 0.0560 | 3.676 | 0.0017 | 0.0896 |
| 169.2 | A | 0.0525 | 1.236 | -0.0009 | 0.0110 |
| 170.3 | A | 0.2195 | 0.557 | -0.0031 | 0.0414 |
| 171.5 | A | 0.2750 | 1.056 | -0.0197 | 0.1017 |
| 172.9 | A | 0.1926 | 0.280 | 0.0004 | 0.0190 |
| 174.7 | A | 0.6237 | 0.522 | 0.0100 | 0.0805 |
| 177.0 | A | 0.0264 | 0.773 | 0.0014 | 0.0060 |
| 177.3 | A | 0.1567 | 0.320 | 0.0004 | 0.0124 |
| 179.5 | A | 0.2312 | 0.448 | 0.0013 | 0.0387 |
| 179.9 | A | 0.1234 | 0.575 | 0.0000 | 0.0224 |
| 180.5 | A | 0.1605 | 0.322 | 0.0008 | 0.0162 |
| 184.5 | A | 0.0502 | 0.706 | 0.0000 | 0.0090 |
| 188.3 | A | 0.1755 | 0.369 | 0.0006 | 0.0127 |
| 191.7 | A | 0.1955 | 0.294 | -0.0006 | 0.0077 |
| 193.3 | A | 0.2804 | 1.113 | 0.0063 | 0.0512 |
| 196.3 | A | 0.1993 | 0.175 | 0.0027 | 0.0051 |
| 218.6 | A | 0.7771 | 0.215 | 0.0000 | 0.0194 |
| 226.8 | A | 0.0551 | 0.182 | 0.0001 | 0.0011 |
| 236.4 | A | 0.5633 | 0.239 | 0.0048 | 0.0138 |
| 238.2 | A | 0.3828 | 0.480 | -0.0017 | 0.0221 |
| 239.3 | A | 0.2903 | 0.223 | -0.0020 | 0.0058 |
| 246.8 | A | 0.6675 | 0.643 | -0.0068 | 0.0479 |
| 253.3 | A | 0.8245 | 0.872 | -0.0264 | 0.0748 |
| 260.0 | A | 0.3788 | 0.155 | 0.0002 | 0.0046 |
| 267.3 | A | 0.7407 | 0.673 | 0.0230 | 0.0518 |
| 269.4 | A | 0.3857 | 0.580 | 0.0004 | 0.0253 |
| 274.9 | A | 0.1989 | 0.192 | 0.0009 | 0.0026 |

Together with the electrons' part, the tensor at zero strain is:

```
-0.055  -0.088  -0.010
-0.052  -0.054   0.069
 0.097   0.014  -0.094
 0.006  -0.012  -0.163
 0.016   0.038   0.172
-0.064  -0.107   0.050
```

So r₅₃ is 0.061 from the electrons plus 0.112 from the ions, or 0.172 pm/V. The estimate for d gives an error of 0.009, an error of 0.357 Å² in each atom's Raman slopes 0.138, the tests of the frequencies 0.000 and the error of ε∞ 0.005, which is 0.138 in quadrature. A slow field also strains the crystal, which adds a part that isn't included. The light's frequency is taken as zero.

The entries depend on the axes, which are the Cartesian ones of the relaxed cell. Over all directions the largest coefficient is 0.304, with the light polarised along (-0.50, 0.40, 0.76) and the field along (0.17, -0.05, -0.98).

#### A check with other Raman tensors

The tensors above were kept so that r agrees with the Raman spectrum. Averaged over the symmetry, they are these slopes of the cell's polarisability in Å², for a shift of one atom of each site along each axis, as xx, yy, zz, yz, xz and xy:

```
Br1 x 6.172 0.818 -1.909 -1.903 -2.562 -2.103
Br1 y -2.631 -1.285 -2.750 -4.080 -1.853 0.482
Br1 z -2.399 -3.139 -4.181 -1.271 -1.064 -1.140
Br2 x 7.057 2.133 3.401 -0.526 0.781 -2.149
Br2 y -3.377 2.255 -0.071 -0.880 -1.126 -0.938
Br2 z 1.019 0.152 4.474 -0.671 2.277 -0.201
Br3 x -5.676 -0.772 1.729 1.676 1.649 2.135
Br3 y 2.765 1.176 2.555 3.588 1.834 -0.461
Br3 z 1.577 1.971 0.787 0.978 1.691 0.931
Br4 x -6.137 -1.355 -2.752 0.865 -1.636 2.152
Br4 y 2.765 -0.312 1.079 0.318 0.767 0.682
Br4 z -1.233 -0.108 -4.178 0.919 -2.355 0.548
Br5 x -10.943 -2.882 -4.009 -0.850 1.779 6.583
Br5 y 4.655 4.881 0.636 0.016 -0.071 0.337
Br5 z 0.361 -0.576 2.441 1.667 -1.260 -0.669
Br6 x -7.282 -0.194 -0.801 -0.889 -0.312 2.840
Br6 y 4.145 -0.344 0.549 -1.714 -0.822 -0.202
Br6 z -0.699 -1.667 2.576 -0.448 -0.415 -1.006
Br7 x -7.022 -1.994 -1.948 0.584 0.463 2.144
Br7 y 3.166 -0.942 0.954 1.441 0.630 0.564
Br7 z 0.139 -0.065 -8.731 0.530 -0.856 -0.012
Br8 x 6.894 1.528 2.498 -0.290 0.056 -2.542
Br8 y -2.993 -0.922 -1.820 -1.358 0.007 -0.360
Br8 z -0.052 -0.210 5.731 -0.489 0.893 0.036
Br9 x -0.737 -0.585 -0.479 -0.075 0.301 0.014
Br9 y 0.139 0.204 0.090 0.250 -0.026 -0.124
Br9 z 0.347 1.143 2.393 0.041 -0.087 0.224
Br10 x 7.203 0.026 0.734 1.004 0.366 -2.868
Br10 y -4.187 0.136 -1.163 1.633 0.912 0.020
Br10 z 0.702 1.553 -2.799 0.198 0.245 1.140
Br11 x 10.445 2.856 3.818 0.781 -1.743 -6.407
Br11 y -4.691 -5.627 -1.087 -0.191 0.105 -0.403
Br11 z -0.327 0.574 -3.135 -1.673 1.368 0.754
Br12 x 7.474 1.586 1.170 0.094 -1.786 -1.778
Br12 y -1.472 0.956 3.413 -5.686 -0.128 0.752
Br12 z -1.752 -4.437 -5.414 1.365 -0.044 0.074
Br13 x 7.093 2.156 3.542 -0.842 1.535 -2.412
Br13 y -3.602 0.657 -1.420 -0.774 -0.992 -0.898
Br13 z 1.649 0.403 4.993 -0.891 2.329 -0.579
Br14 x -7.176 -1.568 -1.049 0.255 1.159 1.852
Br14 y 1.312 -1.263 -3.074 4.832 0.195 -0.582
Br14 z 1.056 3.224 2.169 -1.582 0.565 -0.115
Br15 x -6.341 -1.512 -2.634 0.497 -1.153 2.220
Br15 y 2.950 -0.757 0.630 0.710 0.656 0.641
Br15 z -0.882 0.125 -3.959 0.598 -2.409 0.234
Br16 x -12.176 -1.807 -2.812 -0.223 0.545 0.930
Br16 y 3.765 -4.405 1.249 -0.249 -0.855 -0.951
Br16 z 0.145 -0.188 2.089 -0.592 -1.772 -0.015
Br17 x -9.149 -0.941 -0.961 -0.432 -1.994 3.221
Br17 y 2.336 -0.659 0.682 -3.719 -0.135 0.186
Br17 z -2.123 -6.360 -3.563 0.259 0.096 -0.635
Br18 x -7.111 -2.150 -3.134 0.151 0.226 2.386
Br18 y 3.091 -0.009 0.618 1.458 0.186 0.499
Br18 z 0.132 0.098 -6.072 0.011 -0.943 -0.121
Br19 x 6.350 1.006 1.497 -0.572 -0.236 -2.284
Br19 y -2.697 0.139 -0.766 -1.104 -0.438 -0.265
Br19 z -0.182 -0.177 6.979 -0.538 0.723 -0.175
Br20 x -0.651 -0.435 -0.441 0.030 0.224 -0.057
Br20 y 0.095 0.247 0.192 0.289 0.028 -0.098
Br20 z 0.389 1.064 1.856 -0.086 0.106 0.125
Br21 x 9.212 0.836 0.933 0.534 1.969 -3.253
Br21 y -2.315 0.585 -0.735 3.682 0.199 -0.200
Br21 z 1.955 6.100 3.086 -0.347 0.043 0.588
Br22 x 12.042 1.826 2.887 0.268 -0.598 -0.919
Br22 y -3.644 4.482 -1.249 0.188 0.836 0.840
Br22 z -0.196 0.223 -2.592 0.620 1.915 0.034
Br23 x 5.772 1.021 -1.341 -1.582 -1.814 -2.266
Br23 y -2.772 -0.874 -2.146 -3.410 -1.785 0.733
Br23 z -1.733 -2.423 -1.628 -1.195 -1.550 -1.026
Br24 x 7.113 2.430 3.618 -0.727 1.068 -2.707
Br24 y -3.802 -0.098 -0.768 -1.221 -0.481 -1.233
Br24 z 1.241 0.402 4.784 -0.604 2.407 -0.079
Br25 x -6.196 -0.816 2.251 1.914 2.453 2.005
Br25 y 2.591 1.088 3.006 4.365 1.919 -0.499
Br25 z 2.394 3.287 3.419 1.140 1.426 1.071
Br26 x -7.218 -1.769 -3.459 0.802 -1.498 1.975
Br26 y 3.023 -1.645 0.035 0.233 1.407 0.533
Br26 z -1.551 -0.471 -4.634 0.695 -2.400 0.547
Br27 x -10.126 -2.190 -3.365 -0.739 1.943 6.150
Br27 y 4.404 5.811 0.992 0.282 -0.079 0.617
Br27 z 0.573 -0.467 3.005 1.802 -0.974 -0.759
Br28 x -7.179 -0.140 -0.812 -0.945 -0.374 2.817
Br28 y 4.102 -0.256 0.915 -1.418 -0.797 -0.084
Br28 z -0.632 -1.376 2.622 -0.263 -0.309 -1.018
Br29 x -6.400 -1.390 -1.471 0.693 0.359 2.517
Br29 y 3.143 0.628 1.639 1.460 0.289 0.746
Br29 z 0.214 0.031 -7.559 0.917 -0.563 0.252
Br30 x 6.794 1.285 2.269 -0.215 -0.016 -2.224
Br30 y -2.592 0.128 -0.456 -1.164 -0.317 0.047
Br30 z -0.023 -0.238 4.993 -0.060 0.841 0.046
Br31 x 0.517 0.047 0.058 0.096 0.200 0.086
Br31 y -0.028 -0.085 -0.095 -0.456 -0.045 0.069
Br31 z -0.172 -0.468 -0.331 0.042 -0.496 0.059
Br32 x 6.982 0.020 0.915 0.915 0.265 -2.887
Br32 y -3.979 0.440 -0.583 1.654 0.838 0.285
Br32 z 0.648 1.821 -2.174 0.248 0.451 1.156
Br33 x 10.741 2.865 4.062 0.851 -1.757 -6.485
Br33 y -4.672 -5.369 -0.925 0.158 0.165 -0.275
Br33 z -0.209 0.799 -2.808 -1.579 1.358 0.757
Br34 x 7.085 1.239 0.820 0.180 -1.535 -1.810
Br34 y -1.510 0.205 2.973 -5.786 -0.005 0.427
Br34 z -1.785 -4.469 -5.553 1.325 -0.008 -0.103
Br35 x 6.476 1.608 3.117 -1.002 1.640 -2.641
Br35 y -3.307 -0.582 -2.170 -0.955 -0.351 -1.414
Br35 z 1.337 0.081 4.711 -1.012 2.329 -0.646
Br36 x -7.094 -1.424 -0.966 0.260 1.044 1.842
Br36 y 1.369 -0.994 -2.727 4.845 0.208 -0.478
Br36 z 1.113 3.054 2.091 -1.465 0.549 0.013
Br37 x -6.569 -1.956 -2.986 0.745 -1.372 2.839
Br37 y 3.462 0.955 1.787 1.157 0.062 0.991
Br37 z -1.126 -0.136 -4.483 0.744 -2.605 0.227
Br38 x -11.959 -1.938 -2.639 -0.279 0.669 0.642
Br38 y 3.264 -5.138 0.773 -0.223 -0.774 -1.253
Br38 z 0.282 -0.436 2.047 -0.874 -1.848 0.020
Br39 x -9.264 -0.829 -0.871 -0.626 -1.974 3.136
Br39 y 2.169 -0.662 0.380 -3.868 -0.246 0.196
Br39 z -1.984 -6.046 -2.990 0.229 0.071 -0.540
Br40 x -7.262 -2.051 -3.162 0.040 0.276 2.114
Br40 y 2.974 -1.312 -0.568 1.135 0.457 0.238
Br40 z 0.230 -0.108 -5.152 -0.296 -1.054 -0.203
Br41 x 7.067 1.555 2.182 -0.471 -0.396 -1.954
Br41 y -2.799 1.562 0.480 -1.185 -0.737 -0.284
Br41 z -0.188 -0.072 8.339 -0.005 0.981 0.014
Br42 x -0.441 -0.264 -0.446 -0.086 0.321 -0.071
Br42 y 0.042 0.365 -0.016 0.271 -0.015 0.015
Br42 z 0.476 0.807 1.492 -0.231 0.093 0.082
Br43 x 9.216 0.458 0.854 0.577 1.893 -3.121
Br43 y -2.053 0.727 -0.370 3.771 0.206 -0.271
Br43 z 1.795 6.049 3.109 0.033 0.080 0.494
Br44 x 12.293 1.888 2.838 0.330 -0.626 -0.742
Br44 y -3.479 4.781 -1.136 0.161 0.771 0.907
Br44 z -0.235 0.330 -2.471 0.722 2.035 -0.035
Gd1 x 3.026 2.992 -0.641 0.251 -0.940 -0.733
Gd1 y -1.188 0.671 0.982 0.652 0.206 -0.792
Gd1 z 1.627 2.065 1.681 0.878 -0.277 0.770
Gd2 x -2.415 -2.232 0.956 -0.118 0.964 0.645
Gd2 y 0.995 -0.726 -0.522 -0.480 -0.035 0.799
Gd2 z -1.515 -2.090 -0.295 -1.002 0.230 -1.016
Gd3 x -2.808 -2.511 0.625 -0.225 0.976 0.661
Gd3 y 1.249 -0.303 -0.630 -0.913 -0.072 0.764
Gd3 z -1.661 -2.253 -0.683 -0.464 0.093 -1.069
Gd4 x -0.025 -1.103 0.281 -0.135 -1.233 0.059
Gd4 y 0.258 -1.268 0.200 -0.081 0.200 0.661
Gd4 z 1.182 1.501 0.911 0.743 0.594 -0.044
Ho1 x 0.290 1.229 -0.362 -0.112 1.057 0.162
Ho1 y -0.287 0.526 0.226 0.210 -0.244 -0.591
Ho1 z -1.128 -1.250 -1.719 -0.505 -0.513 -0.074
Ho2 x 0.346 1.204 -0.074 -0.003 0.979 0.312
Ho2 y -0.789 0.470 0.531 0.355 -0.810 -0.419
Ho2 z -0.870 -1.759 -1.830 0.790 -0.092 0.408
Ho3 x 2.381 2.959 -1.100 0.090 -1.054 -0.273
Ho3 y -0.740 0.822 0.908 0.381 0.081 -0.737
Ho3 z 1.302 2.367 0.578 1.330 -0.372 0.860
Ho4 x 0.026 1.072 -0.372 -0.881 0.935 -0.309
Ho4 y -0.456 -1.052 -0.485 0.425 0.149 -0.761
Ho4 z -1.349 -1.068 -1.740 0.934 -0.085 -0.270
Sc1 x -0.573 -1.503 0.069 -0.203 -0.576 -0.249
Sc1 y 0.829 -0.318 -0.092 0.267 0.618 0.317
Sc1 z 0.736 1.693 2.394 -0.165 -0.357 -0.359
Sc2 x -0.540 -1.133 0.383 0.224 -0.572 -0.024
Sc2 y 0.593 0.259 -0.189 0.108 0.304 0.700
Sc2 z 1.159 1.134 1.742 0.669 -0.042 0.215
Sc3 x 0.690 1.357 -0.527 -0.280 0.360 0.143
Sc3 y -0.290 -0.254 0.312 -0.281 -0.295 -0.449
Sc3 z -1.129 -1.319 -2.676 -0.520 0.158 -0.321
Sc4 x -0.292 -0.900 0.587 0.806 -0.421 0.137
Sc4 y 0.537 1.671 0.641 0.453 -0.351 0.880
Sc4 z 1.153 1.463 3.022 -0.338 -0.346 0.331
Sn1 x 6.621 8.317 1.105 0.958 1.667 1.708
Sn1 y -0.568 -7.208 -2.268 3.183 0.933 2.632
Sn1 z 1.484 4.226 11.134 -1.653 1.342 1.035
Sn2 x -6.688 -8.085 -1.627 -1.011 -1.709 -1.587
Sn2 y 0.572 7.365 1.234 -2.844 -1.031 -2.591
Sn2 z -1.304 -4.153 -9.470 0.934 -1.921 -0.847
Sn3 x 6.851 8.517 1.900 1.008 1.434 2.152
Sn3 y -0.246 -5.933 -0.586 3.239 1.004 2.877
Sn3 z 1.089 3.919 11.644 -0.720 2.002 0.625
Sn4 x -6.781 -8.405 -1.947 -1.238 -1.668 -1.727
Sn4 y 0.407 6.410 0.204 -3.135 -1.258 -2.823
Sn4 z -1.068 -4.133 -10.472 0.177 -2.274 -0.595
```

With them the tensor at zero strain, in pm/V, is:

```
-0.055  -0.091  -0.007
-0.047  -0.058   0.048
 0.079  -0.001  -0.090
 0.002  -0.023  -0.162
 0.019   0.043   0.167
-0.063  -0.108   0.043
```

So they differ from the spectrum's by 6.1% in root mean square, have an estimated error of 20.9% of their largest entry, and give r₅₃ = 0.167, which is 2.9% from the first value; the whole tensor moves by 8.9% in root mean square, and its largest over all directions becomes 0.297.

The error bars are numerical, and rounded up. They leave out the functional's own error, which is usually the larger, and all effects of temperature.

For ordering F1-156 (P1), the program warns that its third-order run isn't converged in its k-points, as a finer mesh didn't fit in the GPU's memory, and that the Raman and second-harmonic tensors of that run may each be off by about 21%.
